# Simulated properties of Ca5Mg4H14S2, polymorph F1 (part 2 of 3)

The nominal charges in Ca5Mg4H14S2 are Ca +2, Mg +2, H -1 and S -2. A structure search gave the polymorphs and their orderings their names. “The learned potential” is the interatomic potential of that search. PET-MAD and PET-OMat are open learned potentials, and are named wherever they're used. Our DFT code, like VASP, is a plane-wave DFT code. These logs supplement a report on the compound, whose other calculations supply the inputs that aren't derived here.

F1-1, one ordering of polymorph F1, as relaxed in r²SCAN+rVV10 with no U, in fractional coordinates:
P1; a 7.296, b 9.063, c 9.837, α 75.2, β 79.3, γ 78.3
Ca 0.951 0.061 0.064
Ca 0.088 0.347 0.217
Ca 0.408 0.629 0.665
Ca 0.738 0.715 0.266
Ca 0.052 0.015 0.698
Ca 0.449 0.047 0.076
Ca 0.595 0.347 0.208
Ca 0.911 0.648 0.635
Ca 0.234 0.714 0.267
Ca 0.554 0.019 0.698
Mg 0.885 0.997 0.385
Mg 0.747 0.397 0.531
Mg 0.576 0.682 0.954
Mg 0.690 0.304 0.855
Mg 0.372 0.028 0.411
Mg 0.253 0.393 0.531
Mg 0.069 0.682 0.955
Mg 0.184 0.319 0.870
H 0.663 0.633 0.498
H 0.940 0.762 0.399
H 0.873 0.191 0.244
H 0.615 0.738 0.747
H 0.356 0.902 0.594
H 0.783 0.433 0.329
H 0.489 0.404 0.567
H 0.277 0.176 0.620
H 0.700 0.470 0.706
H 0.095 0.104 0.445
H 0.776 0.191 0.655
H 0.033 0.630 0.167
H 0.174 0.197 0.052
H 0.116 0.963 0.243
H 0.176 0.464 0.706
H 0.233 0.631 0.499
H 0.376 0.183 0.243
H 0.105 0.737 0.748
H 0.854 0.921 0.590
H 0.300 0.428 0.328
H 0.992 0.444 0.516
H 0.593 0.102 0.447
H 0.980 0.202 0.839
H 0.440 0.869 0.295
H 0.464 0.198 0.843
H 0.532 0.625 0.169
H 0.667 0.197 0.042
H 0.742 0.965 0.242
S 0.275 0.886 0.942
S 0.869 0.474 0.978
S 0.772 0.888 0.944
S 0.370 0.477 0.970
Ca has 7 to 10 H/S at 2.19–3.32 Å (uncounted ones from 2.71); Mg has 5 to 7 H/S at 1.81–2.81 Å (uncounted ones from 2.37).
By those neighbours, the Ca polyhedra share corners, edges and faces with one another and form a three-dimensional network; the Mg polyhedra share corners and edges with one another and form chains. All the bonds between cations and anions together form a three-dimensional network.

A calculation below may use another cell or other axes, or relax the structure again.

## Vibrations at the zone centre, in DFT: polymorph F1 of Ca5Mg4H14S2

The state of this polymorph that was run is F1-1.

### The relaxed cell

Frequencies are curvatures of the energy at its minimum, and a low one moves a lot with a small error in the structure. So the cell and the atoms were relaxed again with the settings that give the forces: r²SCAN+rVV10 in our DFT code, with projector-augmented waves up to 500 eV and a mesh of 4×3×3 k-points through Γ. All the runs here are without spin polarisation or spin–orbit coupling. Our DFT code's steps follow, between which the energy can also shift slightly as the basis follows the cell. The aim was forces under 0.004 eV/Å and stresses under 0.01 GPa.

| Step | Energy above the lowest (meV/atom) | Largest force component (eV/Å) | Pressure (GPa) |
| --- | --- | --- | --- |
| 1 | 0.027 | 0.0202 | 0.128 |
| 2 | 0.023 | 0.0306 | 0.030 |
| 3 | 0.011 | 0.0192 | -0.071 |
| 4 | 0.000 | 0.0026 | -0.001 |

The volume went from 12.191 to 12.221 Å³ per atom. The total energy at rest is -754.4238 eV per atom, which compares only with runs of the same build and settings. The space group is P1 and the point group 1. The gap on this mesh is 3.15 eV. The primitive cell that it returned, averaged over that symmetry, has these vectors, as rows in Å. They fix the Cartesian axes x, y and z of every tensor below:

```
 7.2920   0.0005   0.0001
 1.8325   8.8907  -0.0025
 1.8318   2.1906   9.4249
```

| Atom | Fractional coordinates in the primitive cell |
| --- | --- |
| H1 | 0.66328 0.63304 0.49781 |
| H2 | 0.94019 0.76269 0.39927 |
| H3 | 0.87255 0.19135 0.24363 |
| H4 | 0.61496 0.73774 0.74747 |
| H5 | 0.35608 0.90134 0.59465 |
| H6 | 0.78285 0.43283 0.32864 |
| H7 | 0.48880 0.40437 0.56725 |
| H8 | 0.27764 0.17576 0.61756 |
| H9 | 0.70065 0.46913 0.70616 |
| H10 | 0.09400 0.10306 0.44532 |
| H11 | 0.77612 0.19115 0.65523 |
| H12 | 0.03287 0.63058 0.16670 |
| H13 | 0.17389 0.19690 0.05193 |
| H14 | 0.11549 0.96303 0.24233 |
| H15 | 0.17583 0.46323 0.70578 |
| H16 | 0.23335 0.63044 0.49868 |
| H17 | 0.37550 0.18325 0.24308 |
| H18 | 0.10524 0.73663 0.74855 |
| H19 | 0.85414 0.92038 0.59092 |
| H20 | 0.30002 0.42821 0.32798 |
| H21 | 0.99153 0.44453 0.51510 |
| H22 | 0.59407 0.10127 0.44743 |
| H23 | 0.98062 0.20225 0.83846 |
| H24 | 0.43961 0.86954 0.29516 |
| H25 | 0.46302 0.19796 0.84247 |
| H26 | 0.53203 0.62577 0.16871 |
| H27 | 0.66707 0.19690 0.04192 |
| H28 | 0.74196 0.96534 0.24167 |
| Mg1 | 0.88467 0.99767 0.38557 |
| Mg2 | 0.74653 0.39690 0.53049 |
| Mg3 | 0.57604 0.68180 0.95378 |
| Mg4 | 0.69037 0.30326 0.85403 |
| Mg5 | 0.37171 0.02866 0.41187 |
| Mg6 | 0.25356 0.39341 0.53111 |
| Mg7 | 0.06908 0.68262 0.95493 |
| Mg8 | 0.18401 0.31865 0.87021 |
| S1 | 0.27530 0.88618 0.94218 |
| S2 | 0.86942 0.47429 0.97796 |
| S3 | 0.77247 0.88878 0.94383 |
| S4 | 0.36954 0.47742 0.97033 |
| Ca1 | 0.95125 0.06143 0.06422 |
| Ca2 | 0.08783 0.34741 0.21658 |
| Ca3 | 0.40780 0.62910 0.66561 |
| Ca4 | 0.73810 0.71482 0.26673 |
| Ca5 | 0.05202 0.01437 0.69799 |
| Ca6 | 0.44919 0.04717 0.07665 |
| Ca7 | 0.59480 0.34723 0.20758 |
| Ca8 | 0.91055 0.64811 0.63514 |
| Ca9 | 0.23352 0.71406 0.26760 |
| Ca10 | 0.55375 0.01827 0.69790 |

### Displaced cells and force constants

Each atom that symmetry doesn't relate to an earlier one was moved by 0.015 Å, in as many directions as its site's symmetry needs, and in both senses unless symmetry turns one into the other. That takes 300 cells, where there would be 300 without symmetry. Our DFT code returned these energies in eV (at zero smearing) and forces along x, y and z in eV/Å, with the shifts in Å:

```
at rest; energy -37721.191939
H1 0.00005 0.00026 -0.00047
H2 -0.00004 0.00037 0.00018
H3 0.00000 -0.00013 0.00118
H4 -0.00017 -0.00056 -0.00060
H5 0.00006 -0.00010 -0.00016
H6 -0.00024 -0.00010 0.00016
H7 -0.00040 -0.00086 0.00015
H8 -0.00013 0.00032 -0.00011
H9 0.00003 0.00058 0.00036
H10 0.00016 0.00015 -0.00045
H11 -0.00026 0.00015 0.00029
H12 0.00013 0.00019 0.00161
H13 -0.00002 0.00057 0.00023
H14 -0.00032 -0.00004 0.00078
H15 0.00016 0.00051 0.00029
H16 -0.00012 -0.00003 -0.00028
H17 0.00021 -0.00027 0.00118
H18 0.00006 -0.00028 -0.00102
H19 0.00015 0.00004 -0.00057
H20 0.00007 -0.00030 0.00045
H21 0.00030 0.00013 -0.00079
H22 -0.00016 0.00020 -0.00045
H23 0.00001 0.00081 0.00012
H24 -0.00016 -0.00009 0.00062
H25 0.00002 0.00019 0.00004
H26 -0.00005 0.00021 0.00256
H27 -0.00014 0.00136 0.00057
H28 0.00050 -0.00004 0.00104
Mg1 -0.00029 -0.00019 -0.00029
Mg2 -0.00035 0.00034 -0.00172
Mg3 0.00021 0.00026 0.00065
Mg4 0.00005 -0.00265 0.00097
Mg5 0.00004 -0.00077 0.00002
Mg6 0.00049 0.00009 -0.00049
Mg7 -0.00008 -0.00075 0.00062
Mg8 -0.00011 -0.00029 0.00116
S1 -0.00003 0.00140 -0.00054
S2 -0.00087 -0.00120 -0.00026
S3 0.00031 0.00010 -0.00070
S4 0.00089 -0.00049 -0.00025
Ca1 -0.00030 -0.00043 -0.00171
Ca2 -0.00024 0.00089 -0.00224
Ca3 -0.00042 0.00080 0.00030
Ca4 -0.00010 -0.00152 -0.00156
Ca5 -0.00025 0.00043 0.00122
Ca6 -0.00007 -0.00028 -0.00162
Ca7 0.00023 0.00114 -0.00119
Ca8 0.00038 0.00066 0.00071
Ca9 0.00034 -0.00145 -0.00161
Ca10 0.00051 0.00066 0.00162

H1 moved by 0.01500 0.00000 0.00000; energy -37721.191645
H1 -0.03924 0.00143 0.01583
H2 0.00646 0.00366 -0.00347
H3 -0.00008 -0.00016 0.00123
H4 -0.00123 -0.00050 0.00000
H5 0.00049 -0.00140 -0.00057
H6 -0.00177 -0.00061 -0.00018
H7 0.00273 0.00385 -0.00214
H8 0.00067 0.00019 -0.00008
H9 -0.00135 -0.00091 0.00363
H10 0.00058 -0.00011 -0.00034
H11 -0.00112 -0.00001 0.00023
H12 0.00019 0.00011 0.00118
H13 0.00012 0.00058 0.00009
H14 0.00079 0.00049 -0.00011
H15 0.00175 0.00049 -0.00020
H16 0.00368 0.00023 -0.00039
H17 0.00031 -0.00055 0.00121
H18 0.00196 -0.00026 -0.00070
H19 -0.00014 0.00084 -0.00031
H20 0.00083 -0.00028 0.00047
H21 0.00469 -0.00340 -0.00030
H22 -0.00049 0.00044 -0.00037
H23 0.00025 0.00067 0.00016
H24 0.00042 -0.00167 0.00301
H25 -0.00007 0.00032 -0.00017
H26 -0.00009 0.00021 0.00301
H27 -0.00029 0.00140 0.00056
H28 -0.00017 0.00019 0.00091
Mg1 0.00017 -0.00229 0.00005
Mg2 0.00848 0.00044 -0.00161
Mg3 0.00044 0.00018 0.00017
Mg4 0.00066 -0.00215 0.00053
Mg5 -0.00033 0.00092 -0.00038
Mg6 -0.00339 -0.00009 -0.00116
Mg7 -0.00029 -0.00069 0.00107
Mg8 -0.00055 -0.00046 0.00161
S1 0.00015 0.00143 -0.00060
S2 -0.00056 -0.00116 0.00025
S3 0.00023 0.00021 -0.00105
S4 0.00046 -0.00016 -0.00104
Ca1 -0.00016 -0.00054 -0.00146
Ca2 -0.00054 0.00123 -0.00176
Ca3 0.01249 0.00082 -0.00791
Ca4 0.00578 -0.00191 -0.00396
Ca5 -0.00097 0.00075 0.00123
Ca6 -0.00016 -0.00018 -0.00194
Ca7 0.00064 0.00092 -0.00150
Ca8 -0.00052 -0.00183 -0.00245
Ca9 -0.00314 -0.00062 -0.00225
Ca10 0.00124 -0.00004 0.00194

H1 moved by -0.01500 0.00000 0.00000; energy -37721.191644
H1 0.03942 -0.00120 -0.01779
H2 -0.00650 -0.00288 0.00380
H3 0.00007 -0.00010 0.00112
H4 0.00090 -0.00062 -0.00122
H5 -0.00036 0.00121 0.00024
H6 0.00127 0.00046 0.00054
H7 -0.00352 -0.00560 0.00245
H8 -0.00092 0.00045 -0.00014
H9 0.00138 0.00213 -0.00303
H10 -0.00027 0.00042 -0.00056
H11 0.00059 0.00032 0.00035
H12 0.00006 0.00028 0.00206
H13 -0.00017 0.00055 0.00037
H14 -0.00142 -0.00056 0.00167
H15 -0.00144 0.00052 0.00078
H16 -0.00393 -0.00029 -0.00017
H17 0.00012 0.00002 0.00114
H18 -0.00182 -0.00030 -0.00132
H19 0.00042 -0.00076 -0.00084
H20 -0.00068 -0.00032 0.00043
H21 -0.00406 0.00361 -0.00129
H22 0.00017 -0.00004 -0.00052
H23 -0.00024 0.00095 0.00008
H24 -0.00073 0.00151 -0.00180
H25 0.00012 0.00006 0.00024
H26 0.00001 0.00022 0.00210
H27 0.00002 0.00133 0.00058
H28 0.00116 -0.00028 0.00117
Mg1 -0.00074 0.00191 -0.00063
Mg2 -0.00918 0.00023 -0.00179
Mg3 -0.00002 0.00035 0.00115
Mg4 -0.00056 -0.00316 0.00143
Mg5 0.00040 -0.00245 0.00041
Mg6 0.00436 0.00028 0.00019
Mg7 0.00013 -0.00080 0.00015
Mg8 0.00034 -0.00012 0.00071
S1 -0.00022 0.00137 -0.00047
S2 -0.00121 -0.00125 -0.00077
S3 0.00038 -0.00001 -0.00033
S4 0.00133 -0.00083 0.00056
Ca1 -0.00043 -0.00032 -0.00196
Ca2 0.00008 0.00053 -0.00273
Ca3 -0.01388 0.00093 0.00921
Ca4 -0.00607 -0.00111 0.00097
Ca5 0.00046 0.00009 0.00120
Ca6 0.00001 -0.00039 -0.00130
Ca7 -0.00020 0.00136 -0.00090
Ca8 0.00172 0.00320 0.00413
Ca9 0.00386 -0.00227 -0.00095
Ca10 -0.00022 0.00137 0.00129

H1 moved by 0.00303 0.01469 0.00000; energy -37721.191658
H1 -0.00676 -0.03692 0.01012
H2 0.00579 0.00007 -0.00284
H3 0.00000 0.00103 0.00136
H4 -0.00022 -0.00031 0.00303
H5 -0.00139 0.00169 0.00080
H6 -0.00148 0.00477 0.00492
H7 0.00553 0.00386 -0.00321
H8 0.00018 0.00177 -0.00034
H9 -0.00064 0.00147 -0.00582
H10 -0.00006 0.00111 -0.00061
H11 -0.00066 0.00200 -0.00044
H12 0.00002 -0.00065 0.00149
H13 -0.00004 0.00086 0.00007
H14 -0.00017 0.00080 0.00016
H15 0.00069 -0.00065 -0.00034
H16 0.00041 -0.00155 -0.00020
H17 0.00017 0.00041 0.00100
H18 0.00032 -0.00045 -0.00069
H19 0.00044 0.00084 -0.00054
H20 0.00003 -0.00045 0.00115
H21 -0.00333 0.00128 -0.00134
H22 0.00004 0.00168 -0.00057
H23 -0.00018 0.00117 -0.00022
H24 -0.00138 0.00035 -0.00159
H25 0.00029 0.00073 -0.00065
H26 0.00008 -0.00063 0.00287
H27 -0.00011 0.00166 0.00039
H28 0.00054 0.00055 0.00089
Mg1 -0.00100 -0.00302 0.00033
Mg2 0.00158 0.00797 -0.00006
Mg3 0.00012 0.00095 -0.00093
Mg4 0.00018 -0.00336 0.00273
Mg5 0.00111 -0.00390 0.00051
Mg6 -0.00061 0.00045 -0.00098
Mg7 -0.00001 -0.00012 0.00031
Mg8 -0.00018 -0.00042 0.00186
S1 -0.00036 0.00182 -0.00021
S2 -0.00103 -0.00184 0.00019
S3 0.00062 0.00060 -0.00064
S4 0.00113 -0.00124 -0.00019
Ca1 -0.00019 -0.00111 -0.00118
Ca2 0.00108 -0.00018 -0.00327
Ca3 0.00003 0.00874 0.00108
Ca4 0.00138 0.00505 -0.00591
Ca5 0.00036 -0.00102 0.00104
Ca6 -0.00021 -0.00104 -0.00049
Ca7 -0.00109 0.00000 -0.00229
Ca8 -0.00080 0.00681 -0.00097
Ca9 -0.00021 0.00092 -0.00116
Ca10 -0.00002 -0.00255 0.00138

H1 moved by -0.00303 -0.01469 0.00000; energy -37721.191642
H1 0.00654 0.03916 -0.01141
H2 -0.00584 0.00061 0.00319
H3 -0.00001 -0.00130 0.00100
H4 -0.00012 -0.00082 -0.00420
H5 0.00148 -0.00187 -0.00110
H6 0.00100 -0.00501 -0.00466
H7 -0.00642 -0.00564 0.00355
H8 -0.00044 -0.00113 0.00012
H9 0.00070 -0.00025 0.00650
H10 0.00038 -0.00080 -0.00029
H11 0.00013 -0.00168 0.00102
H12 0.00023 0.00104 0.00173
H13 -0.00001 0.00027 0.00039
H14 -0.00046 -0.00088 0.00142
H15 -0.00039 0.00168 0.00091
H16 -0.00062 0.00149 -0.00037
H17 0.00025 -0.00094 0.00135
H18 -0.00019 -0.00013 -0.00135
H19 -0.00014 -0.00077 -0.00061
H20 0.00011 -0.00014 -0.00025
H21 0.00393 -0.00099 -0.00025
H22 -0.00036 -0.00127 -0.00032
H23 0.00019 0.00045 0.00046
H24 0.00106 -0.00054 0.00282
H25 -0.00025 -0.00035 0.00073
H26 -0.00017 0.00106 0.00225
H27 -0.00017 0.00107 0.00074
H28 0.00046 -0.00064 0.00119
Mg1 0.00040 0.00264 -0.00091
Mg2 -0.00207 -0.00884 -0.00313
Mg3 0.00031 -0.00042 0.00223
Mg4 -0.00008 -0.00195 -0.00077
Mg5 -0.00101 0.00235 -0.00046
Mg6 0.00160 -0.00030 0.00002
Mg7 -0.00016 -0.00137 0.00094
Mg8 -0.00004 -0.00017 0.00046
S1 0.00029 0.00097 -0.00085
S2 -0.00072 -0.00056 -0.00072
S3 -0.00001 -0.00040 -0.00073
S4 0.00064 0.00026 -0.00031
Ca1 -0.00040 0.00025 -0.00223
Ca2 -0.00157 0.00194 -0.00122
Ca3 -0.00077 -0.00713 -0.00058
Ca4 -0.00161 -0.00817 0.00293
Ca5 -0.00086 0.00187 0.00138
Ca6 0.00007 0.00048 -0.00276
Ca7 0.00156 0.00227 -0.00009
Ca8 0.00164 -0.00544 0.00246
Ca9 0.00088 -0.00382 -0.00208
Ca10 0.00103 0.00387 0.00183

H1 moved by 0.00279 0.00334 0.01436; energy -37721.191477
H1 0.00903 -0.00121 -0.06535
H2 -0.00041 -0.00061 -0.00159
H3 -0.00014 0.00034 0.00162
H4 0.00001 0.00074 0.00299
H5 -0.00040 0.00073 -0.00069
H6 -0.00159 0.00513 0.00276
H7 0.00104 0.00024 -0.00210
H8 0.00000 0.00057 -0.00038
H9 0.00061 -0.00519 0.00917
H10 0.00010 0.00045 -0.00087
H11 -0.00041 -0.00071 -0.00052
H12 -0.00099 0.00080 0.00265
H13 -0.00004 0.00050 0.00059
H14 -0.00004 0.00001 0.00101
H15 0.00043 -0.00033 -0.00022
H16 0.00065 -0.00025 -0.00187
H17 0.00026 -0.00051 0.00126
H18 -0.00010 0.00101 -0.00026
H19 0.00034 0.00058 -0.00118
H20 0.00017 -0.00023 0.00031
H21 -0.00024 -0.00011 -0.00191
H22 -0.00007 0.00059 -0.00100
H23 0.00031 0.00045 0.00050
H24 0.00095 -0.00194 0.00124
H25 -0.00022 -0.00011 0.00035
H26 0.00101 0.00070 0.00415
H27 -0.00011 0.00123 0.00110
H28 -0.00002 -0.00135 0.00136
Mg1 -0.00013 -0.00022 0.00127
Mg2 0.00178 0.00061 0.00824
Mg3 -0.00009 -0.00052 -0.00266
Mg4 0.00021 -0.00078 -0.00088
Mg5 0.00002 -0.00009 0.00163
Mg6 -0.00011 0.00023 0.00022
Mg7 0.00031 -0.00135 -0.00100
Mg8 -0.00004 -0.00004 0.00091
S1 -0.00018 0.00185 0.00094
S2 0.00004 -0.00095 0.00266
S3 0.00060 0.00007 0.00221
S4 -0.00006 -0.00035 0.00253
Ca1 0.00011 -0.00028 -0.00271
Ca2 0.00106 0.00037 -0.00340
Ca3 -0.00483 0.00256 0.01448
Ca4 -0.00294 -0.00096 0.02383
Ca5 -0.00014 -0.00015 0.00100
Ca6 -0.00046 0.00029 -0.00290
Ca7 -0.00106 0.00037 -0.00263
Ca8 -0.00326 0.00025 0.00393
Ca9 -0.00135 -0.00143 -0.00224
Ca10 0.00043 -0.00101 0.00144

H1 moved by -0.00279 -0.00334 -0.01436; energy -37721.191484
H1 -0.00910 0.00132 0.06551
H2 0.00026 0.00131 0.00200
H3 0.00014 -0.00060 0.00073
H4 -0.00035 -0.00186 -0.00416
H5 0.00053 -0.00093 0.00037
H6 0.00112 -0.00536 -0.00244
H7 -0.00177 -0.00190 0.00238
H8 -0.00024 0.00009 0.00015
H9 -0.00056 0.00630 -0.00843
H10 0.00022 -0.00015 -0.00002
H11 -0.00012 0.00103 0.00108
H12 0.00126 -0.00042 0.00058
H13 0.00000 0.00063 -0.00014
H14 -0.00060 -0.00009 0.00057
H15 -0.00011 0.00134 0.00078
H16 -0.00089 0.00018 0.00130
H17 0.00017 -0.00003 0.00109
H18 0.00024 -0.00157 -0.00178
H19 -0.00005 -0.00050 0.00003
H20 -0.00003 -0.00037 0.00061
H21 0.00077 0.00041 0.00033
H22 -0.00026 -0.00019 0.00011
H23 -0.00029 0.00116 -0.00027
H24 -0.00126 0.00177 0.00002
H25 0.00025 0.00049 -0.00028
H26 -0.00112 -0.00029 0.00095
H27 -0.00016 0.00150 0.00004
H28 0.00102 0.00129 0.00072
Mg1 -0.00045 -0.00015 -0.00186
Mg2 -0.00248 0.00007 -0.01170
Mg3 0.00052 0.00105 0.00397
Mg4 -0.00011 -0.00452 0.00286
Mg5 0.00006 -0.00144 -0.00161
Mg6 0.00109 -0.00006 -0.00119
Mg7 -0.00048 -0.00013 0.00226
Mg8 -0.00018 -0.00054 0.00143
S1 0.00011 0.00095 -0.00201
S2 -0.00178 -0.00146 -0.00318
S3 0.00001 0.00014 -0.00363
S4 0.00182 -0.00063 -0.00303
Ca1 -0.00072 -0.00059 -0.00071
Ca2 -0.00155 0.00140 -0.00110
Ca3 0.00357 -0.00087 -0.01354
Ca4 0.00307 -0.00183 -0.02867
Ca5 -0.00038 0.00099 0.00145
Ca6 0.00032 -0.00087 -0.00034
Ca7 0.00153 0.00191 0.00023
Ca8 0.00431 0.00115 -0.00228
Ca9 0.00205 -0.00148 -0.00100
Ca10 0.00060 0.00231 0.00181

H2 moved by 0.01500 0.00000 0.00000; energy -37721.191578
H1 0.00650 0.00483 -0.00313
H2 -0.04814 0.00059 0.00088
H3 -0.00089 -0.00001 0.00125
H4 -0.00003 -0.00064 -0.00076
H5 0.00040 -0.00012 -0.00022
H6 -0.00043 0.00105 0.00037
H7 0.00099 -0.00087 0.00013
H8 -0.00004 0.00026 -0.00012
H9 0.00014 0.00090 -0.00050
H10 0.00009 0.00033 -0.00029
H11 -0.00035 0.00023 0.00035
H12 -0.00131 0.00023 0.00162
H13 0.00000 0.00082 -0.00027
H14 0.00221 0.00383 -0.00533
H15 0.00028 0.00016 0.00111
H16 0.00616 -0.00462 0.00233
H17 0.00076 -0.00041 0.00111
H18 -0.00001 -0.00022 -0.00085
H19 -0.00251 0.00011 -0.00047
H20 -0.00008 -0.00144 0.00022
H21 -0.00047 0.00016 -0.00080
H22 -0.00008 0.00001 -0.00063
H23 -0.00020 0.00079 0.00014
H24 0.00200 -0.00009 0.00063
H25 0.00040 0.00018 0.00004
H26 0.00305 0.00020 0.00256
H27 -0.00010 0.00116 0.00109
H28 0.00312 -0.00393 0.00700
Mg1 0.00744 -0.00022 -0.00023
Mg2 0.00026 -0.00187 -0.00092
Mg3 -0.00009 0.00026 0.00078
Mg4 0.00008 -0.00277 0.00102
Mg5 -0.00157 -0.00067 0.00002
Mg6 0.00102 0.00228 -0.00124
Mg7 0.00022 -0.00074 0.00049
Mg8 -0.00010 -0.00025 0.00107
S1 0.00012 0.00132 -0.00172
S2 -0.00123 -0.00129 -0.00038
S3 0.00039 0.00015 0.00050
S4 0.00127 -0.00040 -0.00013
Ca1 0.00223 -0.00047 -0.00180
Ca2 0.00031 0.00018 -0.00223
Ca3 -0.00295 0.00091 0.00036
Ca4 0.00852 -0.00220 0.00048
Ca5 0.00011 0.00032 0.00106
Ca6 -0.00294 -0.00027 -0.00160
Ca7 -0.00041 0.00188 -0.00126
Ca8 0.00603 0.00062 0.00061
Ca9 0.00963 -0.00104 -0.00412
Ca10 0.00018 0.00077 0.00176

H2 moved by -0.01500 0.00000 0.00000; energy -37721.191579
H1 -0.00645 -0.00437 0.00222
H2 0.04807 0.00093 0.00063
H3 0.00089 -0.00026 0.00110
H4 -0.00030 -0.00049 -0.00045
H5 -0.00028 -0.00007 -0.00010
H6 -0.00005 -0.00126 -0.00005
H7 -0.00179 -0.00087 0.00018
H8 -0.00022 0.00038 -0.00010
H9 -0.00007 0.00026 0.00122
H10 0.00022 -0.00003 -0.00061
H11 -0.00018 0.00007 0.00022
H12 0.00156 0.00019 0.00166
H13 -0.00005 0.00031 0.00073
H14 -0.00290 -0.00392 0.00689
H15 0.00002 0.00086 -0.00054
H16 -0.00635 0.00449 -0.00288
H17 -0.00034 -0.00012 0.00124
H18 0.00012 -0.00035 -0.00119
H19 0.00280 -0.00007 -0.00073
H20 0.00021 0.00083 0.00069
H21 0.00106 0.00014 -0.00080
H22 -0.00024 0.00039 -0.00026
H23 0.00021 0.00082 0.00009
H24 -0.00232 -0.00005 0.00061
H25 -0.00036 0.00020 0.00004
H26 -0.00314 0.00021 0.00255
H27 -0.00018 0.00157 0.00005
H28 -0.00207 0.00384 -0.00494
Mg1 -0.00802 -0.00021 -0.00035
Mg2 -0.00099 0.00256 -0.00252
Mg3 0.00052 0.00027 0.00055
Mg4 0.00002 -0.00253 0.00093
Mg5 0.00164 -0.00088 0.00002
Mg6 0.00000 -0.00210 0.00026
Mg7 -0.00038 -0.00074 0.00075
Mg8 -0.00011 -0.00034 0.00125
S1 -0.00019 0.00148 0.00064
S2 -0.00052 -0.00111 -0.00015
S3 0.00023 0.00005 -0.00190
S4 0.00050 -0.00057 -0.00036
Ca1 -0.00283 -0.00039 -0.00165
Ca2 -0.00079 0.00158 -0.00226
Ca3 0.00211 0.00068 0.00023
Ca4 -0.00940 -0.00114 -0.00412
Ca5 -0.00061 0.00053 0.00138
Ca6 0.00280 -0.00030 -0.00165
Ca7 0.00086 0.00042 -0.00113
Ca8 -0.00527 0.00071 0.00073
Ca9 -0.00827 -0.00216 0.00038
Ca10 0.00083 0.00056 0.00148

H2 moved by 0.00303 0.01469 0.00000; energy -37721.191602
H1 0.00456 0.00029 -0.00240
H2 -0.00976 -0.04463 0.00616
H3 -0.00012 0.00117 0.00085
H4 -0.00039 -0.00145 -0.00062
H5 0.00010 -0.00049 -0.00010
H6 0.00009 0.00100 0.00037
H7 -0.00018 -0.00015 -0.00022
H8 -0.00028 0.00116 -0.00024
H9 0.00046 0.00100 -0.00061
H10 0.00080 0.00102 -0.00045
H11 -0.00007 0.00163 0.00019
H12 -0.00016 0.00142 0.00613
H13 0.00013 0.00144 -0.00051
H14 0.00564 0.00265 -0.00759
H15 -0.00025 0.00066 -0.00047
H16 -0.00206 -0.00177 -0.00117
H17 0.00026 0.00039 0.00097
H18 0.00030 -0.00114 -0.00094
H19 -0.00030 0.00616 0.00861
H20 -0.00031 0.00034 0.00056
H21 0.00018 0.00374 -0.00348
H22 -0.00087 0.00083 -0.00047
H23 0.00008 0.00127 -0.00004
H24 0.00027 -0.00172 0.00120
H25 0.00001 0.00065 -0.00021
H26 0.00055 0.00083 0.00337
H27 -0.00029 0.00208 -0.00004
H28 -0.00419 0.00122 -0.00462
Mg1 0.00114 0.00960 0.00133
Mg2 -0.00168 -0.00206 -0.00075
Mg3 0.00025 0.00106 -0.00019
Mg4 0.00010 -0.00386 0.00145
Mg5 -0.00018 -0.00064 -0.00074
Mg6 0.00203 -0.00130 -0.00006
Mg7 -0.00014 0.00000 -0.00167
Mg8 -0.00014 -0.00129 0.00193
S1 -0.00014 0.00013 -0.00058
S2 -0.00059 -0.00013 -0.00037
S3 0.00043 -0.00106 0.00028
S4 0.00064 0.00036 -0.00009
Ca1 0.00017 -0.00046 -0.00072
Ca2 -0.00028 -0.00277 -0.00248
Ca3 -0.00088 0.00225 0.00135
Ca4 0.00248 0.00645 -0.00017
Ca5 -0.00221 -0.00070 0.00031
Ca6 -0.00059 -0.00047 0.00011
Ca7 0.00025 -0.00106 -0.00109
Ca8 0.00143 0.01006 -0.00168
Ca9 0.00126 0.00678 -0.00101
Ca10 0.00245 -0.00048 0.00062

H2 moved by -0.00303 -0.01469 0.00000; energy -37721.191599
H1 -0.00446 0.00029 0.00146
H2 0.00999 0.04358 -0.00556
H3 0.00011 -0.00145 0.00151
H4 0.00006 0.00032 -0.00059
H5 0.00002 0.00030 -0.00022
H6 -0.00058 -0.00120 -0.00005
H7 -0.00062 -0.00157 0.00052
H8 0.00003 -0.00052 0.00002
H9 -0.00041 0.00016 0.00132
H10 -0.00049 -0.00072 -0.00045
H11 -0.00046 -0.00132 0.00039
H12 0.00042 -0.00101 -0.00293
H13 -0.00018 -0.00030 0.00096
H14 -0.00622 -0.00274 0.00907
H15 0.00056 0.00037 0.00104
H16 0.00178 0.00175 0.00059
H17 0.00017 -0.00092 0.00138
H18 -0.00018 0.00057 -0.00111
H19 0.00057 -0.00605 -0.00965
H20 0.00045 -0.00093 0.00034
H21 0.00042 -0.00355 0.00196
H22 0.00055 -0.00044 -0.00043
H23 -0.00007 0.00035 0.00028
H24 -0.00060 0.00155 0.00005
H25 0.00002 -0.00027 0.00029
H26 -0.00064 -0.00040 0.00176
H27 0.00001 0.00064 0.00118
H28 0.00519 -0.00134 0.00670
Mg1 -0.00174 -0.00824 -0.00200
Mg2 0.00100 0.00274 -0.00268
Mg3 0.00018 -0.00053 0.00149
Mg4 0.00000 -0.00144 0.00049
Mg5 0.00024 -0.00089 0.00078
Mg6 -0.00108 0.00146 -0.00091
Mg7 -0.00002 -0.00149 0.00293
Mg8 -0.00007 0.00070 0.00040
S1 0.00008 0.00267 -0.00049
S2 -0.00116 -0.00227 -0.00015
S3 0.00018 0.00126 -0.00167
S4 0.00113 -0.00134 -0.00040
Ca1 -0.00075 -0.00040 -0.00272
Ca2 -0.00019 0.00454 -0.00200
Ca3 0.00004 -0.00064 -0.00073
Ca4 -0.00292 -0.00955 -0.00314
Ca5 0.00169 0.00156 0.00212
Ca6 0.00043 -0.00010 -0.00336
Ca7 0.00021 0.00334 -0.00130
Ca8 -0.00067 -0.00870 0.00309
Ca9 -0.00062 -0.00965 -0.00221
Ca10 -0.00142 0.00180 0.00261

H2 moved by 0.00279 0.00334 0.01436; energy -37721.191546
H1 -0.00145 -0.00130 -0.00190
H2 -0.00866 -0.00369 -0.05260
H3 -0.00016 -0.00060 0.00087
H4 -0.00113 -0.00029 0.00069
H5 0.00012 -0.00005 -0.00049
H6 -0.00002 0.00059 -0.00079
H7 -0.00019 -0.00156 0.00009
H8 -0.00018 0.00041 -0.00023
H9 -0.00039 0.00026 0.00073
H10 0.00070 0.00035 -0.00140
H11 -0.00016 0.00106 0.00063
H12 -0.00015 0.00373 0.00640
H13 -0.00001 0.00031 0.00070
H14 -0.00403 -0.00337 0.00065
H15 0.00056 -0.00007 0.00090
H16 0.00369 -0.00332 -0.00072
H17 0.00032 -0.00057 0.00082
H18 0.00103 0.00000 0.00035
H19 -0.00030 0.00771 0.00689
H20 -0.00021 0.00004 -0.00063
H21 0.00019 -0.00012 -0.00233
H22 -0.00073 0.00031 -0.00144
H23 0.00009 0.00091 0.00068
H24 0.00021 -0.00037 -0.00006
H25 0.00001 0.00032 0.00065
H26 0.00051 0.00208 0.00406
H27 -0.00012 0.00109 0.00122
H28 0.00499 -0.00468 0.00317
Mg1 0.00113 -0.00040 0.00947
Mg2 -0.00079 0.00053 -0.00028
Mg3 0.00038 0.00029 -0.00163
Mg4 0.00019 -0.00282 -0.00058
Mg5 -0.00022 0.00013 0.00217
Mg6 0.00114 0.00127 0.00036
Mg7 -0.00027 -0.00070 -0.00306
Mg8 -0.00027 -0.00021 -0.00003
S1 -0.00013 0.00129 0.00153
S2 -0.00055 -0.00088 0.00274
S3 0.00041 -0.00001 0.00223
S4 0.00063 0.00005 0.00173
Ca1 0.00006 0.00084 -0.00409
Ca2 -0.00023 -0.00052 -0.00173
Ca3 -0.00086 0.00052 -0.00056
Ca4 0.00422 -0.00059 0.00754
Ca5 -0.00225 -0.00067 -0.00020
Ca6 -0.00049 0.00013 -0.00337
Ca7 0.00018 0.00096 -0.00093
Ca8 0.00147 0.00236 0.01473
Ca9 -0.00075 -0.00034 0.00691
Ca10 0.00248 -0.00040 0.00015

H2 moved by -0.00279 -0.00334 -0.01436; energy -37721.191542
H1 0.00164 0.00187 0.00093
H2 0.00906 0.00501 0.05209
H3 0.00015 0.00033 0.00149
H4 0.00079 -0.00083 -0.00189
H5 0.00000 -0.00014 0.00017
H6 -0.00047 -0.00080 0.00112
H7 -0.00061 -0.00015 0.00020
H8 -0.00007 0.00023 0.00001
H9 0.00044 0.00090 -0.00003
H10 -0.00039 -0.00005 0.00051
H11 -0.00037 -0.00074 -0.00005
H12 0.00041 -0.00341 -0.00323
H13 -0.00003 0.00082 -0.00024
H14 0.00339 0.00329 0.00102
H15 -0.00024 0.00109 -0.00034
H16 -0.00397 0.00327 0.00013
H17 0.00010 0.00003 0.00153
H18 -0.00089 -0.00057 -0.00239
H19 0.00058 -0.00757 -0.00800
H20 0.00035 -0.00064 0.00155
H21 0.00040 0.00040 0.00072
H22 0.00041 0.00008 0.00055
H23 -0.00007 0.00070 -0.00045
H24 -0.00053 0.00020 0.00130
H25 0.00003 0.00006 -0.00057
H26 -0.00062 -0.00167 0.00103
H27 -0.00015 0.00163 -0.00008
H28 -0.00401 0.00463 -0.00101
Mg1 -0.00171 0.00007 -0.01007
Mg2 0.00009 0.00014 -0.00314
Mg3 0.00005 0.00023 0.00294
Mg4 -0.00009 -0.00246 0.00252
Mg5 0.00030 -0.00166 -0.00214
Mg6 -0.00016 -0.00111 -0.00133
Mg7 0.00011 -0.00080 0.00433
Mg8 0.00004 -0.00037 0.00236
S1 0.00006 0.00152 -0.00259
S2 -0.00121 -0.00154 -0.00325
S3 0.00021 0.00023 -0.00361
S4 0.00115 -0.00104 -0.00223
Ca1 -0.00066 -0.00173 0.00070
Ca2 -0.00025 0.00232 -0.00277
Ca3 0.00002 0.00110 0.00119
Ca4 -0.00505 -0.00271 -0.01107
Ca5 0.00174 0.00153 0.00264
Ca6 0.00036 -0.00070 0.00011
Ca7 0.00028 0.00133 -0.00147
Ca8 -0.00074 -0.00138 -0.01205
Ca9 0.00161 -0.00265 -0.01024
Ca10 -0.00146 0.00172 0.00309

H3 moved by 0.01500 0.00000 0.00000; energy -37721.191519
H1 -0.00002 0.00028 -0.00061
H2 -0.00093 0.00043 0.00018
H3 -0.05608 -0.00079 0.00106
H4 -0.00005 -0.00050 -0.00063
H5 0.00117 -0.00012 -0.00018
H6 -0.00170 -0.00012 0.00012
H7 -0.00036 -0.00099 0.00006
H8 0.00056 0.00033 -0.00004
H9 -0.00001 0.00056 0.00030
H10 0.00354 -0.00144 0.00317
H11 -0.00053 0.00014 0.00030
H12 -0.00020 0.00090 0.00145
H13 0.00132 -0.00029 -0.00241
H14 0.00199 -0.00647 0.00029
H15 0.00020 0.00053 0.00037
H16 -0.00013 -0.00005 -0.00015
H17 0.00258 -0.00033 0.00111
H18 -0.00002 -0.00036 -0.00097
H19 -0.00041 0.00004 -0.00054
H20 0.00194 -0.00048 0.00055
H21 0.00023 0.00033 -0.00076
H22 0.00302 0.00170 -0.00385
H23 -0.00052 0.00083 0.00012
H24 0.00143 -0.00013 0.00057
H25 0.00066 0.00014 -0.00001
H26 0.00001 -0.00045 0.00265
H27 0.00094 0.00209 0.00287
H28 0.00299 0.00684 0.00143
Mg1 0.00746 -0.00003 -0.00030
Mg2 0.00016 0.00030 -0.00161
Mg3 -0.00007 0.00020 0.00027
Mg4 0.00010 -0.00223 -0.00005
Mg5 -0.00403 -0.00065 0.00008
Mg6 0.00011 0.00008 -0.00058
Mg7 0.00019 -0.00065 0.00101
Mg8 -0.00001 -0.00092 0.00225
S1 -0.00004 0.00111 -0.00123
S2 -0.00235 -0.00113 -0.00026
S3 0.00001 0.00041 0.00005
S4 0.00251 -0.00053 -0.00014
Ca1 0.00785 -0.00041 -0.00179
Ca2 0.01398 0.00935 -0.00364
Ca3 -0.00034 0.00094 0.00038
Ca4 0.00020 -0.00274 -0.00135
Ca5 0.00018 0.00055 0.00005
Ca6 -0.00245 -0.00016 -0.00169
Ca7 0.01389 -0.00691 0.00056
Ca8 0.00041 0.00055 0.00064
Ca9 0.00006 -0.00038 -0.00182
Ca10 0.00056 0.00062 0.00272

H3 moved by -0.01500 0.00000 0.00000; energy -37721.191519
H1 0.00012 0.00024 -0.00033
H2 0.00085 0.00031 0.00019
H3 0.05608 -0.00105 0.00166
H4 -0.00028 -0.00062 -0.00057
H5 -0.00105 -0.00007 -0.00014
H6 0.00121 -0.00017 0.00018
H7 -0.00044 -0.00073 0.00024
H8 -0.00082 0.00031 -0.00018
H9 0.00007 0.00060 0.00042
H10 -0.00323 0.00173 -0.00404
H11 0.00000 0.00017 0.00027
H12 0.00044 -0.00050 0.00178
H13 -0.00136 0.00141 0.00284
H14 -0.00267 0.00638 0.00129
H15 0.00011 0.00049 0.00020
H16 -0.00010 -0.00001 -0.00042
H17 -0.00216 -0.00023 0.00125
H18 0.00014 -0.00021 -0.00106
H19 0.00070 0.00004 -0.00062
H20 -0.00179 -0.00012 0.00037
H21 0.00036 -0.00006 -0.00083
H22 -0.00333 -0.00132 0.00299
H23 0.00053 0.00078 0.00011
H24 -0.00174 -0.00004 0.00067
H25 -0.00062 0.00024 0.00009
H26 -0.00009 0.00089 0.00246
H27 -0.00122 0.00063 -0.00175
H28 -0.00195 -0.00693 0.00065
Mg1 -0.00804 -0.00022 -0.00038
Mg2 -0.00087 0.00039 -0.00181
Mg3 0.00048 0.00032 0.00104
Mg4 -0.00001 -0.00306 0.00200
Mg5 0.00411 -0.00087 -0.00004
Mg6 0.00087 0.00009 -0.00041
Mg7 -0.00035 -0.00085 0.00025
Mg8 -0.00020 0.00034 0.00007
S1 -0.00004 0.00170 0.00017
S2 0.00060 -0.00132 -0.00021
S3 0.00061 -0.00020 -0.00144
S4 -0.00074 -0.00045 -0.00037
Ca1 -0.00844 -0.00037 -0.00161
Ca2 -0.01360 -0.00680 -0.00100
Ca3 -0.00050 0.00066 0.00023
Ca4 -0.00040 -0.00031 -0.00178
Ca5 -0.00068 0.00030 0.00238
Ca6 0.00231 -0.00039 -0.00157
Ca7 -0.01430 0.00997 -0.00315
Ca8 0.00035 0.00076 0.00078
Ca9 0.00061 -0.00255 -0.00140
Ca10 0.00046 0.00070 0.00051

H3 moved by 0.00303 0.01469 0.00000; energy -37721.191401
H1 0.00000 0.00144 -0.00028
H2 -0.00010 0.00167 -0.00062
H3 -0.01150 -0.07069 0.01285
H4 -0.00025 0.00003 -0.00067
H5 0.00027 0.00002 -0.00035
H6 -0.00087 0.00777 0.00252
H7 -0.00068 -0.00079 0.00074
H8 -0.00005 -0.00012 -0.00011
H9 0.00000 0.00051 0.00020
H10 -0.00011 -0.00129 -0.00023
H11 -0.00026 -0.00025 0.00056
H12 0.00042 0.00187 0.00133
H13 0.00001 -0.00078 -0.00032
H14 -0.00472 0.00568 0.00198
H15 0.00019 0.00046 0.00015
H16 -0.00013 0.00055 -0.00053
H17 0.00071 -0.00173 0.00159
H18 0.00015 0.00027 -0.00116
H19 0.00003 0.00015 -0.00103
H20 0.00060 0.00038 0.00168
H21 0.00076 0.00053 -0.00005
H22 0.00142 -0.00048 -0.00165
H23 -0.00009 0.00012 0.00072
H24 0.00011 0.00079 0.00046
H25 0.00012 -0.00019 0.00019
H26 -0.00046 0.00157 0.00217
H27 0.00036 0.00044 0.00105
H28 0.00612 0.00867 0.00237
Mg1 0.00138 0.01736 -0.01000
Mg2 -0.00035 0.00056 -0.00457
Mg3 0.00066 -0.00174 0.00097
Mg4 0.00006 -0.00124 0.00079
Mg5 -0.00079 0.00058 0.00059
Mg6 0.00043 0.00037 -0.00124
Mg7 -0.00054 -0.00262 0.00095
Mg8 -0.00015 0.00109 0.00149
S1 -0.00068 0.00262 0.00037
S2 -0.00112 0.00150 -0.00458
S3 0.00091 0.00168 0.00046
S4 0.00112 -0.00039 -0.00182
Ca1 0.00131 0.00927 -0.00124
Ca2 0.00871 0.01314 -0.00363
Ca3 -0.00028 0.00010 0.00071
Ca4 -0.00052 -0.00670 -0.00073
Ca5 -0.00023 0.00055 0.00071
Ca6 -0.00053 0.00130 -0.00318
Ca7 -0.00290 0.01004 -0.00184
Ca8 0.00026 -0.00035 0.00187
Ca9 0.00061 -0.00469 -0.00138
Ca10 0.00058 0.00096 0.00174

H3 moved by -0.00303 -0.01469 0.00000; energy -37721.191403
H1 0.00009 -0.00091 -0.00065
H2 0.00003 -0.00092 0.00098
H3 0.01088 0.07106 -0.01096
H4 -0.00009 -0.00115 -0.00053
H5 -0.00015 -0.00020 0.00002
H6 0.00037 -0.00787 -0.00216
H7 -0.00013 -0.00094 -0.00043
H8 -0.00021 0.00076 -0.00013
H9 0.00007 0.00065 0.00051
H10 0.00036 0.00161 -0.00071
H11 -0.00027 0.00055 0.00001
H12 -0.00016 -0.00148 0.00189
H13 -0.00009 0.00192 0.00082
H14 0.00412 -0.00577 -0.00043
H15 0.00012 0.00055 0.00042
H16 -0.00010 -0.00061 -0.00003
H17 -0.00028 0.00120 0.00077
H18 -0.00002 -0.00084 -0.00088
H19 0.00026 -0.00007 -0.00012
H20 -0.00044 -0.00098 -0.00075
H21 -0.00016 -0.00027 -0.00153
H22 -0.00169 0.00090 0.00071
H23 0.00011 0.00150 -0.00048
H24 -0.00043 -0.00096 0.00078
H25 -0.00008 0.00057 -0.00012
H26 0.00036 -0.00114 0.00293
H27 -0.00062 0.00230 0.00012
H28 -0.00521 -0.00884 -0.00032
Mg1 -0.00189 -0.01860 0.01050
Mg2 -0.00036 0.00016 0.00112
Mg3 -0.00024 0.00227 0.00035
Mg4 0.00004 -0.00404 0.00115
Mg5 0.00087 -0.00215 -0.00057
Mg6 0.00055 -0.00018 0.00026
Mg7 0.00037 0.00113 0.00031
Mg8 -0.00007 -0.00166 0.00083
S1 0.00062 0.00018 -0.00145
S2 -0.00064 -0.00390 0.00404
S3 -0.00030 -0.00147 -0.00187
S4 0.00066 -0.00060 0.00131
Ca1 -0.00189 -0.01051 -0.00260
Ca2 -0.00842 -0.01088 -0.00097
Ca3 -0.00056 0.00150 -0.00010
Ca4 0.00031 0.00363 -0.00239
Ca5 -0.00029 0.00030 0.00175
Ca6 0.00039 -0.00190 -0.00005
Ca7 0.00319 -0.00769 -0.00058
Ca8 0.00049 0.00166 -0.00044
Ca9 0.00007 0.00178 -0.00185
Ca10 0.00045 0.00036 0.00152

H3 moved by 0.00279 0.00334 0.01436; energy -37721.191610
H1 0.00008 0.00070 -0.00005
H2 -0.00010 0.00033 -0.00025
H3 -0.01069 -0.00387 -0.04392
H4 0.00008 -0.00078 0.00030
H5 0.00026 -0.00087 0.00102
H6 -0.00072 0.00619 -0.00035
H7 -0.00057 -0.00052 0.00063
H8 -0.00003 0.00082 0.00117
H9 0.00018 0.00067 0.00085
H10 0.00670 -0.00204 0.00331
H11 -0.00025 0.00043 0.00124
H12 0.00019 0.00041 0.00093
H13 -0.00191 0.00064 0.00114
H14 -0.00035 -0.00048 -0.00089
H15 0.00001 0.00071 0.00084
H16 -0.00019 -0.00007 -0.00021
H17 0.00073 -0.00010 -0.00053
H18 -0.00019 -0.00055 -0.00017
H19 0.00005 -0.00038 0.00027
H20 0.00042 -0.00028 -0.00027
H21 0.00062 0.00055 -0.00037
H22 -0.00513 -0.00130 0.00189
H23 -0.00010 0.00100 0.00175
H24 0.00010 -0.00042 -0.00010
H25 0.00011 0.00033 0.00085
H26 -0.00022 0.00005 0.00180
H27 0.00195 0.00164 0.00227
H28 0.00153 0.00233 -0.00052
Mg1 0.00113 -0.00666 0.01416
Mg2 -0.00032 -0.00105 -0.00419
Mg3 -0.00065 0.00050 0.00077
Mg4 -0.00063 -0.00247 -0.00131
Mg5 -0.00081 0.00075 0.00211
Mg6 0.00042 -0.00091 -0.00060
Mg7 0.00078 -0.00036 0.00081
Mg8 0.00068 -0.00019 -0.00060
S1 -0.00086 0.00237 0.00022
S2 -0.00119 -0.00543 0.00346
S3 0.00106 0.00079 0.00021
S4 0.00112 -0.00114 -0.00056
Ca1 0.00125 0.00613 0.00854
Ca2 0.00281 0.00379 0.00401
Ca3 -0.00031 0.00113 -0.00047
Ca4 -0.00039 -0.00313 -0.00014
Ca5 0.00027 0.00029 -0.00191
Ca6 -0.00057 -0.00063 -0.00048
Ca7 0.00280 0.00086 0.00580
Ca8 0.00029 0.00091 -0.00069
Ca9 0.00048 -0.00146 -0.00094
Ca10 0.00008 0.00075 -0.00082

H3 moved by -0.00279 -0.00334 -0.01436; energy -37721.191573
H1 0.00001 -0.00017 -0.00089
H2 0.00003 0.00040 0.00060
H3 0.01068 0.00494 0.04684
H4 -0.00042 -0.00034 -0.00150
H5 -0.00013 0.00067 -0.00133
H6 0.00023 -0.00636 0.00063
H7 -0.00023 -0.00120 -0.00033
H8 -0.00022 -0.00018 -0.00138
H9 -0.00012 0.00048 -0.00013
H10 -0.00628 0.00231 -0.00417
H11 -0.00028 -0.00012 -0.00066
H12 0.00006 -0.00002 0.00231
H13 0.00187 0.00050 -0.00067
H14 -0.00033 0.00051 0.00247
H15 0.00030 0.00032 -0.00027
H16 -0.00004 0.00001 -0.00036
H17 -0.00031 -0.00042 0.00287
H18 0.00032 -0.00002 -0.00187
H19 0.00024 0.00045 -0.00142
H20 -0.00028 -0.00033 0.00117
H21 -0.00003 -0.00028 -0.00122
H22 0.00477 0.00169 -0.00279
H23 0.00011 0.00062 -0.00153
H24 -0.00042 0.00025 0.00134
H25 -0.00007 0.00005 -0.00077
H26 0.00012 0.00037 0.00332
H27 -0.00225 0.00108 -0.00114
H28 -0.00049 -0.00232 0.00261
Mg1 -0.00175 0.00571 -0.01445
Mg2 -0.00039 0.00171 0.00076
Mg3 0.00108 0.00004 0.00053
Mg4 0.00073 -0.00283 0.00326
Mg5 0.00087 -0.00228 -0.00204
Mg6 0.00057 0.00107 -0.00036
Mg7 -0.00095 -0.00112 0.00043
Mg8 -0.00090 -0.00041 0.00292
S1 0.00080 0.00042 -0.00127
S2 -0.00055 0.00307 -0.00399
S3 -0.00046 -0.00060 -0.00160
S4 0.00066 0.00016 0.00008
Ca1 -0.00184 -0.00783 -0.01284
Ca2 -0.00334 -0.00208 -0.00853
Ca3 -0.00053 0.00048 0.00108
Ca4 0.00018 0.00007 -0.00298
Ca5 -0.00077 0.00056 0.00434
Ca6 0.00043 0.00006 -0.00279
Ca7 -0.00228 0.00136 -0.00817
Ca8 0.00047 0.00042 0.00213
Ca9 0.00020 -0.00145 -0.00229
Ca10 0.00094 0.00057 0.00406

H4 moved by 0.01500 0.00000 0.00000; energy -37721.191570
H1 -0.00101 0.00044 -0.00011
H2 0.00010 0.00011 -0.00079
H3 0.00011 -0.00024 0.00144
H4 -0.04913 -0.00104 0.00074
H5 0.00247 -0.00214 0.00240
H6 -0.00037 -0.00009 0.00026
H7 -0.00054 -0.00048 0.00037
H8 -0.00011 -0.00007 0.00000
H9 -0.00099 0.00062 0.00037
H10 0.00116 0.00000 -0.00049
H11 -0.00043 0.00048 0.00029
H12 0.00054 0.00014 0.00151
H13 0.00054 0.00041 0.00006
H14 -0.00001 -0.00027 0.00027
H15 0.00151 0.00059 0.00029
H16 0.00179 0.00005 0.00009
H17 0.00018 -0.00018 0.00097
H18 0.00209 -0.00030 -0.00095
H19 0.00231 0.00221 -0.00307
H20 0.00014 -0.00027 0.00039
H21 0.00030 -0.00046 -0.00095
H22 -0.00086 0.00024 -0.00038
H23 0.00038 0.00064 0.00005
H24 -0.00031 0.00005 0.00104
H25 -0.00027 0.00036 0.00009
H26 -0.00047 0.00023 0.00251
H27 -0.00039 0.00162 0.00068
H28 0.00045 0.00025 0.00131
Mg1 -0.00044 -0.00060 0.00095
Mg2 0.00005 0.00014 -0.00164
Mg3 0.00789 0.00027 0.00082
Mg4 0.00098 -0.00300 0.00101
Mg5 0.00038 -0.00008 -0.00116
Mg6 0.00006 0.00015 -0.00059
Mg7 -0.00286 -0.00076 0.00057
Mg8 -0.00122 -0.00014 0.00112
S1 0.00389 -0.00350 -0.00538
S2 0.00112 -0.00391 0.00289
S3 0.00386 0.00498 0.00409
S4 0.00294 0.00216 -0.00332
Ca1 -0.00189 -0.00002 -0.00162
Ca2 -0.00130 0.00098 -0.00212
Ca3 0.00987 0.00519 0.00253
Ca4 0.00033 -0.00126 -0.00231
Ca5 -0.00229 0.00053 0.00120
Ca6 0.00164 -0.00056 -0.00153
Ca7 0.00123 0.00098 -0.00124
Ca8 0.01015 -0.00328 -0.00329
Ca9 0.00002 -0.00160 -0.00079
Ca10 0.00640 0.00040 0.00144

H4 moved by -0.01500 0.00000 0.00000; energy -37721.191574
H1 0.00112 0.00010 -0.00082
H2 -0.00017 0.00063 0.00114
H3 -0.00012 -0.00003 0.00092
H4 0.04892 0.00077 -0.00098
H5 -0.00234 0.00196 -0.00274
H6 -0.00012 -0.00011 0.00006
H7 -0.00024 -0.00125 -0.00008
H8 -0.00014 0.00071 -0.00022
H9 0.00105 0.00059 0.00036
H10 -0.00085 0.00031 -0.00040
H11 -0.00010 -0.00018 0.00029
H12 -0.00028 0.00025 0.00171
H13 -0.00059 0.00073 0.00039
H14 -0.00062 0.00019 0.00130
H15 -0.00120 0.00042 0.00029
H16 -0.00202 -0.00012 -0.00068
H17 0.00025 -0.00035 0.00139
H18 -0.00196 -0.00025 -0.00108
H19 -0.00203 -0.00212 0.00191
H20 0.00000 -0.00033 0.00052
H21 0.00027 0.00071 -0.00063
H22 0.00053 0.00016 -0.00050
H23 -0.00037 0.00098 0.00018
H24 0.00000 -0.00022 0.00019
H25 0.00031 0.00001 -0.00001
H26 0.00038 0.00020 0.00259
H27 0.00012 0.00111 0.00045
H28 0.00054 -0.00032 0.00077
Mg1 -0.00013 0.00021 -0.00153
Mg2 -0.00075 0.00054 -0.00180
Mg3 -0.00746 0.00023 0.00029
Mg4 -0.00088 -0.00229 0.00094
Mg5 -0.00031 -0.00146 0.00119
Mg6 0.00092 0.00004 -0.00038
Mg7 0.00270 -0.00074 0.00066
Mg8 0.00100 -0.00044 0.00119
S1 -0.00394 0.00633 0.00434
S2 -0.00288 0.00150 -0.00339
S3 -0.00327 -0.00475 -0.00546
S4 -0.00115 -0.00315 0.00285
Ca1 0.00130 -0.00084 -0.00179
Ca2 0.00081 0.00079 -0.00236
Ca3 -0.01145 -0.00412 -0.00229
Ca4 -0.00053 -0.00179 -0.00081
Ca5 0.00178 0.00031 0.00122
Ca6 -0.00179 0.00000 -0.00170
Ca7 -0.00077 0.00130 -0.00115
Ca8 -0.00879 0.00416 0.00426
Ca9 0.00065 -0.00129 -0.00242
Ca10 -0.00538 0.00092 0.00177

H4 moved by 0.00303 0.01469 0.00000; energy -37721.191599
H1 -0.00011 0.00055 0.00087
H2 -0.00008 -0.00056 0.00048
H3 0.00008 0.00043 0.00086
H4 -0.01074 -0.04360 -0.00650
H5 -0.00172 -0.00023 -0.00132
H6 -0.00021 0.00007 0.00030
H7 0.00032 0.00051 0.00066
H8 -0.00064 0.00133 -0.00049
H9 -0.00028 0.00644 0.00195
H10 0.00036 0.00082 -0.00101
H11 0.00030 0.00223 0.00019
H12 0.00020 -0.00060 0.00180
H13 0.00011 0.00157 0.00007
H14 -0.00031 0.00001 0.00118
H15 0.00055 0.00120 0.00015
H16 0.00022 -0.00013 0.00113
H17 0.00015 0.00022 0.00080
H18 0.00048 -0.00154 -0.00129
H19 0.00296 0.00098 -0.00293
H20 0.00001 -0.00011 0.00050
H21 -0.00027 0.00075 -0.00020
H22 -0.00031 0.00077 -0.00150
H23 -0.00007 0.00166 -0.00007
H24 -0.00017 -0.00043 0.00073
H25 0.00006 0.00160 0.00053
H26 -0.00012 -0.00038 0.00272
H27 -0.00021 0.00211 0.00050
H28 0.00061 0.00006 0.00155
Mg1 -0.00037 0.00013 0.00098
Mg2 -0.00034 -0.00155 -0.00326
Mg3 0.00179 0.00828 0.00061
Mg4 -0.00013 -0.00562 0.00238
Mg5 0.00016 -0.00064 0.00088
Mg6 0.00035 -0.00148 -0.00044
Mg7 -0.00063 0.00233 0.00072
Mg8 -0.00007 -0.00213 0.00076
S1 -0.00329 0.00278 0.00291
S2 -0.00269 -0.00003 -0.00262
S3 0.00511 0.00365 0.00484
S4 0.00372 0.00188 -0.00377
Ca1 -0.00080 -0.00206 -0.00193
Ca2 -0.00041 0.00026 -0.00116
Ca3 0.00435 0.00966 0.00145
Ca4 0.00010 -0.00046 -0.00306
Ca5 -0.00054 0.00005 0.00132
Ca6 0.00041 -0.00202 -0.00258
Ca7 0.00036 0.00019 -0.00023
Ca8 -0.00003 0.00791 0.00107
Ca9 0.00020 -0.00058 -0.00275
Ca10 0.00159 0.00371 0.00220

H4 moved by -0.00303 -0.01469 0.00000; energy -37721.191619
H1 0.00021 -0.00001 -0.00179
H2 0.00001 0.00129 -0.00012
H3 -0.00008 -0.00069 0.00149
H4 0.01082 0.04188 0.00589
H5 0.00186 0.00002 0.00102
H6 -0.00027 -0.00027 0.00002
H7 -0.00113 -0.00223 -0.00037
H8 0.00038 -0.00069 0.00026
H9 0.00035 -0.00535 -0.00126
H10 -0.00004 -0.00051 0.00011
H11 -0.00082 -0.00192 0.00038
H12 0.00006 0.00098 0.00142
H13 -0.00016 -0.00044 0.00038
H14 -0.00032 -0.00009 0.00039
H15 -0.00025 -0.00017 0.00042
H16 -0.00046 0.00007 -0.00171
H17 0.00027 -0.00075 0.00155
H18 -0.00036 0.00097 -0.00074
H19 -0.00266 -0.00092 0.00178
H20 0.00013 -0.00049 0.00040
H21 0.00087 -0.00048 -0.00138
H22 -0.00001 -0.00038 0.00060
H23 0.00009 -0.00005 0.00031
H24 -0.00015 0.00026 0.00051
H25 -0.00003 -0.00121 -0.00044
H26 0.00003 0.00081 0.00238
H27 -0.00007 0.00062 0.00063
H28 0.00039 -0.00014 0.00053
Mg1 -0.00022 -0.00051 -0.00156
Mg2 -0.00037 0.00221 -0.00015
Mg3 -0.00137 -0.00771 0.00052
Mg4 0.00022 0.00031 -0.00046
Mg5 -0.00008 -0.00089 -0.00085
Mg6 0.00064 0.00164 -0.00053
Mg7 0.00047 -0.00381 0.00053
Mg8 -0.00014 0.00153 0.00155
S1 0.00324 -0.00003 -0.00398
S2 0.00092 -0.00234 0.00207
S3 -0.00446 -0.00345 -0.00618
S4 -0.00195 -0.00285 0.00329
Ca1 0.00020 0.00120 -0.00148
Ca2 -0.00006 0.00151 -0.00332
Ca3 -0.00567 -0.00828 -0.00106
Ca4 -0.00030 -0.00259 -0.00007
Ca5 0.00003 0.00082 0.00110
Ca6 -0.00055 0.00145 -0.00067
Ca7 0.00010 0.00208 -0.00214
Ca8 0.00082 -0.00658 0.00031
Ca9 0.00048 -0.00232 -0.00046
Ca10 -0.00058 -0.00152 0.00086

H4 moved by 0.00279 0.00334 0.01436; energy -37721.191421
H1 0.00044 0.00373 0.00253
H2 -0.00018 0.00014 0.00143
H3 0.00000 -0.00008 0.00206
H4 -0.00851 -0.01643 -0.06644
H5 0.00359 -0.00255 0.00130
H6 -0.00030 0.00041 0.00117
H7 0.00017 0.00021 0.00029
H8 -0.00010 0.00018 -0.00050
H9 -0.00013 0.00222 -0.00033
H10 0.00029 -0.00050 0.00031
H11 -0.00029 0.00047 -0.00032
H12 0.00015 0.00007 0.00249
H13 0.00020 0.00040 0.00050
H14 -0.00039 -0.00012 0.00186
H15 0.00063 0.00149 -0.00094
H16 -0.00008 0.00023 0.00073
H17 0.00019 -0.00030 0.00193
H18 0.00037 -0.00086 -0.00293
H19 -0.00233 -0.00180 -0.00009
H20 0.00003 -0.00015 0.00123
H21 -0.00014 0.00078 -0.00028
H22 -0.00029 -0.00001 0.00013
H23 0.00000 0.00111 -0.00078
H24 -0.00016 -0.00012 0.00174
H25 0.00005 0.00031 -0.00085
H26 -0.00008 0.00017 0.00395
H27 -0.00031 0.00172 0.00077
H28 0.00053 -0.00005 0.00227
Mg1 -0.00030 0.00029 -0.00250
Mg2 -0.00005 -0.00153 -0.00189
Mg3 0.00131 0.00138 0.03005
Mg4 0.00026 -0.00276 0.00333
Mg5 0.00023 0.00004 -0.00221
Mg6 0.00035 -0.00064 -0.00098
Mg7 -0.00060 0.00028 0.00144
Mg8 -0.00030 -0.00014 0.00366
S1 -0.00489 0.00579 0.00235
S2 0.00197 -0.00434 0.00185
S3 0.00649 0.00649 0.00412
S4 -0.00150 -0.00277 0.00017
Ca1 -0.00047 -0.00118 -0.00272
Ca2 -0.00044 0.00064 -0.00442
Ca3 0.00409 0.00467 0.00891
Ca4 -0.00002 -0.00122 -0.00498
Ca5 -0.00061 0.00110 0.00457
Ca6 0.00012 -0.00144 -0.00325
Ca7 0.00043 0.00118 -0.00296
Ca8 -0.00113 0.00327 0.00746
Ca9 0.00031 -0.00143 -0.00397
Ca10 0.00140 0.00164 0.00873

H4 moved by -0.00279 -0.00334 -0.01436; energy -37721.191454
H1 -0.00036 -0.00327 -0.00351
H2 0.00011 0.00060 -0.00106
H3 -0.00001 -0.00018 0.00029
H4 0.00848 0.01572 0.06264
H5 -0.00349 0.00237 -0.00160
H6 -0.00019 -0.00063 -0.00085
H7 -0.00098 -0.00194 0.00001
H8 -0.00015 0.00046 0.00028
H9 0.00019 -0.00103 0.00106
H10 0.00002 0.00081 -0.00120
H11 -0.00024 -0.00016 0.00090
H12 0.00010 0.00032 0.00074
H13 -0.00024 0.00073 -0.00005
H14 -0.00024 0.00005 -0.00029
H15 -0.00032 -0.00048 0.00152
H16 -0.00015 -0.00029 -0.00129
H17 0.00023 -0.00023 0.00042
H18 -0.00025 0.00029 0.00089
H19 0.00262 0.00187 -0.00103
H20 0.00011 -0.00045 -0.00032
H21 0.00074 -0.00052 -0.00130
H22 -0.00003 0.00041 -0.00101
H23 0.00001 0.00051 0.00102
H24 -0.00016 -0.00005 -0.00050
H25 -0.00001 0.00007 0.00092
H26 -0.00001 0.00026 0.00116
H27 0.00003 0.00101 0.00037
H28 0.00046 -0.00002 -0.00020
Mg1 -0.00028 -0.00068 0.00191
Mg2 -0.00066 0.00223 -0.00157
Mg3 -0.00098 -0.00101 -0.02606
Mg4 -0.00015 -0.00254 -0.00138
Mg5 -0.00016 -0.00159 0.00224
Mg6 0.00063 0.00081 0.00001
Mg7 0.00043 -0.00177 -0.00019
Mg8 0.00008 -0.00044 -0.00134
S1 0.00480 -0.00297 -0.00344
S2 -0.00371 0.00192 -0.00237
S3 -0.00580 -0.00621 -0.00548
S4 0.00328 0.00180 -0.00068
Ca1 -0.00013 0.00032 -0.00070
Ca2 -0.00005 0.00113 -0.00006
Ca3 -0.00528 -0.00328 -0.00841
Ca4 -0.00019 -0.00183 0.00186
Ca5 0.00011 -0.00025 -0.00213
Ca6 -0.00026 0.00087 0.00001
Ca7 0.00003 0.00111 0.00058
Ca8 0.00201 -0.00202 -0.00605
Ca9 0.00037 -0.00147 0.00075
Ca10 -0.00038 -0.00035 -0.00549

H5 moved by 0.01500 0.00000 0.00000; energy -37721.191700
H1 0.00047 -0.00130 -0.00068
H2 0.00031 0.00033 0.00018
H3 0.00111 -0.00014 0.00116
H4 0.00224 -0.00289 0.00319
H5 -0.03197 0.00045 0.00069
H6 0.00007 -0.00024 0.00002
H7 -0.00063 -0.00033 0.00033
H8 -0.00146 0.00049 -0.00010
H9 0.00007 0.00013 0.00050
H10 0.00417 -0.00493 0.00289
H11 0.00108 -0.00002 0.00018
H12 0.00016 0.00013 0.00162
H13 -0.00009 0.00054 0.00029
H14 -0.00023 0.00014 0.00108
H15 -0.00003 0.00094 0.00015
H16 0.00009 0.00157 -0.00010
H17 -0.00060 -0.00024 0.00119
H18 0.00238 0.00194 -0.00472
H19 0.00221 0.00000 -0.00056
H20 -0.00018 -0.00012 0.00053
H21 0.00064 -0.00037 -0.00086
H22 0.00409 0.00533 -0.00388
H23 -0.00009 0.00026 -0.00020
H24 -0.00122 -0.00009 0.00063
H25 -0.00023 0.00075 0.00042
H26 -0.00007 0.00028 0.00254
H27 -0.00010 0.00139 0.00053
H28 0.00058 -0.00022 0.00076
Mg1 -0.00425 -0.00011 -0.00029
Mg2 -0.00141 0.00106 -0.00172
Mg3 0.00036 0.00011 -0.00111
Mg4 -0.00036 -0.00247 0.00076
Mg5 0.00842 -0.00068 -0.00019
Mg6 0.00140 -0.00061 -0.00045
Mg7 0.00012 -0.00063 0.00237
Mg8 0.00037 -0.00043 0.00144
S1 -0.00109 0.00142 -0.00043
S2 -0.00017 -0.00131 -0.00035
S3 0.00195 0.00012 -0.00086
S4 0.00021 -0.00037 -0.00016
Ca1 -0.00035 -0.00051 -0.00151
Ca2 -0.00024 0.00173 -0.00361
Ca3 0.00601 0.00058 0.00024
Ca4 -0.00020 -0.00127 -0.00086
Ca5 0.00430 0.00015 0.00256
Ca6 0.00001 -0.00017 -0.00181
Ca7 0.00037 0.00035 0.00016
Ca8 -0.00242 0.00076 0.00081
Ca9 0.00022 -0.00173 -0.00234
Ca10 0.00401 0.00021 -0.00045

H5 moved by -0.01500 0.00000 0.00000; energy -37721.191698
H1 -0.00038 0.00182 -0.00026
H2 -0.00038 0.00039 0.00018
H3 -0.00111 -0.00012 0.00118
H4 -0.00257 0.00175 -0.00436
H5 0.03214 -0.00116 -0.00186
H6 -0.00055 0.00004 0.00031
H7 -0.00018 -0.00138 -0.00003
H8 0.00121 0.00005 -0.00012
H9 -0.00002 0.00104 0.00021
H10 -0.00386 0.00527 -0.00381
H11 -0.00161 0.00033 0.00040
H12 0.00009 0.00026 0.00160
H13 0.00004 0.00059 0.00017
H14 -0.00040 -0.00022 0.00049
H15 0.00034 0.00007 0.00042
H16 -0.00031 -0.00163 -0.00047
H17 0.00102 -0.00030 0.00116
H18 -0.00225 -0.00253 0.00272
H19 -0.00192 0.00008 -0.00060
H20 0.00032 -0.00049 0.00038
H21 -0.00004 0.00063 -0.00073
H22 -0.00441 -0.00489 0.00296
H23 0.00012 0.00136 0.00043
H24 0.00090 -0.00006 0.00066
H25 0.00026 -0.00036 -0.00034
H26 -0.00002 0.00015 0.00257
H27 -0.00018 0.00133 0.00061
H28 0.00041 0.00014 0.00132
Mg1 0.00367 -0.00027 -0.00028
Mg2 0.00071 -0.00039 -0.00172
Mg3 0.00008 0.00041 0.00242
Mg4 0.00046 -0.00283 0.00118
Mg5 -0.00835 -0.00097 0.00055
Mg6 -0.00042 0.00080 -0.00053
Mg7 -0.00029 -0.00086 -0.00112
Mg8 -0.00059 -0.00016 0.00090
S1 0.00103 0.00137 -0.00068
S2 -0.00158 -0.00110 -0.00017
S3 -0.00134 0.00007 -0.00051
S4 0.00156 -0.00061 -0.00033
Ca1 -0.00024 -0.00035 -0.00191
Ca2 -0.00025 0.00004 -0.00087
Ca3 -0.00685 0.00108 0.00036
Ca4 0.00001 -0.00179 -0.00227
Ca5 -0.00529 0.00104 0.00014
Ca6 -0.00015 -0.00040 -0.00145
Ca7 0.00010 0.00192 -0.00255
Ca8 0.00317 0.00057 0.00062
Ca9 0.00045 -0.00117 -0.00088
Ca10 -0.00256 0.00140 0.00391

H5 moved by 0.00303 0.01469 0.00000; energy -37721.191564
H1 -0.00114 0.00199 0.00011
H2 0.00001 -0.00003 0.00032
H3 0.00020 -0.00002 0.00037
H4 -0.00170 -0.00073 -0.00205
H5 -0.00572 -0.04973 0.02237
H6 -0.00027 0.00038 0.00020
H7 0.00025 0.00169 0.00069
H8 -0.00074 0.00983 0.00034
H9 -0.00043 0.00157 0.00015
H10 -0.00176 0.00038 -0.00156
H11 -0.00008 0.00101 0.00012
H12 0.00013 0.00019 0.00164
H13 0.00005 0.00066 0.00022
H14 -0.00014 -0.00045 0.00069
H15 0.00065 0.00217 0.00014
H16 0.00122 0.00252 0.00028
H17 0.00006 -0.00035 0.00060
H18 0.00259 0.00052 -0.00405
H19 0.00055 -0.00114 -0.00041
H20 0.00007 0.00055 0.00007
H21 -0.00008 0.00169 -0.00089
H22 0.00371 0.00248 -0.00306
H23 -0.00043 0.00114 0.00060
H24 -0.00036 -0.00032 0.00390
H25 0.00027 0.00076 0.00064
H26 -0.00004 0.00045 0.00271
H27 -0.00021 0.00147 0.00057
H28 0.00035 -0.00057 0.00077
Mg1 -0.00109 0.00196 0.00045
Mg2 -0.00024 -0.00183 -0.00164
Mg3 0.00025 0.00089 0.00135
Mg4 0.00019 -0.00388 0.00080
Mg5 0.00181 0.01315 -0.01527
Mg6 0.00018 -0.00441 0.00078
Mg7 -0.00004 -0.00007 0.00215
Mg8 -0.00026 -0.00195 0.00026
S1 -0.00010 0.00052 0.00078
S2 -0.00080 -0.00052 -0.00098
S3 0.00047 -0.00115 -0.00010
S4 0.00083 0.00022 -0.00172
Ca1 -0.00027 -0.00045 -0.00191
Ca2 -0.00029 0.00027 -0.00131
Ca3 0.00080 0.00935 -0.00166
Ca4 0.00077 -0.00202 -0.00263
Ca5 0.00147 0.00704 0.00015
Ca6 -0.00012 0.00008 -0.00239
Ca7 0.00033 0.00012 0.00019
Ca8 -0.00009 0.00054 0.00063
Ca9 -0.00058 -0.00211 -0.00295
Ca10 -0.00022 0.00612 -0.00047

H5 moved by -0.00303 -0.01469 0.00000; energy -37721.191562
H1 0.00125 -0.00147 -0.00105
H2 -0.00008 0.00077 0.00004
H3 -0.00020 -0.00025 0.00200
H4 0.00134 -0.00037 0.00082
H5 0.00564 0.05046 -0.02290
H6 -0.00022 -0.00058 0.00011
H7 -0.00105 -0.00341 -0.00040
H8 0.00048 -0.00908 -0.00054
H9 0.00050 -0.00041 0.00057
H10 0.00212 -0.00012 0.00069
H11 -0.00044 -0.00072 0.00045
H12 0.00012 0.00020 0.00158
H13 -0.00009 0.00047 0.00024
H14 -0.00049 0.00038 0.00088
H15 -0.00034 -0.00115 0.00044
H16 -0.00146 -0.00260 -0.00086
H17 0.00036 -0.00019 0.00176
H18 -0.00246 -0.00107 0.00202
H19 -0.00025 0.00122 -0.00074
H20 0.00007 -0.00115 0.00083
H21 0.00067 -0.00143 -0.00070
H22 -0.00403 -0.00211 0.00216
H23 0.00043 0.00046 -0.00037
H24 0.00005 0.00017 -0.00264
H25 -0.00022 -0.00038 -0.00056
H26 -0.00005 -0.00002 0.00240
H27 -0.00006 0.00126 0.00057
H28 0.00065 0.00050 0.00131
Mg1 0.00050 -0.00237 -0.00104
Mg2 -0.00048 0.00253 -0.00178
Mg3 0.00018 -0.00037 -0.00004
Mg4 -0.00010 -0.00141 0.00114
Mg5 -0.00178 -0.01486 0.01493
Mg6 0.00081 0.00462 -0.00174
Mg7 -0.00012 -0.00143 -0.00089
Mg8 0.00005 0.00137 0.00204
S1 0.00003 0.00228 -0.00188
S2 -0.00095 -0.00188 0.00047
S3 0.00014 0.00135 -0.00129
S4 0.00095 -0.00120 0.00126
Ca1 -0.00033 -0.00041 -0.00152
Ca2 -0.00019 0.00152 -0.00319
Ca3 -0.00162 -0.00881 0.00264
Ca4 -0.00097 -0.00104 -0.00049
Ca5 -0.00206 -0.00615 0.00234
Ca6 -0.00002 -0.00064 -0.00086
Ca7 0.00013 0.00217 -0.00258
Ca8 0.00085 0.00076 0.00079
Ca9 0.00125 -0.00080 -0.00025
Ca10 0.00152 -0.00460 0.00386

H5 moved by 0.00279 0.00334 0.01436; energy -37721.191482
H1 -0.00055 0.00144 -0.00105
H2 -0.00004 0.00034 -0.00012
H3 0.00018 -0.00028 0.00221
H4 0.00229 -0.00258 0.00095
H5 -0.00467 0.00975 -0.06463
H6 -0.00021 -0.00016 0.00020
H7 -0.00024 -0.00053 -0.00053
H8 -0.00054 0.00402 -0.00168
H9 0.00005 0.00046 0.00006
H10 0.00464 -0.00438 0.00086
H11 0.00004 0.00096 -0.00116
H12 0.00002 0.00001 0.00226
H13 0.00003 0.00067 0.00070
H14 0.00006 0.00028 0.00160
H15 0.00013 0.00080 0.00000
H16 0.00060 0.00175 -0.00076
H17 0.00008 -0.00093 0.00207
H18 -0.00151 -0.00139 -0.00084
H19 0.00049 -0.00005 -0.00180
H20 0.00004 -0.00029 0.00038
H21 0.00022 0.00034 -0.00127
H22 -0.00314 -0.00237 -0.00053
H23 -0.00028 0.00116 0.00044
H24 -0.00031 0.00249 0.00763
H25 0.00020 0.00074 0.00052
H26 0.00006 0.00064 0.00342
H27 -0.00019 0.00141 0.00102
H28 0.00003 0.00001 0.00144
Mg1 -0.00090 -0.00158 -0.00016
Mg2 -0.00056 0.00007 -0.00071
Mg3 -0.00011 0.00110 -0.00105
Mg4 0.00003 -0.00289 0.00083
Mg5 0.00139 -0.01144 0.03687
Mg6 0.00061 -0.00132 0.00083
Mg7 0.00030 0.00012 -0.00018
Mg8 -0.00007 -0.00082 0.00073
S1 0.00012 0.00188 0.00539
S2 -0.00086 -0.00164 0.00074
S3 0.00042 0.00044 0.00104
S4 0.00086 -0.00097 0.00054
Ca1 0.00016 -0.00126 -0.00296
Ca2 -0.00021 0.00197 -0.00368
Ca3 0.00072 0.00125 0.00601
Ca4 0.00159 -0.00291 -0.00269
Ca5 0.00043 0.00205 0.00787
Ca6 -0.00054 -0.00032 -0.00444
Ca7 0.00024 0.00175 -0.00212
Ca8 -0.00009 0.00137 0.00228
Ca9 -0.00143 -0.00267 -0.00355
Ca10 0.00039 0.00147 0.00701

H5 moved by -0.00279 -0.00334 -0.01436; energy -37721.191480
H1 0.00065 -0.00092 0.00012
H2 -0.00004 0.00039 0.00049
H3 -0.00018 0.00002 0.00015
H4 -0.00262 0.00145 -0.00217
H5 0.00445 -0.01143 0.06618
H6 -0.00028 -0.00004 0.00012
H7 -0.00056 -0.00120 0.00083
H8 0.00028 -0.00342 0.00143
H9 0.00001 0.00069 0.00066
H10 -0.00432 0.00470 -0.00174
H11 -0.00056 -0.00065 0.00172
H12 0.00023 0.00037 0.00097
H13 -0.00008 0.00047 -0.00025
H14 -0.00069 -0.00034 -0.00002
H15 0.00019 0.00022 0.00057
H16 -0.00083 -0.00182 0.00020
H17 0.00035 0.00040 0.00029
H18 0.00164 0.00082 -0.00122
H19 -0.00020 0.00013 0.00064
H20 0.00010 -0.00032 0.00053
H21 0.00037 -0.00008 -0.00031
H22 0.00277 0.00273 -0.00032
H23 0.00030 0.00046 -0.00022
H24 0.00000 -0.00270 -0.00650
H25 -0.00016 -0.00035 -0.00045
H26 -0.00016 -0.00023 0.00169
H27 -0.00009 0.00132 0.00012
H28 0.00097 -0.00008 0.00064
Mg1 0.00033 0.00118 -0.00043
Mg2 -0.00014 0.00061 -0.00272
Mg3 0.00053 -0.00056 0.00236
Mg4 0.00007 -0.00241 0.00112
Mg5 -0.00119 0.01114 -0.03890
Mg6 0.00036 0.00151 -0.00181
Mg7 -0.00046 -0.00160 0.00144
Mg8 -0.00015 0.00023 0.00161
S1 -0.00019 0.00093 -0.00636
S2 -0.00089 -0.00076 -0.00126
S3 0.00020 -0.00024 -0.00244
S4 0.00091 -0.00001 -0.00104
Ca1 -0.00075 0.00039 -0.00046
Ca2 -0.00027 -0.00020 -0.00081
Ca3 -0.00156 0.00042 -0.00545
Ca4 -0.00181 -0.00013 -0.00044
Ca5 -0.00105 -0.00114 -0.00538
Ca6 0.00039 -0.00027 0.00120
Ca7 0.00022 0.00054 -0.00028
Ca8 0.00084 -0.00006 -0.00086
Ca9 0.00212 -0.00020 0.00033
Ca10 0.00094 0.00005 -0.00359

H6 moved by 0.01500 0.00000 0.00000; energy -37721.191632
H1 -0.00147 -0.00072 -0.00139
H2 -0.00023 0.00074 0.00036
H3 -0.00146 -0.00043 0.00106
H4 -0.00030 -0.00051 -0.00065
H5 0.00037 -0.00019 -0.00017
H6 -0.04075 -0.00100 -0.00364
H7 0.00199 -0.00232 -0.00459
H8 0.00068 0.00018 -0.00002
H9 -0.00128 0.00061 0.00027
H10 0.00050 -0.00070 -0.00015
H11 -0.00071 0.00016 0.00031
H12 0.00160 0.00232 -0.00089
H13 -0.00010 0.00004 -0.00039
H14 -0.00029 -0.00014 0.00060
H15 0.00170 0.00059 0.00068
H16 0.00068 0.00017 -0.00023
H17 0.00174 -0.00041 0.00121
H18 0.00016 -0.00029 -0.00096
H19 -0.00011 0.00022 -0.00054
H20 0.00262 -0.00042 0.00034
H21 0.00597 0.00250 0.00630
H22 0.00019 0.00121 -0.00076
H23 -0.00005 0.00073 0.00021
H24 -0.00011 -0.00033 0.00045
H25 0.00025 0.00034 -0.00021
H26 0.00186 -0.00206 0.00596
H27 -0.00034 0.00193 0.00122
H28 0.00032 -0.00003 0.00114
Mg1 0.00060 -0.00040 -0.00028
Mg2 0.01036 0.00059 -0.00083
Mg3 0.00038 0.00010 -0.00104
Mg4 0.00038 -0.00240 0.00077
Mg5 -0.00094 -0.00067 0.00002
Mg6 -0.00491 0.00069 -0.00036
Mg7 -0.00003 -0.00057 0.00210
Mg8 -0.00042 -0.00043 0.00143
S1 0.00071 0.00130 -0.00053
S2 -0.00235 -0.00128 -0.00067
S3 -0.00037 0.00018 -0.00064
S4 0.00246 -0.00041 -0.00005
Ca1 0.00002 -0.00056 -0.00160
Ca2 0.00722 -0.00083 -0.00442
Ca3 -0.00041 0.00161 0.00061
Ca4 0.00554 -0.00144 -0.00207
Ca5 -0.00026 0.00071 0.00074
Ca6 -0.00047 -0.00015 -0.00165
Ca7 0.00926 0.00374 0.00196
Ca8 0.00107 -0.00089 0.00029
Ca9 -0.00185 -0.00133 -0.00138
Ca10 0.00057 0.00029 0.00207

H6 moved by -0.01500 0.00000 0.00000; energy -37721.191640
H1 0.00158 0.00118 0.00041
H2 0.00015 -0.00001 0.00000
H3 0.00145 0.00024 0.00133
H4 -0.00004 -0.00062 -0.00056
H5 -0.00025 -0.00001 -0.00015
H6 0.04022 0.00154 0.00499
H7 -0.00279 0.00060 0.00493
H8 -0.00093 0.00046 -0.00019
H9 0.00134 0.00055 0.00044
H10 -0.00018 0.00100 -0.00074
H11 0.00018 0.00016 0.00025
H12 -0.00135 -0.00191 0.00410
H13 0.00005 0.00108 0.00083
H14 -0.00035 0.00007 0.00098
H15 -0.00139 0.00044 -0.00011
H16 -0.00091 -0.00022 -0.00033
H17 -0.00131 -0.00013 0.00115
H18 -0.00003 -0.00028 -0.00107
H19 0.00040 -0.00014 -0.00060
H20 -0.00248 -0.00017 0.00058
H21 -0.00537 -0.00221 -0.00781
H22 -0.00051 -0.00082 -0.00013
H23 0.00006 0.00089 0.00002
H24 -0.00020 0.00015 0.00079
H25 -0.00021 0.00004 0.00028
H26 -0.00194 0.00250 -0.00088
H27 0.00008 0.00079 -0.00009
H28 0.00067 -0.00005 0.00094
Mg1 -0.00118 0.00002 -0.00029
Mg2 -0.01110 0.00006 -0.00284
Mg3 0.00004 0.00042 0.00236
Mg4 -0.00029 -0.00289 0.00118
Mg5 0.00101 -0.00085 0.00000
Mg6 0.00590 -0.00052 -0.00062
Mg7 -0.00013 -0.00092 -0.00085
Mg8 0.00021 -0.00016 0.00090
S1 -0.00078 0.00150 -0.00055
S2 0.00059 -0.00110 0.00018
S3 0.00098 0.00002 -0.00076
S4 -0.00068 -0.00056 -0.00045
Ca1 -0.00061 -0.00031 -0.00184
Ca2 -0.00709 0.00224 -0.00046
Ca3 -0.00045 -0.00001 0.00001
Ca4 -0.00573 -0.00161 -0.00109
Ca5 -0.00024 0.00014 0.00169
Ca6 0.00032 -0.00041 -0.00159
Ca7 -0.00938 -0.00184 -0.00480
Ca8 -0.00031 0.00220 0.00114
Ca9 0.00253 -0.00158 -0.00185
Ca10 0.00044 0.00104 0.00116

H6 moved by 0.00303 0.01469 0.00000; energy -37721.191638
H1 -0.00079 0.00508 0.00368
H2 0.00106 0.00131 0.00052
H3 -0.00027 0.00758 0.00571
H4 -0.00019 -0.00039 -0.00012
H5 -0.00002 0.00040 -0.00031
H6 -0.00950 -0.03895 -0.01203
H7 0.00014 -0.00234 -0.00110
H8 0.00007 0.00010 -0.00026
H9 -0.00029 -0.00013 0.00113
H10 -0.00040 0.00079 -0.00084
H11 -0.00031 0.00012 -0.00115
H12 0.00212 0.00110 -0.00092
H13 -0.00029 0.00066 0.00061
H14 -0.00077 0.00157 0.00082
H15 0.00060 0.00032 0.00069
H16 -0.00004 -0.00026 -0.00017
H17 0.00052 0.00030 0.00107
H18 0.00007 -0.00015 -0.00088
H19 0.00013 0.00063 -0.00075
H20 0.00068 -0.00103 0.00009
H21 0.00267 -0.00126 0.00192
H22 0.00058 0.00153 -0.00088
H23 -0.00016 0.00074 0.00021
H24 -0.00076 0.00104 0.00052
H25 0.00022 0.00021 -0.00008
H26 -0.00176 0.00031 0.00069
H27 0.00003 0.00174 0.00116
H28 0.00158 0.00334 0.00128
Mg1 -0.00046 -0.00374 0.00121
Mg2 0.00224 0.00855 0.00058
Mg3 0.00019 0.00057 0.00136
Mg4 0.00010 -0.00193 0.00081
Mg5 0.00001 -0.00211 0.00003
Mg6 -0.00115 0.00091 -0.00010
Mg7 -0.00004 -0.00032 0.00205
Mg8 -0.00013 0.00008 0.00066
S1 -0.00007 0.00218 -0.00091
S2 -0.00110 -0.00228 0.00038
S3 0.00034 0.00103 -0.00155
S4 0.00112 -0.00177 0.00059
Ca1 -0.00044 -0.00206 -0.00331
Ca2 0.00059 0.00773 -0.00229
Ca3 0.00070 0.00110 -0.00051
Ca4 -0.00030 0.00098 -0.00046
Ca5 -0.00001 0.00009 0.00166
Ca6 0.00009 -0.00119 -0.00162
Ca7 0.00372 0.00948 0.00064
Ca8 -0.00058 0.00017 -0.00048
Ca9 -0.00004 -0.00192 -0.00165
Ca10 0.00028 0.00009 0.00227

H6 moved by -0.00303 -0.01469 0.00000; energy -37721.191645
H1 0.00087 -0.00453 -0.00458
H2 -0.00113 -0.00058 -0.00014
H3 0.00028 -0.00791 -0.00343
H4 -0.00015 -0.00074 -0.00108
H5 0.00013 -0.00058 -0.00001
H6 0.00933 0.03818 0.01315
H7 -0.00091 0.00061 0.00137
H8 -0.00032 0.00055 0.00003
H9 0.00035 0.00129 -0.00042
H10 0.00071 -0.00048 -0.00006
H11 -0.00022 0.00020 0.00172
H12 -0.00185 -0.00072 0.00413
H13 0.00025 0.00048 -0.00016
H14 0.00014 -0.00165 0.00074
H15 -0.00029 0.00069 -0.00013
H16 -0.00019 0.00019 -0.00039
H17 -0.00010 -0.00083 0.00128
H18 0.00006 -0.00042 -0.00116
H19 0.00017 -0.00055 -0.00040
H20 -0.00054 0.00043 0.00082
H21 -0.00210 0.00148 -0.00352
H22 -0.00090 -0.00113 -0.00001
H23 0.00017 0.00088 0.00001
H24 0.00043 -0.00120 0.00072
H25 -0.00019 0.00018 0.00015
H26 0.00168 0.00009 0.00444
H27 -0.00031 0.00100 -0.00003
H28 -0.00058 -0.00339 0.00079
Mg1 -0.00013 0.00334 -0.00180
Mg2 -0.00297 -0.00790 -0.00426
Mg3 0.00024 -0.00003 -0.00006
Mg4 0.00000 -0.00337 0.00115
Mg5 0.00007 0.00056 0.00000
Mg6 0.00213 -0.00074 -0.00087
Mg7 -0.00012 -0.00116 -0.00080
Mg8 -0.00008 -0.00068 0.00167
S1 0.00000 0.00062 -0.00016
S2 -0.00065 -0.00012 -0.00086
S3 0.00026 -0.00083 0.00014
S4 0.00065 0.00079 -0.00108
Ca1 -0.00016 0.00119 -0.00010
Ca2 -0.00103 -0.00595 -0.00223
Ca3 -0.00154 0.00053 0.00112
Ca4 0.00010 -0.00321 -0.00289
Ca5 -0.00050 0.00075 0.00078
Ca6 -0.00023 0.00061 -0.00162
Ca7 -0.00360 -0.00736 -0.00327
Ca8 0.00132 0.00117 0.00190
Ca9 0.00071 -0.00096 -0.00157
Ca10 0.00074 0.00122 0.00096

H6 moved by 0.00279 0.00334 0.01436; energy -37721.191327
H1 -0.00070 0.00599 0.00190
H2 0.00039 0.00079 -0.00075
H3 -0.00030 0.00388 0.00120
H4 -0.00010 -0.00040 0.00047
H5 -0.00005 0.00008 -0.00015
H6 -0.01197 -0.02040 -0.07887
H7 -0.00367 -0.00009 0.00257
H8 -0.00007 -0.00048 0.00029
H9 0.00011 0.00115 0.00222
H10 0.00046 -0.00027 -0.00118
H11 -0.00027 -0.00116 0.00238
H12 -0.00095 -0.00083 0.00173
H13 -0.00026 0.00101 0.00073
H14 -0.00051 0.00048 0.00037
H15 0.00024 0.00103 0.00191
H16 -0.00004 0.00069 -0.00055
H17 0.00046 0.00087 0.00023
H18 -0.00003 -0.00016 -0.00020
H19 0.00017 0.00006 -0.00063
H20 0.00070 -0.00083 -0.00136
H21 0.00779 0.00237 0.00431
H22 -0.00041 -0.00005 -0.00122
H23 0.00016 0.00106 0.00101
H24 -0.00025 -0.00007 -0.00010
H25 -0.00011 0.00020 0.00091
H26 0.00196 -0.00175 0.00379
H27 0.00000 0.00198 0.00133
H28 0.00053 0.00036 0.00082
Mg1 -0.00022 -0.00093 0.00174
Mg2 0.00215 0.00382 0.03731
Mg3 -0.00020 0.00103 -0.00111
Mg4 -0.00050 -0.00342 -0.00174
Mg5 0.00002 -0.00106 0.00153
Mg6 -0.00096 0.00120 0.00084
Mg7 0.00039 0.00011 -0.00035
Mg8 0.00056 -0.00108 -0.00081
S1 0.00000 0.00115 0.00059
S2 -0.00119 -0.00041 0.00589
S3 0.00028 -0.00029 0.00050
S4 0.00118 -0.00046 0.00203
Ca1 -0.00018 -0.00131 -0.00241
Ca2 -0.00036 0.00267 0.00406
Ca3 0.00046 -0.00027 -0.00136
Ca4 0.00076 -0.00091 0.00494
Ca5 -0.00050 0.00112 0.00024
Ca6 -0.00021 -0.00060 -0.00205
Ca7 0.00494 0.00499 0.00743
Ca8 -0.00024 -0.00106 -0.00146
Ca9 -0.00025 -0.00120 0.00025
Ca10 0.00077 0.00139 0.00078

H6 moved by -0.00279 -0.00334 -0.01436; energy -37721.191338
H1 0.00079 -0.00543 -0.00284
H2 -0.00046 -0.00006 0.00111
H3 0.00029 -0.00413 0.00119
H4 -0.00024 -0.00072 -0.00167
H5 0.00017 -0.00027 -0.00018
H6 0.01191 0.02042 0.07622
H7 0.00285 -0.00164 -0.00229
H8 -0.00018 0.00112 -0.00051
H9 -0.00005 0.00001 -0.00152
H10 -0.00015 0.00058 0.00029
H11 -0.00026 0.00146 -0.00180
H12 0.00120 0.00121 0.00152
H13 0.00021 0.00012 -0.00027
H14 -0.00012 -0.00056 0.00121
H15 0.00007 -0.00001 -0.00133
H16 -0.00019 -0.00075 -0.00002
H17 -0.00004 -0.00142 0.00213
H18 0.00016 -0.00040 -0.00184
H19 0.00012 0.00002 -0.00052
H20 -0.00056 0.00023 0.00227
H21 -0.00712 -0.00210 -0.00587
H22 0.00009 0.00046 0.00033
H23 -0.00015 0.00055 -0.00078
H24 -0.00007 -0.00011 0.00134
H25 0.00015 0.00018 -0.00083
H26 -0.00205 0.00218 0.00134
H27 -0.00027 0.00074 -0.00020
H28 0.00047 -0.00045 0.00126
Mg1 -0.00036 0.00054 -0.00232
Mg2 -0.00289 -0.00302 -0.03750
Mg3 0.00063 -0.00051 0.00241
Mg4 0.00061 -0.00187 0.00369
Mg5 0.00006 -0.00048 -0.00150
Mg6 0.00193 -0.00102 -0.00180
Mg7 -0.00056 -0.00161 0.00159
Mg8 -0.00079 0.00050 0.00314
S1 -0.00007 0.00165 -0.00165
S2 -0.00056 -0.00201 -0.00650
S3 0.00033 0.00049 -0.00189
S4 0.00059 -0.00052 -0.00252
Ca1 -0.00041 0.00045 -0.00102
Ca2 -0.00004 -0.00093 -0.00857
Ca3 -0.00130 0.00189 0.00197
Ca4 -0.00097 -0.00218 -0.00805
Ca5 -0.00001 -0.00027 0.00219
Ca6 0.00007 0.00004 -0.00120
Ca7 -0.00499 -0.00300 -0.01009
Ca8 0.00100 0.00237 0.00291
Ca9 0.00093 -0.00169 -0.00346
Ca10 0.00025 -0.00007 0.00246

H7 moved by 0.01500 0.00000 0.00000; energy -37721.190829
H1 0.00317 0.00573 -0.00088
H2 0.00136 0.00030 0.00015
H3 0.00003 -0.00042 0.00106
H4 -0.00032 0.00021 -0.00015
H5 -0.00016 0.00061 -0.00012
H6 0.00214 -0.00006 -0.00373
H7 -0.14776 -0.00092 0.00151
H8 0.00320 0.00510 -0.00175
H9 0.00530 0.00397 0.00383
H10 0.00086 0.00019 -0.00035
H11 0.00361 -0.00415 0.00362
H12 0.00069 0.00023 0.00165
H13 0.00008 0.00056 0.00026
H14 -0.00016 -0.00017 0.00079
H15 0.00589 -0.00334 -0.00361
H16 0.00324 -0.00549 -0.00003
H17 0.00020 0.00005 0.00134
H18 0.00011 -0.00110 -0.00156
H19 0.00037 -0.00041 -0.00073
H20 0.00239 -0.00013 0.00410
H21 0.00336 0.00013 -0.00081
H22 -0.00084 0.00013 -0.00048
H23 0.00173 0.00084 0.00025
H24 -0.00058 -0.00001 0.00069
H25 -0.00077 0.00034 -0.00016
H26 -0.00047 0.00016 0.00254
H27 -0.00020 0.00139 0.00064
H28 0.00052 0.00006 0.00111
Mg1 -0.00060 0.00001 -0.00013
Mg2 0.05550 -0.00383 -0.01173
Mg3 0.00044 0.00022 0.00007
Mg4 0.00004 -0.00212 -0.00262
Mg5 0.00045 -0.00161 -0.00083
Mg6 0.05070 0.00450 0.00818
Mg7 -0.00032 -0.00065 0.00129
Mg8 -0.00042 -0.00130 0.00415
S1 -0.00019 0.00144 -0.00061
S2 0.00018 -0.00131 -0.00067
S3 0.00052 -0.00013 -0.00053
S4 0.00020 -0.00042 -0.00001
Ca1 -0.00029 -0.00033 -0.00170
Ca2 -0.00235 0.00108 -0.00231
Ca3 0.00945 0.00056 0.00027
Ca4 -0.00013 -0.00250 -0.00032
Ca5 -0.00289 0.00116 0.00167
Ca6 0.00006 -0.00039 -0.00173
Ca7 0.00254 0.00108 -0.00120
Ca8 -0.00323 0.00077 0.00073
Ca9 0.00007 -0.00049 -0.00300
Ca10 0.00328 0.00044 0.00183

H7 moved by -0.01500 0.00000 0.00000; energy -37721.190841
H1 -0.00308 -0.00519 -0.00007
H2 -0.00143 0.00042 0.00022
H3 -0.00004 0.00016 0.00130
H4 -0.00002 -0.00133 -0.00105
H5 0.00028 -0.00081 -0.00020
H6 -0.00264 -0.00014 0.00403
H7 0.14687 0.00008 0.00056
H8 -0.00346 -0.00450 0.00154
H9 -0.00520 -0.00277 -0.00306
H10 -0.00054 0.00011 -0.00055
H11 -0.00412 0.00442 -0.00302
H12 -0.00043 0.00016 0.00158
H13 -0.00013 0.00057 0.00019
H14 -0.00047 0.00009 0.00078
H15 -0.00563 0.00441 0.00424
H16 -0.00346 0.00546 -0.00055
H17 0.00023 -0.00058 0.00101
H18 0.00002 0.00053 -0.00048
H19 -0.00008 0.00048 -0.00042
H20 -0.00224 -0.00047 -0.00322
H21 -0.00277 0.00013 -0.00077
H22 0.00051 0.00028 -0.00040
H23 -0.00171 0.00078 -0.00002
H24 0.00026 -0.00016 0.00054
H25 0.00081 0.00005 0.00022
H26 0.00038 0.00027 0.00258
H27 -0.00008 0.00134 0.00050
H28 0.00047 -0.00013 0.00097
Mg1 0.00003 -0.00040 -0.00045
Mg2 -0.05217 0.00411 0.00736
Mg3 -0.00001 0.00031 0.00124
Mg4 0.00008 -0.00317 0.00456
Mg5 -0.00038 0.00008 0.00086
Mg6 -0.05366 -0.00481 -0.01004
Mg7 0.00015 -0.00084 -0.00004
Mg8 0.00018 0.00072 -0.00182
S1 0.00012 0.00136 -0.00046
S2 -0.00193 -0.00109 0.00016
S3 0.00009 0.00033 -0.00086
S4 0.00158 -0.00056 -0.00049
Ca1 -0.00031 -0.00053 -0.00172
Ca2 0.00187 0.00069 -0.00218
Ca3 -0.01028 0.00096 0.00031
Ca4 -0.00007 -0.00054 -0.00281
Ca5 0.00238 -0.00031 0.00077
Ca6 -0.00020 -0.00018 -0.00151
Ca7 -0.00208 0.00119 -0.00121
Ca8 0.00399 0.00055 0.00071
Ca9 0.00061 -0.00240 -0.00023
Ca10 -0.00226 0.00087 0.00141

H7 moved by 0.00303 0.01469 0.00000; energy -37721.191683
H1 0.00534 0.00518 -0.00125
H2 0.00025 0.00106 -0.00071
H3 -0.00012 -0.00008 0.00150
H4 0.00018 0.00088 0.00022
H5 0.00053 0.00249 -0.00048
H6 -0.00120 -0.00127 0.00074
H7 -0.03042 -0.02785 -0.00321
H8 0.00506 0.00470 -0.00171
H9 0.00350 0.00124 0.00211
H10 0.00046 0.00073 -0.00006
H11 -0.00433 0.00156 -0.00210
H12 0.00019 -0.00001 0.00165
H13 0.00000 0.00048 0.00017
H14 -0.00022 0.00043 0.00076
H15 -0.00078 -0.00060 0.00042
H16 -0.00413 0.00268 -0.00086
H17 0.00043 -0.00005 0.00166
H18 -0.00029 0.00071 -0.00042
H19 -0.00018 0.00133 -0.00070
H20 0.00190 -0.00127 0.00244
H21 0.00091 -0.00153 -0.00121
H22 0.00016 0.00312 0.00015
H23 -0.00006 0.00043 -0.00052
H24 -0.00022 0.00039 0.00019
H25 -0.00014 0.00005 -0.00118
H26 -0.00009 -0.00001 0.00240
H27 -0.00017 0.00129 0.00054
H28 0.00031 0.00054 0.00120
Mg1 0.00038 -0.00197 -0.00082
Mg2 0.00600 0.00576 -0.00123
Mg3 0.00004 -0.00021 -0.00010
Mg4 -0.00001 0.00002 0.00060
Mg5 -0.00070 -0.00289 -0.00105
Mg6 0.01583 0.00750 0.00378
Mg7 0.00009 -0.00121 0.00008
Mg8 -0.00013 0.00138 0.00153
S1 -0.00009 0.00240 -0.00074
S2 -0.00062 -0.00146 0.00066
S3 0.00035 0.00101 -0.00117
S4 0.00071 -0.00097 0.00132
Ca1 -0.00022 -0.00054 -0.00152
Ca2 -0.00062 0.00113 -0.00298
Ca3 0.00169 0.00274 -0.00211
Ca4 -0.00030 -0.00128 0.00064
Ca5 -0.00064 -0.00179 0.00213
Ca6 -0.00015 -0.00060 -0.00118
Ca7 0.00059 0.00107 -0.00418
Ca8 -0.00043 0.00013 -0.00033
Ca9 0.00046 -0.00080 -0.00004
Ca10 0.00090 -0.00603 0.00499

H7 moved by -0.00303 -0.01469 0.00000; energy -37721.191715
H1 -0.00519 -0.00462 0.00029
H2 -0.00032 -0.00033 0.00107
H3 0.00012 -0.00017 0.00085
H4 -0.00051 -0.00201 -0.00141
H5 -0.00041 -0.00268 0.00016
H6 0.00069 0.00107 -0.00038
H7 0.02999 0.02523 0.00310
H8 -0.00540 -0.00411 0.00151
H9 -0.00347 -0.00011 -0.00140
H10 -0.00015 -0.00042 -0.00084
H11 0.00381 -0.00123 0.00269
H12 0.00006 0.00039 0.00158
H13 -0.00005 0.00065 0.00028
H14 -0.00041 -0.00051 0.00081
H15 0.00115 0.00158 0.00012
H16 0.00389 -0.00276 0.00029
H17 -0.00001 -0.00047 0.00069
H18 0.00041 -0.00129 -0.00162
H19 0.00048 -0.00126 -0.00045
H20 -0.00174 0.00068 -0.00151
H21 -0.00032 0.00180 -0.00037
H22 -0.00049 -0.00276 -0.00105
H23 0.00007 0.00120 0.00075
H24 -0.00010 -0.00056 0.00104
H25 0.00018 0.00034 0.00126
H26 0.00000 0.00043 0.00271
H27 -0.00010 0.00144 0.00059
H28 0.00069 -0.00062 0.00087
Mg1 -0.00097 0.00159 0.00024
Mg2 -0.00705 -0.00515 -0.00211
Mg3 0.00039 0.00074 0.00140
Mg4 0.00012 -0.00532 0.00137
Mg5 0.00078 0.00135 0.00111
Mg6 -0.01490 -0.00708 -0.00475
Mg7 -0.00025 -0.00028 0.00116
Mg8 -0.00009 -0.00198 0.00081
S1 0.00003 0.00040 -0.00032
S2 -0.00113 -0.00095 -0.00118
S3 0.00026 -0.00081 -0.00021
S4 0.00106 -0.00001 -0.00179
Ca1 -0.00037 -0.00032 -0.00190
Ca2 0.00014 0.00063 -0.00152
Ca3 -0.00251 -0.00035 0.00304
Ca4 0.00010 -0.00175 -0.00376
Ca5 0.00015 0.00263 0.00029
Ca6 0.00001 0.00003 -0.00206
Ca7 -0.00014 0.00119 0.00179
Ca8 0.00118 0.00121 0.00175
Ca9 0.00021 -0.00208 -0.00319
Ca10 0.00010 0.00741 -0.00180

H7 moved by 0.00279 0.00334 0.01436; energy -37721.191732
H1 -0.00054 -0.00075 -0.00185
H2 0.00020 0.00016 0.00001
H3 -0.00011 0.00042 0.00160
H4 0.00011 0.00034 -0.00036
H5 0.00031 0.00110 -0.00106
H6 -0.00465 -0.00063 0.00311
H7 -0.02709 -0.01033 -0.02111
H8 0.00077 0.00155 -0.00175
H9 0.00708 0.00355 0.00275
H10 0.00026 0.00040 -0.00073
H11 0.00087 -0.00118 -0.00046
H12 0.00021 -0.00020 0.00247
H13 -0.00016 0.00070 0.00092
H14 -0.00036 -0.00007 0.00109
H15 -0.00500 0.00236 0.00142
H16 0.00174 -0.00313 -0.00162
H17 0.00040 0.00043 0.00172
H18 -0.00022 0.00032 -0.00099
H19 -0.00005 0.00028 -0.00112
H20 0.00504 -0.00053 0.00452
H21 0.00087 -0.00037 -0.00295
H22 0.00008 0.00249 -0.00075
H23 0.00031 0.00032 0.00064
H24 -0.00021 -0.00013 0.00073
H25 0.00002 -0.00150 0.00253
H26 -0.00011 0.00000 0.00344
H27 0.00004 0.00151 0.00134
H28 0.00045 0.00003 0.00154
Mg1 0.00034 -0.00063 -0.00016
Mg2 -0.00029 0.00305 0.00456
Mg3 0.00018 -0.00008 -0.00045
Mg4 -0.00175 -0.00140 -0.00256
Mg5 -0.00070 -0.00154 0.00019
Mg6 0.01942 0.00456 0.00906
Mg7 -0.00005 -0.00104 -0.00018
Mg8 0.00109 0.00019 -0.00101
S1 -0.00022 0.00134 0.00014
S2 -0.00073 -0.00079 0.00221
S3 0.00053 -0.00010 0.00007
S4 0.00078 -0.00029 0.00192
Ca1 -0.00024 -0.00042 -0.00246
Ca2 -0.00059 -0.00021 -0.00404
Ca3 0.00142 0.00054 0.00482
Ca4 0.00020 -0.00039 -0.00214
Ca5 -0.00084 0.00055 0.00185
Ca6 -0.00008 -0.00002 -0.00317
Ca7 0.00057 -0.00128 -0.00708
Ca8 -0.00029 -0.00051 0.00279
Ca9 -0.00005 0.00006 -0.00270
Ca10 0.00104 0.00127 0.00326

H7 moved by -0.00279 -0.00334 -0.01436; energy -37721.191738
H1 0.00059 0.00120 0.00093
H2 -0.00027 0.00057 0.00036
H3 0.00011 -0.00069 0.00076
H4 -0.00044 -0.00145 -0.00085
H5 -0.00019 -0.00128 0.00073
H6 0.00422 0.00042 -0.00281
H7 0.02700 0.00823 0.02093
H8 -0.00099 -0.00087 0.00153
H9 -0.00693 -0.00234 -0.00202
H10 0.00005 -0.00009 -0.00015
H11 -0.00143 0.00152 0.00100
H12 0.00004 0.00059 0.00075
H13 0.00011 0.00043 -0.00047
H14 -0.00028 -0.00001 0.00048
H15 0.00530 -0.00134 -0.00088
H16 -0.00193 0.00302 0.00107
H17 0.00002 -0.00098 0.00063
H18 0.00035 -0.00089 -0.00105
H19 0.00034 -0.00020 -0.00003
H20 -0.00500 -0.00007 -0.00368
H21 -0.00028 0.00064 0.00137
H22 -0.00040 -0.00212 -0.00013
H23 -0.00029 0.00129 -0.00042
H24 -0.00011 -0.00005 0.00052
H25 0.00002 0.00185 -0.00242
H26 0.00002 0.00043 0.00167
H27 -0.00031 0.00121 -0.00020
H28 0.00054 -0.00011 0.00053
Mg1 -0.00092 0.00026 -0.00043
Mg2 -0.00079 -0.00232 -0.00791
Mg3 0.00025 0.00060 0.00176
Mg4 0.00182 -0.00387 0.00449
Mg5 0.00077 0.00001 -0.00017
Mg6 -0.01880 -0.00436 -0.00981
Mg7 -0.00011 -0.00045 0.00144
Mg8 -0.00129 -0.00077 0.00335
S1 0.00015 0.00146 -0.00121
S2 -0.00102 -0.00161 -0.00274
S3 0.00009 0.00030 -0.00147
S4 0.00099 -0.00069 -0.00243
Ca1 -0.00035 -0.00044 -0.00095
Ca2 0.00012 0.00199 -0.00044
Ca3 -0.00224 0.00145 -0.00404
Ca4 -0.00041 -0.00268 -0.00099
Ca5 0.00034 0.00029 0.00059
Ca6 -0.00006 -0.00055 -0.00008
Ca7 -0.00012 0.00360 0.00477
Ca8 0.00104 0.00182 -0.00134
Ca9 0.00073 -0.00299 -0.00053
Ca10 -0.00002 0.00002 -0.00001

H8 moved by 0.01500 0.00000 0.00000; energy -37721.191599
H1 0.00084 0.00042 -0.00053
H2 0.00006 0.00019 0.00015
H3 0.00069 -0.00019 0.00116
H4 -0.00015 -0.00109 -0.00045
H5 -0.00128 -0.00040 -0.00024
H6 0.00056 -0.00007 0.00005
H7 0.00293 0.00382 -0.00067
H8 -0.04533 -0.00377 0.00151
H9 0.00093 0.00062 0.00042
H10 0.00341 0.00374 0.00264
H11 0.00192 -0.00008 0.00026
H12 0.00012 0.00007 0.00176
H13 -0.00031 0.00057 0.00028
H14 -0.00013 0.00049 0.00155
H15 -0.00072 0.00008 0.00015
H16 -0.00093 0.00029 -0.00031
H17 -0.00026 -0.00026 0.00120
H18 -0.00017 0.00034 -0.00107
H19 0.00197 0.00003 -0.00068
H20 -0.00048 -0.00025 0.00037
H21 0.00195 -0.00298 0.00034
H22 0.00307 -0.00289 -0.00321
H23 0.00182 0.00027 -0.00257
H24 -0.00034 -0.00011 0.00059
H25 0.00158 0.00075 0.00209
H26 0.00001 0.00026 0.00246
H27 0.00030 0.00137 0.00053
H28 0.00087 -0.00044 0.00034
Mg1 -0.00399 -0.00021 -0.00028
Mg2 -0.00417 0.00074 -0.00140
Mg3 0.00004 0.00022 0.00025
Mg4 -0.00226 -0.00242 0.00078
Mg5 0.00514 -0.00064 0.00039
Mg6 0.00885 0.00112 -0.00095
Mg7 0.00008 -0.00069 0.00098
Mg8 0.00265 -0.00045 0.00112
S1 -0.00110 0.00145 -0.00027
S2 -0.00071 -0.00169 -0.00046
S3 0.00167 0.00004 -0.00077
S4 0.00074 -0.00012 0.00002
Ca1 -0.00030 -0.00073 -0.00101
Ca2 -0.00010 0.00137 -0.00336
Ca3 0.00036 -0.00011 -0.00036
Ca4 -0.00031 -0.00119 -0.00146
Ca5 0.01034 0.00442 -0.00009
Ca6 0.00026 0.00005 -0.00235
Ca7 0.00020 0.00077 -0.00027
Ca8 0.00006 0.00117 0.00098
Ca9 0.00058 -0.00167 -0.00173
Ca10 0.00905 -0.00223 0.00210

H8 moved by -0.01500 0.00000 0.00000; energy -37721.191602
H1 -0.00075 0.00011 -0.00040
H2 -0.00013 0.00054 0.00021
H3 -0.00069 -0.00007 0.00120
H4 -0.00019 -0.00004 -0.00075
H5 0.00140 0.00030 -0.00007
H6 -0.00105 -0.00013 0.00027
H7 -0.00373 -0.00549 0.00095
H8 0.04511 0.00559 -0.00238
H9 -0.00087 0.00054 0.00030
H10 -0.00309 -0.00344 -0.00356
H11 -0.00245 0.00040 0.00031
H12 0.00014 0.00031 0.00147
H13 0.00027 0.00056 0.00017
H14 -0.00050 -0.00057 0.00002
H15 0.00104 0.00089 0.00041
H16 0.00070 -0.00036 -0.00025
H17 0.00068 -0.00027 0.00116
H18 0.00031 -0.00092 -0.00097
H19 -0.00168 0.00004 -0.00048
H20 0.00063 -0.00037 0.00057
H21 -0.00135 0.00327 -0.00194
H22 -0.00340 0.00328 0.00230
H23 -0.00179 0.00135 0.00281
H24 0.00002 -0.00006 0.00065
H25 -0.00156 -0.00037 -0.00201
H26 -0.00011 0.00016 0.00266
H27 -0.00058 0.00136 0.00061
H28 0.00013 0.00037 0.00173
Mg1 0.00341 -0.00018 -0.00030
Mg2 0.00347 -0.00006 -0.00202
Mg3 0.00039 0.00032 0.00105
Mg4 0.00237 -0.00288 0.00116
Mg5 -0.00506 -0.00096 -0.00042
Mg6 -0.00790 -0.00116 0.00009
Mg7 -0.00025 -0.00079 0.00026
Mg8 -0.00287 -0.00012 0.00126
S1 0.00103 0.00135 -0.00081
S2 -0.00103 -0.00071 -0.00006
S3 -0.00106 0.00016 -0.00060
S4 0.00103 -0.00086 -0.00051
Ca1 -0.00030 -0.00013 -0.00241
Ca2 -0.00040 0.00040 -0.00113
Ca3 -0.00118 0.00171 0.00096
Ca4 0.00011 -0.00185 -0.00166
Ca5 -0.01148 -0.00410 0.00283
Ca6 -0.00040 -0.00062 -0.00090
Ca7 0.00027 0.00151 -0.00212
Ca8 0.00068 0.00016 0.00044
Ca9 0.00009 -0.00121 -0.00150
Ca10 -0.00741 0.00309 0.00140

H8 moved by 0.00303 0.01469 0.00000; energy -37721.191436
H1 0.00009 0.00177 -0.00056
H2 -0.00008 0.00118 0.00008
H3 0.00015 -0.00059 0.00179
H4 -0.00054 0.00043 -0.00089
H5 0.00000 0.00917 0.00140
H6 -0.00022 -0.00030 -0.00060
H7 0.00500 0.00353 -0.00049
H8 -0.01363 -0.06636 0.02125
H9 0.00034 0.00106 0.00077
H10 0.00288 0.00052 0.00176
H11 0.00034 -0.00155 0.00057
H12 0.00007 0.00071 0.00123
H13 -0.00004 0.00030 0.00042
H14 -0.00016 0.00028 0.00108
H15 0.00037 0.00615 0.00211
H16 0.00010 0.00237 -0.00099
H17 0.00012 -0.00080 0.00156
H18 0.00041 0.00136 -0.00135
H19 0.00048 0.00073 -0.00028
H20 -0.00003 0.00026 -0.00185
H21 -0.00236 0.00216 -0.00181
H22 -0.00154 -0.00061 0.00056
H23 -0.00128 -0.00025 0.00132
H24 -0.00017 0.00056 0.00155
H25 0.00154 -0.00058 0.00150
H26 0.00003 0.00085 0.00217
H27 -0.00010 0.00116 0.00088
H28 0.00044 0.00008 0.00107
Mg1 -0.00096 -0.00110 -0.00124
Mg2 -0.00137 0.00182 -0.00158
Mg3 0.00036 -0.00101 0.00116
Mg4 -0.00027 -0.00232 0.00042
Mg5 0.00106 -0.00249 -0.00809
Mg6 0.00297 0.03038 -0.01119
Mg7 -0.00024 -0.00203 0.00101
Mg8 0.00017 -0.00079 -0.00528
S1 -0.00025 0.00238 -0.00269
S2 -0.00121 -0.00073 0.00039
S3 0.00055 0.00016 -0.00243
S4 0.00126 0.00029 0.00029
Ca1 -0.00050 0.00035 -0.00187
Ca2 0.00021 0.00242 -0.00207
Ca3 -0.00128 -0.00358 0.00022
Ca4 0.00018 -0.00275 -0.00079
Ca5 0.00489 0.01019 0.00038
Ca6 0.00017 0.00068 -0.00207
Ca7 -0.00016 0.00239 -0.00086
Ca8 0.00133 -0.00207 0.00050
Ca9 0.00015 -0.00327 -0.00037
Ca10 0.00073 0.00746 0.00190

H8 moved by -0.00303 -0.01469 0.00000; energy -37721.191436
H1 0.00002 -0.00125 -0.00038
H2 0.00000 -0.00045 0.00028
H3 -0.00015 0.00032 0.00057
H4 0.00021 -0.00154 -0.00031
H5 0.00012 -0.00951 -0.00173
H6 -0.00027 0.00009 0.00092
H7 -0.00574 -0.00522 0.00078
H8 0.01379 0.06515 -0.02044
H9 -0.00027 0.00010 -0.00005
H10 -0.00254 -0.00018 -0.00264
H11 -0.00087 0.00185 0.00001
H12 0.00018 -0.00032 0.00199
H13 -0.00001 0.00083 0.00003
H14 -0.00047 -0.00035 0.00049
H15 -0.00006 -0.00504 -0.00152
H16 -0.00033 -0.00243 0.00041
H17 0.00031 0.00026 0.00079
H18 -0.00029 -0.00192 -0.00068
H19 -0.00020 -0.00064 -0.00087
H20 0.00017 -0.00088 0.00276
H21 0.00294 -0.00191 0.00023
H22 0.00117 0.00105 -0.00143
H23 0.00132 0.00186 -0.00111
H24 -0.00015 -0.00074 -0.00033
H25 -0.00151 0.00095 -0.00144
H26 -0.00012 -0.00043 0.00294
H27 -0.00017 0.00157 0.00025
H28 0.00055 -0.00015 0.00101
Mg1 0.00038 0.00069 0.00065
Mg2 0.00065 -0.00111 -0.00186
Mg3 0.00007 0.00154 0.00015
Mg4 0.00037 -0.00296 0.00152
Mg5 -0.00100 0.00085 0.00811
Mg6 -0.00198 -0.02800 0.00900
Mg7 0.00007 0.00053 0.00023
Mg8 -0.00038 0.00024 0.00756
S1 0.00019 0.00043 0.00162
S2 -0.00054 -0.00168 -0.00090
S3 0.00005 0.00005 0.00105
S4 0.00052 -0.00127 -0.00077
Ca1 -0.00010 -0.00122 -0.00155
Ca2 -0.00069 -0.00064 -0.00242
Ca3 0.00044 0.00520 0.00038
Ca4 -0.00039 -0.00030 -0.00232
Ca5 -0.00590 -0.00966 0.00226
Ca6 -0.00031 -0.00125 -0.00117
Ca7 0.00062 -0.00010 -0.00153
Ca8 -0.00057 0.00339 0.00093
Ca9 0.00053 0.00038 -0.00284
Ca10 0.00036 -0.00617 0.00137

H8 moved by 0.00279 0.00334 0.01436; energy -37721.191782
H1 0.00020 0.00039 -0.00071
H2 -0.00005 0.00040 0.00007
H3 0.00019 -0.00024 0.00257
H4 -0.00015 -0.00080 -0.00097
H5 -0.00013 0.00242 -0.00146
H6 -0.00004 -0.00030 0.00040
H7 -0.00031 -0.00048 -0.00115
H8 -0.00777 0.00479 -0.02151
H9 0.00018 0.00089 -0.00006
H10 0.00649 0.00486 0.00233
H11 0.00016 0.00007 -0.00112
H12 0.00019 -0.00011 0.00237
H13 -0.00007 0.00075 0.00104
H14 -0.00013 0.00063 0.00226
H15 0.00006 0.00416 -0.00006
H16 -0.00016 0.00019 -0.00120
H17 0.00010 -0.00019 0.00203
H18 0.00002 -0.00008 -0.00143
H19 0.00054 0.00019 -0.00295
H20 -0.00006 -0.00250 0.00267
H21 0.00137 -0.00123 -0.00109
H22 -0.00484 0.00313 0.00081
H23 -0.00397 0.00122 0.00282
H24 -0.00019 0.00037 0.00132
H25 0.00388 0.00071 0.00280
H26 -0.00012 0.00000 0.00334
H27 -0.00005 0.00157 0.00173
H28 0.00050 0.00037 0.00209
Mg1 -0.00116 -0.00246 -0.00135
Mg2 -0.00122 0.00050 -0.00062
Mg3 -0.00014 0.00066 0.00059
Mg4 -0.00010 -0.00430 0.00118
Mg5 0.00122 -0.00891 -0.00592
Mg6 0.00185 -0.00331 0.00969
Mg7 0.00027 -0.00038 0.00050
Mg8 0.00014 -0.00583 -0.00547
S1 -0.00015 0.00006 0.00205
S2 -0.00103 -0.00059 0.00090
S3 0.00053 -0.00048 -0.00025
S4 0.00105 0.00007 0.00092
Ca1 -0.00038 -0.00040 -0.00350
Ca2 -0.00080 0.00162 -0.00451
Ca3 -0.00095 -0.00009 0.00115
Ca4 -0.00012 -0.00182 -0.00223
Ca5 0.00071 0.00230 0.00870
Ca6 -0.00002 -0.00019 -0.00388
Ca7 0.00074 0.00153 -0.00294
Ca8 0.00096 0.00011 0.00174
Ca9 0.00026 -0.00100 -0.00282
Ca10 0.00253 0.00172 0.00912

H8 moved by -0.00279 -0.00334 -0.01436; energy -37721.191784
H1 -0.00010 0.00013 -0.00022
H2 -0.00003 0.00033 0.00030
H3 -0.00020 -0.00002 -0.00022
H4 -0.00019 -0.00033 -0.00024
H5 0.00025 -0.00258 0.00116
H6 -0.00044 0.00010 -0.00007
H7 -0.00053 -0.00128 0.00145
H8 0.00741 -0.00397 0.02123
H9 -0.00012 0.00027 0.00077
H10 -0.00627 -0.00462 -0.00324
H11 -0.00068 0.00024 0.00168
H12 0.00006 0.00050 0.00086
H13 0.00003 0.00038 -0.00059
H14 -0.00050 -0.00071 -0.00069
H15 0.00024 -0.00312 0.00061
H16 -0.00006 -0.00026 0.00064
H17 0.00033 -0.00035 0.00032
H18 0.00011 -0.00049 -0.00061
H19 -0.00025 -0.00012 0.00181
H20 0.00020 0.00194 -0.00178
H21 -0.00075 0.00147 -0.00047
H22 0.00456 -0.00275 -0.00170
H23 0.00393 0.00040 -0.00258
H24 -0.00012 -0.00055 -0.00008
H25 -0.00377 -0.00033 -0.00269
H26 0.00003 0.00042 0.00177
H27 -0.00022 0.00116 -0.00059
H28 0.00049 -0.00045 -0.00002
Mg1 0.00059 0.00208 0.00077
Mg2 0.00051 0.00018 -0.00282
Mg3 0.00057 -0.00013 0.00072
Mg4 0.00019 -0.00100 0.00078
Mg5 -0.00116 0.00739 0.00588
Mg6 -0.00084 0.00347 -0.01057
Mg7 -0.00043 -0.00110 0.00075
Mg8 -0.00034 0.00518 0.00776
S1 0.00009 0.00272 -0.00311
S2 -0.00072 -0.00181 -0.00143
S3 0.00008 0.00068 -0.00115
S4 0.00072 -0.00104 -0.00142
Ca1 -0.00022 -0.00046 0.00008
Ca2 0.00032 0.00014 0.00003
Ca3 0.00011 0.00170 -0.00053
Ca4 -0.00009 -0.00123 -0.00090
Ca5 -0.00118 -0.00142 -0.00629
Ca6 -0.00012 -0.00038 0.00064
Ca7 -0.00028 0.00074 0.00056
Ca8 -0.00021 0.00121 -0.00031
Ca9 0.00041 -0.00190 -0.00041
Ca10 -0.00140 -0.00047 -0.00585

H9 moved by 0.01500 0.00000 0.00000; energy -37721.191660
H1 -0.00130 -0.00018 0.00056
H2 0.00006 0.00079 -0.00037
H3 -0.00004 -0.00016 0.00135
H4 -0.00119 -0.00069 -0.00054
H5 0.00011 -0.00058 -0.00003
H6 -0.00156 -0.00016 0.00052
H7 0.00483 0.00160 0.00584
H8 0.00078 0.00044 -0.00016
H9 -0.03731 -0.00459 0.00115
H10 0.00044 -0.00010 -0.00044
H11 -0.00186 -0.00007 0.00054
H12 0.00083 0.00013 0.00140
H13 0.00051 0.00055 0.00017
H14 -0.00012 -0.00001 0.00062
H15 0.00206 0.00035 0.00038
H16 0.00152 -0.00029 -0.00025
H17 0.00031 -0.00023 0.00104
H18 0.00153 -0.00049 -0.00120
H19 -0.00020 0.00078 -0.00052
H20 0.00148 -0.00044 0.00022
H21 0.00432 -0.00118 -0.00608
H22 -0.00025 0.00059 -0.00037
H23 0.00099 -0.00071 0.00126
H24 -0.00014 -0.00007 0.00068
H25 0.00084 0.00125 -0.00066
H26 -0.00034 0.00021 0.00256
H27 -0.00058 0.00143 0.00050
H28 0.00029 0.00003 0.00104
Mg1 -0.00006 -0.00056 -0.00007
Mg2 0.00860 0.00167 -0.00065
Mg3 0.00173 0.00043 0.00074
Mg4 0.00533 -0.00098 -0.00181
Mg5 -0.00022 -0.00067 -0.00024
Mg6 -0.00415 0.00036 -0.00070
Mg7 -0.00172 -0.00060 0.00069
Mg8 -0.00331 -0.00036 0.00103
S1 0.00028 0.00104 -0.00059
S2 0.00224 0.00039 0.00563
S3 0.00010 0.00024 -0.00066
S4 0.00461 -0.00235 -0.00604
Ca1 -0.00028 -0.00001 -0.00222
Ca2 -0.00150 0.00124 -0.00129
Ca3 0.00388 0.00166 0.00174
Ca4 0.00039 -0.00180 -0.00185
Ca5 -0.00058 0.00093 0.00135
Ca6 0.00004 -0.00077 -0.00101
Ca7 0.00149 0.00095 -0.00170
Ca8 0.00632 0.00201 -0.00195
Ca9 -0.00029 -0.00112 -0.00119
Ca10 0.00110 0.00008 0.00162

H9 moved by -0.01500 0.00000 0.00000; energy -37721.191659
H1 0.00143 0.00063 -0.00139
H2 -0.00015 -0.00005 0.00073
H3 0.00004 -0.00010 0.00101
H4 0.00085 -0.00047 -0.00065
H5 0.00002 0.00039 -0.00029
H6 0.00107 -0.00005 -0.00019
H7 -0.00566 -0.00336 -0.00560
H8 -0.00103 0.00019 -0.00006
H9 0.03739 0.00445 0.00011
H10 -0.00013 0.00041 -0.00045
H11 0.00132 0.00050 0.00005
H12 -0.00058 0.00026 0.00182
H13 -0.00056 0.00058 0.00028
H14 -0.00051 -0.00007 0.00094
H15 -0.00175 0.00066 0.00019
H16 -0.00175 0.00022 -0.00032
H17 0.00012 -0.00031 0.00131
H18 -0.00141 -0.00007 -0.00082
H19 0.00048 -0.00067 -0.00062
H20 -0.00134 -0.00016 0.00068
H21 -0.00372 0.00143 0.00445
H22 -0.00007 -0.00019 -0.00052
H23 -0.00098 0.00232 -0.00102
H24 -0.00018 -0.00010 0.00056
H25 -0.00079 -0.00088 0.00074
H26 0.00025 0.00021 0.00255
H27 0.00031 0.00130 0.00063
H28 0.00071 -0.00010 0.00104
Mg1 -0.00052 0.00016 -0.00052
Mg2 -0.00926 -0.00087 -0.00273
Mg3 -0.00130 0.00010 0.00057
Mg4 -0.00515 -0.00399 0.00343
Mg5 0.00030 -0.00086 0.00028
Mg6 0.00513 -0.00018 -0.00029
Mg7 0.00156 -0.00089 0.00055
Mg8 0.00309 -0.00022 0.00128
S1 -0.00035 0.00176 -0.00048
S2 -0.00400 -0.00279 -0.00611
S3 0.00051 -0.00004 -0.00073
S4 -0.00284 0.00138 0.00559
Ca1 -0.00031 -0.00085 -0.00119
Ca2 0.00103 0.00054 -0.00319
Ca3 -0.00531 0.00039 -0.00127
Ca4 -0.00059 -0.00125 -0.00128
Ca5 0.00009 -0.00010 0.00109
Ca6 -0.00019 0.00020 -0.00223
Ca7 -0.00103 0.00134 -0.00068
Ca8 -0.00509 -0.00025 0.00315
Ca9 0.00096 -0.00179 -0.00203
Ca10 -0.00010 0.00123 0.00162

H9 moved by 0.00303 0.01469 0.00000; energy -37721.191407
H1 -0.00172 0.00132 -0.00611
H2 0.00030 0.00080 -0.00041
H3 -0.00003 -0.00020 0.00133
H4 -0.00037 0.00535 -0.00030
H5 -0.00038 0.00089 -0.00042
H6 -0.00048 -0.00083 0.00098
H7 0.00397 -0.00035 0.00369
H8 0.00010 0.00082 0.00008
H9 -0.01214 -0.07047 0.02250
H10 -0.00020 0.00081 -0.00013
H11 0.00004 0.01027 0.00331
H12 0.00032 0.00017 0.00162
H13 0.00006 0.00037 -0.00019
H14 -0.00023 0.00026 0.00069
H15 0.00067 -0.00071 0.00039
H16 0.00022 -0.00125 -0.00089
H17 0.00025 -0.00025 0.00132
H18 0.00021 0.00042 -0.00017
H19 0.00028 0.00185 -0.00055
H20 0.00033 -0.00053 0.00086
H21 -0.00079 -0.00090 -0.00010
H22 0.00024 0.00103 -0.00014
H23 -0.00151 0.00148 -0.00076
H24 -0.00030 0.00027 0.00034
H25 0.00142 0.00093 -0.00075
H26 -0.00013 0.00013 0.00252
H27 -0.00019 0.00129 -0.00015
H28 0.00043 0.00035 0.00096
Mg1 -0.00026 -0.00142 -0.00063
Mg2 0.00236 0.01412 0.00335
Mg3 0.00046 -0.00067 -0.00166
Mg4 0.00313 0.02543 -0.02630
Mg5 0.00004 -0.00171 -0.00005
Mg6 -0.00085 0.00117 -0.00051
Mg7 -0.00036 -0.00122 0.00008
Mg8 -0.00051 0.00148 0.00159
S1 -0.00037 0.00250 -0.00042
S2 0.00079 -0.00168 0.00298
S3 0.00066 0.00162 -0.00090
S4 0.00078 -0.00168 0.00022
Ca1 -0.00028 -0.00064 -0.00107
Ca2 -0.00050 0.00115 -0.00299
Ca3 0.00042 0.00656 -0.00099
Ca4 -0.00018 -0.00130 -0.00103
Ca5 0.00118 -0.00175 0.00179
Ca6 -0.00012 -0.00081 -0.00090
Ca7 0.00051 0.00138 -0.00209
Ca8 0.00335 0.00776 -0.00134
Ca9 0.00033 -0.00111 -0.00124
Ca10 -0.00096 -0.00252 0.00255

H9 moved by -0.00303 -0.01469 0.00000; energy -37721.191388
H1 0.00182 -0.00085 0.00521
H2 -0.00038 -0.00008 0.00076
H3 0.00003 -0.00006 0.00102
H4 0.00002 -0.00639 -0.00090
H5 0.00050 -0.00108 0.00010
H6 -0.00001 0.00063 -0.00065
H7 -0.00475 -0.00134 -0.00338
H8 -0.00035 -0.00017 -0.00030
H9 0.01178 0.07205 -0.02248
H10 0.00052 -0.00050 -0.00077
H11 -0.00056 -0.01014 -0.00279
H12 -0.00006 0.00020 0.00160
H13 -0.00011 0.00077 0.00064
H14 -0.00040 -0.00033 0.00088
H15 -0.00035 0.00173 0.00019
H16 -0.00044 0.00117 0.00031
H17 0.00018 -0.00028 0.00102
H18 -0.00007 -0.00099 -0.00185
H19 0.00001 -0.00179 -0.00061
H20 -0.00019 -0.00007 0.00005
H21 0.00133 0.00118 -0.00143
H22 -0.00057 -0.00063 -0.00076
H23 0.00152 0.00014 0.00099
H24 -0.00002 -0.00044 0.00090
H25 -0.00139 -0.00055 0.00083
H26 0.00004 0.00029 0.00259
H27 -0.00009 0.00144 0.00129
H28 0.00056 -0.00042 0.00111
Mg1 -0.00032 0.00104 0.00007
Mg2 -0.00307 -0.01360 -0.00733
Mg3 -0.00003 0.00122 0.00295
Mg4 -0.00301 -0.03132 0.02979
Mg5 0.00004 0.00017 0.00009
Mg6 0.00184 -0.00101 -0.00046
Mg7 0.00019 -0.00024 0.00115
Mg8 0.00030 -0.00208 0.00072
S1 0.00030 0.00029 -0.00064
S2 -0.00257 -0.00074 -0.00353
S3 -0.00004 -0.00142 -0.00048
S4 0.00104 0.00068 -0.00076
Ca1 -0.00031 -0.00023 -0.00235
Ca2 0.00001 0.00060 -0.00149
Ca3 -0.00140 -0.00486 0.00157
Ca4 -0.00002 -0.00174 -0.00210
Ca5 -0.00171 0.00259 0.00063
Ca6 -0.00002 0.00023 -0.00235
Ca7 -0.00005 0.00089 -0.00029
Ca8 -0.00208 -0.00601 0.00255
Ca9 0.00034 -0.00177 -0.00198
Ca10 0.00200 0.00383 0.00068

H9 moved by 0.00279 0.00334 0.01436; energy -37721.191302
H1 0.00263 -0.00617 0.00808
H2 -0.00077 -0.00025 0.00069
H3 -0.00007 -0.00029 0.00177
H4 -0.00035 0.00232 -0.00159
H5 0.00011 -0.00017 -0.00047
H6 -0.00056 0.00050 0.00211
H7 0.00460 0.00063 0.00325
H8 0.00011 0.00084 -0.00059
H9 -0.00725 0.00689 -0.08923
H10 0.00007 0.00033 -0.00015
H11 -0.00026 0.00415 -0.00076
H12 0.00014 0.00119 0.00286
H13 0.00010 0.00016 0.00057
H14 -0.00032 -0.00028 0.00136
H15 0.00044 0.00027 -0.00083
H16 0.00064 -0.00078 -0.00071
H17 0.00027 -0.00042 0.00172
H18 0.00028 -0.00028 -0.00206
H19 0.00026 0.00023 -0.00078
H20 0.00012 -0.00003 0.00185
H21 -0.00358 0.00078 0.00182
H22 -0.00003 0.00040 -0.00017
H23 0.00101 -0.00023 0.00005
H24 0.00014 -0.00043 0.00128
H25 -0.00052 -0.00031 -0.00034
H26 -0.00001 0.00061 0.00348
H27 -0.00026 0.00095 0.00128
H28 0.00045 -0.00041 0.00156
Mg1 -0.00019 0.00028 -0.00093
Mg2 0.00236 0.01253 0.01903
Mg3 0.00042 -0.00217 -0.00044
Mg4 -0.00204 -0.02755 0.03469
Mg5 -0.00014 -0.00031 -0.00048
Mg6 -0.00014 -0.00037 0.00009
Mg7 -0.00026 -0.00291 0.00176
Mg8 -0.00070 0.00068 0.00274
S1 -0.00011 0.00171 -0.00056
S2 0.00469 0.00135 0.00731
S3 0.00044 0.00063 -0.00081
S4 -0.00358 0.00155 0.00426
Ca1 -0.00027 0.00033 -0.00245
Ca2 -0.00035 0.00130 -0.00507
Ca3 0.00010 0.00224 0.00748
Ca4 0.00044 -0.00183 -0.00414
Ca5 0.00025 0.00024 0.00230
Ca6 -0.00005 0.00036 -0.00240
Ca7 0.00042 0.00101 -0.00399
Ca8 0.00129 0.00273 0.00609
Ca9 0.00000 -0.00166 -0.00346
Ca10 0.00005 -0.00032 0.00296

H9 moved by -0.00279 -0.00334 -0.01436; energy -37721.191279
H1 -0.00256 0.00679 -0.00908
H2 0.00069 0.00098 -0.00032
H3 0.00007 0.00003 0.00059
H4 0.00002 -0.00346 0.00037
H5 0.00001 -0.00002 0.00016
H6 0.00008 -0.00070 -0.00177
H7 -0.00545 -0.00236 -0.00296
H8 -0.00036 -0.00020 0.00037
H9 0.00766 -0.00314 0.09112
H10 0.00024 -0.00003 -0.00074
H11 -0.00027 -0.00381 0.00137
H12 0.00012 -0.00080 0.00037
H13 -0.00015 0.00097 -0.00011
H14 -0.00031 0.00020 0.00021
H15 -0.00013 0.00075 0.00140
H16 -0.00088 0.00073 0.00015
H17 0.00016 -0.00011 0.00064
H18 -0.00015 -0.00029 0.00002
H19 0.00003 -0.00015 -0.00036
H20 0.00002 -0.00057 -0.00095
H21 0.00421 -0.00052 -0.00341
H22 -0.00029 0.00000 -0.00071
H23 -0.00099 0.00185 0.00017
H24 -0.00046 0.00026 -0.00004
H25 0.00056 0.00070 0.00041
H26 -0.00008 -0.00018 0.00163
H27 -0.00001 0.00178 -0.00014
H28 0.00055 0.00034 0.00051
Mg1 -0.00039 -0.00066 0.00034
Mg2 -0.00316 -0.01323 -0.02447
Mg3 0.00001 0.00267 0.00175
Mg4 0.00192 0.02098 -0.03203
Mg5 0.00021 -0.00123 0.00050
Mg6 0.00112 0.00054 -0.00107
Mg7 0.00009 0.00141 -0.00050
Mg8 0.00048 -0.00125 -0.00040
S1 0.00005 0.00109 -0.00052
S2 -0.00633 -0.00371 -0.00770
S3 0.00017 -0.00042 -0.00059
S4 0.00530 -0.00252 -0.00472
Ca1 -0.00032 -0.00119 -0.00096
Ca2 -0.00013 0.00048 0.00058
Ca3 -0.00091 -0.00066 -0.00686
Ca4 -0.00065 -0.00122 0.00099
Ca5 -0.00076 0.00061 0.00014
Ca6 -0.00010 -0.00093 -0.00084
Ca7 0.00004 0.00128 0.00159
Ca8 -0.00061 -0.00149 -0.00464
Ca9 0.00068 -0.00124 0.00024
Ca10 0.00096 0.00164 0.00028

H10 moved by 0.01500 0.00000 0.00000; energy -37721.191538
H1 0.00047 -0.00005 -0.00054
H2 -0.00010 0.00104 0.00061
H3 0.00338 -0.00106 0.00748
H4 0.00084 -0.00057 -0.00065
H5 0.00407 -0.00292 0.00441
H6 0.00010 -0.00074 0.00056
H7 0.00030 -0.00070 0.00008
H8 0.00312 0.00243 0.00546
H9 0.00032 0.00015 0.00031
H10 -0.05392 0.00489 0.00114
H11 0.00102 -0.00054 -0.00244
H12 -0.00005 0.00024 0.00169
H13 -0.00063 0.00054 0.00028
H14 -0.00170 0.00127 0.00304
H15 0.00001 0.00109 0.00037
H16 -0.00046 -0.00002 -0.00027
H17 0.00476 0.00088 -0.00566
H18 -0.00060 -0.00020 -0.00103
H19 0.00529 0.00388 -0.00648
H20 0.00019 0.00042 0.00006
H21 -0.00034 -0.00013 -0.00085
H22 0.00230 0.00032 -0.00039
H23 -0.00066 0.00077 0.00027
H24 0.00009 -0.00133 -0.00049
H25 0.00078 0.00019 0.00004
H26 0.00014 0.00010 0.00249
H27 0.00061 0.00132 0.00043
H28 0.00158 0.00029 0.00124
Mg1 -0.00074 -0.00409 -0.00288
Mg2 -0.00165 0.00334 -0.00113
Mg3 -0.00015 0.00022 0.00083
Mg4 -0.00019 -0.00217 0.00199
Mg5 0.01905 -0.00639 -0.00217
Mg6 0.00043 -0.00289 -0.00030
Mg7 0.00033 -0.00077 0.00055
Mg8 0.00014 -0.00078 0.00016
S1 -0.00055 0.00138 0.00030
S2 -0.00096 -0.00145 0.00020
S3 0.00045 0.00011 -0.00121
S4 0.00083 -0.00022 -0.00060
Ca1 0.00005 -0.00104 -0.00242
Ca2 0.00669 0.00094 -0.00254
Ca3 -0.00052 0.00226 -0.00009
Ca4 -0.00088 -0.00115 -0.00149
Ca5 0.00955 0.00087 0.00035
Ca6 0.00036 0.00102 -0.00059
Ca7 -0.00273 0.00094 -0.00109
Ca8 0.00091 -0.00110 0.00090
Ca9 0.00114 -0.00197 -0.00151
Ca10 -0.00245 0.00136 0.00159

H10 moved by -0.01500 0.00000 0.00000; energy -37721.191539
H1 -0.00038 0.00057 -0.00040
H2 0.00003 -0.00031 -0.00025
H3 -0.00340 0.00081 -0.00521
H4 -0.00118 -0.00056 -0.00054
H5 -0.00396 0.00270 -0.00470
H6 -0.00058 0.00054 -0.00024
H7 -0.00110 -0.00102 0.00021
H8 -0.00338 -0.00176 -0.00563
H9 -0.00025 0.00100 0.00040
H10 0.05300 -0.00338 -0.00145
H11 -0.00155 0.00086 0.00305
H12 0.00031 0.00014 0.00153
H13 0.00058 0.00059 0.00017
H14 0.00111 -0.00130 -0.00141
H15 0.00030 -0.00007 0.00020
H16 0.00023 -0.00003 -0.00030
H17 -0.00433 -0.00141 0.00795
H18 0.00073 -0.00036 -0.00101
H19 -0.00501 -0.00386 0.00540
H20 -0.00005 -0.00102 0.00085
H21 0.00094 0.00037 -0.00074
H22 -0.00264 0.00007 -0.00050
H23 0.00067 0.00084 -0.00004
H24 -0.00041 0.00115 0.00172
H25 -0.00074 0.00019 0.00004
H26 -0.00023 0.00033 0.00262
H27 -0.00088 0.00141 0.00071
H28 -0.00057 -0.00037 0.00083
Mg1 -0.00047 0.00337 0.00211
Mg2 0.00092 -0.00267 -0.00231
Mg3 0.00058 0.00030 0.00047
Mg4 0.00029 -0.00313 -0.00004
Mg5 -0.01710 0.00400 0.00181
Mg6 0.00057 0.00305 -0.00067
Mg7 -0.00050 -0.00073 0.00070
Mg8 -0.00035 0.00019 0.00216
S1 0.00047 0.00142 -0.00136
S2 -0.00078 -0.00095 -0.00072
S3 0.00017 0.00009 -0.00018
S4 0.00094 -0.00075 0.00011
Ca1 -0.00066 0.00019 -0.00100
Ca2 -0.00719 0.00084 -0.00198
Ca3 -0.00032 -0.00065 0.00070
Ca4 0.00067 -0.00190 -0.00163
Ca5 -0.01008 -0.00001 0.00204
Ca6 -0.00049 -0.00158 -0.00266
Ca7 0.00319 0.00133 -0.00130
Ca8 -0.00016 0.00242 0.00053
Ca9 -0.00046 -0.00095 -0.00171
Ca10 0.00348 -0.00003 0.00164

H10 moved by 0.00303 0.01469 0.00000; energy -37721.191762
H1 -0.00013 0.00121 -0.00036
H2 0.00013 0.00134 0.00024
H3 -0.00085 -0.00146 0.00082
H4 -0.00012 0.00013 -0.00142
H5 -0.00413 0.00064 -0.00322
H6 -0.00102 0.00058 -0.00023
H7 -0.00022 -0.00027 0.00025
H8 0.00405 0.00035 0.00528
H9 -0.00016 0.00120 0.00042
H10 -0.00637 -0.02302 -0.00483
H11 -0.00158 -0.00033 0.00223
H12 0.00019 0.00109 0.00145
H13 -0.00019 -0.00012 0.00014
H14 0.00151 0.00334 0.00805
H15 0.00040 0.00135 0.00040
H16 0.00002 0.00129 -0.00024
H17 0.00251 -0.00168 -0.00146
H18 0.00002 0.00028 -0.00143
H19 0.00594 0.00166 -0.00555
H20 0.00097 0.00076 -0.00006
H21 0.00034 0.00325 0.00016
H22 0.00017 -0.00086 -0.00008
H23 -0.00019 0.00046 0.00071
H24 -0.00059 0.00028 0.00127
H25 0.00012 -0.00001 0.00043
H26 -0.00010 0.00080 0.00241
H27 0.00008 0.00105 0.00042
H28 0.00105 -0.00046 0.00126
Mg1 -0.00353 0.00516 -0.00250
Mg2 0.00223 -0.00207 -0.00289
Mg3 0.00031 -0.00046 0.00132
Mg4 0.00000 -0.00285 0.00046
Mg5 -0.00117 0.00874 -0.00230
Mg6 -0.00219 -0.00369 -0.00141
Mg7 -0.00016 -0.00143 0.00120
Mg8 -0.00005 -0.00063 0.00037
S1 -0.00024 0.00153 0.00014
S2 -0.00120 -0.00071 -0.00093
S3 0.00036 0.00001 -0.00111
S4 0.00110 0.00009 -0.00097
Ca1 -0.00109 0.00086 -0.00241
Ca2 0.00127 -0.00034 0.00345
Ca3 -0.00054 -0.00107 0.00069
Ca4 -0.00013 -0.00314 -0.00153
Ca5 0.00173 0.00791 0.00286
Ca6 0.00086 0.00118 -0.00199
Ca7 -0.00025 0.00137 -0.00099
Ca8 0.00051 -0.00265 0.00080
Ca9 0.00053 -0.00472 -0.00169
Ca10 -0.00019 0.00403 0.00233

H10 moved by -0.00303 -0.01469 0.00000; energy -37721.191756
H1 0.00022 -0.00068 -0.00058
H2 -0.00020 -0.00060 0.00012
H3 0.00088 0.00118 0.00158
H4 -0.00022 -0.00126 0.00022
H5 0.00425 -0.00079 0.00289
H6 0.00052 -0.00078 0.00054
H7 -0.00058 -0.00146 0.00005
H8 -0.00429 0.00025 -0.00547
H9 0.00022 -0.00004 0.00030
H10 0.00712 0.02333 0.00411
H11 0.00105 0.00062 -0.00166
H12 0.00006 -0.00070 0.00177
H13 0.00014 0.00125 0.00031
H14 -0.00214 -0.00341 -0.00656
H15 -0.00009 -0.00033 0.00018
H16 -0.00025 -0.00135 -0.00032
H17 -0.00213 0.00111 0.00385
H18 0.00011 -0.00084 -0.00062
H19 -0.00569 -0.00156 0.00444
H20 -0.00081 -0.00136 0.00096
H21 0.00025 -0.00294 -0.00172
H22 -0.00050 0.00126 -0.00081
H23 0.00020 0.00115 -0.00049
H24 0.00028 -0.00044 -0.00004
H25 -0.00008 0.00039 -0.00035
H26 0.00001 -0.00038 0.00269
H27 -0.00036 0.00168 0.00073
H28 -0.00005 0.00040 0.00082
Mg1 0.00257 -0.00576 0.00180
Mg2 -0.00290 0.00275 -0.00057
Mg3 0.00012 0.00098 -0.00001
Mg4 0.00010 -0.00243 0.00149
Mg5 0.00125 -0.01022 0.00232
Mg6 0.00313 0.00385 0.00040
Mg7 0.00000 -0.00006 0.00006
Mg8 -0.00017 0.00005 0.00195
S1 0.00017 0.00127 -0.00122
S2 -0.00056 -0.00169 0.00041
S3 0.00026 0.00020 -0.00029
S4 0.00068 -0.00107 0.00047
Ca1 0.00050 -0.00173 -0.00102
Ca2 -0.00174 0.00223 -0.00801
Ca3 -0.00030 0.00266 -0.00009
Ca4 -0.00007 0.00008 -0.00159
Ca5 -0.00226 -0.00707 -0.00041
Ca6 -0.00101 -0.00176 -0.00126
Ca7 0.00072 0.00094 -0.00140
Ca8 0.00025 0.00395 0.00061
Ca9 0.00014 0.00183 -0.00151
Ca10 0.00121 -0.00270 0.00092

H10 moved by 0.00279 0.00334 0.01436; energy -37721.191606
H1 0.00017 0.00026 -0.00086
H2 0.00015 0.00065 -0.00072
H3 0.00370 -0.00103 0.00515
H4 -0.00006 -0.00094 0.00009
H5 0.00287 -0.00209 0.00085
H6 -0.00008 -0.00048 -0.00055
H7 -0.00017 -0.00034 -0.00023
H8 0.00427 0.00217 0.00375
H9 0.00003 0.00098 0.00058
H10 -0.00744 -0.00910 -0.04267
H11 -0.00178 0.00095 0.00141
H12 0.00020 -0.00013 0.00190
H13 -0.00011 0.00070 0.00137
H14 0.00198 0.00579 0.00729
H15 0.00023 0.00109 0.00053
H16 -0.00019 0.00008 -0.00082
H17 -0.00398 -0.00122 0.00408
H18 -0.00001 -0.00122 -0.00033
H19 -0.00121 -0.00103 -0.00126
H20 -0.00003 -0.00040 -0.00043
H21 0.00026 0.00099 -0.00134
H22 0.00019 0.00034 -0.00176
H23 -0.00009 0.00155 0.00156
H24 -0.00034 0.00033 0.00029
H25 0.00009 0.00052 0.00107
H26 -0.00012 0.00002 0.00291
H27 -0.00007 0.00143 0.00154
H28 0.00133 0.00055 0.00109
Mg1 -0.00159 -0.00004 0.00689
Mg2 0.00021 -0.00083 -0.00025
Mg3 0.00028 0.00091 0.00019
Mg4 0.00017 -0.00357 -0.00072
Mg5 -0.00152 0.00028 0.00892
Mg6 -0.00008 -0.00235 0.00128
Mg7 -0.00014 -0.00010 -0.00033
Mg8 -0.00024 -0.00119 -0.00082
S1 0.00031 0.00152 0.00257
S2 -0.00076 -0.00173 0.00126
S3 -0.00023 0.00001 0.00125
S4 0.00081 -0.00091 0.00115
Ca1 -0.00079 -0.00080 -0.00385
Ca2 0.00034 0.00684 -0.00396
Ca3 -0.00047 0.00167 -0.00004
Ca4 -0.00025 -0.00207 -0.00150
Ca5 0.00226 0.00142 0.00727
Ca6 0.00059 -0.00125 -0.00349
Ca7 0.00005 0.00269 -0.00099
Ca8 0.00051 0.00091 0.00085
Ca9 0.00070 -0.00323 -0.00132
Ca10 0.00005 0.00136 0.00116

H10 moved by -0.00279 -0.00334 -0.01436; energy -37721.191620
H1 -0.00008 0.00027 -0.00008
H2 -0.00022 0.00009 0.00109
H3 -0.00375 0.00079 -0.00282
H4 -0.00028 -0.00018 -0.00130
H5 -0.00277 0.00190 -0.00121
H6 -0.00040 0.00027 0.00088
H7 -0.00063 -0.00138 0.00053
H8 -0.00448 -0.00152 -0.00395
H9 0.00003 0.00018 0.00013
H10 0.00813 0.00953 0.04100
H11 0.00124 -0.00064 -0.00083
H12 0.00006 0.00051 0.00133
H13 0.00006 0.00043 -0.00090
H14 -0.00264 -0.00596 -0.00578
H15 0.00008 -0.00007 0.00004
H16 -0.00004 -0.00014 0.00025
H17 0.00442 0.00070 -0.00170
H18 0.00014 0.00065 -0.00171
H19 0.00155 0.00113 0.00006
H20 0.00017 -0.00021 0.00135
H21 0.00034 -0.00073 -0.00025
H22 -0.00052 0.00006 0.00086
H23 0.00010 0.00008 -0.00133
H24 0.00001 -0.00049 0.00096
H25 -0.00005 -0.00014 -0.00099
H26 0.00002 0.00041 0.00220
H27 -0.00021 0.00130 -0.00040
H28 -0.00034 -0.00062 0.00099
Mg1 0.00074 -0.00048 -0.00753
Mg2 -0.00092 0.00152 -0.00317
Mg3 0.00015 -0.00038 0.00112
Mg4 -0.00006 -0.00173 0.00266
Mg5 0.00150 -0.00176 -0.00883
Mg6 0.00106 0.00253 -0.00224
Mg7 -0.00003 -0.00139 0.00158
Mg8 0.00002 0.00059 0.00314
S1 -0.00036 0.00127 -0.00363
S2 -0.00099 -0.00067 -0.00177
S3 0.00083 0.00018 -0.00263
S4 0.00097 -0.00007 -0.00164
Ca1 0.00019 -0.00008 0.00040
Ca2 -0.00085 -0.00501 -0.00064
Ca3 -0.00037 -0.00008 0.00065
Ca4 0.00005 -0.00098 -0.00163
Ca5 -0.00276 -0.00066 -0.00386
Ca6 -0.00073 0.00067 0.00023
Ca7 0.00042 -0.00041 -0.00141
Ca8 0.00025 0.00039 0.00059
Ca9 -0.00003 0.00032 -0.00192
Ca10 0.00097 -0.00001 0.00209

H11 moved by 0.01500 0.00000 0.00000; energy -37721.191607
H1 -0.00080 0.00003 -0.00039
H2 -0.00012 0.00058 0.00026
H3 -0.00027 -0.00007 0.00123
H4 -0.00033 0.00004 -0.00074
H5 0.00140 -0.00019 -0.00009
H6 -0.00069 -0.00006 0.00025
H7 0.00346 -0.00579 0.00174
H8 0.00206 0.00050 -0.00014
H9 -0.00156 0.00117 0.00052
H10 0.00144 -0.00146 -0.00191
H11 -0.04400 0.00536 -0.00280
H12 0.00019 0.00032 0.00147
H13 0.00067 0.00054 0.00019
H14 -0.00035 -0.00032 0.00042
H15 0.00128 0.00030 0.00019
H16 0.00074 -0.00040 -0.00024
H17 0.00070 -0.00028 0.00109
H18 0.00000 -0.00101 -0.00095
H19 -0.00098 0.00042 -0.00044
H20 0.00083 -0.00037 0.00053
H21 0.00196 0.00334 -0.00227
H22 0.00091 0.00144 0.00083
H23 0.00428 0.00144 0.00479
H24 -0.00009 -0.00007 0.00058
H25 0.00395 -0.00045 -0.00351
H26 -0.00006 0.00018 0.00265
H27 -0.00050 0.00137 0.00054
H28 0.00020 0.00012 0.00140
Mg1 0.00153 -0.00020 -0.00046
Mg2 0.00842 -0.00091 -0.00114
Mg3 0.00036 0.00031 0.00097
Mg4 0.00594 -0.00215 0.00137
Mg5 -0.00203 -0.00066 0.00003
Mg6 -0.00353 -0.00031 -0.00081
Mg7 -0.00027 -0.00082 0.00033
Mg8 -0.00342 -0.00054 0.00138
S1 0.00139 0.00122 -0.00059
S2 -0.00094 -0.00050 -0.00003
S3 -0.00072 0.00038 -0.00090
S4 0.00092 -0.00105 -0.00056
Ca1 0.00023 -0.00002 -0.00265
Ca2 -0.00035 0.00067 -0.00137
Ca3 -0.00014 0.00179 0.00094
Ca4 0.00012 -0.00173 -0.00161
Ca5 0.00973 -0.00334 0.00296
Ca6 0.00008 -0.00075 -0.00060
Ca7 0.00040 0.00126 -0.00186
Ca8 0.00079 0.00014 0.00049
Ca9 0.00012 -0.00136 -0.00154
Ca10 0.00705 0.00187 0.00046

H11 moved by -0.01500 0.00000 0.00000; energy -37721.191616
H1 0.00090 0.00048 -0.00054
H2 0.00005 0.00015 0.00011
H3 0.00026 -0.00019 0.00112
H4 0.00000 -0.00118 -0.00046
H5 -0.00128 -0.00001 -0.00024
H6 0.00020 -0.00015 0.00010
H7 -0.00427 0.00412 -0.00146
H8 -0.00231 0.00016 -0.00008
H9 0.00162 -0.00010 0.00018
H10 -0.00113 0.00176 0.00100
H11 0.04345 -0.00397 0.00291
H12 0.00006 0.00007 0.00176
H13 -0.00072 0.00059 0.00027
H14 -0.00028 0.00024 0.00115
H15 -0.00097 0.00072 0.00038
H16 -0.00097 0.00034 -0.00033
H17 -0.00027 -0.00025 0.00126
H18 0.00012 0.00043 -0.00108
H19 0.00127 -0.00029 -0.00070
H20 -0.00069 -0.00023 0.00038
H21 -0.00137 -0.00305 0.00066
H22 -0.00123 -0.00105 -0.00173
H23 -0.00427 0.00018 -0.00453
H24 -0.00023 -0.00011 0.00065
H25 -0.00391 0.00083 0.00361
H26 -0.00002 0.00025 0.00246
H27 0.00023 0.00137 0.00059
H28 0.00079 -0.00020 0.00067
Mg1 -0.00211 -0.00018 -0.00014
Mg2 -0.00910 0.00143 -0.00221
Mg3 0.00006 0.00023 0.00034
Mg4 -0.00585 -0.00311 0.00068
Mg5 0.00210 -0.00088 0.00001
Mg6 0.00450 0.00047 -0.00016
Mg7 0.00011 -0.00067 0.00092
Mg8 0.00321 -0.00006 0.00095
S1 -0.00146 0.00157 -0.00046
S2 -0.00081 -0.00190 -0.00049
S3 0.00133 -0.00015 -0.00052
S4 0.00086 0.00007 0.00007
Ca1 -0.00081 -0.00085 -0.00076
Ca2 -0.00013 0.00109 -0.00311
Ca3 -0.00073 -0.00017 -0.00035
Ca4 -0.00032 -0.00131 -0.00151
Ca5 -0.00969 0.00365 -0.00038
Ca6 -0.00023 0.00018 -0.00264
Ca7 0.00005 0.00102 -0.00052
Ca8 -0.00002 0.00118 0.00093
Ca9 0.00056 -0.00153 -0.00168
Ca10 -0.00656 -0.00101 0.00291

H11 moved by 0.00303 0.01469 0.00000; energy -37721.191499
H1 -0.00029 0.00209 -0.00175
H2 0.00003 0.00187 0.00076
H3 -0.00007 -0.00052 0.00156
H4 0.00012 0.00157 -0.00084
H5 0.00016 0.00079 0.00050
H6 -0.00034 -0.00014 -0.00116
H7 -0.00381 0.00038 -0.00062
H8 0.00008 -0.00129 0.00023
H9 -0.00058 0.01106 0.00215
H10 -0.00028 -0.00049 0.00029
H11 -0.00431 -0.05936 0.01928
H12 0.00009 0.00085 0.00138
H13 0.00015 0.00034 0.00057
H14 -0.00026 0.00004 0.00081
H15 0.00014 0.00089 0.00061
H16 -0.00012 0.00079 -0.00046
H17 0.00031 -0.00060 0.00162
H18 -0.00029 0.00080 -0.00119
H19 -0.00005 0.00636 0.00138
H20 0.00031 -0.00056 -0.00012
H21 0.00300 0.00248 -0.00236
H22 0.00074 0.00020 0.00081
H23 0.00288 -0.00041 0.00285
H24 -0.00018 0.00024 0.00063
H25 -0.00060 -0.00112 0.00039
H26 0.00000 0.00071 0.00219
H27 -0.00023 0.00103 0.00082
H28 0.00035 0.00009 0.00116
Mg1 0.00002 -0.00117 -0.00360
Mg2 0.00062 0.02253 -0.01127
Mg3 -0.00015 -0.00135 0.00055
Mg4 0.00164 -0.00004 -0.00824
Mg5 -0.00034 -0.00099 -0.00061
Mg6 0.00010 0.00163 -0.00046
Mg7 0.00028 -0.00224 0.00102
Mg8 -0.00089 -0.00022 0.00068
S1 0.00016 0.00149 -0.00205
S2 -0.00039 -0.00023 0.00066
S3 0.00027 0.00203 -0.00409
S4 0.00034 -0.00005 0.00063
Ca1 0.00020 0.00060 -0.00209
Ca2 -0.00040 0.00195 -0.00210
Ca3 0.00140 -0.00139 -0.00006
Ca4 -0.00023 -0.00279 -0.00007
Ca5 -0.00106 0.00817 0.00072
Ca6 -0.00038 0.00056 -0.00146
Ca7 0.00040 0.00215 -0.00140
Ca8 -0.00128 -0.00322 0.00125
Ca9 0.00040 -0.00236 -0.00081
Ca10 0.00234 0.00681 0.00130

H11 moved by -0.00303 -0.01469 0.00000; energy -37721.191500
H1 0.00038 -0.00158 0.00081
H2 -0.00010 -0.00114 -0.00040
H3 0.00007 0.00025 0.00079
H4 -0.00046 -0.00269 -0.00036
H5 -0.00004 -0.00098 -0.00083
H6 -0.00015 -0.00008 0.00148
H7 0.00302 -0.00214 0.00092
H8 -0.00034 0.00194 -0.00045
H9 0.00062 -0.00972 -0.00140
H10 0.00057 0.00082 -0.00117
H11 0.00420 0.05870 -0.01783
H12 0.00017 -0.00046 0.00185
H13 -0.00019 0.00079 -0.00012
H14 -0.00037 -0.00011 0.00076
H15 0.00017 0.00012 -0.00003
H16 -0.00010 -0.00085 -0.00011
H17 0.00011 0.00006 0.00074
H18 0.00042 -0.00137 -0.00084
H19 0.00034 -0.00636 -0.00255
H20 -0.00017 -0.00004 0.00103
H21 -0.00239 -0.00221 0.00076
H22 -0.00105 0.00022 -0.00170
H23 -0.00291 0.00200 -0.00265
H24 -0.00014 -0.00041 0.00061
H25 0.00069 0.00150 -0.00035
H26 -0.00009 -0.00029 0.00292
H27 -0.00004 0.00169 0.00032
H28 0.00065 -0.00016 0.00091
Mg1 -0.00060 0.00076 0.00303
Mg2 -0.00146 -0.02063 0.00672
Mg3 0.00058 0.00187 0.00074
Mg4 -0.00154 -0.00508 0.01028
Mg5 0.00042 -0.00056 0.00065
Mg6 0.00087 -0.00146 -0.00052
Mg7 -0.00044 0.00075 0.00023
Mg8 0.00068 -0.00035 0.00164
S1 -0.00023 0.00131 0.00099
S2 -0.00135 -0.00219 -0.00118
S3 0.00034 -0.00183 0.00271
S4 0.00143 -0.00094 -0.00111
Ca1 -0.00080 -0.00147 -0.00132
Ca2 -0.00008 -0.00017 -0.00239
Ca3 -0.00222 0.00302 0.00067
Ca4 0.00003 -0.00026 -0.00306
Ca5 0.00073 -0.00745 0.00176
Ca6 0.00024 -0.00114 -0.00178
Ca7 0.00006 0.00013 -0.00099
Ca8 0.00202 0.00455 0.00018
Ca9 0.00027 -0.00053 -0.00241
Ca10 -0.00180 -0.00586 0.00205

H11 moved by 0.00279 0.00334 0.01436; energy -37721.191736
H1 -0.00020 -0.00006 -0.00137
H2 0.00003 0.00063 0.00068
H3 -0.00004 0.00005 0.00216
H4 -0.00013 -0.00009 -0.00127
H5 0.00017 -0.00005 -0.00138
H6 -0.00030 -0.00150 0.00227
H7 0.00256 -0.00427 -0.00044
H8 0.00020 0.00026 -0.00150
H9 -0.00009 0.00596 -0.00103
H10 -0.00237 0.00221 0.00058
H11 -0.01013 0.00581 -0.02801
H12 0.00017 0.00001 0.00245
H13 0.00014 0.00087 0.00169
H14 -0.00023 0.00020 0.00174
H15 0.00042 0.00089 -0.00062
H16 0.00000 -0.00052 -0.00048
H17 0.00025 -0.00028 0.00230
H18 -0.00003 -0.00044 -0.00160
H19 -0.00004 0.00317 -0.00106
H20 0.00011 -0.00035 0.00107
H21 -0.00121 -0.00149 -0.00092
H22 0.00238 0.00231 0.00077
H23 0.00782 0.00146 0.00451
H24 -0.00019 0.00007 0.00109
H25 -0.00519 0.00046 0.00224
H26 -0.00006 0.00000 0.00342
H27 -0.00026 0.00152 0.00150
H28 0.00031 0.00024 0.00212
Mg1 -0.00020 -0.00303 -0.00333
Mg2 0.00141 -0.00335 0.01135
Mg3 0.00065 0.00062 0.00068
Mg4 0.00142 -0.00913 -0.00510
Mg5 -0.00008 -0.00167 -0.00050
Mg6 -0.00014 -0.00015 0.00028
Mg7 -0.00052 -0.00039 0.00077
Mg8 -0.00101 -0.00321 0.00146
S1 0.00018 0.00037 -0.00053
S2 -0.00076 -0.00038 0.00091
S3 0.00008 -0.00205 0.00181
S4 0.00076 0.00026 0.00049
Ca1 0.00009 -0.00009 -0.00392
Ca2 0.00023 0.00088 -0.00445
Ca3 0.00060 0.00100 0.00159
Ca4 -0.00020 -0.00093 -0.00313
Ca5 0.00201 0.00163 0.00895
Ca6 -0.00018 -0.00013 -0.00334
Ca7 -0.00015 0.00117 -0.00332
Ca8 -0.00044 -0.00017 0.00236
Ca9 0.00053 -0.00143 -0.00266
Ca10 0.00163 0.00308 0.00867

H11 moved by -0.00279 -0.00334 -0.01436; energy -37721.191731
H1 0.00030 0.00058 0.00044
H2 -0.00010 0.00010 -0.00031
H3 0.00003 -0.00032 0.00019
H4 -0.00021 -0.00103 0.00006
H5 -0.00005 -0.00014 0.00107
H6 -0.00019 0.00132 -0.00197
H7 -0.00333 0.00254 0.00077
H8 -0.00046 0.00038 0.00128
H9 0.00016 -0.00481 0.00171
H10 0.00271 -0.00193 -0.00147
H11 0.00953 -0.00605 0.02828
H12 0.00009 0.00038 0.00078
H13 -0.00019 0.00026 -0.00123
H14 -0.00041 -0.00028 -0.00017
H15 -0.00011 0.00013 0.00118
H16 -0.00023 0.00046 -0.00009
H17 0.00017 -0.00025 0.00005
H18 0.00015 -0.00013 -0.00044
H19 0.00033 -0.00308 -0.00007
H20 0.00003 -0.00025 -0.00015
H21 0.00179 0.00173 -0.00065
H22 -0.00275 -0.00195 -0.00166
H23 -0.00768 0.00016 -0.00424
H24 -0.00013 -0.00024 0.00015
H25 0.00518 -0.00008 -0.00217
H26 -0.00003 0.00043 0.00169
H27 -0.00002 0.00121 -0.00036
H28 0.00069 -0.00032 -0.00004
Mg1 -0.00039 0.00268 0.00274
Mg2 -0.00212 0.00441 -0.01489
Mg3 -0.00022 -0.00009 0.00063
Mg4 -0.00133 0.00403 0.00738
Mg5 0.00016 0.00013 0.00053
Mg6 0.00113 0.00032 -0.00126
Mg7 0.00035 -0.00110 0.00048
Mg8 0.00078 0.00260 0.00087
S1 -0.00024 0.00242 -0.00055
S2 -0.00099 -0.00202 -0.00144
S3 0.00053 0.00222 -0.00320
S4 0.00102 -0.00124 -0.00099
Ca1 -0.00067 -0.00077 0.00050
Ca2 -0.00072 0.00088 -0.00004
Ca3 -0.00145 0.00062 -0.00098
Ca4 -0.00001 -0.00213 0.00000
Ca5 -0.00251 -0.00076 -0.00652
Ca6 0.00003 -0.00043 0.00010
Ca7 0.00062 0.00111 0.00093
Ca8 0.00120 0.00148 -0.00093
Ca9 0.00015 -0.00147 -0.00057
Ca10 -0.00060 -0.00173 -0.00543

H12 moved by 0.01500 0.00000 0.00000; energy -37721.191484
H1 0.00011 0.00014 -0.00163
H2 -0.00147 0.00034 0.00015
H3 -0.00032 0.00023 0.00122
H4 0.00024 -0.00057 -0.00065
H5 0.00010 -0.00010 -0.00027
H6 0.00123 0.00161 -0.00164
H7 0.00016 -0.00091 0.00014
H8 -0.00014 0.00027 -0.00003
H9 0.00074 0.00063 0.00022
H10 -0.00002 0.00026 -0.00036
H11 -0.00020 0.00010 0.00033
H12 -0.06083 -0.00118 0.00011
H13 -0.00035 0.00071 0.00023
H14 -0.00065 0.00110 0.00093
H15 -0.00017 0.00044 0.00046
H16 -0.00016 0.00004 0.00087
H17 0.00020 -0.00063 0.00110
H18 -0.00038 -0.00027 -0.00094
H19 0.00015 0.00003 -0.00048
H20 0.00159 -0.00210 0.00235
H21 -0.00024 0.00014 -0.00081
H22 0.00005 0.00010 -0.00053
H23 -0.00041 0.00137 0.00031
H24 0.00206 -0.00013 0.00059
H25 0.00039 -0.00034 -0.00004
H26 0.00200 0.00021 0.00251
H27 0.00040 0.00126 0.00055
H28 0.00033 -0.00102 0.00089
Mg1 0.00021 -0.00032 -0.00021
Mg2 -0.00018 0.00032 -0.00055
Mg3 -0.00243 0.00029 0.00067
Mg4 -0.00221 -0.00237 0.00086
Mg5 -0.00018 -0.00054 -0.00005
Mg6 0.00063 0.00012 -0.00174
Mg7 0.00722 -0.00084 0.00085
Mg8 0.00161 -0.00047 0.00108
S1 0.00231 0.00417 -0.00418
S2 0.00294 0.00394 0.00432
S3 0.00280 -0.00263 0.00289
S4 0.00448 -0.00493 -0.00491
Ca1 0.00103 -0.00083 -0.00159
Ca2 0.00583 0.00072 -0.00215
Ca3 -0.00088 0.00070 0.00113
Ca4 0.01617 -0.00744 -0.00861
Ca5 0.00079 0.00026 0.00107
Ca6 -0.00128 0.00000 -0.00173
Ca7 -0.00184 0.00132 -0.00110
Ca8 0.00092 0.00071 0.00009
Ca9 0.01821 0.00527 0.00654
Ca10 -0.00059 0.00082 0.00173

H12 moved by -0.01500 0.00000 0.00000; energy -37721.191480
H1 -0.00001 0.00038 0.00070
H2 0.00140 0.00035 0.00017
H3 0.00032 -0.00049 0.00113
H4 -0.00058 -0.00055 -0.00055
H5 0.00002 -0.00009 -0.00004
H6 -0.00172 -0.00183 0.00198
H7 -0.00096 -0.00081 0.00016
H8 -0.00011 0.00038 -0.00019
H9 -0.00068 0.00053 0.00050
H10 0.00034 0.00005 -0.00053
H11 -0.00033 0.00020 0.00025
H12 0.06107 0.00045 0.00189
H13 0.00030 0.00043 0.00023
H14 0.00001 -0.00117 0.00063
H15 0.00047 0.00058 0.00012
H16 -0.00008 -0.00010 -0.00143
H17 0.00022 0.00010 0.00124
H18 0.00051 -0.00030 -0.00109
H19 0.00014 0.00004 -0.00067
H20 -0.00145 0.00149 -0.00143
H21 0.00083 0.00013 -0.00078
H22 -0.00037 0.00030 -0.00036
H23 0.00042 0.00024 -0.00008
H24 -0.00238 -0.00002 0.00064
H25 -0.00035 0.00072 0.00012
H26 -0.00209 0.00021 0.00258
H27 -0.00067 0.00147 0.00059
H28 0.00067 0.00095 0.00118
Mg1 -0.00079 -0.00005 -0.00039
Mg2 -0.00053 0.00037 -0.00289
Mg3 0.00286 0.00023 0.00065
Mg4 0.00231 -0.00293 0.00107
Mg5 0.00025 -0.00101 0.00007
Mg6 0.00036 0.00006 0.00077
Mg7 -0.00738 -0.00064 0.00053
Mg8 -0.00183 -0.00012 0.00124
S1 -0.00239 -0.00136 0.00310
S2 -0.00468 -0.00637 -0.00487
S3 -0.00217 0.00284 -0.00429
S4 -0.00272 0.00393 0.00439
Ca1 -0.00162 -0.00001 -0.00183
Ca2 -0.00631 0.00106 -0.00232
Ca3 0.00004 0.00091 -0.00054
Ca4 -0.01726 0.00495 0.00606
Ca5 -0.00130 0.00059 0.00136
Ca6 0.00114 -0.00057 -0.00150
Ca7 0.00230 0.00096 -0.00128
Ca8 -0.00017 0.00059 0.00133
Ca9 -0.01664 -0.00759 -0.00916
Ca10 0.00161 0.00051 0.00150

H12 moved by 0.00303 0.01469 0.00000; energy -37721.191656
H1 -0.00002 -0.00059 0.00012
H2 -0.00030 0.00156 0.00355
H3 0.00061 0.00147 0.00092
H4 -0.00014 -0.00134 -0.00054
H5 0.00000 -0.00009 -0.00036
H6 0.00212 0.00073 -0.00176
H7 -0.00025 -0.00108 -0.00021
H8 -0.00024 0.00085 -0.00051
H9 0.00011 0.00059 0.00136
H10 0.00017 0.00106 -0.00097
H11 -0.00013 0.00077 -0.00006
H12 -0.01319 -0.03601 -0.00926
H13 -0.00012 0.00195 0.00085
H14 -0.00013 0.00160 0.00110
H15 0.00011 0.00041 0.00073
H16 0.00000 -0.00078 0.00064
H17 -0.00032 0.00090 0.00091
H18 0.00003 -0.00092 -0.00096
H19 0.00022 0.00043 -0.00040
H20 -0.00176 -0.00003 -0.00089
H21 0.00015 -0.00019 -0.00123
H22 -0.00020 0.00080 -0.00075
H23 -0.00017 0.00180 0.00017
H24 0.00028 0.00088 0.00070
H25 0.00018 0.00125 0.00000
H26 0.00037 -0.00121 0.00230
H27 0.00003 0.00238 0.00039
H28 0.00032 0.00110 0.00123
Mg1 -0.00033 -0.00249 -0.00027
Mg2 -0.00039 0.00055 -0.00053
Mg3 -0.00032 0.00396 0.00062
Mg4 -0.00055 -0.00542 0.00018
Mg5 0.00016 -0.00203 0.00000
Mg6 0.00057 0.00047 0.00045
Mg7 0.00130 0.00823 0.00141
Mg8 0.00033 -0.00196 0.00025
S1 0.00409 0.00395 -0.00568
S2 0.00475 0.00301 0.00550
S3 -0.00279 0.00160 -0.00425
S4 -0.00263 0.00140 0.00379
Ca1 -0.00020 -0.00575 -0.00052
Ca2 0.00069 0.00108 -0.00174
Ca3 -0.00073 0.00172 -0.00064
Ca4 -0.00288 0.00522 -0.00035
Ca5 -0.00021 -0.00021 0.00250
Ca6 -0.00014 -0.00253 -0.00225
Ca7 -0.00012 0.00057 -0.00086
Ca8 0.00064 0.00212 -0.00097
Ca9 0.01060 0.00807 0.00312
Ca10 0.00044 0.00015 0.00318

H12 moved by -0.00303 -0.01469 0.00000; energy -37721.191646
H1 0.00012 0.00111 -0.00106
H2 0.00023 -0.00085 -0.00317
H3 -0.00063 -0.00174 0.00144
H4 -0.00020 0.00022 -0.00066
H5 0.00012 -0.00010 0.00004
H6 -0.00261 -0.00093 0.00209
H7 -0.00055 -0.00064 0.00051
H8 -0.00001 -0.00020 0.00029
H9 -0.00005 0.00057 -0.00064
H10 0.00015 -0.00076 0.00009
H11 -0.00040 -0.00047 0.00064
H12 0.01301 0.03724 0.01198
H13 0.00008 -0.00082 -0.00041
H14 -0.00049 -0.00168 0.00048
H15 0.00020 0.00061 -0.00016
H16 -0.00023 0.00072 -0.00121
H17 0.00076 -0.00143 0.00144
H18 0.00009 0.00035 -0.00107
H19 0.00007 -0.00035 -0.00074
H20 0.00189 -0.00055 0.00179
H21 0.00044 0.00046 -0.00036
H22 -0.00013 -0.00040 -0.00013
H23 0.00018 -0.00018 0.00006
H24 -0.00059 -0.00107 0.00053
H25 -0.00013 -0.00086 0.00008
H26 -0.00046 0.00163 0.00280
H27 -0.00030 0.00036 0.00075
H28 0.00066 -0.00118 0.00085
Mg1 -0.00024 0.00211 -0.00033
Mg2 -0.00032 0.00013 -0.00290
Mg3 0.00075 -0.00343 0.00068
Mg4 0.00066 0.00012 0.00175
Mg5 -0.00010 0.00050 0.00003
Mg6 0.00041 -0.00030 -0.00142
Mg7 -0.00146 -0.00972 -0.00008
Mg8 -0.00055 0.00136 0.00208
S1 -0.00413 -0.00116 0.00457
S2 -0.00653 -0.00541 -0.00606
S3 0.00340 -0.00143 0.00286
S4 0.00439 -0.00234 -0.00426
Ca1 -0.00038 0.00483 -0.00286
Ca2 -0.00118 -0.00014 -0.00259
Ca3 -0.00011 -0.00011 0.00123
Ca4 0.00267 -0.00832 -0.00276
Ca5 -0.00030 0.00107 -0.00008
Ca6 -0.00001 0.00196 -0.00097
Ca7 0.00058 0.00170 -0.00152
Ca8 0.00011 -0.00080 0.00240
Ca9 -0.00945 -0.01087 -0.00607
Ca10 0.00058 0.00117 0.00004

H12 moved by 0.00279 0.00334 0.01436; energy -37721.191484
H1 -0.00038 0.00002 0.00062
H2 -0.00032 0.00510 0.00475
H3 -0.00006 0.00005 0.00052
H4 -0.00020 -0.00053 0.00025
H5 0.00006 -0.00006 0.00041
H6 -0.00188 -0.00164 0.00049
H7 -0.00025 -0.00089 0.00091
H8 -0.00002 0.00004 0.00063
H9 -0.00006 0.00064 0.00183
H10 0.00021 0.00021 -0.00024
H11 -0.00037 0.00009 0.00112
H12 -0.01250 -0.01866 -0.05807
H13 -0.00003 0.00082 -0.00061
H14 -0.00042 0.00115 -0.00024
H15 0.00026 0.00050 0.00124
H16 0.00034 -0.00015 0.00115
H17 0.00024 -0.00028 0.00052
H18 0.00010 -0.00026 0.00033
H19 0.00015 0.00090 0.00076
H20 0.00222 -0.00254 0.00142
H21 0.00014 -0.00032 0.00031
H22 -0.00020 0.00022 -0.00020
H23 -0.00021 0.00137 0.00054
H24 0.00028 0.00184 0.00056
H25 0.00023 0.00022 0.00048
H26 0.00035 -0.00035 0.00065
H27 -0.00001 0.00201 -0.00029
H28 0.00047 0.00080 -0.00006
Mg1 -0.00016 -0.00277 -0.00016
Mg2 0.00011 0.00072 -0.00348
Mg3 -0.00024 0.00095 0.00129
Mg4 -0.00025 -0.00461 -0.00089
Mg5 -0.00002 -0.00148 -0.00070
Mg6 0.00007 0.00059 -0.00244
Mg7 0.00143 0.00045 0.01801
Mg8 0.00006 -0.00122 0.00002
S1 -0.00266 -0.00095 0.00062
S2 0.00559 0.00550 0.00418
S3 0.00362 -0.00310 0.00167
S4 -0.00363 0.00371 0.00282
Ca1 0.00010 -0.00068 0.00035
Ca2 0.00088 0.00245 0.00466
Ca3 -0.00061 0.00066 -0.00171
Ca4 -0.00366 0.00158 0.00668
Ca5 -0.00028 0.00055 -0.00043
Ca6 -0.00043 -0.00026 0.00110
Ca7 -0.00018 0.00158 0.00177
Ca8 0.00054 0.00105 -0.00270
Ca9 0.01101 0.00443 0.00986
Ca10 0.00054 0.00054 -0.00033

H12 moved by -0.00279 -0.00334 -0.01436; energy -37721.191427
H1 0.00048 0.00050 -0.00157
H2 0.00024 -0.00431 -0.00435
H3 0.00006 -0.00031 0.00183
H4 -0.00014 -0.00059 -0.00145
H5 0.00006 -0.00013 -0.00073
H6 0.00141 0.00144 -0.00019
H7 -0.00055 -0.00084 -0.00062
H8 -0.00023 0.00061 -0.00085
H9 0.00012 0.00052 -0.00112
H10 0.00011 0.00010 -0.00065
H11 -0.00017 0.00022 -0.00055
H12 0.01225 0.01865 0.06338
H13 -0.00001 0.00031 0.00107
H14 -0.00022 -0.00123 0.00181
H15 0.00005 0.00052 -0.00067
H16 -0.00057 0.00009 -0.00172
H17 0.00019 -0.00025 0.00183
H18 0.00003 -0.00031 -0.00237
H19 0.00014 -0.00082 -0.00191
H20 -0.00208 0.00193 -0.00053
H21 0.00045 0.00057 -0.00189
H22 -0.00012 0.00018 -0.00070
H23 0.00023 0.00024 -0.00031
H24 -0.00059 -0.00200 0.00069
H25 -0.00020 0.00016 -0.00040
H26 -0.00044 0.00078 0.00446
H27 -0.00027 0.00071 0.00144
H28 0.00053 -0.00089 0.00213
Mg1 -0.00041 0.00237 -0.00041
Mg2 -0.00080 -0.00003 0.00005
Mg3 0.00067 -0.00043 0.00001
Mg4 0.00035 -0.00067 0.00284
Mg5 0.00009 -0.00007 0.00073
Mg6 0.00090 -0.00041 0.00147
Mg7 -0.00158 -0.00188 -0.01896
Mg8 -0.00029 0.00063 0.00230
S1 0.00259 0.00374 -0.00166
S2 -0.00743 -0.00798 -0.00472
S3 -0.00303 0.00332 -0.00306
S4 0.00543 -0.00471 -0.00330
Ca1 -0.00070 -0.00016 -0.00378
Ca2 -0.00136 -0.00065 -0.00916
Ca3 -0.00023 0.00095 0.00231
Ca4 0.00337 -0.00460 -0.00986
Ca5 -0.00023 0.00030 0.00286
Ca6 0.00029 -0.00031 -0.00434
Ca7 0.00064 0.00070 -0.00416
Ca8 0.00021 0.00026 0.00412
Ca9 -0.00972 -0.00704 -0.01291
Ca10 0.00049 0.00078 0.00356

H13 moved by 0.01500 0.00000 0.00000; energy -37721.191425
H1 0.00019 0.00022 -0.00051
H2 -0.00001 0.00052 0.00015
H3 0.00133 -0.00035 -0.00100
H4 0.00039 -0.00054 -0.00049
H5 -0.00001 -0.00001 -0.00011
H6 -0.00032 -0.00036 -0.00001
H7 -0.00030 -0.00086 -0.00002
H8 -0.00042 0.00037 -0.00012
H9 0.00056 0.00055 0.00039
H10 -0.00045 0.00011 -0.00041
H11 0.00043 0.00019 0.00032
H12 -0.00019 0.00016 0.00167
H13 -0.06855 0.00191 -0.00129
H14 -0.00108 0.00023 0.00031
H15 -0.00035 0.00044 0.00035
H16 -0.00026 -0.00003 -0.00026
H17 0.00210 0.00001 0.00398
H18 -0.00019 -0.00036 -0.00110
H19 0.00022 -0.00002 -0.00057
H20 -0.00006 0.00006 0.00057
H21 0.00020 0.00015 -0.00079
H22 0.00061 0.00013 -0.00041
H23 0.00252 0.00153 0.00254
H24 -0.00013 -0.00057 0.00132
H25 0.00295 -0.00065 -0.00312
H26 0.00046 0.00010 0.00241
H27 0.00249 0.00149 0.00043
H28 0.00166 0.00013 0.00043
Mg1 -0.00030 -0.00070 0.00069
Mg2 -0.00052 0.00041 -0.00152
Mg3 -0.00263 0.00032 0.00064
Mg4 -0.00367 -0.00268 0.00087
Mg5 0.00018 -0.00033 -0.00114
Mg6 0.00070 0.00006 -0.00071
Mg7 0.00176 -0.00051 0.00043
Mg8 0.00576 -0.00063 0.00165
S1 -0.00161 0.00234 -0.00052
S2 0.00459 -0.00874 0.00146
S3 0.00282 -0.00067 -0.00078
S4 0.00582 0.00663 -0.00238
Ca1 0.02046 0.01034 -0.00234
Ca2 0.00564 0.00072 -0.00207
Ca3 -0.00038 0.00066 0.00120
Ca4 -0.00043 -0.00120 -0.00138
Ca5 -0.00005 -0.00049 0.00075
Ca6 0.01826 -0.01165 0.00116
Ca7 -0.00196 0.00102 -0.00103
Ca8 0.00046 0.00079 0.00001
Ca9 0.00073 -0.00176 -0.00177
Ca10 0.00058 0.00155 0.00211

H13 moved by -0.01500 0.00000 0.00000; energy -37721.191425
H1 -0.00009 0.00031 -0.00043
H2 -0.00006 0.00021 0.00021
H3 -0.00134 0.00009 0.00336
H4 -0.00073 -0.00058 -0.00072
H5 0.00013 -0.00018 -0.00021
H6 -0.00016 0.00016 0.00033
H7 -0.00051 -0.00086 0.00031
H8 0.00016 0.00028 -0.00010
H9 -0.00050 0.00061 0.00033
H10 0.00076 0.00020 -0.00049
H11 -0.00096 0.00012 0.00026
H12 0.00045 0.00022 0.00155
H13 0.06869 0.00116 0.00114
H14 0.00048 -0.00026 0.00123
H15 0.00066 0.00058 0.00023
H16 0.00003 -0.00003 -0.00031
H17 -0.00167 -0.00055 -0.00161
H18 0.00032 -0.00021 -0.00093
H19 0.00007 0.00009 -0.00059
H20 0.00019 -0.00066 0.00034
H21 0.00039 0.00011 -0.00079
H22 -0.00093 0.00028 -0.00047
H23 -0.00249 0.00008 -0.00232
H24 -0.00020 0.00039 -0.00007
H25 -0.00293 0.00103 0.00319
H26 -0.00055 0.00032 0.00270
H27 -0.00276 0.00126 0.00070
H28 -0.00066 -0.00020 0.00166
Mg1 -0.00030 0.00032 -0.00127
Mg2 -0.00019 0.00027 -0.00191
Mg3 0.00307 0.00023 0.00066
Mg4 0.00377 -0.00263 0.00108
Mg5 -0.00010 -0.00122 0.00116
Mg6 0.00028 0.00011 -0.00026
Mg7 -0.00194 -0.00097 0.00082
Mg8 -0.00596 -0.00013 0.00106
S1 0.00154 0.00053 -0.00054
S2 -0.00633 0.00639 -0.00200
S3 -0.00221 0.00085 -0.00065
S4 -0.00405 -0.00755 0.00187
Ca1 -0.02228 -0.01217 -0.00097
Ca2 -0.00612 0.00097 -0.00245
Ca3 -0.00045 0.00095 -0.00060
Ca4 0.00022 -0.00183 -0.00176
Ca5 -0.00047 0.00134 0.00169
Ca6 -0.01740 0.01015 -0.00419
Ca7 0.00242 0.00124 -0.00136
Ca8 0.00028 0.00053 0.00142
Ca9 -0.00004 -0.00113 -0.00145
Ca10 0.00044 -0.00023 0.00113

H13 moved by 0.00303 0.01469 0.00000; energy -37721.191462
H1 0.00009 0.00054 -0.00061
H2 0.00022 0.00121 -0.00032
H3 -0.00055 -0.00135 0.00123
H4 -0.00021 0.00048 -0.00096
H5 0.00002 0.00003 -0.00007
H6 -0.00077 0.00004 0.00064
H7 -0.00038 -0.00095 0.00027
H8 -0.00018 0.00006 0.00014
H9 0.00013 0.00037 0.00000
H10 0.00001 -0.00053 -0.00014
H11 -0.00015 -0.00006 0.00067
H12 0.00020 0.00155 0.00154
H13 -0.01314 -0.06286 0.01737
H14 0.00103 0.00161 -0.00199
H15 0.00005 0.00033 -0.00015
H16 -0.00016 0.00028 -0.00050
H17 0.00111 -0.00140 0.00216
H18 0.00020 0.00043 -0.00090
H19 0.00019 0.00014 -0.00051
H20 0.00050 0.00001 0.00098
H21 0.00028 0.00026 -0.00051
H22 0.00002 -0.00014 -0.00029
H23 0.00130 0.00024 0.00122
H24 -0.00029 0.00022 0.00014
H25 -0.00067 -0.00059 0.00054
H26 -0.00011 0.00113 0.00298
H27 0.00017 0.00008 0.00072
H28 0.00076 -0.00005 0.00001
Mg1 -0.00065 0.00086 0.00073
Mg2 -0.00027 0.00063 -0.00214
Mg3 0.00055 -0.00400 0.00078
Mg4 -0.00050 -0.00004 0.00143
Mg5 0.00018 0.00006 0.00006
Mg6 0.00040 0.00034 -0.00090
Mg7 -0.00066 -0.00414 0.00127
Mg8 0.00038 0.01221 -0.01675
S1 -0.00047 0.00916 0.00114
S2 -0.00668 0.00437 -0.00213
S3 0.00071 0.00241 0.00013
S4 0.00858 0.00874 -0.00360
Ca1 0.01421 0.01256 -0.00218
Ca2 0.00074 0.01012 0.00119
Ca3 -0.00013 0.00007 0.00141
Ca4 -0.00024 -0.00310 -0.00150
Ca5 -0.00048 0.00030 0.00013
Ca6 -0.00685 0.00871 -0.00168
Ca7 -0.00005 0.00229 -0.00219
Ca8 0.00021 0.00011 0.00159
Ca9 0.00059 -0.00342 -0.00119
Ca10 0.00075 0.00068 0.00074

H13 moved by -0.00303 -0.01469 0.00000; energy -37721.191444
H1 0.00000 -0.00002 -0.00032
H2 -0.00029 -0.00048 0.00069
H3 0.00057 0.00109 0.00110
H4 -0.00012 -0.00160 -0.00025
H5 0.00010 -0.00022 -0.00025
H6 0.00027 -0.00025 -0.00031
H7 -0.00042 -0.00078 0.00003
H8 -0.00007 0.00058 -0.00036
H9 -0.00007 0.00078 0.00072
H10 0.00031 0.00084 -0.00076
H11 -0.00038 0.00037 -0.00008
H12 0.00006 -0.00115 0.00168
H13 0.01382 0.06406 -0.01722
H14 -0.00167 -0.00168 0.00357
H15 0.00026 0.00068 0.00072
H16 -0.00007 -0.00034 -0.00007
H17 -0.00071 0.00086 0.00017
H18 -0.00008 -0.00099 -0.00114
H19 0.00010 -0.00006 -0.00064
H20 -0.00035 -0.00061 -0.00006
H21 0.00031 0.00000 -0.00106
H22 -0.00034 0.00054 -0.00060
H23 -0.00124 0.00139 -0.00096
H24 -0.00003 -0.00039 0.00110
H25 0.00064 0.00099 -0.00042
H26 0.00002 -0.00071 0.00213
H27 -0.00045 0.00265 0.00041
H28 0.00023 -0.00002 0.00207
Mg1 0.00007 -0.00125 -0.00132
Mg2 -0.00043 0.00007 -0.00130
Mg3 -0.00014 0.00453 0.00052
Mg4 0.00060 -0.00523 0.00053
Mg5 -0.00011 -0.00161 -0.00002
Mg6 0.00057 -0.00016 -0.00008
Mg7 0.00051 0.00265 -0.00002
Mg8 -0.00068 -0.01297 0.01876
S1 0.00040 -0.00646 -0.00224
S2 0.00490 -0.00676 0.00161
S3 -0.00011 -0.00220 -0.00153
S4 -0.00669 -0.00961 0.00307
Ca1 -0.01571 -0.01381 -0.00115
Ca2 -0.00125 -0.00787 -0.00516
Ca3 -0.00070 0.00154 -0.00080
Ca4 0.00004 0.00005 -0.00162
Ca5 -0.00003 0.00053 0.00231
Ca6 0.00694 -0.00932 -0.00153
Ca7 0.00051 0.00000 -0.00020
Ca8 0.00054 0.00121 -0.00016
Ca9 0.00008 0.00052 -0.00204
Ca10 0.00026 0.00062 0.00249

H13 moved by 0.00279 0.00334 0.01436; energy -37721.191407
H1 -0.00006 0.00019 -0.00008
H2 -0.00046 -0.00004 0.00077
H3 -0.00246 -0.00048 0.00229
H4 -0.00026 -0.00044 -0.00033
H5 0.00010 -0.00008 0.00034
H6 -0.00096 0.00039 0.00075
H7 -0.00035 -0.00094 0.00085
H8 -0.00012 0.00045 0.00071
H9 0.00008 0.00014 0.00072
H10 0.00009 -0.00011 0.00078
H11 -0.00018 0.00046 0.00176
H12 0.00010 0.00112 0.00061
H13 -0.01386 0.00228 -0.07221
H14 -0.00263 -0.00369 0.00268
H15 0.00017 -0.00012 0.00107
H16 -0.00010 -0.00011 0.00024
H17 0.00445 -0.00020 0.00399
H18 0.00021 -0.00020 -0.00080
H19 0.00012 0.00013 0.00001
H20 0.00066 0.00035 0.00111
H21 0.00025 0.00022 0.00007
H22 0.00017 -0.00003 0.00063
H23 0.00592 0.00195 0.00301
H24 0.00003 -0.00073 0.00055
H25 -0.00561 0.00120 0.00269
H26 0.00003 0.00025 0.00178
H27 0.00035 0.00122 -0.00115
H28 0.00012 -0.00028 -0.00005
Mg1 0.00047 0.00020 -0.00163
Mg2 -0.00015 0.00069 -0.00320
Mg3 0.00045 -0.00016 0.00070
Mg4 -0.00037 -0.00029 0.00165
Mg5 -0.00026 0.00021 -0.00219
Mg6 0.00028 0.00003 -0.00213
Mg7 -0.00048 -0.00124 0.00119
Mg8 0.00175 -0.01159 0.04105
S1 -0.00018 0.00603 -0.00071
S2 0.00042 -0.00362 -0.00202
S3 0.00066 0.00003 -0.00202
S4 0.00142 0.00032 -0.00273
Ca1 0.00437 0.00276 0.00703
Ca2 0.00121 0.00705 0.00750
Ca3 -0.00031 0.00103 -0.00007
Ca4 0.00012 -0.00153 -0.00113
Ca5 -0.00014 -0.00095 -0.00038
Ca6 0.00454 -0.00152 0.00677
Ca7 -0.00028 0.00019 0.00019
Ca8 0.00029 0.00091 -0.00003
Ca9 -0.00002 -0.00095 -0.00082
Ca10 0.00041 -0.00052 0.00022

H13 moved by -0.00279 -0.00334 -0.01436; energy -37721.191391
H1 0.00015 0.00034 -0.00085
H2 0.00038 0.00078 -0.00040
H3 0.00244 0.00022 0.00007
H4 -0.00008 -0.00068 -0.00086
H5 0.00002 -0.00011 -0.00065
H6 0.00046 -0.00059 -0.00042
H7 -0.00045 -0.00078 -0.00055
H8 -0.00013 0.00020 -0.00093
H9 -0.00002 0.00103 -0.00001
H10 0.00022 0.00040 -0.00167
H11 -0.00035 -0.00015 -0.00119
H12 0.00016 -0.00072 0.00259
H13 0.01381 -0.00327 0.07436
H14 0.00199 0.00358 -0.00112
H15 0.00014 0.00114 -0.00050
H16 -0.00013 0.00005 -0.00081
H17 -0.00397 -0.00033 -0.00161
H18 -0.00008 -0.00037 -0.00123
H19 0.00017 -0.00005 -0.00115
H20 -0.00051 -0.00095 -0.00020
H21 0.00034 0.00005 -0.00165
H22 -0.00049 0.00043 -0.00151
H23 -0.00601 -0.00036 -0.00281
H24 -0.00035 0.00056 0.00068
H25 0.00570 -0.00083 -0.00261
H26 -0.00012 0.00017 0.00332
H27 -0.00063 0.00150 0.00229
H28 0.00087 0.00020 0.00212
Mg1 -0.00105 -0.00057 0.00106
Mg2 -0.00055 -0.00001 -0.00024
Mg3 -0.00002 0.00071 0.00062
Mg4 0.00048 -0.00502 0.00027
Mg5 0.00033 -0.00174 0.00222
Mg6 0.00070 0.00014 0.00114
Mg7 0.00031 -0.00024 0.00007
Mg8 -0.00191 0.01238 -0.04107
S1 0.00012 -0.00325 -0.00035
S2 -0.00210 0.00113 0.00152
S3 -0.00006 0.00017 0.00065
S4 0.00029 -0.00139 0.00226
Ca1 -0.00486 -0.00353 -0.01043
Ca2 -0.00171 -0.00450 -0.01135
Ca3 -0.00053 0.00057 0.00066
Ca4 -0.00032 -0.00153 -0.00198
Ca5 -0.00037 0.00181 0.00280
Ca6 -0.00480 0.00105 -0.01006
Ca7 0.00075 0.00208 -0.00255
Ca8 0.00046 0.00039 0.00145
Ca9 0.00069 -0.00196 -0.00239
Ca10 0.00062 0.00186 0.00300

H14 moved by 0.01500 0.00000 0.00000; energy -37721.191607
H1 0.00116 0.00018 -0.00037
H2 0.00255 0.00590 -0.00547
H3 0.00234 -0.00512 0.00188
H4 0.00013 -0.00062 -0.00072
H5 0.00014 0.00007 0.00018
H6 -0.00021 -0.00058 0.00006
H7 -0.00025 -0.00079 0.00006
H8 0.00005 0.00044 0.00002
H9 0.00023 0.00062 0.00031
H10 -0.00127 0.00229 0.00172
H11 -0.00030 0.00022 0.00037
H12 -0.00019 0.00045 0.00152
H13 -0.00081 0.00210 -0.00238
H14 -0.04394 0.01832 -0.00228
H15 -0.00004 0.00046 0.00027
H16 -0.00074 -0.00014 0.00026
H17 0.00158 0.00090 0.00133
H18 -0.00026 -0.00048 -0.00116
H19 -0.00001 -0.00032 -0.00106
H20 0.00014 -0.00071 0.00077
H21 0.00020 0.00071 -0.00095
H22 0.00090 -0.00017 -0.00106
H23 -0.00092 0.00044 0.00132
H24 0.01091 -0.00461 0.00216
H25 0.00051 0.00031 -0.00042
H26 0.00025 -0.00070 0.00227
H27 0.00103 0.00137 0.00109
H28 0.00861 -0.00077 0.00130
Mg1 0.01042 -0.00083 -0.00243
Mg2 -0.00036 0.00013 -0.00146
Mg3 -0.00029 0.00032 0.00120
Mg4 -0.00058 -0.00247 0.00067
Mg5 -0.00449 -0.00382 -0.00399
Mg6 0.00057 -0.00013 -0.00085
Mg7 0.00039 -0.00063 0.00036
Mg8 0.00055 -0.00050 0.00195
S1 -0.00143 0.00060 -0.00313
S2 -0.00109 -0.00132 -0.00024
S3 0.00150 0.00045 -0.00044
S4 0.00119 -0.00030 -0.00041
Ca1 0.01496 -0.00471 0.00566
Ca2 0.00164 -0.00077 -0.00224
Ca3 -0.00057 0.00136 0.00013
Ca4 -0.00421 -0.00175 -0.00163
Ca5 0.00030 0.00022 0.00071
Ca6 -0.00841 -0.00238 0.00458
Ca7 -0.00155 0.00228 -0.00131
Ca8 0.00071 0.00040 0.00212
Ca9 0.00892 -0.00674 -0.00229
Ca10 0.00002 0.00080 0.00203

H14 moved by -0.01500 0.00000 0.00000; energy -37721.191613
H1 -0.00105 0.00034 -0.00056
H2 -0.00256 -0.00516 0.00585
H3 -0.00231 0.00486 0.00047
H4 -0.00047 -0.00050 -0.00048
H5 -0.00003 -0.00026 -0.00050
H6 -0.00028 0.00037 0.00026
H7 -0.00055 -0.00093 0.00024
H8 -0.00031 0.00020 -0.00025
H9 -0.00017 0.00053 0.00041
H10 0.00154 -0.00203 -0.00265
H11 -0.00023 0.00009 0.00020
H12 0.00046 -0.00006 0.00172
H13 0.00076 -0.00099 0.00286
H14 0.04397 -0.01887 0.00371
H15 0.00035 0.00056 0.00029
H16 0.00051 0.00008 -0.00084
H17 -0.00114 -0.00141 0.00103
H18 0.00039 -0.00008 -0.00088
H19 0.00030 0.00039 -0.00009
H20 0.00000 0.00012 0.00014
H21 0.00040 -0.00045 -0.00063
H22 -0.00121 0.00058 0.00018
H23 0.00094 0.00118 -0.00111
H24 -0.01107 0.00433 -0.00088
H25 -0.00048 0.00007 0.00048
H26 -0.00035 0.00112 0.00284
H27 -0.00130 0.00137 0.00004
H28 -0.00771 0.00072 0.00076
Mg1 -0.01156 0.00080 0.00252
Mg2 -0.00035 0.00056 -0.00198
Mg3 0.00072 0.00021 0.00011
Mg4 0.00068 -0.00283 0.00129
Mg5 0.00459 0.00225 0.00396
Mg6 0.00041 0.00030 -0.00012
Mg7 -0.00056 -0.00086 0.00088
Mg8 -0.00077 -0.00009 0.00037
S1 0.00133 0.00220 0.00212
S2 -0.00066 -0.00109 -0.00027
S3 -0.00088 -0.00026 -0.00096
S4 0.00058 -0.00067 -0.00008
Ca1 -0.01590 0.00404 -0.00960
Ca2 -0.00211 0.00255 -0.00226
Ca3 -0.00026 0.00024 0.00047
Ca4 0.00400 -0.00126 -0.00151
Ca5 -0.00081 0.00063 0.00174
Ca6 0.00837 0.00180 -0.00781
Ca7 0.00200 -0.00001 -0.00108
Ca8 0.00004 0.00091 -0.00068
Ca9 -0.00827 0.00386 -0.00095
Ca10 0.00101 0.00053 0.00121

H14 moved by 0.00303 0.01469 0.00000; energy -37721.191578
H1 0.00079 0.00098 -0.00067
H2 0.00428 0.00342 -0.00554
H3 -0.00586 0.00589 0.00041
H4 -0.00033 -0.00047 -0.00069
H5 0.00026 -0.00051 0.00029
H6 -0.00033 0.00143 0.00031
H7 -0.00050 -0.00035 0.00001
H8 0.00043 0.00056 0.00045
H9 0.00010 0.00088 0.00003
H10 0.00112 0.00370 0.00507
H11 -0.00055 0.00030 0.00058
H12 0.00116 0.00165 0.00226
H13 0.00006 0.00248 -0.00447
H14 0.00877 -0.05064 0.00453
H15 0.00012 0.00088 -0.00021
H16 -0.00041 0.00041 -0.00180
H17 0.00171 0.00057 0.00137
H18 0.00013 -0.00039 -0.00120
H19 -0.00012 -0.00076 -0.00059
H20 0.00029 0.00212 0.00017
H21 0.00059 0.00101 -0.00106
H22 -0.00042 -0.00033 0.00004
H23 -0.00014 0.00079 0.00012
H24 0.00037 -0.00231 0.00044
H25 0.00040 0.00010 -0.00035
H26 -0.00095 0.00088 0.00321
H27 -0.00011 0.00135 0.00046
H28 0.00275 -0.00163 0.00125
Mg1 -0.00080 0.00895 0.00121
Mg2 -0.00022 -0.00103 -0.00214
Mg3 0.00089 -0.00062 0.00027
Mg4 0.00013 -0.00315 0.00138
Mg5 -0.00365 0.00072 -0.00171
Mg6 0.00038 -0.00135 0.00012
Mg7 -0.00069 -0.00158 -0.00024
Mg8 -0.00019 -0.00104 0.00271
S1 -0.00125 0.00148 0.00438
S2 -0.00134 0.00071 -0.00111
S3 0.00034 -0.00072 -0.00036
S4 0.00120 0.00092 -0.00071
Ca1 -0.00071 0.00638 -0.00339
Ca2 -0.00196 -0.00615 -0.00158
Ca3 -0.00021 0.00090 0.00090
Ca4 -0.00263 -0.00275 -0.00223
Ca5 -0.00051 0.00138 -0.00050
Ca6 -0.00319 0.00315 0.00000
Ca7 0.00158 -0.00040 -0.00103
Ca8 0.00031 0.00057 0.00295
Ca9 -0.00198 0.02031 -0.00443
Ca10 0.00089 0.00129 0.00109

H14 moved by -0.00303 -0.01469 0.00000; energy -37721.191574
H1 -0.00069 -0.00045 -0.00027
H2 -0.00433 -0.00264 0.00593
H3 0.00578 -0.00614 0.00195
H4 0.00000 -0.00065 -0.00051
H5 -0.00014 0.00032 -0.00062
H6 -0.00015 -0.00163 0.00001
H7 -0.00030 -0.00137 0.00029
H8 -0.00068 0.00008 -0.00067
H9 -0.00004 0.00028 0.00068
H10 -0.00082 -0.00340 -0.00590
H11 0.00002 0.00001 0.00000
H12 -0.00092 -0.00127 0.00096
H13 -0.00011 -0.00134 0.00487
H14 -0.00993 0.05214 -0.00334
H15 0.00019 0.00014 0.00078
H16 0.00017 -0.00047 0.00125
H17 -0.00125 -0.00109 0.00098
H18 0.00000 -0.00018 -0.00084
H19 0.00042 0.00084 -0.00056
H20 -0.00015 -0.00275 0.00075
H21 0.00000 -0.00075 -0.00052
H22 0.00010 0.00072 -0.00093
H23 0.00014 0.00082 0.00012
H24 -0.00076 0.00217 0.00079
H25 -0.00036 0.00028 0.00042
H26 0.00087 -0.00045 0.00189
H27 -0.00016 0.00137 0.00068
H28 -0.00171 0.00156 0.00084
Mg1 0.00017 -0.00935 -0.00174
Mg2 -0.00049 0.00171 -0.00129
Mg3 -0.00046 0.00115 0.00104
Mg4 -0.00003 -0.00214 0.00056
Mg5 0.00372 -0.00222 0.00173
Mg6 0.00060 0.00153 -0.00111
Mg7 0.00053 0.00008 0.00151
Mg8 -0.00003 0.00046 -0.00039
S1 0.00119 0.00135 -0.00543
S2 -0.00042 -0.00311 0.00059
S3 0.00028 0.00093 -0.00103
S4 0.00058 -0.00189 0.00021
Ca1 0.00023 -0.00730 0.00004
Ca2 0.00148 0.00784 -0.00289
Ca3 -0.00063 0.00070 -0.00029
Ca4 0.00245 -0.00032 -0.00091
Ca5 0.00000 -0.00052 0.00294
Ca6 0.00306 -0.00367 -0.00328
Ca7 -0.00114 0.00270 -0.00135
Ca8 0.00045 0.00074 -0.00151
Ca9 0.00314 -0.02486 0.00141
Ca10 0.00013 0.00004 0.00215

H14 moved by 0.00279 0.00334 0.01436; energy -37721.191578
H1 -0.00048 -0.00003 -0.00002
H2 -0.00455 -0.00511 0.00061
H3 -0.00145 0.00177 -0.00078
H4 -0.00066 -0.00007 0.00042
H5 0.00040 -0.00032 0.00078
H6 -0.00044 0.00025 -0.00022
H7 -0.00039 -0.00076 0.00042
H8 0.00076 0.00054 0.00134
H9 -0.00008 0.00059 0.00090
H10 0.00232 0.00805 0.00571
H11 -0.00069 0.00030 0.00137
H12 0.00046 0.00083 0.00063
H13 -0.00056 -0.00141 0.00141
H14 -0.00655 -0.00510 -0.04853
H15 0.00022 0.00049 0.00075
H16 -0.00007 -0.00008 -0.00020
H17 0.00066 -0.00017 0.00025
H18 0.00043 -0.00007 -0.00017
H19 -0.00020 -0.00015 0.00036
H20 0.00033 0.00025 0.00018
H21 0.00025 0.00013 -0.00040
H22 -0.00039 0.00022 -0.00045
H23 -0.00010 0.00032 0.00168
H24 0.00374 -0.00237 -0.00172
H25 -0.00035 0.00001 0.00070
H26 -0.00042 0.00011 0.00177
H27 0.00067 0.00049 -0.00007
H28 0.00194 -0.00036 -0.00066
Mg1 -0.00337 0.00314 0.01137
Mg2 0.00027 -0.00002 -0.00231
Mg3 0.00115 -0.00117 0.00108
Mg4 -0.00028 -0.00212 -0.00038
Mg5 -0.00618 -0.00163 -0.00109
Mg6 -0.00014 -0.00047 -0.00080
Mg7 -0.00096 -0.00211 0.00049
Mg8 0.00012 0.00062 -0.00032
S1 -0.00193 0.00494 0.00831
S2 -0.00068 -0.00147 -0.00045
S3 0.00099 0.00112 -0.00015
S4 0.00070 -0.00054 -0.00026
Ca1 0.01109 -0.00354 0.01879
Ca2 -0.00054 -0.00022 0.00078
Ca3 -0.00044 0.00021 -0.00104
Ca4 -0.00088 -0.00190 0.00061
Ca5 -0.00098 0.00121 -0.00288
Ca6 0.00469 0.00095 -0.00001
Ca7 0.00067 0.00126 -0.00011
Ca8 0.00032 0.00066 -0.00131
Ca9 0.00019 0.00148 0.00398
Ca10 0.00138 0.00124 -0.00040

H14 moved by -0.00279 -0.00334 -0.01436; energy -37721.191554
H1 0.00058 0.00055 -0.00092
H2 0.00447 0.00583 -0.00033
H3 0.00151 -0.00212 0.00314
H4 0.00032 -0.00106 -0.00162
H5 -0.00028 0.00012 -0.00111
H6 -0.00005 -0.00046 0.00054
H7 -0.00041 -0.00096 -0.00012
H8 -0.00100 0.00012 -0.00155
H9 0.00014 0.00057 -0.00018
H10 -0.00197 -0.00758 -0.00652
H11 0.00015 0.00002 -0.00079
H12 -0.00020 -0.00045 0.00260
H13 0.00051 0.00253 -0.00092
H14 0.00727 0.00418 0.05077
H15 0.00009 0.00053 -0.00018
H16 -0.00017 0.00003 -0.00038
H17 -0.00024 -0.00037 0.00210
H18 -0.00031 -0.00050 -0.00186
H19 0.00048 0.00022 -0.00151
H20 -0.00018 -0.00083 0.00071
H21 0.00034 0.00015 -0.00118
H22 0.00007 0.00018 -0.00046
H23 0.00012 0.00130 -0.00145
H24 -0.00408 0.00220 0.00291
H25 0.00039 0.00037 -0.00062
H26 0.00032 0.00031 0.00335
H27 -0.00096 0.00225 0.00123
H28 -0.00090 0.00027 0.00274
Mg1 0.00222 -0.00329 -0.01148
Mg2 -0.00097 0.00069 -0.00112
Mg3 -0.00072 0.00171 0.00022
Mg4 0.00039 -0.00319 0.00232
Mg5 0.00618 0.00010 0.00115
Mg6 0.00111 0.00062 -0.00017
Mg7 0.00079 0.00063 0.00076
Mg8 -0.00034 -0.00122 0.00263
S1 0.00189 -0.00219 -0.00948
S2 -0.00107 -0.00093 -0.00006
S3 -0.00039 -0.00092 -0.00124
S4 0.00107 -0.00044 -0.00023
Ca1 -0.01255 0.00308 -0.02325
Ca2 0.00008 0.00201 -0.00525
Ca3 -0.00039 0.00140 0.00165
Ca4 0.00067 -0.00116 -0.00375
Ca5 0.00048 -0.00034 0.00530
Ca6 -0.00479 -0.00152 -0.00331
Ca7 -0.00022 0.00103 -0.00229
Ca8 0.00043 0.00065 0.00274
Ca9 0.00045 -0.00420 -0.00720
Ca10 -0.00036 0.00008 0.00363

H15 moved by 0.01500 0.00000 0.00000; energy -37721.191676
H1 0.00164 0.00048 -0.00055
H2 0.00010 -0.00007 0.00067
H3 0.00004 -0.00011 0.00101
H4 0.00119 -0.00043 -0.00039
H5 -0.00013 0.00046 -0.00028
H6 0.00130 0.00003 -0.00008
H7 0.00538 -0.00305 -0.00588
H8 -0.00101 0.00076 -0.00012
H9 0.00193 0.00070 0.00026
H10 0.00001 0.00043 -0.00041
H11 0.00086 -0.00010 0.00040
H12 -0.00019 0.00022 0.00178
H13 -0.00053 0.00056 0.00034
H14 -0.00051 -0.00003 0.00089
H15 -0.03523 0.00404 0.00080
H16 -0.00146 0.00036 -0.00111
H17 0.00017 -0.00030 0.00131
H18 -0.00088 -0.00009 -0.00110
H19 0.00006 -0.00070 -0.00065
H20 -0.00113 -0.00024 0.00058
H21 0.00438 0.00117 0.00468
H22 0.00001 -0.00022 -0.00056
H23 0.00141 0.00286 -0.00168
H24 -0.00015 -0.00010 0.00060
H25 0.00137 -0.00130 0.00123
H26 0.00064 0.00025 0.00261
H27 0.00051 0.00132 0.00057
H28 0.00074 -0.00013 0.00107
Mg1 -0.00050 0.00015 -0.00045
Mg2 -0.00499 0.00015 -0.00128
Mg3 -0.00138 0.00007 0.00060
Mg4 -0.00339 -0.00258 0.00100
Mg5 0.00030 -0.00091 0.00015
Mg6 0.00863 -0.00132 -0.00204
Mg7 0.00138 -0.00087 0.00050
Mg8 0.00499 -0.00119 0.00342
S1 -0.00036 0.00177 -0.00049
S2 0.00197 -0.00265 -0.00594
S3 0.00073 -0.00007 -0.00069
S4 0.00439 0.00121 0.00531
Ca1 -0.00011 -0.00088 -0.00108
Ca2 0.00098 0.00047 -0.00315
Ca3 0.00290 -0.00072 -0.00085
Ca4 -0.00074 -0.00117 -0.00142
Ca5 -0.00001 -0.00025 0.00099
Ca6 -0.00015 0.00024 -0.00239
Ca7 -0.00111 0.00142 -0.00075
Ca8 0.00465 0.00077 0.00263
Ca9 0.00086 -0.00184 -0.00191
Ca10 0.00042 0.00142 0.00182

H15 moved by -0.01500 0.00000 0.00000; energy -37721.191672
H1 -0.00155 0.00004 -0.00039
H2 -0.00017 0.00080 -0.00032
H3 -0.00005 -0.00016 0.00134
H4 -0.00153 -0.00069 -0.00080
H5 0.00024 -0.00063 -0.00004
H6 -0.00178 -0.00024 0.00040
H7 -0.00615 0.00130 0.00612
H8 0.00076 -0.00005 -0.00009
H9 -0.00187 0.00045 0.00046
H10 0.00031 -0.00012 -0.00049
H11 -0.00139 0.00040 0.00017
H12 0.00045 0.00017 0.00144
H13 0.00048 0.00057 0.00011
H14 -0.00012 -0.00005 0.00068
H15 0.03554 -0.00414 0.00029
H16 0.00119 -0.00049 0.00063
H17 0.00025 -0.00023 0.00104
H18 0.00101 -0.00052 -0.00094
H19 0.00023 0.00080 -0.00050
H20 0.00127 -0.00036 0.00034
H21 -0.00380 -0.00091 -0.00632
H22 -0.00034 0.00061 -0.00033
H23 -0.00138 -0.00126 0.00192
H24 -0.00017 -0.00007 0.00064
H25 -0.00134 0.00167 -0.00115
H26 -0.00073 0.00018 0.00250
H27 -0.00078 0.00141 0.00056
H28 0.00026 0.00005 0.00100
Mg1 -0.00008 -0.00054 -0.00013
Mg2 0.00429 0.00055 -0.00217
Mg3 0.00181 0.00046 0.00069
Mg4 0.00349 -0.00270 0.00093
Mg5 -0.00023 -0.00064 -0.00012
Mg6 -0.00770 0.00163 0.00115
Mg7 -0.00154 -0.00062 0.00075
Mg8 -0.00528 0.00089 -0.00148
S1 0.00029 0.00103 -0.00058
S2 -0.00371 0.00025 0.00545
S3 -0.00012 0.00027 -0.00071
S4 -0.00261 -0.00218 -0.00576
Ca1 -0.00049 0.00002 -0.00234
Ca2 -0.00146 0.00132 -0.00133
Ca3 -0.00323 0.00270 0.00133
Ca4 0.00054 -0.00189 -0.00170
Ca5 -0.00052 0.00109 0.00145
Ca6 0.00001 -0.00081 -0.00085
Ca7 0.00157 0.00087 -0.00163
Ca8 -0.00431 0.00094 -0.00140
Ca9 -0.00019 -0.00106 -0.00132
Ca10 0.00062 -0.00011 0.00142

H15 moved by 0.00303 0.01469 0.00000; energy -37721.191530
H1 0.00035 -0.00086 -0.00107
H2 -0.00035 0.00049 -0.00030
H3 0.00003 -0.00018 0.00135
H4 0.00020 0.00013 0.00028
H5 0.00045 0.00158 -0.00034
H6 0.00014 -0.00028 0.00068
H7 -0.00306 -0.00159 0.00166
H8 -0.00070 0.00603 0.00234
H9 0.00026 -0.00059 0.00039
H10 0.00069 0.00094 -0.00013
H11 -0.00024 0.00054 0.00064
H12 -0.00001 0.00011 0.00167
H13 -0.00019 0.00041 -0.00034
H14 -0.00040 0.00035 0.00071
H15 -0.00321 -0.05571 0.01764
H16 0.00110 0.00125 -0.00640
H17 0.00019 -0.00034 0.00127
H18 -0.00006 0.00547 -0.00069
H19 -0.00007 0.00089 -0.00094
H20 -0.00026 -0.00096 0.00120
H21 0.00327 -0.00069 0.00233
H22 -0.00070 0.00100 -0.00012
H23 0.00325 0.00316 -0.00239
H24 0.00000 0.00033 0.00042
H25 -0.00184 0.00098 -0.00105
H26 0.00014 0.00028 0.00265
H27 0.00006 0.00112 -0.00003
H28 0.00054 0.00025 0.00097
Mg1 -0.00024 -0.00110 -0.00017
Mg2 -0.00084 0.00134 -0.00164
Mg3 -0.00011 -0.00042 0.00017
Mg4 -0.00096 -0.00043 0.00138
Mg5 -0.00003 -0.00247 -0.00099
Mg6 0.00113 0.01334 0.00623
Mg7 0.00021 -0.00179 -0.00174
Mg8 -0.00031 0.01969 -0.02262
S1 0.00020 0.00284 -0.00049
S2 -0.00171 -0.00223 0.00117
S3 0.00012 0.00144 -0.00050
S4 0.00280 -0.00083 0.00293
Ca1 -0.00015 -0.00092 -0.00065
Ca2 -0.00006 0.00103 -0.00337
Ca3 -0.00099 0.00531 -0.00084
Ca4 -0.00041 -0.00126 -0.00133
Ca5 -0.00094 -0.00283 0.00171
Ca6 -0.00012 -0.00068 -0.00092
Ca7 -0.00001 0.00160 -0.00206
Ca8 0.00088 0.00676 0.00032
Ca9 0.00068 -0.00129 -0.00118
Ca10 0.00130 -0.00122 0.00216

H15 moved by -0.00303 -0.01469 0.00000; energy -37721.191516
H1 -0.00026 0.00137 0.00013
H2 0.00028 0.00024 0.00066
H3 -0.00003 -0.00008 0.00100
H4 -0.00052 -0.00126 -0.00147
H5 -0.00033 -0.00178 0.00001
H6 -0.00063 0.00007 -0.00035
H7 0.00220 -0.00010 -0.00131
H8 0.00046 -0.00549 -0.00262
H9 -0.00020 0.00174 0.00032
H10 -0.00039 -0.00063 -0.00077
H11 -0.00029 -0.00022 -0.00007
H12 0.00026 0.00027 0.00155
H13 0.00015 0.00073 0.00080
H14 -0.00023 -0.00042 0.00086
H15 0.00304 0.05645 -0.01721
H16 -0.00135 -0.00136 0.00586
H17 0.00023 -0.00019 0.00108
H18 0.00018 -0.00596 -0.00134
H19 0.00036 -0.00082 -0.00022
H20 0.00040 0.00037 -0.00029
H21 -0.00265 0.00097 -0.00390
H22 0.00038 -0.00059 -0.00078
H23 -0.00328 -0.00156 0.00265
H24 -0.00032 -0.00051 0.00081
H25 0.00189 -0.00060 0.00113
H26 -0.00023 0.00014 0.00246
H27 -0.00033 0.00161 0.00117
H28 0.00046 -0.00032 0.00111
Mg1 -0.00034 0.00071 -0.00041
Mg2 0.00014 -0.00066 -0.00179
Mg3 0.00054 0.00097 0.00112
Mg4 0.00107 -0.00488 0.00056
Mg5 0.00010 0.00094 0.00105
Mg6 -0.00006 -0.01329 -0.00772
Mg7 -0.00037 0.00032 0.00298
Mg8 0.00026 -0.02027 0.02579
S1 -0.00026 -0.00004 -0.00056
S2 0.00000 -0.00019 -0.00175
S3 0.00049 -0.00124 -0.00088
S4 -0.00105 -0.00017 -0.00344
Ca1 -0.00045 0.00005 -0.00277
Ca2 -0.00042 0.00072 -0.00111
Ca3 0.00060 -0.00337 0.00134
Ca4 0.00021 -0.00177 -0.00179
Ca5 0.00044 0.00368 0.00072
Ca6 -0.00002 0.00011 -0.00233
Ca7 0.00047 0.00066 -0.00032
Ca8 -0.00030 -0.00530 0.00104
Ca9 -0.00001 -0.00159 -0.00205
Ca10 -0.00029 0.00254 0.00106

H15 moved by 0.00279 0.00334 0.01436; energy -37721.191191
H1 -0.00013 -0.00047 -0.00090
H2 0.00070 -0.00056 0.00082
H3 0.00009 -0.00029 0.00177
H4 0.00010 -0.00052 -0.00158
H5 -0.00001 0.00024 -0.00045
H6 0.00043 0.00020 0.00171
H7 -0.00395 -0.00041 0.00133
H8 -0.00050 0.00349 -0.00027
H9 0.00044 0.00041 -0.00080
H10 0.00034 0.00046 -0.00016
H11 -0.00020 0.00054 -0.00057
H12 0.00021 0.00058 0.00248
H13 -0.00008 0.00009 0.00099
H14 -0.00037 -0.00043 0.00136
H15 -0.00538 0.00677 -0.10504
H16 -0.00302 -0.00606 0.00756
H17 0.00014 -0.00039 0.00177
H18 -0.00008 0.00259 -0.00198
H19 -0.00005 -0.00021 -0.00097
H20 -0.00026 0.00033 0.00233
H21 0.00609 0.00094 0.00416
H22 -0.00036 0.00041 -0.00014
H23 -0.00088 0.00031 -0.00054
H24 -0.00043 -0.00033 0.00134
H25 0.00129 -0.00094 0.00003
H26 -0.00003 0.00114 0.00404
H27 -0.00004 0.00096 0.00096
H28 0.00061 -0.00032 0.00166
Mg1 -0.00038 0.00046 -0.00087
Mg2 -0.00144 -0.00030 -0.00096
Mg3 -0.00005 -0.00191 0.00165
Mg4 -0.00056 -0.00179 0.00281
Mg5 0.00021 -0.00076 -0.00084
Mg6 0.00078 0.01384 0.02359
Mg7 0.00011 -0.00312 -0.00048
Mg8 0.00388 -0.02443 0.04613
S1 0.00008 0.00192 -0.00049
S2 -0.00546 0.00069 0.00521
S3 0.00019 0.00041 -0.00072
S4 0.00669 0.00211 0.00626
Ca1 -0.00029 0.00023 -0.00237
Ca2 -0.00026 0.00042 -0.00550
Ca3 0.00017 0.00181 0.00710
Ca4 -0.00046 -0.00172 -0.00355
Ca5 -0.00068 -0.00038 0.00263
Ca6 -0.00008 0.00052 -0.00266
Ca7 0.00016 0.00173 -0.00381
Ca8 0.00128 0.00286 0.00713
Ca9 0.00044 -0.00167 -0.00414
Ca10 0.00095 0.00055 0.00295

H15 moved by -0.00279 -0.00334 -0.01436; energy -37721.191174
H1 0.00022 0.00100 -0.00003
H2 -0.00078 0.00130 -0.00045
H3 -0.00009 0.00002 0.00058
H4 -0.00044 -0.00061 0.00037
H5 0.00013 -0.00043 0.00013
H6 -0.00093 -0.00041 -0.00140
H7 0.00314 -0.00130 -0.00100
H8 0.00025 -0.00284 0.00007
H9 -0.00038 0.00074 0.00152
H10 -0.00003 -0.00016 -0.00073
H11 -0.00034 -0.00023 0.00115
H12 0.00004 -0.00019 0.00074
H13 0.00003 0.00104 -0.00054
H14 -0.00026 0.00035 0.00021
H15 0.00546 -0.00278 0.10592
H16 0.00283 0.00608 -0.00817
H17 0.00029 -0.00015 0.00058
H18 0.00021 -0.00317 -0.00008
H19 0.00034 0.00028 -0.00018
H20 0.00040 -0.00093 -0.00141
H21 -0.00560 -0.00070 -0.00580
H22 0.00004 -0.00001 -0.00075
H23 0.00091 0.00133 0.00075
H24 0.00012 0.00017 -0.00010
H25 -0.00126 0.00133 0.00003
H26 -0.00006 -0.00071 0.00107
H27 -0.00023 0.00177 0.00017
H28 0.00038 0.00025 0.00041
Mg1 -0.00020 -0.00084 0.00028
Mg2 0.00076 0.00099 -0.00249
Mg3 0.00047 0.00242 -0.00033
Mg4 0.00065 -0.00349 -0.00086
Mg5 -0.00014 -0.00079 0.00087
Mg6 0.00046 -0.01508 -0.02665
Mg7 -0.00027 0.00160 0.00173
Mg8 -0.00410 0.02219 -0.04210
S1 -0.00015 0.00089 -0.00059
S2 0.00366 -0.00307 -0.00569
S3 0.00042 -0.00021 -0.00068
S4 -0.00481 -0.00305 -0.00665
Ca1 -0.00030 -0.00109 -0.00104
Ca2 -0.00022 0.00136 0.00101
Ca3 -0.00104 -0.00022 -0.00647
Ca4 0.00025 -0.00134 0.00043
Ca5 0.00017 0.00123 -0.00020
Ca6 -0.00007 -0.00109 -0.00058
Ca7 0.00030 0.00056 0.00142
Ca8 -0.00052 -0.00157 -0.00570
Ca9 0.00024 -0.00122 0.00090
Ca10 0.00007 0.00077 0.00029

H16 moved by 0.01500 0.00000 0.00000; energy -37721.191640
H1 0.00386 0.00000 -0.00034
H2 0.00621 -0.00286 0.00370
H3 -0.00001 -0.00015 0.00110
H4 0.00174 -0.00060 -0.00092
H5 0.00026 0.00123 0.00024
H6 0.00055 -0.00019 0.00010
H7 0.00294 -0.00566 0.00254
H8 -0.00094 0.00071 -0.00009
H9 0.00167 0.00058 0.00084
H10 -0.00019 0.00036 -0.00050
H11 0.00059 -0.00003 0.00028
H12 0.00009 0.00032 0.00207
H13 -0.00017 0.00055 0.00028
H14 -0.00094 -0.00021 0.00100
H15 -0.00116 0.00206 -0.00293
H16 -0.03985 -0.00127 -0.01700
H17 0.00024 0.00006 0.00116
H18 -0.00098 -0.00035 -0.00161
H19 0.00003 -0.00079 -0.00085
H20 -0.00132 0.00030 0.00083
H21 0.00474 0.00367 -0.00134
H22 0.00010 0.00003 -0.00058
H23 0.00031 0.00099 0.00004
H24 0.00037 0.00146 -0.00169
H25 -0.00002 0.00008 0.00024
H26 -0.00001 0.00018 0.00206
H27 0.00001 0.00133 0.00067
H28 0.00157 -0.00061 0.00181
Mg1 -0.00015 0.00189 -0.00062
Mg2 -0.00430 0.00064 -0.00106
Mg3 0.00003 0.00021 0.00070
Mg4 -0.00046 -0.00244 0.00057
Mg5 0.00000 -0.00247 0.00037
Mg6 0.00925 -0.00025 -0.00053
Mg7 0.00010 -0.00070 0.00060
Mg8 0.00048 -0.00067 0.00170
S1 -0.00019 0.00123 -0.00019
S2 -0.00035 -0.00123 -0.00073
S3 0.00060 0.00015 -0.00061
S4 0.00027 -0.00083 0.00051
Ca1 -0.00016 -0.00033 -0.00192
Ca2 -0.00002 0.00052 -0.00279
Ca3 0.01268 0.00098 0.00889
Ca4 -0.00346 -0.00224 -0.00088
Ca5 0.00026 0.00021 0.00124
Ca6 -0.00014 -0.00039 -0.00134
Ca7 0.00008 0.00141 -0.00088
Ca8 -0.00036 0.00310 0.00377
Ca9 0.00616 -0.00122 0.00084
Ca10 0.00003 0.00125 0.00125

H16 moved by -0.01500 0.00000 0.00000; energy -37721.191644
H1 -0.00374 0.00052 -0.00060
H2 -0.00631 0.00363 -0.00338
H3 0.00001 -0.00012 0.00125
H4 -0.00208 -0.00051 -0.00027
H5 -0.00015 -0.00142 -0.00056
H6 -0.00104 -0.00002 0.00021
H7 -0.00376 0.00391 -0.00222
H8 0.00069 -0.00006 -0.00013
H9 -0.00161 0.00058 -0.00012
H10 0.00051 -0.00006 -0.00039
H11 -0.00112 0.00033 0.00030
H12 0.00017 0.00007 0.00117
H13 0.00012 0.00058 0.00018
H14 0.00031 0.00012 0.00058
H15 0.00149 -0.00098 0.00338
H16 0.03955 0.00091 0.01540
H17 0.00018 -0.00058 0.00120
H18 0.00110 -0.00022 -0.00044
H19 0.00027 0.00087 -0.00030
H20 0.00147 -0.00085 0.00012
H21 -0.00418 -0.00345 -0.00024
H22 -0.00043 0.00037 -0.00032
H23 -0.00029 0.00063 0.00019
H24 -0.00069 -0.00162 0.00291
H25 0.00005 0.00030 -0.00017
H26 -0.00009 0.00025 0.00305
H27 -0.00028 0.00140 0.00047
H28 -0.00058 0.00054 0.00026
Mg1 -0.00044 -0.00227 0.00004
Mg2 0.00361 0.00005 -0.00237
Mg3 0.00040 0.00032 0.00059
Mg4 0.00056 -0.00284 0.00137
Mg5 0.00008 0.00093 -0.00033
Mg6 -0.00827 0.00041 -0.00042
Mg7 -0.00026 -0.00079 0.00065
Mg8 -0.00069 0.00007 0.00065
S1 0.00011 0.00156 -0.00087
S2 -0.00139 -0.00117 0.00020
S3 0.00002 0.00005 -0.00078
S4 0.00149 -0.00016 -0.00099
Ca1 -0.00044 -0.00053 -0.00150
Ca2 -0.00048 0.00125 -0.00169
Ca3 -0.01297 0.00077 -0.00760
Ca4 0.00323 -0.00080 -0.00222
Ca5 -0.00078 0.00064 0.00119
Ca6 0.00000 -0.00018 -0.00190
Ca7 0.00040 0.00086 -0.00151
Ca8 0.00064 -0.00173 -0.00208
Ca9 -0.00541 -0.00165 -0.00392
Ca10 0.00100 0.00007 0.00198

H16 moved by 0.00303 0.01469 0.00000; energy -37721.191651
H1 0.00106 -0.00136 -0.00035
H2 -0.00322 -0.00116 -0.00140
H3 -0.00002 0.00044 0.00099
H4 0.00030 -0.00070 -0.00039
H5 0.00169 0.00242 0.00094
H6 0.00011 -0.00038 0.00091
H7 -0.00507 0.00200 -0.00236
H8 0.00003 0.00274 -0.00048
H9 0.00011 -0.00058 0.00000
H10 0.00009 0.00151 -0.00066
H11 -0.00045 0.00101 -0.00035
H12 0.00019 -0.00054 0.00174
H13 -0.00005 0.00087 0.00009
H14 -0.00055 0.00039 0.00068
H15 0.00031 0.00207 -0.00693
H16 -0.00915 -0.03706 0.00372
H17 0.00027 0.00108 0.00122
H18 -0.00023 0.00002 0.00233
H19 -0.00030 0.00043 -0.00066
H20 0.00072 0.00469 0.00522
H21 0.00578 0.00272 -0.00161
H22 -0.00004 0.00125 -0.00065
H23 0.00027 0.00130 -0.00033
H24 0.00126 0.00106 -0.00246
H25 -0.00032 0.00077 -0.00069
H26 -0.00013 -0.00069 0.00262
H27 -0.00013 0.00160 0.00041
H28 0.00069 0.00050 0.00071
Mg1 0.00057 -0.00195 0.00008
Mg2 -0.00087 0.00110 -0.00198
Mg3 0.00014 0.00085 0.00021
Mg4 0.00015 -0.00256 0.00166
Mg5 -0.00112 -0.00494 0.00070
Mg6 0.00205 0.00662 0.00114
Mg7 0.00001 -0.00010 -0.00083
Mg8 -0.00012 -0.00096 0.00309
S1 0.00026 0.00185 -0.00009
S2 -0.00061 -0.00192 -0.00036
S3 0.00009 0.00055 -0.00061
S4 0.00049 -0.00133 0.00053
Ca1 -0.00027 -0.00096 -0.00112
Ca2 -0.00136 -0.00023 -0.00333
Ca3 0.00427 0.00870 0.00445
Ca4 -0.00086 0.00053 -0.00077
Ca5 0.00008 -0.00232 0.00079
Ca6 -0.00004 -0.00120 -0.00044
Ca7 0.00140 0.00011 -0.00224
Ca8 0.00130 0.00781 0.00038
Ca9 0.00112 0.00518 -0.00506
Ca10 0.00012 -0.00123 0.00152

H16 moved by -0.00303 -0.01469 0.00000; energy -37721.191643
H1 -0.00098 0.00189 -0.00059
H2 0.00318 0.00184 0.00178
H3 0.00002 -0.00071 0.00136
H4 -0.00064 -0.00044 -0.00082
H5 -0.00153 -0.00259 -0.00123
H6 -0.00060 0.00018 -0.00059
H7 0.00430 -0.00371 0.00266
H8 -0.00028 -0.00208 0.00026
H9 -0.00005 0.00174 0.00072
H10 0.00022 -0.00120 -0.00024
H11 -0.00008 -0.00070 0.00093
H12 0.00007 0.00094 0.00149
H13 0.00001 0.00026 0.00037
H14 -0.00008 -0.00048 0.00089
H15 0.00001 -0.00099 0.00750
H16 0.00899 0.03884 -0.00479
H17 0.00015 -0.00161 0.00113
H18 0.00036 -0.00060 -0.00436
H19 0.00058 -0.00035 -0.00048
H20 -0.00057 -0.00534 -0.00437
H21 -0.00525 -0.00247 0.00003
H22 -0.00028 -0.00085 -0.00024
H23 -0.00025 0.00031 0.00056
H24 -0.00157 -0.00124 0.00366
H25 0.00035 -0.00038 0.00077
H26 0.00003 0.00111 0.00249
H27 -0.00014 0.00113 0.00073
H28 0.00031 -0.00058 0.00137
Mg1 -0.00113 0.00157 -0.00065
Mg2 0.00018 -0.00043 -0.00146
Mg3 0.00029 -0.00032 0.00110
Mg4 -0.00005 -0.00274 0.00028
Mg5 0.00117 0.00337 -0.00065
Mg6 -0.00126 -0.00812 -0.00187
Mg7 -0.00018 -0.00139 0.00207
Mg8 -0.00010 0.00037 -0.00074
S1 -0.00033 0.00095 -0.00096
S2 -0.00114 -0.00048 -0.00017
S3 0.00052 -0.00035 -0.00078
S4 0.00129 0.00035 -0.00103
Ca1 -0.00033 0.00010 -0.00230
Ca2 0.00089 0.00200 -0.00115
Ca3 -0.00504 -0.00710 -0.00377
Ca4 0.00065 -0.00358 -0.00237
Ca5 -0.00059 0.00316 0.00163
Ca6 -0.00010 0.00064 -0.00280
Ca7 -0.00094 0.00217 -0.00014
Ca8 -0.00056 -0.00648 0.00106
Ca9 -0.00041 -0.00814 0.00201
Ca10 0.00090 0.00256 0.00170

H16 moved by 0.00279 0.00334 0.01436; energy -37721.191393
H1 0.00071 -0.00004 -0.00202
H2 0.00264 -0.00181 -0.00026
H3 0.00012 -0.00027 0.00124
H4 0.00058 0.00072 0.00003
H5 0.00063 0.00118 -0.00049
H6 0.00000 -0.00008 0.00003
H7 -0.00078 -0.00146 -0.00136
H8 -0.00023 0.00025 -0.00095
H9 0.00031 -0.00028 0.00004
H10 0.00011 0.00053 -0.00105
H11 -0.00014 0.00014 -0.00003
H12 0.00123 0.00072 0.00277
H13 -0.00003 0.00042 0.00077
H14 0.00006 -0.00155 0.00115
H15 -0.00083 -0.00476 0.00758
H16 -0.02355 -0.00173 -0.07065
H17 0.00019 0.00023 0.00152
H18 -0.00035 0.00109 0.00238
H19 -0.00013 0.00038 -0.00131
H20 0.00081 0.00502 0.00314
H21 0.00262 0.00127 -0.00215
H22 -0.00015 0.00051 -0.00092
H23 -0.00046 0.00037 0.00058
H24 -0.00105 -0.00126 0.00036
H25 0.00045 -0.00023 0.00051
H26 -0.00108 0.00076 0.00408
H27 -0.00014 0.00131 0.00101
H28 0.00055 -0.00030 0.00154
Mg1 -0.00035 0.00080 0.00089
Mg2 -0.00122 0.00063 -0.00076
Mg3 0.00031 -0.00031 -0.00119
Mg4 0.00001 -0.00237 0.00064
Mg5 0.00000 -0.00105 0.00206
Mg6 0.00163 0.00012 0.00954
Mg7 -0.00026 -0.00145 -0.00244
Mg8 -0.00017 0.00095 -0.00093
S1 0.00013 0.00140 0.00251
S2 -0.00173 -0.00104 0.00222
S3 0.00006 0.00047 0.00073
S4 0.00171 -0.00043 0.00299
Ca1 -0.00064 -0.00006 -0.00269
Ca2 -0.00139 0.00024 -0.00352
Ca3 0.00881 0.00285 0.01734
Ca4 0.00024 -0.00174 -0.00195
Ca5 -0.00020 -0.00112 0.00101
Ca6 0.00027 0.00013 -0.00293
Ca7 0.00141 0.00044 -0.00247
Ca8 0.00348 0.00131 0.00531
Ca9 0.00539 -0.00103 0.02467
Ca10 0.00044 0.00013 0.00140

H16 moved by -0.00279 -0.00334 -0.01436; energy -37721.191399
H1 -0.00061 0.00056 0.00106
H2 -0.00266 0.00253 0.00066
H3 -0.00013 0.00001 0.00112
H4 -0.00090 -0.00184 -0.00124
H5 -0.00051 -0.00137 0.00016
H6 -0.00048 -0.00012 0.00031
H7 -0.00009 -0.00019 0.00162
H8 -0.00002 0.00040 0.00073
H9 -0.00025 0.00143 0.00066
H10 0.00020 -0.00022 0.00016
H11 -0.00039 0.00017 0.00059
H12 -0.00099 -0.00034 0.00046
H13 -0.00002 0.00071 -0.00032
H14 -0.00070 0.00149 0.00042
H15 0.00113 0.00575 -0.00702
H16 0.02273 0.00113 0.07105
H17 0.00024 -0.00077 0.00083
H18 0.00048 -0.00166 -0.00439
H19 0.00042 -0.00030 0.00016
H20 -0.00067 -0.00566 -0.00224
H21 -0.00198 -0.00098 0.00058
H22 -0.00017 -0.00010 0.00003
H23 0.00047 0.00124 -0.00035
H24 0.00072 0.00108 0.00091
H25 -0.00041 0.00061 -0.00044
H26 0.00100 -0.00035 0.00103
H27 -0.00013 0.00142 0.00012
H28 0.00045 0.00022 0.00054
Mg1 -0.00023 -0.00117 -0.00149
Mg2 0.00052 0.00006 -0.00267
Mg3 0.00011 0.00084 0.00250
Mg4 0.00009 -0.00291 0.00132
Mg5 0.00008 -0.00048 -0.00204
Mg6 -0.00066 0.00005 -0.01054
Mg7 0.00010 -0.00003 0.00369
Mg8 -0.00005 -0.00155 0.00330
S1 -0.00019 0.00141 -0.00361
S2 -0.00002 -0.00137 -0.00274
S3 0.00055 -0.00026 -0.00213
S4 0.00007 -0.00056 -0.00348
Ca1 0.00005 -0.00080 -0.00073
Ca2 0.00092 0.00153 -0.00098
Ca3 -0.00874 -0.00107 -0.01588
Ca4 -0.00044 -0.00132 -0.00120
Ca5 -0.00030 0.00196 0.00143
Ca6 -0.00042 -0.00071 -0.00032
Ca7 -0.00096 0.00184 0.00007
Ca8 -0.00283 0.00006 -0.00379
Ca9 -0.00495 -0.00157 -0.02976
Ca10 0.00058 0.00118 0.00185

H17 moved by 0.01500 0.00000 0.00000; energy -37721.191608
H1 0.00014 0.00020 -0.00043
H2 0.00051 0.00030 0.00020
H3 0.00237 -0.00012 0.00126
H4 -0.00020 -0.00062 -0.00060
H5 -0.00075 -0.00008 -0.00015
H6 0.00128 -0.00010 0.00013
H7 -0.00042 -0.00064 0.00030
H8 -0.00059 0.00032 -0.00014
H9 0.00012 0.00060 0.00039
H10 0.00471 0.00158 -0.00603
H11 0.00022 0.00016 0.00023
H12 0.00012 -0.00035 0.00177
H13 0.00186 0.00111 0.00412
H14 0.00104 0.00118 0.00071
H15 0.00012 0.00050 0.00022
H16 -0.00008 0.00002 -0.00034
H17 -0.04445 -0.00175 0.00140
H18 0.00011 -0.00020 -0.00103
H19 0.00168 0.00004 -0.00061
H20 -0.00129 -0.00023 0.00041
H21 0.00031 -0.00017 -0.00088
H22 0.00408 -0.00123 0.00496
H23 0.00074 0.00077 0.00012
H24 -0.00099 0.00008 0.00067
H25 -0.00072 0.00026 0.00010
H26 -0.00023 0.00078 0.00247
H27 0.00142 0.00089 -0.00293
H28 0.00214 -0.00157 0.00120
Mg1 -0.00457 -0.00030 -0.00038
Mg2 -0.00097 0.00040 -0.00175
Mg3 0.00034 0.00032 0.00093
Mg4 0.00009 -0.00308 0.00222
Mg5 0.00818 -0.00071 -0.00018
Mg6 0.00108 0.00007 -0.00045
Mg7 -0.00022 -0.00086 0.00035
Mg8 0.00001 0.00042 -0.00013
S1 -0.00058 0.00150 -0.00027
S2 0.00103 -0.00130 -0.00035
S3 0.00010 -0.00003 -0.00101
S4 -0.00016 -0.00045 -0.00027
Ca1 -0.00235 -0.00048 -0.00161
Ca2 0.00742 -0.00193 -0.00209
Ca3 -0.00046 0.00067 0.00025
Ca4 -0.00010 -0.00118 -0.00161
Ca5 -0.00008 0.00024 0.00273
Ca6 0.00664 -0.00017 -0.00142
Ca7 0.00946 0.00537 -0.00186
Ca8 0.00044 0.00075 0.00078
Ca9 0.00068 -0.00172 -0.00159
Ca10 0.00076 0.00075 0.00017

H17 moved by -0.01500 0.00000 0.00000; energy -37721.191601
H1 -0.00005 0.00032 -0.00051
H2 -0.00059 0.00043 0.00016
H3 -0.00237 -0.00016 0.00111
H4 -0.00014 -0.00051 -0.00060
H5 0.00087 -0.00011 -0.00018
H6 -0.00177 -0.00010 0.00020
H7 -0.00039 -0.00109 0.00000
H8 0.00034 0.00032 -0.00008
H9 -0.00006 0.00056 0.00032
H10 -0.00439 -0.00128 0.00517
H11 -0.00075 0.00015 0.00035
H12 0.00014 0.00075 0.00146
H13 -0.00191 0.00002 -0.00370
H14 -0.00168 -0.00128 0.00087
H15 0.00020 0.00052 0.00035
H16 -0.00015 -0.00009 -0.00024
H17 0.04486 -0.00016 0.00132
H18 0.00002 -0.00036 -0.00101
H19 -0.00139 0.00004 -0.00054
H20 0.00142 -0.00045 0.00048
H21 0.00029 0.00043 -0.00070
H22 -0.00441 0.00162 -0.00582
H23 -0.00072 0.00084 0.00011
H24 0.00068 -0.00018 0.00057
H25 0.00076 0.00012 -0.00001
H26 0.00013 -0.00034 0.00265
H27 -0.00169 0.00183 0.00404
H28 -0.00113 0.00147 0.00088
Mg1 0.00399 -0.00009 -0.00021
Mg2 0.00026 0.00028 -0.00170
Mg3 0.00009 0.00020 0.00038
Mg4 0.00002 -0.00221 -0.00028
Mg5 -0.00811 -0.00064 -0.00001
Mg6 -0.00010 0.00010 -0.00051
Mg7 0.00005 -0.00064 0.00090
Mg8 -0.00024 -0.00100 0.00246
S1 0.00052 0.00130 -0.00080
S2 -0.00278 -0.00109 -0.00019
S3 0.00050 0.00024 -0.00038
S4 0.00194 -0.00055 -0.00020
Ca1 0.00175 -0.00037 -0.00180
Ca2 -0.00854 0.00428 -0.00250
Ca3 -0.00037 0.00093 0.00036
Ca4 -0.00008 -0.00188 -0.00152
Ca5 -0.00044 0.00061 -0.00030
Ca6 -0.00678 -0.00026 -0.00175
Ca7 -0.00833 -0.00250 -0.00068
Ca8 0.00031 0.00056 0.00065
Ca9 -0.00003 -0.00117 -0.00164
Ca10 0.00026 0.00058 0.00306

H17 moved by 0.00303 0.01469 0.00000; energy -37721.191456
H1 -0.00021 0.00098 -0.00082
H2 -0.00007 0.00104 -0.00025
H3 0.00043 -0.00159 0.00171
H4 -0.00009 -0.00011 -0.00077
H5 -0.00008 -0.00017 -0.00083
H6 -0.00007 0.00049 0.00122
H7 -0.00010 -0.00067 0.00081
H8 -0.00021 -0.00021 0.00008
H9 0.00009 0.00059 0.00020
H10 0.00223 -0.00117 -0.00243
H11 -0.00018 -0.00018 0.00034
H12 -0.00023 0.00132 0.00141
H13 0.00065 -0.00050 0.00133
H14 0.00108 0.00081 0.00052
H15 0.00011 0.00044 0.00017
H16 0.00020 0.00126 -0.00014
H17 -0.00985 -0.06359 0.01098
H18 -0.00001 0.00025 -0.00109
H19 0.00043 0.00024 -0.00078
H20 0.00020 0.00775 0.00300
H21 -0.00022 0.00043 0.00002
H22 -0.00049 -0.00155 -0.00028
H23 0.00011 0.00049 0.00028
H24 -0.00025 0.00786 0.00042
H25 -0.00006 -0.00044 0.00071
H26 0.00035 0.00217 0.00245
H27 -0.00020 0.00019 0.00024
H28 -0.00055 0.00022 0.00080
Mg1 -0.00104 0.00048 0.00016
Mg2 -0.00042 0.00058 -0.00236
Mg3 -0.00014 -0.00133 0.00083
Mg4 0.00001 -0.00144 0.00127
Mg5 0.00165 0.01599 -0.01416
Mg6 0.00064 0.00027 -0.00341
Mg7 0.00027 -0.00247 0.00096
Mg8 0.00000 0.00117 0.00097
S1 0.00077 0.00281 0.00005
S2 -0.00046 -0.00111 -0.00184
S3 -0.00064 0.00120 -0.00016
S4 0.00070 0.00150 -0.00380
Ca1 -0.00062 0.00036 -0.00220
Ca2 -0.00088 0.00830 -0.00249
Ca3 -0.00055 0.00000 0.00138
Ca4 0.00119 -0.00377 -0.00172
Ca5 -0.00022 0.00059 0.00160
Ca6 0.00135 0.01448 0.00577
Ca7 0.00506 0.01061 -0.00146
Ca8 0.00050 -0.00006 0.00117
Ca9 -0.00075 -0.00532 -0.00121
Ca10 0.00056 0.00078 0.00132

H17 moved by -0.00303 -0.01469 0.00000; energy -37721.191462
H1 0.00031 -0.00046 -0.00012
H2 -0.00001 -0.00031 0.00062
H3 -0.00043 0.00132 0.00066
H4 -0.00024 -0.00102 -0.00044
H5 0.00020 -0.00001 0.00050
H6 -0.00041 -0.00070 -0.00089
H7 -0.00070 -0.00106 -0.00051
H8 -0.00004 0.00085 -0.00031
H9 -0.00003 0.00057 0.00052
H10 -0.00186 0.00151 0.00149
H11 -0.00035 0.00048 0.00023
H12 0.00048 -0.00093 0.00181
H13 -0.00066 0.00165 -0.00083
H14 -0.00173 -0.00089 0.00106
H15 0.00020 0.00058 0.00040
H16 -0.00044 -0.00132 -0.00042
H17 0.00973 0.06318 -0.00859
H18 0.00014 -0.00082 -0.00095
H19 -0.00014 -0.00015 -0.00039
H20 -0.00006 -0.00826 -0.00205
H21 0.00081 -0.00017 -0.00160
H22 0.00010 0.00197 -0.00068
H23 -0.00010 0.00112 -0.00005
H24 -0.00006 -0.00814 0.00082
H25 0.00010 0.00083 -0.00063
H26 -0.00044 -0.00175 0.00265
H27 -0.00010 0.00254 0.00094
H28 0.00155 -0.00028 0.00127
Mg1 0.00047 -0.00090 -0.00077
Mg2 -0.00029 0.00012 -0.00108
Mg3 0.00056 0.00186 0.00050
Mg4 0.00009 -0.00384 0.00067
Mg5 -0.00151 -0.01773 0.01497
Mg6 0.00034 -0.00007 0.00243
Mg7 -0.00043 0.00097 0.00029
Mg8 -0.00021 -0.00174 0.00134
S1 -0.00084 -0.00001 -0.00114
S2 -0.00129 -0.00131 0.00130
S3 0.00126 -0.00100 -0.00124
S4 0.00107 -0.00248 0.00329
Ca1 0.00003 -0.00124 -0.00122
Ca2 0.00021 -0.00642 -0.00203
Ca3 -0.00029 0.00161 -0.00078
Ca4 -0.00141 0.00071 -0.00140
Ca5 -0.00029 0.00026 0.00085
Ca6 -0.00147 -0.01557 -0.00967
Ca7 -0.00396 -0.00790 -0.00104
Ca8 0.00025 0.00136 0.00026
Ca9 0.00145 0.00241 -0.00200
Ca10 0.00045 0.00055 0.00195

H17 moved by 0.00279 0.00334 0.01436; energy -37721.191422
H1 0.00004 0.00023 -0.00042
H2 -0.00003 0.00032 -0.00021
H3 0.00036 -0.00004 -0.00048
H4 -0.00036 -0.00079 0.00023
H5 -0.00007 -0.00068 0.00071
H6 0.00004 -0.00007 -0.00054
H7 -0.00017 -0.00034 0.00073
H8 -0.00019 0.00058 0.00070
H9 -0.00007 0.00076 0.00085
H10 -0.00527 -0.00121 0.00276
H11 -0.00026 0.00053 0.00133
H12 -0.00002 0.00013 0.00101
H13 0.00305 0.00082 0.00319
H14 0.00034 0.00049 -0.00028
H15 0.00027 0.00056 0.00081
H16 -0.00006 0.00032 0.00007
H17 -0.00820 -0.00411 -0.07072
H18 0.00027 -0.00046 -0.00011
H19 0.00042 -0.00098 0.00086
H20 0.00005 0.00535 0.00008
H21 -0.00006 0.00051 -0.00041
H22 0.00668 -0.00168 0.00475
H23 0.00019 0.00099 0.00099
H24 -0.00027 -0.00076 -0.00098
H25 -0.00014 0.00034 0.00170
H26 0.00012 0.00027 0.00185
H27 -0.00231 0.00139 0.00213
H28 0.00027 -0.00005 0.00002
Mg1 -0.00099 0.00235 0.00274
Mg2 -0.00041 -0.00058 -0.00190
Mg3 0.00073 0.00046 0.00076
Mg4 0.00056 -0.00250 -0.00105
Mg5 0.00138 -0.01445 0.02998
Mg6 0.00060 -0.00113 -0.00248
Mg7 -0.00060 -0.00070 0.00070
Mg8 -0.00064 0.00030 -0.00106
S1 0.00094 0.00234 0.00052
S2 -0.00043 -0.00210 -0.00060
S3 -0.00079 0.00124 0.00034
S4 0.00070 -0.00311 0.00249
Ca1 -0.00069 -0.00092 -0.00071
Ca2 0.00112 0.00168 0.00405
Ca3 -0.00046 0.00093 -0.00093
Ca4 -0.00012 -0.00162 -0.00085
Ca5 -0.00057 0.00037 -0.00142
Ca6 0.00140 0.01288 0.01594
Ca7 0.00181 0.00337 0.00493
Ca8 0.00043 0.00112 0.00006
Ca9 0.00053 -0.00271 -0.00040
Ca10 0.00091 0.00035 -0.00175

H17 moved by -0.00279 -0.00334 -0.01436; energy -37721.191387
H1 0.00006 0.00029 -0.00052
H2 -0.00004 0.00041 0.00057
H3 -0.00036 -0.00022 0.00283
H4 0.00002 -0.00034 -0.00143
H5 0.00019 0.00049 -0.00104
H6 -0.00053 -0.00013 0.00086
H7 -0.00063 -0.00138 -0.00043
H8 -0.00006 0.00007 -0.00092
H9 0.00013 0.00040 -0.00013
H10 0.00555 0.00150 -0.00367
H11 -0.00027 -0.00022 -0.00076
H12 0.00028 0.00026 0.00222
H13 -0.00312 0.00031 -0.00275
H14 -0.00096 -0.00056 0.00185
H15 0.00004 0.00046 -0.00024
H16 -0.00017 -0.00038 -0.00065
H17 0.00867 0.00583 0.07281
H18 -0.00014 -0.00011 -0.00193
H19 -0.00012 0.00105 -0.00201
H20 0.00009 -0.00591 0.00079
H21 0.00065 -0.00025 -0.00118
H22 -0.00691 0.00204 -0.00560
H23 -0.00018 0.00063 -0.00076
H24 -0.00005 0.00067 0.00222
H25 0.00018 0.00004 -0.00163
H26 -0.00021 0.00015 0.00327
H27 0.00204 0.00133 -0.00098
H28 0.00071 -0.00001 0.00205
Mg1 0.00040 -0.00272 -0.00330
Mg2 -0.00030 0.00126 -0.00153
Mg3 -0.00030 0.00008 0.00054
Mg4 -0.00046 -0.00280 0.00299
Mg5 -0.00139 0.01176 -0.02871
Mg6 0.00038 0.00128 0.00150
Mg7 0.00044 -0.00078 0.00054
Mg8 0.00042 -0.00090 0.00338
S1 -0.00102 0.00045 -0.00158
S2 -0.00132 -0.00030 0.00010
S3 0.00142 -0.00104 -0.00173
S4 0.00108 0.00215 -0.00299
Ca1 0.00010 0.00006 -0.00273
Ca2 -0.00155 0.00004 -0.00852
Ca3 -0.00038 0.00068 0.00154
Ca4 -0.00008 -0.00143 -0.00228
Ca5 0.00006 0.00048 0.00387
Ca6 -0.00153 -0.01453 -0.02014
Ca7 -0.00141 -0.00114 -0.00732
Ca8 0.00032 0.00020 0.00137
Ca9 0.00013 -0.00019 -0.00283
Ca10 0.00012 0.00097 0.00499

H18 moved by 0.01500 0.00000 0.00000; energy -37721.191572
H1 0.00194 0.00013 -0.00099
H2 -0.00010 0.00063 0.00113
H3 -0.00008 -0.00003 0.00090
H4 0.00185 -0.00054 -0.00067
H5 0.00237 0.00201 -0.00275
H6 -0.00015 -0.00012 0.00005
H7 -0.00036 -0.00123 -0.00007
H8 -0.00037 0.00073 -0.00020
H9 0.00150 0.00042 0.00034
H10 -0.00051 0.00025 -0.00041
H11 -0.00033 -0.00020 0.00029
H12 -0.00032 0.00026 0.00172
H13 -0.00028 0.00076 0.00039
H14 -0.00064 0.00010 0.00120
H15 -0.00079 0.00061 0.00031
H16 -0.00116 -0.00010 -0.00049
H17 0.00026 -0.00035 0.00140
H18 -0.04912 0.00133 -0.00111
H19 0.00226 -0.00215 0.00188
H20 -0.00002 -0.00032 0.00053
H21 0.00014 0.00070 -0.00063
H22 0.00089 0.00022 -0.00049
H23 -0.00025 0.00098 0.00016
H24 -0.00009 -0.00022 0.00020
H25 0.00034 0.00002 -0.00001
H26 0.00036 0.00019 0.00258
H27 0.00042 0.00107 0.00046
H28 0.00052 -0.00023 0.00085
Mg1 0.00002 0.00020 -0.00151
Mg2 -0.00080 0.00052 -0.00167
Mg3 -0.00260 0.00025 0.00075
Mg4 -0.00088 -0.00223 0.00092
Mg5 0.00011 -0.00145 0.00117
Mg6 0.00088 0.00004 -0.00050
Mg7 0.00751 -0.00077 0.00023
Mg8 0.00104 -0.00049 0.00123
S1 0.00385 0.00613 0.00425
S2 0.00099 0.00156 -0.00358
S3 0.00407 -0.00459 -0.00542
S4 0.00302 -0.00322 0.00302
Ca1 0.00137 -0.00084 -0.00178
Ca2 0.00073 0.00081 -0.00234
Ca3 0.01072 -0.00422 -0.00246
Ca4 -0.00041 -0.00176 -0.00079
Ca5 0.00586 0.00050 0.00129
Ca6 -0.00148 -0.00001 -0.00173
Ca7 -0.00090 0.00128 -0.00118
Ca8 0.00933 0.00397 0.00426
Ca9 0.00076 -0.00133 -0.00245
Ca10 -0.00146 0.00072 0.00171

H18 moved by -0.01500 0.00000 0.00000; energy -37721.191570
H1 -0.00184 0.00040 0.00004
H2 0.00003 0.00011 -0.00078
H3 0.00008 -0.00024 0.00145
H4 -0.00219 -0.00057 -0.00052
H5 -0.00226 -0.00219 0.00242
H6 -0.00034 -0.00009 0.00027
H7 -0.00045 -0.00049 0.00037
H8 0.00011 -0.00009 -0.00001
H9 -0.00144 0.00073 0.00039
H10 0.00082 0.00006 -0.00048
H11 -0.00020 0.00050 0.00029
H12 0.00057 0.00013 0.00149
H13 0.00024 0.00037 0.00007
H14 0.00001 -0.00017 0.00037
H15 0.00110 0.00046 0.00028
H16 0.00092 0.00007 -0.00007
H17 0.00016 -0.00018 0.00095
H18 0.04911 -0.00104 0.00003
H19 -0.00196 0.00224 -0.00305
H20 0.00016 -0.00028 0.00037
H21 0.00047 -0.00044 -0.00095
H22 -0.00121 0.00018 -0.00040
H23 0.00027 0.00063 0.00007
H24 -0.00023 0.00005 0.00103
H25 -0.00030 0.00036 0.00008
H26 -0.00045 0.00024 0.00252
H27 -0.00070 0.00166 0.00067
H28 0.00047 0.00015 0.00122
Mg1 -0.00060 -0.00059 0.00093
Mg2 0.00009 0.00018 -0.00176
Mg3 0.00303 0.00026 0.00054
Mg4 0.00098 -0.00305 0.00102
Mg5 -0.00003 -0.00009 -0.00114
Mg6 0.00010 0.00013 -0.00048
Mg7 -0.00768 -0.00075 0.00083
Mg8 -0.00125 -0.00010 0.00110
S1 -0.00392 -0.00330 -0.00530
S2 -0.00273 -0.00397 0.00308
S3 -0.00344 0.00481 0.00406
S4 -0.00126 0.00223 -0.00349
Ca1 -0.00197 -0.00002 -0.00163
Ca2 -0.00121 0.00096 -0.00214
Ca3 -0.01082 0.00529 0.00270
Ca4 0.00021 -0.00129 -0.00232
Ca5 -0.00637 0.00034 0.00112
Ca6 0.00134 -0.00055 -0.00150
Ca7 0.00136 0.00099 -0.00120
Ca8 -0.00919 -0.00308 -0.00328
Ca9 -0.00008 -0.00157 -0.00076
Ca10 0.00249 0.00060 0.00151

H18 moved by 0.00303 0.01469 0.00000; energy -37721.191603
H1 0.00044 0.00008 0.00078
H2 0.00002 -0.00045 0.00085
H3 -0.00010 0.00046 0.00073
H4 0.00021 -0.00181 -0.00090
H5 0.00272 0.00066 -0.00232
H6 -0.00023 0.00003 0.00023
H7 -0.00119 0.00023 0.00060
H8 0.00045 0.00191 -0.00040
H9 0.00012 0.00130 0.00023
H10 0.00010 0.00072 -0.00155
H11 -0.00099 0.00132 -0.00002
H12 0.00006 -0.00044 0.00180
H13 -0.00015 0.00133 0.00019
H14 -0.00058 -0.00008 0.00114
H15 0.00017 0.00616 0.00186
H16 -0.00039 0.00029 0.00102
H17 0.00030 0.00023 0.00091
H18 -0.00856 -0.04392 -0.00659
H19 -0.00168 0.00000 -0.00191
H20 0.00008 -0.00010 0.00054
H21 0.00085 0.00100 -0.00015
H22 0.00000 0.00091 -0.00100
H23 0.00029 0.00238 0.00046
H24 -0.00016 -0.00043 0.00072
H25 -0.00018 0.00103 -0.00014
H26 0.00002 -0.00055 0.00281
H27 0.00005 0.00235 0.00040
H28 0.00065 -0.00006 0.00136
Mg1 -0.00016 0.00034 0.00059
Mg2 -0.00025 -0.00117 -0.00152
Mg3 -0.00031 0.00341 0.00078
Mg4 0.00007 -0.00451 0.00049
Mg5 -0.00004 -0.00099 0.00126
Mg6 0.00049 -0.00197 -0.00206
Mg7 0.00136 0.00736 0.00044
Mg8 -0.00001 -0.00333 0.00284
S1 0.00478 0.00458 0.00485
S2 0.00187 0.00133 -0.00409
S3 -0.00304 0.00166 0.00299
S4 -0.00124 0.00070 -0.00275
Ca1 0.00016 -0.00227 -0.00253
Ca2 0.00002 -0.00003 -0.00133
Ca3 -0.00127 0.00792 0.00069
Ca4 -0.00029 -0.00064 -0.00278
Ca5 0.00095 0.00553 0.00139
Ca6 -0.00045 -0.00188 -0.00206
Ca7 -0.00002 0.00056 -0.00007
Ca8 0.00430 0.00908 0.00255
Ca9 0.00052 -0.00046 -0.00316
Ca10 0.00020 0.00022 0.00181

H18 moved by -0.00303 -0.01469 0.00000; energy -37721.191614
H1 -0.00036 0.00045 -0.00172
H2 -0.00009 0.00118 -0.00049
H3 0.00009 -0.00072 0.00162
H4 -0.00055 0.00068 -0.00029
H5 -0.00260 -0.00087 0.00200
H6 -0.00026 -0.00024 0.00009
H7 0.00039 -0.00195 -0.00031
H8 -0.00069 -0.00127 0.00017
H9 -0.00007 -0.00013 0.00049
H10 0.00021 -0.00041 0.00064
H11 0.00044 -0.00100 0.00060
H12 0.00020 0.00082 0.00141
H13 0.00010 -0.00020 0.00026
H14 -0.00005 0.00000 0.00043
H15 0.00014 -0.00522 -0.00132
H16 0.00016 -0.00033 -0.00158
H17 0.00013 -0.00077 0.00144
H18 0.00894 0.04261 0.00520
H19 0.00199 0.00005 0.00077
H20 0.00006 -0.00050 0.00037
H21 -0.00026 -0.00073 -0.00144
H22 -0.00032 -0.00052 0.00010
H23 -0.00028 -0.00076 -0.00022
H24 -0.00016 0.00026 0.00052
H25 0.00022 -0.00065 0.00023
H26 -0.00012 0.00097 0.00229
H27 -0.00033 0.00038 0.00074
H28 0.00034 -0.00001 0.00072
Mg1 -0.00042 -0.00072 -0.00117
Mg2 -0.00045 0.00185 -0.00191
Mg3 0.00074 -0.00287 0.00054
Mg4 0.00004 -0.00079 0.00144
Mg5 0.00010 -0.00054 -0.00122
Mg6 0.00048 0.00212 0.00110
Mg7 -0.00154 -0.00881 0.00063
Mg8 -0.00022 0.00273 -0.00054
S1 -0.00482 -0.00179 -0.00588
S2 -0.00362 -0.00373 0.00358
S3 0.00366 -0.00150 -0.00439
S4 0.00300 -0.00165 0.00223
Ca1 -0.00075 0.00141 -0.00090
Ca2 -0.00051 0.00180 -0.00315
Ca3 0.00052 -0.00631 -0.00013
Ca4 0.00009 -0.00241 -0.00034
Ca5 -0.00144 -0.00371 0.00085
Ca6 0.00030 0.00131 -0.00118
Ca7 0.00049 0.00172 -0.00230
Ca8 -0.00390 -0.00791 -0.00135
Ca9 0.00016 -0.00243 -0.00006
Ca10 0.00082 0.00112 0.00141

H18 moved by 0.00279 0.00334 0.01436; energy -37721.191414
H1 0.00069 0.00046 0.00039
H2 0.00013 0.00027 0.00180
H3 0.00001 -0.00013 0.00191
H4 0.00026 -0.00113 -0.00254
H5 -0.00257 -0.00186 0.00040
H6 -0.00017 0.00005 0.00094
H7 -0.00109 0.00002 0.00019
H8 -0.00008 0.00042 -0.00051
H9 0.00007 0.00158 -0.00088
H10 0.00004 -0.00010 0.00010
H11 -0.00037 0.00019 -0.00033
H12 0.00012 0.00010 0.00300
H13 -0.00017 0.00090 0.00044
H14 -0.00055 -0.00017 0.00183
H15 -0.00005 0.00216 -0.00036
H16 -0.00087 0.00338 0.00267
H17 0.00023 -0.00023 0.00208
H18 -0.00910 -0.01539 -0.06719
H19 0.00335 -0.00266 0.00083
H20 0.00009 0.00019 0.00146
H21 0.00078 0.00101 -0.00021
H22 0.00008 -0.00040 0.00031
H23 0.00003 0.00100 -0.00088
H24 -0.00018 -0.00015 0.00176
H25 -0.00001 0.00046 -0.00082
H26 -0.00004 0.00016 0.00350
H27 0.00008 0.00124 0.00081
H28 0.00076 -0.00020 0.00198
Mg1 -0.00023 0.00043 -0.00283
Mg2 -0.00033 -0.00045 -0.00220
Mg3 -0.00029 0.00128 0.00152
Mg4 -0.00036 -0.00259 0.00353
Mg5 -0.00010 -0.00033 -0.00181
Mg6 0.00030 -0.00167 -0.00070
Mg7 0.00169 0.00069 0.02980
Mg8 0.00029 -0.00012 0.00341
S1 0.00620 0.00737 0.00426
S2 -0.00307 -0.00344 0.00070
S3 -0.00447 0.00445 0.00235
S4 0.00415 -0.00376 0.00153
Ca1 -0.00018 -0.00153 -0.00296
Ca2 -0.00022 0.00092 -0.00406
Ca3 -0.00123 0.00314 0.00807
Ca4 -0.00020 -0.00154 -0.00395
Ca5 0.00101 0.00154 0.00843
Ca6 -0.00014 -0.00102 -0.00309
Ca7 0.00016 0.00095 -0.00332
Ca8 0.00494 0.00438 0.00863
Ca9 0.00042 -0.00116 -0.00504
Ca10 0.00020 0.00128 0.00507

H18 moved by -0.00279 -0.00334 -0.01436; energy -37721.191456
H1 -0.00061 0.00006 -0.00132
H2 -0.00020 0.00047 -0.00144
H3 -0.00001 -0.00014 0.00044
H4 -0.00061 0.00000 0.00134
H5 0.00269 0.00167 -0.00069
H6 -0.00031 -0.00025 -0.00062
H7 0.00029 -0.00175 0.00011
H8 -0.00018 0.00022 0.00029
H9 -0.00002 -0.00043 0.00160
H10 0.00027 0.00040 -0.00099
H11 -0.00015 0.00012 0.00091
H12 0.00014 0.00029 0.00023
H13 0.00012 0.00023 0.00002
H14 -0.00008 0.00010 -0.00026
H15 0.00036 -0.00111 0.00094
H16 0.00066 -0.00350 -0.00327
H17 0.00020 -0.00030 0.00028
H18 0.00973 0.01525 0.06262
H19 -0.00307 0.00276 -0.00196
H20 0.00005 -0.00080 -0.00056
H21 -0.00019 -0.00075 -0.00137
H22 -0.00041 0.00080 -0.00120
H23 -0.00002 0.00062 0.00111
H24 -0.00014 -0.00002 -0.00052
H25 0.00005 -0.00008 0.00090
H26 -0.00005 0.00026 0.00160
H27 -0.00036 0.00149 0.00033
H28 0.00023 0.00012 0.00009
Mg1 -0.00035 -0.00083 0.00225
Mg2 -0.00037 0.00115 -0.00123
Mg3 0.00071 -0.00075 -0.00021
Mg4 0.00045 -0.00270 -0.00159
Mg5 0.00017 -0.00121 0.00184
Mg6 0.00068 0.00186 -0.00030
Mg7 -0.00191 -0.00232 -0.02585
Mg8 -0.00050 -0.00048 -0.00108
S1 -0.00619 -0.00449 -0.00529
S2 0.00133 0.00104 -0.00124
S3 0.00506 -0.00423 -0.00376
S4 -0.00235 0.00276 -0.00202
Ca1 -0.00041 0.00067 -0.00045
Ca2 -0.00026 0.00086 -0.00042
Ca3 0.00041 -0.00154 -0.00745
Ca4 0.00000 -0.00151 0.00084
Ca5 -0.00153 -0.00074 -0.00598
Ca6 0.00000 0.00045 -0.00015
Ca7 0.00030 0.00133 0.00094
Ca8 -0.00469 -0.00335 -0.00743
Ca9 0.00026 -0.00174 0.00183
Ca10 0.00082 0.00004 -0.00183

H19 moved by 0.01500 0.00000 0.00000; energy -37721.191634
H1 -0.00023 0.00061 -0.00029
H2 -0.00269 0.00051 0.00024
H3 -0.00056 -0.00013 0.00119
H4 0.00200 0.00185 -0.00416
H5 0.00213 -0.00011 -0.00020
H6 -0.00050 -0.00007 0.00023
H7 -0.00018 -0.00124 -0.00001
H8 0.00170 0.00030 -0.00005
H9 -0.00031 0.00078 0.00050
H10 0.00530 0.00505 -0.00404
H11 -0.00140 0.00015 0.00030
H12 0.00013 0.00028 0.00160
H13 0.00005 0.00059 0.00018
H14 -0.00048 -0.00028 0.00052
H15 0.00007 0.00031 0.00015
H16 -0.00024 -0.00046 -0.00045
H17 0.00175 -0.00029 0.00117
H18 0.00217 -0.00260 0.00248
H19 -0.04091 -0.00101 -0.00201
H20 0.00037 -0.00038 0.00045
H21 0.00017 0.00053 -0.00073
H22 0.00535 -0.00467 0.00315
H23 -0.00027 0.00149 0.00051
H24 0.00006 -0.00008 0.00062
H25 -0.00021 -0.00049 -0.00043
H26 -0.00007 0.00014 0.00258
H27 -0.00022 0.00133 0.00059
H28 0.00034 0.00019 0.00128
Mg1 0.00745 -0.00027 -0.00001
Mg2 0.00046 0.00011 -0.00175
Mg3 0.00038 0.00042 0.00244
Mg4 0.00061 -0.00272 0.00110
Mg5 -0.00472 -0.00081 0.00004
Mg6 -0.00040 0.00031 -0.00047
Mg7 0.00004 -0.00087 -0.00115
Mg8 -0.00065 -0.00021 0.00100
S1 0.00178 0.00132 -0.00053
S2 -0.00154 -0.00106 -0.00017
S3 -0.00083 0.00015 -0.00063
S4 0.00158 -0.00064 -0.00032
Ca1 -0.00021 -0.00033 -0.00195
Ca2 -0.00002 0.00007 -0.00091
Ca3 -0.00251 0.00101 0.00033
Ca4 -0.00007 -0.00175 -0.00172
Ca5 0.00933 0.00324 0.00206
Ca6 -0.00019 -0.00043 -0.00140
Ca7 0.00041 0.00191 -0.00251
Ca8 0.00715 0.00058 0.00064
Ca9 0.00045 -0.00120 -0.00144
Ca10 0.00816 -0.00109 0.00199

H19 moved by -0.01500 0.00000 0.00000; energy -37721.191630
H1 0.00033 -0.00010 -0.00065
H2 0.00262 0.00029 0.00018
H3 0.00056 -0.00014 0.00117
H4 -0.00234 -0.00299 0.00298
H5 -0.00201 -0.00008 -0.00013
H6 0.00001 -0.00014 0.00010
H7 -0.00062 -0.00048 0.00031
H8 -0.00195 0.00035 -0.00018
H9 0.00037 0.00037 0.00022
H10 -0.00500 -0.00470 0.00312
H11 0.00086 0.00008 0.00025
H12 0.00012 0.00012 0.00163
H13 -0.00010 0.00054 0.00028
H14 -0.00016 0.00020 0.00106
H15 0.00024 0.00071 0.00042
H16 0.00000 0.00039 -0.00012
H17 -0.00132 -0.00024 0.00118
H18 -0.00205 0.00202 -0.00449
H19 0.04116 0.00021 -0.00010
H20 -0.00023 -0.00022 0.00046
H21 0.00042 -0.00026 -0.00085
H22 -0.00567 0.00511 -0.00407
H23 0.00027 0.00014 -0.00027
H24 -0.00038 -0.00010 0.00062
H25 0.00026 0.00088 0.00052
H26 -0.00001 0.00029 0.00254
H27 -0.00005 0.00140 0.00055
H28 0.00066 -0.00027 0.00080
Mg1 -0.00802 -0.00013 -0.00040
Mg2 -0.00117 0.00058 -0.00169
Mg3 0.00004 0.00011 -0.00114
Mg4 -0.00051 -0.00257 0.00086
Mg5 0.00479 -0.00072 0.00001
Mg6 0.00139 -0.00015 -0.00050
Mg7 -0.00020 -0.00063 0.00239
Mg8 0.00043 -0.00039 0.00133
S1 -0.00184 0.00148 -0.00052
S2 -0.00021 -0.00134 -0.00035
S3 0.00144 0.00005 -0.00080
S4 0.00019 -0.00034 -0.00017
Ca1 -0.00038 -0.00053 -0.00148
Ca2 -0.00045 0.00170 -0.00357
Ca3 0.00167 0.00061 0.00028
Ca4 -0.00015 -0.00130 -0.00141
Ca5 -0.00920 -0.00198 0.00075
Ca6 0.00004 -0.00013 -0.00185
Ca7 0.00004 0.00037 0.00012
Ca8 -0.00639 0.00078 0.00080
Ca9 0.00025 -0.00170 -0.00179
Ca10 -0.00773 0.00280 0.00159

H19 moved by 0.00303 0.01469 0.00000; energy -37721.191595
H1 0.00078 0.00098 -0.00019
H2 -0.00048 0.00648 0.00656
H3 -0.00011 -0.00003 0.00073
H4 0.00239 0.00045 -0.00373
H5 0.00044 -0.00127 0.00002
H6 -0.00012 0.00046 0.00003
H7 -0.00079 0.00044 0.00013
H8 0.00024 0.00100 -0.00010
H9 0.00067 0.00230 0.00006
H10 0.00499 0.00195 -0.00321
H11 -0.00015 0.00648 0.00198
H12 0.00012 0.00060 0.00240
H13 -0.00006 0.00068 0.00029
H14 -0.00070 -0.00082 0.00079
H15 -0.00059 0.00147 -0.00008
H16 -0.00095 0.00045 0.00006
H17 0.00052 -0.00008 0.00010
H18 -0.00167 -0.00032 -0.00278
H19 -0.00890 -0.04491 0.00064
H20 -0.00003 0.00025 0.00039
H21 0.00052 0.00217 -0.00052
H22 -0.00310 -0.00008 -0.00179
H23 0.00054 0.00140 0.00068
H24 -0.00013 -0.00063 0.00061
H25 -0.00048 0.00052 0.00038
H26 -0.00004 0.00034 0.00280
H27 -0.00010 0.00146 0.00064
H28 0.00084 -0.00072 0.00121
Mg1 0.00116 0.00749 -0.00328
Mg2 -0.00055 -0.00273 -0.00031
Mg3 0.00031 0.00103 0.00213
Mg4 0.00018 -0.00468 -0.00062
Mg5 -0.00084 0.00144 0.00056
Mg6 0.00079 -0.00204 -0.00045
Mg7 -0.00013 -0.00003 0.00117
Mg8 -0.00020 -0.00164 0.00110
S1 0.00032 -0.00020 0.00042
S2 -0.00090 -0.00031 -0.00105
S3 0.00010 -0.00093 0.00057
S4 0.00092 0.00026 -0.00099
Ca1 -0.00030 -0.00030 -0.00235
Ca2 0.00011 -0.00051 -0.00111
Ca3 -0.00069 0.00062 0.00010
Ca4 -0.00167 -0.00183 -0.00298
Ca5 0.00376 0.00894 0.00154
Ca6 -0.00007 -0.00009 -0.00186
Ca7 -0.00003 0.00034 -0.00048
Ca8 0.00158 0.00840 0.00136
Ca9 0.00194 -0.00176 -0.00295
Ca10 0.00057 0.00748 0.00139

H19 moved by -0.00303 -0.01469 0.00000; energy -37721.191589
H1 -0.00068 -0.00045 -0.00076
H2 0.00042 -0.00573 -0.00621
H3 0.00011 -0.00024 0.00163
H4 -0.00273 -0.00156 0.00253
H5 -0.00032 0.00108 -0.00035
H6 -0.00037 -0.00067 0.00029
H7 -0.00001 -0.00217 0.00017
H8 -0.00048 -0.00037 -0.00013
H9 -0.00062 -0.00113 0.00066
H10 -0.00468 -0.00168 0.00231
H11 -0.00038 -0.00611 -0.00137
H12 0.00013 -0.00021 0.00082
H13 0.00002 0.00045 0.00016
H14 0.00006 0.00074 0.00079
H15 0.00092 -0.00045 0.00066
H16 0.00073 -0.00050 -0.00063
H17 -0.00009 -0.00046 0.00226
H18 0.00178 -0.00023 0.00072
H19 0.00885 0.04602 -0.00240
H20 0.00017 -0.00086 0.00051
H21 0.00007 -0.00191 -0.00108
H22 0.00281 0.00044 0.00092
H23 -0.00052 0.00021 -0.00045
H24 -0.00019 0.00046 0.00063
H25 0.00052 -0.00015 -0.00030
H26 -0.00005 0.00008 0.00231
H27 -0.00017 0.00126 0.00050
H28 0.00016 0.00064 0.00087
Mg1 -0.00176 -0.00796 0.00281
Mg2 -0.00015 0.00344 -0.00311
Mg3 0.00012 -0.00051 -0.00082
Mg4 -0.00008 -0.00061 0.00254
Mg5 0.00091 -0.00299 -0.00053
Mg6 0.00019 0.00223 -0.00052
Mg7 -0.00004 -0.00146 0.00009
Mg8 -0.00003 0.00106 0.00121
S1 -0.00039 0.00299 -0.00148
S2 -0.00084 -0.00209 0.00054
S3 0.00051 0.00113 -0.00198
S4 0.00085 -0.00124 0.00051
Ca1 -0.00029 -0.00056 -0.00107
Ca2 -0.00059 0.00230 -0.00338
Ca3 -0.00014 0.00097 0.00050
Ca4 0.00147 -0.00123 -0.00014
Ca5 -0.00391 -0.00791 0.00111
Ca6 -0.00008 -0.00048 -0.00138
Ca7 0.00050 0.00195 -0.00192
Ca8 -0.00083 -0.00825 0.00031
Ca9 -0.00126 -0.00115 -0.00027
Ca10 0.00040 -0.00615 0.00190

H19 moved by 0.00279 0.00334 0.01436; energy -37721.191460
H1 0.00043 0.00046 -0.00103
H2 -0.00038 0.01061 0.00696
H3 -0.00007 -0.00056 0.00202
H4 -0.00166 -0.00180 -0.00048
H5 0.00046 -0.00020 -0.00139
H6 -0.00022 -0.00015 0.00013
H7 -0.00061 -0.00071 -0.00037
H8 0.00011 0.00078 -0.00254
H9 0.00018 0.00102 0.00008
H10 -0.00373 -0.00248 -0.00025
H11 -0.00028 0.00348 -0.00029
H12 0.00022 0.00044 0.00307
H13 -0.00001 0.00066 0.00080
H14 -0.00089 -0.00017 0.00175
H15 -0.00010 0.00036 -0.00012
H16 -0.00059 -0.00001 -0.00090
H17 0.00046 -0.00041 0.00242
H18 0.00233 -0.00242 0.00041
H19 -0.00875 -0.00908 -0.06219
H20 0.00007 -0.00036 0.00044
H21 0.00043 0.00069 -0.00177
H22 0.00574 -0.00412 0.00100
H23 0.00041 0.00146 0.00056
H24 -0.00018 0.00005 0.00083
H25 -0.00041 0.00065 0.00025
H26 -0.00014 0.00018 0.00338
H27 -0.00015 0.00153 0.00115
H28 0.00114 0.00010 0.00246
Mg1 0.00116 -0.00041 0.02587
Mg2 -0.00044 -0.00056 -0.00005
Mg3 0.00062 0.00141 -0.00028
Mg4 0.00021 -0.00360 0.00013
Mg5 -0.00077 -0.00229 0.00080
Mg6 0.00062 0.00007 0.00032
Mg7 -0.00043 0.00033 -0.00127
Mg8 -0.00025 -0.00066 0.00113
S1 0.00025 0.00145 0.00145
S2 -0.00088 -0.00160 0.00069
S3 0.00000 0.00032 0.00518
S4 0.00091 -0.00087 0.00075
Ca1 -0.00078 -0.00107 -0.00374
Ca2 -0.00039 0.00137 -0.00327
Ca3 -0.00069 0.00165 0.00143
Ca4 -0.00215 -0.00202 -0.00393
Ca5 0.00384 0.00375 0.00962
Ca6 0.00041 -0.00123 -0.00341
Ca7 0.00043 0.00206 -0.00271
Ca8 0.00150 0.00151 0.00894
Ca9 0.00243 -0.00216 -0.00336
Ca10 0.00058 0.00249 0.00933

H19 moved by -0.00279 -0.00334 -0.01436; energy -37721.191466
H1 -0.00033 0.00007 0.00009
H2 0.00032 -0.00999 -0.00665
H3 0.00006 0.00030 0.00033
H4 0.00134 0.00068 -0.00076
H5 -0.00033 0.00001 0.00106
H6 -0.00026 -0.00006 0.00020
H7 -0.00020 -0.00101 0.00067
H8 -0.00037 -0.00013 0.00230
H9 -0.00012 0.00014 0.00063
H10 0.00400 0.00275 -0.00060
H11 -0.00026 -0.00318 0.00085
H12 0.00004 -0.00006 0.00015
H13 -0.00003 0.00047 -0.00034
H14 0.00026 0.00009 -0.00018
H15 0.00040 0.00066 0.00069
H16 0.00035 -0.00004 0.00034
H17 -0.00004 -0.00012 -0.00006
H18 -0.00220 0.00184 -0.00247
H19 0.00862 0.00842 0.06322
H20 0.00007 -0.00024 0.00047
H21 0.00016 -0.00043 0.00020
H22 -0.00606 0.00454 -0.00186
H23 -0.00040 0.00016 -0.00033
H24 -0.00014 -0.00022 0.00041
H25 0.00044 -0.00027 -0.00017
H26 0.00005 0.00024 0.00173
H27 -0.00012 0.00120 -0.00001
H28 -0.00014 -0.00018 -0.00038
Mg1 -0.00168 0.00047 -0.02891
Mg2 -0.00026 0.00125 -0.00339
Mg3 -0.00018 -0.00087 0.00161
Mg4 -0.00011 -0.00170 0.00183
Mg5 0.00086 0.00074 -0.00078
Mg6 0.00036 0.00010 -0.00130
Mg7 0.00026 -0.00181 0.00254
Mg8 0.00003 0.00006 0.00120
S1 -0.00031 0.00134 -0.00252
S2 -0.00087 -0.00080 -0.00122
S3 0.00061 -0.00011 -0.00649
S4 0.00086 -0.00011 -0.00124
Ca1 0.00017 0.00020 0.00032
Ca2 -0.00009 0.00042 -0.00122
Ca3 -0.00015 -0.00005 -0.00083
Ca4 0.00195 -0.00102 0.00080
Ca5 -0.00389 -0.00262 -0.00695
Ca6 -0.00054 0.00065 0.00017
Ca7 0.00003 0.00022 0.00032
Ca8 -0.00075 -0.00014 -0.00755
Ca9 -0.00176 -0.00074 0.00013
Ca10 0.00034 -0.00111 -0.00605

H20 moved by 0.01500 0.00000 0.00000; energy -37721.191632
H1 0.00080 0.00007 -0.00047
H2 -0.00017 0.00000 0.00000
H3 0.00186 0.00001 0.00115
H4 -0.00010 -0.00064 -0.00064
H5 -0.00019 -0.00004 -0.00015
H6 0.00231 0.00000 0.00031
H7 0.00192 0.00052 0.00464
H8 -0.00068 0.00034 -0.00016
H9 0.00143 0.00056 0.00015
H10 0.00028 0.00103 -0.00078
H11 0.00049 0.00024 0.00016
H12 0.00165 -0.00198 0.00406
H13 -0.00014 0.00102 0.00075
H14 -0.00024 0.00017 0.00099
H15 -0.00104 0.00042 0.00019
H16 -0.00152 0.00089 0.00053
H17 -0.00114 0.00019 0.00134
H18 -0.00003 -0.00025 -0.00099
H19 0.00045 -0.00012 -0.00060
H20 -0.04111 0.00151 0.00533
H21 0.00564 -0.00216 -0.00751
H22 0.00010 -0.00088 -0.00009
H23 0.00017 0.00083 0.00002
H24 -0.00015 0.00018 0.00079
H25 0.00002 0.00010 0.00027
H26 0.00181 0.00253 -0.00076
H27 -0.00030 0.00086 0.00002
H28 0.00075 -0.00018 0.00090
Mg1 -0.00110 0.00004 -0.00034
Mg2 -0.00557 -0.00025 -0.00195
Mg3 0.00039 0.00042 0.00240
Mg4 -0.00018 -0.00293 0.00126
Mg5 0.00126 -0.00089 0.00012
Mg6 0.01110 -0.00013 -0.00144
Mg7 -0.00017 -0.00094 -0.00091
Mg8 -0.00007 -0.00009 0.00083
S1 -0.00068 0.00146 -0.00051
S2 0.00101 -0.00125 -0.00032
S3 0.00097 0.00007 -0.00079
S4 -0.00022 -0.00044 0.00000
Ca1 -0.00062 -0.00021 -0.00181
Ca2 0.00624 0.00227 -0.00020
Ca3 -0.00060 0.00006 -0.00006
Ca4 -0.00219 -0.00154 -0.00180
Ca5 -0.00014 0.00013 0.00164
Ca6 0.00022 -0.00051 -0.00160
Ca7 0.00994 -0.00205 -0.00525
Ca8 0.00116 0.00210 0.00118
Ca9 0.00594 -0.00157 -0.00112
Ca10 0.00046 0.00101 0.00118

H20 moved by -0.01500 0.00000 0.00000; energy -37721.191629
H1 -0.00071 0.00046 -0.00047
H2 0.00011 0.00073 0.00036
H3 -0.00187 -0.00029 0.00121
H4 -0.00024 -0.00048 -0.00057
H5 0.00031 -0.00015 -0.00017
H6 -0.00279 -0.00020 0.00002
H7 -0.00272 -0.00224 -0.00430
H8 0.00043 0.00032 -0.00009
H9 -0.00138 0.00060 0.00057
H10 0.00004 -0.00074 -0.00011
H11 -0.00102 0.00006 0.00042
H12 -0.00139 0.00238 -0.00085
H13 0.00011 0.00010 -0.00030
H14 -0.00038 -0.00026 0.00058
H15 0.00136 0.00060 0.00037
H16 0.00127 -0.00101 -0.00113
H17 0.00157 -0.00064 0.00105
H18 0.00016 -0.00032 -0.00106
H19 -0.00016 0.00020 -0.00055
H20 0.04128 -0.00140 -0.00338
H21 -0.00505 0.00245 0.00599
H22 -0.00043 0.00127 -0.00080
H23 -0.00016 0.00078 0.00021
H24 -0.00017 -0.00035 0.00045
H25 0.00002 0.00028 -0.00019
H26 -0.00191 -0.00209 0.00585
H27 0.00002 0.00186 0.00111
H28 0.00025 0.00011 0.00118
Mg1 0.00052 -0.00041 -0.00025
Mg2 0.00485 0.00093 -0.00150
Mg3 0.00004 0.00010 -0.00109
Mg4 0.00028 -0.00236 0.00068
Mg5 -0.00119 -0.00065 -0.00007
Mg6 -0.01009 0.00027 0.00025
Mg7 0.00000 -0.00055 0.00216
Mg8 -0.00015 -0.00049 0.00150
S1 0.00061 0.00134 -0.00056
S2 -0.00275 -0.00114 -0.00022
S3 -0.00036 0.00014 -0.00061
S4 0.00200 -0.00053 -0.00046
Ca1 0.00002 -0.00064 -0.00161
Ca2 -0.00734 -0.00085 -0.00468
Ca3 -0.00023 0.00154 0.00068
Ca4 0.00199 -0.00153 -0.00133
Ca5 -0.00038 0.00072 0.00079
Ca6 -0.00036 -0.00006 -0.00166
Ca7 -0.00887 0.00394 0.00239
Ca8 -0.00043 -0.00080 0.00026
Ca9 -0.00528 -0.00132 -0.00214
Ca10 0.00057 0.00031 0.00205

H20 moved by 0.00303 0.01469 0.00000; energy -37721.191660
H1 0.00022 0.00006 -0.00037
H2 -0.00118 0.00116 0.00051
H3 0.00020 0.00062 0.00106
H4 -0.00013 -0.00039 -0.00051
H5 0.00019 0.00073 -0.00037
H6 0.00014 -0.00079 -0.00016
H7 0.00022 -0.00160 0.00100
H8 -0.00018 0.00089 -0.00253
H9 0.00018 0.00037 0.00066
H10 0.00088 0.00125 -0.00096
H11 -0.00018 -0.00007 0.00028
H12 -0.00132 0.00037 0.00003
H13 0.00031 0.00090 0.00087
H14 -0.00072 0.00254 0.00087
H15 -0.00003 -0.00019 0.00106
H16 0.00016 0.00508 0.00413
H17 0.00005 0.00775 0.00506
H18 0.00003 -0.00008 -0.00055
H19 0.00012 0.00058 -0.00075
H20 -0.00669 -0.03643 -0.00971
H21 -0.00013 -0.00194 -0.00068
H22 -0.00083 0.00097 -0.00094
H23 0.00017 0.00073 0.00006
H24 0.00044 0.00192 0.00061
H25 -0.00011 0.00010 0.00011
H26 0.00253 0.00148 -0.00069
H27 -0.00048 0.00144 0.00105
H28 0.00022 0.00087 0.00100
Mg1 0.00003 -0.00195 -0.00046
Mg2 -0.00084 0.00101 -0.00142
Mg3 0.00021 0.00066 0.00228
Mg4 0.00007 -0.00232 0.00047
Mg5 -0.00007 -0.00535 0.00207
Mg6 0.00223 0.00867 0.00136
Mg7 -0.00003 -0.00042 0.00138
Mg8 -0.00018 0.00038 0.00079
S1 0.00001 0.00233 -0.00154
S2 -0.00062 -0.00275 0.00059
S3 0.00028 0.00092 -0.00118
S4 0.00078 -0.00137 0.00055
Ca1 -0.00015 -0.00112 -0.00179
Ca2 0.00162 0.00802 -0.00137
Ca3 -0.00154 0.00058 -0.00058
Ca4 -0.00037 -0.00202 -0.00175
Ca5 -0.00070 -0.00011 0.00194
Ca6 -0.00025 -0.00221 -0.00287
Ca7 0.00028 0.00856 -0.00052
Ca8 0.00159 0.00061 -0.00040
Ca9 0.00263 -0.00080 0.00005
Ca10 0.00095 0.00035 0.00224

H20 moved by -0.00303 -0.01469 0.00000; energy -37721.191671
H1 -0.00012 0.00045 -0.00057
H2 0.00110 -0.00043 -0.00014
H3 -0.00021 -0.00087 0.00129
H4 -0.00021 -0.00073 -0.00070
H5 -0.00007 -0.00092 0.00005
H6 -0.00064 0.00058 0.00049
H7 -0.00105 -0.00014 -0.00073
H8 -0.00007 -0.00023 0.00232
H9 -0.00011 0.00078 0.00005
H10 -0.00057 -0.00094 0.00006
H11 -0.00035 0.00039 0.00029
H12 0.00159 0.00000 0.00321
H13 -0.00035 0.00024 -0.00042
H14 0.00007 -0.00259 0.00070
H15 0.00034 0.00120 -0.00049
H16 -0.00040 -0.00510 -0.00465
H17 0.00038 -0.00838 -0.00278
H18 0.00010 -0.00049 -0.00148
H19 0.00016 -0.00050 -0.00039
H20 0.00709 0.03531 0.01130
H21 0.00077 0.00218 -0.00095
H22 0.00050 -0.00057 0.00004
H23 -0.00016 0.00089 0.00017
H24 -0.00075 -0.00209 0.00063
H25 0.00015 0.00028 -0.00004
H26 -0.00262 -0.00107 0.00579
H27 0.00021 0.00129 0.00009
H28 0.00078 -0.00095 0.00108
Mg1 -0.00060 0.00155 -0.00014
Mg2 0.00013 -0.00033 -0.00202
Mg3 0.00022 -0.00012 -0.00097
Mg4 0.00004 -0.00298 0.00148
Mg5 0.00013 0.00383 -0.00206
Mg6 -0.00126 -0.00854 -0.00256
Mg7 -0.00014 -0.00106 -0.00013
Mg8 -0.00005 -0.00098 0.00154
S1 -0.00008 0.00047 0.00046
S2 -0.00113 0.00035 -0.00111
S3 0.00033 -0.00072 -0.00022
S4 0.00100 0.00039 -0.00101
Ca1 -0.00044 0.00026 -0.00163
Ca2 -0.00239 -0.00636 -0.00328
Ca3 0.00070 0.00105 0.00119
Ca4 0.00016 -0.00102 -0.00138
Ca5 0.00019 0.00095 0.00050
Ca6 0.00010 0.00163 -0.00036
Ca7 0.00022 -0.00626 -0.00189
Ca8 -0.00083 0.00072 0.00182
Ca9 -0.00195 -0.00139 -0.00344
Ca10 0.00007 0.00097 0.00101

H20 moved by 0.00279 0.00334 0.01436; energy -37721.191377
H1 0.00021 0.00087 -0.00076
H2 -0.00054 0.00065 -0.00086
H3 0.00039 0.00122 0.00015
H4 -0.00021 -0.00047 0.00019
H5 0.00013 -0.00029 -0.00020
H6 0.00008 -0.00058 -0.00161
H7 0.00360 0.00038 0.00413
H8 -0.00031 -0.00179 0.00210
H9 0.00005 0.00097 0.00174
H10 -0.00004 0.00011 -0.00133
H11 -0.00006 -0.00047 0.00100
H12 0.00182 -0.00175 0.00261
H13 0.00014 0.00119 0.00097
H14 -0.00009 0.00022 0.00059
H15 0.00006 0.00105 0.00212
H16 0.00009 0.00590 0.00239
H17 -0.00005 0.00410 0.00118
H18 0.00012 -0.00016 0.00007
H19 0.00018 0.00008 -0.00062
H20 -0.00289 -0.01931 -0.07414
H21 -0.00487 0.00141 0.00164
H22 0.00016 -0.00045 -0.00111
H23 -0.00005 0.00086 0.00089
H24 -0.00005 0.00033 -0.00007
H25 0.00012 0.00039 0.00103
H26 -0.00139 -0.00095 0.00250
H27 -0.00031 0.00180 0.00115
H28 0.00045 0.00031 0.00059
Mg1 -0.00047 -0.00083 0.00112
Mg2 -0.00090 0.00111 -0.00046
Mg3 0.00061 0.00111 -0.00030
Mg4 0.00040 -0.00340 -0.00115
Mg5 0.00027 -0.00048 0.00278
Mg6 0.00210 0.00333 0.03527
Mg7 -0.00048 0.00000 -0.00106
Mg8 -0.00061 -0.00102 -0.00123
S1 -0.00005 0.00108 0.00064
S2 -0.00069 -0.00122 0.00185
S3 0.00032 -0.00014 0.00044
S4 0.00080 -0.00005 0.00577
Ca1 -0.00036 -0.00085 -0.00222
Ca2 0.00226 0.00313 0.00471
Ca3 -0.00133 -0.00028 -0.00201
Ca4 -0.00026 -0.00127 0.00015
Ca5 0.00024 0.00100 0.00040
Ca6 0.00001 -0.00115 -0.00232
Ca7 -0.00139 0.00415 0.00639
Ca8 0.00127 -0.00058 -0.00066
Ca9 0.00151 -0.00076 0.00499
Ca10 0.00004 0.00154 0.00053

H20 moved by -0.00279 -0.00334 -0.01436; energy -37721.191379
H1 -0.00012 -0.00035 -0.00018
H2 0.00047 0.00008 0.00122
H3 -0.00040 -0.00150 0.00222
H4 -0.00012 -0.00065 -0.00139
H5 0.00000 0.00010 -0.00012
H6 -0.00057 0.00037 0.00193
H7 -0.00435 -0.00209 -0.00379
H8 0.00006 0.00242 -0.00231
H9 0.00002 0.00019 -0.00102
H10 0.00036 0.00020 0.00044
H11 -0.00046 0.00077 -0.00042
H12 -0.00157 0.00214 0.00062
H13 -0.00019 -0.00006 -0.00052
H14 -0.00054 -0.00031 0.00098
H15 0.00025 -0.00003 -0.00157
H16 -0.00033 -0.00591 -0.00295
H17 0.00048 -0.00463 0.00120
H18 0.00001 -0.00041 -0.00211
H19 0.00011 0.00000 -0.00053
H20 0.00344 0.01886 0.07219
H21 0.00546 -0.00116 -0.00327
H22 -0.00049 0.00085 0.00022
H23 0.00006 0.00076 -0.00066
H24 -0.00027 -0.00051 0.00131
H25 -0.00008 -0.00001 -0.00095
H26 0.00129 0.00137 0.00264
H27 0.00004 0.00093 -0.00001
H28 0.00054 -0.00039 0.00148
Mg1 -0.00011 0.00045 -0.00171
Mg2 0.00017 -0.00042 -0.00296
Mg3 -0.00018 -0.00059 0.00159
Mg4 -0.00031 -0.00189 0.00309
Mg5 -0.00019 -0.00108 -0.00274
Mg6 -0.00126 -0.00303 -0.03320
Mg7 0.00032 -0.00149 0.00230
Mg8 0.00040 0.00044 0.00355
S1 -0.00001 0.00172 -0.00171
S2 -0.00106 -0.00118 -0.00237
S3 0.00029 0.00035 -0.00183
S4 0.00098 -0.00094 -0.00634
Ca1 -0.00024 -0.00001 -0.00120
Ca2 -0.00315 -0.00155 -0.00939
Ca3 0.00050 0.00189 0.00262
Ca4 0.00006 -0.00177 -0.00327
Ca5 -0.00075 -0.00015 0.00203
Ca6 -0.00015 0.00058 -0.00094
Ca7 0.00199 -0.00193 -0.00881
Ca8 -0.00052 0.00191 0.00210
Ca9 -0.00085 -0.00216 -0.00820
Ca10 0.00098 -0.00021 0.00271

H21 moved by 0.01500 0.00000 0.00000; energy -37721.191065
H1 0.00441 -0.00432 -0.00077
H2 -0.00080 0.00038 0.00022
H3 -0.00006 0.00035 0.00142
H4 -0.00015 -0.00115 -0.00093
H5 0.00040 -0.00055 -0.00020
H6 0.00543 0.00116 0.00652
H7 0.00266 -0.00086 0.00016
H8 0.00152 -0.00273 0.00139
H9 0.00405 -0.00133 -0.00404
H10 -0.00048 0.00034 -0.00041
H11 0.00141 0.00256 -0.00216
H12 -0.00041 0.00015 0.00156
H13 -0.00012 0.00057 0.00020
H14 -0.00041 0.00028 0.00068
H15 0.00425 0.00270 0.00511
H16 0.00436 0.00471 0.00016
H17 0.00022 -0.00079 0.00092
H18 -0.00011 0.00032 -0.00061
H19 0.00002 0.00029 -0.00047
H20 0.00542 -0.00187 -0.00564
H21 -0.11685 0.00133 -0.00133
H22 0.00043 0.00008 -0.00050
H23 -0.00069 0.00080 0.00022
H24 0.00020 -0.00018 0.00057
H25 0.00115 0.00010 -0.00004
H26 0.00098 0.00026 0.00262
H27 -0.00006 0.00136 0.00052
H28 0.00056 -0.00028 0.00110
Mg1 0.00002 -0.00046 -0.00028
Mg2 0.03706 0.00722 -0.00388
Mg3 -0.00001 0.00033 0.00113
Mg4 -0.00007 -0.00334 0.00318
Mg5 -0.00017 0.00002 0.00044
Mg6 0.03898 -0.00768 0.00204
Mg7 0.00015 -0.00081 0.00008
Mg8 0.00011 0.00068 -0.00093
S1 0.00015 0.00138 -0.00051
S2 -0.00161 -0.00107 0.00028
S3 0.00019 0.00023 -0.00074
S4 0.00196 -0.00057 -0.00062
Ca1 -0.00015 -0.00056 -0.00184
Ca2 0.00398 0.00069 -0.00232
Ca3 -0.00349 0.00093 0.00034
Ca4 -0.00084 0.00113 -0.00411
Ca5 0.00144 0.00000 0.00109
Ca6 -0.00018 -0.00017 -0.00145
Ca7 -0.00312 0.00110 -0.00122
Ca8 0.00983 0.00060 0.00062
Ca9 -0.00028 -0.00407 0.00108
Ca10 -0.00126 0.00075 0.00133

H21 moved by -0.01500 0.00000 0.00000; energy -37721.191056
H1 -0.00435 0.00490 -0.00016
H2 0.00073 0.00031 0.00015
H3 0.00006 -0.00062 0.00094
H4 -0.00018 0.00003 -0.00027
H5 -0.00028 0.00036 -0.00012
H6 -0.00592 -0.00138 -0.00626
H7 -0.00346 -0.00086 0.00014
H8 -0.00178 0.00336 -0.00160
H9 -0.00399 0.00250 0.00478
H10 0.00080 -0.00002 -0.00048
H11 -0.00193 -0.00226 0.00275
H12 0.00066 0.00023 0.00167
H13 0.00007 0.00056 0.00026
H14 -0.00022 -0.00036 0.00089
H15 -0.00394 -0.00166 -0.00450
H16 -0.00456 -0.00471 -0.00072
H17 0.00020 0.00026 0.00143
H18 0.00023 -0.00088 -0.00142
H19 0.00027 -0.00022 -0.00068
H20 -0.00527 0.00126 0.00650
H21 0.11758 0.00065 -0.00078
H22 -0.00075 0.00032 -0.00039
H23 0.00070 0.00082 0.00000
H24 -0.00052 0.00001 0.00067
H25 -0.00111 0.00028 0.00012
H26 -0.00107 0.00017 0.00248
H27 -0.00022 0.00137 0.00061
H28 0.00044 0.00020 0.00097
Mg1 -0.00060 0.00009 -0.00031
Mg2 -0.04104 -0.00735 0.00074
Mg3 0.00044 0.00020 0.00018
Mg4 0.00016 -0.00195 -0.00122
Mg5 0.00025 -0.00156 -0.00040
Mg6 -0.03487 0.00701 -0.00272
Mg7 -0.00031 -0.00068 0.00117
Mg8 -0.00033 -0.00126 0.00326
S1 -0.00022 0.00142 -0.00057
S2 -0.00014 -0.00133 -0.00080
S3 0.00042 -0.00002 -0.00065
S4 -0.00018 -0.00041 0.00013
Ca1 -0.00045 -0.00030 -0.00158
Ca2 -0.00447 0.00107 -0.00220
Ca3 0.00265 0.00069 0.00026
Ca4 0.00061 -0.00419 0.00099
Ca5 -0.00194 0.00083 0.00136
Ca6 0.00004 -0.00040 -0.00179
Ca7 0.00358 0.00119 -0.00117
Ca8 -0.00908 0.00060 0.00074
Ca9 0.00098 0.00116 -0.00429
Ca10 0.00228 0.00058 0.00191

H21 moved by 0.00303 0.01469 0.00000; energy -37721.191681
H1 -0.00249 0.00116 -0.00056
H2 -0.00018 0.00403 -0.00093
H3 0.00017 0.00033 0.00153
H4 -0.00075 0.00005 -0.00006
H5 -0.00035 0.00147 -0.00025
H6 0.00321 -0.00167 0.00372
H7 0.00022 -0.00252 0.00002
H8 -0.00284 0.00238 -0.00122
H9 -0.00040 -0.00060 0.00053
H10 -0.00021 0.00332 -0.00025
H11 0.00318 0.00233 -0.00284
H12 0.00002 -0.00014 0.00122
H13 -0.00003 0.00069 0.00027
H14 0.00023 0.00079 0.00046
H15 0.00197 -0.00011 0.00212
H16 0.00429 0.00281 -0.00016
H17 -0.00008 -0.00001 0.00149
H18 0.00059 0.00058 -0.00032
H19 0.00050 0.00205 -0.00051
H20 -0.00113 -0.00220 0.00137
H21 -0.02270 -0.03086 -0.00601
H22 -0.00037 0.00073 -0.00028
H23 -0.00019 0.00061 -0.00030
H24 -0.00011 0.00033 0.00042
H25 0.00048 0.00000 -0.00049
H26 0.00016 -0.00015 0.00263
H27 -0.00013 0.00142 0.00053
H28 0.00010 0.00059 0.00054
Mg1 -0.00106 -0.00323 -0.00038
Mg2 0.01466 0.01070 -0.00198
Mg3 0.00022 0.00007 0.00003
Mg4 -0.00007 -0.00109 0.00198
Mg5 0.00098 -0.00238 -0.00089
Mg6 0.00045 0.00756 0.00012
Mg7 -0.00008 -0.00093 0.00008
Mg8 0.00001 0.00112 0.00083
S1 0.00003 0.00199 -0.00079
S2 -0.00107 -0.00156 0.00090
S3 0.00027 0.00084 -0.00100
S4 0.00112 -0.00079 0.00066
Ca1 -0.00034 -0.00075 -0.00135
Ca2 0.00056 -0.00014 -0.00740
Ca3 -0.00099 0.00080 -0.00065
Ca4 0.00173 -0.00074 0.00096
Ca5 -0.00022 -0.00354 0.00330
Ca6 -0.00001 -0.00061 -0.00127
Ca7 -0.00034 0.00079 -0.00204
Ca8 0.00226 0.00759 0.00204
Ca9 -0.00177 -0.00184 0.00200
Ca10 0.00048 -0.00125 0.00215

H21 moved by -0.00303 -0.01469 0.00000; energy -37721.191680
H1 0.00260 -0.00066 -0.00038
H2 0.00011 -0.00327 0.00129
H3 -0.00018 -0.00059 0.00083
H4 0.00040 -0.00118 -0.00114
H5 0.00048 -0.00167 -0.00007
H6 -0.00368 0.00151 -0.00339
H7 -0.00102 0.00081 0.00028
H8 0.00261 -0.00173 0.00100
H9 0.00052 0.00173 0.00013
H10 0.00054 -0.00305 -0.00066
H11 -0.00375 -0.00204 0.00345
H12 0.00023 0.00052 0.00200
H13 -0.00002 0.00044 0.00018
H14 -0.00086 -0.00087 0.00110
H15 -0.00171 0.00109 -0.00159
H16 -0.00448 -0.00285 -0.00041
H17 0.00051 -0.00051 0.00086
H18 -0.00046 -0.00116 -0.00171
H19 -0.00021 -0.00198 -0.00064
H20 0.00123 0.00162 -0.00042
H21 0.02393 0.03008 0.00394
H22 0.00004 -0.00032 -0.00062
H23 0.00020 0.00102 0.00053
H24 -0.00021 -0.00051 0.00082
H25 -0.00045 0.00039 0.00056
H26 -0.00026 0.00057 0.00249
H27 -0.00014 0.00131 0.00061
H28 0.00089 -0.00066 0.00153
Mg1 0.00049 0.00284 -0.00019
Mg2 -0.01575 -0.00986 -0.00144
Mg3 0.00022 0.00046 0.00127
Mg4 0.00017 -0.00423 -0.00003
Mg5 -0.00092 0.00084 0.00093
Mg6 0.00026 -0.00731 -0.00112
Mg7 -0.00009 -0.00055 0.00117
Mg8 -0.00023 -0.00172 0.00152
S1 -0.00010 0.00081 -0.00027
S2 -0.00068 -0.00084 -0.00142
S3 0.00033 -0.00064 -0.00039
S4 0.00065 -0.00020 -0.00115
Ca1 -0.00026 -0.00012 -0.00207
Ca2 -0.00106 0.00188 0.00292
Ca3 0.00016 0.00084 0.00125
Ca4 -0.00193 -0.00229 -0.00408
Ca5 -0.00030 0.00442 -0.00090
Ca6 -0.00013 0.00004 -0.00197
Ca7 0.00081 0.00147 -0.00036
Ca8 -0.00150 -0.00543 -0.00014
Ca9 0.00243 -0.00103 -0.00520
Ca10 0.00055 0.00257 0.00108

H21 moved by 0.00279 0.00334 0.01436; energy -37721.191713
H1 0.00058 -0.00083 -0.00160
H2 -0.00018 -0.00146 -0.00097
H3 0.00006 0.00075 0.00155
H4 -0.00045 0.00010 -0.00013
H5 -0.00005 0.00012 -0.00064
H6 0.00803 0.00097 0.00532
H7 0.00015 -0.00165 -0.00194
H8 0.00057 -0.00085 -0.00040
H9 -0.00456 0.00174 0.00298
H10 -0.00007 0.00183 -0.00115
H11 -0.00064 -0.00023 -0.00036
H12 0.00001 -0.00031 0.00271
H13 -0.00004 0.00086 0.00103
H14 -0.00036 -0.00004 0.00117
H15 0.00645 0.00266 0.00491
H16 0.00096 0.00056 -0.00130
H17 0.00006 0.00052 0.00143
H18 0.00031 0.00059 -0.00039
H19 0.00027 0.00080 -0.00160
H20 -0.00588 0.00051 0.00318
H21 -0.02170 -0.01181 -0.02392
H22 -0.00012 0.00051 -0.00098
H23 -0.00016 0.00039 0.00087
H24 -0.00010 -0.00005 0.00036
H25 0.00019 -0.00013 0.00058
H26 0.00017 -0.00049 0.00394
H27 -0.00014 0.00150 0.00122
H28 0.00059 -0.00013 0.00139
Mg1 -0.00062 -0.00052 0.00043
Mg2 0.00759 0.00441 0.00504
Mg3 0.00013 0.00001 -0.00064
Mg4 0.00036 -0.00175 -0.00089
Mg5 0.00046 -0.00114 0.00086
Mg6 0.00674 0.00144 0.00693
Mg7 0.00000 -0.00102 -0.00077
Mg8 -0.00020 0.00079 -0.00164
S1 0.00006 0.00144 0.00041
S2 -0.00113 -0.00091 0.00231
S3 0.00020 0.00012 0.00025
S4 0.00118 -0.00004 0.00257
Ca1 -0.00033 -0.00053 -0.00269
Ca2 0.00062 -0.00377 -0.01010
Ca3 -0.00102 -0.00047 0.00112
Ca4 -0.00133 0.00182 -0.00321
Ca5 -0.00012 0.00092 0.00158
Ca6 -0.00004 -0.00035 -0.00241
Ca7 -0.00042 -0.00039 -0.00329
Ca8 0.00217 0.00180 0.00743
Ca9 0.00137 0.00086 -0.00230
Ca10 0.00039 0.00084 0.00173

H21 moved by -0.00279 -0.00334 -0.01436; energy -37721.191735
H1 -0.00044 0.00131 0.00066
H2 0.00011 0.00219 0.00133
H3 -0.00007 -0.00102 0.00081
H4 0.00011 -0.00123 -0.00107
H5 0.00017 -0.00031 0.00032
H6 -0.00864 -0.00120 -0.00506
H7 -0.00095 -0.00007 0.00224
H8 -0.00084 0.00152 0.00016
H9 0.00460 -0.00058 -0.00227
H10 0.00039 -0.00153 0.00026
H11 0.00013 0.00056 0.00091
H12 0.00024 0.00070 0.00050
H13 -0.00001 0.00026 -0.00058
H14 -0.00027 -0.00004 0.00040
H15 -0.00606 -0.00160 -0.00429
H16 -0.00123 -0.00066 0.00072
H17 0.00036 -0.00106 0.00093
H18 -0.00018 -0.00116 -0.00165
H19 0.00002 -0.00071 0.00045
H20 0.00607 -0.00112 -0.00227
H21 0.02224 0.01156 0.02218
H22 -0.00021 -0.00011 0.00010
H23 0.00018 0.00122 -0.00064
H24 -0.00022 -0.00012 0.00089
H25 -0.00015 0.00051 -0.00051
H26 -0.00026 0.00092 0.00117
H27 -0.00013 0.00122 -0.00008
H28 0.00040 0.00006 0.00069
Mg1 0.00004 0.00014 -0.00102
Mg2 -0.00814 -0.00367 -0.00841
Mg3 0.00029 0.00051 0.00195
Mg4 -0.00026 -0.00354 0.00285
Mg5 -0.00039 -0.00040 -0.00084
Mg6 -0.00586 -0.00127 -0.00805
Mg7 -0.00017 -0.00047 0.00202
Mg8 -0.00002 -0.00136 0.00397
S1 -0.00013 0.00137 -0.00149
S2 -0.00062 -0.00149 -0.00284
S3 0.00041 0.00009 -0.00166
S4 0.00060 -0.00094 -0.00306
Ca1 -0.00026 -0.00033 -0.00073
Ca2 -0.00112 0.00560 0.00567
Ca3 0.00018 0.00208 -0.00049
Ca4 0.00114 -0.00491 0.00008
Ca5 -0.00039 -0.00009 0.00087
Ca6 -0.00010 -0.00022 -0.00084
Ca7 0.00089 0.00267 0.00090
Ca8 -0.00140 -0.00001 -0.00577
Ca9 -0.00070 -0.00377 -0.00094
Ca10 0.00063 0.00048 0.00151

H22 moved by 0.01500 0.00000 0.00000; energy -37721.191531
H1 -0.00028 0.00054 -0.00037
H2 0.00004 -0.00038 -0.00026
H3 0.00318 0.00081 -0.00487
H4 -0.00086 -0.00057 -0.00060
H5 0.00432 0.00296 -0.00477
H6 0.00011 0.00058 -0.00033
H7 -0.00108 -0.00040 0.00041
H8 0.00311 -0.00172 -0.00515
H9 -0.00007 0.00101 0.00041
H10 0.00263 -0.00002 -0.00052
H11 0.00081 0.00085 0.00261
H12 0.00034 0.00012 0.00155
H13 0.00075 0.00059 0.00041
H14 0.00074 -0.00052 0.00045
H15 0.00033 -0.00008 0.00018
H16 0.00015 0.00003 -0.00034
H17 0.00446 -0.00144 0.00769
H18 0.00112 -0.00034 -0.00095
H19 0.00566 -0.00414 0.00552
H20 0.00034 -0.00104 0.00091
H21 0.00089 -0.00020 -0.00079
H22 -0.05414 -0.00348 -0.00202
H23 0.00088 0.00080 -0.00013
H24 -0.00003 0.00113 0.00172
H25 -0.00062 0.00022 0.00011
H26 -0.00028 0.00034 0.00261
H27 -0.00068 0.00141 0.00047
H28 -0.00090 -0.00109 -0.00105
Mg1 0.00036 0.00301 0.00220
Mg2 -0.00133 -0.00263 -0.00232
Mg3 0.00067 0.00031 0.00048
Mg4 0.00020 -0.00307 0.00008
Mg5 0.01834 0.00444 0.00181
Mg6 0.00031 0.00312 -0.00052
Mg7 -0.00047 -0.00073 0.00069
Mg8 -0.00026 0.00021 0.00205
S1 -0.00005 0.00143 -0.00113
S2 -0.00085 -0.00098 -0.00075
S3 -0.00022 0.00007 -0.00043
S4 0.00076 -0.00072 0.00015
Ca1 -0.00027 0.00013 -0.00101
Ca2 -0.00315 0.00119 -0.00234
Ca3 0.00012 -0.00089 0.00063
Ca4 0.00059 -0.00164 -0.00173
Ca5 -0.00322 -0.00017 0.00125
Ca6 0.00069 -0.00152 -0.00262
Ca7 0.00661 0.00094 -0.00092
Ca8 0.00035 0.00262 0.00060
Ca9 -0.00046 -0.00116 -0.00163
Ca10 0.01039 0.00006 0.00253

H22 moved by -0.01500 0.00000 0.00000; energy -37721.191529
H1 0.00038 -0.00001 -0.00057
H2 -0.00012 0.00110 0.00062
H3 -0.00317 -0.00105 0.00714
H4 0.00053 -0.00055 -0.00060
H5 -0.00419 -0.00318 0.00448
H6 -0.00060 -0.00078 0.00065
H7 0.00027 -0.00135 -0.00013
H8 -0.00336 0.00239 0.00498
H9 0.00012 0.00015 0.00030
H10 -0.00231 0.00032 -0.00037
H11 -0.00134 -0.00054 -0.00201
H12 -0.00008 0.00028 0.00168
H13 -0.00079 0.00054 0.00004
H14 -0.00138 0.00044 0.00111
H15 -0.00002 0.00110 0.00039
H16 -0.00038 -0.00010 -0.00023
H17 -0.00403 0.00091 -0.00540
H18 -0.00099 -0.00023 -0.00108
H19 -0.00536 0.00416 -0.00660
H20 -0.00019 0.00044 0.00000
H21 -0.00029 0.00046 -0.00080
H22 0.05508 0.00512 0.00179
H23 -0.00087 0.00082 0.00037
H24 -0.00029 -0.00131 -0.00049
H25 0.00066 0.00015 -0.00004
H26 0.00019 0.00008 0.00250
H27 0.00040 0.00131 0.00067
H28 0.00185 0.00106 0.00319
Mg1 -0.00028 -0.00375 -0.00299
Mg2 0.00064 0.00329 -0.00112
Mg3 -0.00024 0.00022 0.00083
Mg4 -0.00009 -0.00223 0.00186
Mg5 -0.02020 -0.00686 -0.00222
Mg6 0.00065 -0.00294 -0.00046
Mg7 0.00031 -0.00077 0.00056
Mg8 0.00004 -0.00080 0.00028
S1 -0.00001 0.00137 0.00005
S2 -0.00091 -0.00141 0.00023
S3 0.00082 0.00013 -0.00096
S4 0.00101 -0.00025 -0.00064
Ca1 -0.00031 -0.00098 -0.00242
Ca2 0.00267 0.00057 -0.00215
Ca3 -0.00096 0.00251 -0.00001
Ca4 -0.00080 -0.00143 -0.00140
Ca5 0.00270 0.00102 0.00119
Ca6 -0.00084 0.00096 -0.00062
Ca7 -0.00614 0.00135 -0.00150
Ca8 0.00041 -0.00131 0.00084
Ca9 0.00113 -0.00173 -0.00160
Ca10 -0.00935 0.00128 0.00063

H22 moved by 0.00303 0.01469 0.00000; energy -37721.191736
H1 0.00022 0.00174 -0.00043
H2 -0.00021 0.00089 0.00009
H3 0.00211 -0.00095 -0.00161
H4 -0.00027 0.00001 -0.00096
H5 0.00590 0.00179 -0.00495
H6 0.00083 0.00117 -0.00066
H7 -0.00061 0.00222 0.00191
H8 -0.00248 -0.00032 0.00250
H9 0.00039 0.00142 0.00033
H10 0.00078 -0.00097 -0.00009
H11 0.00117 0.00003 0.00277
H12 0.00008 0.00080 0.00149
H13 0.00006 0.00025 0.00012
H14 -0.00047 -0.00058 0.00091
H15 -0.00022 0.00127 0.00036
H16 -0.00023 0.00107 -0.00020
H17 -0.00030 -0.00198 0.00124
H18 0.00029 0.00042 -0.00179
H19 -0.00354 -0.00005 -0.00303
H20 -0.00093 0.00054 -0.00015
H21 0.00030 0.00061 -0.00058
H22 -0.01512 -0.02477 -0.00597
H23 0.00015 0.00057 0.00052
H24 0.00032 0.00075 0.00167
H25 0.00002 -0.00025 0.00070
H26 -0.00001 0.00107 0.00238
H27 -0.00020 0.00078 0.00057
H28 -0.00177 0.00267 0.00751
Mg1 0.00253 0.00695 -0.00131
Mg2 -0.00340 -0.00349 -0.00290
Mg3 0.00019 -0.00045 0.00120
Mg4 -0.00004 -0.00292 0.00004
Mg5 0.00893 0.01091 -0.00128
Mg6 0.00319 -0.00246 -0.00144
Mg7 -0.00005 -0.00144 0.00121
Mg8 -0.00006 -0.00035 0.00066
S1 -0.00021 0.00134 -0.00105
S2 -0.00062 -0.00057 -0.00106
S3 0.00045 0.00023 -0.00003
S4 0.00069 -0.00009 -0.00082
Ca1 0.00059 0.00104 -0.00220
Ca2 -0.00085 0.00129 -0.00210
Ca3 -0.00025 -0.00262 0.00044
Ca4 -0.00027 -0.00473 -0.00179
Ca5 -0.00051 0.00331 0.00190
Ca6 -0.00076 0.00067 -0.00240
Ca7 0.00131 -0.00034 0.00519
Ca8 0.00038 -0.00113 0.00119
Ca9 0.00033 -0.00311 -0.00164
Ca10 0.00217 0.00776 0.00350

H22 moved by -0.00303 -0.01469 0.00000; energy -37721.191730
H1 -0.00012 -0.00122 -0.00051
H2 0.00014 -0.00015 0.00027
H3 -0.00213 0.00067 0.00399
H4 -0.00007 -0.00112 -0.00025
H5 -0.00583 -0.00197 0.00467
H6 -0.00130 -0.00136 0.00097
H7 -0.00019 -0.00389 -0.00157
H8 0.00225 0.00092 -0.00275
H9 -0.00033 -0.00026 0.00039
H10 -0.00046 0.00127 -0.00080
H11 -0.00170 0.00027 -0.00217
H12 0.00018 -0.00041 0.00173
H13 -0.00010 0.00089 0.00034
H14 -0.00016 0.00051 0.00066
H15 0.00052 -0.00025 0.00022
H16 -0.00001 -0.00112 -0.00036
H17 0.00078 0.00144 0.00117
H18 -0.00017 -0.00098 -0.00025
H19 0.00382 0.00017 0.00186
H20 0.00106 -0.00113 0.00105
H21 0.00030 -0.00035 -0.00100
H22 0.01533 0.02516 0.00529
H23 -0.00013 0.00105 -0.00029
H24 -0.00065 -0.00092 -0.00045
H25 0.00002 0.00063 -0.00062
H26 -0.00009 -0.00064 0.00273
H27 -0.00008 0.00194 0.00057
H28 0.00278 -0.00272 -0.00548
Mg1 -0.00299 -0.00739 0.00068
Mg2 0.00265 0.00415 -0.00056
Mg3 0.00024 0.00097 0.00011
Mg4 0.00014 -0.00237 0.00189
Mg5 -0.00952 -0.01255 0.00119
Mg6 -0.00217 0.00263 0.00044
Mg7 -0.00012 -0.00005 0.00004
Mg8 -0.00016 -0.00023 0.00166
S1 0.00014 0.00146 -0.00003
S2 -0.00112 -0.00183 0.00053
S3 0.00015 -0.00003 -0.00138
S4 0.00108 -0.00089 0.00033
Ca1 -0.00119 -0.00190 -0.00122
Ca2 0.00036 0.00051 -0.00238
Ca3 -0.00059 0.00421 0.00015
Ca4 0.00006 0.00168 -0.00131
Ca5 0.00000 -0.00246 0.00054
Ca6 0.00063 -0.00125 -0.00085
Ca7 -0.00083 0.00272 -0.00762
Ca8 0.00037 0.00243 0.00023
Ca9 0.00035 0.00021 -0.00157
Ca10 -0.00114 -0.00643 -0.00027

H22 moved by 0.00279 0.00334 0.01436; energy -37721.191579
H1 0.00011 0.00050 -0.00098
H2 -0.00025 0.00040 -0.00086
H3 -0.00235 -0.00066 0.00280
H4 -0.00023 -0.00148 0.00011
H5 -0.00126 -0.00110 -0.00096
H6 -0.00026 -0.00008 -0.00072
H7 -0.00058 0.00050 0.00014
H8 -0.00285 0.00141 0.00118
H9 0.00017 0.00112 0.00055
H10 0.00070 0.00022 -0.00178
H11 0.00145 0.00120 0.00193
H12 0.00006 0.00003 0.00191
H13 0.00013 0.00064 0.00126
H14 -0.00080 0.00036 0.00075
H15 -0.00002 0.00095 0.00053
H16 -0.00023 0.00006 -0.00068
H17 0.00581 -0.00167 0.00645
H18 0.00022 -0.00066 -0.00030
H19 0.00353 -0.00260 0.00093
H20 0.00022 -0.00077 -0.00021
H21 0.00033 0.00037 -0.00131
H22 -0.01296 -0.01112 -0.04482
H23 0.00013 0.00107 0.00120
H24 0.00010 0.00075 0.00068
H25 -0.00004 0.00100 0.00142
H26 0.00001 -0.00006 0.00289
H27 -0.00019 0.00148 0.00174
H28 -0.00233 0.00542 0.00711
Mg1 0.00098 0.00150 0.00792
Mg2 -0.00148 -0.00192 -0.00037
Mg3 0.00011 0.00089 -0.00030
Mg4 -0.00016 -0.00353 -0.00107
Mg5 0.00882 0.00260 0.00978
Mg6 0.00117 -0.00115 0.00117
Mg7 0.00003 -0.00011 0.00012
Mg8 0.00012 -0.00100 -0.00036
S1 -0.00068 0.00133 0.00137
S2 -0.00104 -0.00168 0.00103
S3 0.00099 0.00019 0.00230
S4 0.00097 -0.00097 0.00133
Ca1 0.00033 -0.00060 -0.00328
Ca2 -0.00104 0.00255 -0.00189
Ca3 -0.00033 0.00077 0.00002
Ca4 -0.00012 -0.00338 -0.00130
Ca5 -0.00069 0.00073 0.00075
Ca6 -0.00054 -0.00155 -0.00409
Ca7 0.00197 0.00713 -0.00385
Ca8 0.00038 0.00176 0.00087
Ca9 0.00012 -0.00196 -0.00159
Ca10 0.00147 0.00113 0.01048

H22 moved by -0.00279 -0.00334 -0.01436; energy -37721.191596
H1 -0.00002 0.00003 0.00005
H2 0.00017 0.00034 0.00123
H3 0.00235 0.00040 -0.00042
H4 -0.00011 0.00034 -0.00132
H5 0.00144 0.00093 0.00059
H6 -0.00023 -0.00012 0.00105
H7 -0.00022 -0.00221 0.00015
H8 0.00259 -0.00077 -0.00143
H9 -0.00011 0.00004 0.00017
H10 -0.00038 0.00008 0.00088
H11 -0.00195 -0.00088 -0.00134
H12 0.00020 0.00035 0.00132
H13 -0.00018 0.00049 -0.00080
H14 0.00016 -0.00044 0.00083
H15 0.00033 0.00007 0.00004
H16 0.00000 -0.00011 0.00011
H17 -0.00545 0.00117 -0.00414
H18 -0.00009 0.00009 -0.00174
H19 -0.00326 0.00268 -0.00212
H20 -0.00008 0.00016 0.00113
H21 0.00027 -0.00011 -0.00027
H22 0.01290 0.01169 0.04294
H23 -0.00011 0.00055 -0.00097
H24 -0.00042 -0.00092 0.00056
H25 0.00007 -0.00061 -0.00133
H26 -0.00011 0.00049 0.00223
H27 -0.00009 0.00125 -0.00059
H28 0.00336 -0.00556 -0.00507
Mg1 -0.00147 -0.00191 -0.00851
Mg2 0.00077 0.00260 -0.00305
Mg3 0.00032 -0.00036 0.00160
Mg4 0.00026 -0.00177 0.00301
Mg5 -0.00910 -0.00422 -0.00967
Mg6 -0.00019 0.00133 -0.00213
Mg7 -0.00019 -0.00137 0.00114
Mg8 -0.00034 0.00041 0.00269
S1 0.00059 0.00146 -0.00244
S2 -0.00071 -0.00072 -0.00155
S3 -0.00037 0.00000 -0.00369
S4 0.00080 0.00000 -0.00182
Ca1 -0.00092 -0.00027 -0.00016
Ca2 0.00057 -0.00078 -0.00261
Ca3 -0.00050 0.00082 0.00060
Ca4 -0.00008 0.00033 -0.00183
Ca5 0.00018 0.00014 0.00170
Ca6 0.00040 0.00099 0.00083
Ca7 -0.00153 -0.00482 0.00137
Ca8 0.00037 -0.00046 0.00056
Ca9 0.00055 -0.00093 -0.00164
Ca10 -0.00043 0.00011 -0.00611

H23 moved by 0.01500 0.00000 0.00000; energy -37721.191639
H1 0.00029 0.00002 -0.00015
H2 -0.00024 0.00048 0.00028
H3 -0.00052 -0.00013 0.00117
H4 0.00021 -0.00072 -0.00064
H5 -0.00005 -0.00051 -0.00034
H6 -0.00030 -0.00026 0.00037
H7 0.00132 -0.00128 0.00022
H8 0.00167 -0.00139 -0.00421
H9 0.00102 -0.00116 0.00161
H10 -0.00051 0.00009 -0.00040
H11 0.00401 0.00222 0.00703
H12 -0.00029 0.00010 0.00148
H13 0.00249 0.00135 0.00583
H14 -0.00125 0.00001 0.00084
H15 0.00155 0.00357 -0.00164
H16 0.00018 0.00018 -0.00087
H17 0.00094 -0.00031 0.00124
H18 -0.00020 0.00007 -0.00102
H19 -0.00012 0.00064 -0.00024
H20 0.00023 -0.00016 0.00033
H21 -0.00040 0.00007 -0.00082
H22 0.00071 0.00016 -0.00048
H23 -0.04005 -0.00182 -0.00207
H24 -0.00014 -0.00009 0.00057
H25 0.00304 -0.00001 0.00006
H26 0.00035 0.00028 0.00275
H27 0.00292 0.00067 -0.00482
H28 -0.00030 -0.00006 0.00089
Mg1 -0.00018 -0.00041 -0.00073
Mg2 -0.00024 0.00224 -0.00356
Mg3 -0.00168 0.00011 0.00093
Mg4 0.00160 0.00003 0.00015
Mg5 -0.00004 -0.00005 0.00086
Mg6 0.00004 -0.00087 0.00157
Mg7 0.00149 -0.00071 0.00030
Mg8 0.00528 -0.00158 0.00157
S1 0.00228 -0.00258 0.00144
S2 -0.00399 -0.00109 -0.00055
S3 0.00271 0.00343 -0.00239
S4 0.00233 -0.00088 -0.00009
Ca1 0.01050 -0.00016 -0.00216
Ca2 0.00021 -0.00028 -0.00308
Ca3 -0.00221 0.00093 0.00050
Ca4 -0.00021 -0.00150 -0.00105
Ca5 0.00781 -0.00017 0.00102
Ca6 -0.00252 -0.00017 -0.00170
Ca7 0.00009 0.00225 -0.00054
Ca8 0.00180 0.00033 0.00071
Ca9 0.00050 -0.00147 -0.00214
Ca10 -0.00213 0.00059 0.00196

H23 moved by -0.01500 0.00000 0.00000; energy -37721.191638
H1 -0.00019 0.00050 -0.00079
H2 0.00017 0.00025 0.00009
H3 0.00052 -0.00014 0.00118
H4 -0.00054 -0.00041 -0.00056
H5 0.00016 0.00032 0.00003
H6 -0.00018 0.00005 -0.00005
H7 -0.00212 -0.00044 0.00007
H8 -0.00193 0.00201 0.00395
H9 -0.00095 0.00234 -0.00091
H10 0.00082 0.00021 -0.00049
H11 -0.00454 -0.00194 -0.00653
H12 0.00054 0.00029 0.00174
H13 -0.00252 -0.00021 -0.00530
H14 0.00061 -0.00009 0.00073
H15 -0.00124 -0.00252 0.00219
H16 -0.00041 -0.00024 0.00030
H17 -0.00052 -0.00022 0.00112
H18 0.00032 -0.00062 -0.00102
H19 0.00042 -0.00056 -0.00091
H20 -0.00009 -0.00044 0.00058
H21 0.00099 0.00019 -0.00076
H22 -0.00104 0.00024 -0.00041
H23 0.04017 0.00227 0.00222
H24 -0.00018 -0.00008 0.00067
H25 -0.00298 0.00039 0.00002
H26 -0.00044 0.00015 0.00235
H27 -0.00322 0.00206 0.00605
H28 0.00130 -0.00002 0.00118
Mg1 -0.00040 0.00003 0.00015
Mg2 -0.00047 -0.00156 0.00012
Mg3 0.00210 0.00041 0.00038
Mg4 -0.00252 -0.00480 0.00189
Mg5 0.00011 -0.00148 -0.00082
Mg6 0.00095 0.00104 -0.00254
Mg7 -0.00164 -0.00078 0.00095
Mg8 -0.00458 0.00163 0.00093
S1 -0.00236 0.00536 -0.00251
S2 0.00224 -0.00143 -0.00002
S3 -0.00209 -0.00326 0.00100
S4 -0.00056 -0.00009 -0.00040
Ca1 -0.01109 -0.00059 -0.00142
Ca2 -0.00068 0.00204 -0.00140
Ca3 0.00138 0.00067 0.00010
Ca4 0.00001 -0.00155 -0.00206
Ca5 -0.00833 0.00105 0.00140
Ca6 0.00237 -0.00037 -0.00154
Ca7 0.00036 0.00002 -0.00185
Ca8 -0.00105 0.00098 0.00072
Ca9 0.00017 -0.00143 -0.00108
Ca10 0.00315 0.00075 0.00128

H23 moved by 0.00303 0.01469 0.00000; energy -37721.191584
H1 -0.00004 0.00060 -0.00083
H2 -0.00009 0.00085 0.00020
H3 -0.00009 -0.00083 0.00152
H4 -0.00026 0.00030 -0.00047
H5 -0.00050 0.00027 0.00016
H6 -0.00033 -0.00019 0.00049
H7 -0.00002 -0.00134 -0.00025
H8 -0.00029 -0.00096 -0.00018
H9 -0.00126 0.00120 -0.00039
H10 -0.00001 -0.00019 0.00039
H11 0.00123 -0.00074 0.00253
H12 0.00060 0.00105 0.00185
H13 0.00118 0.00000 0.00255
H14 -0.00087 0.00003 0.00035
H15 0.00248 0.00308 -0.00148
H16 0.00012 0.00047 -0.00099
H17 0.00033 -0.00058 0.00145
H18 0.00018 0.00132 -0.00121
H19 0.00074 0.00062 -0.00008
H20 0.00013 -0.00036 0.00050
H21 0.00015 -0.00008 -0.00118
H22 0.00000 -0.00004 -0.00013
H23 -0.01039 -0.04703 -0.00235
H24 -0.00017 0.00015 0.00058
H25 0.00066 -0.00045 0.00001
H26 -0.00051 0.00130 0.00254
H27 -0.00010 0.00057 0.00047
H28 0.00072 0.00002 0.00054
Mg1 -0.00044 -0.00035 -0.00064
Mg2 -0.00010 0.00186 -0.00161
Mg3 0.00159 -0.00331 0.00097
Mg4 -0.00023 0.00470 0.00095
Mg5 0.00024 -0.00067 -0.00036
Mg6 0.00012 0.00120 0.00098
Mg7 -0.00148 -0.00387 0.00148
Mg8 0.00254 0.00715 0.00150
S1 -0.00289 0.00479 -0.00255
S2 -0.00169 0.01194 0.00670
S3 0.00366 0.00541 -0.00328
S4 0.00140 0.00041 0.00016
Ca1 0.00203 0.00674 -0.00764
Ca2 -0.00092 0.00156 -0.00371
Ca3 -0.00089 -0.00093 0.00031
Ca4 0.00000 -0.00295 -0.00130
Ca5 0.00161 0.00652 0.00254
Ca6 -0.00036 0.00132 -0.00122
Ca7 0.00104 0.00217 -0.00224
Ca8 0.00072 -0.00150 0.00189
Ca9 0.00026 -0.00218 -0.00072
Ca10 0.00022 0.00094 0.00121

H23 moved by -0.00303 -0.01469 0.00000; energy -37721.191561
H1 0.00014 -0.00008 -0.00011
H2 0.00002 -0.00012 0.00016
H3 0.00008 0.00056 0.00082
H4 -0.00008 -0.00142 -0.00073
H5 0.00063 -0.00046 -0.00048
H6 -0.00015 -0.00002 -0.00017
H7 -0.00077 -0.00039 0.00055
H8 0.00003 0.00162 -0.00001
H9 0.00131 -0.00005 0.00111
H10 0.00033 0.00051 -0.00130
H11 -0.00172 0.00108 -0.00191
H12 -0.00034 -0.00067 0.00138
H13 -0.00125 0.00112 -0.00212
H14 0.00023 -0.00010 0.00122
H15 -0.00213 -0.00203 0.00203
H16 -0.00035 -0.00053 0.00042
H17 0.00010 0.00005 0.00090
H18 -0.00005 -0.00189 -0.00082
H19 -0.00046 -0.00054 -0.00108
H20 0.00001 -0.00025 0.00041
H21 0.00045 0.00035 -0.00041
H22 -0.00033 0.00045 -0.00076
H23 0.00981 0.04873 0.00274
H24 -0.00015 -0.00032 0.00066
H25 -0.00062 0.00084 0.00007
H26 0.00042 -0.00088 0.00258
H27 -0.00013 0.00216 0.00061
H28 0.00028 -0.00009 0.00153
Mg1 -0.00013 -0.00004 0.00006
Mg2 -0.00060 -0.00117 -0.00183
Mg3 -0.00116 0.00385 0.00035
Mg4 0.00020 -0.00998 0.00096
Mg5 -0.00017 -0.00087 0.00040
Mg6 0.00086 -0.00102 -0.00194
Mg7 0.00131 0.00240 -0.00023
Mg8 -0.00206 -0.00739 0.00090
S1 0.00285 -0.00200 0.00150
S2 -0.00008 -0.01420 -0.00710
S3 -0.00310 -0.00525 0.00192
S4 0.00038 -0.00140 -0.00064
Ca1 -0.00261 -0.00760 0.00432
Ca2 0.00043 0.00022 -0.00077
Ca3 0.00003 0.00254 0.00029
Ca4 -0.00020 -0.00011 -0.00184
Ca5 -0.00214 -0.00627 -0.00054
Ca6 0.00022 -0.00191 -0.00202
Ca7 -0.00057 0.00013 -0.00014
Ca8 0.00004 0.00281 -0.00046
Ca9 0.00042 -0.00072 -0.00250
Ca10 0.00080 0.00037 0.00203

H23 moved by 0.00279 0.00334 0.01436; energy -37721.191526
H1 0.00010 -0.00004 -0.00005
H2 -0.00006 0.00033 0.00080
H3 -0.00009 0.00030 0.00276
H4 -0.00020 -0.00057 -0.00142
H5 -0.00038 0.00047 0.00015
H6 -0.00019 -0.00006 0.00112
H7 0.00005 -0.00167 0.00073
H8 -0.00247 0.00150 0.00210
H9 0.00097 -0.00061 0.00035
H10 0.00017 0.00062 0.00103
H11 0.00510 0.00200 0.00482
H12 0.00036 0.00039 0.00203
H13 0.00294 0.00113 0.00388
H14 0.00059 -0.00026 0.00209
H15 -0.00086 -0.00060 -0.00020
H16 -0.00010 -0.00031 0.00005
H17 0.00034 -0.00018 0.00209
H18 0.00010 0.00044 -0.00213
H19 0.00062 0.00073 -0.00015
H20 0.00002 -0.00033 0.00125
H21 0.00027 -0.00035 -0.00005
H22 -0.00024 0.00059 0.00065
H23 -0.01000 -0.01198 -0.05327
H24 -0.00018 -0.00021 0.00116
H25 0.00056 -0.00004 -0.00097
H26 -0.00029 0.00046 0.00307
H27 -0.00199 0.00161 0.00175
H28 -0.00077 -0.00025 0.00226
Mg1 -0.00043 -0.00068 -0.00285
Mg2 -0.00065 0.00233 -0.00383
Mg3 0.00104 -0.00055 0.00122
Mg4 0.00073 -0.00135 0.00860
Mg5 0.00024 -0.00158 -0.00216
Mg6 0.00111 0.00140 -0.00208
Mg7 -0.00095 -0.00154 0.00162
Mg8 0.00118 0.00069 0.00935
S1 0.00037 0.00025 -0.00212
S2 -0.00154 0.00751 0.00173
S3 0.00064 0.00104 -0.00293
S4 0.00113 0.00012 -0.00121
Ca1 0.00134 -0.00435 0.01755
Ca2 -0.00074 -0.00006 -0.00438
Ca3 -0.00033 0.00138 0.00107
Ca4 -0.00009 -0.00141 -0.00258
Ca5 0.00149 0.00268 0.00863
Ca6 -0.00041 0.00078 -0.00124
Ca7 0.00084 0.00062 -0.00277
Ca8 0.00027 0.00108 0.00130
Ca9 0.00033 -0.00096 -0.00238
Ca10 0.00005 -0.00054 0.00355

H23 moved by -0.00279 -0.00334 -0.01436; energy -37721.191519
H1 0.00000 0.00056 -0.00089
H2 -0.00002 0.00040 -0.00043
H3 0.00008 -0.00056 -0.00040
H4 -0.00014 -0.00056 0.00023
H5 0.00051 -0.00066 -0.00047
H6 -0.00030 -0.00014 -0.00080
H7 -0.00086 -0.00004 -0.00043
H8 0.00224 -0.00087 -0.00232
H9 -0.00090 0.00176 0.00038
H10 0.00014 -0.00031 -0.00193
H11 -0.00569 -0.00172 -0.00428
H12 -0.00011 0.00000 0.00119
H13 -0.00295 0.00000 -0.00338
H14 -0.00122 0.00018 -0.00052
H15 0.00115 0.00160 0.00078
H16 -0.00014 0.00024 -0.00062
H17 0.00009 -0.00035 0.00026
H18 0.00003 -0.00103 0.00011
H19 -0.00033 -0.00066 -0.00100
H20 0.00012 -0.00027 -0.00034
H21 0.00032 0.00062 -0.00154
H22 -0.00008 -0.00019 -0.00154
H23 0.00993 0.01449 0.05283
H24 -0.00014 0.00003 0.00008
H25 -0.00052 0.00043 0.00104
H26 0.00020 -0.00004 0.00204
H27 0.00172 0.00111 -0.00064
H28 0.00174 0.00018 -0.00018
Mg1 -0.00014 0.00030 0.00226
Mg2 -0.00005 -0.00166 0.00038
Mg3 -0.00061 0.00107 0.00008
Mg4 -0.00063 -0.00394 -0.00667
Mg5 -0.00016 0.00004 0.00220
Mg6 -0.00014 -0.00124 0.00110
Mg7 0.00079 0.00005 -0.00037
Mg8 -0.00123 -0.00119 -0.00703
S1 -0.00046 0.00258 0.00103
S2 -0.00023 -0.00986 -0.00227
S3 0.00000 -0.00080 0.00152
S4 0.00065 -0.00110 0.00071
Ca1 -0.00195 0.00298 -0.01988
Ca2 0.00026 0.00182 -0.00009
Ca3 -0.00051 0.00024 -0.00047
Ca4 -0.00011 -0.00163 -0.00054
Ca5 -0.00202 -0.00236 -0.00654
Ca6 0.00026 -0.00134 -0.00199
Ca7 -0.00038 0.00165 0.00040
Ca8 0.00048 0.00024 0.00011
Ca9 0.00034 -0.00193 -0.00083
Ca10 0.00097 0.00186 -0.00034

H24 moved by 0.01500 0.00000 0.00000; energy -37721.191575
H1 0.00061 -0.00110 0.00089
H2 0.00212 0.00037 0.00016
H3 0.00158 -0.00018 0.00115
H4 -0.00032 -0.00054 -0.00057
H5 -0.00100 -0.00009 -0.00013
H6 -0.00020 -0.00072 0.00020
H7 -0.00082 -0.00084 0.00017
H8 -0.00031 0.00035 -0.00012
H9 0.00005 0.00043 0.00070
H10 0.00041 -0.00034 -0.00057
H11 -0.00019 0.00012 0.00025
H12 0.00235 0.00018 0.00163
H13 0.00002 0.00043 0.00045
H14 0.01063 -0.00171 0.00311
H15 0.00016 0.00067 -0.00004
H16 0.00042 0.00131 -0.00162
H17 -0.00062 -0.00022 0.00121
H18 0.00014 -0.00030 -0.00105
H19 0.00037 0.00003 -0.00063
H20 0.00008 0.00030 0.00043
H21 0.00066 0.00011 -0.00080
H22 -0.00004 0.00067 -0.00031
H23 0.00002 0.00080 0.00009
H24 -0.04840 0.00038 0.00069
H25 -0.00015 0.00020 0.00005
H26 -0.00109 0.00025 0.00256
H27 -0.00013 0.00149 0.00031
H28 0.01146 0.00175 -0.00141
Mg1 -0.00363 -0.00013 -0.00031
Mg2 -0.00052 0.00109 -0.00207
Mg3 0.00061 0.00027 0.00062
Mg4 0.00004 -0.00264 0.00095
Mg5 0.00548 -0.00080 0.00007
Mg6 0.00049 -0.00065 -0.00016
Mg7 -0.00039 -0.00074 0.00066
Mg8 -0.00013 -0.00029 0.00120
S1 -0.00007 0.00131 0.00034
S2 -0.00065 -0.00118 -0.00019
S3 0.00029 0.00023 -0.00156
S4 0.00077 -0.00050 -0.00030
Ca1 -0.00157 -0.00038 -0.00166
Ca2 -0.00045 0.00129 -0.00235
Ca3 0.00076 0.00069 0.00026
Ca4 0.00864 -0.00383 -0.00178
Ca5 -0.00060 0.00040 0.00146
Ca6 0.00373 -0.00035 -0.00158
Ca7 0.00072 0.00070 -0.00107
Ca8 -0.00068 0.00072 0.00076
Ca9 0.00850 0.00032 -0.00149
Ca10 0.00087 0.00068 0.00140

H24 moved by -0.01500 0.00000 0.00000; energy -37721.191580
H1 -0.00053 0.00162 -0.00183
H2 -0.00219 0.00037 0.00022
H3 -0.00159 -0.00008 0.00120
H4 -0.00002 -0.00058 -0.00063
H5 0.00112 -0.00011 -0.00021
H6 -0.00029 0.00051 0.00012
H7 0.00002 -0.00089 0.00013
H8 0.00006 0.00029 -0.00010
H9 0.00001 0.00073 0.00002
H10 -0.00009 0.00065 -0.00033
H11 -0.00034 0.00019 0.00032
H12 -0.00209 0.00021 0.00158
H13 -0.00005 0.00070 0.00001
H14 -0.01135 0.00166 -0.00158
H15 0.00015 0.00035 0.00061
H16 -0.00064 -0.00137 0.00106
H17 0.00105 -0.00038 0.00116
H18 -0.00001 -0.00026 -0.00099
H19 -0.00007 0.00006 -0.00051
H20 0.00006 -0.00091 0.00048
H21 -0.00006 0.00015 -0.00079
H22 -0.00029 -0.00027 -0.00059
H23 -0.00001 0.00082 0.00014
H24 0.04808 0.00061 0.00077
H25 0.00019 0.00017 0.00004
H26 0.00100 0.00023 0.00257
H27 -0.00015 0.00123 0.00084
H28 -0.01038 -0.00180 0.00345
Mg1 0.00305 -0.00027 -0.00028
Mg2 -0.00018 -0.00040 -0.00137
Mg3 -0.00018 0.00026 0.00068
Mg4 0.00007 -0.00265 0.00099
Mg5 -0.00541 -0.00086 -0.00006
Mg6 0.00049 0.00083 -0.00082
Mg7 0.00023 -0.00075 0.00060
Mg8 -0.00009 -0.00030 0.00112
S1 0.00001 0.00150 -0.00141
S2 -0.00110 -0.00122 -0.00033
S3 0.00031 -0.00001 0.00017
S4 0.00101 -0.00048 -0.00018
Ca1 0.00097 -0.00048 -0.00176
Ca2 -0.00005 0.00050 -0.00214
Ca3 -0.00159 0.00090 0.00034
Ca4 -0.00825 0.00026 -0.00143
Ca5 0.00009 0.00046 0.00098
Ca6 -0.00387 -0.00029 -0.00164
Ca7 -0.00023 0.00158 -0.00131
Ca8 0.00143 0.00060 0.00066
Ca9 -0.00841 -0.00373 -0.00182
Ca10 0.00016 0.00064 0.00184

H24 moved by 0.00303 0.01469 0.00000; energy -37721.191513
H1 -0.00139 0.00076 -0.00197
H2 0.00038 -0.00126 0.00026
H3 0.00028 0.00073 0.00064
H4 -0.00007 -0.00093 -0.00057
H5 -0.00017 -0.00035 0.00255
H6 -0.00047 0.00094 -0.00004
H7 -0.00041 -0.00039 -0.00001
H8 -0.00019 0.00098 0.00021
H9 0.00005 0.00090 -0.00001
H10 -0.00101 0.00067 0.00004
H11 -0.00023 0.00047 0.00036
H12 0.00051 0.00117 0.00335
H13 -0.00049 0.00094 -0.00039
H14 -0.00242 -0.00173 0.00009
H15 0.00014 0.00097 -0.00013
H16 0.00149 0.00109 -0.00223
H17 0.00016 0.00779 -0.00146
H18 -0.00006 -0.00060 -0.00099
H19 0.00020 -0.00051 -0.00032
H20 0.00034 0.00178 0.00038
H21 0.00027 0.00057 -0.00084
H22 0.00106 0.00088 0.00007
H23 0.00000 0.00104 -0.00007
H24 -0.00978 -0.05600 -0.00355
H25 -0.00003 0.00072 -0.00103
H26 -0.00014 0.00635 0.00613
H27 0.00030 0.00176 -0.00010
H28 0.00710 -0.00097 -0.00068
Mg1 -0.00095 0.00071 -0.00172
Mg2 -0.00037 -0.00103 -0.00129
Mg3 0.00024 0.00049 -0.00224
Mg4 -0.00021 -0.00350 0.00134
Mg5 0.00112 0.01595 0.00531
Mg6 0.00049 -0.00180 -0.00025
Mg7 -0.00006 -0.00059 -0.00045
Mg8 0.00015 -0.00138 0.00154
S1 0.00019 0.00018 0.00074
S2 -0.00140 0.00032 0.00016
S3 0.00006 -0.00115 0.00006
S4 0.00137 0.00099 -0.00005
Ca1 -0.00051 0.00002 -0.00012
Ca2 0.00121 -0.00160 -0.00184
Ca3 -0.00018 0.00180 0.00212
Ca4 0.00063 0.00682 -0.00125
Ca5 0.00022 0.00038 0.00021
Ca6 0.00067 0.00885 -0.00246
Ca7 -0.00113 -0.00273 -0.00046
Ca8 0.00018 0.00139 0.00149
Ca9 0.00282 0.00742 -0.00120
Ca10 0.00004 0.00069 0.00064

H24 moved by -0.00303 -0.01469 0.00000; energy -37721.191520
H1 0.00149 -0.00023 0.00103
H2 -0.00046 0.00201 0.00009
H3 -0.00028 -0.00101 0.00172
H4 -0.00027 -0.00019 -0.00063
H5 0.00029 0.00013 -0.00289
H6 -0.00001 -0.00114 0.00036
H7 -0.00039 -0.00132 0.00031
H8 -0.00006 -0.00034 -0.00043
H9 0.00001 0.00025 0.00073
H10 0.00132 -0.00036 -0.00093
H11 -0.00030 -0.00016 0.00022
H12 -0.00027 -0.00079 -0.00015
H13 0.00044 0.00019 0.00085
H14 0.00190 0.00163 0.00150
H15 0.00017 0.00005 0.00070
H16 -0.00174 -0.00113 0.00167
H17 0.00026 -0.00819 0.00375
H18 0.00018 0.00004 -0.00105
H19 0.00009 0.00059 -0.00083
H20 -0.00019 -0.00237 0.00054
H21 0.00032 -0.00030 -0.00074
H22 -0.00137 -0.00048 -0.00096
H23 0.00001 0.00057 0.00030
H24 0.00992 0.05509 0.00419
H25 0.00007 -0.00034 0.00111
H26 0.00005 -0.00598 -0.00108
H27 -0.00057 0.00096 0.00124
H28 -0.00614 0.00086 0.00276
Mg1 0.00037 -0.00108 0.00117
Mg2 -0.00034 0.00171 -0.00214
Mg3 0.00018 0.00001 0.00356
Mg4 0.00031 -0.00179 0.00060
Mg5 -0.00110 -0.01625 -0.00435
Mg6 0.00049 0.00197 -0.00074
Mg7 -0.00010 -0.00091 0.00170
Mg8 -0.00037 0.00080 0.00078
S1 -0.00025 0.00263 -0.00181
S2 -0.00034 -0.00273 -0.00069
S3 0.00054 0.00136 -0.00144
S4 0.00040 -0.00198 -0.00046
Ca1 -0.00008 -0.00088 -0.00332
Ca2 -0.00167 0.00338 -0.00265
Ca3 -0.00066 -0.00021 -0.00151
Ca4 -0.00065 -0.01001 -0.00189
Ca5 -0.00074 0.00048 0.00222
Ca6 -0.00084 -0.00933 -0.00095
Ca7 0.00156 0.00503 -0.00193
Ca8 0.00058 -0.00008 -0.00006
Ca9 -0.00275 -0.01079 -0.00209
Ca10 0.00099 0.00064 0.00259

H24 moved by 0.00279 0.00334 0.01436; energy -37721.191628
H1 0.00211 -0.00245 0.00015
H2 0.00037 0.00056 -0.00063
H3 0.00024 -0.00009 0.00038
H4 0.00024 -0.00062 0.00045
H5 -0.00016 0.00308 0.00684
H6 -0.00045 -0.00001 -0.00056
H7 -0.00039 -0.00118 0.00031
H8 -0.00020 0.00141 0.00045
H9 0.00009 0.00035 0.00104
H10 -0.00113 0.00106 -0.00069
H11 -0.00028 0.00024 0.00077
H12 0.00050 0.00051 0.00194
H13 0.00054 0.00002 0.00007
H14 0.00223 -0.00113 -0.00151
H15 0.00013 0.00045 0.00091
H16 -0.00188 -0.00213 -0.00018
H17 0.00013 0.00132 -0.00096
H18 -0.00035 -0.00018 0.00016
H19 0.00019 -0.00010 -0.00032
H20 0.00029 0.00021 -0.00028
H21 0.00029 0.00004 -0.00102
H22 0.00120 0.00125 -0.00065
H23 -0.00004 0.00083 0.00063
H24 -0.00911 -0.01721 -0.03829
H25 0.00007 -0.00013 0.00187
H26 -0.00016 0.00554 0.00325
H27 -0.00071 0.00093 0.00045
H28 0.00206 -0.00050 -0.00220
Mg1 -0.00090 0.00065 0.00101
Mg2 -0.00052 0.00123 -0.00160
Mg3 0.00028 -0.00056 -0.00207
Mg4 0.00041 -0.00240 -0.00007
Mg5 0.00103 0.00760 0.01364
Mg6 0.00059 0.00028 -0.00014
Mg7 -0.00010 -0.00150 -0.00008
Mg8 -0.00045 -0.00022 0.00017
S1 0.00151 0.00175 0.00222
S2 -0.00131 -0.00052 0.00066
S3 -0.00128 0.00043 0.00127
S4 0.00128 0.00005 0.00069
Ca1 -0.00047 -0.00013 -0.00101
Ca2 0.00003 0.00036 -0.00131
Ca3 -0.00011 0.00332 -0.00376
Ca4 0.00228 0.00003 0.00524
Ca5 0.00134 -0.00013 -0.00102
Ca6 0.00054 -0.00257 0.00956
Ca7 0.00005 -0.00068 -0.00007
Ca8 0.00009 0.00047 -0.00018
Ca9 0.00095 0.00076 0.00518
Ca10 -0.00104 -0.00028 -0.00074

H24 moved by -0.00279 -0.00334 -0.01436; energy -37721.191613
H1 -0.00200 0.00296 -0.00110
H2 -0.00045 0.00018 0.00097
H3 -0.00024 -0.00019 0.00198
H4 -0.00057 -0.00050 -0.00165
H5 0.00027 -0.00322 -0.00705
H6 -0.00003 -0.00019 0.00088
H7 -0.00041 -0.00054 -0.00001
H8 -0.00006 -0.00075 -0.00068
H9 -0.00003 0.00081 -0.00032
H10 0.00144 -0.00075 -0.00022
H11 -0.00025 0.00007 -0.00019
H12 -0.00025 -0.00011 0.00130
H13 -0.00059 0.00111 0.00039
H14 -0.00278 0.00105 0.00312
H15 0.00018 0.00057 -0.00034
H16 0.00165 0.00207 -0.00040
H17 0.00029 -0.00193 0.00333
H18 0.00048 -0.00039 -0.00220
H19 0.00010 0.00018 -0.00084
H20 -0.00015 -0.00082 0.00119
H21 0.00030 0.00022 -0.00057
H22 -0.00151 -0.00083 -0.00025
H23 0.00005 0.00079 -0.00039
H24 0.00896 0.01561 0.03949
H25 -0.00003 0.00051 -0.00180
H26 0.00007 -0.00515 0.00189
H27 0.00045 0.00181 0.00070
H28 -0.00116 0.00040 0.00428
Mg1 0.00031 -0.00101 -0.00155
Mg2 -0.00019 -0.00055 -0.00182
Mg3 0.00015 0.00111 0.00337
Mg4 -0.00031 -0.00290 0.00201
Mg5 -0.00098 -0.00805 -0.01300
Mg6 0.00039 -0.00012 -0.00082
Mg7 -0.00006 0.00002 0.00132
Mg8 0.00023 -0.00037 0.00215
S1 -0.00160 0.00104 -0.00330
S2 -0.00043 -0.00189 -0.00117
S3 0.00191 -0.00023 -0.00267
S4 0.00049 -0.00103 -0.00117
Ca1 -0.00012 -0.00074 -0.00245
Ca2 -0.00051 0.00141 -0.00318
Ca3 -0.00073 -0.00167 0.00434
Ca4 -0.00254 -0.00306 -0.00838
Ca5 -0.00183 0.00098 0.00346
Ca6 -0.00066 0.00241 -0.01350
Ca7 0.00042 0.00297 -0.00232
Ca8 0.00066 0.00085 0.00163
Ca9 -0.00036 -0.00374 -0.00842
Ca10 0.00204 0.00160 0.00398

H25 moved by 0.01500 0.00000 0.00000; energy -37721.191637
H1 -0.00005 0.00056 -0.00077
H2 0.00034 0.00028 0.00012
H3 0.00064 -0.00016 0.00116
H4 -0.00046 -0.00045 -0.00054
H5 -0.00018 0.00020 0.00001
H6 -0.00001 0.00006 -0.00006
H7 -0.00119 -0.00087 0.00032
H8 0.00145 0.00154 0.00328
H9 0.00085 0.00186 -0.00067
H10 0.00092 0.00010 -0.00051
H11 0.00367 -0.00133 -0.00559
H12 0.00050 0.00028 0.00174
H13 0.00291 -0.00070 -0.00591
H14 0.00018 0.00024 0.00024
H15 0.00151 -0.00166 0.00185
H16 -0.00015 -0.00037 0.00025
H17 -0.00053 -0.00020 0.00113
H18 0.00038 -0.00055 -0.00105
H19 -0.00009 -0.00042 -0.00086
H20 0.00007 -0.00044 0.00059
H21 0.00142 0.00038 -0.00089
H22 -0.00080 0.00033 -0.00041
H23 0.00301 0.00084 0.00009
H24 -0.00032 -0.00010 0.00070
H25 -0.04041 0.00005 0.00188
H26 -0.00039 0.00014 0.00235
H27 0.00320 0.00258 0.00673
H28 0.00100 -0.00030 0.00160
Mg1 -0.00073 0.00001 0.00009
Mg2 0.00001 -0.00144 0.00002
Mg3 0.00183 0.00042 0.00040
Mg4 0.00471 -0.00413 0.00197
Mg5 0.00021 -0.00138 -0.00068
Mg6 0.00030 0.00100 -0.00251
Mg7 -0.00198 -0.00077 0.00092
Mg8 0.00303 0.00235 0.00110
S1 0.00261 0.00580 -0.00268
S2 0.00063 -0.00195 -0.00040
S3 0.00291 -0.00379 0.00126
S4 -0.00234 0.00037 -0.00004
Ca1 -0.00341 -0.00037 -0.00163
Ca2 -0.00042 0.00217 -0.00131
Ca3 0.00089 0.00064 0.00020
Ca4 0.00006 -0.00137 -0.00207
Ca5 -0.00265 0.00066 0.00092
Ca6 0.00888 -0.00044 -0.00179
Ca7 0.00052 -0.00013 -0.00197
Ca8 -0.00103 0.00100 0.00069
Ca9 0.00022 -0.00162 -0.00108
Ca10 0.00829 0.00111 0.00178

H25 moved by -0.01500 0.00000 0.00000; energy -37721.191637
H1 0.00014 -0.00003 -0.00017
H2 -0.00042 0.00045 0.00024
H3 -0.00064 -0.00010 0.00120
H4 0.00012 -0.00066 -0.00066
H5 0.00031 -0.00040 -0.00033
H6 -0.00048 -0.00026 0.00038
H7 0.00039 -0.00086 0.00001
H8 -0.00170 -0.00092 -0.00354
H9 -0.00078 -0.00068 0.00137
H10 -0.00060 0.00020 -0.00039
H11 -0.00419 0.00161 0.00609
H12 -0.00024 0.00011 0.00148
H13 -0.00297 0.00185 0.00645
H14 -0.00081 -0.00033 0.00133
H15 -0.00121 0.00271 -0.00130
H16 -0.00008 0.00031 -0.00082
H17 0.00095 -0.00034 0.00121
H18 -0.00025 -0.00001 -0.00098
H19 0.00037 0.00050 -0.00028
H20 0.00007 -0.00016 0.00031
H21 -0.00083 -0.00011 -0.00070
H22 0.00048 0.00006 -0.00048
H23 -0.00302 0.00078 0.00014
H24 0.00001 -0.00007 0.00052
H25 0.04022 -0.00082 -0.00200
H26 0.00030 0.00029 0.00275
H27 -0.00346 0.00016 -0.00550
H28 -0.00001 0.00022 0.00048
Mg1 0.00015 -0.00039 -0.00068
Mg2 -0.00070 0.00212 -0.00345
Mg3 -0.00138 0.00010 0.00091
Mg4 -0.00354 -0.00057 0.00004
Mg5 -0.00014 -0.00014 0.00072
Mg6 0.00066 -0.00083 0.00155
Mg7 0.00179 -0.00073 0.00033
Mg8 -0.00411 -0.00234 0.00135
S1 -0.00265 -0.00304 0.00162
S2 -0.00238 -0.00044 -0.00011
S3 -0.00231 0.00398 -0.00265
S4 0.00411 -0.00147 -0.00050
Ca1 0.00282 -0.00047 -0.00178
Ca2 -0.00007 -0.00041 -0.00317
Ca3 -0.00173 0.00096 0.00040
Ca4 -0.00026 -0.00168 -0.00105
Ca5 0.00215 0.00022 0.00150
Ca6 -0.00902 -0.00006 -0.00150
Ca7 -0.00005 0.00240 -0.00042
Ca8 0.00179 0.00030 0.00074
Ca9 0.00045 -0.00127 -0.00213
Ca10 -0.00726 0.00028 0.00146

H25 moved by 0.00303 0.01469 0.00000; energy -37721.191577
H1 0.00016 0.00084 -0.00098
H2 0.00003 0.00081 0.00019
H3 0.00008 -0.00051 0.00141
H4 -0.00005 0.00083 -0.00082
H5 0.00055 0.00042 0.00022
H6 -0.00005 -0.00009 0.00010
H7 -0.00042 -0.00104 -0.00153
H8 0.00074 -0.00030 0.00122
H9 0.00125 0.00137 -0.00070
H10 0.00031 -0.00006 -0.00008
H11 -0.00011 -0.00132 -0.00020
H12 -0.00032 0.00137 0.00150
H13 -0.00023 -0.00032 0.00029
H14 -0.00010 -0.00009 0.00049
H15 -0.00103 0.00116 -0.00053
H16 -0.00023 0.00050 -0.00073
H17 0.00013 -0.00090 0.00145
H18 -0.00004 0.00053 -0.00092
H19 -0.00056 0.00042 -0.00014
H20 -0.00002 -0.00040 0.00072
H21 0.00044 0.00000 -0.00108
H22 -0.00026 -0.00022 0.00047
H23 0.00042 0.00021 0.00005
H24 -0.00018 0.00044 0.00018
H25 -0.00788 -0.04783 -0.00668
H26 0.00040 0.00105 0.00281
H27 0.00124 0.00092 0.00281
H28 0.00043 -0.00019 0.00097
Mg1 -0.00023 -0.00032 -0.00069
Mg2 -0.00086 0.00098 -0.00106
Mg3 -0.00116 -0.00290 0.00157
Mg4 0.00257 0.00440 0.00140
Mg5 -0.00011 -0.00081 -0.00060
Mg6 0.00104 0.00142 -0.00025
Mg7 0.00119 -0.00437 0.00095
Mg8 -0.00014 0.00719 0.00131
S1 0.00410 0.00797 -0.00369
S2 -0.00066 -0.00040 -0.00001
S3 -0.00244 0.00310 -0.00253
S4 0.00039 0.01358 0.00719
Ca1 -0.00072 0.00117 -0.00126
Ca2 0.00049 0.00179 -0.00326
Ca3 -0.00043 -0.00179 0.00151
Ca4 -0.00021 -0.00219 -0.00072
Ca5 -0.00073 0.00077 0.00064
Ca6 0.00134 0.00527 -0.00263
Ca7 -0.00054 0.00187 -0.00250
Ca8 0.00038 -0.00087 0.00078
Ca9 0.00044 -0.00279 -0.00122
Ca10 0.00160 0.00928 0.00454

H25 moved by -0.00303 -0.01469 0.00000; energy -37721.191571
H1 -0.00006 -0.00031 0.00004
H2 -0.00011 -0.00008 0.00017
H3 -0.00008 0.00024 0.00094
H4 -0.00028 -0.00196 -0.00038
H5 -0.00044 -0.00061 -0.00054
H6 -0.00044 -0.00012 0.00022
H7 -0.00039 -0.00069 0.00182
H8 -0.00098 0.00096 -0.00142
H9 -0.00117 -0.00020 0.00140
H10 0.00001 0.00037 -0.00082
H11 -0.00045 0.00164 0.00081
H12 0.00057 -0.00099 0.00173
H13 0.00023 0.00144 0.00010
H14 -0.00053 0.00002 0.00107
H15 0.00133 -0.00014 0.00110
H16 0.00000 -0.00056 0.00016
H17 0.00029 0.00037 0.00089
H18 0.00017 -0.00110 -0.00112
H19 0.00087 -0.00034 -0.00101
H20 0.00016 -0.00021 0.00019
H21 0.00016 0.00025 -0.00050
H22 -0.00007 0.00062 -0.00138
H23 -0.00040 0.00141 0.00018
H24 -0.00014 -0.00061 0.00105
H25 0.00753 0.04846 0.00701
H26 -0.00049 -0.00063 0.00231
H27 -0.00154 0.00179 -0.00171
H28 0.00056 0.00012 0.00110
Mg1 -0.00035 -0.00007 0.00012
Mg2 0.00015 -0.00028 -0.00237
Mg3 0.00158 0.00344 -0.00027
Mg4 -0.00190 -0.00948 0.00053
Mg5 0.00019 -0.00074 0.00064
Mg6 -0.00006 -0.00124 -0.00074
Mg7 -0.00134 0.00289 0.00031
Mg8 -0.00028 -0.00770 0.00101
S1 -0.00423 -0.00523 0.00266
S2 -0.00108 -0.00201 -0.00051
S3 0.00307 -0.00291 0.00115
S4 0.00136 -0.01437 -0.00754
Ca1 0.00013 -0.00205 -0.00217
Ca2 -0.00096 0.00001 -0.00122
Ca3 -0.00039 0.00339 -0.00089
Ca4 0.00001 -0.00087 -0.00241
Ca5 0.00023 0.00006 0.00180
Ca6 -0.00147 -0.00590 -0.00049
Ca7 0.00100 0.00043 0.00012
Ca8 0.00036 0.00218 0.00064
Ca9 0.00023 -0.00012 -0.00202
Ca10 -0.00054 -0.00857 -0.00180

H25 moved by 0.00279 0.00334 0.01436; energy -37721.191570
H1 -0.00013 -0.00020 -0.00012
H2 0.00004 0.00020 0.00084
H3 0.00006 -0.00006 0.00201
H4 -0.00014 0.00023 -0.00164
H5 0.00050 0.00057 0.00025
H6 -0.00040 -0.00014 0.00105
H7 -0.00069 -0.00204 0.00256
H8 0.00224 0.00137 0.00277
H9 -0.00026 0.00029 -0.00012
H10 0.00030 0.00048 0.00056
H11 -0.00308 0.00068 0.00199
H12 0.00000 0.00045 0.00206
H13 -0.00269 0.00128 0.00236
H14 -0.00063 -0.00030 0.00145
H15 0.00122 -0.00095 0.00041
H16 0.00005 -0.00071 0.00030
H17 0.00014 0.00025 0.00274
H18 0.00004 -0.00031 -0.00181
H19 -0.00050 0.00048 -0.00031
H20 0.00027 -0.00031 0.00147
H21 0.00041 -0.00036 -0.00019
H22 -0.00020 0.00075 0.00098
H23 0.00055 0.00064 -0.00091
H24 -0.00018 -0.00103 0.00262
H25 -0.00561 -0.01734 -0.04640
H26 0.00009 0.00037 0.00293
H27 0.00376 0.00236 0.00451
H28 0.00092 -0.00035 0.00194
Mg1 -0.00017 -0.00067 -0.00207
Mg2 0.00056 0.00150 -0.00276
Mg3 -0.00040 -0.00044 0.00147
Mg4 0.00117 -0.00168 0.00914
Mg5 -0.00016 -0.00190 -0.00258
Mg6 -0.00073 0.00164 -0.00257
Mg7 0.00046 -0.00140 0.00105
Mg8 0.00021 0.00148 0.00922
S1 0.00028 0.00263 -0.00286
S2 -0.00065 -0.00051 -0.00106
S3 0.00104 -0.00112 -0.00201
S4 0.00052 0.00730 0.00096
Ca1 -0.00071 0.00070 -0.00123
Ca2 0.00019 0.00013 -0.00403
Ca3 -0.00028 0.00188 0.00150
Ca4 -0.00044 -0.00103 -0.00224
Ca5 -0.00058 -0.00068 0.00286
Ca6 0.00152 0.00076 0.00701
Ca7 -0.00022 0.00006 -0.00343
Ca8 0.00018 0.00098 0.00113
Ca9 0.00068 -0.00126 -0.00240
Ca10 0.00146 0.00532 0.01059

H25 moved by -0.00279 -0.00334 -0.01436; energy -37721.191569
H1 0.00023 0.00072 -0.00081
H2 -0.00011 0.00052 -0.00048
H3 -0.00006 -0.00020 0.00034
H4 -0.00020 -0.00137 0.00045
H5 -0.00039 -0.00076 -0.00056
H6 -0.00008 -0.00006 -0.00073
H7 -0.00010 0.00034 -0.00228
H8 -0.00252 -0.00075 -0.00303
H9 0.00030 0.00085 0.00084
H10 0.00001 -0.00017 -0.00146
H11 0.00255 -0.00036 -0.00139
H12 0.00026 -0.00006 0.00115
H13 0.00263 -0.00015 -0.00192
H14 0.00000 0.00022 0.00012
H15 -0.00090 0.00197 0.00017
H16 -0.00028 0.00065 -0.00087
H17 0.00028 -0.00077 -0.00038
H18 0.00009 -0.00026 -0.00022
H19 0.00080 -0.00041 -0.00083
H20 -0.00013 -0.00028 -0.00057
H21 0.00018 0.00062 -0.00139
H22 -0.00012 -0.00036 -0.00188
H23 -0.00053 0.00098 0.00114
H24 -0.00013 0.00084 -0.00137
H25 0.00547 0.01856 0.04617
H26 -0.00019 0.00005 0.00217
H27 -0.00398 0.00038 -0.00333
H28 0.00008 0.00027 0.00013
Mg1 -0.00041 0.00028 0.00149
Mg2 -0.00127 -0.00081 -0.00068
Mg3 0.00083 0.00097 -0.00017
Mg4 -0.00095 -0.00358 -0.00721
Mg5 0.00024 0.00037 0.00262
Mg6 0.00172 -0.00148 0.00160
Mg7 -0.00063 -0.00009 0.00019
Mg8 -0.00042 -0.00209 -0.00692
S1 -0.00032 0.00021 0.00177
S2 -0.00109 -0.00189 0.00053
S3 -0.00045 0.00136 0.00060
S4 0.00125 -0.00826 -0.00148
Ca1 0.00011 -0.00156 -0.00217
Ca2 -0.00068 0.00163 -0.00044
Ca3 -0.00055 -0.00025 -0.00091
Ca4 0.00023 -0.00201 -0.00087
Ca5 0.00008 0.00152 -0.00044
Ca6 -0.00164 -0.00165 -0.00948
Ca7 0.00069 0.00221 0.00106
Ca8 0.00057 0.00034 0.00030
Ca9 0.00001 -0.00163 -0.00081
Ca10 -0.00042 -0.00460 -0.00773

H26 moved by 0.01500 0.00000 0.00000; energy -37721.191514
H1 -0.00001 0.00040 0.00063
H2 0.00306 0.00034 0.00019
H3 0.00005 -0.00056 0.00109
H4 -0.00059 -0.00056 -0.00055
H5 0.00004 -0.00009 -0.00004
H6 0.00165 -0.00225 0.00240
H7 -0.00083 -0.00082 0.00015
H8 -0.00007 0.00038 -0.00022
H9 -0.00027 0.00055 0.00046
H10 0.00034 0.00006 -0.00054
H11 -0.00029 0.00020 0.00026
H12 0.00218 0.00019 0.00162
H13 0.00048 0.00039 0.00025
H14 -0.00001 -0.00102 0.00057
H15 0.00084 0.00055 0.00016
H16 -0.00007 -0.00012 -0.00135
H17 0.00004 0.00017 0.00128
H18 0.00047 -0.00029 -0.00108
H19 0.00012 0.00005 -0.00067
H20 0.00193 0.00194 -0.00182
H21 0.00132 0.00013 -0.00077
H22 -0.00040 0.00029 -0.00036
H23 0.00040 0.00025 -0.00008
H24 -0.00121 0.00000 0.00065
H25 -0.00033 0.00072 0.00013
H26 -0.05668 0.00057 0.00282
H27 -0.00047 0.00151 0.00058
H28 0.00065 0.00078 0.00124
Mg1 -0.00073 -0.00003 -0.00041
Mg2 -0.00033 0.00025 -0.00310
Mg3 0.00762 0.00038 0.00055
Mg4 0.00149 -0.00296 0.00099
Mg5 0.00026 -0.00107 0.00010
Mg6 0.00055 0.00019 0.00098
Mg7 -0.00269 -0.00078 0.00069
Mg8 -0.00254 -0.00008 0.00131
S1 0.00226 -0.00126 0.00286
S2 0.00340 -0.00623 -0.00466
S3 0.00240 0.00275 -0.00406
S4 0.00458 0.00382 0.00422
Ca1 -0.00147 0.00000 -0.00179
Ca2 -0.00252 0.00096 -0.00231
Ca3 0.00011 0.00090 -0.00053
Ca4 0.01342 0.00446 0.00264
Ca5 -0.00133 0.00058 0.00134
Ca6 0.00120 -0.00061 -0.00152
Ca7 0.00673 0.00105 -0.00128
Ca8 0.00005 0.00059 0.00131
Ca9 0.01367 -0.00718 -0.00584
Ca10 0.00152 0.00052 0.00152

H26 moved by -0.01500 0.00000 0.00000; energy -37721.191515
H1 0.00010 0.00012 -0.00155
H2 -0.00313 0.00040 0.00020
H3 -0.00005 0.00030 0.00126
H4 0.00025 -0.00057 -0.00064
H5 0.00008 -0.00010 -0.00028
H6 -0.00215 0.00204 -0.00206
H7 0.00002 -0.00090 0.00014
H8 -0.00018 0.00026 -0.00001
H9 0.00033 0.00060 0.00026
H10 -0.00003 0.00025 -0.00036
H11 -0.00024 0.00010 0.00031
H12 -0.00192 0.00019 0.00159
H13 -0.00053 0.00074 0.00021
H14 -0.00061 0.00096 0.00100
H15 -0.00053 0.00046 0.00041
H16 -0.00015 0.00006 0.00079
H17 0.00039 -0.00071 0.00107
H18 -0.00034 -0.00027 -0.00095
H19 0.00018 0.00003 -0.00047
H20 -0.00178 -0.00255 0.00275
H21 -0.00072 0.00013 -0.00081
H22 0.00008 0.00011 -0.00053
H23 -0.00039 0.00136 0.00032
H24 0.00089 -0.00024 0.00055
H25 0.00037 -0.00034 -0.00005
H26 0.05660 -0.00115 0.00126
H27 0.00019 0.00123 0.00056
H28 0.00034 -0.00085 0.00083
Mg1 0.00015 -0.00038 -0.00017
Mg2 -0.00038 0.00044 -0.00033
Mg3 -0.00719 0.00017 0.00086
Mg4 -0.00139 -0.00233 0.00095
Mg5 -0.00018 -0.00045 -0.00006
Mg6 0.00042 -0.00001 -0.00195
Mg7 0.00253 -0.00071 0.00058
Mg8 0.00232 -0.00051 0.00101
S1 -0.00231 0.00407 -0.00394
S2 -0.00516 0.00380 0.00411
S3 -0.00180 -0.00254 0.00266
S4 -0.00280 -0.00483 -0.00474
Ca1 0.00088 -0.00087 -0.00162
Ca2 0.00203 0.00082 -0.00217
Ca3 -0.00095 0.00070 0.00113
Ca4 -0.01283 -0.00699 -0.00528
Ca5 0.00082 0.00028 0.00109
Ca6 -0.00134 0.00005 -0.00173
Ca7 -0.00627 0.00125 -0.00110
Ca8 0.00070 0.00072 0.00010
Ca9 -0.01380 0.00483 0.00312
Ca10 -0.00049 0.00080 0.00172

H26 moved by 0.00303 0.01469 0.00000; energy -37721.191627
H1 0.00003 -0.00055 0.00045
H2 0.00059 0.00098 0.00196
H3 -0.00064 0.00127 0.00078
H4 -0.00024 -0.00116 -0.00050
H5 0.00012 0.00013 0.00025
H6 -0.00210 0.00005 -0.00110
H7 -0.00054 -0.00106 -0.00001
H8 -0.00007 0.00096 -0.00050
H9 -0.00003 0.00050 0.00080
H10 0.00008 0.00075 -0.00078
H11 -0.00030 0.00067 -0.00005
H12 0.00054 -0.00123 0.00137
H13 -0.00003 0.00147 0.00007
H14 -0.00114 0.00060 0.00062
H15 0.00033 0.00058 0.00118
H16 -0.00014 -0.00094 0.00028
H17 0.00072 0.00168 0.00072
H18 0.00012 -0.00104 -0.00090
H19 0.00006 0.00018 -0.00065
H20 0.00270 0.00097 -0.00182
H21 0.00054 -0.00024 -0.00143
H22 -0.00008 0.00105 -0.00092
H23 0.00015 0.00177 0.00007
H24 -0.00036 0.00613 0.00470
H25 -0.00012 0.00115 0.00004
H26 -0.01084 -0.04035 -0.00512
H27 -0.00012 0.00264 0.00125
H28 0.00130 0.00111 0.00097
Mg1 -0.00022 -0.00187 -0.00036
Mg2 -0.00052 0.00066 -0.00079
Mg3 0.00177 0.00878 0.00060
Mg4 0.00049 -0.00423 0.00009
Mg5 -0.00011 -0.00389 -0.00086
Mg6 0.00069 0.00030 0.00081
Mg7 -0.00057 0.00263 0.00063
Mg8 -0.00067 -0.00277 0.00059
S1 -0.00283 0.00259 -0.00398
S2 -0.00473 0.00075 0.00321
S3 0.00395 0.00264 -0.00542
S4 0.00576 0.00282 0.00510
Ca1 -0.00038 -0.00248 -0.00209
Ca2 -0.00062 0.00033 -0.00196
Ca3 -0.00011 0.00195 -0.00118
Ca4 0.00682 0.00805 0.00077
Ca5 -0.00039 -0.00001 0.00249
Ca6 0.00003 -0.00553 0.00032
Ca7 0.00165 0.00346 -0.00109
Ca8 0.00016 0.00181 -0.00045
Ca9 -0.00137 0.00592 -0.00081
Ca10 0.00065 0.00003 0.00267

H26 moved by -0.00303 -0.01469 0.00000; energy -37721.191618
H1 0.00006 0.00107 -0.00139
H2 -0.00065 -0.00025 -0.00159
H3 0.00065 -0.00154 0.00158
H4 -0.00010 0.00003 -0.00070
H5 0.00000 -0.00032 -0.00056
H6 0.00159 -0.00023 0.00141
H7 -0.00026 -0.00066 0.00031
H8 -0.00019 -0.00032 0.00028
H9 0.00009 0.00066 -0.00009
H10 0.00023 -0.00044 -0.00011
H11 -0.00023 -0.00036 0.00063
H12 -0.00028 0.00162 0.00186
H13 -0.00002 -0.00034 0.00038
H14 0.00051 -0.00069 0.00095
H15 -0.00002 0.00044 -0.00061
H16 -0.00009 0.00088 -0.00085
H17 -0.00030 -0.00221 0.00163
H18 0.00000 0.00047 -0.00113
H19 0.00023 -0.00011 -0.00050
H20 -0.00257 -0.00156 0.00273
H21 0.00005 0.00050 -0.00016
H22 -0.00024 -0.00065 0.00004
H23 -0.00014 -0.00015 0.00016
H24 0.00004 -0.00624 -0.00339
H25 0.00016 -0.00077 0.00004
H26 0.01034 0.04162 0.00974
H27 -0.00016 0.00009 -0.00013
H28 -0.00030 -0.00119 0.00111
Mg1 -0.00037 0.00149 -0.00023
Mg2 -0.00019 0.00002 -0.00263
Mg3 -0.00134 -0.00827 0.00077
Mg4 -0.00039 -0.00106 0.00186
Mg5 0.00019 0.00235 0.00088
Mg6 0.00029 -0.00014 -0.00178
Mg7 0.00040 -0.00412 0.00061
Mg8 0.00046 0.00218 0.00173
S1 0.00277 0.00018 0.00291
S2 0.00296 -0.00309 -0.00372
S3 -0.00331 -0.00244 0.00399
S4 -0.00401 -0.00379 -0.00562
Ca1 -0.00023 0.00163 -0.00132
Ca2 0.00014 0.00143 -0.00252
Ca3 -0.00073 -0.00034 0.00179
Ca4 -0.00659 -0.01096 -0.00366
Ca5 -0.00012 0.00086 -0.00007
Ca6 -0.00016 0.00491 -0.00353
Ca7 -0.00119 -0.00213 -0.00115
Ca8 0.00059 -0.00049 0.00187
Ca9 0.00203 -0.00886 -0.00238
Ca10 0.00038 0.00130 0.00056

H26 moved by 0.00279 0.00334 0.01436; energy -37721.191575
H1 0.00047 0.00031 0.00136
H2 0.00055 0.00129 0.00191
H3 -0.00006 -0.00026 0.00038
H4 -0.00028 -0.00052 0.00079
H5 0.00006 0.00011 0.00078
H6 0.00288 -0.00288 0.00135
H7 -0.00051 -0.00105 0.00104
H8 -0.00020 0.00012 0.00068
H9 -0.00002 0.00052 0.00141
H10 0.00011 0.00015 -0.00014
H11 -0.00019 -0.00010 0.00115
H12 0.00048 -0.00037 -0.00029
H13 -0.00009 0.00119 -0.00065
H14 -0.00073 0.00067 -0.00018
H15 0.00034 0.00062 0.00193
H16 -0.00059 -0.00009 0.00127
H17 0.00022 0.00016 0.00042
H18 0.00016 -0.00021 -0.00011
H19 0.00014 0.00031 0.00016
H20 -0.00223 -0.00221 0.00073
H21 0.00057 0.00010 0.00043
H22 -0.00013 0.00022 -0.00018
H23 0.00029 0.00089 0.00057
H24 -0.00036 0.00487 0.00140
H25 -0.00025 0.00076 0.00040
H26 -0.00987 -0.01657 -0.04735
H27 -0.00012 0.00159 -0.00027
H28 0.00100 0.00092 0.00015
Mg1 -0.00040 -0.00115 -0.00071
Mg2 -0.00052 0.00109 -0.00422
Mg3 0.00152 0.00150 0.01318
Mg4 0.00020 -0.00346 -0.00036
Mg5 0.00008 -0.00242 -0.00131
Mg6 0.00069 0.00069 -0.00262
Mg7 -0.00057 0.00000 0.00135
Mg8 -0.00040 -0.00233 -0.00042
S1 0.00348 -0.00196 0.00211
S2 -0.00633 0.00376 0.00257
S3 -0.00221 -0.00221 0.00047
S4 0.00719 0.00556 0.00468
Ca1 -0.00069 -0.00032 0.00069
Ca2 -0.00053 0.00150 0.00095
Ca3 -0.00021 0.00056 -0.00273
Ca4 0.00734 0.00339 0.00663
Ca5 -0.00043 0.00038 -0.00072
Ca6 0.00032 -0.00047 0.00147
Ca7 0.00133 0.00267 0.00662
Ca8 0.00025 0.00030 -0.00181
Ca9 -0.00239 0.00144 0.00511
Ca10 0.00066 0.00092 -0.00009

H26 moved by -0.00279 -0.00334 -0.01436; energy -37721.191492
H1 -0.00037 0.00021 -0.00229
H2 -0.00061 -0.00056 -0.00155
H3 0.00005 0.00000 0.00197
H4 -0.00005 -0.00060 -0.00199
H5 0.00006 -0.00030 -0.00110
H6 -0.00335 0.00267 -0.00105
H7 -0.00029 -0.00068 -0.00074
H8 -0.00005 0.00052 -0.00090
H9 0.00009 0.00063 -0.00069
H10 0.00021 0.00016 -0.00075
H11 -0.00034 0.00040 -0.00057
H12 -0.00022 0.00075 0.00351
H13 0.00004 -0.00006 0.00111
H14 0.00010 -0.00075 0.00175
H15 -0.00004 0.00040 -0.00136
H16 0.00035 0.00003 -0.00184
H17 0.00021 -0.00068 0.00193
H18 -0.00004 -0.00036 -0.00192
H19 0.00015 -0.00024 -0.00131
H20 0.00237 0.00162 0.00015
H21 0.00003 0.00016 -0.00201
H22 -0.00020 0.00018 -0.00071
H23 -0.00028 0.00073 -0.00034
H24 0.00004 -0.00502 -0.00019
H25 0.00029 -0.00039 -0.00032
H26 0.00932 0.01665 0.05437
H27 -0.00015 0.00114 0.00141
H28 -0.00001 -0.00099 0.00192
Mg1 -0.00018 0.00076 0.00013
Mg2 -0.00020 -0.00039 0.00078
Mg3 -0.00102 -0.00091 -0.01382
Mg4 -0.00011 -0.00183 0.00230
Mg5 -0.00001 0.00088 0.00134
Mg6 0.00030 -0.00051 0.00166
Mg7 0.00042 -0.00150 -0.00010
Mg8 0.00019 0.00174 0.00274
S1 -0.00356 0.00478 -0.00317
S2 0.00461 -0.00617 -0.00307
S3 0.00281 0.00241 -0.00183
S4 -0.00550 -0.00662 -0.00521
Ca1 0.00010 -0.00054 -0.00411
Ca2 0.00005 0.00027 -0.00544
Ca3 -0.00062 0.00104 0.00333
Ca4 -0.00703 -0.00618 -0.00962
Ca5 -0.00008 0.00047 0.00314
Ca6 -0.00047 -0.00008 -0.00472
Ca7 -0.00086 -0.00037 -0.00902
Ca8 0.00050 0.00101 0.00323
Ca9 0.00297 -0.00431 -0.00836
Ca10 0.00036 0.00041 0.00332

H27 moved by 0.01500 0.00000 0.00000; energy -37721.191441
H1 -0.00011 0.00032 -0.00043
H2 0.00000 0.00020 0.00023
H3 0.00107 0.00015 0.00310
H4 -0.00042 -0.00058 -0.00073
H5 0.00010 -0.00018 -0.00020
H6 -0.00046 0.00012 0.00029
H7 -0.00046 -0.00088 0.00035
H8 0.00032 0.00027 -0.00010
H9 -0.00041 0.00062 0.00031
H10 0.00090 0.00022 -0.00053
H11 -0.00063 0.00013 0.00024
H12 0.00066 0.00025 0.00163
H13 0.00260 0.00035 0.00028
H14 0.00085 -0.00025 0.00147
H15 0.00080 0.00058 0.00024
H16 0.00003 -0.00006 -0.00031
H17 0.00177 -0.00064 -0.00131
H18 0.00062 -0.00021 -0.00091
H19 0.00006 0.00009 -0.00058
H20 -0.00009 -0.00062 0.00037
H21 0.00038 0.00012 -0.00081
H22 -0.00070 0.00025 -0.00041
H23 0.00307 0.00019 -0.00228
H24 -0.00015 0.00035 -0.00008
H25 0.00335 0.00092 0.00325
H26 -0.00037 0.00030 0.00261
H27 -0.06634 0.00298 0.00051
H28 -0.00030 -0.00017 0.00150
Mg1 -0.00027 0.00027 -0.00122
Mg2 -0.00019 0.00028 -0.00186
Mg3 0.00211 0.00026 0.00058
Mg4 0.00573 -0.00271 0.00130
Mg5 0.00011 -0.00116 0.00107
Mg6 0.00023 0.00010 -0.00032
Mg7 -0.00295 -0.00101 0.00093
Mg8 -0.00406 -0.00012 0.00127
S1 0.00238 0.00061 -0.00043
S2 0.00468 0.00618 -0.00163
S3 -0.00139 0.00081 -0.00076
S4 0.00584 -0.00752 0.00155
Ca1 0.02065 -0.01172 -0.00067
Ca2 -0.00228 0.00103 -0.00235
Ca3 -0.00025 0.00096 -0.00058
Ca4 0.00029 -0.00172 -0.00184
Ca5 -0.00021 0.00135 0.00169
Ca6 0.01619 0.00902 -0.00418
Ca7 0.00609 0.00122 -0.00142
Ca8 0.00032 0.00053 0.00138
Ca9 -0.00003 -0.00124 -0.00135
Ca10 0.00087 -0.00024 0.00110

H27 moved by -0.01500 0.00000 0.00000; energy -37721.191446
H1 0.00020 0.00020 -0.00051
H2 -0.00008 0.00053 0.00013
H3 -0.00108 -0.00041 -0.00074
H4 0.00009 -0.00054 -0.00047
H5 0.00002 -0.00001 -0.00012
H6 -0.00004 -0.00032 0.00003
H7 -0.00034 -0.00084 -0.00005
H8 -0.00057 0.00038 -0.00012
H9 0.00047 0.00054 0.00042
H10 -0.00059 0.00009 -0.00036
H11 0.00010 0.00018 0.00034
H12 -0.00041 0.00013 0.00159
H13 -0.00265 0.00081 0.00017
H14 -0.00148 0.00018 0.00012
H15 -0.00049 0.00044 0.00033
H16 -0.00026 -0.00001 -0.00026
H17 -0.00134 0.00010 0.00367
H18 -0.00050 -0.00036 -0.00112
H19 0.00023 -0.00001 -0.00056
H20 0.00023 0.00002 0.00053
H21 0.00022 0.00014 -0.00078
H22 0.00038 0.00015 -0.00049
H23 -0.00306 0.00142 0.00250
H24 -0.00017 -0.00053 0.00133
H25 -0.00331 -0.00054 -0.00320
H26 0.00029 0.00012 0.00250
H27 0.06585 0.00154 -0.00010
H28 0.00126 0.00013 0.00054
Mg1 -0.00029 -0.00065 0.00064
Mg2 -0.00052 0.00041 -0.00158
Mg3 -0.00170 0.00028 0.00073
Mg4 -0.00564 -0.00273 0.00103
Mg5 -0.00004 -0.00038 -0.00104
Mg6 0.00075 0.00007 -0.00065
Mg7 0.00281 -0.00046 0.00031
Mg8 0.00384 -0.00049 0.00106
S1 -0.00245 0.00217 -0.00067
S2 -0.00643 -0.00853 0.00110
S3 0.00200 -0.00051 -0.00062
S4 -0.00405 0.00659 -0.00206
Ca1 -0.02003 0.00993 -0.00258
Ca2 0.00180 0.00073 -0.00214
Ca3 -0.00059 0.00065 0.00118
Ca4 -0.00050 -0.00133 -0.00128
Ca5 -0.00029 -0.00050 0.00074
Ca6 -0.01730 -0.01046 0.00120
Ca7 -0.00563 0.00098 -0.00101
Ca8 0.00043 0.00079 0.00004
Ca9 0.00071 -0.00164 -0.00188
Ca10 0.00014 0.00157 0.00214

H27 moved by 0.00303 0.01469 0.00000; energy -37721.191503
H1 0.00005 0.00056 -0.00067
H2 -0.00023 0.00110 -0.00022
H3 0.00092 -0.00115 0.00196
H4 0.00003 0.00013 -0.00047
H5 0.00010 -0.00001 -0.00015
H6 0.00027 0.00020 0.00066
H7 -0.00039 -0.00095 0.00036
H8 -0.00003 0.00010 0.00015
H9 0.00001 0.00050 -0.00007
H10 0.00027 -0.00013 -0.00032
H11 -0.00034 -0.00018 0.00051
H12 0.00014 0.00124 0.00206
H13 0.00062 -0.00079 0.00037
H14 -0.00008 -0.00009 0.00002
H15 0.00024 0.00028 -0.00007
H16 -0.00012 0.00021 -0.00040
H17 0.00008 -0.00142 0.00103
H18 -0.00011 0.00078 -0.00132
H19 0.00010 0.00016 -0.00042
H20 -0.00046 -0.00019 0.00094
H21 0.00031 0.00018 -0.00066
H22 -0.00022 -0.00038 -0.00019
H23 -0.00008 0.00003 0.00019
H24 -0.00003 0.00038 -0.00008
H25 0.00190 -0.00033 0.00164
H26 0.00002 0.00148 0.00248
H27 -0.01241 -0.05820 0.01415
H28 -0.00085 0.00122 -0.00120
Mg1 0.00003 0.00092 0.00024
Mg2 -0.00033 0.00056 -0.00214
Mg3 -0.00054 -0.00318 0.00134
Mg4 0.00133 0.00619 -0.01397
Mg5 -0.00006 -0.00019 0.00045
Mg6 0.00045 0.00032 -0.00088
Mg7 0.00054 -0.00509 0.00094
Mg8 -0.00083 0.00250 0.00178
S1 0.00079 0.00357 0.00023
S2 0.00692 0.00806 -0.00240
S3 -0.00015 0.00948 0.00079
S4 -0.00475 0.00516 -0.00226
Ca1 -0.00612 0.00762 -0.00201
Ca2 -0.00064 0.00199 -0.00324
Ca3 -0.00061 0.00032 0.00128
Ca4 -0.00025 -0.00339 -0.00107
Ca5 0.00007 0.00058 0.00034
Ca6 0.01185 0.01177 -0.00286
Ca7 0.00140 0.01050 0.00263
Ca8 0.00050 -0.00007 0.00158
Ca9 0.00040 -0.00290 -0.00153
Ca10 0.00032 0.00057 0.00050

H27 moved by -0.00303 -0.01469 0.00000; energy -37721.191462
H1 0.00005 -0.00004 -0.00026
H2 0.00016 -0.00036 0.00059
H3 -0.00094 0.00088 0.00038
H4 -0.00037 -0.00125 -0.00073
H5 0.00002 -0.00017 -0.00017
H6 -0.00075 -0.00040 -0.00033
H7 -0.00041 -0.00078 -0.00006
H8 -0.00022 0.00054 -0.00036
H9 0.00005 0.00066 0.00079
H10 0.00005 0.00044 -0.00058
H11 -0.00019 0.00049 0.00007
H12 0.00012 -0.00085 0.00117
H13 -0.00067 0.00192 0.00007
H14 -0.00056 0.00002 0.00155
H15 0.00007 0.00073 0.00065
H16 -0.00011 -0.00027 -0.00017
H17 0.00037 0.00089 0.00130
H18 0.00025 -0.00134 -0.00073
H19 0.00020 -0.00008 -0.00072
H20 0.00059 -0.00041 -0.00002
H21 0.00029 0.00008 -0.00092
H22 -0.00010 0.00078 -0.00070
H23 0.00004 0.00159 0.00007
H24 -0.00029 -0.00055 0.00133
H25 -0.00181 0.00073 -0.00153
H26 -0.00012 -0.00105 0.00263
H27 0.01287 0.06105 -0.01363
H28 0.00186 -0.00129 0.00328
Mg1 -0.00060 -0.00131 -0.00082
Mg2 -0.00038 0.00013 -0.00131
Mg3 0.00098 0.00371 -0.00003
Mg4 -0.00130 -0.01171 0.01584
Mg5 0.00013 -0.00136 -0.00042
Mg6 0.00053 -0.00014 -0.00010
Mg7 -0.00072 0.00360 0.00030
Mg8 0.00061 -0.00306 0.00056
S1 -0.00087 -0.00077 -0.00131
S2 -0.00856 -0.01035 0.00185
S3 0.00077 -0.00940 -0.00222
S4 0.00648 -0.00612 0.00176
Ca1 0.00566 -0.00845 -0.00137
Ca2 0.00015 -0.00020 -0.00125
Ca3 -0.00023 0.00129 -0.00067
Ca4 0.00004 0.00034 -0.00205
Ca5 -0.00058 0.00025 0.00209
Ca6 -0.01285 -0.01278 -0.00021
Ca7 -0.00094 -0.00774 -0.00450
Ca8 0.00025 0.00139 -0.00014
Ca9 0.00028 0.00000 -0.00169
Ca10 0.00071 0.00074 0.00274

H27 moved by 0.00279 0.00334 0.01436; energy -37721.191401
H1 0.00002 0.00017 0.00007
H2 0.00042 -0.00019 0.00081
H3 0.00259 -0.00033 0.00291
H4 -0.00005 -0.00049 -0.00039
H5 0.00004 -0.00008 0.00029
H6 0.00047 0.00045 0.00083
H7 -0.00034 -0.00092 0.00099
H8 -0.00008 0.00058 0.00104
H9 -0.00010 -0.00012 0.00114
H10 0.00015 -0.00003 0.00060
H11 -0.00036 0.00032 0.00121
H12 0.00018 0.00027 0.00089
H13 0.00036 0.00040 -0.00147
H14 0.00041 -0.00029 -0.00001
H15 0.00027 -0.00011 0.00073
H16 0.00000 -0.00015 0.00016
H17 -0.00295 -0.00024 0.00292
H18 0.00000 -0.00018 -0.00077
H19 0.00015 0.00013 0.00002
H20 -0.00060 0.00026 0.00110
H21 0.00027 0.00011 -0.00010
H22 -0.00035 0.00009 0.00080
H23 -0.00476 0.00155 0.00177
H24 -0.00038 -0.00052 0.00042
H25 0.00671 0.00117 0.00338
H26 -0.00007 0.00119 0.00154
H27 -0.01203 0.00044 -0.07342
H28 0.00254 -0.00385 0.00339
Mg1 -0.00112 0.00033 -0.00211
Mg2 -0.00029 0.00040 -0.00344
Mg3 -0.00031 -0.00037 0.00125
Mg4 0.00061 -0.01152 0.04301
Mg5 0.00040 -0.00014 -0.00187
Mg6 0.00041 0.00021 -0.00201
Mg7 0.00023 -0.00130 0.00066
Mg8 -0.00090 0.00236 0.00237
S1 0.00037 0.00131 -0.00203
S2 0.00004 0.00014 -0.00276
S3 0.00003 0.00603 -0.00126
S4 0.00207 -0.00268 -0.00205
Ca1 0.00356 -0.00189 0.00765
Ca2 -0.00044 -0.00007 -0.00111
Ca3 -0.00047 0.00128 -0.00015
Ca4 -0.00008 -0.00084 -0.00074
Ca5 -0.00024 -0.00053 -0.00003
Ca6 0.00126 0.00188 0.00624
Ca7 0.00082 0.00701 0.00867
Ca8 0.00044 0.00084 0.00006
Ca9 0.00048 -0.00141 -0.00121
Ca10 0.00061 -0.00067 -0.00002

H27 moved by -0.00279 -0.00334 -0.01436; energy -37721.191368
H1 0.00008 0.00035 -0.00100
H2 -0.00049 0.00092 -0.00045
H3 -0.00256 0.00006 -0.00054
H4 -0.00029 -0.00063 -0.00080
H5 0.00008 -0.00012 -0.00061
H6 -0.00095 -0.00065 -0.00050
H7 -0.00047 -0.00080 -0.00069
H8 -0.00017 0.00006 -0.00126
H9 0.00016 0.00128 -0.00042
H10 0.00016 0.00033 -0.00149
H11 -0.00017 -0.00002 -0.00063
H12 0.00007 0.00012 0.00232
H13 -0.00041 0.00073 0.00192
H14 -0.00104 0.00021 0.00156
H15 0.00004 0.00114 -0.00016
H16 -0.00023 0.00010 -0.00072
H17 0.00335 -0.00029 -0.00057
H18 0.00013 -0.00039 -0.00125
H19 0.00015 -0.00006 -0.00116
H20 0.00073 -0.00086 -0.00019
H21 0.00033 0.00015 -0.00148
H22 0.00002 0.00030 -0.00169
H23 0.00481 0.00006 -0.00153
H24 0.00006 0.00035 0.00081
H25 -0.00678 -0.00080 -0.00334
H26 -0.00002 -0.00075 0.00355
H27 0.01163 0.00031 0.07669
H28 -0.00153 0.00374 -0.00132
Mg1 0.00054 -0.00070 0.00154
Mg2 -0.00042 0.00028 0.00000
Mg3 0.00073 0.00090 0.00007
Mg4 -0.00034 0.00745 -0.04380
Mg5 -0.00033 -0.00139 0.00190
Mg6 0.00058 -0.00004 0.00103
Mg7 -0.00039 -0.00018 0.00059
Mg8 0.00069 -0.00297 -0.00008
S1 -0.00044 0.00149 0.00097
S2 -0.00186 -0.00263 0.00225
S3 0.00059 -0.00585 -0.00011
S4 -0.00024 0.00161 0.00158
Ca1 -0.00430 0.00112 -0.01111
Ca2 -0.00004 0.00184 -0.00335
Ca3 -0.00037 0.00032 0.00074
Ca4 -0.00013 -0.00222 -0.00237
Ca5 -0.00027 0.00139 0.00245
Ca6 -0.00127 -0.00232 -0.00950
Ca7 -0.00035 -0.00396 -0.01042
Ca8 0.00031 0.00046 0.00136
Ca9 0.00020 -0.00150 -0.00201
Ca10 0.00040 0.00201 0.00324

H28 moved by 0.01500 0.00000 0.00000; energy -37721.191616
H1 -0.00062 0.00044 -0.00093
H2 0.00253 -0.00495 0.00563
H3 0.00245 0.00514 0.00053
H4 -0.00021 -0.00044 -0.00058
H5 0.00015 -0.00027 -0.00063
H6 -0.00042 0.00104 -0.00004
H7 -0.00037 -0.00106 0.00014
H8 0.00025 0.00019 -0.00015
H9 -0.00018 0.00055 0.00035
H10 0.00123 0.00050 0.00014
H11 -0.00056 0.00006 0.00017
H12 -0.00005 0.00006 0.00165
H13 0.00113 0.00060 -0.00040
H14 0.00789 0.00057 0.00054
H15 0.00039 0.00050 0.00036
H16 0.00095 -0.00006 -0.00043
H17 0.00184 -0.00166 0.00096
H18 0.00009 -0.00013 -0.00078
H19 -0.00001 0.00042 0.00004
H20 0.00032 -0.00064 0.00044
H21 0.00036 -0.00028 -0.00061
H22 -0.00152 -0.00186 -0.00270
H23 -0.00080 0.00120 -0.00114
H24 0.01069 0.00437 -0.00085
H25 0.00052 0.00002 0.00041
H26 0.00011 0.00100 0.00287
H27 -0.00091 0.00013 0.00315
H28 -0.04369 -0.01836 0.00350
Mg1 0.01087 0.00056 0.00233
Mg2 0.00008 0.00046 -0.00174
Mg3 0.00006 0.00011 0.00009
Mg4 0.00071 -0.00244 0.00023
Mg5 -0.00464 0.00228 0.00427
Mg6 0.00010 0.00040 -0.00035
Mg7 0.00005 -0.00084 0.00090
Mg8 -0.00073 -0.00058 0.00146
S1 0.00121 0.00101 -0.00087
S2 -0.00133 -0.00094 -0.00033
S3 -0.00118 0.00108 0.00202
S4 0.00140 -0.00072 -0.00006
Ca1 0.01497 0.00361 -0.00867
Ca2 -0.00179 0.00022 -0.00215
Ca3 -0.00044 0.00050 0.00062
Ca4 0.00838 0.00313 -0.00080
Ca5 -0.00022 0.00085 0.00089
Ca6 -0.00840 0.00167 -0.00782
Ca7 0.00193 0.00245 -0.00130
Ca8 0.00060 0.00072 -0.00078
Ca9 -0.00373 -0.00101 -0.00158
Ca10 0.00055 0.00040 0.00201

H28 moved by -0.01500 0.00000 0.00000; energy -37721.191605
H1 0.00071 0.00008 -0.00002
H2 -0.00266 0.00569 -0.00524
H3 -0.00249 -0.00540 0.00182
H4 -0.00012 -0.00068 -0.00062
H5 -0.00002 0.00008 0.00031
H6 -0.00007 -0.00124 0.00036
H7 -0.00043 -0.00066 0.00015
H8 -0.00049 0.00045 -0.00008
H9 0.00024 0.00060 0.00036
H10 -0.00092 -0.00018 -0.00102
H11 0.00003 0.00025 0.00040
H12 0.00029 0.00033 0.00158
H13 -0.00118 0.00054 0.00085
H14 -0.00843 -0.00062 0.00102
H15 -0.00008 0.00052 0.00021
H16 -0.00119 -0.00001 -0.00013
H17 -0.00143 0.00115 0.00140
H18 0.00004 -0.00043 -0.00125
H19 0.00030 -0.00034 -0.00119
H20 -0.00018 0.00004 0.00047
H21 0.00023 0.00055 -0.00098
H22 0.00124 0.00221 0.00176
H23 0.00080 0.00042 0.00135
H24 -0.01116 -0.00465 0.00213
H25 -0.00048 0.00036 -0.00035
H26 -0.00019 -0.00058 0.00224
H27 0.00064 0.00258 -0.00198
H28 0.04400 0.01782 -0.00157
Mg1 -0.01088 -0.00061 -0.00223
Mg2 -0.00078 0.00022 -0.00168
Mg3 0.00036 0.00041 0.00122
Mg4 -0.00061 -0.00285 0.00172
Mg5 0.00469 -0.00385 -0.00430
Mg6 0.00088 -0.00022 -0.00063
Mg7 -0.00021 -0.00065 0.00035
Mg8 0.00051 -0.00001 0.00087
S1 -0.00128 0.00178 -0.00021
S2 -0.00043 -0.00146 -0.00019
S3 0.00182 -0.00086 -0.00336
S4 0.00038 -0.00025 -0.00043
Ca1 -0.01520 -0.00428 0.00473
Ca2 0.00132 0.00153 -0.00234
Ca3 -0.00040 0.00111 -0.00001
Ca4 -0.00856 -0.00616 -0.00234
Ca5 -0.00029 0.00000 0.00154
Ca6 0.00815 -0.00224 0.00460
Ca7 -0.00149 -0.00016 -0.00110
Ca8 0.00016 0.00058 0.00222
Ca9 0.00441 -0.00185 -0.00165
Ca10 0.00047 0.00092 0.00124

H28 moved by 0.00303 0.01469 0.00000; energy -37721.191486
H1 0.00015 0.00085 -0.00207
H2 -0.00334 0.00140 -0.00325
H3 0.00730 0.00835 0.00040
H4 0.00010 -0.00050 -0.00067
H5 -0.00010 -0.00063 -0.00006
H6 -0.00027 0.00348 -0.00024
H7 -0.00030 -0.00035 0.00007
H8 -0.00045 0.00049 0.00033
H9 0.00005 0.00095 -0.00013
H10 0.00070 -0.00028 0.00032
H11 -0.00017 0.00023 0.00050
H12 -0.00086 0.00150 0.00236
H13 0.00037 0.00052 -0.00017
H14 0.00057 -0.00136 0.00089
H15 0.00011 0.00081 -0.00004
H16 -0.00047 0.00062 -0.00062
H17 -0.00095 0.00001 0.00127
H18 -0.00012 -0.00024 -0.00110
H19 0.00034 -0.00061 -0.00018
H20 -0.00002 0.00057 0.00062
H21 0.00008 0.00073 -0.00096
H22 -0.00149 0.00268 0.00426
H23 -0.00018 0.00095 -0.00036
H24 0.00380 -0.00042 -0.00018
H25 -0.00014 0.00006 -0.00013
H26 0.00077 0.00136 0.00320
H27 -0.00044 0.00240 -0.00308
H28 -0.02600 -0.05611 0.00457
Mg1 0.00471 0.00936 0.00228
Mg2 -0.00061 -0.00111 -0.00153
Mg3 -0.00030 -0.00060 0.00016
Mg4 0.00023 -0.00315 0.00216
Mg5 0.00188 0.00213 -0.00012
Mg6 0.00073 -0.00106 -0.00051
Mg7 0.00034 -0.00169 -0.00018
Mg8 -0.00030 -0.00087 0.00171
S1 0.00033 0.00036 -0.00029
S2 -0.00050 0.00084 -0.00109
S3 0.00107 0.00054 0.00541
S4 0.00067 0.00063 -0.00061
Ca1 0.00608 0.00796 -0.00594
Ca2 -0.00150 -0.00132 -0.00209
Ca3 -0.00070 0.00093 0.00113
Ca4 0.00513 0.02025 -0.00378
Ca5 0.00037 0.00107 0.00058
Ca6 -0.00030 0.00410 -0.00246
Ca7 0.00200 -0.00549 -0.00036
Ca8 0.00058 0.00046 0.00227
Ca9 0.00124 -0.00239 -0.00231
Ca10 -0.00022 0.00156 0.00005

H28 moved by -0.00303 -0.01469 0.00000; energy -37721.191475
H1 -0.00005 -0.00032 0.00116
H2 0.00322 -0.00058 0.00357
H3 -0.00718 -0.00850 0.00194
H4 -0.00044 -0.00062 -0.00053
H5 0.00022 0.00044 -0.00027
H6 -0.00022 -0.00371 0.00058
H7 -0.00050 -0.00138 0.00023
H8 0.00020 0.00015 -0.00055
H9 0.00001 0.00021 0.00084
H10 -0.00039 0.00058 -0.00122
H11 -0.00036 0.00008 0.00008
H12 0.00114 -0.00112 0.00086
H13 -0.00042 0.00060 0.00062
H14 -0.00126 0.00129 0.00068
H15 0.00020 0.00021 0.00061
H16 0.00023 -0.00068 0.00005
H17 0.00137 -0.00054 0.00108
H18 0.00024 -0.00033 -0.00093
H19 -0.00005 0.00069 -0.00097
H20 0.00016 -0.00117 0.00029
H21 0.00052 -0.00046 -0.00062
H22 0.00117 -0.00232 -0.00513
H23 0.00019 0.00066 0.00060
H24 -0.00408 0.00030 0.00142
H25 0.00018 0.00032 0.00021
H26 -0.00088 -0.00093 0.00190
H27 0.00017 0.00032 0.00419
H28 0.02714 0.05786 -0.00293
Mg1 -0.00503 -0.00972 -0.00257
Mg2 -0.00010 0.00180 -0.00193
Mg3 0.00073 0.00112 0.00116
Mg4 -0.00013 -0.00213 -0.00022
Mg5 -0.00183 -0.00365 0.00017
Mg6 0.00025 0.00123 -0.00047
Mg7 -0.00051 0.00019 0.00145
Mg8 0.00008 0.00029 0.00062
S1 -0.00040 0.00244 -0.00078
S2 -0.00125 -0.00323 0.00056
S3 -0.00046 -0.00032 -0.00681
S4 0.00110 -0.00161 0.00011
Ca1 -0.00665 -0.00888 0.00246
Ca2 0.00101 0.00311 -0.00239
Ca3 -0.00013 0.00067 -0.00053
Ca4 -0.00579 -0.02527 0.00088
Ca5 -0.00088 -0.00021 0.00185
Ca6 0.00013 -0.00466 -0.00081
Ca7 -0.00150 0.00772 -0.00201
Ca8 0.00016 0.00084 -0.00082
Ca9 -0.00057 -0.00054 -0.00092
Ca10 0.00124 -0.00023 0.00320

H28 moved by 0.00279 0.00334 0.01436; energy -37721.191576
H1 -0.00014 0.00030 -0.00053
H2 0.00531 -0.00689 0.00268
H3 0.00234 0.00374 -0.00102
H4 0.00014 -0.00009 0.00047
H5 -0.00023 -0.00045 0.00029
H6 -0.00017 0.00110 -0.00026
H7 -0.00031 -0.00062 0.00059
H8 -0.00082 0.00052 0.00113
H9 0.00000 0.00059 0.00079
H10 0.00063 0.00028 -0.00023
H11 0.00007 0.00021 0.00132
H12 -0.00027 0.00069 0.00067
H13 -0.00036 -0.00032 -0.00071
H14 0.00127 -0.00012 -0.00101
H15 0.00021 0.00050 0.00086
H16 0.00070 -0.00036 0.00008
H17 0.00034 -0.00067 0.00018
H18 -0.00014 0.00009 -0.00011
H19 0.00040 0.00006 0.00095
H20 -0.00005 -0.00016 0.00007
H21 0.00032 -0.00029 -0.00035
H22 -0.00272 0.00731 0.00525
H23 -0.00028 0.00044 0.00119
H24 -0.00003 -0.00073 -0.00228
H25 0.00059 -0.00004 0.00089
H26 0.00036 0.00047 0.00185
H27 0.00015 -0.00085 0.00291
H28 -0.01001 -0.01276 -0.04701
Mg1 0.00698 0.00341 0.01232
Mg2 -0.00051 0.00001 -0.00226
Mg3 -0.00078 -0.00129 0.00084
Mg4 -0.00015 -0.00169 -0.00096
Mg5 0.00474 -0.00064 0.00052
Mg6 0.00068 -0.00030 -0.00086
Mg7 0.00084 -0.00216 0.00063
Mg8 0.00015 0.00028 0.00013
S1 -0.00042 0.00234 -0.00010
S2 -0.00114 -0.00110 -0.00055
S3 0.00192 0.00399 0.00943
S4 0.00120 -0.00091 -0.00013
Ca1 -0.00575 -0.00177 0.01516
Ca2 -0.00106 0.00063 -0.00108
Ca3 -0.00054 0.00044 -0.00069
Ca4 0.00307 0.00307 0.00441
Ca5 0.00059 0.00070 -0.00105
Ca6 -0.00788 0.00169 -0.00235
Ca7 0.00095 0.00083 0.00169
Ca8 0.00063 0.00042 -0.00203
Ca9 -0.00035 -0.00163 0.00050
Ca10 -0.00047 0.00173 -0.00226

H28 moved by -0.00279 -0.00334 -0.01436; energy -37721.191548
H1 0.00024 0.00023 -0.00042
H2 -0.00536 0.00757 -0.00237
H3 -0.00239 -0.00405 0.00336
H4 -0.00049 -0.00104 -0.00167
H5 0.00035 0.00026 -0.00062
H6 -0.00031 -0.00129 0.00057
H7 -0.00049 -0.00109 -0.00029
H8 0.00055 0.00013 -0.00135
H9 0.00006 0.00057 -0.00008
H10 -0.00031 0.00003 -0.00068
H11 -0.00059 0.00010 -0.00074
H12 0.00051 -0.00029 0.00255
H13 0.00031 0.00146 0.00118
H14 -0.00194 0.00003 0.00258
H15 0.00010 0.00052 -0.00028
H16 -0.00093 0.00030 -0.00066
H17 0.00010 0.00012 0.00217
H18 0.00028 -0.00067 -0.00193
H19 -0.00010 0.00001 -0.00210
H20 0.00019 -0.00044 0.00083
H21 0.00028 0.00055 -0.00124
H22 0.00234 -0.00679 -0.00608
H23 0.00030 0.00118 -0.00095
H24 -0.00023 0.00058 0.00351
H25 -0.00055 0.00042 -0.00081
H26 -0.00045 -0.00005 0.00327
H27 -0.00041 0.00359 -0.00176
H28 0.00951 0.01190 0.04863
Mg1 -0.00644 -0.00330 -0.01188
Mg2 -0.00020 0.00067 -0.00117
Mg3 0.00121 0.00183 0.00045
Mg4 0.00024 -0.00361 0.00289
Mg5 -0.00464 -0.00088 -0.00045
Mg6 0.00030 0.00045 -0.00011
Mg7 -0.00101 0.00067 0.00061
Mg8 -0.00037 -0.00087 0.00219
S1 0.00035 0.00045 -0.00095
S2 -0.00061 -0.00130 0.00003
S3 -0.00132 -0.00386 -0.01098
S4 0.00058 -0.00007 -0.00035
Ca1 0.00555 0.00108 -0.01899
Ca2 0.00059 0.00115 -0.00341
Ca3 -0.00029 0.00116 0.00130
Ca4 -0.00324 -0.00599 -0.00749
Ca5 -0.00111 0.00015 0.00349
Ca6 0.00770 -0.00227 -0.00099
Ca7 -0.00050 0.00148 -0.00407
Ca8 0.00012 0.00090 0.00347
Ca9 0.00103 -0.00130 -0.00372
Ca10 0.00150 -0.00040 0.00548

Mg1 moved by 0.01500 0.00000 0.00000; energy -37721.191494
H1 0.00050 -0.00054 -0.00020
H2 0.00769 0.00031 0.00016
H3 0.00775 -0.00017 0.00128
H4 -0.00033 -0.00061 -0.00057
H5 -0.00390 -0.00009 -0.00005
H6 0.00065 -0.00045 0.00015
H7 -0.00072 -0.00011 0.00069
H8 -0.00383 0.00040 -0.00033
H9 0.00026 0.00056 0.00042
H10 0.00035 -0.00281 -0.00085
H11 0.00156 0.00010 0.00005
H12 0.00063 0.00004 0.00168
H13 -0.00002 0.00020 0.00111
H14 0.01097 -0.00297 -0.00397
H15 -0.00006 0.00060 0.00021
H16 0.00003 0.00082 -0.00057
H17 -0.00407 -0.00016 0.00126
H18 0.00038 -0.00021 -0.00103
H19 0.00788 -0.00004 -0.00070
H20 -0.00074 0.00018 0.00031
H21 0.00061 -0.00073 -0.00100
H22 -0.00018 0.00308 0.00020
H23 0.00012 0.00063 -0.00002
H24 -0.00350 -0.00007 0.00066
H25 -0.00042 0.00034 0.00021
H26 -0.00049 0.00038 0.00249
H27 -0.00013 0.00168 -0.00037
H28 0.01107 0.00254 0.00496
Mg1 -0.05915 0.00021 0.00044
Mg2 -0.00276 0.00076 -0.00194
Mg3 0.00092 0.00030 0.00062
Mg4 -0.00006 -0.00277 0.00131
Mg5 0.02186 -0.00082 0.00004
Mg6 0.00274 -0.00041 -0.00028
Mg7 -0.00074 -0.00075 0.00065
Mg8 -0.00006 -0.00007 0.00081
S1 -0.00066 0.00201 0.00171
S2 -0.00032 -0.00141 -0.00025
S3 0.00037 -0.00051 -0.00302
S4 0.00048 -0.00033 -0.00019
Ca1 -0.00707 -0.00039 -0.00162
Ca2 0.00054 0.00706 -0.00735
Ca3 0.00014 0.00025 0.00003
Ca4 0.00142 0.00560 0.00019
Ca5 -0.00001 0.00063 0.00959
Ca6 0.00637 -0.00028 -0.00172
Ca7 0.00136 -0.00473 0.00388
Ca8 -0.00138 0.00106 0.00094
Ca9 0.00205 -0.00859 -0.00344
Ca10 0.00189 0.00028 -0.00656

Mg1 moved by -0.01500 0.00000 0.00000; energy -37721.191502
H1 -0.00041 0.00108 -0.00074
H2 -0.00776 0.00054 0.00014
H3 -0.00775 -0.00032 0.00131
H4 -0.00002 -0.00052 -0.00063
H5 0.00402 -0.00010 -0.00030
H6 -0.00114 0.00025 0.00018
H7 -0.00009 -0.00162 -0.00040
H8 0.00358 0.00024 0.00010
H9 -0.00020 0.00060 0.00029
H10 0.00061 0.00335 0.00009
H11 -0.00209 0.00022 0.00052
H12 -0.00038 0.00034 0.00154
H13 -0.00002 0.00094 -0.00065
H14 -0.01101 0.00256 0.00487
H15 0.00037 0.00042 0.00036
H16 -0.00025 -0.00086 0.00000
H17 0.00449 -0.00038 0.00109
H18 -0.00024 -0.00035 -0.00101
H19 -0.00759 0.00017 -0.00072
H20 0.00088 -0.00079 0.00061
H21 -0.00001 0.00098 -0.00058
H22 -0.00082 -0.00242 -0.00094
H23 -0.00010 0.00099 0.00024
H24 0.00318 -0.00009 0.00062
H25 0.00046 0.00004 -0.00014
H26 0.00040 0.00004 0.00262
H27 -0.00015 0.00105 0.00151
H28 -0.01068 -0.00293 -0.00355
Mg1 0.05861 -0.00058 0.00001
Mg2 0.00206 -0.00008 -0.00150
Mg3 -0.00049 0.00023 0.00069
Mg4 0.00016 -0.00253 0.00064
Mg5 -0.02180 -0.00062 0.00000
Mg6 -0.00176 0.00058 -0.00069
Mg7 0.00057 -0.00074 0.00061
Mg8 -0.00016 -0.00051 0.00152
S1 0.00060 0.00079 -0.00280
S2 -0.00143 -0.00099 -0.00027
S3 0.00024 0.00071 0.00163
S4 0.00129 -0.00065 -0.00030
Ca1 0.00647 -0.00048 -0.00164
Ca2 -0.00102 -0.00520 0.00281
Ca3 -0.00098 0.00135 0.00059
Ca4 -0.00161 -0.00872 -0.00338
Ca5 -0.00051 0.00025 -0.00706
Ca6 -0.00651 -0.00030 -0.00151
Ca7 -0.00090 0.00708 -0.00632
Ca8 0.00213 0.00030 0.00045
Ca9 -0.00138 0.00563 0.00016
Ca10 -0.00085 0.00107 0.00988

Mg1 moved by 0.00303 0.01469 0.00000; energy -37721.191346
H1 -0.00191 -0.00229 0.00051
H2 0.00151 0.00841 -0.00209
H3 0.00164 0.01829 -0.00990
H4 -0.00060 -0.00018 -0.00011
H5 -0.00067 0.00205 -0.00206
H6 -0.00027 -0.00368 0.00028
H7 -0.00026 -0.00253 0.00019
H8 -0.00089 -0.00055 -0.00226
H9 -0.00028 -0.00059 0.00118
H10 -0.00338 0.00588 -0.00102
H11 0.00010 -0.00082 -0.00249
H12 0.00010 -0.00211 -0.00044
H13 -0.00052 0.00165 0.00063
H14 0.00106 0.00874 0.00124
H15 0.00045 -0.00044 0.00109
H16 0.00194 -0.00203 0.00077
H17 -0.00076 0.00047 0.00364
H18 0.00052 0.00018 -0.00056
H19 0.00165 0.00776 -0.00294
H20 0.00013 -0.00199 0.00014
H21 0.00008 -0.00302 -0.00043
H22 0.00319 0.00729 -0.00075
H23 -0.00019 0.00067 -0.00035
H24 -0.00076 0.00079 0.00125
H25 0.00013 0.00006 -0.00042
H26 0.00004 -0.00147 0.00194
H27 0.00031 0.00245 0.00058
H28 0.00319 0.00991 0.00295
Mg1 -0.01179 -0.07800 0.01336
Mg2 -0.00032 0.00737 -0.00010
Mg3 0.00009 0.00091 0.00084
Mg4 -0.00018 -0.00163 0.00157
Mg5 0.00447 -0.00755 -0.00399
Mg6 0.00045 0.00426 -0.00052
Mg7 0.00007 -0.00009 0.00155
Mg8 0.00014 0.00039 0.00088
S1 -0.00016 0.00196 -0.00194
S2 -0.00098 -0.00336 0.00201
S3 0.00031 0.00040 -0.00261
S4 0.00099 -0.00140 0.00060
Ca1 -0.00171 -0.00729 0.00002
Ca2 0.00505 0.00888 -0.00757
Ca3 -0.00036 -0.00040 -0.00124
Ca4 0.00842 0.00955 0.00489
Ca5 -0.00063 -0.00158 0.00747
Ca6 0.00124 -0.00221 0.00088
Ca7 -0.00444 0.00557 -0.00467
Ca8 0.00009 0.00661 -0.01097
Ca9 -0.00747 0.00606 0.00431
Ca10 0.00116 -0.00134 0.00468

Mg1 moved by -0.00303 -0.01469 0.00000; energy -37721.191350
H1 0.00202 0.00285 -0.00146
H2 -0.00159 -0.00939 0.00253
H3 -0.00167 -0.01766 0.01118
H4 0.00026 -0.00096 -0.00109
H5 0.00078 -0.00224 0.00174
H6 -0.00022 0.00345 0.00008
H7 -0.00054 0.00082 0.00011
H8 0.00063 0.00120 0.00205
H9 0.00034 0.00174 -0.00048
H10 0.00399 -0.00530 0.00019
H11 -0.00062 0.00112 0.00300
H12 0.00015 0.00250 0.00368
H13 0.00048 -0.00052 -0.00017
H14 -0.00179 -0.00877 0.00046
H15 -0.00014 0.00147 -0.00053
H16 -0.00219 0.00199 -0.00134
H17 0.00117 -0.00100 -0.00129
H18 -0.00038 -0.00075 -0.00148
H19 -0.00134 -0.00767 0.00153
H20 0.00001 0.00140 0.00077
H21 0.00050 0.00328 -0.00116
H22 -0.00356 -0.00680 -0.00016
H23 0.00019 0.00095 0.00057
H24 0.00045 -0.00097 -0.00001
H25 -0.00008 0.00032 0.00049
H26 -0.00013 0.00189 0.00318
H27 -0.00059 0.00028 0.00055
H28 -0.00234 -0.01004 -0.00102
Mg1 0.01120 0.07831 -0.01260
Mg2 -0.00039 -0.00662 -0.00329
Mg3 0.00034 -0.00038 0.00047
Mg4 0.00028 -0.00366 0.00041
Mg5 -0.00437 0.00602 0.00401
Mg6 0.00054 -0.00412 -0.00045
Mg7 -0.00024 -0.00140 -0.00031
Mg8 -0.00036 -0.00098 0.00145
S1 0.00009 0.00083 0.00086
S2 -0.00077 0.00097 -0.00254
S3 0.00030 -0.00020 0.00121
S4 0.00078 0.00043 -0.00109
Ca1 0.00112 0.00646 -0.00330
Ca2 -0.00546 -0.00703 0.00297
Ca3 -0.00049 0.00202 0.00187
Ca4 -0.00878 -0.01280 -0.00815
Ca5 0.00013 0.00240 -0.00502
Ca6 -0.00139 0.00165 -0.00411
Ca7 0.00487 -0.00329 0.00223
Ca8 0.00068 -0.00540 0.01254
Ca9 0.00825 -0.00907 -0.00760
Ca10 -0.00013 0.00263 -0.00149

Mg1 moved by 0.00279 0.00334 0.01436; energy -37721.191008
H1 -0.00001 0.00010 0.00117
H2 0.00145 0.00407 0.00903
H3 0.00151 -0.00586 0.01526
H4 0.00090 0.00051 -0.00315
H5 -0.00067 0.00112 -0.00060
H6 -0.00011 0.00051 0.00187
H7 -0.00026 -0.00169 0.00047
H8 -0.00081 -0.00079 -0.00147
H9 0.00021 -0.00008 -0.00003
H10 -0.00302 -0.00059 0.00746
H11 -0.00008 -0.00332 -0.00265
H12 0.00028 -0.00034 0.00126
H13 0.00080 0.00157 -0.00128
H14 -0.00061 0.00340 0.01147
H15 0.00004 0.00045 -0.00012
H16 0.00006 0.00005 0.00107
H17 -0.00069 0.00039 0.00468
H18 -0.00096 0.00093 -0.00349
H19 0.00174 -0.00143 0.02820
H20 -0.00007 -0.00077 0.00182
H21 0.00030 -0.00080 0.00001
H22 0.00316 0.00068 0.00765
H23 -0.00045 0.00049 -0.00242
H24 -0.00078 -0.00129 0.00238
H25 0.00035 -0.00029 -0.00178
H26 -0.00020 -0.00019 0.00201
H27 -0.00092 0.00235 -0.00137
H28 0.00435 0.00431 0.01279
Mg1 -0.01077 -0.00498 -0.12615
Mg2 -0.00086 0.00433 -0.00397
Mg3 0.00044 0.00034 0.00267
Mg4 0.00025 -0.00173 0.00501
Mg5 0.00406 -0.00691 -0.00700
Mg6 0.00085 0.00222 -0.00121
Mg7 -0.00031 -0.00073 0.00270
Mg8 -0.00038 -0.00010 0.00357
S1 0.00037 0.00001 -0.00535
S2 -0.00079 0.00010 -0.00250
S3 -0.00017 -0.00123 -0.00734
S4 0.00083 0.00018 -0.00207
Ca1 -0.00155 0.00006 0.03018
Ca2 -0.00363 -0.00023 -0.00523
Ca3 -0.00039 -0.00036 0.00031
Ca4 0.00204 0.00682 -0.00132
Ca5 0.00698 0.00345 0.01359
Ca6 0.00099 -0.00180 0.00373
Ca7 0.00397 -0.00228 -0.00192
Ca8 0.00012 -0.00887 0.00330
Ca9 -0.00120 0.00458 -0.00233
Ca10 -0.00640 0.00365 0.01108

Mg1 moved by -0.00279 -0.00334 -0.01436; energy -37721.191020
H1 0.00010 0.00042 -0.00211
H2 -0.00154 -0.00317 -0.00868
H3 -0.00150 0.00599 -0.01319
H4 -0.00124 -0.00164 0.00195
H5 0.00078 -0.00131 0.00029
H6 -0.00037 -0.00072 -0.00154
H7 -0.00054 -0.00004 -0.00016
H8 0.00055 0.00144 0.00126
H9 -0.00015 0.00123 0.00074
H10 0.00347 0.00095 -0.00823
H11 -0.00045 0.00356 0.00318
H12 -0.00002 0.00073 0.00196
H13 -0.00085 -0.00044 0.00173
H14 0.00040 -0.00367 -0.01035
H15 0.00027 0.00057 0.00069
H16 -0.00029 -0.00012 -0.00163
H17 0.00111 -0.00092 -0.00232
H18 0.00109 -0.00150 0.00145
H19 -0.00147 0.00112 -0.02690
H20 0.00021 0.00017 -0.00091
H21 0.00028 0.00106 -0.00159
H22 -0.00343 -0.00032 -0.00853
H23 0.00045 0.00111 0.00266
H24 0.00046 0.00112 -0.00114
H25 -0.00030 0.00067 0.00185
H26 0.00011 0.00061 0.00309
H27 0.00065 0.00037 0.00251
H28 -0.00433 -0.00485 -0.01176
Mg1 0.01055 0.00520 0.12525
Mg2 0.00014 -0.00360 0.00050
Mg3 -0.00001 0.00018 -0.00137
Mg4 -0.00016 -0.00354 -0.00304
Mg5 -0.00397 0.00537 0.00704
Mg6 0.00014 -0.00205 0.00023
Mg7 0.00014 -0.00076 -0.00145
Mg8 0.00017 -0.00048 -0.00124
S1 -0.00045 0.00280 0.00427
S2 -0.00096 -0.00250 0.00196
S3 0.00079 0.00144 0.00594
S4 0.00095 -0.00116 0.00157
Ca1 0.00099 -0.00090 -0.03447
Ca2 0.00313 0.00199 0.00075
Ca3 -0.00045 0.00197 0.00029
Ca4 -0.00231 -0.00993 -0.00181
Ca5 -0.00734 -0.00258 -0.01092
Ca6 -0.00114 0.00123 -0.00696
Ca7 -0.00350 0.00457 -0.00046
Ca8 0.00062 0.01014 -0.00183
Ca9 0.00190 -0.00748 -0.00087
Ca10 0.00732 -0.00233 -0.00771

Mg2 moved by 0.01500 0.00000 0.00000; energy -37721.190910
H1 0.00887 0.00024 0.00004
H2 0.00059 -0.00114 -0.00005
H3 0.00051 -0.00024 0.00114
H4 0.00023 -0.00062 -0.00035
H5 -0.00100 0.00025 -0.00025
H6 0.01050 0.00036 0.00082
H7 0.05134 -0.00507 -0.00857
H8 -0.00395 0.00008 -0.00022
H9 0.00894 0.00145 0.00116
H10 -0.00113 0.00306 -0.00027
H11 0.00848 -0.00047 0.00050
H12 0.00031 0.00012 0.00207
H13 -0.00019 0.00068 0.00045
H14 -0.00032 0.00010 0.00140
H15 -0.00450 0.00097 -0.00006
H16 -0.00407 0.00026 -0.00049
H17 -0.00041 -0.00020 0.00123
H18 -0.00038 -0.00009 -0.00095
H19 0.00096 -0.00033 -0.00075
H20 -0.00512 0.00027 0.00077
H21 0.04105 0.00804 -0.00202
H22 -0.00115 -0.00266 -0.00076
H23 0.00012 0.00104 -0.00028
H24 -0.00033 -0.00006 0.00048
H25 0.00037 -0.00040 0.00106
H26 -0.00002 0.00004 0.00243
H27 0.00003 0.00135 0.00060
H28 0.00093 -0.00038 0.00087
Mg1 -0.00270 0.00034 -0.00047
Mg2 -0.13676 -0.00460 0.00986
Mg3 0.00024 0.00027 0.00067
Mg4 -0.00366 -0.00270 0.00071
Mg5 0.00292 -0.00098 0.00031
Mg6 0.01767 -0.00055 0.00079
Mg7 -0.00012 -0.00072 0.00033
Mg8 0.00130 -0.00029 0.00045
S1 -0.00023 0.00143 -0.00028
S2 -0.00071 -0.00124 0.00011
S3 0.00056 0.00012 -0.00076
S4 0.00112 -0.00067 -0.00037
Ca1 -0.00041 -0.00046 -0.00152
Ca2 0.00078 -0.00138 -0.00961
Ca3 0.00353 -0.01058 -0.00662
Ca4 -0.00340 -0.00086 -0.00194
Ca5 0.00064 -0.00281 0.00366
Ca6 0.00007 -0.00016 -0.00214
Ca7 0.00160 0.00259 0.00462
Ca8 0.00403 0.01262 0.00572
Ca9 0.00238 -0.00076 -0.00239
Ca10 0.00049 0.00472 -0.00114

Mg2 moved by -0.01500 0.00000 0.00000; energy -37721.190917
H1 -0.00879 0.00015 -0.00095
H2 -0.00066 0.00186 0.00041
H3 -0.00052 -0.00003 0.00121
H4 -0.00057 -0.00050 -0.00085
H5 0.00112 -0.00043 -0.00007
H6 -0.01095 -0.00054 -0.00008
H7 -0.05634 0.00379 0.00978
H8 0.00368 0.00057 -0.00001
H9 -0.00891 -0.00041 -0.00071
H10 0.00144 -0.00271 -0.00062
H11 -0.00905 0.00101 -0.00012
H12 -0.00005 0.00027 0.00115
H13 0.00015 0.00045 0.00001
H14 -0.00031 -0.00017 0.00017
H15 0.00478 0.00006 0.00064
H16 0.00385 -0.00030 -0.00008
H17 0.00083 -0.00033 0.00113
H18 0.00051 -0.00048 -0.00108
H19 -0.00067 0.00041 -0.00041
H20 0.00529 -0.00088 0.00014
H21 -0.03705 -0.00695 0.00019
H22 0.00083 0.00311 -0.00013
H23 -0.00011 0.00058 0.00050
H24 0.00001 -0.00010 0.00076
H25 -0.00034 0.00078 -0.00099
H26 -0.00007 0.00038 0.00269
H27 -0.00030 0.00137 0.00053
H28 0.00007 0.00031 0.00121
Mg1 0.00212 -0.00072 -0.00012
Mg2 0.13690 0.00371 -0.01398
Mg3 0.00019 0.00025 0.00064
Mg4 0.00375 -0.00260 0.00115
Mg5 -0.00285 -0.00058 -0.00029
Mg6 -0.01668 0.00083 -0.00171
Mg7 -0.00004 -0.00078 0.00092
Mg8 -0.00151 -0.00028 0.00187
S1 0.00016 0.00137 -0.00079
S2 -0.00104 -0.00116 -0.00061
S3 0.00005 0.00008 -0.00063
S4 0.00064 -0.00031 -0.00011
Ca1 -0.00018 -0.00040 -0.00190
Ca2 -0.00125 0.00312 0.00502
Ca3 -0.00443 0.01232 0.00731
Ca4 0.00319 -0.00223 -0.00115
Ca5 -0.00115 0.00360 -0.00119
Ca6 -0.00022 -0.00042 -0.00110
Ca7 -0.00114 -0.00035 -0.00710
Ca8 -0.00322 -0.01116 -0.00424
Ca9 -0.00171 -0.00213 -0.00083
Ca10 0.00054 -0.00345 0.00442

Mg2 moved by 0.00303 0.01469 0.00000; energy -37721.191262
H1 0.00184 0.00943 -0.00217
H2 -0.00209 -0.00190 0.00122
H3 0.00006 0.00005 -0.00026
H4 -0.00028 -0.00241 -0.00201
H5 0.00056 -0.00235 -0.00006
H6 0.00219 0.00821 0.00194
H7 0.00682 0.00454 0.00031
H8 -0.00050 0.00165 -0.00037
H9 0.00309 0.01449 0.01055
H10 0.00281 -0.00226 -0.00148
H11 0.00040 0.02118 -0.00789
H12 0.00014 0.00040 0.00205
H13 0.00001 0.00085 0.00056
H14 -0.00053 -0.00133 0.00090
H15 -0.00098 0.00165 -0.00065
H16 -0.00063 0.00075 -0.00025
H17 0.00015 -0.00004 0.00020
H18 0.00014 -0.00179 -0.00150
H19 0.00008 -0.00308 -0.00080
H20 -0.00156 0.00060 0.00122
H21 0.01543 0.01040 -0.00031
H22 -0.00322 -0.00356 -0.00150
H23 0.00190 0.00198 0.00146
H24 0.00054 -0.00160 0.00172
H25 -0.00165 0.00106 0.00154
H26 -0.00013 0.00053 0.00322
H27 -0.00017 0.00159 0.00060
H28 0.00070 -0.00158 0.00100
Mg1 -0.00035 0.00679 0.00202
Mg2 -0.03241 -0.08597 -0.00210
Mg3 0.00050 0.00166 0.00159
Mg4 -0.00063 -0.01161 -0.00395
Mg5 0.00008 0.00255 0.00089
Mg6 0.00460 -0.00203 0.00031
Mg7 -0.00039 0.00042 0.00050
Mg8 0.00004 -0.00273 0.00130
S1 0.00019 0.00012 0.00026
S2 -0.00192 -0.00071 -0.00231
S3 0.00007 -0.00196 0.00143
S4 0.00203 -0.00012 -0.00234
Ca1 -0.00023 -0.00006 -0.00206
Ca2 -0.00216 -0.00141 -0.00019
Ca3 -0.01115 0.00748 0.00696
Ca4 -0.00037 0.00334 -0.01440
Ca5 -0.00464 0.00543 -0.00099
Ca6 -0.00006 0.00016 -0.00273
Ca7 0.00221 0.00009 0.00344
Ca8 0.01369 0.01460 0.00852
Ca9 0.00034 -0.00106 -0.00367
Ca10 0.00545 0.00757 -0.00172

Mg2 moved by -0.00303 -0.01469 0.00000; energy -37721.191260
H1 -0.00192 -0.00736 0.00102
H2 0.00200 0.00261 -0.00084
H3 -0.00007 -0.00033 0.00265
H4 -0.00005 0.00130 0.00080
H5 -0.00043 0.00216 -0.00028
H6 -0.00266 -0.00832 -0.00132
H7 -0.00714 -0.00619 -0.00008
H8 0.00026 -0.00103 0.00014
H9 -0.00300 -0.01310 -0.00934
H10 -0.00255 0.00260 0.00060
H11 -0.00084 -0.02215 0.00965
H12 0.00012 0.00000 0.00118
H13 -0.00006 0.00028 -0.00010
H14 -0.00011 0.00126 0.00068
H15 0.00129 -0.00062 0.00123
H16 0.00040 -0.00078 -0.00032
H17 0.00028 -0.00050 0.00218
H18 -0.00002 0.00122 -0.00054
H19 0.00021 0.00315 -0.00037
H20 0.00170 -0.00121 -0.00032
H21 -0.01457 -0.01024 -0.00127
H22 0.00298 0.00405 0.00063
H23 -0.00188 -0.00037 -0.00122
H24 -0.00086 0.00143 -0.00048
H25 0.00169 -0.00068 -0.00146
H26 0.00004 -0.00009 0.00188
H27 -0.00011 0.00113 0.00055
H28 0.00029 0.00151 0.00110
Mg1 -0.00021 -0.00725 -0.00265
Mg2 0.03091 0.08563 -0.00325
Mg3 -0.00007 -0.00113 -0.00028
Mg4 0.00073 0.00634 0.00579
Mg5 -0.00004 -0.00411 -0.00087
Mg6 -0.00365 0.00224 -0.00129
Mg7 0.00023 -0.00192 0.00076
Mg8 -0.00026 0.00215 0.00101
S1 -0.00025 0.00268 -0.00133
S2 0.00017 -0.00169 0.00179
S3 0.00054 0.00216 -0.00281
S4 -0.00025 -0.00086 0.00185
Ca1 -0.00037 -0.00080 -0.00139
Ca2 0.00167 0.00324 -0.00427
Ca3 0.01019 -0.00581 -0.00627
Ca4 0.00014 -0.00634 0.01113
Ca5 0.00412 -0.00458 0.00348
Ca6 -0.00009 -0.00073 -0.00053
Ca7 -0.00175 0.00225 -0.00586
Ca8 -0.01265 -0.01302 -0.00690
Ca9 0.00034 -0.00187 0.00045
Ca10 -0.00445 -0.00631 0.00507

Mg2 moved by 0.00279 0.00334 0.01436; energy -37721.190945
H1 0.00182 0.00358 0.00887
H2 0.00035 0.00043 0.00148
H3 0.00018 -0.00289 -0.00098
H4 -0.00006 -0.00252 -0.00070
H5 0.00003 -0.00049 0.00084
H6 0.00277 0.00397 0.03563
H7 -0.00012 0.00203 0.00633
H8 -0.00045 0.00066 0.00084
H9 0.00302 0.00948 0.02419
H10 0.00115 -0.00125 0.00098
H11 0.00161 -0.00402 0.01350
H12 0.00128 0.00115 -0.00042
H13 0.00014 0.00020 -0.00108
H14 -0.00012 -0.00078 0.00036
H15 -0.00033 0.00082 0.00071
H16 -0.00016 -0.00020 0.00062
H17 0.00009 -0.00083 0.00092
H18 0.00007 -0.00041 -0.00166
H19 0.00021 0.00066 0.00071
H20 -0.00124 0.00033 0.00188
H21 0.00679 0.00368 0.00623
H22 -0.00157 -0.00208 0.00095
H23 -0.00131 0.00159 -0.00152
H24 -0.00036 0.00006 0.00091
H25 0.00135 0.00061 -0.00091
H26 -0.00139 0.00143 0.00018
H27 -0.00025 0.00104 -0.00103
H28 0.00058 -0.00023 0.00042
Mg1 -0.00085 0.00306 -0.00234
Mg2 -0.01548 -0.02207 -0.12855
Mg3 0.00039 0.00100 0.00364
Mg4 -0.00062 -0.00573 0.02451
Mg5 0.00060 -0.00014 -0.00072
Mg6 0.00267 0.00006 -0.00107
Mg7 -0.00031 -0.00047 0.00184
Mg8 0.00000 0.00064 0.00197
S1 0.00009 0.00163 -0.00233
S2 -0.00248 -0.00222 -0.00659
S3 0.00023 0.00076 -0.00304
S4 0.00271 -0.00151 -0.00481
Ca1 -0.00039 0.00021 0.00091
Ca2 -0.00821 0.00342 0.00467
Ca3 -0.00899 0.00813 0.00064
Ca4 -0.00151 -0.01359 0.00507
Ca5 0.00179 -0.00204 0.00125
Ca6 0.00001 -0.00046 0.00002
Ca7 0.00767 0.00457 0.00768
Ca8 0.00913 0.01073 0.00053
Ca9 0.00097 -0.00166 -0.00222
Ca10 -0.00148 -0.00033 0.00066

Mg2 moved by -0.00279 -0.00334 -0.01436; energy -37721.190991
H1 -0.00169 -0.00322 -0.00976
H2 -0.00043 0.00031 -0.00112
H3 -0.00019 0.00265 0.00337
H4 -0.00027 0.00140 -0.00050
H5 0.00010 0.00030 -0.00116
H6 -0.00326 -0.00428 -0.03867
H7 -0.00012 -0.00380 -0.00613
H8 0.00020 -0.00003 -0.00106
H9 -0.00286 -0.00710 -0.02138
H10 -0.00084 0.00155 -0.00189
H11 -0.00215 0.00411 -0.01279
H12 -0.00102 -0.00077 0.00365
H13 -0.00019 0.00093 0.00154
H14 -0.00052 0.00071 0.00121
H15 0.00063 0.00021 -0.00013
H16 -0.00007 0.00014 -0.00119
H17 0.00034 0.00029 0.00143
H18 0.00006 -0.00015 -0.00038
H19 0.00008 -0.00058 -0.00186
H20 0.00139 -0.00093 -0.00098
H21 -0.00655 -0.00350 -0.00789
H22 0.00126 0.00251 -0.00186
H23 0.00132 0.00005 0.00173
H24 0.00004 -0.00023 0.00032
H25 -0.00131 -0.00022 0.00098
H26 0.00130 -0.00101 0.00494
H27 -0.00002 0.00169 0.00217
H28 0.00042 0.00017 0.00166
Mg1 0.00028 -0.00348 0.00178
Mg2 0.01444 0.02176 0.12616
Mg3 0.00004 -0.00047 -0.00234
Mg4 0.00068 0.00045 -0.02197
Mg5 -0.00054 -0.00141 0.00076
Mg6 -0.00170 0.00012 0.00010
Mg7 0.00014 -0.00102 -0.00059
Mg8 -0.00021 -0.00121 0.00035
S1 -0.00016 0.00118 0.00126
S2 0.00073 -0.00019 0.00606
S3 0.00038 -0.00055 0.00166
S4 -0.00094 0.00052 0.00433
Ca1 -0.00021 -0.00109 -0.00434
Ca2 0.00777 -0.00164 -0.00925
Ca3 0.00809 -0.00647 -0.00006
Ca4 0.00134 0.01063 -0.00827
Ca5 -0.00231 0.00290 0.00117
Ca6 -0.00016 -0.00012 -0.00326
Ca7 -0.00726 -0.00231 -0.01024
Ca8 -0.00829 -0.00927 0.00088
Ca9 -0.00030 -0.00124 -0.00099
Ca10 0.00252 0.00168 0.00257

Mg3 moved by 0.01500 0.00000 0.00000; energy -37721.191286
H1 0.00028 0.00011 -0.00080
H2 -0.00034 0.00047 0.00039
H3 -0.00028 0.00039 0.00020
H4 0.00751 -0.00053 -0.00076
H5 0.00020 -0.00008 -0.00052
H6 -0.00007 -0.00017 -0.00029
H7 -0.00018 -0.00109 0.00013
H8 -0.00030 0.00051 -0.00049
H9 0.00155 0.00051 0.00029
H10 -0.00021 0.00033 -0.00035
H11 -0.00012 -0.00025 0.00081
H12 -0.00252 0.00019 0.00165
H13 -0.00287 0.00149 0.00082
H14 -0.00082 0.00075 0.00167
H15 -0.00144 0.00051 0.00033
H16 -0.00030 -0.00007 -0.00014
H17 0.00034 -0.00065 0.00177
H18 -0.00276 -0.00024 -0.00100
H19 0.00032 0.00010 -0.00020
H20 0.00024 -0.00035 0.00084
H21 0.00007 0.00018 -0.00084
H22 0.00029 0.00008 -0.00062
H23 -0.00188 0.00261 0.00093
H24 0.00023 -0.00013 0.00062
H25 0.00163 -0.00154 -0.00051
H26 0.00736 0.00027 0.00235
H27 0.00177 0.00020 -0.00008
H28 0.00035 -0.00053 0.00014
Mg1 0.00041 -0.00047 -0.00012
Mg2 -0.00033 0.00063 -0.00161
Mg3 -0.08737 -0.00072 -0.00216
Mg4 -0.00598 -0.00076 0.00028
Mg5 -0.00030 -0.00070 -0.00005
Mg6 0.00052 0.00000 -0.00070
Mg7 0.01903 -0.00071 0.00064
Mg8 0.00771 -0.00131 0.00153
S1 0.01239 -0.00826 -0.00032
S2 0.01311 -0.01302 0.00062
S3 0.01518 0.01179 -0.00053
S4 0.01277 0.00895 -0.00061
Ca1 0.00543 -0.00317 -0.00109
Ca2 0.00476 0.00065 -0.00227
Ca3 0.00191 0.00340 0.00911
Ca4 0.00132 -0.00024 0.00568
Ca5 0.00421 0.00005 0.00091
Ca6 -0.00655 0.00158 -0.00246
Ca7 -0.00551 0.00174 -0.00099
Ca8 0.00168 -0.00078 -0.00572
Ca9 0.00202 -0.00276 -0.00851
Ca10 -0.00444 0.00102 0.00203

Mg3 moved by -0.01500 0.00000 0.00000; energy -37721.191280
H1 -0.00018 0.00040 -0.00014
H2 0.00027 0.00027 -0.00003
H3 0.00027 -0.00065 0.00215
H4 -0.00784 -0.00059 -0.00016
H5 -0.00009 -0.00010 0.00021
H6 -0.00041 -0.00004 0.00061
H7 -0.00063 -0.00064 0.00017
H8 0.00005 0.00013 0.00027
H9 -0.00149 0.00063 0.00043
H10 0.00053 -0.00002 -0.00055
H11 -0.00041 0.00055 -0.00023
H12 0.00277 0.00019 0.00156
H13 0.00283 -0.00039 -0.00035
H14 0.00019 -0.00083 -0.00011
H15 0.00175 0.00051 0.00025
H16 0.00007 0.00001 -0.00043
H17 0.00009 0.00012 0.00057
H18 0.00288 -0.00033 -0.00102
H19 -0.00002 -0.00002 -0.00094
H20 -0.00011 -0.00026 0.00007
H21 0.00053 0.00008 -0.00074
H22 -0.00061 0.00032 -0.00028
H23 0.00190 -0.00098 -0.00069
H24 -0.00055 -0.00003 0.00062
H25 -0.00158 0.00192 0.00060
H26 -0.00745 0.00015 0.00260
H27 -0.00205 0.00254 0.00121
H28 0.00064 0.00046 0.00193
Mg1 -0.00099 0.00008 -0.00046
Mg2 -0.00037 0.00006 -0.00183
Mg3 0.08777 0.00128 0.00328
Mg4 0.00609 -0.00451 0.00164
Mg5 0.00038 -0.00085 0.00008
Mg6 0.00046 0.00017 -0.00028
Mg7 -0.01916 -0.00078 0.00062
Mg8 -0.00794 0.00075 0.00083
S1 -0.01336 0.01204 -0.00081
S2 -0.01395 0.00959 -0.00102
S3 -0.01370 -0.01058 -0.00091
S4 -0.01189 -0.01090 0.00018
Ca1 -0.00601 0.00231 -0.00234
Ca2 -0.00524 0.00110 -0.00222
Ca3 -0.00273 -0.00183 -0.00861
Ca4 -0.00154 -0.00279 -0.00872
Ca5 -0.00472 0.00082 0.00153
Ca6 0.00640 -0.00220 -0.00077
Ca7 0.00597 0.00062 -0.00143
Ca8 -0.00095 0.00207 0.00708
Ca9 -0.00133 -0.00011 0.00537
Ca10 0.00547 0.00023 0.00124

Mg3 moved by 0.00303 0.01469 0.00000; energy -37721.191200
H1 0.00001 0.00093 -0.00148
H2 -0.00010 0.00118 0.00007
H3 -0.00012 -0.00202 0.00170
H4 0.00140 0.00744 -0.00117
H5 -0.00006 0.00057 0.00049
H6 -0.00036 0.00021 0.00081
H7 -0.00040 -0.00137 -0.00008
H8 -0.00021 -0.00090 0.00052
H9 0.00050 -0.00040 -0.00192
H10 0.00005 -0.00052 0.00041
H11 -0.00020 -0.00154 0.00113
H12 -0.00038 0.00389 0.00145
H13 -0.00055 -0.00353 0.00089
H14 -0.00036 -0.00078 -0.00031
H15 -0.00035 -0.00014 -0.00173
H16 -0.00021 0.00056 -0.00096
H17 0.00030 -0.00195 0.00185
H18 -0.00051 0.00287 -0.00069
H19 0.00033 0.00079 0.00047
H20 0.00026 0.00004 0.00129
H21 0.00032 -0.00007 -0.00102
H22 -0.00003 -0.00054 0.00032
H23 -0.00053 -0.00237 0.00030
H24 -0.00007 0.00015 -0.00030
H25 0.00051 -0.00337 -0.00008
H26 0.00155 0.00873 0.00168
H27 0.00023 -0.00231 0.00059
H28 0.00032 -0.00097 -0.00052
Mg1 -0.00011 0.00039 -0.00033
Mg2 -0.00034 0.00179 -0.00128
Mg3 -0.01854 -0.09716 0.00756
Mg4 -0.00133 0.00916 0.00374
Mg5 -0.00004 0.00011 -0.00051
Mg6 0.00050 0.00124 -0.00040
Mg7 0.00381 -0.01778 0.00191
Mg8 0.00173 0.00855 0.00536
S1 -0.00793 0.01481 -0.00107
S2 -0.01054 0.01255 -0.00172
S3 0.01569 0.01964 -0.00125
S4 0.01347 0.01520 -0.00181
Ca1 0.00135 0.00696 0.00172
Ca2 0.00069 0.00249 -0.00824
Ca3 0.00220 -0.00141 0.00763
Ca4 0.00133 -0.00414 0.00463
Ca5 0.00069 0.00169 -0.00489
Ca6 -0.00182 0.01269 0.00272
Ca7 -0.00080 0.00837 -0.01260
Ca8 -0.00043 -0.00235 0.00340
Ca9 -0.00037 -0.00437 0.00147
Ca10 -0.00055 0.00699 -0.00973

Mg3 moved by -0.00303 -0.01469 0.00000; energy -37721.191193
H1 0.00009 -0.00042 0.00055
H2 0.00003 -0.00045 0.00030
H3 0.00011 0.00175 0.00066
H4 -0.00174 -0.00855 0.00024
H5 0.00017 -0.00076 -0.00082
H6 -0.00012 -0.00042 -0.00048
H7 -0.00040 -0.00035 0.00038
H8 -0.00004 0.00155 -0.00074
H9 -0.00045 0.00158 0.00267
H10 0.00027 0.00083 -0.00130
H11 -0.00034 0.00185 -0.00055
H12 0.00063 -0.00350 0.00175
H13 0.00051 0.00464 -0.00043
H14 -0.00027 0.00070 0.00188
H15 0.00067 0.00117 0.00231
H16 -0.00002 -0.00062 0.00040
H17 0.00013 0.00142 0.00049
H18 0.00064 -0.00343 -0.00132
H19 -0.00003 -0.00071 -0.00162
H20 -0.00013 -0.00065 -0.00038
H21 0.00028 0.00033 -0.00056
H22 -0.00030 0.00094 -0.00121
H23 0.00053 0.00400 -0.00008
H24 -0.00024 -0.00031 0.00153
H25 -0.00046 0.00374 0.00016
H26 -0.00164 -0.00830 0.00327
H27 -0.00052 0.00505 0.00055
H28 0.00067 0.00089 0.00259
Mg1 -0.00047 -0.00077 -0.00025
Mg2 -0.00037 -0.00111 -0.00218
Mg3 0.01881 0.09744 -0.00653
Mg4 0.00146 -0.01460 -0.00182
Mg5 0.00011 -0.00165 0.00055
Mg6 0.00049 -0.00107 -0.00057
Mg7 -0.00398 0.01629 -0.00066
Mg8 -0.00197 -0.00916 -0.00300
S1 0.00735 -0.01161 -0.00003
S2 0.00937 -0.01538 0.00129
S3 -0.01363 -0.01805 -0.00022
S4 -0.01305 -0.01738 0.00144
Ca1 -0.00191 -0.00778 -0.00516
Ca2 -0.00119 -0.00075 0.00375
Ca3 -0.00304 0.00306 -0.00707
Ca4 -0.00155 0.00105 -0.00773
Ca5 -0.00118 -0.00081 0.00731
Ca6 0.00164 -0.01307 -0.00589
Ca7 0.00129 -0.00618 0.01039
Ca8 0.00116 0.00369 -0.00195
Ca9 0.00107 0.00146 -0.00471
Ca10 0.00154 -0.00559 0.01279

Mg3 moved by 0.00279 0.00334 0.01436; energy -37721.191215
H1 -0.00040 -0.00106 -0.00363
H2 0.00002 -0.00028 -0.00192
H3 -0.00044 -0.00011 0.00126
H4 0.00154 0.00131 0.02583
H5 -0.00164 0.00109 -0.00168
H6 -0.00187 0.00099 -0.00144
H7 -0.00093 -0.00163 -0.00076
H8 -0.00055 0.00064 -0.00015
H9 0.00043 -0.00189 -0.00074
H10 0.00025 0.00064 -0.00088
H11 0.00007 -0.00044 0.00055
H12 -0.00035 0.00100 0.00223
H13 -0.00055 -0.00011 0.00048
H14 0.00013 -0.00058 0.00111
H15 -0.00023 -0.00009 0.00093
H16 -0.00010 -0.00035 -0.00217
H17 0.00052 -0.00060 0.00145
H18 -0.00036 0.00054 -0.00013
H19 0.00193 0.00130 -0.00181
H20 0.00181 0.00102 -0.00086
H21 0.00072 -0.00060 -0.00207
H22 -0.00023 0.00058 -0.00134
H23 -0.00012 0.00059 0.00073
H24 -0.00012 -0.00288 -0.00166
H25 0.00011 0.00009 0.00057
H26 0.00119 0.00209 0.01688
H27 0.00014 0.00105 0.00093
H28 -0.00011 -0.00070 0.00095
Mg1 -0.00018 0.00009 0.00170
Mg2 -0.00033 0.00162 0.00116
Mg3 -0.01887 -0.01466 -0.09449
Mg4 -0.00132 0.00216 -0.00048
Mg5 -0.00002 0.00001 0.00231
Mg6 0.00051 0.00013 0.00097
Mg7 0.00353 -0.00336 -0.00128
Mg8 0.00183 -0.00022 0.00210
S1 0.00097 0.00231 0.00784
S2 -0.00055 -0.00107 0.00668
S3 0.00474 0.00512 0.00735
S4 0.00471 0.00329 0.00733
Ca1 0.00108 0.00056 -0.00034
Ca2 0.00074 -0.00010 -0.00414
Ca3 0.00994 0.00676 0.01015
Ca4 0.00840 0.00263 0.00789
Ca5 0.00042 -0.00073 -0.00169
Ca6 -0.00161 0.00643 -0.00237
Ca7 -0.00062 -0.00964 0.00120
Ca8 -0.00680 0.00442 0.00719
Ca9 -0.00731 0.00220 0.00420
Ca10 -0.00012 -0.00957 0.00403

Mg3 moved by -0.00279 -0.00334 -0.01436; energy -37721.191189
H1 0.00049 0.00157 0.00269
H2 -0.00009 0.00101 0.00228
H3 0.00043 -0.00015 0.00110
H4 -0.00182 -0.00232 -0.02978
H5 0.00175 -0.00128 0.00136
H6 0.00139 -0.00119 0.00176
H7 0.00013 -0.00009 0.00106
H8 0.00030 0.00000 -0.00007
H9 -0.00038 0.00311 0.00148
H10 0.00006 -0.00033 -0.00001
H11 -0.00060 0.00076 0.00002
H12 0.00060 -0.00061 0.00100
H13 0.00051 0.00123 -0.00001
H14 -0.00075 0.00050 0.00047
H15 0.00053 0.00111 -0.00037
H16 -0.00012 0.00029 0.00160
H17 -0.00009 0.00006 0.00090
H18 0.00050 -0.00111 -0.00192
H19 -0.00163 -0.00123 0.00067
H20 -0.00166 -0.00161 0.00177
H21 -0.00013 0.00087 0.00049
H22 -0.00009 -0.00018 0.00045
H23 0.00013 0.00104 -0.00051
H24 -0.00020 0.00269 0.00287
H25 -0.00007 0.00029 -0.00050
H26 -0.00131 -0.00169 -0.00981
H27 -0.00042 0.00168 0.00021
H28 0.00110 0.00062 0.00113
Mg1 -0.00039 -0.00047 -0.00229
Mg2 -0.00038 -0.00094 -0.00463
Mg3 0.01934 0.01502 0.09668
Mg4 0.00142 -0.00748 0.00247
Mg5 0.00009 -0.00154 -0.00228
Mg6 0.00047 0.00004 -0.00194
Mg7 -0.00370 0.00187 0.00253
Mg8 -0.00204 -0.00036 0.00026
S1 -0.00083 0.00028 -0.00890
S2 -0.00141 -0.00113 -0.00723
S3 -0.00422 -0.00499 -0.00878
S4 -0.00285 -0.00418 -0.00780
Ca1 -0.00167 -0.00141 -0.00310
Ca2 -0.00123 0.00187 -0.00037
Ca3 -0.01094 -0.00523 -0.00980
Ca4 -0.00848 -0.00563 -0.01082
Ca5 -0.00092 0.00158 0.00414
Ca6 0.00146 -0.00693 -0.00091
Ca7 0.00107 0.01183 -0.00357
Ca8 0.00761 -0.00311 -0.00585
Ca9 0.00792 -0.00508 -0.00734
Ca10 0.00114 0.01095 -0.00082

Mg4 moved by 0.01500 0.00000 0.00000; energy -37721.191617
H1 0.00065 0.00027 -0.00043
H2 0.00000 0.00041 0.00031
H3 0.00006 -0.00013 0.00046
H4 0.00076 -0.00092 -0.00048
H5 -0.00035 0.00014 -0.00015
H6 0.00009 -0.00012 -0.00049
H7 -0.00043 -0.00092 -0.00168
H8 -0.00244 0.00048 0.00015
H9 0.00524 0.00247 -0.00298
H10 -0.00008 0.00015 -0.00028
H11 0.00564 0.00054 0.00048
H12 -0.00213 0.00004 0.00177
H13 -0.00375 0.00078 0.00047
H14 -0.00095 0.00017 0.00051
H15 -0.00329 0.00018 0.00040
H16 -0.00063 0.00017 -0.00027
H17 0.00024 -0.00032 0.00172
H18 -0.00087 -0.00008 -0.00131
H19 0.00071 0.00005 -0.00052
H20 -0.00016 -0.00024 0.00085
H21 0.00019 0.00003 -0.00042
H22 -0.00002 0.00008 -0.00067
H23 0.00260 -0.00007 0.00056
H24 -0.00017 -0.00035 0.00105
H25 0.00359 0.00137 0.00000
H26 0.00140 0.00036 0.00240
H27 0.00555 0.00162 -0.00031
H28 0.00115 0.00001 0.00070
Mg1 -0.00040 -0.00041 0.00000
Mg2 -0.00405 0.00040 -0.00163
Mg3 -0.00582 0.00009 0.00042
Mg4 -0.04301 -0.00063 0.00269
Mg5 0.00019 -0.00073 -0.00022
Mg6 0.00273 0.00006 -0.00100
Mg7 0.00676 -0.00053 0.00079
Mg8 0.02230 -0.00040 0.00147
S1 -0.00299 0.00316 -0.00075
S2 -0.00200 -0.00477 -0.00274
S3 0.00323 -0.00160 -0.00045
S4 0.00084 0.00201 0.00192
Ca1 0.00513 -0.00955 0.01081
Ca2 0.00370 0.00086 -0.00240
Ca3 0.00062 -0.00379 0.00540
Ca4 -0.00014 -0.00042 -0.00039
Ca5 0.00041 -0.00566 -0.00228
Ca6 0.00254 0.00752 -0.01245
Ca7 -0.00411 0.00113 -0.00094
Ca8 0.00084 0.00303 -0.00286
Ca9 0.00020 -0.00262 -0.00264
Ca10 0.00044 0.00667 0.00542

Mg4 moved by -0.01500 0.00000 0.00000; energy -37721.191615
H1 -0.00057 0.00026 -0.00052
H2 -0.00007 0.00032 0.00005
H3 -0.00006 -0.00013 0.00189
H4 -0.00110 -0.00019 -0.00072
H5 0.00047 -0.00033 -0.00017
H6 -0.00058 -0.00009 0.00080
H7 -0.00039 -0.00080 0.00202
H8 0.00219 0.00017 -0.00037
H9 -0.00525 -0.00164 0.00415
H10 0.00040 0.00016 -0.00062
H11 -0.00616 -0.00027 0.00009
H12 0.00239 0.00035 0.00146
H13 0.00370 0.00036 0.00000
H14 0.00031 -0.00025 0.00106
H15 0.00359 0.00084 0.00018
H16 0.00040 -0.00024 -0.00029
H17 0.00018 -0.00022 0.00064
H18 0.00099 -0.00050 -0.00072
H19 -0.00041 0.00002 -0.00063
H20 0.00030 -0.00036 0.00006
H21 0.00042 0.00023 -0.00116
H22 -0.00031 0.00032 -0.00022
H23 -0.00153 0.00122 -0.00036
H24 -0.00015 0.00018 0.00018
H25 -0.00467 -0.00151 0.00005
H26 -0.00149 0.00005 0.00270
H27 -0.00582 0.00127 0.00097
H28 -0.00016 -0.00009 0.00138
Mg1 -0.00018 0.00002 -0.00058
Mg2 0.00336 0.00026 -0.00168
Mg3 0.00625 0.00044 0.00086
Mg4 0.04329 -0.00354 -0.00111
Mg5 -0.00012 -0.00081 0.00025
Mg6 -0.00176 0.00010 0.00001
Mg7 -0.00692 -0.00097 0.00047
Mg8 -0.02252 -0.00024 0.00088
S1 0.00292 -0.00038 -0.00031
S2 0.00051 0.00253 0.00233
S3 -0.00262 0.00179 -0.00094
S4 0.00061 -0.00276 -0.00229
Ca1 -0.00569 0.00856 -0.01411
Ca2 -0.00418 0.00092 -0.00208
Ca3 -0.00143 0.00548 -0.00484
Ca4 -0.00006 -0.00262 -0.00273
Ca5 -0.00092 0.00648 0.00468
Ca6 -0.00269 -0.00819 0.00930
Ca7 0.00457 0.00111 -0.00149
Ca8 -0.00011 -0.00168 0.00425
Ca9 0.00047 -0.00027 -0.00058
Ca10 0.00059 -0.00538 -0.00220

Mg4 moved by 0.00303 0.01469 0.00000; energy -37721.191389
H1 0.00066 -0.00053 0.00153
H2 -0.00014 -0.00081 0.00032
H3 0.00042 0.00119 0.00083
H4 -0.00033 -0.00353 0.00006
H5 0.00015 -0.00132 -0.00014
H6 0.00006 0.00056 -0.00097
H7 0.00011 0.00169 0.00034
H8 -0.00036 0.00062 -0.00186
H9 0.00256 0.02940 -0.03280
H10 0.00058 -0.00015 -0.00137
H11 0.00138 0.00257 -0.00709
H12 -0.00006 -0.00266 0.00023
H13 -0.00080 0.00322 0.00210
H14 -0.00026 -0.00054 0.00137
H15 -0.00048 0.00267 0.00066
H16 -0.00002 0.00006 -0.00006
H17 -0.00021 0.00101 0.00123
H18 0.00027 -0.00218 -0.00064
H19 0.00018 -0.00198 -0.00104
H20 -0.00026 0.00010 -0.00028
H21 -0.00040 0.00182 -0.00007
H22 -0.00054 -0.00001 -0.00126
H23 0.00282 0.00752 -0.00053
H24 -0.00016 -0.00100 0.00116
H25 -0.00115 0.00764 -0.00035
H26 -0.00006 -0.00128 0.00209
H27 0.00103 0.01047 -0.01134
H28 0.00083 -0.00059 0.00204
Mg1 -0.00043 0.00080 0.00047
Mg2 -0.00115 -0.00859 -0.00272
Mg3 0.00079 0.01178 0.00254
Mg4 -0.00699 -0.07106 0.06865
Mg5 0.00008 -0.00005 0.00048
Mg6 0.00093 -0.00190 0.00085
Mg7 -0.00061 0.00835 -0.00145
Mg8 0.00419 -0.01224 -0.00246
S1 -0.00073 -0.00245 0.00078
S2 -0.00365 -0.00057 -0.00317
S3 0.00076 -0.00880 0.00270
S4 0.00293 0.00326 -0.00173
Ca1 -0.00747 0.00088 -0.00945
Ca2 0.00034 -0.00311 0.00211
Ca3 -0.00561 0.00547 -0.00441
Ca4 -0.00043 0.00100 -0.00250
Ca5 -0.00432 0.00627 0.00315
Ca6 0.00673 0.00417 -0.01244
Ca7 -0.00059 -0.00256 0.00468
Ca8 0.00383 0.00557 -0.00387
Ca9 0.00066 0.00039 -0.00169
Ca10 0.00491 0.00942 0.00532

Mg4 moved by -0.00303 -0.01469 0.00000; energy -37721.191471
H1 -0.00057 0.00108 -0.00250
H2 0.00008 0.00154 0.00004
H3 -0.00041 -0.00145 0.00152
H4 0.00000 0.00240 -0.00123
H5 -0.00003 0.00113 -0.00017
H6 -0.00054 -0.00077 0.00128
H7 -0.00092 -0.00341 -0.00006
H8 0.00012 0.00001 0.00163
H9 -0.00250 -0.02757 0.03195
H10 -0.00027 0.00046 0.00048
H11 -0.00194 -0.00245 0.00761
H12 0.00030 0.00305 0.00299
H13 0.00075 -0.00207 -0.00163
H14 -0.00037 0.00046 0.00020
H15 0.00079 -0.00163 -0.00008
H16 -0.00021 -0.00012 -0.00051
H17 0.00063 -0.00154 0.00113
H18 -0.00016 0.00162 -0.00138
H19 0.00011 0.00205 -0.00009
H20 0.00039 -0.00070 0.00118
H21 0.00100 -0.00155 -0.00152
H22 0.00022 0.00041 0.00037
H23 -0.00275 -0.00592 0.00075
H24 -0.00016 0.00082 0.00007
H25 0.00068 -0.00754 0.00042
H26 -0.00002 0.00170 0.00300
H27 -0.00128 -0.00750 0.01250
H28 0.00017 0.00049 0.00004
Mg1 -0.00015 -0.00119 -0.00106
Mg2 0.00044 0.00931 -0.00058
Mg3 -0.00044 -0.01115 -0.00118
Mg4 0.00758 0.06464 -0.06530
Mg5 0.00000 -0.00149 -0.00044
Mg6 0.00005 0.00207 -0.00181
Mg7 0.00052 -0.00985 0.00270
Mg8 -0.00439 0.01157 0.00474
S1 0.00067 0.00522 -0.00185
S2 0.00216 -0.00145 0.00278
S3 -0.00018 0.00917 -0.00418
S4 -0.00130 -0.00406 0.00130
Ca1 0.00693 -0.00166 0.00607
Ca2 -0.00080 0.00487 -0.00656
Ca3 0.00474 -0.00387 0.00494
Ca4 0.00023 -0.00405 -0.00057
Ca5 0.00390 -0.00543 -0.00078
Ca6 -0.00701 -0.00473 0.00935
Ca7 0.00103 0.00478 -0.00705
Ca8 -0.00307 -0.00425 0.00519
Ca9 0.00001 -0.00329 -0.00152
Ca10 -0.00401 -0.00816 -0.00218

Mg4 moved by 0.00279 0.00334 0.01436; energy -37721.191088
H1 -0.00017 0.00188 -0.00223
H2 -0.00001 0.00057 -0.00143
H3 -0.00088 0.00019 -0.00110
H4 -0.00004 0.00010 0.00159
H5 -0.00018 -0.00046 -0.00023
H6 -0.00033 -0.00008 -0.00282
H7 -0.00369 0.00003 -0.00296
H8 -0.00069 -0.00008 -0.00013
H9 -0.00106 -0.01897 0.03221
H10 0.00119 -0.00062 -0.00234
H11 0.00125 -0.00835 -0.00568
H12 -0.00033 -0.00122 -0.00035
H13 -0.00083 0.00166 0.00129
H14 -0.00069 0.00034 -0.00052
H15 -0.00044 0.00135 0.00212
H16 -0.00055 0.00076 -0.00067
H17 0.00131 0.00007 -0.00100
H18 -0.00007 -0.00114 0.00170
H19 0.00035 -0.00198 -0.00118
H20 0.00025 -0.00075 -0.00169
H21 0.00223 0.00104 -0.00298
H22 -0.00107 -0.00059 -0.00236
H23 0.00006 0.00244 0.00779
H24 -0.00019 0.00004 -0.00032
H25 0.00128 0.00234 0.00789
H26 0.00018 -0.00098 0.00130
H27 0.00098 -0.01173 0.04594
H28 -0.00004 0.00115 -0.00086
Mg1 -0.00002 0.00049 0.00376
Mg2 -0.00123 -0.00630 0.02211
Mg3 -0.00116 0.00571 -0.00098
Mg4 -0.00590 0.04715 -0.12913
Mg5 -0.00007 -0.00064 0.00266
Mg6 0.00172 -0.00007 0.00052
Mg7 0.00136 0.00519 -0.00051
Mg8 0.00385 -0.00616 -0.00387
S1 -0.00088 0.00017 0.00216
S2 -0.00378 -0.00390 0.00410
S3 0.00113 -0.00045 0.00313
S4 0.00225 -0.00103 0.00672
Ca1 0.00963 -0.01076 0.00489
Ca2 0.00037 0.00049 0.00308
Ca3 0.00428 -0.00509 -0.00163
Ca4 -0.00021 -0.00140 0.00111
Ca5 -0.00517 0.00546 -0.00144
Ca6 -0.00679 -0.00618 -0.00048
Ca7 -0.00025 0.00602 0.01338
Ca8 -0.00302 -0.00204 -0.00146
Ca9 0.00026 -0.00135 0.00040
Ca10 0.00582 0.00769 0.00051

Mg4 moved by -0.00279 -0.00334 -0.01436; energy -37721.191086
H1 0.00025 -0.00135 0.00125
H2 -0.00006 0.00016 0.00180
H3 0.00088 -0.00045 0.00346
H4 -0.00029 -0.00121 -0.00279
H5 0.00030 0.00028 -0.00009
H6 -0.00017 -0.00013 0.00316
H7 0.00296 -0.00178 0.00334
H8 0.00044 0.00073 -0.00012
H9 0.00134 0.02126 -0.03228
H10 -0.00088 0.00093 0.00146
H11 -0.00181 0.00862 0.00597
H12 0.00058 0.00161 0.00358
H13 0.00078 -0.00052 -0.00082
H14 0.00006 -0.00041 0.00209
H15 0.00076 -0.00032 -0.00156
H16 0.00032 -0.00084 0.00010
H17 -0.00090 -0.00059 0.00336
H18 0.00019 0.00057 -0.00373
H19 -0.00005 0.00208 0.00003
H20 -0.00010 0.00015 0.00261
H21 -0.00164 -0.00079 0.00140
H22 0.00076 0.00100 0.00148
H23 -0.00012 -0.00078 -0.00756
H24 -0.00014 -0.00021 0.00156
H25 -0.00130 -0.00199 -0.00782
H26 -0.00026 0.00139 0.00381
H27 -0.00140 0.01333 -0.04202
H28 0.00105 -0.00124 0.00296
Mg1 -0.00057 -0.00090 -0.00436
Mg2 0.00059 0.00716 -0.02617
Mg3 0.00156 -0.00515 0.00227
Mg4 0.00585 -0.05254 0.12927
Mg5 0.00014 -0.00090 -0.00264
Mg6 -0.00078 0.00023 -0.00149
Mg7 -0.00151 -0.00665 0.00179
Mg8 -0.00406 0.00551 0.00618
S1 0.00081 0.00261 -0.00324
S2 0.00218 0.00165 -0.00442
S3 -0.00051 0.00064 -0.00454
S4 -0.00052 0.00010 -0.00713
Ca1 -0.01016 0.00977 -0.00824
Ca2 -0.00084 0.00129 -0.00757
Ca3 -0.00507 0.00672 0.00225
Ca4 0.00001 -0.00163 -0.00423
Ca5 0.00472 -0.00464 0.00390
Ca6 0.00666 0.00560 -0.00277
Ca7 0.00069 -0.00370 -0.01550
Ca8 0.00373 0.00332 0.00290
Ca9 0.00041 -0.00154 -0.00363
Ca10 -0.00488 -0.00646 0.00274

Mg5 moved by 0.01500 0.00000 0.00000; energy -37721.191385
H1 -0.00031 0.00142 -0.00069
H2 -0.00164 0.00050 0.00019
H3 -0.00407 -0.00015 0.00107
H4 0.00018 -0.00051 -0.00048
H5 0.00845 0.00012 -0.00068
H6 -0.00122 0.00007 0.00029
H7 0.00002 -0.00169 -0.00050
H8 0.00497 0.00033 0.00014
H9 -0.00023 0.00063 0.00021
H10 0.01725 -0.00441 -0.00419
H11 -0.00233 0.00019 0.00057
H12 -0.00009 0.00037 0.00155
H13 0.00011 0.00068 -0.00013
H14 -0.00483 -0.00283 -0.00407
H15 0.00042 0.00039 0.00045
H16 -0.00016 -0.00118 -0.00005
H17 0.00836 -0.00042 0.00127
H18 0.00013 -0.00037 -0.00115
H19 -0.00461 0.00011 -0.00052
H20 0.00130 -0.00065 0.00054
H21 0.00009 0.00115 -0.00054
H22 0.02012 0.00608 0.00413
H23 -0.00007 0.00103 0.00029
H24 0.00528 -0.00003 0.00064
H25 0.00020 0.00000 -0.00016
H26 0.00018 0.00001 0.00260
H27 -0.00006 0.00125 0.00097
H28 -0.00419 0.00285 0.00625
Mg1 0.02154 -0.00011 -0.00031
Mg2 0.00253 -0.00020 -0.00156
Mg3 -0.00013 0.00025 0.00067
Mg4 0.00020 -0.00263 0.00082
Mg5 -0.07393 -0.00253 -0.00128
Mg6 -0.00223 0.00067 -0.00058
Mg7 0.00027 -0.00075 0.00064
Mg8 -0.00022 -0.00043 0.00128
S1 0.00051 0.00109 -0.00164
S2 -0.00128 -0.00107 -0.00024
S3 0.00006 0.00042 0.00054
S4 0.00121 -0.00060 -0.00030
Ca1 0.00225 -0.00041 -0.00191
Ca2 0.00140 -0.00553 0.00443
Ca3 -0.00116 0.00137 0.00052
Ca4 0.00019 -0.00530 -0.00307
Ca5 0.00350 -0.00017 -0.01132
Ca6 -0.00470 -0.00029 -0.00128
Ca7 0.00156 0.00721 -0.00784
Ca8 0.00117 0.00023 0.00051
Ca9 0.00058 0.00221 -0.00008
Ca10 0.00343 0.00162 0.01401

Mg5 moved by -0.01500 0.00000 0.00000; energy -37721.191385
H1 0.00042 -0.00089 -0.00025
H2 0.00157 0.00026 0.00016
H3 0.00407 -0.00013 0.00124
H4 -0.00051 -0.00061 -0.00072
H5 -0.00832 -0.00009 -0.00008
H6 0.00074 -0.00027 0.00003
H7 -0.00081 -0.00002 0.00080
H8 -0.00523 0.00033 -0.00036
H9 0.00029 0.00053 0.00050
H10 -0.01890 0.00554 0.00369
H11 0.00180 0.00011 0.00003
H12 0.00034 0.00002 0.00167
H13 -0.00017 0.00044 0.00059
H14 0.00425 0.00282 0.00577
H15 -0.00011 0.00063 0.00012
H16 -0.00008 0.00113 -0.00052
H17 -0.00794 -0.00030 0.00150
H18 -0.00001 -0.00020 -0.00088
H19 0.00490 -0.00006 -0.00062
H20 -0.00115 0.00007 0.00037
H21 0.00051 -0.00088 -0.00104
H22 -0.01842 -0.00484 -0.00458
H23 0.00008 0.00058 -0.00005
H24 -0.00560 -0.00006 0.00065
H25 -0.00016 0.00038 0.00024
H26 -0.00027 0.00040 0.00250
H27 -0.00021 0.00147 0.00018
H28 0.00513 -0.00286 -0.00404
Mg1 -0.02212 -0.00014 -0.00020
Mg2 -0.00324 0.00086 -0.00188
Mg3 0.00055 0.00027 0.00065
Mg4 -0.00011 -0.00266 0.00111
Mg5 0.07393 -0.00125 -0.00005
Mg6 0.00321 -0.00053 -0.00040
Mg7 -0.00043 -0.00074 0.00061
Mg8 0.00000 -0.00015 0.00103
S1 -0.00059 0.00172 0.00059
S2 -0.00046 -0.00134 -0.00028
S3 0.00056 -0.00021 -0.00191
S4 0.00056 -0.00038 -0.00020
Ca1 -0.00284 -0.00042 -0.00158
Ca2 -0.00189 0.00739 -0.00896
Ca3 0.00032 0.00025 0.00006
Ca4 -0.00045 0.00218 -0.00006
Ca5 -0.00404 0.00108 0.01387
Ca6 0.00456 -0.00027 -0.00185
Ca7 -0.00109 -0.00484 0.00541
Ca8 -0.00042 0.00106 0.00093
Ca9 0.00015 -0.00518 -0.00315
Ca10 -0.00238 -0.00023 -0.01066

Mg5 moved by 0.00303 0.01469 0.00000; energy -37721.191354
H1 0.00161 -0.00295 0.00066
H2 -0.00026 0.00049 0.00106
H3 -0.00072 0.00121 0.00237
H4 0.00058 -0.00057 0.00013
H5 0.00192 0.01394 -0.01490
H6 -0.00035 -0.00142 0.00019
H7 -0.00115 -0.00297 -0.00017
H8 0.00108 -0.00135 -0.00808
H9 0.00007 -0.00036 0.00099
H10 -0.00124 0.00965 -0.00168
H11 -0.00058 -0.00007 -0.00054
H12 0.00032 -0.00109 0.00114
H13 0.00044 0.00134 0.00089
H14 -0.00418 0.00145 -0.00098
H15 0.00007 -0.00119 0.00074
H16 -0.00177 -0.00405 0.00067
H17 0.00180 0.01669 -0.01656
H18 -0.00059 -0.00039 -0.00044
H19 -0.00086 0.00227 -0.00262
H20 0.00020 -0.00498 0.00189
H21 0.00104 -0.00143 -0.00086
H22 0.00956 0.01197 0.00043
H23 0.00069 0.00081 -0.00081
H24 0.00098 0.01535 0.00439
H25 -0.00056 0.00024 -0.00107
H26 -0.00031 -0.00290 0.00165
H27 -0.00050 0.00201 0.00121
H28 0.00255 0.00280 0.00109
Mg1 0.00401 -0.00692 -0.00498
Mg2 0.00003 0.00358 -0.00178
Mg3 0.00022 0.00113 0.00123
Mg4 0.00012 -0.00194 0.00091
Mg5 -0.01593 -0.07555 0.03427
Mg6 0.00024 0.01108 0.00158
Mg7 -0.00010 0.00006 0.00048
Mg8 -0.00018 0.00110 0.00250
S1 -0.00023 0.00197 -0.00182
S2 -0.00068 -0.00243 0.00034
S3 0.00059 0.00076 -0.00214
S4 0.00069 -0.00203 0.00119
Ca1 0.00030 -0.00166 0.00026
Ca2 -0.00597 0.00501 -0.00635
Ca3 -0.00027 0.00595 -0.00565
Ca4 -0.00565 0.00449 0.00134
Ca5 0.00020 -0.00445 0.00239
Ca6 -0.00102 -0.00639 0.00510
Ca7 0.00616 0.00776 -0.00793
Ca8 0.00025 0.00028 -0.00078
Ca9 0.00584 0.00743 0.00126
Ca10 0.00151 -0.00374 0.00781

Mg5 moved by -0.00303 -0.01469 0.00000; energy -37721.191372
H1 -0.00155 0.00351 -0.00160
H2 0.00019 0.00023 -0.00069
H3 0.00071 -0.00147 -0.00004
H4 -0.00091 -0.00056 -0.00133
H5 -0.00174 -0.01406 0.01488
H6 -0.00013 0.00123 0.00014
H7 0.00033 0.00127 0.00046
H8 -0.00130 0.00206 0.00776
H9 -0.00001 0.00153 -0.00029
H10 0.00162 -0.00940 0.00074
H11 0.00004 0.00039 0.00113
H12 -0.00006 0.00147 0.00209
H13 -0.00049 -0.00020 -0.00044
H14 0.00360 -0.00157 0.00259
H15 0.00024 0.00221 -0.00019
H16 0.00157 0.00404 -0.00126
H17 -0.00141 -0.01702 0.01813
H18 0.00072 -0.00019 -0.00160
H19 0.00115 -0.00221 0.00148
H20 -0.00005 0.00429 -0.00092
H21 -0.00042 0.00170 -0.00073
H22 -0.00926 -0.01141 -0.00124
H23 -0.00067 0.00081 0.00103
H24 -0.00127 -0.01685 -0.00413
H25 0.00059 0.00014 0.00114
H26 0.00021 0.00330 0.00347
H27 0.00023 0.00072 -0.00008
H28 -0.00156 -0.00290 0.00098
Mg1 -0.00461 0.00660 0.00442
Mg2 -0.00074 -0.00294 -0.00166
Mg3 0.00021 -0.00060 0.00007
Mg4 -0.00002 -0.00336 0.00104
Mg5 0.01515 0.07496 -0.03266
Mg6 0.00073 -0.01079 -0.00246
Mg7 -0.00006 -0.00154 0.00077
Mg8 -0.00004 -0.00169 -0.00014
S1 0.00015 0.00083 0.00076
S2 -0.00107 0.00003 -0.00086
S3 0.00002 -0.00057 0.00075
S4 0.00108 0.00106 -0.00169
Ca1 -0.00091 0.00080 -0.00368
Ca2 0.00542 -0.00327 0.00180
Ca3 -0.00054 -0.00437 0.00640
Ca4 0.00546 -0.00757 -0.00453
Ca5 -0.00068 0.00527 -0.00004
Ca6 0.00089 0.00585 -0.00825
Ca7 -0.00559 -0.00545 0.00541
Ca8 0.00049 0.00106 0.00224
Ca9 -0.00520 -0.01038 -0.00460
Ca10 -0.00048 0.00500 -0.00460

Mg5 moved by 0.00279 0.00334 0.01436; energy -37721.190996
H1 -0.00002 0.00024 0.00132
H2 -0.00031 -0.00033 0.00270
H3 -0.00067 0.00072 0.00336
H4 -0.00108 0.00052 -0.00267
H5 0.00125 -0.01216 0.03883
H6 -0.00039 -0.00036 0.00170
H7 -0.00133 -0.00236 0.00053
H8 0.00127 -0.00814 -0.00598
H9 -0.00025 0.00036 0.00005
H10 0.00056 -0.00028 0.00838
H11 -0.00061 -0.00051 -0.00023
H12 0.00009 -0.00007 0.00079
H13 -0.00100 0.00101 -0.00173
H14 -0.00558 -0.00097 -0.00048
H15 0.00030 -0.00093 -0.00023
H16 -0.00017 -0.00053 0.00182
H17 0.00168 -0.01014 0.02925
H18 0.00103 0.00066 -0.00317
H19 -0.00074 0.00109 -0.00036
H20 0.00036 0.00060 0.00307
H21 0.00084 -0.00106 0.00023
H22 0.00671 0.00205 0.01008
H23 0.00096 0.00030 -0.00228
H24 0.00093 0.00779 0.01349
H25 -0.00077 -0.00030 -0.00260
H26 0.00000 -0.00139 0.00122
H27 0.00080 0.00170 -0.00136
H28 0.00439 0.00002 0.00168
Mg1 0.00376 -0.00561 -0.00744
Mg2 0.00042 0.00181 -0.00270
Mg3 0.00011 -0.00005 0.00321
Mg4 -0.00014 -0.00198 0.00351
Mg5 -0.01476 0.01548 -0.13206
Mg6 0.00007 0.00797 -0.00448
Mg7 0.00003 -0.00100 0.00259
Mg8 0.00013 0.00123 0.00574
S1 -0.00064 0.00083 -0.00597
S2 -0.00068 -0.00095 -0.00236
S3 0.00095 -0.00065 -0.00474
S4 0.00071 0.00055 -0.00354
Ca1 0.00004 -0.00048 0.00181
Ca2 0.00491 -0.00402 -0.00208
Ca3 -0.00033 -0.00377 0.00169
Ca4 -0.00350 0.00266 -0.00171
Ca5 -0.01153 0.00157 0.01295
Ca6 -0.00071 0.00394 0.02419
Ca7 -0.00430 -0.00095 -0.00313
Ca8 0.00031 -0.00031 -0.00013
Ca9 0.00385 0.00361 -0.00097
Ca10 0.01309 0.00259 0.01819

Mg5 moved by -0.00279 -0.00334 -0.01436; energy -37721.191000
H1 0.00012 0.00028 -0.00226
H2 0.00024 0.00107 -0.00236
H3 0.00067 -0.00100 -0.00103
H4 0.00075 -0.00164 0.00147
H5 -0.00122 0.01082 -0.03706
H6 -0.00009 0.00016 -0.00138
H7 0.00051 0.00062 -0.00023
H8 -0.00148 0.00863 0.00577
H9 0.00031 0.00080 0.00067
H10 -0.00005 0.00051 -0.00932
H11 0.00008 0.00082 0.00082
H12 0.00017 0.00047 0.00243
H13 0.00095 0.00010 0.00219
H14 0.00507 0.00093 0.00206
H15 0.00001 0.00193 0.00080
H16 -0.00007 0.00045 -0.00238
H17 -0.00118 0.01065 -0.02817
H18 -0.00091 -0.00123 0.00114
H19 0.00102 -0.00102 -0.00077
H20 -0.00022 -0.00119 -0.00215
H21 -0.00024 0.00132 -0.00181
H22 -0.00680 -0.00159 -0.01097
H23 -0.00093 0.00131 0.00251
H24 -0.00122 -0.00893 -0.01287
H25 0.00079 0.00067 0.00267
H26 -0.00009 0.00181 0.00389
H27 -0.00107 0.00101 0.00250
H28 -0.00344 -0.00009 0.00037
Mg1 -0.00436 0.00528 0.00694
Mg2 -0.00113 -0.00113 -0.00075
Mg3 0.00032 0.00057 -0.00190
Mg4 0.00024 -0.00330 -0.00157
Mg5 0.01418 -0.01578 0.13201
Mg6 0.00091 -0.00772 0.00344
Mg7 -0.00019 -0.00050 -0.00135
Mg8 -0.00034 -0.00179 -0.00339
S1 0.00058 0.00199 0.00491
S2 -0.00106 -0.00146 0.00183
S3 -0.00034 0.00087 0.00333
S4 0.00106 -0.00153 0.00303
Ca1 -0.00064 -0.00037 -0.00526
Ca2 -0.00537 0.00582 -0.00239
Ca3 -0.00050 0.00542 -0.00109
Ca4 0.00327 -0.00572 -0.00141
Ca5 0.01083 -0.00076 -0.01036
Ca6 0.00061 -0.00460 -0.02806
Ca7 0.00473 0.00322 0.00076
Ca8 0.00044 0.00163 0.00156
Ca9 -0.00315 -0.00655 -0.00225
Ca10 -0.01176 -0.00126 -0.01460

Mg6 moved by 0.01500 0.00000 0.00000; energy -37721.190954
H1 -0.00383 -0.00006 -0.00027
H2 0.00047 0.00184 0.00042
H3 -0.00038 -0.00011 0.00117
H4 -0.00060 -0.00062 -0.00065
H5 0.00097 -0.00060 -0.00009
H6 -0.00566 -0.00067 -0.00017
H7 0.05384 0.00435 0.00929
H8 0.00827 0.00128 -0.00058
H9 -0.00459 0.00016 0.00070
H10 0.00008 -0.00253 -0.00040
H11 -0.00427 0.00059 0.00030
H12 0.00026 0.00025 0.00114
H13 0.00019 0.00044 0.00000
H14 -0.00024 -0.00017 0.00015
H15 0.00834 -0.00064 -0.00103
H16 0.00865 -0.00021 -0.00076
H17 0.00080 -0.00024 0.00117
H18 0.00045 -0.00036 -0.00128
H19 -0.00075 0.00053 -0.00039
H20 0.01065 -0.00068 0.00043
H21 0.03559 -0.00696 0.00024
H22 -0.00033 0.00299 -0.00034
H23 -0.00045 0.00053 0.00091
H24 -0.00016 -0.00009 0.00073
H25 -0.00016 0.00079 -0.00135
H26 0.00002 0.00040 0.00270
H27 -0.00040 0.00138 0.00053
H28 0.00010 0.00029 0.00124
Mg1 0.00196 -0.00071 -0.00025
Mg2 0.01682 0.00107 -0.00290
Mg3 0.00024 0.00026 0.00067
Mg4 0.00229 -0.00265 0.00184
Mg5 -0.00268 -0.00044 0.00003
Mg6 -0.13203 0.00280 -0.01210
Mg7 -0.00011 -0.00082 0.00089
Mg8 -0.00291 -0.00012 0.00128
S1 0.00022 0.00132 -0.00070
S2 -0.00089 -0.00112 -0.00070
S3 0.00008 0.00019 -0.00077
S4 0.00125 -0.00036 -0.00003
Ca1 -0.00018 -0.00034 -0.00198
Ca2 0.00077 0.00309 0.00482
Ca3 0.00331 0.01194 0.00693
Ca4 0.00182 -0.00243 -0.00078
Ca5 0.00018 0.00383 -0.00076
Ca6 -0.00022 -0.00049 -0.00100
Ca7 0.00154 -0.00034 -0.00702
Ca8 0.00367 -0.01082 -0.00400
Ca9 -0.00293 -0.00193 -0.00120
Ca10 0.00094 -0.00383 0.00389

Mg6 moved by -0.01500 0.00000 0.00000; energy -37721.190944
H1 0.00392 0.00059 -0.00067
H2 -0.00055 -0.00112 -0.00006
H3 0.00038 -0.00015 0.00119
H4 0.00026 -0.00050 -0.00056
H5 -0.00085 0.00042 -0.00024
H6 0.00515 0.00045 0.00049
H7 -0.05052 -0.00556 -0.00812
H8 -0.00848 -0.00033 0.00023
H9 0.00468 0.00100 0.00003
H10 0.00023 0.00288 -0.00049
H11 0.00376 -0.00029 0.00027
H12 -0.00001 0.00014 0.00209
H13 -0.00023 0.00070 0.00045
H14 -0.00040 0.00010 0.00142
H15 -0.00799 0.00151 0.00129
H16 -0.00887 0.00003 0.00021
H17 -0.00038 -0.00030 0.00119
H18 -0.00033 -0.00021 -0.00076
H19 0.00104 -0.00045 -0.00077
H20 -0.01054 0.00012 0.00085
H21 -0.03826 0.00807 -0.00208
H22 0.00002 -0.00255 -0.00054
H23 0.00046 0.00109 -0.00070
H24 -0.00016 -0.00008 0.00051
H25 0.00020 -0.00040 0.00141
H26 -0.00011 0.00002 0.00242
H27 0.00012 0.00135 0.00061
H28 0.00089 -0.00036 0.00084
Mg1 -0.00254 0.00031 -0.00035
Mg2 -0.01754 -0.00027 -0.00048
Mg3 0.00019 0.00026 0.00064
Mg4 -0.00220 -0.00262 0.00011
Mg5 0.00275 -0.00106 0.00001
Mg6 0.13209 -0.00434 0.01050
Mg7 -0.00005 -0.00068 0.00036
Mg8 0.00269 -0.00047 0.00099
S1 -0.00029 0.00149 -0.00037
S2 -0.00087 -0.00128 0.00020
S3 0.00054 0.00002 -0.00063
S4 0.00053 -0.00062 -0.00045
Ca1 -0.00041 -0.00053 -0.00144
Ca2 -0.00126 -0.00135 -0.00940
Ca3 -0.00410 -0.01021 -0.00625
Ca4 -0.00202 -0.00062 -0.00234
Ca5 -0.00069 -0.00304 0.00323
Ca6 0.00008 -0.00008 -0.00224
Ca7 -0.00107 0.00258 0.00454
Ca8 -0.00297 0.01227 0.00547
Ca9 0.00361 -0.00101 -0.00199
Ca10 0.00008 0.00510 -0.00062

Mg6 moved by 0.00303 0.01469 0.00000; energy -37721.191200
H1 -0.00092 0.00062 -0.00034
H2 0.00222 -0.00116 0.00146
H3 -0.00008 0.00015 0.00011
H4 -0.00020 -0.00215 -0.00100
H5 -0.00045 -0.00458 -0.00045
H6 -0.00074 0.00049 0.00094
H7 0.01460 0.00639 0.00411
H8 0.00267 0.02830 -0.00999
H9 -0.00064 0.00154 -0.00032
H10 -0.00273 -0.00352 -0.00162
H11 -0.00146 0.00186 -0.00025
H12 0.00018 0.00059 0.00194
H13 -0.00001 0.00080 0.00008
H14 -0.00051 -0.00145 0.00047
H15 0.00032 0.01400 0.01216
H16 0.00144 0.00821 -0.00213
H17 0.00032 -0.00009 -0.00008
H18 0.00010 -0.00233 -0.00240
H19 0.00019 -0.00204 -0.00010
H20 0.00201 0.00830 0.00183
H21 0.00074 0.00749 0.00017
H22 0.00275 -0.00238 -0.00153
H23 -0.00102 0.00205 0.00150
H24 -0.00089 -0.00182 0.00139
H25 0.00088 0.00145 0.00092
H26 0.00007 0.00045 0.00313
H27 -0.00017 0.00159 0.00063
H28 0.00072 -0.00117 0.00092
Mg1 -0.00033 0.00398 0.00099
Mg2 0.00243 -0.00151 -0.00140
Mg3 0.00014 0.00143 0.00045
Mg4 0.00048 -0.00462 0.00145
Mg5 0.00008 0.01002 0.00541
Mg6 -0.02288 -0.09606 -0.00995
Mg7 0.00003 0.00060 0.00156
Mg8 -0.00056 -0.00666 -0.00035
S1 -0.00004 -0.00030 0.00135
S2 0.00015 -0.00077 -0.00216
S3 0.00031 -0.00093 0.00021
S4 -0.00006 -0.00012 -0.00242
Ca1 -0.00034 -0.00045 -0.00226
Ca2 0.00204 -0.00037 0.00250
Ca3 0.01160 0.01246 0.00925
Ca4 0.00063 -0.00124 -0.00329
Ca5 0.00437 0.00640 -0.00262
Ca6 -0.00012 0.00017 -0.00204
Ca7 -0.00122 -0.00074 0.00110
Ca8 -0.01111 0.00956 0.00628
Ca9 -0.00071 0.00317 -0.01390
Ca10 -0.00430 0.00441 -0.00170

Mg6 moved by -0.00303 -0.01469 0.00000; energy -37721.191194
H1 0.00101 -0.00008 -0.00060
H2 -0.00227 0.00189 -0.00109
H3 0.00008 -0.00042 0.00227
H4 -0.00013 0.00102 -0.00021
H5 0.00057 0.00436 0.00011
H6 0.00025 -0.00069 -0.00064
H7 -0.01554 -0.00831 -0.00380
H8 -0.00294 -0.02995 0.01104
H9 0.00070 -0.00037 0.00105
H10 0.00311 0.00392 0.00075
H11 0.00094 -0.00157 0.00083
H12 0.00007 -0.00019 0.00129
H13 -0.00004 0.00033 0.00038
H14 -0.00012 0.00139 0.00112
H15 -0.00007 -0.01280 -0.01115
H16 -0.00146 -0.00661 0.00133
H17 0.00010 -0.00045 0.00246
H18 0.00003 0.00177 0.00036
H19 0.00010 0.00212 -0.00108
H20 -0.00187 -0.00883 -0.00063
H21 0.00022 -0.00732 -0.00172
H22 -0.00312 0.00282 0.00065
H23 0.00104 -0.00044 -0.00128
H24 0.00057 0.00165 -0.00015
H25 -0.00084 -0.00108 -0.00084
H26 -0.00015 -0.00002 0.00198
H27 -0.00010 0.00113 0.00051
H28 0.00028 0.00111 0.00117
Mg1 -0.00027 -0.00439 -0.00159
Mg2 -0.00315 0.00221 -0.00204
Mg3 0.00029 -0.00091 0.00086
Mg4 -0.00039 -0.00066 0.00048
Mg5 0.00001 -0.01173 -0.00540
Mg6 0.02341 0.09658 0.00697
Mg7 -0.00019 -0.00209 -0.00031
Mg8 0.00035 0.00608 0.00260
S1 -0.00003 0.00310 -0.00241
S2 -0.00190 -0.00163 0.00165
S3 0.00030 0.00113 -0.00160
S4 0.00184 -0.00086 0.00192
Ca1 -0.00026 -0.00041 -0.00117
Ca2 -0.00253 0.00220 -0.00701
Ca3 -0.01221 -0.01062 -0.00845
Ca4 -0.00083 -0.00184 0.00017
Ca5 -0.00487 -0.00561 0.00512
Ca6 -0.00002 -0.00074 -0.00122
Ca7 0.00167 0.00307 -0.00347
Ca8 0.01170 -0.00816 -0.00474
Ca9 0.00137 -0.00601 0.01055
Ca10 0.00530 -0.00310 0.00497

Mg6 moved by 0.00279 0.00334 0.01436; energy -37721.190958
H1 -0.00136 -0.00006 0.00050
H2 -0.00017 0.00079 0.00136
H3 -0.00015 -0.00078 0.00099
H4 -0.00034 -0.00086 -0.00118
H5 0.00011 0.00004 0.00081
H6 -0.00099 0.00030 0.00150
H7 0.01913 0.00387 0.00935
H8 0.00119 -0.00263 0.00988
H9 -0.00097 0.00076 0.00087
H10 -0.00033 -0.00197 0.00122
H11 -0.00141 0.00069 0.00098
H12 -0.00104 0.00145 -0.00037
H13 -0.00020 0.00025 -0.00135
H14 -0.00070 0.00030 0.00022
H15 -0.00027 0.01120 0.02761
H16 0.00137 0.00304 0.00899
H17 0.00035 -0.00307 -0.00043
H18 0.00011 -0.00230 -0.00120
H19 0.00005 -0.00033 0.00036
H20 0.00123 0.00362 0.03304
H21 0.00793 0.00088 0.00664
H22 0.00045 -0.00092 0.00118
H23 0.00169 0.00208 -0.00168
H24 -0.00001 -0.00031 0.00104
H25 -0.00177 0.00121 -0.00183
H26 0.00139 0.00127 0.00007
H27 -0.00003 0.00100 -0.00088
H28 0.00062 -0.00030 0.00064
Mg1 0.00021 0.00061 -0.00073
Mg2 0.00388 0.00055 -0.00275
Mg3 -0.00001 0.00065 0.00207
Mg4 -0.00001 -0.00169 0.00197
Mg5 -0.00042 0.00371 -0.00315
Mg6 -0.03424 -0.02815 -0.12302
Mg7 0.00018 0.00008 0.00336
Mg8 -0.00016 -0.00124 0.02003
S1 -0.00027 0.00173 -0.00225
S2 0.00107 -0.00223 -0.00519
S3 0.00052 0.00043 -0.00235
S4 -0.00105 -0.00158 -0.00624
Ca1 -0.00017 -0.00066 -0.00001
Ca2 0.00799 0.00435 0.00675
Ca3 0.00938 0.01204 0.00345
Ca4 0.00018 -0.00206 -0.00188
Ca5 -0.00108 -0.00023 0.00051
Ca6 -0.00022 0.00000 0.00085
Ca7 -0.00677 0.00373 0.00523
Ca8 -0.00688 0.00675 -0.00170
Ca9 0.00038 -0.01378 0.00469
Ca10 0.00160 -0.00222 0.00200

Mg6 moved by -0.00279 -0.00334 -0.01436; energy -37721.190966
H1 0.00145 0.00058 -0.00144
H2 0.00011 -0.00006 -0.00100
H3 0.00015 0.00051 0.00136
H4 0.00000 -0.00026 -0.00002
H5 0.00001 -0.00024 -0.00114
H6 0.00050 -0.00051 -0.00120
H7 -0.01975 -0.00560 -0.00926
H8 -0.00144 0.00341 -0.01022
H9 0.00103 0.00041 -0.00014
H10 0.00066 0.00231 -0.00213
H11 0.00088 -0.00039 -0.00039
H12 0.00130 -0.00107 0.00360
H13 0.00016 0.00089 0.00180
H14 0.00007 -0.00037 0.00135
H15 0.00041 -0.00889 -0.02488
H16 -0.00163 -0.00325 -0.00950
H17 0.00007 0.00256 0.00281
H18 0.00001 0.00174 -0.00083
H19 0.00025 0.00041 -0.00152
H20 -0.00100 -0.00435 -0.03528
H21 -0.00708 -0.00065 -0.00814
H22 -0.00078 0.00132 -0.00209
H23 -0.00165 -0.00045 0.00189
H24 -0.00031 0.00014 0.00019
H25 0.00177 -0.00081 0.00187
H26 -0.00148 -0.00085 0.00505
H27 -0.00025 0.00173 0.00201
H28 0.00037 0.00023 0.00143
Mg1 -0.00080 -0.00100 0.00015
Mg2 -0.00460 0.00014 -0.00068
Mg3 0.00043 -0.00013 -0.00077
Mg4 0.00012 -0.00358 -0.00004
Mg5 0.00050 -0.00530 0.00321
Mg6 0.03484 0.02680 0.12317
Mg7 -0.00034 -0.00158 -0.00212
Mg8 -0.00010 0.00076 -0.01728
S1 0.00021 0.00108 0.00119
S2 -0.00282 -0.00017 0.00468
S3 0.00009 -0.00021 0.00096
S4 0.00283 0.00059 0.00574
Ca1 -0.00042 -0.00020 -0.00340
Ca2 -0.00856 -0.00260 -0.01141
Ca3 -0.01009 -0.01026 -0.00283
Ca4 -0.00039 -0.00100 -0.00122
Ca5 0.00059 0.00109 0.00191
Ca6 0.00007 -0.00059 -0.00409
Ca7 0.00726 -0.00144 -0.00769
Ca8 0.00761 -0.00541 0.00310
Ca9 0.00031 0.01098 -0.00798
Ca10 -0.00059 0.00354 0.00121

Mg7 moved by 0.01500 0.00000 0.00000; energy -37721.191286
H1 -0.00016 0.00038 -0.00005
H2 0.00027 0.00024 -0.00004
H3 0.00027 -0.00065 0.00215
H4 -0.00295 -0.00055 -0.00060
H5 0.00027 -0.00010 0.00020
H6 -0.00020 -0.00007 0.00064
H7 -0.00063 -0.00064 0.00017
H8 0.00004 0.00013 0.00027
H9 -0.00161 0.00064 0.00048
H10 0.00057 -0.00002 -0.00055
H11 -0.00045 0.00056 -0.00022
H12 0.00743 0.00009 0.00169
H13 0.00183 -0.00041 -0.00032
H14 0.00016 -0.00076 -0.00006
H15 0.00162 0.00050 0.00021
H16 0.00007 0.00003 -0.00052
H17 0.00008 0.00012 0.00056
H18 0.00766 -0.00037 -0.00045
H19 0.00026 -0.00003 -0.00094
H20 -0.00001 -0.00023 0.00004
H21 0.00053 0.00009 -0.00074
H22 -0.00055 0.00032 -0.00028
H23 0.00158 -0.00094 -0.00068
H24 -0.00047 0.00000 0.00063
H25 -0.00187 0.00188 0.00059
H26 -0.00265 0.00026 0.00253
H27 -0.00302 0.00258 0.00116
H28 0.00063 0.00037 0.00187
Mg1 -0.00095 0.00010 -0.00046
Mg2 -0.00039 0.00003 -0.00188
Mg3 0.01929 0.00030 0.00072
Mg4 0.00689 -0.00462 0.00162
Mg5 0.00039 -0.00086 0.00008
Mg6 0.00046 0.00021 -0.00024
Mg7 -0.08700 0.00033 0.00308
Mg8 -0.00731 0.00084 0.00081
S1 0.01358 0.01169 -0.00116
S2 0.01351 0.00941 -0.00089
S3 0.01347 -0.01043 -0.00055
S4 0.01382 -0.01066 0.00009
Ca1 -0.00662 0.00237 -0.00239
Ca2 -0.00559 0.00098 -0.00220
Ca3 0.00197 -0.00177 -0.00848
Ca4 0.00152 -0.00280 -0.00916
Ca5 -0.00526 0.00086 0.00152
Ca6 0.00572 -0.00225 -0.00073
Ca7 0.00553 0.00076 -0.00144
Ca8 0.00146 0.00200 0.00687
Ca9 0.00197 -0.00011 0.00580
Ca10 0.00489 0.00019 0.00123

Mg7 moved by -0.01500 0.00000 0.00000; energy -37721.191289
H1 0.00026 0.00014 -0.00089
H2 -0.00034 0.00050 0.00041
H3 -0.00027 0.00039 0.00020
H4 0.00261 -0.00057 -0.00059
H5 -0.00014 -0.00009 -0.00052
H6 -0.00029 -0.00014 -0.00032
H7 -0.00017 -0.00108 0.00012
H8 -0.00029 0.00051 -0.00048
H9 0.00167 0.00052 0.00024
H10 -0.00026 0.00032 -0.00035
H11 -0.00008 -0.00025 0.00081
H12 -0.00718 0.00028 0.00133
H13 -0.00188 0.00156 0.00077
H14 -0.00079 0.00068 0.00162
H15 -0.00131 0.00051 0.00037
H16 -0.00029 -0.00009 -0.00005
H17 0.00035 -0.00065 0.00178
H18 -0.00753 -0.00020 -0.00130
H19 0.00002 0.00011 -0.00020
H20 0.00016 -0.00037 0.00087
H21 0.00007 0.00017 -0.00084
H22 0.00023 0.00008 -0.00061
H23 -0.00155 0.00256 0.00093
H24 0.00015 -0.00017 0.00060
H25 0.00190 -0.00148 -0.00051
H26 0.00256 0.00017 0.00257
H27 0.00274 0.00011 -0.00002
H28 0.00036 -0.00045 0.00019
Mg1 0.00037 -0.00049 -0.00012
Mg2 -0.00031 0.00065 -0.00156
Mg3 -0.01890 0.00022 0.00060
Mg4 -0.00680 -0.00064 0.00036
Mg5 -0.00031 -0.00068 -0.00005
Mg6 0.00052 -0.00003 -0.00074
Mg7 0.08687 -0.00179 -0.00199
Mg8 0.00709 -0.00138 0.00149
S1 -0.01275 -0.00792 0.00003
S2 -0.01617 -0.01284 0.00048
S3 -0.01375 0.01164 -0.00089
S4 -0.01114 0.00871 -0.00052
Ca1 0.00601 -0.00328 -0.00102
Ca2 0.00511 0.00086 -0.00231
Ca3 -0.00282 0.00333 0.00899
Ca4 -0.00171 -0.00022 0.00612
Ca5 0.00475 -0.00008 0.00095
Ca6 -0.00585 0.00169 -0.00252
Ca7 -0.00507 0.00150 -0.00095
Ca8 -0.00069 -0.00071 -0.00551
Ca9 -0.00130 -0.00277 -0.00894
Ca10 -0.00386 0.00115 0.00200

Mg7 moved by 0.00303 0.01469 0.00000; energy -37721.191189
H1 0.00006 0.00090 -0.00116
H2 0.00003 0.00109 0.00002
H3 0.00015 -0.00213 0.00218
H4 -0.00074 0.00251 -0.00025
H5 0.00022 0.00057 0.00062
H6 -0.00006 0.00029 0.00101
H7 -0.00036 -0.00130 -0.00005
H8 -0.00004 -0.00101 0.00063
H9 -0.00016 0.00007 -0.00173
H10 0.00022 -0.00056 0.00036
H11 -0.00037 -0.00125 0.00091
H12 0.00150 0.00917 0.00066
H13 0.00057 -0.00307 0.00036
H14 -0.00011 -0.00104 -0.00062
H15 0.00033 -0.00052 -0.00187
H16 -0.00004 0.00061 -0.00121
H17 0.00008 -0.00189 0.00151
H18 0.00158 0.00779 -0.00113
H19 0.00005 0.00077 0.00030
H20 -0.00014 0.00007 0.00109
H21 0.00028 -0.00005 -0.00101
H22 -0.00022 -0.00047 0.00039
H23 0.00036 -0.00269 -0.00013
H24 -0.00022 0.00009 -0.00020
H25 -0.00039 -0.00309 0.00032
H26 -0.00061 0.00360 0.00253
H27 -0.00099 -0.00269 0.00117
H28 0.00044 -0.00088 -0.00001
Mg1 -0.00043 0.00052 -0.00046
Mg2 -0.00033 0.00144 -0.00175
Mg3 0.00411 -0.01677 0.00194
Mg4 0.00163 0.00600 0.00503
Mg5 0.00010 0.00001 -0.00041
Mg6 0.00042 0.00147 0.00010
Mg7 -0.01650 -0.09800 0.00745
Mg8 -0.00185 0.01318 0.00435
S1 0.01331 0.01883 -0.00171
S2 0.01341 0.01690 -0.00150
S3 -0.00891 0.01436 -0.00174
S4 -0.00641 0.01171 -0.00139
Ca1 -0.00171 0.01236 0.00171
Ca2 -0.00148 0.00685 -0.01281
Ca3 -0.00198 -0.00234 0.00404
Ca4 -0.00133 -0.00468 0.00189
Ca5 -0.00120 0.00685 -0.01051
Ca6 0.00124 0.00711 0.00239
Ca7 0.00145 0.00292 -0.00738
Ca8 0.00154 -0.00171 0.00583
Ca9 0.00215 -0.00390 0.00474
Ca10 0.00135 0.00197 -0.00452

Mg7 moved by -0.00303 -0.01469 0.00000; energy -37721.191211
H1 0.00003 -0.00038 0.00023
H2 -0.00010 -0.00035 0.00035
H3 -0.00015 0.00187 0.00017
H4 0.00040 -0.00363 -0.00093
H5 -0.00009 -0.00075 -0.00094
H6 -0.00043 -0.00050 -0.00069
H7 -0.00045 -0.00042 0.00035
H8 -0.00021 0.00165 -0.00084
H9 0.00023 0.00109 0.00246
H10 0.00009 0.00087 -0.00125
H11 -0.00015 0.00155 -0.00033
H12 -0.00125 -0.00878 0.00235
H13 -0.00063 0.00421 0.00010
H14 -0.00053 0.00096 0.00217
H15 -0.00002 0.00155 0.00247
H16 -0.00020 -0.00068 0.00065
H17 0.00035 0.00135 0.00085
H18 -0.00146 -0.00835 -0.00063
H19 0.00023 -0.00068 -0.00145
H20 0.00028 -0.00068 -0.00018
H21 0.00031 0.00031 -0.00057
H22 -0.00010 0.00088 -0.00128
H23 -0.00034 0.00430 0.00037
H24 -0.00010 -0.00026 0.00143
H25 0.00042 0.00348 -0.00025
H26 0.00052 -0.00318 0.00255
H27 0.00071 0.00540 -0.00002
H28 0.00056 0.00080 0.00208
Mg1 -0.00016 -0.00091 -0.00012
Mg2 -0.00038 -0.00076 -0.00169
Mg3 -0.00367 0.01730 -0.00064
Mg4 -0.00156 -0.01131 -0.00305
Mg5 -0.00003 -0.00155 0.00045
Mg6 0.00056 -0.00130 -0.00109
Mg7 0.01654 0.09659 -0.00642
Mg8 0.00167 -0.01398 -0.00206
S1 -0.01205 -0.01482 0.00055
S2 -0.01662 -0.02068 0.00117
S3 0.00896 -0.01371 0.00031
S4 0.00869 -0.01308 0.00095
Ca1 0.00109 -0.01305 -0.00508
Ca2 0.00103 -0.00514 0.00848
Ca3 0.00112 0.00399 -0.00341
Ca4 0.00116 0.00161 -0.00503
Ca5 0.00066 -0.00593 0.01276
Ca6 -0.00135 -0.00764 -0.00566
Ca7 -0.00101 -0.00068 0.00499
Ca8 -0.00078 0.00306 -0.00443
Ca9 -0.00149 0.00097 -0.00793
Ca10 -0.00031 -0.00061 0.00775

Mg7 moved by 0.00279 0.00334 0.01436; energy -37721.191181
H1 0.00046 0.00003 -0.00219
H2 -0.00010 -0.00171 -0.00304
H3 0.00043 -0.00042 0.00161
H4 -0.00073 0.00024 0.00027
H5 0.00179 0.00119 -0.00133
H6 0.00121 0.00109 -0.00108
H7 0.00021 -0.00159 -0.00067
H8 0.00026 0.00030 -0.00016
H9 -0.00018 -0.00006 0.00114
H10 0.00015 0.00054 -0.00135
H11 -0.00060 0.00034 0.00045
H12 0.00163 0.00292 0.02086
H13 0.00019 0.00027 0.00062
H14 -0.00045 -0.00118 0.00045
H15 0.00028 -0.00198 -0.00076
H16 -0.00009 -0.00129 -0.00327
H17 -0.00010 -0.00020 0.00121
H18 0.00119 0.00156 0.02549
H19 -0.00155 0.00107 -0.00221
H20 -0.00146 0.00084 -0.00109
H21 -0.00020 -0.00034 -0.00202
H22 -0.00017 0.00062 -0.00089
H23 0.00000 0.00067 0.00079
H24 -0.00019 -0.00109 -0.00002
H25 -0.00006 -0.00006 0.00049
H26 -0.00049 0.00099 0.00327
H27 -0.00044 0.00087 0.00071
H28 0.00077 -0.00103 0.00107
Mg1 -0.00040 0.00091 0.00151
Mg2 -0.00064 0.00048 -0.00046
Mg3 0.00378 -0.00235 -0.00124
Mg4 0.00152 -0.00301 0.00129
Mg5 0.00011 -0.00075 0.00193
Mg6 0.00073 0.00127 0.00217
Mg7 -0.01366 -0.01653 -0.09956
Mg8 -0.00177 0.00528 -0.00038
S1 0.00381 0.00581 0.00771
S2 0.00388 0.00361 0.00714
S3 0.00118 0.00056 0.00740
S4 0.00175 -0.00011 0.00800
Ca1 -0.00160 0.00560 -0.00230
Ca2 -0.00132 -0.00963 0.00049
Ca3 -0.00979 0.00595 0.00646
Ca4 -0.00789 0.00227 0.00496
Ca5 -0.00113 -0.01009 0.00398
Ca6 0.00116 0.00115 -0.00033
Ca7 0.00097 0.00021 -0.00300
Ca8 0.00786 0.00463 0.00958
Ca9 0.00852 0.00259 0.00767
Ca10 0.00114 -0.00045 -0.00140

Mg7 moved by -0.00279 -0.00334 -0.01436; energy -37721.191167
H1 -0.00037 0.00050 0.00125
H2 0.00003 0.00244 0.00341
H3 -0.00044 0.00016 0.00075
H4 0.00040 -0.00136 -0.00148
H5 -0.00167 -0.00138 0.00101
H6 -0.00170 -0.00130 0.00140
H7 -0.00102 -0.00013 0.00097
H8 -0.00051 0.00035 -0.00006
H9 0.00024 0.00122 -0.00043
H10 0.00016 -0.00023 0.00046
H11 0.00007 -0.00003 0.00012
H12 -0.00135 -0.00253 -0.01540
H13 -0.00023 0.00086 -0.00016
H14 -0.00018 0.00109 0.00112
H15 0.00003 0.00306 0.00135
H16 -0.00014 0.00122 0.00269
H17 0.00052 -0.00033 0.00115
H18 -0.00105 -0.00203 -0.03030
H19 0.00184 -0.00099 0.00106
H20 0.00160 -0.00143 0.00200
H21 0.00080 0.00060 0.00045
H22 -0.00016 -0.00022 0.00000
H23 0.00002 0.00095 -0.00057
H24 -0.00013 0.00092 0.00126
H25 0.00009 0.00045 -0.00042
H26 0.00040 -0.00056 0.00185
H27 0.00016 0.00185 0.00043
H28 0.00023 0.00094 0.00101
Mg1 -0.00018 -0.00130 -0.00209
Mg2 -0.00007 0.00020 -0.00297
Mg3 -0.00335 0.00287 0.00255
Mg4 -0.00142 -0.00227 0.00069
Mg5 -0.00004 -0.00079 -0.00190
Mg6 0.00026 -0.00111 -0.00317
Mg7 0.01334 0.01486 0.10128
Mg8 0.00156 -0.00590 0.00276
S1 -0.00396 -0.00309 -0.00881
S2 -0.00551 -0.00589 -0.00762
S3 -0.00034 -0.00057 -0.00878
S4 -0.00017 -0.00068 -0.00851
Ca1 0.00100 -0.00641 -0.00115
Ca2 0.00083 0.01132 -0.00495
Ca3 0.00905 -0.00436 -0.00597
Ca4 0.00761 -0.00531 -0.00798
Ca5 0.00063 0.01100 -0.00158
Ca6 -0.00130 -0.00171 -0.00293
Ca7 -0.00051 0.00206 0.00058
Ca8 -0.00719 -0.00334 -0.00833
Ca9 -0.00774 -0.00545 -0.01069
Ca10 -0.00012 0.00178 0.00465

Mg8 moved by 0.01500 0.00000 0.00000; energy -37721.191505
H1 -0.00040 0.00028 -0.00031
H2 -0.00003 0.00033 0.00003
H3 0.00009 -0.00019 0.00199
H4 -0.00128 -0.00030 -0.00065
H5 0.00054 -0.00036 -0.00015
H6 -0.00055 -0.00006 0.00092
H7 -0.00069 -0.00082 0.00146
H8 0.00263 0.00003 -0.00034
H9 -0.00317 0.00082 0.00031
H10 0.00040 0.00016 -0.00064
H11 -0.00358 0.00004 0.00002
H12 0.00185 0.00028 0.00143
H13 0.00583 0.00000 0.00091
H14 0.00034 -0.00026 0.00095
H15 0.00532 -0.00098 0.00403
H16 0.00047 -0.00016 -0.00043
H17 0.00034 -0.00018 0.00058
H18 0.00121 -0.00041 -0.00080
H19 -0.00039 0.00006 -0.00062
H20 0.00011 -0.00038 -0.00007
H21 0.00051 0.00021 -0.00094
H22 -0.00031 0.00028 -0.00020
H23 0.00445 0.00187 0.00006
H24 -0.00018 0.00019 0.00020
H25 0.00405 -0.00073 -0.00022
H26 -0.00247 0.00014 0.00274
H27 -0.00409 0.00144 0.00049
H28 -0.00012 -0.00011 0.00145
Mg1 -0.00024 0.00005 -0.00064
Mg2 0.00106 0.00020 -0.00186
Mg3 0.00804 0.00053 0.00110
Mg4 0.02246 -0.00293 0.00081
Mg5 -0.00007 -0.00081 0.00030
Mg6 -0.00231 0.00020 0.00004
Mg7 -0.00728 -0.00107 0.00034
Mg8 -0.05786 -0.00359 -0.00067
S1 0.00278 -0.00074 -0.00028
S2 0.00590 -0.00463 -0.00213
S3 -0.00242 0.00226 -0.00109
S4 0.00868 0.00444 0.00179
Ca1 0.00415 0.00960 -0.01346
Ca2 -0.00530 0.00092 -0.00215
Ca3 0.00070 0.00539 -0.00579
Ca4 -0.00026 -0.00275 -0.00291
Ca5 -0.00050 0.00555 0.00428
Ca6 0.00386 -0.00878 0.00876
Ca7 0.00526 0.00121 -0.00137
Ca8 0.00107 -0.00171 0.00488
Ca9 0.00037 -0.00020 -0.00044
Ca10 0.00102 -0.00434 -0.00172

Mg8 moved by -0.01500 0.00000 0.00000; energy -37721.191508
H1 0.00049 0.00024 -0.00062
H2 -0.00004 0.00040 0.00033
H3 -0.00010 -0.00007 0.00036
H4 0.00094 -0.00083 -0.00055
H5 -0.00042 0.00016 -0.00017
H6 0.00007 -0.00014 -0.00060
H7 -0.00010 -0.00090 -0.00113
H8 -0.00289 0.00060 0.00010
H9 0.00323 0.00033 0.00041
H10 -0.00009 0.00014 -0.00026
H11 0.00305 0.00027 0.00055
H12 -0.00159 0.00009 0.00178
H13 -0.00589 0.00133 -0.00094
H14 -0.00098 0.00018 0.00063
H15 -0.00495 0.00172 -0.00293
H16 -0.00070 0.00010 -0.00015
H17 0.00009 -0.00035 0.00178
H18 -0.00108 -0.00015 -0.00124
H19 0.00068 0.00001 -0.00053
H20 0.00003 -0.00022 0.00097
H21 0.00007 0.00005 -0.00064
H22 -0.00001 0.00012 -0.00070
H23 -0.00541 -0.00081 0.00006
H24 -0.00014 -0.00036 0.00103
H25 -0.00310 0.00061 0.00021
H26 0.00238 0.00029 0.00238
H27 0.00381 0.00129 0.00066
H28 0.00112 0.00003 0.00062
Mg1 -0.00034 -0.00044 0.00006
Mg2 -0.00176 0.00047 -0.00159
Mg3 -0.00762 -0.00002 0.00023
Mg4 -0.02235 -0.00245 0.00114
Mg5 0.00014 -0.00072 -0.00026
Mg6 0.00328 -0.00003 -0.00093
Mg7 0.00712 -0.00045 0.00087
Mg8 0.05762 0.00328 0.00234
S1 -0.00286 0.00353 -0.00080
S2 -0.00828 0.00280 0.00196
S3 0.00303 -0.00207 -0.00030
S4 -0.00622 -0.00479 -0.00194
Ca1 -0.00478 -0.01059 0.01015
Ca2 0.00482 0.00081 -0.00240
Ca3 -0.00156 -0.00370 0.00634
Ca4 0.00005 -0.00029 -0.00021
Ca5 -0.00002 -0.00472 -0.00185
Ca6 -0.00399 0.00810 -0.01191
Ca7 -0.00480 0.00108 -0.00101
Ca8 -0.00030 0.00307 -0.00350
Ca9 0.00031 -0.00269 -0.00278
Ca10 0.00001 0.00565 0.00495

Mg8 moved by 0.00303 0.01469 0.00000; energy -37721.191328
H1 -0.00021 0.00018 -0.00013
H2 0.00000 -0.00065 0.00046
H3 -0.00060 0.00135 0.00123
H4 -0.00025 -0.00237 -0.00005
H5 0.00002 -0.00178 -0.00028
H6 -0.00044 0.00031 -0.00057
H7 -0.00145 0.00103 0.00065
H8 0.00027 -0.00023 -0.00561
H9 -0.00069 0.00243 0.00093
H10 -0.00026 -0.00009 -0.00124
H11 -0.00116 0.00024 -0.00272
H12 0.00031 -0.00141 0.00104
H13 0.00095 0.01316 -0.01461
H14 -0.00038 -0.00080 0.00196
H15 0.00010 0.02045 -0.02777
H16 -0.00036 -0.00063 0.00117
H17 0.00094 0.00106 0.00123
H18 0.00012 -0.00331 -0.00004
H19 0.00013 -0.00133 -0.00065
H20 0.00028 0.00032 -0.00059
H21 0.00129 0.00137 -0.00020
H22 0.00029 0.00006 -0.00117
H23 -0.00089 0.00847 -0.00042
H24 -0.00016 -0.00112 0.00086
H25 0.00312 0.00699 -0.00025
H26 -0.00033 -0.00231 0.00105
H27 -0.00076 0.00413 0.00261
H28 0.00009 -0.00057 0.00188
Mg1 -0.00006 0.00050 -0.00036
Mg2 -0.00007 -0.00213 -0.00023
Mg3 0.00081 0.00937 -0.00109
Mg4 0.00450 -0.01462 -0.00227
Mg5 -0.00012 0.00064 0.00130
Mg6 0.00010 -0.00627 0.00009
Mg7 -0.00048 0.01263 0.00302
Mg8 -0.01508 -0.07993 0.05745
S1 0.00050 -0.00650 0.00163
S2 -0.00410 0.00749 0.00096
S3 -0.00004 -0.00378 0.00051
S4 0.00760 0.00949 0.00206
Ca1 0.00968 0.00633 -0.01468
Ca2 -0.00096 -0.00343 0.00403
Ca3 0.00472 0.00680 -0.00690
Ca4 0.00028 0.00045 -0.00174
Ca5 0.00200 0.00783 0.00392
Ca6 -0.00605 0.00269 -0.00862
Ca7 0.00110 -0.00303 0.00351
Ca8 -0.00235 0.00377 -0.00282
Ca9 -0.00010 0.00111 -0.00215
Ca10 -0.00182 0.00560 0.00357

Mg8 moved by -0.00303 -0.01469 0.00000; energy -37721.191341
H1 0.00030 0.00035 -0.00081
H2 -0.00008 0.00138 -0.00010
H3 0.00059 -0.00162 0.00113
H4 -0.00010 0.00125 -0.00114
H5 0.00010 0.00159 -0.00003
H6 -0.00005 -0.00052 0.00089
H7 0.00065 -0.00276 -0.00036
H8 -0.00053 0.00084 0.00547
H9 0.00074 -0.00126 -0.00021
H10 0.00059 0.00040 0.00035
H11 0.00064 0.00006 0.00329
H12 -0.00004 0.00180 0.00217
H13 -0.00093 -0.01185 0.01532
H14 -0.00025 0.00070 -0.00039
H15 0.00007 -0.01938 0.02752
H16 0.00014 0.00060 -0.00176
H17 -0.00051 -0.00159 0.00113
H18 0.00003 0.00272 -0.00196
H19 0.00017 0.00140 -0.00050
H20 -0.00013 -0.00093 0.00149
H21 -0.00070 -0.00111 -0.00140
H22 -0.00063 0.00034 0.00029
H23 0.00027 -0.00726 0.00058
H24 -0.00016 0.00095 0.00038
H25 -0.00293 -0.00668 0.00032
H26 0.00023 0.00275 0.00406
H27 0.00048 -0.00139 -0.00146
H28 0.00091 0.00050 0.00019
Mg1 -0.00051 -0.00089 -0.00023
Mg2 -0.00063 0.00281 -0.00320
Mg3 -0.00033 -0.00887 0.00241
Mg4 -0.00440 0.00926 0.00418
Mg5 0.00020 -0.00219 -0.00129
Mg6 0.00088 0.00649 -0.00096
Mg7 0.00025 -0.01395 -0.00168
Mg8 0.01497 0.07848 -0.05525
S1 -0.00060 0.00944 -0.00277
S2 0.00210 -0.00971 -0.00137
S3 0.00067 0.00396 -0.00191
S4 -0.00501 -0.00974 -0.00215
Ca1 -0.01048 -0.00722 0.01148
Ca2 0.00046 0.00515 -0.00852
Ca3 -0.00548 -0.00516 0.00735
Ca4 -0.00049 -0.00351 -0.00138
Ca5 -0.00260 -0.00700 -0.00153
Ca6 0.00597 -0.00321 0.00544
Ca7 -0.00062 0.00532 -0.00588
Ca8 0.00310 -0.00249 0.00420
Ca9 0.00078 -0.00400 -0.00103
Ca10 0.00292 -0.00428 -0.00036

Mg8 moved by 0.00279 0.00334 0.01436; energy -37721.190967
H1 0.00036 0.00084 -0.00085
H2 -0.00011 0.00090 -0.00113
H3 0.00092 0.00031 -0.00068
H4 -0.00038 -0.00132 0.00211
H5 0.00038 -0.00142 -0.00046
H6 -0.00007 -0.00055 -0.00179
H7 0.00216 -0.00067 -0.00222
H8 0.00027 -0.00602 -0.00648
H9 -0.00070 0.00148 0.00197
H10 -0.00085 -0.00047 -0.00231
H11 -0.00073 -0.00035 -0.00007
H12 0.00033 -0.00104 0.00054
H13 0.00127 -0.01473 0.04321
H14 0.00051 0.00111 -0.00085
H15 0.00320 -0.01852 0.04287
H16 0.00042 0.00159 -0.00262
H17 -0.00084 0.00013 -0.00089
H18 0.00030 0.00066 0.00108
H19 -0.00009 -0.00028 -0.00060
H20 -0.00020 -0.00048 -0.00211
H21 -0.00145 0.00049 -0.00310
H22 0.00076 -0.00048 -0.00210
H23 0.00077 0.00297 0.00806
H24 -0.00012 0.00008 -0.00046
H25 0.00107 0.00185 0.00801
H26 -0.00031 -0.00096 0.00078
H27 -0.00073 0.00258 0.00210
H28 0.00060 0.00031 0.00010
Mg1 -0.00057 -0.00022 0.00215
Mg2 -0.00077 0.00004 -0.00052
Mg3 0.00178 0.00640 0.00025
Mg4 0.00448 -0.00900 -0.00403
Mg5 0.00011 0.00078 0.00457
Mg6 0.00016 -0.00272 0.01844
Mg7 -0.00151 0.00544 -0.00114
Mg8 -0.01308 0.03611 -0.14256
S1 0.00087 0.00025 0.00254
S2 -0.00286 0.00140 0.00838
S3 -0.00061 -0.00139 0.00190
S4 0.00663 0.00467 0.01010
Ca1 -0.00764 -0.00707 -0.00160
Ca2 -0.00117 0.00620 0.01489
Ca3 -0.00593 -0.00414 -0.00316
Ca4 -0.00002 -0.00135 0.00016
Ca5 0.00247 0.00541 0.00073
Ca6 0.00719 -0.00880 0.00173
Ca7 0.00091 0.00076 0.00379
Ca8 0.00483 -0.00411 0.00071
Ca9 0.00039 -0.00132 0.00075
Ca10 -0.00237 0.00463 -0.00021

Mg8 moved by -0.00279 -0.00334 -0.01436; energy -37721.190942
H1 -0.00026 -0.00032 -0.00009
H2 0.00003 -0.00017 0.00150
H3 -0.00092 -0.00056 0.00305
H4 0.00003 0.00018 -0.00331
H5 -0.00025 0.00126 0.00014
H6 -0.00041 0.00034 0.00212
H7 -0.00300 -0.00107 0.00255
H8 -0.00054 0.00683 0.00639
H9 0.00076 -0.00032 -0.00126
H10 0.00119 0.00079 0.00142
H11 0.00020 0.00066 0.00062
H12 -0.00008 0.00142 0.00268
H13 -0.00136 0.01460 -0.04036
H14 -0.00115 -0.00120 0.00244
H15 -0.00293 0.02109 -0.04409
H16 -0.00063 -0.00163 0.00200
H17 0.00127 -0.00065 0.00325
H18 -0.00017 -0.00122 -0.00312
H19 0.00038 0.00037 -0.00055
H20 0.00034 -0.00014 0.00303
H21 0.00205 -0.00025 0.00153
H22 -0.00110 0.00089 0.00122
H23 -0.00095 -0.00144 -0.00787
H24 -0.00019 -0.00025 0.00170
H25 -0.00108 -0.00142 -0.00791
H26 0.00021 0.00139 0.00435
H27 0.00046 0.00015 -0.00095
H28 0.00039 -0.00038 0.00199
Mg1 -0.00001 -0.00019 -0.00276
Mg2 0.00007 0.00064 -0.00292
Mg3 -0.00134 -0.00585 0.00109
Mg4 -0.00439 0.00365 0.00598
Mg5 -0.00003 -0.00237 -0.00459
Mg6 0.00085 0.00309 -0.01988
Mg7 0.00133 -0.00691 0.00237
Mg8 0.01281 -0.03765 0.14393
S1 -0.00094 0.00254 -0.00362
S2 0.00103 -0.00375 -0.00887
S3 0.00122 0.00158 -0.00330
S4 -0.00440 -0.00525 -0.01037
Ca1 0.00708 0.00622 -0.00187
Ca2 0.00066 -0.00436 -0.01901
Ca3 0.00504 0.00573 0.00377
Ca4 -0.00019 -0.00170 -0.00330
Ca5 -0.00305 -0.00462 0.00175
Ca6 -0.00731 0.00815 -0.00495
Ca7 -0.00044 0.00153 -0.00619
Ca8 -0.00403 0.00543 0.00071
Ca9 0.00030 -0.00156 -0.00398
Ca10 0.00345 -0.00333 0.00349

S1 moved by 0.01500 0.00000 0.00000; energy -37721.191092
H1 0.00023 -0.00011 -0.00057
H2 0.00012 0.00022 0.00008
H3 0.00000 -0.00079 0.00047
H4 0.00374 -0.00472 -0.00548
H5 -0.00100 0.00006 0.00019
H6 0.00050 -0.00029 0.00010
H7 -0.00056 -0.00089 0.00000
H8 -0.00119 0.00031 -0.00001
H9 0.00035 0.00017 0.00031
H10 -0.00035 0.00004 0.00002
H11 0.00116 0.00006 0.00025
H12 0.00248 0.00388 -0.00243
H13 -0.00160 0.00041 0.00038
H14 -0.00167 -0.00102 -0.00076
H15 -0.00017 0.00081 0.00040
H16 -0.00027 0.00030 -0.00017
H17 -0.00034 0.00068 0.00210
H18 0.00395 0.00380 0.00372
H19 0.00195 0.00003 -0.00064
H20 -0.00057 -0.00012 0.00052
H21 0.00048 0.00016 -0.00073
H22 -0.00019 0.00003 -0.00107
H23 0.00234 -0.00259 0.00089
H24 -0.00020 0.00014 0.00220
H25 0.00264 0.00392 -0.00102
H26 0.00223 -0.00313 0.00657
H27 0.00227 0.00172 0.00044
H28 0.00174 0.00008 0.00037
Mg1 -0.00093 -0.00019 0.00026
Mg2 -0.00055 0.00061 -0.00161
Mg3 0.01355 -0.01072 0.00155
Mg4 -0.00290 -0.00276 0.00069
Mg5 0.00059 -0.00107 -0.00066
Mg6 0.00074 0.00003 -0.00077
Mg7 0.01262 0.00897 -0.00022
Mg8 0.00270 -0.00028 0.00155
S1 -0.11301 0.00175 -0.00077
S2 0.00083 -0.00189 -0.00055
S3 0.03282 -0.00006 -0.00099
S4 -0.00207 0.00049 0.00007
Ca1 0.01099 -0.01069 -0.00714
Ca2 0.00039 -0.00031 -0.00237
Ca3 0.00273 0.00053 0.00016
Ca4 -0.00270 -0.00139 -0.00133
Ca5 0.00352 0.00040 0.00199
Ca6 0.01348 0.01093 0.00526
Ca7 -0.00042 0.00246 -0.00097
Ca8 -0.00244 0.00067 0.00069
Ca9 0.00687 -0.00166 -0.00168
Ca10 0.00510 0.00101 0.00072

S1 moved by -0.01500 0.00000 0.00000; energy -37721.191093
H1 -0.00014 0.00063 -0.00036
H2 -0.00018 0.00051 0.00027
H3 0.00001 0.00053 0.00190
H4 -0.00409 0.00356 0.00424
H5 0.00112 -0.00025 -0.00047
H6 -0.00099 0.00009 0.00022
H7 -0.00025 -0.00083 0.00030
H8 0.00094 0.00032 -0.00018
H9 -0.00029 0.00099 0.00041
H10 0.00067 0.00025 -0.00093
H11 -0.00169 0.00025 0.00032
H12 -0.00221 -0.00354 0.00569
H13 0.00156 0.00065 0.00003
H14 0.00109 0.00091 0.00226
H15 0.00048 0.00021 0.00017
H16 0.00003 -0.00036 -0.00041
H17 0.00076 -0.00119 0.00026
H18 -0.00382 -0.00441 -0.00581
H19 -0.00166 0.00005 -0.00052
H20 0.00072 -0.00047 0.00039
H21 0.00011 0.00010 -0.00085
H22 -0.00015 0.00037 0.00017
H23 -0.00230 0.00423 -0.00066
H24 -0.00012 -0.00032 -0.00095
H25 -0.00262 -0.00350 0.00109
H26 -0.00234 0.00352 -0.00143
H27 -0.00255 0.00102 0.00070
H28 -0.00075 -0.00015 0.00172
Mg1 0.00033 -0.00019 -0.00084
Mg2 -0.00016 0.00008 -0.00182
Mg3 -0.01221 0.01020 -0.00018
Mg4 0.00301 -0.00255 0.00125
Mg5 -0.00051 -0.00046 0.00068
Mg6 0.00024 0.00015 -0.00020
Mg7 -0.01370 -0.01149 0.00153
Mg8 -0.00294 -0.00025 0.00074
S1 0.11288 0.00174 -0.00053
S2 -0.00257 -0.00052 0.00004
S3 -0.03219 0.00027 -0.00040
S4 0.00383 -0.00134 -0.00057
Ca1 -0.01216 0.01047 0.00408
Ca2 -0.00088 0.00210 -0.00209
Ca3 -0.00357 0.00105 0.00041
Ca4 0.00250 -0.00165 -0.00182
Ca5 -0.00432 0.00052 0.00015
Ca6 -0.01302 -0.01087 -0.00805
Ca7 0.00089 -0.00019 -0.00140
Ca8 0.00319 0.00065 0.00074
Ca9 -0.00619 -0.00127 -0.00150
Ca10 -0.00379 0.00040 0.00222

S1 moved by 0.00303 0.01469 0.00000; energy -37721.191170
H1 0.00011 0.00061 -0.00013
H2 -0.00008 -0.00091 0.00035
H3 -0.00029 0.00101 0.00180
H4 -0.00419 0.00102 0.00328
H5 -0.00013 -0.00095 0.00061
H6 -0.00020 0.00066 -0.00027
H7 -0.00039 0.00012 -0.00019
H8 -0.00030 0.00129 -0.00169
H9 -0.00025 0.00168 0.00046
H10 0.00003 0.00026 -0.00025
H11 -0.00015 0.00025 -0.00077
H12 0.00330 0.00294 -0.00258
H13 0.00054 0.00823 0.00311
H14 -0.00137 -0.00002 0.00421
H15 0.00045 0.00194 0.00044
H16 -0.00031 0.00052 -0.00035
H17 0.00020 0.00131 0.00199
H18 0.00544 0.00277 0.00456
H19 0.00043 -0.00154 -0.00015
H20 0.00000 0.00066 -0.00009
H21 0.00031 0.00073 -0.00088
H22 -0.00013 0.00009 -0.00062
H23 -0.00344 0.00433 -0.00115
H24 -0.00026 -0.00125 0.00160
H25 0.00492 0.00668 -0.00112
H26 -0.00219 0.00130 0.00001
H27 -0.00040 0.00376 0.00006
H28 0.00037 -0.00098 0.00217
Mg1 0.00017 0.00025 -0.00183
Mg2 -0.00036 -0.00089 -0.00117
Mg3 -0.00680 0.01318 0.00027
Mg4 0.00117 -0.00686 0.00031
Mg5 -0.00016 -0.00019 -0.00081
Mg6 0.00046 -0.00160 0.00020
Mg7 0.01145 0.01555 -0.00026
Mg8 -0.00162 -0.00785 0.00225
S1 -0.02269 -0.10136 -0.01653
S2 -0.00093 0.00232 -0.00038
S3 0.00683 -0.00466 -0.00060
S4 0.00105 0.02085 -0.00144
Ca1 -0.00603 0.01079 0.00246
Ca2 -0.00105 -0.00291 -0.00183
Ca3 0.00021 -0.00266 -0.00359
Ca4 -0.00069 0.00062 -0.00149
Ca5 0.00068 0.00660 0.00180
Ca6 0.01207 0.01402 0.00628
Ca7 0.00111 -0.00133 -0.00014
Ca8 -0.00021 -0.00033 -0.00046
Ca9 0.00181 0.00343 0.00076
Ca10 0.00150 0.00654 0.00177

S1 moved by -0.00303 -0.01469 0.00000; energy -37721.191124
H1 -0.00002 -0.00008 -0.00080
H2 0.00001 0.00165 0.00002
H3 0.00029 -0.00128 0.00056
H4 0.00386 -0.00210 -0.00448
H5 0.00025 0.00076 -0.00090
H6 -0.00029 -0.00086 0.00059
H7 -0.00041 -0.00184 0.00048
H8 0.00004 -0.00065 0.00147
H9 0.00032 -0.00051 0.00025
H10 0.00028 0.00003 -0.00064
H11 -0.00038 0.00004 0.00134
H12 -0.00307 -0.00255 0.00584
H13 -0.00059 -0.00697 -0.00258
H14 0.00075 -0.00009 -0.00267
H15 -0.00015 -0.00092 0.00012
H16 0.00008 -0.00058 -0.00022
H17 0.00022 -0.00184 0.00038
H18 -0.00536 -0.00335 -0.00666
H19 -0.00014 0.00162 -0.00099
H20 0.00014 -0.00125 0.00100
H21 0.00028 -0.00047 -0.00071
H22 -0.00019 0.00030 -0.00026
H23 0.00340 -0.00269 0.00136
H24 -0.00006 0.00107 -0.00036
H25 -0.00480 -0.00624 0.00116
H26 0.00210 -0.00085 0.00509
H27 0.00015 -0.00103 0.00108
H28 0.00063 0.00089 -0.00009
Mg1 -0.00077 -0.00063 0.00124
Mg2 -0.00034 0.00157 -0.00226
Mg3 0.00788 -0.01311 0.00108
Mg4 -0.00110 0.00156 0.00165
Mg5 0.00024 -0.00134 0.00082
Mg6 0.00052 0.00178 -0.00117
Mg7 -0.01307 -0.01827 0.00162
Mg8 0.00142 0.00723 0.00012
S1 0.02290 0.10506 0.01445
S2 -0.00082 -0.00468 -0.00015
S3 -0.00621 0.00484 -0.00081
S4 0.00075 -0.02217 0.00099
Ca1 0.00510 -0.01138 -0.00568
Ca2 0.00058 0.00467 -0.00268
Ca3 -0.00106 0.00426 0.00422
Ca4 0.00049 -0.00368 -0.00161
Ca5 -0.00117 -0.00573 0.00063
Ca6 -0.01142 -0.01389 -0.00895
Ca7 -0.00066 0.00359 -0.00226
Ca8 0.00097 0.00163 0.00188
Ca9 -0.00115 -0.00636 -0.00390
Ca10 -0.00041 -0.00517 0.00137

S1 moved by 0.00279 0.00334 0.01436; energy -37721.191401
H1 0.00003 0.00061 0.00101
H2 -0.00116 0.00024 0.00244
H3 -0.00074 0.00107 0.00185
H4 -0.00517 0.00353 0.00240
H5 -0.00001 0.00101 0.00557
H6 -0.00012 -0.00032 0.00125
H7 -0.00049 -0.00084 0.00079
H8 -0.00005 -0.00161 0.00257
H9 -0.00005 0.00089 0.00034
H10 0.00085 0.00067 0.00249
H11 -0.00010 -0.00130 0.00041
H12 -0.00230 -0.00295 0.00288
H13 -0.00010 0.00393 0.00032
H14 -0.00329 0.00518 0.00955
H15 0.00022 0.00090 0.00038
H16 0.00014 0.00050 0.00264
H17 0.00038 0.00076 0.00236
H18 0.00636 0.00526 0.00379
H19 0.00045 0.00060 0.00128
H20 -0.00001 -0.00104 0.00173
H21 0.00035 0.00001 0.00020
H22 -0.00072 -0.00022 0.00153
H23 0.00146 -0.00125 -0.00144
H24 0.00065 0.00076 0.00341
H25 -0.00058 -0.00051 -0.00165
H26 0.00305 -0.00406 0.00548
H27 0.00026 0.00269 -0.00127
H28 0.00033 0.00007 0.00161
Mg1 0.00190 -0.00191 -0.00537
Mg2 -0.00014 0.00083 -0.00359
Mg3 0.00055 0.00125 0.00913
Mg4 -0.00031 -0.00229 0.00320
Mg5 -0.00101 -0.00173 -0.00525
Mg6 0.00036 0.00156 -0.00250
Mg7 0.00394 0.00350 0.00892
Mg8 0.00018 0.00010 0.00399
S1 -0.02121 -0.03771 -0.06190
S2 -0.00073 -0.00098 -0.00332
S3 0.00662 -0.00085 -0.00686
S4 0.00052 0.00340 -0.00442
Ca1 -0.00373 0.00647 0.00906
Ca2 -0.00051 0.00063 -0.00263
Ca3 -0.00012 -0.00545 -0.00292
Ca4 -0.00061 -0.00170 -0.00253
Ca5 -0.00031 0.00266 0.00595
Ca6 0.01128 0.01179 0.01142
Ca7 0.00049 0.00214 -0.00140
Ca8 0.00014 -0.00140 -0.00155
Ca9 0.00110 0.00242 -0.00804
Ca10 0.00194 0.00271 0.00665

S1 moved by -0.00279 -0.00334 -0.01436; energy -37721.191409
H1 0.00007 -0.00009 -0.00194
H2 0.00108 0.00049 -0.00208
H3 0.00073 -0.00132 0.00049
H4 0.00487 -0.00467 -0.00359
H5 0.00013 -0.00121 -0.00597
H6 -0.00037 0.00012 -0.00094
H7 -0.00031 -0.00089 -0.00048
H8 -0.00019 0.00227 -0.00279
H9 0.00011 0.00027 0.00038
H10 -0.00054 -0.00035 -0.00339
H11 -0.00043 0.00162 0.00018
H12 0.00256 0.00335 0.00030
H13 0.00006 -0.00279 0.00012
H14 0.00261 -0.00519 -0.00788
H15 0.00009 0.00012 0.00020
H16 -0.00037 -0.00057 -0.00319
H17 0.00004 -0.00128 -0.00002
H18 -0.00632 -0.00589 -0.00587
H19 -0.00017 -0.00053 -0.00243
H20 0.00016 0.00044 -0.00083
H21 0.00024 0.00025 -0.00178
H22 0.00040 0.00063 -0.00242
H23 -0.00142 0.00285 0.00169
H24 -0.00096 -0.00093 -0.00217
H25 0.00058 0.00087 0.00175
H26 -0.00313 0.00446 -0.00039
H27 -0.00052 0.00005 0.00238
H28 0.00067 -0.00014 0.00045
Mg1 -0.00246 0.00152 0.00479
Mg2 -0.00057 -0.00015 0.00016
Mg3 -0.00019 -0.00068 -0.00784
Mg4 0.00043 -0.00301 -0.00128
Mg5 0.00107 0.00018 0.00529
Mg6 0.00062 -0.00139 0.00152
Mg7 -0.00417 -0.00506 -0.00761
Mg8 -0.00042 -0.00067 -0.00169
S1 0.02104 0.03941 0.06085
S2 -0.00102 -0.00142 0.00280
S3 -0.00601 0.00103 0.00546
S4 0.00125 -0.00427 0.00394
Ca1 0.00293 -0.00713 -0.01241
Ca2 0.00002 0.00112 -0.00183
Ca3 -0.00074 0.00711 0.00351
Ca4 0.00039 -0.00134 -0.00056
Ca5 -0.00063 -0.00167 -0.00410
Ca6 -0.01068 -0.01164 -0.01428
Ca7 -0.00002 0.00013 -0.00096
Ca8 0.00063 0.00272 0.00296
Ca9 -0.00041 -0.00539 0.00526
Ca10 -0.00071 -0.00131 -0.00373

S2 moved by 0.01500 0.00000 0.00000; energy -37721.191088
H1 0.00037 0.00004 0.00047
H2 -0.00039 0.00073 0.00052
H3 -0.00148 -0.00006 0.00108
H4 0.00184 -0.00280 0.00249
H5 0.00076 -0.00016 -0.00026
H6 -0.00171 -0.00003 0.00008
H7 0.00066 -0.00082 0.00009
H8 0.00003 -0.00005 -0.00021
H9 0.00316 0.00165 0.00523
H10 0.00006 -0.00016 -0.00023
H11 -0.00033 0.00066 0.00031
H12 0.00392 0.00519 0.00654
H13 0.00544 -0.00652 0.00213
H14 -0.00054 -0.00046 0.00113
H15 0.00298 -0.00096 -0.00472
H16 0.00040 0.00014 -0.00132
H17 0.00212 -0.00024 0.00127
H18 0.00192 0.00215 -0.00426
H19 -0.00052 0.00015 -0.00047
H20 0.00195 -0.00042 0.00032
H21 -0.00045 0.00009 -0.00091
H22 -0.00013 0.00045 -0.00067
H23 -0.00311 0.00070 0.00011
H24 0.00007 -0.00067 0.00025
H25 0.00152 0.00009 0.00000
H26 0.00424 -0.00457 -0.00285
H27 0.00541 0.00807 -0.00108
H28 0.00005 0.00044 0.00073
Mg1 0.00027 -0.00042 -0.00026
Mg2 -0.00019 -0.00075 -0.00317
Mg3 0.01328 -0.01215 0.00142
Mg4 -0.00135 -0.00545 -0.00133
Mg5 -0.00037 -0.00048 0.00022
Mg6 0.00048 0.00114 0.00130
Mg7 0.01522 0.01207 -0.00027
Mg8 0.00731 -0.00523 -0.00137
S1 0.00166 0.00100 -0.00063
S2 -0.11271 0.00590 0.00729
S3 -0.00224 0.00031 -0.00054
S4 0.03344 -0.00021 -0.00005
Ca1 0.00405 -0.00092 -0.00139
Ca2 0.00552 0.00010 0.00036
Ca3 -0.00323 0.00080 0.00063
Ca4 0.00342 -0.00147 -0.00157
Ca5 0.00002 -0.00059 0.00111
Ca6 -0.00342 0.00035 -0.00193
Ca7 0.00701 0.00235 -0.00637
Ca8 0.00575 0.00070 0.00040
Ca9 -0.00254 -0.00135 -0.00134
Ca10 0.00038 0.00170 0.00169

S2 moved by -0.01500 0.00000 0.00000; energy -37721.191116
H1 -0.00028 0.00048 -0.00141
H2 0.00032 0.00000 -0.00014
H3 0.00147 -0.00017 0.00120
H4 -0.00216 0.00170 -0.00372
H5 -0.00064 -0.00003 -0.00006
H6 0.00123 -0.00017 0.00020
H7 -0.00146 -0.00090 0.00021
H8 -0.00029 0.00069 0.00000
H9 -0.00308 -0.00051 -0.00458
H10 0.00024 0.00046 -0.00066
H11 -0.00020 -0.00035 0.00028
H12 -0.00369 -0.00476 -0.00327
H13 -0.00548 0.00756 -0.00165
H14 -0.00010 0.00039 0.00044
H15 -0.00269 0.00196 0.00523
H16 -0.00063 -0.00019 0.00075
H17 -0.00170 -0.00030 0.00110
H18 -0.00180 -0.00269 0.00219
H19 0.00081 -0.00007 -0.00067
H20 -0.00181 -0.00017 0.00060
H21 0.00103 0.00018 -0.00068
H22 -0.00019 -0.00005 -0.00021
H23 0.00312 0.00105 0.00018
H24 -0.00038 0.00050 0.00099
H25 -0.00148 0.00028 0.00008
H26 -0.00432 0.00505 0.00801
H27 -0.00570 -0.00545 0.00225
H28 0.00095 -0.00051 0.00134
Mg1 -0.00085 0.00002 -0.00032
Mg2 -0.00052 0.00145 -0.00025
Mg3 -0.01378 0.01376 -0.00025
Mg4 0.00116 -0.00003 0.00315
Mg5 0.00045 -0.00105 -0.00020
Mg6 0.00051 -0.00096 -0.00229
Mg7 -0.01446 -0.01247 0.00138
Mg8 -0.00687 0.00403 0.00331
S1 -0.00174 0.00181 -0.00045
S2 0.11067 -0.00932 -0.00791
S3 0.00287 -0.00026 -0.00085
S4 -0.03163 -0.00077 -0.00045
Ca1 -0.00463 -0.00004 -0.00197
Ca2 -0.00566 0.00157 -0.00447
Ca3 0.00239 0.00081 -0.00001
Ca4 -0.00363 -0.00153 -0.00150
Ca5 -0.00051 0.00141 0.00129
Ca6 0.00326 -0.00089 -0.00130
Ca7 -0.00695 -0.00021 0.00445
Ca8 -0.00500 0.00062 0.00096
Ca9 0.00322 -0.00155 -0.00188
Ca10 0.00063 -0.00038 0.00153

S2 moved by 0.00303 0.01469 0.00000; energy -37721.191179
H1 0.00016 -0.00044 0.00013
H2 -0.00020 0.00152 0.00036
H3 -0.00021 0.00256 -0.00380
H4 -0.00241 0.00067 -0.00305
H5 0.00010 0.00060 -0.00078
H6 -0.00063 -0.00115 0.00121
H7 -0.00029 -0.00108 0.00063
H8 -0.00057 0.00083 0.00045
H9 0.00222 0.00002 0.00382
H10 -0.00010 0.00063 -0.00103
H11 0.00041 0.00110 0.00079
H12 0.00598 0.00437 0.00782
H13 -0.00629 0.00622 -0.00201
H14 -0.00047 0.00181 0.00016
H15 -0.00071 -0.00050 0.00167
H16 -0.00004 -0.00071 -0.00015
H17 0.00049 -0.00013 0.00027
H18 0.00316 0.00217 -0.00496
H19 0.00014 0.00092 -0.00119
H20 0.00039 -0.00186 0.00077
H21 0.00028 -0.00026 -0.00045
H22 0.00006 0.00084 -0.00116
H23 -0.00044 0.01372 0.00587
H24 -0.00009 0.00132 0.00089
H25 -0.00043 0.00114 0.00065
H26 -0.00411 0.00216 0.00682
H27 0.00810 0.01038 -0.00151
H28 0.00067 0.00204 0.00057
Mg1 -0.00039 -0.00236 0.00158
Mg2 -0.00035 0.00061 -0.00315
Mg3 -0.00847 0.01414 -0.00082
Mg4 -0.00395 -0.00222 -0.00200
Mg5 0.00009 -0.00197 0.00059
Mg6 0.00057 0.00070 -0.00130
Mg7 0.01460 0.01898 -0.00075
Mg8 -0.00215 0.00800 0.00178
S1 -0.00035 0.00493 -0.00104
S2 -0.01635 -0.09901 0.00204
S3 0.00030 0.02045 -0.00259
S4 0.00701 -0.00495 -0.00004
Ca1 -0.00135 -0.01279 0.00056
Ca2 0.00099 0.00864 -0.00167
Ca3 -0.00094 0.00285 0.00056
Ca4 0.00070 -0.00551 -0.00645
Ca5 -0.00125 -0.00412 0.00136
Ca6 0.00114 -0.00444 -0.00260
Ca7 0.00232 0.00926 -0.00345
Ca8 0.00142 0.00397 0.00386
Ca9 -0.00020 -0.00292 -0.00255
Ca10 0.00145 -0.00114 0.00327

S2 moved by -0.00303 -0.01469 0.00000; energy -37721.191226
H1 -0.00006 0.00095 -0.00106
H2 0.00012 -0.00079 0.00002
H3 0.00021 -0.00282 0.00620
H4 0.00207 -0.00182 0.00185
H5 0.00002 -0.00079 0.00045
H6 0.00015 0.00094 -0.00093
H7 -0.00051 -0.00063 -0.00033
H8 0.00032 -0.00017 -0.00068
H9 -0.00215 0.00116 -0.00309
H10 0.00042 -0.00032 0.00013
H11 -0.00094 -0.00078 -0.00023
H12 -0.00566 -0.00397 -0.00452
H13 0.00633 -0.00512 0.00250
H14 -0.00016 -0.00189 0.00142
H15 0.00099 0.00155 -0.00105
H16 -0.00019 0.00064 -0.00041
H17 -0.00007 -0.00038 0.00209
H18 -0.00301 -0.00274 0.00289
H19 0.00014 -0.00084 0.00004
H20 -0.00026 0.00126 0.00014
H21 0.00032 0.00053 -0.00113
H22 -0.00038 -0.00044 0.00027
H23 0.00049 -0.01229 -0.00576
H24 -0.00022 -0.00149 0.00035
H25 0.00045 -0.00074 -0.00059
H26 0.00399 -0.00176 -0.00170
H27 -0.00855 -0.00779 0.00272
H28 0.00033 -0.00212 0.00151
Mg1 -0.00020 0.00197 -0.00217
Mg2 -0.00035 0.00006 -0.00027
Mg3 0.00821 -0.01312 0.00204
Mg4 0.00370 -0.00348 0.00375
Mg5 -0.00001 0.00043 -0.00056
Mg6 0.00041 -0.00055 0.00031
Mg7 -0.01319 -0.01906 0.00179
Mg8 0.00226 -0.00883 0.00039
S1 0.00030 -0.00217 -0.00003
S2 0.01386 0.09538 -0.00200
S3 0.00029 -0.01994 0.00115
S4 -0.00526 0.00397 -0.00043
Ca1 0.00072 0.01196 -0.00402
Ca2 -0.00149 -0.00691 -0.00282
Ca3 0.00010 -0.00122 0.00003
Ca4 -0.00089 0.00247 0.00328
Ca5 0.00074 0.00498 0.00110
Ca6 -0.00125 0.00385 -0.00065
Ca7 -0.00193 -0.00703 0.00117
Ca8 -0.00067 -0.00262 -0.00249
Ca9 0.00087 0.00004 -0.00068
Ca10 -0.00042 0.00248 -0.00002

S2 moved by 0.00279 0.00334 0.01436; energy -37721.191440
H1 0.00060 0.00042 0.00254
H2 -0.00023 0.00060 0.00329
H3 -0.00028 -0.00373 0.00473
H4 0.00260 -0.00350 0.00149
H5 0.00008 -0.00064 0.00086
H6 -0.00095 0.00036 0.00656
H7 -0.00063 0.00007 0.00257
H8 -0.00039 0.00104 0.00105
H9 0.00652 0.00261 0.00770
H10 0.00053 -0.00053 0.00105
H11 0.00010 0.00129 0.00135
H12 0.00642 0.00662 0.00621
H13 0.00095 -0.00128 -0.00162
H14 -0.00036 -0.00051 0.00068
H15 -0.00505 0.00262 0.00579
H16 -0.00047 -0.00016 0.00217
H17 0.00048 -0.00176 0.00099
H18 -0.00216 -0.00248 -0.00003
H19 0.00014 -0.00054 0.00043
H20 0.00036 0.00017 0.00243
H21 0.00071 0.00106 0.00151
H22 -0.00058 -0.00030 0.00090
H23 -0.00078 0.01050 0.00191
H24 -0.00005 0.00056 0.00144
H25 -0.00001 0.00066 -0.00065
H26 -0.00458 0.00424 0.00541
H27 0.00124 0.00258 -0.00198
H28 0.00041 -0.00029 0.00079
Mg1 -0.00023 0.00150 -0.00261
Mg2 0.00001 -0.00182 -0.00816
Mg3 0.00105 -0.00011 0.00766
Mg4 -0.00356 -0.00542 0.00520
Mg5 0.00001 -0.00042 -0.00206
Mg6 0.00008 -0.00139 -0.00486
Mg7 0.00450 0.00414 0.00797
Mg8 -0.00146 0.00243 0.00962
S1 -0.00015 0.00209 -0.00366
S2 -0.01282 -0.02131 -0.06144
S3 0.00027 0.00311 -0.00435
S4 0.00653 -0.00135 -0.00545
Ca1 0.00032 -0.00015 0.00235
Ca2 0.00187 0.00190 0.00680
Ca3 -0.00078 0.00200 0.00080
Ca4 0.00039 -0.00783 -0.00643
Ca5 -0.00036 -0.00073 0.00025
Ca6 -0.00054 -0.00064 -0.00026
Ca7 -0.00161 0.00195 0.00886
Ca8 0.00120 0.00388 -0.00837
Ca9 0.00009 -0.00307 -0.00331
Ca10 0.00058 0.00152 0.00185

S2 moved by -0.00279 -0.00334 -0.01436; energy -37721.191463
H1 -0.00051 0.00012 -0.00348
H2 0.00016 0.00014 -0.00295
H3 0.00027 0.00345 -0.00239
H4 -0.00295 0.00239 -0.00267
H5 0.00004 0.00045 -0.00118
H6 0.00045 -0.00057 -0.00614
H7 -0.00018 -0.00180 -0.00228
H8 0.00014 -0.00041 -0.00127
H9 -0.00659 -0.00148 -0.00712
H10 -0.00021 0.00083 -0.00194
H11 -0.00063 -0.00099 -0.00075
H12 -0.00608 -0.00615 -0.00295
H13 -0.00103 0.00245 0.00205
H14 -0.00026 0.00044 0.00088
H15 0.00544 -0.00162 -0.00527
H16 0.00024 0.00010 -0.00274
H17 -0.00004 0.00121 0.00135
H18 0.00228 0.00191 -0.00196
H19 0.00015 0.00062 -0.00157
H20 -0.00021 -0.00077 -0.00152
H21 -0.00010 -0.00080 -0.00308
H22 0.00025 0.00070 -0.00179
H23 0.00082 -0.00895 -0.00166
H24 -0.00027 -0.00073 -0.00020
H25 0.00005 -0.00028 0.00074
H26 0.00445 -0.00381 -0.00031
H27 -0.00148 0.00018 0.00311
H28 0.00058 0.00022 0.00128
Mg1 -0.00035 -0.00189 0.00203
Mg2 -0.00073 0.00252 0.00472
Mg3 -0.00052 0.00059 -0.00629
Mg4 0.00339 -0.00013 -0.00345
Mg5 0.00007 -0.00112 0.00209
Mg6 0.00091 0.00158 0.00388
Mg7 -0.00465 -0.00560 -0.00678
Mg8 0.00146 -0.00318 -0.00733
S1 0.00008 0.00070 0.00258
S2 0.01081 0.01978 0.06038
S3 0.00034 -0.00301 0.00295
S4 -0.00477 0.00039 0.00496
Ca1 -0.00090 -0.00075 -0.00575
Ca2 -0.00181 -0.00033 -0.01059
Ca3 -0.00004 -0.00043 -0.00024
Ca4 -0.00058 0.00473 0.00331
Ca5 -0.00015 0.00158 0.00216
Ca6 0.00038 0.00007 -0.00295
Ca7 0.00175 0.00022 -0.01091
Ca8 -0.00048 -0.00255 0.00957
Ca9 0.00058 0.00017 0.00011
Ca10 0.00044 -0.00019 0.00136

S3 moved by 0.01500 0.00000 0.00000; energy -37721.191073
H1 -0.00002 0.00060 -0.00024
H2 0.00004 0.00048 0.00024
H3 -0.00031 0.00055 0.00187
H4 0.00340 0.00357 0.00415
H5 0.00171 -0.00027 -0.00033
H6 -0.00092 0.00008 0.00023
H7 -0.00018 -0.00086 0.00034
H8 0.00124 0.00030 -0.00014
H9 -0.00017 0.00098 0.00044
H10 0.00029 0.00018 -0.00104
H11 -0.00130 0.00032 0.00023
H12 0.00261 -0.00350 0.00548
H13 0.00248 0.00047 0.00014
H14 0.00087 -0.00025 0.00133
H15 0.00058 0.00024 0.00015
H16 0.00017 -0.00031 -0.00053
H17 0.00002 -0.00119 0.00029
H18 0.00381 -0.00450 -0.00578
H19 -0.00099 0.00006 -0.00066
H20 0.00073 -0.00046 0.00038
H21 0.00018 0.00012 -0.00087
H22 -0.00068 0.00046 0.00030
H23 0.00240 0.00378 -0.00070
H24 -0.00016 -0.00033 -0.00098
H25 0.00264 -0.00314 0.00109
H26 0.00206 0.00347 -0.00122
H27 -0.00183 0.00120 0.00060
H28 -0.00102 0.00104 0.00274
Mg1 -0.00021 -0.00019 -0.00081
Mg2 -0.00010 0.00005 -0.00178
Mg3 0.01421 0.01170 -0.00023
Mg4 0.00297 -0.00274 0.00127
Mg5 -0.00022 -0.00042 0.00066
Mg6 0.00026 0.00014 -0.00023
Mg7 0.01397 -0.01321 0.00157
Mg8 -0.00283 -0.00010 0.00069
S1 0.03246 0.00136 -0.00025
S2 -0.00344 -0.00060 0.00007
S3 -0.11578 0.00131 -0.00027
S4 0.00247 -0.00123 -0.00060
Ca1 0.01184 0.01118 0.00487
Ca2 -0.00081 0.00214 -0.00209
Ca3 -0.00322 0.00086 0.00035
Ca4 0.00643 -0.00153 -0.00171
Ca5 0.00373 0.00035 -0.00016
Ca6 0.01400 -0.01185 -0.00909
Ca7 0.00095 -0.00024 -0.00137
Ca8 0.00305 0.00077 0.00078
Ca9 -0.00225 -0.00140 -0.00159
Ca10 0.00488 0.00059 0.00239

S3 moved by -0.01500 0.00000 0.00000; energy -37721.191064
H1 0.00012 -0.00008 -0.00072
H2 -0.00012 0.00026 0.00012
H3 0.00029 -0.00081 0.00049
H4 -0.00372 -0.00473 -0.00539
H5 -0.00158 0.00007 0.00000
H6 0.00043 -0.00028 0.00010
H7 -0.00061 -0.00086 -0.00004
H8 -0.00149 0.00035 -0.00009
H9 0.00024 0.00018 0.00027
H10 0.00001 0.00013 0.00013
H11 0.00076 -0.00004 0.00038
H12 -0.00237 0.00385 -0.00221
H13 -0.00254 0.00067 0.00032
H14 -0.00151 0.00018 0.00026
H15 -0.00027 0.00078 0.00042
H16 -0.00041 0.00025 -0.00004
H17 0.00042 0.00067 0.00208
H18 -0.00370 0.00389 0.00369
H19 0.00128 0.00002 -0.00045
H20 -0.00059 -0.00014 0.00053
H21 0.00041 0.00014 -0.00071
H22 0.00037 -0.00007 -0.00121
H23 -0.00240 -0.00213 0.00094
H24 -0.00015 0.00015 0.00223
H25 -0.00259 0.00355 -0.00102
H26 -0.00214 -0.00308 0.00636
H27 0.00156 0.00144 0.00048
H28 0.00198 -0.00115 -0.00073
Mg1 -0.00034 -0.00018 0.00022
Mg2 -0.00061 0.00064 -0.00166
Mg3 -0.01467 -0.01227 0.00159
Mg4 -0.00288 -0.00249 0.00064
Mg5 0.00028 -0.00111 -0.00062
Mg6 0.00072 0.00003 -0.00074
Mg7 -0.01324 0.01065 -0.00028
Mg8 0.00263 -0.00050 0.00164
S1 -0.03255 0.00144 -0.00083
S2 0.00167 -0.00167 -0.00060
S3 0.11647 -0.00037 -0.00139
S4 -0.00068 0.00024 0.00012
Ca1 -0.01182 -0.01138 -0.00791
Ca2 0.00034 -0.00038 -0.00239
Ca3 0.00237 0.00075 0.00026
Ca4 -0.00664 -0.00154 -0.00138
Ca5 -0.00396 0.00056 0.00229
Ca6 -0.01479 0.01197 0.00633
Ca7 -0.00050 0.00254 -0.00099
Ca8 -0.00229 0.00051 0.00062
Ca9 0.00293 -0.00149 -0.00166
Ca10 -0.00414 0.00082 0.00055

S3 moved by 0.00303 0.01469 0.00000; energy -37721.191121
H1 0.00014 0.00081 -0.00059
H2 0.00003 -0.00078 0.00033
H3 0.00024 0.00151 0.00163
H4 0.00528 0.00284 0.00530
H5 0.00042 -0.00138 0.00044
H6 -0.00030 0.00085 -0.00045
H7 -0.00059 0.00010 -0.00020
H8 0.00009 0.00038 -0.00072
H9 0.00012 0.00215 0.00054
H10 0.00020 0.00006 -0.00063
H11 -0.00022 0.00207 -0.00241
H12 -0.00205 0.00153 -0.00086
H13 -0.00025 0.00300 -0.00029
H14 0.00028 -0.00099 0.00208
H15 0.00008 0.00183 0.00028
H16 -0.00001 0.00036 -0.00007
H17 0.00004 0.00067 0.00193
H18 -0.00377 0.00142 0.00278
H19 -0.00004 -0.00099 -0.00013
H20 0.00017 0.00050 0.00000
H21 0.00040 0.00084 -0.00099
H22 -0.00029 0.00038 -0.00022
H23 0.00380 0.00608 -0.00084
H24 -0.00004 -0.00142 0.00090
H25 -0.00328 0.00332 -0.00116
H26 0.00296 0.00288 -0.00153
H27 0.00016 0.01073 0.00443
H28 0.00114 0.00040 0.00515
Mg1 -0.00086 0.00023 -0.00175
Mg2 -0.00028 -0.00178 -0.00058
Mg3 0.01330 0.01856 -0.00029
Mg4 -0.00101 -0.01134 0.00283
Mg5 0.00029 -0.00009 -0.00084
Mg6 0.00053 -0.00095 0.00012
Mg7 -0.00779 0.01286 -0.00027
Mg8 0.00144 -0.00457 0.00014
S1 0.00637 -0.00333 -0.00031
S2 -0.00110 0.01889 -0.00177
S3 -0.02217 -0.10685 -0.01906
S4 0.00054 0.00314 -0.00044
Ca1 0.01064 0.01428 0.00622
Ca2 0.00065 -0.00158 -0.00118
Ca3 -0.00115 -0.00054 -0.00027
Ca4 0.00102 0.00331 0.00105
Ca5 0.00020 0.00615 0.00112
Ca6 -0.00717 0.01168 0.00328
Ca7 -0.00074 -0.00289 -0.00095
Ca8 0.00107 -0.00149 -0.00261
Ca9 -0.00006 0.00056 -0.00138
Ca10 0.00157 0.00659 0.00221

S3 moved by -0.00303 -0.01469 0.00000; energy -37721.191111
H1 -0.00005 -0.00028 -0.00035
H2 -0.00011 0.00152 0.00003
H3 -0.00024 -0.00178 0.00075
H4 -0.00568 -0.00397 -0.00657
H5 -0.00030 0.00119 -0.00076
H6 -0.00019 -0.00105 0.00078
H7 -0.00022 -0.00182 0.00049
H8 -0.00034 0.00025 0.00049
H9 -0.00007 -0.00099 0.00018
H10 0.00012 0.00024 -0.00026
H11 -0.00032 -0.00176 0.00296
H12 0.00231 -0.00112 0.00408
H13 0.00023 -0.00187 0.00074
H14 -0.00090 0.00089 -0.00050
H15 0.00024 -0.00080 0.00028
H16 -0.00022 -0.00041 -0.00050
H17 0.00038 -0.00121 0.00043
H18 0.00391 -0.00195 -0.00481
H19 0.00033 0.00107 -0.00099
H20 -0.00003 -0.00110 0.00091
H21 0.00020 -0.00058 -0.00060
H22 -0.00003 0.00001 -0.00067
H23 -0.00372 -0.00442 0.00104
H24 -0.00027 0.00124 0.00032
H25 0.00328 -0.00292 0.00123
H26 -0.00307 -0.00246 0.00667
H27 -0.00045 -0.00784 -0.00319
H28 -0.00016 -0.00051 -0.00310
Mg1 0.00030 -0.00061 0.00114
Mg2 -0.00042 0.00246 -0.00285
Mg3 -0.01445 -0.01945 0.00169
Mg4 0.00113 0.00600 -0.00084
Mg5 -0.00023 -0.00144 0.00087
Mg6 0.00045 0.00112 -0.00109
Mg7 0.00833 -0.01486 0.00156
Mg8 -0.00169 0.00397 0.00219
S1 -0.00643 0.00612 -0.00077
S2 -0.00063 -0.02159 0.00129
S3 0.02308 0.10812 0.01668
S4 0.00122 -0.00408 -0.00006
Ca1 -0.01039 -0.01435 -0.00910
Ca2 -0.00114 0.00333 -0.00332
Ca3 0.00032 0.00213 0.00087
Ca4 -0.00123 -0.00640 -0.00408
Ca5 -0.00067 -0.00525 0.00123
Ca6 0.00672 -0.01206 -0.00632
Ca7 0.00120 0.00516 -0.00146
Ca8 -0.00033 0.00279 0.00406
Ca9 0.00074 -0.00346 -0.00182
Ca10 -0.00053 -0.00524 0.00102

S3 moved by 0.00279 0.00334 0.01436; energy -37721.191369
H1 -0.00029 0.00055 0.00250
H2 0.00114 0.00083 0.00275
H3 0.00073 0.00133 0.00190
H4 0.00610 0.00520 0.00427
H5 0.00020 0.00020 0.00158
H6 -0.00029 -0.00070 0.00140
H7 -0.00025 -0.00115 0.00096
H8 0.00002 -0.00134 0.00061
H9 0.00006 0.00078 0.00035
H10 -0.00031 -0.00016 0.00153
H11 -0.00058 -0.00266 0.00297
H12 0.00342 -0.00422 0.00426
H13 0.00021 0.00193 -0.00143
H14 0.00024 0.00000 0.00158
H15 0.00021 0.00095 0.00021
H16 0.00003 0.00008 0.00113
H17 -0.00016 0.00041 0.00217
H18 -0.00480 0.00404 0.00207
H19 0.00003 0.00103 0.00500
H20 0.00010 -0.00059 0.00160
H21 0.00026 0.00000 0.00018
H22 -0.00002 0.00090 0.00252
H23 -0.00044 0.00020 -0.00160
H24 -0.00096 0.00048 0.00238
H25 0.00152 -0.00177 -0.00124
H26 -0.00227 -0.00265 0.00376
H27 -0.00037 0.00493 0.00053
H28 0.00303 0.00571 0.01072
Mg1 -0.00265 -0.00151 -0.00657
Mg2 -0.00036 0.00191 -0.00429
Mg3 0.00554 0.00568 0.00850
Mg4 0.00044 -0.00130 0.00444
Mg5 0.00124 -0.00223 -0.00396
Mg6 0.00040 0.00075 -0.00217
Mg7 0.00012 -0.00027 0.00884
Mg8 -0.00050 0.00002 0.00324
S1 0.00569 0.00047 -0.00658
S2 -0.00114 0.00167 -0.00381
S3 -0.02054 -0.04232 -0.06504
S4 0.00096 -0.00015 -0.00342
Ca1 0.00831 0.01107 0.01164
Ca2 -0.00038 0.00176 -0.00275
Ca3 -0.00071 -0.00125 -0.00057
Ca4 0.00135 0.00233 -0.00713
Ca5 0.00114 0.00259 0.00627
Ca6 -0.00715 0.00842 0.00911
Ca7 0.00042 0.00074 -0.00143
Ca8 0.00063 -0.00399 -0.00303
Ca9 0.00013 -0.00156 -0.00260
Ca10 0.00051 0.00285 0.00664

S3 moved by -0.00279 -0.00334 -0.01436; energy -37721.191387
H1 0.00038 -0.00003 -0.00342
H2 -0.00120 -0.00011 -0.00240
H3 -0.00073 -0.00158 0.00044
H4 -0.00653 -0.00640 -0.00552
H5 -0.00009 -0.00040 -0.00190
H6 -0.00020 0.00049 -0.00109
H7 -0.00055 -0.00058 -0.00065
H8 -0.00029 0.00201 -0.00082
H9 0.00001 0.00037 0.00038
H10 0.00063 0.00047 -0.00243
H11 0.00005 0.00298 -0.00240
H12 -0.00315 0.00457 -0.00104
H13 -0.00025 -0.00079 0.00186
H14 -0.00086 -0.00007 -0.00002
H15 0.00010 0.00006 0.00037
H16 -0.00027 -0.00014 -0.00170
H17 0.00058 -0.00094 0.00017
H18 0.00497 -0.00463 -0.00409
H19 0.00027 -0.00096 -0.00623
H20 0.00004 0.00000 -0.00069
H21 0.00033 0.00026 -0.00177
H22 -0.00032 -0.00048 -0.00341
H23 0.00042 0.00140 0.00185
H24 0.00064 -0.00065 -0.00115
H25 -0.00146 0.00213 0.00134
H26 0.00219 0.00309 0.00130
H27 0.00010 -0.00221 0.00059
H28 -0.00200 -0.00569 -0.00851
Mg1 0.00205 0.00112 0.00600
Mg2 -0.00034 -0.00122 0.00085
Mg3 -0.00516 -0.00523 -0.00711
Mg4 -0.00036 -0.00396 -0.00253
Mg5 -0.00115 0.00068 0.00400
Mg6 0.00058 -0.00059 0.00119
Mg7 -0.00037 -0.00116 -0.00760
Mg8 0.00030 -0.00061 -0.00093
S1 -0.00576 0.00231 0.00551
S2 -0.00061 -0.00396 0.00329
S3 0.02121 0.04144 0.06373
S4 0.00082 -0.00082 0.00294
Ca1 -0.00831 -0.01131 -0.01476
Ca2 -0.00010 0.00000 -0.00171
Ca3 -0.00011 0.00286 0.00115
Ca4 -0.00152 -0.00547 0.00447
Ca5 -0.00143 -0.00167 -0.00416
Ca6 0.00669 -0.00874 -0.01228
Ca7 0.00004 0.00153 -0.00092
Ca8 0.00011 0.00535 0.00445
Ca9 0.00054 -0.00133 -0.00060
Ca10 0.00008 -0.00138 -0.00401

S4 moved by 0.01500 0.00000 0.00000; energy -37721.191158
H1 -0.00039 0.00060 -0.00144
H2 0.00035 0.00004 -0.00009
H3 0.00162 -0.00024 0.00113
H4 0.00187 0.00192 -0.00409
H5 -0.00061 -0.00002 -0.00007
H6 0.00133 -0.00019 0.00019
H7 -0.00109 -0.00089 0.00018
H8 -0.00027 0.00073 0.00000
H9 0.00376 -0.00033 -0.00483
H10 0.00011 0.00037 -0.00057
H11 -0.00024 -0.00041 0.00028
H12 0.00373 -0.00411 -0.00280
H13 0.00491 0.00729 -0.00170
H14 -0.00001 0.00021 0.00047
H15 0.00366 0.00175 0.00529
H16 -0.00072 -0.00031 0.00076
H17 -0.00084 -0.00023 0.00116
H18 0.00221 -0.00287 0.00255
H19 0.00084 -0.00007 -0.00066
H20 -0.00104 -0.00019 0.00054
H21 0.00137 0.00015 -0.00071
H22 -0.00029 0.00002 -0.00029
H23 0.00145 0.00103 0.00003
H24 -0.00028 0.00044 0.00093
H25 -0.00321 0.00044 0.00027
H26 0.00364 0.00447 0.00751
H27 0.00481 -0.00544 0.00240
H28 0.00101 -0.00036 0.00134
Mg1 -0.00069 0.00000 -0.00033
Mg2 -0.00011 0.00146 -0.00012
Mg3 0.01300 0.01177 -0.00038
Mg4 0.00034 -0.00065 0.00182
Mg5 0.00036 -0.00104 -0.00017
Mg6 0.00084 -0.00095 -0.00234
Mg7 0.01194 -0.01053 0.00156
Mg8 0.00699 0.00428 0.00415
S1 -0.00298 0.00209 -0.00052
S2 0.03165 -0.00165 -0.00057
S3 0.00188 -0.00056 -0.00078
S4 -0.10497 -0.00789 -0.00692
Ca1 -0.00321 -0.00017 -0.00197
Ca2 0.00254 0.00099 -0.00200
Ca3 0.00812 0.00073 0.00028
Ca4 -0.00268 -0.00142 -0.00152
Ca5 -0.00030 0.00146 0.00125
Ca6 0.00319 -0.00084 -0.00124
Ca7 0.00479 0.00049 0.00156
Ca8 -0.00263 0.00064 0.00070
Ca9 0.00344 -0.00159 -0.00181
Ca10 0.00080 -0.00045 0.00155

S4 moved by -0.01500 0.00000 0.00000; energy -37721.191130
H1 0.00048 -0.00008 0.00051
H2 -0.00042 0.00070 0.00046
H3 -0.00162 -0.00004 0.00123
H4 -0.00222 -0.00302 0.00285
H5 0.00074 -0.00018 -0.00024
H6 -0.00181 -0.00001 0.00015
H7 0.00029 -0.00082 0.00012
H8 0.00002 -0.00009 -0.00021
H9 -0.00369 0.00147 0.00547
H10 0.00022 -0.00007 -0.00032
H11 -0.00030 0.00072 0.00031
H12 -0.00346 0.00454 0.00606
H13 -0.00496 -0.00626 0.00219
H14 -0.00062 -0.00030 0.00110
H15 -0.00334 -0.00074 -0.00478
H16 0.00050 0.00025 -0.00133
H17 0.00126 -0.00028 0.00115
H18 -0.00207 0.00234 -0.00462
H19 -0.00055 0.00015 -0.00049
H20 0.00118 -0.00041 0.00034
H21 -0.00077 0.00011 -0.00088
H22 -0.00004 0.00037 -0.00059
H23 -0.00143 0.00058 0.00019
H24 -0.00004 -0.00060 0.00030
H25 0.00324 0.00009 -0.00014
H26 -0.00374 -0.00400 -0.00235
H27 -0.00508 0.00807 -0.00123
H28 -0.00002 0.00029 0.00074
Mg1 0.00011 -0.00038 -0.00027
Mg2 -0.00059 -0.00077 -0.00333
Mg3 -0.01166 -0.01022 0.00162
Mg4 0.00011 -0.00492 -0.00003
Mg5 -0.00029 -0.00051 0.00021
Mg6 0.00013 0.00114 0.00137
Mg7 -0.01302 0.01005 -0.00038
Mg8 -0.00791 -0.00553 -0.00220
S1 0.00292 0.00055 -0.00055
S2 -0.03342 -0.00076 0.00006
S3 -0.00128 0.00078 -0.00063
S4 0.10705 0.00611 0.00640
Ca1 0.00259 -0.00067 -0.00143
Ca2 -0.00327 0.00071 -0.00222
Ca3 -0.00895 0.00087 0.00036
Ca4 0.00247 -0.00164 -0.00160
Ca5 -0.00023 -0.00061 0.00117
Ca6 -0.00331 0.00019 -0.00194
Ca7 -0.00403 0.00169 -0.00361
Ca8 0.00338 0.00066 0.00073
Ca9 -0.00277 -0.00127 -0.00137
Ca10 0.00024 0.00174 0.00165

S4 moved by 0.00303 0.01469 0.00000; energy -37721.191147
H1 0.00028 -0.00049 -0.00039
H2 0.00012 0.00113 0.00048
H3 0.00028 -0.00003 0.00049
H4 0.00286 0.00177 -0.00459
H5 0.00004 0.00060 -0.00081
H6 0.00015 -0.00142 0.00048
H7 -0.00048 -0.00136 0.00046
H8 0.00021 0.00111 0.00024
H9 -0.00106 -0.00039 0.00196
H10 0.00040 0.00073 -0.00108
H11 -0.00080 0.00061 0.00103
H12 -0.00350 0.00207 0.00523
H13 0.00784 0.00961 -0.00240
H14 -0.00008 0.00138 0.00032
H15 0.00253 0.00010 0.00378
H16 -0.00056 -0.00086 0.00024
H17 0.00005 0.00172 -0.00197
H18 -0.00217 0.00090 -0.00351
H19 0.00014 0.00079 -0.00113
H20 -0.00011 -0.00116 0.00111
H21 0.00044 -0.00014 -0.00023
H22 -0.00042 0.00062 -0.00097
H23 -0.00009 0.00185 0.00056
H24 -0.00019 0.00151 0.00089
H25 0.00028 0.01391 0.00461
H26 0.00496 0.00351 0.00843
H27 -0.00600 0.00704 -0.00154
H28 0.00037 0.00106 0.00045
Mg1 -0.00022 -0.00111 0.00057
Mg2 -0.00048 0.00097 -0.00250
Mg3 0.01315 0.01739 -0.00101
Mg4 0.00251 0.00085 -0.00067
Mg5 0.00000 -0.00235 0.00141
Mg6 0.00069 0.00021 -0.00207
Mg7 -0.00735 0.01175 -0.00040
Mg8 0.00546 0.00900 0.00376
S1 0.00026 0.02305 -0.00175
S2 0.00597 -0.00580 -0.00021
S3 -0.00009 0.00371 -0.00110
S4 -0.02739 -0.10204 -0.00046
Ca1 0.00079 -0.00384 -0.00277
Ca2 -0.00028 0.00734 -0.00120
Ca3 0.00120 0.00655 -0.00075
Ca4 -0.00074 -0.00271 -0.00239
Ca5 0.00062 -0.00131 0.00266
Ca6 -0.00115 -0.01044 0.00075
Ca7 0.00097 0.00791 -0.00061
Ca8 -0.00014 0.00287 0.00090
Ca9 0.00097 -0.00451 -0.00582
Ca10 -0.00024 -0.00366 0.00150

S4 moved by -0.00303 -0.01469 0.00000; energy -37721.191159
H1 -0.00019 0.00101 -0.00054
H2 -0.00020 -0.00040 -0.00011
H3 -0.00029 -0.00021 0.00187
H4 -0.00317 -0.00289 0.00335
H5 0.00008 -0.00080 0.00050
H6 -0.00063 0.00121 -0.00016
H7 -0.00033 -0.00036 -0.00016
H8 -0.00046 -0.00046 -0.00047
H9 0.00109 0.00157 -0.00120
H10 -0.00009 -0.00042 0.00018
H11 0.00028 -0.00029 -0.00046
H12 0.00373 -0.00171 -0.00200
H13 -0.00804 -0.00861 0.00293
H14 -0.00056 -0.00146 0.00126
H15 -0.00220 0.00095 -0.00319
H16 0.00033 0.00080 -0.00080
H17 0.00038 -0.00225 0.00435
H18 0.00230 -0.00150 0.00147
H19 0.00016 -0.00072 -0.00002
H20 0.00025 0.00056 -0.00023
H21 0.00015 0.00041 -0.00134
H22 0.00010 -0.00021 0.00008
H23 0.00010 -0.00021 -0.00034
H24 -0.00013 -0.00168 0.00035
H25 -0.00022 -0.01374 -0.00465
H26 -0.00499 -0.00307 -0.00325
H27 0.00583 -0.00436 0.00271
H28 0.00063 -0.00114 0.00164
Mg1 -0.00036 0.00071 -0.00117
Mg2 -0.00023 -0.00030 -0.00095
Mg3 -0.01128 -0.01563 0.00218
Mg4 -0.00220 -0.00637 0.00251
Mg5 0.00008 0.00080 -0.00138
Mg6 0.00030 -0.00005 0.00110
Mg7 0.00657 -0.01280 0.00162
Mg8 -0.00658 -0.01034 -0.00188
S1 -0.00034 -0.01991 0.00065
S2 -0.00771 0.00341 -0.00030
S3 0.00071 -0.00354 -0.00029
S4 0.02913 0.10042 0.00067
Ca1 -0.00136 0.00296 -0.00065
Ca2 -0.00025 -0.00564 -0.00320
Ca3 -0.00203 -0.00494 0.00129
Ca4 0.00053 -0.00032 -0.00074
Ca5 -0.00112 0.00217 -0.00022
Ca6 0.00097 0.00992 -0.00404
Ca7 -0.00054 -0.00566 -0.00179
Ca8 0.00089 -0.00153 0.00051
Ca9 -0.00029 0.00162 0.00256
Ca10 0.00125 0.00500 0.00175

S4 moved by 0.00279 0.00334 0.01436; energy -37721.191363
H1 -0.00071 0.00035 0.00229
H2 0.00016 0.00063 0.00214
H3 0.00041 -0.00169 0.00103
H4 -0.00216 -0.00254 -0.00030
H5 0.00004 -0.00139 0.00083
H6 0.00026 0.00037 0.00230
H7 -0.00028 0.00049 0.00202
H8 0.00018 0.00102 0.00100
H9 -0.00523 0.00186 0.00517
H10 -0.00014 -0.00032 0.00100
H11 -0.00069 0.00109 0.00105
H12 -0.00466 0.00488 0.00461
H13 0.00046 0.00077 -0.00210
H14 -0.00037 -0.00010 0.00074
H15 0.00643 0.00260 0.00669
H16 0.00041 0.00037 0.00293
H17 -0.00001 -0.00327 0.00401
H18 0.00297 -0.00345 0.00082
H19 0.00017 -0.00052 0.00047
H20 0.00010 0.00024 0.00651
H21 0.00012 0.00103 0.00201
H22 0.00014 -0.00037 0.00111
H23 0.00034 0.00144 -0.00086
H24 -0.00024 0.00056 0.00162
H25 -0.00015 0.01048 0.00065
H26 0.00593 0.00595 0.00769
H27 0.00093 -0.00059 -0.00129
H28 0.00072 -0.00022 0.00110
Mg1 -0.00028 0.00044 -0.00212
Mg2 -0.00047 -0.00138 -0.00575
Mg3 0.00436 0.00407 0.00812
Mg4 0.00269 -0.00349 0.00768
Mg5 0.00003 0.00025 -0.00329
Mg6 0.00078 -0.00218 -0.00664
Mg7 0.00041 -0.00061 0.00903
Mg8 0.00379 0.00403 0.01163
S1 -0.00008 0.00508 -0.00476
S2 0.00544 -0.00214 -0.00559
S3 0.00009 0.00072 -0.00389
S4 -0.02676 -0.02336 -0.06940
Ca1 -0.00060 -0.00058 -0.00055
Ca2 0.00201 0.00293 0.00189
Ca3 0.00112 0.00044 0.00792
Ca4 -0.00080 -0.00304 -0.00361
Ca5 -0.00012 0.00143 0.00164
Ca6 0.00031 0.00081 0.00190
Ca7 0.00154 0.00262 0.00641
Ca8 -0.00006 0.00224 0.00001
Ca9 0.00101 -0.00735 -0.00674
Ca10 0.00048 -0.00056 0.00085

S4 moved by -0.00279 -0.00334 -0.01436; energy -37721.191365
H1 0.00083 0.00017 -0.00323
H2 -0.00023 0.00011 -0.00178
H3 -0.00040 0.00140 0.00131
H4 0.00180 0.00140 -0.00085
H5 0.00008 0.00121 -0.00114
H6 -0.00074 -0.00057 -0.00197
H7 -0.00051 -0.00222 -0.00171
H8 -0.00043 -0.00038 -0.00121
H9 0.00535 -0.00071 -0.00448
H10 0.00045 0.00062 -0.00190
H11 0.00016 -0.00078 -0.00046
H12 0.00488 -0.00447 -0.00139
H13 -0.00046 0.00041 0.00254
H14 -0.00025 0.00003 0.00081
H15 -0.00622 -0.00160 -0.00622
H16 -0.00065 -0.00042 -0.00351
H17 0.00043 0.00272 -0.00165
H18 -0.00285 0.00289 -0.00283
H19 0.00012 0.00060 -0.00161
H20 0.00005 -0.00084 -0.00552
H21 0.00046 -0.00077 -0.00359
H22 -0.00046 0.00077 -0.00200
H23 -0.00032 0.00018 0.00110
H24 -0.00008 -0.00073 -0.00038
H25 0.00020 -0.01015 -0.00054
H26 -0.00594 -0.00544 -0.00253
H27 -0.00123 0.00336 0.00240
H28 0.00028 0.00015 0.00096
Mg1 -0.00030 -0.00083 0.00153
Mg2 -0.00023 0.00208 0.00230
Mg3 -0.00388 -0.00349 -0.00685
Mg4 -0.00245 -0.00194 -0.00581
Mg5 0.00005 -0.00179 0.00333
Mg6 0.00019 0.00238 0.00565
Mg7 -0.00051 -0.00091 -0.00774
Mg8 -0.00459 -0.00512 -0.00953
S1 0.00001 -0.00240 0.00367
S2 -0.00717 -0.00024 0.00504
S3 0.00052 -0.00052 0.00249
S4 0.02853 0.02307 0.06936
Ca1 -0.00001 -0.00029 -0.00284
Ca2 -0.00268 -0.00122 -0.00607
Ca3 -0.00197 0.00143 -0.00842
Ca4 0.00059 -0.00001 0.00052
Ca5 -0.00039 -0.00057 0.00076
Ca6 -0.00044 -0.00141 -0.00510
Ca7 -0.00060 -0.00051 -0.00818
Ca8 0.00083 -0.00096 0.00138
Ca9 -0.00032 0.00440 0.00352
Ca10 0.00055 0.00189 0.00235

Ca1 moved by 0.01500 0.00000 0.00000; energy -37721.190755
H1 0.00018 0.00034 -0.00008
H2 0.00249 0.00032 0.00008
H3 0.00814 -0.00020 0.00120
H4 -0.00176 -0.00075 -0.00043
H5 0.00000 -0.00005 0.00032
H6 0.00007 -0.00031 0.00027
H7 -0.00039 -0.00079 0.00019
H8 -0.00012 0.00011 -0.00015
H9 0.00004 0.00059 0.00038
H10 0.00052 -0.00073 -0.00082
H11 0.00025 0.00056 0.00049
H12 0.00145 0.00001 0.00181
H13 0.02201 0.01193 -0.00170
H14 0.01533 -0.00380 0.01131
H15 0.00035 0.00063 0.00023
H16 0.00002 -0.00003 -0.00067
H17 -0.00183 -0.00019 0.00113
H18 0.00173 -0.00015 -0.00124
H19 0.00023 0.00002 -0.00108
H20 -0.00025 -0.00009 0.00040
H21 0.00044 0.00006 -0.00084
H22 -0.00015 0.00111 0.00000
H23 0.01080 0.00096 -0.00027
H24 -0.00143 -0.00006 0.00067
H25 -0.00310 0.00039 0.00017
H26 -0.00122 0.00038 0.00233
H27 0.01954 -0.00840 0.00299
H28 0.01536 0.00325 -0.00827
Mg1 -0.00706 -0.00024 -0.00035
Mg2 -0.00047 0.00044 -0.00181
Mg3 0.00593 0.00074 0.00085
Mg4 0.00544 -0.01103 0.01216
Mg5 0.00258 -0.00069 -0.00015
Mg6 0.00061 0.00002 -0.00036
Mg7 -0.00640 -0.00088 0.00054
Mg8 0.00438 0.00916 -0.00963
S1 0.01182 -0.00694 -0.00455
S2 0.00347 -0.00316 -0.00001
S3 0.01184 0.00812 0.00359
S4 -0.00202 0.00123 -0.00039
Ca1 -0.15767 -0.00190 -0.00392
Ca2 0.00140 0.00786 0.00157
Ca3 -0.00053 -0.00020 -0.00056
Ca4 0.00151 0.00319 -0.00612
Ca5 -0.00412 0.00021 0.00160
Ca6 0.03137 -0.00049 -0.00154
Ca7 0.00297 -0.00647 -0.00505
Ca8 0.00043 0.00139 0.00137
Ca9 0.00196 -0.00613 0.00290
Ca10 0.00383 0.00063 0.00144

Ca1 moved by -0.01500 0.00000 0.00000; energy -37721.190763
H1 -0.00009 0.00018 -0.00086
H2 -0.00257 0.00042 0.00028
H3 -0.00815 -0.00011 0.00111
H4 0.00143 -0.00038 -0.00078
H5 0.00011 -0.00014 -0.00063
H6 -0.00056 0.00011 0.00006
H7 -0.00041 -0.00094 0.00011
H8 -0.00012 0.00052 -0.00007
H9 0.00002 0.00056 0.00034
H10 -0.00019 0.00104 -0.00007
H11 -0.00079 -0.00026 0.00009
H12 -0.00120 0.00037 0.00140
H13 -0.02073 -0.00983 0.00202
H14 -0.01553 0.00352 -0.00909
H15 -0.00003 0.00039 0.00034
H16 -0.00026 -0.00003 0.00010
H17 0.00226 -0.00036 0.00121
H18 -0.00161 -0.00040 -0.00077
H19 0.00006 0.00006 -0.00006
H20 0.00039 -0.00051 0.00051
H21 0.00015 0.00020 -0.00075
H22 -0.00018 -0.00070 -0.00088
H23 -0.01079 0.00066 0.00056
H24 0.00111 -0.00014 0.00056
H25 0.00313 -0.00002 -0.00009
H26 0.00113 0.00005 0.00277
H27 -0.02113 0.01203 -0.00207
H28 -0.01481 -0.00353 0.01098
Mg1 0.00648 -0.00014 -0.00035
Mg2 -0.00024 0.00025 -0.00163
Mg3 -0.00551 -0.00023 0.00042
Mg4 -0.00538 0.00590 -0.01034
Mg5 -0.00251 -0.00087 0.00017
Mg6 0.00037 0.00015 -0.00061
Mg7 0.00624 -0.00063 0.00074
Mg8 -0.00456 -0.00958 0.01185
S1 -0.01133 0.00920 0.00316
S2 -0.00521 0.00075 -0.00050
S3 -0.01182 -0.00847 -0.00531
S4 0.00379 -0.00216 -0.00011
Ca1 0.15710 0.00024 0.00035
Ca2 -0.00188 -0.00604 -0.00604
Ca3 -0.00029 0.00180 0.00116
Ca4 -0.00171 -0.00627 0.00306
Ca5 0.00362 0.00070 0.00085
Ca6 -0.03149 -0.00001 -0.00163
Ca7 -0.00252 0.00882 0.00268
Ca8 0.00031 -0.00009 0.00005
Ca9 -0.00129 0.00322 -0.00606
Ca10 -0.00281 0.00069 0.00177

Ca1 moved by 0.00303 0.01469 0.00000; energy -37721.191185
H1 -0.00003 -0.00039 -0.00006
H2 0.00043 0.00033 0.00148
H3 0.00162 0.01001 0.00630
H4 -0.00009 -0.00232 -0.00102
H5 -0.00003 -0.00009 -0.00089
H6 -0.00030 -0.00173 -0.00032
H7 -0.00030 -0.00098 0.00018
H8 -0.00042 0.00113 -0.00023
H9 0.00045 0.00030 0.00113
H10 -0.00037 0.00140 -0.00110
H11 0.00025 0.00119 0.00038
H12 -0.00002 -0.00500 0.00265
H13 0.01578 0.01392 -0.00165
H14 -0.00152 0.00697 -0.00157
H15 -0.00025 0.00015 0.00113
H16 0.00001 -0.00058 0.00012
H17 -0.00025 0.00057 0.00049
H18 -0.00001 -0.00201 -0.00169
H19 0.00026 0.00015 -0.00137
H20 0.00022 -0.00099 0.00014
H21 0.00020 -0.00017 -0.00081
H22 0.00038 0.00174 -0.00094
H23 0.00241 0.00796 -0.00545
H24 -0.00037 0.00035 0.00083
H25 -0.00056 0.00183 0.00083
H26 0.00015 -0.00189 0.00303
H27 -0.00668 0.00952 -0.00080
H28 0.00737 0.00829 -0.00485
Mg1 -0.00161 -0.00708 0.00169
Mg2 -0.00041 0.00073 -0.00115
Mg3 -0.00135 0.00830 0.00037
Mg4 -0.00775 -0.00130 -0.00627
Mg5 0.00056 -0.00199 0.00020
Mg6 0.00061 0.00003 -0.00070
Mg7 0.00145 0.01129 0.00334
Mg8 0.01079 0.00635 -0.01092
S1 -0.00789 0.01287 0.00448
S2 -0.00040 -0.01396 0.00308
S3 0.01331 0.01342 0.00644
S4 0.00054 -0.00357 0.00033
Ca1 -0.03330 -0.09534 0.00394
Ca2 0.00669 0.01086 0.00351
Ca3 -0.00044 0.00210 0.00011
Ca4 0.00600 0.00540 -0.00875
Ca5 -0.00093 -0.00163 0.00795
Ca6 0.00583 -0.00808 -0.00352
Ca7 -0.00638 0.00759 0.00321
Ca8 0.00039 0.00252 -0.00116
Ca9 -0.00510 0.00293 -0.00768
Ca10 0.00107 -0.00110 0.00552

Ca1 moved by -0.00303 -0.01469 0.00000; energy -37721.191200
H1 0.00013 0.00091 -0.00088
H2 -0.00051 0.00038 -0.00113
H3 -0.00162 -0.00976 -0.00339
H4 -0.00024 0.00118 -0.00019
H5 0.00015 -0.00010 0.00058
H6 -0.00018 0.00156 0.00064
H7 -0.00050 -0.00074 0.00012
H8 0.00017 -0.00048 0.00000
H9 -0.00038 0.00087 -0.00041
H10 0.00069 -0.00109 0.00021
H11 -0.00078 -0.00088 0.00020
H12 0.00026 0.00548 0.00053
H13 -0.01488 -0.01230 0.00202
H14 0.00082 -0.00699 0.00302
H15 0.00056 0.00088 -0.00055
H16 -0.00024 0.00051 -0.00069
H17 0.00068 -0.00109 0.00186
H18 0.00012 0.00145 -0.00032
H19 0.00003 -0.00007 0.00023
H20 -0.00008 0.00039 0.00076
H21 0.00039 0.00044 -0.00077
H22 -0.00071 -0.00134 0.00006
H23 -0.00238 -0.00635 0.00560
H24 0.00005 -0.00055 0.00041
H25 0.00060 -0.00146 -0.00076
H26 -0.00023 0.00232 0.00207
H27 0.00630 -0.00680 0.00190
H28 -0.00645 -0.00833 0.00701
Mg1 0.00104 0.00671 -0.00246
Mg2 -0.00030 -0.00006 -0.00229
Mg3 0.00171 -0.00774 0.00090
Mg4 0.00781 -0.00408 0.00819
Mg5 -0.00049 0.00044 -0.00019
Mg6 0.00037 0.00014 -0.00026
Mg7 -0.00153 -0.01293 -0.00219
Mg8 -0.01080 -0.00691 0.01307
S1 0.00816 -0.01031 -0.00576
S2 -0.00129 0.01140 -0.00351
S3 -0.01357 -0.01401 -0.00836
S4 0.00123 0.00265 -0.00083
Ca1 0.03233 0.09448 -0.00690
Ca2 -0.00705 -0.00903 -0.00788
Ca3 -0.00039 -0.00049 0.00049
Ca4 -0.00633 -0.00851 0.00579
Ca5 0.00045 0.00253 -0.00553
Ca6 -0.00603 0.00757 0.00032
Ca7 0.00676 -0.00529 -0.00551
Ca8 0.00035 -0.00121 0.00256
Ca9 0.00587 -0.00582 0.00453
Ca10 -0.00006 0.00241 -0.00231

Ca1 moved by 0.00279 0.00334 0.01436; energy -37721.190702
H1 0.00029 0.00059 -0.00147
H2 0.00036 0.00136 -0.00218
H3 0.00143 0.00318 0.01332
H4 -0.00029 -0.00123 -0.00165
H5 0.00022 -0.00032 -0.00149
H6 -0.00010 -0.00209 -0.00027
H7 -0.00036 -0.00070 -0.00064
H8 0.00047 0.00018 -0.00199
H9 -0.00037 0.00124 -0.00028
H10 -0.00059 -0.00022 -0.00251
H11 -0.00098 0.00025 -0.00165
H12 0.00040 0.00009 0.00367
H13 0.00579 0.00470 0.00850
H14 0.00931 -0.00231 0.02261
H15 0.00069 0.00136 -0.00053
H16 -0.00027 0.00046 -0.00133
H17 -0.00009 -0.00056 0.00213
H18 0.00021 -0.00144 -0.00226
H19 -0.00004 -0.00052 -0.00268
H20 -0.00004 -0.00048 -0.00010
H21 0.00017 0.00043 -0.00185
H22 0.00064 0.00006 -0.00203
H23 0.00173 -0.00305 0.01833
H24 -0.00033 0.00156 0.00101
H25 -0.00048 0.00102 0.00059
H26 -0.00025 -0.00059 0.00512
H27 0.00219 0.00127 0.00995
H28 -0.00242 -0.00051 0.01757
Mg1 -0.00155 -0.00012 0.03257
Mg2 -0.00020 0.00008 0.00106
Mg3 0.00126 0.00538 0.00112
Mg4 0.01090 -0.01345 0.00745
Mg5 0.00036 0.00092 0.00314
Mg6 0.00028 -0.00042 0.00134
Mg7 -0.00127 0.00541 0.00000
Mg8 -0.00832 -0.00790 0.00171
S1 -0.00551 0.00791 0.01067
S2 0.00011 -0.00217 0.00402
S3 0.01084 0.01032 0.01205
S4 0.00015 -0.00193 0.00128
Ca1 -0.03191 -0.01667 -0.16071
Ca2 0.00599 0.00932 -0.00169
Ca3 -0.00073 0.00107 0.00143
Ca4 -0.00217 -0.00520 -0.00437
Ca5 -0.00077 0.00563 0.01669
Ca6 0.00592 -0.00329 -0.00966
Ca7 -0.00539 0.00732 -0.00260
Ca8 0.00064 0.00054 0.00319
Ca9 0.00304 -0.00711 -0.00236
Ca10 0.00107 0.00062 0.00577

Ca1 moved by -0.00279 -0.00334 -0.01436; energy -37721.190765
H1 -0.00019 -0.00007 0.00053
H2 -0.00042 -0.00060 0.00248
H3 -0.00142 -0.00269 -0.00999
H4 -0.00004 0.00010 0.00043
H5 -0.00011 0.00013 0.00118
H6 -0.00039 0.00189 0.00060
H7 -0.00044 -0.00102 0.00094
H8 -0.00073 0.00046 0.00177
H9 0.00043 -0.00009 0.00100
H10 0.00091 0.00054 0.00164
H11 0.00045 0.00005 0.00224
H12 -0.00014 0.00029 -0.00044
H13 -0.00585 -0.00357 -0.00803
H14 -0.00909 0.00189 -0.01989
H15 -0.00038 -0.00033 0.00109
H16 0.00004 -0.00052 0.00076
H17 0.00051 0.00003 0.00023
H18 -0.00009 0.00088 0.00023
H19 0.00034 0.00060 0.00153
H20 0.00018 -0.00012 0.00101
H21 0.00042 -0.00017 0.00027
H22 -0.00096 0.00035 0.00116
H23 -0.00167 0.00520 -0.01929
H24 0.00002 -0.00176 0.00021
H25 0.00052 -0.00065 -0.00052
H26 0.00016 0.00103 -0.00003
H27 -0.00238 0.00142 -0.00878
H28 0.00303 0.00033 -0.01497
Mg1 0.00093 -0.00023 -0.03226
Mg2 -0.00051 0.00061 -0.00451
Mg3 -0.00084 -0.00488 0.00015
Mg4 -0.01093 0.00837 -0.00558
Mg5 -0.00028 -0.00247 -0.00313
Mg6 0.00070 0.00059 -0.00231
Mg7 0.00113 -0.00695 0.00127
Mg8 0.00812 0.00736 0.00065
S1 0.00562 -0.00526 -0.01178
S2 -0.00186 -0.00023 -0.00453
S3 -0.01081 -0.01068 -0.01370
S4 0.00163 0.00097 -0.00178
Ca1 0.03119 0.01537 0.15559
Ca2 -0.00642 -0.00745 -0.00277
Ca3 -0.00010 0.00053 -0.00082
Ca4 0.00197 0.00219 0.00124
Ca5 0.00030 -0.00485 -0.01462
Ca6 -0.00605 0.00275 0.00644
Ca7 0.00583 -0.00502 0.00022
Ca8 0.00010 0.00076 -0.00175
Ca9 -0.00235 0.00423 -0.00086
Ca10 -0.00006 0.00071 -0.00255

Ca2 moved by 0.01500 0.00000 0.00000; energy -37721.191168
H1 -0.00026 0.00168 0.00062
H2 0.00052 0.00021 0.00012
H3 0.01332 0.00543 0.00041
H4 -0.00122 -0.00052 -0.00061
H5 0.00006 -0.00014 -0.00012
H6 0.00658 -0.00061 -0.00107
H7 -0.00251 -0.00081 0.00019
H8 0.00002 0.00076 -0.00083
H9 -0.00123 0.00058 0.00048
H10 0.00711 0.00025 -0.00121
H11 -0.00037 0.00001 0.00083
H12 0.00620 -0.00011 0.00168
H13 0.00586 0.00040 0.00069
H14 0.00155 -0.00218 0.00059
H15 0.00137 0.00044 0.00005
H16 0.00011 -0.00123 -0.00126
H17 0.00854 -0.00271 0.00159
H18 0.00103 -0.00022 -0.00120
H19 0.00036 0.00035 -0.00084
H20 0.00719 0.00048 0.00199
H21 0.00452 0.00008 -0.00071
H22 -0.00307 0.00018 -0.00071
H23 0.00045 0.00003 -0.00031
H24 -0.00036 0.00142 0.00059
H25 -0.00015 0.00097 0.00034
H26 -0.00232 0.00029 0.00267
H27 -0.00218 0.00138 0.00075
H28 -0.00106 -0.00100 0.00070
Mg1 0.00048 0.00499 -0.00518
Mg2 0.00064 -0.00181 -0.00974
Mg3 0.00521 0.00019 0.00071
Mg4 0.00399 -0.00287 0.00088
Mg5 0.00169 -0.00695 0.00651
Mg6 0.00152 0.00222 0.00748
Mg7 -0.00543 -0.00093 0.00062
Mg8 -0.00516 0.00002 0.00116
S1 0.00060 0.00043 -0.00071
S2 0.00454 -0.00105 0.00038
S3 -0.00027 0.00113 -0.00098
S4 0.00392 -0.00108 0.00167
Ca1 0.00134 0.00621 0.00290
Ca2 -0.10251 -0.00044 -0.00571
Ca3 0.00012 0.00107 -0.00192
Ca4 0.00121 -0.00833 -0.00151
Ca5 -0.00044 0.00073 0.00161
Ca6 0.00218 -0.00709 -0.00522
Ca7 0.03454 0.00147 -0.00116
Ca8 -0.00022 0.00018 0.00300
Ca9 0.00103 0.00610 -0.00182
Ca10 0.00097 0.00038 0.00159

Ca2 moved by -0.01500 0.00000 0.00000; energy -37721.191174
H1 0.00036 -0.00115 -0.00156
H2 -0.00059 0.00053 0.00025
H3 -0.01426 -0.00638 0.00209
H4 0.00089 -0.00060 -0.00060
H5 0.00006 -0.00005 -0.00020
H6 -0.00773 0.00068 0.00175
H7 0.00171 -0.00090 0.00012
H8 -0.00028 -0.00011 0.00060
H9 0.00130 0.00058 0.00022
H10 -0.00678 0.00003 0.00030
H11 -0.00016 0.00029 -0.00026
H12 -0.00594 0.00049 0.00156
H13 -0.00590 0.00078 -0.00017
H14 -0.00220 0.00211 0.00098
H15 -0.00107 0.00058 0.00054
H16 -0.00035 0.00116 0.00069
H17 -0.00742 0.00169 0.00088
H18 -0.00091 -0.00036 -0.00083
H19 -0.00007 -0.00027 -0.00030
H20 -0.00639 -0.00082 -0.00073
H21 -0.00393 0.00017 -0.00090
H22 0.00275 0.00022 -0.00017
H23 -0.00044 0.00159 0.00054
H24 0.00004 -0.00159 0.00065
H25 0.00020 -0.00058 -0.00027
H26 0.00223 0.00013 0.00243
H27 0.00191 0.00135 0.00038
H28 0.00205 0.00092 0.00138
Mg1 -0.00108 -0.00541 0.00460
Mg2 -0.00138 0.00252 0.00634
Mg3 -0.00478 0.00034 0.00056
Mg4 -0.00389 -0.00242 0.00104
Mg5 -0.00160 0.00536 -0.00645
Mg6 -0.00050 -0.00203 -0.00843
Mg7 0.00527 -0.00057 0.00071
Mg8 0.00495 -0.00062 0.00124
S1 -0.00066 0.00236 -0.00036
S2 -0.00664 -0.00127 -0.00124
S3 0.00088 -0.00094 -0.00042
S4 -0.00189 0.00015 -0.00239
Ca1 -0.00194 -0.00714 -0.00633
Ca2 0.10240 0.00282 0.00058
Ca3 -0.00094 0.00054 0.00251
Ca4 -0.00140 0.00532 -0.00159
Ca5 -0.00007 0.00012 0.00082
Ca6 -0.00232 0.00647 0.00197
Ca7 -0.03413 0.00077 -0.00119
Ca8 0.00096 0.00114 -0.00159
Ca9 -0.00036 -0.00895 -0.00139
Ca10 0.00006 0.00094 0.00165

Ca2 moved by 0.00303 0.01469 0.00000; energy -37721.191353
H1 0.00033 -0.00058 -0.00058
H2 -0.00060 -0.00318 -0.00035
H3 0.01028 0.01118 0.00013
H4 -0.00029 -0.00120 -0.00072
H5 0.00088 -0.00090 0.00098
H6 -0.00031 0.00693 0.00034
H7 -0.00064 -0.00064 -0.00105
H8 0.00037 0.00184 0.00008
H9 0.00012 0.00078 0.00069
H10 0.00159 -0.00118 0.00576
H11 -0.00049 0.00123 0.00018
H12 0.00120 0.00122 0.00300
H13 0.00105 0.00927 0.00385
H14 -0.00154 -0.00703 0.00146
H15 -0.00002 0.00074 -0.00023
H16 -0.00043 -0.00130 -0.00083
H17 -0.00114 0.00723 0.00084
H18 0.00018 -0.00117 -0.00080
H19 -0.00061 -0.00114 0.00030
H20 0.00311 0.00679 0.00129
H21 0.00097 -0.00084 -0.00532
H22 -0.00044 0.00052 0.00107
H23 -0.00104 0.00155 -0.00092
H24 0.00018 -0.00237 0.00060
H25 0.00125 0.00098 -0.00106
H26 -0.00044 -0.00033 0.00333
H27 -0.00040 0.00243 -0.00065
H28 -0.00046 -0.00233 0.00131
Mg1 0.00580 0.00756 -0.00510
Mg2 -0.00236 -0.00198 0.00009
Mg3 0.00101 0.00190 -0.00069
Mg4 0.00082 -0.00668 0.00147
Mg5 -0.00592 0.00343 -0.00372
Mg6 0.00288 -0.00123 0.00465
Mg7 -0.00111 0.00524 -0.01158
Mg8 -0.00107 -0.00453 0.00757
S1 -0.00109 -0.00234 0.00024
S2 -0.00043 0.00675 -0.00062
S3 0.00143 -0.00239 0.00054
S4 0.00160 0.00588 0.00074
Ca1 0.00676 0.00940 0.00442
Ca2 -0.02236 -0.07606 -0.01207
Ca3 -0.00045 0.00310 -0.00034
Ca4 -0.00630 0.00742 -0.00015
Ca5 0.00001 0.00043 -0.00189
Ca6 -0.00602 0.00672 0.00283
Ca7 0.00673 -0.00647 -0.00096
Ca8 0.00039 0.00351 0.00162
Ca9 0.00660 0.01154 -0.00032
Ca10 0.00042 0.00029 0.00056

Ca2 moved by -0.00303 -0.01469 0.00000; energy -37721.191329
H1 -0.00023 0.00112 -0.00036
H2 0.00055 0.00391 0.00068
H3 -0.01110 -0.01197 0.00236
H4 -0.00005 0.00008 -0.00049
H5 -0.00077 0.00071 -0.00130
H6 -0.00019 -0.00712 -0.00003
H7 -0.00017 -0.00108 0.00136
H8 -0.00063 -0.00120 -0.00030
H9 -0.00005 0.00038 0.00002
H10 -0.00131 0.00137 -0.00664
H11 -0.00004 -0.00092 0.00039
H12 -0.00091 0.00005 0.00005
H13 -0.00108 -0.00869 -0.00399
H14 0.00096 0.00716 0.00010
H15 0.00032 0.00028 0.00079
H16 0.00020 0.00126 0.00026
H17 0.00171 -0.00786 0.00155
H18 -0.00006 0.00061 -0.00124
H19 0.00090 0.00121 -0.00145
H20 -0.00269 -0.00722 -0.00024
H21 -0.00036 0.00113 0.00369
H22 0.00012 -0.00013 -0.00196
H23 0.00105 0.00006 0.00115
H24 -0.00052 0.00217 0.00063
H25 -0.00120 -0.00060 0.00114
H26 0.00035 0.00076 0.00178
H27 0.00013 0.00029 0.00179
H28 0.00145 0.00222 0.00077
Mg1 -0.00653 -0.00798 0.00461
Mg2 0.00164 0.00264 -0.00356
Mg3 -0.00057 -0.00140 0.00198
Mg4 -0.00071 0.00138 0.00046
Mg5 0.00608 -0.00497 0.00380
Mg6 -0.00187 0.00138 -0.00563
Mg7 0.00093 -0.00665 0.01269
Mg8 0.00086 0.00395 -0.00520
S1 0.00101 0.00514 -0.00129
S2 -0.00125 -0.00913 0.00017
S3 -0.00081 0.00261 -0.00193
S4 0.00017 -0.00680 -0.00126
Ca1 -0.00751 -0.01038 -0.00799
Ca2 0.02219 0.07776 0.00827
Ca3 -0.00038 -0.00148 0.00095
Ca4 0.00600 -0.01039 -0.00298
Ca5 -0.00052 0.00041 0.00433
Ca6 0.00596 -0.00733 -0.00616
Ca7 -0.00626 0.00875 -0.00141
Ca8 0.00036 -0.00219 -0.00016
Ca9 -0.00578 -0.01433 -0.00288
Ca10 0.00061 0.00104 0.00267

Ca2 moved by 0.00279 0.00334 0.01436; energy -37721.191355
H1 0.00054 -0.00083 -0.00132
H2 -0.00007 -0.00071 0.00063
H3 0.00311 0.00229 0.00756
H4 -0.00023 0.00033 -0.00307
H5 -0.00106 0.00091 -0.00135
H6 -0.00121 0.00179 0.00665
H7 -0.00081 -0.00150 -0.00174
H8 -0.00107 0.00113 -0.00234
H9 0.00079 -0.00031 -0.00235
H10 0.00121 0.00550 -0.00199
H11 0.00051 0.00035 -0.00202
H12 0.00130 0.00069 0.00875
H13 0.00123 0.00530 0.00949
H14 -0.00032 -0.00131 0.00377
H15 -0.00059 -0.00038 -0.00274
H16 -0.00069 -0.00145 -0.00148
H17 0.00118 0.00089 0.00745
H18 0.00013 0.00042 -0.00300
H19 0.00127 0.00066 -0.00188
H20 0.00404 0.00198 0.00747
H21 0.00100 -0.00519 -0.00858
H22 -0.00072 0.00042 0.00021
H23 -0.00098 -0.00040 -0.00188
H24 -0.00021 0.00002 0.00147
H25 0.00117 -0.00070 -0.00187
H26 -0.00052 0.00038 0.00587
H27 -0.00058 0.00066 0.00167
H28 0.00015 -0.00057 0.00217
Mg1 -0.00364 -0.00183 -0.00318
Mg2 -0.00776 0.00297 0.00512
Mg3 0.00106 -0.00520 -0.00017
Mg4 0.00061 0.00066 0.00543
Mg5 0.00532 -0.00601 0.00020
Mg6 0.00809 0.00337 0.00885
Mg7 -0.00100 -0.00977 0.00300
Mg8 -0.00090 0.00481 0.01795
S1 -0.00032 0.00085 -0.00087
S2 0.00208 0.00077 0.00766
S3 0.00062 0.00068 -0.00124
S4 0.00162 0.00183 0.00387
Ca1 0.00518 0.00752 -0.00094
Ca2 -0.02271 -0.02585 -0.06858
Ca3 -0.00014 0.00120 0.00393
Ca4 -0.00169 0.00171 -0.00453
Ca5 -0.00040 -0.00029 0.00591
Ca6 -0.00433 0.00489 -0.00301
Ca7 0.00661 -0.00039 -0.00977
Ca8 0.00015 0.00313 0.00566
Ca9 0.00228 0.00448 -0.00462
Ca10 0.00070 0.00008 0.00377

Ca2 moved by -0.00279 -0.00334 -0.01436; energy -37721.191407
H1 -0.00044 0.00135 0.00040
H2 0.00000 0.00142 -0.00025
H3 -0.00308 -0.00255 -0.00521
H4 -0.00011 -0.00146 0.00187
H5 0.00118 -0.00109 0.00104
H6 0.00060 -0.00194 -0.00624
H7 0.00000 -0.00021 0.00206
H8 0.00080 -0.00047 0.00209
H9 -0.00071 0.00145 0.00304
H10 -0.00086 -0.00527 0.00126
H11 -0.00102 -0.00004 0.00259
H12 -0.00104 -0.00030 -0.00554
H13 -0.00126 -0.00487 -0.00977
H14 -0.00030 0.00123 -0.00221
H15 0.00088 0.00139 0.00331
H16 0.00044 0.00139 0.00093
H17 -0.00080 -0.00140 -0.00511
H18 -0.00001 -0.00101 0.00098
H19 -0.00098 -0.00058 0.00074
H20 -0.00346 -0.00238 -0.00630
H21 -0.00038 0.00534 0.00685
H22 0.00040 -0.00002 -0.00108
H23 0.00098 0.00202 0.00210
H24 -0.00011 -0.00020 -0.00023
H25 -0.00112 0.00108 0.00193
H26 0.00043 0.00003 -0.00079
H27 0.00031 0.00208 -0.00055
H28 0.00084 0.00048 -0.00010
Mg1 0.00307 0.00148 0.00255
Mg2 0.00687 -0.00225 -0.00851
Mg3 -0.00065 0.00578 0.00146
Mg4 -0.00053 -0.00597 -0.00350
Mg5 -0.00523 0.00442 -0.00020
Mg6 -0.00688 -0.00312 -0.00971
Mg7 0.00086 0.00840 -0.00174
Mg8 0.00072 -0.00559 -0.01596
S1 0.00026 0.00194 -0.00022
S2 -0.00430 -0.00304 -0.00884
S3 -0.00002 -0.00050 -0.00017
S4 0.00027 -0.00280 -0.00463
Ca1 -0.00581 -0.00848 -0.00248
Ca2 0.02214 0.02821 0.06574
Ca3 -0.00068 0.00042 -0.00334
Ca4 0.00149 -0.00479 0.00139
Ca5 -0.00011 0.00113 -0.00348
Ca6 0.00418 -0.00547 -0.00022
Ca7 -0.00615 0.00265 0.00746
Ca8 0.00059 -0.00176 -0.00423
Ca9 -0.00159 -0.00737 0.00138
Ca10 0.00032 0.00123 -0.00054

Ca3 moved by 0.01500 0.00000 0.00000; energy -37721.191022
H1 0.01354 -0.00216 -0.00718
H2 -0.00257 0.00043 0.00020
H3 0.00008 -0.00001 0.00124
H4 0.01090 0.00259 0.00172
H5 0.00649 -0.00022 -0.00018
H6 -0.00023 0.00104 0.00081
H7 0.00946 -0.00072 0.00015
H8 0.00064 -0.00071 -0.00058
H9 0.00494 0.00037 0.00003
H10 0.00005 0.00005 -0.00045
H11 0.00003 0.00194 0.00089
H12 -0.00033 -0.00003 0.00155
H13 0.00001 0.00085 0.00027
H14 -0.00047 0.00021 0.00073
H15 0.00295 -0.00109 0.00068
H16 0.01241 0.00198 0.00561
H17 0.00017 -0.00039 0.00117
H18 0.01042 -0.00319 -0.00306
H19 -0.00194 0.00018 -0.00049
H20 -0.00011 -0.00141 -0.00021
H21 -0.00277 0.00017 -0.00084
H22 0.00038 0.00026 -0.00048
H23 -0.00179 0.00071 0.00058
H24 0.00102 -0.00009 0.00072
H25 0.00133 -0.00010 -0.00001
H26 0.00049 0.00042 0.00261
H27 0.00003 0.00114 0.00053
H28 0.00048 -0.00033 0.00098
Mg1 0.00027 -0.00024 -0.00036
Mg2 0.00366 -0.01143 -0.00873
Mg3 0.00255 0.00250 0.01063
Mg4 0.00108 -0.00816 0.00694
Mg5 -0.00070 -0.00048 0.00019
Mg6 0.00416 0.01142 0.00628
Mg7 0.00230 -0.00280 -0.00917
Mg8 0.00102 0.00465 -0.00594
S1 0.00312 0.00139 -0.00083
S2 -0.00368 -0.00115 -0.00011
S3 -0.00249 -0.00007 -0.00042
S4 0.00943 -0.00060 -0.00033
Ca1 -0.00042 -0.00043 -0.00201
Ca2 0.00029 0.00074 -0.00202
Ca3 -0.12193 0.00311 0.00133
Ca4 0.00006 -0.00104 -0.00428
Ca5 0.00110 -0.00519 0.00179
Ca6 0.00005 -0.00017 -0.00149
Ca7 -0.00058 0.00122 -0.00133
Ca8 0.03357 0.00054 0.00062
Ca9 0.00098 -0.00195 0.00114
Ca10 0.00055 0.00623 0.00111

Ca3 moved by -0.01500 0.00000 0.00000; energy -37721.191035
H1 -0.01284 0.00246 0.00565
H2 0.00250 0.00032 0.00017
H3 -0.00009 -0.00026 0.00111
H4 -0.01042 -0.00326 -0.00257
H5 -0.00637 -0.00004 -0.00010
H6 -0.00026 -0.00124 -0.00049
H7 -0.01027 -0.00094 0.00021
H8 -0.00090 0.00136 0.00036
H9 -0.00425 0.00041 0.00075
H10 0.00025 0.00025 -0.00044
H11 -0.00056 -0.00163 -0.00031
H12 0.00059 0.00041 0.00167
H13 -0.00006 0.00029 0.00018
H14 -0.00016 -0.00028 0.00084
H15 -0.00318 0.00179 -0.00007
H16 -0.01324 -0.00226 -0.00675
H17 0.00026 -0.00015 0.00119
H18 -0.01111 0.00308 0.00138
H19 0.00224 -0.00012 -0.00067
H20 0.00026 0.00080 0.00112
H21 0.00336 0.00008 -0.00075
H22 -0.00070 0.00014 -0.00041
H23 0.00180 0.00091 -0.00035
H24 -0.00133 -0.00009 0.00053
H25 -0.00129 0.00048 0.00008
H26 -0.00058 0.00000 0.00249
H27 -0.00030 0.00159 0.00060
H28 0.00052 0.00025 0.00110
Mg1 -0.00085 -0.00014 -0.00023
Mg2 -0.00430 0.01200 0.00521
Mg3 -0.00209 -0.00191 -0.00926
Mg4 -0.00097 0.00282 -0.00499
Mg5 0.00078 -0.00106 -0.00014
Mg6 -0.00324 -0.01136 -0.00734
Mg7 -0.00249 0.00136 0.01048
Mg8 -0.00125 -0.00529 0.00828
S1 -0.00319 0.00139 -0.00026
S2 0.00194 -0.00125 -0.00041
S3 0.00310 0.00028 -0.00096
S4 -0.00765 -0.00038 -0.00029
Ca1 -0.00018 -0.00043 -0.00141
Ca2 -0.00076 0.00103 -0.00245
Ca3 0.12100 -0.00109 -0.00029
Ca4 -0.00026 -0.00202 0.00116
Ca5 -0.00161 0.00607 0.00066
Ca6 -0.00018 -0.00039 -0.00175
Ca7 0.00103 0.00106 -0.00104
Ca8 -0.03282 0.00075 0.00073
Ca9 -0.00032 -0.00096 -0.00435
Ca10 0.00047 -0.00488 0.00214

Ca3 moved by 0.00303 0.01469 0.00000; energy -37721.191305
H1 0.00259 0.00773 -0.00180
H2 -0.00043 0.00180 -0.00046
H3 0.00015 -0.00084 0.00167
H4 0.00678 0.00820 0.00124
H5 0.00111 0.00958 -0.00199
H6 0.00056 0.00024 -0.00100
H7 0.00137 0.00032 -0.00084
H8 -0.00086 -0.00410 0.00003
H9 0.00162 0.00610 0.00036
H10 0.00157 -0.00204 0.00067
H11 0.00075 -0.00191 0.00098
H12 -0.00007 0.00109 0.00126
H13 -0.00015 -0.00009 0.00066
H14 0.00020 -0.00001 0.00005
H15 -0.00108 0.00472 0.00066
H16 0.00257 0.00825 0.00111
H17 0.00008 -0.00108 0.00151
H18 -0.00244 0.00716 -0.00006
H19 -0.00009 -0.00014 0.00032
H20 -0.00069 -0.00061 -0.00063
H21 -0.00021 0.00009 -0.00212
H22 -0.00172 -0.00286 0.00056
H23 -0.00023 -0.00098 0.00118
H24 -0.00003 0.00095 0.00299
H25 0.00013 -0.00240 0.00172
H26 0.00016 0.00138 0.00204
H27 0.00004 0.00080 0.00115
H28 0.00019 0.00010 0.00067
Mg1 -0.00072 -0.00130 -0.00114
Mg2 -0.01071 0.00690 0.00440
Mg3 0.00326 -0.00208 0.00895
Mg4 -0.00423 0.00185 -0.00426
Mg5 0.00044 0.00438 -0.00594
Mg6 0.01198 0.01158 0.00793
Mg7 -0.00209 -0.00385 0.00501
Mg8 0.00450 0.00575 -0.00732
S1 0.00036 -0.00204 -0.00624
S2 -0.00145 0.00085 0.00054
S3 -0.00021 -0.00127 -0.00244
S4 0.00254 0.00524 -0.00207
Ca1 -0.00131 0.00107 -0.00165
Ca2 0.00013 0.00310 -0.00237
Ca3 -0.02282 -0.08233 -0.00700
Ca4 0.00068 -0.00331 -0.00076
Ca5 -0.00548 0.00819 0.00289
Ca6 0.00091 0.00178 -0.00243
Ca7 -0.00021 0.00347 -0.00020
Ca8 0.00703 -0.00757 -0.00101
Ca9 -0.00028 -0.00418 0.00091
Ca10 0.00581 0.01232 0.00228

Ca3 moved by -0.00303 -0.01469 0.00000; energy -37721.191283
H1 -0.00263 -0.00723 0.00096
H2 0.00036 -0.00106 0.00082
H3 -0.00016 0.00057 0.00069
H4 -0.00663 -0.00905 -0.00225
H5 -0.00098 -0.00865 0.00133
H6 -0.00104 -0.00046 0.00131
H7 -0.00222 -0.00290 0.00076
H8 0.00060 0.00472 -0.00025
H9 -0.00148 -0.00505 0.00037
H10 -0.00125 0.00232 -0.00157
H11 -0.00128 0.00218 -0.00040
H12 0.00032 -0.00070 0.00196
H13 0.00011 0.00121 -0.00022
H14 -0.00083 -0.00008 0.00150
H15 0.00103 -0.00408 -0.00004
H16 -0.00281 -0.00836 -0.00168
H17 0.00035 0.00053 0.00085
H18 0.00252 -0.00773 -0.00200
H19 0.00037 0.00023 -0.00147
H20 0.00083 0.00001 0.00154
H21 0.00080 0.00016 0.00053
H22 0.00139 0.00325 -0.00144
H23 0.00024 0.00259 -0.00095
H24 -0.00029 -0.00110 -0.00173
H25 -0.00009 0.00283 -0.00169
H26 -0.00025 -0.00095 0.00306
H27 -0.00032 0.00192 -0.00001
H28 0.00080 -0.00017 0.00140
Mg1 0.00014 0.00091 0.00055
Mg2 0.01011 -0.00628 -0.00792
Mg3 -0.00279 0.00256 -0.00762
Mg4 0.00444 -0.00715 0.00625
Mg5 -0.00037 -0.00583 0.00596
Mg6 -0.01121 -0.01163 -0.00909
Mg7 0.00193 0.00230 -0.00379
Mg8 -0.00486 -0.00638 0.00974
S1 -0.00041 0.00478 0.00505
S2 -0.00030 -0.00325 -0.00106
S3 0.00081 0.00150 0.00105
S4 -0.00078 -0.00622 0.00160
Ca1 0.00069 -0.00192 -0.00176
Ca2 -0.00060 -0.00131 -0.00211
Ca3 0.02210 0.08420 0.00826
Ca4 -0.00088 0.00024 -0.00235
Ca5 0.00490 -0.00724 -0.00047
Ca6 -0.00103 -0.00234 -0.00078
Ca7 0.00066 -0.00118 -0.00219
Ca8 -0.00626 0.00886 0.00243
Ca9 0.00095 0.00125 -0.00409
Ca10 -0.00469 -0.01084 0.00094

Ca3 moved by 0.00279 0.00334 0.01436; energy -37721.191209
H1 -0.00546 0.00406 0.01315
H2 -0.00042 0.00171 -0.00109
H3 0.00012 0.00010 0.00042
H4 0.00534 0.00266 0.00823
H5 0.00115 -0.00013 0.00569
H6 0.00023 -0.00072 -0.00155
H7 0.00135 -0.00315 0.00487
H8 -0.00082 -0.00077 0.00081
H9 0.00245 0.00029 0.00755
H10 0.00008 0.00010 -0.00058
H11 0.00062 -0.00054 0.00181
H12 0.00083 -0.00071 -0.00040
H13 0.00082 0.00136 -0.00042
H14 -0.00037 0.00061 -0.00085
H15 -0.00068 0.00046 0.00757
H16 0.00969 0.00439 0.01497
H17 0.00012 0.00059 -0.00023
H18 -0.00147 0.00188 0.00694
H19 -0.00018 -0.00018 0.00081
H20 -0.00048 -0.00132 -0.00196
H21 -0.00021 -0.00081 -0.00009
H22 -0.00013 -0.00041 -0.00060
H23 -0.00010 0.00035 0.00117
H24 -0.00001 0.00190 -0.00324
H25 0.00013 0.00075 0.00138
H26 -0.00073 -0.00078 -0.00013
H27 -0.00092 0.00233 0.00015
H28 0.00072 0.00070 -0.00028
Mg1 -0.00058 -0.00191 -0.00008
Mg2 -0.00879 0.00802 -0.00145
Mg3 0.00985 0.00555 0.01109
Mg4 0.00413 -0.00800 -0.00102
Mg5 0.00025 -0.00546 0.00144
Mg6 0.00988 0.01159 0.00260
Mg7 -0.00866 0.00367 0.00688
Mg8 -0.00471 -0.00400 -0.00281
S1 0.00039 -0.00322 -0.00419
S2 -0.00109 -0.00053 0.00037
S3 -0.00016 -0.00080 -0.00177
S4 0.00243 -0.00031 0.00826
Ca1 -0.00138 -0.00010 -0.00045
Ca2 -0.00220 0.00117 0.00187
Ca3 -0.02168 -0.02491 -0.09211
Ca4 -0.00275 -0.00056 0.00457
Ca5 -0.00053 0.00268 -0.00101
Ca6 0.00102 -0.00194 0.00133
Ca7 0.00226 0.00157 0.00372
Ca8 0.00646 -0.00295 -0.00654
Ca9 0.00322 -0.00021 0.00699
Ca10 0.00098 0.00591 -0.00180

Ca3 moved by -0.00279 -0.00334 -0.01436; energy -37721.191195
H1 0.00604 -0.00369 -0.01447
H2 0.00035 -0.00096 0.00144
H3 -0.00012 -0.00037 0.00193
H4 -0.00530 -0.00358 -0.00924
H5 -0.00102 -0.00008 -0.00599
H6 -0.00072 0.00051 0.00184
H7 -0.00218 0.00112 -0.00479
H8 0.00056 0.00142 -0.00103
H9 -0.00242 0.00086 -0.00684
H10 0.00023 0.00021 -0.00033
H11 -0.00116 0.00085 -0.00123
H12 -0.00056 0.00110 0.00361
H13 -0.00085 -0.00023 0.00086
H14 -0.00024 -0.00069 0.00240
H15 0.00102 0.00057 -0.00705
H16 -0.01092 -0.00477 -0.01644
H17 0.00030 -0.00114 0.00257
H18 0.00157 -0.00244 -0.00894
H19 0.00047 0.00026 -0.00197
H20 0.00062 0.00071 0.00284
H21 0.00080 0.00106 -0.00150
H22 -0.00019 0.00081 -0.00031
H23 0.00012 0.00126 -0.00092
H24 -0.00032 -0.00213 0.00457
H25 -0.00010 -0.00036 -0.00128
H26 0.00062 0.00121 0.00524
H27 0.00063 0.00041 0.00098
H28 0.00026 -0.00078 0.00235
Mg1 -0.00001 0.00153 -0.00048
Mg2 0.00815 -0.00737 -0.00195
Mg3 -0.00915 -0.00489 -0.00959
Mg4 -0.00399 0.00265 0.00290
Mg5 -0.00016 0.00400 -0.00135
Mg6 -0.00904 -0.01158 -0.00359
Mg7 0.00830 -0.00509 -0.00555
Mg8 0.00445 0.00339 0.00505
S1 -0.00044 0.00592 0.00307
S2 -0.00065 -0.00187 -0.00086
S3 0.00077 0.00102 0.00041
S4 -0.00064 -0.00090 -0.00771
Ca1 0.00076 -0.00075 -0.00297
Ca2 0.00172 0.00060 -0.00631
Ca3 0.02102 0.02760 0.09284
Ca4 0.00265 -0.00252 -0.00773
Ca5 0.00002 -0.00186 0.00340
Ca6 -0.00113 0.00137 -0.00458
Ca7 -0.00179 0.00070 -0.00605
Ca8 -0.00574 0.00424 0.00798
Ca9 -0.00267 -0.00273 -0.01024
Ca10 0.00004 -0.00459 0.00499

Ca4 moved by 0.01500 0.00000 0.00000; energy -37721.191138
H1 0.00603 0.00059 -0.00490
H2 0.00931 0.00144 0.00332
H3 0.00030 -0.00062 0.00094
H4 0.00026 -0.00045 -0.00062
H5 -0.00005 0.00081 0.00143
H6 0.00537 -0.00143 0.00027
H7 -0.00044 -0.00105 0.00052
H8 -0.00033 0.00066 -0.00016
H9 0.00052 0.00040 0.00088
H10 -0.00062 0.00028 -0.00049
H11 -0.00005 -0.00003 0.00019
H12 0.01733 -0.00638 -0.00412
H13 -0.00035 0.00049 0.00054
H14 -0.00445 -0.00182 0.00117
H15 -0.00049 0.00033 0.00007
H16 -0.00343 -0.00011 0.00072
H17 0.00020 0.00107 0.00085
H18 -0.00025 -0.00041 -0.00103
H19 0.00018 -0.00157 -0.00235
H20 -0.00202 -0.00013 0.00066
H21 -0.00042 0.00216 -0.00243
H22 0.00053 -0.00011 -0.00052
H23 -0.00010 0.00093 0.00012
H24 0.00793 -0.00092 0.00178
H25 0.00018 0.00004 -0.00031
H26 0.01265 0.00413 0.00631
H27 0.00026 0.00113 0.00057
H28 0.00891 0.00373 0.00182
Mg1 0.00122 0.00831 -0.00025
Mg2 -0.00365 0.00079 -0.00269
Mg3 0.00164 0.00142 0.00891
Mg4 0.00001 -0.00297 0.00094
Mg5 0.00036 -0.00650 -0.00225
Mg6 0.00242 0.00043 -0.00064
Mg7 0.00154 -0.00238 -0.00742
Mg8 -0.00026 0.00014 0.00118
S1 -0.00264 0.00133 -0.00052
S2 0.00266 -0.00111 -0.00046
S3 0.00685 -0.00011 -0.00040
S4 -0.00169 -0.00061 -0.00046
Ca1 0.00130 0.00557 -0.00560
Ca2 0.00106 -0.00567 -0.00265
Ca3 -0.00025 0.00156 -0.00270
Ca4 -0.10685 -0.00341 -0.00079
Ca5 0.00075 0.00027 0.00163
Ca6 0.00184 -0.00660 0.00386
Ca7 0.00122 0.00799 -0.00063
Ca8 0.00116 -0.00049 0.00583
Ca9 0.03490 -0.00188 -0.00148
Ca10 -0.00056 0.00076 0.00139

Ca4 moved by -0.01500 0.00000 0.00000; energy -37721.191142
H1 -0.00582 -0.00002 0.00381
H2 -0.00861 -0.00039 -0.00246
H3 -0.00030 0.00035 0.00142
H4 -0.00060 -0.00067 -0.00058
H5 0.00017 -0.00101 -0.00175
H6 -0.00590 0.00129 0.00001
H7 -0.00037 -0.00066 -0.00023
H8 0.00008 -0.00001 -0.00006
H9 -0.00046 0.00075 -0.00016
H10 0.00093 0.00002 -0.00041
H11 -0.00048 0.00034 0.00039
H12 -0.01610 0.00618 0.00681
H13 0.00030 0.00064 -0.00008
H14 0.00375 0.00168 0.00038
H15 0.00080 0.00070 0.00048
H16 0.00326 0.00005 -0.00133
H17 0.00022 -0.00160 0.00150
H18 0.00038 -0.00015 -0.00101
H19 0.00011 0.00165 0.00120
H20 0.00216 -0.00045 0.00025
H21 0.00103 -0.00187 0.00081
H22 -0.00086 0.00052 -0.00036
H23 0.00012 0.00068 0.00012
H24 -0.00895 0.00126 -0.00048
H25 -0.00015 0.00033 0.00038
H26 -0.01360 -0.00416 -0.00169
H27 -0.00053 0.00159 0.00056
H28 -0.00804 -0.00391 0.00031
Mg1 -0.00182 -0.00863 -0.00028
Mg2 0.00294 -0.00005 -0.00081
Mg3 -0.00122 -0.00093 -0.00763
Mg4 0.00009 -0.00231 0.00100
Mg5 -0.00027 0.00497 0.00228
Mg6 -0.00142 -0.00028 -0.00032
Mg7 -0.00169 0.00084 0.00865
Mg8 0.00005 -0.00072 0.00115
S1 0.00257 0.00147 -0.00051
S2 -0.00440 -0.00129 -0.00006
S3 -0.00622 0.00029 -0.00096
S4 0.00346 -0.00039 -0.00006
Ca1 -0.00193 -0.00636 0.00213
Ca2 -0.00155 0.00742 -0.00187
Ca3 -0.00056 0.00004 0.00335
Ca4 0.10646 0.00049 -0.00152
Ca5 -0.00127 0.00058 0.00080
Ca6 -0.00195 0.00610 -0.00712
Ca7 -0.00076 -0.00574 -0.00178
Ca8 -0.00044 0.00183 -0.00437
Ca9 -0.03419 -0.00103 -0.00177
Ca10 0.00159 0.00056 0.00184

Ca4 moved by 0.00303 0.01469 0.00000; energy -37721.191200
H1 0.00088 0.00702 -0.00248
H2 0.00132 0.00876 0.00011
H3 -0.00112 -0.00513 0.00086
H4 0.00018 0.00047 -0.00057
H5 0.00029 -0.00045 -0.00118
H6 0.00094 0.00126 0.00046
H7 -0.00137 -0.00047 0.00147
H8 0.00016 -0.00091 -0.00019
H9 -0.00014 0.00082 0.00014
H10 0.00037 -0.00151 -0.00069
H11 -0.00043 -0.00110 0.00121
H12 -0.00258 0.00695 0.00300
H13 0.00022 -0.00109 0.00061
H14 -0.00140 -0.00156 0.00079
H15 0.00037 0.00065 -0.00006
H16 -0.00150 0.00215 -0.00066
H17 0.00055 -0.00230 0.00148
H18 -0.00023 0.00063 -0.00120
H19 -0.00007 -0.00054 -0.00134
H20 -0.00035 -0.00077 0.00087
H21 0.00274 0.00077 0.00174
H22 -0.00012 -0.00306 -0.00160
H23 0.00001 -0.00059 0.00056
H24 -0.00050 0.00860 0.00078
H25 0.00020 -0.00053 0.00060
H26 0.00800 0.00932 0.00512
H27 -0.00025 -0.00050 0.00174
H28 0.00701 0.02359 -0.00023
Mg1 0.00710 0.01135 0.00468
Mg2 -0.00034 0.00509 -0.01545
Mg3 0.00174 -0.00234 0.00697
Mg4 0.00111 -0.00041 0.00034
Mg5 -0.00359 0.00487 0.00299
Mg6 -0.00001 0.00064 -0.00100
Mg7 -0.00102 -0.00394 0.00382
Mg8 -0.00133 0.00202 0.00106
S1 -0.00043 0.00352 -0.00124
S2 -0.00014 -0.00516 -0.00576
S3 0.00164 0.00494 0.00223
S4 0.00047 -0.00173 -0.00158
Ca1 0.00469 0.00683 -0.00860
Ca2 -0.00663 0.00981 -0.00009
Ca3 0.00010 -0.00092 0.00103
Ca4 -0.02358 -0.09448 0.00302
Ca5 0.00038 0.00185 0.00119
Ca6 -0.00728 0.00557 -0.00890
Ca7 0.00639 0.01356 0.00088
Ca8 -0.00001 -0.00313 0.00459
Ca9 0.00762 -0.01029 -0.00351
Ca10 -0.00007 0.00187 0.00200

Ca4 moved by -0.00303 -0.01469 0.00000; energy -37721.191253
H1 -0.00072 -0.00649 0.00136
H2 -0.00126 -0.00783 0.00034
H3 0.00114 0.00490 0.00149
H4 -0.00052 -0.00160 -0.00062
H5 -0.00017 0.00027 0.00086
H6 -0.00150 -0.00235 0.00012
H7 0.00057 -0.00125 -0.00119
H8 -0.00041 0.00155 -0.00004
H9 0.00020 0.00034 0.00058
H10 -0.00006 0.00181 -0.00021
H11 -0.00011 0.00141 -0.00063
H12 0.00280 -0.00656 0.00026
H13 -0.00027 0.00222 -0.00016
H14 0.00073 0.00147 0.00076
H15 -0.00007 0.00036 0.00063
H16 0.00126 -0.00222 0.00010
H17 -0.00013 0.00178 0.00087
H18 0.00035 -0.00119 -0.00083
H19 0.00035 0.00063 0.00020
H20 0.00050 0.00016 0.00005
H21 -0.00217 -0.00052 -0.00336
H22 -0.00020 0.00343 0.00071
H23 0.00001 0.00221 -0.00032
H24 0.00009 -0.00862 0.00049
H25 -0.00017 0.00091 -0.00052
H26 -0.00850 -0.00905 -0.00023
H27 -0.00002 0.00324 -0.00061
H28 -0.00551 -0.02160 0.00210
Mg1 -0.00754 -0.01152 -0.00521
Mg2 -0.00035 -0.00449 0.01216
Mg3 -0.00133 0.00289 -0.00565
Mg4 -0.00103 -0.00489 0.00161
Mg5 0.00360 -0.00637 -0.00294
Mg6 0.00099 -0.00047 0.00002
Mg7 0.00085 0.00248 -0.00252
Mg8 0.00114 -0.00262 0.00126
S1 0.00037 -0.00071 0.00017
S2 -0.00163 0.00280 0.00533
S3 -0.00101 -0.00469 -0.00361
S4 0.00130 0.00074 0.00107
Ca1 -0.00524 -0.00758 0.00512
Ca2 0.00622 -0.00812 -0.00440
Ca3 -0.00093 0.00253 -0.00044
Ca4 0.02330 0.08993 -0.00606
Ca5 -0.00089 -0.00101 0.00125
Ca6 0.00706 -0.00611 0.00559
Ca7 -0.00602 -0.01147 -0.00330
Ca8 0.00074 0.00445 -0.00320
Ca9 -0.00694 0.00737 0.00029
Ca10 0.00110 -0.00055 0.00125

Ca4 moved by 0.00279 0.00334 0.01436; energy -37721.191279
H1 -0.00141 -0.00214 0.02699
H2 0.00400 0.00353 0.00944
H3 -0.00001 -0.00056 0.00227
H4 -0.00074 -0.00162 -0.00357
H5 0.00078 -0.00124 -0.00115
H6 0.00034 0.00145 0.00650
H7 0.00057 0.00111 -0.00074
H8 0.00000 0.00082 -0.00099
H9 -0.00021 0.00118 -0.00225
H10 0.00016 -0.00019 -0.00045
H11 -0.00032 0.00131 -0.00141
H12 -0.00512 0.00346 0.01019
H13 0.00017 0.00021 0.00074
H14 -0.00119 -0.00125 0.00318
H15 0.00024 0.00071 -0.00188
H16 -0.00025 0.00110 -0.00087
H17 0.00025 -0.00068 0.00195
H18 0.00068 -0.00144 -0.00328
H19 -0.00005 -0.00167 -0.00302
H20 -0.00054 -0.00052 0.00237
H21 -0.00171 0.00355 -0.00231
H22 -0.00022 -0.00079 -0.00037
H23 0.00047 0.00068 -0.00094
H24 0.00082 0.00205 0.00759
H25 -0.00040 0.00093 -0.00069
H26 0.00722 0.00415 0.01066
H27 -0.00037 0.00144 0.00157
H28 0.00383 0.00313 0.00724
Mg1 0.00334 0.00965 -0.00067
Mg2 -0.00121 -0.01094 0.00467
Mg3 0.00756 0.00441 0.01011
Mg4 0.00139 -0.00335 0.00354
Mg5 -0.00220 0.00287 -0.00025
Mg6 0.00140 -0.00158 -0.00068
Mg7 -0.00731 0.00316 0.00694
Mg8 -0.00168 0.00038 0.00310
S1 -0.00026 0.00189 -0.00174
S2 -0.00025 -0.00679 -0.00528
S3 0.00135 0.00373 -0.00657
S4 0.00047 -0.00161 -0.00247
Ca1 -0.00334 -0.00417 -0.00428
Ca2 -0.00148 0.00339 -0.00509
Ca3 -0.00288 0.00182 0.00642
Ca4 -0.02001 -0.01825 -0.08220
Ca5 -0.00196 0.00040 0.00558
Ca6 0.00408 -0.00701 -0.00389
Ca7 0.00171 0.00640 -0.00372
Ca8 0.00544 0.00176 0.01324
Ca9 0.00667 -0.00545 -0.00966
Ca10 0.00215 0.00062 0.00610

Ca4 moved by -0.00279 -0.00334 -0.01436; energy -37721.191343
H1 0.00129 0.00237 -0.02612
H2 -0.00350 -0.00250 -0.00861
H3 0.00001 0.00031 0.00008
H4 0.00041 0.00050 0.00238
H5 -0.00065 0.00104 0.00083
H6 -0.00085 -0.00157 -0.00619
H7 -0.00136 -0.00283 0.00104
H8 -0.00026 -0.00017 0.00077
H9 0.00028 -0.00004 0.00300
H10 0.00015 0.00050 -0.00043
H11 -0.00021 -0.00101 0.00199
H12 0.00545 -0.00310 -0.00694
H13 -0.00022 0.00093 -0.00029
H14 0.00056 0.00119 -0.00162
H15 0.00006 0.00031 0.00245
H16 0.00003 -0.00117 0.00031
H17 0.00018 0.00016 0.00040
H18 -0.00056 0.00088 0.00126
H19 0.00033 0.00175 0.00188
H20 0.00069 -0.00009 -0.00145
H21 0.00227 -0.00324 0.00070
H22 -0.00011 0.00117 -0.00051
H23 -0.00046 0.00095 0.00117
H24 -0.00108 -0.00226 -0.00630
H25 0.00044 -0.00056 0.00076
H26 -0.00778 -0.00396 -0.00580
H27 0.00011 0.00128 -0.00045
H28 -0.00286 -0.00334 -0.00519
Mg1 -0.00383 -0.00996 0.00005
Mg2 0.00046 0.01155 -0.00804
Mg3 -0.00733 -0.00398 -0.00895
Mg4 -0.00132 -0.00193 -0.00161
Mg5 0.00223 -0.00440 0.00024
Mg6 -0.00040 0.00176 -0.00031
Mg7 0.00729 -0.00471 -0.00576
Mg8 0.00150 -0.00097 -0.00078
S1 0.00019 0.00092 0.00065
S2 -0.00152 0.00449 0.00481
S3 -0.00077 -0.00347 0.00475
S4 0.00130 0.00062 0.00195
Ca1 0.00275 0.00328 0.00094
Ca2 0.00100 -0.00159 0.00062
Ca3 0.00206 -0.00024 -0.00576
Ca4 0.01982 0.01548 0.07728
Ca5 0.00145 0.00045 -0.00316
Ca6 -0.00423 0.00648 0.00071
Ca7 -0.00127 -0.00413 0.00135
Ca8 -0.00460 -0.00044 -0.01167
Ca9 -0.00599 0.00256 0.00644
Ca10 -0.00113 0.00072 -0.00287

Ca5 moved by 0.01500 0.00000 0.00000; energy -37721.191196
H1 -0.00066 0.00103 -0.00039
H2 0.00033 -0.00170 -0.00149
H3 0.00043 -0.00019 0.00165
H4 -0.00220 -0.00043 -0.00060
H5 0.00512 0.00059 -0.00064
H6 -0.00025 0.00015 -0.00016
H7 -0.00303 -0.00072 0.00001
H8 0.01114 0.00382 -0.00216
H9 -0.00030 0.00212 0.00059
H10 0.00997 0.00016 0.00028
H11 0.00913 -0.00251 0.00137
H12 0.00117 0.00003 0.00141
H13 0.00019 0.00029 0.00037
H14 0.00024 -0.00042 -0.00001
H15 0.00041 -0.00025 -0.00003
H16 0.00041 0.00020 -0.00039
H17 0.00040 -0.00027 0.00081
H18 0.00618 -0.00031 -0.00089
H19 0.00906 0.00187 0.00100
H20 0.00019 -0.00078 0.00105
H21 0.00199 -0.00018 -0.00091
H22 -0.00311 0.00055 -0.00041
H23 0.00808 0.00105 0.00030
H24 -0.00050 0.00048 0.00221
H25 -0.00239 0.00019 0.00016
H26 -0.00112 0.00029 0.00257
H27 -0.00010 0.00168 0.00050
H28 0.00053 0.00059 0.00176
Mg1 -0.00005 -0.00064 0.00722
Mg2 0.00053 -0.00431 0.00134
Mg3 0.00468 0.00029 0.00049
Mg4 0.00072 -0.00695 -0.00331
Mg5 0.00382 -0.00112 -0.01239
Mg6 0.00094 0.00471 -0.00252
Mg7 -0.00509 -0.00066 0.00062
Mg8 -0.00036 0.00212 0.00354
S1 0.00403 0.00150 -0.00102
S2 -0.00061 -0.00227 -0.00017
S3 0.00401 -0.00029 0.00012
S4 0.00085 0.00040 -0.00030
Ca1 -0.00417 -0.00033 -0.00157
Ca2 -0.00042 0.00119 -0.00243
Ca3 0.00093 -0.00479 0.00104
Ca4 0.00090 -0.00109 -0.00364
Ca5 -0.09891 -0.00126 0.00551
Ca6 0.00341 -0.00018 -0.00187
Ca7 0.00065 0.00095 -0.00133
Ca8 0.00098 0.00659 0.00054
Ca9 -0.00076 -0.00209 0.00052
Ca10 0.03266 0.00089 0.00160

Ca5 moved by -0.01500 0.00000 0.00000; energy -37721.191203
H1 0.00076 -0.00051 -0.00055
H2 -0.00040 0.00244 0.00186
H3 -0.00043 -0.00007 0.00070
H4 0.00187 -0.00069 -0.00058
H5 -0.00447 -0.00103 0.00006
H6 -0.00023 -0.00035 0.00048
H7 0.00223 -0.00099 0.00028
H8 -0.01068 -0.00271 0.00162
H9 0.00036 -0.00097 0.00013
H10 -0.00965 0.00013 -0.00114
H11 -0.01029 0.00332 -0.00094
H12 -0.00092 0.00037 0.00180
H13 -0.00023 0.00084 0.00009
H14 -0.00087 0.00033 0.00156
H15 -0.00010 0.00126 0.00060
H16 -0.00064 -0.00027 -0.00018
H17 0.00003 -0.00027 0.00154
H18 -0.00605 -0.00023 -0.00119
H19 -0.00947 -0.00215 -0.00255
H20 -0.00005 0.00018 -0.00015
H21 -0.00139 0.00044 -0.00067
H22 0.00280 -0.00014 -0.00048
H23 -0.00807 0.00054 -0.00012
H24 0.00018 -0.00065 -0.00097
H25 0.00241 0.00018 -0.00009
H26 0.00103 0.00013 0.00255
H27 -0.00018 0.00104 0.00064
H28 0.00046 -0.00067 0.00030
Mg1 -0.00055 0.00023 -0.00785
Mg2 -0.00126 0.00500 -0.00476
Mg3 -0.00425 0.00023 0.00084
Mg4 -0.00060 0.00171 0.00527
Mg5 -0.00371 -0.00046 0.01229
Mg6 0.00006 -0.00454 0.00154
Mg7 0.00492 -0.00081 0.00055
Mg8 0.00012 -0.00267 -0.00120
S1 -0.00381 0.00122 0.00023
S2 -0.00114 -0.00012 -0.00034
S3 -0.00368 0.00041 -0.00124
S4 0.00093 -0.00138 -0.00019
Ca1 0.00357 -0.00052 -0.00191
Ca2 -0.00006 0.00057 -0.00205
Ca3 -0.00177 0.00637 -0.00045
Ca4 -0.00112 -0.00197 0.00052
Ca5 0.09851 0.00193 -0.00212
Ca6 -0.00355 -0.00039 -0.00135
Ca7 -0.00018 0.00134 -0.00105
Ca8 -0.00023 -0.00531 0.00088
Ca9 0.00145 -0.00081 -0.00373
Ca10 -0.03167 0.00046 0.00154

Ca5 moved by 0.00303 0.01469 0.00000; energy -37721.191348
H1 0.00023 -0.00110 -0.00075
H2 -0.00006 -0.00117 -0.00100
H3 0.00020 -0.00004 0.00108
H4 -0.00047 -0.00094 0.00016
H5 0.00063 0.00671 -0.00007
H6 0.00003 -0.00044 0.00085
H7 -0.00021 -0.00318 0.00066
H8 0.00653 0.01024 -0.00163
H9 0.00047 -0.00138 0.00064
H10 0.00257 0.00757 -0.00103
H11 -0.00182 0.00816 0.00042
H12 0.00018 -0.00045 0.00188
H13 -0.00088 0.00058 -0.00100
H14 -0.00040 0.00088 0.00123
H15 -0.00045 -0.00277 0.00025
H16 -0.00023 -0.00267 -0.00120
H17 0.00007 -0.00006 0.00103
H18 0.00136 0.00380 -0.00080
H19 0.00438 0.00822 0.00060
H20 -0.00020 -0.00086 0.00133
H21 0.00024 -0.00387 0.00071
H22 -0.00134 0.00328 -0.00072
H23 0.00106 0.00773 0.00156
H24 -0.00026 -0.00002 0.00039
H25 -0.00026 0.00050 -0.00118
H26 -0.00012 -0.00024 0.00260
H27 0.00078 0.00141 -0.00060
H28 0.00092 0.00064 0.00126
Mg1 -0.00006 -0.00229 0.00475
Mg2 -0.00336 0.00506 -0.00434
Mg3 0.00074 0.00160 -0.00079
Mg4 -0.00578 0.00358 0.00480
Mg5 0.00017 -0.00556 -0.00004
Mg6 0.00402 0.00634 -0.00348
Mg7 -0.00063 0.00552 -0.01164
Mg8 0.00488 0.00661 0.00435
S1 0.00066 0.00759 0.00011
S2 -0.00180 -0.00576 -0.00022
S3 0.00098 0.00573 0.00032
S4 0.00190 -0.00226 0.00102
Ca1 -0.00132 -0.00245 0.00419
Ca2 0.00002 0.00088 -0.00306
Ca3 -0.00563 0.00849 0.00180
Ca4 -0.00005 0.00003 -0.00233
Ca5 -0.02171 -0.07637 -0.00241
Ca6 0.00079 -0.00205 -0.00141
Ca7 -0.00001 0.00084 -0.00158
Ca8 0.00642 0.01155 0.00299
Ca9 0.00031 -0.00050 -0.00136
Ca10 0.00653 -0.00711 0.00163

Ca5 moved by -0.00303 -0.01469 0.00000; energy -37721.191335
H1 -0.00012 0.00162 -0.00019
H2 0.00000 0.00189 0.00137
H3 -0.00021 -0.00022 0.00126
H4 0.00014 -0.00019 -0.00136
H5 -0.00044 -0.00699 -0.00026
H6 -0.00051 0.00024 -0.00052
H7 -0.00059 0.00148 -0.00037
H8 -0.00622 -0.00921 0.00117
H9 -0.00040 0.00255 0.00007
H10 -0.00226 -0.00724 0.00017
H11 0.00111 -0.00770 0.00015
H12 0.00008 0.00083 0.00135
H13 0.00084 0.00055 0.00145
H14 -0.00023 -0.00096 0.00034
H15 0.00075 0.00378 0.00032
H16 -0.00002 0.00263 0.00066
H17 0.00036 -0.00047 0.00131
H18 -0.00127 -0.00539 -0.00101
H19 -0.00447 -0.00839 -0.00196
H20 0.00033 0.00027 -0.00041
H21 0.00037 0.00406 -0.00224
H22 0.00102 -0.00288 -0.00017
H23 -0.00100 -0.00541 -0.00088
H24 -0.00006 -0.00016 0.00085
H25 0.00028 -0.00012 0.00125
H26 0.00002 0.00066 0.00253
H27 -0.00105 0.00132 0.00173
H28 0.00008 -0.00072 0.00081
Mg1 -0.00053 0.00194 -0.00533
Mg2 0.00256 -0.00436 0.00089
Mg3 -0.00031 -0.00106 0.00211
Mg4 0.00584 -0.00883 -0.00282
Mg5 -0.00013 0.00404 0.00013
Mg6 -0.00290 -0.00616 0.00247
Mg7 0.00047 -0.00711 0.01303
Mg8 -0.00508 -0.00712 -0.00195
S1 -0.00080 -0.00482 -0.00123
S2 0.00005 0.00337 -0.00029
S3 -0.00036 -0.00558 -0.00169
S4 -0.00012 0.00128 -0.00151
Ca1 0.00072 0.00157 -0.00763
Ca2 -0.00051 0.00087 -0.00143
Ca3 0.00486 -0.00696 -0.00118
Ca4 -0.00016 -0.00307 -0.00081
Ca5 0.02127 0.07759 0.00436
Ca6 -0.00094 0.00147 -0.00183
Ca7 0.00047 0.00143 -0.00080
Ca8 -0.00579 -0.01038 -0.00157
Ca9 0.00037 -0.00239 -0.00190
Ca10 -0.00551 0.00843 0.00159

Ca5 moved by 0.00279 0.00334 0.01436; energy -37721.191282
H1 0.00000 -0.00011 -0.00071
H2 -0.00014 -0.00112 -0.00151
H3 -0.00101 -0.00040 -0.00162
H4 -0.00053 -0.00051 0.00290
H5 0.00205 0.00024 0.00646
H6 -0.00063 0.00038 -0.00074
H7 -0.00029 -0.00055 0.00061
H8 0.00141 0.00235 0.00721
H9 0.00020 0.00090 0.00139
H10 0.00127 0.00361 0.00429
H11 0.00238 0.00071 0.00811
H12 0.00015 0.00132 -0.00028
H13 -0.00064 -0.00044 -0.00130
H14 -0.00076 -0.00147 -0.00286
H15 -0.00017 0.00019 0.00157
H16 -0.00004 -0.00101 -0.00063
H17 0.00165 -0.00015 -0.00185
H18 0.00130 0.00102 0.00616
H19 0.00285 0.00217 0.00793
H20 0.00043 0.00013 -0.00031
H21 0.00039 0.00127 -0.00058
H22 -0.00081 0.00161 -0.00114
H23 0.00121 0.00414 0.00788
H24 0.00000 -0.00102 -0.00126
H25 -0.00066 -0.00025 0.00161
H26 -0.00009 0.00135 0.00033
H27 0.00053 0.00047 -0.00081
H28 0.00029 -0.00035 -0.00089
Mg1 0.00767 0.00370 0.01148
Mg2 0.00141 -0.00190 -0.00166
Mg3 0.00067 -0.00535 -0.00117
Mg4 -0.00451 0.00077 -0.00141
Mg5 -0.01135 0.00177 0.01133
Mg6 -0.00057 -0.00125 -0.00098
Mg7 -0.00065 -0.01079 0.00321
Mg8 0.00392 0.00368 0.00065
S1 0.00176 0.00316 0.00456
S2 -0.00114 -0.00223 -0.00121
S3 -0.00027 0.00149 0.00516
S4 0.00115 0.00064 0.00014
Ca1 -0.00072 0.00573 0.01388
Ca2 0.00018 -0.00219 0.00289
Ca3 -0.00089 0.00331 -0.00192
Ca4 0.00044 -0.00122 0.00230
Ca5 -0.01520 -0.02143 -0.08481
Ca6 0.00022 0.00347 0.00240
Ca7 -0.00012 0.00003 0.00096
Ca8 0.00173 0.00614 -0.00175
Ca9 -0.00029 -0.00096 0.00309
Ca10 0.00623 -0.00104 -0.00708

Ca5 moved by -0.00279 -0.00334 -0.01436; energy -37721.191244
H1 0.00010 0.00063 -0.00023
H2 0.00008 0.00185 0.00187
H3 0.00101 0.00013 0.00397
H4 0.00020 -0.00060 -0.00408
H5 -0.00185 -0.00049 -0.00689
H6 0.00015 -0.00059 0.00105
H7 -0.00051 -0.00115 -0.00031
H8 -0.00175 -0.00173 -0.00745
H9 -0.00014 0.00027 -0.00067
H10 -0.00095 -0.00328 -0.00627
H11 -0.00288 -0.00040 -0.00752
H12 0.00011 -0.00092 0.00349
H13 0.00059 0.00157 0.00176
H14 0.00012 0.00138 0.00441
H15 0.00048 0.00083 -0.00100
H16 -0.00019 0.00097 0.00006
H17 -0.00122 -0.00038 0.00420
H18 -0.00118 -0.00155 -0.00819
H19 -0.00301 -0.00234 -0.00944
H20 -0.00030 -0.00072 0.00121
H21 0.00020 -0.00101 -0.00101
H22 0.00050 -0.00120 0.00024
H23 -0.00116 -0.00201 -0.00726
H24 -0.00032 0.00085 0.00249
H25 0.00069 0.00062 -0.00152
H26 0.00000 -0.00093 0.00478
H27 -0.00080 0.00226 0.00195
H28 0.00071 0.00028 0.00296
Mg1 -0.00844 -0.00415 -0.01227
Mg2 -0.00213 0.00259 -0.00175
Mg3 -0.00022 0.00584 0.00250
Mg4 0.00461 -0.00604 0.00333
Mg5 0.01163 -0.00331 -0.01147
Mg6 0.00156 0.00139 0.00003
Mg7 0.00045 0.00917 -0.00197
Mg8 -0.00414 -0.00422 0.00167
S1 -0.00144 -0.00048 -0.00510
S2 -0.00061 -0.00015 0.00070
S3 0.00068 -0.00135 -0.00628
S4 0.00063 -0.00160 -0.00063
Ca1 0.00011 -0.00643 -0.01700
Ca2 -0.00065 0.00395 -0.00737
Ca3 0.00004 -0.00169 0.00252
Ca4 -0.00066 -0.00183 -0.00541
Ca5 0.01493 0.02215 0.08769
Ca6 -0.00035 -0.00403 -0.00561
Ca7 0.00058 0.00225 -0.00334
Ca8 -0.00099 -0.00485 0.00319
Ca9 0.00098 -0.00195 -0.00630
Ca10 -0.00520 0.00238 0.01025

Ca6 moved by 0.01500 0.00000 0.00000; energy -37721.191147
H1 -0.00003 0.00013 -0.00083
H2 -0.00291 0.00045 0.00027
H3 -0.00238 -0.00012 0.00111
H4 0.00155 -0.00041 -0.00076
H5 0.00014 -0.00016 -0.00064
H6 -0.00064 0.00014 0.00003
H7 -0.00027 -0.00097 0.00013
H8 0.00020 0.00050 -0.00016
H9 0.00014 0.00051 0.00038
H10 0.00057 0.00101 -0.00004
H11 -0.00011 -0.00020 0.00023
H12 -0.00108 0.00038 0.00143
H13 0.01726 -0.00970 0.00402
H14 -0.00875 -0.00150 0.00768
H15 0.00008 0.00047 0.00030
H16 -0.00019 0.00001 0.00007
H17 0.00692 -0.00022 0.00135
H18 -0.00135 -0.00038 -0.00081
H19 0.00003 0.00007 -0.00006
H20 0.00036 -0.00053 0.00054
H21 0.00019 0.00021 -0.00076
H22 0.00062 -0.00068 -0.00089
H23 -0.00244 0.00101 0.00019
H24 0.00364 -0.00005 0.00046
H25 0.00897 -0.00023 0.00011
H26 0.00123 0.00004 0.00276
H27 0.01714 0.01093 -0.00363
H28 -0.00772 0.00145 -0.00587
Mg1 0.00615 -0.00016 -0.00041
Mg2 -0.00021 0.00033 -0.00165
Mg3 -0.00626 -0.00017 0.00043
Mg4 0.00268 0.00388 -0.00809
Mg5 -0.00459 -0.00080 0.00017
Mg6 0.00034 0.00007 -0.00061
Mg7 0.00570 -0.00061 0.00073
Mg8 0.00380 -0.00718 0.00957
S1 0.01292 0.01037 0.00599
S2 -0.00421 0.00073 -0.00054
S3 0.01502 -0.01026 -0.00862
S4 0.00415 -0.00224 -0.00008
Ca1 0.03112 -0.00079 -0.00151
Ca2 0.00201 -0.00567 -0.00560
Ca3 -0.00031 0.00177 0.00118
Ca4 0.00177 -0.00927 0.00422
Ca5 0.00323 0.00058 0.00080
Ca6 -0.10558 0.00213 0.00048
Ca7 0.00189 0.00826 0.00225
Ca8 0.00028 -0.00005 0.00005
Ca9 0.00210 0.00619 -0.00728
Ca10 -0.00318 0.00076 0.00189

Ca6 moved by -0.01500 0.00000 0.00000; energy -37721.191149
H1 0.00013 0.00039 -0.00011
H2 0.00283 0.00031 0.00008
H3 0.00237 -0.00016 0.00125
H4 -0.00188 -0.00069 -0.00042
H5 -0.00002 -0.00002 0.00033
H6 0.00015 -0.00035 0.00029
H7 -0.00053 -0.00075 0.00016
H8 -0.00046 0.00014 -0.00006
H9 -0.00008 0.00065 0.00034
H10 -0.00028 -0.00072 -0.00086
H11 -0.00042 0.00050 0.00035
H12 0.00133 0.00002 0.00180
H13 -0.01840 0.01173 -0.00379
H14 0.00803 0.00142 -0.00617
H15 0.00023 0.00055 0.00027
H16 -0.00005 -0.00008 -0.00065
H17 -0.00650 -0.00034 0.00092
H18 0.00147 -0.00020 -0.00125
H19 0.00026 0.00001 -0.00108
H20 -0.00022 -0.00006 0.00038
H21 0.00040 0.00005 -0.00083
H22 -0.00092 0.00106 -0.00001
H23 0.00245 0.00060 0.00004
H24 -0.00396 -0.00003 0.00068
H25 -0.00893 0.00059 0.00009
H26 -0.00132 0.00037 0.00235
H27 -0.01635 -0.00739 0.00449
H28 0.00882 -0.00152 0.00788
Mg1 -0.00673 -0.00019 -0.00012
Mg2 -0.00050 0.00036 -0.00178
Mg3 0.00669 0.00070 0.00092
Mg4 -0.00255 -0.00907 0.00999
Mg5 0.00466 -0.00075 -0.00027
Mg6 0.00064 0.00010 -0.00037
Mg7 -0.00587 -0.00088 0.00047
Mg8 -0.00405 0.00670 -0.00729
S1 -0.01359 -0.00815 -0.00749
S2 0.00246 -0.00309 0.00001
S3 -0.01377 0.00986 0.00677
S4 -0.00236 0.00126 -0.00041
Ca1 -0.03173 0.00006 -0.00199
Ca2 -0.00248 0.00749 0.00111
Ca3 -0.00054 -0.00016 -0.00057
Ca4 -0.00202 0.00615 -0.00732
Ca5 -0.00373 0.00025 0.00164
Ca6 0.10543 -0.00360 -0.00196
Ca7 -0.00145 -0.00592 -0.00464
Ca8 0.00048 0.00136 0.00140
Ca9 -0.00138 -0.00916 0.00408
Ca10 0.00420 0.00059 0.00137

Ca6 moved by 0.00303 0.01469 0.00000; energy -37721.191130
H1 0.00013 -0.00055 0.00022
H2 -0.00060 0.00018 0.00067
H3 -0.00037 0.00146 0.00042
H4 -0.00010 -0.00221 -0.00136
H5 0.00019 0.00023 -0.00037
H6 -0.00020 -0.00097 -0.00001
H7 -0.00047 -0.00118 0.00051
H8 0.00027 0.00125 -0.00029
H9 -0.00042 0.00014 0.00122
H10 0.00151 0.00153 -0.00187
H11 -0.00069 0.00103 0.00030
H12 0.00017 -0.00207 0.00207
H13 -0.00719 0.00964 -0.00084
H14 -0.00408 0.00346 0.00296
H15 0.00066 0.00000 0.00113
H16 -0.00023 -0.00092 0.00045
H17 0.00161 0.01509 0.01212
H18 0.00005 -0.00196 -0.00140
H19 -0.00003 0.00027 -0.00146
H20 -0.00009 -0.00221 0.00006
H21 0.00039 -0.00020 -0.00079
H22 -0.00122 0.00123 -0.00187
H23 -0.00039 0.00244 0.00082
H24 0.00058 0.00897 -0.00392
H25 0.00165 0.00577 -0.00003
H26 -0.00012 -0.00492 0.00363
H27 0.01324 0.01378 -0.00245
H28 0.00077 0.00425 0.00039
Mg1 0.00102 -0.00213 -0.00144
Mg2 -0.00020 0.00076 -0.00200
Mg3 0.00080 0.01260 0.00412
Mg4 0.00834 0.00152 -0.00910
Mg5 -0.00091 -0.00691 0.00579
Mg6 0.00026 0.00058 -0.00028
Mg7 -0.00088 0.00706 0.00067
Mg8 -0.00763 0.00293 -0.00531
S1 0.01292 0.01467 0.00771
S2 -0.00095 -0.00505 0.00020
S3 -0.00831 0.01226 0.00538
S4 0.00106 -0.01100 0.00343
Ca1 0.00581 -0.00827 -0.00287
Ca2 -0.00646 0.00796 0.00176
Ca3 -0.00029 0.00304 -0.00174
Ca4 -0.00589 0.00406 -0.00770
Ca5 0.00055 -0.00133 0.00535
Ca6 -0.01872 -0.10603 -0.01617
Ca7 0.00775 0.01236 0.00403
Ca8 0.00026 0.00183 0.00022
Ca9 0.00677 0.00778 -0.00980
Ca10 -0.00030 -0.00222 0.00746

Ca6 moved by -0.00303 -0.01469 0.00000; energy -37721.191140
H1 -0.00004 0.00106 -0.00115
H2 0.00053 0.00053 -0.00030
H3 0.00037 -0.00171 0.00193
H4 -0.00025 0.00109 0.00018
H5 -0.00007 -0.00042 0.00007
H6 -0.00030 0.00078 0.00032
H7 -0.00033 -0.00054 -0.00021
H8 -0.00052 -0.00061 0.00008
H9 0.00048 0.00102 -0.00049
H10 -0.00120 -0.00123 0.00098
H11 0.00017 -0.00072 0.00027
H12 0.00010 0.00246 0.00114
H13 0.00694 -0.00846 0.00128
H14 0.00341 -0.00361 -0.00138
H15 -0.00034 0.00102 -0.00055
H16 0.00000 0.00086 -0.00102
H17 -0.00119 -0.01497 -0.00900
H18 0.00008 0.00137 -0.00065
H19 0.00032 -0.00019 0.00031
H20 0.00024 0.00164 0.00084
H21 0.00020 0.00047 -0.00079
H22 0.00090 -0.00083 0.00099
H23 0.00040 -0.00083 -0.00060
H24 -0.00089 -0.00921 0.00543
H25 -0.00159 -0.00532 0.00004
H26 0.00001 0.00546 0.00143
H27 -0.01260 -0.01054 0.00339
H28 0.00028 -0.00433 0.00171
Mg1 -0.00161 0.00173 0.00083
Mg2 -0.00051 -0.00008 -0.00143
Mg3 -0.00028 -0.01223 -0.00293
Mg4 -0.00811 -0.00682 0.01093
Mg5 0.00097 0.00534 -0.00587
Mg6 0.00072 -0.00041 -0.00069
Mg7 0.00064 -0.00853 0.00055
Mg8 0.00733 -0.00358 0.00759
S1 -0.01378 -0.01258 -0.00938
S2 -0.00081 0.00271 -0.00071
S3 0.00921 -0.01222 -0.00697
S4 0.00076 0.00986 -0.00379
Ca1 -0.00641 0.00745 -0.00050
Ca2 0.00591 -0.00616 -0.00617
Ca3 -0.00055 -0.00143 0.00229
Ca4 0.00578 -0.00707 0.00467
Ca5 -0.00107 0.00217 -0.00294
Ca6 0.01826 0.10528 0.01282
Ca7 -0.00715 -0.01000 -0.00630
Ca8 0.00050 -0.00051 0.00120
Ca9 -0.00623 -0.01074 0.00678
Ca10 0.00134 0.00359 -0.00423

Ca6 moved by 0.00279 0.00334 0.01436; energy -37721.191010
H1 -0.00025 0.00123 -0.00186
H2 -0.00055 0.00203 -0.00184
H3 -0.00048 -0.00129 0.00252
H4 0.00017 -0.00186 -0.00222
H5 -0.00007 -0.00073 -0.00289
H6 -0.00032 -0.00026 -0.00032
H7 -0.00050 -0.00050 -0.00140
H8 -0.00068 0.00026 -0.00223
H9 0.00053 0.00106 -0.00048
H10 0.00152 0.00002 -0.00264
H11 0.00064 0.00025 -0.00162
H12 -0.00014 -0.00089 0.00457
H13 0.00349 0.00050 0.00862
H14 0.00359 0.00094 0.00269
H15 -0.00048 0.00123 -0.00061
H16 0.00012 0.00087 -0.00168
H17 0.00162 0.01122 0.02041
H18 -0.00025 -0.00109 -0.00244
H19 0.00031 -0.00018 -0.00247
H20 0.00010 -0.00199 -0.00003
H21 0.00047 0.00038 -0.00167
H22 -0.00126 -0.00025 -0.00298
H23 -0.00050 0.00161 0.00058
H24 0.00057 0.00111 0.01162
H25 0.00148 0.00054 0.00811
H26 0.00022 0.00088 0.00548
H27 0.00252 0.00462 0.00790
H28 -0.00655 0.00157 0.00035
Mg1 0.00081 0.00183 0.00422
Mg2 -0.00079 -0.00053 0.00019
Mg3 -0.00137 0.00737 -0.00016
Mg4 -0.00811 -0.00926 0.00258
Mg5 -0.00058 0.00438 0.02627
Mg6 0.00101 -0.00032 0.00202
Mg7 0.00141 0.00479 0.00089
Mg8 0.00860 -0.00937 0.00435
S1 0.01088 0.01160 0.01235
S2 -0.00166 -0.00269 0.00142
S3 -0.00691 0.00758 0.01028
S4 0.00171 -0.00082 0.00351
Ca1 0.00553 -0.00415 -0.00956
Ca2 -0.00477 0.00668 -0.00373
Ca3 -0.00025 0.00061 0.00309
Ca4 0.00409 -0.00952 -0.00358
Ca5 0.00016 0.00030 0.00609
Ca6 -0.01765 -0.03859 -0.11562
Ca7 0.00562 0.00892 -0.00164
Ca8 0.00023 0.00095 0.00299
Ca9 -0.00322 -0.00631 -0.00602
Ca10 -0.00006 0.00530 0.01660

Ca6 moved by -0.00279 -0.00334 -0.01436; energy -37721.191063
H1 0.00035 -0.00071 0.00092
H2 0.00047 -0.00129 0.00220
H3 0.00047 0.00102 -0.00015
H4 -0.00051 0.00075 0.00103
H5 0.00019 0.00056 0.00258
H6 -0.00017 0.00006 0.00064
H7 -0.00029 -0.00123 0.00170
H8 0.00043 0.00037 0.00200
H9 -0.00046 0.00010 0.00119
H10 -0.00120 0.00028 0.00174
H11 -0.00117 0.00005 0.00219
H12 0.00040 0.00130 -0.00135
H13 -0.00342 0.00059 -0.00811
H14 -0.00422 -0.00102 -0.00106
H15 0.00079 -0.00021 0.00118
H16 -0.00035 -0.00093 0.00111
H17 -0.00121 -0.01067 -0.01698
H18 0.00037 0.00051 0.00038
H19 -0.00002 0.00027 0.00132
H20 0.00004 0.00141 0.00094
H21 0.00012 -0.00012 0.00009
H22 0.00093 0.00064 0.00208
H23 0.00052 0.00000 -0.00036
H24 -0.00088 -0.00153 -0.00963
H25 -0.00149 0.00017 -0.00890
H26 -0.00031 -0.00044 -0.00037
H27 -0.00289 -0.00194 -0.00674
H28 0.00755 -0.00164 0.00182
Mg1 -0.00138 -0.00222 -0.00481
Mg2 0.00008 0.00122 -0.00362
Mg3 0.00182 -0.00690 0.00148
Mg4 0.00824 0.00403 -0.00062
Mg5 0.00061 -0.00579 -0.02558
Mg6 -0.00003 0.00050 -0.00300
Mg7 -0.00159 -0.00630 0.00031
Mg8 -0.00888 0.00891 -0.00206
S1 -0.01163 -0.00944 -0.01380
S2 -0.00009 0.00031 -0.00193
S3 0.00779 -0.00758 -0.01174
S4 0.00007 -0.00014 -0.00400
Ca1 -0.00614 0.00332 0.00615
Ca2 0.00429 -0.00489 -0.00077
Ca3 -0.00060 0.00099 -0.00249
Ca4 -0.00430 0.00644 0.00046
Ca5 -0.00068 0.00054 -0.00366
Ca6 0.01798 0.03747 0.11138
Ca7 -0.00514 -0.00656 -0.00075
Ca8 0.00053 0.00035 -0.00156
Ca9 0.00393 0.00343 0.00280
Ca10 0.00110 -0.00403 -0.01367

Ca7 moved by 0.01500 0.00000 0.00000; energy -37721.191107
H1 0.00047 -0.00118 -0.00157
H2 -0.00067 0.00051 0.00022
H3 0.01457 -0.00649 0.00259
H4 0.00083 -0.00064 -0.00056
H5 0.00019 -0.00002 -0.00019
H6 0.00940 0.00187 0.00332
H7 0.00191 -0.00096 0.00008
H8 -0.00016 -0.00007 0.00052
H9 0.00129 0.00061 0.00031
H10 -0.00280 0.00027 -0.00009
H11 -0.00009 0.00029 -0.00018
H12 -0.00195 0.00026 0.00157
H13 -0.00221 0.00074 0.00007
H14 -0.00208 0.00171 0.00119
H15 -0.00118 0.00054 0.00046
H16 -0.00027 0.00120 0.00070
H17 0.00875 0.00225 0.00057
H18 -0.00107 -0.00031 -0.00087
H19 0.00033 -0.00027 -0.00032
H20 0.00914 -0.00206 -0.00249
H21 -0.00306 0.00024 -0.00084
H22 0.00621 -0.00003 0.00019
H23 -0.00012 0.00166 0.00058
H24 0.00032 -0.00155 0.00067
H25 0.00030 -0.00065 -0.00030
H26 0.00645 0.00031 0.00242
H27 0.00572 0.00138 0.00007
H28 0.00221 0.00141 0.00113
Mg1 0.00085 -0.00519 0.00455
Mg2 0.00103 0.00210 0.00541
Mg3 -0.00553 0.00037 0.00090
Mg4 -0.00429 -0.00259 0.00134
Mg5 0.00135 0.00493 -0.00628
Mg6 0.00178 -0.00165 -0.00766
Mg7 0.00522 -0.00057 0.00031
Mg8 0.00492 -0.00045 0.00091
S1 -0.00069 0.00244 -0.00039
S2 0.00631 -0.00041 -0.00375
S3 0.00103 -0.00105 -0.00038
S4 0.00514 -0.00058 -0.00011
Ca1 0.00245 -0.00773 -0.00642
Ca2 0.03412 0.00042 -0.00210
Ca3 -0.00123 0.00053 0.00263
Ca4 0.00088 0.00463 -0.00161
Ca5 0.00016 0.00009 0.00085
Ca6 0.00160 0.00695 0.00198
Ca7 -0.11123 0.00303 0.00199
Ca8 0.00103 0.00113 -0.00167
Ca9 0.00238 -0.00835 -0.00137
Ca10 0.00031 0.00096 0.00162

Ca7 moved by -0.01500 0.00000 0.00000; energy -37721.191102
H1 -0.00037 0.00170 0.00063
H2 0.00060 0.00022 0.00014
H3 -0.01363 0.00555 -0.00004
H4 -0.00117 -0.00050 -0.00063
H5 -0.00007 -0.00017 -0.00013
H6 -0.00925 -0.00177 -0.00259
H7 -0.00271 -0.00076 0.00021
H8 -0.00009 0.00072 -0.00074
H9 -0.00123 0.00055 0.00042
H10 0.00312 0.00004 -0.00080
H11 -0.00044 0.00002 0.00076
H12 0.00220 0.00012 0.00165
H13 0.00217 0.00040 0.00038
H14 0.00146 -0.00179 0.00038
H15 0.00150 0.00047 0.00010
H16 0.00005 -0.00126 -0.00127
H17 -0.00905 -0.00329 0.00195
H18 0.00120 -0.00026 -0.00117
H19 -0.00004 0.00035 -0.00082
H20 -0.00967 0.00176 0.00381
H21 0.00365 0.00003 -0.00073
H22 -0.00654 0.00041 -0.00108
H23 0.00014 -0.00004 -0.00035
H24 -0.00063 0.00139 0.00057
H25 -0.00027 0.00104 0.00037
H26 -0.00654 0.00009 0.00271
H27 -0.00600 0.00139 0.00112
H28 -0.00120 -0.00147 0.00094
Mg1 -0.00141 0.00478 -0.00513
Mg2 -0.00171 -0.00140 -0.00884
Mg3 0.00596 0.00013 0.00049
Mg4 0.00439 -0.00273 0.00066
Mg5 -0.00130 -0.00652 0.00634
Mg6 -0.00083 0.00184 0.00670
Mg7 -0.00538 -0.00091 0.00090
Mg8 -0.00514 -0.00013 0.00139
S1 0.00062 0.00035 -0.00069
S2 -0.00765 -0.00188 0.00281
S3 -0.00042 0.00123 -0.00102
S4 -0.00368 -0.00031 -0.00069
Ca1 -0.00304 0.00681 0.00299
Ca2 -0.03455 0.00131 -0.00229
Ca3 0.00037 0.00109 -0.00204
Ca4 -0.00109 -0.00764 -0.00150
Ca5 -0.00067 0.00075 0.00158
Ca6 -0.00174 -0.00758 -0.00523
Ca7 0.11134 -0.00022 -0.00509
Ca8 -0.00027 0.00018 0.00309
Ca9 -0.00170 0.00550 -0.00184
Ca10 0.00071 0.00036 0.00160

Ca7 moved by 0.00303 0.01469 0.00000; energy -37721.191322
H1 -0.00009 -0.00112 -0.00119
H2 0.00054 -0.00194 0.00040
H3 -0.00533 0.00919 0.00037
H4 -0.00012 -0.00149 -0.00032
H5 -0.00068 -0.00095 0.00080
H6 0.00455 0.00824 0.00259
H7 0.00002 -0.00093 -0.00235
H8 -0.00049 0.00156 0.00019
H9 0.00009 0.00087 0.00018
H10 -0.00063 0.00043 0.00120
H11 -0.00011 0.00117 -0.00003
H12 -0.00012 -0.00039 0.00216
H13 -0.00057 0.00177 -0.00102
H14 0.00045 -0.00148 0.00118
H15 0.00016 0.00093 0.00077
H16 0.00012 -0.00086 -0.00060
H17 0.00555 0.00852 0.00069
H18 -0.00002 -0.00090 -0.00107
H19 0.00093 -0.00099 0.00049
H20 -0.00097 0.00733 0.00163
H21 -0.00043 -0.00017 -0.00228
H22 0.00091 -0.00138 0.00618
H23 0.00107 0.00178 -0.00072
H24 -0.00049 -0.00418 -0.00027
H25 -0.00116 0.00099 -0.00111
H26 0.00118 0.00356 0.00336
H27 0.00115 0.01018 0.00364
H28 0.00209 -0.00653 0.00206
Mg1 -0.00579 0.00443 -0.00297
Mg2 0.00138 -0.00069 0.00327
Mg3 -0.00041 0.00750 -0.01214
Mg4 -0.00082 -0.00630 0.00687
Mg5 0.00614 0.00575 -0.00574
Mg6 -0.00068 -0.00188 0.00135
Mg7 0.00063 0.00116 -0.00076
Mg8 0.00098 -0.00451 0.00168
S1 0.00113 -0.00111 0.00091
S2 0.00179 0.00686 -0.00215
S3 -0.00091 -0.00387 0.00011
S4 0.00123 0.00640 -0.00005
Ca1 -0.00718 0.00607 0.00320
Ca2 0.00703 -0.00689 -0.00205
Ca3 -0.00050 0.00305 0.00067
Ca4 0.00686 0.01090 -0.00007
Ca5 -0.00036 0.00010 0.00010
Ca6 0.00713 0.01086 0.00336
Ca7 -0.02057 -0.08108 -0.01145
Ca8 0.00043 0.00312 0.00008
Ca9 -0.00565 0.00649 0.00017
Ca10 0.00054 0.00046 -0.00131

Ca7 moved by -0.00303 -0.01469 0.00000; energy -37721.191289
H1 0.00018 0.00165 0.00024
H2 -0.00063 0.00270 -0.00006
H3 0.00551 -0.00951 0.00205
H4 -0.00021 0.00037 -0.00089
H5 0.00080 0.00076 -0.00112
H6 -0.00468 -0.00822 -0.00205
H7 -0.00081 -0.00079 0.00263
H8 0.00025 -0.00092 -0.00041
H9 -0.00003 0.00029 0.00053
H10 0.00095 -0.00013 -0.00208
H11 -0.00042 -0.00086 0.00060
H12 0.00037 0.00079 0.00107
H13 0.00053 -0.00064 0.00147
H14 -0.00108 0.00138 0.00039
H15 0.00016 0.00009 -0.00020
H16 -0.00035 0.00081 0.00003
H17 -0.00575 -0.00952 0.00179
H18 0.00015 0.00034 -0.00097
H19 -0.00065 0.00106 -0.00164
H20 0.00109 -0.00793 -0.00074
H21 0.00102 0.00044 0.00071
H22 -0.00127 0.00169 -0.00709
H23 -0.00105 -0.00016 0.00095
H24 0.00018 0.00400 0.00151
H25 0.00120 -0.00062 0.00119
H26 -0.00124 -0.00212 0.00158
H27 -0.00146 -0.00801 -0.00309
H28 -0.00116 0.00664 -0.00001
Mg1 0.00532 -0.00480 0.00246
Mg2 -0.00206 0.00136 -0.00672
Mg3 0.00082 -0.00687 0.01329
Mg4 0.00091 0.00102 -0.00490
Mg5 -0.00620 -0.00734 0.00586
Mg6 0.00165 0.00204 -0.00235
Mg7 -0.00079 -0.00267 0.00199
Mg8 -0.00119 0.00393 0.00064
S1 -0.00120 0.00393 -0.00198
S2 -0.00353 -0.00921 0.00156
S3 0.00152 0.00407 -0.00148
S4 0.00062 -0.00736 -0.00038
Ca1 0.00669 -0.00697 -0.00673
Ca2 -0.00752 0.00865 -0.00242
Ca3 -0.00034 -0.00144 -0.00006
Ca4 -0.00699 -0.01384 -0.00303
Ca5 -0.00015 0.00075 0.00233
Ca6 -0.00742 -0.01157 -0.00671
Ca7 0.02118 0.08300 0.00972
Ca8 0.00032 -0.00181 0.00137
Ca9 0.00628 -0.00931 -0.00340
Ca10 0.00048 0.00086 0.00456

Ca7 moved by 0.00279 0.00334 0.01436; energy -37721.191327
H1 -0.00022 -0.00127 -0.00192
H2 -0.00005 -0.00003 0.00050
H3 0.00249 0.00018 0.00803
H4 -0.00006 0.00015 -0.00251
H5 0.00121 0.00081 -0.00137
H6 0.00564 0.00342 0.00913
H7 0.00003 -0.00385 -0.00574
H8 0.00068 0.00070 -0.00191
H9 -0.00028 -0.00013 -0.00220
H10 -0.00034 0.00041 0.00014
H11 -0.00085 0.00034 -0.00184
H12 -0.00013 0.00037 0.00459
H13 -0.00030 -0.00014 0.00148
H14 -0.00050 0.00006 0.00200
H15 0.00040 -0.00033 -0.00207
H16 0.00022 -0.00114 -0.00128
H17 0.00220 0.00208 0.00721
H18 -0.00010 0.00065 -0.00339
H19 -0.00091 0.00072 -0.00178
H20 -0.00260 0.00263 0.00831
H21 -0.00036 -0.00073 -0.00302
H22 0.00127 0.00600 -0.00288
H23 0.00086 -0.00001 -0.00145
H24 -0.00005 -0.00053 0.00137
H25 -0.00096 -0.00087 -0.00212
H26 0.00106 0.00091 0.01057
H27 0.00077 0.00661 0.00965
H28 0.00101 -0.00050 0.00399
Mg1 0.00349 -0.00422 -0.00091
Mg2 0.00596 0.00378 0.00754
Mg3 -0.00050 -0.00931 0.00276
Mg4 -0.00048 0.00213 0.01530
Mg5 -0.00471 -0.00369 -0.00171
Mg6 -0.00522 0.00279 0.00569
Mg7 0.00058 -0.00626 -0.00009
Mg8 0.00065 0.00334 0.00518
S1 0.00034 0.00196 -0.00068
S2 -0.00435 -0.00043 0.00987
S3 -0.00005 -0.00068 -0.00076
S4 0.00385 0.00118 0.00634
Ca1 -0.00518 0.00504 -0.00309
Ca2 0.00624 -0.00074 -0.01082
Ca3 -0.00070 0.00231 0.00539
Ca4 0.00216 0.00408 -0.00433
Ca5 -0.00035 -0.00005 0.00316
Ca6 0.00510 0.00760 -0.00206
Ca7 -0.01686 -0.02818 -0.07435
Ca8 0.00060 0.00113 0.00386
Ca9 -0.00133 0.00170 -0.00401
Ca10 0.00066 0.00000 0.00624

Ca7 moved by -0.00279 -0.00334 -0.01436; energy -37721.191346
H1 0.00030 0.00179 0.00099
H2 -0.00002 0.00075 -0.00013
H3 -0.00255 -0.00042 -0.00569
H4 -0.00028 -0.00129 0.00131
H5 -0.00108 -0.00100 0.00106
H6 -0.00553 -0.00332 -0.00844
H7 -0.00082 0.00205 0.00590
H8 -0.00092 -0.00004 0.00169
H9 0.00031 0.00128 0.00292
H10 0.00065 -0.00011 -0.00101
H11 0.00031 -0.00002 0.00241
H12 0.00039 0.00001 -0.00140
H13 0.00025 0.00128 -0.00105
H14 -0.00013 -0.00015 -0.00043
H15 -0.00006 0.00134 0.00262
H16 -0.00044 0.00107 0.00073
H17 -0.00174 -0.00262 -0.00486
H18 0.00024 -0.00123 0.00135
H19 0.00120 -0.00065 0.00065
H20 0.00254 -0.00315 -0.00730
H21 0.00095 0.00101 0.00147
H22 -0.00157 -0.00564 0.00213
H23 -0.00084 0.00163 0.00167
H24 -0.00026 0.00036 -0.00012
H25 0.00098 0.00126 0.00217
H26 -0.00114 -0.00050 -0.00545
H27 -0.00107 -0.00458 -0.00925
H28 -0.00002 0.00042 -0.00192
Mg1 -0.00407 0.00384 0.00029
Mg2 -0.00643 -0.00301 -0.01089
Mg3 0.00096 0.00995 -0.00144
Mg4 0.00061 -0.00759 -0.01360
Mg5 0.00479 0.00216 0.00169
Mg6 0.00601 -0.00258 -0.00664
Mg7 -0.00076 0.00481 0.00132
Mg8 -0.00090 -0.00395 -0.00288
S1 -0.00042 0.00082 -0.00040
S2 0.00284 -0.00191 -0.01071
S3 0.00067 0.00087 -0.00065
S4 -0.00248 -0.00204 -0.00742
Ca1 0.00460 -0.00592 -0.00032
Ca2 -0.00671 0.00249 0.00640
Ca3 -0.00016 -0.00065 -0.00479
Ca4 -0.00236 -0.00712 0.00119
Ca5 -0.00016 0.00089 -0.00074
Ca6 -0.00527 -0.00826 -0.00116
Ca7 0.01704 0.03076 0.07340
Ca8 0.00017 0.00019 -0.00244
Ca9 0.00201 -0.00462 0.00078
Ca10 0.00036 0.00130 -0.00300

Ca8 moved by 0.01500 0.00000 0.00000; energy -37721.191246
H1 -0.00130 -0.00081 -0.00406
H2 0.00561 0.00025 0.00034
H3 0.00003 -0.00025 0.00111
H4 0.00896 -0.00277 -0.00332
H5 -0.00274 -0.00001 -0.00013
H6 0.00045 -0.00121 -0.00036
H7 -0.00401 -0.00095 0.00017
H8 -0.00043 0.00135 0.00032
H9 0.00548 0.00199 -0.00006
H10 0.00070 0.00017 -0.00042
H11 0.00014 -0.00161 -0.00023
H12 0.00067 0.00035 0.00164
H13 0.00007 0.00038 0.00017
H14 0.00002 -0.00018 0.00070
H15 0.00486 0.00003 0.00049
H16 -0.00037 0.00096 0.00276
H17 0.00028 -0.00015 0.00119
H18 0.00967 0.00218 0.00190
H19 0.00692 -0.00014 -0.00065
H20 0.00087 0.00078 0.00099
H21 0.00975 0.00012 -0.00073
H22 -0.00020 0.00021 -0.00044
H23 0.00143 0.00087 -0.00028
H24 -0.00121 -0.00007 0.00053
H25 -0.00139 0.00049 0.00004
H26 -0.00037 0.00006 0.00252
H27 -0.00019 0.00150 0.00062
H28 0.00071 0.00013 0.00122
Mg1 -0.00205 -0.00015 -0.00020
Mg2 0.00324 0.01297 0.00371
Mg3 0.00152 -0.00080 -0.00687
Mg4 0.00052 0.00077 -0.00345
Mg5 0.00084 -0.00104 -0.00016
Mg6 0.00383 -0.01232 -0.00586
Mg7 0.00101 0.00024 0.00805
Mg8 0.00058 -0.00323 0.00634
S1 -0.00285 0.00139 -0.00023
S2 0.00450 -0.00124 -0.00046
S3 0.00298 0.00026 -0.00099
S4 -0.00212 -0.00040 -0.00014
Ca1 -0.00023 -0.00043 -0.00144
Ca2 -0.00083 0.00102 -0.00239
Ca3 0.03278 0.00071 0.00029
Ca4 0.00070 -0.00207 0.00363
Ca5 0.00034 0.00655 0.00111
Ca6 -0.00017 -0.00039 -0.00174
Ca7 0.00088 0.00106 -0.00107
Ca8 -0.09288 -0.00037 0.00098
Ca9 0.00082 -0.00092 -0.00686
Ca10 0.00222 -0.00529 0.00173

Ca8 moved by -0.01500 0.00000 0.00000; energy -37721.191234
H1 0.00093 0.00122 0.00294
H2 -0.00569 0.00042 0.00018
H3 -0.00003 -0.00001 0.00125
H4 -0.00999 0.00200 0.00255
H5 0.00286 -0.00022 -0.00020
H6 -0.00094 0.00102 0.00069
H7 0.00321 -0.00080 0.00011
H8 0.00018 -0.00072 -0.00054
H9 -0.00593 -0.00120 0.00092
H10 -0.00037 0.00013 -0.00047
H11 -0.00067 0.00193 0.00082
H12 -0.00042 0.00003 0.00158
H13 -0.00011 0.00075 0.00029
H14 -0.00065 0.00010 0.00087
H15 -0.00411 0.00068 0.00020
H16 0.00062 -0.00114 -0.00353
H17 0.00015 -0.00038 0.00116
H18 -0.00886 -0.00239 -0.00351
H19 -0.00662 0.00019 -0.00044
H20 -0.00072 -0.00137 -0.00008
H21 -0.00916 0.00019 -0.00079
H22 -0.00014 0.00019 -0.00045
H23 -0.00141 0.00075 0.00051
H24 0.00089 -0.00010 0.00072
H25 0.00143 -0.00011 0.00003
H26 0.00028 0.00036 0.00259
H27 -0.00008 0.00123 0.00052
H28 0.00027 -0.00020 0.00085
Mg1 0.00147 -0.00027 -0.00033
Mg2 -0.00400 -0.01244 -0.00718
Mg3 -0.00111 0.00136 0.00819
Mg4 -0.00043 -0.00608 0.00538
Mg5 -0.00076 -0.00047 0.00017
Mg6 -0.00281 0.01234 0.00484
Mg7 -0.00115 -0.00170 -0.00679
Mg8 -0.00079 0.00262 -0.00401
S1 0.00278 0.00143 -0.00082
S2 -0.00625 -0.00116 -0.00014
S3 -0.00237 -0.00007 -0.00041
S4 0.00389 -0.00059 -0.00034
Ca1 -0.00036 -0.00044 -0.00198
Ca2 0.00035 0.00075 -0.00209
Ca3 -0.03361 0.00083 0.00042
Ca4 -0.00090 -0.00098 -0.00680
Ca5 -0.00086 -0.00566 0.00134
Ca6 0.00003 -0.00019 -0.00151
Ca7 -0.00042 0.00121 -0.00131
Ca8 0.09369 0.00224 -0.00050
Ca9 -0.00015 -0.00198 0.00360
Ca10 -0.00118 0.00666 0.00153

Ca8 moved by 0.00303 0.01469 0.00000; energy -37721.191221
H1 -0.00265 0.00663 -0.00271
H2 0.00105 0.00976 -0.00002
H3 -0.00010 -0.00115 0.00166
H4 -0.00191 0.00695 0.00035
H5 -0.00042 -0.00020 0.00059
H6 -0.00161 -0.00052 -0.00136
H7 -0.00103 -0.00145 -0.00093
H8 0.00031 -0.00231 -0.00003
H9 0.00204 0.00732 0.00073
H10 -0.00146 -0.00280 0.00085
H11 -0.00069 -0.00399 0.00032
H12 0.00029 0.00168 0.00167
H13 0.00012 -0.00005 0.00059
H14 -0.00050 -0.00010 0.00083
H15 0.00105 0.00640 0.00121
H16 0.00214 0.00682 -0.00102
H17 0.00032 -0.00098 0.00180
H18 0.00556 0.00806 0.00110
H19 0.00142 0.00897 -0.00180
H20 0.00165 -0.00044 -0.00091
H21 0.00218 0.00619 -0.00158
H22 0.00176 -0.00198 0.00083
H23 -0.00002 -0.00126 0.00100
H24 -0.00031 0.00064 0.00023
H25 0.00008 -0.00135 0.00067
H26 -0.00017 0.00135 0.00193
H27 -0.00027 0.00069 0.00096
H28 0.00061 -0.00021 0.00086
Mg1 -0.00028 0.00581 -0.01153
Mg2 0.01188 0.01418 0.00462
Mg3 -0.00092 -0.00270 0.00388
Mg4 0.00241 0.00247 -0.00412
Mg5 -0.00021 -0.00113 -0.00086
Mg6 -0.01006 0.00874 0.00421
Mg7 0.00147 -0.00322 0.00655
Mg8 -0.00228 0.00273 -0.00306
S1 -0.00059 0.00042 -0.00235
S2 0.00024 0.00207 0.00222
S3 0.00098 -0.00205 -0.00510
S4 0.00027 0.00173 0.00091
Ca1 0.00045 0.00129 -0.00230
Ca2 -0.00083 0.00386 -0.00036
Ca3 0.00617 -0.00741 -0.00147
Ca4 -0.00108 -0.00519 0.00168
Ca5 0.00574 0.01151 0.00342
Ca6 -0.00079 0.00101 -0.00150
Ca7 0.00083 0.00349 -0.00133
Ca8 -0.01960 -0.09449 -0.00453
Ca9 0.00155 -0.00427 -0.00092
Ca10 -0.00477 0.00846 0.00414

Ca8 moved by -0.00303 -0.01469 0.00000; energy -37721.191197
H1 0.00273 -0.00622 0.00175
H2 -0.00114 -0.00898 0.00047
H3 0.00009 0.00087 0.00069
H4 0.00154 -0.00808 -0.00157
H5 0.00053 0.00001 -0.00091
H6 0.00113 0.00031 0.00168
H7 0.00022 -0.00030 0.00123
H8 -0.00056 0.00293 -0.00020
H9 -0.00248 -0.00664 0.00014
H10 0.00177 0.00309 -0.00174
H11 0.00016 0.00428 0.00026
H12 -0.00004 -0.00129 0.00155
H13 -0.00017 0.00118 -0.00014
H14 -0.00013 0.00003 0.00074
H15 -0.00059 -0.00556 -0.00060
H16 -0.00239 -0.00692 0.00045
H17 0.00011 0.00044 0.00055
H18 -0.00508 -0.00843 -0.00294
H19 -0.00111 -0.00766 0.00040
H20 -0.00151 -0.00017 0.00181
H21 -0.00163 -0.00682 -0.00042
H22 -0.00208 0.00236 -0.00171
H23 0.00003 0.00289 -0.00079
H24 0.00000 -0.00081 0.00101
H25 -0.00004 0.00172 -0.00059
H26 0.00009 -0.00092 0.00318
H27 0.00000 0.00204 0.00018
H28 0.00038 0.00013 0.00120
Mg1 -0.00032 -0.00607 0.01081
Mg2 -0.01288 -0.01377 -0.00822
Mg3 0.00134 0.00320 -0.00260
Mg4 -0.00240 -0.00779 0.00609
Mg5 0.00028 -0.00041 0.00089
Mg6 0.01120 -0.00866 -0.00526
Mg7 -0.00162 0.00171 -0.00531
Mg8 0.00212 -0.00332 0.00539
S1 0.00052 0.00239 0.00129
S2 -0.00200 -0.00450 -0.00276
S3 -0.00035 0.00222 0.00361
S4 0.00150 -0.00271 -0.00139
Ca1 -0.00102 -0.00215 -0.00110
Ca2 0.00035 -0.00209 -0.00412
Ca3 -0.00702 0.00900 0.00206
Ca4 0.00087 0.00214 -0.00477
Ca5 -0.00615 -0.01049 -0.00097
Ca6 0.00063 -0.00157 -0.00173
Ca7 -0.00037 -0.00121 -0.00106
Ca8 0.02062 0.09625 0.00665
Ca9 -0.00087 0.00137 -0.00227
Ca10 0.00573 -0.00704 -0.00091

Ca8 moved by 0.00279 0.00334 0.01436; energy -37721.191375
H1 -0.00397 0.00050 0.00236
H2 0.00094 0.00031 0.01341
H3 -0.00009 0.00076 -0.00039
H4 -0.00291 0.00195 0.00644
H5 -0.00035 -0.00020 0.00159
H6 -0.00087 -0.00143 -0.00212
H7 -0.00104 -0.00202 0.00220
H8 0.00019 -0.00039 0.00100
H9 -0.00107 0.00101 0.00649
H10 0.00005 -0.00045 -0.00007
H11 -0.00052 -0.00047 0.00178
H12 -0.00036 -0.00098 -0.00131
H13 -0.00066 0.00140 -0.00054
H14 0.00103 0.00183 -0.00194
H15 0.00290 0.00107 0.00673
H16 0.00313 0.00076 0.00417
H17 0.00031 0.00002 0.00055
H18 0.00644 0.00320 0.00704
H19 0.00132 0.00239 0.00728
H20 0.00098 -0.00135 -0.00098
H21 0.00199 0.00241 0.00529
H22 0.00015 0.00020 -0.00010
H23 0.00019 0.00150 0.00060
H24 -0.00029 0.00083 -0.00057
H25 -0.00019 -0.00005 0.00059
H26 0.00047 -0.00081 0.00006
H27 0.00047 0.00194 -0.00028
H28 -0.00089 0.00175 -0.00187
Mg1 -0.00029 -0.01034 0.00237
Mg2 0.00770 0.01178 -0.00210
Mg3 -0.00606 0.00335 0.00718
Mg4 -0.00275 -0.00473 -0.00149
Mg5 -0.00011 -0.00232 -0.00067
Mg6 -0.00599 0.00664 -0.00312
Mg7 0.00644 0.00267 0.01000
Mg8 0.00352 -0.00430 0.00112
S1 -0.00058 0.00004 -0.00288
S2 -0.00012 0.00271 -0.00931
S3 0.00091 -0.00368 -0.00475
S4 0.00031 0.00022 -0.00068
Ca1 0.00053 -0.00200 0.00100
Ca2 0.00175 0.00200 0.00261
Ca3 0.00570 -0.00274 -0.00697
Ca4 0.00463 0.00037 0.01068
Ca5 0.00103 0.00605 -0.00128
Ca6 -0.00090 -0.00034 0.00087
Ca7 -0.00183 0.00151 0.00244
Ca8 -0.01671 -0.02673 -0.06988
Ca9 -0.00428 0.00020 0.00777
Ca10 -0.00026 0.00396 -0.00030

Ca8 moved by -0.00279 -0.00334 -0.01436; energy -37721.191340
H1 0.00386 -0.00007 -0.00355
H2 -0.00103 0.00071 -0.01439
H3 0.00008 -0.00102 0.00273
H4 0.00244 -0.00303 -0.00757
H5 0.00047 0.00001 -0.00191
H6 0.00037 0.00123 0.00242
H7 0.00023 0.00030 -0.00192
H8 -0.00044 0.00103 -0.00122
H9 0.00118 0.00019 -0.00583
H10 0.00028 0.00076 -0.00083
H11 -0.00001 0.00077 -0.00120
H12 0.00060 0.00135 0.00453
H13 0.00060 -0.00026 0.00099
H14 -0.00165 -0.00190 0.00351
H15 -0.00257 -0.00007 -0.00615
H16 -0.00337 -0.00083 -0.00482
H17 0.00012 -0.00055 0.00179
H18 -0.00580 -0.00351 -0.00876
H19 -0.00101 -0.00240 -0.00846
H20 -0.00083 0.00076 0.00187
H21 -0.00141 -0.00269 -0.00717
H22 -0.00048 0.00020 -0.00080
H23 -0.00018 0.00012 -0.00035
H24 -0.00002 -0.00100 0.00181
H25 0.00023 0.00042 -0.00050
H26 -0.00055 0.00123 0.00504
H27 -0.00074 0.00079 0.00141
H28 0.00187 -0.00183 0.00394
Mg1 -0.00027 0.01002 -0.00297
Mg2 -0.00847 -0.01123 -0.00129
Mg3 0.00634 -0.00277 -0.00580
Mg4 0.00283 -0.00057 0.00338
Mg5 0.00018 0.00079 0.00072
Mg6 0.00697 -0.00649 0.00220
Mg7 -0.00641 -0.00408 -0.00862
Mg8 -0.00369 0.00366 0.00117
S1 0.00051 0.00278 0.00184
S2 -0.00160 -0.00508 0.00891
S3 -0.00029 0.00379 0.00329
S4 0.00146 -0.00120 0.00022
Ca1 -0.00109 0.00112 -0.00441
Ca2 -0.00221 -0.00022 -0.00705
Ca3 -0.00650 0.00435 0.00757
Ca4 -0.00491 -0.00342 -0.01396
Ca5 -0.00151 -0.00518 0.00368
Ca6 0.00074 -0.00022 -0.00411
Ca7 0.00227 0.00077 -0.00479
Ca8 0.01716 0.02820 0.07301
Ca9 0.00501 -0.00308 -0.01110
Ca10 0.00127 -0.00265 0.00351

Ca9 moved by 0.01500 0.00000 0.00000; energy -37721.191137
H1 -0.00348 0.00043 -0.00163
H2 0.00852 -0.00036 -0.00234
H3 -0.00028 0.00020 0.00131
H4 -0.00048 -0.00064 -0.00056
H5 -0.00005 -0.00101 -0.00178
H6 -0.00244 -0.00002 -0.00004
H7 -0.00067 -0.00067 -0.00025
H8 0.00012 0.00007 -0.00018
H9 -0.00059 0.00070 0.00009
H10 0.00096 0.00019 -0.00023
H11 -0.00048 0.00027 0.00050
H12 0.01707 0.00655 0.00724
H13 0.00036 0.00075 -0.00026
H14 0.00835 -0.00446 0.00002
H15 0.00068 0.00075 0.00024
H16 0.00561 -0.00042 0.00401
H17 0.00057 -0.00146 0.00159
H18 0.00048 -0.00018 -0.00104
H19 0.00025 0.00166 0.00122
H20 0.00570 0.00091 0.00031
H21 -0.00034 -0.00187 0.00086
H22 -0.00096 0.00035 -0.00055
H23 0.00017 0.00069 0.00011
H24 0.00864 0.00127 -0.00056
H25 -0.00009 0.00032 0.00038
H26 0.01412 -0.00459 -0.00211
H27 -0.00051 0.00150 0.00076
H28 -0.00354 0.00170 0.00069
Mg1 0.00143 -0.00855 -0.00027
Mg2 0.00168 -0.00009 -0.00135
Mg3 0.00190 -0.00084 -0.00738
Mg4 -0.00008 -0.00228 0.00084
Mg5 0.00024 0.00483 0.00233
Mg6 -0.00278 -0.00027 0.00024
Mg7 0.00155 0.00075 0.00844
Mg8 -0.00008 -0.00075 0.00131
S1 0.00648 0.00155 -0.00104
S2 -0.00376 -0.00117 0.00002
S3 -0.00229 0.00023 -0.00042
S4 0.00400 -0.00049 -0.00016
Ca1 0.00134 -0.00633 0.00214
Ca2 0.00046 0.00705 -0.00181
Ca3 0.00022 0.00004 0.00345
Ca4 0.03443 -0.00122 -0.00175
Ca5 -0.00136 0.00062 0.00072
Ca6 0.00165 0.00602 -0.00717
Ca7 0.00227 -0.00538 -0.00184
Ca8 0.00087 0.00180 -0.00448
Ca9 -0.10737 0.00130 -0.00155
Ca10 0.00150 0.00053 0.00194

Ca9 moved by -0.01500 0.00000 0.00000; energy -37721.191125
H1 0.00352 0.00009 0.00064
H2 -0.00937 0.00142 0.00320
H3 0.00027 -0.00046 0.00105
H4 0.00015 -0.00048 -0.00065
H5 0.00018 0.00081 0.00146
H6 0.00195 -0.00016 0.00037
H7 -0.00012 -0.00104 0.00055
H8 -0.00037 0.00057 -0.00004
H9 0.00065 0.00046 0.00061
H10 -0.00064 0.00013 -0.00066
H11 -0.00005 0.00004 0.00007
H12 -0.01779 -0.00675 -0.00457
H13 -0.00041 0.00038 0.00071
H14 -0.00885 0.00429 0.00161
H15 -0.00037 0.00026 0.00033
H16 -0.00596 0.00041 -0.00473
H17 -0.00014 0.00093 0.00076
H18 -0.00036 -0.00038 -0.00099
H19 0.00005 -0.00158 -0.00236
H20 -0.00552 -0.00146 0.00057
H21 0.00092 0.00216 -0.00248
H22 0.00064 0.00004 -0.00035
H23 -0.00016 0.00092 0.00012
H24 -0.00827 -0.00093 0.00186
H25 0.00014 0.00006 -0.00030
H26 -0.01335 0.00455 0.00671
H27 0.00023 0.00122 0.00039
H28 0.00460 -0.00183 0.00137
Mg1 -0.00200 0.00821 -0.00026
Mg2 -0.00240 0.00075 -0.00207
Mg3 -0.00146 0.00133 0.00868
Mg4 0.00019 -0.00300 0.00111
Mg5 -0.00018 -0.00635 -0.00231
Mg6 0.00376 0.00050 -0.00128
Mg7 -0.00172 -0.00229 -0.00721
Mg8 -0.00014 0.00017 0.00102
S1 -0.00657 0.00122 0.00001
S2 0.00200 -0.00126 -0.00057
S3 0.00290 -0.00002 -0.00094
S4 -0.00221 -0.00049 -0.00034
Ca1 -0.00190 0.00554 -0.00561
Ca2 -0.00093 -0.00531 -0.00271
Ca3 -0.00108 0.00157 -0.00280
Ca4 -0.03466 -0.00184 -0.00141
Ca5 0.00086 0.00022 0.00170
Ca6 -0.00183 -0.00653 0.00390
Ca7 -0.00181 0.00764 -0.00058
Ca8 -0.00009 -0.00046 0.00593
Ca9 0.10824 -0.00405 -0.00081
Ca10 -0.00049 0.00080 0.00129

Ca9 moved by 0.00303 0.01469 0.00000; energy -37721.191214
H1 0.00015 0.00250 -0.00133
H2 0.00238 0.00831 -0.00124
H3 0.00100 -0.00350 0.00179
H4 -0.00039 0.00032 -0.00075
H5 -0.00024 -0.00088 -0.00156
H6 -0.00056 -0.00059 0.00047
H7 0.00048 -0.00038 0.00134
H8 -0.00031 -0.00151 0.00079
H9 0.00023 0.00086 -0.00003
H10 -0.00018 -0.00302 -0.00139
H11 -0.00022 -0.00076 0.00055
H12 0.00971 0.00961 0.00543
H13 -0.00025 -0.00130 0.00114
H14 -0.00401 0.02361 -0.00106
H15 -0.00012 0.00078 0.00007
H16 0.00124 0.00650 -0.00081
H17 0.00001 -0.00431 0.00090
H18 0.00027 0.00070 -0.00097
H19 0.00041 0.00001 -0.00090
H20 0.00108 -0.00013 0.00119
H21 -0.00237 -0.00015 0.00235
H22 -0.00004 -0.00149 -0.00065
H23 0.00002 0.00006 0.00078
H24 0.00380 0.00911 0.00032
H25 -0.00017 -0.00107 0.00063
H26 -0.00316 0.00793 0.00376
H27 -0.00002 -0.00010 0.00096
H28 0.00009 -0.00068 0.00094
Mg1 -0.00696 0.00716 0.00514
Mg2 0.00071 0.00053 -0.00206
Mg3 -0.00074 -0.00259 0.00364
Mg4 -0.00112 -0.00050 0.00079
Mg5 0.00374 0.00855 0.00309
Mg6 -0.00060 0.00465 -0.01393
Mg7 0.00154 -0.00313 0.00670
Mg8 0.00110 0.00191 0.00054
S1 0.00108 0.00639 0.00225
S2 -0.00136 -0.00270 -0.00153
S3 -0.00018 0.00213 -0.00124
S4 0.00135 -0.00351 -0.00546
Ca1 -0.00456 0.00371 -0.00707
Ca2 0.00720 0.01345 -0.00019
Ca3 -0.00078 -0.00197 0.00291
Ca4 0.00645 -0.01020 -0.00359
Ca5 -0.00111 0.00154 0.00150
Ca6 0.00786 0.00875 -0.01103
Ca7 -0.00610 0.00907 0.00107
Ca8 0.00101 -0.00203 0.00191
Ca9 -0.01868 -0.09380 0.00219
Ca10 0.00129 0.00211 0.00162

Ca9 moved by -0.00303 -0.01469 0.00000; energy -37721.191262
H1 -0.00005 -0.00198 0.00040
H2 -0.00233 -0.00752 0.00150
H3 -0.00102 0.00327 0.00056
H4 0.00004 -0.00145 -0.00045
H5 0.00035 0.00069 0.00123
H6 0.00008 0.00039 -0.00014
H7 -0.00128 -0.00136 -0.00105
H8 0.00005 0.00215 -0.00102
H9 -0.00017 0.00029 0.00075
H10 0.00050 0.00331 0.00049
H11 -0.00030 0.00107 0.00002
H12 -0.00991 -0.00942 -0.00244
H13 0.00021 0.00244 -0.00069
H14 0.00292 -0.02194 0.00243
H15 0.00043 0.00023 0.00051
H16 -0.00151 -0.00657 0.00004
H17 0.00041 0.00379 0.00144
H18 -0.00014 -0.00126 -0.00106
H19 -0.00011 0.00007 -0.00024
H20 -0.00093 -0.00125 -0.00008
H21 0.00300 0.00041 -0.00400
H22 -0.00028 0.00189 -0.00024
H23 0.00000 0.00156 -0.00055
H24 -0.00358 -0.00873 0.00102
H25 0.00022 0.00146 -0.00055
H26 0.00305 -0.00743 0.00137
H27 -0.00026 0.00283 0.00018
H28 0.00091 0.00062 0.00112
Mg1 0.00628 -0.00745 -0.00572
Mg2 -0.00145 0.00016 -0.00139
Mg3 0.00117 0.00315 -0.00229
Mg4 0.00124 -0.00480 0.00116
Mg5 -0.00357 -0.01002 -0.00305
Mg6 0.00162 -0.00455 0.01310
Mg7 -0.00172 0.00166 -0.00543
Mg8 -0.00134 -0.00251 0.00178
S1 -0.00117 -0.00355 -0.00331
S2 -0.00040 0.00028 0.00100
S3 0.00078 -0.00192 -0.00017
S4 0.00042 0.00256 0.00506
Ca1 0.00394 -0.00453 0.00365
Ca2 -0.00781 -0.01187 -0.00433
Ca3 -0.00007 0.00357 -0.00234
Ca4 -0.00666 0.00716 0.00045
Ca5 0.00060 -0.00069 0.00095
Ca6 -0.00787 -0.00921 0.00768
Ca7 0.00664 -0.00689 -0.00347
Ca8 -0.00023 0.00336 -0.00050
Ca9 0.01958 0.08932 -0.00498
Ca10 -0.00026 -0.00079 0.00162

Ca9 moved by 0.00279 0.00334 0.01436; energy -37721.191288
H1 -0.00106 0.00137 -0.00146
H2 -0.00046 0.00310 0.00830
H3 -0.00001 -0.00058 0.00199
H4 0.00052 -0.00165 -0.00284
H5 -0.00073 -0.00159 -0.00224
H6 -0.00039 -0.00029 0.00204
H7 -0.00157 0.00110 -0.00089
H8 -0.00024 0.00109 -0.00138
H9 0.00039 0.00094 -0.00176
H10 0.00029 -0.00067 -0.00032
H11 -0.00022 0.00073 -0.00086
H12 0.01201 0.00608 0.01246
H13 -0.00017 0.00061 0.00107
H14 -0.00051 0.00170 0.00662
H15 -0.00012 0.00108 -0.00233
H16 0.00337 -0.00270 0.02894
H17 0.00024 -0.00097 0.00229
H18 -0.00063 -0.00140 -0.00397
H19 0.00040 -0.00109 -0.00186
H20 0.00157 0.00164 0.00671
H21 0.00218 0.00278 -0.00171
H22 -0.00026 -0.00019 -0.00046
H23 -0.00048 0.00159 -0.00064
H24 0.00208 0.00256 0.00708
H25 0.00046 0.00021 -0.00074
H26 -0.00310 0.00297 0.00938
H27 0.00009 0.00108 0.00102
H28 -0.00013 -0.00062 0.00323
Mg1 -0.00330 0.00647 -0.00092
Mg2 -0.00057 -0.00154 -0.00179
Mg3 -0.00634 0.00383 0.00622
Mg4 -0.00120 -0.00200 0.00309
Mg5 0.00240 0.00470 0.00077
Mg6 0.00015 -0.01098 0.00564
Mg7 0.00747 0.00362 0.00974
Mg8 0.00128 -0.00063 0.00336
S1 0.00102 0.00487 -0.00734
S2 -0.00114 -0.00251 -0.00206
S3 -0.00013 0.00079 -0.00185
S4 0.00122 -0.00518 -0.00555
Ca1 0.00324 -0.00715 -0.00235
Ca2 0.00134 0.00592 -0.00496
Ca3 0.00221 0.00195 0.00904
Ca4 0.00637 -0.00534 -0.00970
Ca5 0.00143 0.00056 0.00554
Ca6 -0.00348 -0.00436 -0.00621
Ca7 -0.00070 0.00375 -0.00359
Ca8 -0.00444 0.00189 0.01032
Ca9 -0.01917 -0.01800 -0.08118
Ca10 -0.00114 0.00044 0.00607

Ca9 moved by -0.00279 -0.00334 -0.01436; energy -37721.191349
H1 0.00112 -0.00085 0.00052
H2 0.00027 -0.00231 -0.00781
H3 0.00001 0.00032 0.00037
H4 -0.00086 0.00053 0.00164
H5 0.00083 0.00138 0.00191
H6 -0.00009 0.00009 -0.00170
H7 0.00076 -0.00280 0.00118
H8 -0.00001 -0.00046 0.00117
H9 -0.00034 0.00022 0.00248
H10 0.00003 0.00096 -0.00057
H11 -0.00031 -0.00042 0.00143
H12 -0.01236 -0.00600 -0.00947
H13 0.00013 0.00052 -0.00063
H14 -0.00006 -0.00197 -0.00506
H15 0.00043 -0.00008 0.00294
H16 -0.00344 0.00229 -0.02746
H17 0.00019 0.00045 0.00005
H18 0.00077 0.00084 0.00194
H19 -0.00009 0.00116 0.00072
H20 -0.00142 -0.00216 -0.00580
H21 -0.00157 -0.00250 0.00013
H22 -0.00006 0.00059 -0.00041
H23 0.00049 0.00001 0.00087
H24 -0.00227 -0.00261 -0.00577
H25 -0.00042 0.00018 0.00081
H26 0.00303 -0.00254 -0.00430
H27 -0.00037 0.00165 0.00011
H28 0.00113 0.00055 -0.00116
Mg1 0.00267 -0.00685 0.00027
Mg2 -0.00014 0.00222 -0.00166
Mg3 0.00691 -0.00335 -0.00496
Mg4 0.00134 -0.00331 -0.00114
Mg5 -0.00227 -0.00621 -0.00079
Mg6 0.00081 0.01108 -0.00655
Mg7 -0.00784 -0.00520 -0.00863
Mg8 -0.00153 0.00005 -0.00105
S1 -0.00114 -0.00202 0.00587
S2 -0.00062 0.00009 0.00151
S3 0.00075 -0.00058 0.00043
S4 0.00055 0.00430 0.00512
Ca1 -0.00386 0.00634 -0.00102
Ca2 -0.00185 -0.00415 0.00049
Ca3 -0.00307 -0.00038 -0.00835
Ca4 -0.00657 0.00230 0.00655
Ca5 -0.00194 0.00030 -0.00312
Ca6 0.00333 0.00376 0.00306
Ca7 0.00117 -0.00145 0.00122
Ca8 0.00515 -0.00059 -0.00879
Ca9 0.02046 0.01571 0.07628
Ca10 0.00217 0.00089 -0.00285

Ca10 moved by 0.01500 0.00000 0.00000; energy -37721.191260
H1 0.00078 -0.00043 -0.00054
H2 -0.00036 0.00241 0.00183
H3 0.00005 -0.00008 0.00070
H4 0.00572 -0.00065 -0.00081
H5 0.00311 -0.00176 -0.00083
H6 -0.00018 -0.00035 0.00048
H7 0.00237 -0.00103 0.00020
H8 0.00777 -0.00099 0.00056
H9 0.00064 -0.00106 0.00015
H10 -0.00282 0.00005 -0.00033
H11 0.00684 0.00107 -0.00010
H12 -0.00097 0.00034 0.00182
H13 0.00004 0.00080 0.00005
H14 -0.00081 0.00046 0.00167
H15 0.00005 0.00134 0.00058
H16 -0.00060 -0.00033 -0.00019
H17 0.00046 -0.00026 0.00153
H18 -0.00191 -0.00019 -0.00097
H19 0.00842 -0.00168 -0.00181
H20 0.00002 0.00016 -0.00013
H21 -0.00148 0.00046 -0.00065
H22 0.00971 -0.00015 -0.00127
H23 -0.00263 0.00105 0.00009
H24 0.00020 -0.00064 -0.00093
H25 0.00780 -0.00034 -0.00040
H26 0.00096 0.00015 0.00252
H27 0.00024 0.00109 0.00067
H28 0.00054 -0.00079 0.00017
Mg1 0.00108 0.00017 -0.00784
Mg2 -0.00037 0.00541 -0.00498
Mg3 -0.00474 0.00022 0.00093
Mg4 -0.00004 0.00195 0.00553
Mg5 0.00293 -0.00036 0.01227
Mg6 0.00091 -0.00490 0.00173
Mg7 0.00429 -0.00080 0.00046
Mg8 0.00041 -0.00280 -0.00138
S1 0.00426 0.00141 0.00011
S2 -0.00100 -0.00022 -0.00039
S3 0.00496 0.00020 -0.00125
S4 0.00117 -0.00130 -0.00014
Ca1 0.00303 -0.00054 -0.00173
Ca2 0.00021 0.00069 -0.00209
Ca3 -0.00038 0.00614 -0.00046
Ca4 -0.00117 -0.00190 0.00045
Ca5 0.03193 -0.00006 0.00101
Ca6 -0.00376 -0.00035 -0.00151
Ca7 0.00003 0.00120 -0.00101
Ca8 0.00207 -0.00507 0.00091
Ca9 0.00132 -0.00086 -0.00366
Ca10 -0.09110 0.00313 -0.00102

Ca10 moved by -0.01500 0.00000 0.00000; energy -37721.191245
H1 -0.00068 0.00094 -0.00040
H2 0.00028 -0.00167 -0.00147
H3 -0.00005 -0.00019 0.00165
H4 -0.00606 -0.00044 -0.00043
H5 -0.00346 0.00137 0.00029
H6 -0.00031 0.00014 -0.00016
H7 -0.00317 -0.00070 0.00010
H8 -0.00869 0.00203 -0.00106
H9 -0.00057 0.00221 0.00057
H10 0.00312 0.00026 -0.00057
H11 -0.00677 -0.00035 0.00054
H12 0.00122 0.00004 0.00141
H13 -0.00010 0.00033 0.00041
H14 0.00018 -0.00053 -0.00011
H15 0.00025 -0.00033 0.00000
H16 0.00037 0.00027 -0.00038
H17 -0.00004 -0.00027 0.00081
H18 0.00204 -0.00037 -0.00105
H19 -0.00747 0.00142 0.00031
H20 0.00013 -0.00076 0.00104
H21 0.00207 -0.00019 -0.00094
H22 -0.01004 0.00053 0.00043
H23 0.00265 0.00056 0.00014
H24 -0.00052 0.00047 0.00217
H25 -0.00775 0.00068 0.00042
H26 -0.00105 0.00029 0.00257
H27 -0.00050 0.00164 0.00047
H28 0.00046 0.00071 0.00189
Mg1 -0.00165 -0.00058 0.00721
Mg2 -0.00032 -0.00471 0.00154
Mg3 0.00517 0.00032 0.00030
Mg4 0.00012 -0.00719 -0.00357
Mg5 -0.00288 -0.00121 -0.01237
Mg6 0.00005 0.00507 -0.00271
Mg7 -0.00445 -0.00069 0.00082
Mg8 -0.00060 0.00225 0.00373
S1 -0.00462 0.00129 -0.00090
S2 -0.00075 -0.00218 -0.00013
S3 -0.00406 -0.00009 0.00013
S4 0.00060 0.00034 -0.00034
Ca1 -0.00362 -0.00032 -0.00167
Ca2 -0.00069 0.00108 -0.00240
Ca3 -0.00046 -0.00457 0.00106
Ca4 0.00098 -0.00115 -0.00357
Ca5 -0.03241 0.00091 0.00133
Ca6 0.00362 -0.00020 -0.00178
Ca7 0.00043 0.00106 -0.00137
Ca8 -0.00132 0.00636 0.00050
Ca9 -0.00067 -0.00204 0.00045
Ca10 0.09201 -0.00186 0.00502

Ca10 moved by 0.00303 0.01469 0.00000; energy -37721.191432
H1 -0.00051 -0.00294 -0.00132
H2 0.00000 -0.00039 -0.00032
H3 -0.00003 0.00019 0.00110
H4 0.00076 0.00162 -0.00010
H5 -0.00001 0.00493 -0.00078
H6 -0.00060 -0.00064 0.00117
H7 -0.00004 -0.00764 0.00242
H8 -0.00111 0.00739 -0.00004
H9 -0.00042 -0.00281 0.00013
H10 0.00024 0.00336 -0.00060
H11 0.00276 0.00656 0.00096
H12 0.00005 -0.00032 0.00163
H13 0.00086 0.00046 -0.00116
H14 -0.00028 0.00066 0.00140
H15 0.00089 -0.00135 0.00055
H16 0.00037 -0.00212 -0.00045
H17 0.00034 -0.00016 0.00089
H18 -0.00027 -0.00074 -0.00028
H19 -0.00013 0.00691 -0.00025
H20 0.00041 -0.00059 0.00126
H21 0.00002 -0.00172 -0.00014
H22 0.00123 0.00736 -0.00164
H23 -0.00060 0.00116 -0.00117
H24 -0.00007 -0.00018 -0.00066
H25 0.00200 0.00928 0.00315
H26 0.00002 -0.00041 0.00298
H27 -0.00095 0.00141 -0.00063
H28 0.00025 0.00076 0.00178
Mg1 -0.00040 -0.00201 0.00178
Mg2 0.00372 0.00750 -0.00562
Mg3 -0.00039 0.00641 -0.01124
Mg4 0.00597 0.00591 0.00627
Mg5 0.00153 -0.00521 0.00537
Mg6 -0.00386 0.00373 -0.00324
Mg7 0.00033 0.00064 -0.00078
Mg8 -0.00490 0.00516 0.00431
S1 0.00116 0.00718 0.00024
S2 0.00012 -0.00302 0.00086
S3 0.00107 0.00605 -0.00006
S4 -0.00013 -0.00476 -0.00031
Ca1 0.00034 -0.00221 -0.00135
Ca2 -0.00042 0.00053 -0.00268
Ca3 0.00499 0.01229 0.00205
Ca4 -0.00021 -0.00041 -0.00152
Ca5 0.00644 -0.00748 0.00121
Ca6 -0.00073 -0.00323 0.00383
Ca7 0.00048 0.00088 -0.00183
Ca8 -0.00509 0.00842 0.00319
Ca9 0.00040 0.00015 -0.00258
Ca10 -0.01561 -0.06657 -0.00775

Ca10 moved by -0.00303 -0.01469 0.00000; energy -37721.191408
H1 0.00058 0.00348 0.00041
H2 -0.00008 0.00111 0.00069
H3 0.00003 -0.00045 0.00124
H4 -0.00112 -0.00367 -0.00090
H5 -0.00017 -0.00539 0.00031
H6 0.00010 0.00044 -0.00083
H7 -0.00074 0.00578 -0.00205
H8 0.00077 -0.00669 -0.00020
H9 0.00047 0.00398 0.00058
H10 0.00008 -0.00305 -0.00029
H11 -0.00280 -0.00582 -0.00047
H12 0.00020 0.00070 0.00160
H13 -0.00091 0.00067 0.00161
H14 -0.00035 -0.00073 0.00017
H15 -0.00057 0.00238 0.00001
H16 -0.00059 0.00203 -0.00011
H17 0.00008 -0.00037 0.00145
H18 0.00040 0.00016 -0.00175
H19 0.00047 -0.00688 -0.00090
H20 -0.00026 -0.00001 -0.00034
H21 0.00057 0.00200 -0.00144
H22 -0.00155 -0.00694 0.00079
H23 0.00061 0.00046 0.00141
H24 -0.00025 0.00001 0.00190
H25 -0.00195 -0.00820 -0.00257
H26 -0.00011 0.00083 0.00214
H27 0.00068 0.00132 0.00177
H28 0.00075 -0.00084 0.00029
Mg1 -0.00019 0.00165 -0.00233
Mg2 -0.00428 -0.00678 0.00216
Mg3 0.00083 -0.00598 0.01268
Mg4 -0.00580 -0.01109 -0.00423
Mg5 -0.00144 0.00372 -0.00531
Mg6 0.00471 -0.00356 0.00222
Mg7 -0.00049 -0.00212 0.00204
Mg8 0.00467 -0.00572 -0.00194
S1 -0.00123 -0.00443 -0.00127
S2 -0.00187 0.00062 -0.00138
S3 -0.00054 -0.00588 -0.00139
S4 0.00190 0.00380 -0.00018
Ca1 -0.00094 0.00134 -0.00207
Ca2 -0.00006 0.00124 -0.00181
Ca3 -0.00591 -0.01079 -0.00141
Ca4 0.00002 -0.00263 -0.00164
Ca5 -0.00696 0.00834 0.00122
Ca6 0.00060 0.00265 -0.00709
Ca7 -0.00002 0.00138 -0.00056
Ca8 0.00592 -0.00719 -0.00176
Ca9 0.00027 -0.00305 -0.00066
Ca10 0.01646 0.06818 0.01019

Ca10 moved by 0.00279 0.00334 0.01436; energy -37721.191259
H1 0.00034 -0.00084 -0.00086
H2 0.00005 -0.00052 -0.00097
H3 0.00105 -0.00016 -0.00153
H4 0.00071 0.00073 0.00645
H5 -0.00168 -0.00091 0.00560
H6 0.00012 0.00029 -0.00063
H7 0.00026 0.00087 0.00149
H8 0.00111 0.00193 0.00736
H9 0.00001 0.00050 0.00141
H10 -0.00027 0.00156 -0.00109
H11 0.00013 0.00154 0.00772
H12 0.00007 0.00161 -0.00067
H13 0.00066 -0.00038 -0.00137
H14 0.00001 -0.00041 -0.00090
H15 0.00049 0.00070 0.00157
H16 -0.00043 -0.00056 -0.00046
H17 -0.00111 -0.00027 -0.00194
H18 -0.00019 -0.00019 0.00255
H19 0.00142 0.00108 0.00700
H20 -0.00027 0.00039 -0.00062
H21 -0.00029 0.00034 -0.00060
H22 0.00240 0.00344 0.00630
H23 -0.00017 0.00045 0.00182
H24 -0.00030 -0.00110 -0.00200
H25 0.00171 0.00547 0.00926
H26 0.00002 0.00112 0.00071
H27 -0.00076 0.00034 -0.00099
H28 0.00082 -0.00158 -0.00249
Mg1 -0.00792 0.00407 0.00890
Mg2 -0.00210 -0.00011 -0.00283
Mg3 -0.00025 -0.00947 0.00290
Mg4 0.00503 0.00288 0.00029
Mg5 0.01244 0.00189 0.01603
Mg6 0.00173 -0.00349 0.00005
Mg7 0.00027 -0.00638 -0.00128
Mg8 -0.00431 0.00318 -0.00032
S1 0.00006 0.00305 0.00508
S2 -0.00059 0.00012 -0.00016
S3 0.00220 0.00181 0.00469
S4 0.00065 -0.00168 -0.00095
Ca1 0.00016 0.00302 0.00167
Ca2 -0.00025 -0.00024 0.00008
Ca3 0.00033 0.00492 -0.00288
Ca4 -0.00049 -0.00092 0.00317
Ca5 0.00581 -0.00141 -0.00752
Ca6 -0.00051 0.00477 0.01355
Ca7 0.00026 -0.00178 0.00398
Ca8 -0.00055 0.00408 -0.00119
Ca9 0.00079 -0.00107 0.00231
Ca10 -0.01868 -0.02267 -0.08770

Ca10 moved by -0.00279 -0.00334 -0.01436; energy -37721.191202
H1 -0.00024 0.00138 -0.00008
H2 -0.00013 0.00125 0.00132
H3 -0.00106 -0.00011 0.00388
H4 -0.00105 -0.00183 -0.00765
H5 0.00154 0.00056 -0.00619
H6 -0.00061 -0.00050 0.00094
H7 -0.00107 -0.00259 -0.00121
H8 -0.00143 -0.00123 -0.00766
H9 0.00005 0.00067 -0.00069
H10 0.00058 -0.00125 0.00019
H11 -0.00069 -0.00123 -0.00712
H12 0.00019 -0.00122 0.00389
H13 -0.00070 0.00151 0.00183
H14 -0.00064 0.00034 0.00247
H15 -0.00018 0.00032 -0.00099
H16 0.00019 0.00050 -0.00011
H17 0.00153 -0.00027 0.00428
H18 0.00032 -0.00036 -0.00457
H19 -0.00105 -0.00105 -0.00829
H20 0.00042 -0.00098 0.00152
H21 0.00088 -0.00006 -0.00099
H22 -0.00281 -0.00303 -0.00838
H23 0.00019 0.00116 -0.00157
H24 -0.00002 0.00093 0.00323
H25 -0.00168 -0.00450 -0.00875
H26 -0.00010 -0.00068 0.00439
H27 0.00049 0.00238 0.00213
H28 0.00017 0.00150 0.00455
Mg1 0.00748 -0.00449 -0.00961
Mg2 0.00140 0.00078 -0.00057
Mg3 0.00065 0.00988 -0.00161
Mg4 -0.00491 -0.00809 0.00164
Mg5 -0.01267 -0.00347 -0.01636
Mg6 -0.00076 0.00366 -0.00101
Mg7 -0.00041 0.00485 0.00256
Mg8 0.00410 -0.00375 0.00264
S1 -0.00030 -0.00029 -0.00589
S2 -0.00116 -0.00250 -0.00036
S3 -0.00119 -0.00174 -0.00554
S4 0.00112 0.00072 0.00048
Ca1 -0.00074 -0.00387 -0.00507
Ca2 -0.00023 0.00202 -0.00456
Ca3 -0.00116 -0.00333 0.00349
Ca4 0.00030 -0.00214 -0.00628
Ca5 -0.00631 0.00229 0.00988
Ca6 0.00033 -0.00520 -0.01651
Ca7 0.00019 0.00405 -0.00636
Ca8 0.00129 -0.00276 0.00262
Ca9 -0.00013 -0.00183 -0.00551
Ca10 0.02005 0.02362 0.09157
```

The force constants are Φ(iα, jβ) = −ΔF(jβ)/Δu(iα), with the forces at rest taken off. In the first cell the force on H1 changes by -0.03929 eV/Å along its shift, so its spring that way is 0.03929/0.015 = 2.619 eV/Å² from this one sense. The two senses are averaged, and symmetry supplies the other atoms.

An exact Φ is symmetric, and each row sums to zero over the atoms, since moving the whole crystal costs nothing. The raw one is asymmetric by 9.5e-05 eV/Å² in root mean square and 0.0027 at most, and its sums miss zero by up to 0.00053. Both faults were taken out. That repair, weighted by the masses and applied to a mode's eigenvector, measures the mode's noise, which is taken as no less than the root-mean-square asymmetry divided by the mode's mean mass, weighted by the squared displacements. For the lowest mode its size is 0.000124 eV/Å²/amu, which is worth 521.47 × √0.000124 = 5.8 cm⁻¹. A mode whose frequency is under its own noise can't be told from zero.

Each site's own block of Φ gives the springs that hold it when all other atoms stand still, and the frequencies at which it would rattle alone:

| Site | Atoms | Principal springs (eV/Å²) | Lone frequencies (cm⁻¹) |
| --- | --- | --- | --- |
| H1 | 1 | 2.02 2.68 5.42 | 739 850 1209 |
| H2 | 1 | 2.83 3.21 3.91 | 873 930 1027 |
| H3 | 1 | 2.99 3.74 5.19 | 898 1004 1183 |
| H4 | 1 | 2.77 3.28 4.52 | 864 940 1105 |
| H5 | 1 | 2.11 2.50 5.87 | 755 821 1259 |
| H6 | 1 | 2.38 2.67 5.42 | 801 848 1209 |
| H7 | 1 | 1.32 1.90 9.82 | 596 716 1628 |
| H8 | 1 | 1.23 2.96 5.07 | 576 893 1170 |
| H9 | 1 | 2.44 3.97 7.50 | 812 1035 1423 |
| H10 | 1 | 1.52 2.90 3.63 | 641 885 989 |
| H11 | 1 | 1.55 2.85 4.82 | 648 876 1141 |
| H12 | 1 | 2.21 4.04 4.35 | 772 1044 1083 |
| H13 | 1 | 3.54 4.57 6.15 | 978 1110 1288 |
| H14 | 1 | 2.04 3.39 4.76 | 741 956 1133 |
| H15 | 1 | 2.30 3.59 7.97 | 788 984 1466 |
| H16 | 1 | 2.05 2.65 5.36 | 744 845 1202 |
| H17 | 1 | 2.97 3.94 5.52 | 896 1031 1220 |
| H18 | 1 | 2.84 3.29 4.52 | 876 942 1105 |
| H19 | 1 | 2.73 3.08 4.39 | 858 912 1089 |
| H20 | 1 | 2.24 2.71 5.23 | 777 855 1188 |
| H21 | 1 | 1.37 2.24 7.81 | 607 777 1452 |
| H22 | 1 | 1.52 2.99 3.72 | 640 898 1002 |
| H23 | 1 | 2.63 3.20 3.71 | 842 929 1001 |
| H24 | 1 | 2.59 3.22 3.84 | 836 931 1018 |
| H25 | 1 | 2.61 2.77 3.72 | 840 865 1002 |
| H26 | 1 | 2.51 3.67 3.83 | 823 995 1016 |
| H27 | 1 | 3.59 4.41 5.93 | 984 1091 1264 |
| H28 | 1 | 2.02 3.35 4.60 | 738 951 1114 |
| Mg1 | 1 | 3.92 5.13 9.16 | 210 239 320 |
| Mg2 | 1 | 5.75 8.29 9.86 | 254 305 332 |
| Mg3 | 1 | 5.76 6.23 7.20 | 254 264 284 |
| Mg4 | 1 | 2.05 2.90 12.64 | 151 180 376 |
| Mg5 | 1 | 4.17 4.93 10.66 | 216 235 345 |
| Mg6 | 1 | 6.43 7.95 9.36 | 268 298 324 |
| Mg7 | 1 | 5.75 6.42 7.39 | 254 268 288 |
| Mg8 | 1 | 3.26 3.95 12.84 | 191 210 379 |
| S1 | 1 | 3.70 7.36 7.53 | 177 250 253 |
| S2 | 1 | 4.26 6.49 7.76 | 190 235 257 |
| S3 | 1 | 3.78 7.68 7.81 | 179 255 257 |
| S4 | 1 | 4.67 6.50 7.46 | 199 235 252 |
| Ca1 | 1 | 6.41 10.47 11.14 | 209 266 275 |
| Ca2 | 1 | 4.10 5.56 6.87 | 167 194 216 |
| Ca3 | 1 | 5.39 6.62 8.11 | 191 212 235 |
| Ca4 | 1 | 5.51 6.35 7.13 | 193 208 220 |
| Ca5 | 1 | 5.10 6.01 6.68 | 186 202 213 |
| Ca6 | 1 | 6.41 7.03 8.51 | 209 218 240 |
| Ca7 | 1 | 4.48 6.10 7.46 | 174 203 225 |
| Ca8 | 1 | 4.80 6.21 6.58 | 180 205 211 |
| Ca9 | 1 | 5.46 6.31 7.22 | 192 207 221 |
| Ca10 | 1 | 4.39 6.05 6.35 | 173 203 208 |

### The modes

Dividing Φ by the square roots of the two masses gives the dynamical matrix, whose eigenvalues are the squared frequencies. Three are the crystal's rigid translations, which leaves 147 optical modes. The matrix was first split by the point group's representations, so that each mode has a label however close two frequencies lie. By symmetry the optical modes are 147A, allowed in both Raman and infrared spectra.

For the highest mode the eigenvalue is 10.1251 eV/Å²/amu, and 521.47 × √10.1251 = 1659.3 cm⁻¹. These are transverse frequencies, without the field of a long polar wave. The number of atoms that take part is the inverse of the sum of the squares of their shares of the kinetic energy.

| Mode | cm⁻¹ | THz | Symmetry | Allowed in | Atoms taking part | Kinetic energy and motion |
| --- | --- | --- | --- | --- | --- | --- |
| 1 | 71.9 | 2.16 | A | Raman and infrared | 2.6 | Mg 72%, Ca 24% |
| 2 | 101.0 | 3.03 | A | Raman and infrared | 10.9 | Ca 52%, Mg 28%, S 18% |
| 3 | 102.3 | 3.07 | A | Raman and infrared | 10.9 | Ca 43%, Mg 42% |
| 4 | 107.4 | 3.22 | A | Raman and infrared | 19.0 | Ca 37%, Mg 35%, S 22% |
| 5 | 112.4 | 3.37 | A | Raman and infrared | 10.7 | Ca 66%, Mg 23% |
| 6 | 120.4 | 3.61 | A | Raman and infrared | 10.4 | Ca 71%, Mg 20% |
| 7 | 121.7 | 3.65 | A | Raman and infrared | 8.7 | Ca 54%, Mg 40% |
| 8 | 123.9 | 3.71 | A | Raman and infrared | 10.1 | Ca 55%, Mg 29% |
| 9 | 129.5 | 3.88 | A | Raman and infrared | 10.7 | Mg 45%, Ca 44% |
| 10 | 135.8 | 4.07 | A | Raman and infrared | 15.1 | Ca 54%, Mg 30% |
| 11 | 137.3 | 4.12 | A | Raman and infrared | 8.4 | Ca 82% |
| 12 | 139.4 | 4.18 | A | Raman and infrared | 14.2 | Ca 63%, Mg 22% |
| 13 | 142.0 | 4.26 | A | Raman and infrared | 11.1 | Ca 67%, Mg 19% |
| 14 | 146.8 | 4.40 | A | Raman and infrared | 16.7 | Ca 58%, Mg 24%, S 15% |
| 15 | 148.6 | 4.45 | A | Raman and infrared | 9.8 | Ca 77% |
| 16 | 152.5 | 4.57 | A | Raman and infrared | 12.0 | Ca 71% |
| 17 | 156.3 | 4.69 | A | Raman and infrared | 10.1 | Ca 78% |
| 18 | 159.4 | 4.78 | A | Raman and infrared | 16.6 | Ca 44%, Mg 33%, S 21% |
| 19 | 162.2 | 4.86 | A | Raman and infrared | 13.3 | Ca 61%, Mg 19%, S 18% |
| 20 | 163.0 | 4.89 | A | Raman and infrared | 14.7 | Ca 57%, Mg 31% |
| 21 | 165.6 | 4.96 | A | Raman and infrared | 10.4 | Ca 40%, S 40%, Mg 18% |
| 22 | 169.5 | 5.08 | A | Raman and infrared | 13.7 | Ca 58%, Mg 24%, S 17% |
| 23 | 170.2 | 5.10 | A | Raman and infrared | 8.9 | Ca 68%, Mg 21% |
| 24 | 173.3 | 5.20 | A | Raman and infrared | 13.2 | Ca 58%, S 21%, Mg 19% |
| 25 | 174.9 | 5.24 | A | Raman and infrared | 13.1 | Ca 51%, Mg 28%, S 20% |
| 26 | 175.9 | 5.27 | A | Raman and infrared | 10.1 | Ca 70%, Mg 16% |
| 27 | 180.3 | 5.41 | A | Raman and infrared | 8.8 | Ca 58%, Mg 21%, S 20% |
| 28 | 185.7 | 5.57 | A | Raman and infrared | 11.2 | Ca 47%, S 30%, Mg 22% |
| 29 | 186.6 | 5.59 | A | Raman and infrared | 11.9 | Ca 46%, Mg 38% |
| 30 | 187.8 | 5.63 | A | Raman and infrared | 15.6 | Ca 49%, Mg 39% |
| 31 | 194.0 | 5.82 | A | Raman and infrared | 14.6 | Ca 46%, Mg 29%, S 23% |
| 32 | 195.7 | 5.87 | A | Raman and infrared | 12.4 | S 36%, Mg 34%, Ca 29% |
| 33 | 201.6 | 6.04 | A | Raman and infrared | 9.3 | Mg 49%, Ca 43% |
| 34 | 202.8 | 6.08 | A | Raman and infrared | 11.1 | Ca 50%, S 31%, Mg 18% |
| 35 | 206.2 | 6.18 | A | Raman and infrared | 14.4 | Ca 49%, S 26%, Mg 24% |
| 36 | 207.9 | 6.23 | A | Raman and infrared | 13.9 | Mg 37%, S 33%, Ca 27% |
| 37 | 211.7 | 6.35 | A | Raman and infrared | 16.2 | Ca 55%, S 22%, Mg 21% |
| 38 | 215.3 | 6.45 | A | Raman and infrared | 11.1 | Mg 37%, S 36%, Ca 26% |
| 39 | 217.6 | 6.52 | A | Raman and infrared | 15.5 | Ca 41%, Mg 38%, S 19% |
| 40 | 223.8 | 6.71 | A | Raman and infrared | 15.1 | Mg 35%, S 34%, Ca 29% |
| 41 | 225.3 | 6.75 | A | Raman and infrared | 14.0 | Ca 51%, S 30%, Mg 17% |
| 42 | 226.7 | 6.80 | A | Raman and infrared | 11.5 | Ca 46%, Mg 34%, S 18% |
| 43 | 233.3 | 7.00 | A | Raman and infrared | 9.3 | Ca 53%, Mg 41% |
| 44 | 233.6 | 7.00 | A | Raman and infrared | 14.0 | Mg 43%, Ca 29%, S 25% |
| 45 | 239.9 | 7.19 | A | Raman and infrared | 10.6 | Mg 59%, Ca 33% |
| 46 | 246.5 | 7.39 | A | Raman and infrared | 13.7 | Ca 51%, Mg 43% |
| 47 | 248.1 | 7.44 | A | Raman and infrared | 7.3 | Mg 48%, Ca 45% |
| 48 | 257.5 | 7.72 | A | Raman and infrared | 13.6 | Mg 44%, Ca 39% |
| 49 | 264.2 | 7.92 | A | Raman and infrared | 12.8 | Mg 51%, Ca 32% |
| 50 | 267.9 | 8.03 | A | Raman and infrared | 12.6 | Ca 35%, Mg 34%, S 29% |
| 51 | 270.4 | 8.10 | A | Raman and infrared | 13.6 | Mg 48%, Ca 30%, S 19% |
| 52 | 274.6 | 8.23 | A | Raman and infrared | 8.3 | Mg 46%, S 42% |
| 53 | 281.2 | 8.43 | A | Raman and infrared | 9.7 | Mg 46%, Ca 45% |
| 54 | 283.5 | 8.50 | A | Raman and infrared | 11.6 | Mg 51%, Ca 34% |
| 55 | 286.1 | 8.58 | A | Raman and infrared | 7.9 | S 63%, Mg 22% |
| 56 | 290.5 | 8.71 | A | Raman and infrared | 11.8 | Mg 41%, S 32%, Ca 24% |
| 57 | 297.8 | 8.93 | A | Raman and infrared | 5.0 | Mg 66% |
| 58 | 304.6 | 9.13 | A | Raman and infrared | 8.2 | Mg 43%, S 42% |
| 59 | 306.8 | 9.20 | A | Raman and infrared | 8.9 | Mg 57%, Ca 25% |
| 60 | 309.6 | 9.28 | A | Raman and infrared | 9.9 | Mg 57%, S 30% |
| 61 | 317.4 | 9.51 | A | Raman and infrared | 5.0 | Mg 73% |
| 62 | 318.8 | 9.56 | A | Raman and infrared | 12.4 | Mg 64%, Ca 20% |
| 63 | 325.1 | 9.75 | A | Raman and infrared | 6.2 | Mg 61%, Ca 29% |
| 64 | 410.1 | 12.29 | A | Raman and infrared | 5.2 | H 87% |
| 65 | 440.1 | 13.19 | A | Raman and infrared | 5.7 | H 78%, Mg 17% |
| 66 | 471.3 | 14.13 | A | Raman and infrared | 5.2 | H 93% |
| 67 | 517.5 | 15.52 | A | Raman and infrared | 7.5 | H 92% |
| 68 | 537.5 | 16.11 | A | Raman and infrared | 7.3 | H 92% |
| 69 | 559.1 | 16.76 | A | Raman and infrared | 7.9 | H 91% |
| 70 | 605.6 | 18.15 | A | Raman and infrared | 5.7 | H 94% |
| 71 | 632.9 | 18.97 | A | Raman and infrared | 6.7 | H 98% |
| 72 | 643.7 | 19.30 | A | Raman and infrared | 9.3 | H 96% |
| 73 | 676.1 | 20.27 | A | Raman and infrared | 10.3 | H 98% |
| 74 | 680.5 | 20.40 | A | Raman and infrared | 11.3 | H 97% |
| 75 | 696.3 | 20.87 | A | Raman and infrared | 5.0 | H 97% |
| 76 | 710.1 | 21.29 | A | Raman and infrared | 10.1 | H 98% |
| 77 | 724.3 | 21.71 | A | Raman and infrared | 10.8 | H 98% |
| 78 | 729.8 | 21.88 | A | Raman and infrared | 10.0 | H 97% |
| 79 | 737.8 | 22.12 | A | Raman and infrared | 10.8 | H 98% |
| 80 | 740.2 | 22.19 | A | Raman and infrared | 10.0 | H 98%; stretches Mg–H |
| 81 | 756.9 | 22.69 | A | Raman and infrared | 6.6 | H 99% |
| 82 | 762.9 | 22.87 | A | Raman and infrared | 11.0 | H 99% |
| 83 | 775.8 | 23.26 | A | Raman and infrared | 11.0 | H 99% |
| 84 | 799.7 | 23.97 | A | Raman and infrared | 8.3 | H 99% |
| 85 | 803.1 | 24.08 | A | Raman and infrared | 9.6 | H 99% |
| 86 | 808.3 | 24.23 | A | Raman and infrared | 9.7 | H 99% |
| 87 | 817.3 | 24.50 | A | Raman and infrared | 5.5 | H 99% |
| 88 | 822.3 | 24.65 | A | Raman and infrared | 10.1 | H 99% |
| 89 | 828.7 | 24.84 | A | Raman and infrared | 12.8 | H 99% |
| 90 | 843.3 | 25.28 | A | Raman and infrared | 15.1 | H 99% |
| 91 | 848.1 | 25.42 | A | Raman and infrared | 17.3 | H 99% |
| 92 | 852.0 | 25.54 | A | Raman and infrared | 15.9 | H 99% |
| 93 | 866.5 | 25.98 | A | Raman and infrared | 14.7 | H 99% |
| 94 | 875.9 | 26.26 | A | Raman and infrared | 11.6 | H 99% |
| 95 | 880.1 | 26.38 | A | Raman and infrared | 15.0 | H 98% |
| 96 | 886.9 | 26.59 | A | Raman and infrared | 12.8 | H 99% |
| 97 | 898.9 | 26.95 | A | Raman and infrared | 17.7 | H 99% |
| 98 | 902.3 | 27.05 | A | Raman and infrared | 12.3 | H 99% |
| 99 | 910.5 | 27.30 | A | Raman and infrared | 13.9 | H 99% |
| 100 | 915.9 | 27.46 | A | Raman and infrared | 17.5 | H 99% |
| 101 | 921.4 | 27.62 | A | Raman and infrared | 14.0 | H 99% |
| 102 | 935.0 | 28.03 | A | Raman and infrared | 11.0 | H 99% |
| 103 | 936.5 | 28.08 | A | Raman and infrared | 11.0 | H 99% |
| 104 | 939.0 | 28.15 | A | Raman and infrared | 5.5 | H 99% |
| 105 | 952.4 | 28.55 | A | Raman and infrared | 6.4 | H 99% |
| 106 | 953.4 | 28.58 | A | Raman and infrared | 12.2 | H 99% |
| 107 | 967.4 | 29.00 | A | Raman and infrared | 16.7 | H 99% |
| 108 | 969.0 | 29.05 | A | Raman and infrared | 16.7 | H 99% |
| 109 | 988.9 | 29.65 | A | Raman and infrared | 15.9 | H 99% |
| 110 | 1002.2 | 30.05 | A | Raman and infrared | 14.9 | H 99% |
| 111 | 1005.1 | 30.13 | A | Raman and infrared | 12.3 | H 99% |
| 112 | 1009.5 | 30.26 | A | Raman and infrared | 12.2 | H 99% |
| 113 | 1013.3 | 30.38 | A | Raman and infrared | 3.7 | H 99% |
| 114 | 1021.0 | 30.61 | A | Raman and infrared | 7.3 | H 99% |
| 115 | 1030.3 | 30.89 | A | Raman and infrared | 9.9 | H 99% |
| 116 | 1033.3 | 30.98 | A | Raman and infrared | 9.6 | H 100% |
| 117 | 1039.9 | 31.17 | A | Raman and infrared | 10.2 | H 99% |
| 118 | 1047.9 | 31.41 | A | Raman and infrared | 7.2 | H 99% |
| 119 | 1054.0 | 31.60 | A | Raman and infrared | 7.7 | H 99% |
| 120 | 1057.0 | 31.69 | A | Raman and infrared | 9.2 | H 99% |
| 121 | 1065.0 | 31.93 | A | Raman and infrared | 12.6 | H 99%; stretches Mg–H |
| 122 | 1074.9 | 32.22 | A | Raman and infrared | 13.3 | H 99% |
| 123 | 1079.8 | 32.37 | A | Raman and infrared | 14.5 | H 99% |
| 124 | 1087.8 | 32.61 | A | Raman and infrared | 7.8 | H 99%; stretches Mg–H |
| 125 | 1093.2 | 32.77 | A | Raman and infrared | 6.2 | H 99% |
| 126 | 1100.0 | 32.98 | A | Raman and infrared | 5.2 | H 99% |
| 127 | 1111.9 | 33.33 | A | Raman and infrared | 3.1 | H 99%; stretches Mg–H |
| 128 | 1146.2 | 34.36 | A | Raman and infrared | 6.1 | H 100% |
| 129 | 1148.7 | 34.44 | A | Raman and infrared | 10.5 | H 99%; stretches Mg–H |
| 130 | 1154.2 | 34.60 | A | Raman and infrared | 6.3 | H 99%; stretches Mg–H |
| 131 | 1156.1 | 34.66 | A | Raman and infrared | 9.2 | H 99%; stretches Mg–H |
| 132 | 1159.9 | 34.77 | A | Raman and infrared | 8.3 | H 99% |
| 133 | 1175.5 | 35.24 | A | Raman and infrared | 6.8 | H 99%; stretches Mg–H |
| 134 | 1185.0 | 35.53 | A | Raman and infrared | 3.4 | H 99%; stretches Mg–H |
| 135 | 1204.3 | 36.11 | A | Raman and infrared | 8.1 | H 99%; stretches Mg–H |
| 136 | 1212.6 | 36.35 | A | Raman and infrared | 5.1 | H 100% |
| 137 | 1228.3 | 36.82 | A | Raman and infrared | 5.9 | H 99%; stretches Mg–H |
| 138 | 1253.3 | 37.57 | A | Raman and infrared | 7.6 | H 99%; stretches Mg–H |
| 139 | 1261.5 | 37.82 | A | Raman and infrared | 8.9 | H 99%; stretches Mg–H |
| 140 | 1287.2 | 38.59 | A | Raman and infrared | 5.8 | H 99%; stretches Mg–H |
| 141 | 1293.4 | 38.77 | A | Raman and infrared | 1.7 | H 98%; stretches Mg–H |
| 142 | 1309.7 | 39.26 | A | Raman and infrared | 2.5 | H 100%; stretches Mg–H |
| 143 | 1321.8 | 39.63 | A | Raman and infrared | 1.7 | H 98%; stretches Mg–H |
| 144 | 1446.4 | 43.36 | A | Raman and infrared | 2.9 | H 99%; stretches Mg–H |
| 145 | 1488.2 | 44.62 | A | Raman and infrared | 3.6 | H 99%; stretches Mg–H |
| 146 | 1515.6 | 45.44 | A | Raman and infrared | 2.4 | H 99%; stretches Mg–H |
| 147 | 1659.3 | 49.75 | A | Raman and infrared | 1.2 | H 99%; stretches Mg–H |

The eigenvectors of the lowest and highest modes follow, weighted by mass and of unit length, with one partner of any degenerate set:

| Atom | 72 cm⁻¹ (A) | 101 cm⁻¹ (A) | 102 cm⁻¹ (A) | 1516 cm⁻¹ (A) | 1659 cm⁻¹ (A) |
| --- | --- | --- | --- | --- | --- |
| H1 | -0.008 -0.007 -0.001 | -0.021 0.007 -0.009 | 0.025 0.001 0.013 | -0.042 0.023 0.012 | -0.020 -0.058 0.020 |
| H2 | -0.008 0.013 0.017 | -0.016 -0.006 0.003 | 0.048 -0.005 0.003 | 0.009 -0.006 0.009 | -0.007 0.001 0.000 |
| H3 | -0.006 0.010 -0.005 | -0.015 -0.021 -0.002 | 0.038 -0.006 -0.006 | 0.000 -0.004 0.005 | 0.000 0.002 0.002 |
| H4 | -0.001 -0.003 0.000 | 0.005 0.009 -0.010 | 0.010 -0.008 0.005 | 0.001 -0.006 -0.022 | 0.001 -0.005 -0.003 |
| H5 | -0.008 -0.012 0.008 | -0.011 0.003 -0.017 | 0.032 -0.006 -0.006 | -0.002 -0.008 0.002 | 0.001 -0.003 0.002 |
| H6 | -0.013 0.007 -0.010 | -0.020 -0.014 0.017 | 0.013 0.001 0.007 | -0.043 -0.014 -0.051 | -0.012 0.008 0.060 |
| H7 | 0.002 -0.013 0.022 | -0.003 0.008 0.057 | 0.014 0.000 0.012 | 0.172 0.011 0.003 | 0.961 0.003 -0.004 |
| H8 | 0.003 -0.044 -0.075 | 0.001 0.009 0.005 | -0.006 -0.017 -0.043 | -0.016 0.034 -0.026 | -0.030 -0.068 0.027 |
| H9 | 0.004 -0.005 0.006 | 0.019 0.022 0.015 | 0.003 -0.013 0.015 | -0.034 -0.006 0.047 | -0.039 -0.027 -0.071 |
| H10 | -0.023 -0.002 0.007 | 0.013 0.026 -0.034 | 0.003 -0.067 0.003 | 0.007 -0.001 0.001 | -0.009 0.001 0.000 |
| H11 | -0.005 0.036 0.064 | 0.002 0.027 0.005 | -0.001 -0.012 -0.010 | -0.018 -0.005 0.005 | -0.034 0.061 -0.039 |
| H12 | 0.003 0.016 0.013 | 0.013 0.008 0.010 | 0.010 0.019 -0.003 | 0.004 0.003 0.009 | -0.005 0.000 -0.001 |
| H13 | 0.004 0.007 0.015 | 0.001 -0.006 0.017 | -0.025 0.010 -0.008 | 0.001 0.003 -0.002 | -0.001 -0.001 0.003 |
| H14 | -0.012 0.003 0.003 | -0.013 -0.021 0.003 | 0.042 -0.023 -0.054 | 0.001 -0.006 0.008 | -0.002 0.003 -0.001 |
| H15 | -0.002 -0.018 -0.002 | -0.019 0.018 0.019 | 0.001 0.003 -0.002 | -0.042 0.195 -0.704 | -0.043 0.021 0.123 |
| H16 | -0.001 -0.010 0.011 | 0.000 0.008 0.017 | 0.026 -0.010 0.002 | -0.041 -0.094 0.139 | -0.021 0.061 -0.024 |
| H17 | 0.007 0.014 0.014 | 0.008 -0.021 -0.018 | -0.013 0.000 -0.002 | 0.000 -0.004 0.012 | 0.000 -0.002 -0.004 |
| H18 | 0.005 -0.004 0.008 | 0.000 0.007 0.002 | -0.007 -0.001 -0.007 | 0.002 -0.007 -0.022 | 0.000 0.005 0.006 |
| H19 | 0.006 0.003 0.020 | 0.007 0.018 -0.018 | -0.008 -0.007 -0.004 | -0.001 -0.009 -0.001 | -0.002 0.003 0.000 |
| H20 | 0.014 0.011 -0.006 | 0.016 -0.014 0.026 | 0.014 0.000 0.001 | -0.044 0.028 0.090 | -0.012 -0.009 -0.058 |
| H21 | 0.000 -0.013 -0.010 | -0.001 0.015 -0.016 | 0.013 -0.009 0.001 | 0.603 0.008 0.022 | -0.114 0.000 -0.002 |
| H22 | 0.024 -0.034 0.021 | -0.010 -0.019 -0.016 | 0.019 0.045 -0.024 | -0.004 0.000 0.001 | 0.011 0.000 0.000 |
| H23 | 0.027 -0.012 -0.007 | 0.002 0.020 0.003 | -0.023 0.009 -0.005 | -0.019 -0.014 0.000 | -0.011 0.001 0.000 |
| H24 | -0.002 0.020 0.019 | -0.004 -0.019 -0.021 | 0.023 0.002 0.003 | -0.002 0.000 0.005 | 0.004 -0.001 -0.001 |
| H25 | -0.029 -0.019 -0.003 | -0.002 0.012 -0.001 | -0.023 0.006 -0.004 | 0.014 -0.010 -0.002 | 0.009 -0.001 0.002 |
| H26 | 0.001 0.015 -0.007 | -0.009 0.003 -0.006 | 0.017 0.004 0.004 | -0.003 0.007 0.012 | 0.004 0.000 -0.001 |
| H27 | -0.001 0.001 -0.042 | 0.007 -0.006 -0.012 | -0.025 -0.011 0.017 | -0.001 -0.004 0.006 | 0.001 0.001 -0.004 |
| H28 | -0.004 0.009 -0.014 | -0.015 -0.025 -0.023 | 0.047 -0.001 0.032 | -0.001 0.000 0.004 | 0.000 -0.002 0.000 |
| Mg1 | -0.056 0.038 0.028 | -0.151 -0.114 -0.090 | 0.400 -0.039 -0.041 | 0.000 0.002 -0.002 | 0.000 -0.001 0.000 |
| Mg2 | -0.026 0.084 -0.079 | -0.044 0.172 0.046 | 0.065 -0.027 0.039 | -0.054 -0.008 0.007 | -0.064 0.006 0.013 |
| Mg3 | 0.007 -0.015 -0.013 | 0.020 0.023 -0.042 | -0.017 0.008 0.026 | 0.000 -0.002 0.003 | 0.000 0.000 0.001 |
| Mg4 | -0.115 -0.635 -0.440 | -0.018 -0.094 -0.080 | -0.302 -0.089 0.051 | 0.001 0.004 -0.003 | 0.000 -0.004 0.009 |
| Mg5 | -0.003 0.171 0.136 | -0.006 -0.170 -0.153 | 0.188 0.034 0.004 | 0.000 0.000 -0.002 | 0.000 0.001 0.001 |
| Mg6 | 0.029 -0.041 -0.019 | 0.004 0.031 0.147 | 0.092 -0.006 0.012 | -0.052 0.014 0.014 | -0.062 -0.007 -0.015 |
| Mg7 | 0.034 0.019 0.057 | 0.055 0.028 0.045 | -0.076 0.077 -0.025 | 0.000 -0.002 0.002 | 0.000 0.000 -0.001 |
| Mg8 | -0.019 0.127 0.115 | -0.065 0.251 0.200 | -0.239 0.162 0.053 | 0.005 -0.043 0.073 | 0.000 0.006 -0.013 |
| S1 | 0.020 0.008 0.027 | 0.028 0.021 -0.185 | -0.090 -0.011 -0.272 | 0.000 0.000 0.000 | 0.000 0.000 0.000 |
| S2 | 0.061 0.066 -0.041 | 0.058 0.118 0.283 | -0.040 0.069 0.090 | -0.004 0.002 0.004 | 0.000 0.000 0.000 |
| S3 | 0.003 0.052 -0.026 | 0.033 0.014 -0.193 | -0.119 0.076 0.022 | 0.000 0.000 -0.001 | 0.000 0.000 0.000 |
| S4 | -0.001 -0.003 -0.024 | 0.032 0.036 0.073 | -0.051 0.041 0.069 | 0.004 0.002 0.003 | 0.000 0.000 0.000 |
| Ca1 | 0.026 0.056 -0.001 | 0.019 -0.118 -0.080 | -0.087 -0.056 -0.067 | 0.000 0.001 -0.002 | 0.000 0.000 0.000 |
| Ca2 | -0.010 0.112 0.017 | -0.009 -0.230 0.415 | 0.067 0.176 -0.126 | -0.003 -0.001 -0.003 | 0.004 0.000 0.000 |
| Ca3 | 0.000 -0.060 0.068 | -0.010 0.125 0.127 | 0.084 0.017 0.067 | 0.002 0.000 0.005 | -0.010 0.000 0.000 |
| Ca4 | -0.013 0.104 0.012 | -0.030 -0.198 -0.134 | 0.136 0.093 0.089 | 0.000 -0.002 -0.001 | 0.000 0.002 -0.003 |
| Ca5 | 0.028 -0.103 0.042 | 0.037 0.123 -0.138 | -0.002 -0.044 -0.082 | -0.001 0.001 0.002 | 0.005 -0.001 -0.001 |
| Ca6 | 0.003 0.030 0.107 | 0.045 -0.088 -0.165 | -0.391 -0.047 -0.004 | 0.000 0.001 -0.002 | 0.000 0.000 0.000 |
| Ca7 | 0.006 0.091 -0.319 | -0.038 -0.098 -0.037 | 0.102 -0.189 0.185 | 0.004 0.000 -0.003 | -0.003 0.000 0.000 |
| Ca8 | 0.032 -0.047 0.122 | 0.035 0.149 -0.011 | 0.025 -0.040 0.004 | -0.006 0.001 0.005 | 0.006 0.000 0.000 |
| Ca9 | 0.015 0.082 0.106 | 0.014 -0.103 0.126 | 0.187 -0.143 0.031 | 0.000 0.003 -0.011 | 0.001 -0.002 0.003 |
| Ca10 | -0.041 -0.174 0.060 | -0.028 0.162 -0.140 | 0.019 -0.002 -0.098 | 0.001 0.001 0.002 | -0.003 0.000 0.000 |

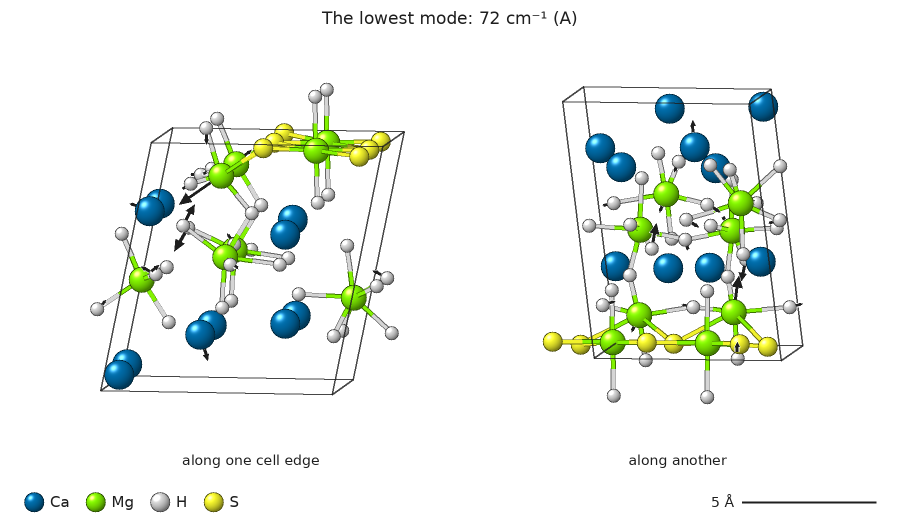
The lowest mode of polymorph F1 of Ca5Mg4H14S2, at 72 cm⁻¹ (A). Its kinetic energy and motion: Mg 72%, Ca 24%. The arrows give the atoms' displacements, much enlarged and seen along two edges of the cell. Those under 15% of the largest are left out.

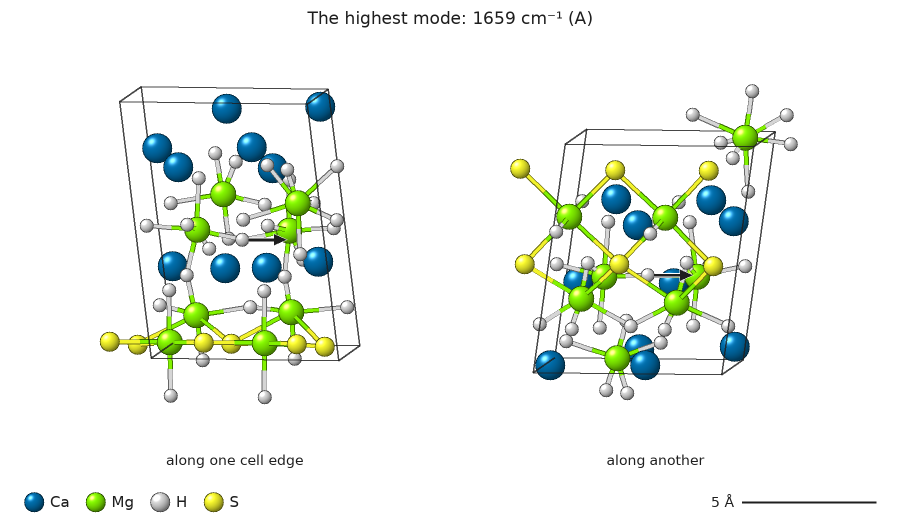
The highest mode of polymorph F1 of Ca5Mg4H14S2, at 1659 cm⁻¹ (A). Its kinetic energy and motion: H 99%; stretches Mg–H. The arrows give the atoms' displacements, much enlarged and seen along two edges of the cell. Those under 15% of the largest are left out.

### Convergence and error bars

To test the settings, a mode was frozen in, by 0.03 Å for the atom that moves most, in both senses. The table has its normal coordinate Q in Å √amu, and the returned forces projected on it, in eV/(Å √amu). The frequency is 521.47 times the root of (F₋ − F₊)/2Q.

| Mode | k-mesh | Cutoff (eV) | Q | F₊ | F₋ | cm⁻¹ |
| --- | --- | --- | --- | --- | --- | --- |
| 107 cm⁻¹ (A) | 4×3×3 | 500 | 0.20123 | -0.008322 | 0.008788 | 107.52 |
| 107 cm⁻¹ (A) | 5×4×4 | 500 | 0.20123 | -0.008328 | 0.008782 | 107.52 |
| 107 cm⁻¹ (A) | 4×3×3 | 650 | 0.20123 | -0.008323 | 0.008794 | 107.54 |
| 1659 cm⁻¹ (A) | 4×3×3 | 500 | 0.03134 | -0.317077 | 0.318416 | 1660.36 |
| 1659 cm⁻¹ (A) | 5×4×4 | 500 | 0.03134 | -0.317079 | 0.318414 | 1660.36 |
| 1659 cm⁻¹ (A) | 4×3×3 | 650 | 0.03134 | -0.317085 | 0.318300 | 1660.22 |

So the mode at 107 cm⁻¹ (A) moves by 0.00 for the finer mesh, 0.02 for the higher cutoff, 0.09 for freezing the mode in place of single atoms and 0.12 for the noise in the force constants, which add in quadrature to ±0.2 cm⁻¹.

So the mode at 1659 cm⁻¹ (A) moves by 0.00 for the finer mesh, 0.14 for the higher cutoff, 1.05 for freezing the mode in place of single atoms and 0.07 for the noise in the force constants, which add in quadrature to ±1.1 cm⁻¹.

The error bars are numerical, and rounded up. They leave out the functional's own error, which is usually the larger, and all effects of temperature.

### Against the learned potential

The search for structures calculated the same modes in its learned interatomic potential, which is neither PET-MAD nor PET-OMat, and returned the frequencies in the last column.

| Place | DFT (cm⁻¹) | Potential (cm⁻¹) |
| --- | --- | --- |
| 1 | 72 | 61 |
| 2 | 101 | 95 |
| 3 | 102 | 102 |
| 4 | 107 | 109 |
| 5 | 112 | 113 |
| 6 | 120 | 120 |
| 7 | 122 | 124 |
| 8 | 124 | 125 |
| 9 | 130 | 133 |
| 10 | 136 | 137 |
| 11 | 137 | 137 |
| 12 | 139 | 140 |
| 13 | 142 | 141 |
| 14 | 147 | 149 |
| 15 | 149 | 150 |
| 16 | 152 | 154 |
| 17 | 156 | 157 |
| 18 | 159 | 160 |
| 19 | 162 | 162 |
| 20 | 163 | 164 |
| 21 | 166 | 166 |
| 22 | 170 | 169 |
| 23 | 170 | 172 |
| 24 | 173 | 174 |
| 25 | 175 | 175 |
| 26 | 176 | 176 |
| 27 | 180 | 180 |
| 28 | 186 | 187 |
| 29 | 187 | 187 |
| 30 | 188 | 189 |
| 31 | 194 | 196 |
| 32 | 196 | 197 |
| 33 | 202 | 204 |
| 34 | 203 | 206 |
| 35 | 206 | 208 |
| 36 | 208 | 210 |
| 37 | 212 | 214 |
| 38 | 215 | 217 |
| 39 | 218 | 219 |
| 40 | 224 | 227 |
| 41 | 225 | 227 |
| 42 | 227 | 230 |
| 43 | 233 | 236 |
| 44 | 234 | 237 |
| 45 | 240 | 242 |
| 46 | 247 | 249 |
| 47 | 248 | 251 |
| 48 | 258 | 261 |
| 49 | 264 | 268 |
| 50 | 268 | 270 |
| 51 | 270 | 274 |
| 52 | 275 | 276 |
| 53 | 281 | 285 |
| 54 | 283 | 286 |
| 55 | 286 | 289 |
| 56 | 290 | 295 |
| 57 | 298 | 304 |
| 58 | 305 | 307 |
| 59 | 307 | 310 |
| 60 | 310 | 313 |
| 61 | 317 | 320 |
| 62 | 319 | 323 |
| 63 | 325 | 331 |
| 64 | 410 | 417 |
| 65 | 440 | 443 |
| 66 | 471 | 462 |
| 67 | 518 | 519 |
| 68 | 538 | 532 |
| 69 | 559 | 566 |
| 70 | 606 | 612 |
| 71 | 633 | 648 |
| 72 | 644 | 656 |
| 73 | 676 | 685 |
| 74 | 681 | 697 |
| 75 | 696 | 704 |
| 76 | 710 | 722 |
| 77 | 724 | 732 |
| 78 | 730 | 738 |
| 79 | 738 | 744 |
| 80 | 740 | 749 |
| 81 | 757 | 767 |
| 82 | 763 | 773 |
| 83 | 776 | 782 |
| 84 | 800 | 811 |
| 85 | 803 | 816 |
| 86 | 808 | 820 |
| 87 | 817 | 828 |
| 88 | 822 | 833 |
| 89 | 829 | 839 |
| 90 | 843 | 850 |
| 91 | 848 | 855 |
| 92 | 852 | 867 |
| 93 | 866 | 882 |
| 94 | 876 | 891 |
| 95 | 880 | 894 |
| 96 | 887 | 906 |
| 97 | 899 | 917 |
| 98 | 902 | 919 |
| 99 | 911 | 930 |
| 100 | 916 | 934 |
| 101 | 921 | 937 |
| 102 | 935 | 951 |
| 103 | 937 | 956 |
| 104 | 939 | 959 |
| 105 | 952 | 963 |
| 106 | 953 | 970 |
| 107 | 967 | 982 |
| 108 | 969 | 987 |
| 109 | 989 | 1007 |
| 110 | 1002 | 1016 |
| 111 | 1005 | 1025 |
| 112 | 1009 | 1028 |
| 113 | 1013 | 1034 |
| 114 | 1021 | 1038 |
| 115 | 1030 | 1044 |
| 116 | 1033 | 1047 |
| 117 | 1040 | 1060 |
| 118 | 1048 | 1067 |
| 119 | 1054 | 1075 |
| 120 | 1057 | 1080 |
| 121 | 1065 | 1088 |
| 122 | 1075 | 1095 |
| 123 | 1080 | 1103 |
| 124 | 1088 | 1108 |
| 125 | 1093 | 1116 |
| 126 | 1100 | 1122 |
| 127 | 1112 | 1135 |
| 128 | 1146 | 1170 |
| 129 | 1149 | 1170 |
| 130 | 1154 | 1177 |
| 131 | 1156 | 1185 |
| 132 | 1160 | 1190 |
| 133 | 1175 | 1200 |
| 134 | 1185 | 1206 |
| 135 | 1204 | 1226 |
| 136 | 1213 | 1246 |
| 137 | 1228 | 1260 |
| 138 | 1253 | 1270 |
| 139 | 1261 | 1286 |
| 140 | 1287 | 1308 |
| 141 | 1293 | 1327 |
| 142 | 1310 | 1329 |
| 143 | 1322 | 1356 |
| 144 | 1446 | 1484 |
| 145 | 1488 | 1534 |
| 146 | 1516 | 1554 |
| 147 | 1659 | 1693 |

Paired in order of frequency, the learned potential's 147 optical modes differ from DFT's by 15 cm⁻¹ in root mean square, and by 46 at most. Above 100 cm⁻¹ the potential is 1.4% higher at the median. Its lowest is 61 cm⁻¹ and its highest 1693. Each method is on its own relaxed cell.

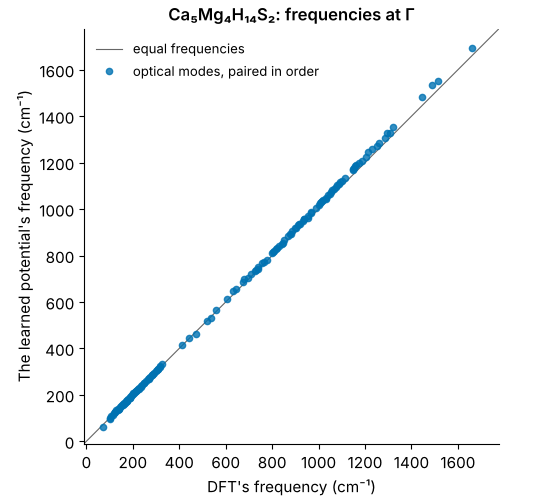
The optical frequencies at Γ of polymorph F1 of Ca5Mg4H14S2, in the learned potential against DFT, paired in order of frequency and not by symmetry. An imaginary frequency is drawn as negative.

```
Our DFT code, r²SCAN+rVV10, a relaxation of the cell and the atoms: 50 atoms (P1 at rest), 4×3×3 k-points, 500 eV, 6 s on one NVIDIA H100 GPU
Our DFT code, r²SCAN+rVV10, the forces and stress at rest: 50 atoms (P1 at rest), 4×3×3 k-points, 500 eV, 4 s on one NVIDIA H100 GPU
Our DFT code, r²SCAN+rVV10, the forces of a displaced cell: 50 atoms (P1 at rest), 4×3×3 k-points, 500 eV, 4 s (median of 300 runs) on one NVIDIA H100 GPU
Our DFT code, r²SCAN+rVV10, the forces of a frozen mode: 50 atoms (P1 at rest), 4×3×3 k-points, 500 eV, 4 s (median of 4 runs) on one NVIDIA H100 GPU
Our DFT code, r²SCAN+rVV10, the forces of a frozen mode: 50 atoms (P1 at rest), 5×4×4 k-points, 500 eV, 5 s (median of 4 runs) on one NVIDIA H100 GPU
Our DFT code, r²SCAN+rVV10, the forces of a frozen mode: 50 atoms (P1 at rest), 4×3×3 k-points, 650 eV, 4 s (median of 4 runs) on one NVIDIA H100 GPU
```

### Limits

Only Γ was calculated, so these modes say nothing of distortions that enlarge the cell. They are harmonic, at 0 K.

## Permittivity and Born charges: polymorph F1 of Ca5Mg4H14S2

The state of this polymorph that was run is F1-1.

### The electrons' response

A steady field polarises the electrons while the nuclei stay where they are. Density-functional perturbation theory gives that response, local fields included, here in r²SCAN in our DFT code, starting from a mesh of 3×2×2 k-points. The cell is the one that was relaxed for the vibrations, in r²SCAN+rVV10, and the axes are its Cartesian ones. The gap in this run is 3.16 eV.

It returned the following, as our script lays it out, with the sites numbered from 0 in the order H1, H2, H3, H4, H5, H6, H7, H8, H9, H10, H11, H12, H13, H14, H15, H16, H17, H18, H19, H20, H21, H22, H23, H24, H25, H26, H27, H28, Mg1, Mg2, Mg3, Mg4, Mg5, Mg6, Mg7, Mg8, S1, S2, S3, S4, Ca1, Ca2, Ca3, Ca4, Ca5, Ca6, Ca7, Ca8, Ca9, Ca10.

```
  ε∞ (high-frequency dielectric tensor):
        4.323566     0.000868     0.000380
        0.000868     4.428972     0.045020
        0.000380     0.045020     4.267112
  Born effective charges Z* (e; rows j = field, columns β = displacement):
    site 0:
         -0.944912     0.028411     0.039221
          0.018696    -0.912116    -0.017688
          0.042555     0.026938    -1.147056
    site 1:
         -0.965061    -0.001467    -0.001222
          0.001737    -0.968587    -0.038299
         -0.004017     0.001677    -1.186893
    site 2:
         -0.927030    -0.006522    -0.008378
         -0.004078    -1.092132     0.081897
         -0.005925     0.023915    -0.903960
    site 3:
         -0.972051    -0.010857     0.021124
         -0.000284    -1.042600    -0.050054
          0.017020    -0.061925    -0.990865
    site 4:
         -0.883010     0.003180     0.002763
          0.000797    -1.013361     0.033853
          0.000510     0.025374    -0.958494
    site 5:
         -0.887064    -0.040031    -0.014952
         -0.009216    -0.920708    -0.105012
         -0.001922    -0.078277    -1.096032
    site 6:
         -1.065105    -0.006098    -0.011620
         -0.006788    -0.977277    -0.094942
         -0.014062    -0.105294    -0.830939
    site 7:
         -0.933206    -0.016501    -0.002187
         -0.009251    -1.130176     0.018938
         -0.006793     0.068207    -0.943126
    site 8:
         -0.953851    -0.010293     0.013811
         -0.008710    -0.916745     0.011356
          0.026826    -0.034298    -0.961998
    site 9:
         -1.008515    -0.028935    -0.017804
         -0.020258    -0.840252     0.061493
         -0.034334     0.054340    -1.134235
    site 10:
         -0.901510     0.021755     0.004341
          0.012818    -1.107903     0.086114
          0.012022     0.058735    -0.947020
    site 11:
         -0.928272    -0.009401    -0.001751
         -0.002208    -1.067009    -0.061266
         -0.000502    -0.015012    -0.995923
    site 12:
         -0.977625     0.021323     0.019680
          0.021654    -1.067303    -0.024934
          0.009911    -0.044379    -0.727681
    site 13:
         -1.045436     0.050744     0.051219
          0.060176    -0.998978    -0.014999
          0.062282     0.005458    -1.013092
    site 14:
         -0.950373     0.007306    -0.012740
          0.005167    -0.902427     0.010089
         -0.030415    -0.053619    -0.982616
    site 15:
         -0.948354    -0.026784    -0.037893
         -0.019419    -0.922154    -0.013805
         -0.043126     0.031213    -1.138862
    site 16:
         -0.927681     0.004730     0.007442
          0.001837    -0.996880     0.056602
          0.006211     0.048066    -0.934034
    site 17:
         -0.960026     0.010376    -0.022452
         -0.000893    -1.041157    -0.044262
         -0.017414    -0.058386    -0.987029
    site 18:
         -0.907719    -0.001701    -0.002410
         -0.000045    -0.973384    -0.027570
          0.000574    -0.060307    -0.995920
    site 19:
         -0.905476     0.040408     0.014866
          0.007940    -0.942293    -0.081848
          0.002080    -0.055986    -1.098964
    site 20:
         -1.103490     0.006574     0.005255
          0.007591    -0.952586    -0.103816
          0.000109    -0.092705    -0.905125
    site 21:
         -1.012906     0.030935     0.019035
          0.024380    -0.839481     0.043142
          0.033786     0.033340    -1.130135
    site 22:
         -0.997418    -0.024198    -0.001966
         -0.021257    -1.085415    -0.104516
         -0.013284    -0.073622    -0.857824
    site 23:
         -0.971687     0.001045    -0.000245
         -0.002119    -1.032050    -0.135400
          0.002699    -0.061727    -0.995488
    site 24:
         -1.035529     0.021733     0.003906
          0.022970    -1.103035    -0.040870
          0.015102    -0.051322    -0.894413
    site 25:
         -0.969667     0.007643     0.002882
         -0.000419    -1.072554    -0.048908
          0.000115    -0.045020    -1.038110
    site 26:
         -0.986474    -0.024454    -0.019848
         -0.020478    -1.054708    -0.030867
         -0.013268    -0.040028    -0.728441
    site 27:
         -1.053354    -0.045918    -0.052471
         -0.057701    -0.998752    -0.015173
         -0.058068     0.008553    -1.015599
    site 28:
          1.934702     0.005244    -0.000919
          0.000108     1.880351     0.054760
         -0.001031     0.091014     2.166102
    site 29:
          1.681605     0.008203    -0.086155
          0.014103     1.838686    -0.023049
         -0.073468    -0.043685     1.922334
    site 30:
          2.342990     0.002291     0.033544
         -0.002671     2.278068    -0.063819
          0.025128    -0.106768     1.445303
    site 31:
          2.244359    -0.027613     0.049265
         -0.008099     2.236157     0.282571
          0.034009     0.242438     1.826288
    site 32:
          1.913314    -0.007672    -0.004017
         -0.004095     1.755290     0.224684
         -0.003927     0.218697     2.111494
    site 33:
          1.695192    -0.007755     0.087561
         -0.015266     1.920162     0.008319
          0.079047     0.019047     1.836319
    site 34:
          2.325575    -0.001495    -0.032769
          0.003210     2.263746    -0.075878
         -0.025256    -0.101323     1.412266
    site 35:
          2.267669     0.018280    -0.052101
         -0.002514     2.147611     0.220722
         -0.036911     0.206628     1.674709
    site 36:
         -2.453290     0.003804    -0.011781
         -0.007571    -2.206517     0.002280
         -0.018856    -0.046287    -1.963031
    site 37:
         -2.522005     0.026423     0.021571
          0.022294    -2.363932     0.024976
          0.024961     0.011055    -1.957527
    site 38:
         -2.443370    -0.004718     0.010818
          0.005846    -2.242804     0.072170
          0.021403     0.003556    -1.948681
    site 39:
         -2.450588    -0.023556    -0.014875
         -0.017515    -2.244124     0.004873
         -0.018620     0.012867    -1.974056
    site 40:
          1.829988     0.005925     0.001815
         -0.000192     2.140212     0.164616
         -0.004171     0.149985     1.530110
    site 41:
          2.179534     0.009453     0.024389
          0.006249     2.151618    -0.057819
          0.034244    -0.106126     2.230058
    site 42:
          1.985183     0.001279    -0.005702
          0.002392     2.045603     0.135758
         -0.004614     0.172895     1.978753
    site 43:
          1.903417     0.036893     0.081214
          0.034705     2.129916    -0.018508
          0.085967     0.024597     2.319981
    site 44:
          2.024236    -0.019737    -0.025750
         -0.023150     1.872643    -0.127297
         -0.048455    -0.104322     2.152313
    site 45:
          2.352635    -0.000561    -0.006679
          0.003699     2.208003     0.084219
          0.000974     0.080830     1.842215
    site 46:
          2.204163    -0.010788    -0.019269
         -0.008147     2.100451    -0.118801
         -0.030613    -0.151315     2.142709
    site 47:
          2.141926     0.000642     0.005611
          0.002300     1.980783     0.046811
          0.006237     0.095818     2.316989
    site 48:
          1.919861    -0.037645    -0.081157
         -0.034699     2.112637    -0.024292
         -0.083386     0.008693     2.322590
    site 49:
          2.045706     0.020100     0.027783
          0.026373     1.967466    -0.166550
          0.048670    -0.132203     2.152638
  Z* charge neutrality: 0.00328185 e pre-enforcement
  ε∞ is read to err by 0.002273, Z* by 0.001457 e
```

This build chooses its own k-points for the field. Its relative estimates, times the values, put the error of ε∞ at 0.00227 and that of the charges at 0.00146 e.

The principal values of the electronic permittivity ε∞ are 4.255, 4.324 and 4.441, with a mean of 4.340. Their square roots, 2.063, 2.079 and 2.107, are the refractive indices well below the gap and above the vibrations.

### Born charges

A Born charge Z*(αβ) is the dipole along α that appears for each Å that the atom moves along β, which is also the force along β in a field along α. The charges have to sum to zero over the cell. Our DFT code's raw ones missed that by 0.0033 e, which it took off itself. The printed tensors come to the following in e, for one atom of each site:

| Site | Atoms | Mean | Principal values of the symmetric part |
| --- | --- | --- | --- |
| H1 | 1 | -1.001 | -1.16 -0.95 -0.90 |
| H2 | 1 | -1.040 | -1.19 -0.97 -0.96 |
| H3 | 1 | -0.974 | -1.11 -0.93 -0.89 |
| H4 | 1 | -1.002 | -1.08 -0.98 -0.94 |
| H5 | 1 | -0.952 | -1.03 -0.95 -0.88 |
| H6 | 1 | -0.968 | -1.14 -0.90 -0.86 |
| H7 | 1 | -0.958 | -1.07 -1.02 -0.78 |
| H8 | 1 | -1.002 | -1.14 -0.94 -0.93 |
| H9 | 1 | -0.944 | -0.98 -0.94 -0.91 |
| H10 | 1 | -0.994 | -1.15 -1.01 -0.82 |
| H11 | 1 | -0.985 | -1.14 -0.93 -0.89 |
| H12 | 1 | -0.997 | -1.08 -0.98 -0.93 |
| H13 | 1 | -0.924 | -1.08 -0.97 -0.72 |
| H14 | 1 | -1.019 | -1.11 -1.00 -0.95 |
| H15 | 1 | -0.945 | -1.00 -0.94 -0.89 |
| H16 | 1 | -1.003 | -1.15 -0.96 -0.91 |
| H17 | 1 | -0.953 | -1.03 -0.93 -0.90 |
| H18 | 1 | -0.996 | -1.07 -0.98 -0.94 |
| H19 | 1 | -0.959 | -1.03 -0.94 -0.91 |
| H20 | 1 | -0.982 | -1.13 -0.93 -0.89 |
| H21 | 1 | -0.987 | -1.10 -1.03 -0.83 |
| H22 | 1 | -0.994 | -1.14 -1.01 -0.83 |
| H23 | 1 | -0.980 | -1.12 -0.99 -0.83 |
| H24 | 1 | -1.000 | -1.11 -0.97 -0.91 |
| H25 | 1 | -1.011 | -1.12 -1.03 -0.88 |
| H26 | 1 | -1.027 | -1.11 -1.01 -0.97 |
| H27 | 1 | -0.923 | -1.07 -0.98 -0.72 |
| H28 | 1 | -1.023 | -1.11 -1.00 -0.95 |
| Mg1 | 1 | 1.994 | 1.86 1.93 2.18 |
| Mg2 | 1 | 1.814 | 1.66 1.83 1.96 |
| Mg3 | 1 | 2.022 | 1.44 2.29 2.34 |
| Mg4 | 1 | 2.102 | 1.69 2.25 2.36 |
| Mg5 | 1 | 1.927 | 1.65 1.91 2.22 |
| Mg6 | 1 | 1.817 | 1.66 1.87 1.92 |
| Mg7 | 1 | 2.001 | 1.40 2.27 2.33 |
| Mg8 | 1 | 2.030 | 1.59 2.23 2.27 |
| S1 | 1 | -2.208 | -2.45 -2.21 -1.96 |
| S2 | 1 | -2.281 | -2.53 -2.36 -1.96 |
| S3 | 1 | -2.212 | -2.44 -2.25 -1.94 |
| S4 | 1 | -2.223 | -2.45 -2.24 -1.97 |
| Ca1 | 1 | 1.833 | 1.49 1.83 2.18 |
| Ca2 | 1 | 2.187 | 2.09 2.18 2.29 |
| Ca3 | 1 | 2.003 | 1.85 1.99 2.17 |
| Ca4 | 1 | 2.118 | 1.88 2.13 2.34 |
| Ca5 | 1 | 2.016 | 1.83 2.03 2.20 |
| Ca6 | 1 | 2.134 | 1.82 2.23 2.35 |
| Ca7 | 1 | 2.149 | 1.98 2.20 2.26 |
| Ca8 | 1 | 2.147 | 1.97 2.14 2.33 |
| Ca9 | 1 | 2.118 | 1.90 2.12 2.34 |
| Ca10 | 1 | 2.055 | 1.88 2.05 2.24 |

The mean Born charges are -0.98 on H (nominally -1), +1.96 on Mg (nominally +2), -2.23 on S (nominally -2) and +2.08 on Ca (nominally +2). A Born charge differs from the ion's own charge because electrons shift along the bonds as their lengths change. The nominal charges are only those assumed for the formula, and needn't be the ions' own.

### The lattice's part

In a slow field the ions move too, along the modes that were calculated for the vibrations at Γ. A mode with the mass-weighted eigenvector e has the dipole p(α) = Σ Z*(αβ) e(β)/√m, summed over the atoms, and adds 4π(e²/4πε₀) p(α) p(β)/(V ω²) to the permittivity, where e²/4πε₀ = 14.400 eV Å.

For the mode that adds most, at 107 cm⁻¹ (A), |p|² is 0.37971 e²/amu, ω² is 0.04244 eV/Å²/amu and V is 611.05 Å³. So it adds 4π × 14.400 × 0.37971/(611.05 × 0.04244) = 2.649 to the trace, or 0.883 to the mean. All the real modes that carry a dipole follow.

| cm⁻¹ | Symmetry | Dipole p (e/√amu) | Δε xx | yy | zz | yz | xz | xy | Mean |
| --- | --- | --- | --- | --- | --- | --- | --- | --- | --- |
| 71.9 | A | -0.0628 -0.1278 -0.0790 | 0.061 | 0.254 | 0.097 | 0.157 | 0.077 | 0.125 | 0.138 |
| 101.0 | A | -0.0705 -0.1836 0.0265 | 0.039 | 0.266 | 0.006 | -0.038 | -0.015 | 0.102 | 0.104 |
| 102.3 | A | -0.1120 0.0035 0.1351 | 0.096 | 0.000 | 0.140 | 0.004 | -0.116 | -0.003 | 0.079 |
| 107.4 | A | -0.0672 -0.1852 -0.5839 | 0.031 | 0.239 | 2.379 | 0.754 | 0.274 | 0.087 | 0.883 |
| 112.4 | A | -0.1317 0.2679 0.0502 | 0.110 | 0.457 | 0.016 | 0.086 | -0.042 | -0.225 | 0.195 |
| 120.4 | A | 0.1553 -0.0007 0.0153 | 0.134 | 0.000 | 0.001 | 0.000 | 0.013 | -0.001 | 0.045 |
| 121.7 | A | -0.2712 -0.0214 0.1792 | 0.400 | 0.002 | 0.175 | -0.021 | -0.264 | 0.032 | 0.192 |
| 123.9 | A | 0.1800 -0.0350 -0.0271 | 0.170 | 0.006 | 0.004 | 0.005 | -0.026 | -0.033 | 0.060 |
| 129.5 | A | -0.2179 -0.1836 -0.1951 | 0.228 | 0.162 | 0.183 | 0.172 | 0.204 | 0.192 | 0.191 |
| 135.8 | A | -0.0002 0.1731 0.1624 | 0.000 | 0.131 | 0.115 | 0.123 | 0.000 | 0.000 | 0.082 |
| 137.3 | A | 0.0499 -0.0238 -0.0140 | 0.011 | 0.002 | 0.001 | 0.001 | -0.003 | -0.005 | 0.005 |
| 139.4 | A | -0.0984 0.1191 0.1223 | 0.040 | 0.059 | 0.062 | 0.060 | -0.050 | -0.049 | 0.054 |
| 142.0 | A | 0.1256 0.0595 0.0961 | 0.063 | 0.014 | 0.037 | 0.023 | 0.048 | 0.030 | 0.038 |
| 146.8 | A | -0.0355 -0.3627 -0.2141 | 0.005 | 0.492 | 0.171 | 0.290 | 0.028 | 0.048 | 0.223 |
| 148.6 | A | -0.1392 0.1482 0.1080 | 0.071 | 0.080 | 0.043 | 0.058 | -0.055 | -0.075 | 0.064 |
| 152.5 | A | -0.1443 0.0704 0.0313 | 0.072 | 0.017 | 0.003 | 0.008 | -0.016 | -0.035 | 0.031 |
| 156.3 | A | 0.1089 -0.1812 -0.1418 | 0.039 | 0.108 | 0.066 | 0.085 | -0.051 | -0.065 | 0.071 |
| 159.4 | A | 0.2470 -0.0505 0.1700 | 0.193 | 0.008 | 0.092 | -0.027 | 0.133 | -0.040 | 0.098 |
| 162.2 | A | 0.0697 0.0402 0.0674 | 0.015 | 0.005 | 0.014 | 0.008 | 0.014 | 0.009 | 0.011 |
| 163.0 | A | 0.0670 0.1029 -0.0236 | 0.014 | 0.032 | 0.002 | -0.007 | -0.005 | 0.021 | 0.016 |
| 165.6 | A | -0.0657 -0.1164 -0.0497 | 0.013 | 0.040 | 0.007 | 0.017 | 0.010 | 0.022 | 0.020 |
| 169.5 | A | -0.0255 0.0151 0.1724 | 0.002 | 0.001 | 0.083 | 0.007 | -0.012 | -0.001 | 0.029 |
| 170.2 | A | -0.1185 0.1672 0.1456 | 0.039 | 0.078 | 0.059 | 0.068 | -0.048 | -0.055 | 0.059 |
| 173.3 | A | -0.0745 -0.2136 0.1256 | 0.015 | 0.122 | 0.042 | -0.072 | -0.025 | 0.043 | 0.060 |
| 174.9 | A | -0.1375 0.2467 -0.2243 | 0.050 | 0.160 | 0.132 | -0.146 | 0.081 | -0.089 | 0.114 |
| 175.9 | A | 0.0314 -0.0258 -0.1055 | 0.003 | 0.002 | 0.029 | 0.007 | -0.009 | -0.002 | 0.011 |
| 180.3 | A | 0.0421 0.3414 -0.3652 | 0.004 | 0.289 | 0.330 | -0.309 | -0.038 | 0.036 | 0.208 |
| 185.7 | A | -0.0157 0.0153 0.1365 | 0.001 | 0.001 | 0.044 | 0.005 | -0.005 | -0.001 | 0.015 |
| 186.6 | A | 0.1975 0.2935 0.0307 | 0.090 | 0.199 | 0.002 | 0.021 | 0.014 | 0.134 | 0.097 |
| 187.8 | A | 0.1576 -0.2432 -0.0699 | 0.057 | 0.135 | 0.011 | 0.039 | -0.025 | -0.087 | 0.068 |
| 194.0 | A | 0.1602 0.0445 -0.3355 | 0.055 | 0.004 | 0.241 | -0.032 | -0.115 | 0.015 | 0.100 |
| 195.7 | A | 0.0390 0.1636 0.6453 | 0.003 | 0.056 | 0.876 | 0.222 | 0.053 | 0.013 | 0.312 |
| 201.6 | A | 0.1246 -0.2065 -0.1472 | 0.031 | 0.085 | 0.043 | 0.060 | -0.036 | -0.051 | 0.053 |
| 202.8 | A | 0.1429 -0.0958 0.2368 | 0.040 | 0.018 | 0.110 | -0.044 | 0.066 | -0.027 | 0.056 |
| 206.2 | A | -0.0253 0.5455 -0.0956 | 0.001 | 0.564 | 0.017 | -0.099 | 0.005 | -0.026 | 0.194 |
| 207.9 | A | 0.0633 0.5250 0.1195 | 0.007 | 0.513 | 0.027 | 0.117 | 0.014 | 0.062 | 0.182 |
| 211.7 | A | 0.0010 -0.1709 0.1167 | 0.000 | 0.052 | 0.024 | -0.036 | 0.000 | 0.000 | 0.026 |
| 215.3 | A | 0.0223 0.2493 0.2126 | 0.001 | 0.108 | 0.078 | 0.092 | 0.008 | 0.010 | 0.062 |
| 217.6 | A | -0.0452 0.2500 -0.0938 | 0.003 | 0.106 | 0.015 | -0.040 | 0.007 | -0.019 | 0.042 |
| 223.8 | A | 0.1269 0.1230 0.0048 | 0.026 | 0.024 | 0.000 | 0.001 | 0.001 | 0.025 | 0.017 |
| 225.3 | A | 0.2674 0.0661 0.1638 | 0.113 | 0.007 | 0.043 | 0.017 | 0.069 | 0.028 | 0.054 |
| 226.7 | A | 0.0937 -0.4217 -0.1960 | 0.014 | 0.279 | 0.060 | 0.129 | -0.029 | -0.062 | 0.117 |
| 233.3 | A | -0.0010 0.0386 -0.0459 | 0.000 | 0.002 | 0.003 | -0.003 | 0.000 | 0.000 | 0.002 |
| 233.6 | A | 0.1312 0.4530 -0.0337 | 0.025 | 0.303 | 0.002 | -0.023 | -0.007 | 0.088 | 0.110 |
| 239.9 | A | 0.0610 -0.1681 0.1557 | 0.005 | 0.040 | 0.034 | -0.037 | 0.013 | -0.014 | 0.026 |
| 246.5 | A | -0.0236 -0.0856 -0.0463 | 0.001 | 0.010 | 0.003 | 0.005 | 0.001 | 0.003 | 0.004 |
| 248.1 | A | -0.0461 -0.3106 -0.3722 | 0.003 | 0.126 | 0.181 | 0.151 | 0.022 | 0.019 | 0.103 |
| 257.5 | A | -0.2326 0.0181 0.3021 | 0.066 | 0.000 | 0.111 | 0.007 | -0.085 | -0.005 | 0.059 |
| 264.2 | A | -0.0263 -0.1058 0.3053 | 0.001 | 0.013 | 0.108 | -0.037 | -0.009 | 0.003 | 0.040 |
| 267.9 | A | -0.5948 0.0594 0.1472 | 0.397 | 0.004 | 0.024 | 0.010 | -0.098 | -0.040 | 0.142 |
| 270.4 | A | -0.3007 0.0058 -0.2872 | 0.100 | 0.000 | 0.091 | -0.002 | 0.095 | -0.002 | 0.064 |
| 274.6 | A | -0.9436 -0.0930 -0.1031 | 0.951 | 0.009 | 0.011 | 0.010 | 0.104 | 0.094 | 0.324 |
| 281.2 | A | 0.0438 -0.1076 -0.1746 | 0.002 | 0.012 | 0.031 | 0.019 | -0.008 | -0.005 | 0.015 |
| 283.5 | A | -0.0627 0.1848 -0.0676 | 0.004 | 0.034 | 0.005 | -0.013 | 0.004 | -0.012 | 0.014 |
| 286.1 | A | 0.2676 -0.1683 -0.1546 | 0.070 | 0.028 | 0.024 | 0.026 | -0.041 | -0.044 | 0.041 |
| 290.5 | A | 0.0623 0.1587 0.2436 | 0.004 | 0.024 | 0.057 | 0.037 | 0.014 | 0.009 | 0.028 |
| 297.8 | A | 0.1346 0.0405 -0.1831 | 0.016 | 0.001 | 0.030 | -0.007 | -0.022 | 0.005 | 0.016 |
| 304.6 | A | -0.0007 -0.0183 -0.0318 | 0.000 | 0.000 | 0.001 | 0.001 | 0.000 | 0.000 | 0.000 |
| 306.8 | A | -0.1008 0.1923 0.1690 | 0.009 | 0.032 | 0.024 | 0.028 | -0.015 | -0.017 | 0.022 |
| 309.6 | A | -0.0044 0.0646 0.0806 | 0.000 | 0.004 | 0.005 | 0.004 | 0.000 | 0.000 | 0.003 |
| 317.4 | A | 0.0261 -0.5988 0.0624 | 0.001 | 0.287 | 0.003 | -0.030 | 0.001 | -0.012 | 0.097 |
| 318.8 | A | -0.0664 -0.3558 0.0205 | 0.003 | 0.100 | 0.000 | -0.006 | -0.001 | 0.019 | 0.035 |
| 325.1 | A | -0.0016 -0.1748 -0.1397 | 0.000 | 0.023 | 0.015 | 0.019 | 0.000 | 0.000 | 0.013 |
| 410.1 | A | 0.1142 0.5634 0.1803 | 0.006 | 0.152 | 0.016 | 0.049 | 0.010 | 0.031 | 0.058 |
| 440.1 | A | -0.2190 -1.2279 -0.5304 | 0.020 | 0.627 | 0.117 | 0.271 | 0.048 | 0.112 | 0.255 |
| 471.3 | A | -0.7486 0.1516 -0.1221 | 0.203 | 0.008 | 0.005 | -0.007 | 0.033 | -0.041 | 0.072 |
| 517.5 | A | -0.2583 -0.6714 1.0744 | 0.020 | 0.136 | 0.347 | -0.217 | -0.083 | 0.052 | 0.168 |
| 537.5 | A | -1.2255 1.5569 0.4721 | 0.419 | 0.676 | 0.062 | 0.205 | -0.161 | -0.532 | 0.385 |
| 559.1 | A | 1.4463 0.8005 0.5399 | 0.539 | 0.165 | 0.075 | 0.111 | 0.201 | 0.298 | 0.260 |
| 605.6 | A | 0.1187 0.3091 -0.3922 | 0.003 | 0.021 | 0.034 | -0.027 | -0.010 | 0.008 | 0.019 |
| 632.9 | A | 0.0277 -0.4003 0.4456 | 0.000 | 0.032 | 0.040 | -0.036 | 0.002 | -0.002 | 0.024 |
| 643.7 | A | 0.0051 1.3795 -1.4318 | 0.000 | 0.370 | 0.398 | -0.384 | -0.001 | 0.001 | 0.256 |
| 676.1 | A | 0.0711 1.1520 0.4067 | 0.001 | 0.234 | 0.029 | 0.083 | 0.005 | 0.014 | 0.088 |
| 680.5 | A | -0.1711 -0.0384 -0.6226 | 0.005 | 0.000 | 0.067 | 0.004 | 0.019 | 0.001 | 0.024 |
| 696.3 | A | 2.5582 0.5908 -0.0324 | 1.087 | 0.058 | 0.000 | -0.003 | -0.014 | 0.251 | 0.382 |
| 710.1 | A | -0.3272 1.3215 0.3094 | 0.017 | 0.279 | 0.015 | 0.065 | -0.016 | -0.069 | 0.104 |
| 724.3 | A | 0.0210 0.1117 0.5134 | 0.000 | 0.002 | 0.040 | 0.009 | 0.002 | 0.000 | 0.014 |
| 729.8 | A | -0.6889 2.1882 0.8668 | 0.072 | 0.724 | 0.114 | 0.287 | -0.090 | -0.228 | 0.303 |
| 737.8 | A | 0.0573 1.0855 0.3098 | 0.000 | 0.174 | 0.014 | 0.050 | 0.003 | 0.009 | 0.063 |
| 740.2 | A | -1.9317 -0.4621 -0.2659 | 0.548 | 0.031 | 0.010 | 0.018 | 0.075 | 0.131 | 0.197 |
| 756.9 | A | -0.0312 0.2059 -0.0410 | 0.000 | 0.006 | 0.000 | -0.001 | 0.000 | -0.001 | 0.002 |
| 762.9 | A | -1.6792 0.3180 0.0538 | 0.390 | 0.014 | 0.000 | 0.002 | -0.012 | -0.074 | 0.135 |
| 775.8 | A | 0.0222 0.0619 -0.2322 | 0.000 | 0.001 | 0.007 | -0.002 | -0.001 | 0.000 | 0.003 |
| 799.7 | A | -0.2656 -0.3876 0.2581 | 0.009 | 0.019 | 0.008 | -0.013 | -0.009 | 0.013 | 0.012 |
| 803.1 | A | -0.9276 -0.3563 0.1102 | 0.107 | 0.016 | 0.002 | -0.005 | -0.013 | 0.041 | 0.042 |
| 808.3 | A | 0.5312 0.0182 0.4884 | 0.035 | 0.000 | 0.029 | 0.001 | 0.032 | 0.001 | 0.021 |
| 817.3 | A | -0.9981 0.2508 0.1238 | 0.120 | 0.008 | 0.002 | 0.004 | -0.015 | -0.030 | 0.043 |
| 822.3 | A | 0.0578 -0.4336 1.2259 | 0.000 | 0.022 | 0.179 | -0.063 | 0.008 | -0.003 | 0.067 |
| 828.7 | A | -0.1047 1.6070 -0.6738 | 0.001 | 0.303 | 0.053 | -0.127 | 0.008 | -0.020 | 0.119 |
| 843.3 | A | -0.0372 0.6488 0.0966 | 0.000 | 0.048 | 0.001 | 0.007 | 0.000 | -0.003 | 0.016 |
| 848.1 | A | 0.3782 0.0478 0.1185 | 0.016 | 0.000 | 0.002 | 0.001 | 0.005 | 0.002 | 0.006 |
| 852.0 | A | 0.1977 0.1648 -1.2493 | 0.004 | 0.003 | 0.173 | -0.023 | -0.027 | 0.004 | 0.060 |
| 866.5 | A | -0.0463 0.2153 0.0467 | 0.000 | 0.005 | 0.000 | 0.001 | 0.000 | -0.001 | 0.002 |
| 875.9 | A | -1.0000 -0.1673 0.0771 | 0.105 | 0.003 | 0.001 | -0.001 | -0.008 | 0.018 | 0.036 |
| 880.1 | A | 0.1349 0.4255 -1.4516 | 0.002 | 0.019 | 0.219 | -0.064 | -0.020 | 0.006 | 0.080 |
| 886.9 | A | -0.0855 0.4763 -0.6003 | 0.001 | 0.023 | 0.037 | -0.029 | 0.005 | -0.004 | 0.020 |
| 898.9 | A | 0.3420 0.1642 1.0768 | 0.012 | 0.003 | 0.116 | 0.018 | 0.037 | 0.006 | 0.043 |
| 902.3 | A | -0.0560 -0.8020 -0.7243 | 0.000 | 0.064 | 0.052 | 0.057 | 0.004 | 0.004 | 0.039 |
| 910.5 | A | -0.4596 0.0293 -0.4693 | 0.021 | 0.000 | 0.021 | -0.001 | 0.021 | -0.001 | 0.014 |
| 915.9 | A | 0.0003 -0.7584 -0.7216 | 0.000 | 0.055 | 0.050 | 0.053 | 0.000 | 0.000 | 0.035 |
| 921.4 | A | -0.0037 -0.1335 -0.7144 | 0.000 | 0.002 | 0.048 | 0.009 | 0.000 | 0.000 | 0.017 |
| 935.0 | A | -0.5420 0.8256 0.7827 | 0.027 | 0.063 | 0.056 | 0.060 | -0.039 | -0.041 | 0.049 |
| 936.5 | A | -0.2357 0.0075 -0.5334 | 0.005 | 0.000 | 0.026 | 0.000 | 0.012 | 0.000 | 0.010 |
| 939.0 | A | -0.9457 -0.5071 -0.3399 | 0.082 | 0.023 | 0.011 | 0.016 | 0.029 | 0.044 | 0.039 |
| 952.4 | A | 0.3357 -0.2963 -0.6965 | 0.010 | 0.008 | 0.043 | 0.018 | -0.021 | -0.009 | 0.020 |
| 953.4 | A | 0.0333 0.3850 0.4599 | 0.000 | 0.013 | 0.019 | 0.016 | 0.001 | 0.001 | 0.011 |
| 967.4 | A | 0.0788 -0.1347 -0.5075 | 0.001 | 0.002 | 0.022 | 0.006 | -0.003 | -0.001 | 0.008 |
| 969.0 | A | -0.1781 0.3244 0.3024 | 0.003 | 0.009 | 0.008 | 0.008 | -0.005 | -0.005 | 0.007 |
| 988.9 | A | -0.3891 -0.1661 -0.3353 | 0.012 | 0.002 | 0.009 | 0.005 | 0.011 | 0.005 | 0.008 |
| 1002.2 | A | 0.0136 -0.2948 -0.8651 | 0.000 | 0.007 | 0.060 | 0.020 | -0.001 | 0.000 | 0.022 |
| 1005.1 | A | -0.4650 -0.2702 0.3726 | 0.017 | 0.006 | 0.011 | -0.008 | -0.014 | 0.010 | 0.011 |
| 1009.5 | A | -0.3426 0.0091 -0.8415 | 0.009 | 0.000 | 0.056 | -0.001 | 0.023 | 0.000 | 0.022 |
| 1013.3 | A | 0.6976 -0.1284 -0.1603 | 0.038 | 0.001 | 0.002 | 0.002 | -0.009 | -0.007 | 0.014 |
| 1021.0 | A | 0.0730 -0.1782 -0.1644 | 0.000 | 0.002 | 0.002 | 0.002 | -0.001 | -0.001 | 0.002 |
| 1030.3 | A | -0.2065 0.5318 0.5195 | 0.003 | 0.021 | 0.020 | 0.021 | -0.008 | -0.008 | 0.015 |
| 1033.3 | A | 0.0715 -0.0061 0.1875 | 0.000 | 0.000 | 0.003 | 0.000 | 0.001 | 0.000 | 0.001 |
| 1039.9 | A | -0.0329 0.2249 -0.0106 | 0.000 | 0.004 | 0.000 | 0.000 | 0.000 | -0.001 | 0.001 |
| 1047.9 | A | -0.2811 -0.0115 -0.6111 | 0.006 | 0.000 | 0.027 | 0.001 | 0.013 | 0.000 | 0.011 |
| 1054.0 | A | 0.2233 -0.0171 0.4124 | 0.004 | 0.000 | 0.012 | -0.001 | 0.007 | 0.000 | 0.005 |
| 1057.0 | A | -0.1813 0.4875 1.0934 | 0.002 | 0.017 | 0.086 | 0.038 | -0.014 | -0.006 | 0.035 |
| 1065.0 | A | 0.1101 0.8058 -0.5670 | 0.001 | 0.046 | 0.023 | -0.032 | -0.004 | 0.006 | 0.023 |
| 1074.9 | A | -0.2482 0.5120 -0.1543 | 0.004 | 0.018 | 0.002 | -0.006 | 0.003 | -0.009 | 0.008 |
| 1079.8 | A | -0.4251 -0.6136 0.1675 | 0.012 | 0.026 | 0.002 | -0.007 | -0.005 | 0.018 | 0.013 |
| 1087.8 | A | -0.4839 0.2189 -0.3332 | 0.016 | 0.003 | 0.008 | -0.005 | 0.011 | -0.007 | 0.009 |
| 1093.2 | A | 0.4295 -0.4226 -0.3115 | 0.012 | 0.012 | 0.007 | 0.009 | -0.009 | -0.012 | 0.010 |
| 1100.0 | A | -0.6402 -0.3367 -0.0501 | 0.027 | 0.008 | 0.000 | 0.001 | 0.002 | 0.014 | 0.012 |
| 1111.9 | A | 0.0224 -0.0252 0.0610 | 0.000 | 0.000 | 0.000 | 0.000 | 0.000 | 0.000 | 0.000 |
| 1146.2 | A | -0.0131 -0.1009 0.5433 | 0.000 | 0.001 | 0.018 | -0.003 | 0.000 | 0.000 | 0.006 |
| 1148.7 | A | -0.0247 0.1062 -0.3690 | 0.000 | 0.001 | 0.008 | -0.002 | 0.001 | 0.000 | 0.003 |
| 1154.2 | A | 0.1140 0.0742 0.3627 | 0.001 | 0.000 | 0.008 | 0.002 | 0.002 | 0.001 | 0.003 |
| 1156.1 | A | 0.0279 0.1981 0.3494 | 0.000 | 0.002 | 0.007 | 0.004 | 0.001 | 0.000 | 0.003 |
| 1159.9 | A | -0.4203 -0.0455 0.0910 | 0.011 | 0.000 | 0.000 | 0.000 | -0.002 | 0.001 | 0.004 |
| 1175.5 | A | -0.1615 0.2651 -0.1283 | 0.002 | 0.004 | 0.001 | -0.002 | 0.001 | -0.002 | 0.002 |
| 1185.0 | A | -0.4610 -0.1342 0.2706 | 0.012 | 0.001 | 0.004 | -0.002 | -0.007 | 0.004 | 0.006 |
| 1204.3 | A | 0.0752 -0.6002 1.5319 | 0.000 | 0.020 | 0.130 | -0.051 | 0.006 | -0.003 | 0.050 |
| 1212.6 | A | 0.1970 0.1624 0.2232 | 0.002 | 0.001 | 0.003 | 0.002 | 0.002 | 0.002 | 0.002 |
| 1228.3 | A | 0.0700 -0.5506 -0.4302 | 0.000 | 0.016 | 0.010 | 0.013 | -0.002 | -0.002 | 0.009 |
| 1253.3 | A | 0.0507 0.6749 -0.7630 | 0.000 | 0.023 | 0.030 | -0.026 | -0.002 | 0.002 | 0.018 |
| 1261.5 | A | 0.0000 0.2976 -0.5067 | 0.000 | 0.004 | 0.013 | -0.008 | 0.000 | 0.000 | 0.006 |
| 1287.2 | A | -0.0223 0.1794 -0.9268 | 0.000 | 0.002 | 0.042 | -0.008 | 0.001 | 0.000 | 0.014 |
| 1293.4 | A | 0.0029 -0.0969 -0.0717 | 0.000 | 0.000 | 0.000 | 0.000 | 0.000 | 0.000 | 0.000 |
| 1309.7 | A | 0.0227 -0.1889 0.2119 | 0.000 | 0.002 | 0.002 | -0.002 | 0.000 | 0.000 | 0.001 |
| 1321.8 | A | 0.0290 -0.5666 0.2808 | 0.000 | 0.015 | 0.004 | -0.007 | 0.000 | -0.001 | 0.006 |
| 1446.4 | A | 0.3949 0.1644 -0.1015 | 0.006 | 0.001 | 0.000 | -0.001 | -0.002 | 0.002 | 0.002 |
| 1488.2 | A | -0.4657 0.2791 -0.5385 | 0.008 | 0.003 | 0.011 | -0.005 | 0.009 | -0.005 | 0.007 |
| 1515.6 | A | -0.6148 -0.1231 0.4111 | 0.013 | 0.001 | 0.006 | -0.002 | -0.009 | 0.003 | 0.007 |
| 1659.3 | A | -0.7403 -0.0005 -0.0481 | 0.016 | 0.000 | 0.000 | 0.000 | 0.001 | 0.000 | 0.005 |

With ε∞, the static permittivity is:

```
12.472   0.158   0.124
 0.158  15.351   2.335
 0.124   2.335  14.109
```

Its principal values are 12.31, 12.46 and 17.15, with a mean of 13.98, of which the lattice gives 69%. It is the value at fixed cell shape, harmonic and at 0 K.

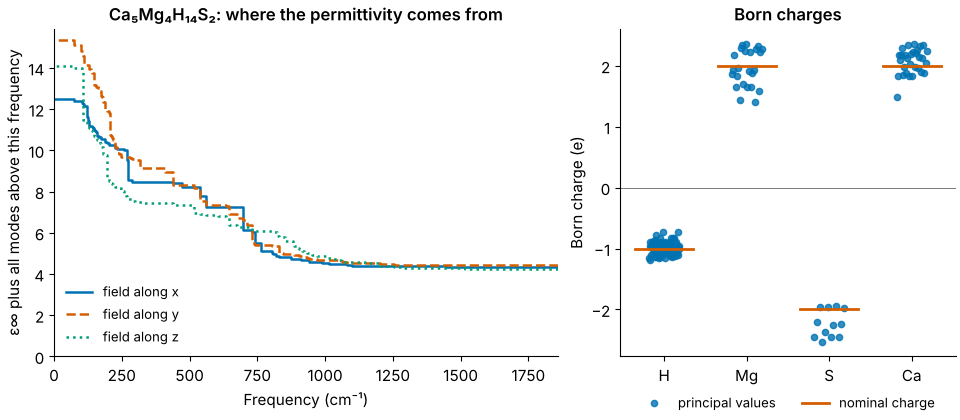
Left: the diagonal entries of the permittivity of polymorph F1 of Ca5Mg4H14S2, as ε∞ plus what each real polar mode adds, summed from the highest mode down, so that they reach the static values at zero frequency. Right: the three principal values of the Born charge of each site, by element.

### Longitudinal modes

A long longitudinal wave of polarisation carries its own field, which stiffens it. For a wave along the unit vector q, the dynamical matrix gains 4π(e²/4πε₀) (q·p)(q·p)′/(V q·ε∞·q) between any two polar modes. The table has the polar modes' frequencies in cm⁻¹, in order, without that field and for waves along each axis. A row needn't be one mode throughout, since the field mixes them.

| No field | q along x | q along y | q along z |
| --- | --- | --- | --- |
| 71.9 | 72.1 | 72.5 | 72.1 |
| 101.0 | 101.1 | 101.6 | 101.0 |
| 102.3 | 102.6 | 102.3 | 102.5 |
| 107.4 | 107.5 | 108.0 | 112.3 |
| 112.4 | 112.8 | 114.1 | 115.4 |
| 120.4 | 120.6 | 120.4 | 120.4 |
| 121.7 | 122.8 | 121.7 | 122.9 |
| 123.9 | 125.2 | 123.9 | 123.9 |
| 129.5 | 131.2 | 130.1 | 130.7 |
| 135.8 | 135.8 | 136.3 | 136.5 |
| 137.3 | 137.3 | 137.3 | 137.3 |
| 139.4 | 139.7 | 139.7 | 139.8 |
| 142.0 | 142.5 | 142.1 | 142.3 |
| 146.8 | 146.8 | 148.1 | 147.7 |
| 148.6 | 149.0 | 149.7 | 149.1 |
| 152.5 | 152.9 | 152.6 | 152.5 |
| 156.3 | 156.5 | 156.9 | 156.7 |
| 159.4 | 160.8 | 159.4 | 160.0 |
| 162.2 | 162.4 | 162.3 | 162.3 |
| 163.0 | 163.2 | 163.1 | 163.0 |
| 165.6 | 165.7 | 165.7 | 165.6 |
| 169.5 | 169.6 | 169.5 | 169.8 |
| 170.2 | 170.5 | 170.5 | 170.6 |
| 173.3 | 173.4 | 173.7 | 173.5 |
| 174.9 | 175.4 | 175.7 | 175.5 |
| 175.9 | 175.9 | 175.9 | 176.2 |
| 180.3 | 180.3 | 181.7 | 182.3 |
| 185.7 | 185.7 | 185.7 | 186.0 |
| 186.6 | 187.0 | 187.2 | 186.6 |
| 187.8 | 188.5 | 189.3 | 187.9 |
| 194.0 | 194.6 | 194.1 | 194.4 |
| 195.7 | 195.7 | 196.0 | 200.9 |
| 201.6 | 201.8 | 201.8 | 202.1 |
| 202.8 | 203.2 | 202.8 | 205.9 |
| 206.2 | 206.2 | 207.0 | 207.4 |
| 207.9 | 208.0 | 211.2 | 210.2 |
| 211.7 | 211.7 | 213.5 | 212.6 |
| 215.3 | 215.3 | 216.4 | 217.0 |
| 217.6 | 217.6 | 220.0 | 219.1 |
| 223.8 | 223.9 | 224.0 | 223.8 |
| 225.3 | 226.2 | 225.3 | 225.8 |
| 226.7 | 227.1 | 229.6 | 228.9 |
| 233.3 | 233.3 | 233.3 | 233.4 |
| 233.6 | 233.9 | 238.6 | 233.7 |
| 239.9 | 239.9 | 242.3 | 240.4 |
| 246.5 | 246.6 | 246.7 | 246.6 |
| 248.1 | 248.2 | 252.6 | 251.0 |
| 257.5 | 257.9 | 257.5 | 259.4 |
| 264.2 | 264.2 | 264.5 | 266.1 |
| 267.9 | 269.1 | 267.9 | 268.4 |
| 270.4 | 270.9 | 270.4 | 273.4 |
| 274.6 | 281.2 | 274.7 | 275.6 |
| 281.2 | 283.4 | 281.3 | 282.1 |
| 283.5 | 284.9 | 284.0 | 283.7 |
| 286.1 | 290.4 | 286.6 | 286.8 |
| 290.5 | 295.5 | 290.9 | 292.6 |
| 297.8 | 300.2 | 297.8 | 299.1 |
| 304.6 | 304.6 | 304.6 | 304.6 |
| 306.8 | 307.3 | 307.1 | 307.7 |
| 309.6 | 309.6 | 309.7 | 309.9 |
| 317.4 | 317.4 | 318.4 | 317.5 |
| 318.8 | 319.0 | 323.7 | 318.9 |
| 325.1 | 325.1 | 327.3 | 325.6 |
| 410.1 | 410.2 | 412.3 | 410.5 |
| 440.1 | 440.4 | 453.2 | 443.1 |
| 471.3 | 475.3 | 471.6 | 471.5 |
| 517.5 | 517.8 | 519.4 | 526.3 |
| 537.5 | 543.5 | 550.7 | 540.4 |
| 559.1 | 577.7 | 569.8 | 562.3 |
| 605.6 | 605.7 | 606.2 | 606.6 |
| 632.9 | 632.9 | 633.4 | 633.5 |
| 643.7 | 643.7 | 652.9 | 658.5 |
| 676.1 | 676.1 | 680.5 | 677.0 |
| 680.5 | 680.6 | 682.1 | 685.5 |
| 696.3 | 709.7 | 697.5 | 696.3 |
| 710.1 | 716.9 | 714.7 | 710.8 |
| 724.3 | 724.3 | 724.3 | 725.3 |
| 729.8 | 731.0 | 736.1 | 735.1 |
| 737.8 | 737.8 | 740.0 | 739.0 |
| 740.2 | 753.7 | 756.7 | 742.3 |
| 756.9 | 756.9 | 762.2 | 756.9 |
| 762.9 | 775.8 | 775.8 | 762.9 |
| 775.8 | 793.0 | 786.6 | 776.2 |
| 799.7 | 800.0 | 801.0 | 800.0 |
| 803.1 | 807.1 | 805.1 | 803.1 |
| 808.3 | 812.9 | 808.4 | 809.1 |
| 817.3 | 822.3 | 817.5 | 817.3 |
| 822.3 | 828.7 | 822.8 | 826.2 |
| 828.7 | 843.3 | 841.3 | 833.0 |
| 843.3 | 845.5 | 848.1 | 843.4 |
| 848.1 | 851.4 | 851.8 | 848.1 |
| 852.0 | 860.6 | 865.2 | 859.1 |
| 866.5 | 866.5 | 871.4 | 866.5 |
| 875.9 | 880.0 | 876.4 | 875.9 |
| 880.1 | 886.8 | 882.8 | 885.2 |
| 886.9 | 895.7 | 891.4 | 890.7 |
| 898.9 | 902.2 | 899.1 | 901.2 |
| 902.3 | 904.7 | 909.3 | 908.2 |
| 910.5 | 915.9 | 910.5 | 912.5 |
| 915.9 | 917.8 | 921.2 | 918.9 |
| 921.4 | 921.4 | 925.7 | 928.0 |
| 935.0 | 935.8 | 936.5 | 936.0 |
| 936.5 | 936.8 | 938.0 | 938.6 |
| 939.0 | 951.2 | 950.0 | 946.1 |
| 952.4 | 953.4 | 952.9 | 953.1 |
| 953.4 | 966.8 | 965.7 | 962.6 |
| 967.4 | 968.0 | 967.7 | 968.6 |
| 969.0 | 976.0 | 983.5 | 976.9 |
| 988.9 | 992.7 | 990.7 | 990.0 |
| 1002.2 | 1002.2 | 1003.4 | 1004.3 |
| 1005.1 | 1006.9 | 1008.2 | 1006.5 |
| 1009.5 | 1010.4 | 1009.5 | 1013.2 |
| 1013.3 | 1020.9 | 1013.8 | 1020.0 |
| 1021.0 | 1028.3 | 1021.5 | 1022.9 |
| 1030.3 | 1033.1 | 1033.3 | 1032.7 |
| 1033.3 | 1036.8 | 1034.7 | 1035.3 |
| 1039.9 | 1040.0 | 1041.0 | 1039.9 |
| 1047.9 | 1050.0 | 1047.9 | 1049.6 |
| 1054.0 | 1055.3 | 1054.0 | 1054.4 |
| 1057.0 | 1058.6 | 1058.6 | 1063.5 |
| 1065.0 | 1065.3 | 1070.6 | 1074.6 |
| 1074.9 | 1075.5 | 1077.1 | 1079.2 |
| 1079.8 | 1081.9 | 1086.8 | 1084.5 |
| 1087.8 | 1090.1 | 1090.3 | 1091.2 |
| 1093.2 | 1095.7 | 1098.1 | 1099.8 |
| 1100.0 | 1111.9 | 1111.8 | 1103.6 |
| 1111.9 | 1120.8 | 1117.7 | 1112.0 |
| 1146.2 | 1146.2 | 1146.4 | 1147.5 |
| 1148.7 | 1148.7 | 1148.9 | 1150.6 |
| 1154.2 | 1154.3 | 1154.2 | 1155.1 |
| 1156.1 | 1156.1 | 1157.0 | 1159.2 |
| 1159.9 | 1164.0 | 1159.9 | 1160.5 |
| 1175.5 | 1176.0 | 1176.6 | 1175.6 |
| 1185.0 | 1190.6 | 1185.3 | 1185.5 |
| 1204.3 | 1204.5 | 1208.9 | 1212.4 |
| 1212.6 | 1213.5 | 1213.2 | 1224.3 |
| 1228.3 | 1228.4 | 1232.8 | 1235.7 |
| 1253.3 | 1253.4 | 1258.8 | 1258.4 |
| 1261.5 | 1261.5 | 1265.9 | 1269.9 |
| 1287.2 | 1287.3 | 1287.8 | 1293.3 |
| 1293.4 | 1293.4 | 1293.6 | 1306.7 |
| 1309.7 | 1309.7 | 1310.1 | 1314.4 |
| 1321.8 | 1321.9 | 1327.1 | 1327.0 |
| 1446.4 | 1447.8 | 1446.7 | 1446.6 |
| 1488.2 | 1490.0 | 1489.0 | 1491.3 |
| 1515.6 | 1519.1 | 1515.7 | 1517.6 |
| 1659.3 | 1663.5 | 1659.3 | 1659.3 |

The Lyddane–Sachs–Teller relation checks the bookkeeping: the product of the squared frequencies with the field, over that without it, has to equal ε(0)/ε∞ along q. Along x the product is 2.885, and 12.472/4.324 = 2.885. Along y the product is 3.466, and 15.351/4.429 = 3.466. Along z the product is 3.306, and 14.109/4.267 = 3.306.

Over all directions the highest polar vibration reaches 1664 cm⁻¹, against 1659 without the field.

### Error bars

The response was calculated again on the same structure in HSE06, from a mesh of 2×2×2, to see how much rests on the functional. That run printed:

```
  ε∞ (high-frequency dielectric tensor):
        4.192834    -0.012326    -0.009004
       -0.012326     4.319759     0.025524
       -0.009004     0.025524     4.189425
  Born effective charges Z* (e; rows j = field, columns β = displacement):
    site 0:
        -0.94132    0.02942    0.03842
         0.02102   -0.92321   -0.01167
         0.03704    0.02993   -1.14325
    site 1:
        -0.95371   -0.00122   -0.00051
         0.00219   -0.97955   -0.03245
        -0.00375    0.00409   -1.17960
    site 2:
        -0.92206   -0.00688   -0.00832
        -0.00438   -1.08811    0.09008
        -0.00630    0.02498   -0.90755
    site 3:
        -0.96455   -0.01199    0.02178
        -0.00059   -1.03815   -0.04777
         0.01654   -0.05833   -0.99519
    site 4:
        -0.88208    0.00210    0.00300
         0.00069   -1.01921    0.04095
         0.00087    0.03265   -0.96727
    site 5:
        -0.88564   -0.03764   -0.01614
        -0.00895   -0.91718   -0.10299
        -0.00428   -0.07330   -1.10552
    site 6:
        -1.08392   -0.00620   -0.01185
        -0.00778   -0.96488   -0.09346
        -0.01506   -0.10496   -0.82652
    site 7:
        -0.93088   -0.01751   -0.00133
        -0.00897   -1.13669    0.01940
        -0.00665    0.06553   -0.94526
    site 8:
        -0.94654   -0.01067    0.01257
        -0.00787   -0.91587    0.00727
         0.02591   -0.03432   -0.96785
    site 9:
        -1.02913   -0.02961   -0.01800
        -0.02281   -0.84102    0.05946
        -0.03662    0.05435   -1.12862
    site 10:
        -0.90073    0.02293    0.00284
         0.01240   -1.11434    0.08395
         0.01135    0.05528   -0.95289
    site 11:
        -0.92514   -0.00861   -0.00329
        -0.00228   -1.05932   -0.06437
        -0.00183   -0.01350   -1.00935
    site 12:
        -0.96977    0.01871    0.01866
         0.02076   -1.05803   -0.02015
         0.00784   -0.03963   -0.73820
    site 13:
        -1.04609    0.05437    0.05872
         0.06148   -0.99560   -0.01751
         0.06931    0.00127   -1.01489
    site 14:
        -0.94341    0.00832   -0.01171
         0.00444   -0.90047    0.00607
        -0.02947   -0.05277   -0.99085
    site 15:
        -0.94502   -0.02830   -0.03600
        -0.02136   -0.93300   -0.00920
        -0.03746    0.03456   -1.13533
    site 16:
        -0.92374    0.00506    0.00761
         0.00187   -0.99183    0.06477
         0.00633    0.05068   -0.93723
    site 17:
        -0.95186    0.01060   -0.02346
        -0.00086   -1.03612   -0.04238
        -0.01731   -0.05439   -0.99112
    site 18:
        -0.90789   -0.00128   -0.00270
         0.00024   -0.97550   -0.02488
         0.00054   -0.05391   -1.00804
    site 19:
        -0.90102    0.03785    0.01656
         0.00783   -0.93900   -0.07954
         0.00402   -0.05192   -1.10759
    site 20:
        -1.12478    0.00687    0.00566
         0.00805   -0.94186   -0.10325
         0.00047   -0.09347   -0.89860
    site 21:
        -1.03238    0.03154    0.01959
         0.02665   -0.83852    0.04168
         0.03585    0.03382   -1.12428
    site 22:
        -1.01652   -0.02479   -0.00288
        -0.02275   -1.08324   -0.10305
        -0.01528   -0.07351   -0.85170
    site 23:
        -0.96964    0.00090   -0.00000
        -0.00260   -1.04660   -0.14055
         0.00239   -0.06810   -0.99319
    site 24:
        -1.05233    0.02182    0.00419
         0.02377   -1.10049   -0.04078
         0.01640   -0.05056   -0.88762
    site 25:
        -0.96571    0.00634    0.00278
        -0.00108   -1.07035   -0.05079
         0.00089   -0.04150   -1.04970
    site 26:
        -0.97825   -0.02195   -0.01969
        -0.01984   -1.04489   -0.02664
        -0.01124   -0.03650   -0.73971
    site 27:
        -1.05421   -0.04920   -0.05956
        -0.05870   -0.99527   -0.01731
        -0.06515    0.00438   -1.01737
    site 28:
         1.94899    0.00493   -0.00149
         0.00019    1.88368    0.05180
        -0.00088    0.09315    2.16889
    site 29:
         1.69281    0.00873   -0.08632
         0.01346    1.83230   -0.02706
        -0.07015   -0.04382    1.92911
    site 30:
         2.36273    0.00261    0.03318
        -0.00083    2.28750   -0.05986
         0.02510   -0.10187    1.44759
    site 31:
         2.26682   -0.02807    0.04936
        -0.00886    2.23458    0.29079
         0.03361    0.24414    1.82906
    site 32:
         1.91904   -0.00715   -0.00445
        -0.00417    1.75652    0.22207
        -0.00395    0.21527    2.10539
    site 33:
         1.70597   -0.00939    0.08755
        -0.01452    1.91692    0.00807
         0.07636    0.02275    1.84230
    site 34:
         2.34149   -0.00096   -0.03050
         0.00105    2.27280   -0.07114
        -0.02487   -0.09690    1.41734
    site 35:
         2.29004    0.01704   -0.05205
        -0.00181    2.14821    0.22697
        -0.03666    0.20518    1.67384
    site 36:
        -2.46897    0.00581   -0.01053
        -0.00691   -2.22545    0.00185
        -0.01817   -0.04528   -1.96905
    site 37:
        -2.54915    0.02797    0.02152
         0.02302   -2.37767    0.01965
         0.02483    0.00830   -1.96196
    site 38:
        -2.45807   -0.00633    0.00845
         0.00483   -2.26162    0.06907
         0.02104    0.00311   -1.95398
    site 39:
        -2.48291   -0.02537   -0.01529
        -0.01908   -2.26123   -0.00155
        -0.01830    0.00965   -1.97836
    site 40:
         1.82882    0.00604    0.00177
        -0.00054    2.13440    0.17121
        -0.00514    0.14760    1.53993
    site 41:
         2.17925    0.00951    0.02537
         0.00457    2.15157   -0.06719
         0.03432   -0.11306    2.24723
    site 42:
         1.98804    0.00235   -0.00603
         0.00270    2.05372    0.13028
        -0.00397    0.16298    1.98575
    site 43:
         1.89959    0.03613    0.08061
         0.03239    2.12627   -0.02473
         0.08488    0.02119    2.31897
    site 44:
         2.03190   -0.01843   -0.02631
        -0.02303    1.89296   -0.12921
        -0.04885   -0.10315    2.16333
    site 45:
         2.34414   -0.00140   -0.00546
         0.00451    2.19893    0.08616
         0.00166    0.07704    1.85391
    site 46:
         2.20187   -0.01001   -0.01973
        -0.00563    2.10241   -0.12664
        -0.03009   -0.15742    2.15879
    site 47:
         2.13885    0.00040    0.00538
         0.00236    1.98924    0.03907
         0.00629    0.08731    2.31328
    site 48:
         1.91521   -0.03660   -0.08155
        -0.03152    2.10990   -0.02924
        -0.08202    0.00403    2.32053
    site 49:
         2.05189    0.02120    0.02963
         0.02727    1.98236   -0.16526
         0.04963   -0.13103    2.16238
  Z* charge neutrality: 1.035e-5 e pre-enforcement
```

Its mean ε∞ is 4.2340, and its Born charges differ from the first run's by at most 0.033 e. Our DFT code warns that this run's mesh is coarse for a field.

The mean of ε∞ is 4.34 ± 0.01. Worked out again, it changes by 0.002 with ε∞ raised by the program's estimate of its error. With the field's response in HSE06 instead it is 4.23, which the error bar leaves out.

The mean static permittivity is 13.98 ± 0.03. Worked out again, it changes by 0.023 with every frequency raised by 0.09%, as the tests moved the first frozen mode, with its noise added in quadrature; by 0.011 with the Born charges raised by the program's estimate of their error; by 0.002 with ε∞ raised by the program's estimate of its error. In quadrature those give 0.026. With the field's response in HSE06 instead it is 13.91, which the error bar leaves out.

The error bars are numerical, and rounded up. They leave out the functional's own error, which is usually the larger, and all effects of temperature.

```
Our DFT code, r²SCAN, ε∞ and the Born charges: 50 atoms (P1 at rest), 3×2×2 k-points, 500 eV, 6 s on one NVIDIA H100 GPU
Our DFT code, HSE06, ε∞ and the Born charges: 50 atoms (P1 at rest), 2×2×2 k-points, 500 eV, 36.1 min on 12 CPU threads (AMD EPYC 7R13 Processor)
```

### Limits

The static value is harmonic, at 0 K and fixed cell shape, and leaves out any conduction by ions or electrons.

## The vibrations under pressure: polymorph F1 of Ca5Mg4H14S2

The state of this polymorph that was run is F1-1.

The modes are from r²SCAN+rVV10, in our DFT code.

Pressure shortens bonds and usually raises their frequencies, and a mode that falls instead may point to a coming distortion. The elastic constants and the atoms' shifts under strain, from strained cells, gave the cell and the atoms for a small pressure of each sign. Each of those cells then had its force constants calculated as the relaxed one had, by displacements of 0.015 Å in r²SCAN+rVV10, in our DFT code.

### The squeezed cell

Its vectors, as rows in Å, are:

```
 7.2719   0.0004   0.0001
 1.8273   8.8476  -0.0019
 1.8267   2.1806   9.3835
```

It returned this stress in GPa, positive in tension:

```
-0.6145  -0.0001   0.0003
-0.0001  -0.6163   0.0019
 0.0003   0.0019  -0.6174
```

So its pressure is +0.6171 GPa from the relaxed cell's -0.0010, at a volume -1.20% from it. The largest force left on an atom is 2.8 meV/Å. Its displaced cells returned these forces in eV/Å, with the shifts in Å:

```
at rest
H1 0.00014 0.00031 -0.00040
H2 -0.00005 0.00053 -0.00006
H3 0.00000 0.00004 0.00125
H4 -0.00016 -0.00068 -0.00048
H5 0.00002 0.00017 0.00001
H6 -0.00013 -0.00006 0.00008
H7 -0.00042 -0.00087 0.00037
H8 -0.00009 0.00063 0.00003
H9 -0.00019 0.00032 0.00057
H10 0.00020 -0.00003 -0.00020
H11 -0.00025 -0.00014 -0.00030
H12 0.00012 0.00049 0.00156
H13 0.00000 0.00088 0.00001
H14 0.00001 -0.00004 0.00106
H15 0.00034 0.00034 0.00070
H16 -0.00020 0.00006 -0.00024
H17 0.00019 -0.00004 0.00129
H18 0.00007 -0.00042 -0.00091
H19 0.00018 0.00004 -0.00018
H20 -0.00003 -0.00024 0.00042
H21 0.00034 0.00033 -0.00090
H22 -0.00023 -0.00003 -0.00015
H23 -0.00024 0.00119 0.00053
H24 -0.00016 -0.00029 0.00063
H25 0.00046 0.00032 0.00051
H26 -0.00004 0.00023 0.00260
H27 -0.00019 0.00150 0.00037
H28 0.00020 0.00005 0.00132
Mg1 -0.00025 -0.00057 -0.00046
Mg2 -0.00042 0.00009 -0.00158
Mg3 0.00020 0.00049 0.00045
Mg4 -0.00010 -0.00227 0.00164
Mg5 0.00000 -0.00117 0.00011
Mg6 0.00055 0.00004 -0.00053
Mg7 -0.00009 -0.00067 0.00051
Mg8 -0.00024 -0.00014 0.00085
S1 0.00002 0.00141 -0.00069
S2 -0.00071 -0.00158 0.00008
S3 0.00025 0.00006 -0.00088
S4 0.00080 -0.00076 -0.00012
Ca1 -0.00035 -0.00061 -0.00166
Ca2 -0.00037 0.00108 -0.00249
Ca3 -0.00045 0.00060 0.00042
Ca4 0.00017 -0.00134 -0.00141
Ca5 -0.00043 -0.00012 0.00037
Ca6 -0.00002 -0.00026 -0.00205
Ca7 0.00033 0.00131 -0.00190
Ca8 0.00042 0.00086 0.00032
Ca9 0.00005 -0.00124 -0.00149
Ca10 0.00071 0.00020 0.00101

H1 moved by 0.01500 0.00000 0.00000
H1 -0.03974 0.00165 0.01634
H2 0.00649 0.00382 -0.00375
H3 -0.00008 0.00002 0.00131
H4 -0.00122 -0.00063 0.00013
H5 0.00045 -0.00112 -0.00040
H6 -0.00168 -0.00055 -0.00024
H7 0.00268 0.00381 -0.00195
H8 0.00070 0.00050 0.00007
H9 -0.00155 -0.00118 0.00390
H10 0.00062 -0.00031 -0.00009
H11 -0.00110 -0.00031 -0.00035
H12 0.00018 0.00040 0.00112
H13 0.00014 0.00089 -0.00014
H14 0.00114 0.00050 0.00017
H15 0.00194 0.00031 0.00022
H16 0.00361 0.00029 -0.00035
H17 0.00029 -0.00033 0.00133
H18 0.00198 -0.00039 -0.00059
H19 -0.00011 0.00084 0.00007
H20 0.00072 -0.00022 0.00043
H21 0.00470 -0.00318 -0.00043
H22 -0.00055 0.00022 -0.00007
H23 0.00000 0.00105 0.00057
H24 0.00043 -0.00190 0.00308
H25 0.00037 0.00046 0.00030
H26 -0.00008 0.00022 0.00304
H27 -0.00034 0.00153 0.00036
H28 -0.00047 0.00028 0.00121
Mg1 0.00022 -0.00267 -0.00011
Mg2 0.00841 0.00012 -0.00146
Mg3 0.00044 0.00040 -0.00004
Mg4 0.00052 -0.00177 0.00121
Mg5 -0.00038 0.00054 -0.00029
Mg6 -0.00330 -0.00015 -0.00122
Mg7 -0.00030 -0.00061 0.00097
Mg8 -0.00069 -0.00031 0.00130
S1 0.00021 0.00145 -0.00075
S2 -0.00038 -0.00153 0.00061
S3 0.00019 0.00018 -0.00124
S4 0.00036 -0.00042 -0.00092
Ca1 -0.00020 -0.00074 -0.00140
Ca2 -0.00066 0.00142 -0.00200
Ca3 0.01291 0.00057 -0.00832
Ca4 0.00601 -0.00174 -0.00394
Ca5 -0.00114 0.00020 0.00038
Ca6 -0.00011 -0.00016 -0.00235
Ca7 0.00073 0.00108 -0.00221
Ca8 -0.00034 -0.00162 -0.00272
Ca9 -0.00344 -0.00041 -0.00213
Ca10 0.00144 -0.00052 0.00133

H1 moved by -0.01500 0.00000 0.00000
H1 0.04012 -0.00132 -0.01820
H2 -0.00656 -0.00271 0.00360
H3 0.00007 0.00008 0.00119
H4 0.00091 -0.00074 -0.00111
H5 -0.00040 0.00147 0.00041
H6 0.00141 0.00049 0.00043
H7 -0.00350 -0.00559 0.00271
H8 -0.00088 0.00076 0.00000
H9 0.00114 0.00189 -0.00288
H10 -0.00022 0.00025 -0.00031
H11 0.00061 0.00004 -0.00024
H12 0.00005 0.00057 0.00201
H13 -0.00015 0.00086 0.00016
H14 -0.00112 -0.00057 0.00195
H15 -0.00126 0.00037 0.00119
H16 -0.00403 -0.00018 -0.00012
H17 0.00010 0.00025 0.00126
H18 -0.00184 -0.00044 -0.00122
H19 0.00047 -0.00076 -0.00045
H20 -0.00078 -0.00026 0.00040
H21 -0.00398 0.00379 -0.00137
H22 0.00010 -0.00029 -0.00024
H23 -0.00049 0.00133 0.00049
H24 -0.00074 0.00134 -0.00184
H25 0.00056 0.00018 0.00072
H26 0.00002 0.00025 0.00215
H27 -0.00003 0.00147 0.00039
H28 0.00088 -0.00020 0.00143
Mg1 -0.00069 0.00153 -0.00080
Mg2 -0.00925 0.00004 -0.00168
Mg3 -0.00003 0.00058 0.00095
Mg4 -0.00072 -0.00279 0.00209
Mg5 0.00037 -0.00289 0.00051
Mg6 0.00439 0.00024 0.00016
Mg7 0.00013 -0.00073 0.00004
Mg8 0.00022 0.00003 0.00039
S1 -0.00016 0.00138 -0.00063
S2 -0.00105 -0.00162 -0.00045
S3 0.00032 -0.00006 -0.00050
S4 0.00125 -0.00110 0.00069
Ca1 -0.00048 -0.00050 -0.00192
Ca2 -0.00006 0.00072 -0.00299
Ca3 -0.01437 0.00077 0.00987
Ca4 -0.00575 -0.00092 0.00126
Ca5 0.00029 -0.00046 0.00037
Ca6 0.00006 -0.00036 -0.00174
Ca7 -0.00009 0.00153 -0.00159
Ca8 0.00163 0.00338 0.00361
Ca9 0.00359 -0.00206 -0.00081
Ca10 -0.00002 0.00093 0.00068

H1 moved by 0.00303 0.01469 0.00000
H1 -0.00664 -0.03704 0.01029
H2 0.00580 0.00022 -0.00312
H3 0.00000 0.00121 0.00143
H4 -0.00021 -0.00044 0.00318
H5 -0.00146 0.00195 0.00099
H6 -0.00139 0.00486 0.00487
H7 0.00544 0.00384 -0.00303
H8 0.00022 0.00207 -0.00019
H9 -0.00087 0.00124 -0.00568
H10 -0.00002 0.00093 -0.00036
H11 -0.00064 0.00171 -0.00102
H12 0.00001 -0.00036 0.00144
H13 -0.00002 0.00117 -0.00015
H14 0.00015 0.00081 0.00044
H15 0.00089 -0.00083 0.00009
H16 0.00035 -0.00145 -0.00017
H17 0.00015 0.00063 0.00112
H18 0.00032 -0.00058 -0.00058
H19 0.00048 0.00084 -0.00015
H20 -0.00008 -0.00039 0.00110
H21 -0.00327 0.00149 -0.00142
H22 -0.00002 0.00146 -0.00028
H23 -0.00043 0.00155 0.00019
H24 -0.00140 0.00014 -0.00164
H25 0.00074 0.00087 -0.00019
H26 0.00010 -0.00061 0.00292
H27 -0.00016 0.00180 0.00020
H28 0.00024 0.00064 0.00119
Mg1 -0.00098 -0.00343 0.00017
Mg2 0.00150 0.00795 0.00006
Mg3 0.00010 0.00119 -0.00112
Mg4 0.00004 -0.00298 0.00340
Mg5 0.00110 -0.00437 0.00062
Mg6 -0.00053 0.00040 -0.00103
Mg7 -0.00001 -0.00004 0.00020
Mg8 -0.00032 -0.00028 0.00155
S1 -0.00031 0.00184 -0.00036
S2 -0.00087 -0.00222 0.00053
S3 0.00057 0.00056 -0.00081
S4 0.00105 -0.00150 -0.00007
Ca1 -0.00024 -0.00130 -0.00112
Ca2 0.00096 0.00001 -0.00351
Ca3 -0.00005 0.00855 0.00124
Ca4 0.00165 0.00519 -0.00589
Ca5 0.00020 -0.00157 0.00019
Ca6 -0.00017 -0.00102 -0.00091
Ca7 -0.00100 0.00016 -0.00298
Ca8 -0.00066 0.00704 -0.00131
Ca9 -0.00049 0.00115 -0.00105
Ca10 0.00017 -0.00305 0.00076

H1 moved by -0.00303 -0.01469 0.00000
H1 0.00660 0.03941 -0.01145
H2 -0.00588 0.00080 0.00298
H3 -0.00001 -0.00113 0.00106
H4 -0.00011 -0.00094 -0.00411
H5 0.00147 -0.00159 -0.00095
H6 0.00115 -0.00501 -0.00477
H7 -0.00637 -0.00564 0.00383
H8 -0.00041 -0.00080 0.00027
H9 0.00049 -0.00053 0.00679
H10 0.00043 -0.00099 -0.00004
H11 0.00015 -0.00198 0.00043
H12 0.00023 0.00134 0.00169
H13 0.00001 0.00058 0.00017
H14 -0.00014 -0.00089 0.00169
H15 -0.00021 0.00152 0.00131
H16 -0.00073 0.00157 -0.00031
H17 0.00023 -0.00072 0.00147
H18 -0.00019 -0.00027 -0.00124
H19 -0.00010 -0.00076 -0.00022
H20 0.00002 -0.00008 -0.00027
H21 0.00395 -0.00081 -0.00038
H22 -0.00043 -0.00152 -0.00003
H23 -0.00006 0.00084 0.00086
H24 0.00108 -0.00073 0.00288
H25 0.00019 -0.00023 0.00121
H26 -0.00016 0.00108 0.00228
H27 -0.00022 0.00120 0.00055
H28 0.00017 -0.00055 0.00145
Mg1 0.00047 0.00229 -0.00107
Mg2 -0.00212 -0.00936 -0.00298
Mg3 0.00030 -0.00021 0.00202
Mg4 -0.00023 -0.00157 -0.00010
Mg5 -0.00108 0.00200 -0.00038
Mg6 0.00165 -0.00034 -0.00003
Mg7 -0.00017 -0.00130 0.00083
Mg8 -0.00016 -0.00001 0.00014
S1 0.00035 0.00098 -0.00101
S2 -0.00055 -0.00093 -0.00037
S3 -0.00007 -0.00044 -0.00093
S4 0.00055 -0.00001 -0.00017
Ca1 -0.00045 0.00007 -0.00219
Ca2 -0.00170 0.00214 -0.00148
Ca3 -0.00075 -0.00735 -0.00051
Ca4 -0.00134 -0.00795 0.00323
Ca5 -0.00104 0.00132 0.00054
Ca6 0.00012 0.00050 -0.00318
Ca7 0.00167 0.00245 -0.00081
Ca8 0.00158 -0.00527 0.00201
Ca9 0.00059 -0.00362 -0.00194
Ca10 0.00124 0.00345 0.00123

H1 moved by 0.00279 0.00334 0.01435
H1 0.00948 -0.00117 -0.06696
H2 -0.00039 -0.00042 -0.00183
H3 -0.00014 0.00051 0.00170
H4 0.00001 0.00059 0.00312
H5 -0.00045 0.00099 -0.00052
H6 -0.00149 0.00516 0.00268
H7 0.00103 0.00025 -0.00187
H8 0.00003 0.00087 -0.00023
H9 0.00041 -0.00542 0.00942
H10 0.00014 0.00028 -0.00062
H11 -0.00039 -0.00101 -0.00109
H12 -0.00100 0.00109 0.00259
H13 -0.00002 0.00081 0.00037
H14 0.00030 0.00001 0.00128
H15 0.00062 -0.00051 0.00019
H16 0.00058 -0.00017 -0.00182
H17 0.00024 -0.00028 0.00138
H18 -0.00010 0.00089 -0.00016
H19 0.00038 0.00058 -0.00078
H20 0.00006 -0.00018 0.00028
H21 -0.00023 0.00011 -0.00201
H22 -0.00013 0.00037 -0.00071
H23 0.00005 0.00085 0.00091
H24 0.00095 -0.00215 0.00126
H25 0.00024 0.00003 0.00081
H26 0.00102 0.00072 0.00418
H27 -0.00016 0.00137 0.00090
H28 -0.00030 -0.00126 0.00163
Mg1 -0.00010 -0.00062 0.00111
Mg2 0.00173 0.00032 0.00831
Mg3 -0.00010 -0.00031 -0.00286
Mg4 0.00007 -0.00041 -0.00016
Mg5 -0.00002 -0.00051 0.00173
Mg6 -0.00004 0.00019 0.00017
Mg7 0.00031 -0.00129 -0.00112
Mg8 -0.00017 0.00012 0.00060
S1 -0.00012 0.00186 0.00079
S2 0.00021 -0.00133 0.00302
S3 0.00055 0.00002 0.00207
S4 -0.00015 -0.00062 0.00267
Ca1 0.00007 -0.00046 -0.00264
Ca2 0.00093 0.00057 -0.00363
Ca3 -0.00527 0.00241 0.01500
Ca4 -0.00285 -0.00080 0.02500
Ca5 -0.00031 -0.00071 0.00014
Ca6 -0.00042 0.00032 -0.00332
Ca7 -0.00096 0.00054 -0.00332
Ca8 -0.00307 0.00047 0.00364
Ca9 -0.00165 -0.00121 -0.00212
Ca10 0.00063 -0.00149 0.00082

H1 moved by -0.00279 -0.00334 -0.01435
H1 -0.00937 0.00137 0.06730
H2 0.00020 0.00146 0.00176
H3 0.00014 -0.00042 0.00081
H4 -0.00034 -0.00195 -0.00404
H5 0.00049 -0.00065 0.00052
H6 0.00125 -0.00531 -0.00253
H7 -0.00180 -0.00193 0.00261
H8 -0.00021 0.00041 0.00029
H9 -0.00080 0.00602 -0.00825
H10 0.00027 -0.00034 0.00022
H11 -0.00010 0.00075 0.00048
H12 0.00126 -0.00012 0.00054
H13 0.00002 0.00094 -0.00035
H14 -0.00029 -0.00010 0.00086
H15 0.00007 0.00119 0.00119
H16 -0.00100 0.00029 0.00134
H17 0.00015 0.00019 0.00121
H18 0.00024 -0.00172 -0.00167
H19 0.00000 -0.00050 0.00041
H20 -0.00013 -0.00031 0.00057
H21 0.00084 0.00058 0.00021
H22 -0.00032 -0.00043 0.00040
H23 -0.00053 0.00153 0.00014
H24 -0.00127 0.00158 0.00001
H25 0.00069 0.00061 0.00019
H26 -0.00111 -0.00026 0.00101
H27 -0.00021 0.00164 -0.00016
H28 0.00072 0.00137 0.00101
Mg1 -0.00040 -0.00051 -0.00204
Mg2 -0.00256 -0.00015 -0.01150
Mg3 0.00052 0.00128 0.00376
Mg4 -0.00026 -0.00414 0.00348
Mg5 0.00002 -0.00183 -0.00152
Mg6 0.00114 -0.00011 -0.00124
Mg7 -0.00049 -0.00005 0.00215
Mg8 -0.00031 -0.00040 0.00111
S1 0.00017 0.00096 -0.00217
S2 -0.00163 -0.00183 -0.00285
S3 -0.00005 0.00012 -0.00386
S4 0.00173 -0.00090 -0.00291
Ca1 -0.00077 -0.00078 -0.00068
Ca2 -0.00167 0.00159 -0.00137
Ca3 0.00393 -0.00113 -0.01383
Ca4 0.00355 -0.00162 -0.02957
Ca5 -0.00055 0.00045 0.00062
Ca6 0.00038 -0.00085 -0.00078
Ca7 0.00163 0.00208 -0.00048
Ca8 0.00420 0.00132 -0.00277
Ca9 0.00177 -0.00128 -0.00087
Ca10 0.00080 0.00188 0.00122

H2 moved by 0.01500 0.00000 0.00000
H1 0.00664 0.00489 -0.00304
H2 -0.04895 0.00074 0.00066
H3 -0.00089 0.00016 0.00132
H4 -0.00002 -0.00076 -0.00064
H5 0.00036 0.00015 -0.00005
H6 -0.00032 0.00111 0.00029
H7 0.00095 -0.00088 0.00036
H8 0.00000 0.00057 0.00002
H9 -0.00008 0.00064 -0.00029
H10 0.00013 0.00014 -0.00004
H11 -0.00033 -0.00006 -0.00023
H12 -0.00130 0.00053 0.00157
H13 0.00002 0.00113 -0.00051
H14 0.00264 0.00388 -0.00509
H15 0.00048 0.00000 0.00153
H16 0.00612 -0.00454 0.00235
H17 0.00076 -0.00019 0.00123
H18 0.00000 -0.00035 -0.00075
H19 -0.00248 0.00010 -0.00008
H20 -0.00018 -0.00140 0.00018
H21 -0.00042 0.00035 -0.00091
H22 -0.00015 -0.00021 -0.00034
H23 -0.00045 0.00118 0.00055
H24 0.00202 -0.00029 0.00064
H25 0.00085 0.00031 0.00051
H26 0.00311 0.00022 0.00260
H27 -0.00015 0.00129 0.00091
H28 0.00294 -0.00390 0.00731
Mg1 0.00741 -0.00061 -0.00039
Mg2 0.00019 -0.00212 -0.00078
Mg3 -0.00010 0.00049 0.00057
Mg4 -0.00006 -0.00239 0.00168
Mg5 -0.00163 -0.00107 0.00011
Mg6 0.00108 0.00222 -0.00129
Mg7 0.00022 -0.00067 0.00038
Mg8 -0.00023 -0.00010 0.00077
S1 0.00017 0.00134 -0.00188
S2 -0.00107 -0.00167 -0.00004
S3 0.00033 0.00011 0.00032
S4 0.00119 -0.00067 0.00000
Ca1 0.00223 -0.00065 -0.00174
Ca2 0.00019 0.00035 -0.00248
Ca3 -0.00297 0.00071 0.00048
Ca4 0.00909 -0.00192 0.00085
Ca5 -0.00006 -0.00023 0.00021
Ca6 -0.00296 -0.00025 -0.00202
Ca7 -0.00032 0.00208 -0.00196
Ca8 0.00601 0.00082 0.00021
Ca9 0.00962 -0.00092 -0.00420
Ca10 0.00038 0.00031 0.00115

H2 moved by -0.01500 0.00000 0.00000
H1 -0.00640 -0.00434 0.00226
H2 0.04885 0.00113 0.00040
H3 0.00089 -0.00008 0.00118
H4 -0.00029 -0.00061 -0.00033
H5 -0.00032 0.00020 0.00007
H6 0.00007 -0.00123 -0.00014
H7 -0.00178 -0.00088 0.00040
H8 -0.00018 0.00069 0.00005
H9 -0.00030 0.00001 0.00143
H10 0.00028 -0.00020 -0.00036
H11 -0.00016 -0.00022 -0.00036
H12 0.00154 0.00048 0.00161
H13 -0.00002 0.00062 0.00053
H14 -0.00269 -0.00398 0.00720
H15 0.00020 0.00069 -0.00013
H16 -0.00648 0.00460 -0.00281
H17 -0.00038 0.00010 0.00136
H18 0.00013 -0.00049 -0.00108
H19 0.00285 -0.00007 -0.00034
H20 0.00011 0.00091 0.00066
H21 0.00110 0.00034 -0.00090
H22 -0.00030 0.00014 0.00003
H23 -0.00003 0.00121 0.00051
H24 -0.00234 -0.00026 0.00062
H25 0.00008 0.00032 0.00050
H26 -0.00318 0.00023 0.00259
H27 -0.00023 0.00171 -0.00016
H28 -0.00248 0.00398 -0.00468
Mg1 -0.00791 -0.00060 -0.00052
Mg2 -0.00107 0.00229 -0.00239
Mg3 0.00051 0.00049 0.00035
Mg4 -0.00013 -0.00215 0.00160
Mg5 0.00163 -0.00128 0.00011
Mg6 0.00006 -0.00214 0.00022
Mg7 -0.00039 -0.00067 0.00064
Mg8 -0.00024 -0.00018 0.00093
S1 -0.00013 0.00149 0.00050
S2 -0.00035 -0.00148 0.00020
S3 0.00017 0.00001 -0.00209
S4 0.00040 -0.00084 -0.00023
Ca1 -0.00292 -0.00057 -0.00159
Ca2 -0.00092 0.00180 -0.00251
Ca3 0.00207 0.00047 0.00035
Ca4 -0.00944 -0.00107 -0.00420
Ca5 -0.00079 -0.00002 0.00054
Ca6 0.00291 -0.00027 -0.00207
Ca7 0.00097 0.00055 -0.00183
Ca8 -0.00518 0.00091 0.00033
Ca9 -0.00882 -0.00186 0.00070
Ca10 0.00103 0.00010 0.00087

H2 moved by 0.00303 0.01469 0.00000
H1 0.00466 0.00033 -0.00231
H2 -0.00997 -0.04559 0.00580
H3 -0.00012 0.00133 0.00092
H4 -0.00038 -0.00157 -0.00050
H5 0.00005 -0.00022 0.00006
H6 0.00020 0.00105 0.00028
H7 -0.00020 -0.00016 0.00001
H8 -0.00024 0.00146 -0.00010
H9 0.00025 0.00074 -0.00039
H10 0.00084 0.00085 -0.00020
H11 -0.00005 0.00132 -0.00039
H12 -0.00017 0.00173 0.00609
H13 0.00015 0.00175 -0.00075
H14 0.00615 0.00275 -0.00734
H15 -0.00007 0.00049 -0.00005
H16 -0.00213 -0.00170 -0.00111
H17 0.00024 0.00063 0.00109
H18 0.00030 -0.00127 -0.00083
H19 -0.00026 0.00615 0.00901
H20 -0.00041 0.00040 0.00052
H21 0.00022 0.00403 -0.00364
H22 -0.00092 0.00061 -0.00018
H23 -0.00017 0.00165 0.00037
H24 0.00028 -0.00195 0.00121
H25 0.00046 0.00078 0.00025
H26 0.00057 0.00088 0.00341
H27 -0.00034 0.00223 -0.00025
H28 -0.00461 0.00138 -0.00433
Mg1 0.00117 0.01010 0.00117
Mg2 -0.00177 -0.00231 -0.00062
Mg3 0.00024 0.00128 -0.00039
Mg4 -0.00005 -0.00349 0.00212
Mg5 -0.00022 -0.00105 -0.00071
Mg6 0.00211 -0.00135 -0.00011
Mg7 -0.00015 0.00008 -0.00178
Mg8 -0.00027 -0.00115 0.00162
S1 -0.00010 0.00014 -0.00073
S2 -0.00043 -0.00049 -0.00005
S3 0.00039 -0.00110 0.00012
S4 0.00056 0.00011 0.00003
Ca1 0.00013 -0.00065 -0.00062
Ca2 -0.00040 -0.00263 -0.00273
Ca3 -0.00091 0.00204 0.00144
Ca4 0.00296 0.00668 0.00015
Ca5 -0.00238 -0.00125 -0.00052
Ca6 -0.00056 -0.00044 -0.00026
Ca7 0.00034 -0.00093 -0.00178
Ca8 0.00147 0.01028 -0.00220
Ca9 0.00091 0.00699 -0.00081
Ca10 0.00264 -0.00093 0.00002

H2 moved by -0.00303 -0.01469 0.00000
H1 -0.00438 0.00035 0.00150
H2 0.01018 0.04482 -0.00567
H3 0.00011 -0.00126 0.00158
H4 0.00007 0.00019 -0.00047
H5 -0.00002 0.00056 -0.00005
H6 -0.00046 -0.00116 -0.00013
H7 -0.00064 -0.00157 0.00074
H8 0.00007 -0.00019 0.00017
H9 -0.00064 -0.00008 0.00154
H10 -0.00043 -0.00092 -0.00020
H11 -0.00044 -0.00159 -0.00020
H12 0.00041 -0.00074 -0.00299
H13 -0.00015 0.00000 0.00077
H14 -0.00609 -0.00284 0.00938
H15 0.00076 0.00021 0.00145
H16 0.00168 0.00186 0.00061
H17 0.00015 -0.00071 0.00149
H18 -0.00018 0.00042 -0.00100
H19 0.00061 -0.00605 -0.00927
H20 0.00035 -0.00087 0.00031
H21 0.00046 -0.00344 0.00191
H22 0.00047 -0.00068 -0.00014
H23 -0.00031 0.00074 0.00069
H24 -0.00060 0.00137 0.00005
H25 0.00047 -0.00014 0.00076
H26 -0.00064 -0.00040 0.00180
H27 -0.00004 0.00077 0.00101
H28 0.00502 -0.00134 0.00699
Mg1 -0.00169 -0.00945 -0.00217
Mg2 0.00096 0.00247 -0.00254
Mg3 0.00017 -0.00030 0.00129
Mg4 -0.00015 -0.00106 0.00115
Mg5 0.00021 -0.00129 0.00093
Mg6 -0.00104 0.00141 -0.00095
Mg7 -0.00003 -0.00141 0.00282
Mg8 -0.00020 0.00085 0.00008
S1 0.00015 0.00268 -0.00065
S2 -0.00100 -0.00266 0.00020
S3 0.00011 0.00123 -0.00186
S4 0.00104 -0.00162 -0.00027
Ca1 -0.00081 -0.00057 -0.00272
Ca2 -0.00033 0.00479 -0.00224
Ca3 0.00001 -0.00083 -0.00059
Ca4 -0.00285 -0.00941 -0.00316
Ca5 0.00152 0.00101 0.00126
Ca6 0.00050 -0.00008 -0.00384
Ca7 0.00032 0.00355 -0.00201
Ca8 -0.00062 -0.00851 0.00283
Ca9 -0.00083 -0.00944 -0.00216
Ca10 -0.00121 0.00134 0.00200

H2 moved by 0.00279 0.00334 0.01435
H1 -0.00138 -0.00127 -0.00181
H2 -0.00884 -0.00388 -0.05342
H3 -0.00016 -0.00041 0.00094
H4 -0.00112 -0.00041 0.00080
H5 0.00008 0.00022 -0.00033
H6 0.00009 0.00064 -0.00087
H7 -0.00021 -0.00157 0.00032
H8 -0.00014 0.00073 -0.00009
H9 -0.00062 0.00000 0.00095
H10 0.00075 0.00016 -0.00116
H11 -0.00014 0.00076 0.00005
H12 -0.00015 0.00408 0.00635
H13 0.00001 0.00061 0.00049
H14 -0.00379 -0.00337 0.00085
H15 0.00075 -0.00024 0.00131
H16 0.00365 -0.00326 -0.00066
H17 0.00030 -0.00035 0.00095
H18 0.00103 -0.00013 0.00046
H19 -0.00027 0.00772 0.00734
H20 -0.00031 0.00010 -0.00068
H21 0.00024 0.00010 -0.00245
H22 -0.00080 0.00007 -0.00115
H23 -0.00016 0.00130 0.00109
H24 0.00021 -0.00055 -0.00005
H25 0.00046 0.00045 0.00112
H26 0.00053 0.00214 0.00413
H27 -0.00017 0.00123 0.00104
H28 0.00479 -0.00461 0.00338
Mg1 0.00116 -0.00066 0.00930
Mg2 -0.00087 0.00029 -0.00014
Mg3 0.00038 0.00052 -0.00185
Mg4 0.00005 -0.00244 0.00008
Mg5 -0.00027 -0.00027 0.00230
Mg6 0.00122 0.00123 0.00032
Mg7 -0.00029 -0.00061 -0.00317
Mg8 -0.00040 -0.00006 -0.00035
S1 -0.00006 0.00129 0.00137
S2 -0.00039 -0.00126 0.00313
S3 0.00034 -0.00006 0.00204
S4 0.00054 -0.00021 0.00188
Ca1 0.00002 0.00074 -0.00414
Ca2 -0.00037 -0.00033 -0.00197
Ca3 -0.00089 0.00030 -0.00045
Ca4 0.00483 -0.00033 0.00790
Ca5 -0.00243 -0.00123 -0.00103
Ca6 -0.00046 0.00015 -0.00383
Ca7 0.00029 0.00115 -0.00163
Ca8 0.00150 0.00249 0.01467
Ca9 -0.00124 -0.00011 0.00716
Ca10 0.00269 -0.00086 -0.00045

H2 moved by -0.00279 -0.00334 -0.01435
H1 0.00176 0.00195 0.00098
H2 0.00922 0.00555 0.05241
H3 0.00015 0.00048 0.00156
H4 0.00080 -0.00095 -0.00176
H5 -0.00004 0.00013 0.00034
H6 -0.00036 -0.00076 0.00104
H7 -0.00062 -0.00016 0.00042
H8 -0.00003 0.00055 0.00016
H9 0.00023 0.00065 0.00018
H10 -0.00035 -0.00023 0.00076
H11 -0.00035 -0.00103 -0.00064
H12 0.00040 -0.00317 -0.00327
H13 -0.00002 0.00113 -0.00046
H14 0.00379 0.00328 0.00138
H15 -0.00006 0.00093 0.00007
H16 -0.00410 0.00339 0.00016
H17 0.00008 0.00026 0.00164
H18 -0.00089 -0.00070 -0.00228
H19 0.00062 -0.00758 -0.00766
H20 0.00025 -0.00057 0.00152
H21 0.00045 0.00057 0.00063
H22 0.00036 -0.00015 0.00084
H23 -0.00032 0.00108 -0.00003
H24 -0.00053 -0.00003 0.00131
H25 0.00047 0.00019 -0.00011
H26 -0.00062 -0.00169 0.00105
H27 -0.00020 0.00177 -0.00029
H28 -0.00440 0.00473 -0.00066
Mg1 -0.00165 -0.00043 -0.01023
Mg2 0.00003 -0.00014 -0.00302
Mg3 0.00003 0.00045 0.00275
Mg4 -0.00024 -0.00209 0.00320
Mg5 0.00026 -0.00208 -0.00208
Mg6 -0.00011 -0.00117 -0.00138
Mg7 0.00010 -0.00074 0.00422
Mg8 -0.00008 -0.00022 0.00205
S1 0.00010 0.00154 -0.00274
S2 -0.00104 -0.00191 -0.00296
S3 0.00016 0.00020 -0.00379
S4 0.00106 -0.00131 -0.00213
Ca1 -0.00072 -0.00200 0.00085
Ca2 -0.00037 0.00251 -0.00303
Ca3 -0.00001 0.00091 0.00131
Ca4 -0.00513 -0.00261 -0.01113
Ca5 0.00157 0.00098 0.00179
Ca6 0.00042 -0.00067 -0.00028
Ca7 0.00037 0.00148 -0.00218
Ca8 -0.00069 -0.00112 -0.01276
Ca9 0.00153 -0.00247 -0.01023
Ca10 -0.00126 0.00127 0.00247

H3 moved by 0.01500 0.00000 0.00000
H1 0.00007 0.00033 -0.00054
H2 -0.00094 0.00060 -0.00006
H3 -0.05767 -0.00065 0.00111
H4 -0.00004 -0.00063 -0.00051
H5 0.00113 0.00015 -0.00002
H6 -0.00156 -0.00008 0.00004
H7 -0.00038 -0.00101 0.00027
H8 0.00060 0.00065 0.00011
H9 -0.00023 0.00030 0.00051
H10 0.00361 -0.00159 0.00342
H11 -0.00051 -0.00015 -0.00028
H12 -0.00021 0.00121 0.00139
H13 0.00129 0.00001 -0.00258
H14 0.00242 -0.00654 0.00056
H15 0.00039 0.00037 0.00078
H16 -0.00022 0.00005 -0.00010
H17 0.00259 -0.00011 0.00123
H18 -0.00002 -0.00050 -0.00087
H19 -0.00037 0.00004 -0.00015
H20 0.00186 -0.00043 0.00052
H21 0.00027 0.00054 -0.00086
H22 0.00298 0.00143 -0.00355
H23 -0.00075 0.00121 0.00054
H24 0.00146 -0.00033 0.00058
H25 0.00108 0.00027 0.00045
H26 0.00002 -0.00043 0.00269
H27 0.00084 0.00222 0.00261
H28 0.00282 0.00701 0.00171
Mg1 0.00737 -0.00039 -0.00047
Mg2 0.00012 0.00004 -0.00147
Mg3 -0.00008 0.00043 0.00007
Mg4 -0.00005 -0.00187 0.00064
Mg5 -0.00408 -0.00106 0.00018
Mg6 0.00015 0.00004 -0.00063
Mg7 0.00019 -0.00057 0.00090
Mg8 -0.00014 -0.00076 0.00191
S1 0.00001 0.00112 -0.00139
S2 -0.00217 -0.00152 0.00008
S3 -0.00006 0.00036 -0.00013
S4 0.00241 -0.00080 -0.00001
Ca1 0.00782 -0.00058 -0.00174
Ca2 0.01453 0.01011 -0.00395
Ca3 -0.00037 0.00074 0.00050
Ca4 0.00049 -0.00257 -0.00119
Ca5 0.00001 0.00000 -0.00079
Ca6 -0.00240 -0.00014 -0.00213
Ca7 0.01471 -0.00728 -0.00005
Ca8 0.00045 0.00075 0.00024
Ca9 -0.00022 -0.00016 -0.00169
Ca10 0.00076 0.00016 0.00210

H3 moved by -0.01500 0.00000 0.00000
H1 0.00022 0.00029 -0.00027
H2 0.00084 0.00047 -0.00005
H3 0.05768 -0.00090 0.00177
H4 -0.00027 -0.00074 -0.00045
H5 -0.00109 0.00020 0.00003
H6 0.00130 -0.00012 0.00010
H7 -0.00045 -0.00074 0.00048
H8 -0.00078 0.00062 -0.00003
H9 -0.00015 0.00035 0.00063
H10 -0.00321 0.00152 -0.00379
H11 0.00002 -0.00012 -0.00032
H12 0.00044 -0.00022 0.00173
H13 -0.00129 0.00173 0.00257
H14 -0.00245 0.00646 0.00158
H15 0.00029 0.00032 0.00062
H16 -0.00019 0.00008 -0.00037
H17 -0.00221 0.00000 0.00137
H18 0.00015 -0.00034 -0.00095
H19 0.00074 0.00004 -0.00023
H20 -0.00192 -0.00005 0.00033
H21 0.00040 0.00012 -0.00094
H22 -0.00343 -0.00151 0.00327
H23 0.00026 0.00116 0.00052
H24 -0.00178 -0.00025 0.00068
H25 -0.00015 0.00037 0.00056
H26 -0.00008 0.00091 0.00250
H27 -0.00122 0.00077 -0.00188
H28 -0.00237 -0.00693 0.00094
Mg1 -0.00786 -0.00060 -0.00055
Mg2 -0.00096 0.00013 -0.00168
Mg3 0.00047 0.00054 0.00084
Mg4 -0.00016 -0.00267 0.00265
Mg5 0.00408 -0.00128 0.00004
Mg6 0.00096 0.00004 -0.00046
Mg7 -0.00035 -0.00077 0.00013
Mg8 -0.00032 0.00048 -0.00022
S1 0.00003 0.00171 0.00002
S2 0.00074 -0.00169 0.00012
S3 0.00057 -0.00024 -0.00163
S4 -0.00082 -0.00071 -0.00025
Ca1 -0.00851 -0.00056 -0.00155
Ca2 -0.01438 -0.00715 -0.00119
Ca3 -0.00054 0.00045 0.00034
Ca4 -0.00014 -0.00012 -0.00163
Ca5 -0.00086 -0.00025 0.00153
Ca6 0.00235 -0.00037 -0.00198
Ca7 -0.01496 0.01071 -0.00395
Ca8 0.00038 0.00096 0.00039
Ca9 0.00032 -0.00235 -0.00128
Ca10 0.00065 0.00025 -0.00009

H3 moved by 0.00303 0.01469 0.00000
H1 0.00010 0.00150 -0.00021
H2 -0.00011 0.00183 -0.00084
H3 -0.01187 -0.07258 0.01354
H4 -0.00024 -0.00010 -0.00055
H5 0.00023 0.00028 -0.00017
H6 -0.00079 0.00791 0.00239
H7 -0.00069 -0.00080 0.00097
H8 -0.00001 0.00020 0.00005
H9 -0.00023 0.00025 0.00042
H10 0.00000 -0.00148 0.00005
H11 -0.00024 -0.00053 -0.00003
H12 0.00041 0.00216 0.00128
H13 0.00003 -0.00046 -0.00055
H14 -0.00447 0.00567 0.00226
H15 0.00037 0.00030 0.00057
H16 -0.00022 0.00064 -0.00048
H17 0.00070 -0.00151 0.00170
H18 0.00015 0.00013 -0.00104
H19 0.00007 0.00015 -0.00064
H20 0.00052 0.00045 0.00165
H21 0.00080 0.00073 -0.00015
H22 0.00132 -0.00073 -0.00132
H23 -0.00034 0.00050 0.00113
H24 0.00011 0.00062 0.00048
H25 0.00056 -0.00006 0.00067
H26 -0.00046 0.00159 0.00220
H27 0.00031 0.00058 0.00083
H28 0.00596 0.00876 0.00266
Mg1 0.00141 0.01786 -0.01115
Mg2 -0.00042 0.00030 -0.00443
Mg3 0.00065 -0.00151 0.00076
Mg4 -0.00009 -0.00087 0.00145
Mg5 -0.00084 0.00022 0.00073
Mg6 0.00049 0.00032 -0.00129
Mg7 -0.00054 -0.00253 0.00085
Mg8 -0.00027 0.00123 0.00116
S1 -0.00062 0.00263 0.00021
S2 -0.00096 0.00112 -0.00424
S3 0.00085 0.00163 0.00027
S4 0.00103 -0.00067 -0.00169
Ca1 0.00127 0.00955 -0.00067
Ca2 0.00928 0.01376 -0.00396
Ca3 -0.00031 -0.00010 0.00082
Ca4 -0.00021 -0.00651 -0.00058
Ca5 -0.00039 0.00000 -0.00016
Ca6 -0.00048 0.00134 -0.00364
Ca7 -0.00319 0.01037 -0.00259
Ca8 0.00030 -0.00015 0.00146
Ca9 0.00029 -0.00449 -0.00125
Ca10 0.00077 0.00050 0.00111

H3 moved by -0.00303 -0.01469 0.00000
H1 0.00019 -0.00086 -0.00058
H2 0.00001 -0.00074 0.00071
H3 0.01121 0.07332 -0.01152
H4 -0.00008 -0.00127 -0.00042
H5 -0.00020 0.00008 0.00017
H6 0.00052 -0.00791 -0.00220
H7 -0.00015 -0.00095 -0.00021
H8 -0.00017 0.00106 0.00001
H9 -0.00016 0.00039 0.00073
H10 0.00035 0.00143 -0.00050
H11 -0.00025 0.00025 -0.00057
H12 -0.00016 -0.00118 0.00184
H13 -0.00006 0.00222 0.00061
H14 0.00452 -0.00576 -0.00015
H15 0.00031 0.00039 0.00084
H16 -0.00019 -0.00052 0.00001
H17 -0.00031 0.00142 0.00090
H18 -0.00002 -0.00097 -0.00078
H19 0.00029 -0.00007 0.00027
H20 -0.00057 -0.00093 -0.00081
H21 -0.00011 -0.00008 -0.00164
H22 -0.00171 0.00068 0.00096
H23 -0.00014 0.00189 -0.00007
H24 -0.00044 -0.00119 0.00078
H25 0.00037 0.00070 0.00035
H26 0.00038 -0.00113 0.00299
H27 -0.00066 0.00243 -0.00005
H28 -0.00564 -0.00876 -0.00004
Mg1 -0.00183 -0.01987 0.01136
Mg2 -0.00043 -0.00010 0.00125
Mg3 -0.00024 0.00248 0.00015
Mg4 -0.00010 -0.00366 0.00182
Mg5 0.00084 -0.00259 -0.00053
Mg6 0.00061 -0.00022 0.00021
Mg7 0.00036 0.00120 0.00019
Mg8 -0.00021 -0.00151 0.00054
S1 0.00067 0.00019 -0.00160
S2 -0.00047 -0.00427 0.00438
S3 -0.00035 -0.00150 -0.00204
S4 0.00057 -0.00085 0.00144
Ca1 -0.00195 -0.01116 -0.00309
Ca2 -0.00922 -0.01111 -0.00114
Ca3 -0.00059 0.00129 0.00002
Ca4 0.00055 0.00380 -0.00224
Ca5 -0.00047 -0.00025 0.00093
Ca6 0.00044 -0.00189 -0.00044
Ca7 0.00367 -0.00769 -0.00123
Ca8 0.00053 0.00186 -0.00083
Ca9 -0.00018 0.00199 -0.00172
Ca10 0.00065 -0.00010 0.00093

H3 moved by 0.00279 0.00334 0.01435
H1 0.00018 0.00075 0.00001
H2 -0.00012 0.00050 -0.00049
H3 -0.01104 -0.00352 -0.04509
H4 0.00009 -0.00091 0.00042
H5 0.00022 -0.00060 0.00117
H6 -0.00063 0.00633 -0.00046
H7 -0.00058 -0.00053 0.00086
H8 0.00001 0.00113 0.00134
H9 -0.00004 0.00042 0.00106
H10 0.00683 -0.00221 0.00358
H11 -0.00023 0.00014 0.00065
H12 0.00019 0.00070 0.00088
H13 -0.00184 0.00094 0.00088
H14 -0.00001 -0.00049 -0.00059
H15 0.00020 0.00055 0.00125
H16 -0.00028 0.00002 -0.00017
H17 0.00072 0.00012 -0.00042
H18 -0.00019 -0.00069 -0.00006
H19 0.00009 -0.00038 0.00066
H20 0.00032 -0.00022 -0.00032
H21 0.00066 0.00075 -0.00047
H22 -0.00526 -0.00151 0.00219
H23 -0.00035 0.00138 0.00217
H24 0.00011 -0.00061 -0.00008
H25 0.00055 0.00045 0.00131
H26 -0.00021 0.00007 0.00184
H27 0.00184 0.00176 0.00200
H28 0.00127 0.00245 -0.00022
Mg1 0.00115 -0.00788 0.01462
Mg2 -0.00039 -0.00134 -0.00409
Mg3 -0.00067 0.00072 0.00057
Mg4 -0.00079 -0.00211 -0.00063
Mg5 -0.00085 0.00041 0.00220
Mg6 0.00048 -0.00098 -0.00065
Mg7 0.00079 -0.00029 0.00070
Mg8 0.00057 -0.00006 -0.00093
S1 -0.00082 0.00239 0.00007
S2 -0.00102 -0.00587 0.00390
S3 0.00102 0.00075 0.00004
S4 0.00103 -0.00139 -0.00045
Ca1 0.00120 0.00665 0.00927
Ca2 0.00282 0.00404 0.00371
Ca3 -0.00035 0.00092 -0.00035
Ca4 -0.00011 -0.00297 0.00002
Ca5 0.00011 -0.00025 -0.00275
Ca6 -0.00052 -0.00056 -0.00091
Ca7 0.00309 0.00085 0.00511
Ca8 0.00033 0.00110 -0.00111
Ca9 0.00020 -0.00126 -0.00081
Ca10 0.00027 0.00031 -0.00142

H3 moved by -0.00279 -0.00334 -0.01435
H1 0.00011 -0.00013 -0.00082
H2 0.00002 0.00057 0.00036
H3 0.01102 0.00501 0.04819
H4 -0.00041 -0.00046 -0.00138
H5 -0.00018 0.00094 -0.00115
H6 0.00037 -0.00641 0.00057
H7 -0.00025 -0.00122 -0.00012
H8 -0.00018 0.00014 -0.00126
H9 -0.00034 0.00023 0.00009
H10 -0.00632 0.00212 -0.00395
H11 -0.00026 -0.00041 -0.00124
H12 0.00006 0.00027 0.00226
H13 0.00184 0.00081 -0.00085
H14 -0.00003 0.00052 0.00274
H15 0.00049 0.00014 0.00015
H16 -0.00013 0.00010 -0.00031
H17 -0.00033 -0.00020 0.00300
H18 0.00032 -0.00016 -0.00176
H19 0.00028 0.00045 -0.00103
H20 -0.00039 -0.00026 0.00114
H21 0.00002 -0.00010 -0.00133
H22 0.00477 0.00144 -0.00250
H23 -0.00013 0.00100 -0.00113
H24 -0.00042 0.00003 0.00133
H25 0.00037 0.00019 -0.00030
H26 0.00014 0.00039 0.00337
H27 -0.00224 0.00124 -0.00126
H28 -0.00082 -0.00226 0.00288
Mg1 -0.00169 0.00615 -0.01524
Mg2 -0.00046 0.00148 0.00092
Mg3 0.00108 0.00026 0.00032
Mg4 0.00060 -0.00244 0.00391
Mg5 0.00084 -0.00274 -0.00195
Mg6 0.00063 0.00105 -0.00040
Mg7 -0.00097 -0.00104 0.00032
Mg8 -0.00105 -0.00024 0.00262
S1 0.00088 0.00042 -0.00143
S2 -0.00040 0.00275 -0.00375
S3 -0.00052 -0.00063 -0.00178
S4 0.00057 -0.00012 0.00023
Ca1 -0.00189 -0.00875 -0.01349
Ca2 -0.00361 -0.00195 -0.00872
Ca3 -0.00056 0.00029 0.00119
Ca4 0.00045 0.00027 -0.00284
Ca5 -0.00096 0.00000 0.00349
Ca6 0.00048 0.00005 -0.00321
Ca7 -0.00236 0.00171 -0.00888
Ca8 0.00050 0.00062 0.00175
Ca9 -0.00009 -0.00123 -0.00217
Ca10 0.00115 0.00009 0.00343

H4 moved by 0.01500 0.00000 0.00000
H1 -0.00092 0.00049 -0.00004
H2 0.00008 0.00028 -0.00103
H3 0.00011 -0.00006 0.00151
H4 -0.05019 -0.00115 0.00093
H5 0.00245 -0.00186 0.00257
H6 -0.00026 -0.00005 0.00017
H7 -0.00056 -0.00049 0.00060
H8 -0.00007 0.00024 0.00014
H9 -0.00121 0.00037 0.00059
H10 0.00120 -0.00019 -0.00025
H11 -0.00041 0.00019 -0.00029
H12 0.00053 0.00044 0.00147
H13 0.00057 0.00071 -0.00016
H14 0.00031 -0.00027 0.00055
H15 0.00172 0.00043 0.00071
H16 0.00173 0.00014 0.00014
H17 0.00016 0.00004 0.00108
H18 0.00209 -0.00044 -0.00084
H19 0.00237 0.00221 -0.00268
H20 0.00004 -0.00021 0.00035
H21 0.00035 -0.00026 -0.00106
H22 -0.00091 0.00001 -0.00009
H23 0.00014 0.00102 0.00046
H24 -0.00031 -0.00015 0.00105
H25 0.00017 0.00049 0.00055
H26 -0.00046 0.00025 0.00255
H27 -0.00044 0.00176 0.00049
H28 0.00015 0.00034 0.00159
Mg1 -0.00040 -0.00098 0.00077
Mg2 -0.00002 -0.00011 -0.00151
Mg3 0.00782 0.00049 0.00061
Mg4 0.00083 -0.00263 0.00168
Mg5 0.00035 -0.00048 -0.00107
Mg6 0.00012 0.00010 -0.00064
Mg7 -0.00287 -0.00068 0.00046
Mg8 -0.00134 0.00002 0.00081
S1 0.00401 -0.00354 -0.00560
S2 0.00128 -0.00428 0.00322
S3 0.00386 0.00498 0.00398
S4 0.00283 0.00188 -0.00317
Ca1 -0.00194 -0.00019 -0.00157
Ca2 -0.00141 0.00118 -0.00237
Ca3 0.01030 0.00530 0.00285
Ca4 0.00061 -0.00107 -0.00217
Ca5 -0.00246 -0.00001 0.00036
Ca6 0.00171 -0.00054 -0.00195
Ca7 0.00132 0.00115 -0.00194
Ca8 0.01064 -0.00340 -0.00398
Ca9 -0.00026 -0.00139 -0.00065
Ca10 0.00663 -0.00006 0.00083

H4 moved by -0.01500 0.00000 0.00000
H1 0.00121 0.00016 -0.00074
H2 -0.00019 0.00080 0.00091
H3 -0.00012 0.00015 0.00099
H4 0.05000 0.00066 -0.00090
H5 -0.00241 0.00222 -0.00257
H6 0.00000 -0.00006 -0.00002
H7 -0.00026 -0.00126 0.00015
H8 -0.00010 0.00102 -0.00007
H9 0.00082 0.00033 0.00058
H10 -0.00080 0.00013 -0.00015
H11 -0.00008 -0.00047 -0.00030
H12 -0.00029 0.00054 0.00166
H13 -0.00057 0.00104 0.00018
H14 -0.00030 0.00020 0.00158
H15 -0.00104 0.00025 0.00070
H16 -0.00213 -0.00002 -0.00063
H17 0.00023 -0.00013 0.00150
H18 -0.00196 -0.00039 -0.00097
H19 -0.00201 -0.00212 0.00229
H20 -0.00010 -0.00027 0.00048
H21 0.00032 0.00091 -0.00074
H22 0.00046 -0.00008 -0.00021
H23 -0.00062 0.00136 0.00059
H24 0.00000 -0.00043 0.00020
H25 0.00076 0.00014 0.00046
H26 0.00039 0.00022 0.00263
H27 0.00007 0.00125 0.00025
H28 0.00026 -0.00024 0.00105
Mg1 -0.00008 -0.00017 -0.00170
Mg2 -0.00082 0.00028 -0.00167
Mg3 -0.00741 0.00046 0.00009
Mg4 -0.00103 -0.00191 0.00161
Mg5 -0.00036 -0.00186 0.00128
Mg6 0.00099 0.00000 -0.00042
Mg7 0.00269 -0.00067 0.00055
Mg8 0.00086 -0.00030 0.00087
S1 -0.00395 0.00639 0.00426
S2 -0.00271 0.00112 -0.00303
S3 -0.00337 -0.00483 -0.00571
S4 -0.00122 -0.00340 0.00295
Ca1 0.00125 -0.00103 -0.00174
Ca2 0.00068 0.00098 -0.00261
Ca3 -0.01197 -0.00466 -0.00239
Ca4 -0.00025 -0.00161 -0.00065
Ca5 0.00161 -0.00024 0.00038
Ca6 -0.00176 0.00003 -0.00213
Ca7 -0.00066 0.00147 -0.00185
Ca8 -0.00917 0.00467 0.00415
Ca9 0.00037 -0.00108 -0.00231
Ca10 -0.00521 0.00046 0.00117

H4 moved by 0.00303 0.01469 0.00000
H1 -0.00001 0.00059 0.00091
H2 -0.00010 -0.00038 0.00024
H3 0.00008 0.00060 0.00093
H4 -0.01096 -0.04492 -0.00639
H5 -0.00176 0.00005 -0.00114
H6 -0.00010 0.00011 0.00021
H7 0.00031 0.00052 0.00088
H8 -0.00062 0.00165 -0.00034
H9 -0.00053 0.00621 0.00221
H10 0.00040 0.00064 -0.00076
H11 0.00033 0.00195 -0.00040
H12 0.00019 -0.00030 0.00176
H13 0.00013 0.00188 -0.00014
H14 0.00001 0.00001 0.00145
H15 0.00075 0.00104 0.00057
H16 0.00013 -0.00004 0.00120
H17 0.00013 0.00044 0.00092
H18 0.00048 -0.00167 -0.00119
H19 0.00301 0.00100 -0.00253
H20 -0.00010 -0.00005 0.00046
H21 -0.00023 0.00095 -0.00030
H22 -0.00037 0.00056 -0.00122
H23 -0.00031 0.00204 0.00034
H24 -0.00017 -0.00064 0.00074
H25 0.00050 0.00174 0.00103
H26 -0.00012 -0.00036 0.00276
H27 -0.00026 0.00224 0.00031
H28 0.00031 0.00015 0.00182
Mg1 -0.00033 -0.00024 0.00081
Mg2 -0.00042 -0.00181 -0.00312
Mg3 0.00177 0.00844 0.00030
Mg4 -0.00029 -0.00524 0.00303
Mg5 0.00012 -0.00102 0.00097
Mg6 0.00042 -0.00154 -0.00048
Mg7 -0.00064 0.00239 0.00062
Mg8 -0.00018 -0.00200 0.00044
S1 -0.00323 0.00278 0.00275
S2 -0.00253 -0.00038 -0.00228
S3 0.00507 0.00362 0.00469
S4 0.00362 0.00162 -0.00364
Ca1 -0.00085 -0.00223 -0.00187
Ca2 -0.00054 0.00046 -0.00141
Ca3 0.00472 0.00969 0.00171
Ca4 0.00037 -0.00028 -0.00290
Ca5 -0.00071 -0.00048 0.00048
Ca6 0.00047 -0.00199 -0.00301
Ca7 0.00046 0.00036 -0.00093
Ca8 -0.00014 0.00820 0.00075
Ca9 -0.00009 -0.00037 -0.00263
Ca10 0.00179 0.00404 0.00142

H4 moved by -0.00303 -0.01469 0.00000
H1 0.00031 0.00005 -0.00170
H2 -0.00001 0.00145 -0.00035
H3 -0.00008 -0.00051 0.00156
H4 0.01107 0.04291 0.00605
H5 0.00182 0.00028 0.00118
H6 -0.00016 -0.00022 -0.00006
H7 -0.00115 -0.00226 -0.00014
H8 0.00042 -0.00038 0.00041
H9 0.00015 -0.00563 -0.00109
H10 0.00001 -0.00070 0.00036
H11 -0.00081 -0.00223 -0.00020
H12 0.00005 0.00127 0.00137
H13 -0.00014 -0.00013 0.00016
H14 0.00000 -0.00009 0.00067
H15 -0.00007 -0.00035 0.00083
H16 -0.00055 0.00016 -0.00168
H17 0.00025 -0.00052 0.00166
H18 -0.00036 0.00083 -0.00063
H19 -0.00263 -0.00094 0.00216
H20 0.00003 -0.00043 0.00037
H21 0.00091 -0.00028 -0.00150
H22 -0.00008 -0.00063 0.00090
H23 -0.00017 0.00034 0.00072
H24 -0.00015 0.00006 0.00052
H25 0.00043 -0.00109 0.00000
H26 0.00005 0.00083 0.00243
H27 -0.00012 0.00076 0.00044
H28 0.00010 -0.00005 0.00081
Mg1 -0.00017 -0.00089 -0.00172
Mg2 -0.00043 0.00196 -0.00003
Mg3 -0.00137 -0.00741 0.00042
Mg4 0.00008 0.00069 0.00023
Mg5 -0.00012 -0.00131 -0.00075
Mg6 0.00069 0.00162 -0.00058
Mg7 0.00046 -0.00373 0.00041
Mg8 -0.00028 0.00170 0.00124
S1 0.00329 0.00000 -0.00414
S2 0.00108 -0.00274 0.00242
S3 -0.00454 -0.00349 -0.00640
S4 -0.00203 -0.00313 0.00341
Ca1 0.00016 0.00100 -0.00143
Ca2 -0.00019 0.00170 -0.00356
Ca3 -0.00611 -0.00872 -0.00108
Ca4 -0.00002 -0.00240 0.00008
Ca5 -0.00014 0.00025 0.00026
Ca6 -0.00051 0.00148 -0.00108
Ca7 0.00020 0.00226 -0.00285
Ca8 0.00101 -0.00647 -0.00016
Ca9 0.00019 -0.00211 -0.00034
Ca10 -0.00038 -0.00273 0.00041

H4 moved by 0.00279 0.00334 0.01435
H1 0.00055 0.00381 0.00259
H2 -0.00019 0.00031 0.00118
H3 0.00000 0.00010 0.00214
H4 -0.00866 -0.01683 -0.06750
H5 0.00359 -0.00227 0.00147
H6 -0.00018 0.00046 0.00108
H7 0.00015 0.00020 0.00051
H8 -0.00006 0.00050 -0.00036
H9 -0.00036 0.00193 -0.00009
H10 0.00033 -0.00069 0.00055
H11 -0.00028 0.00017 -0.00091
H12 0.00015 0.00036 0.00243
H13 0.00022 0.00072 0.00029
H14 -0.00006 -0.00012 0.00214
H15 0.00082 0.00134 -0.00053
H16 -0.00017 0.00032 0.00077
H17 0.00017 -0.00007 0.00204
H18 0.00037 -0.00099 -0.00282
H19 -0.00231 -0.00179 0.00029
H20 -0.00007 -0.00009 0.00118
H21 -0.00010 0.00097 -0.00038
H22 -0.00035 -0.00024 0.00041
H23 -0.00024 0.00149 -0.00038
H24 -0.00016 -0.00032 0.00175
H25 0.00049 0.00043 -0.00039
H26 -0.00007 0.00019 0.00399
H27 -0.00036 0.00186 0.00058
H28 0.00024 0.00004 0.00255
Mg1 -0.00025 -0.00008 -0.00266
Mg2 -0.00012 -0.00178 -0.00174
Mg3 0.00129 0.00147 0.03069
Mg4 0.00011 -0.00240 0.00399
Mg5 0.00019 -0.00036 -0.00211
Mg6 0.00042 -0.00069 -0.00103
Mg7 -0.00061 0.00037 0.00134
Mg8 -0.00044 -0.00001 0.00334
S1 -0.00487 0.00582 0.00224
S2 0.00212 -0.00470 0.00217
S3 0.00649 0.00649 0.00402
S4 -0.00157 -0.00302 0.00029
Ca1 -0.00052 -0.00134 -0.00265
Ca2 -0.00056 0.00082 -0.00466
Ca3 0.00443 0.00467 0.00915
Ca4 0.00026 -0.00103 -0.00483
Ca5 -0.00079 0.00055 0.00372
Ca6 0.00017 -0.00143 -0.00368
Ca7 0.00053 0.00134 -0.00366
Ca8 -0.00137 0.00361 0.00718
Ca9 0.00002 -0.00121 -0.00385
Ca10 0.00160 0.00115 0.00815

H4 moved by -0.00279 -0.00334 -0.01435
H1 -0.00027 -0.00324 -0.00343
H2 0.00009 0.00077 -0.00130
H3 -0.00001 -0.00001 0.00036
H4 0.00865 0.01591 0.06388
H5 -0.00357 0.00263 -0.00144
H6 -0.00007 -0.00058 -0.00093
H7 -0.00099 -0.00196 0.00024
H8 -0.00012 0.00077 0.00043
H9 -0.00003 -0.00124 0.00126
H10 0.00007 0.00062 -0.00095
H11 -0.00022 -0.00045 0.00032
H12 0.00010 0.00061 0.00069
H13 -0.00022 0.00103 -0.00027
H14 0.00008 0.00004 -0.00001
H15 -0.00015 -0.00067 0.00193
H16 -0.00024 -0.00020 -0.00124
H17 0.00021 -0.00001 0.00055
H18 -0.00025 0.00015 0.00100
H19 0.00267 0.00187 -0.00063
H20 0.00001 -0.00039 -0.00035
H21 0.00078 -0.00031 -0.00142
H22 -0.00010 0.00017 -0.00072
H23 -0.00025 0.00089 0.00143
H24 -0.00016 -0.00025 -0.00050
H25 0.00044 0.00020 0.00140
H26 0.00000 0.00028 0.00121
H27 -0.00002 0.00114 0.00017
H28 0.00017 0.00006 0.00008
Mg1 -0.00024 -0.00107 0.00174
Mg2 -0.00073 0.00197 -0.00145
Mg3 -0.00098 -0.00067 -0.02706
Mg4 -0.00030 -0.00215 -0.00070
Mg5 -0.00019 -0.00200 0.00233
Mg6 0.00069 0.00078 -0.00003
Mg7 0.00043 -0.00170 -0.00030
Mg8 -0.00005 -0.00027 -0.00165
S1 0.00489 -0.00298 -0.00364
S2 -0.00353 0.00153 -0.00201
S3 -0.00591 -0.00628 -0.00574
S4 0.00318 0.00152 -0.00055
Ca1 -0.00018 0.00011 -0.00066
Ca2 -0.00018 0.00134 -0.00032
Ca3 -0.00570 -0.00369 -0.00842
Ca4 0.00008 -0.00166 0.00202
Ca5 -0.00006 -0.00080 -0.00297
Ca6 -0.00021 0.00090 -0.00041
Ca7 0.00014 0.00128 -0.00014
Ca8 0.00233 -0.00195 -0.00656
Ca9 0.00009 -0.00127 0.00088
Ca10 -0.00019 -0.00078 -0.00613

H5 moved by 0.01500 0.00000 0.00000
H1 0.00057 -0.00128 -0.00061
H2 0.00029 0.00050 -0.00006
H3 0.00110 0.00003 0.00124
H4 0.00227 -0.00302 0.00334
H5 -0.03239 0.00070 0.00078
H6 0.00019 -0.00019 -0.00008
H7 -0.00064 -0.00032 0.00057
H8 -0.00141 0.00080 0.00004
H9 -0.00015 -0.00013 0.00072
H10 0.00418 -0.00512 0.00307
H11 0.00109 -0.00031 -0.00041
H12 0.00016 0.00042 0.00158
H13 -0.00007 0.00085 0.00007
H14 0.00009 0.00013 0.00135
H15 0.00016 0.00078 0.00056
H16 0.00000 0.00169 -0.00005
H17 -0.00060 -0.00002 0.00131
H18 0.00240 0.00181 -0.00463
H19 0.00225 0.00000 -0.00017
H20 -0.00028 -0.00005 0.00049
H21 0.00068 -0.00019 -0.00096
H22 0.00395 0.00510 -0.00353
H23 -0.00035 0.00063 0.00021
H24 -0.00123 -0.00030 0.00064
H25 0.00020 0.00089 0.00090
H26 -0.00006 0.00031 0.00259
H27 -0.00015 0.00153 0.00033
H28 0.00028 -0.00013 0.00105
Mg1 -0.00419 -0.00050 -0.00046
Mg2 -0.00152 0.00081 -0.00158
Mg3 0.00035 0.00034 -0.00131
Mg4 -0.00052 -0.00209 0.00143
Mg5 0.00822 -0.00109 -0.00007
Mg6 0.00149 -0.00067 -0.00050
Mg7 0.00011 -0.00057 0.00225
Mg8 0.00025 -0.00028 0.00112
S1 -0.00103 0.00143 -0.00058
S2 -0.00001 -0.00169 -0.00001
S3 0.00191 0.00009 -0.00105
S4 0.00012 -0.00063 -0.00003
Ca1 -0.00041 -0.00069 -0.00145
Ca2 -0.00036 0.00191 -0.00386
Ca3 0.00599 0.00037 0.00035
Ca4 0.00007 -0.00109 -0.00070
Ca5 0.00438 -0.00057 0.00158
Ca6 0.00006 -0.00014 -0.00224
Ca7 0.00047 0.00053 -0.00053
Ca8 -0.00239 0.00097 0.00042
Ca9 -0.00006 -0.00152 -0.00222
Ca10 0.00453 -0.00004 -0.00090

H5 moved by -0.01500 0.00000 0.00000
H1 -0.00029 0.00190 -0.00020
H2 -0.00039 0.00057 -0.00006
H3 -0.00111 0.00006 0.00125
H4 -0.00259 0.00164 -0.00427
H5 0.03247 -0.00089 -0.00165
H6 -0.00044 0.00008 0.00023
H7 -0.00020 -0.00142 0.00019
H8 0.00123 0.00036 0.00002
H9 -0.00024 0.00079 0.00042
H10 -0.00377 0.00510 -0.00350
H11 -0.00159 0.00004 -0.00018
H12 0.00009 0.00055 0.00155
H13 0.00007 0.00090 -0.00005
H14 -0.00007 -0.00022 0.00077
H15 0.00053 -0.00010 0.00084
H16 -0.00040 -0.00157 -0.00042
H17 0.00099 -0.00007 0.00128
H18 -0.00227 -0.00267 0.00285
H19 -0.00188 0.00007 -0.00021
H20 0.00022 -0.00043 0.00035
H21 0.00000 0.00085 -0.00084
H22 -0.00440 -0.00512 0.00319
H23 -0.00012 0.00176 0.00085
H24 0.00091 -0.00027 0.00067
H25 0.00072 -0.00024 0.00012
H26 -0.00001 0.00017 0.00261
H27 -0.00023 0.00147 0.00042
H28 0.00012 0.00022 0.00159
Mg1 0.00370 -0.00064 -0.00044
Mg2 0.00068 -0.00066 -0.00158
Mg3 0.00006 0.00063 0.00221
Mg4 0.00033 -0.00246 0.00185
Mg5 -0.00823 -0.00137 0.00063
Mg6 -0.00039 0.00076 -0.00058
Mg7 -0.00030 -0.00077 -0.00122
Mg8 -0.00073 0.00000 0.00059
S1 0.00108 0.00138 -0.00083
S2 -0.00141 -0.00147 0.00018
S3 -0.00141 0.00003 -0.00069
S4 0.00147 -0.00088 -0.00021
Ca1 -0.00029 -0.00054 -0.00186
Ca2 -0.00038 0.00024 -0.00112
Ca3 -0.00689 0.00089 0.00048
Ca4 0.00029 -0.00161 -0.00213
Ca5 -0.00572 0.00066 -0.00056
Ca6 -0.00010 -0.00037 -0.00187
Ca7 0.00020 0.00209 -0.00326
Ca8 0.00322 0.00077 0.00022
Ca9 0.00016 -0.00096 -0.00075
Ca10 -0.00267 0.00075 0.00314

H5 moved by 0.00303 0.01469 0.00000
H1 -0.00103 0.00203 0.00017
H2 -0.00001 0.00015 0.00008
H3 0.00020 0.00015 0.00045
H4 -0.00167 -0.00084 -0.00191
H5 -0.00586 -0.05086 0.02313
H6 -0.00015 0.00042 0.00012
H7 0.00024 0.00170 0.00093
H8 -0.00072 0.01014 0.00059
H9 -0.00065 0.00131 0.00037
H10 -0.00169 0.00023 -0.00129
H11 -0.00005 0.00072 -0.00047
H12 0.00013 0.00048 0.00160
H13 0.00007 0.00097 0.00000
H14 0.00018 -0.00045 0.00097
H15 0.00084 0.00202 0.00055
H16 0.00112 0.00261 0.00031
H17 0.00005 -0.00012 0.00073
H18 0.00258 0.00040 -0.00394
H19 0.00059 -0.00113 -0.00003
H20 -0.00003 0.00060 0.00004
H21 -0.00003 0.00188 -0.00100
H22 0.00359 0.00230 -0.00273
H23 -0.00069 0.00152 0.00102
H24 -0.00036 -0.00051 0.00395
H25 0.00071 0.00088 0.00111
H26 -0.00004 0.00047 0.00275
H27 -0.00027 0.00160 0.00038
H28 0.00005 -0.00048 0.00106
Mg1 -0.00104 0.00157 0.00028
Mg2 -0.00031 -0.00209 -0.00151
Mg3 0.00025 0.00111 0.00114
Mg4 0.00005 -0.00351 0.00146
Mg5 0.00174 0.01280 -0.01587
Mg6 0.00025 -0.00439 0.00075
Mg7 -0.00006 0.00000 0.00202
Mg8 -0.00040 -0.00183 -0.00011
S1 -0.00004 0.00054 0.00062
S2 -0.00064 -0.00089 -0.00063
S3 0.00042 -0.00119 -0.00027
S4 0.00074 -0.00004 -0.00160
Ca1 -0.00032 -0.00064 -0.00186
Ca2 -0.00042 0.00047 -0.00156
Ca3 0.00076 0.01008 -0.00185
Ca4 0.00105 -0.00185 -0.00247
Ca5 0.00119 0.00658 -0.00061
Ca6 -0.00007 0.00010 -0.00282
Ca7 0.00043 0.00029 -0.00051
Ca8 -0.00004 0.00075 0.00024
Ca9 -0.00086 -0.00191 -0.00282
Ca10 0.00024 0.00584 -0.00093

H5 moved by -0.00303 -0.01469 0.00000
H1 0.00133 -0.00140 -0.00098
H2 -0.00010 0.00093 -0.00020
H3 -0.00020 -0.00006 0.00206
H4 0.00133 -0.00049 0.00092
H5 0.00569 0.05218 -0.02335
H6 -0.00010 -0.00054 0.00003
H7 -0.00106 -0.00345 -0.00019
H8 0.00052 -0.00876 -0.00049
H9 0.00028 -0.00067 0.00078
H10 0.00214 -0.00034 0.00092
H11 -0.00043 -0.00101 -0.00013
H12 0.00011 0.00049 0.00153
H13 -0.00007 0.00078 0.00002
H14 -0.00017 0.00037 0.00115
H15 -0.00016 -0.00132 0.00085
H16 -0.00154 -0.00250 -0.00080
H17 0.00033 0.00003 0.00187
H18 -0.00245 -0.00121 0.00212
H19 -0.00021 0.00121 -0.00034
H20 -0.00003 -0.00109 0.00078
H21 0.00071 -0.00123 -0.00081
H22 -0.00404 -0.00240 0.00241
H23 0.00020 0.00086 0.00004
H24 0.00005 -0.00005 -0.00267
H25 0.00022 -0.00025 -0.00009
H26 -0.00003 0.00000 0.00244
H27 -0.00011 0.00140 0.00037
H28 0.00035 0.00058 0.00158
Mg1 0.00054 -0.00274 -0.00121
Mg2 -0.00054 0.00228 -0.00165
Mg3 0.00016 -0.00015 -0.00023
Mg4 -0.00025 -0.00102 0.00182
Mg5 -0.00179 -0.01533 0.01571
Mg6 0.00087 0.00451 -0.00180
Mg7 -0.00012 -0.00135 -0.00099
Mg8 -0.00007 0.00155 0.00178
S1 0.00008 0.00228 -0.00203
S2 -0.00079 -0.00226 0.00081
S3 0.00009 0.00131 -0.00148
S4 0.00086 -0.00147 0.00139
Ca1 -0.00038 -0.00059 -0.00145
Ca2 -0.00031 0.00170 -0.00344
Ca3 -0.00165 -0.01000 0.00308
Ca4 -0.00069 -0.00085 -0.00034
Ca5 -0.00212 -0.00679 0.00142
Ca6 0.00003 -0.00061 -0.00129
Ca7 0.00023 0.00234 -0.00329
Ca8 0.00088 0.00095 0.00038
Ca9 0.00097 -0.00058 -0.00013
Ca10 0.00147 -0.00523 0.00311

H5 moved by 0.00279 0.00334 0.01435
H1 -0.00045 0.00151 -0.00098
H2 -0.00005 0.00051 -0.00036
H3 0.00017 -0.00010 0.00227
H4 0.00230 -0.00270 0.00108
H5 -0.00486 0.01029 -0.06623
H6 -0.00010 -0.00011 0.00012
H7 -0.00026 -0.00055 -0.00032
H8 -0.00050 0.00434 -0.00148
H9 -0.00017 0.00021 0.00027
H10 0.00461 -0.00454 0.00108
H11 0.00007 0.00068 -0.00175
H12 0.00002 0.00030 0.00221
H13 0.00005 0.00097 0.00048
H14 0.00038 0.00026 0.00187
H15 0.00031 0.00065 0.00041
H16 0.00051 0.00185 -0.00071
H17 0.00006 -0.00070 0.00218
H18 -0.00149 -0.00151 -0.00075
H19 0.00053 -0.00006 -0.00139
H20 -0.00006 -0.00023 0.00035
H21 0.00027 0.00052 -0.00138
H22 -0.00314 -0.00258 -0.00024
H23 -0.00054 0.00154 0.00086
H24 -0.00031 0.00231 0.00769
H25 0.00064 0.00087 0.00099
H26 0.00007 0.00066 0.00346
H27 -0.00024 0.00155 0.00082
H28 -0.00026 0.00009 0.00171
Mg1 -0.00085 -0.00193 -0.00031
Mg2 -0.00063 -0.00018 -0.00057
Mg3 -0.00011 0.00133 -0.00124
Mg4 -0.00011 -0.00253 0.00149
Mg5 0.00134 -0.01248 0.03841
Mg6 0.00068 -0.00134 0.00080
Mg7 0.00029 0.00020 -0.00028
Mg8 -0.00020 -0.00069 0.00040
S1 0.00017 0.00190 0.00524
S2 -0.00070 -0.00201 0.00107
S3 0.00036 0.00040 0.00087
S4 0.00077 -0.00123 0.00067
Ca1 0.00011 -0.00144 -0.00290
Ca2 -0.00034 0.00215 -0.00392
Ca3 0.00069 0.00094 0.00613
Ca4 0.00188 -0.00272 -0.00255
Ca5 0.00009 0.00161 0.00709
Ca6 -0.00048 -0.00028 -0.00485
Ca7 0.00034 0.00190 -0.00282
Ca8 -0.00005 0.00158 0.00188
Ca9 -0.00172 -0.00245 -0.00343
Ca10 0.00090 0.00122 0.00655

H5 moved by -0.00279 -0.00334 -0.01435
H1 0.00074 -0.00088 0.00019
H2 -0.00005 0.00056 0.00025
H3 -0.00018 0.00019 0.00024
H4 -0.00261 0.00132 -0.00205
H5 0.00455 -0.01148 0.06817
H6 -0.00016 0.00000 0.00004
H7 -0.00058 -0.00121 0.00107
H8 0.00032 -0.00312 0.00153
H9 -0.00022 0.00044 0.00087
H10 -0.00420 0.00449 -0.00146
H11 -0.00055 -0.00095 0.00115
H12 0.00022 0.00067 0.00092
H13 -0.00006 0.00078 -0.00046
H14 -0.00037 -0.00033 0.00027
H15 0.00037 0.00004 0.00099
H16 -0.00092 -0.00175 0.00024
H17 0.00032 0.00062 0.00042
H18 0.00163 0.00067 -0.00110
H19 -0.00016 0.00014 0.00101
H20 0.00000 -0.00025 0.00048
H21 0.00042 0.00013 -0.00041
H22 0.00264 0.00247 -0.00003
H23 0.00006 0.00084 0.00019
H24 0.00000 -0.00292 -0.00655
H25 0.00028 -0.00023 0.00002
H26 -0.00014 -0.00021 0.00173
H27 -0.00013 0.00146 -0.00007
H28 0.00067 0.00001 0.00093
Mg1 0.00037 0.00076 -0.00062
Mg2 -0.00021 0.00035 -0.00260
Mg3 0.00052 -0.00034 0.00215
Mg4 -0.00008 -0.00201 0.00179
Mg5 -0.00121 0.01141 -0.04031
Mg6 0.00042 0.00144 -0.00188
Mg7 -0.00046 -0.00153 0.00132
Mg8 -0.00027 0.00040 0.00131
S1 -0.00013 0.00094 -0.00652
S2 -0.00073 -0.00115 -0.00091
S3 0.00015 -0.00027 -0.00264
S4 0.00082 -0.00028 -0.00091
Ca1 -0.00079 0.00020 -0.00041
Ca2 -0.00040 0.00001 -0.00107
Ca3 -0.00159 0.00033 -0.00533
Ca4 -0.00155 0.00004 -0.00027
Ca5 -0.00106 -0.00180 -0.00629
Ca6 0.00043 -0.00026 0.00076
Ca7 0.00032 0.00073 -0.00099
Ca8 0.00088 0.00013 -0.00125
Ca9 0.00184 -0.00001 0.00045
Ca10 0.00083 -0.00061 -0.00434

H6 moved by 0.01500 0.00000 0.00000
H1 -0.00139 -0.00070 -0.00133
H2 -0.00025 0.00091 0.00013
H3 -0.00143 -0.00029 0.00112
H4 -0.00029 -0.00063 -0.00053
H5 0.00033 0.00008 0.00000
H6 -0.04180 -0.00119 -0.00412
H7 0.00196 -0.00231 -0.00438
H8 0.00073 0.00049 0.00012
H9 -0.00151 0.00036 0.00049
H10 0.00055 -0.00090 0.00011
H11 -0.00068 -0.00014 -0.00028
H12 0.00161 0.00260 -0.00094
H13 -0.00008 0.00035 -0.00061
H14 0.00004 -0.00015 0.00087
H15 0.00190 0.00043 0.00110
H16 0.00059 0.00027 -0.00019
H17 0.00175 -0.00020 0.00133
H18 0.00016 -0.00042 -0.00086
H19 -0.00007 0.00022 -0.00016
H20 0.00251 -0.00037 0.00028
H21 0.00617 0.00270 0.00631
H22 0.00015 0.00101 -0.00048
H23 -0.00030 0.00111 0.00062
H24 -0.00011 -0.00053 0.00046
H25 0.00070 0.00047 0.00025
H26 0.00189 -0.00204 0.00605
H27 -0.00040 0.00207 0.00104
H28 0.00002 0.00006 0.00143
Mg1 0.00067 -0.00077 -0.00045
Mg2 0.01020 0.00034 -0.00060
Mg3 0.00037 0.00032 -0.00125
Mg4 0.00025 -0.00202 0.00144
Mg5 -0.00100 -0.00108 0.00011
Mg6 -0.00487 0.00066 -0.00041
Mg7 -0.00004 -0.00050 0.00198
Mg8 -0.00056 -0.00027 0.00112
S1 0.00077 0.00131 -0.00068
S2 -0.00217 -0.00167 -0.00035
S3 -0.00043 0.00015 -0.00082
S4 0.00237 -0.00067 0.00008
Ca1 -0.00002 -0.00074 -0.00155
Ca2 0.00747 -0.00086 -0.00490
Ca3 -0.00045 0.00140 0.00071
Ca4 0.00580 -0.00122 -0.00195
Ca5 -0.00043 0.00016 -0.00011
Ca6 -0.00043 -0.00013 -0.00207
Ca7 0.01001 0.00433 0.00170
Ca8 0.00113 -0.00070 -0.00010
Ca9 -0.00214 -0.00113 -0.00124
Ca10 0.00077 -0.00018 0.00147

H6 moved by -0.01500 0.00000 0.00000
H1 0.00170 0.00126 0.00048
H2 0.00014 0.00016 -0.00025
H3 0.00142 0.00046 0.00143
H4 -0.00003 -0.00074 -0.00044
H5 -0.00030 0.00026 0.00001
H6 0.04151 0.00185 0.00534
H7 -0.00280 0.00057 0.00518
H8 -0.00091 0.00078 -0.00005
H9 0.00113 0.00029 0.00065
H10 -0.00014 0.00083 -0.00051
H11 0.00019 -0.00013 -0.00034
H12 -0.00136 -0.00161 0.00405
H13 0.00007 0.00139 0.00062
H14 -0.00003 0.00007 0.00126
H15 -0.00122 0.00027 0.00030
H16 -0.00099 -0.00014 -0.00029
H17 -0.00136 0.00010 0.00126
H18 -0.00003 -0.00042 -0.00097
H19 0.00044 -0.00014 -0.00021
H20 -0.00258 -0.00010 0.00056
H21 -0.00548 -0.00202 -0.00804
H22 -0.00059 -0.00108 0.00018
H23 -0.00019 0.00127 0.00044
H24 -0.00020 -0.00005 0.00080
H25 0.00023 0.00016 0.00076
H26 -0.00196 0.00253 -0.00088
H27 0.00003 0.00092 -0.00030
H28 0.00038 0.00003 0.00122
Mg1 -0.00116 -0.00037 -0.00045
Mg2 -0.01108 -0.00021 -0.00282
Mg3 0.00003 0.00065 0.00215
Mg4 -0.00045 -0.00251 0.00185
Mg5 0.00099 -0.00125 0.00010
Mg6 0.00599 -0.00058 -0.00067
Mg7 -0.00013 -0.00084 -0.00095
Mg8 0.00009 -0.00001 0.00058
S1 -0.00073 0.00152 -0.00070
S2 0.00075 -0.00147 0.00055
S3 0.00094 -0.00002 -0.00094
S4 -0.00077 -0.00083 -0.00033
Ca1 -0.00067 -0.00050 -0.00179
Ca2 -0.00758 0.00264 -0.00050
Ca3 -0.00047 -0.00020 0.00014
Ca4 -0.00544 -0.00148 -0.00091
Ca5 -0.00042 -0.00041 0.00085
Ca6 0.00038 -0.00038 -0.00202
Ca7 -0.00995 -0.00212 -0.00596
Ca8 -0.00029 0.00241 0.00075
Ca9 0.00226 -0.00137 -0.00174
Ca10 0.00064 0.00059 0.00054

H6 moved by 0.00303 0.01469 0.00000
H1 -0.00069 0.00517 0.00372
H2 0.00106 0.00148 0.00028
H3 -0.00027 0.00784 0.00586
H4 -0.00018 -0.00051 0.00000
H5 -0.00006 0.00067 -0.00014
H6 -0.00987 -0.04006 -0.01244
H7 0.00012 -0.00235 -0.00089
H8 0.00011 0.00041 -0.00012
H9 -0.00051 -0.00038 0.00133
H10 -0.00036 0.00060 -0.00059
H11 -0.00029 -0.00018 -0.00170
H12 0.00211 0.00138 -0.00096
H13 -0.00027 0.00097 0.00039
H14 -0.00046 0.00158 0.00111
H15 0.00079 0.00015 0.00111
H16 -0.00013 -0.00017 -0.00013
H17 0.00051 0.00053 0.00119
H18 0.00007 -0.00028 -0.00078
H19 0.00016 0.00063 -0.00036
H20 0.00058 -0.00097 0.00005
H21 0.00276 -0.00109 0.00187
H22 0.00054 0.00133 -0.00060
H23 -0.00040 0.00112 0.00063
H24 -0.00077 0.00084 0.00053
H25 0.00067 0.00034 0.00038
H26 -0.00176 0.00034 0.00072
H27 -0.00003 0.00188 0.00097
H28 0.00129 0.00347 0.00160
Mg1 -0.00041 -0.00412 0.00105
Mg2 0.00218 0.00812 0.00077
Mg3 0.00018 0.00079 0.00115
Mg4 -0.00004 -0.00156 0.00148
Mg5 -0.00003 -0.00254 0.00012
Mg6 -0.00110 0.00087 -0.00015
Mg7 -0.00005 -0.00024 0.00193
Mg8 -0.00027 0.00023 0.00035
S1 -0.00001 0.00219 -0.00106
S2 -0.00094 -0.00264 0.00071
S3 0.00029 0.00100 -0.00174
S4 0.00103 -0.00203 0.00072
Ca1 -0.00049 -0.00223 -0.00326
Ca2 0.00034 0.00798 -0.00250
Ca3 0.00067 0.00090 -0.00038
Ca4 -0.00002 0.00191 -0.00051
Ca5 -0.00019 -0.00045 0.00081
Ca6 0.00015 -0.00116 -0.00204
Ca7 0.00433 0.00995 0.00025
Ca8 -0.00053 0.00037 -0.00088
Ca9 -0.00032 -0.00170 -0.00152
Ca10 0.00049 -0.00036 0.00166

H6 moved by -0.00303 -0.01469 0.00000
H1 0.00096 -0.00451 -0.00449
H2 -0.00115 -0.00041 -0.00038
H3 0.00027 -0.00782 -0.00343
H4 -0.00014 -0.00086 -0.00096
H5 0.00009 -0.00031 0.00016
H6 0.00995 0.03934 0.01344
H7 -0.00093 0.00060 0.00161
H8 -0.00029 0.00086 0.00018
H9 0.00013 0.00102 -0.00019
H10 0.00077 -0.00066 0.00019
H11 -0.00020 -0.00008 0.00110
H12 -0.00186 -0.00041 0.00407
H13 0.00027 0.00079 -0.00037
H14 0.00048 -0.00166 0.00102
H15 -0.00011 0.00053 0.00028
H16 -0.00028 0.00028 -0.00034
H17 -0.00014 -0.00061 0.00140
H18 0.00006 -0.00056 -0.00105
H19 0.00021 -0.00055 -0.00001
H20 -0.00065 0.00049 0.00079
H21 -0.00211 0.00171 -0.00368
H22 -0.00099 -0.00140 0.00029
H23 -0.00008 0.00126 0.00042
H24 0.00044 -0.00141 0.00073
H25 0.00026 0.00030 0.00062
H26 0.00170 0.00010 0.00450
H27 -0.00035 0.00113 -0.00022
H28 -0.00087 -0.00336 0.00104
Mg1 -0.00009 0.00296 -0.00198
Mg2 -0.00304 -0.00799 -0.00420
Mg3 0.00023 0.00019 -0.00026
Mg4 -0.00016 -0.00298 0.00181
Mg5 0.00003 0.00018 0.00009
Mg6 0.00221 -0.00080 -0.00092
Mg7 -0.00012 -0.00108 -0.00090
Mg8 -0.00021 -0.00053 0.00135
S1 0.00006 0.00063 -0.00032
S2 -0.00048 -0.00051 -0.00051
S3 0.00021 -0.00088 -0.00003
S4 0.00056 0.00053 -0.00096
Ca1 -0.00020 0.00099 -0.00004
Ca2 -0.00104 -0.00581 -0.00252
Ca3 -0.00157 0.00032 0.00122
Ca4 0.00037 -0.00373 -0.00254
Ca5 -0.00066 0.00020 -0.00006
Ca6 -0.00019 0.00063 -0.00204
Ca7 -0.00403 -0.00749 -0.00431
Ca8 0.00136 0.00136 0.00150
Ca9 0.00042 -0.00076 -0.00145
Ca10 0.00093 0.00076 0.00035

H6 moved by 0.00279 0.00334 0.01435
H1 -0.00059 0.00607 0.00196
H2 0.00038 0.00096 -0.00099
H3 -0.00029 0.00402 0.00127
H4 -0.00009 -0.00052 0.00058
H5 -0.00010 0.00035 0.00002
H6 -0.01253 -0.02089 -0.08128
H7 -0.00365 -0.00012 0.00280
H8 -0.00004 -0.00015 0.00045
H9 -0.00011 0.00090 0.00241
H10 0.00052 -0.00047 -0.00093
H11 -0.00025 -0.00142 0.00176
H12 -0.00096 -0.00053 0.00168
H13 -0.00023 0.00132 0.00051
H14 -0.00018 0.00048 0.00064
H15 0.00043 0.00086 0.00231
H16 -0.00012 0.00077 -0.00050
H17 0.00044 0.00111 0.00033
H18 -0.00002 -0.00030 -0.00010
H19 0.00021 0.00006 -0.00024
H20 0.00062 -0.00077 -0.00140
H21 0.00792 0.00256 0.00424
H22 -0.00050 -0.00031 -0.00093
H23 -0.00009 0.00144 0.00141
H24 -0.00025 -0.00028 -0.00010
H25 0.00034 0.00032 0.00137
H26 0.00199 -0.00172 0.00385
H27 -0.00006 0.00212 0.00113
H28 0.00023 0.00043 0.00110
Mg1 -0.00017 -0.00128 0.00155
Mg2 0.00216 0.00363 0.03934
Mg3 -0.00020 0.00124 -0.00131
Mg4 -0.00065 -0.00304 -0.00106
Mg5 -0.00002 -0.00146 0.00163
Mg6 -0.00091 0.00115 0.00078
Mg7 0.00039 0.00018 -0.00046
Mg8 0.00043 -0.00093 -0.00113
S1 0.00006 0.00117 0.00043
S2 -0.00102 -0.00076 0.00622
S3 0.00023 -0.00032 0.00031
S4 0.00109 -0.00072 0.00214
Ca1 -0.00023 -0.00149 -0.00233
Ca2 -0.00071 0.00294 0.00389
Ca3 0.00042 -0.00046 -0.00121
Ca4 0.00103 -0.00079 0.00510
Ca5 -0.00066 0.00056 -0.00059
Ca6 -0.00017 -0.00058 -0.00248
Ca7 0.00570 0.00554 0.00711
Ca8 -0.00020 -0.00083 -0.00185
Ca9 -0.00054 -0.00099 0.00036
Ca10 0.00096 0.00093 0.00017

H6 moved by -0.00279 -0.00334 -0.01435
H1 0.00086 -0.00540 -0.00276
H2 -0.00048 0.00011 0.00087
H3 0.00029 -0.00392 0.00127
H4 -0.00023 -0.00084 -0.00154
H5 0.00013 0.00000 -0.00001
H6 0.01272 0.02103 0.07836
H7 0.00280 -0.00163 -0.00206
H8 -0.00014 0.00142 -0.00038
H9 -0.00028 -0.00025 -0.00128
H10 -0.00012 0.00041 0.00053
H11 -0.00025 0.00113 -0.00234
H12 0.00119 0.00149 0.00147
H13 0.00023 0.00043 -0.00048
H14 0.00020 -0.00055 0.00149
H15 0.00026 -0.00017 -0.00091
H16 -0.00028 -0.00065 0.00002
H17 -0.00007 -0.00121 0.00227
H18 0.00016 -0.00054 -0.00172
H19 0.00016 0.00001 -0.00014
H20 -0.00068 0.00029 0.00223
H21 -0.00716 -0.00190 -0.00601
H22 0.00005 0.00025 0.00061
H23 -0.00039 0.00094 -0.00036
H24 -0.00007 -0.00031 0.00135
H25 0.00059 0.00031 -0.00036
H26 -0.00206 0.00220 0.00137
H27 -0.00032 0.00088 -0.00039
H28 0.00018 -0.00034 0.00154
Mg1 -0.00032 0.00013 -0.00247
Mg2 -0.00303 -0.00335 -0.03917
Mg3 0.00061 -0.00028 0.00221
Mg4 0.00047 -0.00150 0.00435
Mg5 0.00001 -0.00088 -0.00141
Mg6 0.00200 -0.00106 -0.00184
Mg7 -0.00057 -0.00153 0.00147
Mg8 -0.00092 0.00065 0.00282
S1 -0.00002 0.00166 -0.00180
S2 -0.00040 -0.00241 -0.00615
S3 0.00028 0.00045 -0.00207
S4 0.00050 -0.00079 -0.00238
Ca1 -0.00046 0.00026 -0.00099
Ca2 0.00006 -0.00082 -0.00890
Ca3 -0.00133 0.00166 0.00206
Ca4 -0.00069 -0.00195 -0.00790
Ca5 -0.00019 -0.00081 0.00134
Ca6 0.00013 0.00007 -0.00161
Ca7 -0.00557 -0.00323 -0.01119
Ca8 0.00104 0.00255 0.00250
Ca9 0.00065 -0.00148 -0.00333
Ca10 0.00047 -0.00052 0.00185

H7 moved by 0.01500 0.00000 0.00000
H1 0.00323 0.00572 -0.00078
H2 0.00132 0.00047 -0.00009
H3 0.00003 -0.00024 0.00113
H4 -0.00031 0.00009 -0.00004
H5 -0.00020 0.00088 0.00005
H6 0.00225 -0.00001 -0.00378
H7 -0.14992 -0.00093 0.00181
H8 0.00327 0.00539 -0.00162
H9 0.00515 0.00376 0.00402
H10 0.00090 0.00000 -0.00010
H11 0.00367 -0.00442 0.00305
H12 0.00068 0.00052 0.00160
H13 0.00010 0.00087 0.00005
H14 0.00016 -0.00017 0.00107
H15 0.00616 -0.00356 -0.00315
H16 0.00312 -0.00534 -0.00001
H17 0.00018 0.00027 0.00146
H18 0.00011 -0.00124 -0.00144
H19 0.00040 -0.00040 -0.00034
H20 0.00228 -0.00008 0.00404
H21 0.00339 0.00033 -0.00092
H22 -0.00092 -0.00011 -0.00020
H23 0.00149 0.00122 0.00066
H24 -0.00057 -0.00021 0.00070
H25 -0.00033 0.00048 0.00030
H26 -0.00045 0.00018 0.00258
H27 -0.00025 0.00153 0.00045
H28 0.00023 0.00014 0.00139
Mg1 -0.00056 -0.00037 -0.00030
Mg2 0.05648 -0.00411 -0.01209
Mg3 0.00043 0.00044 -0.00014
Mg4 -0.00014 -0.00175 -0.00201
Mg5 0.00042 -0.00200 -0.00073
Mg6 0.05170 0.00447 0.00854
Mg7 -0.00033 -0.00057 0.00118
Mg8 -0.00057 -0.00114 0.00388
S1 -0.00013 0.00145 -0.00076
S2 0.00035 -0.00168 -0.00032
S3 0.00047 -0.00017 -0.00071
S4 0.00012 -0.00069 0.00012
Ca1 -0.00034 -0.00051 -0.00165
Ca2 -0.00246 0.00127 -0.00256
Ca3 0.00943 0.00036 0.00038
Ca4 0.00014 -0.00231 -0.00019
Ca5 -0.00306 0.00062 0.00083
Ca6 0.00012 -0.00037 -0.00215
Ca7 0.00264 0.00125 -0.00191
Ca8 -0.00315 0.00098 0.00034
Ca9 -0.00022 -0.00029 -0.00286
Ca10 0.00349 -0.00003 0.00122

H7 moved by -0.01500 0.00000 0.00000
H1 -0.00295 -0.00507 -0.00003
H2 -0.00142 0.00059 -0.00002
H3 -0.00004 0.00033 0.00137
H4 -0.00001 -0.00146 -0.00092
H5 0.00024 -0.00054 -0.00004
H6 -0.00251 -0.00010 0.00391
H7 0.14900 0.00007 0.00078
H8 -0.00346 -0.00417 0.00170
H9 -0.00549 -0.00307 -0.00282
H10 -0.00049 -0.00007 -0.00030
H11 -0.00415 0.00410 -0.00362
H12 -0.00043 0.00045 0.00153
H13 -0.00010 0.00088 -0.00003
H14 -0.00014 0.00009 0.00106
H15 -0.00552 0.00429 0.00461
H16 -0.00352 0.00548 -0.00048
H17 0.00021 -0.00035 0.00113
H18 0.00002 0.00040 -0.00038
H19 -0.00004 0.00048 -0.00004
H20 -0.00234 -0.00040 -0.00323
H21 -0.00271 0.00033 -0.00088
H22 0.00046 0.00006 -0.00011
H23 -0.00197 0.00116 0.00040
H24 0.00026 -0.00036 0.00055
H25 0.00125 0.00017 0.00069
H26 0.00038 0.00029 0.00262
H27 -0.00013 0.00147 0.00030
H28 0.00018 -0.00005 0.00125
Mg1 0.00007 -0.00078 -0.00062
Mg2 -0.05325 0.00387 0.00795
Mg3 -0.00002 0.00054 0.00104
Mg4 -0.00004 -0.00279 0.00529
Mg5 -0.00043 -0.00034 0.00095
Mg6 -0.05458 -0.00486 -0.01054
Mg7 0.00015 -0.00077 -0.00015
Mg8 0.00008 0.00086 -0.00218
S1 0.00017 0.00137 -0.00061
S2 -0.00178 -0.00146 0.00050
S3 0.00003 0.00030 -0.00105
S4 0.00148 -0.00082 -0.00036
Ca1 -0.00036 -0.00071 -0.00167
Ca2 0.00172 0.00089 -0.00243
Ca3 -0.01033 0.00074 0.00043
Ca4 0.00021 -0.00037 -0.00264
Ca5 0.00220 -0.00086 -0.00008
Ca6 -0.00016 -0.00016 -0.00194
Ca7 -0.00198 0.00136 -0.00191
Ca8 0.00398 0.00075 0.00031
Ca9 0.00032 -0.00218 -0.00012
Ca10 -0.00207 0.00041 0.00081

H7 moved by 0.00303 0.01469 0.00000
H1 0.00540 0.00521 -0.00114
H2 0.00023 0.00122 -0.00095
H3 -0.00013 0.00009 0.00158
H4 0.00020 0.00078 0.00034
H5 0.00051 0.00277 -0.00033
H6 -0.00107 -0.00122 0.00064
H7 -0.03092 -0.02831 -0.00330
H8 0.00513 0.00499 -0.00157
H9 0.00333 0.00103 0.00231
H10 0.00050 0.00052 0.00019
H11 -0.00433 0.00125 -0.00270
H12 0.00019 0.00029 0.00160
H13 0.00002 0.00079 -0.00004
H14 0.00010 0.00043 0.00104
H15 -0.00060 -0.00074 0.00083
H16 -0.00420 0.00277 -0.00080
H17 0.00042 0.00017 0.00179
H18 -0.00030 0.00058 -0.00031
H19 -0.00017 0.00134 -0.00032
H20 0.00178 -0.00121 0.00237
H21 0.00096 -0.00132 -0.00132
H22 0.00012 0.00305 0.00048
H23 -0.00031 0.00082 -0.00011
H24 -0.00022 0.00018 0.00019
H25 0.00030 0.00020 -0.00075
H26 -0.00008 0.00001 0.00244
H27 -0.00022 0.00142 0.00035
H28 0.00000 0.00063 0.00151
Mg1 0.00047 -0.00237 -0.00099
Mg2 0.00604 0.00537 -0.00118
Mg3 0.00002 0.00000 -0.00031
Mg4 -0.00017 0.00043 0.00127
Mg5 -0.00078 -0.00331 -0.00096
Mg6 0.01622 0.00735 0.00384
Mg7 0.00009 -0.00114 -0.00003
Mg8 -0.00026 0.00157 0.00125
S1 -0.00004 0.00243 -0.00089
S2 -0.00046 -0.00183 0.00100
S3 0.00029 0.00099 -0.00136
S4 0.00063 -0.00124 0.00145
Ca1 -0.00027 -0.00072 -0.00147
Ca2 -0.00075 0.00134 -0.00321
Ca3 0.00167 0.00301 -0.00180
Ca4 -0.00003 -0.00111 0.00079
Ca5 -0.00081 -0.00234 0.00127
Ca6 -0.00011 -0.00057 -0.00160
Ca7 0.00069 0.00126 -0.00492
Ca8 -0.00038 0.00034 -0.00071
Ca9 0.00019 -0.00060 0.00008
Ca10 0.00110 -0.00664 0.00446

H7 moved by -0.00303 -0.01469 0.00000
H1 -0.00506 -0.00454 0.00033
H2 -0.00032 -0.00016 0.00083
H3 0.00012 0.00001 0.00092
H4 -0.00051 -0.00215 -0.00129
H5 -0.00048 -0.00243 0.00034
H6 0.00078 0.00112 -0.00045
H7 0.03047 0.02564 0.00362
H8 -0.00539 -0.00378 0.00166
H9 -0.00373 -0.00041 -0.00117
H10 -0.00010 -0.00058 -0.00059
H11 0.00385 -0.00151 0.00211
H12 0.00006 0.00068 0.00153
H13 -0.00002 0.00097 0.00006
H14 -0.00009 -0.00051 0.00109
H15 0.00135 0.00139 0.00053
H16 0.00379 -0.00267 0.00031
H17 -0.00004 -0.00025 0.00080
H18 0.00042 -0.00143 -0.00151
H19 0.00054 -0.00127 -0.00005
H20 -0.00182 0.00074 -0.00152
H21 -0.00027 0.00198 -0.00048
H22 -0.00058 -0.00316 -0.00081
H23 -0.00018 0.00157 0.00117
H24 -0.00010 -0.00076 0.00106
H25 0.00063 0.00045 0.00176
H26 0.00001 0.00045 0.00276
H27 -0.00015 0.00158 0.00040
H28 0.00041 -0.00054 0.00113
Mg1 -0.00097 0.00122 0.00008
Mg2 -0.00725 -0.00528 -0.00190
Mg3 0.00038 0.00098 0.00120
Mg4 -0.00002 -0.00498 0.00203
Mg5 0.00078 0.00096 0.00120
Mg6 -0.01516 -0.00702 -0.00491
Mg7 -0.00026 -0.00019 0.00105
Mg8 -0.00021 -0.00187 0.00046
S1 0.00008 0.00040 -0.00047
S2 -0.00097 -0.00132 -0.00084
S3 0.00021 -0.00086 -0.00039
S4 0.00097 -0.00028 -0.00167
Ca1 -0.00043 -0.00051 -0.00185
Ca2 0.00001 0.00080 -0.00178
Ca3 -0.00255 -0.00101 0.00297
Ca4 0.00038 -0.00155 -0.00361
Ca5 -0.00003 0.00208 -0.00053
Ca6 0.00006 0.00005 -0.00249
Ca7 -0.00004 0.00134 0.00112
Ca8 0.00121 0.00141 0.00134
Ca9 -0.00008 -0.00187 -0.00306
Ca10 0.00030 0.00711 -0.00249

H7 moved by 0.00279 0.00334 0.01435
H1 -0.00049 -0.00075 -0.00175
H2 0.00018 0.00033 -0.00022
H3 -0.00012 0.00061 0.00168
H4 0.00012 0.00021 -0.00025
H5 0.00028 0.00138 -0.00091
H6 -0.00455 -0.00059 0.00304
H7 -0.02749 -0.01075 -0.02115
H8 0.00079 0.00184 -0.00160
H9 0.00692 0.00335 0.00292
H10 0.00031 0.00021 -0.00049
H11 0.00093 -0.00149 -0.00104
H12 0.00020 0.00010 0.00242
H13 -0.00014 0.00101 0.00071
H14 -0.00004 -0.00007 0.00138
H15 -0.00485 0.00221 0.00180
H16 0.00168 -0.00307 -0.00155
H17 0.00040 0.00066 0.00185
H18 -0.00022 0.00018 -0.00089
H19 -0.00002 0.00029 -0.00074
H20 0.00494 -0.00048 0.00447
H21 0.00091 -0.00016 -0.00307
H22 0.00003 0.00240 -0.00045
H23 0.00006 0.00070 0.00106
H24 -0.00021 -0.00034 0.00075
H25 0.00046 -0.00144 0.00310
H26 -0.00010 0.00003 0.00348
H27 -0.00001 0.00165 0.00115
H28 0.00015 0.00012 0.00184
Mg1 0.00042 -0.00102 -0.00033
Mg2 -0.00060 0.00275 0.00466
Mg3 0.00017 0.00015 -0.00066
Mg4 -0.00199 -0.00100 -0.00196
Mg5 -0.00077 -0.00195 0.00028
Mg6 0.02006 0.00449 0.00914
Mg7 -0.00006 -0.00097 -0.00029
Mg8 0.00103 0.00035 -0.00136
S1 -0.00016 0.00134 -0.00001
S2 -0.00056 -0.00117 0.00256
S3 0.00048 -0.00014 -0.00010
S4 0.00070 -0.00056 0.00205
Ca1 -0.00029 -0.00060 -0.00241
Ca2 -0.00071 0.00000 -0.00427
Ca3 0.00139 0.00072 0.00513
Ca4 0.00049 -0.00023 -0.00201
Ca5 -0.00101 0.00002 0.00101
Ca6 -0.00004 0.00002 -0.00363
Ca7 0.00067 -0.00114 -0.00786
Ca8 -0.00024 -0.00030 0.00241
Ca9 -0.00034 0.00026 -0.00260
Ca10 0.00124 0.00085 0.00270

H7 moved by -0.00279 -0.00334 -0.01435
H1 0.00073 0.00131 0.00096
H2 -0.00028 0.00074 0.00012
H3 0.00012 -0.00052 0.00082
H4 -0.00043 -0.00158 -0.00072
H5 -0.00025 -0.00102 0.00092
H6 0.00435 0.00048 -0.00291
H7 0.02739 0.00861 0.02140
H8 -0.00094 -0.00054 0.00167
H9 -0.00721 -0.00265 -0.00177
H10 0.00010 -0.00027 0.00010
H11 -0.00146 0.00124 0.00041
H12 0.00004 0.00088 0.00070
H13 0.00014 0.00074 -0.00069
H14 0.00005 -0.00001 0.00075
H15 0.00552 -0.00152 -0.00043
H16 -0.00206 0.00315 0.00110
H17 -0.00002 -0.00076 0.00074
H18 0.00035 -0.00102 -0.00094
H19 0.00039 -0.00021 0.00037
H20 -0.00511 0.00000 -0.00372
H21 -0.00023 0.00082 0.00128
H22 -0.00048 -0.00250 0.00015
H23 -0.00055 0.00167 -0.00001
H24 -0.00011 -0.00025 0.00052
H25 0.00046 0.00205 -0.00205
H26 0.00003 0.00045 0.00171
H27 -0.00037 0.00135 -0.00041
H28 0.00025 -0.00003 0.00080
Mg1 -0.00091 -0.00011 -0.00059
Mg2 -0.00064 -0.00254 -0.00775
Mg3 0.00024 0.00082 0.00156
Mg4 0.00176 -0.00351 0.00523
Mg5 0.00077 -0.00039 -0.00007
Mg6 -0.01934 -0.00438 -0.00998
Mg7 -0.00012 -0.00038 0.00132
Mg8 -0.00149 -0.00063 0.00306
S1 0.00021 0.00148 -0.00137
S2 -0.00086 -0.00198 -0.00240
S3 0.00003 0.00027 -0.00167
S4 0.00090 -0.00095 -0.00230
Ca1 -0.00040 -0.00062 -0.00090
Ca2 -0.00002 0.00217 -0.00071
Ca3 -0.00228 0.00087 -0.00411
Ca4 -0.00014 -0.00248 -0.00082
Ca5 0.00016 -0.00028 -0.00025
Ca6 -0.00001 -0.00053 -0.00047
Ca7 -0.00002 0.00381 0.00414
Ca8 0.00107 0.00201 -0.00175
Ca9 0.00046 -0.00277 -0.00038
Ca10 0.00018 -0.00048 -0.00066

H8 moved by 0.01500 0.00000 0.00000
H1 0.00093 0.00047 -0.00047
H2 0.00004 0.00036 -0.00009
H3 0.00069 -0.00002 0.00123
H4 -0.00015 -0.00122 -0.00033
H5 -0.00130 -0.00014 -0.00008
H6 0.00069 -0.00002 -0.00004
H7 0.00295 0.00382 -0.00047
H8 -0.04672 -0.00357 0.00174
H9 0.00071 0.00037 0.00063
H10 0.00349 0.00354 0.00290
H11 0.00193 -0.00038 -0.00032
H12 0.00011 0.00036 0.00171
H13 -0.00029 0.00088 0.00007
H14 0.00019 0.00049 0.00183
H15 -0.00056 -0.00011 0.00055
H16 -0.00102 0.00039 -0.00026
H17 -0.00028 -0.00003 0.00132
H18 -0.00017 0.00021 -0.00096
H19 0.00201 0.00003 -0.00030
H20 -0.00057 -0.00019 0.00033
H21 0.00199 -0.00275 0.00027
H22 0.00302 -0.00307 -0.00292
H23 0.00165 0.00069 -0.00223
H24 -0.00033 -0.00032 0.00060
H25 0.00208 0.00086 0.00260
H26 0.00002 0.00028 0.00250
H27 0.00025 0.00151 0.00033
H28 0.00058 -0.00036 0.00062
Mg1 -0.00394 -0.00059 -0.00045
Mg2 -0.00422 0.00048 -0.00126
Mg3 0.00003 0.00044 0.00005
Mg4 -0.00245 -0.00204 0.00143
Mg5 0.00506 -0.00104 0.00049
Mg6 0.00876 0.00112 -0.00102
Mg7 0.00008 -0.00061 0.00088
Mg8 0.00263 -0.00032 0.00079
S1 -0.00106 0.00146 -0.00041
S2 -0.00055 -0.00208 -0.00012
S3 0.00163 0.00000 -0.00095
S4 0.00064 -0.00038 0.00015
Ca1 -0.00034 -0.00091 -0.00096
Ca2 -0.00022 0.00156 -0.00362
Ca3 0.00035 -0.00030 -0.00024
Ca4 -0.00003 -0.00101 -0.00131
Ca5 0.01080 0.00431 -0.00116
Ca6 0.00032 0.00008 -0.00278
Ca7 0.00031 0.00093 -0.00096
Ca8 0.00009 0.00136 0.00058
Ca9 0.00030 -0.00146 -0.00161
Ca10 0.00988 -0.00308 0.00171

H8 moved by -0.01500 0.00000 0.00000
H1 -0.00064 0.00016 -0.00034
H2 -0.00014 0.00071 -0.00003
H3 -0.00070 0.00011 0.00127
H4 -0.00018 -0.00015 -0.00063
H5 0.00134 0.00058 0.00010
H6 -0.00094 -0.00009 0.00019
H7 -0.00378 -0.00552 0.00121
H8 0.04656 0.00607 -0.00235
H9 -0.00109 0.00028 0.00051
H10 -0.00307 -0.00362 -0.00332
H11 -0.00243 0.00012 -0.00028
H12 0.00014 0.00061 0.00142
H13 0.00029 0.00087 -0.00005
H14 -0.00017 -0.00057 0.00029
H15 0.00125 0.00075 0.00083
H16 0.00061 -0.00027 -0.00021
H17 0.00066 -0.00005 0.00127
H18 0.00031 -0.00107 -0.00086
H19 -0.00164 0.00005 -0.00008
H20 0.00051 -0.00031 0.00053
H21 -0.00130 0.00343 -0.00208
H22 -0.00348 0.00299 0.00259
H23 -0.00212 0.00170 0.00330
H24 0.00001 -0.00026 0.00066
H25 -0.00117 -0.00022 -0.00158
H26 -0.00010 0.00018 0.00270
H27 -0.00063 0.00149 0.00042
H28 -0.00017 0.00046 0.00202
Mg1 0.00345 -0.00056 -0.00047
Mg2 0.00339 -0.00032 -0.00190
Mg3 0.00039 0.00054 0.00085
Mg4 0.00226 -0.00251 0.00184
Mg5 -0.00506 -0.00136 -0.00032
Mg6 -0.00770 -0.00126 0.00007
Mg7 -0.00026 -0.00071 0.00015
Mg8 -0.00310 0.00005 0.00096
S1 0.00110 0.00137 -0.00097
S2 -0.00088 -0.00108 0.00028
S3 -0.00113 0.00012 -0.00078
S4 0.00095 -0.00114 -0.00039
Ca1 -0.00036 -0.00032 -0.00236
Ca2 -0.00053 0.00059 -0.00137
Ca3 -0.00124 0.00150 0.00108
Ca4 0.00039 -0.00167 -0.00151
Ca5 -0.01231 -0.00510 0.00222
Ca6 -0.00036 -0.00060 -0.00132
Ca7 0.00036 0.00168 -0.00284
Ca8 0.00073 0.00038 0.00005
Ca9 -0.00020 -0.00100 -0.00137
Ca10 -0.00782 0.00301 0.00058

H8 moved by 0.00303 0.01469 0.00000
H1 0.00018 0.00180 -0.00049
H2 -0.00009 0.00134 -0.00016
H3 0.00015 -0.00040 0.00185
H4 -0.00053 0.00030 -0.00077
H5 -0.00003 0.00943 0.00157
H6 -0.00011 -0.00025 -0.00068
H7 0.00497 0.00350 -0.00029
H8 -0.01403 -0.06762 0.02254
H9 0.00012 0.00079 0.00097
H10 0.00290 0.00029 0.00198
H11 0.00037 -0.00183 -0.00003
H12 0.00007 0.00100 0.00119
H13 -0.00002 0.00061 0.00020
H14 0.00016 0.00028 0.00136
H15 0.00057 0.00613 0.00252
H16 0.00001 0.00246 -0.00096
H17 0.00010 -0.00056 0.00167
H18 0.00041 0.00124 -0.00124
H19 0.00052 0.00073 0.00012
H20 -0.00013 0.00030 -0.00183
H21 -0.00226 0.00230 -0.00194
H22 -0.00157 -0.00088 0.00083
H23 -0.00159 0.00012 0.00179
H24 -0.00016 0.00035 0.00155
H25 0.00204 -0.00046 0.00201
H26 0.00003 0.00087 0.00222
H27 -0.00015 0.00129 0.00069
H28 0.00015 0.00016 0.00135
Mg1 -0.00091 -0.00146 -0.00139
Mg2 -0.00144 0.00156 -0.00144
Mg3 0.00035 -0.00079 0.00095
Mg4 -0.00042 -0.00194 0.00111
Mg5 0.00101 -0.00289 -0.00796
Mg6 0.00307 0.03138 -0.01194
Mg7 -0.00024 -0.00196 0.00088
Mg8 0.00004 -0.00068 -0.00583
S1 -0.00020 0.00240 -0.00286
S2 -0.00105 -0.00110 0.00074
S3 0.00050 0.00011 -0.00264
S4 0.00117 0.00003 0.00043
Ca1 -0.00055 0.00017 -0.00181
Ca2 0.00007 0.00260 -0.00233
Ca3 -0.00133 -0.00373 0.00034
Ca4 0.00045 -0.00256 -0.00064
Ca5 0.00533 0.01003 -0.00065
Ca6 0.00022 0.00070 -0.00248
Ca7 -0.00005 0.00255 -0.00159
Ca8 0.00141 -0.00184 0.00013
Ca9 -0.00014 -0.00303 -0.00025
Ca10 0.00062 0.00716 0.00120

H8 moved by -0.00303 -0.01469 0.00000
H1 0.00011 -0.00118 -0.00032
H2 -0.00001 -0.00027 0.00004
H3 -0.00016 0.00049 0.00065
H4 0.00022 -0.00166 -0.00019
H5 0.00007 -0.00923 -0.00157
H6 -0.00015 0.00013 0.00083
H7 -0.00575 -0.00522 0.00102
H8 0.01428 0.06701 -0.02140
H9 -0.00050 -0.00015 0.00018
H10 -0.00247 -0.00031 -0.00236
H11 -0.00087 0.00155 -0.00056
H12 0.00018 -0.00002 0.00194
H13 0.00001 0.00114 -0.00018
H14 -0.00015 -0.00035 0.00077
H15 0.00011 -0.00535 -0.00109
H16 -0.00042 -0.00235 0.00047
H17 0.00028 0.00047 0.00092
H18 -0.00029 -0.00207 -0.00057
H19 -0.00016 -0.00064 -0.00050
H20 0.00007 -0.00079 0.00265
H21 0.00293 -0.00166 0.00014
H22 0.00107 0.00086 -0.00111
H23 0.00114 0.00225 -0.00076
H24 -0.00015 -0.00093 -0.00031
H25 -0.00113 0.00109 -0.00101
H26 -0.00011 -0.00040 0.00298
H27 -0.00022 0.00171 0.00006
H28 0.00026 -0.00006 0.00129
Mg1 0.00042 0.00029 0.00047
Mg2 0.00058 -0.00136 -0.00173
Mg3 0.00005 0.00176 -0.00005
Mg4 0.00022 -0.00258 0.00217
Mg5 -0.00102 0.00045 0.00817
Mg6 -0.00195 -0.02906 0.00960
Mg7 0.00007 0.00062 0.00013
Mg8 -0.00051 0.00043 0.00748
S1 0.00024 0.00043 0.00148
S2 -0.00037 -0.00206 -0.00057
S3 0.00000 0.00002 0.00090
S4 0.00043 -0.00154 -0.00065
Ca1 -0.00014 -0.00141 -0.00150
Ca2 -0.00081 -0.00044 -0.00266
Ca3 0.00042 0.00494 0.00049
Ca4 -0.00011 -0.00013 -0.00217
Ca5 -0.00671 -0.01061 0.00161
Ca6 -0.00027 -0.00123 -0.00160
Ca7 0.00071 0.00008 -0.00222
Ca8 -0.00056 0.00356 0.00051
Ca9 0.00025 0.00056 -0.00271
Ca10 0.00086 -0.00679 0.00085

H8 moved by 0.00279 0.00334 0.01435
H1 0.00029 0.00044 -0.00064
H2 -0.00006 0.00056 -0.00018
H3 0.00019 -0.00006 0.00267
H4 -0.00014 -0.00092 -0.00085
H5 -0.00017 0.00279 -0.00126
H6 0.00008 -0.00026 0.00033
H7 -0.00034 -0.00050 -0.00093
H8 -0.00795 0.00580 -0.02167
H9 -0.00005 0.00063 0.00016
H10 0.00663 0.00469 0.00262
H11 0.00018 -0.00024 -0.00174
H12 0.00018 0.00018 0.00232
H13 -0.00005 0.00106 0.00082
H14 0.00020 0.00064 0.00255
H15 0.00024 0.00406 0.00033
H16 -0.00025 0.00029 -0.00115
H17 0.00008 0.00003 0.00213
H18 0.00002 -0.00021 -0.00133
H19 0.00059 0.00019 -0.00257
H20 -0.00016 -0.00241 0.00259
H21 0.00143 -0.00105 -0.00117
H22 -0.00499 0.00289 0.00115
H23 -0.00436 0.00157 0.00330
H24 -0.00019 0.00016 0.00133
H25 0.00445 0.00081 0.00332
H26 -0.00011 0.00002 0.00339
H27 -0.00010 0.00170 0.00154
H28 0.00020 0.00047 0.00239
Mg1 -0.00112 -0.00288 -0.00152
Mg2 -0.00129 0.00027 -0.00046
Mg3 -0.00015 0.00088 0.00039
Mg4 -0.00025 -0.00394 0.00187
Mg5 0.00118 -0.00931 -0.00590
Mg6 0.00187 -0.00384 0.00980
Mg7 0.00026 -0.00031 0.00039
Mg8 0.00002 -0.00590 -0.00603
S1 -0.00010 0.00007 0.00191
S2 -0.00086 -0.00095 0.00126
S3 0.00048 -0.00053 -0.00045
S4 0.00096 -0.00019 0.00105
Ca1 -0.00044 -0.00059 -0.00344
Ca2 -0.00089 0.00183 -0.00478
Ca3 -0.00099 -0.00029 0.00128
Ca4 0.00016 -0.00163 -0.00210
Ca5 0.00049 0.00176 0.00792
Ca6 0.00004 -0.00016 -0.00431
Ca7 0.00081 0.00172 -0.00366
Ca8 0.00102 0.00032 0.00135
Ca9 -0.00002 -0.00080 -0.00271
Ca10 0.00302 0.00112 0.00866

H8 moved by -0.00279 -0.00334 -0.01435
H1 -0.00001 0.00018 -0.00016
H2 -0.00004 0.00050 0.00006
H3 -0.00020 0.00015 -0.00017
H4 -0.00018 -0.00045 -0.00012
H5 0.00020 -0.00240 0.00130
H6 -0.00033 0.00015 -0.00017
H7 -0.00054 -0.00129 0.00168
H8 0.00766 -0.00436 0.02167
H9 -0.00034 0.00002 0.00098
H10 -0.00633 -0.00481 -0.00305
H11 -0.00066 -0.00004 0.00114
H12 0.00006 0.00080 0.00081
H13 0.00005 0.00069 -0.00081
H14 -0.00019 -0.00072 -0.00043
H15 0.00043 -0.00336 0.00105
H16 -0.00016 -0.00018 0.00068
H17 0.00030 -0.00012 0.00045
H18 0.00011 -0.00063 -0.00050
H19 -0.00022 -0.00012 0.00221
H20 0.00010 0.00197 -0.00178
H21 -0.00073 0.00169 -0.00061
H22 0.00458 -0.00298 -0.00145
H23 0.00383 0.00081 -0.00224
H24 -0.00013 -0.00074 -0.00007
H25 -0.00345 -0.00017 -0.00227
H26 0.00004 0.00045 0.00181
H27 -0.00027 0.00130 -0.00078
H28 0.00020 -0.00037 0.00025
Mg1 0.00064 0.00175 0.00060
Mg2 0.00045 -0.00011 -0.00271
Mg3 0.00056 0.00010 0.00052
Mg4 0.00004 -0.00061 0.00142
Mg5 -0.00120 0.00697 0.00605
Mg6 -0.00074 0.00392 -0.01077
Mg7 -0.00044 -0.00103 0.00064
Mg8 -0.00048 0.00555 0.00770
S1 0.00015 0.00273 -0.00328
S2 -0.00056 -0.00220 -0.00110
S3 0.00003 0.00065 -0.00132
S4 0.00063 -0.00132 -0.00130
Ca1 -0.00026 -0.00064 0.00013
Ca2 0.00017 0.00031 -0.00020
Ca3 0.00009 0.00150 -0.00043
Ca4 0.00019 -0.00105 -0.00073
Ca5 -0.00130 -0.00198 -0.00720
Ca6 -0.00008 -0.00035 0.00022
Ca7 -0.00015 0.00089 -0.00014
Ca8 -0.00018 0.00141 -0.00071
Ca9 0.00013 -0.00168 -0.00027
Ca10 -0.00149 -0.00078 -0.00661

H9 moved by 0.01500 0.00000 0.00000
H1 -0.00119 -0.00014 0.00064
H2 0.00005 0.00097 -0.00063
H3 -0.00005 0.00002 0.00142
H4 -0.00117 -0.00084 -0.00042
H5 0.00007 -0.00031 0.00013
H6 -0.00145 -0.00011 0.00044
H7 0.00488 0.00162 0.00611
H8 0.00081 0.00076 -0.00002
H9 -0.03848 -0.00540 0.00145
H10 0.00049 -0.00030 -0.00020
H11 -0.00188 -0.00038 -0.00002
H12 0.00083 0.00042 0.00134
H13 0.00053 0.00086 -0.00005
H14 0.00021 -0.00001 0.00090
H15 0.00227 0.00017 0.00080
H16 0.00144 -0.00021 -0.00021
H17 0.00029 -0.00001 0.00116
H18 0.00156 -0.00062 -0.00110
H19 -0.00017 0.00079 -0.00013
H20 0.00139 -0.00039 0.00019
H21 0.00432 -0.00097 -0.00619
H22 -0.00031 0.00038 -0.00008
H23 0.00072 -0.00031 0.00167
H24 -0.00014 -0.00028 0.00069
H25 0.00125 0.00135 -0.00017
H26 -0.00033 0.00023 0.00260
H27 -0.00063 0.00157 0.00030
H28 -0.00001 0.00012 0.00132
Mg1 0.00000 -0.00095 -0.00023
Mg2 0.00855 0.00148 -0.00044
Mg3 0.00174 0.00066 0.00055
Mg4 0.00511 -0.00050 -0.00128
Mg5 -0.00027 -0.00108 -0.00016
Mg6 -0.00408 0.00031 -0.00075
Mg7 -0.00175 -0.00053 0.00058
Mg8 -0.00343 -0.00021 0.00072
S1 0.00034 0.00105 -0.00075
S2 0.00245 0.00003 0.00606
S3 0.00005 0.00020 -0.00084
S4 0.00457 -0.00263 -0.00597
Ca1 -0.00033 -0.00019 -0.00216
Ca2 -0.00163 0.00144 -0.00151
Ca3 0.00411 0.00128 0.00196
Ca4 0.00067 -0.00163 -0.00170
Ca5 -0.00076 0.00037 0.00050
Ca6 0.00009 -0.00075 -0.00145
Ca7 0.00159 0.00111 -0.00242
Ca8 0.00697 0.00277 -0.00265
Ca9 -0.00059 -0.00090 -0.00105
Ca10 0.00132 -0.00036 0.00103

H9 moved by -0.01500 0.00000 0.00000
H1 0.00151 0.00069 -0.00134
H2 -0.00017 0.00010 0.00050
H3 0.00004 0.00007 0.00108
H4 0.00086 -0.00057 -0.00053
H5 -0.00003 0.00067 -0.00012
H6 0.00119 0.00000 -0.00028
H7 -0.00575 -0.00340 -0.00542
H8 -0.00099 0.00050 0.00009
H9 0.03810 0.00470 0.00025
H10 -0.00009 0.00023 -0.00020
H11 0.00138 0.00022 -0.00055
H12 -0.00059 0.00055 0.00178
H13 -0.00053 0.00089 0.00007
H14 -0.00020 -0.00007 0.00123
H15 -0.00159 0.00051 0.00060
H16 -0.00185 0.00033 -0.00027
H17 0.00009 -0.00008 0.00143
H18 -0.00143 -0.00021 -0.00071
H19 0.00054 -0.00069 -0.00024
H20 -0.00145 -0.00010 0.00063
H21 -0.00363 0.00161 0.00435
H22 -0.00013 -0.00045 -0.00023
H23 -0.00121 0.00268 -0.00060
H24 -0.00018 -0.00030 0.00057
H25 -0.00032 -0.00072 0.00118
H26 0.00026 0.00024 0.00260
H27 0.00025 0.00143 0.00044
H28 0.00042 -0.00002 0.00132
Mg1 -0.00049 -0.00021 -0.00070
Mg2 -0.00935 -0.00119 -0.00267
Mg3 -0.00133 0.00031 0.00035
Mg4 -0.00522 -0.00370 0.00423
Mg5 0.00027 -0.00127 0.00038
Mg6 0.00519 -0.00022 -0.00033
Mg7 0.00157 -0.00081 0.00044
Mg8 0.00295 -0.00007 0.00096
S1 -0.00029 0.00177 -0.00063
S2 -0.00388 -0.00318 -0.00587
S3 0.00045 -0.00007 -0.00092
S4 -0.00297 0.00112 0.00577
Ca1 -0.00036 -0.00104 -0.00115
Ca2 0.00090 0.00072 -0.00347
Ca3 -0.00563 0.00037 -0.00127
Ca4 -0.00032 -0.00106 -0.00113
Ca5 -0.00008 -0.00064 0.00026
Ca6 -0.00014 0.00023 -0.00265
Ca7 -0.00094 0.00152 -0.00137
Ca8 -0.00564 -0.00058 0.00304
Ca9 0.00069 -0.00159 -0.00191
Ca10 0.00008 0.00077 0.00099

H9 moved by 0.00303 0.01469 0.00000
H1 -0.00163 0.00140 -0.00603
H2 0.00028 0.00096 -0.00065
H3 -0.00003 -0.00002 0.00140
H4 -0.00035 0.00525 -0.00023
H5 -0.00042 0.00116 -0.00025
H6 -0.00036 -0.00077 0.00090
H7 0.00402 -0.00032 0.00395
H8 0.00013 0.00113 0.00022
H9 -0.01310 -0.07249 0.02315
H10 -0.00016 0.00063 0.00012
H11 0.00009 0.01017 0.00272
H12 0.00031 0.00047 0.00157
H13 0.00008 0.00068 -0.00039
H14 0.00009 0.00026 0.00097
H15 0.00087 -0.00089 0.00080
H16 0.00014 -0.00117 -0.00085
H17 0.00023 -0.00002 0.00145
H18 0.00022 0.00029 -0.00004
H19 0.00031 0.00186 -0.00015
H20 0.00022 -0.00047 0.00082
H21 -0.00076 -0.00068 -0.00018
H22 0.00019 0.00082 0.00016
H23 -0.00173 0.00185 -0.00033
H24 -0.00030 0.00006 0.00035
H25 0.00182 0.00102 -0.00025
H26 -0.00012 0.00015 0.00256
H27 -0.00024 0.00142 -0.00034
H28 0.00013 0.00044 0.00125
Mg1 -0.00022 -0.00182 -0.00081
Mg2 0.00233 0.01404 0.00379
Mg3 0.00045 -0.00046 -0.00187
Mg4 0.00305 0.02643 -0.02610
Mg5 0.00000 -0.00213 0.00005
Mg6 -0.00080 0.00114 -0.00055
Mg7 -0.00036 -0.00115 -0.00004
Mg8 -0.00063 0.00160 0.00128
S1 -0.00031 0.00250 -0.00057
S2 0.00097 -0.00205 0.00335
S3 0.00060 0.00158 -0.00108
S4 0.00071 -0.00194 0.00033
Ca1 -0.00032 -0.00081 -0.00102
Ca2 -0.00062 0.00133 -0.00325
Ca3 0.00022 0.00648 -0.00093
Ca4 0.00010 -0.00110 -0.00092
Ca5 0.00102 -0.00230 0.00095
Ca6 -0.00007 -0.00077 -0.00133
Ca7 0.00062 0.00154 -0.00281
Ca8 0.00407 0.00855 -0.00204
Ca9 0.00005 -0.00089 -0.00111
Ca10 -0.00078 -0.00295 0.00195

H9 moved by -0.00303 -0.01469 0.00000
H1 0.00193 -0.00082 0.00526
H2 -0.00039 0.00009 0.00053
H3 0.00003 0.00012 0.00109
H4 0.00003 -0.00653 -0.00074
H5 0.00046 -0.00081 0.00026
H6 0.00011 0.00067 -0.00074
H7 -0.00483 -0.00140 -0.00319
H8 -0.00031 0.00015 -0.00015
H9 0.01228 0.07358 -0.02271
H10 0.00058 -0.00069 -0.00053
H11 -0.00057 -0.01062 -0.00337
H12 -0.00007 0.00050 0.00155
H13 -0.00008 0.00107 0.00041
H14 -0.00008 -0.00034 0.00115
H15 -0.00018 0.00157 0.00060
H16 -0.00054 0.00127 0.00037
H17 0.00015 -0.00006 0.00114
H18 -0.00008 -0.00113 -0.00177
H19 0.00006 -0.00179 -0.00022
H20 -0.00029 -0.00001 0.00001
H21 0.00139 0.00135 -0.00157
H22 -0.00065 -0.00089 -0.00048
H23 0.00125 0.00054 0.00139
H24 -0.00002 -0.00065 0.00091
H25 -0.00091 -0.00039 0.00127
H26 0.00005 0.00031 0.00263
H27 -0.00014 0.00158 0.00109
H28 0.00028 -0.00034 0.00139
Mg1 -0.00028 0.00068 -0.00009
Mg2 -0.00318 -0.01404 -0.00752
Mg3 -0.00004 0.00146 0.00276
Mg4 -0.00323 -0.03159 0.03096
Mg5 0.00000 -0.00022 0.00018
Mg6 0.00190 -0.00106 -0.00051
Mg7 0.00018 -0.00017 0.00105
Mg8 0.00016 -0.00190 0.00041
S1 0.00035 0.00032 -0.00079
S2 -0.00243 -0.00112 -0.00322
S3 -0.00009 -0.00146 -0.00065
S4 0.00093 0.00041 -0.00061
Ca1 -0.00037 -0.00043 -0.00229
Ca2 -0.00011 0.00081 -0.00173
Ca3 -0.00126 -0.00519 0.00173
Ca4 0.00025 -0.00157 -0.00192
Ca5 -0.00189 0.00204 -0.00022
Ca6 0.00003 0.00025 -0.00276
Ca7 0.00005 0.00107 -0.00098
Ca8 -0.00269 -0.00638 0.00244
Ca9 0.00006 -0.00157 -0.00186
Ca10 0.00222 0.00335 0.00006

H9 moved by 0.00279 0.00334 0.01435
H1 0.00278 -0.00621 0.00820
H2 -0.00078 -0.00008 0.00046
H3 -0.00007 -0.00012 0.00184
H4 -0.00034 0.00224 -0.00147
H5 0.00007 0.00010 -0.00031
H6 -0.00045 0.00054 0.00201
H7 0.00457 0.00062 0.00346
H8 0.00014 0.00114 -0.00044
H9 -0.00769 0.00659 -0.08971
H10 0.00012 0.00016 0.00009
H11 -0.00023 0.00387 -0.00138
H12 0.00013 0.00149 0.00280
H13 0.00013 0.00047 0.00034
H14 0.00000 -0.00028 0.00164
H15 0.00063 0.00010 -0.00040
H16 0.00056 -0.00069 -0.00067
H17 0.00025 -0.00020 0.00183
H18 0.00028 -0.00042 -0.00195
H19 0.00030 0.00023 -0.00039
H20 0.00002 0.00003 0.00180
H21 -0.00350 0.00097 0.00173
H22 -0.00009 0.00018 0.00012
H23 0.00073 0.00018 0.00046
H24 0.00014 -0.00063 0.00129
H25 -0.00006 -0.00017 0.00013
H26 0.00000 0.00063 0.00352
H27 -0.00031 0.00109 0.00108
H28 0.00016 -0.00033 0.00184
Mg1 -0.00014 -0.00011 -0.00109
Mg2 0.00235 0.01272 0.01969
Mg3 0.00041 -0.00197 -0.00066
Mg4 -0.00230 -0.02758 0.03535
Mg5 -0.00018 -0.00071 -0.00038
Mg6 -0.00008 -0.00041 0.00004
Mg7 -0.00028 -0.00284 0.00166
Mg8 -0.00083 0.00085 0.00243
S1 -0.00006 0.00173 -0.00071
S2 0.00495 0.00099 0.00780
S3 0.00038 0.00060 -0.00099
S4 -0.00367 0.00128 0.00442
Ca1 -0.00033 0.00016 -0.00239
Ca2 -0.00049 0.00149 -0.00533
Ca3 0.00014 0.00199 0.00760
Ca4 0.00072 -0.00167 -0.00395
Ca5 0.00008 -0.00031 0.00144
Ca6 0.00000 0.00039 -0.00282
Ca7 0.00053 0.00119 -0.00469
Ca8 0.00133 0.00294 0.00566
Ca9 -0.00029 -0.00146 -0.00334
Ca10 0.00026 -0.00078 0.00234

H9 moved by -0.00279 -0.00334 -0.01435
H1 -0.00252 0.00693 -0.00907
H2 0.00068 0.00115 -0.00057
H3 0.00007 0.00020 0.00066
H4 0.00002 -0.00362 0.00049
H5 -0.00003 0.00025 0.00032
H6 0.00019 -0.00065 -0.00184
H7 -0.00546 -0.00238 -0.00272
H8 -0.00032 0.00013 0.00051
H9 0.00767 -0.00333 0.09207
H10 0.00029 -0.00022 -0.00049
H11 -0.00026 -0.00411 0.00081
H12 0.00011 -0.00051 0.00033
H13 -0.00013 0.00128 -0.00033
H14 0.00001 0.00020 0.00049
H15 0.00005 0.00059 0.00180
H16 -0.00097 0.00082 0.00020
H17 0.00014 0.00011 0.00076
H18 -0.00015 -0.00043 0.00012
H19 0.00007 -0.00015 0.00002
H20 -0.00008 -0.00051 -0.00098
H21 0.00421 -0.00032 -0.00353
H22 -0.00036 -0.00025 -0.00043
H23 -0.00121 0.00220 0.00059
H24 -0.00046 0.00006 -0.00004
H25 0.00099 0.00081 0.00088
H26 -0.00007 -0.00016 0.00168
H27 -0.00006 0.00191 -0.00033
H28 0.00025 0.00042 0.00080
Mg1 -0.00035 -0.00104 0.00016
Mg2 -0.00329 -0.01396 -0.02490
Mg3 0.00000 0.00292 0.00157
Mg4 0.00188 0.02176 -0.03138
Mg5 0.00018 -0.00164 0.00059
Mg6 0.00119 0.00049 -0.00112
Mg7 0.00010 0.00149 -0.00061
Mg8 0.00035 -0.00112 -0.00072
S1 0.00010 0.00109 -0.00067
S2 -0.00627 -0.00410 -0.00751
S3 0.00012 -0.00047 -0.00078
S4 0.00522 -0.00277 -0.00462
Ca1 -0.00037 -0.00138 -0.00092
Ca2 -0.00025 0.00068 0.00034
Ca3 -0.00100 -0.00082 -0.00675
Ca4 -0.00038 -0.00101 0.00111
Ca5 -0.00093 0.00006 -0.00069
Ca6 -0.00005 -0.00090 -0.00126
Ca7 0.00014 0.00144 0.00089
Ca8 -0.00058 -0.00131 -0.00500
Ca9 0.00039 -0.00103 0.00037
Ca10 0.00115 0.00118 -0.00032

H10 moved by 0.01500 0.00000 0.00000
H1 0.00056 0.00000 -0.00048
H2 -0.00012 0.00119 0.00038
H3 0.00340 -0.00083 0.00761
H4 0.00084 -0.00069 -0.00053
H5 0.00399 -0.00262 0.00450
H6 0.00022 -0.00070 0.00049
H7 0.00028 -0.00071 0.00031
H8 0.00319 0.00271 0.00571
H9 0.00010 -0.00011 0.00053
H10 -0.05380 0.00464 0.00129
H11 0.00106 -0.00083 -0.00309
H12 -0.00006 0.00053 0.00164
H13 -0.00060 0.00085 0.00007
H14 -0.00141 0.00121 0.00326
H15 0.00019 0.00094 0.00078
H16 -0.00055 0.00007 -0.00022
H17 0.00478 0.00106 -0.00558
H18 -0.00059 -0.00034 -0.00092
H19 0.00529 0.00388 -0.00602
H20 0.00009 0.00049 0.00000
H21 -0.00032 0.00004 -0.00096
H22 0.00221 0.00010 -0.00009
H23 -0.00093 0.00115 0.00069
H24 0.00007 -0.00150 -0.00045
H25 0.00124 0.00032 0.00051
H26 0.00015 0.00013 0.00254
H27 0.00055 0.00145 0.00023
H28 0.00130 0.00038 0.00153
Mg1 -0.00052 -0.00442 -0.00301
Mg2 -0.00178 0.00319 -0.00097
Mg3 -0.00017 0.00045 0.00063
Mg4 -0.00034 -0.00177 0.00268
Mg5 0.01867 -0.00677 -0.00205
Mg6 0.00045 -0.00301 -0.00037
Mg7 0.00033 -0.00069 0.00044
Mg8 0.00001 -0.00066 -0.00019
S1 -0.00050 0.00139 0.00013
S2 -0.00081 -0.00182 0.00054
S3 0.00039 0.00007 -0.00139
S4 0.00074 -0.00049 -0.00048
Ca1 0.00002 -0.00123 -0.00235
Ca2 0.00672 0.00111 -0.00277
Ca3 -0.00055 0.00204 0.00003
Ca4 -0.00058 -0.00096 -0.00134
Ca5 0.00941 0.00033 -0.00051
Ca6 0.00041 0.00104 -0.00104
Ca7 -0.00262 0.00110 -0.00179
Ca8 0.00096 -0.00088 0.00051
Ca9 0.00083 -0.00175 -0.00139
Ca10 -0.00221 0.00090 0.00100

H10 moved by -0.01500 0.00000 0.00000
H1 -0.00028 0.00063 -0.00033
H2 0.00002 -0.00013 -0.00050
H3 -0.00342 0.00093 -0.00520
H4 -0.00116 -0.00068 -0.00042
H5 -0.00396 0.00294 -0.00446
H6 -0.00047 0.00059 -0.00034
H7 -0.00111 -0.00103 0.00044
H8 -0.00337 -0.00142 -0.00559
H9 -0.00048 0.00076 0.00062
H10 0.05300 -0.00348 -0.00110
H11 -0.00155 0.00056 0.00253
H12 0.00031 0.00044 0.00149
H13 0.00060 0.00090 -0.00004
H14 0.00146 -0.00125 -0.00107
H15 0.00049 -0.00025 0.00062
H16 0.00014 0.00006 -0.00026
H17 -0.00439 -0.00114 0.00811
H18 0.00072 -0.00049 -0.00090
H19 -0.00493 -0.00387 0.00572
H20 -0.00016 -0.00097 0.00083
H21 0.00100 0.00059 -0.00085
H22 -0.00267 -0.00017 -0.00021
H23 0.00044 0.00122 0.00037
H24 -0.00039 0.00091 0.00170
H25 -0.00032 0.00032 0.00050
H26 -0.00022 0.00034 0.00266
H27 -0.00093 0.00154 0.00051
H28 -0.00088 -0.00029 0.00111
Mg1 -0.00061 0.00294 0.00191
Mg2 0.00092 -0.00304 -0.00221
Mg3 0.00058 0.00052 0.00027
Mg4 0.00014 -0.00277 0.00060
Mg5 -0.01682 0.00356 0.00188
Mg6 0.00068 0.00309 -0.00069
Mg7 -0.00051 -0.00065 0.00059
Mg8 -0.00048 0.00037 0.00189
S1 0.00054 0.00143 -0.00150
S2 -0.00061 -0.00133 -0.00038
S3 0.00013 0.00005 -0.00037
S4 0.00086 -0.00102 0.00024
Ca1 -0.00073 0.00001 -0.00097
Ca2 -0.00748 0.00105 -0.00223
Ca3 -0.00035 -0.00085 0.00081
Ca4 0.00093 -0.00172 -0.00148
Ca5 -0.01028 -0.00057 0.00120
Ca6 -0.00045 -0.00155 -0.00306
Ca7 0.00328 0.00151 -0.00200
Ca8 -0.00014 0.00260 0.00014
Ca9 -0.00072 -0.00074 -0.00158
Ca10 0.00364 -0.00049 0.00102

H10 moved by 0.00303 0.01469 0.00000
H1 -0.00005 0.00127 -0.00028
H2 0.00010 0.00153 0.00000
H3 -0.00082 -0.00128 0.00091
H4 -0.00011 0.00002 -0.00129
H5 -0.00419 0.00095 -0.00305
H6 -0.00091 0.00062 -0.00031
H7 -0.00024 -0.00030 0.00048
H8 0.00409 0.00061 0.00546
H9 -0.00040 0.00095 0.00064
H10 -0.00641 -0.02364 -0.00443
H11 -0.00157 -0.00063 0.00167
H12 0.00019 0.00140 0.00139
H13 -0.00016 0.00018 -0.00008
H14 0.00187 0.00341 0.00845
H15 0.00060 0.00120 0.00082
H16 -0.00006 0.00139 -0.00019
H17 0.00243 -0.00148 -0.00130
H18 0.00003 0.00016 -0.00132
H19 0.00600 0.00171 -0.00515
H20 0.00088 0.00083 -0.00011
H21 0.00039 0.00365 0.00009
H22 0.00009 -0.00109 0.00021
H23 -0.00044 0.00083 0.00113
H24 -0.00056 0.00007 0.00126
H25 0.00057 0.00011 0.00090
H26 -0.00009 0.00082 0.00245
H27 0.00003 0.00119 0.00023
H28 0.00075 -0.00037 0.00153
Mg1 -0.00343 0.00480 -0.00268
Mg2 0.00229 -0.00237 -0.00280
Mg3 0.00030 -0.00025 0.00112
Mg4 -0.00015 -0.00246 0.00111
Mg5 -0.00122 0.00833 -0.00226
Mg6 -0.00228 -0.00380 -0.00152
Mg7 -0.00017 -0.00137 0.00110
Mg8 -0.00018 -0.00048 0.00003
S1 -0.00019 0.00156 -0.00002
S2 -0.00105 -0.00110 -0.00059
S3 0.00031 -0.00002 -0.00130
S4 0.00102 -0.00019 -0.00084
Ca1 -0.00114 0.00067 -0.00233
Ca2 0.00116 0.00013 0.00297
Ca3 -0.00057 -0.00128 0.00080
Ca4 0.00017 -0.00296 -0.00136
Ca5 0.00155 0.00738 0.00202
Ca6 0.00093 0.00118 -0.00242
Ca7 -0.00015 0.00157 -0.00170
Ca8 0.00055 -0.00250 0.00037
Ca9 0.00023 -0.00452 -0.00153
Ca10 0.00003 0.00357 0.00174

H10 moved by -0.00303 -0.01469 0.00000
H1 0.00033 -0.00064 -0.00052
H2 -0.00020 -0.00045 -0.00012
H3 0.00085 0.00136 0.00163
H4 -0.00021 -0.00138 0.00034
H5 0.00422 -0.00056 0.00305
H6 0.00064 -0.00073 0.00046
H7 -0.00059 -0.00145 0.00027
H8 -0.00425 0.00062 -0.00537
H9 0.00001 -0.00030 0.00051
H10 0.00724 0.02358 0.00423
H11 0.00107 0.00034 -0.00226
H12 0.00006 -0.00042 0.00173
H13 0.00016 0.00157 0.00010
H14 -0.00186 -0.00349 -0.00639
H15 0.00009 -0.00051 0.00059
H16 -0.00034 -0.00127 -0.00029
H17 -0.00210 0.00136 0.00394
H18 0.00010 -0.00099 -0.00051
H19 -0.00568 -0.00161 0.00482
H20 -0.00093 -0.00130 0.00093
H21 0.00029 -0.00294 -0.00187
H22 -0.00055 0.00102 -0.00052
H23 -0.00004 0.00155 -0.00008
H24 0.00025 -0.00064 0.00000
H25 0.00036 0.00053 0.00012
H26 0.00002 -0.00035 0.00274
H27 -0.00041 0.00181 0.00052
H28 -0.00035 0.00048 0.00110
Mg1 0.00256 -0.00617 0.00164
Mg2 -0.00310 0.00253 -0.00039
Mg3 0.00011 0.00122 -0.00021
Mg4 -0.00004 -0.00207 0.00217
Mg5 0.00123 -0.01063 0.00246
Mg6 0.00334 0.00387 0.00041
Mg7 0.00000 0.00003 -0.00006
Mg8 -0.00030 0.00020 0.00167
S1 0.00023 0.00127 -0.00137
S2 -0.00038 -0.00206 0.00076
S3 0.00020 0.00015 -0.00046
S4 0.00058 -0.00133 0.00060
Ca1 0.00046 -0.00190 -0.00099
Ca2 -0.00189 0.00216 -0.00804
Ca3 -0.00034 0.00247 0.00003
Ca4 0.00019 0.00027 -0.00145
Ca5 -0.00243 -0.00763 -0.00126
Ca6 -0.00098 -0.00171 -0.00168
Ca7 0.00081 0.00107 -0.00209
Ca8 0.00028 0.00421 0.00025
Ca9 -0.00013 0.00204 -0.00143
Ca10 0.00140 -0.00316 0.00029

H10 moved by 0.00279 0.00334 0.01435
H1 0.00026 0.00031 -0.00079
H2 0.00013 0.00082 -0.00097
H3 0.00371 -0.00081 0.00525
H4 -0.00005 -0.00106 0.00020
H5 0.00275 -0.00177 0.00098
H6 0.00004 -0.00044 -0.00063
H7 -0.00019 -0.00036 -0.00001
H8 0.00432 0.00244 0.00398
H9 -0.00020 0.00073 0.00080
H10 -0.00751 -0.00924 -0.04355
H11 -0.00177 0.00065 0.00085
H12 0.00019 0.00014 0.00185
H13 -0.00008 0.00103 0.00116
H14 0.00233 0.00585 0.00761
H15 0.00042 0.00094 0.00094
H16 -0.00027 0.00017 -0.00077
H17 -0.00400 -0.00098 0.00422
H18 0.00000 -0.00137 -0.00022
H19 -0.00113 -0.00101 -0.00087
H20 -0.00014 -0.00033 -0.00047
H21 0.00030 0.00124 -0.00147
H22 0.00011 0.00010 -0.00144
H23 -0.00034 0.00193 0.00199
H24 -0.00032 0.00010 0.00028
H25 0.00054 0.00065 0.00154
H26 -0.00011 0.00003 0.00295
H27 -0.00012 0.00157 0.00134
H28 0.00102 0.00064 0.00137
Mg1 -0.00141 -0.00038 0.00675
Mg2 0.00018 -0.00110 -0.00009
Mg3 0.00027 0.00115 -0.00001
Mg4 0.00003 -0.00321 -0.00006
Mg5 -0.00160 -0.00014 0.00895
Mg6 -0.00007 -0.00241 0.00124
Mg7 -0.00014 0.00000 -0.00045
Mg8 -0.00038 -0.00107 -0.00117
S1 0.00037 0.00153 0.00241
S2 -0.00059 -0.00210 0.00161
S3 -0.00029 -0.00003 0.00107
S4 0.00071 -0.00118 0.00129
Ca1 -0.00084 -0.00098 -0.00376
Ca2 0.00023 0.00694 -0.00399
Ca3 -0.00051 0.00146 0.00008
Ca4 0.00003 -0.00187 -0.00136
Ca5 0.00208 0.00079 0.00710
Ca6 0.00065 -0.00122 -0.00390
Ca7 0.00015 0.00284 -0.00168
Ca8 0.00056 0.00110 0.00044
Ca9 0.00041 -0.00299 -0.00119
Ca10 0.00027 0.00091 0.00059

H10 moved by -0.00279 -0.00334 -0.01435
H1 0.00002 0.00032 -0.00002
H2 -0.00023 0.00025 0.00085
H3 -0.00376 0.00092 -0.00278
H4 -0.00026 -0.00030 -0.00117
H5 -0.00274 0.00212 -0.00101
H6 -0.00029 0.00032 0.00079
H7 -0.00065 -0.00139 0.00076
H8 -0.00445 -0.00115 -0.00388
H9 -0.00019 -0.00008 0.00035
H10 0.00829 0.00930 0.04236
H11 0.00126 -0.00092 -0.00145
H12 0.00005 0.00084 0.00128
H13 0.00009 0.00072 -0.00113
H14 -0.00234 -0.00601 -0.00554
H15 0.00026 -0.00024 0.00046
H16 -0.00014 -0.00004 0.00030
H17 0.00439 0.00090 -0.00160
H18 0.00014 0.00052 -0.00160
H19 0.00155 0.00111 0.00044
H20 0.00008 -0.00016 0.00131
H21 0.00038 -0.00059 -0.00034
H22 -0.00057 -0.00018 0.00113
H23 -0.00014 0.00046 -0.00093
H24 -0.00001 -0.00067 0.00098
H25 0.00039 -0.00001 -0.00052
H26 0.00003 0.00043 0.00225
H27 -0.00026 0.00143 -0.00059
H28 -0.00062 -0.00054 0.00128
Mg1 0.00065 -0.00090 -0.00772
Mg2 -0.00103 0.00127 -0.00306
Mg3 0.00014 -0.00017 0.00091
Mg4 -0.00021 -0.00133 0.00334
Mg5 0.00151 -0.00215 -0.00867
Mg6 0.00118 0.00250 -0.00229
Mg7 -0.00003 -0.00133 0.00147
Mg8 -0.00010 0.00078 0.00286
S1 -0.00031 0.00129 -0.00379
S2 -0.00084 -0.00105 -0.00144
S3 0.00078 0.00015 -0.00282
S4 0.00088 -0.00034 -0.00152
Ca1 0.00014 -0.00026 0.00042
Ca2 -0.00099 -0.00472 -0.00112
Ca3 -0.00040 -0.00027 0.00077
Ca4 0.00033 -0.00082 -0.00147
Ca5 -0.00292 -0.00114 -0.00534
Ca6 -0.00070 0.00069 -0.00021
Ca7 0.00052 -0.00022 -0.00213
Ca8 0.00028 0.00061 0.00020
Ca9 -0.00031 0.00051 -0.00180
Ca10 0.00115 -0.00048 0.00144

H11 moved by 0.01500 0.00000 0.00000
H1 -0.00071 0.00008 -0.00033
H2 -0.00014 0.00075 0.00002
H3 -0.00027 0.00011 0.00131
H4 -0.00032 -0.00008 -0.00062
H5 0.00136 0.00009 0.00008
H6 -0.00056 -0.00002 0.00016
H7 0.00349 -0.00583 0.00201
H8 0.00209 0.00082 0.00001
H9 -0.00183 0.00095 0.00075
H10 0.00151 -0.00165 -0.00167
H11 -0.04509 0.00521 -0.00348
H12 0.00019 0.00061 0.00142
H13 0.00069 0.00085 -0.00003
H14 -0.00003 -0.00033 0.00069
H15 0.00146 0.00013 0.00060
H16 0.00065 -0.00031 -0.00019
H17 0.00068 -0.00006 0.00120
H18 0.00000 -0.00115 -0.00085
H19 -0.00093 0.00042 -0.00005
H20 0.00073 -0.00031 0.00050
H21 0.00199 0.00350 -0.00240
H22 0.00085 0.00119 0.00112
H23 0.00417 0.00176 0.00529
H24 -0.00009 -0.00027 0.00059
H25 0.00450 -0.00028 -0.00306
H26 -0.00005 0.00020 0.00269
H27 -0.00054 0.00150 0.00034
H28 -0.00010 0.00021 0.00169
Mg1 0.00158 -0.00058 -0.00062
Mg2 0.00825 -0.00120 -0.00098
Mg3 0.00034 0.00053 0.00077
Mg4 0.00590 -0.00176 0.00202
Mg5 -0.00206 -0.00107 0.00012
Mg6 -0.00345 -0.00036 -0.00087
Mg7 -0.00027 -0.00074 0.00021
Mg8 -0.00358 -0.00039 0.00107
S1 0.00147 0.00123 -0.00074
S2 -0.00079 -0.00087 0.00031
S3 -0.00077 0.00035 -0.00109
S4 0.00083 -0.00132 -0.00044
Ca1 0.00020 -0.00021 -0.00260
Ca2 -0.00047 0.00086 -0.00161
Ca3 -0.00015 0.00158 0.00106
Ca4 0.00040 -0.00155 -0.00146
Ca5 0.00997 -0.00420 0.00223
Ca6 0.00013 -0.00073 -0.00102
Ca7 0.00051 0.00143 -0.00257
Ca8 0.00083 0.00035 0.00010
Ca9 -0.00017 -0.00115 -0.00142
Ca10 0.00762 0.00167 -0.00026

H11 moved by -0.01500 0.00000 0.00000
H1 0.00100 0.00054 -0.00047
H2 0.00003 0.00032 -0.00014
H3 0.00026 -0.00001 0.00119
H4 0.00001 -0.00131 -0.00034
H5 -0.00132 0.00025 -0.00008
H6 0.00031 -0.00010 0.00001
H7 -0.00433 0.00414 -0.00128
H8 -0.00227 0.00046 0.00006
H9 0.00144 -0.00040 0.00039
H10 -0.00110 0.00158 0.00125
H11 0.04457 -0.00435 0.00241
H12 0.00006 0.00036 0.00171
H13 -0.00069 0.00090 0.00006
H14 0.00004 0.00025 0.00144
H15 -0.00078 0.00056 0.00080
H16 -0.00106 0.00043 -0.00028
H17 -0.00030 -0.00003 0.00138
H18 0.00013 0.00030 -0.00097
H19 0.00129 -0.00030 -0.00031
H20 -0.00079 -0.00017 0.00033
H21 -0.00131 -0.00281 0.00058
H22 -0.00130 -0.00127 -0.00144
H23 -0.00466 0.00062 -0.00420
H24 -0.00023 -0.00031 0.00066
H25 -0.00357 0.00093 0.00409
H26 -0.00001 0.00027 0.00251
H27 0.00017 0.00150 0.00040
H28 0.00050 -0.00011 0.00095
Mg1 -0.00207 -0.00057 -0.00030
Mg2 -0.00906 0.00120 -0.00210
Mg3 0.00006 0.00045 0.00013
Mg4 -0.00610 -0.00275 0.00137
Mg5 0.00206 -0.00128 0.00011
Mg6 0.00454 0.00043 -0.00020
Mg7 0.00010 -0.00059 0.00081
Mg8 0.00311 0.00010 0.00063
S1 -0.00142 0.00159 -0.00062
S2 -0.00065 -0.00229 -0.00015
S3 0.00128 -0.00020 -0.00069
S4 0.00077 -0.00020 0.00020
Ca1 -0.00088 -0.00102 -0.00071
Ca2 -0.00026 0.00128 -0.00337
Ca3 -0.00078 -0.00036 -0.00023
Ca4 -0.00005 -0.00113 -0.00136
Ca5 -0.01025 0.00340 -0.00133
Ca6 -0.00019 0.00021 -0.00307
Ca7 0.00015 0.00119 -0.00122
Ca8 0.00002 0.00137 0.00053
Ca9 0.00028 -0.00132 -0.00155
Ca10 -0.00675 -0.00174 0.00241

H11 moved by 0.00303 0.01469 0.00000
H1 -0.00020 0.00214 -0.00170
H2 0.00001 0.00201 0.00051
H3 -0.00007 -0.00033 0.00163
H4 0.00013 0.00147 -0.00072
H5 0.00011 0.00106 0.00067
H6 -0.00022 -0.00010 -0.00120
H7 -0.00379 0.00034 -0.00040
H8 0.00011 -0.00096 0.00036
H9 -0.00082 0.01101 0.00234
H10 -0.00023 -0.00069 0.00052
H11 -0.00441 -0.06101 0.01897
H12 0.00008 0.00114 0.00133
H13 0.00017 0.00065 0.00035
H14 0.00006 0.00004 0.00109
H15 0.00032 0.00072 0.00101
H16 -0.00021 0.00086 -0.00042
H17 0.00029 -0.00037 0.00173
H18 -0.00029 0.00066 -0.00108
H19 0.00000 0.00634 0.00175
H20 0.00021 -0.00050 -0.00015
H21 0.00298 0.00260 -0.00248
H22 0.00068 -0.00005 0.00109
H23 0.00272 -0.00004 0.00333
H24 -0.00018 0.00003 0.00063
H25 -0.00016 -0.00098 0.00086
H26 0.00001 0.00073 0.00224
H27 -0.00028 0.00117 0.00062
H28 0.00005 0.00018 0.00145
Mg1 0.00006 -0.00156 -0.00377
Mg2 0.00050 0.02267 -0.01155
Mg3 -0.00016 -0.00113 0.00033
Mg4 0.00152 0.00073 -0.00731
Mg5 -0.00038 -0.00141 -0.00052
Mg6 0.00018 0.00157 -0.00051
Mg7 0.00027 -0.00217 0.00090
Mg8 -0.00103 -0.00007 0.00039
S1 0.00022 0.00150 -0.00221
S2 -0.00022 -0.00060 0.00102
S3 0.00022 0.00203 -0.00429
S4 0.00024 -0.00032 0.00076
Ca1 0.00016 0.00041 -0.00204
Ca2 -0.00052 0.00213 -0.00236
Ca3 0.00140 -0.00156 0.00007
Ca4 0.00005 -0.00258 0.00008
Ca5 -0.00153 0.00783 -0.00015
Ca6 -0.00033 0.00059 -0.00188
Ca7 0.00049 0.00231 -0.00212
Ca8 -0.00128 -0.00296 0.00087
Ca9 0.00011 -0.00214 -0.00069
Ca10 0.00296 0.00662 0.00062

H11 moved by -0.00303 -0.01469 0.00000
H1 0.00048 -0.00153 0.00089
H2 -0.00011 -0.00095 -0.00064
H3 0.00007 0.00042 0.00087
H4 -0.00045 -0.00283 -0.00024
H5 -0.00009 -0.00071 -0.00067
H6 -0.00004 -0.00002 0.00136
H7 0.00297 -0.00213 0.00115
H8 -0.00029 0.00224 -0.00029
H9 0.00042 -0.01017 -0.00116
H10 0.00060 0.00065 -0.00091
H11 0.00436 0.05978 -0.01869
H12 0.00016 -0.00017 0.00180
H13 -0.00017 0.00110 -0.00034
H14 -0.00005 -0.00011 0.00104
H15 0.00037 -0.00004 0.00040
H16 -0.00019 -0.00074 -0.00006
H17 0.00009 0.00028 0.00087
H18 0.00042 -0.00150 -0.00074
H19 0.00038 -0.00635 -0.00214
H20 -0.00027 0.00002 0.00098
H21 -0.00228 -0.00194 0.00066
H22 -0.00111 0.00000 -0.00140
H23 -0.00325 0.00240 -0.00230
H24 -0.00014 -0.00061 0.00062
H25 0.00114 0.00162 0.00011
H26 -0.00008 -0.00027 0.00296
H27 -0.00009 0.00183 0.00012
H28 0.00035 -0.00008 0.00119
Mg1 -0.00056 0.00039 0.00286
Mg2 -0.00148 -0.02129 0.00725
Mg3 0.00057 0.00211 0.00056
Mg4 -0.00171 -0.00509 0.01070
Mg5 0.00038 -0.00095 0.00074
Mg6 0.00092 -0.00148 -0.00056
Mg7 -0.00045 0.00083 0.00012
Mg8 0.00056 -0.00020 0.00131
S1 -0.00018 0.00133 0.00085
S2 -0.00119 -0.00257 -0.00085
S3 0.00029 -0.00190 0.00255
S4 0.00135 -0.00120 -0.00099
Ca1 -0.00086 -0.00165 -0.00127
Ca2 -0.00022 0.00003 -0.00263
Ca3 -0.00228 0.00278 0.00078
Ca4 0.00030 -0.00010 -0.00290
Ca5 0.00086 -0.00821 0.00095
Ca6 0.00029 -0.00112 -0.00221
Ca7 0.00017 0.00031 -0.00168
Ca8 0.00210 0.00470 -0.00023
Ca9 -0.00001 -0.00033 -0.00228
Ca10 -0.00204 -0.00660 0.00151

H11 moved by 0.00279 0.00334 0.01435
H1 -0.00011 0.00000 -0.00130
H2 0.00002 0.00080 0.00045
H3 -0.00004 0.00022 0.00222
H4 -0.00011 -0.00020 -0.00115
H5 0.00012 0.00022 -0.00122
H6 -0.00018 -0.00142 0.00215
H7 0.00257 -0.00431 -0.00020
H8 0.00024 0.00056 -0.00139
H9 -0.00031 0.00574 -0.00085
H10 -0.00239 0.00206 0.00086
H11 -0.01039 0.00548 -0.02975
H12 0.00017 0.00030 0.00240
H13 0.00017 0.00118 0.00148
H14 0.00010 0.00021 0.00203
H15 0.00061 0.00072 -0.00019
H16 -0.00009 -0.00043 -0.00043
H17 0.00023 -0.00005 0.00243
H18 -0.00002 -0.00057 -0.00150
H19 0.00001 0.00325 -0.00064
H20 0.00000 -0.00029 0.00104
H21 -0.00117 -0.00130 -0.00099
H22 0.00237 0.00208 0.00108
H23 0.00775 0.00179 0.00495
H24 -0.00019 -0.00014 0.00109
H25 -0.00483 0.00057 0.00271
H26 -0.00006 0.00002 0.00347
H27 -0.00031 0.00165 0.00132
H28 0.00001 0.00033 0.00241
Mg1 -0.00016 -0.00343 -0.00354
Mg2 0.00135 -0.00406 0.01180
Mg3 0.00065 0.00084 0.00048
Mg4 0.00127 -0.00831 -0.00381
Mg5 -0.00011 -0.00212 -0.00041
Mg6 -0.00007 -0.00019 0.00024
Mg7 -0.00053 -0.00031 0.00067
Mg8 -0.00115 -0.00305 0.00118
S1 0.00024 0.00037 -0.00070
S2 -0.00060 -0.00076 0.00125
S3 0.00003 -0.00212 0.00168
S4 0.00067 -0.00001 0.00062
Ca1 0.00005 -0.00028 -0.00386
Ca2 0.00008 0.00109 -0.00470
Ca3 0.00058 0.00080 0.00169
Ca4 0.00007 -0.00075 -0.00299
Ca5 0.00192 0.00109 0.00817
Ca6 -0.00013 -0.00012 -0.00375
Ca7 -0.00003 0.00134 -0.00402
Ca8 -0.00041 0.00003 0.00197
Ca9 0.00025 -0.00121 -0.00254
Ca10 0.00189 0.00273 0.00809

H11 moved by -0.00279 -0.00334 -0.01435
H1 0.00040 0.00062 0.00050
H2 -0.00012 0.00027 -0.00056
H3 0.00003 -0.00014 0.00027
H4 -0.00020 -0.00116 0.00018
H5 -0.00008 0.00013 0.00124
H6 -0.00007 0.00134 -0.00201
H7 -0.00338 0.00255 0.00098
H8 -0.00042 0.00071 0.00146
H9 -0.00008 -0.00511 0.00196
H10 0.00282 -0.00214 -0.00125
H11 0.00983 -0.00637 0.02881
H12 0.00008 0.00068 0.00073
H13 -0.00016 0.00057 -0.00144
H14 -0.00009 -0.00030 0.00010
H15 0.00008 -0.00003 0.00158
H16 -0.00031 0.00055 -0.00004
H17 0.00015 -0.00003 0.00016
H18 0.00016 -0.00026 -0.00033
H19 0.00037 -0.00316 0.00030
H20 -0.00007 -0.00019 -0.00020
H21 0.00184 0.00194 -0.00079
H22 -0.00287 -0.00219 -0.00140
H23 -0.00811 0.00060 -0.00386
H24 -0.00013 -0.00044 0.00017
H25 0.00570 0.00007 -0.00170
H26 -0.00002 0.00045 0.00173
H27 -0.00007 0.00135 -0.00057
H28 0.00040 -0.00024 0.00022
Mg1 -0.00034 0.00233 0.00262
Mg2 -0.00218 0.00463 -0.01508
Mg3 -0.00024 0.00013 0.00043
Mg4 -0.00148 0.00401 0.00747
Mg5 0.00011 -0.00023 0.00063
Mg6 0.00118 0.00027 -0.00131
Mg7 0.00035 -0.00103 0.00037
Mg8 0.00067 0.00274 0.00052
S1 -0.00019 0.00244 -0.00069
S2 -0.00083 -0.00239 -0.00109
S3 0.00047 0.00222 -0.00343
S4 0.00093 -0.00150 -0.00086
Ca1 -0.00074 -0.00094 0.00055
Ca2 -0.00082 0.00106 -0.00029
Ca3 -0.00149 0.00041 -0.00085
Ca4 0.00027 -0.00194 0.00016
Ca5 -0.00277 -0.00131 -0.00743
Ca6 0.00008 -0.00040 -0.00034
Ca7 0.00070 0.00127 0.00023
Ca8 0.00125 0.00169 -0.00133
Ca9 -0.00014 -0.00126 -0.00044
Ca10 -0.00047 -0.00229 -0.00606

H12 moved by 0.01500 0.00000 0.00000
H1 0.00021 0.00018 -0.00156
H2 -0.00147 0.00051 -0.00009
H3 -0.00033 0.00041 0.00129
H4 0.00025 -0.00070 -0.00053
H5 0.00005 0.00018 -0.00011
H6 0.00136 0.00166 -0.00173
H7 0.00014 -0.00092 0.00037
H8 -0.00010 0.00058 0.00011
H9 0.00052 0.00037 0.00043
H10 0.00002 0.00007 -0.00011
H11 -0.00018 -0.00019 -0.00025
H12 -0.06216 -0.00091 0.00004
H13 -0.00033 0.00101 0.00001
H14 -0.00031 0.00109 0.00122
H15 0.00002 0.00027 0.00087
H16 -0.00025 0.00014 0.00092
H17 0.00018 -0.00040 0.00122
H18 -0.00038 -0.00040 -0.00084
H19 0.00019 0.00003 -0.00009
H20 0.00150 -0.00204 0.00231
H21 -0.00019 0.00033 -0.00092
H22 -0.00001 -0.00013 -0.00024
H23 -0.00066 0.00176 0.00072
H24 0.00211 -0.00033 0.00060
H25 0.00083 -0.00022 0.00042
H26 0.00201 0.00023 0.00256
H27 0.00035 0.00140 0.00035
H28 0.00006 -0.00092 0.00116
Mg1 0.00025 -0.00070 -0.00037
Mg2 -0.00025 0.00006 -0.00042
Mg3 -0.00245 0.00051 0.00047
Mg4 -0.00237 -0.00198 0.00153
Mg5 -0.00022 -0.00094 0.00005
Mg6 0.00069 0.00008 -0.00178
Mg7 0.00716 -0.00077 0.00076
Mg8 0.00148 -0.00033 0.00077
S1 0.00237 0.00419 -0.00432
S2 0.00315 0.00361 0.00470
S3 0.00276 -0.00268 0.00270
S4 0.00445 -0.00526 -0.00486
Ca1 0.00098 -0.00102 -0.00153
Ca2 0.00574 0.00092 -0.00240
Ca3 -0.00091 0.00049 0.00126
Ca4 0.01699 -0.00759 -0.00873
Ca5 0.00062 -0.00029 0.00023
Ca6 -0.00123 0.00003 -0.00216
Ca7 -0.00174 0.00150 -0.00181
Ca8 0.00096 0.00092 -0.00031
Ca9 0.01851 0.00583 0.00697
Ca10 -0.00038 0.00036 0.00112

H12 moved by -0.01500 0.00000 0.00000
H1 0.00008 0.00044 0.00077
H2 0.00137 0.00052 -0.00007
H3 0.00032 -0.00031 0.00120
H4 -0.00057 -0.00067 -0.00043
H5 -0.00002 0.00017 0.00012
H6 -0.00161 -0.00178 0.00189
H7 -0.00097 -0.00083 0.00039
H8 -0.00008 0.00069 -0.00004
H9 -0.00091 0.00028 0.00071
H10 0.00039 -0.00013 -0.00029
H11 -0.00031 -0.00009 -0.00034
H12 0.06238 0.00073 0.00184
H13 0.00032 0.00074 0.00001
H14 0.00031 -0.00116 0.00091
H15 0.00066 0.00041 0.00053
H16 -0.00017 -0.00002 -0.00138
H17 0.00020 0.00032 0.00136
H18 0.00051 -0.00044 -0.00098
H19 0.00018 0.00004 -0.00028
H20 -0.00156 0.00155 -0.00146
H21 0.00087 0.00033 -0.00088
H22 -0.00044 0.00006 -0.00007
H23 0.00017 0.00062 0.00033
H24 -0.00242 -0.00022 0.00065
H25 0.00010 0.00085 0.00059
H26 -0.00208 0.00023 0.00262
H27 -0.00073 0.00161 0.00040
H28 0.00035 0.00103 0.00147
Mg1 -0.00075 -0.00043 -0.00056
Mg2 -0.00061 0.00012 -0.00275
Mg3 0.00285 0.00046 0.00045
Mg4 0.00217 -0.00256 0.00174
Mg5 0.00022 -0.00142 0.00017
Mg6 0.00042 0.00001 0.00071
Mg7 -0.00733 -0.00057 0.00041
Mg8 -0.00196 0.00004 0.00092
S1 -0.00234 -0.00136 0.00295
S2 -0.00456 -0.00680 -0.00457
S3 -0.00224 0.00281 -0.00447
S4 -0.00286 0.00372 0.00459
Ca1 -0.00167 -0.00019 -0.00178
Ca2 -0.00647 0.00125 -0.00257
Ca3 0.00001 0.00070 -0.00043
Ca4 -0.01755 0.00549 0.00651
Ca5 -0.00147 0.00005 0.00051
Ca6 0.00118 -0.00055 -0.00192
Ca7 0.00240 0.00113 -0.00198
Ca8 -0.00013 0.00079 0.00095
Ca9 -0.01749 -0.00771 -0.00933
Ca10 0.00180 0.00005 0.00089

H12 moved by 0.00303 0.01469 0.00000
H1 0.00007 -0.00054 0.00019
H2 -0.00031 0.00175 0.00336
H3 0.00062 0.00164 0.00099
H4 -0.00013 -0.00146 -0.00043
H5 -0.00004 0.00018 -0.00019
H6 0.00223 0.00076 -0.00183
H7 -0.00027 -0.00108 0.00002
H8 -0.00021 0.00116 -0.00037
H9 -0.00011 0.00033 0.00158
H10 0.00021 0.00089 -0.00075
H11 -0.00011 0.00048 -0.00065
H12 -0.01350 -0.03685 -0.00951
H13 -0.00010 0.00226 0.00064
H14 0.00019 0.00159 0.00137
H15 0.00030 0.00024 0.00115
H16 -0.00009 -0.00069 0.00069
H17 -0.00036 0.00112 0.00103
H18 0.00003 -0.00106 -0.00086
H19 0.00026 0.00043 -0.00001
H20 -0.00185 0.00001 -0.00091
H21 0.00020 0.00001 -0.00135
H22 -0.00026 0.00057 -0.00048
H23 -0.00042 0.00218 0.00058
H24 0.00028 0.00070 0.00071
H25 0.00062 0.00138 0.00046
H26 0.00038 -0.00119 0.00235
H27 -0.00002 0.00251 0.00019
H28 0.00005 0.00117 0.00150
Mg1 -0.00030 -0.00288 -0.00041
Mg2 -0.00048 0.00029 -0.00041
Mg3 -0.00033 0.00420 0.00042
Mg4 -0.00070 -0.00505 0.00085
Mg5 0.00013 -0.00245 0.00009
Mg6 0.00065 0.00043 0.00039
Mg7 0.00129 0.00828 0.00132
Mg8 0.00020 -0.00182 -0.00007
S1 0.00419 0.00400 -0.00587
S2 0.00494 0.00267 0.00588
S3 -0.00289 0.00160 -0.00447
S4 -0.00274 0.00116 0.00394
Ca1 -0.00026 -0.00596 -0.00050
Ca2 0.00058 0.00214 -0.00211
Ca3 -0.00076 0.00152 -0.00052
Ca4 -0.00286 0.00543 -0.00010
Ca5 -0.00038 -0.00077 0.00169
Ca6 -0.00009 -0.00251 -0.00270
Ca7 -0.00002 0.00075 -0.00155
Ca8 0.00068 0.00234 -0.00137
Ca9 0.01082 0.00845 0.00347
Ca10 0.00064 -0.00031 0.00258

H12 moved by -0.00303 -0.01469 0.00000
H1 0.00022 0.00117 -0.00100
H2 0.00021 -0.00070 -0.00347
H3 -0.00064 -0.00155 0.00151
H4 -0.00019 0.00009 -0.00053
H5 0.00008 0.00017 0.00021
H6 -0.00249 -0.00087 0.00199
H7 -0.00057 -0.00066 0.00074
H8 0.00003 0.00011 0.00044
H9 -0.00027 0.00032 -0.00043
H10 0.00019 -0.00096 0.00036
H11 -0.00038 -0.00076 0.00006
H12 0.01329 0.03871 0.01211
H13 0.00010 -0.00052 -0.00064
H14 -0.00017 -0.00167 0.00077
H15 0.00039 0.00045 0.00026
H16 -0.00032 0.00081 -0.00116
H17 0.00075 -0.00121 0.00156
H18 0.00010 0.00022 -0.00095
H19 0.00010 -0.00035 -0.00035
H20 0.00177 -0.00047 0.00173
H21 0.00049 0.00065 -0.00044
H22 -0.00019 -0.00064 0.00017
H23 -0.00007 0.00020 0.00048
H24 -0.00060 -0.00130 0.00055
H25 0.00031 -0.00074 0.00055
H26 -0.00045 0.00166 0.00284
H27 -0.00036 0.00050 0.00055
H28 0.00035 -0.00108 0.00115
Mg1 -0.00019 0.00175 -0.00052
Mg2 -0.00037 -0.00012 -0.00276
Mg3 0.00074 -0.00322 0.00048
Mg4 0.00051 0.00051 0.00242
Mg5 -0.00014 0.00011 0.00012
Mg6 0.00046 -0.00035 -0.00146
Mg7 -0.00145 -0.00961 -0.00021
Mg8 -0.00068 0.00152 0.00177
S1 -0.00412 -0.00119 0.00446
S2 -0.00639 -0.00582 -0.00575
S3 0.00339 -0.00151 0.00271
S4 0.00432 -0.00262 -0.00416
Ca1 -0.00043 0.00467 -0.00278
Ca2 -0.00133 -0.00087 -0.00271
Ca3 -0.00014 -0.00032 0.00135
Ca4 0.00320 -0.00817 -0.00271
Ca5 -0.00047 0.00053 -0.00095
Ca6 0.00003 0.00200 -0.00138
Ca7 0.00069 0.00186 -0.00223
Ca8 0.00015 -0.00062 0.00200
Ca9 -0.01023 -0.01082 -0.00616
Ca10 0.00078 0.00072 -0.00057

H12 moved by 0.00279 0.00334 0.01435
H1 -0.00029 0.00007 0.00068
H2 -0.00033 0.00528 0.00452
H3 -0.00007 0.00022 0.00060
H4 -0.00019 -0.00065 0.00036
H5 0.00002 0.00021 0.00058
H6 -0.00177 -0.00159 0.00041
H7 -0.00027 -0.00090 0.00114
H8 0.00002 0.00035 0.00078
H9 -0.00028 0.00038 0.00205
H10 0.00026 0.00001 0.00000
H11 -0.00035 -0.00020 0.00054
H12 -0.01278 -0.01881 -0.05948
H13 -0.00001 0.00112 -0.00084
H14 -0.00009 0.00113 0.00003
H15 0.00045 0.00034 0.00165
H16 0.00025 -0.00006 0.00119
H17 0.00022 -0.00005 0.00065
H18 0.00011 -0.00039 0.00043
H19 0.00019 0.00090 0.00115
H20 0.00212 -0.00247 0.00138
H21 0.00018 -0.00014 0.00024
H22 -0.00027 -0.00002 0.00009
H23 -0.00046 0.00175 0.00095
H24 0.00029 0.00167 0.00058
H25 0.00068 0.00035 0.00095
H26 0.00036 -0.00033 0.00069
H27 -0.00005 0.00214 -0.00050
H28 0.00018 0.00088 0.00022
Mg1 -0.00012 -0.00314 -0.00033
Mg2 0.00006 0.00047 -0.00334
Mg3 -0.00025 0.00118 0.00109
Mg4 -0.00040 -0.00423 -0.00023
Mg5 -0.00006 -0.00188 -0.00061
Mg6 0.00011 0.00055 -0.00248
Mg7 0.00144 0.00052 0.01889
Mg8 -0.00007 -0.00106 -0.00030
S1 -0.00261 -0.00094 0.00047
S2 0.00578 0.00516 0.00457
S3 0.00358 -0.00314 0.00150
S4 -0.00374 0.00347 0.00298
Ca1 0.00006 -0.00087 0.00039
Ca2 0.00077 0.00265 0.00444
Ca3 -0.00064 0.00046 -0.00158
Ca4 -0.00367 0.00188 0.00690
Ca5 -0.00045 0.00000 -0.00127
Ca6 -0.00039 -0.00025 0.00068
Ca7 -0.00007 0.00174 0.00104
Ca8 0.00059 0.00125 -0.00309
Ca9 0.01124 0.00489 0.01016
Ca10 0.00074 0.00008 -0.00092

H12 moved by -0.00279 -0.00334 -0.01435
H1 0.00058 0.00055 -0.00149
H2 0.00022 -0.00416 -0.00460
H3 0.00006 -0.00013 0.00190
H4 -0.00013 -0.00071 -0.00132
H5 0.00002 0.00014 -0.00057
H6 0.00152 0.00148 -0.00028
H7 -0.00056 -0.00085 -0.00039
H8 -0.00020 0.00092 -0.00070
H9 -0.00010 0.00026 -0.00090
H10 0.00015 -0.00007 -0.00040
H11 -0.00015 -0.00007 -0.00113
H12 0.01250 0.01938 0.06476
H13 0.00001 0.00063 0.00086
H14 0.00010 -0.00121 0.00209
H15 0.00023 0.00035 -0.00025
H16 -0.00066 0.00018 -0.00166
H17 0.00016 -0.00003 0.00194
H18 0.00003 -0.00044 -0.00225
H19 0.00018 -0.00082 -0.00151
H20 -0.00218 0.00198 -0.00057
H21 0.00050 0.00078 -0.00203
H22 -0.00019 -0.00004 -0.00040
H23 -0.00002 0.00062 0.00010
H24 -0.00059 -0.00223 0.00068
H25 0.00024 0.00029 0.00006
H26 -0.00043 0.00080 0.00450
H27 -0.00033 0.00085 0.00125
H28 0.00023 -0.00079 0.00241
Mg1 -0.00037 0.00198 -0.00058
Mg2 -0.00089 -0.00029 0.00018
Mg3 0.00066 -0.00021 -0.00019
Mg4 0.00021 -0.00031 0.00352
Mg5 0.00006 -0.00047 0.00083
Mg6 0.00098 -0.00046 0.00141
Mg7 -0.00159 -0.00180 -0.02013
Mg8 -0.00041 0.00078 0.00199
S1 0.00265 0.00375 -0.00182
S2 -0.00729 -0.00840 -0.00444
S3 -0.00310 0.00329 -0.00325
S4 0.00537 -0.00500 -0.00321
Ca1 -0.00075 -0.00034 -0.00372
Ca2 -0.00150 -0.00046 -0.00943
Ca3 -0.00027 0.00073 0.00242
Ca4 0.00393 -0.00454 -0.00977
Ca5 -0.00040 -0.00025 0.00201
Ca6 0.00034 -0.00027 -0.00477
Ca7 0.00073 0.00087 -0.00484
Ca8 0.00025 0.00047 0.00372
Ca9 -0.01052 -0.00707 -0.01296
Ca10 0.00069 0.00033 0.00293

H13 moved by 0.01500 0.00000 0.00000
H1 0.00029 0.00027 -0.00044
H2 -0.00002 0.00069 -0.00009
H3 0.00129 -0.00018 -0.00087
H4 0.00041 -0.00067 -0.00036
H5 -0.00005 0.00026 0.00006
H6 -0.00020 -0.00031 -0.00009
H7 -0.00031 -0.00087 0.00021
H8 -0.00038 0.00068 0.00003
H9 0.00033 0.00030 0.00061
H10 -0.00040 -0.00007 -0.00016
H11 0.00044 -0.00011 -0.00027
H12 -0.00020 0.00045 0.00162
H13 -0.07033 0.00225 -0.00154
H14 -0.00076 0.00023 0.00059
H15 -0.00016 0.00027 0.00076
H16 -0.00035 0.00006 -0.00021
H17 0.00205 0.00024 0.00404
H18 -0.00019 -0.00050 -0.00099
H19 0.00026 -0.00002 -0.00018
H20 -0.00016 0.00012 0.00053
H21 0.00024 0.00034 -0.00090
H22 0.00054 -0.00011 -0.00012
H23 0.00220 0.00188 0.00289
H24 -0.00012 -0.00077 0.00134
H25 0.00335 -0.00050 -0.00261
H26 0.00047 0.00012 0.00245
H27 0.00247 0.00163 0.00024
H28 0.00138 0.00020 0.00071
Mg1 -0.00026 -0.00107 0.00051
Mg2 -0.00059 0.00015 -0.00139
Mg3 -0.00265 0.00055 0.00044
Mg4 -0.00380 -0.00230 0.00153
Mg5 0.00014 -0.00075 -0.00102
Mg6 0.00076 0.00002 -0.00076
Mg7 0.00177 -0.00043 0.00032
Mg8 0.00552 -0.00048 0.00133
S1 -0.00156 0.00237 -0.00067
S2 0.00488 -0.00925 0.00185
S3 0.00278 -0.00071 -0.00097
S4 0.00585 0.00650 -0.00230
Ca1 0.02141 0.01079 -0.00241
Ca2 0.00546 0.00089 -0.00233
Ca3 -0.00041 0.00045 0.00132
Ca4 -0.00016 -0.00101 -0.00123
Ca5 -0.00022 -0.00103 -0.00009
Ca6 0.01911 -0.01231 0.00092
Ca7 -0.00185 0.00120 -0.00173
Ca8 0.00051 0.00099 -0.00040
Ca9 0.00045 -0.00156 -0.00165
Ca10 0.00079 0.00108 0.00149

H13 moved by -0.01500 0.00000 0.00000
H1 0.00000 0.00036 -0.00036
H2 -0.00007 0.00038 -0.00004
H3 -0.00129 0.00027 0.00338
H4 -0.00073 -0.00070 -0.00060
H5 0.00008 0.00009 -0.00004
H6 -0.00005 0.00020 0.00024
H7 -0.00052 -0.00088 0.00054
H8 0.00020 0.00059 0.00004
H9 -0.00072 0.00035 0.00054
H10 0.00080 0.00001 -0.00024
H11 -0.00094 -0.00017 -0.00033
H12 0.00045 0.00052 0.00151
H13 0.07053 0.00149 0.00094
H14 0.00080 -0.00026 0.00151
H15 0.00084 0.00041 0.00064
H16 -0.00006 0.00006 -0.00026
H17 -0.00167 -0.00033 -0.00143
H18 0.00032 -0.00035 -0.00083
H19 0.00011 0.00009 -0.00019
H20 0.00009 -0.00060 0.00030
H21 0.00044 0.00031 -0.00090
H22 -0.00099 0.00004 -0.00018
H23 -0.00267 0.00049 -0.00184
H24 -0.00020 0.00018 -0.00007
H25 -0.00244 0.00114 0.00361
H26 -0.00054 0.00034 0.00274
H27 -0.00285 0.00139 0.00051
H28 -0.00097 -0.00010 0.00194
Mg1 -0.00025 -0.00008 -0.00143
Mg2 -0.00025 0.00002 -0.00177
Mg3 0.00308 0.00045 0.00045
Mg4 0.00361 -0.00225 0.00176
Mg5 -0.00013 -0.00160 0.00124
Mg6 0.00035 0.00006 -0.00031
Mg7 -0.00197 -0.00089 0.00071
Mg8 -0.00598 0.00002 0.00076
S1 0.00160 0.00052 -0.00070
S2 -0.00630 0.00615 -0.00170
S3 -0.00228 0.00081 -0.00082
S4 -0.00426 -0.00796 0.00205
Ca1 -0.02337 -0.01302 -0.00078
Ca2 -0.00620 0.00118 -0.00269
Ca3 -0.00049 0.00075 -0.00049
Ca4 0.00050 -0.00166 -0.00161
Ca5 -0.00064 0.00079 0.00084
Ca6 -0.01813 0.01082 -0.00479
Ca7 0.00251 0.00141 -0.00206
Ca8 0.00032 0.00073 0.00104
Ca9 -0.00034 -0.00092 -0.00132
Ca10 0.00064 -0.00068 0.00053

H13 moved by 0.00303 0.01469 0.00000
H1 0.00019 0.00059 -0.00055
H2 0.00021 0.00139 -0.00057
H3 -0.00057 -0.00117 0.00131
H4 -0.00020 0.00036 -0.00083
H5 -0.00002 0.00030 0.00010
H6 -0.00065 0.00009 0.00055
H7 -0.00040 -0.00096 0.00050
H8 -0.00014 0.00038 0.00029
H9 -0.00010 0.00012 0.00021
H10 0.00006 -0.00073 0.00013
H11 -0.00013 -0.00035 0.00008
H12 0.00019 0.00184 0.00149
H13 -0.01349 -0.06352 0.01716
H14 0.00136 0.00161 -0.00173
H15 0.00024 0.00017 0.00028
H16 -0.00025 0.00037 -0.00045
H17 0.00110 -0.00115 0.00227
H18 0.00021 0.00029 -0.00079
H19 0.00023 0.00014 -0.00011
H20 0.00040 0.00007 0.00094
H21 0.00033 0.00046 -0.00060
H22 -0.00005 -0.00038 0.00000
H23 0.00103 0.00064 0.00162
H24 -0.00029 0.00002 0.00015
H25 -0.00023 -0.00044 0.00102
H26 -0.00010 0.00115 0.00302
H27 0.00012 0.00022 0.00053
H28 0.00045 0.00002 0.00028
Mg1 -0.00060 0.00048 0.00056
Mg2 -0.00033 0.00037 -0.00201
Mg3 0.00054 -0.00375 0.00057
Mg4 -0.00064 0.00034 0.00209
Mg5 0.00014 -0.00034 0.00016
Mg6 0.00046 0.00029 -0.00095
Mg7 -0.00067 -0.00406 0.00117
Mg8 0.00024 0.01210 -0.01723
S1 -0.00041 0.00926 0.00099
S2 -0.00656 0.00404 -0.00182
S3 0.00066 0.00236 -0.00006
S4 0.00859 0.00861 -0.00353
Ca1 0.01497 0.01279 -0.00217
Ca2 0.00060 0.01057 0.00124
Ca3 -0.00016 -0.00014 0.00153
Ca4 0.00004 -0.00293 -0.00135
Ca5 -0.00065 -0.00024 -0.00072
Ca6 -0.00722 0.00894 -0.00212
Ca7 0.00005 0.00246 -0.00289
Ca8 0.00025 0.00030 0.00119
Ca9 0.00031 -0.00321 -0.00106
Ca10 0.00095 0.00023 0.00013

H13 moved by -0.00303 -0.01469 0.00000
H1 0.00010 0.00003 -0.00026
H2 -0.00031 -0.00032 0.00045
H3 0.00059 0.00126 0.00117
H4 -0.00011 -0.00172 -0.00014
H5 0.00006 0.00006 -0.00009
H6 0.00039 -0.00020 -0.00039
H7 -0.00043 -0.00079 0.00025
H8 -0.00004 0.00089 -0.00021
H9 -0.00029 0.00052 0.00094
H10 0.00035 0.00066 -0.00053
H11 -0.00036 0.00007 -0.00067
H12 0.00005 -0.00086 0.00164
H13 0.01424 0.06534 -0.01747
H14 -0.00135 -0.00169 0.00387
H15 0.00045 0.00051 0.00113
H16 -0.00016 -0.00025 -0.00002
H17 -0.00075 0.00106 0.00029
H18 -0.00008 -0.00113 -0.00104
H19 0.00014 -0.00006 -0.00025
H20 -0.00046 -0.00056 -0.00010
H21 0.00035 0.00019 -0.00119
H22 -0.00040 0.00031 -0.00032
H23 -0.00146 0.00176 -0.00053
H24 -0.00003 -0.00060 0.00110
H25 0.00110 0.00109 0.00004
H26 0.00003 -0.00068 0.00217
H27 -0.00050 0.00278 0.00021
H28 -0.00004 0.00008 0.00237
Mg1 0.00010 -0.00164 -0.00148
Mg2 -0.00051 -0.00019 -0.00117
Mg3 -0.00015 0.00473 0.00033
Mg4 0.00045 -0.00485 0.00120
Mg5 -0.00015 -0.00202 0.00007
Mg6 0.00065 -0.00021 -0.00013
Mg7 0.00051 0.00273 -0.00014
Mg8 -0.00079 -0.01257 0.01863
S1 0.00046 -0.00653 -0.00240
S2 0.00510 -0.00718 0.00197
S3 -0.00016 -0.00223 -0.00170
S4 -0.00688 -0.01001 0.00324
Ca1 -0.01659 -0.01440 -0.00105
Ca2 -0.00137 -0.00792 -0.00570
Ca3 -0.00074 0.00135 -0.00068
Ca4 0.00031 0.00024 -0.00147
Ca5 -0.00020 -0.00002 0.00147
Ca6 0.00740 -0.00949 -0.00193
Ca7 0.00061 0.00017 -0.00091
Ca8 0.00058 0.00142 -0.00056
Ca9 -0.00021 0.00072 -0.00191
Ca10 0.00047 0.00016 0.00189

H13 moved by 0.00279 0.00334 0.01435
H1 0.00003 0.00025 -0.00002
H2 -0.00049 0.00011 0.00054
H3 -0.00243 -0.00032 0.00232
H4 -0.00025 -0.00056 -0.00020
H5 0.00006 0.00019 0.00050
H6 -0.00085 0.00043 0.00065
H7 -0.00037 -0.00095 0.00109
H8 -0.00008 0.00076 0.00086
H9 -0.00015 -0.00011 0.00093
H10 0.00014 -0.00030 0.00104
H11 -0.00017 0.00016 0.00118
H12 0.00009 0.00142 0.00055
H13 -0.01422 0.00238 -0.07358
H14 -0.00236 -0.00380 0.00304
H15 0.00036 -0.00028 0.00149
H16 -0.00018 -0.00001 0.00029
H17 0.00440 0.00002 0.00406
H18 0.00022 -0.00033 -0.00069
H19 0.00015 0.00013 0.00039
H20 0.00056 0.00041 0.00107
H21 0.00030 0.00042 -0.00001
H22 0.00010 -0.00026 0.00091
H23 0.00562 0.00232 0.00338
H24 0.00004 -0.00093 0.00055
H25 -0.00516 0.00133 0.00316
H26 0.00004 0.00027 0.00181
H27 0.00031 0.00136 -0.00132
H28 -0.00017 -0.00018 0.00021
Mg1 0.00054 -0.00022 -0.00180
Mg2 -0.00020 0.00043 -0.00307
Mg3 0.00046 0.00007 0.00050
Mg4 -0.00050 0.00005 0.00229
Mg5 -0.00032 -0.00020 -0.00209
Mg6 0.00033 -0.00001 -0.00218
Mg7 -0.00050 -0.00117 0.00108
Mg8 0.00157 -0.01154 0.04157
S1 -0.00012 0.00617 -0.00084
S2 0.00063 -0.00406 -0.00166
S3 0.00061 -0.00004 -0.00222
S4 0.00133 0.00008 -0.00262
Ca1 0.00453 0.00274 0.00707
Ca2 0.00108 0.00763 0.00754
Ca3 -0.00034 0.00081 0.00003
Ca4 0.00040 -0.00135 -0.00097
Ca5 -0.00032 -0.00147 -0.00121
Ca6 0.00481 -0.00165 0.00639
Ca7 -0.00018 0.00038 -0.00052
Ca8 0.00033 0.00110 -0.00044
Ca9 -0.00031 -0.00074 -0.00066
Ca10 0.00061 -0.00096 -0.00037

H13 moved by -0.00279 -0.00334 -0.01435
H1 0.00025 0.00038 -0.00078
H2 0.00039 0.00096 -0.00066
H3 0.00240 0.00041 0.00017
H4 -0.00006 -0.00081 -0.00075
H5 -0.00002 0.00015 -0.00049
H6 0.00058 -0.00054 -0.00050
H7 -0.00047 -0.00079 -0.00033
H8 -0.00009 0.00051 -0.00078
H9 -0.00024 0.00076 0.00022
H10 0.00027 0.00022 -0.00144
H11 -0.00033 -0.00045 -0.00178
H12 0.00015 -0.00044 0.00256
H13 0.01421 -0.00278 0.07535
H14 0.00236 0.00369 -0.00092
H15 0.00032 0.00097 -0.00009
H16 -0.00022 0.00014 -0.00076
H17 -0.00396 -0.00011 -0.00145
H18 -0.00009 -0.00051 -0.00112
H19 0.00022 -0.00005 -0.00076
H20 -0.00061 -0.00088 -0.00024
H21 0.00039 0.00024 -0.00178
H22 -0.00055 0.00018 -0.00121
H23 -0.00620 0.00004 -0.00236
H24 -0.00036 0.00035 0.00069
H25 0.00613 -0.00070 -0.00215
H26 -0.00011 0.00019 0.00337
H27 -0.00069 0.00163 0.00208
H28 0.00057 0.00028 0.00242
Mg1 -0.00104 -0.00092 0.00089
Mg2 -0.00064 -0.00027 -0.00010
Mg3 -0.00005 0.00092 0.00041
Mg4 0.00032 -0.00461 0.00097
Mg5 0.00032 -0.00213 0.00230
Mg6 0.00077 0.00009 0.00110
Mg7 0.00032 -0.00016 -0.00004
Mg8 -0.00199 0.01264 -0.04229
S1 0.00017 -0.00337 -0.00052
S2 -0.00199 0.00082 0.00185
S3 -0.00011 0.00017 0.00048
S4 0.00020 -0.00168 0.00240
Ca1 -0.00511 -0.00387 -0.01036
Ca2 -0.00184 -0.00468 -0.01187
Ca3 -0.00057 0.00038 0.00079
Ca4 -0.00005 -0.00134 -0.00184
Ca5 -0.00054 0.00123 0.00195
Ca6 -0.00497 0.00123 -0.01054
Ca7 0.00084 0.00224 -0.00324
Ca8 0.00050 0.00061 0.00107
Ca9 0.00041 -0.00175 -0.00230
Ca10 0.00081 0.00138 0.00237

H14 moved by 0.01500 0.00000 0.00000
H1 0.00128 0.00022 -0.00029
H2 0.00264 0.00624 -0.00584
H3 0.00244 -0.00505 0.00197
H4 0.00014 -0.00074 -0.00060
H5 0.00009 0.00034 0.00035
H6 -0.00009 -0.00055 -0.00001
H7 -0.00027 -0.00080 0.00028
H8 0.00009 0.00075 0.00017
H9 0.00001 0.00037 0.00052
H10 -0.00125 0.00214 0.00199
H11 -0.00028 -0.00007 -0.00021
H12 -0.00018 0.00073 0.00147
H13 -0.00078 0.00241 -0.00264
H14 -0.04406 0.01846 -0.00172
H15 0.00014 0.00030 0.00068
H16 -0.00084 -0.00004 0.00030
H17 0.00162 0.00117 0.00145
H18 -0.00026 -0.00062 -0.00105
H19 0.00003 -0.00032 -0.00068
H20 0.00005 -0.00063 0.00074
H21 0.00025 0.00094 -0.00107
H22 0.00084 -0.00041 -0.00075
H23 -0.00117 0.00083 0.00174
H24 0.01104 -0.00501 0.00212
H25 0.00095 0.00044 0.00004
H26 0.00025 -0.00069 0.00232
H27 0.00101 0.00153 0.00088
H28 0.00810 -0.00069 0.00155
Mg1 0.01061 -0.00121 -0.00273
Mg2 -0.00043 -0.00014 -0.00132
Mg3 -0.00029 0.00054 0.00101
Mg4 -0.00074 -0.00210 0.00134
Mg5 -0.00468 -0.00428 -0.00406
Mg6 0.00063 -0.00019 -0.00090
Mg7 0.00038 -0.00056 0.00026
Mg8 0.00044 -0.00035 0.00164
S1 -0.00138 0.00064 -0.00321
S2 -0.00092 -0.00169 0.00009
S3 0.00146 0.00040 -0.00065
S4 0.00111 -0.00055 -0.00030
Ca1 0.01501 -0.00498 0.00590
Ca2 0.00156 -0.00064 -0.00248
Ca3 -0.00060 0.00116 0.00024
Ca4 -0.00398 -0.00152 -0.00151
Ca5 0.00011 -0.00032 -0.00014
Ca6 -0.00828 -0.00233 0.00421
Ca7 -0.00148 0.00243 -0.00202
Ca8 0.00075 0.00059 0.00175
Ca9 0.00870 -0.00651 -0.00223
Ca10 0.00023 0.00035 0.00142

H14 moved by -0.01500 0.00000 0.00000
H1 -0.00098 0.00040 -0.00051
H2 -0.00269 -0.00515 0.00575
H3 -0.00242 0.00514 0.00053
H4 -0.00046 -0.00063 -0.00036
H5 -0.00006 0.00001 -0.00033
H6 -0.00016 0.00043 0.00017
H7 -0.00057 -0.00094 0.00047
H8 -0.00027 0.00051 -0.00011
H9 -0.00040 0.00028 0.00063
H10 0.00162 -0.00225 -0.00243
H11 -0.00021 -0.00021 -0.00039
H12 0.00044 0.00024 0.00166
H13 0.00078 -0.00068 0.00270
H14 0.04474 -0.01903 0.00371
H15 0.00054 0.00039 0.00071
H16 0.00043 0.00017 -0.00078
H17 -0.00122 -0.00124 0.00115
H18 0.00039 -0.00022 -0.00077
H19 0.00034 0.00039 0.00031
H20 -0.00011 0.00017 0.00009
H21 0.00044 -0.00028 -0.00073
H22 -0.00128 0.00035 0.00045
H23 0.00070 0.00155 -0.00071
H24 -0.01121 0.00432 -0.00083
H25 -0.00003 0.00020 0.00097
H26 -0.00033 0.00115 0.00288
H27 -0.00137 0.00148 -0.00014
H28 -0.00778 0.00081 0.00107
Mg1 -0.01169 0.00041 0.00250
Mg2 -0.00042 0.00031 -0.00185
Mg3 0.00071 0.00043 -0.00010
Mg4 0.00055 -0.00245 0.00195
Mg5 0.00470 0.00191 0.00421
Mg6 0.00048 0.00027 -0.00017
Mg7 -0.00056 -0.00078 0.00077
Mg8 -0.00091 0.00006 0.00005
S1 0.00140 0.00219 0.00189
S2 -0.00050 -0.00146 0.00007
S3 -0.00095 -0.00029 -0.00112
S4 0.00049 -0.00096 0.00006
Ca1 -0.01606 0.00395 -0.00975
Ca2 -0.00229 0.00281 -0.00252
Ca3 -0.00030 0.00004 0.00059
Ca4 0.00432 -0.00113 -0.00132
Ca5 -0.00097 0.00007 0.00090
Ca6 0.00835 0.00181 -0.00829
Ca7 0.00213 0.00018 -0.00178
Ca8 0.00008 0.00112 -0.00110
Ca9 -0.00862 0.00406 -0.00076
Ca10 0.00120 0.00006 0.00060

H14 moved by 0.00303 0.01469 0.00000
H1 0.00090 0.00105 -0.00060
H2 0.00435 0.00371 -0.00583
H3 -0.00591 0.00605 0.00049
H4 -0.00033 -0.00059 -0.00057
H5 0.00021 -0.00024 0.00045
H6 -0.00023 0.00149 0.00022
H7 -0.00051 -0.00036 0.00024
H8 0.00046 0.00086 0.00061
H9 -0.00012 0.00062 0.00024
H10 0.00111 0.00361 0.00536
H11 -0.00053 0.00000 0.00001
H12 0.00115 0.00194 0.00220
H13 0.00008 0.00279 -0.00481
H14 0.00912 -0.05117 0.00476
H15 0.00031 0.00072 0.00021
H16 -0.00050 0.00050 -0.00174
H17 0.00175 0.00085 0.00148
H18 0.00014 -0.00052 -0.00109
H19 -0.00008 -0.00076 -0.00021
H20 0.00019 0.00223 0.00011
H21 0.00064 0.00124 -0.00118
H22 -0.00048 -0.00055 0.00033
H23 -0.00039 0.00117 0.00055
H24 0.00034 -0.00251 0.00043
H25 0.00085 0.00023 0.00012
H26 -0.00093 0.00090 0.00324
H27 -0.00014 0.00148 0.00029
H28 0.00241 -0.00149 0.00155
Mg1 -0.00083 0.00857 0.00113
Mg2 -0.00028 -0.00132 -0.00203
Mg3 0.00088 -0.00041 0.00008
Mg4 -0.00003 -0.00277 0.00204
Mg5 -0.00376 0.00033 -0.00170
Mg6 0.00043 -0.00141 0.00007
Mg7 -0.00070 -0.00150 -0.00033
Mg8 -0.00031 -0.00087 0.00238
S1 -0.00119 0.00154 0.00426
S2 -0.00119 0.00034 -0.00079
S3 0.00030 -0.00075 -0.00054
S4 0.00113 0.00067 -0.00061
Ca1 -0.00073 0.00612 -0.00327
Ca2 -0.00209 -0.00614 -0.00179
Ca3 -0.00025 0.00068 0.00101
Ca4 -0.00235 -0.00256 -0.00211
Ca5 -0.00069 0.00085 -0.00133
Ca6 -0.00311 0.00324 -0.00043
Ca7 0.00165 -0.00020 -0.00173
Ca8 0.00035 0.00076 0.00257
Ca9 -0.00221 0.02074 -0.00423
Ca10 0.00109 0.00084 0.00048

H14 moved by -0.00303 -0.01469 0.00000
H1 -0.00061 -0.00041 -0.00021
H2 -0.00443 -0.00259 0.00575
H3 0.00584 -0.00595 0.00201
H4 0.00001 -0.00077 -0.00039
H5 -0.00017 0.00059 -0.00044
H6 -0.00003 -0.00160 -0.00007
H7 -0.00032 -0.00139 0.00052
H8 -0.00064 0.00040 -0.00054
H9 -0.00027 0.00002 0.00090
H10 -0.00072 -0.00368 -0.00570
H11 0.00004 -0.00028 -0.00060
H12 -0.00092 -0.00096 0.00092
H13 -0.00009 -0.00103 0.00478
H14 -0.00964 0.05269 -0.00301
H15 0.00038 -0.00003 0.00119
H16 0.00009 -0.00037 0.00128
H17 -0.00134 -0.00092 0.00111
H18 0.00000 -0.00031 -0.00073
H19 0.00045 0.00084 -0.00017
H20 -0.00026 -0.00273 0.00073
H21 0.00004 -0.00058 -0.00061
H22 0.00004 0.00047 -0.00064
H23 -0.00010 0.00121 0.00052
H24 -0.00074 0.00197 0.00081
H25 0.00008 0.00041 0.00089
H26 0.00087 -0.00043 0.00195
H27 -0.00023 0.00151 0.00046
H28 -0.00197 0.00160 0.00110
Mg1 0.00029 -0.00974 -0.00199
Mg2 -0.00057 0.00148 -0.00115
Mg3 -0.00047 0.00138 0.00084
Mg4 -0.00017 -0.00177 0.00124
Mg5 0.00376 -0.00264 0.00191
Mg6 0.00068 0.00150 -0.00115
Mg7 0.00052 0.00016 0.00138
Mg8 -0.00016 0.00059 -0.00069
S1 0.00124 0.00131 -0.00562
S2 -0.00024 -0.00349 0.00095
S3 0.00021 0.00088 -0.00121
S4 0.00048 -0.00218 0.00036
Ca1 0.00015 -0.00741 0.00003
Ca2 0.00135 0.00822 -0.00318
Ca3 -0.00066 0.00051 -0.00017
Ca4 0.00272 -0.00014 -0.00073
Ca5 -0.00017 -0.00109 0.00209
Ca6 0.00309 -0.00371 -0.00370
Ca7 -0.00101 0.00284 -0.00206
Ca8 0.00048 0.00094 -0.00192
Ca9 0.00280 -0.02489 0.00146
Ca10 0.00033 -0.00043 0.00153

H14 moved by 0.00279 0.00334 0.01435
H1 -0.00037 0.00003 0.00004
H2 -0.00456 -0.00490 0.00027
H3 -0.00145 0.00192 -0.00069
H4 -0.00065 -0.00019 0.00054
H5 0.00035 -0.00004 0.00093
H6 -0.00033 0.00031 -0.00031
H7 -0.00041 -0.00077 0.00064
H8 0.00081 0.00085 0.00151
H9 -0.00030 0.00034 0.00111
H10 0.00229 0.00801 0.00600
H11 -0.00068 0.00000 0.00080
H12 0.00047 0.00111 0.00058
H13 -0.00053 -0.00112 0.00125
H14 -0.00602 -0.00530 -0.04850
H15 0.00041 0.00034 0.00116
H16 -0.00017 0.00002 -0.00017
H17 0.00066 0.00008 0.00038
H18 0.00043 -0.00021 -0.00007
H19 -0.00016 -0.00016 0.00073
H20 0.00024 0.00035 0.00014
H21 0.00029 0.00035 -0.00051
H22 -0.00045 -0.00002 -0.00016
H23 -0.00035 0.00071 0.00210
H24 0.00382 -0.00266 -0.00176
H25 0.00009 0.00014 0.00117
H26 -0.00042 0.00013 0.00181
H27 0.00063 0.00061 -0.00028
H28 0.00163 -0.00024 -0.00035
Mg1 -0.00353 0.00286 0.01134
Mg2 0.00024 -0.00031 -0.00219
Mg3 0.00113 -0.00094 0.00088
Mg4 -0.00043 -0.00174 0.00026
Mg5 -0.00638 -0.00209 -0.00107
Mg6 -0.00011 -0.00054 -0.00085
Mg7 -0.00096 -0.00202 0.00038
Mg8 -0.00001 0.00077 -0.00066
S1 -0.00185 0.00496 0.00816
S2 -0.00052 -0.00186 -0.00011
S3 0.00093 0.00108 -0.00033
S4 0.00061 -0.00082 -0.00013
Ca1 0.01114 -0.00378 0.01900
Ca2 -0.00067 -0.00006 0.00059
Ca3 -0.00047 0.00000 -0.00093
Ca4 -0.00061 -0.00172 0.00075
Ca5 -0.00116 0.00069 -0.00372
Ca6 0.00476 0.00097 -0.00036
Ca7 0.00077 0.00144 -0.00080
Ca8 0.00036 0.00085 -0.00168
Ca9 -0.00008 0.00179 0.00407
Ca10 0.00158 0.00079 -0.00100

H14 moved by -0.00279 -0.00334 -0.01435
H1 0.00066 0.00060 -0.00085
H2 0.00446 0.00597 -0.00046
H3 0.00151 -0.00193 0.00319
H4 0.00033 -0.00118 -0.00150
H5 -0.00031 0.00039 -0.00093
H6 0.00007 -0.00042 0.00046
H7 -0.00042 -0.00098 0.00010
H8 -0.00097 0.00043 -0.00143
H9 -0.00008 0.00031 0.00004
H10 -0.00185 -0.00791 -0.00631
H11 0.00018 -0.00028 -0.00139
H12 -0.00022 -0.00014 0.00255
H13 0.00053 0.00286 -0.00119
H14 0.00739 0.00438 0.05130
H15 0.00028 0.00036 0.00024
H16 -0.00024 0.00010 -0.00032
H17 -0.00029 -0.00017 0.00221
H18 -0.00030 -0.00063 -0.00175
H19 0.00052 0.00023 -0.00110
H20 -0.00030 -0.00081 0.00068
H21 0.00039 0.00032 -0.00129
H22 0.00001 -0.00005 -0.00017
H23 -0.00013 0.00167 -0.00104
H24 -0.00416 0.00209 0.00296
H25 0.00084 0.00050 -0.00016
H26 0.00034 0.00034 0.00339
H27 -0.00102 0.00239 0.00105
H28 -0.00118 0.00033 0.00300
Mg1 0.00246 -0.00378 -0.01179
Mg2 -0.00107 0.00047 -0.00097
Mg3 -0.00073 0.00193 0.00002
Mg4 0.00025 -0.00281 0.00302
Mg5 0.00631 -0.00026 0.00132
Mg6 0.00120 0.00061 -0.00021
Mg7 0.00079 0.00070 0.00064
Mg8 -0.00047 -0.00106 0.00233
S1 0.00192 -0.00218 -0.00964
S2 -0.00091 -0.00130 0.00028
S3 -0.00043 -0.00096 -0.00142
S4 0.00098 -0.00070 -0.00010
Ca1 -0.01271 0.00294 -0.02335
Ca2 -0.00005 0.00225 -0.00556
Ca3 -0.00043 0.00121 0.00177
Ca4 0.00096 -0.00098 -0.00359
Ca5 0.00032 -0.00092 0.00445
Ca6 -0.00477 -0.00149 -0.00381
Ca7 -0.00012 0.00119 -0.00300
Ca8 0.00047 0.00087 0.00233
Ca9 0.00015 -0.00409 -0.00703
Ca10 -0.00016 -0.00039 0.00301

H15 moved by 0.01500 0.00000 0.00000
H1 0.00174 0.00055 -0.00048
H2 0.00009 0.00009 0.00044
H3 0.00005 0.00007 0.00108
H4 0.00122 -0.00055 -0.00027
H5 -0.00017 0.00073 -0.00012
H6 0.00143 0.00008 -0.00018
H7 0.00544 -0.00309 -0.00569
H8 -0.00099 0.00109 0.00002
H9 0.00173 0.00045 0.00047
H10 0.00006 0.00026 -0.00016
H11 0.00087 -0.00040 -0.00018
H12 -0.00020 0.00051 0.00173
H13 -0.00050 0.00087 0.00013
H14 -0.00019 -0.00003 0.00117
H15 -0.03584 0.00441 0.00109
H16 -0.00153 0.00046 -0.00107
H17 0.00015 -0.00008 0.00143
H18 -0.00087 -0.00020 -0.00099
H19 0.00010 -0.00072 -0.00026
H20 -0.00124 -0.00018 0.00053
H21 0.00439 0.00135 0.00458
H22 -0.00005 -0.00047 -0.00028
H23 0.00114 0.00324 -0.00128
H24 -0.00015 -0.00030 0.00061
H25 0.00180 -0.00115 0.00168
H26 0.00066 0.00027 0.00266
H27 0.00045 0.00145 0.00038
H28 0.00045 -0.00005 0.00136
Mg1 -0.00047 -0.00022 -0.00062
Mg2 -0.00506 -0.00011 -0.00114
Mg3 -0.00141 0.00030 0.00040
Mg4 -0.00354 -0.00220 0.00166
Mg5 0.00028 -0.00132 0.00024
Mg6 0.00869 -0.00145 -0.00217
Mg7 0.00139 -0.00080 0.00038
Mg8 0.00479 -0.00116 0.00331
S1 -0.00030 0.00179 -0.00064
S2 0.00217 -0.00304 -0.00567
S3 0.00068 -0.00010 -0.00087
S4 0.00433 0.00094 0.00547
Ca1 -0.00016 -0.00107 -0.00103
Ca2 0.00086 0.00064 -0.00342
Ca3 0.00309 -0.00079 -0.00082
Ca4 -0.00048 -0.00098 -0.00127
Ca5 -0.00018 -0.00079 0.00016
Ca6 -0.00010 0.00028 -0.00281
Ca7 -0.00101 0.00160 -0.00144
Ca8 0.00520 0.00050 0.00249
Ca9 0.00058 -0.00164 -0.00180
Ca10 0.00062 0.00096 0.00119

H15 moved by -0.01500 0.00000 0.00000
H1 -0.00146 0.00008 -0.00033
H2 -0.00019 0.00098 -0.00057
H3 -0.00005 0.00002 0.00142
H4 -0.00154 -0.00081 -0.00068
H5 0.00020 -0.00037 0.00013
H6 -0.00169 -0.00019 0.00032
H7 -0.00624 0.00131 0.00639
H8 0.00082 0.00025 0.00007
H9 -0.00212 0.00018 0.00068
H10 0.00036 -0.00032 -0.00024
H11 -0.00136 0.00011 -0.00041
H12 0.00044 0.00047 0.00139
H13 0.00050 0.00088 -0.00012
H14 0.00021 -0.00004 0.00096
H15 0.03653 -0.00489 0.00084
H16 0.00109 -0.00041 0.00070
H17 0.00023 -0.00001 0.00116
H18 0.00100 -0.00068 -0.00083
H19 0.00028 0.00081 -0.00011
H20 0.00118 -0.00030 0.00030
H21 -0.00371 -0.00071 -0.00643
H22 -0.00040 0.00041 -0.00003
H23 -0.00161 -0.00087 0.00234
H24 -0.00017 -0.00028 0.00065
H25 -0.00088 0.00178 -0.00066
H26 -0.00073 0.00020 0.00254
H27 -0.00082 0.00155 0.00037
H28 -0.00005 0.00014 0.00128
Mg1 -0.00002 -0.00093 -0.00029
Mg2 0.00422 0.00029 -0.00204
Mg3 0.00181 0.00068 0.00048
Mg4 0.00334 -0.00232 0.00161
Mg5 -0.00028 -0.00104 -0.00003
Mg6 -0.00764 0.00167 0.00120
Mg7 -0.00157 -0.00054 0.00065
Mg8 -0.00534 0.00116 -0.00200
S1 0.00034 0.00103 -0.00074
S2 -0.00358 -0.00012 0.00587
S3 -0.00017 0.00023 -0.00089
S4 -0.00273 -0.00245 -0.00567
Ca1 -0.00054 -0.00016 -0.00228
Ca2 -0.00160 0.00152 -0.00155
Ca3 -0.00347 0.00238 0.00154
Ca4 0.00083 -0.00171 -0.00154
Ca5 -0.00069 0.00054 0.00060
Ca6 0.00006 -0.00080 -0.00128
Ca7 0.00167 0.00103 -0.00235
Ca8 -0.00480 0.00164 -0.00206
Ca9 -0.00049 -0.00085 -0.00118
Ca10 0.00081 -0.00057 0.00083

H15 moved by 0.00303 0.01469 0.00000
H1 0.00044 -0.00082 -0.00102
H2 -0.00036 0.00065 -0.00054
H3 0.00003 0.00001 0.00143
H4 0.00021 0.00002 0.00042
H5 0.00041 0.00186 -0.00016
H6 0.00027 -0.00023 0.00059
H7 -0.00311 -0.00157 0.00190
H8 -0.00069 0.00649 0.00253
H9 0.00003 -0.00084 0.00061
H10 0.00075 0.00076 0.00012
H11 -0.00023 0.00024 0.00005
H12 -0.00001 0.00040 0.00163
H13 -0.00017 0.00072 -0.00055
H14 -0.00008 0.00034 0.00099
H15 -0.00267 -0.05742 0.01849
H16 0.00104 0.00138 -0.00635
H17 0.00017 -0.00011 0.00140
H18 -0.00006 0.00537 -0.00063
H19 -0.00003 0.00088 -0.00054
H20 -0.00036 -0.00090 0.00117
H21 0.00331 -0.00046 0.00225
H22 -0.00078 0.00077 0.00018
H23 0.00297 0.00354 -0.00197
H24 0.00000 0.00013 0.00043
H25 -0.00135 0.00109 -0.00055
H26 0.00015 0.00030 0.00270
H27 0.00001 0.00126 -0.00021
H28 0.00025 0.00034 0.00126
Mg1 -0.00020 -0.00149 -0.00034
Mg2 -0.00091 0.00110 -0.00150
Mg3 -0.00012 -0.00019 -0.00004
Mg4 -0.00112 -0.00008 0.00205
Mg5 -0.00007 -0.00289 -0.00092
Mg6 0.00114 0.01354 0.00659
Mg7 0.00020 -0.00174 -0.00187
Mg8 -0.00057 0.02036 -0.02359
S1 0.00025 0.00285 -0.00065
S2 -0.00155 -0.00261 0.00151
S3 0.00007 0.00139 -0.00068
S4 0.00270 -0.00109 0.00305
Ca1 -0.00020 -0.00108 -0.00061
Ca2 -0.00019 0.00121 -0.00364
Ca3 -0.00078 0.00527 -0.00081
Ca4 -0.00015 -0.00107 -0.00118
Ca5 -0.00112 -0.00335 0.00088
Ca6 -0.00007 -0.00064 -0.00135
Ca7 0.00009 0.00176 -0.00277
Ca8 0.00054 0.00730 -0.00023
Ca9 0.00040 -0.00106 -0.00109
Ca10 0.00152 -0.00167 0.00157

H15 moved by -0.00303 -0.01469 0.00000
H1 -0.00016 0.00142 0.00020
H2 0.00026 0.00041 0.00042
H3 -0.00004 0.00009 0.00107
H4 -0.00052 -0.00139 -0.00137
H5 -0.00037 -0.00152 0.00017
H6 -0.00052 0.00012 -0.00043
H7 0.00221 -0.00014 -0.00110
H8 0.00052 -0.00533 -0.00251
H9 -0.00042 0.00149 0.00054
H10 -0.00035 -0.00082 -0.00053
H11 -0.00027 -0.00050 -0.00065
H12 0.00026 0.00057 0.00150
H13 0.00017 0.00104 0.00057
H14 0.00009 -0.00043 0.00114
H15 0.00286 0.05786 -0.01726
H16 -0.00146 -0.00131 0.00590
H17 0.00021 0.00003 0.00119
H18 0.00019 -0.00613 -0.00119
H19 0.00040 -0.00081 0.00017
H20 0.00030 0.00042 -0.00034
H21 -0.00259 0.00115 -0.00403
H22 0.00033 -0.00083 -0.00050
H23 -0.00349 -0.00118 0.00307
H24 -0.00032 -0.00071 0.00082
H25 0.00229 -0.00045 0.00157
H26 -0.00022 0.00016 0.00250
H27 -0.00039 0.00174 0.00096
H28 0.00016 -0.00024 0.00138
Mg1 -0.00030 0.00035 -0.00057
Mg2 0.00007 -0.00093 -0.00166
Mg3 0.00053 0.00119 0.00093
Mg4 0.00093 -0.00448 0.00123
Mg5 0.00007 0.00056 0.00117
Mg6 0.00006 -0.01359 -0.00819
Mg7 -0.00038 0.00042 0.00288
Mg8 0.00027 -0.02066 0.02616
S1 -0.00020 -0.00003 -0.00071
S2 0.00017 -0.00057 -0.00141
S3 0.00042 -0.00127 -0.00106
S4 -0.00114 -0.00044 -0.00332
Ca1 -0.00050 -0.00015 -0.00271
Ca2 -0.00055 0.00093 -0.00134
Ca3 0.00033 -0.00373 0.00154
Ca4 0.00050 -0.00160 -0.00164
Ca5 0.00028 0.00311 -0.00013
Ca6 0.00002 0.00011 -0.00274
Ca7 0.00056 0.00084 -0.00102
Ca8 0.00011 -0.00543 0.00080
Ca9 -0.00029 -0.00140 -0.00190
Ca10 -0.00011 0.00207 0.00043

H15 moved by 0.00279 0.00334 0.01435
H1 -0.00003 -0.00041 -0.00084
H2 0.00069 -0.00040 0.00058
H3 0.00009 -0.00011 0.00184
H4 0.00012 -0.00064 -0.00145
H5 -0.00005 0.00052 -0.00028
H6 0.00056 0.00025 0.00161
H7 -0.00392 -0.00042 0.00151
H8 -0.00049 0.00383 -0.00014
H9 0.00023 0.00016 -0.00057
H10 0.00039 0.00029 0.00009
H11 -0.00018 0.00023 -0.00114
H12 0.00021 0.00087 0.00242
H13 -0.00005 0.00041 0.00077
H14 -0.00006 -0.00043 0.00163
H15 -0.00536 0.00684 -0.10570
H16 -0.00316 -0.00604 0.00766
H17 0.00012 -0.00017 0.00189
H18 -0.00008 0.00250 -0.00187
H19 -0.00001 -0.00021 -0.00057
H20 -0.00036 0.00039 0.00227
H21 0.00607 0.00114 0.00407
H22 -0.00042 0.00018 0.00015
H23 -0.00111 0.00072 -0.00014
H24 -0.00044 -0.00054 0.00135
H25 0.00171 -0.00079 0.00050
H26 -0.00002 0.00116 0.00408
H27 -0.00009 0.00109 0.00076
H28 0.00032 -0.00024 0.00194
Mg1 -0.00034 0.00008 -0.00104
Mg2 -0.00151 -0.00055 -0.00083
Mg3 -0.00005 -0.00169 0.00145
Mg4 -0.00071 -0.00139 0.00348
Mg5 0.00018 -0.00115 -0.00074
Mg6 0.00076 0.01438 0.02429
Mg7 0.00011 -0.00306 -0.00062
Mg8 0.00392 -0.02496 0.04601
S1 0.00014 0.00194 -0.00064
S2 -0.00536 0.00031 0.00564
S3 0.00014 0.00038 -0.00090
S4 0.00661 0.00183 0.00642
Ca1 -0.00034 0.00005 -0.00231
Ca2 -0.00039 0.00060 -0.00577
Ca3 0.00017 0.00160 0.00717
Ca4 -0.00019 -0.00154 -0.00340
Ca5 -0.00085 -0.00093 0.00178
Ca6 -0.00003 0.00055 -0.00307
Ca7 0.00026 0.00190 -0.00449
Ca8 0.00151 0.00289 0.00680
Ca9 0.00016 -0.00148 -0.00398
Ca10 0.00116 0.00009 0.00233

H15 moved by -0.00279 -0.00334 -0.01435
H1 0.00031 0.00104 0.00004
H2 -0.00080 0.00147 -0.00069
H3 -0.00010 0.00020 0.00066
H4 -0.00044 -0.00073 0.00048
H5 0.00009 -0.00017 0.00030
H6 -0.00082 -0.00036 -0.00147
H7 0.00308 -0.00131 -0.00073
H8 0.00031 -0.00256 0.00023
H9 -0.00061 0.00049 0.00171
H10 0.00002 -0.00035 -0.00048
H11 -0.00031 -0.00050 0.00055
H12 0.00003 0.00010 0.00070
H13 0.00005 0.00134 -0.00075
H14 0.00007 0.00035 0.00049
H15 0.00580 -0.00313 0.10746
H16 0.00279 0.00624 -0.00817
H17 0.00027 0.00008 0.00070
H18 0.00021 -0.00335 0.00003
H19 0.00038 0.00029 0.00021
H20 0.00030 -0.00086 -0.00143
H21 -0.00548 -0.00050 -0.00593
H22 -0.00003 -0.00024 -0.00046
H23 0.00064 0.00168 0.00117
H24 0.00012 -0.00004 -0.00010
H25 -0.00079 0.00143 0.00050
H26 -0.00005 -0.00069 0.00112
H27 -0.00028 0.00190 -0.00002
H28 0.00008 0.00033 0.00070
Mg1 -0.00015 -0.00122 0.00011
Mg2 0.00069 0.00073 -0.00236
Mg3 0.00045 0.00264 -0.00053
Mg4 0.00050 -0.00313 -0.00019
Mg5 -0.00019 -0.00120 0.00096
Mg6 0.00061 -0.01574 -0.02747
Mg7 -0.00028 0.00170 0.00165
Mg8 -0.00438 0.02301 -0.04264
S1 -0.00010 0.00089 -0.00075
S2 0.00388 -0.00345 -0.00543
S3 0.00037 -0.00025 -0.00087
S4 -0.00491 -0.00330 -0.00655
Ca1 -0.00035 -0.00128 -0.00099
Ca2 -0.00035 0.00157 0.00079
Ca3 -0.00111 -0.00043 -0.00631
Ca4 0.00054 -0.00116 0.00058
Ca5 0.00000 0.00068 -0.00103
Ca6 -0.00002 -0.00107 -0.00101
Ca7 0.00040 0.00073 0.00069
Ca8 -0.00067 -0.00120 -0.00615
Ca9 -0.00005 -0.00099 0.00099
Ca10 0.00026 0.00031 -0.00031

H16 moved by 0.01500 0.00000 0.00000
H1 0.00397 0.00007 -0.00026
H2 0.00623 -0.00269 0.00350
H3 -0.00001 0.00003 0.00117
H4 0.00176 -0.00073 -0.00081
H5 0.00021 0.00149 0.00040
H6 0.00066 -0.00014 0.00002
H7 0.00289 -0.00565 0.00280
H8 -0.00090 0.00103 0.00005
H9 0.00145 0.00033 0.00106
H10 -0.00014 0.00018 -0.00026
H11 0.00061 -0.00033 -0.00030
H12 0.00009 0.00061 0.00202
H13 -0.00015 0.00086 0.00006
H14 -0.00063 -0.00021 0.00127
H15 -0.00096 0.00192 -0.00257
H16 -0.04052 -0.00136 -0.01743
H17 0.00022 0.00028 0.00128
H18 -0.00097 -0.00048 -0.00152
H19 0.00007 -0.00079 -0.00046
H20 -0.00144 0.00035 0.00077
H21 0.00475 0.00385 -0.00142
H22 0.00003 -0.00021 -0.00029
H23 0.00006 0.00137 0.00045
H24 0.00038 0.00129 -0.00174
H25 0.00043 0.00020 0.00072
H26 0.00000 0.00021 0.00211
H27 -0.00004 0.00147 0.00048
H28 0.00130 -0.00053 0.00209
Mg1 -0.00012 0.00151 -0.00079
Mg2 -0.00434 0.00039 -0.00091
Mg3 0.00001 0.00043 0.00049
Mg4 -0.00063 -0.00207 0.00123
Mg5 -0.00003 -0.00290 0.00046
Mg6 0.00932 -0.00022 -0.00060
Mg7 0.00010 -0.00062 0.00050
Mg8 0.00037 -0.00053 0.00137
S1 -0.00013 0.00124 -0.00034
S2 -0.00018 -0.00161 -0.00040
S3 0.00055 0.00011 -0.00079
S4 0.00017 -0.00110 0.00065
Ca1 -0.00021 -0.00051 -0.00188
Ca2 -0.00014 0.00070 -0.00305
Ca3 0.01309 0.00082 0.00953
Ca4 -0.00320 -0.00205 -0.00071
Ca5 0.00009 -0.00034 0.00041
Ca6 -0.00009 -0.00036 -0.00177
Ca7 0.00017 0.00159 -0.00158
Ca8 -0.00020 0.00329 0.00326
Ca9 0.00584 -0.00101 0.00110
Ca10 0.00023 0.00081 0.00064

H16 moved by -0.01500 0.00000 0.00000
H1 -0.00367 0.00054 -0.00053
H2 -0.00637 0.00380 -0.00365
H3 0.00001 0.00006 0.00133
H4 -0.00209 -0.00063 -0.00015
H5 -0.00018 -0.00114 -0.00040
H6 -0.00092 0.00003 0.00012
H7 -0.00374 0.00387 -0.00203
H8 0.00073 0.00025 0.00001
H9 -0.00184 0.00031 0.00010
H10 0.00055 -0.00025 -0.00015
H11 -0.00110 0.00004 -0.00029
H12 0.00017 0.00036 0.00111
H13 0.00015 0.00089 -0.00004
H14 0.00064 0.00012 0.00087
H15 0.00167 -0.00117 0.00385
H16 0.04004 0.00118 0.01589
H17 0.00016 -0.00036 0.00132
H18 0.00111 -0.00036 -0.00032
H19 0.00031 0.00087 0.00008
H20 0.00139 -0.00078 0.00010
H21 -0.00411 -0.00324 -0.00037
H22 -0.00048 0.00014 -0.00002
H23 -0.00053 0.00101 0.00061
H24 -0.00071 -0.00185 0.00297
H25 0.00049 0.00044 0.00029
H26 -0.00008 0.00026 0.00309
H27 -0.00033 0.00153 0.00027
H28 -0.00090 0.00064 0.00055
Mg1 -0.00038 -0.00265 -0.00013
Mg2 0.00351 -0.00021 -0.00225
Mg3 0.00040 0.00055 0.00039
Mg4 0.00043 -0.00247 0.00204
Mg5 0.00004 0.00055 -0.00024
Mg6 -0.00822 0.00029 -0.00044
Mg7 -0.00027 -0.00072 0.00053
Mg8 -0.00084 0.00023 0.00035
S1 0.00017 0.00158 -0.00102
S2 -0.00123 -0.00155 0.00056
S3 -0.00004 0.00001 -0.00097
S4 0.00141 -0.00042 -0.00087
Ca1 -0.00049 -0.00072 -0.00143
Ca2 -0.00062 0.00145 -0.00193
Ca3 -0.01343 0.00052 -0.00799
Ca4 0.00351 -0.00063 -0.00208
Ca5 -0.00095 0.00009 0.00034
Ca6 0.00005 -0.00016 -0.00232
Ca7 0.00051 0.00102 -0.00222
Ca8 0.00055 -0.00151 -0.00235
Ca9 -0.00565 -0.00144 -0.00393
Ca10 0.00120 -0.00041 0.00138

H16 moved by 0.00303 0.01469 0.00000
H1 0.00114 -0.00129 -0.00029
H2 -0.00324 -0.00100 -0.00166
H3 -0.00002 0.00062 0.00106
H4 0.00031 -0.00082 -0.00027
H5 0.00167 0.00268 0.00112
H6 0.00023 -0.00034 0.00082
H7 -0.00503 0.00199 -0.00217
H8 0.00007 0.00305 -0.00032
H9 -0.00012 -0.00084 0.00022
H10 0.00014 0.00135 -0.00041
H11 -0.00044 0.00070 -0.00093
H12 0.00020 -0.00025 0.00170
H13 -0.00003 0.00118 -0.00013
H14 -0.00023 0.00038 0.00098
H15 0.00051 0.00194 -0.00662
H16 -0.00955 -0.03730 0.00368
H17 0.00025 0.00130 0.00134
H18 -0.00023 -0.00013 0.00247
H19 -0.00026 0.00042 -0.00028
H20 0.00064 0.00479 0.00520
H21 0.00579 0.00292 -0.00168
H22 -0.00011 0.00102 -0.00036
H23 0.00002 0.00169 0.00008
H24 0.00129 0.00086 -0.00253
H25 0.00012 0.00090 -0.00023
H26 -0.00012 -0.00067 0.00267
H27 -0.00018 0.00174 0.00022
H28 0.00040 0.00060 0.00100
Mg1 0.00064 -0.00235 -0.00009
Mg2 -0.00094 0.00083 -0.00184
Mg3 0.00012 0.00108 0.00000
Mg4 0.00001 -0.00219 0.00233
Mg5 -0.00119 -0.00542 0.00080
Mg6 0.00214 0.00693 0.00105
Mg7 0.00001 -0.00001 -0.00093
Mg8 -0.00025 -0.00083 0.00276
S1 0.00032 0.00186 -0.00022
S2 -0.00044 -0.00229 -0.00003
S3 0.00004 0.00052 -0.00079
S4 0.00039 -0.00159 0.00066
Ca1 -0.00032 -0.00114 -0.00107
Ca2 -0.00149 -0.00004 -0.00358
Ca3 0.00448 0.00853 0.00484
Ca4 -0.00060 0.00072 -0.00062
Ca5 -0.00009 -0.00289 -0.00007
Ca6 0.00001 -0.00117 -0.00086
Ca7 0.00151 0.00027 -0.00294
Ca8 0.00130 0.00804 0.00000
Ca9 0.00082 0.00535 -0.00501
Ca10 0.00032 -0.00170 0.00092

H16 moved by -0.00303 -0.01469 0.00000
H1 -0.00087 0.00192 -0.00051
H2 0.00317 0.00202 0.00156
H3 0.00002 -0.00053 0.00143
H4 -0.00063 -0.00056 -0.00069
H5 -0.00160 -0.00231 -0.00108
H6 -0.00049 0.00023 -0.00067
H7 0.00422 -0.00372 0.00292
H8 -0.00024 -0.00177 0.00040
H9 -0.00027 0.00149 0.00092
H10 0.00027 -0.00140 0.00001
H11 -0.00006 -0.00098 0.00034
H12 0.00005 0.00123 0.00143
H13 0.00003 0.00057 0.00015
H14 0.00024 -0.00047 0.00115
H15 0.00018 -0.00120 0.00801
H16 0.00922 0.03929 -0.00467
H17 0.00013 -0.00139 0.00124
H18 0.00036 -0.00073 -0.00428
H19 0.00062 -0.00035 -0.00009
H20 -0.00070 -0.00532 -0.00444
H21 -0.00518 -0.00229 -0.00011
H22 -0.00034 -0.00109 0.00005
H23 -0.00050 0.00069 0.00097
H24 -0.00160 -0.00144 0.00375
H25 0.00080 -0.00026 0.00124
H26 0.00005 0.00114 0.00253
H27 -0.00019 0.00126 0.00053
H28 0.00001 -0.00050 0.00165
Mg1 -0.00111 0.00122 -0.00082
Mg2 0.00012 -0.00068 -0.00133
Mg3 0.00028 -0.00010 0.00090
Mg4 -0.00020 -0.00235 0.00095
Mg5 0.00116 0.00304 -0.00056
Mg6 -0.00123 -0.00855 -0.00187
Mg7 -0.00019 -0.00132 0.00196
Mg8 -0.00022 0.00053 -0.00105
S1 -0.00027 0.00096 -0.00114
S2 -0.00099 -0.00086 0.00018
S3 0.00047 -0.00039 -0.00096
S4 0.00121 0.00008 -0.00091
Ca1 -0.00038 -0.00009 -0.00225
Ca2 0.00076 0.00219 -0.00140
Ca3 -0.00532 -0.00734 -0.00393
Ca4 0.00094 -0.00341 -0.00221
Ca5 -0.00076 0.00263 0.00079
Ca6 -0.00006 0.00065 -0.00323
Ca7 -0.00086 0.00235 -0.00086
Ca8 -0.00047 -0.00631 0.00065
Ca9 -0.00068 -0.00789 0.00223
Ca10 0.00110 0.00211 0.00109

H16 moved by 0.00279 0.00334 0.01435
H1 0.00080 0.00001 -0.00195
H2 0.00260 -0.00162 -0.00048
H3 0.00012 -0.00009 0.00131
H4 0.00060 0.00061 0.00014
H5 0.00059 0.00143 -0.00032
H6 0.00012 -0.00004 -0.00005
H7 -0.00081 -0.00145 -0.00112
H8 -0.00019 0.00055 -0.00080
H9 0.00008 -0.00055 0.00025
H10 0.00016 0.00036 -0.00080
H11 -0.00013 -0.00015 -0.00061
H12 0.00122 0.00101 0.00271
H13 -0.00001 0.00073 0.00056
H14 0.00038 -0.00154 0.00142
H15 -0.00066 -0.00491 0.00801
H16 -0.02424 -0.00172 -0.07244
H17 0.00016 0.00045 0.00164
H18 -0.00035 0.00093 0.00249
H19 -0.00009 0.00038 -0.00091
H20 0.00072 0.00507 0.00310
H21 0.00269 0.00149 -0.00223
H22 -0.00022 0.00028 -0.00062
H23 -0.00070 0.00076 0.00099
H24 -0.00104 -0.00145 0.00036
H25 0.00088 -0.00010 0.00098
H26 -0.00107 0.00079 0.00411
H27 -0.00019 0.00144 0.00082
H28 0.00025 -0.00021 0.00182
Mg1 -0.00030 0.00039 0.00073
Mg2 -0.00129 0.00038 -0.00062
Mg3 0.00030 -0.00009 -0.00140
Mg4 -0.00013 -0.00199 0.00131
Mg5 -0.00005 -0.00147 0.00216
Mg6 0.00168 0.00008 0.00943
Mg7 -0.00027 -0.00139 -0.00255
Mg8 -0.00030 0.00111 -0.00119
S1 0.00018 0.00139 0.00241
S2 -0.00158 -0.00141 0.00258
S3 0.00001 0.00043 0.00055
S4 0.00162 -0.00069 0.00313
Ca1 -0.00069 -0.00024 -0.00263
Ca2 -0.00151 0.00044 -0.00376
Ca3 0.00935 0.00272 0.01805
Ca4 0.00052 -0.00155 -0.00180
Ca5 -0.00038 -0.00169 0.00015
Ca6 0.00032 0.00017 -0.00335
Ca7 0.00151 0.00061 -0.00315
Ca8 0.00341 0.00153 0.00497
Ca9 0.00528 -0.00085 0.02583
Ca10 0.00064 -0.00034 0.00078

H16 moved by -0.00279 -0.00334 -0.01435
H1 -0.00051 0.00062 0.00113
H2 -0.00265 0.00268 0.00041
H3 -0.00013 0.00018 0.00119
H4 -0.00090 -0.00197 -0.00111
H5 -0.00056 -0.00108 0.00032
H6 -0.00037 -0.00007 0.00022
H7 -0.00009 -0.00023 0.00183
H8 0.00002 0.00073 0.00086
H9 -0.00047 0.00118 0.00088
H10 0.00025 -0.00042 0.00040
H11 -0.00037 -0.00011 0.00001
H12 -0.00100 -0.00004 0.00042
H13 0.00000 0.00102 -0.00054
H14 -0.00037 0.00148 0.00071
H15 0.00133 0.00557 -0.00662
H16 0.02322 0.00130 0.07296
H17 0.00022 -0.00054 0.00096
H18 0.00047 -0.00176 -0.00428
H19 0.00046 -0.00031 0.00054
H20 -0.00078 -0.00559 -0.00228
H21 -0.00195 -0.00081 0.00045
H22 -0.00023 -0.00035 0.00032
H23 0.00021 0.00162 0.00006
H24 0.00072 0.00087 0.00093
H25 0.00005 0.00074 0.00003
H26 0.00101 -0.00033 0.00108
H27 -0.00019 0.00155 -0.00007
H28 0.00016 0.00030 0.00083
Mg1 -0.00019 -0.00152 -0.00166
Mg2 0.00045 -0.00021 -0.00255
Mg3 0.00010 0.00107 0.00230
Mg4 -0.00006 -0.00254 0.00198
Mg5 0.00004 -0.00086 -0.00195
Mg6 -0.00058 0.00001 -0.01052
Mg7 0.00010 0.00005 0.00358
Mg8 -0.00017 -0.00141 0.00292
S1 -0.00013 0.00144 -0.00381
S2 0.00015 -0.00174 -0.00241
S3 0.00049 -0.00030 -0.00231
S4 -0.00002 -0.00082 -0.00336
Ca1 0.00001 -0.00099 -0.00069
Ca2 0.00078 0.00172 -0.00124
Ca3 -0.00932 -0.00134 -0.01634
Ca4 -0.00017 -0.00114 -0.00105
Ca5 -0.00047 0.00143 0.00061
Ca6 -0.00038 -0.00069 -0.00075
Ca7 -0.00086 0.00201 -0.00065
Ca8 -0.00268 0.00024 -0.00425
Ca9 -0.00542 -0.00133 -0.03073
Ca10 0.00078 0.00073 0.00125

H17 moved by 0.01500 0.00000 0.00000
H1 0.00024 0.00026 -0.00036
H2 0.00052 0.00046 -0.00004
H3 0.00240 0.00006 0.00133
H4 -0.00019 -0.00074 -0.00048
H5 -0.00078 0.00019 0.00001
H6 0.00143 -0.00004 0.00005
H7 -0.00043 -0.00063 0.00054
H8 -0.00056 0.00064 0.00000
H9 -0.00010 0.00034 0.00061
H10 0.00479 0.00133 -0.00578
H11 0.00024 -0.00013 -0.00035
H12 0.00011 -0.00007 0.00173
H13 0.00186 0.00143 0.00387
H14 0.00142 0.00124 0.00099
H15 0.00030 0.00033 0.00063
H16 -0.00017 0.00012 -0.00029
H17 -0.04578 -0.00157 0.00152
H18 0.00012 -0.00034 -0.00092
H19 0.00171 0.00003 -0.00022
H20 -0.00137 -0.00017 0.00037
H21 0.00036 0.00001 -0.00099
H22 0.00407 -0.00139 0.00524
H23 0.00047 0.00115 0.00053
H24 -0.00097 -0.00013 0.00068
H25 -0.00026 0.00039 0.00057
H26 -0.00022 0.00080 0.00251
H27 0.00133 0.00102 -0.00306
H28 0.00192 -0.00155 0.00148
Mg1 -0.00452 -0.00067 -0.00055
Mg2 -0.00108 0.00014 -0.00162
Mg3 0.00033 0.00054 0.00073
Mg4 -0.00006 -0.00269 0.00287
Mg5 0.00793 -0.00113 -0.00008
Mg6 0.00118 0.00003 -0.00049
Mg7 -0.00023 -0.00078 0.00024
Mg8 -0.00012 0.00056 -0.00043
S1 -0.00054 0.00151 -0.00042
S2 0.00119 -0.00168 -0.00001
S3 0.00004 -0.00006 -0.00119
S4 -0.00024 -0.00071 -0.00014
Ca1 -0.00239 -0.00066 -0.00155
Ca2 0.00787 -0.00221 -0.00230
Ca3 -0.00049 0.00046 0.00036
Ca4 0.00017 -0.00100 -0.00146
Ca5 -0.00024 -0.00032 0.00187
Ca6 0.00666 -0.00015 -0.00183
Ca7 0.01025 0.00606 -0.00263
Ca8 0.00048 0.00095 0.00039
Ca9 0.00041 -0.00151 -0.00146
Ca10 0.00097 0.00030 -0.00042

H17 moved by -0.01500 0.00000 0.00000
H1 0.00004 0.00038 -0.00044
H2 -0.00062 0.00060 -0.00008
H3 -0.00240 0.00001 0.00118
H4 -0.00013 -0.00063 -0.00048
H5 0.00081 0.00016 -0.00001
H6 -0.00168 -0.00006 0.00012
H7 -0.00041 -0.00111 0.00021
H8 0.00038 0.00063 0.00006
H9 -0.00029 0.00031 0.00054
H10 -0.00438 -0.00140 0.00541
H11 -0.00074 -0.00014 -0.00024
H12 0.00014 0.00106 0.00140
H13 -0.00186 0.00031 -0.00388
H14 -0.00141 -0.00134 0.00114
H15 0.00039 0.00036 0.00077
H16 -0.00023 0.00000 -0.00019
H17 0.04613 0.00003 0.00146
H18 0.00002 -0.00050 -0.00090
H19 -0.00134 0.00004 -0.00015
H20 0.00130 -0.00039 0.00045
H21 0.00033 0.00065 -0.00080
H22 -0.00452 0.00132 -0.00552
H23 -0.00095 0.00123 0.00052
H24 0.00066 -0.00038 0.00058
H25 0.00119 0.00025 0.00045
H26 0.00014 -0.00032 0.00269
H27 -0.00171 0.00197 0.00378
H28 -0.00150 0.00162 0.00116
Mg1 0.00403 -0.00047 -0.00037
Mg2 0.00023 0.00003 -0.00156
Mg3 0.00008 0.00043 0.00017
Mg4 -0.00012 -0.00184 0.00041
Mg5 -0.00793 -0.00102 0.00006
Mg6 -0.00007 0.00005 -0.00056
Mg7 0.00005 -0.00056 0.00080
Mg8 -0.00037 -0.00084 0.00212
S1 0.00059 0.00132 -0.00095
S2 -0.00261 -0.00147 0.00016
S3 0.00046 0.00019 -0.00056
S4 0.00184 -0.00083 -0.00007
Ca1 0.00169 -0.00056 -0.00175
Ca2 -0.00927 0.00497 -0.00279
Ca3 -0.00041 0.00073 0.00048
Ca4 0.00019 -0.00171 -0.00136
Ca5 -0.00062 0.00007 -0.00112
Ca6 -0.00670 -0.00022 -0.00218
Ca7 -0.00889 -0.00282 -0.00132
Ca8 0.00035 0.00076 0.00025
Ca9 -0.00033 -0.00096 -0.00152
Ca10 0.00045 0.00011 0.00244

H17 moved by 0.00303 0.01469 0.00000
H1 -0.00012 0.00103 -0.00075
H2 -0.00008 0.00123 -0.00050
H3 0.00043 -0.00141 0.00178
H4 -0.00008 -0.00023 -0.00064
H5 -0.00012 0.00010 -0.00065
H6 0.00004 0.00054 0.00115
H7 -0.00012 -0.00068 0.00104
H8 -0.00017 0.00011 0.00022
H9 -0.00013 0.00034 0.00041
H10 0.00224 -0.00138 -0.00215
H11 -0.00016 -0.00046 -0.00024
H12 -0.00024 0.00161 0.00136
H13 0.00067 -0.00017 0.00110
H14 0.00146 0.00086 0.00080
H15 0.00030 0.00028 0.00058
H16 0.00011 0.00135 -0.00010
H17 -0.01018 -0.06532 0.01150
H18 0.00000 0.00011 -0.00098
H19 0.00047 0.00023 -0.00037
H20 0.00014 0.00787 0.00291
H21 -0.00017 0.00062 -0.00008
H22 -0.00051 -0.00179 0.00005
H23 -0.00014 0.00088 0.00069
H24 -0.00024 0.00756 0.00046
H25 0.00038 -0.00031 0.00118
H26 0.00037 0.00219 0.00248
H27 -0.00027 0.00035 0.00005
H28 -0.00089 0.00033 0.00109
Mg1 -0.00100 0.00013 0.00002
Mg2 -0.00050 0.00032 -0.00223
Mg3 -0.00015 -0.00111 0.00063
Mg4 -0.00014 -0.00106 0.00193
Mg5 0.00155 0.01608 -0.01506
Mg6 0.00072 0.00023 -0.00345
Mg7 0.00026 -0.00239 0.00085
Mg8 -0.00014 0.00132 0.00066
S1 0.00082 0.00282 -0.00009
S2 -0.00029 -0.00149 -0.00150
S3 -0.00070 0.00116 -0.00034
S4 0.00062 0.00125 -0.00369
Ca1 -0.00067 0.00019 -0.00214
Ca2 -0.00139 0.00872 -0.00280
Ca3 -0.00058 -0.00021 0.00150
Ca4 0.00143 -0.00358 -0.00157
Ca5 -0.00039 0.00003 0.00074
Ca6 0.00140 0.01515 0.00605
Ca7 0.00583 0.01123 -0.00226
Ca8 0.00054 0.00014 0.00077
Ca9 -0.00100 -0.00509 -0.00109
Ca10 0.00077 0.00032 0.00069

H17 moved by -0.00303 -0.01469 0.00000
H1 0.00041 -0.00041 -0.00005
H2 -0.00002 -0.00015 0.00039
H3 -0.00043 0.00149 0.00073
H4 -0.00023 -0.00114 -0.00033
H5 0.00015 0.00026 0.00066
H6 -0.00029 -0.00066 -0.00099
H7 -0.00072 -0.00107 -0.00029
H8 0.00000 0.00115 -0.00016
H9 -0.00025 0.00031 0.00073
H10 -0.00177 0.00135 0.00170
H11 -0.00033 0.00018 -0.00036
H12 0.00048 -0.00064 0.00176
H13 -0.00063 0.00193 -0.00104
H14 -0.00147 -0.00094 0.00133
H15 0.00039 0.00041 0.00082
H16 -0.00052 -0.00123 -0.00037
H17 0.00998 0.06537 -0.00887
H18 0.00013 -0.00095 -0.00085
H19 -0.00010 -0.00014 -0.00001
H20 -0.00021 -0.00826 -0.00205
H21 0.00085 0.00003 -0.00171
H22 -0.00001 0.00174 -0.00042
H23 -0.00034 0.00150 0.00036
H24 -0.00006 -0.00825 0.00080
H25 0.00054 0.00096 -0.00017
H26 -0.00044 -0.00173 0.00271
H27 -0.00014 0.00266 0.00074
H28 0.00129 -0.00023 0.00155
Mg1 0.00051 -0.00131 -0.00097
Mg2 -0.00035 -0.00014 -0.00094
Mg3 0.00055 0.00209 0.00028
Mg4 -0.00006 -0.00347 0.00135
Mg5 -0.00148 -0.01862 0.01609
Mg6 0.00039 -0.00012 0.00238
Mg7 -0.00044 0.00105 0.00018
Mg8 -0.00034 -0.00159 0.00103
S1 -0.00078 0.00000 -0.00129
S2 -0.00112 -0.00167 0.00165
S3 0.00122 -0.00104 -0.00143
S4 0.00098 -0.00276 0.00343
Ca1 -0.00002 -0.00143 -0.00116
Ca2 0.00045 -0.00646 -0.00222
Ca3 -0.00033 0.00140 -0.00067
Ca4 -0.00110 0.00088 -0.00125
Ca5 -0.00046 -0.00028 0.00003
Ca6 -0.00142 -0.01620 -0.01082
Ca7 -0.00450 -0.00816 -0.00166
Ca8 0.00030 0.00156 -0.00014
Ca9 0.00112 0.00260 -0.00188
Ca10 0.00065 0.00009 0.00136

H17 moved by 0.00279 0.00334 0.01435
H1 0.00013 0.00029 -0.00036
H2 -0.00004 0.00050 -0.00045
H3 0.00036 0.00013 -0.00042
H4 -0.00035 -0.00091 0.00034
H5 -0.00011 -0.00040 0.00086
H6 0.00016 -0.00003 -0.00064
H7 -0.00020 -0.00034 0.00097
H8 -0.00015 0.00088 0.00083
H9 -0.00029 0.00051 0.00106
H10 -0.00526 -0.00136 0.00304
H11 -0.00024 0.00023 0.00076
H12 -0.00003 0.00042 0.00097
H13 0.00301 0.00114 0.00294
H14 0.00068 0.00050 0.00001
H15 0.00045 0.00040 0.00121
H16 -0.00015 0.00041 0.00012
H17 -0.00849 -0.00390 -0.07246
H18 0.00027 -0.00059 -0.00001
H19 0.00046 -0.00098 0.00123
H20 -0.00003 0.00548 0.00003
H21 -0.00001 0.00072 -0.00052
H22 0.00668 -0.00184 0.00506
H23 -0.00006 0.00136 0.00139
H24 -0.00027 -0.00097 -0.00095
H25 0.00030 0.00047 0.00217
H26 0.00013 0.00030 0.00190
H27 -0.00231 0.00152 0.00189
H28 -0.00003 0.00003 0.00031
Mg1 -0.00094 0.00200 0.00255
Mg2 -0.00048 -0.00087 -0.00177
Mg3 0.00073 0.00068 0.00056
Mg4 0.00042 -0.00214 -0.00038
Mg5 0.00131 -0.01582 0.03118
Mg6 0.00067 -0.00118 -0.00253
Mg7 -0.00062 -0.00063 0.00059
Mg8 -0.00078 0.00042 -0.00136
S1 0.00101 0.00234 0.00037
S2 -0.00027 -0.00246 -0.00028
S3 -0.00086 0.00119 0.00016
S4 0.00061 -0.00341 0.00267
Ca1 -0.00074 -0.00106 -0.00066
Ca2 0.00110 0.00175 0.00376
Ca3 -0.00049 0.00070 -0.00081
Ca4 0.00016 -0.00146 -0.00070
Ca5 -0.00076 -0.00016 -0.00224
Ca6 0.00145 0.01384 0.01633
Ca7 0.00201 0.00357 0.00420
Ca8 0.00047 0.00131 -0.00032
Ca9 0.00025 -0.00251 -0.00027
Ca10 0.00112 -0.00008 -0.00234

H17 moved by -0.00279 -0.00334 -0.01435
H1 0.00015 0.00034 -0.00045
H2 -0.00006 0.00057 0.00033
H3 -0.00037 -0.00004 0.00291
H4 0.00003 -0.00046 -0.00130
H5 0.00014 0.00075 -0.00086
H6 -0.00042 -0.00009 0.00078
H7 -0.00064 -0.00140 -0.00022
H8 -0.00003 0.00039 -0.00076
H9 -0.00009 0.00014 0.00009
H10 0.00564 0.00129 -0.00345
H11 -0.00025 -0.00050 -0.00135
H12 0.00027 0.00055 0.00217
H13 -0.00304 0.00060 -0.00293
H14 -0.00066 -0.00057 0.00212
H15 0.00023 0.00029 0.00018
H16 -0.00026 -0.00029 -0.00060
H17 0.00892 0.00614 0.07479
H18 -0.00014 -0.00025 -0.00182
H19 -0.00008 0.00105 -0.00160
H20 -0.00004 -0.00592 0.00077
H21 0.00070 -0.00006 -0.00129
H22 -0.00704 0.00174 -0.00532
H23 -0.00043 0.00102 -0.00034
H24 -0.00005 0.00047 0.00221
H25 0.00063 0.00017 -0.00116
H26 -0.00020 0.00017 0.00331
H27 0.00194 0.00148 -0.00113
H28 0.00041 0.00009 0.00233
Mg1 0.00043 -0.00313 -0.00344
Mg2 -0.00036 0.00103 -0.00139
Mg3 -0.00032 0.00031 0.00033
Mg4 -0.00062 -0.00241 0.00365
Mg5 -0.00140 0.01228 -0.02969
Mg6 0.00044 0.00124 0.00147
Mg7 0.00045 -0.00069 0.00043
Mg8 0.00031 -0.00072 0.00306
S1 -0.00097 0.00047 -0.00174
S2 -0.00116 -0.00069 0.00045
S3 0.00138 -0.00108 -0.00192
S4 0.00099 0.00192 -0.00292
Ca1 0.00005 -0.00017 -0.00268
Ca2 -0.00177 0.00036 -0.00873
Ca3 -0.00041 0.00050 0.00165
Ca4 0.00020 -0.00123 -0.00212
Ca5 -0.00010 -0.00009 0.00300
Ca6 -0.00148 -0.01548 -0.02141
Ca7 -0.00141 -0.00101 -0.00800
Ca8 0.00036 0.00042 0.00096
Ca9 -0.00015 0.00003 -0.00271
Ca10 0.00031 0.00049 0.00436

H18 moved by 0.01500 0.00000 0.00000
H1 0.00205 0.00018 -0.00092
H2 -0.00011 0.00079 0.00089
H3 -0.00009 0.00015 0.00097
H4 0.00187 -0.00066 -0.00055
H5 0.00235 0.00226 -0.00258
H6 -0.00003 -0.00007 -0.00003
H7 -0.00038 -0.00125 0.00016
H8 -0.00034 0.00104 -0.00005
H9 0.00130 0.00016 0.00055
H10 -0.00045 0.00007 -0.00017
H11 -0.00031 -0.00049 -0.00030
H12 -0.00033 0.00055 0.00167
H13 -0.00026 0.00107 0.00017
H14 -0.00032 0.00010 0.00148
H15 -0.00059 0.00044 0.00073
H16 -0.00125 -0.00001 -0.00044
H17 0.00024 -0.00012 0.00152
H18 -0.05023 0.00121 -0.00106
H19 0.00232 -0.00215 0.00226
H20 -0.00012 -0.00026 0.00049
H21 0.00018 0.00089 -0.00074
H22 0.00081 -0.00002 -0.00020
H23 -0.00050 0.00136 0.00057
H24 -0.00009 -0.00043 0.00021
H25 0.00078 0.00015 0.00046
H26 0.00036 0.00021 0.00263
H27 0.00038 0.00120 0.00026
H28 0.00024 -0.00014 0.00114
Mg1 0.00007 -0.00018 -0.00168
Mg2 -0.00087 0.00026 -0.00153
Mg3 -0.00262 0.00048 0.00054
Mg4 -0.00102 -0.00185 0.00158
Mg5 0.00008 -0.00185 0.00126
Mg6 0.00094 0.00000 -0.00055
Mg7 0.00745 -0.00069 0.00012
Mg8 0.00091 -0.00034 0.00091
S1 0.00395 0.00619 0.00417
S2 0.00115 0.00119 -0.00321
S3 0.00406 -0.00467 -0.00567
S4 0.00291 -0.00346 0.00312
Ca1 0.00134 -0.00104 -0.00173
Ca2 0.00059 0.00100 -0.00259
Ca3 0.01119 -0.00478 -0.00257
Ca4 -0.00014 -0.00158 -0.00063
Ca5 0.00571 -0.00004 0.00045
Ca6 -0.00143 0.00002 -0.00216
Ca7 -0.00079 0.00146 -0.00188
Ca8 0.00984 0.00450 0.00417
Ca9 0.00047 -0.00111 -0.00234
Ca10 -0.00126 0.00026 0.00110

H18 moved by -0.01500 0.00000 0.00000
H1 -0.00177 0.00045 0.00011
H2 0.00002 0.00028 -0.00102
H3 0.00008 -0.00006 0.00153
H4 -0.00219 -0.00069 -0.00040
H5 -0.00232 -0.00190 0.00257
H6 -0.00022 -0.00004 0.00018
H7 -0.00047 -0.00050 0.00059
H8 0.00015 0.00022 0.00013
H9 -0.00169 0.00048 0.00060
H10 0.00086 -0.00013 -0.00023
H11 -0.00018 0.00021 -0.00030
H12 0.00057 0.00043 0.00145
H13 0.00026 0.00068 -0.00016
H14 0.00033 -0.00018 0.00065
H15 0.00128 0.00030 0.00069
H16 0.00083 0.00016 -0.00002
H17 0.00014 0.00004 0.00107
H18 0.05022 -0.00115 0.00022
H19 -0.00194 0.00224 -0.00265
H20 0.00006 -0.00022 0.00033
H21 0.00052 -0.00025 -0.00106
H22 -0.00126 -0.00005 -0.00011
H23 0.00002 0.00101 0.00048
H24 -0.00023 -0.00015 0.00105
H25 0.00014 0.00049 0.00055
H26 -0.00044 0.00026 0.00257
H27 -0.00075 0.00180 0.00048
H28 0.00017 0.00024 0.00150
Mg1 -0.00056 -0.00097 0.00075
Mg2 0.00003 -0.00007 -0.00163
Mg3 0.00303 0.00048 0.00034
Mg4 0.00083 -0.00268 0.00169
Mg5 -0.00007 -0.00049 -0.00104
Mg6 0.00016 0.00008 -0.00053
Mg7 -0.00763 -0.00067 0.00070
Mg8 -0.00138 0.00006 0.00079
S1 -0.00391 -0.00334 -0.00552
S2 -0.00256 -0.00435 0.00340
S3 -0.00354 0.00482 0.00394
S4 -0.00133 0.00194 -0.00334
Ca1 -0.00203 -0.00019 -0.00158
Ca2 -0.00133 0.00116 -0.00239
Ca3 -0.01133 0.00542 0.00303
Ca4 0.00048 -0.00111 -0.00218
Ca5 -0.00657 -0.00022 0.00028
Ca6 0.00139 -0.00053 -0.00192
Ca7 0.00145 0.00116 -0.00190
Ca8 -0.00963 -0.00322 -0.00399
Ca9 -0.00037 -0.00136 -0.00063
Ca10 0.00268 0.00014 0.00090

H18 moved by 0.00303 0.01469 0.00000
H1 0.00055 0.00013 0.00086
H2 0.00000 -0.00027 0.00061
H3 -0.00010 0.00063 0.00081
H4 0.00022 -0.00193 -0.00078
H5 0.00268 0.00094 -0.00214
H6 -0.00011 0.00008 0.00014
H7 -0.00121 0.00023 0.00083
H8 0.00050 0.00224 -0.00025
H9 -0.00010 0.00105 0.00044
H10 0.00015 0.00055 -0.00131
H11 -0.00098 0.00102 -0.00060
H12 0.00005 -0.00014 0.00175
H13 -0.00013 0.00164 -0.00002
H14 -0.00025 -0.00008 0.00141
H15 0.00038 0.00602 0.00231
H16 -0.00047 0.00037 0.00104
H17 0.00028 0.00045 0.00103
H18 -0.00880 -0.04534 -0.00655
H19 -0.00164 0.00002 -0.00150
H20 -0.00002 -0.00004 0.00050
H21 0.00089 0.00120 -0.00025
H22 -0.00006 0.00069 -0.00070
H23 0.00004 0.00278 0.00090
H24 -0.00016 -0.00064 0.00073
H25 0.00027 0.00115 0.00033
H26 0.00003 -0.00052 0.00285
H27 0.00000 0.00249 0.00021
H28 0.00035 0.00002 0.00164
Mg1 -0.00010 -0.00003 0.00042
Mg2 -0.00032 -0.00144 -0.00138
Mg3 -0.00032 0.00362 0.00058
Mg4 -0.00007 -0.00415 0.00115
Mg5 -0.00008 -0.00137 0.00134
Mg6 0.00056 -0.00201 -0.00210
Mg7 0.00135 0.00737 0.00025
Mg8 -0.00014 -0.00318 0.00250
S1 0.00485 0.00460 0.00473
S2 0.00203 0.00099 -0.00373
S3 -0.00308 0.00161 0.00281
S4 -0.00132 0.00045 -0.00262
Ca1 0.00012 -0.00246 -0.00248
Ca2 -0.00011 0.00015 -0.00158
Ca3 -0.00152 0.00781 0.00086
Ca4 -0.00002 -0.00046 -0.00263
Ca5 0.00078 0.00587 0.00034
Ca6 -0.00040 -0.00183 -0.00248
Ca7 0.00008 0.00073 -0.00078
Ca8 0.00471 0.00950 0.00236
Ca9 0.00024 -0.00026 -0.00304
Ca10 0.00040 -0.00023 0.00121

H18 moved by -0.00303 -0.01469 0.00000
H1 -0.00027 0.00050 -0.00167
H2 -0.00010 0.00134 -0.00073
H3 0.00009 -0.00054 0.00169
H4 -0.00055 0.00056 -0.00017
H5 -0.00265 -0.00061 0.00215
H6 -0.00015 -0.00019 0.00001
H7 0.00038 -0.00197 -0.00008
H8 -0.00066 -0.00097 0.00031
H9 -0.00029 -0.00040 0.00071
H10 0.00026 -0.00061 0.00089
H11 0.00047 -0.00129 0.00001
H12 0.00020 0.00112 0.00137
H13 0.00013 0.00011 0.00004
H14 0.00027 0.00000 0.00071
H15 0.00030 -0.00541 -0.00095
H16 0.00007 -0.00023 -0.00150
H17 0.00010 -0.00054 0.00156
H18 0.00920 0.04371 0.00541
H19 0.00203 0.00003 0.00115
H20 -0.00004 -0.00043 0.00033
H21 -0.00021 -0.00053 -0.00155
H22 -0.00038 -0.00076 0.00039
H23 -0.00053 -0.00039 0.00017
H24 -0.00016 0.00006 0.00053
H25 0.00066 -0.00051 0.00069
H26 -0.00011 0.00098 0.00234
H27 -0.00038 0.00052 0.00054
H28 0.00005 0.00007 0.00100
Mg1 -0.00038 -0.00111 -0.00134
Mg2 -0.00053 0.00161 -0.00178
Mg3 0.00073 -0.00264 0.00033
Mg4 -0.00011 -0.00040 0.00212
Mg5 0.00007 -0.00096 -0.00112
Mg6 0.00054 0.00207 0.00105
Mg7 -0.00154 -0.00866 0.00059
Mg8 -0.00034 0.00288 -0.00083
S1 -0.00478 -0.00179 -0.00607
S2 -0.00346 -0.00414 0.00391
S3 0.00360 -0.00153 -0.00457
S4 0.00290 -0.00193 0.00236
Ca1 -0.00081 0.00123 -0.00083
Ca2 -0.00063 0.00200 -0.00339
Ca3 0.00070 -0.00661 -0.00007
Ca4 0.00037 -0.00223 -0.00019
Ca5 -0.00163 -0.00511 0.00020
Ca6 0.00035 0.00131 -0.00161
Ca7 0.00059 0.00189 -0.00300
Ca8 -0.00424 -0.00793 -0.00196
Ca9 -0.00013 -0.00222 0.00006
Ca10 0.00102 0.00065 0.00080

H18 moved by 0.00279 0.00334 0.01435
H1 0.00080 0.00051 0.00045
H2 0.00011 0.00044 0.00155
H3 0.00001 0.00006 0.00198
H4 0.00027 -0.00125 -0.00241
H5 -0.00263 -0.00158 0.00056
H6 -0.00006 0.00009 0.00085
H7 -0.00110 0.00001 0.00041
H8 -0.00004 0.00074 -0.00037
H9 -0.00015 0.00134 -0.00066
H10 0.00009 -0.00028 0.00034
H11 -0.00036 -0.00010 -0.00092
H12 0.00011 0.00038 0.00295
H13 -0.00015 0.00122 0.00023
H14 -0.00023 -0.00018 0.00211
H15 0.00014 0.00196 0.00008
H16 -0.00097 0.00350 0.00271
H17 0.00021 0.00000 0.00219
H18 -0.00938 -0.01587 -0.06836
H19 0.00340 -0.00266 0.00121
H20 -0.00001 0.00025 0.00141
H21 0.00082 0.00120 -0.00031
H22 0.00002 -0.00063 0.00059
H23 -0.00022 0.00137 -0.00048
H24 -0.00018 -0.00035 0.00177
H25 0.00044 0.00059 -0.00035
H26 -0.00003 0.00018 0.00354
H27 0.00003 0.00138 0.00062
H28 0.00047 -0.00011 0.00226
Mg1 -0.00019 0.00006 -0.00299
Mg2 -0.00040 -0.00072 -0.00208
Mg3 -0.00030 0.00151 0.00132
Mg4 -0.00051 -0.00224 0.00420
Mg5 -0.00013 -0.00072 -0.00172
Mg6 0.00036 -0.00172 -0.00073
Mg7 0.00168 0.00065 0.03061
Mg8 0.00016 0.00002 0.00309
S1 0.00631 0.00742 0.00418
S2 -0.00289 -0.00380 0.00102
S3 -0.00456 0.00443 0.00221
S4 0.00403 -0.00399 0.00164
Ca1 -0.00023 -0.00172 -0.00292
Ca2 -0.00034 0.00110 -0.00431
Ca3 -0.00148 0.00302 0.00823
Ca4 0.00008 -0.00135 -0.00381
Ca5 0.00085 0.00097 0.00760
Ca6 -0.00009 -0.00096 -0.00350
Ca7 0.00026 0.00111 -0.00401
Ca8 0.00546 0.00484 0.00848
Ca9 0.00013 -0.00095 -0.00493
Ca10 0.00040 0.00082 0.00445

H18 moved by -0.00279 -0.00334 -0.01435
H1 -0.00053 0.00011 -0.00125
H2 -0.00021 0.00064 -0.00167
H3 -0.00001 0.00003 0.00052
H4 -0.00060 -0.00012 0.00145
H5 0.00266 0.00193 -0.00052
H6 -0.00020 -0.00021 -0.00070
H7 0.00027 -0.00176 0.00034
H8 -0.00014 0.00053 0.00044
H9 -0.00024 -0.00071 0.00182
H10 0.00032 0.00021 -0.00073
H11 -0.00013 -0.00018 0.00033
H12 0.00013 0.00059 0.00018
H13 0.00014 0.00054 -0.00021
H14 0.00025 0.00010 0.00002
H15 0.00054 -0.00123 0.00134
H16 0.00058 -0.00344 -0.00322
H17 0.00017 -0.00008 0.00040
H18 0.01004 0.01548 0.06396
H19 -0.00305 0.00275 -0.00156
H20 -0.00006 -0.00074 -0.00059
H21 -0.00015 -0.00055 -0.00149
H22 -0.00047 0.00056 -0.00090
H23 -0.00026 0.00101 0.00153
H24 -0.00014 -0.00022 -0.00051
H25 0.00049 0.00005 0.00136
H26 -0.00004 0.00028 0.00165
H27 -0.00041 0.00162 0.00013
H28 -0.00007 0.00021 0.00038
Mg1 -0.00030 -0.00122 0.00208
Mg2 -0.00044 0.00090 -0.00109
Mg3 0.00070 -0.00054 -0.00041
Mg4 0.00031 -0.00230 -0.00092
Mg5 0.00013 -0.00162 0.00193
Mg6 0.00075 0.00181 -0.00036
Mg7 -0.00192 -0.00214 -0.02683
Mg8 -0.00063 -0.00031 -0.00138
S1 -0.00619 -0.00452 -0.00552
S2 0.00147 0.00066 -0.00089
S3 0.00504 -0.00429 -0.00399
S4 -0.00242 0.00246 -0.00188
Ca1 -0.00045 0.00049 -0.00039
Ca2 -0.00039 0.00106 -0.00067
Ca3 0.00059 -0.00183 -0.00738
Ca4 0.00027 -0.00134 0.00099
Ca5 -0.00171 -0.00127 -0.00685
Ca6 0.00004 0.00045 -0.00059
Ca7 0.00040 0.00151 0.00022
Ca8 -0.00514 -0.00343 -0.00807
Ca9 -0.00003 -0.00153 0.00196
Ca10 0.00102 -0.00041 -0.00243

H19 moved by 0.01500 0.00000 0.00000
H1 -0.00014 0.00067 -0.00023
H2 -0.00272 0.00068 0.00000
H3 -0.00056 0.00004 0.00126
H4 0.00203 0.00174 -0.00406
H5 0.00208 0.00016 -0.00003
H6 -0.00039 -0.00002 0.00014
H7 -0.00019 -0.00128 0.00021
H8 0.00173 0.00061 0.00011
H9 -0.00055 0.00052 0.00071
H10 0.00531 0.00489 -0.00375
H11 -0.00136 -0.00014 -0.00029
H12 0.00013 0.00057 0.00155
H13 0.00007 0.00090 -0.00004
H14 -0.00015 -0.00028 0.00080
H15 0.00025 0.00014 0.00056
H16 -0.00033 -0.00037 -0.00040
H17 0.00171 -0.00007 0.00128
H18 0.00219 -0.00274 0.00260
H19 -0.04156 -0.00099 -0.00157
H20 0.00028 -0.00032 0.00041
H21 0.00021 0.00074 -0.00084
H22 0.00521 -0.00492 0.00340
H23 -0.00053 0.00188 0.00092
H24 0.00006 -0.00028 0.00063
H25 0.00023 -0.00037 0.00002
H26 -0.00007 0.00015 0.00262
H27 -0.00027 0.00147 0.00040
H28 0.00005 0.00027 0.00156
Mg1 0.00742 -0.00065 -0.00019
Mg2 0.00042 -0.00015 -0.00162
Mg3 0.00037 0.00063 0.00223
Mg4 0.00047 -0.00234 0.00176
Mg5 -0.00473 -0.00121 0.00013
Mg6 -0.00038 0.00027 -0.00052
Mg7 0.00004 -0.00078 -0.00125
Mg8 -0.00079 -0.00006 0.00068
S1 0.00185 0.00132 -0.00068
S2 -0.00138 -0.00143 0.00017
S3 -0.00088 0.00011 -0.00080
S4 0.00149 -0.00091 -0.00020
Ca1 -0.00025 -0.00052 -0.00190
Ca2 -0.00014 0.00026 -0.00116
Ca3 -0.00253 0.00081 0.00045
Ca4 0.00021 -0.00157 -0.00156
Ca5 0.00955 0.00292 0.00142
Ca6 -0.00014 -0.00041 -0.00182
Ca7 0.00052 0.00207 -0.00322
Ca8 0.00721 0.00078 0.00025
Ca9 0.00016 -0.00099 -0.00131
Ca10 0.00878 -0.00181 0.00116

H19 moved by -0.01500 0.00000 0.00000
H1 0.00043 -0.00005 -0.00058
H2 0.00262 0.00046 -0.00006
H3 0.00055 0.00004 0.00125
H4 -0.00235 -0.00312 0.00313
H5 -0.00205 0.00019 0.00004
H6 0.00013 -0.00009 0.00001
H7 -0.00064 -0.00047 0.00054
H8 -0.00191 0.00067 -0.00004
H9 0.00017 0.00012 0.00043
H10 -0.00491 -0.00492 0.00333
H11 0.00086 -0.00021 -0.00033
H12 0.00012 0.00041 0.00158
H13 -0.00008 0.00085 0.00007
H14 0.00016 0.00020 0.00134
H15 0.00043 0.00055 0.00084
H16 -0.00009 0.00048 -0.00007
H17 -0.00133 -0.00002 0.00130
H18 -0.00206 0.00189 -0.00439
H19 0.04188 0.00016 0.00020
H20 -0.00034 -0.00015 0.00042
H21 0.00047 -0.00008 -0.00096
H22 -0.00566 0.00489 -0.00374
H23 0.00003 0.00051 0.00014
H24 -0.00037 -0.00030 0.00062
H25 0.00071 0.00102 0.00100
H26 0.00000 0.00032 0.00258
H27 -0.00010 0.00153 0.00035
H28 0.00036 -0.00018 0.00108
Mg1 -0.00790 -0.00051 -0.00054
Mg2 -0.00127 0.00032 -0.00156
Mg3 0.00002 0.00034 -0.00133
Mg4 -0.00067 -0.00219 0.00153
Mg5 0.00473 -0.00113 0.00010
Mg6 0.00149 -0.00020 -0.00055
Mg7 -0.00020 -0.00056 0.00228
Mg8 0.00032 -0.00023 0.00101
S1 -0.00180 0.00149 -0.00067
S2 -0.00005 -0.00172 -0.00001
S3 0.00138 0.00001 -0.00099
S4 0.00011 -0.00060 -0.00004
Ca1 -0.00043 -0.00071 -0.00142
Ca2 -0.00059 0.00189 -0.00383
Ca3 0.00163 0.00040 0.00039
Ca4 0.00012 -0.00112 -0.00126
Ca5 -0.00974 -0.00275 -0.00027
Ca6 0.00009 -0.00010 -0.00228
Ca7 0.00013 0.00054 -0.00057
Ca8 -0.00638 0.00099 0.00040
Ca9 -0.00004 -0.00149 -0.00167
Ca10 -0.00798 0.00261 0.00122

H19 moved by 0.00303 0.01469 0.00000
H1 0.00086 0.00102 -0.00012
H2 -0.00050 0.00664 0.00634
H3 -0.00011 0.00015 0.00081
H4 0.00241 0.00034 -0.00361
H5 0.00040 -0.00099 0.00017
H6 -0.00001 0.00050 -0.00005
H7 -0.00081 0.00044 0.00035
H8 0.00027 0.00131 0.00005
H9 0.00045 0.00204 0.00027
H10 0.00503 0.00182 -0.00294
H11 -0.00012 0.00617 0.00148
H12 0.00011 0.00090 0.00235
H13 -0.00004 0.00099 0.00008
H14 -0.00038 -0.00081 0.00105
H15 -0.00042 0.00130 0.00033
H16 -0.00104 0.00053 0.00011
H17 0.00050 0.00014 0.00022
H18 -0.00167 -0.00044 -0.00267
H19 -0.00900 -0.04582 0.00111
H20 -0.00013 0.00031 0.00035
H21 0.00056 0.00236 -0.00063
H22 -0.00316 -0.00027 -0.00150
H23 0.00030 0.00178 0.00109
H24 -0.00013 -0.00082 0.00062
H25 -0.00004 0.00064 0.00084
H26 -0.00003 0.00037 0.00285
H27 -0.00016 0.00160 0.00045
H28 0.00055 -0.00063 0.00148
Mg1 0.00119 0.00702 -0.00371
Mg2 -0.00061 -0.00297 -0.00018
Mg3 0.00030 0.00125 0.00192
Mg4 0.00004 -0.00431 0.00002
Mg5 -0.00088 0.00107 0.00067
Mg6 0.00084 -0.00210 -0.00051
Mg7 -0.00013 0.00005 0.00105
Mg8 -0.00032 -0.00150 0.00078
S1 0.00039 -0.00020 0.00028
S2 -0.00074 -0.00068 -0.00071
S3 0.00005 -0.00095 0.00036
S4 0.00083 -0.00001 -0.00086
Ca1 -0.00034 -0.00048 -0.00232
Ca2 -0.00001 -0.00032 -0.00136
Ca3 -0.00072 0.00043 0.00021
Ca4 -0.00138 -0.00166 -0.00281
Ca5 0.00389 0.00856 0.00085
Ca6 -0.00002 -0.00007 -0.00230
Ca7 0.00006 0.00051 -0.00118
Ca8 0.00163 0.00925 0.00087
Ca9 0.00164 -0.00156 -0.00281
Ca10 0.00060 0.00711 0.00087

H19 moved by -0.00303 -0.01469 0.00000
H1 -0.00058 -0.00040 -0.00069
H2 0.00041 -0.00556 -0.00647
H3 0.00011 -0.00007 0.00170
H4 -0.00272 -0.00170 0.00266
H5 -0.00036 0.00134 -0.00016
H6 -0.00025 -0.00062 0.00020
H7 -0.00003 -0.00219 0.00039
H8 -0.00045 -0.00005 0.00002
H9 -0.00085 -0.00139 0.00088
H10 -0.00463 -0.00191 0.00254
H11 -0.00037 -0.00638 -0.00204
H12 0.00013 0.00008 0.00078
H13 0.00004 0.00076 -0.00005
H14 0.00039 0.00074 0.00108
H15 0.00112 -0.00062 0.00107
H16 0.00064 -0.00040 -0.00059
H17 -0.00011 -0.00023 0.00238
H18 0.00178 -0.00037 0.00082
H19 0.00901 0.04697 -0.00212
H20 0.00007 -0.00080 0.00048
H21 0.00013 -0.00171 -0.00118
H22 0.00276 0.00015 0.00121
H23 -0.00078 0.00060 -0.00004
H24 -0.00019 0.00025 0.00063
H25 0.00096 -0.00001 0.00018
H26 -0.00004 0.00010 0.00235
H27 -0.00022 0.00140 0.00031
H28 -0.00014 0.00073 0.00117
Mg1 -0.00170 -0.00825 0.00292
Mg2 -0.00022 0.00316 -0.00297
Mg3 0.00011 -0.00028 -0.00101
Mg4 -0.00023 -0.00022 0.00324
Mg5 0.00087 -0.00343 -0.00045
Mg6 0.00025 0.00220 -0.00055
Mg7 -0.00005 -0.00139 -0.00002
Mg8 -0.00016 0.00122 0.00091
S1 -0.00034 0.00302 -0.00164
S2 -0.00068 -0.00247 0.00088
S3 0.00046 0.00108 -0.00214
S4 0.00076 -0.00150 0.00063
Ca1 -0.00035 -0.00075 -0.00101
Ca2 -0.00073 0.00249 -0.00363
Ca3 -0.00017 0.00076 0.00062
Ca4 0.00172 -0.00104 0.00000
Ca5 -0.00437 -0.00862 0.00012
Ca6 -0.00003 -0.00045 -0.00180
Ca7 0.00060 0.00212 -0.00263
Ca8 -0.00080 -0.00873 0.00001
Ca9 -0.00153 -0.00093 -0.00016
Ca10 0.00077 -0.00670 0.00120

H19 moved by 0.00279 0.00334 0.01435
H1 0.00052 0.00051 -0.00095
H2 -0.00040 0.01078 0.00678
H3 -0.00007 -0.00038 0.00209
H4 -0.00164 -0.00191 -0.00037
H5 0.00041 0.00005 -0.00120
H6 -0.00011 -0.00010 0.00005
H7 -0.00062 -0.00073 -0.00015
H8 0.00014 0.00111 -0.00241
H9 -0.00004 0.00077 0.00030
H10 -0.00362 -0.00265 0.00001
H11 -0.00025 0.00316 -0.00084
H12 0.00021 0.00074 0.00302
H13 0.00001 0.00097 0.00058
H14 -0.00058 -0.00017 0.00201
H15 0.00008 0.00020 0.00030
H16 -0.00067 0.00007 -0.00085
H17 0.00044 -0.00018 0.00251
H18 0.00232 -0.00254 0.00051
H19 -0.00878 -0.00921 -0.06398
H20 -0.00003 -0.00030 0.00040
H21 0.00047 0.00089 -0.00189
H22 0.00557 -0.00435 0.00129
H23 0.00017 0.00185 0.00098
H24 -0.00018 -0.00016 0.00083
H25 0.00003 0.00078 0.00071
H26 -0.00013 0.00020 0.00342
H27 -0.00020 0.00167 0.00095
H28 0.00085 0.00018 0.00273
Mg1 0.00119 -0.00105 0.02755
Mg2 -0.00051 -0.00079 0.00009
Mg3 0.00060 0.00164 -0.00047
Mg4 0.00007 -0.00323 0.00078
Mg5 -0.00080 -0.00268 0.00091
Mg6 0.00068 0.00004 0.00029
Mg7 -0.00043 0.00042 -0.00137
Mg8 -0.00038 -0.00052 0.00082
S1 0.00031 0.00145 0.00130
S2 -0.00072 -0.00197 0.00103
S3 -0.00005 0.00029 0.00499
S4 0.00082 -0.00113 0.00087
Ca1 -0.00082 -0.00124 -0.00370
Ca2 -0.00052 0.00154 -0.00351
Ca3 -0.00072 0.00144 0.00153
Ca4 -0.00186 -0.00184 -0.00377
Ca5 0.00408 0.00341 0.00894
Ca6 0.00045 -0.00120 -0.00383
Ca7 0.00054 0.00222 -0.00341
Ca8 0.00155 0.00168 0.00851
Ca9 0.00213 -0.00194 -0.00323
Ca10 0.00049 0.00218 0.00884

H19 moved by -0.00279 -0.00334 -0.01435
H1 -0.00022 0.00012 0.00015
H2 0.00032 -0.00983 -0.00695
H3 0.00006 0.00048 0.00041
H4 0.00134 0.00055 -0.00062
H5 -0.00037 0.00030 0.00121
H6 -0.00014 -0.00001 0.00011
H7 -0.00022 -0.00101 0.00091
H8 -0.00032 0.00016 0.00246
H9 -0.00034 -0.00012 0.00084
H10 0.00398 0.00255 -0.00036
H11 -0.00025 -0.00345 0.00022
H12 0.00003 0.00023 0.00011
H13 -0.00001 0.00078 -0.00056
H14 0.00059 0.00009 0.00012
H15 0.00060 0.00049 0.00110
H16 0.00026 0.00006 0.00038
H17 -0.00006 0.00009 0.00008
H18 -0.00219 0.00169 -0.00236
H19 0.00871 0.00852 0.06588
H20 -0.00004 -0.00018 0.00043
H21 0.00021 -0.00024 0.00010
H22 -0.00602 0.00430 -0.00157
H23 -0.00065 0.00054 0.00008
H24 -0.00014 -0.00042 0.00043
H25 0.00089 -0.00014 0.00030
H26 0.00006 0.00026 0.00177
H27 -0.00018 0.00133 -0.00020
H28 -0.00044 -0.00009 -0.00008
Mg1 -0.00161 0.00038 -0.03100
Mg2 -0.00033 0.00096 -0.00327
Mg3 -0.00019 -0.00065 0.00139
Mg4 -0.00026 -0.00131 0.00250
Mg5 0.00081 0.00032 -0.00069
Mg6 0.00043 0.00004 -0.00136
Mg7 0.00025 -0.00175 0.00241
Mg8 -0.00010 0.00022 0.00088
S1 -0.00026 0.00137 -0.00268
S2 -0.00071 -0.00118 -0.00088
S3 0.00055 -0.00015 -0.00666
S4 0.00078 -0.00039 -0.00111
Ca1 0.00012 0.00000 0.00039
Ca2 -0.00022 0.00062 -0.00148
Ca3 -0.00018 -0.00025 -0.00070
Ca4 0.00221 -0.00084 0.00093
Ca5 -0.00446 -0.00338 -0.00796
Ca6 -0.00049 0.00066 -0.00026
Ca7 0.00013 0.00041 -0.00039
Ca8 -0.00071 0.00010 -0.00791
Ca9 -0.00203 -0.00054 0.00025
Ca10 0.00083 -0.00172 -0.00678

H20 moved by 0.01500 0.00000 0.00000
H1 0.00089 0.00011 -0.00040
H2 -0.00019 0.00017 -0.00024
H3 0.00189 0.00020 0.00122
H4 -0.00009 -0.00076 -0.00052
H5 -0.00023 0.00023 0.00001
H6 0.00242 0.00005 0.00024
H7 0.00189 0.00049 0.00488
H8 -0.00063 0.00065 -0.00001
H9 0.00123 0.00030 0.00035
H10 0.00033 0.00086 -0.00055
H11 0.00051 -0.00005 -0.00043
H12 0.00165 -0.00167 0.00401
H13 -0.00012 0.00133 0.00054
H14 0.00009 0.00017 0.00128
H15 -0.00086 0.00025 0.00061
H16 -0.00163 0.00101 0.00058
H17 -0.00114 0.00045 0.00147
H18 -0.00003 -0.00039 -0.00088
H19 0.00049 -0.00013 -0.00020
H20 -0.04250 0.00182 0.00569
H21 0.00584 -0.00198 -0.00773
H22 0.00005 -0.00115 0.00022
H23 -0.00007 0.00121 0.00043
H24 -0.00015 -0.00002 0.00080
H25 0.00046 0.00022 0.00074
H26 0.00184 0.00255 -0.00075
H27 -0.00036 0.00099 -0.00019
H28 0.00045 -0.00010 0.00118
Mg1 -0.00108 -0.00033 -0.00050
Mg2 -0.00566 -0.00052 -0.00182
Mg3 0.00039 0.00065 0.00219
Mg4 -0.00033 -0.00256 0.00193
Mg5 0.00124 -0.00130 0.00023
Mg6 0.01106 -0.00019 -0.00159
Mg7 -0.00018 -0.00086 -0.00101
Mg8 -0.00020 0.00006 0.00051
S1 -0.00062 0.00147 -0.00066
S2 0.00116 -0.00163 0.00002
S3 0.00091 0.00003 -0.00097
S4 -0.00031 -0.00070 0.00014
Ca1 -0.00067 -0.00039 -0.00176
Ca2 0.00656 0.00270 -0.00019
Ca3 -0.00063 -0.00013 0.00006
Ca4 -0.00192 -0.00135 -0.00166
Ca5 -0.00031 -0.00043 0.00081
Ca6 0.00028 -0.00049 -0.00203
Ca7 0.01076 -0.00234 -0.00645
Ca8 0.00122 0.00232 0.00079
Ca9 0.00564 -0.00141 -0.00097
Ca10 0.00066 0.00056 0.00057

H20 moved by -0.01500 0.00000 0.00000
H1 -0.00061 0.00052 -0.00040
H2 0.00010 0.00089 0.00012
H3 -0.00189 -0.00013 0.00129
H4 -0.00023 -0.00060 -0.00044
H5 0.00027 0.00012 0.00000
H6 -0.00267 -0.00015 -0.00008
H7 -0.00273 -0.00223 -0.00409
H8 0.00045 0.00064 0.00005
H9 -0.00161 0.00035 0.00079
H10 0.00008 -0.00093 0.00015
H11 -0.00101 -0.00023 -0.00016
H12 -0.00140 0.00266 -0.00089
H13 0.00013 0.00041 -0.00052
H14 -0.00007 -0.00026 0.00085
H15 0.00155 0.00044 0.00079
H16 0.00121 -0.00095 -0.00109
H17 0.00152 -0.00046 0.00115
H18 0.00016 -0.00045 -0.00095
H19 -0.00012 0.00020 -0.00017
H20 0.04247 -0.00155 -0.00377
H21 -0.00516 0.00266 0.00600
H22 -0.00051 0.00107 -0.00052
H23 -0.00041 0.00117 0.00062
H24 -0.00017 -0.00056 0.00046
H25 0.00046 0.00041 0.00027
H26 -0.00192 -0.00207 0.00593
H27 -0.00002 0.00200 0.00093
H28 -0.00005 0.00019 0.00147
Mg1 0.00058 -0.00080 -0.00043
Mg2 0.00480 0.00069 -0.00137
Mg3 0.00003 0.00032 -0.00129
Mg4 0.00014 -0.00198 0.00135
Mg5 -0.00124 -0.00105 0.00001
Mg6 -0.00993 0.00023 0.00029
Mg7 0.00000 -0.00048 0.00204
Mg8 -0.00028 -0.00034 0.00119
S1 0.00067 0.00135 -0.00071
S2 -0.00258 -0.00151 0.00013
S3 -0.00041 0.00010 -0.00079
S4 0.00190 -0.00080 -0.00035
Ca1 -0.00002 -0.00083 -0.00155
Ca2 -0.00793 -0.00091 -0.00521
Ca3 -0.00026 0.00132 0.00078
Ca4 0.00226 -0.00136 -0.00116
Ca5 -0.00055 0.00018 -0.00006
Ca6 -0.00032 -0.00003 -0.00208
Ca7 -0.00947 0.00455 0.00217
Ca8 -0.00041 -0.00061 -0.00014
Ca9 -0.00555 -0.00107 -0.00204
Ca10 0.00077 -0.00016 0.00145

H20 moved by 0.00303 0.01469 0.00000
H1 0.00031 0.00011 -0.00030
H2 -0.00122 0.00133 0.00027
H3 0.00019 0.00081 0.00113
H4 -0.00012 -0.00051 -0.00039
H5 0.00016 0.00099 -0.00020
H6 0.00025 -0.00074 -0.00024
H7 0.00020 -0.00161 0.00123
H8 -0.00014 0.00117 -0.00234
H9 -0.00005 0.00011 0.00088
H10 0.00094 0.00107 -0.00071
H11 -0.00016 -0.00036 -0.00031
H12 -0.00133 0.00065 -0.00001
H13 0.00032 0.00121 0.00065
H14 -0.00038 0.00258 0.00119
H15 0.00016 -0.00035 0.00146
H16 0.00006 0.00522 0.00416
H17 0.00004 0.00804 0.00523
H18 0.00003 -0.00021 -0.00044
H19 0.00016 0.00058 -0.00036
H20 -0.00684 -0.03735 -0.01001
H21 -0.00008 -0.00178 -0.00078
H22 -0.00091 0.00076 -0.00065
H23 -0.00007 0.00112 0.00046
H24 0.00045 0.00171 0.00062
H25 0.00033 0.00023 0.00057
H26 0.00256 0.00151 -0.00069
H27 -0.00053 0.00158 0.00085
H28 -0.00009 0.00098 0.00129
Mg1 0.00009 -0.00234 -0.00062
Mg2 -0.00091 0.00076 -0.00128
Mg3 0.00019 0.00088 0.00207
Mg4 -0.00008 -0.00194 0.00114
Mg5 -0.00013 -0.00581 0.00217
Mg6 0.00226 0.00849 0.00138
Mg7 -0.00003 -0.00035 0.00126
Mg8 -0.00031 0.00053 0.00050
S1 0.00006 0.00235 -0.00170
S2 -0.00046 -0.00312 0.00094
S3 0.00023 0.00089 -0.00136
S4 0.00069 -0.00162 0.00067
Ca1 -0.00020 -0.00130 -0.00174
Ca2 0.00182 0.00835 -0.00147
Ca3 -0.00157 0.00039 -0.00045
Ca4 -0.00011 -0.00183 -0.00159
Ca5 -0.00085 -0.00065 0.00108
Ca6 -0.00021 -0.00217 -0.00328
Ca7 0.00014 0.00886 -0.00109
Ca8 0.00164 0.00082 -0.00079
Ca9 0.00236 0.00007 0.00000
Ca10 0.00113 -0.00010 0.00162

H20 moved by -0.00303 -0.01469 0.00000
H1 -0.00003 0.00051 -0.00050
H2 0.00110 -0.00026 -0.00038
H3 -0.00021 -0.00071 0.00137
H4 -0.00020 -0.00086 -0.00057
H5 -0.00012 -0.00064 0.00022
H6 -0.00051 0.00062 0.00040
H7 -0.00106 -0.00015 -0.00050
H8 -0.00004 0.00011 0.00242
H9 -0.00034 0.00053 0.00026
H10 -0.00053 -0.00113 0.00031
H11 -0.00033 0.00009 -0.00029
H12 0.00158 0.00031 0.00315
H13 -0.00033 0.00054 -0.00063
H14 0.00038 -0.00263 0.00094
H15 0.00053 0.00103 -0.00007
H16 -0.00047 -0.00506 -0.00459
H17 0.00035 -0.00823 -0.00272
H18 0.00010 -0.00063 -0.00138
H19 0.00021 -0.00050 0.00000
H20 0.00704 0.03631 0.01156
H21 0.00081 0.00242 -0.00106
H22 0.00046 -0.00082 0.00034
H23 -0.00041 0.00127 0.00059
H24 -0.00076 -0.00229 0.00064
H25 0.00060 0.00041 0.00043
H26 -0.00262 -0.00105 0.00586
H27 0.00015 0.00143 -0.00010
H28 0.00050 -0.00088 0.00135
Mg1 -0.00057 0.00118 -0.00031
Mg2 0.00006 -0.00059 -0.00189
Mg3 0.00022 0.00010 -0.00117
Mg4 -0.00011 -0.00260 0.00215
Mg5 0.00011 0.00347 -0.00197
Mg6 -0.00117 -0.00845 -0.00269
Mg7 -0.00015 -0.00098 -0.00023
Mg8 -0.00017 -0.00083 0.00121
S1 -0.00002 0.00047 0.00031
S2 -0.00097 -0.00003 -0.00078
S3 0.00028 -0.00077 -0.00041
S4 0.00091 0.00011 -0.00087
Ca1 -0.00049 0.00007 -0.00157
Ca2 -0.00285 -0.00632 -0.00369
Ca3 0.00066 0.00083 0.00129
Ca4 0.00046 -0.00085 -0.00123
Ca5 0.00000 0.00040 -0.00033
Ca6 0.00015 0.00164 -0.00080
Ca7 0.00056 -0.00622 -0.00273
Ca8 -0.00080 0.00092 0.00143
Ca9 -0.00226 -0.00180 -0.00316
Ca10 0.00028 0.00051 0.00040

H20 moved by 0.00279 0.00334 0.01435
H1 0.00030 0.00091 -0.00069
H2 -0.00056 0.00082 -0.00110
H3 0.00039 0.00141 0.00020
H4 -0.00020 -0.00060 0.00030
H5 0.00008 -0.00001 -0.00003
H6 0.00018 -0.00053 -0.00169
H7 0.00355 0.00034 0.00436
H8 -0.00027 -0.00142 0.00220
H9 -0.00017 0.00071 0.00194
H10 0.00000 -0.00008 -0.00108
H11 -0.00004 -0.00075 0.00041
H12 0.00181 -0.00144 0.00257
H13 0.00016 0.00150 0.00075
H14 0.00025 0.00021 0.00088
H15 0.00024 0.00089 0.00252
H16 -0.00002 0.00603 0.00243
H17 -0.00007 0.00430 0.00131
H18 0.00012 -0.00030 0.00017
H19 0.00022 0.00008 -0.00023
H20 -0.00283 -0.01978 -0.07639
H21 -0.00485 0.00159 0.00152
H22 0.00012 -0.00072 -0.00080
H23 -0.00030 0.00124 0.00130
H24 -0.00005 0.00012 -0.00007
H25 0.00057 0.00051 0.00150
H26 -0.00139 -0.00092 0.00253
H27 -0.00036 0.00193 0.00094
H28 0.00016 0.00040 0.00087
Mg1 -0.00044 -0.00120 0.00096
Mg2 -0.00097 0.00084 -0.00034
Mg3 0.00060 0.00133 -0.00049
Mg4 0.00025 -0.00302 -0.00048
Mg5 0.00024 -0.00088 0.00285
Mg6 0.00207 0.00338 0.03705
Mg7 -0.00049 0.00007 -0.00116
Mg8 -0.00074 -0.00087 -0.00154
S1 0.00000 0.00109 0.00049
S2 -0.00053 -0.00159 0.00218
S3 0.00027 -0.00018 0.00026
S4 0.00071 -0.00029 0.00590
Ca1 -0.00041 -0.00104 -0.00217
Ca2 0.00256 0.00350 0.00467
Ca3 -0.00137 -0.00046 -0.00185
Ca4 0.00002 -0.00109 0.00029
Ca5 0.00005 0.00043 -0.00043
Ca6 0.00006 -0.00111 -0.00272
Ca7 -0.00172 0.00455 0.00592
Ca8 0.00132 -0.00035 -0.00105
Ca9 0.00124 -0.00061 0.00513
Ca10 0.00026 0.00108 -0.00008

H20 moved by -0.00279 -0.00334 -0.01435
H1 -0.00001 -0.00028 -0.00012
H2 0.00046 0.00025 0.00098
H3 -0.00041 -0.00134 0.00231
H4 -0.00012 -0.00077 -0.00126
H5 -0.00005 0.00036 0.00004
H6 -0.00044 0.00042 0.00184
H7 -0.00434 -0.00208 -0.00357
H8 0.00009 0.00267 -0.00212
H9 -0.00020 -0.00007 -0.00080
H10 0.00041 0.00002 0.00068
H11 -0.00045 0.00047 -0.00101
H12 -0.00157 0.00242 0.00058
H13 -0.00017 0.00025 -0.00073
H14 -0.00023 -0.00031 0.00125
H15 0.00044 -0.00020 -0.00113
H16 -0.00039 -0.00586 -0.00289
H17 0.00045 -0.00438 0.00131
H18 0.00001 -0.00054 -0.00199
H19 0.00015 0.00000 -0.00014
H20 0.00319 0.01946 0.07427
H21 0.00553 -0.00095 -0.00337
H22 -0.00058 0.00066 0.00049
H23 -0.00019 0.00114 -0.00025
H24 -0.00027 -0.00070 0.00132
H25 0.00036 0.00012 -0.00048
H26 0.00130 0.00138 0.00269
H27 -0.00001 0.00107 -0.00019
H28 0.00025 -0.00031 0.00177
Mg1 -0.00005 0.00006 -0.00188
Mg2 0.00011 -0.00067 -0.00282
Mg3 -0.00020 -0.00036 0.00138
Mg4 -0.00045 -0.00151 0.00376
Mg5 -0.00024 -0.00149 -0.00262
Mg6 -0.00111 -0.00316 -0.03498
Mg7 0.00032 -0.00141 0.00219
Mg8 0.00027 0.00059 0.00324
S1 0.00004 0.00173 -0.00186
S2 -0.00090 -0.00156 -0.00202
S3 0.00023 0.00030 -0.00201
S4 0.00089 -0.00124 -0.00623
Ca1 -0.00028 -0.00019 -0.00114
Ca2 -0.00371 -0.00154 -0.00984
Ca3 0.00047 0.00166 0.00270
Ca4 0.00033 -0.00159 -0.00311
Ca5 -0.00090 -0.00068 0.00118
Ca6 -0.00010 0.00060 -0.00138
Ca7 0.00252 -0.00199 -0.00975
Ca8 -0.00049 0.00208 0.00169
Ca9 -0.00114 -0.00190 -0.00808
Ca10 0.00116 -0.00066 0.00210

H21 moved by 0.01500 0.00000 0.00000
H1 0.00447 -0.00424 -0.00074
H2 -0.00081 0.00055 -0.00002
H3 -0.00007 0.00052 0.00149
H4 -0.00014 -0.00127 -0.00081
H5 0.00036 -0.00027 -0.00003
H6 0.00569 0.00123 0.00649
H7 0.00263 -0.00088 0.00038
H8 0.00155 -0.00236 0.00154
H9 0.00379 -0.00160 -0.00377
H10 -0.00046 0.00017 -0.00016
H11 0.00141 0.00220 -0.00273
H12 -0.00041 0.00045 0.00152
H13 -0.00010 0.00088 -0.00002
H14 -0.00009 0.00028 0.00096
H15 0.00439 0.00253 0.00546
H16 0.00425 0.00477 0.00024
H17 0.00020 -0.00057 0.00104
H18 -0.00011 0.00018 -0.00051
H19 0.00006 0.00028 -0.00008
H20 0.00547 -0.00184 -0.00574
H21 -0.11873 0.00155 -0.00147
H22 0.00036 -0.00015 -0.00021
H23 -0.00092 0.00118 0.00064
H24 0.00020 -0.00038 0.00057
H25 0.00157 0.00023 0.00043
H26 0.00099 0.00028 0.00267
H27 -0.00011 0.00149 0.00033
H28 0.00027 -0.00020 0.00139
Mg1 0.00006 -0.00085 -0.00045
Mg2 0.03791 0.00717 -0.00397
Mg3 -0.00003 0.00056 0.00093
Mg4 -0.00023 -0.00295 0.00382
Mg5 -0.00021 -0.00040 0.00052
Mg6 0.03992 -0.00793 0.00225
Mg7 0.00015 -0.00074 -0.00003
Mg8 -0.00002 0.00081 -0.00122
S1 0.00021 0.00139 -0.00066
S2 -0.00144 -0.00144 0.00062
S3 0.00014 0.00019 -0.00092
S4 0.00185 -0.00083 -0.00050
Ca1 -0.00019 -0.00074 -0.00179
Ca2 0.00396 0.00088 -0.00257
Ca3 -0.00347 0.00072 0.00046
Ca4 -0.00060 0.00137 -0.00401
Ca5 0.00124 -0.00055 0.00025
Ca6 -0.00014 -0.00014 -0.00188
Ca7 -0.00304 0.00127 -0.00192
Ca8 0.00987 0.00080 0.00022
Ca9 -0.00061 -0.00392 0.00126
Ca10 -0.00104 0.00029 0.00073

H21 moved by -0.01500 0.00000 0.00000
H1 -0.00422 0.00492 -0.00006
H2 0.00071 0.00048 -0.00009
H3 0.00006 -0.00044 0.00101
H4 -0.00017 -0.00010 -0.00015
H5 -0.00032 0.00062 0.00005
H6 -0.00596 -0.00135 -0.00640
H7 -0.00347 -0.00087 0.00037
H8 -0.00174 0.00362 -0.00146
H9 -0.00417 0.00225 0.00494
H10 0.00086 -0.00021 -0.00024
H11 -0.00189 -0.00249 0.00215
H12 0.00065 0.00053 0.00162
H13 0.00010 0.00087 0.00004
H14 0.00010 -0.00036 0.00117
H15 -0.00371 -0.00183 -0.00402
H16 -0.00461 -0.00459 -0.00071
H17 0.00018 0.00048 0.00155
H18 0.00023 -0.00102 -0.00131
H19 0.00031 -0.00021 -0.00029
H20 -0.00552 0.00135 0.00651
H21 0.11955 0.00085 -0.00089
H22 -0.00082 0.00008 -0.00010
H23 0.00044 0.00120 0.00041
H24 -0.00052 -0.00019 0.00067
H25 -0.00065 0.00041 0.00058
H26 -0.00107 0.00019 0.00252
H27 -0.00027 0.00151 0.00042
H28 0.00014 0.00029 0.00125
Mg1 -0.00056 -0.00029 -0.00048
Mg2 -0.04207 -0.00783 0.00112
Mg3 0.00043 0.00042 -0.00002
Mg4 0.00003 -0.00159 -0.00053
Mg5 0.00022 -0.00196 -0.00030
Mg6 -0.03564 0.00715 -0.00300
Mg7 -0.00032 -0.00060 0.00106
Mg8 -0.00045 -0.00109 0.00292
S1 -0.00016 0.00144 -0.00072
S2 0.00002 -0.00171 -0.00046
S3 0.00037 -0.00006 -0.00084
S4 -0.00026 -0.00068 0.00026
Ca1 -0.00050 -0.00049 -0.00153
Ca2 -0.00470 0.00126 -0.00245
Ca3 0.00257 0.00049 0.00038
Ca4 0.00093 -0.00406 0.00119
Ca5 -0.00210 0.00028 0.00051
Ca6 0.00009 -0.00038 -0.00221
Ca7 0.00370 0.00136 -0.00188
Ca8 -0.00904 0.00080 0.00034
Ca9 0.00074 0.00143 -0.00422
Ca10 0.00246 0.00011 0.00129

H21 moved by 0.00303 0.01469 0.00000
H1 -0.00239 0.00123 -0.00048
H2 -0.00020 0.00429 -0.00117
H3 0.00019 0.00051 0.00161
H4 -0.00074 -0.00007 0.00005
H5 -0.00042 0.00174 -0.00009
H6 0.00337 -0.00165 0.00365
H7 0.00020 -0.00252 0.00026
H8 -0.00277 0.00263 -0.00108
H9 -0.00062 -0.00083 0.00075
H10 -0.00020 0.00333 0.00002
H11 0.00315 0.00196 -0.00341
H12 0.00002 0.00016 0.00116
H13 0.00000 0.00101 0.00007
H14 0.00058 0.00081 0.00075
H15 0.00215 -0.00024 0.00251
H16 0.00418 0.00291 -0.00008
H17 -0.00012 0.00022 0.00162
H18 0.00059 0.00045 -0.00022
H19 0.00056 0.00204 -0.00012
H20 -0.00121 -0.00218 0.00132
H21 -0.02307 -0.03073 -0.00616
H22 -0.00043 0.00048 0.00000
H23 -0.00043 0.00099 0.00012
H24 -0.00011 0.00013 0.00043
H25 0.00092 0.00014 -0.00001
H26 0.00018 -0.00013 0.00267
H27 -0.00019 0.00156 0.00033
H28 -0.00021 0.00069 0.00081
Mg1 -0.00107 -0.00365 -0.00056
Mg2 0.01499 0.01040 -0.00195
Mg3 0.00021 0.00030 -0.00017
Mg4 -0.00022 -0.00072 0.00265
Mg5 0.00100 -0.00281 -0.00081
Mg6 0.00051 0.00739 0.00005
Mg7 -0.00009 -0.00085 -0.00003
Mg8 -0.00012 0.00127 0.00053
S1 0.00009 0.00200 -0.00095
S2 -0.00090 -0.00194 0.00125
S3 0.00022 0.00080 -0.00117
S4 0.00103 -0.00105 0.00078
Ca1 -0.00039 -0.00093 -0.00129
Ca2 0.00045 0.00004 -0.00780
Ca3 -0.00102 0.00059 -0.00051
Ca4 0.00206 -0.00056 0.00115
Ca5 -0.00040 -0.00410 0.00251
Ca6 0.00004 -0.00059 -0.00170
Ca7 -0.00024 0.00096 -0.00272
Ca8 0.00230 0.00789 0.00170
Ca9 -0.00213 -0.00167 0.00219
Ca10 0.00069 -0.00168 0.00152

H21 moved by -0.00303 -0.01469 0.00000
H1 0.00269 -0.00063 -0.00033
H2 0.00009 -0.00319 0.00104
H3 -0.00019 -0.00041 0.00089
H4 0.00041 -0.00130 -0.00101
H5 0.00046 -0.00140 0.00010
H6 -0.00361 0.00158 -0.00349
H7 -0.00104 0.00078 0.00049
H8 0.00262 -0.00136 0.00115
H9 0.00029 0.00145 0.00035
H10 0.00062 -0.00344 -0.00042
H11 -0.00369 -0.00225 0.00285
H12 0.00023 0.00081 0.00197
H13 0.00000 0.00074 -0.00005
H14 -0.00057 -0.00089 0.00136
H15 -0.00151 0.00090 -0.00115
H16 -0.00455 -0.00277 -0.00039
H17 0.00050 -0.00029 0.00097
H18 -0.00045 -0.00130 -0.00160
H19 -0.00020 -0.00197 -0.00025
H20 0.00110 0.00172 -0.00044
H21 0.02441 0.03034 0.00387
H22 -0.00003 -0.00054 -0.00032
H23 -0.00005 0.00140 0.00093
H24 -0.00021 -0.00071 0.00083
H25 0.00000 0.00050 0.00103
H26 -0.00025 0.00059 0.00253
H27 -0.00019 0.00145 0.00042
H28 0.00061 -0.00059 0.00182
Mg1 0.00059 0.00250 -0.00034
Mg2 -0.01622 -0.01007 -0.00119
Mg3 0.00020 0.00068 0.00106
Mg4 0.00002 -0.00385 0.00063
Mg5 -0.00102 0.00045 0.00103
Mg6 0.00032 -0.00724 -0.00115
Mg7 -0.00009 -0.00048 0.00105
Mg8 -0.00036 -0.00157 0.00118
S1 -0.00004 0.00082 -0.00042
S2 -0.00052 -0.00122 -0.00108
S3 0.00028 -0.00068 -0.00057
S4 0.00057 -0.00047 -0.00102
Ca1 -0.00030 -0.00030 -0.00202
Ca2 -0.00121 0.00208 0.00282
Ca3 0.00012 0.00064 0.00135
Ca4 -0.00171 -0.00210 -0.00397
Ca5 -0.00046 0.00388 -0.00180
Ca6 -0.00009 0.00006 -0.00240
Ca7 0.00091 0.00164 -0.00108
Ca8 -0.00146 -0.00533 -0.00058
Ca9 0.00221 -0.00078 -0.00514
Ca10 0.00075 0.00209 0.00049

H21 moved by 0.00279 0.00334 0.01435
H1 0.00065 -0.00074 -0.00152
H2 -0.00019 -0.00133 -0.00121
H3 0.00007 0.00094 0.00162
H4 -0.00044 -0.00001 0.00000
H5 -0.00009 0.00039 -0.00048
H6 0.00829 0.00104 0.00525
H7 0.00013 -0.00165 -0.00172
H8 0.00064 -0.00057 -0.00022
H9 -0.00479 0.00152 0.00321
H10 -0.00003 0.00173 -0.00092
H11 -0.00065 -0.00056 -0.00090
H12 0.00001 -0.00003 0.00270
H13 -0.00002 0.00119 0.00083
H14 -0.00004 -0.00004 0.00146
H15 0.00663 0.00252 0.00532
H16 0.00089 0.00067 -0.00123
H17 0.00003 0.00076 0.00155
H18 0.00032 0.00046 -0.00028
H19 0.00031 0.00079 -0.00123
H20 -0.00607 0.00059 0.00313
H21 -0.02207 -0.01166 -0.02404
H22 -0.00018 0.00028 -0.00071
H23 -0.00041 0.00078 0.00129
H24 -0.00010 -0.00025 0.00035
H25 0.00063 0.00001 0.00106
H26 0.00018 -0.00047 0.00400
H27 -0.00019 0.00164 0.00103
H28 0.00031 -0.00005 0.00168
Mg1 -0.00059 -0.00091 0.00028
Mg2 0.00757 0.00413 0.00512
Mg3 0.00013 0.00023 -0.00086
Mg4 0.00022 -0.00138 -0.00025
Mg5 0.00044 -0.00156 0.00097
Mg6 0.00712 0.00129 0.00692
Mg7 -0.00001 -0.00095 -0.00090
Mg8 -0.00034 0.00095 -0.00195
S1 0.00012 0.00145 0.00028
S2 -0.00097 -0.00129 0.00267
S3 0.00015 0.00008 0.00010
S4 0.00108 -0.00031 0.00272
Ca1 -0.00038 -0.00072 -0.00265
Ca2 0.00051 -0.00373 -0.01053
Ca3 -0.00105 -0.00068 0.00121
Ca4 -0.00111 0.00207 -0.00310
Ca5 -0.00030 0.00041 0.00072
Ca6 0.00001 -0.00033 -0.00283
Ca7 -0.00032 -0.00022 -0.00395
Ca8 0.00221 0.00201 0.00709
Ca9 0.00112 0.00111 -0.00220
Ca10 0.00059 0.00039 0.00111

H21 moved by -0.00279 -0.00334 -0.01435
H1 -0.00032 0.00133 0.00072
H2 0.00009 0.00239 0.00110
H3 -0.00008 -0.00085 0.00088
H4 0.00012 -0.00136 -0.00096
H5 0.00013 -0.00004 0.00049
H6 -0.00867 -0.00118 -0.00516
H7 -0.00097 -0.00009 0.00248
H8 -0.00084 0.00186 0.00028
H9 0.00438 -0.00086 -0.00208
H10 0.00044 -0.00179 0.00053
H11 0.00018 0.00030 0.00028
H12 0.00024 0.00101 0.00042
H13 0.00001 0.00055 -0.00082
H14 0.00005 -0.00004 0.00067
H15 -0.00587 -0.00180 -0.00387
H16 -0.00133 -0.00059 0.00075
H17 0.00035 -0.00085 0.00105
H18 -0.00018 -0.00130 -0.00155
H19 0.00006 -0.00070 0.00085
H20 0.00605 -0.00107 -0.00230
H21 0.02269 0.01180 0.02210
H22 -0.00027 -0.00035 0.00040
H23 -0.00008 0.00160 -0.00024
H24 -0.00022 -0.00033 0.00091
H25 0.00030 0.00062 -0.00005
H26 -0.00025 0.00095 0.00119
H27 -0.00019 0.00136 -0.00028
H28 0.00010 0.00014 0.00096
Mg1 0.00010 -0.00023 -0.00120
Mg2 -0.00825 -0.00390 -0.00823
Mg3 0.00028 0.00073 0.00176
Mg4 -0.00042 -0.00315 0.00354
Mg5 -0.00044 -0.00079 -0.00076
Mg6 -0.00611 -0.00121 -0.00815
Mg7 -0.00017 -0.00040 0.00194
Mg8 -0.00013 -0.00122 0.00365
S1 -0.00007 0.00138 -0.00166
S2 -0.00046 -0.00187 -0.00252
S3 0.00035 0.00005 -0.00186
S4 0.00052 -0.00120 -0.00295
Ca1 -0.00031 -0.00051 -0.00067
Ca2 -0.00127 0.00595 0.00560
Ca3 0.00014 0.00187 -0.00035
Ca4 0.00148 -0.00479 0.00028
Ca5 -0.00056 -0.00067 0.00004
Ca6 -0.00006 -0.00019 -0.00126
Ca7 0.00099 0.00285 0.00015
Ca8 -0.00136 0.00018 -0.00621
Ca9 -0.00103 -0.00360 -0.00079
Ca10 0.00083 0.00000 0.00091

H22 moved by 0.01500 0.00000 0.00000
H1 -0.00018 0.00059 -0.00030
H2 0.00003 -0.00019 -0.00051
H3 0.00321 0.00094 -0.00486
H4 -0.00085 -0.00069 -0.00048
H5 0.00420 0.00319 -0.00452
H6 0.00024 0.00065 -0.00045
H7 -0.00111 -0.00038 0.00065
H8 0.00316 -0.00137 -0.00510
H9 -0.00028 0.00077 0.00063
H10 0.00265 -0.00021 -0.00028
H11 0.00083 0.00056 0.00209
H12 0.00033 0.00041 0.00150
H13 0.00076 0.00090 0.00019
H14 0.00107 -0.00053 0.00073
H15 0.00052 -0.00026 0.00060
H16 0.00005 0.00012 -0.00030
H17 0.00448 -0.00118 0.00786
H18 0.00110 -0.00047 -0.00084
H19 0.00563 -0.00414 0.00581
H20 0.00025 -0.00100 0.00090
H21 0.00093 0.00000 -0.00089
H22 -0.05389 -0.00371 -0.00163
H23 0.00066 0.00118 0.00027
H24 -0.00005 0.00089 0.00170
H25 -0.00019 0.00035 0.00058
H26 -0.00028 0.00036 0.00265
H27 -0.00073 0.00155 0.00028
H28 -0.00123 -0.00096 -0.00072
Mg1 0.00044 0.00266 0.00203
Mg2 -0.00147 -0.00301 -0.00223
Mg3 0.00066 0.00052 0.00028
Mg4 0.00005 -0.00270 0.00072
Mg5 0.01790 0.00400 0.00185
Mg6 0.00033 0.00317 -0.00052
Mg7 -0.00048 -0.00065 0.00058
Mg8 -0.00039 0.00038 0.00177
S1 0.00000 0.00144 -0.00127
S2 -0.00069 -0.00136 -0.00042
S3 -0.00028 0.00004 -0.00061
S4 0.00067 -0.00099 0.00028
Ca1 -0.00029 -0.00005 -0.00098
Ca2 -0.00328 0.00139 -0.00258
Ca3 0.00010 -0.00108 0.00073
Ca4 0.00084 -0.00148 -0.00157
Ca5 -0.00333 -0.00072 0.00039
Ca6 0.00075 -0.00150 -0.00302
Ca7 0.00692 0.00113 -0.00163
Ca8 0.00039 0.00280 0.00021
Ca9 -0.00072 -0.00094 -0.00151
Ca10 0.01061 -0.00041 0.00192

H22 moved by -0.01500 0.00000 0.00000
H1 0.00047 0.00004 -0.00050
H2 -0.00013 0.00126 0.00039
H3 -0.00320 -0.00083 0.00728
H4 0.00053 -0.00067 -0.00048
H5 -0.00415 -0.00288 0.00456
H6 -0.00050 -0.00076 0.00060
H7 0.00027 -0.00139 0.00009
H8 -0.00334 0.00267 0.00522
H9 -0.00010 -0.00012 0.00052
H10 -0.00223 0.00015 -0.00012
H11 -0.00132 -0.00083 -0.00265
H12 -0.00009 0.00057 0.00163
H13 -0.00076 0.00085 -0.00018
H14 -0.00106 0.00044 0.00140
H15 0.00017 0.00095 0.00080
H16 -0.00046 -0.00001 -0.00018
H17 -0.00411 0.00110 -0.00533
H18 -0.00097 -0.00037 -0.00097
H19 -0.00524 0.00415 -0.00611
H20 -0.00031 0.00052 -0.00007
H21 -0.00025 0.00066 -0.00091
H22 0.05468 0.00490 0.00198
H23 -0.00114 0.00120 0.00079
H24 -0.00026 -0.00147 -0.00045
H25 0.00112 0.00028 0.00043
H26 0.00021 0.00011 0.00255
H27 0.00035 0.00145 0.00047
H28 0.00160 0.00110 0.00342
Mg1 -0.00027 -0.00415 -0.00315
Mg2 0.00065 0.00316 -0.00095
Mg3 -0.00025 0.00044 0.00062
Mg4 -0.00024 -0.00184 0.00256
Mg5 -0.01980 -0.00723 -0.00206
Mg6 0.00076 -0.00309 -0.00055
Mg7 0.00030 -0.00069 0.00045
Mg8 -0.00009 -0.00067 -0.00007
S1 0.00005 0.00138 -0.00011
S2 -0.00074 -0.00179 0.00058
S3 0.00077 0.00009 -0.00114
S4 0.00093 -0.00052 -0.00052
Ca1 -0.00039 -0.00116 -0.00234
Ca2 0.00253 0.00076 -0.00241
Ca3 -0.00101 0.00229 0.00012
Ca4 -0.00049 -0.00123 -0.00125
Ca5 0.00247 0.00047 0.00036
Ca6 -0.00080 0.00099 -0.00107
Ca7 -0.00624 0.00150 -0.00219
Ca8 0.00045 -0.00108 0.00043
Ca9 0.00082 -0.00154 -0.00147
Ca10 -0.00917 0.00083 0.00002

H22 moved by 0.00303 0.01469 0.00000
H1 0.00033 0.00181 -0.00035
H2 -0.00021 0.00107 -0.00016
H3 0.00208 -0.00079 -0.00152
H4 -0.00025 -0.00009 -0.00084
H5 0.00584 0.00211 -0.00476
H6 0.00098 0.00125 -0.00079
H7 -0.00064 0.00238 0.00225
H8 -0.00239 -0.00005 0.00262
H9 0.00020 0.00118 0.00055
H10 0.00083 -0.00115 0.00015
H11 0.00118 -0.00028 0.00221
H12 0.00007 0.00110 0.00143
H13 0.00008 0.00055 -0.00009
H14 -0.00015 -0.00057 0.00119
H15 -0.00006 0.00111 0.00077
H16 -0.00033 0.00117 -0.00015
H17 -0.00024 -0.00177 0.00143
H18 0.00029 0.00029 -0.00168
H19 -0.00352 0.00001 -0.00266
H20 -0.00107 0.00062 -0.00022
H21 0.00035 0.00079 -0.00068
H22 -0.01514 -0.02543 -0.00554
H23 -0.00010 0.00094 0.00093
H24 0.00028 0.00052 0.00165
H25 0.00046 -0.00016 0.00119
H26 0.00001 0.00110 0.00240
H27 -0.00025 0.00090 0.00038
H28 -0.00211 0.00286 0.00795
Mg1 0.00262 0.00654 -0.00152
Mg2 -0.00364 -0.00386 -0.00283
Mg3 0.00018 -0.00024 0.00102
Mg4 -0.00020 -0.00252 0.00069
Mg5 0.00877 0.01050 -0.00127
Mg6 0.00340 -0.00254 -0.00154
Mg7 -0.00005 -0.00139 0.00110
Mg8 -0.00018 -0.00017 0.00033
S1 -0.00015 0.00137 -0.00122
S2 -0.00045 -0.00095 -0.00072
S3 0.00039 0.00021 -0.00021
S4 0.00059 -0.00037 -0.00070
Ca1 0.00056 0.00085 -0.00214
Ca2 -0.00099 0.00153 -0.00236
Ca3 -0.00028 -0.00288 0.00053
Ca4 -0.00002 -0.00456 -0.00160
Ca5 -0.00068 0.00274 0.00107
Ca6 -0.00073 0.00067 -0.00282
Ca7 0.00146 0.00012 0.00432
Ca8 0.00042 -0.00095 0.00079
Ca9 0.00007 -0.00292 -0.00150
Ca10 0.00239 0.00731 0.00293

H22 moved by -0.00303 -0.01469 0.00000
H1 -0.00004 -0.00118 -0.00045
H2 0.00011 0.00001 0.00004
H3 -0.00211 0.00086 0.00405
H4 -0.00006 -0.00126 -0.00013
H5 -0.00585 -0.00175 0.00481
H6 -0.00122 -0.00135 0.00092
H7 -0.00020 -0.00407 -0.00146
H8 0.00223 0.00128 -0.00258
H9 -0.00057 -0.00053 0.00060
H10 -0.00042 0.00109 -0.00055
H11 -0.00166 -0.00001 -0.00278
H12 0.00017 -0.00012 0.00169
H13 -0.00008 0.00120 0.00011
H14 0.00016 0.00050 0.00094
H15 0.00073 -0.00042 0.00063
H16 -0.00008 -0.00104 -0.00032
H17 0.00068 0.00167 0.00121
H18 -0.00016 -0.00113 -0.00014
H19 0.00388 0.00012 0.00227
H20 0.00099 -0.00109 0.00104
H21 0.00034 -0.00014 -0.00112
H22 0.01524 0.02536 0.00546
H23 -0.00038 0.00144 0.00012
H24 -0.00061 -0.00111 -0.00041
H25 0.00046 0.00079 -0.00017
H26 -0.00008 -0.00063 0.00279
H27 -0.00013 0.00209 0.00037
H28 0.00253 -0.00274 -0.00535
Mg1 -0.00300 -0.00774 0.00056
Mg2 0.00274 0.00399 -0.00037
Mg3 0.00023 0.00121 -0.00011
Mg4 0.00000 -0.00201 0.00259
Mg5 -0.00945 -0.01297 0.00137
Mg6 -0.00225 0.00262 0.00045
Mg7 -0.00013 0.00004 -0.00007
Mg8 -0.00030 -0.00010 0.00137
S1 0.00020 0.00146 -0.00016
S2 -0.00097 -0.00220 0.00089
S3 0.00010 -0.00008 -0.00156
S4 0.00101 -0.00115 0.00046
Ca1 -0.00125 -0.00208 -0.00118
Ca2 0.00024 0.00065 -0.00262
Ca3 -0.00062 0.00406 0.00029
Ca4 0.00036 0.00188 -0.00120
Ca5 -0.00018 -0.00299 -0.00031
Ca6 0.00069 -0.00120 -0.00128
Ca7 -0.00078 0.00261 -0.00817
Ca8 0.00041 0.00265 -0.00017
Ca9 0.00004 0.00044 -0.00146
Ca10 -0.00096 -0.00691 -0.00092

H22 moved by 0.00279 0.00334 0.01435
H1 0.00022 0.00055 -0.00091
H2 -0.00026 0.00057 -0.00111
H3 -0.00234 -0.00046 0.00286
H4 -0.00022 -0.00160 0.00024
H5 -0.00125 -0.00079 -0.00079
H6 -0.00014 -0.00003 -0.00081
H7 -0.00061 0.00058 0.00040
H8 -0.00280 0.00169 0.00135
H9 -0.00004 0.00088 0.00076
H10 0.00075 0.00003 -0.00151
H11 0.00146 0.00089 0.00139
H12 0.00006 0.00031 0.00186
H13 0.00015 0.00096 0.00104
H14 -0.00046 0.00036 0.00103
H15 0.00016 0.00080 0.00095
H16 -0.00032 0.00015 -0.00063
H17 0.00580 -0.00141 0.00660
H18 0.00022 -0.00079 -0.00020
H19 0.00351 -0.00259 0.00131
H20 0.00013 -0.00071 -0.00024
H21 0.00037 0.00056 -0.00143
H22 -0.01288 -0.01134 -0.04547
H23 -0.00012 0.00145 0.00161
H24 0.00007 0.00051 0.00066
H25 0.00041 0.00112 0.00190
H26 0.00002 -0.00007 0.00293
H27 -0.00024 0.00163 0.00155
H28 -0.00266 0.00560 0.00745
Mg1 0.00096 0.00113 0.00775
Mg2 -0.00162 -0.00224 -0.00022
Mg3 0.00010 0.00113 -0.00051
Mg4 -0.00032 -0.00317 -0.00043
Mg5 0.00866 0.00215 0.00979
Mg6 0.00128 -0.00118 0.00116
Mg7 0.00002 -0.00003 0.00001
Mg8 0.00000 -0.00088 -0.00069
S1 -0.00063 0.00134 0.00122
S2 -0.00089 -0.00206 0.00138
S3 0.00094 0.00015 0.00212
S4 0.00089 -0.00124 0.00148
Ca1 0.00028 -0.00079 -0.00318
Ca2 -0.00117 0.00273 -0.00213
Ca3 -0.00036 0.00052 0.00012
Ca4 0.00015 -0.00318 -0.00114
Ca5 -0.00087 0.00019 -0.00007
Ca6 -0.00050 -0.00152 -0.00449
Ca7 0.00213 0.00727 -0.00439
Ca8 0.00041 0.00196 0.00047
Ca9 -0.00015 -0.00173 -0.00147
Ca10 0.00169 0.00057 0.01044

H22 moved by -0.00279 -0.00334 -0.01435
H1 0.00007 0.00008 0.00011
H2 0.00015 0.00050 0.00100
H3 0.00233 0.00055 -0.00033
H4 -0.00010 0.00023 -0.00120
H5 0.00135 0.00117 0.00075
H6 -0.00011 -0.00009 0.00097
H7 -0.00023 -0.00231 0.00035
H8 0.00261 -0.00043 -0.00131
H9 -0.00034 -0.00023 0.00038
H10 -0.00034 -0.00010 0.00111
H11 -0.00193 -0.00116 -0.00197
H12 0.00019 0.00066 0.00127
H13 -0.00016 0.00080 -0.00101
H14 0.00047 -0.00044 0.00111
H15 0.00053 -0.00010 0.00045
H16 -0.00008 -0.00002 0.00015
H17 -0.00549 0.00135 -0.00406
H18 -0.00009 -0.00005 -0.00163
H19 -0.00317 0.00266 -0.00172
H20 -0.00019 0.00022 0.00108
H21 0.00031 0.00010 -0.00037
H22 0.01270 0.01145 0.04416
H23 -0.00036 0.00094 -0.00056
H24 -0.00039 -0.00108 0.00060
H25 0.00052 -0.00048 -0.00088
H26 -0.00009 0.00053 0.00227
H27 -0.00014 0.00137 -0.00079
H28 0.00310 -0.00557 -0.00484
Mg1 -0.00136 -0.00230 -0.00868
Mg2 0.00077 0.00239 -0.00293
Mg3 0.00031 -0.00015 0.00140
Mg4 0.00012 -0.00138 0.00370
Mg5 -0.00902 -0.00458 -0.00950
Mg6 -0.00017 0.00127 -0.00222
Mg7 -0.00020 -0.00130 0.00102
Mg8 -0.00047 0.00059 0.00239
S1 0.00066 0.00148 -0.00259
S2 -0.00054 -0.00110 -0.00122
S3 -0.00043 -0.00004 -0.00388
S4 0.00071 -0.00027 -0.00171
Ca1 -0.00097 -0.00045 -0.00015
Ca2 0.00044 -0.00057 -0.00287
Ca3 -0.00054 0.00065 0.00073
Ca4 0.00020 0.00049 -0.00169
Ca5 0.00001 -0.00042 0.00084
Ca6 0.00045 0.00101 0.00038
Ca7 -0.00149 -0.00461 0.00049
Ca8 0.00042 -0.00025 0.00017
Ca9 0.00026 -0.00075 -0.00151
Ca10 -0.00026 -0.00027 -0.00728

H23 moved by 0.01500 0.00000 0.00000
H1 0.00038 0.00007 -0.00009
H2 -0.00026 0.00065 0.00004
H3 -0.00051 0.00004 0.00123
H4 0.00022 -0.00083 -0.00051
H5 -0.00010 -0.00026 -0.00018
H6 -0.00018 -0.00021 0.00028
H7 0.00131 -0.00130 0.00045
H8 0.00179 -0.00116 -0.00422
H9 0.00077 -0.00139 0.00179
H10 -0.00048 -0.00010 -0.00015
H11 0.00417 0.00199 0.00659
H12 -0.00030 0.00039 0.00143
H13 0.00244 0.00165 0.00557
H14 -0.00094 0.00001 0.00112
H15 0.00172 0.00337 -0.00120
H16 0.00009 0.00027 -0.00082
H17 0.00090 -0.00009 0.00137
H18 -0.00020 -0.00007 -0.00092
H19 -0.00009 0.00065 0.00016
H20 0.00013 -0.00010 0.00029
H21 -0.00034 0.00027 -0.00092
H22 0.00067 -0.00008 -0.00019
H23 -0.04176 -0.00174 -0.00178
H24 -0.00014 -0.00030 0.00057
H25 0.00344 0.00011 0.00052
H26 0.00037 0.00030 0.00279
H27 0.00278 0.00082 -0.00494
H28 -0.00059 0.00002 0.00117
Mg1 -0.00014 -0.00079 -0.00090
Mg2 -0.00030 0.00201 -0.00343
Mg3 -0.00171 0.00033 0.00072
Mg4 0.00189 0.00018 0.00081
Mg5 -0.00008 -0.00045 0.00097
Mg6 0.00010 -0.00095 0.00152
Mg7 0.00150 -0.00064 0.00019
Mg8 0.00595 -0.00084 0.00143
S1 0.00238 -0.00265 0.00133
S2 -0.00385 -0.00150 -0.00024
S3 0.00270 0.00343 -0.00259
S4 0.00222 -0.00115 0.00004
Ca1 0.01048 -0.00031 -0.00217
Ca2 0.00008 -0.00007 -0.00332
Ca3 -0.00223 0.00073 0.00062
Ca4 0.00006 -0.00132 -0.00088
Ca5 0.00777 -0.00068 0.00019
Ca6 -0.00242 -0.00014 -0.00212
Ca7 0.00019 0.00239 -0.00125
Ca8 0.00183 0.00053 0.00030
Ca9 0.00022 -0.00126 -0.00203
Ca10 -0.00195 0.00013 0.00134

H23 moved by -0.01500 0.00000 0.00000
H1 -0.00010 0.00056 -0.00071
H2 0.00016 0.00042 -0.00015
H3 0.00050 0.00004 0.00126
H4 -0.00054 -0.00053 -0.00044
H5 0.00013 0.00061 0.00020
H6 -0.00007 0.00010 -0.00013
H7 -0.00215 -0.00045 0.00029
H8 -0.00198 0.00241 0.00425
H9 -0.00116 0.00205 -0.00066
H10 0.00089 0.00003 -0.00024
H11 -0.00467 -0.00229 -0.00727
H12 0.00054 0.00058 0.00169
H13 -0.00243 0.00011 -0.00547
H14 0.00094 -0.00009 0.00101
H15 -0.00104 -0.00265 0.00257
H16 -0.00050 -0.00014 0.00034
H17 -0.00052 0.00000 0.00123
H18 0.00033 -0.00076 -0.00090
H19 0.00047 -0.00057 -0.00053
H20 -0.00020 -0.00038 0.00054
H21 0.00102 0.00038 -0.00087
H22 -0.00112 0.00000 -0.00012
H23 0.04137 0.00291 0.00274
H24 -0.00017 -0.00028 0.00068
H25 -0.00249 0.00052 0.00049
H26 -0.00043 0.00017 0.00239
H27 -0.00318 0.00219 0.00578
H28 0.00101 0.00007 0.00147
Mg1 -0.00036 -0.00035 -0.00001
Mg2 -0.00055 -0.00184 0.00026
Mg3 0.00211 0.00063 0.00017
Mg4 -0.00313 -0.00418 0.00258
Mg5 0.00008 -0.00189 -0.00075
Mg6 0.00102 0.00103 -0.00258
Mg7 -0.00166 -0.00070 0.00084
Mg8 -0.00546 0.00122 0.00045
S1 -0.00236 0.00545 -0.00270
S2 0.00243 -0.00177 0.00035
S3 -0.00219 -0.00334 0.00084
S4 -0.00063 -0.00035 -0.00027
Ca1 -0.01118 -0.00080 -0.00132
Ca2 -0.00081 0.00222 -0.00166
Ca3 0.00133 0.00045 0.00021
Ca4 0.00029 -0.00137 -0.00192
Ca5 -0.00863 0.00047 0.00055
Ca6 0.00238 -0.00035 -0.00198
Ca7 0.00046 0.00022 -0.00254
Ca8 -0.00099 0.00118 0.00033
Ca9 -0.00011 -0.00122 -0.00094
Ca10 0.00337 0.00029 0.00067

H23 moved by 0.00303 0.01469 0.00000
H1 0.00005 0.00065 -0.00075
H2 -0.00011 0.00102 -0.00003
H3 -0.00008 -0.00065 0.00159
H4 -0.00025 0.00017 -0.00035
H5 -0.00055 0.00053 0.00033
H6 -0.00022 -0.00014 0.00040
H7 -0.00004 -0.00134 -0.00002
H8 -0.00021 -0.00068 -0.00010
H9 -0.00147 0.00094 -0.00015
H10 0.00003 -0.00039 0.00065
H11 0.00122 -0.00103 0.00194
H12 0.00060 0.00134 0.00180
H13 0.00116 0.00033 0.00231
H14 -0.00054 0.00002 0.00064
H15 0.00265 0.00292 -0.00103
H16 0.00003 0.00056 -0.00094
H17 0.00030 -0.00036 0.00156
H18 0.00018 0.00119 -0.00112
H19 0.00079 0.00061 0.00031
H20 0.00002 -0.00030 0.00045
H21 0.00019 0.00012 -0.00128
H22 -0.00005 -0.00029 0.00016
H23 -0.01123 -0.04821 -0.00269
H24 -0.00017 -0.00005 0.00058
H25 0.00110 -0.00032 0.00048
H26 -0.00051 0.00132 0.00258
H27 -0.00014 0.00073 0.00027
H28 0.00042 0.00010 0.00083
Mg1 -0.00041 -0.00073 -0.00081
Mg2 -0.00017 0.00159 -0.00149
Mg3 0.00159 -0.00307 0.00077
Mg4 -0.00057 0.00508 0.00163
Mg5 0.00021 -0.00107 -0.00026
Mg6 0.00018 0.00113 0.00093
Mg7 -0.00150 -0.00380 0.00138
Mg8 0.00313 0.00767 0.00130
S1 -0.00284 0.00481 -0.00272
S2 -0.00155 0.01179 0.00720
S3 0.00362 0.00539 -0.00348
S4 0.00131 0.00013 0.00029
Ca1 0.00200 0.00656 -0.00777
Ca2 -0.00105 0.00177 -0.00396
Ca3 -0.00092 -0.00113 0.00041
Ca4 0.00027 -0.00279 -0.00116
Ca5 0.00151 0.00696 0.00240
Ca6 -0.00030 0.00132 -0.00165
Ca7 0.00114 0.00235 -0.00295
Ca8 0.00076 -0.00131 0.00149
Ca9 -0.00003 -0.00197 -0.00059
Ca10 0.00042 0.00050 0.00059

H23 moved by -0.00303 -0.01469 0.00000
H1 0.00023 -0.00002 -0.00005
H2 0.00001 0.00005 -0.00009
H3 0.00007 0.00074 0.00089
H4 -0.00007 -0.00154 -0.00061
H5 0.00060 -0.00018 -0.00032
H6 -0.00004 0.00003 -0.00025
H7 -0.00079 -0.00041 0.00077
H8 0.00002 0.00197 0.00020
H9 0.00107 -0.00029 0.00130
H10 0.00038 0.00034 -0.00106
H11 -0.00168 0.00078 -0.00249
H12 -0.00035 -0.00037 0.00133
H13 -0.00118 0.00141 -0.00231
H14 0.00055 -0.00010 0.00149
H15 -0.00193 -0.00219 0.00241
H16 -0.00044 -0.00044 0.00046
H17 0.00008 0.00027 0.00102
H18 -0.00005 -0.00204 -0.00070
H19 -0.00044 -0.00054 -0.00069
H20 -0.00009 -0.00019 0.00038
H21 0.00049 0.00054 -0.00052
H22 -0.00040 0.00023 -0.00047
H23 0.01013 0.05070 0.00393
H24 -0.00015 -0.00053 0.00067
H25 -0.00017 0.00096 0.00054
H26 0.00043 -0.00086 0.00262
H27 -0.00020 0.00227 0.00042
H28 -0.00001 0.00000 0.00181
Mg1 -0.00008 -0.00042 -0.00010
Mg2 -0.00067 -0.00140 -0.00169
Mg3 -0.00118 0.00406 0.00014
Mg4 0.00025 -0.00961 0.00162
Mg5 -0.00022 -0.00128 0.00049
Mg6 0.00093 -0.00103 -0.00199
Mg7 0.00132 0.00247 -0.00036
Mg8 -0.00288 -0.00762 0.00047
S1 0.00291 -0.00199 0.00136
S2 0.00010 -0.01480 -0.00691
S3 -0.00316 -0.00531 0.00176
S4 0.00029 -0.00166 -0.00052
Ca1 -0.00268 -0.00778 0.00455
Ca2 0.00031 0.00040 -0.00102
Ca3 0.00000 0.00234 0.00042
Ca4 0.00007 0.00009 -0.00167
Ca5 -0.00239 -0.00784 -0.00212
Ca6 0.00025 -0.00187 -0.00245
Ca7 -0.00048 0.00029 -0.00084
Ca8 0.00008 0.00302 -0.00085
Ca9 0.00013 -0.00051 -0.00238
Ca10 0.00100 -0.00011 0.00143

H23 moved by 0.00279 0.00334 0.01435
H1 0.00019 0.00002 0.00002
H2 -0.00007 0.00050 0.00056
H3 -0.00009 0.00048 0.00284
H4 -0.00019 -0.00068 -0.00131
H5 -0.00043 0.00074 0.00032
H6 -0.00007 -0.00001 0.00103
H7 0.00004 -0.00169 0.00096
H8 -0.00249 0.00187 0.00227
H9 0.00074 -0.00085 0.00056
H10 0.00022 0.00044 0.00129
H11 0.00521 0.00176 0.00426
H12 0.00036 0.00068 0.00198
H13 0.00289 0.00145 0.00362
H14 0.00093 -0.00024 0.00237
H15 -0.00068 -0.00076 0.00022
H16 -0.00019 -0.00021 0.00010
H17 0.00032 0.00004 0.00219
H18 0.00010 0.00033 -0.00205
H19 0.00066 0.00073 0.00024
H20 -0.00008 -0.00027 0.00121
H21 0.00032 -0.00014 -0.00015
H22 -0.00031 0.00035 0.00094
H23 -0.01070 -0.01269 -0.05418
H24 -0.00018 -0.00042 0.00116
H25 0.00101 0.00009 -0.00050
H26 -0.00028 0.00048 0.00312
H27 -0.00198 0.00175 0.00152
H28 -0.00108 -0.00015 0.00254
Mg1 -0.00040 -0.00107 -0.00305
Mg2 -0.00072 0.00207 -0.00370
Mg3 0.00103 -0.00031 0.00103
Mg4 0.00058 -0.00099 0.00923
Mg5 0.00021 -0.00200 -0.00209
Mg6 0.00117 0.00135 -0.00215
Mg7 -0.00096 -0.00145 0.00153
Mg8 0.00144 0.00106 0.00903
S1 0.00046 0.00021 -0.00225
S2 -0.00139 0.00730 0.00215
S3 0.00057 0.00099 -0.00311
S4 0.00104 -0.00016 -0.00108
Ca1 0.00129 -0.00475 0.01826
Ca2 -0.00088 0.00015 -0.00464
Ca3 -0.00035 0.00117 0.00119
Ca4 0.00018 -0.00124 -0.00244
Ca5 0.00137 0.00299 0.00846
Ca6 -0.00035 0.00076 -0.00166
Ca7 0.00095 0.00081 -0.00348
Ca8 0.00030 0.00128 0.00091
Ca9 0.00006 -0.00075 -0.00227
Ca10 0.00026 -0.00099 0.00296

H23 moved by -0.00279 -0.00334 -0.01435
H1 0.00009 0.00061 -0.00082
H2 -0.00003 0.00056 -0.00067
H3 0.00008 -0.00038 -0.00034
H4 -0.00013 -0.00069 0.00035
H5 0.00047 -0.00039 -0.00031
H6 -0.00019 -0.00010 -0.00088
H7 -0.00088 -0.00005 -0.00021
H8 0.00233 -0.00061 -0.00220
H9 -0.00112 0.00149 0.00060
H10 0.00019 -0.00050 -0.00170
H11 -0.00577 -0.00206 -0.00489
H12 -0.00011 0.00029 0.00114
H13 -0.00286 0.00030 -0.00356
H14 -0.00091 0.00016 -0.00024
H15 0.00135 0.00144 0.00119
H16 -0.00022 0.00033 -0.00057
H17 0.00007 -0.00013 0.00039
H18 0.00003 -0.00119 0.00024
H19 -0.00029 -0.00066 -0.00061
H20 0.00002 -0.00020 -0.00038
H21 0.00036 0.00080 -0.00165
H22 -0.00015 -0.00042 -0.00125
H23 0.01013 0.01601 0.05455
H24 -0.00014 -0.00016 0.00009
H25 -0.00008 0.00056 0.00151
H26 0.00021 -0.00001 0.00207
H27 0.00161 0.00124 -0.00080
H28 0.00147 0.00025 0.00010
Mg1 -0.00009 -0.00007 0.00212
Mg2 -0.00012 -0.00191 0.00053
Mg3 -0.00063 0.00127 -0.00014
Mg4 -0.00077 -0.00355 -0.00596
Mg5 -0.00021 -0.00034 0.00232
Mg6 -0.00007 -0.00128 0.00107
Mg7 0.00079 0.00011 -0.00051
Mg8 -0.00174 -0.00126 -0.00735
S1 -0.00044 0.00266 0.00085
S2 -0.00005 -0.01041 -0.00200
S3 -0.00004 -0.00082 0.00133
S4 0.00057 -0.00135 0.00083
Ca1 -0.00200 0.00300 -0.02046
Ca2 0.00014 0.00199 -0.00033
Ca3 -0.00056 0.00003 -0.00035
Ca4 0.00017 -0.00144 -0.00037
Ca5 -0.00224 -0.00380 -0.00807
Ca6 0.00030 -0.00128 -0.00241
Ca7 -0.00029 0.00181 -0.00030
Ca8 0.00053 0.00045 -0.00028
Ca9 0.00005 -0.00172 -0.00070
Ca10 0.00117 0.00140 -0.00097

H24 moved by 0.01500 0.00000 0.00000
H1 0.00073 -0.00107 0.00097
H2 0.00213 0.00054 -0.00008
H3 0.00161 0.00000 0.00122
H4 -0.00032 -0.00066 -0.00045
H5 -0.00105 0.00018 0.00004
H6 -0.00008 -0.00068 0.00012
H7 -0.00083 -0.00085 0.00040
H8 -0.00026 0.00066 0.00003
H9 -0.00017 0.00018 0.00092
H10 0.00044 -0.00050 -0.00030
H11 -0.00018 -0.00017 -0.00033
H12 0.00239 0.00047 0.00158
H13 0.00004 0.00074 0.00025
H14 0.01109 -0.00177 0.00345
H15 0.00035 0.00050 0.00037
H16 0.00035 0.00142 -0.00158
H17 -0.00062 0.00000 0.00133
H18 0.00014 -0.00044 -0.00094
H19 0.00040 0.00002 -0.00024
H20 -0.00002 0.00037 0.00039
H21 0.00070 0.00030 -0.00090
H22 -0.00012 0.00040 -0.00004
H23 -0.00023 0.00118 0.00050
H24 -0.04956 0.00021 0.00070
H25 0.00029 0.00033 0.00052
H26 -0.00107 0.00027 0.00260
H27 -0.00018 0.00163 0.00010
H28 0.01129 0.00190 -0.00119
Mg1 -0.00357 -0.00051 -0.00048
Mg2 -0.00060 0.00084 -0.00194
Mg3 0.00060 0.00050 0.00041
Mg4 -0.00011 -0.00227 0.00162
Mg5 0.00527 -0.00120 0.00016
Mg6 0.00055 -0.00071 -0.00020
Mg7 -0.00040 -0.00066 0.00055
Mg8 -0.00026 -0.00014 0.00088
S1 -0.00002 0.00132 0.00019
S2 -0.00048 -0.00155 0.00016
S3 0.00023 0.00019 -0.00175
S4 0.00068 -0.00077 -0.00018
Ca1 -0.00163 -0.00056 -0.00160
Ca2 -0.00057 0.00150 -0.00259
Ca3 0.00074 0.00049 0.00038
Ca4 0.00941 -0.00402 -0.00168
Ca5 -0.00078 -0.00015 0.00061
Ca6 0.00379 -0.00033 -0.00200
Ca7 0.00083 0.00085 -0.00178
Ca8 -0.00065 0.00092 0.00036
Ca9 0.00867 0.00086 -0.00132
Ca10 0.00107 0.00022 0.00080

H24 moved by -0.01500 0.00000 0.00000
H1 -0.00045 0.00170 -0.00176
H2 -0.00223 0.00054 -0.00002
H3 -0.00162 0.00010 0.00127
H4 0.00000 -0.00070 -0.00051
H5 0.00109 0.00016 -0.00005
H6 -0.00018 0.00056 0.00004
H7 0.00000 -0.00090 0.00036
H8 0.00008 0.00060 0.00004
H9 -0.00021 0.00047 0.00023
H10 -0.00002 0.00043 -0.00010
H11 -0.00032 -0.00010 -0.00026
H12 -0.00214 0.00050 0.00153
H13 -0.00003 0.00101 -0.00022
H14 -0.01116 0.00171 -0.00136
H15 0.00033 0.00018 0.00103
H16 -0.00074 -0.00130 0.00111
H17 0.00101 -0.00015 0.00127
H18 -0.00001 -0.00040 -0.00088
H19 -0.00003 0.00006 -0.00012
H20 -0.00004 -0.00086 0.00044
H21 -0.00002 0.00035 -0.00089
H22 -0.00033 -0.00047 -0.00028
H23 -0.00026 0.00120 0.00055
H24 0.04924 0.00042 0.00079
H25 0.00063 0.00030 0.00051
H26 0.00100 0.00025 0.00262
H27 -0.00020 0.00137 0.00066
H28 -0.01080 -0.00178 0.00379
Mg1 0.00308 -0.00065 -0.00045
Mg2 -0.00025 -0.00067 -0.00124
Mg3 -0.00019 0.00048 0.00048
Mg4 -0.00008 -0.00227 0.00166
Mg5 -0.00528 -0.00127 0.00003
Mg6 0.00056 0.00079 -0.00087
Mg7 0.00022 -0.00067 0.00049
Mg8 -0.00022 -0.00015 0.00081
S1 0.00008 0.00152 -0.00157
S2 -0.00095 -0.00160 0.00001
S3 0.00026 -0.00006 -0.00001
S4 0.00092 -0.00075 -0.00005
Ca1 0.00094 -0.00067 -0.00171
Ca2 -0.00018 0.00068 -0.00240
Ca3 -0.00164 0.00070 0.00046
Ca4 -0.00845 0.00080 -0.00123
Ca5 -0.00008 -0.00009 0.00014
Ca6 -0.00384 -0.00026 -0.00207
Ca7 -0.00015 0.00177 -0.00201
Ca8 0.00148 0.00080 0.00026
Ca9 -0.00918 -0.00387 -0.00174
Ca10 0.00036 0.00018 0.00122

H24 moved by 0.00303 0.01469 0.00000
H1 -0.00132 0.00081 -0.00190
H2 0.00037 -0.00112 0.00005
H3 0.00029 0.00094 0.00071
H4 -0.00005 -0.00105 -0.00045
H5 -0.00021 -0.00006 0.00274
H6 -0.00035 0.00099 -0.00013
H7 -0.00043 -0.00041 0.00021
H8 -0.00015 0.00128 0.00035
H9 -0.00018 0.00065 0.00020
H10 -0.00094 0.00047 0.00027
H11 -0.00021 0.00017 -0.00023
H12 0.00052 0.00149 0.00333
H13 -0.00046 0.00125 -0.00060
H14 -0.00226 -0.00170 0.00032
H15 0.00033 0.00080 0.00028
H16 0.00144 0.00118 -0.00219
H17 0.00014 0.00792 -0.00132
H18 -0.00006 -0.00074 -0.00088
H19 0.00024 -0.00050 0.00006
H20 0.00023 0.00183 0.00033
H21 0.00032 0.00076 -0.00094
H22 0.00096 0.00063 0.00033
H23 -0.00025 0.00143 0.00034
H24 -0.01001 -0.05784 -0.00380
H25 0.00041 0.00085 -0.00059
H26 -0.00013 0.00639 0.00616
H27 0.00024 0.00190 -0.00029
H28 0.00703 -0.00082 -0.00048
Mg1 -0.00091 0.00029 -0.00197
Mg2 -0.00044 -0.00129 -0.00116
Mg3 0.00023 0.00072 -0.00244
Mg4 -0.00036 -0.00312 0.00201
Mg5 0.00105 0.01640 0.00601
Mg6 0.00055 -0.00184 -0.00029
Mg7 -0.00007 -0.00051 -0.00056
Mg8 0.00003 -0.00123 0.00122
S1 0.00024 0.00018 0.00059
S2 -0.00123 -0.00004 0.00051
S3 0.00001 -0.00120 -0.00013
S4 0.00128 0.00072 0.00009
Ca1 -0.00056 -0.00015 -0.00005
Ca2 0.00105 -0.00140 -0.00210
Ca3 -0.00021 0.00160 0.00225
Ca4 0.00059 0.00724 -0.00105
Ca5 0.00006 -0.00018 -0.00061
Ca6 0.00072 0.00905 -0.00316
Ca7 -0.00099 -0.00254 -0.00118
Ca8 0.00021 0.00159 0.00109
Ca9 0.00302 0.00800 -0.00101
Ca10 0.00023 0.00022 0.00005

H24 moved by -0.00303 -0.01469 0.00000
H1 0.00162 -0.00016 0.00109
H2 -0.00048 0.00220 -0.00018
H3 -0.00029 -0.00087 0.00179
H4 -0.00026 -0.00031 -0.00051
H5 0.00025 0.00039 -0.00274
H6 0.00010 -0.00110 0.00028
H7 -0.00041 -0.00133 0.00054
H8 -0.00003 -0.00002 -0.00028
H9 -0.00021 0.00000 0.00094
H10 0.00133 -0.00053 -0.00067
H11 -0.00028 -0.00045 -0.00037
H12 -0.00029 -0.00052 -0.00022
H13 0.00046 0.00049 0.00062
H14 0.00238 0.00160 0.00183
H15 0.00035 -0.00011 0.00112
H16 -0.00186 -0.00104 0.00172
H17 0.00023 -0.00787 0.00385
H18 0.00019 -0.00010 -0.00094
H19 0.00013 0.00058 -0.00043
H20 -0.00030 -0.00230 0.00051
H21 0.00036 -0.00010 -0.00085
H22 -0.00140 -0.00070 -0.00063
H23 -0.00024 0.00095 0.00072
H24 0.01017 0.05649 0.00444
H25 0.00052 -0.00021 0.00161
H26 0.00006 -0.00598 -0.00102
H27 -0.00062 0.00109 0.00104
H28 -0.00665 0.00088 0.00312
Mg1 0.00042 -0.00142 0.00108
Mg2 -0.00040 0.00146 -0.00201
Mg3 0.00017 0.00023 0.00336
Mg4 0.00017 -0.00141 0.00127
Mg5 -0.00111 -0.01747 -0.00484
Mg6 0.00055 0.00193 -0.00079
Mg7 -0.00011 -0.00085 0.00160
Mg8 -0.00051 0.00096 0.00047
S1 -0.00019 0.00265 -0.00196
S2 -0.00019 -0.00312 -0.00035
S3 0.00049 0.00133 -0.00162
S4 0.00031 -0.00224 -0.00035
Ca1 -0.00012 -0.00108 -0.00329
Ca2 -0.00176 0.00357 -0.00289
Ca3 -0.00070 -0.00041 -0.00141
Ca4 -0.00006 -0.01006 -0.00179
Ca5 -0.00091 -0.00007 0.00136
Ca6 -0.00079 -0.00949 -0.00110
Ca7 0.00163 0.00518 -0.00262
Ca8 0.00062 0.00012 -0.00045
Ca9 -0.00354 -0.01096 -0.00203
Ca10 0.00119 0.00019 0.00196

H24 moved by 0.00279 0.00334 0.01435
H1 0.00225 -0.00247 0.00024
H2 0.00036 0.00073 -0.00086
H3 0.00024 0.00010 0.00046
H4 0.00026 -0.00075 0.00057
H5 -0.00020 0.00339 0.00706
H6 -0.00034 0.00003 -0.00064
H7 -0.00041 -0.00120 0.00054
H8 -0.00016 0.00171 0.00059
H9 -0.00013 0.00009 0.00126
H10 -0.00106 0.00085 -0.00046
H11 -0.00026 -0.00006 0.00018
H12 0.00051 0.00080 0.00192
H13 0.00057 0.00034 -0.00015
H14 0.00250 -0.00114 -0.00127
H15 0.00032 0.00028 0.00133
H16 -0.00201 -0.00210 -0.00012
H17 0.00011 0.00155 -0.00083
H18 -0.00036 -0.00032 0.00027
H19 0.00023 -0.00009 0.00006
H20 0.00019 0.00027 -0.00032
H21 0.00034 0.00024 -0.00114
H22 0.00109 0.00098 -0.00039
H23 -0.00029 0.00121 0.00104
H24 -0.00934 -0.01804 -0.03911
H25 0.00052 0.00001 0.00235
H26 -0.00015 0.00560 0.00329
H27 -0.00077 0.00107 0.00024
H28 0.00187 -0.00039 -0.00198
Mg1 -0.00085 0.00023 0.00078
Mg2 -0.00059 0.00100 -0.00147
Mg3 0.00027 -0.00034 -0.00228
Mg4 0.00026 -0.00202 0.00059
Mg5 0.00097 0.00799 0.01417
Mg6 0.00066 0.00026 -0.00018
Mg7 -0.00011 -0.00142 -0.00020
Mg8 -0.00059 -0.00007 -0.00016
S1 0.00156 0.00175 0.00206
S2 -0.00115 -0.00088 0.00102
S3 -0.00133 0.00038 0.00108
S4 0.00119 -0.00021 0.00083
Ca1 -0.00052 -0.00032 -0.00093
Ca2 -0.00011 0.00056 -0.00156
Ca3 -0.00014 0.00315 -0.00373
Ca4 0.00250 0.00029 0.00539
Ca5 0.00118 -0.00069 -0.00184
Ca6 0.00059 -0.00292 0.00971
Ca7 0.00016 -0.00050 -0.00078
Ca8 0.00012 0.00066 -0.00060
Ca9 0.00088 0.00117 0.00532
Ca10 -0.00085 -0.00075 -0.00133

H24 moved by -0.00279 -0.00334 -0.01435
H1 -0.00196 0.00308 -0.00105
H2 -0.00047 0.00035 0.00072
H3 -0.00025 -0.00002 0.00204
H4 -0.00057 -0.00063 -0.00153
H5 0.00023 -0.00299 -0.00694
H6 0.00008 -0.00014 0.00079
H7 -0.00043 -0.00054 0.00020
H8 -0.00002 -0.00043 -0.00053
H9 -0.00026 0.00056 -0.00012
H10 0.00146 -0.00091 0.00005
H11 -0.00023 -0.00021 -0.00077
H12 -0.00026 0.00018 0.00123
H13 -0.00058 0.00142 0.00018
H14 -0.00240 0.00106 0.00344
H15 0.00036 0.00041 0.00007
H16 0.00160 0.00222 -0.00037
H17 0.00027 -0.00171 0.00344
H18 0.00048 -0.00053 -0.00209
H19 0.00014 0.00017 -0.00043
H20 -0.00025 -0.00075 0.00115
H21 0.00034 0.00042 -0.00066
H22 -0.00153 -0.00103 0.00007
H23 -0.00019 0.00117 0.00002
H24 0.00920 0.01599 0.04032
H25 0.00041 0.00063 -0.00135
H26 0.00008 -0.00517 0.00194
H27 0.00040 0.00194 0.00051
H28 -0.00156 0.00047 0.00463
Mg1 0.00035 -0.00135 -0.00165
Mg2 -0.00026 -0.00083 -0.00170
Mg3 0.00013 0.00134 0.00319
Mg4 -0.00046 -0.00252 0.00269
Mg5 -0.00100 -0.00921 -0.01335
Mg6 0.00045 -0.00019 -0.00088
Mg7 -0.00006 0.00009 0.00122
Mg8 0.00011 -0.00022 0.00185
S1 -0.00154 0.00107 -0.00344
S2 -0.00027 -0.00227 -0.00085
S3 0.00185 -0.00026 -0.00284
S4 0.00040 -0.00130 -0.00106
Ca1 -0.00017 -0.00091 -0.00242
Ca2 -0.00063 0.00159 -0.00342
Ca3 -0.00076 -0.00191 0.00455
Ca4 -0.00222 -0.00296 -0.00822
Ca5 -0.00201 0.00043 0.00259
Ca6 -0.00061 0.00283 -0.01451
Ca7 0.00051 0.00313 -0.00302
Ca8 0.00070 0.00106 0.00125
Ca9 -0.00087 -0.00375 -0.00830
Ca10 0.00226 0.00116 0.00335

H25 moved by 0.01500 0.00000 0.00000
H1 0.00005 0.00061 -0.00069
H2 0.00033 0.00045 -0.00012
H3 0.00061 0.00002 0.00123
H4 -0.00045 -0.00058 -0.00042
H5 -0.00024 0.00048 0.00018
H6 0.00011 0.00011 -0.00014
H7 -0.00121 -0.00088 0.00054
H8 0.00154 0.00191 0.00353
H9 0.00060 0.00156 -0.00042
H10 0.00098 -0.00009 -0.00026
H11 0.00380 -0.00165 -0.00627
H12 0.00049 0.00057 0.00170
H13 0.00289 -0.00040 -0.00611
H14 0.00050 0.00025 0.00051
H15 0.00167 -0.00177 0.00223
H16 -0.00024 -0.00028 0.00028
H17 -0.00054 0.00002 0.00125
H18 0.00039 -0.00068 -0.00094
H19 -0.00006 -0.00043 -0.00048
H20 -0.00003 -0.00038 0.00056
H21 0.00145 0.00057 -0.00100
H22 -0.00088 0.00010 -0.00011
H23 0.00271 0.00122 0.00051
H24 -0.00033 -0.00030 0.00072
H25 -0.04165 0.00050 0.00250
H26 -0.00038 0.00016 0.00240
H27 0.00310 0.00271 0.00649
H28 0.00070 -0.00022 0.00189
Mg1 -0.00069 -0.00037 -0.00007
Mg2 -0.00005 -0.00171 0.00015
Mg3 0.00183 0.00064 0.00020
Mg4 0.00512 -0.00345 0.00266
Mg5 0.00018 -0.00180 -0.00061
Mg6 0.00038 0.00098 -0.00255
Mg7 -0.00200 -0.00069 0.00081
Mg8 0.00388 0.00181 0.00060
S1 0.00273 0.00590 -0.00287
S2 0.00078 -0.00234 -0.00006
S3 0.00292 -0.00388 0.00111
S4 -0.00244 0.00015 0.00011
Ca1 -0.00344 -0.00055 -0.00159
Ca2 -0.00055 0.00235 -0.00157
Ca3 0.00084 0.00043 0.00032
Ca4 0.00034 -0.00119 -0.00193
Ca5 -0.00283 0.00010 0.00009
Ca6 0.00894 -0.00044 -0.00219
Ca7 0.00061 0.00007 -0.00266
Ca8 -0.00098 0.00121 0.00030
Ca9 -0.00006 -0.00142 -0.00095
Ca10 0.00857 0.00062 0.00116

H25 moved by -0.01500 0.00000 0.00000
H1 0.00024 0.00002 -0.00012
H2 -0.00043 0.00062 0.00000
H3 -0.00062 0.00007 0.00127
H4 0.00013 -0.00078 -0.00054
H5 0.00028 -0.00013 -0.00016
H6 -0.00037 -0.00022 0.00029
H7 0.00037 -0.00087 0.00024
H8 -0.00172 -0.00066 -0.00350
H9 -0.00098 -0.00090 0.00155
H10 -0.00058 0.00002 -0.00014
H11 -0.00427 0.00135 0.00560
H12 -0.00024 0.00040 0.00143
H13 -0.00290 0.00216 0.00622
H14 -0.00048 -0.00033 0.00162
H15 -0.00100 0.00249 -0.00086
H16 -0.00017 0.00040 -0.00076
H17 0.00092 -0.00012 0.00134
H18 -0.00025 -0.00015 -0.00088
H19 0.00042 0.00050 0.00011
H20 -0.00003 -0.00010 0.00027
H21 -0.00077 0.00009 -0.00080
H22 0.00043 -0.00017 -0.00019
H23 -0.00322 0.00116 0.00054
H24 0.00001 -0.00027 0.00052
H25 0.04237 -0.00109 -0.00168
H26 0.00031 0.00031 0.00279
H27 -0.00345 0.00030 -0.00565
H28 -0.00030 0.00031 0.00075
Mg1 0.00020 -0.00077 -0.00085
Mg2 -0.00078 0.00187 -0.00331
Mg3 -0.00140 0.00033 0.00070
Mg4 -0.00421 -0.00048 0.00069
Mg5 -0.00019 -0.00054 0.00083
Mg6 0.00071 -0.00090 0.00150
Mg7 0.00180 -0.00066 0.00022
Mg8 -0.00526 -0.00146 0.00123
S1 -0.00266 -0.00311 0.00151
S2 -0.00220 -0.00080 0.00023
S3 -0.00243 0.00399 -0.00286
S4 0.00403 -0.00178 -0.00040
Ca1 0.00274 -0.00066 -0.00172
Ca2 -0.00020 -0.00020 -0.00341
Ca3 -0.00174 0.00076 0.00052
Ca4 0.00001 -0.00150 -0.00089
Ca5 0.00197 -0.00033 0.00065
Ca6 -0.00898 -0.00001 -0.00196
Ca7 0.00006 0.00254 -0.00113
Ca8 0.00181 0.00049 0.00034
Ca9 0.00016 -0.00106 -0.00201
Ca10 -0.00715 -0.00014 0.00087

H25 moved by 0.00303 0.01469 0.00000
H1 0.00026 0.00089 -0.00091
H2 0.00002 0.00098 -0.00004
H3 0.00007 -0.00033 0.00147
H4 -0.00005 0.00071 -0.00070
H5 0.00052 0.00069 0.00039
H6 0.00007 -0.00004 0.00001
H7 -0.00043 -0.00103 -0.00138
H8 0.00077 0.00002 0.00136
H9 0.00099 0.00108 -0.00045
H10 0.00036 -0.00025 0.00017
H11 -0.00004 -0.00161 -0.00083
H12 -0.00033 0.00167 0.00146
H13 -0.00019 0.00001 0.00006
H14 0.00022 -0.00009 0.00077
H15 -0.00082 0.00097 -0.00009
H16 -0.00033 0.00060 -0.00067
H17 0.00011 -0.00068 0.00157
H18 -0.00003 0.00039 -0.00081
H19 -0.00054 0.00041 0.00025
H20 -0.00012 -0.00034 0.00068
H21 0.00048 0.00021 -0.00118
H22 -0.00032 -0.00048 0.00077
H23 0.00016 0.00060 0.00046
H24 -0.00018 0.00024 0.00020
H25 -0.00745 -0.04931 -0.00691
H26 0.00042 0.00107 0.00286
H27 0.00115 0.00108 0.00259
H28 0.00014 -0.00010 0.00125
Mg1 -0.00019 -0.00070 -0.00086
Mg2 -0.00094 0.00070 -0.00094
Mg3 -0.00118 -0.00268 0.00139
Mg4 0.00287 0.00492 0.00209
Mg5 -0.00015 -0.00121 -0.00052
Mg6 0.00112 0.00136 -0.00030
Mg7 0.00118 -0.00428 0.00085
Mg8 -0.00075 0.00756 0.00107
S1 0.00420 0.00804 -0.00388
S2 -0.00050 -0.00079 0.00032
S3 -0.00248 0.00305 -0.00271
S4 0.00032 0.01355 0.00750
Ca1 -0.00077 0.00097 -0.00121
Ca2 0.00037 0.00199 -0.00351
Ca3 -0.00048 -0.00200 0.00160
Ca4 0.00006 -0.00200 -0.00057
Ca5 -0.00091 0.00024 -0.00020
Ca6 0.00139 0.00529 -0.00321
Ca7 -0.00046 0.00206 -0.00320
Ca8 0.00043 -0.00065 0.00037
Ca9 0.00016 -0.00260 -0.00111
Ca10 0.00178 0.00980 0.00470

H25 moved by -0.00303 -0.01469 0.00000
H1 0.00003 -0.00027 0.00010
H2 -0.00012 0.00009 -0.00008
H3 -0.00008 0.00042 0.00102
H4 -0.00027 -0.00208 -0.00025
H5 -0.00049 -0.00034 -0.00038
H6 -0.00033 -0.00008 0.00014
H7 -0.00041 -0.00072 0.00212
H8 -0.00094 0.00127 -0.00127
H9 -0.00136 -0.00041 0.00158
H10 0.00005 0.00019 -0.00057
H11 -0.00049 0.00135 0.00028
H12 0.00057 -0.00070 0.00168
H13 0.00024 0.00172 -0.00011
H14 -0.00021 0.00002 0.00136
H15 0.00150 -0.00029 0.00150
H16 -0.00008 -0.00048 0.00020
H17 0.00027 0.00059 0.00101
H18 0.00017 -0.00123 -0.00101
H19 0.00092 -0.00033 -0.00063
H20 0.00006 -0.00015 0.00015
H21 0.00021 0.00044 -0.00062
H22 -0.00013 0.00042 -0.00109
H23 -0.00064 0.00178 0.00060
H24 -0.00014 -0.00081 0.00104
H25 0.00798 0.05023 0.00821
H26 -0.00049 -0.00061 0.00234
H27 -0.00156 0.00190 -0.00187
H28 0.00026 0.00020 0.00139
Mg1 -0.00031 -0.00045 -0.00005
Mg2 0.00009 -0.00052 -0.00222
Mg3 0.00157 0.00366 -0.00049
Mg4 -0.00248 -0.00924 0.00118
Mg5 0.00015 -0.00114 0.00074
Mg6 -0.00001 -0.00128 -0.00078
Mg7 -0.00135 0.00295 0.00019
Mg8 0.00007 -0.00778 0.00062
S1 -0.00421 -0.00528 0.00255
S2 -0.00092 -0.00238 -0.00016
S3 0.00300 -0.00293 0.00097
S4 0.00126 -0.01486 -0.00759
Ca1 0.00007 -0.00222 -0.00211
Ca2 -0.00110 0.00019 -0.00147
Ca3 -0.00041 0.00319 -0.00076
Ca4 0.00029 -0.00069 -0.00226
Ca5 0.00006 -0.00050 0.00096
Ca6 -0.00141 -0.00587 -0.00077
Ca7 0.00111 0.00057 -0.00058
Ca8 0.00039 0.00237 0.00026
Ca9 -0.00006 0.00011 -0.00188
Ca10 -0.00032 -0.01004 -0.00320

H25 moved by 0.00279 0.00334 0.01435
H1 -0.00004 -0.00015 -0.00006
H2 0.00002 0.00037 0.00061
H3 0.00005 0.00012 0.00207
H4 -0.00013 0.00013 -0.00153
H5 0.00047 0.00084 0.00042
H6 -0.00029 -0.00010 0.00096
H7 -0.00072 -0.00209 0.00287
H8 0.00232 0.00172 0.00297
H9 -0.00047 0.00005 0.00010
H10 0.00035 0.00029 0.00081
H11 -0.00305 0.00039 0.00138
H12 -0.00001 0.00074 0.00202
H13 -0.00262 0.00159 0.00214
H14 -0.00032 -0.00029 0.00174
H15 0.00139 -0.00108 0.00082
H16 -0.00004 -0.00063 0.00035
H17 0.00013 0.00047 0.00286
H18 0.00005 -0.00044 -0.00170
H19 -0.00048 0.00048 0.00007
H20 0.00017 -0.00026 0.00143
H21 0.00046 -0.00016 -0.00029
H22 -0.00026 0.00053 0.00128
H23 0.00028 0.00103 -0.00049
H24 -0.00018 -0.00126 0.00266
H25 -0.00527 -0.01823 -0.04713
H26 0.00011 0.00039 0.00298
H27 0.00363 0.00249 0.00428
H28 0.00064 -0.00026 0.00223
Mg1 -0.00012 -0.00106 -0.00224
Mg2 0.00051 0.00122 -0.00262
Mg3 -0.00041 -0.00020 0.00128
Mg4 0.00121 -0.00121 0.00974
Mg5 -0.00021 -0.00233 -0.00251
Mg6 -0.00068 0.00160 -0.00261
Mg7 0.00046 -0.00131 0.00095
Mg8 -0.00001 0.00165 0.00885
S1 0.00033 0.00265 -0.00301
S2 -0.00049 -0.00090 -0.00071
S3 0.00102 -0.00119 -0.00217
S4 0.00044 0.00718 0.00115
Ca1 -0.00075 0.00048 -0.00119
Ca2 0.00007 0.00034 -0.00428
Ca3 -0.00032 0.00167 0.00162
Ca4 -0.00017 -0.00085 -0.00209
Ca5 -0.00076 -0.00121 0.00203
Ca6 0.00157 0.00064 0.00696
Ca7 -0.00013 0.00026 -0.00414
Ca8 0.00023 0.00117 0.00073
Ca9 0.00039 -0.00106 -0.00228
Ca10 0.00166 0.00577 0.01070

H25 moved by -0.00279 -0.00334 -0.01435
H1 0.00033 0.00078 -0.00074
H2 -0.00012 0.00070 -0.00073
H3 -0.00005 -0.00003 0.00043
H4 -0.00019 -0.00151 0.00058
H5 -0.00044 -0.00050 -0.00040
H6 0.00004 -0.00002 -0.00081
H7 -0.00011 0.00036 -0.00215
H8 -0.00253 -0.00047 -0.00293
H9 0.00007 0.00058 0.00105
H10 0.00005 -0.00035 -0.00122
H11 0.00256 -0.00066 -0.00194
H12 0.00025 0.00023 0.00110
H13 0.00261 0.00016 -0.00213
H14 0.00033 0.00021 0.00039
H15 -0.00070 0.00177 0.00059
H16 -0.00037 0.00075 -0.00082
H17 0.00025 -0.00055 -0.00026
H18 0.00009 -0.00040 -0.00012
H19 0.00085 -0.00040 -0.00044
H20 -0.00024 -0.00022 -0.00061
H21 0.00022 0.00082 -0.00150
H22 -0.00019 -0.00060 -0.00160
H23 -0.00076 0.00135 0.00154
H24 -0.00013 0.00066 -0.00138
H25 0.00601 0.01976 0.04783
H26 -0.00018 0.00007 0.00221
H27 -0.00396 0.00052 -0.00349
H28 -0.00023 0.00035 0.00040
Mg1 -0.00037 -0.00008 0.00132
Mg2 -0.00136 -0.00104 -0.00057
Mg3 0.00083 0.00118 -0.00038
Mg4 -0.00129 -0.00330 -0.00648
Mg5 0.00021 -0.00001 0.00274
Mg6 0.00180 -0.00153 0.00154
Mg7 -0.00064 -0.00003 0.00007
Mg8 -0.00046 -0.00198 -0.00717
S1 -0.00026 0.00022 0.00161
S2 -0.00093 -0.00225 0.00087
S3 -0.00054 0.00135 0.00040
S4 0.00115 -0.00867 -0.00142
Ca1 0.00005 -0.00171 -0.00211
Ca2 -0.00081 0.00181 -0.00069
Ca3 -0.00058 -0.00046 -0.00081
Ca4 0.00051 -0.00183 -0.00072
Ca5 -0.00009 0.00096 -0.00130
Ca6 -0.00159 -0.00149 -0.01026
Ca7 0.00080 0.00235 0.00036
Ca8 0.00060 0.00056 -0.00010
Ca9 -0.00028 -0.00141 -0.00068
Ca10 -0.00021 -0.00601 -0.00908

H26 moved by 0.01500 0.00000 0.00000
H1 0.00009 0.00045 0.00069
H2 0.00309 0.00051 -0.00005
H3 0.00004 -0.00039 0.00116
H4 -0.00058 -0.00068 -0.00043
H5 0.00000 0.00018 0.00012
H6 0.00179 -0.00222 0.00233
H7 -0.00084 -0.00083 0.00038
H8 -0.00003 0.00069 -0.00007
H9 -0.00049 0.00030 0.00068
H10 0.00039 -0.00013 -0.00029
H11 -0.00027 -0.00009 -0.00032
H12 0.00217 0.00048 0.00157
H13 0.00051 0.00070 0.00003
H14 0.00030 -0.00101 0.00084
H15 0.00103 0.00039 0.00057
H16 -0.00016 -0.00004 -0.00131
H17 0.00001 0.00040 0.00139
H18 0.00047 -0.00043 -0.00097
H19 0.00015 0.00005 -0.00028
H20 0.00185 0.00201 -0.00187
H21 0.00137 0.00033 -0.00087
H22 -0.00047 0.00006 -0.00007
H23 0.00016 0.00063 0.00033
H24 -0.00120 -0.00020 0.00066
H25 0.00012 0.00085 0.00060
H26 -0.05808 0.00058 0.00285
H27 -0.00052 0.00164 0.00039
H28 0.00034 0.00086 0.00153
Mg1 -0.00069 -0.00040 -0.00058
Mg2 -0.00039 0.00000 -0.00296
Mg3 0.00756 0.00060 0.00034
Mg4 0.00135 -0.00259 0.00166
Mg5 0.00022 -0.00148 0.00019
Mg6 0.00061 0.00014 0.00092
Mg7 -0.00270 -0.00070 0.00058
Mg8 -0.00267 0.00007 0.00099
S1 0.00233 -0.00125 0.00271
S2 0.00360 -0.00665 -0.00435
S3 0.00236 0.00272 -0.00424
S4 0.00454 0.00360 0.00440
Ca1 -0.00152 -0.00018 -0.00174
Ca2 -0.00265 0.00115 -0.00255
Ca3 0.00008 0.00070 -0.00042
Ca4 0.01430 0.00504 0.00303
Ca5 -0.00150 0.00003 0.00050
Ca6 0.00126 -0.00059 -0.00194
Ca7 0.00686 0.00121 -0.00198
Ca8 0.00010 0.00079 0.00092
Ca9 0.01400 -0.00736 -0.00597
Ca10 0.00171 0.00006 0.00091

H26 moved by -0.01500 0.00000 0.00000
H1 0.00019 0.00017 -0.00149
H2 -0.00319 0.00057 -0.00005
H3 -0.00005 0.00048 0.00134
H4 0.00027 -0.00069 -0.00052
H5 0.00004 0.00017 -0.00011
H6 -0.00206 0.00210 -0.00216
H7 0.00000 -0.00091 0.00037
H8 -0.00015 0.00057 0.00014
H9 0.00011 0.00035 0.00047
H10 0.00002 0.00006 -0.00011
H11 -0.00023 -0.00019 -0.00027
H12 -0.00192 0.00048 0.00154
H13 -0.00051 0.00105 -0.00001
H14 -0.00028 0.00095 0.00129
H15 -0.00035 0.00030 0.00083
H16 -0.00024 0.00015 0.00084
H17 0.00037 -0.00049 0.00119
H18 -0.00033 -0.00041 -0.00084
H19 0.00022 0.00003 -0.00009
H20 -0.00191 -0.00250 0.00272
H21 -0.00069 0.00032 -0.00092
H22 0.00001 -0.00013 -0.00024
H23 -0.00064 0.00175 0.00073
H24 0.00088 -0.00044 0.00055
H25 0.00081 -0.00022 0.00041
H26 0.05803 -0.00116 0.00127
H27 0.00014 0.00136 0.00037
H28 0.00006 -0.00075 0.00110
Mg1 0.00020 -0.00076 -0.00034
Mg2 -0.00044 0.00017 -0.00020
Mg3 -0.00715 0.00039 0.00067
Mg4 -0.00155 -0.00195 0.00161
Mg5 -0.00023 -0.00085 0.00004
Mg6 0.00049 -0.00005 -0.00199
Mg7 0.00252 -0.00063 0.00047
Mg8 0.00219 -0.00036 0.00069
S1 -0.00227 0.00408 -0.00409
S2 -0.00503 0.00347 0.00449
S3 -0.00187 -0.00259 0.00247
S4 -0.00294 -0.00514 -0.00467
Ca1 0.00083 -0.00106 -0.00157
Ca2 0.00191 0.00101 -0.00242
Ca3 -0.00098 0.00049 0.00126
Ca4 -0.01314 -0.00718 -0.00536
Ca5 0.00064 -0.00027 0.00025
Ca6 -0.00130 0.00008 -0.00216
Ca7 -0.00619 0.00143 -0.00181
Ca8 0.00074 0.00093 -0.00031
Ca9 -0.01472 0.00544 0.00350
Ca10 -0.00029 0.00035 0.00111

H26 moved by 0.00303 0.01469 0.00000
H1 0.00012 -0.00050 0.00052
H2 0.00058 0.00117 0.00175
H3 -0.00064 0.00145 0.00085
H4 -0.00023 -0.00128 -0.00038
H5 0.00008 0.00040 0.00042
H6 -0.00199 0.00010 -0.00118
H7 -0.00056 -0.00107 0.00022
H8 -0.00003 0.00127 -0.00036
H9 -0.00025 0.00024 0.00102
H10 0.00013 0.00056 -0.00054
H11 -0.00029 0.00038 -0.00064
H12 0.00054 -0.00094 0.00132
H13 0.00000 0.00178 -0.00015
H14 -0.00084 0.00061 0.00089
H15 0.00052 0.00042 0.00160
H16 -0.00022 -0.00086 0.00032
H17 0.00070 0.00189 0.00084
H18 0.00012 -0.00117 -0.00080
H19 0.00010 0.00019 -0.00025
H20 0.00261 0.00104 -0.00185
H21 0.00059 -0.00004 -0.00154
H22 -0.00015 0.00082 -0.00066
H23 -0.00009 0.00216 0.00048
H24 -0.00036 0.00595 0.00475
H25 0.00032 0.00128 0.00050
H26 -0.01113 -0.04133 -0.00532
H27 -0.00017 0.00277 0.00106
H28 0.00101 0.00121 0.00124
Mg1 -0.00016 -0.00227 -0.00053
Mg2 -0.00058 0.00041 -0.00066
Mg3 0.00175 0.00896 0.00041
Mg4 0.00035 -0.00387 0.00076
Mg5 -0.00016 -0.00430 -0.00075
Mg6 0.00075 0.00026 0.00076
Mg7 -0.00058 0.00271 0.00052
Mg8 -0.00080 -0.00262 0.00027
S1 -0.00281 0.00263 -0.00416
S2 -0.00457 0.00039 0.00357
S3 0.00393 0.00264 -0.00563
S4 0.00572 0.00260 0.00527
Ca1 -0.00042 -0.00267 -0.00204
Ca2 -0.00076 0.00054 -0.00221
Ca3 -0.00014 0.00175 -0.00108
Ca4 0.00758 0.00847 0.00110
Ca5 -0.00056 -0.00056 0.00165
Ca6 0.00007 -0.00555 -0.00010
Ca7 0.00175 0.00420 -0.00187
Ca8 0.00020 0.00202 -0.00085
Ca9 -0.00189 0.00621 -0.00062
Ca10 0.00085 -0.00044 0.00208

H26 moved by -0.00303 -0.01469 0.00000
H1 0.00016 0.00113 -0.00133
H2 -0.00067 -0.00010 -0.00187
H3 0.00065 -0.00136 0.00165
H4 -0.00009 -0.00009 -0.00057
H5 -0.00005 -0.00005 -0.00039
H6 0.00171 -0.00019 0.00132
H7 -0.00028 -0.00067 0.00053
H8 -0.00015 0.00000 0.00043
H9 -0.00013 0.00041 0.00013
H10 0.00027 -0.00062 0.00015
H11 -0.00021 -0.00065 0.00004
H12 -0.00029 0.00191 0.00181
H13 0.00000 -0.00002 0.00016
H14 0.00085 -0.00070 0.00124
H15 0.00016 0.00027 -0.00020
H16 -0.00018 0.00098 -0.00081
H17 -0.00033 -0.00198 0.00174
H18 0.00001 0.00033 -0.00102
H19 0.00027 -0.00012 -0.00011
H20 -0.00268 -0.00151 0.00269
H21 0.00009 0.00070 -0.00026
H22 -0.00030 -0.00090 0.00036
H23 -0.00039 0.00023 0.00058
H24 0.00004 -0.00646 -0.00342
H25 0.00061 -0.00064 0.00051
H26 0.01064 0.04267 0.01001
H27 -0.00021 0.00022 -0.00033
H28 -0.00060 -0.00112 0.00139
Mg1 -0.00034 0.00113 -0.00039
Mg2 -0.00026 -0.00025 -0.00250
Mg3 -0.00134 -0.00801 0.00057
Mg4 -0.00055 -0.00068 0.00253
Mg5 0.00016 0.00195 0.00096
Mg6 0.00036 -0.00019 -0.00183
Mg7 0.00040 -0.00404 0.00050
Mg8 0.00034 0.00233 0.00142
S1 0.00285 0.00017 0.00278
S2 0.00313 -0.00349 -0.00339
S3 -0.00340 -0.00252 0.00383
S4 -0.00415 -0.00410 -0.00554
Ca1 -0.00028 0.00145 -0.00126
Ca2 0.00003 0.00160 -0.00277
Ca3 -0.00077 -0.00055 0.00191
Ca4 -0.00679 -0.01102 -0.00368
Ca5 -0.00029 0.00031 -0.00091
Ca6 -0.00011 0.00498 -0.00395
Ca7 -0.00109 -0.00256 -0.00177
Ca8 0.00063 -0.00030 0.00148
Ca9 0.00197 -0.00873 -0.00233
Ca10 0.00058 0.00084 -0.00007

H26 moved by 0.00279 0.00334 0.01435
H1 0.00056 0.00037 0.00142
H2 0.00054 0.00146 0.00170
H3 -0.00006 -0.00010 0.00046
H4 -0.00027 -0.00064 0.00091
H5 0.00002 0.00038 0.00094
H6 0.00305 -0.00286 0.00128
H7 -0.00053 -0.00107 0.00127
H8 -0.00016 0.00044 0.00082
H9 -0.00025 0.00027 0.00162
H10 0.00016 -0.00004 0.00010
H11 -0.00017 -0.00038 0.00056
H12 0.00047 -0.00007 -0.00033
H13 -0.00007 0.00150 -0.00088
H14 -0.00041 0.00066 0.00009
H15 0.00053 0.00045 0.00234
H16 -0.00068 0.00001 0.00131
H17 0.00020 0.00037 0.00054
H18 0.00016 -0.00034 -0.00001
H19 0.00018 0.00031 0.00055
H20 -0.00236 -0.00217 0.00069
H21 0.00061 0.00029 0.00033
H22 -0.00020 -0.00002 0.00011
H23 0.00004 0.00127 0.00099
H24 -0.00036 0.00466 0.00141
H25 0.00019 0.00090 0.00087
H26 -0.01014 -0.01701 -0.04868
H27 -0.00018 0.00173 -0.00047
H28 0.00071 0.00099 0.00043
Mg1 -0.00035 -0.00153 -0.00089
Mg2 -0.00059 0.00084 -0.00410
Mg3 0.00148 0.00170 0.01402
Mg4 0.00005 -0.00308 0.00031
Mg5 0.00005 -0.00281 -0.00120
Mg6 0.00075 0.00065 -0.00268
Mg7 -0.00058 0.00009 0.00124
Mg8 -0.00053 -0.00217 -0.00074
S1 0.00355 -0.00195 0.00197
S2 -0.00618 0.00341 0.00296
S3 -0.00228 -0.00226 0.00030
S4 0.00715 0.00535 0.00487
Ca1 -0.00074 -0.00051 0.00075
Ca2 -0.00067 0.00170 0.00069
Ca3 -0.00025 0.00036 -0.00262
Ca4 0.00817 0.00386 0.00693
Ca5 -0.00060 -0.00018 -0.00155
Ca6 0.00037 -0.00045 0.00105
Ca7 0.00144 0.00289 0.00594
Ca8 0.00029 0.00051 -0.00221
Ca9 -0.00300 0.00179 0.00529
Ca10 0.00086 0.00046 -0.00070

H26 moved by -0.00279 -0.00334 -0.01435
H1 -0.00027 0.00026 -0.00221
H2 -0.00063 -0.00039 -0.00182
H3 0.00005 0.00019 0.00204
H4 -0.00004 -0.00072 -0.00187
H5 0.00002 -0.00003 -0.00093
H6 -0.00329 0.00274 -0.00115
H7 -0.00031 -0.00068 -0.00051
H8 -0.00002 0.00083 -0.00075
H9 -0.00014 0.00038 -0.00047
H10 0.00025 -0.00002 -0.00051
H11 -0.00032 0.00010 -0.00115
H12 -0.00023 0.00104 0.00346
H13 0.00006 0.00025 0.00090
H14 0.00043 -0.00074 0.00203
H15 0.00015 0.00024 -0.00094
H16 0.00026 0.00012 -0.00178
H17 0.00019 -0.00045 0.00205
H18 -0.00003 -0.00049 -0.00180
H19 0.00019 -0.00024 -0.00092
H20 0.00230 0.00170 0.00010
H21 0.00007 0.00036 -0.00213
H22 -0.00026 -0.00004 -0.00042
H23 -0.00052 0.00111 0.00007
H24 0.00004 -0.00522 -0.00018
H25 0.00073 -0.00027 0.00014
H26 0.00959 0.01712 0.05586
H27 -0.00020 0.00128 0.00123
H28 -0.00031 -0.00088 0.00221
Mg1 -0.00014 0.00038 -0.00003
Mg2 -0.00027 -0.00066 0.00092
Mg3 -0.00100 -0.00066 -0.01513
Mg4 -0.00025 -0.00145 0.00297
Mg5 -0.00005 0.00046 0.00142
Mg6 0.00036 -0.00056 0.00162
Mg7 0.00041 -0.00143 -0.00021
Mg8 0.00006 0.00189 0.00244
S1 -0.00352 0.00479 -0.00334
S2 0.00479 -0.00658 -0.00277
S3 0.00277 0.00237 -0.00202
S4 -0.00564 -0.00694 -0.00515
Ca1 0.00006 -0.00072 -0.00406
Ca2 -0.00007 0.00046 -0.00568
Ca3 -0.00065 0.00083 0.00345
Ca4 -0.00730 -0.00628 -0.00962
Ca5 -0.00025 -0.00007 0.00229
Ca6 -0.00042 -0.00005 -0.00515
Ca7 -0.00077 -0.00024 -0.00974
Ca8 0.00054 0.00121 0.00284
Ca9 0.00302 -0.00424 -0.00830
Ca10 0.00056 -0.00005 0.00271

H27 moved by 0.01500 0.00000 0.00000
H1 -0.00001 0.00038 -0.00036
H2 -0.00001 0.00037 -0.00002
H3 0.00102 0.00033 0.00312
H4 -0.00041 -0.00071 -0.00061
H5 0.00006 0.00009 -0.00004
H6 -0.00035 0.00016 0.00020
H7 -0.00047 -0.00090 0.00058
H8 0.00035 0.00058 0.00005
H9 -0.00064 0.00036 0.00052
H10 0.00094 0.00004 -0.00028
H11 -0.00060 -0.00016 -0.00035
H12 0.00066 0.00054 0.00159
H13 0.00266 0.00065 0.00006
H14 0.00119 -0.00024 0.00175
H15 0.00098 0.00042 0.00066
H16 -0.00006 0.00004 -0.00026
H17 0.00171 -0.00042 -0.00113
H18 0.00063 -0.00034 -0.00081
H19 0.00010 0.00009 -0.00019
H20 -0.00020 -0.00055 0.00034
H21 0.00042 0.00032 -0.00091
H22 -0.00076 0.00002 -0.00011
H23 0.00274 0.00060 -0.00180
H24 -0.00015 0.00014 -0.00008
H25 0.00374 0.00102 0.00366
H26 -0.00037 0.00032 0.00265
H27 -0.06807 0.00311 0.00037
H28 -0.00059 -0.00008 0.00178
Mg1 -0.00023 -0.00013 -0.00138
Mg2 -0.00026 0.00002 -0.00172
Mg3 0.00213 0.00048 0.00037
Mg4 0.00546 -0.00232 0.00195
Mg5 0.00007 -0.00155 0.00114
Mg6 0.00030 0.00005 -0.00037
Mg7 -0.00298 -0.00093 0.00082
Mg8 -0.00417 0.00004 0.00096
S1 0.00244 0.00060 -0.00058
S2 0.00498 0.00597 -0.00133
S3 -0.00144 0.00077 -0.00095
S4 0.00588 -0.00795 0.00173
Ca1 0.02157 -0.01253 -0.00045
Ca2 -0.00240 0.00122 -0.00260
Ca3 -0.00028 0.00076 -0.00047
Ca4 0.00057 -0.00154 -0.00170
Ca5 -0.00039 0.00079 0.00084
Ca6 0.01696 0.00966 -0.00481
Ca7 0.00616 0.00142 -0.00211
Ca8 0.00036 0.00073 0.00101
Ca9 -0.00032 -0.00104 -0.00121
Ca10 0.00108 -0.00069 0.00050

H27 moved by -0.01500 0.00000 0.00000
H1 0.00030 0.00025 -0.00044
H2 -0.00010 0.00070 -0.00010
H3 -0.00103 -0.00024 -0.00061
H4 0.00010 -0.00067 -0.00035
H5 -0.00002 0.00026 0.00005
H6 0.00009 -0.00027 -0.00005
H7 -0.00036 -0.00085 0.00017
H8 -0.00053 0.00069 0.00002
H9 0.00025 0.00028 0.00063
H10 -0.00053 -0.00010 -0.00011
H11 0.00011 -0.00011 -0.00024
H12 -0.00042 0.00043 0.00154
H13 -0.00266 0.00112 -0.00005
H14 -0.00119 0.00017 0.00039
H15 -0.00029 0.00028 0.00074
H16 -0.00035 0.00008 -0.00021
H17 -0.00133 0.00034 0.00373
H18 -0.00050 -0.00050 -0.00101
H19 0.00027 -0.00001 -0.00018
H20 0.00014 0.00007 0.00049
H21 0.00026 0.00034 -0.00088
H22 0.00031 -0.00009 -0.00020
H23 -0.00322 0.00177 0.00284
H24 -0.00017 -0.00073 0.00135
H25 -0.00281 -0.00039 -0.00267
H26 0.00030 0.00014 0.00254
H27 0.06747 0.00173 -0.00036
H28 0.00096 0.00022 0.00083
Mg1 -0.00025 -0.00102 0.00046
Mg2 -0.00059 0.00015 -0.00145
Mg3 -0.00174 0.00051 0.00053
Mg4 -0.00567 -0.00236 0.00173
Mg5 -0.00008 -0.00080 -0.00092
Mg6 0.00081 0.00002 -0.00069
Mg7 0.00283 -0.00038 0.00020
Mg8 0.00370 -0.00034 0.00074
S1 -0.00240 0.00220 -0.00083
S2 -0.00641 -0.00906 0.00148
S3 0.00195 -0.00055 -0.00080
S4 -0.00427 0.00649 -0.00198
Ca1 -0.02100 0.01034 -0.00268
Ca2 0.00167 0.00092 -0.00238
Ca3 -0.00062 0.00045 0.00131
Ca4 -0.00023 -0.00114 -0.00112
Ca5 -0.00046 -0.00104 -0.00009
Ca6 -0.01801 -0.01108 0.00099
Ca7 -0.00550 0.00112 -0.00173
Ca8 0.00047 0.00099 -0.00038
Ca9 0.00043 -0.00142 -0.00177
Ca10 0.00033 0.00110 0.00152

H27 moved by 0.00303 0.01469 0.00000
H1 0.00014 0.00062 -0.00061
H2 -0.00025 0.00127 -0.00046
H3 0.00091 -0.00097 0.00200
H4 0.00004 0.00000 -0.00035
H5 0.00006 0.00026 0.00002
H6 0.00040 0.00024 0.00057
H7 -0.00040 -0.00096 0.00059
H8 0.00001 0.00042 0.00030
H9 -0.00022 0.00024 0.00015
H10 0.00031 -0.00032 -0.00007
H11 -0.00032 -0.00047 -0.00008
H12 0.00013 0.00153 0.00201
H13 0.00065 -0.00048 0.00016
H14 0.00026 -0.00010 0.00029
H15 0.00043 0.00012 0.00034
H16 -0.00021 0.00030 -0.00035
H17 0.00005 -0.00118 0.00115
H18 -0.00011 0.00064 -0.00120
H19 0.00014 0.00015 -0.00003
H20 -0.00057 -0.00013 0.00089
H21 0.00035 0.00038 -0.00077
H22 -0.00029 -0.00063 0.00012
H23 -0.00033 0.00045 0.00061
H24 -0.00003 0.00018 -0.00007
H25 0.00233 -0.00018 0.00209
H26 0.00003 0.00150 0.00252
H27 -0.01284 -0.05920 0.01391
H28 -0.00115 0.00131 -0.00094
Mg1 0.00006 0.00053 0.00007
Mg2 -0.00040 0.00030 -0.00201
Mg3 -0.00056 -0.00296 0.00114
Mg4 0.00118 0.00636 -0.01344
Mg5 -0.00009 -0.00058 0.00055
Mg6 0.00052 0.00027 -0.00094
Mg7 0.00054 -0.00499 0.00083
Mg8 -0.00096 0.00265 0.00146
S1 0.00085 0.00357 0.00008
S2 0.00721 0.00784 -0.00210
S3 -0.00021 0.00959 0.00060
S4 -0.00490 0.00497 -0.00216
Ca1 -0.00651 0.00752 -0.00197
Ca2 -0.00076 0.00219 -0.00349
Ca3 -0.00065 0.00011 0.00139
Ca4 0.00003 -0.00321 -0.00092
Ca5 -0.00011 0.00004 -0.00051
Ca6 0.01257 0.01221 -0.00341
Ca7 0.00150 0.01106 0.00237
Ca8 0.00055 0.00012 0.00118
Ca9 0.00012 -0.00270 -0.00140
Ca10 0.00052 0.00012 -0.00011

H27 moved by -0.00303 -0.01469 0.00000
H1 0.00014 0.00001 -0.00020
H2 0.00014 -0.00020 0.00035
H3 -0.00093 0.00106 0.00049
H4 -0.00036 -0.00137 -0.00061
H5 -0.00002 0.00010 0.00000
H6 -0.00064 -0.00036 -0.00041
H7 -0.00043 -0.00079 0.00017
H8 -0.00019 0.00085 -0.00022
H9 -0.00017 0.00040 0.00100
H10 0.00010 0.00026 -0.00034
H11 -0.00018 0.00020 -0.00051
H12 0.00012 -0.00055 0.00112
H13 -0.00066 0.00223 -0.00015
H14 -0.00026 0.00002 0.00184
H15 0.00026 0.00056 0.00106
H16 -0.00020 -0.00018 -0.00012
H17 0.00036 0.00110 0.00141
H18 0.00025 -0.00148 -0.00063
H19 0.00023 -0.00008 -0.00034
H20 0.00050 -0.00035 -0.00006
H21 0.00033 0.00027 -0.00103
H22 -0.00016 0.00056 -0.00043
H23 -0.00020 0.00194 0.00047
H24 -0.00029 -0.00075 0.00133
H25 -0.00135 0.00084 -0.00105
H26 -0.00011 -0.00103 0.00267
H27 0.01322 0.06232 -0.01381
H28 0.00156 -0.00121 0.00358
Mg1 -0.00055 -0.00168 -0.00098
Mg2 -0.00044 -0.00013 -0.00117
Mg3 0.00098 0.00393 -0.00023
Mg4 -0.00143 -0.01113 0.01666
Mg5 0.00009 -0.00178 -0.00033
Mg6 0.00059 -0.00018 -0.00014
Mg7 -0.00073 0.00366 0.00020
Mg8 0.00048 -0.00290 0.00024
S1 -0.00082 -0.00075 -0.00146
S2 -0.00852 -0.01088 0.00224
S3 0.00072 -0.00959 -0.00240
S4 0.00645 -0.00646 0.00191
Ca1 0.00594 -0.00872 -0.00130
Ca2 0.00002 -0.00001 -0.00150
Ca3 -0.00026 0.00109 -0.00056
Ca4 0.00032 0.00051 -0.00191
Ca5 -0.00075 -0.00031 0.00126
Ca6 -0.01349 -0.01317 -0.00050
Ca7 -0.00084 -0.00796 -0.00563
Ca8 0.00029 0.00160 -0.00054
Ca9 -0.00001 0.00023 -0.00157
Ca10 0.00091 0.00027 0.00213

H27 moved by 0.00279 0.00334 0.01435
H1 0.00011 0.00023 0.00013
H2 0.00043 -0.00004 0.00059
H3 0.00252 -0.00016 0.00291
H4 -0.00003 -0.00061 -0.00026
H5 -0.00001 0.00019 0.00045
H6 0.00061 0.00049 0.00074
H7 -0.00035 -0.00093 0.00123
H8 -0.00005 0.00089 0.00119
H9 -0.00032 -0.00037 0.00134
H10 0.00020 -0.00021 0.00083
H11 -0.00034 0.00003 0.00063
H12 0.00018 0.00056 0.00083
H13 0.00039 0.00072 -0.00166
H14 0.00072 -0.00027 0.00026
H15 0.00045 -0.00026 0.00114
H16 -0.00008 -0.00006 0.00020
H17 -0.00292 -0.00002 0.00300
H18 0.00000 -0.00031 -0.00066
H19 0.00019 0.00013 0.00041
H20 -0.00072 0.00032 0.00105
H21 0.00031 0.00031 -0.00020
H22 -0.00041 -0.00014 0.00110
H23 -0.00495 0.00193 0.00215
H24 -0.00039 -0.00072 0.00042
H25 0.00710 0.00128 0.00382
H26 -0.00006 0.00122 0.00157
H27 -0.01237 0.00026 -0.07476
H28 0.00230 -0.00389 0.00378
Mg1 -0.00111 -0.00010 -0.00228
Mg2 -0.00037 0.00014 -0.00332
Mg3 -0.00034 -0.00015 0.00105
Mg4 0.00042 -0.01128 0.04444
Mg5 0.00040 -0.00055 -0.00176
Mg6 0.00047 0.00016 -0.00206
Mg7 0.00024 -0.00122 0.00055
Mg8 -0.00103 0.00245 0.00202
S1 0.00043 0.00128 -0.00219
S2 0.00019 -0.00022 -0.00243
S3 -0.00004 0.00618 -0.00144
S4 0.00204 -0.00301 -0.00192
Ca1 0.00374 -0.00220 0.00775
Ca2 -0.00057 0.00014 -0.00137
Ca3 -0.00050 0.00107 -0.00004
Ca4 0.00020 -0.00064 -0.00055
Ca5 -0.00040 -0.00105 -0.00085
Ca6 0.00135 0.00196 0.00579
Ca7 0.00090 0.00776 0.00843
Ca8 0.00049 0.00102 -0.00035
Ca9 0.00019 -0.00121 -0.00107
Ca10 0.00081 -0.00110 -0.00062

H27 moved by -0.00279 -0.00334 -0.01435
H1 0.00018 0.00040 -0.00093
H2 -0.00053 0.00111 -0.00071
H3 -0.00249 0.00025 -0.00039
H4 -0.00028 -0.00075 -0.00069
H5 0.00004 0.00015 -0.00044
H6 -0.00085 -0.00060 -0.00058
H7 -0.00048 -0.00081 -0.00048
H8 -0.00013 0.00038 -0.00112
H9 -0.00006 0.00103 -0.00020
H10 0.00021 0.00014 -0.00123
H11 -0.00015 -0.00031 -0.00123
H12 0.00007 0.00041 0.00228
H13 -0.00039 0.00103 0.00169
H14 -0.00071 0.00019 0.00185
H15 0.00023 0.00096 0.00026
H16 -0.00033 0.00019 -0.00067
H17 0.00328 -0.00007 -0.00041
H18 0.00013 -0.00053 -0.00115
H19 0.00018 -0.00006 -0.00077
H20 0.00064 -0.00079 -0.00022
H21 0.00037 0.00035 -0.00160
H22 -0.00005 0.00007 -0.00141
H23 0.00451 0.00045 -0.00109
H24 0.00008 0.00014 0.00083
H25 -0.00628 -0.00065 -0.00284
H26 -0.00001 -0.00074 0.00361
H27 0.01186 0.00073 0.07768
H28 -0.00188 0.00395 -0.00114
Mg1 0.00062 -0.00103 0.00137
Mg2 -0.00048 0.00002 0.00014
Mg3 0.00075 0.00113 -0.00014
Mg4 -0.00044 0.00797 -0.04395
Mg5 -0.00040 -0.00178 0.00199
Mg6 0.00063 -0.00008 0.00098
Mg7 -0.00042 -0.00011 0.00049
Mg8 0.00056 -0.00277 -0.00035
S1 -0.00038 0.00154 0.00083
S2 -0.00169 -0.00303 0.00260
S3 0.00054 -0.00608 -0.00030
S4 -0.00038 0.00141 0.00170
Ca1 -0.00459 0.00107 -0.01110
Ca2 -0.00017 0.00202 -0.00359
Ca3 -0.00040 0.00012 0.00086
Ca4 0.00014 -0.00206 -0.00226
Ca5 -0.00045 0.00081 0.00158
Ca6 -0.00125 -0.00234 -0.00991
Ca7 -0.00024 -0.00435 -0.01157
Ca8 0.00034 0.00068 0.00098
Ca9 -0.00008 -0.00128 -0.00190
Ca10 0.00061 0.00152 0.00262

H28 moved by 0.01500 0.00000 0.00000
H1 -0.00053 0.00049 -0.00085
H2 0.00263 -0.00493 0.00550
H3 0.00258 0.00543 0.00058
H4 -0.00021 -0.00056 -0.00046
H5 0.00010 0.00001 -0.00046
H6 -0.00031 0.00109 -0.00013
H7 -0.00039 -0.00109 0.00037
H8 0.00029 0.00050 -0.00001
H9 -0.00041 0.00029 0.00057
H10 0.00129 0.00031 0.00037
H11 -0.00055 -0.00023 -0.00042
H12 -0.00003 0.00037 0.00160
H13 0.00117 0.00089 -0.00061
H14 0.00799 0.00057 0.00084
H15 0.00059 0.00034 0.00078
H16 0.00089 0.00003 -0.00040
H17 0.00189 -0.00150 0.00108
H18 0.00010 -0.00027 -0.00067
H19 0.00003 0.00042 0.00043
H20 0.00022 -0.00059 0.00040
H21 0.00041 -0.00010 -0.00071
H22 -0.00162 -0.00213 -0.00243
H23 -0.00105 0.00158 -0.00075
H24 0.01081 0.00436 -0.00080
H25 0.00097 0.00015 0.00089
H26 0.00011 0.00103 0.00292
H27 -0.00096 0.00027 0.00301
H28 -0.04442 -0.01836 0.00356
Mg1 0.01103 0.00015 0.00225
Mg2 0.00003 0.00022 -0.00162
Mg3 0.00007 0.00034 -0.00013
Mg4 0.00058 -0.00206 0.00089
Mg5 -0.00483 0.00193 0.00453
Mg6 0.00014 0.00036 -0.00039
Mg7 0.00003 -0.00075 0.00078
Mg8 -0.00088 -0.00043 0.00114
S1 0.00128 0.00103 -0.00100
S2 -0.00117 -0.00132 0.00002
S3 -0.00125 0.00102 0.00175
S4 0.00132 -0.00101 0.00008
Ca1 0.01502 0.00350 -0.00878
Ca2 -0.00195 0.00044 -0.00239
Ca3 -0.00047 0.00029 0.00074
Ca4 0.00872 0.00327 -0.00059
Ca5 -0.00041 0.00030 0.00005
Ca6 -0.00828 0.00166 -0.00831
Ca7 0.00210 0.00270 -0.00202
Ca8 0.00064 0.00093 -0.00121
Ca9 -0.00406 -0.00085 -0.00142
Ca10 0.00076 -0.00008 0.00140

H28 moved by -0.01500 0.00000 0.00000
H1 0.00082 0.00014 0.00003
H2 -0.00278 0.00602 -0.00560
H3 -0.00262 -0.00533 0.00191
H4 -0.00010 -0.00080 -0.00050
H5 -0.00006 0.00035 0.00047
H6 0.00005 -0.00119 0.00028
H7 -0.00044 -0.00066 0.00038
H8 -0.00046 0.00077 0.00007
H9 0.00002 0.00035 0.00057
H10 -0.00089 -0.00036 -0.00076
H11 0.00005 -0.00005 -0.00018
H12 0.00026 0.00061 0.00154
H13 -0.00118 0.00087 0.00062
H14 -0.00789 -0.00063 0.00127
H15 0.00009 0.00035 0.00062
H16 -0.00131 0.00008 -0.00007
H17 -0.00153 0.00144 0.00152
H18 0.00003 -0.00057 -0.00115
H19 0.00034 -0.00035 -0.00080
H20 -0.00028 0.00011 0.00043
H21 0.00027 0.00076 -0.00110
H22 0.00121 0.00202 0.00207
H23 0.00055 0.00081 0.00178
H24 -0.01128 -0.00505 0.00210
H25 -0.00004 0.00049 0.00011
H26 -0.00017 -0.00057 0.00228
H27 0.00059 0.00271 -0.00222
H28 0.04413 0.01798 -0.00105
Mg1 -0.01094 -0.00096 -0.00248
Mg2 -0.00087 -0.00005 -0.00154
Mg3 0.00032 0.00063 0.00103
Mg4 -0.00077 -0.00247 0.00239
Mg5 0.00480 -0.00431 -0.00438
Mg6 0.00097 -0.00027 -0.00069
Mg7 -0.00019 -0.00058 0.00024
Mg8 0.00041 0.00013 0.00056
S1 -0.00125 0.00178 -0.00039
S2 -0.00026 -0.00183 0.00014
S3 0.00178 -0.00088 -0.00345
S4 0.00028 -0.00050 -0.00032
Ca1 -0.01533 -0.00454 0.00494
Ca2 0.00124 0.00170 -0.00260
Ca3 -0.00044 0.00091 0.00009
Ca4 -0.00835 -0.00593 -0.00225
Ca5 -0.00044 -0.00055 0.00070
Ca6 0.00811 -0.00218 0.00423
Ca7 -0.00146 -0.00006 -0.00179
Ca8 0.00020 0.00078 0.00185
Ca9 0.00417 -0.00160 -0.00156
Ca10 0.00065 0.00049 0.00063

H28 moved by 0.00303 0.01469 0.00000
H1 0.00024 0.00090 -0.00199
H2 -0.00339 0.00163 -0.00348
H3 0.00741 0.00854 0.00048
H4 0.00011 -0.00062 -0.00055
H5 -0.00013 -0.00036 0.00010
H6 -0.00014 0.00357 -0.00036
H7 -0.00032 -0.00035 0.00030
H8 -0.00041 0.00080 0.00049
H9 -0.00017 0.00069 0.00009
H10 0.00075 -0.00046 0.00057
H11 -0.00015 -0.00007 -0.00008
H12 -0.00085 0.00178 0.00230
H13 0.00038 0.00081 -0.00036
H14 0.00085 -0.00131 0.00120
H15 0.00030 0.00065 0.00037
H16 -0.00056 0.00073 -0.00058
H17 -0.00102 0.00026 0.00138
H18 -0.00012 -0.00038 -0.00100
H19 0.00037 -0.00061 0.00020
H20 -0.00012 0.00065 0.00058
H21 0.00012 0.00093 -0.00107
H22 -0.00152 0.00254 0.00461
H23 -0.00043 0.00133 0.00006
H24 0.00389 -0.00053 -0.00017
H25 0.00030 0.00019 0.00035
H26 0.00077 0.00141 0.00323
H27 -0.00049 0.00254 -0.00339
H28 -0.02648 -0.05644 0.00468
Mg1 0.00488 0.00897 0.00222
Mg2 -0.00069 -0.00139 -0.00141
Mg3 -0.00031 -0.00039 -0.00004
Mg4 0.00008 -0.00276 0.00282
Mg5 0.00184 0.00179 -0.00005
Mg6 0.00080 -0.00113 -0.00057
Mg7 0.00034 -0.00162 -0.00028
Mg8 -0.00043 -0.00071 0.00138
S1 0.00038 0.00039 -0.00044
S2 -0.00033 0.00047 -0.00076
S3 0.00101 0.00054 0.00524
S4 0.00058 0.00037 -0.00050
Ca1 0.00604 0.00774 -0.00590
Ca2 -0.00160 -0.00109 -0.00233
Ca3 -0.00073 0.00072 0.00125
Ca4 0.00535 0.02052 -0.00353
Ca5 0.00019 0.00053 -0.00026
Ca6 -0.00025 0.00419 -0.00292
Ca7 0.00213 -0.00556 -0.00101
Ca8 0.00062 0.00066 0.00188
Ca9 0.00093 -0.00220 -0.00221
Ca10 -0.00001 0.00113 -0.00055

H28 moved by -0.00303 -0.01469 0.00000
H1 0.00005 -0.00026 0.00122
H2 0.00324 -0.00047 0.00333
H3 -0.00729 -0.00834 0.00200
H4 -0.00043 -0.00075 -0.00041
H5 0.00017 0.00071 -0.00009
H6 -0.00011 -0.00371 0.00053
H7 -0.00052 -0.00140 0.00045
H8 0.00023 0.00047 -0.00042
H9 -0.00022 -0.00004 0.00106
H10 -0.00034 0.00039 -0.00097
H11 -0.00034 -0.00021 -0.00051
H12 0.00111 -0.00081 0.00082
H13 -0.00039 0.00093 0.00038
H14 -0.00089 0.00123 0.00093
H15 0.00038 0.00004 0.00103
H16 0.00014 -0.00060 0.00010
H17 0.00139 -0.00035 0.00121
H18 0.00025 -0.00046 -0.00083
H19 -0.00001 0.00069 -0.00058
H20 0.00006 -0.00113 0.00025
H21 0.00057 -0.00027 -0.00073
H22 0.00107 -0.00264 -0.00490
H23 -0.00005 0.00105 0.00100
H24 -0.00418 0.00000 0.00143
H25 0.00062 0.00045 0.00067
H26 -0.00086 -0.00093 0.00196
H27 0.00012 0.00045 0.00412
H28 0.02702 0.05838 -0.00246
Mg1 -0.00511 -0.01009 -0.00285
Mg2 -0.00015 0.00156 -0.00178
Mg3 0.00072 0.00135 0.00095
Mg4 -0.00027 -0.00177 0.00046
Mg5 -0.00188 -0.00411 0.00029
Mg6 0.00030 0.00121 -0.00050
Mg7 -0.00052 0.00027 0.00132
Mg8 -0.00005 0.00043 0.00032
S1 -0.00033 0.00244 -0.00094
S2 -0.00109 -0.00361 0.00091
S3 -0.00050 -0.00039 -0.00700
S4 0.00102 -0.00188 0.00025
Ca1 -0.00671 -0.00903 0.00252
Ca2 0.00085 0.00327 -0.00265
Ca3 -0.00016 0.00048 -0.00042
Ca4 -0.00545 -0.02519 0.00092
Ca5 -0.00105 -0.00077 0.00101
Ca6 0.00018 -0.00471 -0.00120
Ca7 -0.00143 0.00813 -0.00277
Ca8 0.00020 0.00105 -0.00122
Ca9 -0.00083 -0.00031 -0.00078
Ca10 0.00143 -0.00071 0.00257

H28 moved by 0.00279 0.00334 0.01435
H1 -0.00003 0.00036 -0.00048
H2 0.00532 -0.00674 0.00238
H3 0.00238 0.00393 -0.00093
H4 0.00015 -0.00022 0.00059
H5 -0.00027 -0.00018 0.00045
H6 -0.00006 0.00119 -0.00036
H7 -0.00033 -0.00061 0.00083
H8 -0.00079 0.00083 0.00130
H9 -0.00022 0.00034 0.00100
H10 0.00068 0.00009 0.00001
H11 0.00009 -0.00008 0.00075
H12 -0.00027 0.00097 0.00063
H13 -0.00034 -0.00003 -0.00093
H14 0.00153 -0.00008 -0.00070
H15 0.00040 0.00035 0.00127
H16 0.00061 -0.00026 0.00012
H17 0.00032 -0.00045 0.00031
H18 -0.00014 -0.00004 0.00000
H19 0.00044 0.00005 0.00132
H20 -0.00016 -0.00009 0.00002
H21 0.00036 -0.00010 -0.00045
H22 -0.00273 0.00723 0.00557
H23 -0.00054 0.00083 0.00160
H24 -0.00005 -0.00094 -0.00231
H25 0.00104 0.00009 0.00138
H26 0.00038 0.00050 0.00189
H27 0.00009 -0.00073 0.00280
H28 -0.01063 -0.01291 -0.04700
Mg1 0.00724 0.00307 0.01227
Mg2 -0.00060 -0.00028 -0.00213
Mg3 -0.00078 -0.00106 0.00064
Mg4 -0.00029 -0.00131 -0.00031
Mg5 0.00481 -0.00106 0.00061
Mg6 0.00077 -0.00037 -0.00092
Mg7 0.00082 -0.00207 0.00052
Mg8 0.00003 0.00043 -0.00022
S1 -0.00036 0.00236 -0.00024
S2 -0.00098 -0.00150 -0.00020
S3 0.00184 0.00395 0.00921
S4 0.00111 -0.00119 0.00000
Ca1 -0.00584 -0.00196 0.01526
Ca2 -0.00119 0.00084 -0.00131
Ca3 -0.00058 0.00023 -0.00057
Ca4 0.00334 0.00332 0.00456
Ca5 0.00041 0.00016 -0.00189
Ca6 -0.00783 0.00170 -0.00273
Ca7 0.00106 0.00099 0.00106
Ca8 0.00067 0.00061 -0.00242
Ca9 -0.00064 -0.00144 0.00062
Ca10 -0.00027 0.00129 -0.00285

H28 moved by -0.00279 -0.00334 -0.01435
H1 0.00033 0.00026 -0.00034
H2 -0.00540 0.00775 -0.00255
H3 -0.00243 -0.00389 0.00341
H4 -0.00047 -0.00116 -0.00155
H5 0.00030 0.00052 -0.00044
H6 -0.00020 -0.00130 0.00050
H7 -0.00051 -0.00113 -0.00008
H8 0.00059 0.00045 -0.00122
H9 -0.00017 0.00031 0.00015
H10 -0.00027 -0.00015 -0.00043
H11 -0.00058 -0.00019 -0.00134
H12 0.00051 0.00001 0.00251
H13 0.00034 0.00179 0.00097
H14 -0.00155 -0.00001 0.00282
H15 0.00028 0.00035 0.00013
H16 -0.00101 0.00039 -0.00060
H17 0.00008 0.00035 0.00228
H18 0.00028 -0.00080 -0.00182
H19 -0.00006 0.00002 -0.00170
H20 0.00009 -0.00039 0.00080
H21 0.00032 0.00076 -0.00135
H22 0.00222 -0.00717 -0.00581
H23 0.00006 0.00155 -0.00053
H24 -0.00021 0.00039 0.00355
H25 -0.00012 0.00055 -0.00036
H26 -0.00044 -0.00003 0.00331
H27 -0.00046 0.00374 -0.00204
H28 0.00954 0.01223 0.04919
Mg1 -0.00660 -0.00374 -0.01216
Mg2 -0.00025 0.00044 -0.00103
Mg3 0.00119 0.00204 0.00026
Mg4 0.00009 -0.00323 0.00358
Mg5 -0.00478 -0.00127 -0.00034
Mg6 0.00034 0.00044 -0.00014
Mg7 -0.00100 0.00074 0.00050
Mg8 -0.00050 -0.00072 0.00191
S1 0.00040 0.00046 -0.00112
S2 -0.00044 -0.00166 0.00037
S3 -0.00134 -0.00389 -0.01112
S4 0.00048 -0.00032 -0.00023
Ca1 0.00554 0.00090 -0.01899
Ca2 0.00046 0.00132 -0.00368
Ca3 -0.00033 0.00097 0.00141
Ca4 -0.00296 -0.00588 -0.00733
Ca5 -0.00128 -0.00041 0.00264
Ca6 0.00774 -0.00223 -0.00146
Ca7 -0.00041 0.00166 -0.00485
Ca8 0.00016 0.00111 0.00306
Ca9 0.00075 -0.00107 -0.00360
Ca10 0.00169 -0.00088 0.00485

Mg1 moved by 0.01500 0.00000 0.00000
H1 0.00059 -0.00051 -0.00014
H2 0.00761 0.00048 -0.00008
H3 0.00761 0.00001 0.00135
H4 -0.00032 -0.00073 -0.00045
H5 -0.00392 0.00018 0.00012
H6 0.00078 -0.00040 0.00006
H7 -0.00074 -0.00008 0.00095
H8 -0.00378 0.00071 -0.00019
H9 0.00005 0.00031 0.00063
H10 0.00057 -0.00298 -0.00050
H11 0.00158 -0.00020 -0.00055
H12 0.00062 0.00032 0.00163
H13 0.00000 0.00052 0.00092
H14 0.01146 -0.00309 -0.00391
H15 0.00012 0.00044 0.00062
H16 -0.00007 0.00094 -0.00052
H17 -0.00409 0.00007 0.00139
H18 0.00039 -0.00034 -0.00093
H19 0.00784 -0.00004 -0.00033
H20 -0.00086 0.00026 0.00026
H21 0.00065 -0.00059 -0.00111
H22 -0.00021 0.00289 0.00041
H23 -0.00013 0.00100 0.00039
H24 -0.00349 -0.00027 0.00067
H25 0.00002 0.00047 0.00069
H26 -0.00048 0.00041 0.00253
H27 -0.00019 0.00181 -0.00060
H28 0.01088 0.00272 0.00541
Mg1 -0.05978 -0.00022 0.00032
Mg2 -0.00294 0.00051 -0.00181
Mg3 0.00091 0.00052 0.00042
Mg4 -0.00021 -0.00239 0.00198
Mg5 0.02201 -0.00122 0.00012
Mg6 0.00292 -0.00047 -0.00033
Mg7 -0.00074 -0.00067 0.00054
Mg8 -0.00018 0.00008 0.00049
S1 -0.00061 0.00202 0.00155
S2 -0.00014 -0.00179 0.00009
S3 0.00033 -0.00055 -0.00319
S4 0.00038 -0.00059 -0.00007
Ca1 -0.00721 -0.00057 -0.00156
Ca2 0.00047 0.00743 -0.00770
Ca3 0.00012 0.00002 0.00014
Ca4 0.00170 0.00582 0.00037
Ca5 -0.00012 0.00010 0.00889
Ca6 0.00651 -0.00025 -0.00215
Ca7 0.00153 -0.00475 0.00331
Ca8 -0.00140 0.00128 0.00055
Ca9 0.00178 -0.00842 -0.00335
Ca10 0.00217 -0.00021 -0.00731

Mg1 moved by -0.01500 0.00000 0.00000
H1 -0.00031 0.00116 -0.00067
H2 -0.00771 0.00072 -0.00010
H3 -0.00762 -0.00016 0.00139
H4 -0.00001 -0.00064 -0.00052
H5 0.00396 0.00017 -0.00013
H6 -0.00104 0.00030 0.00010
H7 -0.00010 -0.00167 -0.00020
H8 0.00360 0.00055 0.00025
H9 -0.00044 0.00034 0.00051
H10 0.00049 0.00315 0.00024
H11 -0.00207 -0.00007 -0.00005
H12 -0.00038 0.00064 0.00149
H13 0.00001 0.00123 -0.00090
H14 -0.01084 0.00267 0.00536
H15 0.00057 0.00025 0.00078
H16 -0.00033 -0.00080 0.00005
H17 0.00447 -0.00016 0.00121
H18 -0.00024 -0.00050 -0.00089
H19 -0.00748 0.00017 -0.00033
H20 0.00080 -0.00075 0.00058
H21 0.00003 0.00124 -0.00069
H22 -0.00092 -0.00270 -0.00057
H23 -0.00035 0.00138 0.00066
H24 0.00317 -0.00030 0.00063
H25 0.00091 0.00017 0.00032
H26 0.00041 0.00005 0.00267
H27 -0.00020 0.00120 0.00135
H28 -0.01109 -0.00294 -0.00345
Mg1 0.05933 -0.00091 -0.00017
Mg2 0.00210 -0.00035 -0.00136
Mg3 -0.00050 0.00045 0.00049
Mg4 0.00002 -0.00215 0.00130
Mg5 -0.02202 -0.00104 0.00011
Mg6 -0.00182 0.00056 -0.00074
Mg7 0.00057 -0.00066 0.00050
Mg8 -0.00030 -0.00037 0.00121
S1 0.00066 0.00080 -0.00294
S2 -0.00129 -0.00136 0.00008
S3 0.00017 0.00067 0.00143
S4 0.00122 -0.00092 -0.00017
Ca1 0.00651 -0.00067 -0.00159
Ca2 -0.00121 -0.00519 0.00266
Ca3 -0.00102 0.00117 0.00071
Ca4 -0.00134 -0.00857 -0.00325
Ca5 -0.00075 -0.00032 -0.00805
Ca6 -0.00655 -0.00028 -0.00193
Ca7 -0.00087 0.00745 -0.00716
Ca8 0.00223 0.00048 0.00004
Ca9 -0.00168 0.00588 0.00031
Ca10 -0.00073 0.00065 0.00942

Mg1 moved by 0.00303 0.01469 0.00000
H1 -0.00181 -0.00227 0.00055
H2 0.00149 0.00940 -0.00241
H3 0.00162 0.01936 -0.01090
H4 -0.00059 -0.00029 0.00001
H5 -0.00071 0.00232 -0.00186
H6 -0.00014 -0.00364 0.00022
H7 -0.00027 -0.00254 0.00041
H8 -0.00085 -0.00022 -0.00217
H9 -0.00051 -0.00086 0.00140
H10 -0.00325 0.00572 -0.00072
H11 0.00012 -0.00113 -0.00310
H12 0.00009 -0.00183 -0.00048
H13 -0.00049 0.00196 0.00038
H14 0.00142 0.00872 0.00158
H15 0.00064 -0.00063 0.00151
H16 0.00185 -0.00196 0.00080
H17 -0.00078 0.00072 0.00378
H18 0.00052 0.00005 -0.00044
H19 0.00167 0.00768 -0.00281
H20 0.00003 -0.00194 0.00011
H21 0.00013 -0.00287 -0.00054
H22 0.00316 0.00703 -0.00046
H23 -0.00044 0.00104 0.00005
H24 -0.00076 0.00055 0.00123
H25 0.00057 0.00019 0.00004
H26 0.00005 -0.00146 0.00198
H27 0.00025 0.00258 0.00033
H28 0.00289 0.01001 0.00333
Mg1 -0.01195 -0.08040 0.01450
Mg2 -0.00041 0.00729 0.00008
Mg3 0.00008 0.00111 0.00063
Mg4 -0.00034 -0.00124 0.00228
Mg5 0.00447 -0.00810 -0.00395
Mg6 0.00053 0.00429 -0.00055
Mg7 0.00006 -0.00003 0.00142
Mg8 0.00002 0.00056 0.00061
S1 -0.00012 0.00199 -0.00207
S2 -0.00081 -0.00372 0.00235
S3 0.00027 0.00038 -0.00277
S4 0.00090 -0.00166 0.00072
Ca1 -0.00179 -0.00749 0.00020
Ca2 0.00498 0.00917 -0.00795
Ca3 -0.00039 -0.00060 -0.00113
Ca4 0.00870 0.00981 0.00508
Ca5 -0.00075 -0.00217 0.00668
Ca6 0.00131 -0.00214 0.00048
Ca7 -0.00438 0.00573 -0.00548
Ca8 0.00012 0.00703 -0.01152
Ca9 -0.00775 0.00634 0.00446
Ca10 0.00133 -0.00185 0.00408

Mg1 moved by -0.00303 -0.01469 0.00000
H1 0.00212 0.00293 -0.00137
H2 -0.00160 -0.01010 0.00236
H3 -0.00166 -0.01835 0.01228
H4 0.00027 -0.00109 -0.00098
H5 0.00074 -0.00197 0.00187
H6 -0.00011 0.00350 -0.00003
H7 -0.00055 0.00081 0.00034
H8 0.00067 0.00150 0.00225
H9 0.00012 0.00150 -0.00027
H10 0.00395 -0.00550 0.00039
H11 -0.00061 0.00084 0.00244
H12 0.00015 0.00281 0.00362
H13 0.00049 -0.00021 -0.00036
H14 -0.00151 -0.00875 0.00069
H15 0.00004 0.00132 -0.00012
H16 -0.00228 0.00210 -0.00128
H17 0.00115 -0.00081 -0.00120
H18 -0.00038 -0.00090 -0.00138
H19 -0.00129 -0.00758 0.00217
H20 -0.00009 0.00147 0.00072
H21 0.00054 0.00353 -0.00126
H22 -0.00366 -0.00701 0.00014
H23 -0.00005 0.00134 0.00099
H24 0.00044 -0.00114 0.00003
H25 0.00037 0.00045 0.00097
H26 -0.00012 0.00193 0.00322
H27 -0.00063 0.00042 0.00041
H28 -0.00263 -0.00997 -0.00083
Mg1 0.01145 0.07996 -0.01402
Mg2 -0.00044 -0.00705 -0.00321
Mg3 0.00033 -0.00014 0.00026
Mg4 0.00014 -0.00330 0.00103
Mg5 -0.00445 0.00576 0.00414
Mg6 0.00058 -0.00424 -0.00052
Mg7 -0.00024 -0.00130 -0.00040
Mg8 -0.00050 -0.00085 0.00109
S1 0.00016 0.00083 0.00069
S2 -0.00062 0.00058 -0.00220
S3 0.00023 -0.00026 0.00101
S4 0.00070 0.00015 -0.00096
Ca1 0.00109 0.00630 -0.00338
Ca2 -0.00563 -0.00693 0.00285
Ca3 -0.00053 0.00181 0.00198
Ca4 -0.00851 -0.01270 -0.00804
Ca5 -0.00009 0.00189 -0.00592
Ca6 -0.00135 0.00163 -0.00456
Ca7 0.00500 -0.00311 0.00163
Ca8 0.00073 -0.00542 0.01230
Ca9 0.00796 -0.00893 -0.00750
Ca10 0.00009 0.00223 -0.00210

Mg1 moved by 0.00279 0.00334 0.01435
H1 0.00009 0.00014 0.00124
H2 0.00143 0.00443 0.00877
H3 0.00149 -0.00645 0.01595
H4 0.00090 0.00039 -0.00302
H5 -0.00071 0.00139 -0.00041
H6 0.00000 0.00057 0.00177
H7 -0.00027 -0.00170 0.00070
H8 -0.00077 -0.00046 -0.00134
H9 0.00000 -0.00035 0.00019
H10 -0.00290 -0.00078 0.00775
H11 -0.00006 -0.00361 -0.00330
H12 0.00027 -0.00003 0.00121
H13 0.00082 0.00187 -0.00149
H14 -0.00039 0.00349 0.01187
H15 0.00022 0.00028 0.00030
H16 -0.00003 0.00014 0.00112
H17 -0.00072 0.00065 0.00477
H18 -0.00095 0.00080 -0.00338
H19 0.00175 -0.00172 0.03053
H20 -0.00017 -0.00070 0.00178
H21 0.00035 -0.00064 -0.00008
H22 0.00311 0.00040 0.00794
H23 -0.00070 0.00087 -0.00204
H24 -0.00077 -0.00158 0.00233
H25 0.00080 -0.00017 -0.00132
H26 -0.00019 -0.00017 0.00205
H27 -0.00096 0.00248 -0.00159
H28 0.00415 0.00450 0.01320
Mg1 -0.01085 -0.00458 -0.13028
Mg2 -0.00094 0.00414 -0.00384
Mg3 0.00043 0.00055 0.00248
Mg4 0.00010 -0.00132 0.00573
Mg5 0.00407 -0.00739 -0.00702
Mg6 0.00093 0.00220 -0.00125
Mg7 -0.00031 -0.00067 0.00258
Mg8 -0.00051 0.00008 0.00328
S1 0.00042 0.00003 -0.00549
S2 -0.00062 -0.00028 -0.00215
S3 -0.00021 -0.00125 -0.00748
S4 0.00073 -0.00008 -0.00195
Ca1 -0.00162 -0.00011 0.03083
Ca2 -0.00375 -0.00009 -0.00549
Ca3 -0.00042 -0.00055 0.00042
Ca4 0.00231 0.00706 -0.00109
Ca5 0.00692 0.00292 0.01298
Ca6 0.00106 -0.00177 0.00337
Ca7 0.00410 -0.00225 -0.00258
Ca8 0.00015 -0.00874 0.00299
Ca9 -0.00147 0.00483 -0.00214
Ca10 -0.00629 0.00320 0.01061

Mg1 moved by -0.00279 -0.00334 -0.01435
H1 0.00019 0.00048 -0.00204
H2 -0.00155 -0.00319 -0.00890
H3 -0.00148 0.00696 -0.01374
H4 -0.00122 -0.00176 0.00206
H5 0.00074 -0.00104 0.00043
H6 -0.00025 -0.00068 -0.00161
H7 -0.00056 -0.00005 0.00006
H8 0.00059 0.00173 0.00142
H9 -0.00038 0.00098 0.00095
H10 0.00344 0.00078 -0.00803
H11 -0.00043 0.00327 0.00265
H12 -0.00003 0.00100 0.00192
H13 -0.00082 -0.00013 0.00151
H14 0.00082 -0.00376 -0.01018
H15 0.00046 0.00040 0.00110
H16 -0.00038 -0.00003 -0.00159
H17 0.00110 -0.00074 -0.00218
H18 0.00108 -0.00163 0.00155
H19 -0.00141 0.00139 -0.02835
H20 0.00011 0.00022 -0.00095
H21 0.00033 0.00129 -0.00171
H22 -0.00350 -0.00052 -0.00824
H23 0.00021 0.00150 0.00310
H24 0.00046 0.00101 -0.00108
H25 0.00014 0.00080 0.00233
H26 0.00012 0.00064 0.00314
H27 0.00059 0.00051 0.00234
H28 -0.00472 -0.00487 -0.01160
Mg1 0.01072 0.00402 0.12895
Mg2 0.00009 -0.00393 0.00064
Mg3 -0.00002 0.00042 -0.00157
Mg4 -0.00030 -0.00320 -0.00242
Mg5 -0.00406 0.00504 0.00724
Mg6 0.00018 -0.00212 0.00017
Mg7 0.00013 -0.00067 -0.00155
Mg8 0.00004 -0.00036 -0.00158
S1 -0.00038 0.00280 0.00410
S2 -0.00080 -0.00287 0.00230
S3 0.00072 0.00138 0.00571
S4 0.00086 -0.00143 0.00171
Ca1 0.00096 -0.00109 -0.03503
Ca2 0.00299 0.00223 0.00051
Ca3 -0.00048 0.00175 0.00042
Ca4 -0.00203 -0.00981 -0.00173
Ca5 -0.00763 -0.00315 -0.01198
Ca6 -0.00111 0.00124 -0.00745
Ca7 -0.00343 0.00489 -0.00120
Ca8 0.00067 0.01042 -0.00231
Ca9 0.00160 -0.00731 -0.00082
Ca10 0.00761 -0.00280 -0.00846

Mg2 moved by 0.01500 0.00000 0.00000
H1 0.00897 0.00028 0.00012
H2 0.00058 -0.00099 -0.00029
H3 0.00054 -0.00007 0.00121
H4 0.00024 -0.00076 -0.00023
H5 -0.00108 0.00052 -0.00008
H6 0.01053 0.00043 0.00083
H7 0.05232 -0.00520 -0.00876
H8 -0.00391 0.00039 -0.00008
H9 0.00874 0.00123 0.00142
H10 -0.00115 0.00302 0.00000
H11 0.00839 -0.00080 -0.00006
H12 0.00031 0.00040 0.00205
H13 -0.00017 0.00100 0.00024
H14 0.00001 0.00011 0.00171
H15 -0.00431 0.00081 0.00035
H16 -0.00413 0.00034 -0.00044
H17 -0.00046 0.00002 0.00135
H18 -0.00038 -0.00022 -0.00085
H19 0.00103 -0.00034 -0.00036
H20 -0.00525 0.00034 0.00073
H21 0.04206 0.00844 -0.00233
H22 -0.00129 -0.00305 -0.00049
H23 -0.00012 0.00142 0.00013
H24 -0.00033 -0.00027 0.00048
H25 0.00082 -0.00028 0.00154
H26 -0.00001 0.00006 0.00247
H27 -0.00002 0.00149 0.00041
H28 0.00065 -0.00032 0.00113
Mg1 -0.00277 -0.00003 -0.00064
Mg2 -0.13876 -0.00503 0.01056
Mg3 0.00023 0.00050 0.00047
Mg4 -0.00393 -0.00232 0.00136
Mg5 0.00301 -0.00138 0.00041
Mg6 0.01767 -0.00057 0.00074
Mg7 -0.00013 -0.00064 0.00021
Mg8 0.00122 -0.00013 0.00009
S1 -0.00018 0.00144 -0.00042
S2 -0.00053 -0.00161 0.00045
S3 0.00051 0.00008 -0.00094
S4 0.00103 -0.00093 -0.00024
Ca1 -0.00047 -0.00064 -0.00146
Ca2 0.00073 -0.00129 -0.01014
Ca3 0.00358 -0.01088 -0.00657
Ca4 -0.00322 -0.00065 -0.00181
Ca5 0.00049 -0.00345 0.00291
Ca6 0.00013 -0.00013 -0.00257
Ca7 0.00178 0.00284 0.00416
Ca8 0.00418 0.01297 0.00540
Ca9 0.00215 -0.00053 -0.00229
Ca10 0.00072 0.00439 -0.00186

Mg2 moved by -0.01500 0.00000 0.00000
H1 -0.00869 0.00022 -0.00090
H2 -0.00068 0.00205 0.00018
H3 -0.00054 0.00015 0.00129
H4 -0.00056 -0.00061 -0.00074
H5 0.00112 -0.00016 0.00009
H6 -0.01074 -0.00051 -0.00025
H7 -0.05740 0.00389 0.01046
H8 0.00371 0.00088 0.00015
H9 -0.00916 -0.00070 -0.00054
H10 0.00156 -0.00304 -0.00039
H11 -0.00892 0.00075 -0.00074
H12 -0.00006 0.00058 0.00108
H13 0.00017 0.00075 -0.00022
H14 0.00001 -0.00019 0.00042
H15 0.00497 -0.00011 0.00106
H16 0.00373 -0.00020 -0.00003
H17 0.00085 -0.00010 0.00125
H18 0.00051 -0.00062 -0.00097
H19 -0.00066 0.00041 -0.00002
H20 0.00521 -0.00083 0.00010
H21 -0.03792 -0.00695 0.00026
H22 0.00083 0.00303 0.00019
H23 -0.00036 0.00097 0.00091
H24 0.00001 -0.00030 0.00077
H25 0.00009 0.00092 -0.00054
H26 -0.00006 0.00040 0.00273
H27 -0.00035 0.00151 0.00034
H28 -0.00025 0.00042 0.00151
Mg1 0.00227 -0.00110 -0.00029
Mg2 0.13877 0.00361 -0.01444
Mg3 0.00018 0.00047 0.00043
Mg4 0.00373 -0.00222 0.00184
Mg5 -0.00301 -0.00098 -0.00020
Mg6 -0.01655 0.00077 -0.00176
Mg7 -0.00005 -0.00070 0.00082
Mg8 -0.00169 -0.00014 0.00161
S1 0.00023 0.00138 -0.00096
S2 -0.00089 -0.00154 -0.00028
S3 -0.00001 0.00005 -0.00081
S4 0.00056 -0.00058 0.00001
Ca1 -0.00022 -0.00059 -0.00184
Ca2 -0.00146 0.00341 0.00506
Ca3 -0.00454 0.01221 0.00749
Ca4 0.00356 -0.00207 -0.00097
Ca5 -0.00135 0.00314 -0.00213
Ca6 -0.00018 -0.00040 -0.00152
Ca7 -0.00112 -0.00026 -0.00805
Ca8 -0.00329 -0.01111 -0.00472
Ca9 -0.00204 -0.00194 -0.00068
Ca10 0.00071 -0.00404 0.00392

Mg2 moved by 0.00303 0.01469 0.00000
H1 0.00188 0.00976 -0.00218
H2 -0.00209 -0.00173 0.00099
H3 0.00006 0.00023 -0.00023
H4 -0.00027 -0.00253 -0.00188
H5 0.00052 -0.00209 0.00011
H6 0.00230 0.00809 0.00200
H7 0.00701 0.00438 0.00043
H8 -0.00046 0.00195 -0.00020
H9 0.00294 0.01441 0.01120
H10 0.00295 -0.00248 -0.00125
H11 0.00038 0.02129 -0.00902
H12 0.00013 0.00069 0.00201
H13 0.00003 0.00117 0.00035
H14 -0.00022 -0.00136 0.00116
H15 -0.00080 0.00150 -0.00023
H16 -0.00070 0.00083 -0.00020
H17 0.00012 0.00018 0.00028
H18 0.00014 -0.00194 -0.00140
H19 0.00012 -0.00306 -0.00038
H20 -0.00168 0.00067 0.00117
H21 0.01589 0.01055 -0.00050
H22 -0.00342 -0.00390 -0.00122
H23 0.00167 0.00234 0.00186
H24 0.00055 -0.00181 0.00175
H25 -0.00122 0.00116 0.00199
H26 -0.00012 0.00055 0.00327
H27 -0.00022 0.00172 0.00041
H28 0.00043 -0.00152 0.00125
Mg1 -0.00032 0.00658 0.00189
Mg2 -0.03309 -0.08718 -0.00162
Mg3 0.00048 0.00189 0.00139
Mg4 -0.00080 -0.01128 -0.00338
Mg5 0.00006 0.00226 0.00101
Mg6 0.00463 -0.00213 0.00026
Mg7 -0.00040 0.00050 0.00039
Mg8 -0.00008 -0.00259 0.00097
S1 0.00024 0.00012 0.00012
S2 -0.00177 -0.00108 -0.00200
S3 0.00002 -0.00201 0.00126
S4 0.00194 -0.00038 -0.00224
Ca1 -0.00027 -0.00025 -0.00199
Ca2 -0.00232 -0.00131 -0.00041
Ca3 -0.01128 0.00741 0.00715
Ca4 -0.00013 0.00372 -0.01447
Ca5 -0.00478 0.00491 -0.00187
Ca6 -0.00001 0.00018 -0.00314
Ca7 0.00236 0.00024 0.00289
Ca8 0.01390 0.01499 0.00823
Ca9 0.00006 -0.00083 -0.00357
Ca10 0.00565 0.00718 -0.00242

Mg2 moved by -0.00303 -0.01469 0.00000
H1 -0.00177 -0.00755 0.00117
H2 0.00198 0.00278 -0.00110
H3 -0.00007 -0.00015 0.00276
H4 -0.00005 0.00118 0.00092
H5 -0.00048 0.00245 -0.00012
H6 -0.00254 -0.00810 -0.00153
H7 -0.00736 -0.00606 0.00024
H8 0.00029 -0.00071 0.00025
H9 -0.00329 -0.01353 -0.00955
H10 -0.00260 0.00245 0.00086
H11 -0.00077 -0.02284 0.00963
H12 0.00012 0.00030 0.00112
H13 -0.00003 0.00058 -0.00032
H14 0.00022 0.00129 0.00098
H15 0.00148 -0.00080 0.00164
H16 0.00030 -0.00068 -0.00028
H17 0.00027 -0.00028 0.00233
H18 -0.00001 0.00110 -0.00043
H19 0.00024 0.00313 -0.00001
H20 0.00162 -0.00116 -0.00036
H21 -0.01494 -0.01000 -0.00129
H22 0.00306 0.00392 0.00094
H23 -0.00215 0.00003 -0.00080
H24 -0.00086 0.00124 -0.00049
H25 0.00214 -0.00053 -0.00098
H26 0.00004 -0.00007 0.00192
H27 -0.00016 0.00127 0.00035
H28 -0.00002 0.00163 0.00142
Mg1 -0.00015 -0.00780 -0.00285
Mg2 0.03144 0.08628 -0.00351
Mg3 -0.00007 -0.00093 -0.00049
Mg4 0.00061 0.00676 0.00655
Mg5 -0.00009 -0.00464 -0.00080
Mg6 -0.00356 0.00224 -0.00133
Mg7 0.00022 -0.00185 0.00065
Mg8 -0.00040 0.00231 0.00071
S1 -0.00020 0.00270 -0.00149
S2 0.00034 -0.00208 0.00216
S3 0.00049 0.00213 -0.00300
S4 -0.00034 -0.00114 0.00200
Ca1 -0.00042 -0.00099 -0.00135
Ca2 0.00157 0.00353 -0.00455
Ca3 0.01025 -0.00615 -0.00622
Ca4 0.00044 -0.00635 0.01150
Ca5 0.00392 -0.00515 0.00268
Ca6 -0.00004 -0.00070 -0.00097
Ca7 -0.00170 0.00244 -0.00672
Ca8 -0.01277 -0.01301 -0.00740
Ca9 0.00005 -0.00168 0.00060
Ca10 -0.00425 -0.00684 0.00455

Mg2 moved by 0.00279 0.00334 0.01435
H1 0.00192 0.00366 0.00887
H2 0.00035 0.00059 0.00125
H3 0.00018 -0.00271 -0.00095
H4 -0.00005 -0.00264 -0.00056
H5 -0.00002 -0.00023 0.00102
H6 0.00298 0.00402 0.03735
H7 -0.00039 0.00198 0.00652
H8 -0.00040 0.00098 0.00101
H9 0.00289 0.00958 0.02499
H10 0.00123 -0.00147 0.00125
H11 0.00163 -0.00464 0.01320
H12 0.00126 0.00144 -0.00046
H13 0.00016 0.00051 -0.00130
H14 0.00021 -0.00080 0.00063
H15 -0.00014 0.00067 0.00112
H16 -0.00023 -0.00011 0.00067
H17 0.00006 -0.00061 0.00103
H18 0.00007 -0.00055 -0.00156
H19 0.00026 0.00065 0.00111
H20 -0.00135 0.00039 0.00183
H21 0.00683 0.00383 0.00609
H22 -0.00171 -0.00241 0.00127
H23 -0.00156 0.00196 -0.00111
H24 -0.00036 -0.00015 0.00092
H25 0.00179 0.00072 -0.00043
H26 -0.00137 0.00145 0.00021
H27 -0.00030 0.00117 -0.00123
H28 0.00028 -0.00017 0.00068
Mg1 -0.00083 0.00277 -0.00252
Mg2 -0.01543 -0.02232 -0.13216
Mg3 0.00037 0.00124 0.00346
Mg4 -0.00079 -0.00539 0.02578
Mg5 0.00059 -0.00049 -0.00062
Mg6 0.00271 0.00000 -0.00114
Mg7 -0.00031 -0.00040 0.00172
Mg8 -0.00011 0.00078 0.00165
S1 0.00013 0.00163 -0.00249
S2 -0.00232 -0.00259 -0.00624
S3 0.00018 0.00073 -0.00325
S4 0.00261 -0.00176 -0.00470
Ca1 -0.00044 0.00004 0.00098
Ca2 -0.00845 0.00361 0.00453
Ca3 -0.00910 0.00804 0.00085
Ca4 -0.00127 -0.01351 0.00542
Ca5 0.00166 -0.00264 0.00041
Ca6 0.00007 -0.00043 -0.00039
Ca7 0.00784 0.00477 0.00714
Ca8 0.00930 0.01105 0.00019
Ca9 0.00070 -0.00144 -0.00209
Ca10 -0.00132 -0.00082 0.00002

Mg2 moved by -0.00279 -0.00334 -0.01435
H1 -0.00160 -0.00320 -0.00961
H2 -0.00045 0.00048 -0.00137
H3 -0.00020 0.00283 0.00349
H4 -0.00027 0.00128 -0.00039
H5 0.00006 0.00058 -0.00101
H6 -0.00324 -0.00423 -0.04067
H7 0.00012 -0.00378 -0.00588
H8 0.00022 0.00029 -0.00094
H9 -0.00317 -0.00768 -0.02172
H10 -0.00083 0.00140 -0.00167
H11 -0.00213 0.00413 -0.01366
H12 -0.00102 -0.00047 0.00359
H13 -0.00017 0.00124 0.00132
H14 -0.00020 0.00073 0.00150
H15 0.00081 0.00003 0.00029
H16 -0.00018 0.00023 -0.00114
H17 0.00033 0.00052 0.00156
H18 0.00007 -0.00029 -0.00026
H19 0.00011 -0.00058 -0.00149
H20 0.00130 -0.00088 -0.00101
H21 -0.00653 -0.00326 -0.00796
H22 0.00128 0.00237 -0.00160
H23 0.00107 0.00044 0.00215
H24 0.00004 -0.00043 0.00032
H25 -0.00086 -0.00007 0.00143
H26 0.00130 -0.00099 0.00499
H27 -0.00008 0.00183 0.00198
H28 0.00013 0.00028 0.00196
Mg1 0.00035 -0.00395 0.00162
Mg2 0.01426 0.02148 0.13009
Mg3 0.00004 -0.00026 -0.00257
Mg4 0.00056 0.00085 -0.02188
Mg5 -0.00061 -0.00186 0.00084
Mg6 -0.00162 0.00008 0.00007
Mg7 0.00013 -0.00094 -0.00069
Mg8 -0.00035 -0.00105 0.00004
S1 -0.00009 0.00120 0.00112
S2 0.00090 -0.00058 0.00640
S3 0.00032 -0.00060 0.00151
S4 -0.00101 0.00024 0.00446
Ca1 -0.00026 -0.00129 -0.00430
Ca2 0.00776 -0.00144 -0.00961
Ca3 0.00813 -0.00678 -0.00004
Ca4 0.00165 0.01092 -0.00832
Ca5 -0.00253 0.00240 0.00032
Ca6 -0.00011 -0.00010 -0.00370
Ca7 -0.00723 -0.00217 -0.01112
Ca8 -0.00838 -0.00918 0.00043
Ca9 -0.00060 -0.00105 -0.00087
Ca10 0.00276 0.00125 0.00199

Mg3 moved by 0.01500 0.00000 0.00000
H1 0.00038 0.00016 -0.00074
H2 -0.00036 0.00063 0.00016
H3 -0.00028 0.00056 0.00026
H4 0.00746 -0.00066 -0.00064
H5 0.00016 0.00019 -0.00035
H6 0.00005 -0.00012 -0.00037
H7 -0.00019 -0.00110 0.00035
H8 -0.00027 0.00082 -0.00034
H9 0.00134 0.00026 0.00051
H10 -0.00017 0.00015 -0.00010
H11 -0.00010 -0.00054 0.00023
H12 -0.00253 0.00049 0.00160
H13 -0.00286 0.00180 0.00062
H14 -0.00049 0.00075 0.00195
H15 -0.00127 0.00035 0.00075
H16 -0.00040 0.00002 -0.00009
H17 0.00032 -0.00043 0.00190
H18 -0.00276 -0.00037 -0.00089
H19 0.00037 0.00010 0.00018
H20 0.00015 -0.00029 0.00081
H21 0.00011 0.00038 -0.00095
H22 0.00023 -0.00016 -0.00033
H23 -0.00215 0.00301 0.00135
H24 0.00024 -0.00033 0.00063
H25 0.00208 -0.00142 -0.00005
H26 0.00732 0.00029 0.00236
H27 0.00175 0.00032 -0.00030
H28 0.00008 -0.00045 0.00042
Mg1 0.00046 -0.00085 -0.00029
Mg2 -0.00040 0.00037 -0.00148
Mg3 -0.09039 -0.00050 -0.00243
Mg4 -0.00616 -0.00034 0.00093
Mg5 -0.00035 -0.00110 0.00005
Mg6 0.00058 -0.00004 -0.00075
Mg7 0.01913 -0.00064 0.00053
Mg8 0.00756 -0.00121 0.00124
S1 0.01296 -0.00884 -0.00046
S2 0.01417 -0.01433 0.00105
S3 0.01565 0.01240 -0.00072
S4 0.01355 0.00957 -0.00054
Ca1 0.00538 -0.00343 -0.00101
Ca2 0.00464 0.00084 -0.00253
Ca3 0.00197 0.00326 0.00943
Ca4 0.00168 0.00001 0.00601
Ca5 0.00406 -0.00050 0.00007
Ca6 -0.00654 0.00166 -0.00291
Ca7 -0.00544 0.00191 -0.00170
Ca8 0.00178 -0.00063 -0.00629
Ca9 0.00181 -0.00262 -0.00856
Ca10 -0.00427 0.00056 0.00143

Mg3 moved by -0.01500 0.00000 0.00000
H1 -0.00009 0.00046 -0.00007
H2 0.00026 0.00044 -0.00028
H3 0.00027 -0.00047 0.00223
H4 -0.00777 -0.00071 -0.00003
H5 -0.00013 0.00016 0.00037
H6 -0.00030 0.00000 0.00052
H7 -0.00065 -0.00064 0.00040
H8 0.00009 0.00044 0.00042
H9 -0.00173 0.00038 0.00064
H10 0.00057 -0.00021 -0.00030
H11 -0.00039 0.00026 -0.00082
H12 0.00277 0.00048 0.00151
H13 0.00287 -0.00008 -0.00059
H14 0.00051 -0.00083 0.00017
H15 0.00195 0.00034 0.00065
H16 -0.00001 0.00010 -0.00039
H17 0.00007 0.00034 0.00068
H18 0.00289 -0.00047 -0.00091
H19 0.00001 -0.00002 -0.00055
H20 -0.00022 -0.00019 0.00003
H21 0.00057 0.00028 -0.00085
H22 -0.00068 0.00009 0.00002
H23 0.00167 -0.00061 -0.00029
H24 -0.00055 -0.00024 0.00062
H25 -0.00115 0.00206 0.00107
H26 -0.00739 0.00017 0.00266
H27 -0.00213 0.00269 0.00104
H28 0.00033 0.00055 0.00221
Mg1 -0.00095 -0.00030 -0.00062
Mg2 -0.00044 -0.00019 -0.00169
Mg3 0.09078 0.00154 0.00313
Mg4 0.00598 -0.00418 0.00232
Mg5 0.00035 -0.00125 0.00017
Mg6 0.00053 0.00012 -0.00032
Mg7 -0.01927 -0.00070 0.00051
Mg8 -0.00805 0.00094 0.00049
S1 -0.01383 0.01267 -0.00098
S2 -0.01466 0.01011 -0.00076
S3 -0.01426 -0.01123 -0.00108
S4 -0.01288 -0.01209 0.00037
Ca1 -0.00606 0.00220 -0.00231
Ca2 -0.00538 0.00129 -0.00246
Ca3 -0.00286 -0.00211 -0.00870
Ca4 -0.00135 -0.00267 -0.00875
Ca5 -0.00491 0.00027 0.00068
Ca6 0.00648 -0.00223 -0.00117
Ca7 0.00610 0.00078 -0.00213
Ca8 -0.00097 0.00232 0.00685
Ca9 -0.00169 0.00016 0.00566
Ca10 0.00569 -0.00023 0.00062

Mg3 moved by 0.00303 0.01469 0.00000
H1 0.00010 0.00099 -0.00143
H2 -0.00012 0.00135 -0.00016
H3 -0.00011 -0.00183 0.00176
H4 0.00140 0.00725 -0.00115
H5 -0.00010 0.00084 0.00066
H6 -0.00025 0.00026 0.00072
H7 -0.00042 -0.00140 0.00015
H8 -0.00017 -0.00060 0.00066
H9 0.00028 -0.00067 -0.00173
H10 0.00009 -0.00072 0.00067
H11 -0.00018 -0.00185 0.00055
H12 -0.00039 0.00419 0.00140
H13 -0.00053 -0.00319 0.00068
H14 -0.00004 -0.00078 -0.00002
H15 -0.00017 -0.00031 -0.00132
H16 -0.00030 0.00065 -0.00092
H17 0.00027 -0.00173 0.00197
H18 -0.00051 0.00272 -0.00057
H19 0.00037 0.00079 0.00086
H20 0.00016 0.00010 0.00125
H21 0.00036 0.00013 -0.00113
H22 -0.00009 -0.00079 0.00063
H23 -0.00078 -0.00197 0.00073
H24 -0.00007 -0.00005 -0.00029
H25 0.00095 -0.00324 0.00040
H26 0.00156 0.00871 0.00170
H27 0.00018 -0.00218 0.00039
H28 0.00003 -0.00089 -0.00023
Mg1 -0.00007 -0.00001 -0.00051
Mg2 -0.00041 0.00155 -0.00114
Mg3 -0.01920 -0.09973 0.00767
Mg4 -0.00147 0.00966 0.00443
Mg5 -0.00008 -0.00029 -0.00041
Mg6 0.00056 0.00120 -0.00046
Mg7 0.00383 -0.01773 0.00179
Mg8 0.00159 0.00871 0.00503
S1 -0.00834 0.01518 -0.00125
S2 -0.01110 0.01279 -0.00148
S3 0.01636 0.02027 -0.00146
S4 0.01443 0.01586 -0.00177
Ca1 0.00130 0.00676 0.00175
Ca2 0.00057 0.00269 -0.00847
Ca3 0.00225 -0.00164 0.00785
Ca4 0.00168 -0.00396 0.00491
Ca5 0.00052 0.00115 -0.00573
Ca6 -0.00178 0.01282 0.00232
Ca7 -0.00071 0.00865 -0.01345
Ca8 -0.00041 -0.00220 0.00302
Ca9 -0.00069 -0.00420 0.00164
Ca10 -0.00036 0.00669 -0.01049

Mg3 moved by -0.00303 -0.01469 0.00000
H1 0.00019 -0.00038 0.00063
H2 0.00001 -0.00028 0.00005
H3 0.00010 0.00192 0.00074
H4 -0.00171 -0.00861 0.00047
H5 0.00013 -0.00049 -0.00065
H6 0.00000 -0.00038 -0.00056
H7 -0.00041 -0.00035 0.00061
H8 -0.00001 0.00187 -0.00059
H9 -0.00068 0.00134 0.00291
H10 0.00031 0.00066 -0.00107
H11 -0.00031 0.00157 -0.00114
H12 0.00063 -0.00322 0.00170
H13 0.00054 0.00492 -0.00065
H14 0.00006 0.00070 0.00215
H15 0.00086 0.00100 0.00272
H16 -0.00011 -0.00053 0.00045
H17 0.00011 0.00165 0.00062
H18 0.00064 -0.00356 -0.00122
H19 0.00001 -0.00070 -0.00123
H20 -0.00023 -0.00059 -0.00042
H21 0.00032 0.00052 -0.00067
H22 -0.00036 0.00073 -0.00093
H23 0.00029 0.00436 0.00032
H24 -0.00024 -0.00052 0.00154
H25 -0.00001 0.00387 0.00062
H26 -0.00163 -0.00824 0.00332
H27 -0.00057 0.00519 0.00036
H28 0.00037 0.00098 0.00286
Mg1 -0.00042 -0.00114 -0.00041
Mg2 -0.00044 -0.00138 -0.00206
Mg3 0.01946 0.10048 -0.00705
Mg4 0.00131 -0.01435 -0.00118
Mg5 0.00007 -0.00206 0.00064
Mg6 0.00055 -0.00112 -0.00061
Mg7 -0.00401 0.01639 -0.00077
Mg8 -0.00208 -0.00902 -0.00329
S1 0.00786 -0.01195 -0.00015
S2 0.01028 -0.01638 0.00173
S3 -0.01438 -0.01872 -0.00037
S4 -0.01423 -0.01861 0.00166
Ca1 -0.00196 -0.00795 -0.00509
Ca2 -0.00132 -0.00057 0.00349
Ca3 -0.00315 0.00289 -0.00705
Ca4 -0.00135 0.00124 -0.00770
Ca5 -0.00136 -0.00137 0.00647
Ca6 0.00170 -0.01315 -0.00634
Ca7 0.00140 -0.00612 0.00984
Ca8 0.00121 0.00395 -0.00236
Ca9 0.00082 0.00170 -0.00464
Ca10 0.00176 -0.00621 0.01233

Mg3 moved by 0.00279 0.00334 0.01435
H1 -0.00031 -0.00100 -0.00357
H2 0.00000 -0.00011 -0.00218
H3 -0.00044 0.00007 0.00134
H4 0.00153 0.00109 0.02675
H5 -0.00168 0.00134 -0.00150
H6 -0.00176 0.00103 -0.00152
H7 -0.00095 -0.00164 -0.00053
H8 -0.00052 0.00095 0.00000
H9 0.00022 -0.00216 -0.00055
H10 0.00030 0.00045 -0.00062
H11 0.00009 -0.00075 -0.00002
H12 -0.00036 0.00130 0.00219
H13 -0.00053 0.00020 0.00027
H14 0.00046 -0.00058 0.00138
H15 -0.00004 -0.00027 0.00135
H16 -0.00020 -0.00026 -0.00212
H17 0.00050 -0.00037 0.00157
H18 -0.00036 0.00040 -0.00001
H19 0.00196 0.00129 -0.00141
H20 0.00171 0.00107 -0.00089
H21 0.00076 -0.00040 -0.00219
H22 -0.00030 0.00036 -0.00106
H23 -0.00037 0.00098 0.00116
H24 -0.00011 -0.00308 -0.00167
H25 0.00056 0.00024 0.00105
H26 0.00118 0.00211 0.01803
H27 0.00009 0.00118 0.00074
H28 -0.00041 -0.00061 0.00123
Mg1 -0.00014 -0.00029 0.00154
Mg2 -0.00040 0.00136 0.00132
Mg3 -0.01953 -0.01475 -0.09705
Mg4 -0.00147 0.00261 0.00018
Mg5 -0.00006 -0.00040 0.00240
Mg6 0.00057 0.00009 0.00092
Mg7 0.00355 -0.00329 -0.00139
Mg8 0.00169 -0.00007 0.00177
S1 0.00104 0.00227 0.00762
S2 -0.00035 -0.00153 0.00692
S3 0.00489 0.00527 0.00708
S4 0.00493 0.00329 0.00736
Ca1 0.00104 0.00040 -0.00027
Ca2 0.00062 0.00009 -0.00438
Ca3 0.01006 0.00659 0.01048
Ca4 0.00879 0.00285 0.00823
Ca5 0.00025 -0.00128 -0.00251
Ca6 -0.00158 0.00655 -0.00279
Ca7 -0.00054 -0.00955 0.00061
Ca8 -0.00683 0.00462 0.00689
Ca9 -0.00767 0.00241 0.00443
Ca10 0.00009 -0.01008 0.00345

Mg3 moved by -0.00279 -0.00334 -0.01435
H1 0.00059 0.00161 0.00276
H2 -0.00010 0.00118 0.00206
H3 0.00043 0.00002 0.00117
H4 -0.00180 -0.00232 -0.03050
H5 0.00171 -0.00100 0.00151
H6 0.00150 -0.00114 0.00167
H7 0.00012 -0.00010 0.00129
H8 0.00034 0.00032 0.00007
H9 -0.00062 0.00287 0.00173
H10 0.00011 -0.00051 0.00022
H11 -0.00058 0.00048 -0.00057
H12 0.00060 -0.00032 0.00095
H13 0.00053 0.00154 -0.00024
H14 -0.00044 0.00049 0.00075
H15 0.00072 0.00096 0.00004
H16 -0.00020 0.00038 0.00165
H17 -0.00011 0.00028 0.00102
H18 0.00050 -0.00124 -0.00182
H19 -0.00158 -0.00122 0.00104
H20 -0.00177 -0.00155 0.00172
H21 -0.00009 0.00106 0.00040
H22 -0.00016 -0.00043 0.00075
H23 -0.00012 0.00141 -0.00011
H24 -0.00020 0.00248 0.00289
H25 0.00037 0.00040 -0.00005
H26 -0.00129 -0.00167 -0.01080
H27 -0.00047 0.00182 0.00001
H28 0.00081 0.00070 0.00141
Mg1 -0.00035 -0.00085 -0.00246
Mg2 -0.00045 -0.00121 -0.00452
Mg3 0.01998 0.01553 0.09881
Mg4 0.00128 -0.00718 0.00315
Mg5 0.00006 -0.00194 -0.00217
Mg6 0.00053 -0.00001 -0.00199
Mg7 -0.00373 0.00195 0.00242
Mg8 -0.00216 -0.00021 -0.00004
S1 -0.00078 0.00035 -0.00898
S2 -0.00130 -0.00141 -0.00679
S3 -0.00447 -0.00522 -0.00888
S4 -0.00324 -0.00471 -0.00758
Ca1 -0.00173 -0.00162 -0.00307
Ca2 -0.00136 0.00206 -0.00063
Ca3 -0.01114 -0.00547 -0.00990
Ca4 -0.00831 -0.00549 -0.01085
Ca5 -0.00110 0.00103 0.00327
Ca6 0.00152 -0.00700 -0.00133
Ca7 0.00119 0.01209 -0.00439
Ca8 0.00772 -0.00290 -0.00635
Ca9 0.00770 -0.00488 -0.00733
Ca10 0.00134 0.01055 -0.00146

Mg4 moved by 0.01500 0.00000 0.00000
H1 0.00076 0.00032 -0.00036
H2 -0.00001 0.00057 0.00008
H3 0.00006 0.00004 0.00051
H4 0.00077 -0.00106 -0.00035
H5 -0.00040 0.00041 0.00002
H6 0.00022 -0.00007 -0.00058
H7 -0.00047 -0.00094 -0.00154
H8 -0.00244 0.00080 0.00030
H9 0.00493 0.00230 -0.00288
H10 -0.00004 -0.00004 -0.00003
H11 0.00576 0.00026 -0.00012
H12 -0.00215 0.00034 0.00173
H13 -0.00370 0.00109 0.00026
H14 -0.00064 0.00017 0.00078
H15 -0.00310 0.00001 0.00082
H16 -0.00073 0.00027 -0.00022
H17 0.00022 -0.00009 0.00184
H18 -0.00086 -0.00021 -0.00120
H19 0.00076 0.00005 -0.00013
H20 -0.00027 -0.00017 0.00081
H21 0.00022 0.00023 -0.00052
H22 -0.00008 -0.00016 -0.00038
H23 0.00281 0.00001 0.00094
H24 -0.00017 -0.00056 0.00107
H25 0.00456 0.00182 0.00048
H26 0.00141 0.00038 0.00243
H27 0.00537 0.00176 -0.00054
H28 0.00088 0.00009 0.00098
Mg1 -0.00036 -0.00079 -0.00017
Mg2 -0.00425 0.00015 -0.00150
Mg3 -0.00586 0.00032 0.00022
Mg4 -0.04493 -0.00034 0.00346
Mg5 0.00016 -0.00113 -0.00012
Mg6 0.00284 0.00002 -0.00105
Mg7 0.00675 -0.00044 0.00069
Mg8 0.02225 -0.00027 0.00116
S1 -0.00296 0.00318 -0.00091
S2 -0.00157 -0.00488 -0.00224
S3 0.00320 -0.00164 -0.00063
S4 0.00100 0.00147 0.00194
Ca1 0.00527 -0.00988 0.01112
Ca2 0.00358 0.00105 -0.00265
Ca3 0.00062 -0.00411 0.00555
Ca4 0.00014 -0.00021 -0.00021
Ca5 0.00029 -0.00632 -0.00315
Ca6 0.00268 0.00768 -0.01304
Ca7 -0.00401 0.00131 -0.00163
Ca8 0.00090 0.00332 -0.00334
Ca9 -0.00009 -0.00244 -0.00253
Ca10 0.00069 0.00634 0.00484

Mg4 moved by -0.01500 0.00000 0.00000
H1 -0.00049 0.00031 -0.00046
H2 -0.00008 0.00049 -0.00019
H3 -0.00006 0.00005 0.00199
H4 -0.00109 -0.00030 -0.00060
H5 0.00044 -0.00006 0.00000
H6 -0.00048 -0.00004 0.00072
H7 -0.00037 -0.00081 0.00233
H8 0.00226 0.00048 -0.00024
H9 -0.00539 -0.00198 0.00448
H10 0.00045 -0.00003 -0.00038
H11 -0.00624 -0.00056 -0.00047
H12 0.00239 0.00064 0.00141
H13 0.00370 0.00067 -0.00023
H14 0.00065 -0.00025 0.00134
H15 0.00378 0.00068 0.00059
H16 0.00033 -0.00016 -0.00025
H17 0.00016 0.00000 0.00074
H18 0.00099 -0.00064 -0.00062
H19 -0.00039 0.00002 -0.00024
H20 0.00021 -0.00030 0.00002
H21 0.00048 0.00042 -0.00128
H22 -0.00037 0.00010 0.00007
H23 -0.00221 0.00189 0.00007
H24 -0.00015 -0.00002 0.00018
H25 -0.00478 -0.00172 0.00050
H26 -0.00148 0.00007 0.00275
H27 -0.00575 0.00140 0.00080
H28 -0.00047 0.00001 0.00166
Mg1 -0.00013 -0.00035 -0.00074
Mg2 0.00342 0.00000 -0.00154
Mg3 0.00627 0.00065 0.00065
Mg4 0.04491 -0.00305 -0.00057
Mg5 -0.00016 -0.00121 0.00034
Mg6 -0.00175 0.00005 -0.00003
Mg7 -0.00693 -0.00090 0.00035
Mg8 -0.02273 -0.00008 0.00057
S1 0.00299 -0.00038 -0.00045
S2 0.00042 0.00189 0.00252
S3 -0.00270 0.00175 -0.00112
S4 0.00027 -0.00274 -0.00204
Ca1 -0.00593 0.00853 -0.01431
Ca2 -0.00432 0.00111 -0.00232
Ca3 -0.00150 0.00539 -0.00476
Ca4 0.00022 -0.00246 -0.00260
Ca5 -0.00114 0.00604 0.00387
Ca6 -0.00274 -0.00829 0.00905
Ca7 0.00467 0.00127 -0.00221
Ca8 -0.00010 -0.00156 0.00393
Ca9 0.00019 -0.00003 -0.00044
Ca10 0.00074 -0.00597 -0.00284

Mg4 moved by 0.00303 0.01469 0.00000
H1 0.00076 -0.00048 0.00159
H2 -0.00016 -0.00065 0.00008
H3 0.00040 0.00136 0.00089
H4 -0.00032 -0.00366 0.00017
H5 0.00011 -0.00106 0.00001
H6 0.00018 0.00060 -0.00105
H7 0.00008 0.00171 0.00056
H8 -0.00033 0.00093 -0.00173
H9 0.00242 0.02979 -0.03320
H10 0.00064 -0.00033 -0.00115
H11 0.00144 0.00266 -0.00735
H12 -0.00006 -0.00238 0.00019
H13 -0.00077 0.00353 0.00185
H14 0.00005 -0.00053 0.00164
H15 -0.00030 0.00247 0.00109
H16 -0.00012 0.00015 0.00000
H17 -0.00022 0.00124 0.00132
H18 0.00028 -0.00233 -0.00055
H19 0.00023 -0.00199 -0.00067
H20 -0.00036 0.00016 -0.00032
H21 -0.00034 0.00201 -0.00018
H22 -0.00062 -0.00023 -0.00100
H23 0.00243 0.00790 -0.00010
H24 -0.00016 -0.00120 0.00117
H25 -0.00031 0.00793 0.00014
H26 -0.00005 -0.00126 0.00214
H27 0.00097 0.01040 -0.01163
H28 0.00054 -0.00049 0.00232
Mg1 -0.00039 0.00043 0.00033
Mg2 -0.00124 -0.00890 -0.00260
Mg3 0.00082 0.01213 0.00238
Mg4 -0.00761 -0.07248 0.06949
Mg5 0.00004 -0.00045 0.00059
Mg6 0.00100 -0.00196 0.00079
Mg7 -0.00066 0.00845 -0.00155
Mg8 0.00407 -0.01200 -0.00274
S1 -0.00067 -0.00241 0.00064
S2 -0.00318 -0.00075 -0.00265
S3 0.00071 -0.00892 0.00261
S4 0.00263 0.00312 -0.00150
Ca1 -0.00763 0.00056 -0.00950
Ca2 0.00021 -0.00290 0.00186
Ca3 -0.00569 0.00536 -0.00433
Ca4 -0.00016 0.00120 -0.00237
Ca5 -0.00463 0.00584 0.00239
Ca6 0.00690 0.00414 -0.01301
Ca7 -0.00049 -0.00234 0.00399
Ca8 0.00389 0.00587 -0.00430
Ca9 0.00038 0.00061 -0.00158
Ca10 0.00528 0.00914 0.00483

Mg4 moved by -0.00303 -0.01469 0.00000
H1 -0.00048 0.00113 -0.00243
H2 0.00006 0.00172 -0.00020
H3 -0.00040 -0.00127 0.00161
H4 0.00002 0.00228 -0.00110
H5 -0.00007 0.00140 0.00001
H6 -0.00044 -0.00071 0.00119
H7 -0.00092 -0.00346 0.00018
H8 0.00016 0.00033 0.00178
H9 -0.00280 -0.02845 0.03274
H10 -0.00024 0.00027 0.00075
H11 -0.00196 -0.00313 0.00668
H12 0.00029 0.00336 0.00293
H13 0.00077 -0.00176 -0.00182
H14 -0.00003 0.00045 0.00048
H15 0.00098 -0.00176 0.00031
H16 -0.00029 -0.00002 -0.00048
H17 0.00060 -0.00132 0.00127
H18 -0.00016 0.00150 -0.00125
H19 0.00014 0.00206 0.00031
H20 0.00030 -0.00064 0.00114
H21 0.00104 -0.00136 -0.00163
H22 0.00017 0.00016 0.00069
H23 -0.00286 -0.00553 0.00115
H24 -0.00016 0.00062 0.00008
H25 0.00073 -0.00756 0.00087
H26 0.00000 0.00173 0.00303
H27 -0.00132 -0.00716 0.01239
H28 -0.00013 0.00057 0.00032
Mg1 -0.00011 -0.00158 -0.00126
Mg2 0.00040 0.00910 -0.00042
Mg3 -0.00048 -0.01104 -0.00142
Mg4 0.00791 0.06676 -0.06473
Mg5 -0.00004 -0.00190 -0.00037
Mg6 0.00011 0.00204 -0.00185
Mg7 0.00056 -0.00979 0.00258
Mg8 -0.00453 0.01163 0.00439
S1 0.00072 0.00520 -0.00201
S2 0.00203 -0.00202 0.00295
S3 -0.00023 0.00921 -0.00446
S4 -0.00118 -0.00445 0.00133
Ca1 0.00699 -0.00170 0.00622
Ca2 -0.00093 0.00505 -0.00681
Ca3 0.00476 -0.00418 0.00509
Ca4 0.00050 -0.00388 -0.00039
Ca5 0.00386 -0.00610 -0.00170
Ca6 -0.00708 -0.00465 0.00907
Ca7 0.00113 0.00490 -0.00777
Ca8 -0.00305 -0.00414 0.00483
Ca9 -0.00027 -0.00309 -0.00139
Ca10 -0.00399 -0.00880 -0.00292

Mg4 moved by 0.00279 0.00334 0.01435
H1 -0.00006 0.00193 -0.00211
H2 -0.00003 0.00074 -0.00168
H3 -0.00086 0.00036 -0.00102
H4 -0.00003 -0.00004 0.00171
H5 -0.00022 -0.00020 -0.00007
H6 -0.00021 -0.00003 -0.00290
H7 -0.00377 0.00004 -0.00281
H8 -0.00067 0.00025 0.00004
H9 -0.00141 -0.01953 0.03242
H10 0.00126 -0.00082 -0.00211
H11 0.00128 -0.00832 -0.00568
H12 -0.00034 -0.00093 -0.00040
H13 -0.00081 0.00197 0.00104
H14 -0.00036 0.00033 -0.00027
H15 -0.00026 0.00118 0.00254
H16 -0.00064 0.00086 -0.00062
H17 0.00127 0.00029 -0.00087
H18 -0.00007 -0.00129 0.00181
H19 0.00039 -0.00200 -0.00079
H20 0.00014 -0.00069 -0.00173
H21 0.00224 0.00124 -0.00311
H22 -0.00117 -0.00084 -0.00210
H23 -0.00017 0.00279 0.00816
H24 -0.00018 -0.00017 -0.00032
H25 0.00191 0.00257 0.00828
H26 0.00019 -0.00096 0.00134
H27 0.00088 -0.01178 0.04656
H28 -0.00034 0.00123 -0.00060
Mg1 0.00003 0.00016 0.00363
Mg2 -0.00134 -0.00666 0.02284
Mg3 -0.00118 0.00598 -0.00118
Mg4 -0.00631 0.04725 -0.13092
Mg5 -0.00011 -0.00102 0.00277
Mg6 0.00183 -0.00012 0.00048
Mg7 0.00136 0.00525 -0.00063
Mg8 0.00374 -0.00598 -0.00422
S1 -0.00082 0.00018 0.00205
S2 -0.00333 -0.00403 0.00457
S3 0.00107 -0.00048 0.00300
S4 0.00198 -0.00116 0.00690
Ca1 0.00979 -0.01113 0.00523
Ca2 0.00025 0.00068 0.00289
Ca3 0.00423 -0.00531 -0.00154
Ca4 0.00007 -0.00121 0.00127
Ca5 -0.00544 0.00501 -0.00227
Ca6 -0.00681 -0.00621 -0.00078
Ca7 -0.00016 0.00612 0.01266
Ca8 -0.00296 -0.00176 -0.00191
Ca9 -0.00003 -0.00114 0.00053
Ca10 0.00616 0.00741 -0.00007

Mg4 moved by -0.00279 -0.00334 -0.01435
H1 0.00033 -0.00130 0.00127
H2 -0.00007 0.00033 0.00157
H3 0.00086 -0.00027 0.00352
H4 -0.00028 -0.00131 -0.00267
H5 0.00026 0.00056 0.00008
H6 -0.00006 -0.00009 0.00307
H7 0.00301 -0.00181 0.00364
H8 0.00050 0.00102 0.00001
H9 0.00124 0.02129 -0.03203
H10 -0.00086 0.00077 0.00172
H11 -0.00180 0.00798 0.00474
H12 0.00058 0.00191 0.00354
H13 0.00080 -0.00021 -0.00101
H14 0.00038 -0.00041 0.00240
H15 0.00095 -0.00049 -0.00115
H16 0.00024 -0.00075 0.00014
H17 -0.00090 -0.00037 0.00347
H18 0.00020 0.00044 -0.00362
H19 -0.00001 0.00210 0.00043
H20 -0.00020 0.00021 0.00258
H21 -0.00156 -0.00061 0.00131
H22 0.00073 0.00078 0.00180
H23 -0.00039 -0.00036 -0.00711
H24 -0.00014 -0.00041 0.00157
H25 -0.00104 -0.00196 -0.00728
H26 -0.00025 0.00142 0.00385
H27 -0.00140 0.01365 -0.04298
H28 0.00076 -0.00115 0.00326
Mg1 -0.00052 -0.00132 -0.00457
Mg2 0.00057 0.00701 -0.02666
Mg3 0.00156 -0.00499 0.00207
Mg4 0.00594 -0.05184 0.13238
Mg5 0.00011 -0.00133 -0.00256
Mg6 -0.00076 0.00019 -0.00155
Mg7 -0.00152 -0.00655 0.00169
Mg8 -0.00421 0.00563 0.00589
S1 0.00086 0.00262 -0.00343
S2 0.00207 0.00104 -0.00420
S3 -0.00057 0.00059 -0.00477
S4 -0.00043 -0.00031 -0.00705
Ca1 -0.01042 0.00977 -0.00847
Ca2 -0.00097 0.00148 -0.00787
Ca3 -0.00509 0.00654 0.00239
Ca4 0.00028 -0.00146 -0.00409
Ca5 0.00464 -0.00529 0.00304
Ca6 0.00677 0.00569 -0.00333
Ca7 0.00079 -0.00347 -0.01619
Ca8 0.00374 0.00345 0.00255
Ca9 0.00013 -0.00133 -0.00351
Ca10 -0.00482 -0.00710 0.00210

Mg5 moved by 0.01500 0.00000 0.00000
H1 -0.00022 0.00151 -0.00063
H2 -0.00168 0.00067 -0.00005
H3 -0.00409 0.00003 0.00114
H4 0.00020 -0.00063 -0.00036
H5 0.00825 0.00039 -0.00051
H6 -0.00112 0.00012 0.00021
H7 0.00001 -0.00175 -0.00031
H8 0.00497 0.00064 0.00029
H9 -0.00046 0.00038 0.00042
H10 0.01698 -0.00454 -0.00394
H11 -0.00231 -0.00010 -0.00001
H12 -0.00010 0.00068 0.00150
H13 0.00013 0.00099 -0.00038
H14 -0.00465 -0.00288 -0.00392
H15 0.00062 0.00022 0.00087
H16 -0.00025 -0.00113 0.00000
H17 0.00812 -0.00023 0.00141
H18 0.00014 -0.00051 -0.00104
H19 -0.00455 0.00010 -0.00013
H20 0.00121 -0.00061 0.00051
H21 0.00013 0.00141 -0.00065
H22 0.01961 0.00581 0.00438
H23 -0.00032 0.00142 0.00071
H24 0.00512 -0.00023 0.00065
H25 0.00065 0.00013 0.00030
H26 0.00019 0.00002 0.00265
H27 -0.00011 0.00139 0.00080
H28 -0.00464 0.00298 0.00666
Mg1 0.02177 -0.00049 -0.00046
Mg2 0.00259 -0.00047 -0.00142
Mg3 -0.00015 0.00048 0.00047
Mg4 0.00006 -0.00226 0.00148
Mg5 -0.07273 -0.00294 -0.00121
Mg6 -0.00228 0.00065 -0.00063
Mg7 0.00027 -0.00068 0.00053
Mg8 -0.00035 -0.00029 0.00098
S1 0.00058 0.00109 -0.00182
S2 -0.00114 -0.00144 0.00010
S3 0.00000 0.00039 0.00039
S4 0.00114 -0.00087 -0.00017
Ca1 0.00229 -0.00059 -0.00186
Ca2 0.00135 -0.00551 0.00428
Ca3 -0.00123 0.00119 0.00064
Ca4 0.00049 -0.00520 -0.00294
Ca5 0.00340 -0.00074 -0.01230
Ca6 -0.00484 -0.00026 -0.00170
Ca7 0.00173 0.00756 -0.00868
Ca8 0.00124 0.00042 0.00010
Ca9 0.00030 0.00250 0.00007
Ca10 0.00371 0.00120 0.01356

Mg5 moved by -0.01500 0.00000 0.00000
H1 0.00053 -0.00088 -0.00018
H2 0.00158 0.00043 -0.00008
H3 0.00408 0.00005 0.00132
H4 -0.00051 -0.00073 -0.00060
H5 -0.00820 0.00018 0.00007
H6 0.00087 -0.00023 -0.00007
H7 -0.00084 0.00001 0.00106
H8 -0.00515 0.00065 -0.00022
H9 0.00008 0.00027 0.00072
H10 -0.01851 0.00531 0.00394
H11 0.00181 -0.00018 -0.00057
H12 0.00034 0.00031 0.00163
H13 -0.00014 0.00075 0.00040
H14 0.00472 0.00287 0.00618
H15 0.00006 0.00047 0.00053
H16 -0.00017 0.00126 -0.00048
H17 -0.00774 -0.00006 0.00162
H18 -0.00001 -0.00032 -0.00078
H19 0.00492 -0.00006 -0.00024
H20 -0.00127 0.00015 0.00032
H21 0.00055 -0.00074 -0.00115
H22 -0.01808 -0.00504 -0.00426
H23 -0.00016 0.00095 0.00035
H24 -0.00543 -0.00026 0.00066
H25 0.00028 0.00051 0.00072
H26 -0.00026 0.00043 0.00254
H27 -0.00026 0.00160 -0.00005
H28 0.00499 -0.00282 -0.00389
Mg1 -0.02226 -0.00051 -0.00038
Mg2 -0.00343 0.00061 -0.00175
Mg3 0.00055 0.00049 0.00045
Mg4 -0.00026 -0.00228 0.00178
Mg5 0.07267 -0.00167 0.00005
Mg6 0.00339 -0.00060 -0.00044
Mg7 -0.00045 -0.00067 0.00050
Mg8 -0.00012 0.00001 0.00071
S1 -0.00055 0.00175 0.00047
S2 -0.00028 -0.00172 0.00006
S3 0.00052 -0.00026 -0.00212
S4 0.00045 -0.00065 -0.00007
Ca1 -0.00298 -0.00060 -0.00152
Ca2 -0.00210 0.00776 -0.00930
Ca3 0.00033 0.00002 0.00017
Ca4 -0.00020 0.00245 0.00011
Ca5 -0.00429 0.00056 0.01317
Ca6 0.00480 -0.00025 -0.00228
Ca7 -0.00106 -0.00485 0.00485
Ca8 -0.00041 0.00127 0.00055
Ca9 -0.00013 -0.00506 -0.00306
Ca10 -0.00226 -0.00073 -0.01143

Mg5 moved by 0.00303 0.01469 0.00000
H1 0.00173 -0.00296 0.00072
H2 -0.00027 0.00065 0.00083
H3 -0.00072 0.00143 0.00249
H4 0.00059 -0.00067 0.00025
H5 0.00185 0.01428 -0.01541
H6 -0.00025 -0.00140 0.00012
H7 -0.00115 -0.00301 0.00005
H8 0.00110 -0.00103 -0.00793
H9 -0.00015 -0.00064 0.00122
H10 -0.00123 0.00947 -0.00145
H11 -0.00056 -0.00037 -0.00116
H12 0.00032 -0.00080 0.00109
H13 0.00044 0.00165 0.00066
H14 -0.00395 0.00147 -0.00078
H15 0.00026 -0.00138 0.00117
H16 -0.00188 -0.00403 0.00072
H17 0.00172 0.01741 -0.01754
H18 -0.00059 -0.00051 -0.00033
H19 -0.00081 0.00230 -0.00222
H20 0.00010 -0.00498 0.00187
H21 0.00107 -0.00124 -0.00098
H22 0.00939 0.01175 0.00067
H23 0.00046 0.00120 -0.00042
H24 0.00095 0.01596 0.00498
H25 -0.00012 0.00037 -0.00063
H26 -0.00030 -0.00288 0.00171
H27 -0.00054 0.00215 0.00100
H28 0.00228 0.00294 0.00136
Mg1 0.00411 -0.00745 -0.00519
Mg2 -0.00001 0.00344 -0.00163
Mg3 0.00021 0.00135 0.00102
Mg4 -0.00003 -0.00155 0.00160
Mg5 -0.01575 -0.07794 0.03564
Mg6 0.00028 0.01126 0.00163
Mg7 -0.00011 0.00013 0.00036
Mg8 -0.00031 0.00128 0.00225
S1 -0.00016 0.00198 -0.00200
S2 -0.00052 -0.00280 0.00069
S3 0.00053 0.00073 -0.00233
S4 0.00061 -0.00229 0.00132
Ca1 0.00027 -0.00181 0.00032
Ca2 -0.00618 0.00528 -0.00673
Ca3 -0.00031 0.00583 -0.00572
Ca4 -0.00537 0.00471 0.00158
Ca5 0.00003 -0.00504 0.00155
Ca6 -0.00101 -0.00630 0.00482
Ca7 0.00638 0.00806 -0.00884
Ca8 0.00029 0.00047 -0.00121
Ca9 0.00555 0.00772 0.00148
Ca10 0.00176 -0.00422 0.00729

Mg5 moved by -0.00303 -0.01469 0.00000
H1 -0.00148 0.00362 -0.00153
H2 0.00018 0.00040 -0.00094
H3 0.00071 -0.00134 -0.00001
H4 -0.00090 -0.00070 -0.00121
H5 -0.00175 -0.01384 0.01572
H6 -0.00001 0.00130 0.00005
H7 0.00030 0.00128 0.00069
H8 -0.00125 0.00237 0.00790
H9 -0.00023 0.00129 -0.00009
H10 0.00169 -0.00959 0.00101
H11 0.00006 0.00011 0.00058
H12 -0.00006 0.00177 0.00204
H13 -0.00045 0.00010 -0.00064
H14 0.00401 -0.00159 0.00294
H15 0.00042 0.00207 0.00021
H16 0.00151 0.00421 -0.00122
H17 -0.00138 -0.01729 0.01932
H18 0.00072 -0.00034 -0.00149
H19 0.00118 -0.00225 0.00186
H20 -0.00015 0.00440 -0.00098
H21 -0.00037 0.00190 -0.00083
H22 -0.00921 -0.01165 -0.00090
H23 -0.00093 0.00119 0.00146
H24 -0.00124 -0.01790 -0.00473
H25 0.00104 0.00027 0.00163
H26 0.00022 0.00332 0.00349
H27 0.00016 0.00085 -0.00026
H28 -0.00188 -0.00287 0.00128
Mg1 -0.00463 0.00637 0.00430
Mg2 -0.00083 -0.00332 -0.00155
Mg3 0.00020 -0.00038 -0.00012
Mg4 -0.00017 -0.00299 0.00169
Mg5 0.01488 0.07655 -0.03379
Mg6 0.00081 -0.01105 -0.00259
Mg7 -0.00007 -0.00146 0.00066
Mg8 -0.00017 -0.00157 -0.00052
S1 0.00020 0.00084 0.00063
S2 -0.00090 -0.00035 -0.00054
S3 -0.00003 -0.00062 0.00057
S4 0.00099 0.00078 -0.00157
Ca1 -0.00097 0.00058 -0.00364
Ca2 0.00537 -0.00316 0.00168
Ca3 -0.00057 -0.00467 0.00670
Ca4 0.00573 -0.00742 -0.00447
Ca5 -0.00086 0.00475 -0.00088
Ca6 0.00098 0.00582 -0.00881
Ca7 -0.00561 -0.00541 0.00491
Ca8 0.00053 0.00128 0.00187
Ca9 -0.00548 -0.01025 -0.00457
Ca10 -0.00033 0.00456 -0.00530

Mg5 moved by 0.00279 0.00334 0.01435
H1 0.00008 0.00030 0.00139
H2 -0.00033 -0.00021 0.00251
H3 -0.00067 0.00095 0.00344
H4 -0.00106 0.00040 -0.00255
H5 0.00120 -0.01257 0.04050
H6 -0.00029 -0.00032 0.00162
H7 -0.00134 -0.00238 0.00075
H8 0.00130 -0.00779 -0.00592
H9 -0.00048 0.00010 0.00027
H10 0.00058 -0.00051 0.00857
H11 -0.00060 -0.00080 -0.00082
H12 0.00008 0.00022 0.00074
H13 -0.00096 0.00133 -0.00194
H14 -0.00545 -0.00103 -0.00027
H15 0.00049 -0.00112 0.00020
H16 -0.00026 -0.00045 0.00187
H17 0.00163 -0.01078 0.03043
H18 0.00103 0.00052 -0.00306
H19 -0.00069 0.00111 0.00004
H20 0.00028 0.00065 0.00300
H21 0.00087 -0.00086 0.00014
H22 0.00651 0.00174 0.01030
H23 0.00074 0.00069 -0.00190
H24 0.00091 0.00835 0.01394
H25 -0.00034 -0.00018 -0.00216
H26 0.00001 -0.00135 0.00127
H27 0.00073 0.00185 -0.00154
H28 0.00424 0.00007 0.00194
Mg1 0.00383 -0.00607 -0.00772
Mg2 0.00038 0.00159 -0.00256
Mg3 0.00009 0.00018 0.00300
Mg4 -0.00028 -0.00158 0.00419
Mg5 -0.01461 0.01587 -0.13599
Mg6 0.00010 0.00797 -0.00453
Mg7 0.00002 -0.00092 0.00248
Mg8 0.00000 0.00145 0.00553
S1 -0.00058 0.00083 -0.00614
S2 -0.00053 -0.00133 -0.00201
S3 0.00089 -0.00069 -0.00495
S4 0.00063 0.00026 -0.00340
Ca1 0.00001 -0.00066 0.00191
Ca2 0.00479 -0.00392 -0.00231
Ca3 -0.00037 -0.00395 0.00181
Ca4 -0.00316 0.00287 -0.00151
Ca5 -0.01180 0.00102 0.01231
Ca6 -0.00069 0.00405 0.02447
Ca7 -0.00421 -0.00082 -0.00385
Ca8 0.00034 -0.00011 -0.00055
Ca9 0.00351 0.00388 -0.00080
Ca10 0.01344 0.00217 0.01785

Mg5 moved by -0.00279 -0.00334 -0.01435
H1 0.00022 0.00032 -0.00219
H2 0.00023 0.00130 -0.00265
H3 0.00067 -0.00088 -0.00095
H4 0.00075 -0.00177 0.00159
H5 -0.00126 0.01174 -0.03834
H6 0.00003 0.00021 -0.00147
H7 0.00048 0.00062 0.00001
H8 -0.00144 0.00891 0.00600
H9 0.00010 0.00055 0.00088
H10 0.00002 0.00037 -0.00901
H11 0.00010 0.00053 0.00025
H12 0.00017 0.00076 0.00239
H13 0.00096 0.00041 0.00197
H14 0.00559 0.00099 0.00240
H15 0.00019 0.00179 0.00120
H16 -0.00015 0.00056 -0.00234
H17 -0.00117 0.01178 -0.02913
H18 -0.00090 -0.00136 0.00124
H19 0.00106 -0.00104 -0.00039
H20 -0.00034 -0.00112 -0.00217
H21 -0.00018 0.00151 -0.00193
H22 -0.00673 -0.00175 -0.01061
H23 -0.00120 0.00169 0.00295
H24 -0.00119 -0.00992 -0.01331
H25 0.00125 0.00080 0.00317
H26 -0.00008 0.00181 0.00392
H27 -0.00111 0.00114 0.00229
H28 -0.00388 0.00003 0.00067
Mg1 -0.00434 0.00498 0.00688
Mg2 -0.00123 -0.00144 -0.00062
Mg3 0.00031 0.00079 -0.00209
Mg4 0.00009 -0.00294 -0.00092
Mg5 0.01394 -0.01695 0.13612
Mg6 0.00100 -0.00781 0.00339
Mg7 -0.00020 -0.00043 -0.00145
Mg8 -0.00048 -0.00170 -0.00381
S1 0.00062 0.00202 0.00478
S2 -0.00089 -0.00183 0.00217
S3 -0.00039 0.00084 0.00319
S4 0.00097 -0.00178 0.00315
Ca1 -0.00071 -0.00056 -0.00525
Ca2 -0.00551 0.00610 -0.00266
Ca3 -0.00053 0.00519 -0.00098
Ca4 0.00348 -0.00557 -0.00130
Ca5 0.01075 -0.00132 -0.01140
Ca6 0.00069 -0.00466 -0.02921
Ca7 0.00483 0.00343 0.00008
Ca8 0.00049 0.00184 0.00118
Ca9 -0.00338 -0.00641 -0.00217
Ca10 -0.01170 -0.00176 -0.01548

Mg6 moved by 0.01500 0.00000 0.00000
H1 -0.00371 0.00000 -0.00020
H2 0.00046 0.00203 0.00019
H3 -0.00041 0.00007 0.00125
H4 -0.00059 -0.00073 -0.00053
H5 0.00096 -0.00033 0.00007
H6 -0.00557 -0.00063 -0.00025
H7 0.05480 0.00445 0.00991
H8 0.00816 0.00166 -0.00047
H9 -0.00481 -0.00009 0.00092
H10 0.00008 -0.00286 -0.00016
H11 -0.00423 0.00031 -0.00028
H12 0.00026 0.00056 0.00107
H13 0.00021 0.00074 -0.00023
H14 0.00008 -0.00018 0.00040
H15 0.00853 -0.00086 -0.00070
H16 0.00857 -0.00010 -0.00073
H17 0.00081 -0.00001 0.00129
H18 0.00046 -0.00049 -0.00117
H19 -0.00075 0.00054 0.00001
H20 0.01044 -0.00064 0.00033
H21 0.03647 -0.00696 0.00032
H22 -0.00043 0.00292 -0.00003
H23 -0.00070 0.00090 0.00133
H24 -0.00016 -0.00029 0.00074
H25 0.00030 0.00093 -0.00090
H26 0.00003 0.00042 0.00275
H27 -0.00045 0.00152 0.00034
H28 -0.00021 0.00039 0.00154
Mg1 0.00212 -0.00110 -0.00042
Mg2 0.01668 0.00079 -0.00277
Mg3 0.00023 0.00048 0.00046
Mg4 0.00220 -0.00228 0.00255
Mg5 -0.00284 -0.00084 0.00013
Mg6 -0.13370 0.00287 -0.01268
Mg7 -0.00012 -0.00074 0.00079
Mg8 -0.00316 0.00003 0.00099
S1 0.00029 0.00133 -0.00086
S2 -0.00074 -0.00149 -0.00037
S3 0.00001 0.00016 -0.00095
S4 0.00117 -0.00063 0.00010
Ca1 -0.00022 -0.00053 -0.00192
Ca2 0.00071 0.00338 0.00484
Ca3 0.00336 0.01184 0.00712
Ca4 0.00214 -0.00228 -0.00060
Ca5 0.00004 0.00337 -0.00169
Ca6 -0.00019 -0.00047 -0.00142
Ca7 0.00172 -0.00024 -0.00796
Ca8 0.00382 -0.01077 -0.00447
Ca9 -0.00331 -0.00173 -0.00104
Ca10 0.00117 -0.00442 0.00339

Mg6 moved by -0.01500 0.00000 0.00000
H1 0.00398 0.00064 -0.00061
H2 -0.00056 -0.00097 -0.00031
H3 0.00040 0.00002 0.00126
H4 0.00028 -0.00063 -0.00044
H5 -0.00092 0.00069 -0.00007
H6 0.00529 0.00051 0.00040
H7 -0.05149 -0.00568 -0.00825
H8 -0.00830 -0.00007 0.00040
H9 0.00445 0.00075 0.00024
H10 0.00031 0.00284 -0.00023
H11 0.00376 -0.00059 -0.00032
H12 -0.00002 0.00042 0.00206
H13 -0.00021 0.00101 0.00025
H14 -0.00007 0.00010 0.00173
H15 -0.00780 0.00140 0.00178
H16 -0.00896 0.00009 0.00027
H17 -0.00043 -0.00008 0.00130
H18 -0.00033 -0.00035 -0.00065
H19 0.00112 -0.00045 -0.00038
H20 -0.01054 0.00019 0.00089
H21 -0.03909 0.00847 -0.00239
H22 -0.00001 -0.00294 -0.00027
H23 0.00021 0.00148 -0.00029
H24 -0.00015 -0.00029 0.00051
H25 0.00064 -0.00029 0.00190
H26 -0.00010 0.00004 0.00245
H27 0.00007 0.00148 0.00041
H28 0.00062 -0.00029 0.00110
Mg1 -0.00262 -0.00006 -0.00051
Mg2 -0.01753 -0.00051 -0.00035
Mg3 0.00018 0.00048 0.00044
Mg4 -0.00240 -0.00224 0.00073
Mg5 0.00284 -0.00147 0.00010
Mg6 0.13388 -0.00452 0.01097
Mg7 -0.00006 -0.00060 0.00024
Mg8 0.00269 -0.00032 0.00064
S1 -0.00024 0.00150 -0.00051
S2 -0.00069 -0.00166 0.00055
S3 0.00049 -0.00003 -0.00081
S4 0.00043 -0.00088 -0.00033
Ca1 -0.00047 -0.00070 -0.00139
Ca2 -0.00146 -0.00126 -0.00992
Ca3 -0.00421 -0.01052 -0.00620
Ca4 -0.00179 -0.00040 -0.00221
Ca5 -0.00089 -0.00368 0.00248
Ca6 0.00014 -0.00006 -0.00267
Ca7 -0.00105 0.00283 0.00407
Ca8 -0.00305 0.01263 0.00515
Ca9 0.00343 -0.00079 -0.00190
Ca10 0.00025 0.00477 -0.00133

Mg6 moved by 0.00303 0.01469 0.00000
H1 -0.00083 0.00067 -0.00026
H2 0.00220 -0.00099 0.00123
H3 -0.00008 0.00032 0.00015
H4 -0.00020 -0.00228 -0.00089
H5 -0.00050 -0.00425 -0.00028
H6 -0.00062 0.00053 0.00085
H7 0.01481 0.00629 0.00441
H8 0.00273 0.02963 -0.01058
H9 -0.00087 0.00129 -0.00011
H10 -0.00277 -0.00378 -0.00137
H11 -0.00144 0.00155 -0.00083
H12 0.00019 0.00089 0.00189
H13 0.00002 0.00110 -0.00014
H14 -0.00020 -0.00147 0.00072
H15 0.00043 0.01408 0.01314
H16 0.00143 0.00868 -0.00218
H17 0.00030 0.00013 0.00003
H18 0.00011 -0.00246 -0.00229
H19 0.00023 -0.00206 0.00031
H20 0.00188 0.00823 0.00191
H21 0.00079 0.00756 0.00005
H22 0.00277 -0.00263 -0.00123
H23 -0.00130 0.00241 0.00192
H24 -0.00089 -0.00202 0.00143
H25 0.00135 0.00157 0.00139
H26 0.00007 0.00048 0.00318
H27 -0.00023 0.00173 0.00044
H28 0.00043 -0.00111 0.00118
Mg1 -0.00028 0.00368 0.00083
Mg2 0.00238 -0.00182 -0.00127
Mg3 0.00013 0.00166 0.00025
Mg4 0.00035 -0.00426 0.00213
Mg5 0.00005 0.00983 0.00550
Mg6 -0.02310 -0.09783 -0.00990
Mg7 0.00002 0.00069 0.00146
Mg8 -0.00071 -0.00663 -0.00087
S1 0.00002 -0.00029 0.00120
S2 0.00032 -0.00113 -0.00185
S3 0.00025 -0.00097 0.00003
S4 -0.00015 -0.00037 -0.00230
Ca1 -0.00039 -0.00064 -0.00222
Ca2 0.00198 -0.00021 0.00239
Ca3 0.01170 0.01242 0.00948
Ca4 0.00093 -0.00106 -0.00315
Ca5 0.00414 0.00591 -0.00347
Ca6 -0.00007 0.00019 -0.00246
Ca7 -0.00113 -0.00062 0.00045
Ca8 -0.01118 0.00989 0.00595
Ca9 -0.00101 0.00353 -0.01398
Ca10 -0.00404 0.00396 -0.00230

Mg6 moved by -0.00303 -0.01469 0.00000
H1 0.00111 -0.00002 -0.00054
H2 -0.00228 0.00205 -0.00134
H3 0.00008 -0.00024 0.00237
H4 -0.00012 0.00091 -0.00008
H5 0.00053 0.00457 0.00027
H6 0.00036 -0.00065 -0.00071
H7 -0.01579 -0.00824 -0.00365
H8 -0.00293 -0.03068 0.01196
H9 0.00048 -0.00063 0.00126
H10 0.00325 0.00381 0.00099
H11 0.00096 -0.00184 0.00023
H12 0.00006 0.00010 0.00124
H13 -0.00002 0.00064 0.00017
H14 0.00021 0.00140 0.00143
H15 0.00019 -0.01321 -0.01129
H16 -0.00162 -0.00687 0.00147
H17 0.00008 -0.00023 0.00258
H18 0.00002 0.00164 0.00047
H19 0.00015 0.00214 -0.00070
H20 -0.00194 -0.00863 -0.00077
H21 0.00027 -0.00700 -0.00181
H22 -0.00327 0.00261 0.00093
H23 0.00082 -0.00004 -0.00088
H24 0.00058 0.00145 -0.00017
H25 -0.00042 -0.00094 -0.00037
H26 -0.00014 0.00000 0.00201
H27 -0.00015 0.00127 0.00032
H28 -0.00002 0.00121 0.00147
Mg1 -0.00023 -0.00485 -0.00177
Mg2 -0.00323 0.00201 -0.00190
Mg3 0.00028 -0.00069 0.00066
Mg4 -0.00055 -0.00026 0.00114
Mg5 -0.00002 -0.01235 -0.00530
Mg6 0.02375 0.09825 0.00676
Mg7 -0.00019 -0.00203 -0.00043
Mg8 0.00025 0.00636 0.00249
S1 0.00002 0.00311 -0.00256
S2 -0.00174 -0.00203 0.00201
S3 0.00025 0.00110 -0.00179
S4 0.00174 -0.00114 0.00206
Ca1 -0.00030 -0.00059 -0.00111
Ca2 -0.00272 0.00243 -0.00740
Ca3 -0.01237 -0.01099 -0.00845
Ca4 -0.00058 -0.00165 0.00033
Ca5 -0.00497 -0.00622 0.00430
Ca6 0.00003 -0.00072 -0.00165
Ca7 0.00178 0.00328 -0.00423
Ca8 0.01185 -0.00809 -0.00521
Ca9 0.00110 -0.00595 0.01086
Ca10 0.00544 -0.00356 0.00436

Mg6 moved by 0.00279 0.00334 0.01435
H1 -0.00128 0.00000 0.00057
H2 -0.00019 0.00096 0.00113
H3 -0.00016 -0.00061 0.00106
H4 -0.00034 -0.00098 -0.00108
H5 0.00007 0.00034 0.00100
H6 -0.00088 0.00035 0.00141
H7 0.01972 0.00388 0.00969
H8 0.00119 -0.00274 0.01016
H9 -0.00120 0.00051 0.00108
H10 -0.00033 -0.00225 0.00149
H11 -0.00140 0.00040 0.00041
H12 -0.00104 0.00174 -0.00041
H13 -0.00018 0.00055 -0.00157
H14 -0.00038 0.00029 0.00048
H15 -0.00019 0.01152 0.02884
H16 0.00128 0.00318 0.00896
H17 0.00034 -0.00284 -0.00033
H18 0.00012 -0.00243 -0.00108
H19 0.00008 -0.00035 0.00077
H20 0.00103 0.00373 0.03474
H21 0.00834 0.00095 0.00658
H22 0.00044 -0.00120 0.00152
H23 0.00143 0.00246 -0.00128
H24 0.00000 -0.00050 0.00106
H25 -0.00132 0.00133 -0.00136
H26 0.00139 0.00129 0.00010
H27 -0.00008 0.00113 -0.00107
H28 0.00034 -0.00023 0.00091
Mg1 0.00027 0.00026 -0.00089
Mg2 0.00381 0.00028 -0.00264
Mg3 -0.00002 0.00087 0.00187
Mg4 -0.00016 -0.00132 0.00266
Mg5 -0.00048 0.00344 -0.00307
Mg6 -0.03502 -0.02834 -0.12706
Mg7 0.00017 0.00017 0.00327
Mg8 -0.00031 -0.00109 0.02022
S1 -0.00022 0.00174 -0.00243
S2 0.00123 -0.00260 -0.00486
S3 0.00047 0.00038 -0.00255
S4 -0.00112 -0.00183 -0.00610
Ca1 -0.00022 -0.00084 0.00005
Ca2 0.00799 0.00457 0.00670
Ca3 0.00947 0.01198 0.00369
Ca4 0.00046 -0.00187 -0.00172
Ca5 -0.00130 -0.00079 -0.00034
Ca6 -0.00017 0.00003 0.00044
Ca7 -0.00671 0.00391 0.00459
Ca8 -0.00692 0.00700 -0.00208
Ca9 0.00009 -0.01370 0.00502
Ca10 0.00186 -0.00275 0.00143

Mg6 moved by -0.00279 -0.00334 -0.01435
H1 0.00156 0.00063 -0.00138
H2 0.00009 0.00011 -0.00125
H3 0.00015 0.00070 0.00144
H4 0.00002 -0.00038 0.00012
H5 -0.00004 0.00000 -0.00099
H6 0.00062 -0.00047 -0.00127
H7 -0.02036 -0.00563 -0.00915
H8 -0.00136 0.00413 -0.01022
H9 0.00082 0.00014 0.00007
H10 0.00076 0.00222 -0.00191
H11 0.00091 -0.00068 -0.00099
H12 0.00128 -0.00077 0.00355
H13 0.00018 0.00120 0.00159
H14 0.00039 -0.00036 0.00165
H15 0.00070 -0.00951 -0.02524
H16 -0.00172 -0.00321 -0.00938
H17 0.00004 0.00278 0.00294
H18 0.00001 0.00159 -0.00073
H19 0.00029 0.00043 -0.00115
H20 -0.00099 -0.00434 -0.03716
H21 -0.00739 -0.00033 -0.00829
H22 -0.00090 0.00113 -0.00185
H23 -0.00189 -0.00006 0.00232
H24 -0.00031 -0.00007 0.00018
H25 0.00220 -0.00067 0.00233
H26 -0.00146 -0.00083 0.00510
H27 -0.00030 0.00186 0.00181
H28 0.00006 0.00033 0.00172
Mg1 -0.00078 -0.00142 -0.00002
Mg2 -0.00467 -0.00010 -0.00052
Mg3 0.00042 0.00010 -0.00097
Mg4 -0.00003 -0.00319 0.00061
Mg5 0.00049 -0.00585 0.00333
Mg6 0.03573 0.02686 0.12716
Mg7 -0.00035 -0.00152 -0.00225
Mg8 -0.00021 0.00091 -0.01808
S1 0.00026 0.00109 0.00107
S2 -0.00266 -0.00056 0.00504
S3 0.00004 -0.00025 0.00080
S4 0.00272 0.00031 0.00585
Ca1 -0.00047 -0.00040 -0.00335
Ca2 -0.00882 -0.00244 -0.01187
Ca3 -0.01024 -0.01061 -0.00283
Ca4 -0.00012 -0.00082 -0.00109
Ca5 0.00046 0.00055 0.00107
Ca6 0.00012 -0.00057 -0.00452
Ca7 0.00740 -0.00128 -0.00846
Ca8 0.00773 -0.00526 0.00268
Ca9 0.00003 0.01132 -0.00807
Ca10 -0.00045 0.00315 0.00056

Mg7 moved by 0.01500 0.00000 0.00000
H1 -0.00008 0.00044 0.00003
H2 0.00025 0.00042 -0.00029
H3 0.00027 -0.00047 0.00223
H4 -0.00294 -0.00067 -0.00048
H5 0.00023 0.00017 0.00036
H6 -0.00009 -0.00003 0.00056
H7 -0.00065 -0.00064 0.00040
H8 0.00008 0.00044 0.00041
H9 -0.00185 0.00039 0.00069
H10 0.00062 -0.00020 -0.00030
H11 -0.00043 0.00027 -0.00081
H12 0.00736 0.00039 0.00165
H13 0.00187 -0.00011 -0.00056
H14 0.00048 -0.00076 0.00022
H15 0.00182 0.00033 0.00062
H16 -0.00002 0.00012 -0.00048
H17 0.00005 0.00035 0.00067
H18 0.00761 -0.00051 -0.00033
H19 0.00030 -0.00003 -0.00055
H20 -0.00012 -0.00016 0.00000
H21 0.00058 0.00028 -0.00085
H22 -0.00062 0.00008 0.00001
H23 0.00135 -0.00057 -0.00028
H24 -0.00047 -0.00021 0.00064
H25 -0.00144 0.00201 0.00106
H26 -0.00265 0.00027 0.00257
H27 -0.00310 0.00273 0.00100
H28 0.00031 0.00046 0.00215
Mg1 -0.00090 -0.00028 -0.00063
Mg2 -0.00046 -0.00022 -0.00174
Mg3 0.01938 0.00052 0.00051
Mg4 0.00674 -0.00429 0.00230
Mg5 0.00036 -0.00127 0.00018
Mg6 0.00052 0.00016 -0.00028
Mg7 -0.09005 0.00046 0.00303
Mg8 -0.00746 0.00102 0.00048
S1 0.01426 0.01239 -0.00133
S2 0.01449 0.00989 -0.00063
S3 0.01400 -0.01116 -0.00073
S4 0.01457 -0.01182 0.00029
Ca1 -0.00670 0.00227 -0.00236
Ca2 -0.00576 0.00117 -0.00244
Ca3 0.00204 -0.00205 -0.00857
Ca4 0.00186 -0.00268 -0.00918
Ca5 -0.00547 0.00031 0.00067
Ca6 0.00578 -0.00229 -0.00113
Ca7 0.00564 0.00092 -0.00214
Ca8 0.00156 0.00225 0.00665
Ca9 0.00175 0.00017 0.00609
Ca10 0.00510 -0.00027 0.00062

Mg7 moved by -0.01500 0.00000 0.00000
H1 0.00036 0.00019 -0.00083
H2 -0.00036 0.00066 0.00018
H3 -0.00027 0.00056 0.00026
H4 0.00262 -0.00070 -0.00047
H5 -0.00018 0.00019 -0.00035
H6 -0.00018 -0.00008 -0.00041
H7 -0.00018 -0.00110 0.00035
H8 -0.00026 0.00083 -0.00034
H9 0.00147 0.00026 0.00046
H10 -0.00022 0.00014 -0.00010
H11 -0.00006 -0.00055 0.00023
H12 -0.00712 0.00058 0.00126
H13 -0.00188 0.00187 0.00057
H14 -0.00046 0.00068 0.00190
H15 -0.00114 0.00035 0.00078
H16 -0.00039 0.00000 0.00000
H17 0.00033 -0.00043 0.00191
H18 -0.00747 -0.00034 -0.00120
H19 0.00006 0.00011 0.00018
H20 0.00006 -0.00032 0.00083
H21 0.00011 0.00037 -0.00095
H22 0.00016 -0.00015 -0.00032
H23 -0.00182 0.00295 0.00135
H24 0.00015 -0.00037 0.00061
H25 0.00236 -0.00136 -0.00005
H26 0.00257 0.00019 0.00261
H27 0.00272 0.00024 -0.00024
H28 0.00009 -0.00037 0.00048
Mg1 0.00041 -0.00087 -0.00028
Mg2 -0.00038 0.00039 -0.00144
Mg3 -0.01901 0.00045 0.00040
Mg4 -0.00694 -0.00022 0.00101
Mg5 -0.00036 -0.00108 0.00004
Mg6 0.00058 -0.00007 -0.00079
Mg7 0.08990 -0.00174 -0.00217
Mg8 0.00699 -0.00127 0.00119
S1 -0.01330 -0.00857 -0.00011
S2 -0.01685 -0.01411 0.00092
S3 -0.01440 0.01232 -0.00108
S4 -0.01205 0.00930 -0.00045
Ca1 0.00599 -0.00354 -0.00094
Ca2 0.00502 0.00106 -0.00257
Ca3 -0.00296 0.00320 0.00931
Ca4 -0.00150 0.00002 0.00644
Ca5 0.00462 -0.00064 0.00011
Ca6 -0.00581 0.00177 -0.00297
Ca7 -0.00498 0.00167 -0.00167
Ca8 -0.00071 -0.00055 -0.00609
Ca9 -0.00166 -0.00262 -0.00898
Ca10 -0.00367 0.00070 0.00140

Mg7 moved by 0.00303 0.01469 0.00000
H1 0.00016 0.00096 -0.00110
H2 0.00001 0.00126 -0.00021
H3 0.00015 -0.00194 0.00225
H4 -0.00073 0.00238 -0.00012
H5 0.00017 0.00083 0.00079
H6 0.00005 0.00033 0.00092
H7 -0.00037 -0.00132 0.00018
H8 -0.00001 -0.00071 0.00077
H9 -0.00039 -0.00018 -0.00152
H10 0.00027 -0.00076 0.00062
H11 -0.00035 -0.00154 0.00033
H12 0.00149 0.00943 0.00062
H13 0.00060 -0.00276 0.00014
H14 0.00021 -0.00104 -0.00033
H15 0.00051 -0.00070 -0.00147
H16 -0.00012 0.00071 -0.00118
H17 0.00005 -0.00166 0.00162
H18 0.00158 0.00758 -0.00111
H19 0.00010 0.00077 0.00070
H20 -0.00023 0.00013 0.00104
H21 0.00033 0.00015 -0.00111
H22 -0.00029 -0.00073 0.00070
H23 0.00011 -0.00231 0.00029
H24 -0.00022 -0.00010 -0.00018
H25 0.00006 -0.00295 0.00080
H26 -0.00059 0.00362 0.00257
H27 -0.00105 -0.00253 0.00098
H28 0.00014 -0.00079 0.00028
Mg1 -0.00039 0.00012 -0.00064
Mg2 -0.00040 0.00119 -0.00162
Mg3 0.00412 -0.01657 0.00174
Mg4 0.00149 0.00639 0.00568
Mg5 0.00007 -0.00039 -0.00031
Mg6 0.00048 0.00143 0.00006
Mg7 -0.01712 -0.10078 0.00771
Mg8 -0.00199 0.01346 0.00406
S1 0.01415 0.01954 -0.00191
S2 0.01460 0.01745 -0.00129
S3 -0.00952 0.01478 -0.00195
S4 -0.00717 0.01199 -0.00132
Ca1 -0.00176 0.01224 0.00176
Ca2 -0.00162 0.00715 -0.01323
Ca3 -0.00206 -0.00261 0.00418
Ca4 -0.00111 -0.00453 0.00209
Ca5 -0.00138 0.00650 -0.01155
Ca6 0.00128 0.00710 0.00196
Ca7 0.00155 0.00311 -0.00806
Ca8 0.00163 -0.00154 0.00553
Ca9 0.00194 -0.00370 0.00499
Ca10 0.00155 0.00152 -0.00513

Mg7 moved by -0.00303 -0.01469 0.00000
H1 0.00013 -0.00033 0.00030
H2 -0.00011 -0.00018 0.00010
H3 -0.00015 0.00203 0.00025
H4 0.00041 -0.00374 -0.00082
H5 -0.00012 -0.00048 -0.00078
H6 -0.00031 -0.00045 -0.00077
H7 -0.00047 -0.00043 0.00058
H8 -0.00017 0.00198 -0.00070
H9 0.00001 0.00083 0.00268
H10 0.00014 0.00070 -0.00102
H11 -0.00014 0.00127 -0.00092
H12 -0.00125 -0.00846 0.00229
H13 -0.00061 0.00452 -0.00012
H14 -0.00020 0.00096 0.00244
H15 0.00017 0.00141 0.00290
H16 -0.00029 -0.00060 0.00071
H17 0.00033 0.00158 0.00098
H18 -0.00145 -0.00841 -0.00042
H19 0.00027 -0.00068 -0.00107
H20 0.00018 -0.00061 -0.00021
H21 0.00036 0.00051 -0.00068
H22 -0.00017 0.00066 -0.00101
H23 -0.00058 0.00469 0.00077
H24 -0.00010 -0.00048 0.00144
H25 0.00086 0.00359 0.00020
H26 0.00053 -0.00316 0.00259
H27 0.00067 0.00550 -0.00022
H28 0.00027 0.00089 0.00236
Mg1 -0.00011 -0.00127 -0.00027
Mg2 -0.00044 -0.00102 -0.00155
Mg3 -0.00370 0.01754 -0.00084
Mg4 -0.00171 -0.01094 -0.00236
Mg5 -0.00007 -0.00195 0.00053
Mg6 0.00063 -0.00136 -0.00115
Mg7 0.01715 0.09952 -0.00691
Mg8 0.00156 -0.01396 -0.00240
S1 -0.01275 -0.01548 0.00044
S2 -0.01755 -0.02202 0.00165
S3 0.00944 -0.01420 0.00016
S4 0.00929 -0.01390 0.00114
Ca1 0.00103 -0.01329 -0.00502
Ca2 0.00091 -0.00507 0.00841
Ca3 0.00112 0.00385 -0.00331
Ca4 0.00148 0.00183 -0.00494
Ca5 0.00050 -0.00667 0.01211
Ca6 -0.00130 -0.00759 -0.00607
Ca7 -0.00091 -0.00054 0.00426
Ca8 -0.00079 0.00330 -0.00493
Ca9 -0.00184 0.00119 -0.00793
Ca10 -0.00011 -0.00109 0.00714

Mg7 moved by 0.00279 0.00334 0.01435
H1 0.00056 0.00008 -0.00213
H2 -0.00012 -0.00154 -0.00328
H3 0.00044 -0.00024 0.00168
H4 -0.00072 0.00012 0.00040
H5 0.00175 0.00145 -0.00115
H6 0.00132 0.00113 -0.00116
H7 0.00020 -0.00160 -0.00044
H8 0.00030 0.00060 -0.00001
H9 -0.00040 -0.00033 0.00136
H10 0.00020 0.00036 -0.00111
H11 -0.00058 0.00004 -0.00013
H12 0.00162 0.00322 0.02187
H13 0.00021 0.00058 0.00041
H14 -0.00013 -0.00116 0.00073
H15 0.00045 -0.00216 -0.00037
H16 -0.00017 -0.00120 -0.00322
H17 -0.00013 0.00002 0.00133
H18 0.00120 0.00133 0.02647
H19 -0.00151 0.00106 -0.00180
H20 -0.00155 0.00089 -0.00113
H21 -0.00015 -0.00013 -0.00216
H22 -0.00023 0.00039 -0.00058
H23 -0.00025 0.00106 0.00122
H24 -0.00019 -0.00130 -0.00002
H25 0.00039 0.00008 0.00097
H26 -0.00048 0.00101 0.00331
H27 -0.00050 0.00100 0.00052
H28 0.00047 -0.00092 0.00136
Mg1 -0.00035 0.00051 0.00133
Mg2 -0.00072 0.00022 -0.00033
Mg3 0.00380 -0.00213 -0.00144
Mg4 0.00139 -0.00264 0.00195
Mg5 0.00008 -0.00115 0.00202
Mg6 0.00079 0.00124 0.00213
Mg7 -0.01419 -0.01674 -0.10208
Mg8 -0.00193 0.00550 -0.00071
S1 0.00409 0.00602 0.00747
S2 0.00433 0.00348 0.00735
S3 0.00113 0.00047 0.00713
S4 0.00168 -0.00045 0.00807
Ca1 -0.00166 0.00547 -0.00223
Ca2 -0.00145 -0.00954 0.00040
Ca3 -0.00995 0.00575 0.00670
Ca4 -0.00770 0.00248 0.00522
Ca5 -0.00132 -0.01071 0.00317
Ca6 0.00121 0.00120 -0.00073
Ca7 0.00107 0.00038 -0.00368
Ca8 0.00799 0.00484 0.00934
Ca9 0.00834 0.00284 0.00796
Ca10 0.00134 -0.00091 -0.00200

Mg7 moved by -0.00279 -0.00334 -0.01435
H1 -0.00028 0.00055 0.00133
H2 0.00002 0.00261 0.00317
H3 -0.00044 0.00033 0.00082
H4 0.00040 -0.00149 -0.00137
H5 -0.00170 -0.00110 0.00116
H6 -0.00158 -0.00124 0.00131
H7 -0.00104 -0.00014 0.00120
H8 -0.00048 0.00068 0.00008
H9 0.00002 0.00098 -0.00022
H10 0.00021 -0.00043 0.00071
H11 0.00009 -0.00032 -0.00047
H12 -0.00136 -0.00224 -0.01644
H13 -0.00021 0.00117 -0.00038
H14 0.00013 0.00107 0.00139
H15 0.00023 0.00291 0.00180
H16 -0.00023 0.00131 0.00274
H17 0.00051 -0.00011 0.00127
H18 -0.00105 -0.00206 -0.03110
H19 0.00187 -0.00099 0.00143
H20 0.00149 -0.00136 0.00196
H21 0.00084 0.00079 0.00037
H22 -0.00022 -0.00045 0.00027
H23 -0.00023 0.00132 -0.00017
H24 -0.00013 0.00072 0.00128
H25 0.00053 0.00057 0.00003
H26 0.00041 -0.00054 0.00189
H27 0.00012 0.00198 0.00024
H28 -0.00006 0.00101 0.00128
Mg1 -0.00014 -0.00166 -0.00225
Mg2 -0.00013 -0.00006 -0.00284
Mg3 -0.00339 0.00310 0.00235
Mg4 -0.00159 -0.00189 0.00137
Mg5 -0.00008 -0.00119 -0.00180
Mg6 0.00031 -0.00117 -0.00323
Mg7 0.01385 0.01520 0.10356
Mg8 0.00146 -0.00583 0.00246
S1 -0.00413 -0.00328 -0.00887
S2 -0.00563 -0.00651 -0.00715
S3 -0.00039 -0.00056 -0.00887
S4 -0.00029 -0.00086 -0.00832
Ca1 0.00096 -0.00664 -0.00111
Ca2 0.00071 0.01161 -0.00536
Ca3 0.00914 -0.00457 -0.00599
Ca4 0.00797 -0.00515 -0.00793
Ca5 0.00047 0.01053 -0.00246
Ca6 -0.00125 -0.00171 -0.00338
Ca7 -0.00042 0.00223 -0.00014
Ca8 -0.00724 -0.00315 -0.00890
Ca9 -0.00812 -0.00528 -0.01072
Ca10 0.00009 0.00132 0.00403

Mg8 moved by 0.01500 0.00000 0.00000
H1 -0.00031 0.00032 -0.00024
H2 -0.00005 0.00050 -0.00022
H3 0.00008 0.00000 0.00209
H4 -0.00126 -0.00041 -0.00053
H5 0.00051 -0.00009 0.00001
H6 -0.00045 -0.00002 0.00083
H7 -0.00074 -0.00083 0.00176
H8 0.00277 0.00032 -0.00020
H9 -0.00338 0.00057 0.00052
H10 0.00045 -0.00002 -0.00039
H11 -0.00359 -0.00026 -0.00058
H12 0.00184 0.00057 0.00138
H13 0.00574 0.00032 0.00066
H14 0.00068 -0.00025 0.00122
H15 0.00544 -0.00126 0.00466
H16 0.00040 -0.00008 -0.00039
H17 0.00032 0.00003 0.00068
H18 0.00121 -0.00055 -0.00069
H19 -0.00037 0.00007 -0.00023
H20 0.00001 -0.00032 -0.00011
H21 0.00055 0.00040 -0.00106
H22 -0.00037 0.00006 0.00010
H23 0.00496 0.00279 0.00059
H24 -0.00018 -0.00001 0.00020
H25 0.00551 -0.00132 0.00012
H26 -0.00247 0.00016 0.00279
H27 -0.00412 0.00158 0.00030
H28 -0.00044 -0.00001 0.00173
Mg1 -0.00019 -0.00032 -0.00081
Mg2 0.00104 -0.00006 -0.00172
Mg3 0.00801 0.00074 0.00090
Mg4 0.02240 -0.00257 0.00148
Mg5 -0.00012 -0.00122 0.00040
Mg6 -0.00238 0.00015 0.00000
Mg7 -0.00731 -0.00100 0.00021
Mg8 -0.06065 -0.00326 -0.00114
S1 0.00288 -0.00073 -0.00042
S2 0.00628 -0.00522 -0.00193
S3 -0.00249 0.00222 -0.00127
S4 0.00890 0.00449 0.00208
Ca1 0.00434 0.00961 -0.01370
Ca2 -0.00540 0.00110 -0.00239
Ca3 0.00068 0.00530 -0.00571
Ca4 0.00000 -0.00259 -0.00278
Ca5 -0.00064 0.00506 0.00343
Ca6 0.00406 -0.00895 0.00855
Ca7 0.00536 0.00138 -0.00209
Ca8 0.00115 -0.00159 0.00455
Ca9 0.00009 0.00004 -0.00029
Ca10 0.00126 -0.00487 -0.00234

Mg8 moved by -0.01500 0.00000 0.00000
H1 0.00060 0.00029 -0.00055
H2 -0.00006 0.00057 0.00010
H3 -0.00010 0.00009 0.00041
H4 0.00094 -0.00096 -0.00043
H5 -0.00047 0.00044 0.00000
H6 0.00020 -0.00009 -0.00068
H7 -0.00009 -0.00091 -0.00098
H8 -0.00295 0.00093 0.00026
H9 0.00300 0.00007 0.00063
H10 -0.00005 -0.00004 -0.00001
H11 0.00310 -0.00002 -0.00003
H12 -0.00160 0.00038 0.00173
H13 -0.00576 0.00164 -0.00113
H14 -0.00067 0.00017 0.00091
H15 -0.00469 0.00167 -0.00272
H16 -0.00080 0.00020 -0.00009
H17 0.00007 -0.00012 0.00190
H18 -0.00108 -0.00028 -0.00113
H19 0.00074 0.00001 -0.00014
H20 -0.00008 -0.00016 0.00093
H21 0.00012 0.00025 -0.00073
H22 -0.00008 -0.00013 -0.00041
H23 -0.00646 -0.00099 0.00035
H24 -0.00014 -0.00056 0.00105
H25 -0.00363 0.00141 0.00080
H26 0.00240 0.00032 0.00242
H27 0.00374 0.00142 0.00047
H28 0.00085 0.00011 0.00090
Mg1 -0.00030 -0.00082 -0.00011
Mg2 -0.00187 0.00022 -0.00147
Mg3 -0.00761 0.00022 0.00003
Mg4 -0.02258 -0.00206 0.00181
Mg5 0.00011 -0.00113 -0.00017
Mg6 0.00347 -0.00007 -0.00099
Mg7 0.00713 -0.00036 0.00078
Mg8 0.06014 0.00333 0.00218
S1 -0.00284 0.00355 -0.00096
S2 -0.00834 0.00264 0.00245
S3 0.00299 -0.00211 -0.00048
S4 -0.00661 -0.00537 -0.00197
Ca1 -0.00507 -0.01098 0.01050
Ca2 0.00466 0.00101 -0.00265
Ca3 -0.00161 -0.00402 0.00649
Ca4 0.00033 -0.00009 -0.00004
Ca5 -0.00022 -0.00533 -0.00269
Ca6 -0.00408 0.00832 -0.01255
Ca7 -0.00470 0.00126 -0.00170
Ca8 -0.00029 0.00334 -0.00396
Ca9 0.00003 -0.00251 -0.00268
Ca10 0.00017 0.00526 0.00435

Mg8 moved by 0.00303 0.01469 0.00000
H1 -0.00012 0.00022 -0.00005
H2 -0.00001 -0.00048 0.00022
H3 -0.00059 0.00153 0.00128
H4 -0.00023 -0.00250 0.00005
H5 -0.00002 -0.00154 -0.00013
H6 -0.00032 0.00036 -0.00065
H7 -0.00146 0.00106 0.00089
H8 0.00030 0.00004 -0.00567
H9 -0.00091 0.00214 0.00117
H10 -0.00025 -0.00027 -0.00103
H11 -0.00116 -0.00005 -0.00330
H12 0.00030 -0.00112 0.00099
H13 0.00095 0.01323 -0.01489
H14 -0.00006 -0.00078 0.00223
H15 0.00015 0.02083 -0.02813
H16 -0.00045 -0.00056 0.00122
H17 0.00091 0.00129 0.00132
H18 0.00011 -0.00346 0.00005
H19 0.00016 -0.00134 -0.00027
H20 0.00017 0.00038 -0.00063
H21 0.00131 0.00157 -0.00030
H22 0.00026 -0.00016 -0.00092
H23 -0.00043 0.00923 0.00008
H24 -0.00015 -0.00133 0.00087
H25 0.00307 0.00735 0.00027
H26 -0.00032 -0.00230 0.00111
H27 -0.00080 0.00426 0.00236
H28 -0.00020 -0.00047 0.00216
Mg1 -0.00001 0.00013 -0.00050
Mg2 -0.00013 -0.00240 -0.00011
Mg3 0.00076 0.00961 -0.00129
Mg4 0.00436 -0.01414 -0.00159
Mg5 -0.00017 0.00027 0.00146
Mg6 0.00014 -0.00644 0.00008
Mg7 -0.00046 0.01283 0.00295
Mg8 -0.01562 -0.08138 0.05806
S1 0.00056 -0.00657 0.00156
S2 -0.00412 0.00717 0.00140
S3 -0.00010 -0.00377 0.00034
S4 0.00791 0.00946 0.00239
Ca1 0.00990 0.00609 -0.01487
Ca2 -0.00109 -0.00318 0.00378
Ca3 0.00477 0.00677 -0.00685
Ca4 0.00055 0.00064 -0.00160
Ca5 0.00198 0.00738 0.00310
Ca6 -0.00612 0.00263 -0.00916
Ca7 0.00121 -0.00284 0.00281
Ca8 -0.00234 0.00404 -0.00323
Ca9 -0.00039 0.00133 -0.00205
Ca10 -0.00178 0.00523 0.00301

Mg8 moved by -0.00303 -0.01469 0.00000
H1 0.00040 0.00041 -0.00075
H2 -0.00009 0.00155 -0.00034
H3 0.00058 -0.00144 0.00122
H4 -0.00010 0.00114 -0.00100
H5 0.00005 0.00189 0.00016
H6 0.00006 -0.00047 0.00079
H7 0.00063 -0.00280 -0.00015
H8 -0.00050 0.00120 0.00582
H9 0.00052 -0.00148 -0.00003
H10 0.00066 0.00021 0.00063
H11 0.00068 -0.00023 0.00269
H12 -0.00004 0.00210 0.00212
H13 -0.00088 -0.01128 0.01514
H14 0.00007 0.00068 -0.00010
H15 0.00038 -0.02007 0.02867
H16 0.00005 0.00070 -0.00172
H17 -0.00052 -0.00137 0.00127
H18 0.00004 0.00259 -0.00184
H19 0.00022 0.00141 -0.00010
H20 -0.00023 -0.00087 0.00145
H21 -0.00064 -0.00092 -0.00151
H22 -0.00072 0.00009 0.00061
H23 -0.00071 -0.00725 0.00091
H24 -0.00016 0.00075 0.00039
H25 -0.00200 -0.00678 0.00074
H26 0.00024 0.00278 0.00409
H27 0.00042 -0.00124 -0.00160
H28 0.00061 0.00057 0.00047
Mg1 -0.00048 -0.00128 -0.00042
Mg2 -0.00072 0.00256 -0.00306
Mg3 -0.00030 -0.00866 0.00221
Mg4 -0.00455 0.00955 0.00484
Mg5 0.00017 -0.00263 -0.00126
Mg6 0.00097 0.00657 -0.00103
Mg7 0.00021 -0.01399 -0.00183
Mg8 0.01527 0.08018 -0.05642
S1 -0.00055 0.00953 -0.00300
S2 0.00244 -0.01015 -0.00112
S3 0.00062 0.00387 -0.00210
S4 -0.00548 -0.01023 -0.00222
Ca1 -0.01080 -0.00734 0.01178
Ca2 0.00033 0.00528 -0.00877
Ca3 -0.00559 -0.00554 0.00752
Ca4 -0.00021 -0.00333 -0.00122
Ca5 -0.00293 -0.00765 -0.00240
Ca6 0.00615 -0.00309 0.00513
Ca7 -0.00053 0.00546 -0.00658
Ca8 0.00316 -0.00236 0.00382
Ca9 0.00050 -0.00381 -0.00088
Ca10 0.00328 -0.00483 -0.00102

Mg8 moved by 0.00279 0.00334 0.01435
H1 0.00046 0.00089 -0.00078
H2 -0.00012 0.00107 -0.00138
H3 0.00090 0.00047 -0.00061
H4 -0.00036 -0.00145 0.00223
H5 0.00034 -0.00121 -0.00031
H6 0.00004 -0.00050 -0.00188
H7 0.00218 -0.00066 -0.00202
H8 0.00031 -0.00594 -0.00658
H9 -0.00092 0.00122 0.00220
H10 -0.00085 -0.00067 -0.00209
H11 -0.00071 -0.00063 -0.00063
H12 0.00033 -0.00076 0.00049
H13 0.00127 -0.01465 0.04392
H14 0.00084 0.00110 -0.00059
H15 0.00354 -0.01927 0.04349
H16 0.00032 0.00167 -0.00250
H17 -0.00084 0.00034 -0.00077
H18 0.00029 0.00050 0.00118
H19 -0.00006 -0.00030 -0.00021
H20 -0.00031 -0.00040 -0.00215
H21 -0.00139 0.00070 -0.00322
H22 0.00073 -0.00073 -0.00184
H23 0.00096 0.00359 0.00846
H24 -0.00012 -0.00013 -0.00047
H25 0.00135 0.00204 0.00842
H26 -0.00030 -0.00094 0.00082
H27 -0.00078 0.00272 0.00185
H28 0.00030 0.00039 0.00034
Mg1 -0.00053 -0.00055 0.00201
Mg2 -0.00087 -0.00022 -0.00038
Mg3 0.00178 0.00660 0.00004
Mg4 0.00435 -0.00856 -0.00340
Mg5 0.00007 0.00045 0.00476
Mg6 0.00023 -0.00299 0.01893
Mg7 -0.00153 0.00557 -0.00126
Mg8 -0.01383 0.03683 -0.14457
S1 0.00093 0.00027 0.00243
S2 -0.00289 0.00114 0.00873
S3 -0.00067 -0.00140 0.00176
S4 0.00690 0.00472 0.01033
Ca1 -0.00783 -0.00742 -0.00135
Ca2 -0.00130 0.00634 0.01453
Ca3 -0.00593 -0.00432 -0.00308
Ca4 0.00025 -0.00117 0.00032
Ca5 0.00244 0.00497 -0.00017
Ca6 0.00738 -0.00897 0.00155
Ca7 0.00102 0.00094 0.00314
Ca8 0.00484 -0.00385 0.00029
Ca9 0.00010 -0.00111 0.00088
Ca10 -0.00232 0.00428 -0.00086

Mg8 moved by -0.00279 -0.00334 -0.01435
H1 -0.00017 -0.00027 -0.00002
H2 0.00001 0.00000 0.00127
H3 -0.00090 -0.00038 0.00312
H4 0.00004 0.00007 -0.00318
H5 -0.00030 0.00159 0.00032
H6 -0.00030 0.00039 0.00203
H7 -0.00306 -0.00111 0.00280
H8 -0.00051 0.00738 0.00678
H9 0.00053 -0.00057 -0.00105
H10 0.00128 0.00063 0.00171
H11 0.00022 0.00035 0.00000
H12 -0.00008 0.00172 0.00264
H13 -0.00131 0.01513 -0.04144
H14 -0.00084 -0.00119 0.00274
H15 -0.00291 0.02153 -0.04386
H16 -0.00071 -0.00153 0.00198
H17 0.00123 -0.00042 0.00337
H18 -0.00016 -0.00132 -0.00301
H19 0.00042 0.00038 -0.00017
H20 0.00024 -0.00010 0.00299
H21 0.00207 -0.00007 0.00143
H22 -0.00121 0.00068 0.00154
H23 -0.00164 -0.00130 -0.00744
H24 -0.00019 -0.00045 0.00173
H25 -0.00048 -0.00135 -0.00739
H26 0.00023 0.00142 0.00439
H27 0.00040 0.00029 -0.00108
H28 0.00011 -0.00029 0.00230
Mg1 0.00004 -0.00061 -0.00294
Mg2 0.00004 0.00039 -0.00278
Mg3 -0.00136 -0.00560 0.00090
Mg4 -0.00455 0.00398 0.00668
Mg5 -0.00008 -0.00285 -0.00460
Mg6 0.00090 0.00328 -0.02048
Mg7 0.00134 -0.00688 0.00226
Mg8 0.01331 -0.03808 0.14522
S1 -0.00089 0.00254 -0.00383
S2 0.00138 -0.00425 -0.00853
S3 0.00117 0.00152 -0.00352
S4 -0.00483 -0.00582 -0.01034
Ca1 0.00717 0.00620 -0.00201
Ca2 0.00054 -0.00412 -0.01915
Ca3 0.00497 0.00550 0.00393
Ca4 0.00009 -0.00152 -0.00315
Ca5 -0.00337 -0.00528 0.00096
Ca6 -0.00740 0.00836 -0.00561
Ca7 -0.00035 0.00170 -0.00695
Ca8 -0.00396 0.00558 0.00034
Ca9 0.00001 -0.00136 -0.00385
Ca10 0.00380 -0.00389 0.00293

S1 moved by 0.01500 0.00000 0.00000
H1 0.00033 -0.00006 -0.00050
H2 0.00011 0.00038 -0.00014
H3 0.00000 -0.00061 0.00053
H4 0.00381 -0.00485 -0.00541
H5 -0.00103 0.00033 0.00035
H6 0.00062 -0.00025 0.00002
H7 -0.00057 -0.00090 0.00022
H8 -0.00117 0.00063 0.00013
H9 0.00012 -0.00008 0.00052
H10 -0.00031 -0.00015 0.00028
H11 0.00120 -0.00023 -0.00033
H12 0.00249 0.00422 -0.00250
H13 -0.00158 0.00072 0.00017
H14 -0.00137 -0.00101 -0.00045
H15 0.00002 0.00064 0.00082
H16 -0.00035 0.00039 -0.00013
H17 -0.00038 0.00090 0.00223
H18 0.00400 0.00367 0.00387
H19 0.00201 0.00003 -0.00025
H20 -0.00068 -0.00006 0.00048
H21 0.00053 0.00035 -0.00084
H22 -0.00026 -0.00020 -0.00079
H23 0.00214 -0.00223 0.00133
H24 -0.00021 -0.00006 0.00221
H25 0.00315 0.00407 -0.00058
H26 0.00226 -0.00314 0.00664
H27 0.00223 0.00186 0.00024
H28 0.00147 0.00015 0.00066
Mg1 -0.00089 -0.00058 0.00009
Mg2 -0.00063 0.00035 -0.00149
Mg3 0.01406 -0.01110 0.00139
Mg4 -0.00306 -0.00237 0.00136
Mg5 0.00056 -0.00147 -0.00057
Mg6 0.00082 -0.00001 -0.00083
Mg7 0.01322 0.00969 -0.00037
Mg8 0.00261 -0.00014 0.00123
S1 -0.11632 0.00165 -0.00115
S2 0.00100 -0.00228 -0.00021
S3 0.03293 -0.00010 -0.00116
S4 -0.00215 0.00023 0.00021
Ca1 0.01138 -0.01140 -0.00738
Ca2 0.00027 -0.00011 -0.00262
Ca3 0.00272 0.00032 0.00028
Ca4 -0.00243 -0.00121 -0.00117
Ca5 0.00375 -0.00027 0.00161
Ca6 0.01407 0.01156 0.00524
Ca7 -0.00033 0.00263 -0.00167
Ca8 -0.00240 0.00088 0.00029
Ca9 0.00663 -0.00145 -0.00156
Ca10 0.00562 0.00067 -0.00030

S1 moved by -0.01500 0.00000 0.00000
H1 -0.00004 0.00069 -0.00030
H2 -0.00020 0.00069 0.00001
H3 0.00001 0.00071 0.00199
H4 -0.00414 0.00345 0.00440
H5 0.00107 0.00002 -0.00030
H6 -0.00088 0.00014 0.00014
H7 -0.00027 -0.00085 0.00053
H8 0.00099 0.00063 -0.00003
H9 -0.00051 0.00073 0.00062
H10 0.00073 0.00008 -0.00069
H11 -0.00169 -0.00004 -0.00026
H12 -0.00223 -0.00329 0.00567
H13 0.00158 0.00096 -0.00020
H14 0.00142 0.00090 0.00251
H15 0.00066 0.00005 0.00058
H16 -0.00006 -0.00027 -0.00035
H17 0.00075 -0.00097 0.00037
H18 -0.00386 -0.00455 -0.00575
H19 -0.00164 0.00004 -0.00013
H20 0.00061 -0.00041 0.00035
H21 0.00016 0.00030 -0.00096
H22 -0.00020 0.00014 0.00047
H23 -0.00260 0.00463 -0.00028
H24 -0.00011 -0.00052 -0.00094
H25 -0.00224 -0.00340 0.00159
H26 -0.00234 0.00358 -0.00142
H27 -0.00261 0.00115 0.00051
H28 -0.00106 -0.00005 0.00199
Mg1 0.00038 -0.00056 -0.00100
Mg2 -0.00022 -0.00019 -0.00168
Mg3 -0.01273 0.01099 -0.00043
Mg4 0.00289 -0.00218 0.00192
Mg5 -0.00056 -0.00087 0.00077
Mg6 0.00029 0.00010 -0.00025
Mg7 -0.01433 -0.01209 0.00146
Mg8 -0.00310 -0.00009 0.00043
S1 0.11629 0.00188 -0.00045
S2 -0.00241 -0.00089 0.00038
S3 -0.03241 0.00023 -0.00060
S4 0.00374 -0.00160 -0.00045
Ca1 -0.01266 0.01082 0.00444
Ca2 -0.00101 0.00228 -0.00234
Ca3 -0.00363 0.00084 0.00053
Ca4 0.00278 -0.00147 -0.00168
Ca5 -0.00490 0.00010 -0.00118
Ca6 -0.01350 -0.01143 -0.00886
Ca7 0.00100 -0.00003 -0.00211
Ca8 0.00323 0.00085 0.00035
Ca9 -0.00652 -0.00105 -0.00137
Ca10 -0.00391 -0.00018 0.00201

S1 moved by 0.00303 0.01469 0.00000
H1 0.00021 0.00066 -0.00007
H2 -0.00009 -0.00075 0.00010
H3 -0.00029 0.00119 0.00187
H4 -0.00421 0.00089 0.00342
H5 -0.00017 -0.00067 0.00077
H6 -0.00008 0.00071 -0.00035
H7 -0.00041 0.00013 0.00003
H8 -0.00026 0.00161 -0.00155
H9 -0.00048 0.00141 0.00068
H10 0.00008 0.00009 -0.00001
H11 -0.00013 -0.00005 -0.00136
H12 0.00330 0.00328 -0.00264
H13 0.00058 0.00862 0.00300
H14 -0.00103 0.00002 0.00449
H15 0.00065 0.00177 0.00087
H16 -0.00040 0.00062 -0.00032
H17 0.00017 0.00154 0.00211
H18 0.00550 0.00264 0.00471
H19 0.00047 -0.00155 0.00024
H20 -0.00010 0.00072 -0.00012
H21 0.00035 0.00093 -0.00099
H22 -0.00020 -0.00012 -0.00034
H23 -0.00375 0.00473 -0.00078
H24 -0.00027 -0.00146 0.00160
H25 0.00546 0.00685 -0.00068
H26 -0.00218 0.00133 0.00006
H27 -0.00047 0.00389 -0.00017
H28 0.00009 -0.00089 0.00245
Mg1 0.00022 -0.00011 -0.00199
Mg2 -0.00044 -0.00116 -0.00105
Mg3 -0.00728 0.01376 0.00003
Mg4 0.00103 -0.00645 0.00097
Mg5 -0.00021 -0.00059 -0.00073
Mg6 0.00052 -0.00165 0.00015
Mg7 0.01221 0.01629 -0.00043
Mg8 -0.00174 -0.00778 0.00196
S1 -0.02348 -0.10402 -0.01684
S2 -0.00077 0.00195 -0.00003
S3 0.00682 -0.00464 -0.00078
S4 0.00096 0.02092 -0.00134
Ca1 -0.00645 0.01094 0.00277
Ca2 -0.00118 -0.00271 -0.00207
Ca3 0.00019 -0.00291 -0.00351
Ca4 -0.00043 0.00079 -0.00135
Ca5 0.00043 0.00607 0.00089
Ca6 0.01276 0.01455 0.00636
Ca7 0.00121 -0.00116 -0.00084
Ca8 -0.00017 -0.00011 -0.00082
Ca9 0.00156 0.00371 0.00071
Ca10 0.00192 0.00615 0.00093

S1 moved by -0.00303 -0.01469 0.00000
H1 0.00007 -0.00003 -0.00074
H2 -0.00001 0.00182 -0.00022
H3 0.00028 -0.00110 0.00064
H4 0.00390 -0.00222 -0.00438
H5 0.00021 0.00102 -0.00073
H6 -0.00018 -0.00082 0.00051
H7 -0.00043 -0.00187 0.00072
H8 0.00008 -0.00035 0.00161
H9 0.00010 -0.00076 0.00046
H10 0.00033 -0.00016 -0.00039
H11 -0.00036 -0.00025 0.00076
H12 -0.00308 -0.00231 0.00581
H13 -0.00059 -0.00674 -0.00290
H14 0.00105 -0.00013 -0.00239
H15 0.00003 -0.00108 0.00053
H16 0.00000 -0.00050 -0.00016
H17 0.00021 -0.00162 0.00050
H18 -0.00542 -0.00348 -0.00660
H19 -0.00010 0.00163 -0.00060
H20 0.00004 -0.00120 0.00095
H21 0.00033 -0.00027 -0.00081
H22 -0.00025 0.00005 0.00004
H23 0.00322 -0.00232 0.00182
H24 -0.00005 0.00087 -0.00034
H25 -0.00445 -0.00615 0.00166
H26 0.00211 -0.00084 0.00513
H27 0.00012 -0.00089 0.00092
H28 0.00032 0.00097 0.00019
Mg1 -0.00072 -0.00103 0.00106
Mg2 -0.00041 0.00133 -0.00212
Mg3 0.00836 -0.01325 0.00092
Mg4 -0.00125 0.00192 0.00233
Mg5 0.00021 -0.00174 0.00092
Mg6 0.00058 0.00174 -0.00122
Mg7 -0.01389 -0.01889 0.00157
Mg8 0.00129 0.00746 -0.00023
S1 0.02381 0.10778 0.01442
S2 -0.00066 -0.00507 0.00019
S3 -0.00631 0.00474 -0.00099
S4 0.00066 -0.02278 0.00114
Ca1 0.00541 -0.01191 -0.00588
Ca2 0.00046 0.00486 -0.00293
Ca3 -0.00110 0.00410 0.00438
Ca4 0.00078 -0.00349 -0.00145
Ca5 -0.00127 -0.00630 -0.00014
Ca6 -0.01200 -0.01436 -0.00986
Ca7 -0.00057 0.00376 -0.00297
Ca8 0.00101 0.00181 0.00146
Ca9 -0.00146 -0.00623 -0.00359
Ca10 -0.00043 -0.00569 0.00100

S1 moved by 0.00279 0.00334 0.01435
H1 0.00013 0.00066 0.00107
H2 -0.00118 0.00042 0.00219
H3 -0.00074 0.00124 0.00192
H4 -0.00522 0.00342 0.00257
H5 -0.00005 0.00127 0.00574
H6 0.00000 -0.00027 0.00117
H7 -0.00051 -0.00085 0.00102
H8 -0.00001 -0.00131 0.00273
H9 -0.00027 0.00063 0.00056
H10 0.00088 0.00049 0.00274
H11 -0.00008 -0.00160 -0.00018
H12 -0.00230 -0.00268 0.00284
H13 -0.00008 0.00425 0.00015
H14 -0.00289 0.00521 0.00983
H15 0.00041 0.00072 0.00080
H16 0.00006 0.00061 0.00273
H17 0.00036 0.00099 0.00248
H18 0.00645 0.00514 0.00397
H19 0.00049 0.00061 0.00168
H20 -0.00012 -0.00099 0.00170
H21 0.00039 0.00021 0.00012
H22 -0.00078 -0.00047 0.00182
H23 0.00124 -0.00089 -0.00101
H24 0.00065 0.00055 0.00340
H25 -0.00015 -0.00040 -0.00118
H26 0.00306 -0.00407 0.00554
H27 0.00021 0.00282 -0.00148
H28 0.00007 0.00016 0.00190
Mg1 0.00193 -0.00226 -0.00552
Mg2 -0.00020 0.00057 -0.00348
Mg3 0.00052 0.00144 0.00886
Mg4 -0.00047 -0.00189 0.00390
Mg5 -0.00107 -0.00216 -0.00517
Mg6 0.00042 0.00152 -0.00258
Mg7 0.00419 0.00379 0.00871
Mg8 0.00007 0.00031 0.00371
S1 -0.02206 -0.03844 -0.06419
S2 -0.00056 -0.00136 -0.00298
S3 0.00659 -0.00087 -0.00704
S4 0.00043 0.00318 -0.00434
Ca1 -0.00407 0.00663 0.00925
Ca2 -0.00063 0.00080 -0.00288
Ca3 -0.00015 -0.00575 -0.00286
Ca4 -0.00034 -0.00151 -0.00237
Ca5 0.00005 0.00196 0.00571
Ca6 0.01194 0.01245 0.01139
Ca7 0.00058 0.00230 -0.00213
Ca8 0.00018 -0.00120 -0.00193
Ca9 0.00081 0.00243 -0.00730
Ca10 0.00182 0.00216 0.00641

S1 moved by -0.00279 -0.00334 -0.01435
H1 0.00016 -0.00005 -0.00188
H2 0.00107 0.00065 -0.00232
H3 0.00073 -0.00114 0.00056
H4 0.00494 -0.00480 -0.00352
H5 0.00010 -0.00093 -0.00581
H6 -0.00025 0.00016 -0.00102
H7 -0.00033 -0.00091 -0.00026
H8 -0.00016 0.00259 -0.00267
H9 -0.00011 0.00001 0.00060
H10 -0.00048 -0.00053 -0.00315
H11 -0.00042 0.00134 -0.00039
H12 0.00255 0.00366 0.00024
H13 0.00008 -0.00251 -0.00014
H14 0.00285 -0.00522 -0.00760
H15 0.00027 -0.00004 0.00061
H16 -0.00046 -0.00050 -0.00318
H17 0.00002 -0.00106 0.00010
H18 -0.00641 -0.00605 -0.00584
H19 -0.00014 -0.00054 -0.00205
H20 0.00005 0.00051 -0.00088
H21 0.00029 0.00045 -0.00191
H22 0.00033 0.00041 -0.00213
H23 -0.00170 0.00325 0.00209
H24 -0.00096 -0.00113 -0.00215
H25 0.00104 0.00101 0.00221
H26 -0.00312 0.00451 -0.00036
H27 -0.00058 0.00019 0.00221
H28 0.00034 -0.00006 0.00073
Mg1 -0.00240 0.00111 0.00461
Mg2 -0.00065 -0.00040 0.00031
Mg3 -0.00019 -0.00042 -0.00797
Mg4 0.00029 -0.00265 -0.00064
Mg5 0.00105 -0.00021 0.00540
Mg6 0.00069 -0.00143 0.00150
Mg7 -0.00442 -0.00520 -0.00763
Mg8 -0.00056 -0.00057 -0.00204
S1 0.02200 0.04012 0.06282
S2 -0.00085 -0.00179 0.00315
S3 -0.00609 0.00097 0.00528
S4 0.00116 -0.00458 0.00412
Ca1 0.00316 -0.00766 -0.01249
Ca2 -0.00011 0.00133 -0.00207
Ca3 -0.00077 0.00699 0.00368
Ca4 0.00067 -0.00116 -0.00042
Ca5 -0.00136 -0.00206 -0.00557
Ca6 -0.01122 -0.01223 -0.01508
Ca7 0.00009 0.00031 -0.00165
Ca8 0.00066 0.00291 0.00254
Ca9 -0.00069 -0.00499 0.00480
Ca10 -0.00017 -0.00167 -0.00471

S2 moved by 0.01500 0.00000 0.00000
H1 0.00048 0.00008 0.00055
H2 -0.00041 0.00090 0.00028
H3 -0.00146 0.00011 0.00116
H4 0.00184 -0.00292 0.00259
H5 0.00072 0.00011 -0.00010
H6 -0.00159 0.00001 0.00000
H7 0.00065 -0.00083 0.00031
H8 0.00007 0.00025 -0.00006
H9 0.00298 0.00140 0.00553
H10 0.00010 -0.00035 0.00003
H11 -0.00031 0.00037 -0.00028
H12 0.00397 0.00550 0.00650
H13 0.00559 -0.00628 0.00196
H14 -0.00021 -0.00047 0.00141
H15 0.00321 -0.00113 -0.00437
H16 0.00032 0.00023 -0.00128
H17 0.00209 -0.00002 0.00139
H18 0.00191 0.00201 -0.00413
H19 -0.00048 0.00014 -0.00008
H20 0.00184 -0.00036 0.00028
H21 -0.00040 0.00029 -0.00101
H22 -0.00019 0.00022 -0.00040
H23 -0.00338 0.00106 0.00052
H24 0.00007 -0.00087 0.00026
H25 0.00195 0.00022 0.00046
H26 0.00429 -0.00456 -0.00283
H27 0.00550 0.00829 -0.00133
H28 -0.00024 0.00053 0.00101
Mg1 0.00033 -0.00079 -0.00042
Mg2 -0.00025 -0.00102 -0.00304
Mg3 0.01415 -0.01285 0.00131
Mg4 -0.00124 -0.00482 -0.00049
Mg5 -0.00043 -0.00089 0.00031
Mg6 0.00053 0.00110 0.00125
Mg7 0.01605 0.01307 -0.00046
Mg8 0.00740 -0.00532 -0.00187
S1 0.00172 0.00101 -0.00078
S2 -0.11598 0.00548 0.00768
S3 -0.00227 0.00030 -0.00072
S4 0.03348 -0.00049 0.00008
Ca1 0.00411 -0.00111 -0.00135
Ca2 0.00559 0.00027 0.00039
Ca3 -0.00324 0.00060 0.00075
Ca4 0.00371 -0.00130 -0.00142
Ca5 -0.00015 -0.00112 0.00025
Ca6 -0.00337 0.00037 -0.00235
Ca7 0.00736 0.00259 -0.00740
Ca8 0.00585 0.00090 0.00001
Ca9 -0.00280 -0.00115 -0.00121
Ca10 0.00058 0.00123 0.00110

S2 moved by -0.01500 0.00000 0.00000
H1 -0.00019 0.00055 -0.00136
H2 0.00031 0.00017 -0.00038
H3 0.00145 0.00001 0.00127
H4 -0.00214 0.00158 -0.00358
H5 -0.00068 0.00024 0.00011
H6 0.00134 -0.00013 0.00011
H7 -0.00148 -0.00092 0.00043
H8 -0.00026 0.00102 0.00014
H9 -0.00335 -0.00077 -0.00445
H10 0.00030 0.00029 -0.00042
H11 -0.00017 -0.00065 -0.00031
H12 -0.00374 -0.00448 -0.00333
H13 -0.00559 0.00794 -0.00191
H14 0.00022 0.00040 0.00072
H15 -0.00255 0.00181 0.00572
H16 -0.00073 -0.00011 0.00081
H17 -0.00171 -0.00008 0.00121
H18 -0.00180 -0.00282 0.00228
H19 0.00085 -0.00007 -0.00028
H20 -0.00190 -0.00011 0.00056
H21 0.00107 0.00037 -0.00079
H22 -0.00025 -0.00030 0.00010
H23 0.00289 0.00145 0.00060
H24 -0.00039 0.00029 0.00100
H25 -0.00102 0.00041 0.00055
H26 -0.00434 0.00508 0.00807
H27 -0.00589 -0.00541 0.00211
H28 0.00066 -0.00043 0.00163
Mg1 -0.00082 -0.00037 -0.00048
Mg2 -0.00060 0.00121 -0.00012
Mg3 -0.01469 0.01495 -0.00054
Mg4 0.00075 0.00008 0.00363
Mg5 0.00043 -0.00146 -0.00011
Mg6 0.00058 -0.00101 -0.00233
Mg7 -0.01528 -0.01328 0.00135
Mg8 -0.00722 0.00441 0.00319
S1 -0.00169 0.00183 -0.00061
S2 0.11427 -0.00971 -0.00762
S3 0.00279 -0.00033 -0.00102
S4 -0.03185 -0.00102 -0.00032
Ca1 -0.00479 -0.00022 -0.00191
Ca2 -0.00598 0.00178 -0.00499
Ca3 0.00234 0.00060 0.00010
Ca4 -0.00337 -0.00134 -0.00135
Ca5 -0.00069 0.00084 0.00046
Ca6 0.00331 -0.00087 -0.00172
Ca7 -0.00711 -0.00011 0.00408
Ca8 -0.00503 0.00082 0.00056
Ca9 0.00292 -0.00134 -0.00176
Ca10 0.00083 -0.00083 0.00091

S2 moved by 0.00303 0.01469 0.00000
H1 0.00025 -0.00039 0.00019
H2 -0.00021 0.00171 0.00011
H3 -0.00021 0.00273 -0.00378
H4 -0.00241 0.00057 -0.00293
H5 0.00005 0.00086 -0.00060
H6 -0.00052 -0.00109 0.00115
H7 -0.00031 -0.00109 0.00086
H8 -0.00054 0.00114 0.00061
H9 0.00202 -0.00023 0.00407
H10 -0.00006 0.00044 -0.00077
H11 0.00043 0.00081 0.00020
H12 0.00603 0.00469 0.00780
H13 -0.00637 0.00659 -0.00227
H14 -0.00015 0.00181 0.00042
H15 -0.00052 -0.00067 0.00208
H16 -0.00013 -0.00062 -0.00011
H17 0.00047 0.00009 0.00041
H18 0.00316 0.00208 -0.00485
H19 0.00019 0.00092 -0.00079
H20 0.00029 -0.00180 0.00074
H21 0.00032 -0.00007 -0.00056
H22 -0.00001 0.00060 -0.00087
H23 -0.00073 0.01432 0.00640
H24 -0.00009 0.00112 0.00090
H25 0.00000 0.00126 0.00111
H26 -0.00413 0.00221 0.00688
H27 0.00824 0.01066 -0.00175
H28 0.00036 0.00213 0.00083
Mg1 -0.00034 -0.00273 0.00140
Mg2 -0.00042 0.00036 -0.00301
Mg3 -0.00920 0.01498 -0.00110
Mg4 -0.00379 -0.00165 -0.00113
Mg5 0.00005 -0.00237 0.00068
Mg6 0.00063 0.00068 -0.00134
Mg7 0.01565 0.02002 -0.00097
Mg8 -0.00244 0.00821 0.00157
S1 -0.00031 0.00496 -0.00120
S2 -0.01695 -0.10201 0.00242
S3 0.00027 0.02068 -0.00280
S4 0.00697 -0.00514 0.00009
Ca1 -0.00140 -0.01315 0.00070
Ca2 0.00085 0.00883 -0.00196
Ca3 -0.00097 0.00263 0.00067
Ca4 0.00099 -0.00540 -0.00635
Ca5 -0.00145 -0.00467 0.00052
Ca6 0.00120 -0.00436 -0.00305
Ca7 0.00254 0.00943 -0.00431
Ca8 0.00148 0.00420 0.00346
Ca9 -0.00049 -0.00270 -0.00239
Ca10 0.00166 -0.00159 0.00266

S2 moved by -0.00303 -0.01469 0.00000
H1 0.00003 0.00101 -0.00099
H2 0.00011 -0.00065 -0.00021
H3 0.00021 -0.00264 0.00634
H4 0.00209 -0.00196 0.00197
H5 -0.00001 -0.00052 0.00061
H6 0.00027 0.00097 -0.00104
H7 -0.00053 -0.00065 -0.00010
H8 0.00037 0.00013 -0.00055
H9 -0.00239 0.00091 -0.00291
H10 0.00047 -0.00049 0.00037
H11 -0.00093 -0.00107 -0.00081
H12 -0.00572 -0.00371 -0.00460
H13 0.00646 -0.00487 0.00233
H14 0.00016 -0.00189 0.00172
H15 0.00117 0.00138 -0.00063
H16 -0.00028 0.00073 -0.00036
H17 -0.00010 -0.00015 0.00219
H18 -0.00301 -0.00292 0.00299
H19 0.00018 -0.00085 0.00042
H20 -0.00035 0.00132 0.00009
H21 0.00036 0.00072 -0.00124
H22 -0.00044 -0.00066 0.00056
H23 0.00028 -0.01214 -0.00548
H24 -0.00023 -0.00170 0.00036
H25 0.00091 -0.00060 -0.00010
H26 0.00404 -0.00177 -0.00168
H27 -0.00879 -0.00779 0.00258
H28 0.00005 -0.00204 0.00182
Mg1 -0.00015 0.00158 -0.00233
Mg2 -0.00042 -0.00021 -0.00015
Mg3 0.00890 -0.01351 0.00193
Mg4 0.00324 -0.00330 0.00421
Mg5 -0.00005 0.00002 -0.00045
Mg6 0.00047 -0.00061 0.00026
Mg7 -0.01420 -0.01991 0.00179
Mg8 0.00229 -0.00873 -0.00003
S1 0.00036 -0.00217 -0.00017
S2 0.01477 0.09761 -0.00167
S3 0.00021 -0.02024 0.00100
S4 -0.00540 0.00362 -0.00031
Ca1 0.00067 0.01194 -0.00406
Ca2 -0.00161 -0.00672 -0.00303
Ca3 0.00006 -0.00141 0.00015
Ca4 -0.00062 0.00273 0.00349
Ca5 0.00059 0.00444 0.00025
Ca6 -0.00122 0.00382 -0.00105
Ca7 -0.00195 -0.00686 0.00063
Ca8 -0.00064 -0.00245 -0.00288
Ca9 0.00059 0.00025 -0.00058
Ca10 -0.00024 0.00201 -0.00063

S2 moved by 0.00279 0.00334 0.01435
H1 0.00072 0.00046 0.00262
H2 -0.00025 0.00076 0.00310
H3 -0.00028 -0.00355 0.00490
H4 0.00259 -0.00362 0.00159
H5 0.00003 -0.00036 0.00103
H6 -0.00086 0.00040 0.00648
H7 -0.00064 0.00006 0.00280
H8 -0.00036 0.00137 0.00121
H9 0.00640 0.00237 0.00807
H10 0.00057 -0.00073 0.00132
H11 0.00012 0.00101 0.00075
H12 0.00648 0.00695 0.00621
H13 0.00101 -0.00101 -0.00183
H14 -0.00005 -0.00053 0.00096
H15 -0.00493 0.00247 0.00629
H16 -0.00057 -0.00007 0.00223
H17 0.00045 -0.00154 0.00110
H18 -0.00214 -0.00260 0.00006
H19 0.00018 -0.00054 0.00082
H20 0.00026 0.00024 0.00238
H21 0.00076 0.00126 0.00143
H22 -0.00065 -0.00055 0.00120
H23 -0.00107 0.01109 0.00240
H24 -0.00004 0.00036 0.00146
H25 0.00043 0.00078 -0.00018
H26 -0.00460 0.00429 0.00550
H27 0.00121 0.00273 -0.00219
H28 0.00012 -0.00021 0.00107
Mg1 -0.00018 0.00113 -0.00277
Mg2 -0.00006 -0.00210 -0.00802
Mg3 0.00109 0.00000 0.00735
Mg4 -0.00345 -0.00482 0.00600
Mg5 -0.00003 -0.00081 -0.00197
Mg6 0.00014 -0.00146 -0.00492
Mg7 0.00476 0.00444 0.00774
Mg8 -0.00173 0.00268 0.00931
S1 -0.00010 0.00211 -0.00382
S2 -0.01329 -0.02225 -0.06239
S3 0.00023 0.00312 -0.00456
S4 0.00648 -0.00160 -0.00532
Ca1 0.00028 -0.00029 0.00246
Ca2 0.00202 0.00203 0.00683
Ca3 -0.00081 0.00182 0.00098
Ca4 0.00067 -0.00774 -0.00633
Ca5 -0.00054 -0.00130 -0.00059
Ca6 -0.00048 -0.00063 -0.00069
Ca7 -0.00174 0.00205 0.00839
Ca8 0.00127 0.00410 -0.00858
Ca9 -0.00019 -0.00285 -0.00316
Ca10 0.00078 0.00106 0.00126

S2 moved by -0.00279 -0.00334 -0.01435
H1 -0.00044 0.00018 -0.00343
H2 0.00015 0.00032 -0.00324
H3 0.00026 0.00363 -0.00240
H4 -0.00292 0.00227 -0.00253
H5 0.00000 0.00071 -0.00101
H6 0.00059 -0.00052 -0.00623
H7 -0.00020 -0.00181 -0.00205
H8 0.00018 -0.00011 -0.00114
H9 -0.00691 -0.00175 -0.00706
H10 -0.00017 0.00065 -0.00171
H11 -0.00061 -0.00129 -0.00133
H12 -0.00615 -0.00589 -0.00305
H13 -0.00105 0.00280 0.00182
H14 0.00006 0.00046 0.00116
H15 0.00569 -0.00179 -0.00494
H16 0.00016 0.00020 -0.00270
H17 -0.00006 0.00144 0.00147
H18 0.00227 0.00175 -0.00183
H19 0.00019 0.00062 -0.00118
H20 -0.00031 -0.00071 -0.00155
H21 -0.00006 -0.00061 -0.00321
H22 0.00020 0.00047 -0.00151
H23 0.00061 -0.00877 -0.00132
H24 -0.00028 -0.00093 -0.00021
H25 0.00050 -0.00014 0.00121
H26 0.00450 -0.00381 -0.00031
H27 -0.00156 0.00030 0.00293
H28 0.00029 0.00031 0.00156
Mg1 -0.00031 -0.00228 0.00186
Mg2 -0.00080 0.00229 0.00484
Mg3 -0.00058 0.00091 -0.00639
Mg4 0.00298 0.00003 -0.00292
Mg5 0.00003 -0.00154 0.00219
Mg6 0.00098 0.00155 0.00384
Mg7 -0.00493 -0.00576 -0.00677
Mg8 0.00148 -0.00314 -0.00764
S1 0.00015 0.00070 0.00244
S2 0.01160 0.01999 0.06201
S3 0.00028 -0.00311 0.00280
S4 -0.00491 0.00011 0.00508
Ca1 -0.00096 -0.00099 -0.00574
Ca2 -0.00220 -0.00008 -0.01111
Ca3 -0.00008 -0.00065 -0.00019
Ca4 -0.00031 0.00500 0.00351
Ca5 -0.00031 0.00106 0.00131
Ca6 0.00043 0.00010 -0.00337
Ca7 0.00208 0.00045 -0.01184
Ca8 -0.00046 -0.00237 0.00897
Ca9 0.00029 0.00037 0.00021
Ca10 0.00064 -0.00064 0.00073

S3 moved by 0.01500 0.00000 0.00000
H1 0.00008 0.00065 -0.00017
H2 0.00002 0.00067 -0.00001
H3 -0.00032 0.00072 0.00196
H4 0.00347 0.00346 0.00431
H5 0.00168 0.00000 -0.00017
H6 -0.00081 0.00013 0.00014
H7 -0.00020 -0.00088 0.00057
H8 0.00129 0.00061 0.00000
H9 -0.00039 0.00072 0.00066
H10 0.00033 0.00000 -0.00080
H11 -0.00127 0.00002 -0.00035
H12 0.00262 -0.00326 0.00545
H13 0.00252 0.00078 -0.00008
H14 0.00121 -0.00024 0.00160
H15 0.00076 0.00008 0.00056
H16 0.00009 -0.00022 -0.00048
H17 -0.00001 -0.00097 0.00039
H18 0.00386 -0.00464 -0.00571
H19 -0.00095 0.00006 -0.00027
H20 0.00063 -0.00040 0.00034
H21 0.00023 0.00032 -0.00098
H22 -0.00074 0.00022 0.00060
H23 0.00220 0.00417 -0.00032
H24 -0.00017 -0.00053 -0.00097
H25 0.00314 -0.00302 0.00158
H26 0.00209 0.00352 -0.00120
H27 -0.00188 0.00133 0.00040
H28 -0.00133 0.00111 0.00299
Mg1 -0.00016 -0.00056 -0.00097
Mg2 -0.00016 -0.00020 -0.00165
Mg3 0.01471 0.01253 -0.00047
Mg4 0.00285 -0.00236 0.00193
Mg5 -0.00027 -0.00083 0.00075
Mg6 0.00032 0.00009 -0.00027
Mg7 0.01457 -0.01384 0.00150
Mg8 -0.00297 0.00005 0.00037
S1 0.03269 0.00136 -0.00041
S2 -0.00326 -0.00095 0.00042
S3 -0.11917 0.00141 -0.00019
S4 0.00239 -0.00151 -0.00049
Ca1 0.01226 0.01155 0.00526
Ca2 -0.00094 0.00233 -0.00234
Ca3 -0.00324 0.00066 0.00047
Ca4 0.00675 -0.00135 -0.00156
Ca5 0.00394 -0.00009 -0.00149
Ca6 0.01460 -0.01243 -0.00993
Ca7 0.00105 -0.00008 -0.00208
Ca8 0.00310 0.00097 0.00039
Ca9 -0.00254 -0.00119 -0.00148
Ca10 0.00536 0.00005 0.00217

S3 moved by -0.01500 0.00000 0.00000
H1 0.00021 -0.00003 -0.00065
H2 -0.00014 0.00042 -0.00011
H3 0.00030 -0.00063 0.00054
H4 -0.00377 -0.00486 -0.00531
H5 -0.00164 0.00035 0.00017
H6 0.00056 -0.00024 0.00001
H7 -0.00063 -0.00087 0.00018
H8 -0.00147 0.00066 0.00006
H9 0.00001 -0.00008 0.00049
H10 0.00007 -0.00006 0.00039
H11 0.00078 -0.00033 -0.00020
H12 -0.00238 0.00419 -0.00228
H13 -0.00253 0.00099 0.00010
H14 -0.00120 0.00017 0.00055
H15 -0.00009 0.00061 0.00084
H16 -0.00050 0.00034 0.00001
H17 0.00041 0.00090 0.00221
H18 -0.00374 0.00375 0.00384
H19 0.00131 0.00001 -0.00006
H20 -0.00069 -0.00008 0.00049
H21 0.00045 0.00033 -0.00082
H22 0.00031 -0.00029 -0.00092
H23 -0.00269 -0.00175 0.00137
H24 -0.00014 -0.00005 0.00224
H25 -0.00220 0.00368 -0.00057
H26 -0.00215 -0.00309 0.00643
H27 0.00151 0.00157 0.00029
H28 0.00170 -0.00105 -0.00042
Mg1 -0.00031 -0.00057 0.00004
Mg2 -0.00069 0.00039 -0.00153
Mg3 -0.01521 -0.01267 0.00142
Mg4 -0.00305 -0.00211 0.00131
Mg5 0.00025 -0.00151 -0.00053
Mg6 0.00079 -0.00001 -0.00079
Mg7 -0.01384 0.01140 -0.00042
Mg8 0.00251 -0.00035 0.00132
S1 -0.03266 0.00146 -0.00097
S2 0.00181 -0.00207 -0.00026
S3 0.11975 -0.00054 -0.00182
S4 -0.00078 -0.00002 0.00025
Ca1 -0.01233 -0.01211 -0.00818
Ca2 0.00022 -0.00018 -0.00264
Ca3 0.00233 0.00054 0.00037
Ca4 -0.00641 -0.00136 -0.00123
Ca5 -0.00451 -0.00009 0.00192
Ca6 -0.01531 0.01262 0.00634
Ca7 -0.00040 0.00272 -0.00169
Ca8 -0.00226 0.00072 0.00022
Ca9 0.00265 -0.00129 -0.00152
Ca10 -0.00423 0.00045 -0.00046

S3 moved by 0.00303 0.01469 0.00000
H1 0.00025 0.00086 -0.00055
H2 0.00001 -0.00061 0.00008
H3 0.00023 0.00169 0.00170
H4 0.00535 0.00272 0.00546
H5 0.00038 -0.00111 0.00060
H6 -0.00018 0.00091 -0.00054
H7 -0.00061 0.00010 0.00002
H8 0.00013 0.00068 -0.00058
H9 -0.00010 0.00190 0.00076
H10 0.00024 -0.00012 -0.00039
H11 -0.00019 0.00180 -0.00304
H12 -0.00206 0.00186 -0.00092
H13 -0.00022 0.00330 -0.00053
H14 0.00059 -0.00097 0.00236
H15 0.00026 0.00166 0.00070
H16 -0.00010 0.00045 -0.00002
H17 0.00002 0.00089 0.00204
H18 -0.00381 0.00128 0.00290
H19 0.00001 -0.00098 0.00026
H20 0.00006 0.00056 -0.00003
H21 0.00044 0.00104 -0.00109
H22 -0.00035 0.00016 0.00007
H23 0.00361 0.00648 -0.00046
H24 -0.00003 -0.00163 0.00090
H25 -0.00287 0.00343 -0.00071
H26 0.00298 0.00294 -0.00151
H27 0.00011 0.01102 0.00439
H28 0.00082 0.00052 0.00542
Mg1 -0.00082 -0.00012 -0.00190
Mg2 -0.00035 -0.00205 -0.00044
Mg3 0.01400 0.01942 -0.00055
Mg4 -0.00115 -0.01104 0.00353
Mg5 0.00026 -0.00049 -0.00075
Mg6 0.00059 -0.00100 0.00007
Mg7 -0.00835 0.01338 -0.00043
Mg8 0.00132 -0.00437 -0.00016
S1 0.00647 -0.00326 -0.00046
S2 -0.00090 0.01878 -0.00144
S3 -0.02282 -0.10959 -0.01940
S4 0.00045 0.00289 -0.00031
Ca1 0.01116 0.01461 0.00671
Ca2 0.00052 -0.00139 -0.00144
Ca3 -0.00118 -0.00073 -0.00013
Ca4 0.00129 0.00357 0.00102
Ca5 0.00024 0.00565 0.00002
Ca6 -0.00753 0.01201 0.00317
Ca7 -0.00064 -0.00272 -0.00165
Ca8 0.00111 -0.00130 -0.00303
Ca9 -0.00033 0.00075 -0.00127
Ca10 0.00171 0.00613 0.00154

S3 moved by -0.00303 -0.01469 0.00000
H1 0.00004 -0.00024 -0.00026
H2 -0.00012 0.00169 -0.00020
H3 -0.00024 -0.00160 0.00082
H4 -0.00572 -0.00409 -0.00649
H5 -0.00034 0.00146 -0.00058
H6 -0.00007 -0.00101 0.00069
H7 -0.00023 -0.00184 0.00073
H8 -0.00031 0.00057 0.00064
H9 -0.00029 -0.00125 0.00038
H10 0.00017 0.00005 0.00000
H11 -0.00031 -0.00208 0.00242
H12 0.00231 -0.00086 0.00404
H13 0.00025 -0.00155 0.00056
H14 -0.00057 0.00087 -0.00022
H15 0.00042 -0.00096 0.00069
H16 -0.00031 -0.00032 -0.00045
H17 0.00036 -0.00098 0.00055
H18 0.00395 -0.00209 -0.00473
H19 0.00036 0.00106 -0.00060
H20 -0.00013 -0.00104 0.00087
H21 0.00024 -0.00039 -0.00070
H22 -0.00010 -0.00024 -0.00037
H23 -0.00402 -0.00405 0.00149
H24 -0.00028 0.00104 0.00034
H25 0.00375 -0.00278 0.00171
H26 -0.00308 -0.00248 0.00674
H27 -0.00050 -0.00784 -0.00353
H28 -0.00043 -0.00046 -0.00280
Mg1 0.00034 -0.00101 0.00096
Mg2 -0.00049 0.00222 -0.00273
Mg3 -0.01521 -0.01989 0.00155
Mg4 0.00098 0.00646 -0.00020
Mg5 -0.00027 -0.00185 0.00096
Mg6 0.00051 0.00109 -0.00113
Mg7 0.00889 -0.01524 0.00150
Mg8 -0.00182 0.00408 0.00187
S1 -0.00642 0.00607 -0.00092
S2 -0.00049 -0.02224 0.00165
S3 0.02361 0.11080 0.01663
S4 0.00114 -0.00436 0.00007
Ca1 -0.01099 -0.01504 -0.00947
Ca2 -0.00127 0.00352 -0.00356
Ca3 0.00029 0.00191 0.00096
Ca4 -0.00095 -0.00629 -0.00375
Ca5 -0.00105 -0.00586 0.00065
Ca6 0.00718 -0.01234 -0.00706
Ca7 0.00131 0.00532 -0.00217
Ca8 -0.00029 0.00301 0.00368
Ca9 0.00044 -0.00324 -0.00168
Ca10 -0.00027 -0.00570 0.00048

S3 moved by 0.00279 0.00334 0.01435
H1 -0.00020 0.00062 0.00261
H2 0.00113 0.00101 0.00249
H3 0.00073 0.00150 0.00198
H4 0.00619 0.00509 0.00447
H5 0.00015 0.00048 0.00176
H6 -0.00018 -0.00066 0.00132
H7 -0.00027 -0.00116 0.00120
H8 0.00006 -0.00105 0.00074
H9 -0.00016 0.00052 0.00057
H10 -0.00026 -0.00035 0.00178
H11 -0.00056 -0.00297 0.00243
H12 0.00341 -0.00396 0.00423
H13 0.00023 0.00224 -0.00166
H14 0.00053 0.00000 0.00186
H15 0.00039 0.00079 0.00062
H16 -0.00006 0.00017 0.00117
H17 -0.00018 0.00063 0.00229
H18 -0.00486 0.00392 0.00223
H19 0.00008 0.00101 0.00539
H20 0.00000 -0.00053 0.00155
H21 0.00031 0.00020 0.00010
H22 -0.00008 0.00066 0.00281
H23 -0.00069 0.00057 -0.00119
H24 -0.00096 0.00028 0.00237
H25 0.00200 -0.00165 -0.00075
H26 -0.00226 -0.00264 0.00381
H27 -0.00042 0.00510 0.00037
H28 0.00264 0.00582 0.01097
Mg1 -0.00259 -0.00186 -0.00669
Mg2 -0.00043 0.00165 -0.00419
Mg3 0.00576 0.00611 0.00820
Mg4 0.00030 -0.00085 0.00514
Mg5 0.00123 -0.00264 -0.00391
Mg6 0.00046 0.00071 -0.00223
Mg7 0.00007 -0.00022 0.00864
Mg8 -0.00063 0.00020 0.00296
S1 0.00580 0.00050 -0.00674
S2 -0.00097 0.00132 -0.00349
S3 -0.02097 -0.04316 -0.06734
S4 0.00087 -0.00043 -0.00331
Ca1 0.00874 0.01145 0.01195
Ca2 -0.00051 0.00195 -0.00302
Ca3 -0.00073 -0.00144 -0.00043
Ca4 0.00166 0.00229 -0.00633
Ca5 0.00060 0.00195 0.00587
Ca6 -0.00752 0.00886 0.00891
Ca7 0.00052 0.00088 -0.00213
Ca8 0.00066 -0.00385 -0.00347
Ca9 -0.00016 -0.00134 -0.00246
Ca10 0.00112 0.00229 0.00653

S3 moved by -0.00279 -0.00334 -0.01435
H1 0.00048 0.00001 -0.00340
H2 -0.00122 0.00004 -0.00262
H3 -0.00073 -0.00139 0.00050
H4 -0.00661 -0.00654 -0.00548
H5 -0.00013 -0.00014 -0.00174
H6 -0.00008 0.00055 -0.00117
H7 -0.00057 -0.00058 -0.00044
H8 -0.00026 0.00235 -0.00067
H9 -0.00022 0.00013 0.00059
H10 0.00067 0.00029 -0.00218
H11 0.00008 0.00271 -0.00303
H12 -0.00316 0.00490 -0.00111
H13 -0.00023 -0.00048 0.00166
H14 -0.00051 -0.00008 0.00025
H15 0.00029 -0.00010 0.00079
H16 -0.00035 -0.00005 -0.00165
H17 0.00056 -0.00072 0.00029
H18 0.00504 -0.00478 -0.00404
H19 0.00030 -0.00095 -0.00584
H20 -0.00006 0.00005 -0.00073
H21 0.00037 0.00045 -0.00190
H22 -0.00038 -0.00071 -0.00312
H23 0.00018 0.00179 0.00226
H24 0.00064 -0.00085 -0.00113
H25 -0.00105 0.00227 0.00179
H26 0.00219 0.00312 0.00134
H27 0.00005 -0.00210 0.00035
H28 -0.00220 -0.00564 -0.00820
Mg1 0.00208 0.00071 0.00578
Mg2 -0.00041 -0.00148 0.00102
Mg3 -0.00541 -0.00521 -0.00722
Mg4 -0.00051 -0.00366 -0.00189
Mg5 -0.00122 0.00029 0.00414
Mg6 0.00064 -0.00063 0.00116
Mg7 -0.00034 -0.00105 -0.00762
Mg8 0.00018 -0.00048 -0.00128
S1 -0.00576 0.00231 0.00537
S2 -0.00045 -0.00437 0.00365
S3 0.02154 0.04216 0.06565
S4 0.00073 -0.00108 0.00307
Ca1 -0.00883 -0.01204 -0.01496
Ca2 -0.00022 0.00020 -0.00194
Ca3 -0.00015 0.00264 0.00124
Ca4 -0.00128 -0.00508 0.00401
Ca5 -0.00122 -0.00213 -0.00546
Ca6 0.00715 -0.00912 -0.01293
Ca7 0.00013 0.00172 -0.00163
Ca8 0.00015 0.00561 0.00409
Ca9 0.00025 -0.00113 -0.00048
Ca10 -0.00015 -0.00173 -0.00514

S4 moved by 0.01500 0.00000 0.00000
H1 -0.00031 0.00067 -0.00138
H2 0.00034 0.00021 -0.00033
H3 0.00161 -0.00006 0.00120
H4 0.00186 0.00179 -0.00395
H5 -0.00066 0.00025 0.00010
H6 0.00144 -0.00014 0.00010
H7 -0.00110 -0.00090 0.00041
H8 -0.00024 0.00105 0.00014
H9 0.00358 -0.00057 -0.00463
H10 0.00015 0.00020 -0.00033
H11 -0.00022 -0.00071 -0.00030
H12 0.00379 -0.00385 -0.00288
H13 0.00506 0.00768 -0.00196
H14 0.00032 0.00023 0.00074
H15 0.00387 0.00157 0.00571
H16 -0.00082 -0.00023 0.00081
H17 -0.00085 0.00000 0.00127
H18 0.00219 -0.00300 0.00263
H19 0.00088 -0.00006 -0.00027
H20 -0.00114 -0.00012 0.00050
H21 0.00140 0.00035 -0.00082
H22 -0.00037 -0.00022 0.00001
H23 0.00119 0.00141 0.00044
H24 -0.00028 0.00023 0.00094
H25 -0.00277 0.00058 0.00075
H26 0.00370 0.00453 0.00759
H27 0.00489 -0.00539 0.00226
H28 0.00072 -0.00029 0.00163
Mg1 -0.00067 -0.00038 -0.00049
Mg2 -0.00018 0.00121 0.00000
Mg3 0.01389 0.01292 -0.00065
Mg4 0.00044 -0.00055 0.00231
Mg5 0.00034 -0.00144 -0.00007
Mg6 0.00092 -0.00100 -0.00237
Mg7 0.01275 -0.01130 0.00150
Mg8 0.00716 0.00476 0.00406
S1 -0.00291 0.00209 -0.00067
S2 0.03194 -0.00201 -0.00022
S3 0.00183 -0.00061 -0.00096
S4 -0.10850 -0.00826 -0.00692
Ca1 -0.00325 -0.00035 -0.00191
Ca2 0.00264 0.00122 -0.00255
Ca3 0.00811 0.00052 0.00040
Ca4 -0.00239 -0.00123 -0.00138
Ca5 -0.00047 0.00090 0.00042
Ca6 0.00329 -0.00083 -0.00166
Ca7 0.00518 0.00058 0.00122
Ca8 -0.00256 0.00085 0.00031
Ca9 0.00318 -0.00138 -0.00168
Ca10 0.00101 -0.00090 0.00093

S4 moved by -0.01500 0.00000 0.00000
H1 0.00058 -0.00003 0.00058
H2 -0.00044 0.00087 0.00022
H3 -0.00162 0.00014 0.00131
H4 -0.00219 -0.00313 0.00295
H5 0.00069 0.00009 -0.00008
H6 -0.00170 0.00003 0.00006
H7 0.00026 -0.00084 0.00035
H8 0.00007 0.00022 -0.00006
H9 -0.00396 0.00121 0.00571
H10 0.00027 -0.00027 -0.00007
H11 -0.00028 0.00043 -0.00028
H12 -0.00353 0.00487 0.00605
H13 -0.00506 -0.00603 0.00201
H14 -0.00030 -0.00031 0.00138
H15 -0.00319 -0.00090 -0.00437
H16 0.00042 0.00035 -0.00128
H17 0.00123 -0.00006 0.00128
H18 -0.00205 0.00219 -0.00449
H19 -0.00051 0.00015 -0.00010
H20 0.00107 -0.00035 0.00031
H21 -0.00071 0.00031 -0.00098
H22 -0.00010 0.00015 -0.00031
H23 -0.00166 0.00096 0.00061
H24 -0.00004 -0.00080 0.00031
H25 0.00370 0.00021 0.00032
H26 -0.00378 -0.00401 -0.00234
H27 -0.00526 0.00829 -0.00147
H28 -0.00032 0.00038 0.00101
Mg1 0.00017 -0.00076 -0.00043
Mg2 -0.00066 -0.00103 -0.00318
Mg3 -0.01254 -0.01088 0.00148
Mg4 -0.00028 -0.00428 0.00081
Mg5 -0.00034 -0.00091 0.00030
Mg6 0.00018 0.00109 0.00131
Mg7 -0.01387 0.01102 -0.00056
Mg8 -0.00835 -0.00571 -0.00274
S1 0.00297 0.00057 -0.00070
S2 -0.03339 -0.00115 0.00040
S3 -0.00134 0.00075 -0.00081
S4 0.11039 0.00589 0.00664
Ca1 0.00254 -0.00086 -0.00138
Ca2 -0.00363 0.00087 -0.00216
Ca3 -0.00901 0.00067 0.00048
Ca4 0.00274 -0.00147 -0.00144
Ca5 -0.00040 -0.00115 0.00031
Ca6 -0.00331 0.00023 -0.00237
Ca7 -0.00422 0.00194 -0.00467
Ca8 0.00339 0.00086 0.00033
Ca9 -0.00308 -0.00106 -0.00125
Ca10 0.00043 0.00127 0.00105

S4 moved by 0.00303 0.01469 0.00000
H1 0.00039 -0.00043 -0.00033
H2 0.00011 0.00131 0.00024
H3 0.00028 0.00014 0.00058
H4 0.00285 0.00166 -0.00445
H5 0.00000 0.00087 -0.00064
H6 0.00027 -0.00137 0.00040
H7 -0.00049 -0.00137 0.00068
H8 0.00025 0.00143 0.00039
H9 -0.00128 -0.00064 0.00216
H10 0.00045 0.00054 -0.00083
H11 -0.00079 0.00031 0.00044
H12 -0.00354 0.00239 0.00520
H13 0.00802 0.01004 -0.00265
H14 0.00027 0.00139 0.00058
H15 0.00272 -0.00006 0.00418
H16 -0.00066 -0.00077 0.00029
H17 0.00004 0.00196 -0.00189
H18 -0.00215 0.00078 -0.00338
H19 0.00017 0.00079 -0.00073
H20 -0.00020 -0.00109 0.00110
H21 0.00048 0.00006 -0.00034
H22 -0.00048 0.00037 -0.00067
H23 -0.00035 0.00222 0.00096
H24 -0.00019 0.00130 0.00091
H25 0.00076 0.01426 0.00516
H26 0.00503 0.00357 0.00852
H27 -0.00618 0.00727 -0.00178
H28 0.00006 0.00116 0.00072
Mg1 -0.00017 -0.00147 0.00041
Mg2 -0.00055 0.00072 -0.00235
Mg3 0.01424 0.01857 -0.00130
Mg4 0.00215 0.00135 0.00013
Mg5 -0.00004 -0.00274 0.00149
Mg6 0.00075 0.00018 -0.00211
Mg7 -0.00805 0.01238 -0.00058
Mg8 0.00570 0.00938 0.00370
S1 0.00031 0.02340 -0.00194
S2 0.00616 -0.00610 0.00013
S3 -0.00015 0.00368 -0.00130
S4 -0.02829 -0.10513 -0.00013
Ca1 0.00076 -0.00396 -0.00274
Ca2 -0.00029 0.00756 -0.00162
Ca3 0.00117 0.00636 -0.00087
Ca4 -0.00047 -0.00252 -0.00222
Ca5 0.00045 -0.00183 0.00183
Ca6 -0.00111 -0.01054 0.00039
Ca7 0.00104 0.00807 -0.00135
Ca8 -0.00009 0.00304 0.00049
Ca9 0.00070 -0.00437 -0.00575
Ca10 -0.00003 -0.00410 0.00090

S4 moved by -0.00303 -0.01469 0.00000
H1 -0.00010 0.00105 -0.00047
H2 -0.00022 -0.00026 -0.00035
H3 -0.00029 -0.00003 0.00193
H4 -0.00314 -0.00303 0.00345
H5 0.00003 -0.00053 0.00066
H6 -0.00052 0.00126 -0.00025
H7 -0.00035 -0.00037 0.00007
H8 -0.00043 -0.00015 -0.00033
H9 0.00086 0.00131 -0.00097
H10 -0.00004 -0.00059 0.00042
H11 0.00030 -0.00057 -0.00104
H12 0.00376 -0.00144 -0.00206
H13 -0.00819 -0.00843 0.00276
H14 -0.00026 -0.00148 0.00156
H15 -0.00202 0.00077 -0.00276
H16 0.00026 0.00088 -0.00075
H17 0.00035 -0.00205 0.00451
H18 0.00228 -0.00164 0.00156
H19 0.00020 -0.00072 0.00036
H20 0.00014 0.00061 -0.00029
H21 0.00021 0.00060 -0.00145
H22 0.00003 -0.00043 0.00036
H23 -0.00014 0.00018 0.00009
H24 -0.00012 -0.00188 0.00035
H25 0.00018 -0.01383 -0.00427
H26 -0.00504 -0.00309 -0.00325
H27 0.00591 -0.00432 0.00256
H28 0.00035 -0.00106 0.00193
Mg1 -0.00032 0.00032 -0.00133
Mg2 -0.00030 -0.00057 -0.00082
Mg3 -0.01233 -0.01633 0.00206
Mg4 -0.00213 -0.00612 0.00305
Mg5 0.00004 0.00039 -0.00127
Mg6 0.00035 -0.00012 0.00104
Mg7 0.00723 -0.01326 0.00157
Mg8 -0.00710 -0.01042 -0.00247
S1 -0.00028 -0.02023 0.00052
S2 -0.00757 0.00295 0.00004
S3 0.00067 -0.00359 -0.00046
S4 0.02984 0.10293 0.00062
Ca1 -0.00143 0.00271 -0.00057
Ca2 -0.00050 -0.00547 -0.00328
Ca3 -0.00206 -0.00516 0.00165
Ca4 0.00081 -0.00014 -0.00060
Ca5 -0.00130 0.00160 -0.00107
Ca6 0.00103 0.01007 -0.00453
Ca7 -0.00040 -0.00548 -0.00246
Ca8 0.00092 -0.00129 0.00012
Ca9 -0.00059 0.00190 0.00274
Ca10 0.00145 0.00452 0.00114

S4 moved by 0.00279 0.00334 0.01435
H1 -0.00063 0.00040 0.00237
H2 0.00015 0.00080 0.00192
H3 0.00041 -0.00151 0.00108
H4 -0.00213 -0.00265 -0.00018
H5 0.00001 -0.00113 0.00099
H6 0.00038 0.00042 0.00220
H7 -0.00030 0.00048 0.00224
H8 0.00023 0.00134 0.00115
H9 -0.00549 0.00159 0.00543
H10 -0.00009 -0.00051 0.00126
H11 -0.00067 0.00080 0.00046
H12 -0.00473 0.00522 0.00460
H13 0.00049 0.00108 -0.00233
H14 -0.00006 -0.00011 0.00102
H15 0.00666 0.00242 0.00713
H16 0.00033 0.00046 0.00298
H17 -0.00003 -0.00306 0.00418
H18 0.00295 -0.00357 0.00092
H19 0.00020 -0.00052 0.00086
H20 0.00001 0.00029 0.00648
H21 0.00015 0.00122 0.00192
H22 0.00008 -0.00062 0.00143
H23 0.00009 0.00182 -0.00044
H24 -0.00025 0.00038 0.00164
H25 0.00032 0.01083 0.00116
H26 0.00602 0.00602 0.00780
H27 0.00091 -0.00048 -0.00148
H28 0.00043 -0.00015 0.00139
Mg1 -0.00024 0.00006 -0.00229
Mg2 -0.00054 -0.00165 -0.00562
Mg3 0.00465 0.00456 0.00783
Mg4 0.00242 -0.00300 0.00839
Mg5 -0.00001 -0.00014 -0.00320
Mg6 0.00085 -0.00223 -0.00667
Mg7 0.00043 -0.00062 0.00886
Mg8 0.00394 0.00444 0.01144
S1 -0.00001 0.00513 -0.00497
S2 0.00563 -0.00250 -0.00524
S3 0.00003 0.00068 -0.00408
S4 -0.02765 -0.02405 -0.07103
Ca1 -0.00065 -0.00077 -0.00050
Ca2 0.00165 0.00306 0.00188
Ca3 0.00108 0.00004 0.00881
Ca4 -0.00052 -0.00285 -0.00344
Ca5 -0.00030 0.00088 0.00081
Ca6 0.00037 0.00088 0.00150
Ca7 0.00202 0.00268 0.00614
Ca8 -0.00002 0.00244 -0.00035
Ca9 0.00073 -0.00726 -0.00668
Ca10 0.00069 -0.00103 0.00024

S4 moved by -0.00279 -0.00334 -0.01435
H1 0.00093 0.00022 -0.00317
H2 -0.00025 0.00028 -0.00204
H3 -0.00041 0.00158 0.00140
H4 0.00180 0.00127 -0.00072
H5 0.00003 0.00149 -0.00097
H6 -0.00063 -0.00053 -0.00205
H7 -0.00053 -0.00223 -0.00148
H8 -0.00041 -0.00008 -0.00107
H9 0.00516 -0.00095 -0.00430
H10 0.00050 0.00044 -0.00166
H11 0.00018 -0.00108 -0.00104
H12 0.00493 -0.00422 -0.00148
H13 -0.00045 0.00072 0.00233
H14 0.00008 0.00004 0.00110
H15 -0.00608 -0.00176 -0.00583
H16 -0.00075 -0.00033 -0.00347
H17 0.00041 0.00296 -0.00159
H18 -0.00282 0.00275 -0.00271
H19 0.00016 0.00060 -0.00122
H20 -0.00007 -0.00077 -0.00557
H21 0.00052 -0.00057 -0.00372
H22 -0.00053 0.00054 -0.00173
H23 -0.00057 0.00057 0.00151
H24 -0.00007 -0.00094 -0.00039
H25 0.00061 -0.01025 -0.00011
H26 -0.00600 -0.00547 -0.00256
H27 -0.00132 0.00352 0.00220
H28 -0.00003 0.00025 0.00124
Mg1 -0.00026 -0.00121 0.00137
Mg2 -0.00030 0.00184 0.00244
Mg3 -0.00420 -0.00353 -0.00696
Mg4 -0.00247 -0.00167 -0.00519
Mg5 0.00001 -0.00220 0.00342
Mg6 0.00025 0.00233 0.00559
Mg7 -0.00054 -0.00076 -0.00779
Mg8 -0.00501 -0.00524 -0.00997
S1 0.00005 -0.00243 0.00358
S2 -0.00703 -0.00063 0.00537
S3 0.00048 -0.00056 0.00232
S4 0.02924 0.02325 0.07126
Ca1 -0.00006 -0.00047 -0.00279
Ca2 -0.00259 -0.00097 -0.00655
Ca3 -0.00200 0.00144 -0.00911
Ca4 0.00086 0.00016 0.00065
Ca5 -0.00056 -0.00112 -0.00009
Ca6 -0.00040 -0.00144 -0.00555
Ca7 -0.00086 -0.00024 -0.00930
Ca8 0.00086 -0.00076 0.00094
Ca9 -0.00061 0.00472 0.00371
Ca10 0.00073 0.00145 0.00174

Ca1 moved by 0.01500 0.00000 0.00000
H1 0.00028 0.00039 -0.00001
H2 0.00252 0.00049 -0.00017
H3 0.00816 -0.00002 0.00126
H4 -0.00175 -0.00087 -0.00031
H5 -0.00004 0.00022 0.00048
H6 0.00019 -0.00027 0.00018
H7 -0.00041 -0.00079 0.00042
H8 -0.00008 0.00042 -0.00001
H9 -0.00018 0.00034 0.00059
H10 0.00058 -0.00092 -0.00057
H11 0.00029 0.00027 -0.00008
H12 0.00144 0.00030 0.00177
H13 0.02308 0.01286 -0.00205
H14 0.01576 -0.00380 0.01167
H15 0.00053 0.00046 0.00064
H16 -0.00006 0.00006 -0.00063
H17 -0.00184 0.00004 0.00125
H18 0.00175 -0.00028 -0.00114
H19 0.00027 0.00002 -0.00069
H20 -0.00036 -0.00002 0.00036
H21 0.00049 0.00025 -0.00095
H22 -0.00018 0.00088 0.00029
H23 0.01059 0.00134 0.00013
H24 -0.00144 -0.00026 0.00068
H25 -0.00263 0.00053 0.00065
H26 -0.00121 0.00041 0.00236
H27 0.02042 -0.00879 0.00297
H28 0.01515 0.00333 -0.00804
Mg1 -0.00710 -0.00062 -0.00052
Mg2 -0.00055 0.00018 -0.00168
Mg3 0.00592 0.00096 0.00065
Mg4 0.00548 -0.01080 0.01305
Mg5 0.00263 -0.00109 -0.00005
Mg6 0.00068 -0.00003 -0.00041
Mg7 -0.00643 -0.00079 0.00043
Mg8 0.00448 0.00954 -0.01019
S1 0.01233 -0.00741 -0.00498
S2 0.00374 -0.00356 0.00033
S3 0.01224 0.00855 0.00370
S4 -0.00210 0.00098 -0.00027
Ca1 -0.16216 -0.00218 -0.00385
Ca2 0.00137 0.00822 0.00138
Ca3 -0.00056 -0.00042 -0.00046
Ca4 0.00182 0.00349 -0.00605
Ca5 -0.00432 -0.00035 0.00076
Ca6 0.03175 -0.00047 -0.00196
Ca7 0.00320 -0.00651 -0.00583
Ca8 0.00047 0.00161 0.00100
Ca9 0.00171 -0.00604 0.00309
Ca10 0.00404 0.00017 0.00083

Ca1 moved by -0.01500 0.00000 0.00000
H1 0.00000 0.00023 -0.00080
H2 -0.00263 0.00059 0.00004
H3 -0.00817 0.00006 0.00119
H4 0.00144 -0.00050 -0.00067
H5 0.00008 0.00013 -0.00046
H6 -0.00045 0.00016 -0.00003
H7 -0.00043 -0.00095 0.00034
H8 -0.00010 0.00084 0.00009
H9 -0.00021 0.00030 0.00056
H10 -0.00017 0.00087 0.00018
H11 -0.00079 -0.00055 -0.00051
H12 -0.00120 0.00067 0.00135
H13 -0.02170 -0.01012 0.00193
H14 -0.01531 0.00351 -0.00889
H15 0.00016 0.00024 0.00076
H16 -0.00035 0.00006 0.00015
H17 0.00223 -0.00014 0.00133
H18 -0.00162 -0.00053 -0.00066
H19 0.00010 0.00006 0.00033
H20 0.00030 -0.00046 0.00047
H21 0.00019 0.00041 -0.00085
H22 -0.00028 -0.00095 -0.00059
H23 -0.01107 0.00104 0.00098
H24 0.00113 -0.00034 0.00056
H25 0.00355 0.00010 0.00038
H26 0.00114 0.00007 0.00282
H27 -0.02216 0.01272 -0.00245
H28 -0.01520 -0.00342 0.01133
Mg1 0.00662 -0.00052 -0.00052
Mg2 -0.00030 -0.00001 -0.00149
Mg3 -0.00552 0.00000 0.00021
Mg4 -0.00572 0.00643 -0.00990
Mg5 -0.00263 -0.00127 0.00027
Mg6 0.00042 0.00011 -0.00065
Mg7 0.00626 -0.00056 0.00064
Mg8 -0.00492 -0.00965 0.01178
S1 -0.01172 0.00967 0.00328
S2 -0.00515 0.00039 -0.00016
S3 -0.01234 -0.00899 -0.00580
S4 0.00369 -0.00245 0.00002
Ca1 0.16149 0.00011 0.00041
Ca2 -0.00210 -0.00601 -0.00635
Ca3 -0.00033 0.00161 0.00130
Ca4 -0.00147 -0.00620 0.00330
Ca5 0.00347 0.00016 0.00000
Ca6 -0.03178 0.00002 -0.00206
Ca7 -0.00255 0.00920 0.00205
Ca8 0.00035 0.00010 -0.00037
Ca9 -0.00161 0.00354 -0.00601
Ca10 -0.00262 0.00023 0.00116

Ca1 moved by 0.00303 0.01469 0.00000
H1 0.00006 -0.00033 0.00002
H2 0.00043 0.00048 0.00133
H3 0.00164 0.01065 0.00702
H4 -0.00007 -0.00243 -0.00087
H5 -0.00007 0.00017 -0.00072
H6 -0.00018 -0.00167 -0.00041
H7 -0.00032 -0.00098 0.00041
H8 -0.00037 0.00144 -0.00009
H9 0.00023 0.00006 0.00135
H10 -0.00032 0.00120 -0.00085
H11 0.00026 0.00089 -0.00022
H12 -0.00003 -0.00473 0.00261
H13 0.01667 0.01463 -0.00193
H14 -0.00126 0.00692 -0.00129
H15 -0.00007 0.00000 0.00155
H16 -0.00007 -0.00048 0.00017
H17 -0.00027 0.00080 0.00065
H18 -0.00001 -0.00215 -0.00159
H19 0.00029 0.00015 -0.00097
H20 0.00012 -0.00092 0.00009
H21 0.00025 0.00002 -0.00092
H22 0.00032 0.00150 -0.00065
H23 0.00220 0.00833 -0.00526
H24 -0.00037 0.00016 0.00083
H25 -0.00011 0.00194 0.00127
H26 0.00016 -0.00188 0.00306
H27 -0.00712 0.00975 -0.00102
H28 0.00717 0.00833 -0.00459
Mg1 -0.00159 -0.00748 0.00153
Mg2 -0.00047 0.00048 -0.00101
Mg3 -0.00144 0.00852 0.00021
Mg4 -0.00800 -0.00107 -0.00568
Mg5 0.00054 -0.00235 0.00029
Mg6 0.00066 -0.00002 -0.00074
Mg7 0.00151 0.01141 0.00326
Mg8 0.01091 0.00644 -0.01147
S1 -0.00825 0.01324 0.00462
S2 -0.00022 -0.01451 0.00351
S3 0.01388 0.01387 0.00669
S4 0.00047 -0.00376 0.00044
Ca1 -0.03439 -0.09766 0.00292
Ca2 0.00673 0.01118 0.00340
Ca3 -0.00048 0.00188 0.00023
Ca4 0.00645 0.00574 -0.00868
Ca5 -0.00111 -0.00211 0.00725
Ca6 0.00594 -0.00794 -0.00401
Ca7 -0.00645 0.00783 0.00264
Ca8 0.00044 0.00273 -0.00164
Ca9 -0.00554 0.00323 -0.00764
Ca10 0.00127 -0.00152 0.00490

Ca1 moved by -0.00303 -0.01469 0.00000
H1 0.00023 0.00095 -0.00082
H2 -0.00053 0.00057 -0.00146
H3 -0.00164 -0.01004 -0.00393
H4 -0.00024 0.00105 -0.00010
H5 0.00010 0.00018 0.00074
H6 -0.00007 0.00159 0.00055
H7 -0.00052 -0.00076 0.00035
H8 0.00020 -0.00017 0.00016
H9 -0.00061 0.00060 -0.00020
H10 0.00074 -0.00126 0.00046
H11 -0.00076 -0.00117 -0.00038
H12 0.00026 0.00580 0.00047
H13 -0.01570 -0.01239 0.00186
H14 0.00120 -0.00694 0.00329
H15 0.00075 0.00070 -0.00014
H16 -0.00034 0.00060 -0.00065
H17 0.00065 -0.00088 0.00194
H18 0.00013 0.00131 -0.00021
H19 0.00008 -0.00008 0.00061
H20 -0.00018 0.00045 0.00073
H21 0.00044 0.00064 -0.00088
H22 -0.00078 -0.00157 0.00035
H23 -0.00266 -0.00597 0.00624
H24 0.00005 -0.00076 0.00042
H25 0.00104 -0.00132 -0.00027
H26 -0.00022 0.00235 0.00212
H27 0.00665 -0.00676 0.00174
H28 -0.00683 -0.00818 0.00731
Mg1 0.00110 0.00635 -0.00264
Mg2 -0.00037 -0.00032 -0.00217
Mg3 0.00177 -0.00752 0.00066
Mg4 0.00777 -0.00356 0.00894
Mg5 -0.00054 0.00000 -0.00009
Mg6 0.00044 0.00009 -0.00032
Mg7 -0.00161 -0.01290 -0.00233
Mg8 -0.01117 -0.00670 0.01299
S1 0.00864 -0.01066 -0.00621
S2 -0.00115 0.01120 -0.00326
S3 -0.01427 -0.01455 -0.00898
S4 0.00113 0.00231 -0.00068
Ca1 0.03331 0.09644 -0.00576
Ca2 -0.00733 -0.00897 -0.00826
Ca3 -0.00041 -0.00068 0.00060
Ca4 -0.00624 -0.00849 0.00603
Ca5 0.00028 0.00191 -0.00651
Ca6 -0.00604 0.00748 -0.00004
Ca7 0.00703 -0.00520 -0.00635
Ca8 0.00039 -0.00102 0.00224
Ca9 0.00574 -0.00571 0.00474
Ca10 0.00013 0.00192 -0.00290

Ca1 moved by 0.00279 0.00334 0.01435
H1 0.00040 0.00065 -0.00139
H2 0.00035 0.00158 -0.00251
H3 0.00143 0.00399 0.01412
H4 -0.00028 -0.00134 -0.00151
H5 0.00018 -0.00006 -0.00132
H6 0.00002 -0.00205 -0.00033
H7 -0.00038 -0.00070 -0.00041
H8 0.00052 0.00049 -0.00185
H9 -0.00058 0.00099 -0.00006
H10 -0.00052 -0.00039 -0.00222
H11 -0.00096 -0.00004 -0.00223
H12 0.00040 0.00035 0.00362
H13 0.00603 0.00517 0.00826
H14 0.00983 -0.00231 0.02301
H15 0.00087 0.00119 -0.00010
H16 -0.00037 0.00056 -0.00127
H17 -0.00011 -0.00034 0.00225
H18 0.00021 -0.00158 -0.00216
H19 -0.00001 -0.00053 -0.00229
H20 -0.00014 -0.00042 -0.00014
H21 0.00022 0.00063 -0.00197
H22 0.00056 -0.00015 -0.00170
H23 0.00145 -0.00284 0.01937
H24 -0.00033 0.00138 0.00105
H25 -0.00004 0.00114 0.00105
H26 -0.00024 -0.00058 0.00517
H27 0.00235 0.00130 0.00980
H28 -0.00284 -0.00041 0.01791
Mg1 -0.00152 -0.00038 0.03300
Mg2 -0.00027 -0.00016 0.00122
Mg3 0.00126 0.00558 0.00094
Mg4 0.01101 -0.01328 0.00840
Mg5 0.00033 0.00053 0.00328
Mg6 0.00034 -0.00047 0.00130
Mg7 -0.00129 0.00550 -0.00009
Mg8 -0.00864 -0.00791 0.00160
S1 -0.00577 0.00825 0.01066
S2 0.00029 -0.00251 0.00441
S3 0.01131 0.01081 0.01211
S4 0.00006 -0.00220 0.00141
Ca1 -0.03284 -0.01843 -0.16423
Ca2 0.00596 0.00968 -0.00184
Ca3 -0.00077 0.00088 0.00154
Ca4 -0.00193 -0.00504 -0.00429
Ca5 -0.00095 0.00514 0.01606
Ca6 0.00604 -0.00326 -0.01009
Ca7 -0.00537 0.00763 -0.00323
Ca8 0.00069 0.00074 0.00283
Ca9 0.00280 -0.00694 -0.00227
Ca10 0.00126 0.00016 0.00515

Ca1 moved by -0.00279 -0.00334 -0.01435
H1 -0.00010 -0.00002 0.00058
H2 -0.00045 -0.00048 0.00234
H3 -0.00142 -0.00311 -0.01061
H4 -0.00004 -0.00003 0.00053
H5 -0.00015 0.00041 0.00134
H6 -0.00028 0.00195 0.00049
H7 -0.00045 -0.00104 0.00116
H8 -0.00070 0.00077 0.00192
H9 0.00020 -0.00034 0.00120
H10 0.00094 0.00034 0.00185
H11 0.00046 -0.00025 0.00164
H12 -0.00015 0.00061 -0.00049
H13 -0.00605 -0.00342 -0.00823
H14 -0.00896 0.00189 -0.01973
H15 -0.00019 -0.00049 0.00150
H16 -0.00004 -0.00043 0.00080
H17 0.00048 0.00025 0.00034
H18 -0.00009 0.00076 0.00035
H19 0.00038 0.00061 0.00193
H20 0.00008 -0.00005 0.00098
H21 0.00047 0.00003 0.00017
H22 -0.00101 0.00010 0.00141
H23 -0.00188 0.00575 -0.01954
H24 0.00002 -0.00198 0.00020
H25 0.00097 -0.00051 -0.00005
H26 0.00017 0.00106 0.00001
H27 -0.00263 0.00166 -0.00902
H28 0.00285 0.00040 -0.01475
Mg1 0.00098 -0.00073 -0.03300
Mg2 -0.00058 0.00033 -0.00440
Mg3 -0.00086 -0.00463 -0.00008
Mg4 -0.01133 0.00896 -0.00520
Mg5 -0.00033 -0.00289 -0.00308
Mg6 0.00077 0.00055 -0.00237
Mg7 0.00114 -0.00689 0.00113
Mg8 0.00818 0.00767 0.00013
S1 0.00600 -0.00558 -0.01207
S2 -0.00171 -0.00065 -0.00424
S3 -0.01140 -0.01126 -0.01413
S4 0.00153 0.00071 -0.00166
Ca1 0.03203 0.01670 0.15921
Ca2 -0.00664 -0.00743 -0.00311
Ca3 -0.00013 0.00032 -0.00070
Ca4 0.00228 0.00239 0.00146
Ca5 0.00012 -0.00546 -0.01568
Ca6 -0.00608 0.00278 0.00602
Ca7 0.00602 -0.00499 -0.00056
Ca8 0.00013 0.00096 -0.00218
Ca9 -0.00267 0.00448 -0.00070
Ca10 0.00014 0.00024 -0.00314

Ca2 moved by 0.01500 0.00000 0.00000
H1 -0.00016 0.00173 0.00068
H2 0.00051 0.00038 -0.00013
H3 0.01397 0.00616 0.00037
H4 -0.00121 -0.00064 -0.00049
H5 0.00003 0.00012 0.00005
H6 0.00706 -0.00077 -0.00141
H7 -0.00251 -0.00083 0.00041
H8 0.00007 0.00105 -0.00065
H9 -0.00146 0.00032 0.00069
H10 0.00731 0.00005 -0.00097
H11 -0.00035 -0.00027 0.00022
H12 0.00623 0.00020 0.00163
H13 0.00583 0.00070 0.00048
H14 0.00192 -0.00219 0.00087
H15 0.00156 0.00028 0.00046
H16 0.00004 -0.00114 -0.00120
H17 0.00912 -0.00302 0.00181
H18 0.00103 -0.00036 -0.00109
H19 0.00041 0.00036 -0.00045
H20 0.00756 0.00079 0.00226
H21 0.00467 0.00028 -0.00082
H22 -0.00313 -0.00006 -0.00042
H23 0.00020 0.00040 0.00009
H24 -0.00036 0.00119 0.00060
H25 0.00030 0.00111 0.00082
H26 -0.00231 0.00030 0.00271
H27 -0.00222 0.00152 0.00055
H28 -0.00140 -0.00088 0.00098
Mg1 0.00058 0.00465 -0.00536
Mg2 0.00065 -0.00212 -0.00973
Mg3 0.00521 0.00042 0.00051
Mg4 0.00385 -0.00250 0.00155
Mg5 0.00173 -0.00745 0.00662
Mg6 0.00166 0.00223 0.00754
Mg7 -0.00547 -0.00085 0.00052
Mg8 -0.00527 0.00016 0.00083
S1 0.00066 0.00044 -0.00086
S2 0.00490 -0.00147 0.00098
S3 -0.00033 0.00109 -0.00116
S4 0.00407 -0.00126 0.00149
Ca1 0.00139 0.00617 0.00300
Ca2 -0.10640 -0.00031 -0.00600
Ca3 0.00009 0.00087 -0.00179
Ca4 0.00152 -0.00827 -0.00138
Ca5 -0.00058 0.00019 0.00076
Ca6 0.00231 -0.00719 -0.00564
Ca7 0.03496 0.00165 -0.00185
Ca8 -0.00018 0.00037 0.00262
Ca9 0.00082 0.00646 -0.00167
Ca10 0.00116 -0.00008 0.00097

Ca2 moved by -0.01500 0.00000 0.00000
H1 0.00044 -0.00111 -0.00149
H2 -0.00061 0.00069 0.00002
H3 -0.01494 -0.00678 0.00228
H4 0.00089 -0.00072 -0.00048
H5 0.00001 0.00023 -0.00003
H6 -0.00800 0.00094 0.00193
H7 0.00167 -0.00092 0.00035
H8 -0.00025 0.00022 0.00071
H9 0.00108 0.00032 0.00044
H10 -0.00689 -0.00013 0.00057
H11 -0.00014 -0.00001 -0.00082
H12 -0.00598 0.00077 0.00151
H13 -0.00582 0.00110 -0.00039
H14 -0.00193 0.00212 0.00126
H15 -0.00089 0.00042 0.00095
H16 -0.00044 0.00126 0.00073
H17 -0.00802 0.00241 0.00090
H18 -0.00089 -0.00049 -0.00072
H19 -0.00004 -0.00028 0.00009
H20 -0.00693 -0.00099 -0.00106
H21 -0.00399 0.00037 -0.00101
H22 0.00268 0.00000 0.00012
H23 -0.00069 0.00198 0.00096
H24 0.00004 -0.00177 0.00066
H25 0.00064 -0.00047 0.00019
H26 0.00224 0.00016 0.00248
H27 0.00185 0.00148 0.00019
H28 0.00179 0.00097 0.00166
Mg1 -0.00110 -0.00584 0.00444
Mg2 -0.00153 0.00231 0.00659
Mg3 -0.00481 0.00056 0.00036
Mg4 -0.00405 -0.00203 0.00171
Mg5 -0.00171 0.00505 -0.00638
Mg6 -0.00052 -0.00213 -0.00859
Mg7 0.00530 -0.00050 0.00059
Mg8 0.00480 -0.00046 0.00094
S1 -0.00061 0.00237 -0.00052
S2 -0.00667 -0.00160 -0.00116
S3 0.00083 -0.00097 -0.00061
S4 -0.00220 -0.00019 -0.00197
Ca1 -0.00209 -0.00747 -0.00632
Ca2 0.10604 0.00311 0.00035
Ca3 -0.00097 0.00033 0.00262
Ca4 -0.00116 0.00564 -0.00142
Ca5 -0.00028 -0.00044 -0.00002
Ca6 -0.00235 0.00662 0.00154
Ca7 -0.03434 0.00092 -0.00190
Ca8 0.00099 0.00135 -0.00200
Ca9 -0.00073 -0.00889 -0.00129
Ca10 0.00027 0.00048 0.00105

Ca2 moved by 0.00303 0.01469 0.00000
H1 0.00043 -0.00053 -0.00051
H2 -0.00064 -0.00306 -0.00058
H3 0.01095 0.01177 0.00007
H4 -0.00027 -0.00131 -0.00062
H5 0.00084 -0.00062 0.00113
H6 -0.00032 0.00703 0.00030
H7 -0.00065 -0.00063 -0.00082
H8 0.00042 0.00214 0.00025
H9 -0.00009 0.00051 0.00090
H10 0.00165 -0.00110 0.00586
H11 -0.00047 0.00093 -0.00039
H12 0.00121 0.00244 0.00274
H13 0.00104 0.00983 0.00396
H14 -0.00127 -0.00720 0.00175
H15 0.00016 0.00056 0.00018
H16 -0.00052 -0.00122 -0.00078
H17 -0.00151 0.00767 0.00086
H18 0.00018 -0.00131 -0.00070
H19 -0.00057 -0.00114 0.00067
H20 0.00335 0.00700 0.00143
H21 0.00104 -0.00065 -0.00559
H22 -0.00050 0.00034 0.00134
H23 -0.00127 0.00195 -0.00049
H24 0.00020 -0.00257 0.00061
H25 0.00168 0.00112 -0.00057
H26 -0.00043 -0.00029 0.00337
H27 -0.00046 0.00257 -0.00083
H28 -0.00074 -0.00221 0.00160
Mg1 0.00602 0.00725 -0.00537
Mg2 -0.00251 -0.00232 0.00023
Mg3 0.00100 0.00214 -0.00089
Mg4 0.00068 -0.00629 0.00214
Mg5 -0.00611 0.00312 -0.00370
Mg6 0.00306 -0.00131 0.00466
Mg7 -0.00113 0.00543 -0.01181
Mg8 -0.00121 -0.00431 0.00719
S1 -0.00102 -0.00233 0.00007
S2 -0.00024 0.00637 -0.00029
S3 0.00137 -0.00243 0.00035
S4 0.00160 0.00564 0.00074
Ca1 0.00689 0.00934 0.00460
Ca2 -0.02336 -0.07902 -0.01190
Ca3 -0.00049 0.00290 -0.00022
Ca4 -0.00612 0.00776 -0.00004
Ca5 -0.00016 -0.00011 -0.00270
Ca6 -0.00609 0.00679 0.00249
Ca7 0.00690 -0.00624 -0.00166
Ca8 0.00043 0.00374 0.00124
Ca9 0.00644 0.01203 -0.00023
Ca10 0.00061 -0.00017 -0.00002

Ca2 moved by -0.00303 -0.01469 0.00000
H1 -0.00014 0.00117 -0.00030
H2 0.00056 0.00413 0.00042
H3 -0.01180 -0.01222 0.00257
H4 -0.00004 -0.00005 -0.00035
H5 -0.00081 0.00097 -0.00112
H6 0.00005 -0.00712 -0.00016
H7 -0.00018 -0.00111 0.00158
H8 -0.00060 -0.00087 -0.00018
H9 -0.00029 0.00014 0.00024
H10 -0.00129 0.00091 -0.00623
H11 -0.00002 -0.00121 -0.00020
H12 -0.00093 -0.00053 0.00019
H13 -0.00103 -0.00864 -0.00455
H14 0.00133 0.00734 0.00037
H15 0.00052 0.00013 0.00121
H16 0.00011 0.00135 0.00030
H17 0.00205 -0.00786 0.00176
H18 -0.00005 0.00047 -0.00112
H19 0.00094 0.00120 -0.00105
H20 -0.00312 -0.00730 -0.00046
H21 -0.00034 0.00133 0.00375
H22 0.00005 -0.00041 -0.00164
H23 0.00078 0.00043 0.00155
H24 -0.00053 0.00197 0.00064
H25 -0.00075 -0.00048 0.00159
H26 0.00036 0.00077 0.00183
H27 0.00008 0.00042 0.00157
H28 0.00114 0.00227 0.00104
Mg1 -0.00667 -0.00843 0.00455
Mg2 0.00166 0.00246 -0.00343
Mg3 -0.00059 -0.00119 0.00178
Mg4 -0.00087 0.00175 0.00113
Mg5 0.00619 -0.00547 0.00397
Mg6 -0.00192 0.00138 -0.00573
Mg7 0.00094 -0.00669 0.01270
Mg8 0.00074 0.00404 -0.00544
S1 0.00106 0.00515 -0.00142
S2 -0.00111 -0.00951 0.00052
S3 -0.00086 0.00257 -0.00211
S4 -0.00001 -0.00709 -0.00101
Ca1 -0.00775 -0.01069 -0.00806
Ca2 0.02295 0.08106 0.00761
Ca3 -0.00041 -0.00170 0.00106
Ca4 0.00637 -0.01037 -0.00279
Ca5 -0.00070 -0.00015 0.00346
Ca6 0.00613 -0.00736 -0.00666
Ca7 -0.00623 0.00886 -0.00212
Ca8 0.00040 -0.00203 -0.00058
Ca9 -0.00619 -0.01439 -0.00273
Ca10 0.00081 0.00058 0.00203

Ca2 moved by 0.00279 0.00334 0.01435
H1 0.00065 -0.00077 -0.00124
H2 -0.00009 -0.00056 0.00041
H3 0.00331 0.00257 0.00755
H4 -0.00022 0.00020 -0.00294
H5 -0.00110 0.00118 -0.00117
H6 -0.00127 0.00190 0.00664
H7 -0.00083 -0.00150 -0.00149
H8 -0.00104 0.00143 -0.00219
H9 0.00060 -0.00058 -0.00214
H10 0.00129 0.00515 -0.00149
H11 0.00053 0.00005 -0.00261
H12 0.00131 0.00106 0.00871
H13 0.00123 0.00595 0.00955
H14 0.00001 -0.00132 0.00411
H15 -0.00044 -0.00056 -0.00234
H16 -0.00078 -0.00135 -0.00142
H17 0.00119 0.00102 0.00753
H18 0.00013 0.00029 -0.00289
H19 0.00132 0.00066 -0.00148
H20 0.00435 0.00220 0.00764
H21 0.00106 -0.00514 -0.00887
H22 -0.00078 0.00019 0.00051
H23 -0.00121 -0.00002 -0.00148
H24 -0.00020 -0.00020 0.00147
H25 0.00160 -0.00057 -0.00140
H26 -0.00051 0.00040 0.00590
H27 -0.00064 0.00080 0.00147
H28 -0.00014 -0.00046 0.00247
Mg1 -0.00364 -0.00230 -0.00334
Mg2 -0.00811 0.00278 0.00538
Mg3 0.00105 -0.00497 -0.00036
Mg4 0.00046 0.00105 0.00616
Mg5 0.00535 -0.00655 0.00031
Mg6 0.00846 0.00341 0.00897
Mg7 -0.00100 -0.00985 0.00306
Mg8 -0.00103 0.00497 0.01751
S1 -0.00026 0.00087 -0.00104
S2 0.00253 0.00029 0.00827
S3 0.00056 0.00064 -0.00145
S4 0.00130 0.00147 0.00424
Ca1 0.00524 0.00750 -0.00080
Ca2 -0.02362 -0.02596 -0.07051
Ca3 -0.00018 0.00100 0.00404
Ca4 -0.00145 0.00190 -0.00443
Ca5 -0.00057 -0.00087 0.00507
Ca6 -0.00433 0.00501 -0.00337
Ca7 0.00677 -0.00021 -0.01040
Ca8 0.00019 0.00339 0.00530
Ca9 0.00206 0.00476 -0.00454
Ca10 0.00090 -0.00038 0.00315

Ca2 moved by -0.00279 -0.00334 -0.01435
H1 -0.00035 0.00140 0.00045
H2 -0.00001 0.00161 -0.00051
H3 -0.00327 -0.00248 -0.00506
H4 -0.00010 -0.00158 0.00198
H5 0.00114 -0.00082 0.00120
H6 0.00090 -0.00196 -0.00641
H7 -0.00001 -0.00024 0.00226
H8 0.00084 -0.00014 0.00224
H9 -0.00096 0.00122 0.00327
H10 -0.00085 -0.00530 0.00127
H11 -0.00101 -0.00032 0.00200
H12 -0.00106 -0.00009 -0.00560
H13 -0.00122 -0.00492 -0.01029
H14 0.00002 0.00124 -0.00199
H15 0.00109 0.00125 0.00373
H16 0.00036 0.00147 0.00096
H17 -0.00087 -0.00108 -0.00495
H18 0.00000 -0.00114 0.00108
H19 -0.00095 -0.00059 0.00112
H20 -0.00396 -0.00248 -0.00655
H21 -0.00035 0.00568 0.00693
H22 0.00033 -0.00026 -0.00080
H23 0.00072 0.00240 0.00252
H24 -0.00012 -0.00039 -0.00022
H25 -0.00066 0.00121 0.00239
H26 0.00044 0.00005 -0.00074
H27 0.00026 0.00221 -0.00074
H28 0.00054 0.00055 0.00017
Mg1 0.00316 0.00119 0.00238
Mg2 0.00708 -0.00257 -0.00850
Mg3 -0.00066 0.00598 0.00124
Mg4 -0.00068 -0.00560 -0.00289
Mg5 -0.00534 0.00416 -0.00012
Mg6 -0.00711 -0.00325 -0.00992
Mg7 0.00086 0.00862 -0.00202
Mg8 0.00059 -0.00545 -0.01614
S1 0.00031 0.00194 -0.00036
S2 -0.00444 -0.00332 -0.00879
S3 -0.00007 -0.00053 -0.00032
S4 0.00043 -0.00298 -0.00475
Ca1 -0.00597 -0.00883 -0.00252
Ca2 0.02279 0.02872 0.06719
Ca3 -0.00071 0.00022 -0.00321
Ca4 0.00181 -0.00461 0.00159
Ca5 -0.00029 0.00060 -0.00433
Ca6 0.00428 -0.00554 -0.00071
Ca7 -0.00611 0.00281 0.00668
Ca8 0.00063 -0.00162 -0.00467
Ca9 -0.00194 -0.00723 0.00154
Ca10 0.00053 0.00078 -0.00113

Ca3 moved by 0.01500 0.00000 0.00000
H1 0.01409 -0.00226 -0.00760
H2 -0.00257 0.00059 -0.00004
H3 0.00008 0.00017 0.00131
H4 0.01140 0.00279 0.00208
H5 0.00646 0.00004 -0.00001
H6 -0.00012 0.00108 0.00072
H7 0.00946 -0.00073 0.00037
H8 0.00070 -0.00042 -0.00044
H9 0.00501 -0.00013 0.00031
H10 0.00010 -0.00013 -0.00021
H11 0.00007 0.00167 0.00031
H12 -0.00034 0.00026 0.00151
H13 0.00004 0.00117 0.00006
H14 -0.00014 0.00020 0.00101
H15 0.00334 -0.00106 0.00104
H16 0.01275 0.00222 0.00611
H17 0.00015 -0.00016 0.00129
H18 0.01091 -0.00364 -0.00319
H19 -0.00189 0.00018 -0.00010
H20 -0.00022 -0.00134 -0.00025
H21 -0.00268 0.00036 -0.00095
H22 0.00033 0.00002 -0.00018
H23 -0.00202 0.00109 0.00101
H24 0.00103 -0.00029 0.00072
H25 0.00175 0.00002 0.00046
H26 0.00049 0.00044 0.00265
H27 -0.00002 0.00127 0.00034
H28 0.00019 -0.00024 0.00126
Mg1 0.00032 -0.00062 -0.00054
Mg2 0.00367 -0.01181 -0.00867
Mg3 0.00263 0.00278 0.01056
Mg4 0.00097 -0.00784 0.00760
Mg5 -0.00078 -0.00088 0.00029
Mg6 0.00430 0.01150 0.00631
Mg7 0.00240 -0.00278 -0.00942
Mg8 0.00090 0.00488 -0.00624
S1 0.00320 0.00140 -0.00099
S2 -0.00350 -0.00152 0.00023
S3 -0.00254 -0.00011 -0.00059
S4 0.00936 -0.00088 -0.00022
Ca1 -0.00047 -0.00063 -0.00196
Ca2 0.00017 0.00093 -0.00227
Ca3 -0.12538 0.00298 0.00147
Ca4 0.00033 -0.00087 -0.00410
Ca5 0.00097 -0.00582 0.00091
Ca6 0.00010 -0.00014 -0.00191
Ca7 -0.00047 0.00139 -0.00203
Ca8 0.03399 0.00073 0.00023
Ca9 0.00070 -0.00173 0.00123
Ca10 0.00078 0.00585 0.00052

Ca3 moved by -0.01500 0.00000 0.00000
H1 -0.01319 0.00266 0.00619
H2 0.00247 0.00049 -0.00007
H3 -0.00009 -0.00008 0.00118
H4 -0.01088 -0.00368 -0.00268
H5 -0.00642 0.00023 0.00007
H6 -0.00014 -0.00119 -0.00058
H7 -0.01030 -0.00095 0.00043
H8 -0.00088 0.00170 0.00051
H9 -0.00474 0.00038 0.00090
H10 0.00030 0.00006 -0.00019
H11 -0.00056 -0.00195 -0.00090
H12 0.00058 0.00071 0.00162
H13 -0.00004 0.00059 -0.00004
H14 0.00015 -0.00028 0.00111
H15 -0.00322 0.00142 0.00040
H16 -0.01377 -0.00232 -0.00718
H17 0.00023 0.00007 0.00130
H18 -0.01162 0.00329 0.00174
H19 0.00226 -0.00012 -0.00028
H20 0.00016 0.00086 0.00108
H21 0.00336 0.00028 -0.00086
H22 -0.00077 -0.00009 -0.00013
H23 0.00154 0.00129 0.00005
H24 -0.00135 -0.00029 0.00053
H25 -0.00083 0.00062 0.00055
H26 -0.00057 0.00002 0.00254
H27 -0.00036 0.00173 0.00041
H28 0.00022 0.00033 0.00138
Mg1 -0.00082 -0.00052 -0.00040
Mg2 -0.00445 0.01186 0.00541
Mg3 -0.00220 -0.00174 -0.00960
Mg4 -0.00115 0.00326 -0.00431
Mg5 0.00078 -0.00147 -0.00005
Mg6 -0.00326 -0.01153 -0.00746
Mg7 -0.00260 0.00150 0.01051
Mg8 -0.00139 -0.00522 0.00795
S1 -0.00315 0.00140 -0.00040
S2 0.00208 -0.00163 -0.00007
S3 0.00304 0.00025 -0.00115
S4 -0.00776 -0.00063 -0.00016
Ca1 -0.00023 -0.00061 -0.00135
Ca2 -0.00089 0.00122 -0.00269
Ca3 0.12438 -0.00136 -0.00019
Ca4 0.00002 -0.00183 0.00128
Ca5 -0.00182 0.00560 -0.00015
Ca6 -0.00014 -0.00038 -0.00218
Ca7 0.00113 0.00123 -0.00176
Ca8 -0.03316 0.00096 0.00033
Ca9 -0.00060 -0.00076 -0.00420
Ca10 0.00064 -0.00541 0.00151

Ca3 moved by 0.00303 0.01469 0.00000
H1 0.00274 0.00778 -0.00177
H2 -0.00044 0.00196 -0.00072
H3 0.00016 -0.00066 0.00173
H4 0.00722 0.00831 0.00152
H5 0.00107 0.01083 -0.00216
H6 0.00066 0.00030 -0.00106
H7 0.00136 0.00076 -0.00034
H8 -0.00081 -0.00374 0.00016
H9 0.00128 0.00596 0.00053
H10 0.00160 -0.00222 0.00091
H11 0.00077 -0.00215 0.00039
H12 -0.00008 0.00139 0.00121
H13 -0.00013 0.00021 0.00043
H14 0.00053 -0.00002 0.00033
H15 -0.00073 0.00472 0.00101
H16 0.00262 0.00840 0.00131
H17 0.00005 -0.00085 0.00161
H18 -0.00267 0.00712 0.00012
H19 -0.00004 -0.00014 0.00071
H20 -0.00078 -0.00054 -0.00065
H21 -0.00016 0.00029 -0.00223
H22 -0.00177 -0.00316 0.00083
H23 -0.00046 -0.00060 0.00159
H24 -0.00002 0.00075 0.00303
H25 0.00056 -0.00228 0.00219
H26 0.00017 0.00141 0.00208
H27 0.00000 0.00092 0.00094
H28 -0.00010 0.00017 0.00094
Mg1 -0.00069 -0.00167 -0.00128
Mg2 -0.01085 0.00677 0.00461
Mg3 0.00334 -0.00189 0.00880
Mg4 -0.00448 0.00234 -0.00362
Mg5 0.00041 0.00406 -0.00585
Mg6 0.01216 0.01170 0.00800
Mg7 -0.00215 -0.00383 0.00489
Mg8 0.00449 0.00607 -0.00766
S1 0.00042 -0.00206 -0.00647
S2 -0.00128 0.00045 0.00091
S3 -0.00026 -0.00129 -0.00261
S4 0.00245 0.00500 -0.00216
Ca1 -0.00138 0.00088 -0.00158
Ca2 0.00001 0.00330 -0.00262
Ca3 -0.02352 -0.08554 -0.00696
Ca4 0.00096 -0.00312 -0.00061
Ca5 -0.00572 0.00774 0.00204
Ca6 0.00098 0.00181 -0.00285
Ca7 -0.00012 0.00364 -0.00089
Ca8 0.00716 -0.00732 -0.00139
Ca9 -0.00057 -0.00398 0.00103
Ca10 0.00608 0.01203 0.00164

Ca3 moved by -0.00303 -0.01469 0.00000
H1 -0.00259 -0.00717 0.00106
H2 0.00034 -0.00088 0.00060
H3 -0.00016 0.00074 0.00077
H4 -0.00704 -0.00940 -0.00229
H5 -0.00102 -0.00932 0.00183
H6 -0.00091 -0.00042 0.00121
H7 -0.00225 -0.00339 0.00070
H8 0.00063 0.00499 -0.00009
H9 -0.00159 -0.00542 0.00062
H10 -0.00119 0.00214 -0.00130
H11 -0.00126 0.00184 -0.00098
H12 0.00032 -0.00041 0.00191
H13 0.00014 0.00153 -0.00042
H14 -0.00051 -0.00007 0.00178
H15 0.00104 -0.00442 0.00044
H16 -0.00303 -0.00832 -0.00179
H17 0.00033 0.00075 0.00099
H18 0.00275 -0.00797 -0.00196
H19 0.00040 0.00021 -0.00108
H20 0.00072 0.00005 0.00148
H21 0.00084 0.00036 0.00043
H22 0.00131 0.00308 -0.00113
H23 -0.00002 0.00297 -0.00053
H24 -0.00029 -0.00131 -0.00176
H25 0.00036 0.00297 -0.00123
H26 -0.00025 -0.00093 0.00310
H27 -0.00038 0.00207 -0.00020
H28 0.00051 -0.00007 0.00169
Mg1 0.00020 0.00052 0.00037
Mg2 0.01012 -0.00667 -0.00787
Mg3 -0.00290 0.00281 -0.00789
Mg4 0.00440 -0.00688 0.00695
Mg5 -0.00042 -0.00632 0.00605
Mg6 -0.01127 -0.01185 -0.00925
Mg7 0.00198 0.00243 -0.00390
Mg8 -0.00511 -0.00640 0.00945
S1 -0.00036 0.00483 0.00498
S2 -0.00014 -0.00361 -0.00074
S3 0.00076 0.00144 0.00086
S4 -0.00087 -0.00650 0.00194
Ca1 0.00066 -0.00209 -0.00172
Ca2 -0.00074 -0.00113 -0.00236
Ca3 0.02275 0.08699 0.00848
Ca4 -0.00061 0.00041 -0.00219
Ca5 0.00480 -0.00788 -0.00131
Ca6 -0.00100 -0.00232 -0.00121
Ca7 0.00077 -0.00101 -0.00290
Ca8 -0.00632 0.00901 0.00202
Ca9 0.00067 0.00147 -0.00396
Ca10 -0.00457 -0.01147 0.00036

Ca3 moved by 0.00279 0.00334 0.01435
H1 -0.00579 0.00425 0.01361
H2 -0.00043 0.00185 -0.00133
H3 0.00012 0.00028 0.00049
H4 0.00572 0.00273 0.00848
H5 0.00110 0.00004 0.00586
H6 0.00033 -0.00066 -0.00160
H7 0.00134 -0.00287 0.00530
H8 -0.00077 -0.00044 0.00096
H9 0.00235 -0.00004 0.00777
H10 0.00013 -0.00009 -0.00033
H11 0.00064 -0.00082 0.00121
H12 0.00083 -0.00042 -0.00044
H13 0.00085 0.00167 -0.00065
H14 -0.00006 0.00061 -0.00057
H15 -0.00051 0.00030 0.00796
H16 0.01017 0.00467 0.01556
H17 0.00010 0.00082 -0.00011
H18 -0.00166 0.00182 0.00709
H19 -0.00013 -0.00018 0.00119
H20 -0.00057 -0.00124 -0.00196
H21 -0.00016 -0.00060 -0.00023
H22 -0.00020 -0.00068 -0.00032
H23 -0.00035 0.00072 0.00159
H24 -0.00001 0.00171 -0.00332
H25 0.00057 0.00086 0.00186
H26 -0.00072 -0.00077 -0.00009
H27 -0.00098 0.00247 -0.00005
H28 0.00043 0.00079 0.00000
Mg1 -0.00055 -0.00229 -0.00025
Mg2 -0.00893 0.00786 -0.00123
Mg3 0.01006 0.00583 0.01108
Mg4 0.00400 -0.00765 -0.00037
Mg5 0.00021 -0.00603 0.00158
Mg6 0.01004 0.01169 0.00267
Mg7 -0.00886 0.00378 0.00690
Mg8 -0.00484 -0.00384 -0.00316
S1 0.00045 -0.00326 -0.00441
S2 -0.00092 -0.00092 0.00078
S3 -0.00021 -0.00081 -0.00193
S4 0.00235 -0.00082 0.00920
Ca1 -0.00145 -0.00028 -0.00040
Ca2 -0.00232 0.00137 0.00161
Ca3 -0.02235 -0.02585 -0.09472
Ca4 -0.00254 -0.00034 0.00473
Ca5 -0.00073 0.00213 -0.00184
Ca6 0.00109 -0.00195 0.00093
Ca7 0.00235 0.00174 0.00300
Ca8 0.00658 -0.00272 -0.00686
Ca9 0.00300 0.00005 0.00716
Ca10 0.00122 0.00551 -0.00241

Ca3 moved by -0.00279 -0.00334 -0.01435
H1 0.00658 -0.00377 -0.01480
H2 0.00033 -0.00077 0.00120
H3 -0.00013 -0.00019 0.00200
H4 -0.00565 -0.00389 -0.00925
H5 -0.00106 0.00028 -0.00582
H6 -0.00059 0.00054 0.00172
H7 -0.00221 0.00081 -0.00478
H8 0.00059 0.00172 -0.00088
H9 -0.00276 0.00068 -0.00663
H10 0.00027 0.00003 -0.00008
H11 -0.00114 0.00053 -0.00180
H12 -0.00057 0.00139 0.00355
H13 -0.00084 0.00009 0.00066
H14 0.00009 -0.00069 0.00269
H15 0.00123 0.00040 -0.00661
H16 -0.01161 -0.00488 -0.01695
H17 0.00028 -0.00092 0.00269
H18 0.00176 -0.00266 -0.00888
H19 0.00050 0.00026 -0.00156
H20 0.00051 0.00076 0.00277
H21 0.00083 0.00124 -0.00158
H22 -0.00024 0.00061 -0.00001
H23 -0.00013 0.00165 -0.00051
H24 -0.00032 -0.00235 0.00466
H25 0.00035 -0.00021 -0.00082
H26 0.00064 0.00123 0.00528
H27 0.00059 0.00054 0.00080
H28 -0.00004 -0.00069 0.00264
Mg1 0.00004 0.00115 -0.00064
Mg2 0.00816 -0.00773 -0.00191
Mg3 -0.00938 -0.00472 -0.00999
Mg4 -0.00415 0.00306 0.00359
Mg5 -0.00020 0.00376 -0.00131
Mg6 -0.00908 -0.01178 -0.00375
Mg7 0.00849 -0.00505 -0.00579
Mg8 0.00433 0.00354 0.00477
S1 -0.00038 0.00597 0.00298
S2 -0.00050 -0.00224 -0.00059
S3 0.00071 0.00096 0.00021
S4 -0.00073 -0.00094 -0.00837
Ca1 0.00073 -0.00094 -0.00291
Ca2 0.00158 0.00079 -0.00655
Ca3 0.02163 0.02817 0.09567
Ca4 0.00299 -0.00238 -0.00759
Ca5 -0.00012 -0.00240 0.00255
Ca6 -0.00111 0.00144 -0.00503
Ca7 -0.00168 0.00087 -0.00675
Ca8 -0.00577 0.00441 0.00750
Ca9 -0.00302 -0.00258 -0.01016
Ca10 0.00020 -0.00512 0.00438

Ca4 moved by 0.01500 0.00000 0.00000
H1 0.00609 0.00065 -0.00504
H2 0.00960 0.00176 0.00335
H3 0.00032 -0.00041 0.00100
H4 0.00027 -0.00057 -0.00049
H5 -0.00009 0.00108 0.00160
H6 0.00547 -0.00138 0.00018
H7 -0.00046 -0.00107 0.00076
H8 -0.00030 0.00097 -0.00002
H9 0.00031 0.00014 0.00109
H10 -0.00055 0.00011 -0.00025
H11 -0.00002 -0.00031 -0.00040
H12 0.01789 -0.00648 -0.00450
H13 -0.00033 0.00080 0.00033
H14 -0.00418 -0.00180 0.00144
H15 -0.00032 0.00015 0.00048
H16 -0.00353 -0.00003 0.00078
H17 0.00018 0.00126 0.00098
H18 -0.00024 -0.00055 -0.00092
H19 0.00023 -0.00155 -0.00195
H20 -0.00212 -0.00009 0.00063
H21 -0.00041 0.00242 -0.00261
H22 0.00044 -0.00036 -0.00023
H23 -0.00035 0.00132 0.00052
H24 0.00841 -0.00154 0.00174
H25 0.00062 0.00017 0.00016
H26 0.01325 0.00451 0.00671
H27 0.00021 0.00127 0.00038
H28 0.00867 0.00374 0.00210
Mg1 0.00127 0.00793 -0.00042
Mg2 -0.00382 0.00053 -0.00258
Mg3 0.00171 0.00170 0.00879
Mg4 -0.00014 -0.00259 0.00162
Mg5 0.00035 -0.00691 -0.00210
Mg6 0.00253 0.00040 -0.00069
Mg7 0.00160 -0.00236 -0.00762
Mg8 -0.00040 0.00029 0.00087
S1 -0.00258 0.00133 -0.00067
S2 0.00283 -0.00149 -0.00012
S3 0.00685 -0.00017 -0.00056
S4 -0.00177 -0.00089 -0.00033
Ca1 0.00128 0.00556 -0.00563
Ca2 0.00097 -0.00558 -0.00293
Ca3 -0.00028 0.00137 -0.00265
Ca4 -0.10924 -0.00292 -0.00062
Ca5 0.00058 -0.00028 0.00078
Ca6 0.00198 -0.00673 0.00348
Ca7 0.00140 0.00827 -0.00132
Ca8 0.00124 -0.00026 0.00547
Ca9 0.03496 -0.00167 -0.00134
Ca10 -0.00036 0.00030 0.00078

Ca4 moved by -0.01500 0.00000 0.00000
H1 -0.00568 0.00003 0.00407
H2 -0.00893 -0.00036 -0.00296
H3 -0.00031 0.00050 0.00150
H4 -0.00059 -0.00079 -0.00046
H5 0.00012 -0.00074 -0.00159
H6 -0.00577 0.00134 -0.00006
H7 -0.00039 -0.00067 -0.00001
H8 0.00012 0.00030 0.00009
H9 -0.00069 0.00050 0.00005
H10 0.00096 -0.00018 -0.00016
H11 -0.00047 0.00004 -0.00019
H12 -0.01665 0.00685 0.00708
H13 0.00033 0.00094 -0.00030
H14 0.00412 0.00166 0.00067
H15 0.00100 0.00054 0.00090
H16 0.00318 0.00015 -0.00130
H17 0.00020 -0.00134 0.00161
H18 0.00038 -0.00029 -0.00090
H19 0.00014 0.00163 0.00158
H20 0.00206 -0.00037 0.00021
H21 0.00111 -0.00174 0.00077
H22 -0.00089 0.00030 -0.00007
H23 -0.00013 0.00106 0.00053
H24 -0.00945 0.00149 -0.00042
H25 0.00030 0.00046 0.00086
H26 -0.01420 -0.00451 -0.00203
H27 -0.00059 0.00173 0.00037
H28 -0.00840 -0.00376 0.00059
Mg1 -0.00177 -0.00901 -0.00044
Mg2 0.00296 -0.00030 -0.00065
Mg3 -0.00131 -0.00077 -0.00791
Mg4 -0.00006 -0.00194 0.00167
Mg5 -0.00034 0.00457 0.00231
Mg6 -0.00141 -0.00034 -0.00036
Mg7 -0.00176 0.00098 0.00863
Mg8 -0.00007 -0.00056 0.00083
S1 0.00263 0.00149 -0.00067
S2 -0.00425 -0.00167 0.00028
S3 -0.00632 0.00026 -0.00116
S4 0.00336 -0.00065 0.00006
Ca1 -0.00201 -0.00672 0.00226
Ca2 -0.00171 0.00772 -0.00209
Ca3 -0.00059 -0.00017 0.00354
Ca4 0.10941 0.00038 -0.00135
Ca5 -0.00145 0.00003 -0.00004
Ca6 -0.00198 0.00628 -0.00760
Ca7 -0.00073 -0.00569 -0.00250
Ca8 -0.00044 0.00201 -0.00481
Ca9 -0.03483 -0.00082 -0.00166
Ca10 0.00179 0.00011 0.00123

Ca4 moved by 0.00303 0.01469 0.00000
H1 0.00096 0.00703 -0.00247
H2 0.00147 0.00898 -0.00002
H3 -0.00113 -0.00494 0.00091
H4 0.00019 0.00035 -0.00044
H5 0.00025 -0.00019 -0.00100
H6 0.00110 0.00200 0.00015
H7 -0.00137 -0.00050 0.00169
H8 0.00019 -0.00058 -0.00004
H9 -0.00037 0.00058 0.00033
H10 0.00042 -0.00170 -0.00043
H11 -0.00041 -0.00137 0.00060
H12 -0.00280 0.00727 0.00305
H13 0.00025 -0.00079 0.00039
H14 -0.00105 -0.00157 0.00107
H15 0.00056 0.00050 0.00035
H16 -0.00159 0.00225 -0.00061
H17 0.00054 -0.00208 0.00158
H18 -0.00023 0.00049 -0.00109
H19 -0.00003 -0.00054 -0.00094
H20 -0.00044 -0.00070 0.00083
H21 0.00284 0.00096 0.00168
H22 -0.00021 -0.00331 -0.00128
H23 -0.00024 -0.00022 0.00096
H24 -0.00075 0.00861 0.00086
H25 0.00065 -0.00040 0.00107
H26 0.00851 0.00957 0.00541
H27 -0.00030 -0.00036 0.00156
H28 0.00669 0.02377 0.00011
Mg1 0.00718 0.01105 0.00455
Mg2 -0.00041 0.00502 -0.01548
Mg3 0.00181 -0.00212 0.00682
Mg4 0.00099 -0.00002 0.00101
Mg5 -0.00371 0.00453 0.00313
Mg6 0.00003 0.00060 -0.00104
Mg7 -0.00107 -0.00390 0.00373
Mg8 -0.00149 0.00217 0.00075
S1 -0.00038 0.00351 -0.00139
S2 0.00002 -0.00561 -0.00550
S3 0.00159 0.00497 0.00182
S4 0.00039 -0.00200 -0.00145
Ca1 0.00476 0.00682 -0.00863
Ca2 -0.00688 0.01015 -0.00036
Ca3 0.00005 -0.00111 0.00117
Ca4 -0.02358 -0.09655 0.00330
Ca5 0.00021 0.00132 0.00033
Ca6 -0.00741 0.00571 -0.00940
Ca7 0.00658 0.01396 0.00014
Ca8 0.00006 -0.00295 0.00423
Ca9 0.00741 -0.01007 -0.00338
Ca10 0.00012 0.00142 0.00136

Ca4 moved by -0.00303 -0.01469 0.00000
H1 -0.00061 -0.00640 0.00147
H2 -0.00144 -0.00771 -0.00001
H3 0.00115 0.00506 0.00158
H4 -0.00051 -0.00171 -0.00051
H5 -0.00021 0.00054 0.00102
H6 -0.00143 -0.00304 0.00027
H7 0.00054 -0.00125 -0.00095
H8 -0.00037 0.00185 0.00010
H9 -0.00001 0.00006 0.00082
H10 -0.00001 0.00163 0.00002
H11 -0.00009 0.00110 -0.00120
H12 0.00301 -0.00628 0.00011
H13 -0.00026 0.00254 -0.00037
H14 0.00102 0.00147 0.00104
H15 0.00011 0.00019 0.00105
H16 0.00117 -0.00214 0.00014
H17 -0.00016 0.00200 0.00101
H18 0.00036 -0.00133 -0.00073
H19 0.00039 0.00063 0.00058
H20 0.00039 0.00022 0.00001
H21 -0.00218 -0.00032 -0.00352
H22 -0.00024 0.00322 0.00097
H23 -0.00024 0.00262 0.00010
H24 0.00035 -0.00904 0.00043
H25 0.00027 0.00104 -0.00006
H26 -0.00900 -0.00927 -0.00045
H27 -0.00007 0.00337 -0.00081
H28 -0.00579 -0.02160 0.00233
Mg1 -0.00753 -0.01198 -0.00542
Mg2 -0.00042 -0.00493 0.01246
Mg3 -0.00143 0.00312 -0.00591
Mg4 -0.00120 -0.00452 0.00227
Mg5 0.00364 -0.00683 -0.00289
Mg6 0.00108 -0.00052 -0.00003
Mg7 0.00089 0.00259 -0.00265
Mg8 0.00103 -0.00247 0.00095
S1 0.00042 -0.00068 0.00000
S2 -0.00146 0.00249 0.00575
S3 -0.00107 -0.00480 -0.00355
S4 0.00120 0.00048 0.00120
Ca1 -0.00540 -0.00794 0.00526
Ca2 0.00621 -0.00809 -0.00463
Ca3 -0.00095 0.00231 -0.00035
Ca4 0.02388 0.09240 -0.00605
Ca5 -0.00107 -0.00157 0.00042
Ca6 0.00729 -0.00619 0.00524
Ca7 -0.00602 -0.01155 -0.00397
Ca8 0.00075 0.00468 -0.00363
Ca9 -0.00730 0.00757 0.00041
Ca10 0.00130 -0.00101 0.00067

Ca4 moved by 0.00279 0.00334 0.01435
H1 -0.00146 -0.00221 0.02813
H2 0.00429 0.00385 0.00941
H3 -0.00001 -0.00038 0.00235
H4 -0.00074 -0.00174 -0.00346
H5 0.00075 -0.00097 -0.00099
H6 0.00044 0.00147 0.00641
H7 0.00053 0.00110 -0.00054
H8 0.00004 0.00113 -0.00086
H9 -0.00043 0.00089 -0.00200
H10 0.00021 -0.00035 -0.00021
H11 -0.00030 0.00102 -0.00201
H12 -0.00537 0.00386 0.01021
H13 0.00019 0.00051 0.00053
H14 -0.00091 -0.00128 0.00346
H15 0.00043 0.00055 -0.00147
H16 -0.00033 0.00118 -0.00082
H17 0.00022 -0.00046 0.00207
H18 0.00069 -0.00158 -0.00318
H19 -0.00001 -0.00166 -0.00261
H20 -0.00066 -0.00045 0.00232
H21 -0.00170 0.00381 -0.00246
H22 -0.00028 -0.00099 -0.00007
H23 0.00024 0.00104 -0.00054
H24 0.00079 0.00189 0.00760
H25 0.00003 0.00106 -0.00022
H26 0.00765 0.00439 0.01089
H27 -0.00043 0.00158 0.00142
H28 0.00360 0.00331 0.00750
Mg1 0.00341 0.00932 -0.00077
Mg2 -0.00132 -0.01137 0.00502
Mg3 0.00774 0.00473 0.01007
Mg4 0.00128 -0.00300 0.00422
Mg5 -0.00227 0.00257 -0.00012
Mg6 0.00149 -0.00164 -0.00071
Mg7 -0.00748 0.00331 0.00694
Mg8 -0.00184 0.00052 0.00280
S1 -0.00019 0.00188 -0.00188
S2 -0.00009 -0.00723 -0.00499
S3 0.00131 0.00354 -0.00614
S4 0.00037 -0.00186 -0.00232
Ca1 -0.00343 -0.00435 -0.00430
Ca2 -0.00164 0.00357 -0.00538
Ca3 -0.00288 0.00161 0.00654
Ca4 -0.02019 -0.01841 -0.08470
Ca5 -0.00214 -0.00015 0.00475
Ca6 0.00421 -0.00711 -0.00435
Ca7 0.00186 0.00663 -0.00444
Ca8 0.00552 0.00198 0.01298
Ca9 0.00644 -0.00524 -0.00956
Ca10 0.00236 0.00015 0.00549

Ca4 moved by -0.00279 -0.00334 -0.01435
H1 0.00152 0.00253 -0.02707
H2 -0.00380 -0.00248 -0.00905
H3 0.00001 0.00048 0.00015
H4 0.00043 0.00038 0.00250
H5 -0.00069 0.00131 0.00101
H6 -0.00072 -0.00149 -0.00627
H7 -0.00137 -0.00283 0.00129
H8 -0.00022 0.00014 0.00093
H9 0.00006 -0.00027 0.00318
H10 0.00020 0.00029 -0.00018
H11 -0.00020 -0.00130 0.00142
H12 0.00568 -0.00291 -0.00705
H13 -0.00020 0.00124 -0.00052
H14 0.00092 0.00121 -0.00134
H15 0.00024 0.00014 0.00287
H16 -0.00007 -0.00107 0.00036
H17 0.00016 0.00039 0.00052
H18 -0.00057 0.00075 0.00137
H19 0.00037 0.00174 0.00225
H20 0.00059 -0.00003 -0.00148
H21 0.00235 -0.00310 0.00064
H22 -0.00017 0.00091 -0.00023
H23 -0.00073 0.00135 0.00160
H24 -0.00104 -0.00251 -0.00630
H25 0.00090 -0.00043 0.00123
H26 -0.00821 -0.00416 -0.00595
H27 0.00006 0.00141 -0.00069
H28 -0.00322 -0.00336 -0.00488
Mg1 -0.00382 -0.01039 -0.00018
Mg2 0.00044 0.01146 -0.00812
Mg3 -0.00754 -0.00385 -0.00932
Mg4 -0.00150 -0.00152 -0.00095
Mg5 0.00223 -0.00491 0.00029
Mg6 -0.00036 0.00172 -0.00037
Mg7 0.00745 -0.00471 -0.00598
Mg8 0.00140 -0.00082 -0.00111
S1 0.00024 0.00095 0.00048
S2 -0.00135 0.00419 0.00521
S3 -0.00083 -0.00334 0.00392
S4 0.00122 0.00033 0.00206
Ca1 0.00275 0.00310 0.00107
Ca2 0.00091 -0.00138 0.00042
Ca3 0.00200 -0.00044 -0.00565
Ca4 0.02057 0.01600 0.08008
Ca5 0.00128 -0.00010 -0.00402
Ca6 -0.00426 0.00663 0.00032
Ca7 -0.00122 -0.00402 0.00066
Ca8 -0.00460 -0.00026 -0.01220
Ca9 -0.00634 0.00277 0.00658
Ca10 -0.00093 0.00027 -0.00349

Ca5 moved by 0.01500 0.00000 0.00000
H1 -0.00057 0.00109 -0.00032
H2 0.00032 -0.00153 -0.00174
H3 0.00043 -0.00001 0.00173
H4 -0.00219 -0.00055 -0.00049
H5 0.00534 0.00070 -0.00066
H6 -0.00013 0.00018 -0.00022
H7 -0.00305 -0.00072 0.00024
H8 0.01183 0.00464 -0.00232
H9 -0.00053 0.00188 0.00080
H10 0.01005 -0.00004 0.00052
H11 0.00954 -0.00320 0.00088
H12 0.00116 0.00033 0.00137
H13 0.00021 0.00060 0.00015
H14 0.00055 -0.00042 0.00027
H15 0.00060 -0.00043 0.00038
H16 0.00031 0.00029 -0.00035
H17 0.00038 -0.00005 0.00091
H18 0.00620 -0.00044 -0.00078
H19 0.00947 0.00208 0.00168
H20 0.00009 -0.00070 0.00099
H21 0.00201 0.00001 -0.00101
H22 -0.00312 0.00031 -0.00013
H23 0.00795 0.00148 0.00072
H24 -0.00051 0.00028 0.00223
H25 -0.00194 0.00031 0.00062
H26 -0.00110 0.00031 0.00261
H27 -0.00016 0.00182 0.00031
H28 0.00022 0.00068 0.00205
Mg1 0.00006 -0.00099 0.00715
Mg2 0.00049 -0.00455 0.00151
Mg3 0.00469 0.00052 0.00029
Mg4 0.00063 -0.00673 -0.00272
Mg5 0.00386 -0.00154 -0.01241
Mg6 0.00103 0.00459 -0.00260
Mg7 -0.00514 -0.00057 0.00050
Mg8 -0.00046 0.00243 0.00334
S1 0.00449 0.00134 -0.00064
S2 -0.00045 -0.00267 0.00017
S3 0.00433 -0.00019 -0.00055
S4 0.00076 0.00015 -0.00018
Ca1 -0.00424 -0.00051 -0.00151
Ca2 -0.00052 0.00138 -0.00268
Ca3 0.00094 -0.00508 0.00113
Ca4 0.00118 -0.00090 -0.00349
Ca5 -0.10241 -0.00199 0.00475
Ca6 0.00348 -0.00016 -0.00229
Ca7 0.00073 0.00111 -0.00203
Ca8 0.00105 0.00687 0.00017
Ca9 -0.00104 -0.00188 0.00064
Ca10 0.03315 0.00044 0.00098

Ca5 moved by -0.01500 0.00000 0.00000
H1 0.00086 -0.00046 -0.00049
H2 -0.00041 0.00260 0.00162
H3 -0.00044 0.00010 0.00076
H4 0.00188 -0.00081 -0.00046
H5 -0.00476 -0.00060 0.00041
H6 -0.00012 -0.00030 0.00037
H7 0.00221 -0.00101 0.00051
H8 -0.01128 -0.00288 0.00206
H9 0.00015 -0.00123 0.00034
H10 -0.00964 -0.00004 -0.00087
H11 -0.01068 0.00343 -0.00162
H12 -0.00092 0.00066 0.00175
H13 -0.00021 0.00115 -0.00013
H14 -0.00054 0.00033 0.00185
H15 0.00009 0.00111 0.00102
H16 -0.00072 -0.00017 -0.00013
H17 0.00001 -0.00004 0.00167
H18 -0.00607 -0.00037 -0.00108
H19 -0.00982 -0.00238 -0.00246
H20 -0.00016 0.00022 -0.00017
H21 -0.00133 0.00064 -0.00078
H22 0.00268 -0.00038 -0.00018
H23 -0.00844 0.00088 0.00028
H24 0.00019 -0.00085 -0.00097
H25 0.00286 0.00031 0.00039
H26 0.00103 0.00015 0.00259
H27 -0.00023 0.00117 0.00044
H28 0.00019 -0.00058 0.00058
Mg1 -0.00057 -0.00019 -0.00812
Mg2 -0.00135 0.00472 -0.00467
Mg3 -0.00428 0.00045 0.00064
Mg4 -0.00080 0.00224 0.00601
Mg5 -0.00383 -0.00085 0.01250
Mg6 0.00010 -0.00452 0.00153
Mg7 0.00496 -0.00075 0.00045
Mg8 -0.00004 -0.00268 -0.00163
S1 -0.00415 0.00139 -0.00044
S2 -0.00098 -0.00047 0.00000
S3 -0.00412 0.00023 -0.00091
S4 0.00084 -0.00166 -0.00005
Ca1 0.00355 -0.00070 -0.00186
Ca2 -0.00022 0.00076 -0.00230
Ca3 -0.00185 0.00624 -0.00031
Ca4 -0.00085 -0.00179 0.00068
Ca5 0.10166 0.00155 -0.00304
Ca6 -0.00353 -0.00036 -0.00179
Ca7 -0.00007 0.00151 -0.00176
Ca8 -0.00022 -0.00519 0.00045
Ca9 0.00116 -0.00060 -0.00360
Ca10 -0.03175 -0.00001 0.00093

Ca5 moved by 0.00303 0.01469 0.00000
H1 0.00033 -0.00105 -0.00069
H2 -0.00008 -0.00100 -0.00125
H3 0.00021 0.00014 0.00117
H4 -0.00046 -0.00105 0.00028
H5 0.00048 0.00707 0.00017
H6 0.00016 -0.00039 0.00075
H7 -0.00023 -0.00319 0.00091
H8 0.00715 0.01096 -0.00169
H9 0.00024 -0.00162 0.00086
H10 0.00263 0.00740 -0.00086
H11 -0.00201 0.00806 -0.00014
H12 0.00017 -0.00016 0.00184
H13 -0.00085 0.00090 -0.00119
H14 -0.00008 0.00090 0.00153
H15 -0.00027 -0.00291 0.00066
H16 -0.00032 -0.00260 -0.00117
H17 0.00004 0.00015 0.00117
H18 0.00138 0.00451 -0.00091
H19 0.00471 0.00838 0.00119
H20 -0.00031 -0.00079 0.00127
H21 0.00028 -0.00368 0.00064
H22 -0.00140 0.00302 -0.00042
H23 0.00087 0.00914 0.00266
H24 -0.00026 -0.00022 0.00039
H25 0.00018 0.00065 -0.00070
H26 -0.00010 -0.00022 0.00263
H27 0.00071 0.00155 -0.00076
H28 0.00062 0.00074 0.00155
Mg1 0.00002 -0.00271 0.00463
Mg2 -0.00351 0.00485 -0.00424
Mg3 0.00073 0.00184 -0.00100
Mg4 -0.00602 0.00407 0.00555
Mg5 0.00013 -0.00600 0.00005
Mg6 0.00417 0.00632 -0.00357
Mg7 -0.00064 0.00579 -0.01187
Mg8 0.00482 0.00687 0.00414
S1 0.00067 0.00762 -0.00009
S2 -0.00162 -0.00614 0.00010
S3 0.00111 0.00575 -0.00008
S4 0.00179 -0.00250 0.00114
Ca1 -0.00138 -0.00256 0.00429
Ca2 -0.00009 0.00109 -0.00333
Ca3 -0.00572 0.00838 0.00190
Ca4 0.00022 0.00023 -0.00218
Ca5 -0.02277 -0.08064 -0.00359
Ca6 0.00085 -0.00199 -0.00184
Ca7 0.00009 0.00101 -0.00228
Ca8 0.00654 0.01187 0.00261
Ca9 0.00004 -0.00028 -0.00124
Ca10 0.00679 -0.00754 0.00103

Ca5 moved by -0.00303 -0.01469 0.00000
H1 -0.00003 0.00166 -0.00011
H2 -0.00001 0.00205 0.00114
H3 -0.00022 -0.00005 0.00132
H4 0.00015 -0.00033 -0.00124
H5 -0.00037 -0.00681 -0.00017
H6 -0.00040 0.00028 -0.00060
H7 -0.00061 0.00147 -0.00016
H8 -0.00674 -0.00929 0.00151
H9 -0.00061 0.00229 0.00028
H10 -0.00223 -0.00743 0.00050
H11 0.00133 -0.00818 -0.00046
H12 0.00008 0.00114 0.00130
H13 0.00085 0.00085 0.00121
H14 0.00009 -0.00098 0.00060
H15 0.00094 0.00359 0.00074
H16 -0.00011 0.00275 0.00072
H17 0.00035 -0.00024 0.00141
H18 -0.00128 -0.00643 -0.00067
H19 -0.00473 -0.00856 -0.00178
H20 0.00024 0.00032 -0.00043
H21 0.00041 0.00426 -0.00239
H22 0.00095 -0.00309 0.00011
H23 -0.00131 -0.00602 -0.00111
H24 -0.00006 -0.00036 0.00086
H25 0.00073 -0.00001 0.00172
H26 0.00003 0.00067 0.00258
H27 -0.00109 0.00144 0.00151
H28 -0.00022 -0.00064 0.00109
Mg1 -0.00052 0.00160 -0.00555
Mg2 0.00257 -0.00467 0.00106
Mg3 -0.00032 -0.00085 0.00191
Mg4 0.00578 -0.00856 -0.00223
Mg5 -0.00016 0.00367 0.00024
Mg6 -0.00293 -0.00623 0.00246
Mg7 0.00047 -0.00723 0.01305
Mg8 -0.00527 -0.00708 -0.00237
S1 -0.00071 -0.00482 -0.00134
S2 0.00020 0.00301 0.00007
S3 -0.00059 -0.00567 -0.00165
S4 -0.00020 0.00098 -0.00138
Ca1 0.00069 0.00132 -0.00763
Ca2 -0.00064 0.00105 -0.00166
Ca3 0.00489 -0.00726 -0.00105
Ca4 0.00012 -0.00291 -0.00066
Ca5 0.02198 0.08076 0.00380
Ca6 -0.00090 0.00146 -0.00225
Ca7 0.00058 0.00161 -0.00151
Ca8 -0.00583 -0.01030 -0.00198
Ca9 0.00008 -0.00219 -0.00177
Ca10 -0.00536 0.00794 0.00097

Ca5 moved by 0.00279 0.00334 0.01435
H1 0.00009 -0.00006 -0.00065
H2 -0.00016 -0.00094 -0.00175
H3 -0.00101 -0.00025 -0.00154
H4 -0.00052 -0.00062 0.00303
H5 0.00189 0.00061 0.00668
H6 -0.00052 0.00042 -0.00081
H7 -0.00031 -0.00058 0.00084
H8 0.00145 0.00268 0.00741
H9 -0.00003 0.00065 0.00158
H10 0.00132 0.00344 0.00516
H11 0.00251 0.00036 0.00760
H12 0.00014 0.00164 -0.00033
H13 -0.00061 -0.00014 -0.00150
H14 -0.00043 -0.00145 -0.00257
H15 0.00003 0.00003 0.00197
H16 -0.00012 -0.00093 -0.00060
H17 0.00162 0.00005 -0.00170
H18 0.00131 0.00089 0.00628
H19 0.00318 0.00234 0.00851
H20 0.00034 0.00018 -0.00034
H21 0.00044 0.00151 -0.00070
H22 -0.00088 0.00138 -0.00083
H23 0.00100 0.00548 0.00897
H24 -0.00001 -0.00120 -0.00123
H25 -0.00021 -0.00012 0.00209
H26 -0.00008 0.00137 0.00038
H27 0.00047 0.00060 -0.00097
H28 -0.00001 -0.00026 -0.00061
Mg1 0.00787 0.00334 0.01152
Mg2 0.00142 -0.00220 -0.00154
Mg3 0.00067 -0.00513 -0.00135
Mg4 -0.00469 0.00124 -0.00073
Mg5 -0.01151 0.00138 0.01162
Mg6 -0.00057 -0.00129 -0.00103
Mg7 -0.00067 -0.01085 0.00315
Mg8 0.00380 0.00390 0.00031
S1 0.00233 0.00298 0.00505
S2 -0.00098 -0.00261 -0.00086
S3 -0.00070 0.00133 0.00545
S4 0.00107 0.00039 0.00028
Ca1 -0.00078 0.00570 0.01413
Ca2 0.00005 -0.00196 0.00264
Ca3 -0.00096 0.00312 -0.00180
Ca4 0.00071 -0.00105 0.00247
Ca5 -0.01598 -0.02318 -0.08928
Ca6 0.00027 0.00348 0.00197
Ca7 -0.00002 0.00023 0.00023
Ca8 0.00183 0.00639 -0.00214
Ca9 -0.00057 -0.00077 0.00323
Ca10 0.00650 -0.00148 -0.00765

Ca5 moved by -0.00279 -0.00334 -0.01435
H1 0.00020 0.00068 -0.00015
H2 0.00007 0.00201 0.00163
H3 0.00100 0.00033 0.00403
H4 0.00021 -0.00072 -0.00396
H5 -0.00177 -0.00032 -0.00678
H6 0.00027 -0.00053 0.00096
H7 -0.00053 -0.00115 -0.00009
H8 -0.00172 -0.00144 -0.00736
H9 -0.00035 0.00001 -0.00043
H10 -0.00091 -0.00347 -0.00667
H11 -0.00297 -0.00063 -0.00818
H12 0.00010 -0.00065 0.00344
H13 0.00060 0.00188 0.00153
H14 0.00044 0.00136 0.00468
H15 0.00065 0.00065 -0.00057
H16 -0.00029 0.00107 0.00013
H17 -0.00123 -0.00014 0.00428
H18 -0.00118 -0.00169 -0.00810
H19 -0.00328 -0.00252 -0.00924
H20 -0.00040 -0.00065 0.00116
H21 0.00025 -0.00085 -0.00111
H22 0.00043 -0.00144 0.00051
H23 -0.00145 -0.00254 -0.00751
H24 -0.00031 0.00063 0.00248
H25 0.00112 0.00075 -0.00106
H26 0.00001 -0.00091 0.00482
H27 -0.00084 0.00239 0.00172
H28 0.00042 0.00036 0.00324
Mg1 -0.00855 -0.00455 -0.01266
Mg2 -0.00228 0.00238 -0.00161
Mg3 -0.00024 0.00606 0.00228
Mg4 0.00450 -0.00575 0.00399
Mg5 0.01172 -0.00373 -0.01158
Mg6 0.00168 0.00135 -0.00002
Mg7 0.00046 0.00939 -0.00212
Mg8 -0.00429 -0.00414 0.00138
S1 -0.00187 -0.00028 -0.00587
S2 -0.00045 -0.00053 0.00104
S3 0.00099 -0.00126 -0.00692
S4 0.00053 -0.00188 -0.00051
Ca1 0.00006 -0.00675 -0.01714
Ca2 -0.00078 0.00411 -0.00761
Ca3 0.00005 -0.00191 0.00264
Ca4 -0.00038 -0.00164 -0.00528
Ca5 0.01537 0.02276 0.09045
Ca6 -0.00030 -0.00399 -0.00603
Ca7 0.00068 0.00240 -0.00402
Ca8 -0.00102 -0.00469 0.00279
Ca9 0.00069 -0.00172 -0.00619
Ca10 -0.00507 0.00190 0.00960

Ca6 moved by 0.01500 0.00000 0.00000
H1 0.00006 0.00018 -0.00077
H2 -0.00299 0.00061 0.00003
H3 -0.00238 0.00005 0.00119
H4 0.00157 -0.00053 -0.00064
H5 0.00010 0.00011 -0.00047
H6 -0.00053 0.00020 -0.00006
H7 -0.00028 -0.00099 0.00036
H8 0.00025 0.00081 -0.00001
H9 -0.00008 0.00025 0.00060
H10 0.00063 0.00084 0.00021
H11 -0.00008 -0.00049 -0.00036
H12 -0.00108 0.00068 0.00138
H13 0.01806 -0.00998 0.00401
H14 -0.00836 -0.00148 0.00797
H15 0.00026 0.00031 0.00071
H16 -0.00028 0.00011 0.00013
H17 0.00687 0.00000 0.00147
H18 -0.00134 -0.00052 -0.00070
H19 0.00006 0.00006 0.00033
H20 0.00027 -0.00047 0.00050
H21 0.00023 0.00042 -0.00086
H22 0.00056 -0.00093 -0.00060
H23 -0.00264 0.00140 0.00060
H24 0.00366 -0.00026 0.00046
H25 0.00943 -0.00011 0.00057
H26 0.00124 0.00005 0.00281
H27 0.01784 0.01161 -0.00406
H28 -0.00793 0.00152 -0.00559
Mg1 0.00629 -0.00054 -0.00058
Mg2 -0.00027 0.00007 -0.00152
Mg3 -0.00631 0.00006 0.00022
Mg4 0.00263 0.00436 -0.00753
Mg5 -0.00482 -0.00120 0.00027
Mg6 0.00039 0.00003 -0.00065
Mg7 0.00571 -0.00055 0.00062
Mg8 0.00382 -0.00719 0.00940
S1 0.01350 0.01091 0.00623
S2 -0.00405 0.00037 -0.00020
S3 0.01553 -0.01085 -0.00923
S4 0.00411 -0.00253 0.00005
Ca1 0.03141 -0.00099 -0.00144
Ca2 0.00197 -0.00562 -0.00588
Ca3 -0.00035 0.00158 0.00131
Ca4 0.00213 -0.00929 0.00448
Ca5 0.00308 0.00003 -0.00005
Ca6 -0.10916 0.00227 0.00002
Ca7 0.00208 0.00861 0.00159
Ca8 0.00033 0.00013 -0.00037
Ca9 0.00188 0.00659 -0.00725
Ca10 -0.00300 0.00030 0.00129

Ca6 moved by -0.01500 0.00000 0.00000
H1 0.00023 0.00045 -0.00004
H2 0.00288 0.00048 -0.00017
H3 0.00237 0.00001 0.00132
H4 -0.00189 -0.00081 -0.00030
H5 -0.00006 0.00024 0.00049
H6 0.00028 -0.00031 0.00021
H7 -0.00055 -0.00076 0.00039
H8 -0.00043 0.00045 0.00008
H9 -0.00030 0.00040 0.00055
H10 -0.00024 -0.00092 -0.00062
H11 -0.00041 0.00021 -0.00024
H12 0.00133 0.00030 0.00176
H13 -0.01918 0.01265 -0.00422
H14 0.00827 0.00141 -0.00590
H15 0.00042 0.00038 0.00068
H16 -0.00013 0.00001 -0.00061
H17 -0.00649 -0.00012 0.00103
H18 0.00147 -0.00033 -0.00115
H19 0.00030 0.00001 -0.00069
H20 -0.00033 0.00002 0.00033
H21 0.00045 0.00024 -0.00094
H22 -0.00099 0.00084 0.00029
H23 0.00216 0.00097 0.00045
H24 -0.00397 -0.00023 0.00069
H25 -0.00850 0.00073 0.00056
H26 -0.00131 0.00040 0.00239
H27 -0.01713 -0.00778 0.00453
H28 0.00845 -0.00142 0.00817
Mg1 -0.00678 -0.00056 -0.00029
Mg2 -0.00058 0.00010 -0.00165
Mg3 0.00671 0.00091 0.00073
Mg4 -0.00279 -0.00879 0.01077
Mg5 0.00482 -0.00116 -0.00017
Mg6 0.00072 0.00006 -0.00042
Mg7 -0.00588 -0.00079 0.00036
Mg8 -0.00432 0.00702 -0.00775
S1 -0.01407 -0.00868 -0.00805
S2 0.00263 -0.00348 0.00035
S3 -0.01437 0.01035 0.00700
S4 -0.00250 0.00102 -0.00029
Ca1 -0.03212 -0.00010 -0.00195
Ca2 -0.00269 0.00782 0.00089
Ca3 -0.00058 -0.00038 -0.00048
Ca4 -0.00183 0.00653 -0.00727
Ca5 -0.00393 -0.00030 0.00080
Ca6 0.10910 -0.00372 -0.00231
Ca7 -0.00144 -0.00592 -0.00539
Ca8 0.00052 0.00158 0.00102
Ca9 -0.00173 -0.00915 0.00431
Ca10 0.00442 0.00013 0.00075

Ca6 moved by 0.00303 0.01469 0.00000
H1 0.00023 -0.00050 0.00029
H2 -0.00063 0.00036 0.00043
H3 -0.00037 0.00165 0.00053
H4 -0.00009 -0.00233 -0.00125
H5 0.00015 0.00049 -0.00019
H6 -0.00009 -0.00092 -0.00010
H7 -0.00049 -0.00119 0.00074
H8 0.00031 0.00157 -0.00015
H9 -0.00065 -0.00010 0.00143
H10 0.00156 0.00133 -0.00161
H11 -0.00067 0.00074 -0.00030
H12 0.00017 -0.00179 0.00201
H13 -0.00766 0.01016 -0.00112
H14 -0.00373 0.00352 0.00323
H15 0.00085 -0.00014 0.00154
H16 -0.00032 -0.00083 0.00050
H17 0.00157 0.01597 0.01309
H18 0.00006 -0.00207 -0.00127
H19 0.00001 0.00026 -0.00105
H20 -0.00019 -0.00213 0.00003
H21 0.00043 0.00000 -0.00090
H22 -0.00129 0.00098 -0.00157
H23 -0.00062 0.00280 0.00120
H24 0.00059 0.00895 -0.00434
H25 0.00207 0.00589 0.00030
H26 -0.00011 -0.00494 0.00368
H27 0.01397 0.01432 -0.00283
H28 0.00045 0.00440 0.00064
Mg1 0.00109 -0.00247 -0.00161
Mg2 -0.00026 0.00050 -0.00186
Mg3 0.00083 0.01291 0.00398
Mg4 0.00834 0.00184 -0.00853
Mg5 -0.00099 -0.00725 0.00595
Mg6 0.00032 0.00053 -0.00033
Mg7 -0.00094 0.00712 0.00060
Mg8 -0.00791 0.00300 -0.00573
S1 0.01366 0.01516 0.00807
S2 -0.00078 -0.00537 0.00052
S3 -0.00884 0.01255 0.00555
S4 0.00097 -0.01140 0.00364
Ca1 0.00583 -0.00834 -0.00285
Ca2 -0.00670 0.00821 0.00161
Ca3 -0.00032 0.00284 -0.00166
Ca4 -0.00575 0.00434 -0.00765
Ca5 0.00037 -0.00184 0.00448
Ca6 -0.01932 -0.10904 -0.01751
Ca7 0.00804 0.01269 0.00345
Ca8 0.00029 0.00202 -0.00018
Ca9 0.00664 0.00820 -0.00981
Ca10 -0.00010 -0.00265 0.00693

Ca6 moved by -0.00303 -0.01469 0.00000
H1 0.00006 0.00111 -0.00109
H2 0.00053 0.00069 -0.00053
H3 0.00037 -0.00154 0.00197
H4 -0.00024 0.00097 0.00031
H5 -0.00011 -0.00014 0.00022
H6 -0.00018 0.00082 0.00024
H7 -0.00034 -0.00056 0.00001
H8 -0.00049 -0.00030 0.00022
H9 0.00026 0.00075 -0.00028
H10 -0.00116 -0.00140 0.00122
H11 0.00018 -0.00101 -0.00030
H12 0.00008 0.00276 0.00110
H13 0.00745 -0.00837 0.00113
H14 0.00370 -0.00368 -0.00108
H15 -0.00016 0.00084 -0.00014
H16 -0.00009 0.00094 -0.00098
H17 -0.00120 -0.01539 -0.00970
H18 0.00008 0.00121 -0.00056
H19 0.00036 -0.00019 0.00069
H20 0.00014 0.00169 0.00079
H21 0.00025 0.00066 -0.00089
H22 0.00084 -0.00104 0.00127
H23 0.00014 -0.00043 -0.00015
H24 -0.00089 -0.00959 0.00588
H25 -0.00113 -0.00519 0.00065
H26 0.00003 0.00553 0.00146
H27 -0.01341 -0.01080 0.00338
H28 0.00000 -0.00431 0.00203
Mg1 -0.00159 0.00131 0.00066
Mg2 -0.00059 -0.00033 -0.00130
Mg3 -0.00034 -0.01210 -0.00320
Mg4 -0.00840 -0.00638 0.01169
Mg5 0.00098 0.00487 -0.00585
Mg6 0.00079 -0.00045 -0.00074
Mg7 0.00069 -0.00844 0.00040
Mg8 0.00735 -0.00335 0.00738
S1 -0.01443 -0.01306 -0.01005
S2 -0.00065 0.00228 -0.00035
S3 0.00963 -0.01258 -0.00750
S4 0.00067 0.00972 -0.00375
Ca1 -0.00654 0.00715 -0.00042
Ca2 0.00588 -0.00602 -0.00652
Ca3 -0.00059 -0.00164 0.00244
Ca4 0.00619 -0.00699 0.00493
Ca5 -0.00124 0.00158 -0.00376
Ca6 0.01896 0.10833 0.01328
Ca7 -0.00724 -0.00999 -0.00713
Ca8 0.00054 -0.00030 0.00080
Ca9 -0.00668 -0.01073 0.00704
Ca10 0.00154 0.00310 -0.00492

Ca6 moved by 0.00279 0.00334 0.01435
H1 -0.00014 0.00128 -0.00178
H2 -0.00057 0.00225 -0.00212
H3 -0.00049 -0.00114 0.00261
H4 0.00018 -0.00199 -0.00210
H5 -0.00012 -0.00047 -0.00271
H6 -0.00020 -0.00021 -0.00041
H7 -0.00052 -0.00050 -0.00121
H8 -0.00065 0.00058 -0.00208
H9 0.00030 0.00079 -0.00026
H10 0.00154 -0.00017 -0.00237
H11 0.00066 -0.00004 -0.00220
H12 -0.00015 -0.00062 0.00453
H13 0.00368 0.00071 0.00845
H14 0.00398 0.00094 0.00303
H15 -0.00029 0.00106 -0.00019
H16 0.00002 0.00097 -0.00162
H17 0.00160 0.01230 0.02140
H18 -0.00025 -0.00121 -0.00231
H19 0.00035 -0.00019 -0.00207
H20 -0.00001 -0.00191 -0.00005
H21 0.00051 0.00057 -0.00178
H22 -0.00130 -0.00049 -0.00267
H23 -0.00073 0.00199 0.00098
H24 0.00058 0.00067 0.01218
H25 0.00195 0.00052 0.00893
H26 0.00023 0.00089 0.00552
H27 0.00255 0.00484 0.00766
H28 -0.00689 0.00165 0.00069
Mg1 0.00088 0.00148 0.00412
Mg2 -0.00087 -0.00077 0.00033
Mg3 -0.00140 0.00764 -0.00035
Mg4 -0.00837 -0.00899 0.00341
Mg5 -0.00064 0.00412 0.02707
Mg6 0.00108 -0.00036 0.00198
Mg7 0.00141 0.00484 0.00082
Mg8 0.00867 -0.00942 0.00427
S1 0.01154 0.01220 0.01258
S2 -0.00150 -0.00308 0.00175
S3 -0.00740 0.00793 0.01033
S4 0.00163 -0.00106 0.00366
Ca1 0.00555 -0.00436 -0.00950
Ca2 -0.00490 0.00694 -0.00392
Ca3 -0.00028 0.00042 0.00322
Ca4 0.00439 -0.00943 -0.00347
Ca5 0.00000 -0.00024 0.00524
Ca6 -0.01832 -0.04011 -0.12012
Ca7 0.00579 0.00927 -0.00225
Ca8 0.00027 0.00117 0.00260
Ca9 -0.00351 -0.00612 -0.00598
Ca10 0.00013 0.00488 0.01618

Ca6 moved by -0.00279 -0.00334 -0.01435
H1 0.00044 -0.00066 0.00098
H2 0.00046 -0.00118 0.00200
H3 0.00048 0.00122 -0.00009
H4 -0.00051 0.00064 0.00115
H5 0.00016 0.00083 0.00274
H6 -0.00006 0.00010 0.00056
H7 -0.00032 -0.00125 0.00196
H8 0.00047 0.00068 0.00214
H9 -0.00068 -0.00015 0.00140
H10 -0.00113 0.00009 0.00196
H11 -0.00115 -0.00025 0.00160
H12 0.00040 0.00161 -0.00141
H13 -0.00357 0.00099 -0.00837
H14 -0.00397 -0.00102 -0.00084
H15 0.00097 -0.00037 0.00159
H16 -0.00044 -0.00085 0.00115
H17 -0.00123 -0.01127 -0.01770
H18 0.00038 0.00037 0.00047
H19 0.00002 0.00028 0.00170
H20 -0.00006 0.00145 0.00089
H21 0.00017 0.00008 -0.00001
H22 0.00084 0.00041 0.00235
H23 0.00025 0.00038 0.00007
H24 -0.00089 -0.00151 -0.01015
H25 -0.00107 0.00046 -0.00881
H26 -0.00030 -0.00041 -0.00033
H27 -0.00303 -0.00189 -0.00689
H28 0.00730 -0.00154 0.00205
Mg1 -0.00135 -0.00263 -0.00504
Mg2 0.00002 0.00096 -0.00350
Mg3 0.00183 -0.00673 0.00127
Mg4 0.00821 0.00451 -0.00011
Mg5 0.00060 -0.00634 -0.02618
Mg6 0.00003 0.00046 -0.00305
Mg7 -0.00161 -0.00621 0.00016
Mg8 -0.00920 0.00927 -0.00260
S1 -0.01220 -0.01003 -0.01434
S2 0.00007 -0.00006 -0.00159
S3 0.00817 -0.00802 -0.01216
S4 -0.00003 -0.00044 -0.00390
Ca1 -0.00626 0.00317 0.00620
Ca2 0.00417 -0.00477 -0.00108
Ca3 -0.00064 0.00078 -0.00239
Ca4 -0.00406 0.00671 0.00064
Ca5 -0.00086 -0.00002 -0.00449
Ca6 0.01876 0.03901 0.11498
Ca7 -0.00511 -0.00656 -0.00155
Ca8 0.00058 0.00054 -0.00196
Ca9 0.00364 0.00366 0.00301
Ca10 0.00131 -0.00453 -0.01447

Ca7 moved by 0.01500 0.00000 0.00000
H1 0.00055 -0.00114 -0.00150
H2 -0.00070 0.00068 -0.00001
H3 0.01532 -0.00688 0.00284
H4 0.00083 -0.00076 -0.00045
H5 0.00015 0.00025 -0.00002
H6 0.01019 0.00232 0.00372
H7 0.00189 -0.00098 0.00030
H8 -0.00012 0.00025 0.00063
H9 0.00107 0.00036 0.00053
H10 -0.00275 0.00009 0.00016
H11 -0.00007 -0.00001 -0.00074
H12 -0.00195 0.00055 0.00153
H13 -0.00218 0.00104 -0.00014
H14 -0.00179 0.00168 0.00148
H15 -0.00100 0.00038 0.00087
H16 -0.00037 0.00130 0.00074
H17 0.00939 0.00299 0.00054
H18 -0.00105 -0.00044 -0.00076
H19 0.00038 -0.00028 0.00007
H20 0.00974 -0.00238 -0.00302
H21 -0.00303 0.00044 -0.00094
H22 0.00635 -0.00026 0.00051
H23 -0.00037 0.00205 0.00100
H24 0.00034 -0.00172 0.00068
H25 0.00073 -0.00054 0.00016
H26 0.00649 0.00033 0.00247
H27 0.00564 0.00152 -0.00014
H28 0.00199 0.00150 0.00141
Mg1 0.00097 -0.00562 0.00441
Mg2 0.00104 0.00186 0.00560
Mg3 -0.00557 0.00060 0.00069
Mg4 -0.00444 -0.00221 0.00200
Mg5 0.00138 0.00463 -0.00623
Mg6 0.00192 -0.00172 -0.00776
Mg7 0.00522 -0.00050 0.00021
Mg8 0.00479 -0.00030 0.00060
S1 -0.00065 0.00245 -0.00055
S2 0.00673 -0.00072 -0.00373
S3 0.00098 -0.00109 -0.00055
S4 0.00534 -0.00094 0.00036
Ca1 0.00254 -0.00812 -0.00644
Ca2 0.03430 0.00061 -0.00236
Ca3 -0.00126 0.00032 0.00274
Ca4 0.00124 0.00489 -0.00144
Ca5 -0.00002 -0.00046 0.00001
Ca6 0.00174 0.00715 0.00157
Ca7 -0.11567 0.00322 0.00129
Ca8 0.00108 0.00134 -0.00208
Ca9 0.00213 -0.00825 -0.00126
Ca10 0.00054 0.00051 0.00102

Ca7 moved by -0.01500 0.00000 0.00000
H1 -0.00027 0.00176 0.00070
H2 0.00059 0.00039 -0.00011
H3 -0.01435 0.00626 -0.00013
H4 -0.00115 -0.00062 -0.00050
H5 -0.00012 0.00010 0.00004
H6 -0.00978 -0.00211 -0.00315
H7 -0.00273 -0.00077 0.00044
H8 -0.00006 0.00101 -0.00056
H9 -0.00146 0.00030 0.00063
H10 0.00315 -0.00015 -0.00055
H11 -0.00043 -0.00027 0.00015
H12 0.00219 0.00041 0.00159
H13 0.00218 0.00072 0.00015
H14 0.00182 -0.00177 0.00065
H15 0.00168 0.00031 0.00052
H16 -0.00003 -0.00118 -0.00122
H17 -0.00976 -0.00362 0.00222
H18 0.00119 -0.00039 -0.00107
H19 -0.00001 0.00035 -0.00043
H20 -0.01049 0.00223 0.00429
H21 0.00371 0.00022 -0.00083
H22 -0.00681 0.00017 -0.00082
H23 -0.00010 0.00034 0.00005
H24 -0.00065 0.00115 0.00057
H25 0.00018 0.00118 0.00085
H26 -0.00656 0.00011 0.00275
H27 -0.00602 0.00153 0.00094
H28 -0.00157 -0.00139 0.00123
Mg1 -0.00144 0.00445 -0.00533
Mg2 -0.00186 -0.00168 -0.00876
Mg3 0.00598 0.00036 0.00030
Mg4 0.00424 -0.00235 0.00134
Mg5 -0.00141 -0.00703 0.00647
Mg6 -0.00085 0.00182 0.00670
Mg7 -0.00540 -0.00083 0.00079
Mg8 -0.00527 0.00001 0.00106
S1 0.00069 0.00036 -0.00084
S2 -0.00774 -0.00232 0.00346
S3 -0.00047 0.00120 -0.00121
S4 -0.00406 -0.00047 -0.00093
Ca1 -0.00322 0.00683 0.00311
Ca2 -0.03499 0.00151 -0.00253
Ca3 0.00034 0.00089 -0.00192
Ca4 -0.00089 -0.00753 -0.00136
Ca5 -0.00083 0.00021 0.00074
Ca6 -0.00178 -0.00773 -0.00567
Ca7 0.11598 -0.00006 -0.00583
Ca8 -0.00023 0.00037 0.00270
Ca9 -0.00202 0.00582 -0.00169
Ca10 0.00088 -0.00010 0.00099

Ca7 moved by 0.00303 0.01469 0.00000
H1 0.00000 -0.00108 -0.00112
H2 0.00056 -0.00182 0.00018
H3 -0.00571 0.00954 0.00033
H4 -0.00012 -0.00161 -0.00020
H5 -0.00072 -0.00067 0.00095
H6 0.00523 0.00857 0.00288
H7 0.00000 -0.00092 -0.00216
H8 -0.00046 0.00187 0.00035
H9 -0.00014 0.00061 0.00041
H10 -0.00059 0.00028 0.00142
H11 -0.00009 0.00086 -0.00060
H12 -0.00012 -0.00009 0.00210
H13 -0.00055 0.00208 -0.00122
H14 0.00074 -0.00145 0.00146
H15 0.00035 0.00076 0.00119
H16 0.00004 -0.00078 -0.00055
H17 0.00615 0.00918 0.00065
H18 -0.00001 -0.00103 -0.00098
H19 0.00097 -0.00098 0.00087
H20 -0.00137 0.00753 0.00175
H21 -0.00039 0.00002 -0.00239
H22 0.00090 -0.00133 0.00637
H23 0.00080 0.00218 -0.00028
H24 -0.00050 -0.00436 -0.00026
H25 -0.00070 0.00114 -0.00063
H26 0.00119 0.00419 0.00331
H27 0.00112 0.01070 0.00392
H28 0.00188 -0.00669 0.00237
Mg1 -0.00592 0.00407 -0.00324
Mg2 0.00140 -0.00098 0.00345
Mg3 -0.00042 0.00783 -0.01246
Mg4 -0.00096 -0.00588 0.00746
Mg5 0.00629 0.00546 -0.00576
Mg6 -0.00067 -0.00197 0.00132
Mg7 0.00062 0.00125 -0.00087
Mg8 0.00084 -0.00433 0.00136
S1 0.00119 -0.00110 0.00074
S2 0.00208 0.00648 -0.00195
S3 -0.00096 -0.00391 -0.00010
S4 0.00113 0.00611 0.00006
Ca1 -0.00740 0.00595 0.00340
Ca2 0.00699 -0.00664 -0.00231
Ca3 -0.00054 0.00285 0.00079
Ca4 0.00727 0.01131 0.00007
Ca5 -0.00054 -0.00045 -0.00072
Ca6 0.00737 0.01104 0.00305
Ca7 -0.02141 -0.08397 -0.01249
Ca8 0.00048 0.00333 -0.00031
Ca9 -0.00604 0.00682 0.00029
Ca10 0.00075 0.00001 -0.00191

Ca7 moved by -0.00303 -0.01469 0.00000
H1 0.00028 0.00171 0.00030
H2 -0.00068 0.00291 -0.00032
H3 0.00589 -0.00950 0.00223
H4 -0.00020 0.00025 -0.00076
H5 0.00076 0.00102 -0.00094
H6 -0.00511 -0.00846 -0.00250
H7 -0.00083 -0.00082 0.00289
H8 0.00029 -0.00060 -0.00028
H9 -0.00025 0.00004 0.00073
H10 0.00100 -0.00035 -0.00181
H11 -0.00040 -0.00114 0.00000
H12 0.00036 0.00108 0.00102
H13 0.00054 -0.00033 0.00124
H14 -0.00073 0.00134 0.00067
H15 0.00033 -0.00007 0.00021
H16 -0.00045 0.00091 0.00007
H17 -0.00642 -0.00975 0.00208
H18 0.00015 0.00020 -0.00085
H19 -0.00061 0.00106 -0.00124
H20 0.00128 -0.00801 -0.00094
H21 0.00107 0.00064 0.00060
H22 -0.00139 0.00117 -0.00669
H23 -0.00127 0.00021 0.00134
H24 0.00019 0.00376 0.00151
H25 0.00161 -0.00050 0.00164
H26 -0.00123 -0.00266 0.00171
H27 -0.00153 -0.00826 -0.00379
H28 -0.00155 0.00698 0.00024
Mg1 0.00554 -0.00520 0.00239
Mg2 -0.00222 0.00114 -0.00663
Mg3 0.00081 -0.00675 0.01320
Mg4 0.00076 0.00134 -0.00415
Mg5 -0.00642 -0.00786 0.00607
Mg6 0.00177 0.00203 -0.00241
Mg7 -0.00079 -0.00261 0.00188
Mg8 -0.00131 0.00405 0.00032
S1 -0.00115 0.00393 -0.00212
S2 -0.00349 -0.00959 0.00205
S3 0.00148 0.00403 -0.00164
S4 0.00055 -0.00761 -0.00023
Ca1 0.00682 -0.00722 -0.00682
Ca2 -0.00773 0.00879 -0.00266
Ca3 -0.00037 -0.00165 0.00006
Ca4 -0.00684 -0.01388 -0.00288
Ca5 -0.00031 0.00020 0.00146
Ca6 -0.00757 -0.01171 -0.00726
Ca7 0.02223 0.08619 0.00936
Ca8 0.00036 -0.00162 0.00097
Ca9 0.00610 -0.00922 -0.00327
Ca10 0.00067 0.00040 0.00393

Ca7 moved by 0.00279 0.00334 0.01435
H1 -0.00013 -0.00121 -0.00184
H2 -0.00006 0.00014 0.00027
H3 0.00260 0.00024 0.00811
H4 -0.00006 0.00004 -0.00238
H5 0.00117 0.00108 -0.00120
H6 0.00642 0.00383 0.00945
H7 0.00001 -0.00389 -0.00559
H8 0.00073 0.00099 -0.00177
H9 -0.00052 -0.00040 -0.00198
H10 -0.00029 0.00022 0.00039
H11 -0.00084 0.00003 -0.00241
H12 -0.00014 0.00067 0.00452
H13 -0.00027 0.00017 0.00126
H14 -0.00020 0.00007 0.00229
H15 0.00060 -0.00051 -0.00163
H16 0.00014 -0.00104 -0.00123
H17 0.00235 0.00240 0.00727
H18 -0.00010 0.00052 -0.00327
H19 -0.00088 0.00073 -0.00139
H20 -0.00314 0.00290 0.00851
H21 -0.00032 -0.00052 -0.00309
H22 0.00124 0.00567 -0.00240
H23 0.00060 0.00038 -0.00104
H24 -0.00006 -0.00073 0.00137
H25 -0.00050 -0.00074 -0.00166
H26 0.00108 0.00099 0.01063
H27 0.00073 0.00724 0.00992
H28 0.00073 -0.00042 0.00434
Mg1 0.00364 -0.00474 -0.00105
Mg2 0.00615 0.00363 0.00780
Mg3 -0.00053 -0.00920 0.00268
Mg4 -0.00061 0.00253 0.01593
Mg5 -0.00483 -0.00422 -0.00161
Mg6 -0.00538 0.00284 0.00573
Mg7 0.00058 -0.00616 -0.00019
Mg8 0.00051 0.00350 0.00493
S1 0.00040 0.00197 -0.00086
S2 -0.00443 -0.00089 0.01045
S3 -0.00011 -0.00071 -0.00095
S4 0.00413 0.00079 0.00688
Ca1 -0.00533 0.00499 -0.00296
Ca2 0.00619 -0.00053 -0.01101
Ca3 -0.00072 0.00211 0.00548
Ca4 0.00249 0.00429 -0.00419
Ca5 -0.00053 -0.00060 0.00231
Ca6 0.00525 0.00780 -0.00240
Ca7 -0.01762 -0.02901 -0.07759
Ca8 0.00063 0.00132 0.00345
Ca9 -0.00165 0.00191 -0.00391
Ca10 0.00086 -0.00049 0.00564

Ca7 moved by -0.00279 -0.00334 -0.01435
H1 0.00041 0.00183 0.00105
H2 -0.00004 0.00092 -0.00038
H3 -0.00266 -0.00013 -0.00563
H4 -0.00027 -0.00142 0.00143
H5 -0.00114 -0.00073 0.00122
H6 -0.00606 -0.00362 -0.00893
H7 -0.00083 0.00207 0.00620
H8 -0.00089 0.00029 0.00184
H9 0.00011 0.00104 0.00313
H10 0.00070 -0.00029 -0.00077
H11 0.00033 -0.00030 0.00181
H12 0.00038 0.00029 -0.00142
H13 0.00027 0.00159 -0.00126
H14 0.00021 -0.00016 -0.00016
H15 0.00011 0.00119 0.00301
H16 -0.00053 0.00116 0.00076
H17 -0.00193 -0.00249 -0.00469
H18 0.00023 -0.00136 0.00145
H19 0.00125 -0.00065 0.00103
H20 0.00286 -0.00329 -0.00758
H21 0.00100 0.00119 0.00133
H22 -0.00167 -0.00580 0.00225
H23 -0.00107 0.00200 0.00208
H24 -0.00026 0.00015 -0.00011
H25 0.00141 0.00139 0.00265
H26 -0.00114 -0.00054 -0.00543
H27 -0.00113 -0.00496 -0.00992
H28 -0.00033 0.00051 -0.00171
Mg1 -0.00412 0.00359 0.00010
Mg2 -0.00676 -0.00337 -0.01087
Mg3 0.00096 0.01029 -0.00177
Mg4 0.00044 -0.00724 -0.01290
Mg5 0.00483 0.00187 0.00178
Mg6 0.00629 -0.00271 -0.00677
Mg7 -0.00078 0.00487 0.00119
Mg8 -0.00101 -0.00381 -0.00325
S1 -0.00036 0.00083 -0.00053
S2 0.00326 -0.00220 -0.01061
S3 0.00062 0.00083 -0.00082
S4 -0.00296 -0.00218 -0.00772
Ca1 0.00464 -0.00625 -0.00034
Ca2 -0.00692 0.00267 0.00609
Ca3 -0.00020 -0.00086 -0.00466
Ca4 -0.00214 -0.00696 0.00135
Ca5 -0.00033 0.00034 -0.00157
Ca6 -0.00532 -0.00841 -0.00167
Ca7 0.01799 0.03196 0.07527
Ca8 0.00021 0.00040 -0.00283
Ca9 0.00176 -0.00441 0.00093
Ca10 0.00056 0.00087 -0.00363

Ca8 moved by 0.01500 0.00000 0.00000
H1 -0.00108 -0.00068 -0.00388
H2 0.00555 0.00041 0.00010
H3 0.00003 -0.00008 0.00118
H4 0.00939 -0.00314 -0.00351
H5 -0.00279 0.00026 0.00004
H6 0.00058 -0.00116 -0.00045
H7 -0.00398 -0.00096 0.00040
H8 -0.00041 0.00170 0.00048
H9 0.00585 0.00228 -0.00007
H10 0.00076 -0.00001 -0.00017
H11 0.00016 -0.00194 -0.00082
H12 0.00067 0.00064 0.00159
H13 0.00009 0.00069 -0.00005
H14 0.00034 -0.00018 0.00097
H15 0.00558 -0.00064 0.00112
H16 -0.00033 0.00098 0.00268
H17 0.00025 0.00007 0.00131
H18 0.01015 0.00233 0.00236
H19 0.00698 -0.00014 -0.00026
H20 0.00078 0.00084 0.00095
H21 0.00979 0.00032 -0.00083
H22 -0.00027 -0.00003 -0.00015
H23 0.00117 0.00125 0.00011
H24 -0.00123 -0.00028 0.00053
H25 -0.00094 0.00063 0.00051
H26 -0.00035 0.00008 0.00256
H27 -0.00024 0.00164 0.00043
H28 0.00042 0.00022 0.00151
Mg1 -0.00206 -0.00053 -0.00037
Mg2 0.00329 0.01285 0.00392
Mg3 0.00157 -0.00061 -0.00715
Mg4 0.00040 0.00116 -0.00276
Mg5 0.00082 -0.00145 -0.00007
Mg6 0.00401 -0.01251 -0.00598
Mg7 0.00106 0.00035 0.00803
Mg8 0.00049 -0.00311 0.00599
S1 -0.00280 0.00140 -0.00037
S2 0.00473 -0.00161 -0.00011
S3 0.00293 0.00022 -0.00118
S4 -0.00218 -0.00066 -0.00001
Ca1 -0.00028 -0.00061 -0.00138
Ca2 -0.00095 0.00122 -0.00263
Ca3 0.03312 0.00051 0.00040
Ca4 0.00102 -0.00187 0.00382
Ca5 0.00020 0.00608 0.00031
Ca6 -0.00012 -0.00037 -0.00217
Ca7 0.00098 0.00123 -0.00178
Ca8 -0.09621 -0.00024 0.00057
Ca9 0.00057 -0.00073 -0.00677
Ca10 0.00248 -0.00583 0.00109

Ca8 moved by -0.01500 0.00000 0.00000
H1 0.00089 0.00120 0.00289
H2 -0.00565 0.00059 -0.00006
H3 -0.00004 0.00017 0.00132
H4 -0.01042 0.00214 0.00299
H5 0.00283 0.00005 -0.00003
H6 -0.00084 0.00106 0.00060
H7 0.00315 -0.00081 0.00034
H8 0.00023 -0.00044 -0.00041
H9 -0.00676 -0.00202 0.00138
H10 -0.00034 -0.00006 -0.00023
H11 -0.00065 0.00168 0.00023
H12 -0.00043 0.00032 0.00153
H13 -0.00009 0.00107 0.00007
H14 -0.00032 0.00010 0.00115
H15 -0.00443 0.00099 0.00041
H16 0.00041 -0.00098 -0.00337
H17 0.00013 -0.00015 0.00128
H18 -0.00932 -0.00280 -0.00374
H19 -0.00661 0.00019 -0.00005
H20 -0.00084 -0.00131 -0.00012
H21 -0.00911 0.00038 -0.00090
H22 -0.00020 -0.00005 -0.00016
H23 -0.00165 0.00114 0.00094
H24 0.00091 -0.00030 0.00073
H25 0.00186 0.00001 0.00050
H26 0.00029 0.00038 0.00263
H27 -0.00013 0.00136 0.00032
H28 -0.00002 -0.00012 0.00113
Mg1 0.00157 -0.00066 -0.00050
Mg2 -0.00419 -0.01284 -0.00713
Mg3 -0.00118 0.00162 0.00807
Mg4 -0.00061 -0.00571 0.00603
Mg5 -0.00082 -0.00087 0.00027
Mg6 -0.00286 0.01244 0.00487
Mg7 -0.00121 -0.00165 -0.00699
Mg8 -0.00095 0.00280 -0.00430
S1 0.00284 0.00144 -0.00098
S2 -0.00615 -0.00153 0.00019
S3 -0.00243 -0.00011 -0.00058
S4 0.00377 -0.00085 -0.00022
Ca1 -0.00041 -0.00063 -0.00193
Ca2 0.00022 0.00094 -0.00234
Ca3 -0.03403 0.00062 0.00054
Ca4 -0.00067 -0.00082 -0.00668
Ca5 -0.00107 -0.00629 0.00046
Ca6 0.00007 -0.00015 -0.00193
Ca7 -0.00032 0.00138 -0.00201
Ca8 0.09710 0.00255 -0.00092
Ca9 -0.00047 -0.00176 0.00375
Ca10 -0.00104 0.00628 0.00095

Ca8 moved by 0.00303 0.01469 0.00000
H1 -0.00251 0.00673 -0.00260
H2 0.00103 0.00994 -0.00033
H3 -0.00010 -0.00097 0.00173
H4 -0.00212 0.00693 0.00057
H5 -0.00046 0.00008 0.00076
H6 -0.00151 -0.00046 -0.00143
H7 -0.00103 -0.00146 -0.00070
H8 0.00033 -0.00196 0.00012
H9 0.00245 0.00764 0.00071
H10 -0.00139 -0.00304 0.00109
H11 -0.00066 -0.00424 -0.00029
H12 0.00029 0.00198 0.00162
H13 0.00014 0.00025 0.00036
H14 -0.00018 -0.00010 0.00110
H15 0.00088 0.00657 0.00148
H16 0.00206 0.00693 -0.00098
H17 0.00030 -0.00075 0.00190
H18 0.00600 0.00813 0.00146
H19 0.00147 0.00965 -0.00160
H20 0.00156 -0.00037 -0.00093
H21 0.00223 0.00648 -0.00170
H22 0.00167 -0.00223 0.00112
H23 -0.00028 -0.00088 0.00140
H24 -0.00031 0.00044 0.00022
H25 0.00053 -0.00121 0.00112
H26 -0.00017 0.00138 0.00197
H27 -0.00033 0.00081 0.00075
H28 0.00032 -0.00013 0.00113
Mg1 -0.00023 0.00565 -0.01182
Mg2 0.01198 0.01410 0.00481
Mg3 -0.00096 -0.00253 0.00367
Mg4 0.00235 0.00293 -0.00341
Mg5 -0.00025 -0.00155 -0.00077
Mg6 -0.01013 0.00883 0.00420
Mg7 0.00152 -0.00318 0.00648
Mg8 -0.00248 0.00296 -0.00332
S1 -0.00054 0.00045 -0.00250
S2 0.00042 0.00172 0.00257
S3 0.00092 -0.00210 -0.00534
S4 0.00019 0.00143 0.00104
Ca1 0.00042 0.00111 -0.00225
Ca2 -0.00097 0.00409 -0.00056
Ca3 0.00622 -0.00757 -0.00133
Ca4 -0.00077 -0.00504 0.00186
Ca5 0.00566 0.01108 0.00260
Ca6 -0.00076 0.00103 -0.00191
Ca7 0.00094 0.00367 -0.00205
Ca8 -0.02036 -0.09723 -0.00473
Ca9 0.00124 -0.00407 -0.00079
Ca10 -0.00463 0.00808 0.00353

Ca8 moved by -0.00303 -0.01469 0.00000
H1 0.00278 -0.00622 0.00178
H2 -0.00114 -0.00883 0.00030
H3 0.00010 0.00105 0.00077
H4 0.00177 -0.00831 -0.00155
H5 0.00048 0.00027 -0.00075
H6 0.00125 0.00035 0.00157
H7 0.00019 -0.00031 0.00144
H8 -0.00051 0.00320 -0.00005
H9 -0.00337 -0.00749 0.00060
H10 0.00179 0.00296 -0.00148
H11 0.00017 0.00395 -0.00030
H12 -0.00005 -0.00101 0.00150
H13 -0.00015 0.00149 -0.00034
H14 0.00020 0.00003 0.00103
H15 -0.00004 -0.00607 -0.00004
H16 -0.00249 -0.00684 0.00050
H17 0.00008 0.00066 0.00069
H18 -0.00550 -0.00878 -0.00307
H19 -0.00108 -0.00831 0.00097
H20 -0.00163 -0.00012 0.00175
H21 -0.00159 -0.00672 -0.00052
H22 -0.00211 0.00214 -0.00142
H23 -0.00021 0.00329 -0.00038
H24 0.00000 -0.00101 0.00103
H25 0.00040 0.00184 -0.00010
H26 0.00010 -0.00091 0.00322
H27 -0.00005 0.00218 0.00000
H28 0.00008 0.00022 0.00149
Mg1 -0.00028 -0.00666 0.01077
Mg2 -0.01312 -0.01422 -0.00816
Mg3 0.00136 0.00347 -0.00279
Mg4 -0.00263 -0.00749 0.00672
Mg5 0.00025 -0.00080 0.00098
Mg6 0.01139 -0.00884 -0.00535
Mg7 -0.00168 0.00182 -0.00546
Mg8 0.00206 -0.00324 0.00503
S1 0.00058 0.00239 0.00114
S2 -0.00186 -0.00490 -0.00244
S3 -0.00041 0.00219 0.00349
S4 0.00141 -0.00294 -0.00127
Ca1 -0.00109 -0.00234 -0.00104
Ca2 0.00023 -0.00193 -0.00442
Ca3 -0.00714 0.00875 0.00216
Ca4 0.00111 0.00235 -0.00464
Ca5 -0.00641 -0.01115 -0.00183
Ca6 0.00069 -0.00154 -0.00218
Ca7 -0.00028 -0.00105 -0.00174
Ca8 0.02147 0.09938 0.00606
Ca9 -0.00113 0.00159 -0.00216
Ca10 0.00599 -0.00757 -0.00151

Ca8 moved by 0.00279 0.00334 0.01435
H1 -0.00373 0.00061 0.00252
H2 0.00091 0.00035 0.01350
H3 -0.00009 0.00093 -0.00033
H4 -0.00316 0.00195 0.00667
H5 -0.00039 0.00008 0.00175
H6 -0.00076 -0.00138 -0.00219
H7 -0.00105 -0.00202 0.00243
H8 0.00021 -0.00005 0.00115
H9 -0.00134 0.00074 0.00669
H10 0.00010 -0.00068 0.00017
H11 -0.00049 -0.00075 0.00119
H12 -0.00037 -0.00068 -0.00135
H13 -0.00065 0.00171 -0.00077
H14 0.00138 0.00184 -0.00165
H15 0.00333 0.00070 0.00720
H16 0.00295 0.00088 0.00426
H17 0.00029 0.00024 0.00068
H18 0.00690 0.00330 0.00740
H19 0.00136 0.00245 0.00762
H20 0.00089 -0.00129 -0.00100
H21 0.00203 0.00267 0.00522
H22 0.00009 -0.00004 0.00019
H23 -0.00006 0.00188 0.00101
H24 -0.00030 0.00062 -0.00058
H25 0.00026 0.00007 0.00106
H26 0.00048 -0.00079 0.00010
H27 0.00044 0.00207 -0.00049
H28 -0.00121 0.00185 -0.00158
Mg1 -0.00024 -0.01082 0.00230
Mg2 0.00776 0.01167 -0.00192
Mg3 -0.00624 0.00361 0.00708
Mg4 -0.00295 -0.00435 -0.00084
Mg5 -0.00017 -0.00275 -0.00059
Mg6 -0.00602 0.00669 -0.00316
Mg7 0.00663 0.00280 0.01003
Mg8 0.00345 -0.00417 0.00078
S1 -0.00053 0.00009 -0.00301
S2 0.00006 0.00233 -0.00876
S3 0.00087 -0.00374 -0.00499
S4 0.00023 -0.00007 -0.00051
Ca1 0.00050 -0.00226 0.00110
Ca2 0.00163 0.00222 0.00241
Ca3 0.00574 -0.00292 -0.00678
Ca4 0.00496 0.00058 0.01096
Ca5 0.00092 0.00554 -0.00212
Ca6 -0.00088 -0.00032 0.00046
Ca7 -0.00174 0.00168 0.00172
Ca8 -0.01735 -0.02700 -0.07209
Ca9 -0.00460 0.00042 0.00797
Ca10 -0.00009 0.00351 -0.00090

Ca8 moved by -0.00279 -0.00334 -0.01435
H1 0.00381 -0.00008 -0.00358
H2 -0.00103 0.00101 -0.01498
H3 0.00008 -0.00084 0.00282
H4 0.00271 -0.00326 -0.00757
H5 0.00042 0.00027 -0.00174
H6 0.00049 0.00128 0.00232
H7 0.00021 0.00027 -0.00170
H8 -0.00039 0.00131 -0.00108
H9 0.00101 -0.00005 -0.00560
H10 0.00032 0.00062 -0.00058
H11 -0.00001 0.00046 -0.00178
H12 0.00060 0.00164 0.00448
H13 0.00064 0.00005 0.00079
H14 -0.00136 -0.00191 0.00378
H15 -0.00263 -0.00003 -0.00579
H16 -0.00336 -0.00077 -0.00483
H17 0.00009 -0.00033 0.00190
H18 -0.00625 -0.00387 -0.00891
H19 -0.00098 -0.00246 -0.00802
H20 -0.00095 0.00082 0.00182
H21 -0.00137 -0.00257 -0.00732
H22 -0.00054 -0.00003 -0.00051
H23 -0.00042 0.00051 0.00006
H24 -0.00002 -0.00120 0.00183
H25 0.00067 0.00056 -0.00003
H26 -0.00054 0.00125 0.00508
H27 -0.00080 0.00093 0.00124
H28 0.00160 -0.00175 0.00421
Mg1 -0.00023 0.00974 -0.00323
Mg2 -0.00867 -0.01164 -0.00120
Mg3 0.00649 -0.00258 -0.00611
Mg4 0.00273 -0.00019 0.00406
Mg5 0.00015 0.00041 0.00082
Mg6 0.00712 -0.00663 0.00214
Mg7 -0.00661 -0.00405 -0.00886
Mg8 -0.00388 0.00383 0.00088
S1 0.00057 0.00275 0.00167
S2 -0.00145 -0.00545 0.00906
S3 -0.00035 0.00378 0.00317
S4 0.00137 -0.00145 0.00030
Ca1 -0.00117 0.00102 -0.00440
Ca2 -0.00235 -0.00006 -0.00734
Ca3 -0.00662 0.00412 0.00761
Ca4 -0.00469 -0.00325 -0.01394
Ca5 -0.00174 -0.00577 0.00283
Ca6 0.00081 -0.00019 -0.00455
Ca7 0.00238 0.00094 -0.00548
Ca8 0.01787 0.02888 0.07444
Ca9 0.00476 -0.00288 -0.01106
Ca10 0.00150 -0.00312 0.00289

Ca9 moved by 0.01500 0.00000 0.00000
H1 -0.00340 0.00049 -0.00157
H2 0.00878 -0.00032 -0.00281
H3 -0.00028 0.00034 0.00139
H4 -0.00047 -0.00076 -0.00044
H5 -0.00009 -0.00074 -0.00163
H6 -0.00233 0.00003 -0.00014
H7 -0.00068 -0.00068 -0.00004
H8 0.00016 0.00039 -0.00003
H9 -0.00083 0.00045 0.00030
H10 0.00098 0.00000 0.00002
H11 -0.00047 -0.00003 -0.00007
H12 0.01762 0.00722 0.00751
H13 0.00039 0.00105 -0.00048
H14 0.00873 -0.00443 0.00030
H15 0.00087 0.00058 0.00065
H16 0.00548 -0.00033 0.00425
H17 0.00056 -0.00120 0.00170
H18 0.00048 -0.00032 -0.00093
H19 0.00029 0.00164 0.00160
H20 0.00558 0.00099 0.00027
H21 -0.00034 -0.00173 0.00082
H22 -0.00099 0.00013 -0.00026
H23 -0.00008 0.00107 0.00053
H24 0.00912 0.00148 -0.00051
H25 0.00035 0.00045 0.00085
H26 0.01477 -0.00495 -0.00247
H27 -0.00056 0.00164 0.00056
H28 -0.00388 0.00177 0.00098
Mg1 0.00149 -0.00892 -0.00043
Mg2 0.00167 -0.00036 -0.00120
Mg3 0.00196 -0.00067 -0.00766
Mg4 -0.00024 -0.00190 0.00150
Mg5 0.00021 0.00442 0.00236
Mg6 -0.00281 -0.00031 0.00021
Mg7 0.00161 0.00089 0.00840
Mg8 -0.00021 -0.00060 0.00100
S1 0.00659 0.00158 -0.00121
S2 -0.00358 -0.00155 0.00037
S3 -0.00234 0.00021 -0.00060
S4 0.00393 -0.00074 -0.00004
Ca1 0.00133 -0.00668 0.00227
Ca2 0.00041 0.00735 -0.00203
Ca3 0.00019 -0.00016 0.00364
Ca4 0.03506 -0.00104 -0.00162
Ca5 -0.00152 0.00008 -0.00012
Ca6 0.00177 0.00620 -0.00764
Ca7 0.00241 -0.00533 -0.00256
Ca8 0.00095 0.00197 -0.00491
Ca9 -0.11032 0.00127 -0.00141
Ca10 0.00170 0.00007 0.00133

Ca9 moved by -0.01500 0.00000 0.00000
H1 0.00363 0.00014 0.00072
H2 -0.00967 0.00172 0.00321
H3 0.00027 -0.00025 0.00112
H4 0.00016 -0.00061 -0.00052
H5 0.00013 0.00108 0.00163
H6 0.00207 -0.00012 0.00029
H7 -0.00014 -0.00107 0.00078
H8 -0.00034 0.00088 0.00010
H9 0.00044 0.00020 0.00082
H10 -0.00057 -0.00005 -0.00041
H11 -0.00002 -0.00024 -0.00052
H12 -0.01838 -0.00685 -0.00495
H13 -0.00039 0.00069 0.00050
H14 -0.00859 0.00424 0.00189
H15 -0.00019 0.00010 0.00075
H16 -0.00601 0.00050 -0.00489
H17 -0.00018 0.00111 0.00088
H18 -0.00036 -0.00052 -0.00089
H19 0.00008 -0.00156 -0.00197
H20 -0.00561 -0.00141 0.00052
H21 0.00101 0.00242 -0.00266
H22 0.00055 -0.00021 -0.00005
H23 -0.00041 0.00130 0.00053
H24 -0.00872 -0.00153 0.00183
H25 0.00058 0.00018 0.00016
H26 -0.01395 0.00494 0.00713
H27 0.00019 0.00136 0.00019
H28 0.00435 -0.00173 0.00164
Mg1 -0.00197 0.00783 -0.00044
Mg2 -0.00252 0.00051 -0.00195
Mg3 -0.00154 0.00160 0.00855
Mg4 0.00005 -0.00262 0.00179
Mg5 -0.00022 -0.00675 -0.00215
Mg6 0.00392 0.00046 -0.00135
Mg7 -0.00180 -0.00227 -0.00740
Mg8 -0.00027 0.00032 0.00070
S1 -0.00657 0.00122 -0.00013
S2 0.00214 -0.00163 -0.00023
S3 0.00285 -0.00008 -0.00112
S4 -0.00233 -0.00077 -0.00021
Ca1 -0.00199 0.00553 -0.00564
Ca2 -0.00114 -0.00523 -0.00299
Ca3 -0.00112 0.00137 -0.00275
Ca4 -0.03474 -0.00165 -0.00124
Ca5 0.00068 -0.00033 0.00086
Ca6 -0.00185 -0.00666 0.00353
Ca7 -0.00175 0.00792 -0.00127
Ca8 -0.00009 -0.00023 0.00557
Ca9 0.11062 -0.00358 -0.00067
Ca10 -0.00029 0.00034 0.00068

Ca9 moved by 0.00303 0.01469 0.00000
H1 0.00024 0.00257 -0.00127
H2 0.00234 0.00848 -0.00149
H3 0.00100 -0.00334 0.00186
H4 -0.00038 0.00020 -0.00062
H5 -0.00028 -0.00062 -0.00138
H6 -0.00045 -0.00054 0.00038
H7 0.00045 -0.00040 0.00155
H8 -0.00027 -0.00116 0.00092
H9 0.00001 0.00062 0.00017
H10 -0.00013 -0.00322 -0.00111
H11 -0.00021 -0.00104 -0.00003
H12 0.01015 0.01008 0.00561
H13 -0.00023 -0.00099 0.00093
H14 -0.00365 0.02385 -0.00073
H15 0.00006 0.00064 0.00046
H16 0.00115 0.00655 -0.00074
H17 -0.00001 -0.00406 0.00100
H18 0.00027 0.00056 -0.00086
H19 0.00045 0.00000 -0.00050
H20 0.00094 0.00057 0.00096
H21 -0.00240 0.00000 0.00232
H22 -0.00009 -0.00174 -0.00033
H23 -0.00023 0.00045 0.00120
H24 0.00424 0.00930 0.00042
H25 0.00026 -0.00097 0.00110
H26 -0.00341 0.00804 0.00390
H27 -0.00008 0.00003 0.00076
H28 -0.00026 -0.00062 0.00122
Mg1 -0.00695 0.00686 0.00501
Mg2 0.00068 0.00028 -0.00191
Mg3 -0.00080 -0.00239 0.00344
Mg4 -0.00130 -0.00011 0.00145
Mg5 0.00379 0.00822 0.00320
Mg6 -0.00057 0.00476 -0.01414
Mg7 0.00161 -0.00306 0.00664
Mg8 0.00100 0.00207 0.00023
S1 0.00115 0.00647 0.00188
S2 -0.00120 -0.00307 -0.00119
S3 -0.00023 0.00208 -0.00141
S4 0.00127 -0.00384 -0.00543
Ca1 -0.00472 0.00361 -0.00705
Ca2 0.00724 0.01391 -0.00045
Ca3 -0.00080 -0.00218 0.00310
Ca4 0.00682 -0.01001 -0.00344
Ca5 -0.00128 0.00100 0.00064
Ca6 0.00812 0.00897 -0.01156
Ca7 -0.00609 0.00936 0.00035
Ca8 0.00104 -0.00185 0.00152
Ca9 -0.01980 -0.09599 0.00242
Ca10 0.00149 0.00167 0.00100

Ca9 moved by -0.00303 -0.01469 0.00000
H1 0.00005 -0.00194 0.00047
H2 -0.00231 -0.00735 0.00126
H3 -0.00102 0.00346 0.00064
H4 0.00006 -0.00157 -0.00034
H5 0.00031 0.00096 0.00139
H6 0.00020 0.00042 -0.00022
H7 -0.00129 -0.00136 -0.00081
H8 0.00008 0.00243 -0.00086
H9 -0.00040 0.00002 0.00097
H10 0.00054 0.00313 0.00072
H11 -0.00028 0.00077 -0.00057
H12 -0.01038 -0.00930 -0.00273
H13 0.00024 0.00275 -0.00092
H14 0.00321 -0.02216 0.00266
H15 0.00062 0.00004 0.00095
H16 -0.00160 -0.00644 0.00005
H17 0.00039 0.00398 0.00157
H18 -0.00014 -0.00140 -0.00096
H19 -0.00008 0.00008 0.00014
H20 -0.00099 -0.00186 0.00008
H21 0.00312 0.00065 -0.00418
H22 -0.00037 0.00167 0.00002
H23 -0.00025 0.00194 -0.00015
H24 -0.00400 -0.00932 0.00094
H25 0.00067 0.00162 -0.00008
H26 0.00331 -0.00749 0.00131
H27 -0.00031 0.00298 -0.00001
H28 0.00067 0.00072 0.00140
Mg1 0.00636 -0.00791 -0.00593
Mg2 -0.00155 -0.00011 -0.00127
Mg3 0.00121 0.00340 -0.00250
Mg4 0.00112 -0.00444 0.00183
Mg5 -0.00370 -0.01049 -0.00298
Mg6 0.00172 -0.00476 0.01322
Mg7 -0.00181 0.00175 -0.00559
Mg8 -0.00150 -0.00237 0.00147
S1 -0.00112 -0.00362 -0.00325
S2 -0.00024 -0.00010 0.00133
S3 0.00073 -0.00194 -0.00035
S4 0.00032 0.00236 0.00529
Ca1 0.00399 -0.00480 0.00374
Ca2 -0.00811 -0.01195 -0.00457
Ca3 -0.00012 0.00338 -0.00229
Ca4 -0.00647 0.00734 0.00061
Ca5 0.00042 -0.00125 0.00013
Ca6 -0.00803 -0.00938 0.00736
Ca7 0.00684 -0.00684 -0.00415
Ca8 -0.00018 0.00358 -0.00090
Ca9 0.02012 0.09194 -0.00497
Ca10 -0.00006 -0.00127 0.00103

Ca9 moved by 0.00279 0.00334 0.01435
H1 -0.00098 0.00142 -0.00140
H2 -0.00063 0.00337 0.00815
H3 -0.00001 -0.00041 0.00206
H4 0.00054 -0.00178 -0.00272
H5 -0.00078 -0.00131 -0.00207
H6 -0.00027 -0.00024 0.00194
H7 -0.00158 0.00108 -0.00069
H8 -0.00021 0.00141 -0.00125
H9 0.00017 0.00069 -0.00156
H10 0.00033 -0.00082 -0.00007
H11 -0.00021 0.00044 -0.00145
H12 0.01247 0.00661 0.01259
H13 -0.00016 0.00092 0.00089
H14 -0.00023 0.00185 0.00686
H15 0.00006 0.00089 -0.00188
H16 0.00341 -0.00273 0.03012
H17 0.00022 -0.00074 0.00241
H18 -0.00064 -0.00153 -0.00387
H19 0.00043 -0.00108 -0.00146
H20 0.00149 0.00169 0.00667
H21 0.00225 0.00301 -0.00183
H22 -0.00032 -0.00042 -0.00017
H23 -0.00074 0.00198 -0.00023
H24 0.00229 0.00256 0.00711
H25 0.00091 0.00032 -0.00028
H26 -0.00330 0.00308 0.00947
H27 0.00005 0.00121 0.00084
H28 -0.00041 -0.00057 0.00351
Mg1 -0.00329 0.00614 -0.00101
Mg2 -0.00065 -0.00181 -0.00164
Mg3 -0.00651 0.00412 0.00613
Mg4 -0.00138 -0.00162 0.00377
Mg5 0.00240 0.00440 0.00088
Mg6 0.00022 -0.01119 0.00581
Mg7 0.00765 0.00378 0.00975
Mg8 0.00118 -0.00051 0.00305
S1 0.00109 0.00473 -0.00693
S2 -0.00096 -0.00286 -0.00170
S3 -0.00020 0.00074 -0.00201
S4 0.00113 -0.00552 -0.00549
Ca1 0.00324 -0.00744 -0.00232
Ca2 0.00129 0.00615 -0.00525
Ca3 0.00215 0.00175 0.00923
Ca4 0.00674 -0.00515 -0.00957
Ca5 0.00125 0.00001 0.00472
Ca6 -0.00347 -0.00438 -0.00670
Ca7 -0.00064 0.00393 -0.00432
Ca8 -0.00443 0.00210 0.01001
Ca9 -0.02004 -0.01826 -0.08357
Ca10 -0.00093 -0.00002 0.00548

Ca9 moved by -0.00279 -0.00334 -0.01435
H1 0.00123 -0.00079 0.00059
H2 0.00041 -0.00224 -0.00814
H3 0.00000 0.00051 0.00044
H4 -0.00086 0.00042 0.00177
H5 0.00079 0.00164 0.00208
H6 0.00002 0.00012 -0.00178
H7 0.00073 -0.00281 0.00143
H8 0.00003 -0.00015 0.00133
H9 -0.00057 -0.00004 0.00270
H10 0.00008 0.00074 -0.00032
H11 -0.00029 -0.00071 0.00086
H12 -0.01284 -0.00595 -0.00970
H13 0.00016 0.00083 -0.00088
H14 0.00030 -0.00212 -0.00475
H15 0.00063 -0.00022 0.00331
H16 -0.00364 0.00251 -0.02849
H17 0.00016 0.00066 0.00017
H18 0.00079 0.00070 0.00206
H19 -0.00005 0.00116 0.00110
H20 -0.00154 -0.00209 -0.00584
H21 -0.00155 -0.00234 0.00004
H22 -0.00013 0.00035 -0.00012
H23 0.00026 0.00039 0.00129
H24 -0.00248 -0.00300 -0.00578
H25 0.00002 0.00033 0.00129
H26 0.00325 -0.00260 -0.00431
H27 -0.00043 0.00179 -0.00010
H28 0.00082 0.00068 -0.00088
Mg1 0.00275 -0.00728 0.00003
Mg2 -0.00019 0.00197 -0.00155
Mg3 0.00706 -0.00319 -0.00528
Mg4 0.00122 -0.00293 -0.00049
Mg5 -0.00235 -0.00671 -0.00072
Mg6 0.00087 0.01120 -0.00681
Mg7 -0.00803 -0.00522 -0.00888
Mg8 -0.00168 0.00023 -0.00137
S1 -0.00109 -0.00185 0.00511
S2 -0.00047 -0.00031 0.00183
S3 0.00071 -0.00060 0.00023
S4 0.00045 0.00410 0.00532
Ca1 -0.00396 0.00625 -0.00094
Ca2 -0.00205 -0.00400 0.00028
Ca3 -0.00308 -0.00059 -0.00831
Ca4 -0.00638 0.00247 0.00672
Ca5 -0.00211 -0.00024 -0.00398
Ca6 0.00342 0.00383 0.00271
Ca7 0.00130 -0.00129 0.00055
Ca8 0.00522 -0.00040 -0.00926
Ca9 0.02076 0.01638 0.07890
Ca10 0.00236 0.00044 -0.00348

Ca10 moved by 0.01500 0.00000 0.00000
H1 0.00087 -0.00038 -0.00048
H2 -0.00038 0.00257 0.00160
H3 0.00005 0.00009 0.00077
H4 0.00576 -0.00078 -0.00069
H5 0.00338 -0.00130 -0.00045
H6 -0.00006 -0.00029 0.00037
H7 0.00236 -0.00104 0.00042
H8 0.00841 -0.00111 0.00097
H9 0.00043 -0.00134 0.00037
H10 -0.00273 -0.00013 -0.00007
H11 0.00725 0.00114 -0.00078
H12 -0.00097 0.00064 0.00177
H13 0.00007 0.00111 -0.00016
H14 -0.00048 0.00045 0.00195
H15 0.00024 0.00119 0.00099
H16 -0.00069 -0.00024 -0.00014
H17 0.00045 -0.00003 0.00166
H18 -0.00191 -0.00033 -0.00086
H19 0.00890 -0.00196 -0.00176
H20 -0.00008 0.00021 -0.00015
H21 -0.00141 0.00066 -0.00076
H22 0.00966 -0.00038 -0.00096
H23 -0.00289 0.00143 0.00051
H24 0.00020 -0.00085 -0.00094
H25 0.00833 -0.00025 0.00005
H26 0.00097 0.00017 0.00257
H27 0.00019 0.00122 0.00047
H28 0.00026 -0.00070 0.00045
Mg1 0.00121 -0.00026 -0.00811
Mg2 -0.00041 0.00514 -0.00489
Mg3 -0.00478 0.00044 0.00074
Mg4 -0.00013 0.00250 0.00629
Mg5 0.00297 -0.00074 0.01249
Mg6 0.00101 -0.00490 0.00173
Mg7 0.00430 -0.00073 0.00035
Mg8 0.00032 -0.00282 -0.00182
S1 0.00464 0.00158 -0.00048
S2 -0.00084 -0.00058 -0.00005
S3 0.00519 0.00003 -0.00101
S4 0.00109 -0.00156 0.00000
Ca1 0.00299 -0.00072 -0.00169
Ca2 0.00008 0.00089 -0.00234
Ca3 -0.00038 0.00601 -0.00032
Ca4 -0.00089 -0.00173 0.00061
Ca5 0.03204 -0.00062 0.00017
Ca6 -0.00373 -0.00032 -0.00195
Ca7 0.00015 0.00138 -0.00172
Ca8 0.00217 -0.00494 0.00048
Ca9 0.00104 -0.00066 -0.00353
Ca10 -0.09421 0.00283 -0.00168

Ca10 moved by -0.01500 0.00000 0.00000
H1 -0.00059 0.00101 -0.00033
H2 0.00028 -0.00150 -0.00171
H3 -0.00006 -0.00001 0.00173
H4 -0.00608 -0.00055 -0.00031
H5 -0.00382 0.00144 0.00024
H6 -0.00019 0.00018 -0.00022
H7 -0.00320 -0.00071 0.00032
H8 -0.00929 0.00280 -0.00120
H9 -0.00081 0.00198 0.00078
H10 0.00312 0.00007 -0.00033
H11 -0.00713 -0.00099 0.00005
H12 0.00121 0.00033 0.00137
H13 -0.00008 0.00064 0.00019
H14 0.00050 -0.00053 0.00018
H15 0.00044 -0.00051 0.00041
H16 0.00028 0.00036 -0.00033
H17 -0.00007 -0.00005 0.00092
H18 0.00204 -0.00051 -0.00094
H19 -0.00785 0.00168 0.00103
H20 0.00002 -0.00068 0.00098
H21 0.00209 0.00000 -0.00104
H22 -0.01012 0.00029 0.00070
H23 0.00242 0.00093 0.00054
H24 -0.00051 0.00027 0.00219
H25 -0.00740 0.00085 0.00090
H26 -0.00104 0.00031 0.00262
H27 -0.00056 0.00177 0.00028
H28 0.00015 0.00079 0.00217
Mg1 -0.00169 -0.00092 0.00714
Mg2 -0.00042 -0.00496 0.00172
Mg3 0.00518 0.00055 0.00009
Mg4 -0.00008 -0.00698 -0.00299
Mg5 -0.00300 -0.00165 -0.01240
Mg6 0.00008 0.00498 -0.00281
Mg7 -0.00447 -0.00061 0.00071
Mg8 -0.00077 0.00257 0.00354
S1 -0.00489 0.00115 -0.00060
S2 -0.00058 -0.00257 0.00021
S3 -0.00440 0.00000 -0.00046
S4 0.00051 0.00007 -0.00022
Ca1 -0.00368 -0.00051 -0.00161
Ca2 -0.00081 0.00127 -0.00264
Ca3 -0.00052 -0.00484 0.00116
Ca4 0.00126 -0.00096 -0.00342
Ca5 -0.03286 0.00038 0.00048
Ca6 0.00369 -0.00018 -0.00220
Ca7 0.00050 0.00123 -0.00207
Ca8 -0.00134 0.00663 0.00014
Ca9 -0.00095 -0.00183 0.00057
Ca10 0.09551 -0.00248 0.00449

Ca10 moved by 0.00303 0.01469 0.00000
H1 -0.00043 -0.00293 -0.00127
H2 -0.00002 -0.00021 -0.00056
H3 -0.00003 0.00037 0.00120
H4 0.00077 0.00225 -0.00017
H5 0.00020 0.00538 -0.00044
H6 -0.00049 -0.00059 0.00107
H7 -0.00006 -0.00781 0.00273
H8 -0.00132 0.00786 0.00003
H9 -0.00063 -0.00304 0.00034
H10 0.00029 0.00317 -0.00034
H11 0.00313 0.00656 0.00036
H12 0.00005 -0.00003 0.00158
H13 0.00087 0.00078 -0.00136
H14 0.00005 0.00066 0.00168
H15 0.00108 -0.00150 0.00096
H16 0.00030 -0.00204 -0.00041
H17 0.00033 0.00006 0.00104
H18 -0.00027 -0.00086 -0.00018
H19 -0.00025 0.00700 0.00024
H20 0.00031 -0.00053 0.00122
H21 0.00007 -0.00150 -0.00024
H22 0.00117 0.00714 -0.00144
H23 -0.00086 0.00156 -0.00076
H24 -0.00007 -0.00039 -0.00067
H25 0.00243 0.01042 0.00435
H26 0.00003 -0.00039 0.00303
H27 -0.00098 0.00155 -0.00080
H28 -0.00006 0.00087 0.00208
Mg1 -0.00038 -0.00244 0.00162
Mg2 0.00378 0.00728 -0.00556
Mg3 -0.00041 0.00680 -0.01153
Mg4 0.00596 0.00648 0.00708
Mg5 0.00155 -0.00564 0.00553
Mg6 -0.00392 0.00373 -0.00333
Mg7 0.00032 0.00073 -0.00089
Mg8 -0.00510 0.00538 0.00407
S1 0.00140 0.00727 -0.00013
S2 0.00027 -0.00338 0.00119
S3 0.00098 0.00601 -0.00026
S4 -0.00021 -0.00500 -0.00021
Ca1 0.00030 -0.00236 -0.00130
Ca2 -0.00055 0.00072 -0.00293
Ca3 0.00503 0.01225 0.00219
Ca4 0.00006 -0.00022 -0.00138
Ca5 0.00635 -0.00801 0.00037
Ca6 -0.00069 -0.00317 0.00344
Ca7 0.00059 0.00106 -0.00256
Ca8 -0.00512 0.00869 0.00280
Ca9 0.00012 0.00037 -0.00247
Ca10 -0.01596 -0.07035 -0.00902

Ca10 moved by -0.00303 -0.01469 0.00000
H1 0.00070 0.00357 0.00049
H2 -0.00009 0.00127 0.00045
H3 0.00003 -0.00027 0.00130
H4 -0.00111 -0.00458 -0.00058
H5 -0.00048 -0.00530 0.00029
H6 0.00023 0.00048 -0.00090
H7 -0.00076 0.00592 -0.00191
H8 0.00106 -0.00654 0.00002
H9 0.00023 0.00370 0.00080
H10 0.00011 -0.00323 -0.00006
H11 -0.00311 -0.00640 -0.00105
H12 0.00019 0.00100 0.00156
H13 -0.00088 0.00097 0.00138
H14 -0.00004 -0.00075 0.00045
H15 -0.00038 0.00220 0.00043
H16 -0.00069 0.00213 -0.00006
H17 0.00004 -0.00014 0.00155
H18 0.00041 0.00001 -0.00164
H19 0.00068 -0.00697 -0.00061
H20 -0.00037 0.00005 -0.00038
H21 0.00060 0.00217 -0.00155
H22 -0.00162 -0.00720 0.00117
H23 0.00038 0.00082 0.00182
H24 -0.00025 -0.00019 0.00193
H25 -0.00149 -0.00904 -0.00281
H26 -0.00010 0.00086 0.00217
H27 0.00061 0.00145 0.00155
H28 0.00047 -0.00078 0.00055
Mg1 -0.00013 0.00133 -0.00251
Mg2 -0.00448 -0.00708 0.00236
Mg3 0.00083 -0.00593 0.01257
Mg4 -0.00608 -0.01089 -0.00371
Mg5 -0.00154 0.00335 -0.00528
Mg6 0.00490 -0.00365 0.00222
Mg7 -0.00050 -0.00205 0.00193
Mg8 0.00461 -0.00564 -0.00233
S1 -0.00135 -0.00449 -0.00120
S2 -0.00170 0.00023 -0.00104
S3 -0.00056 -0.00591 -0.00156
S4 0.00180 0.00351 -0.00003
Ca1 -0.00099 0.00112 -0.00201
Ca2 -0.00018 0.00143 -0.00206
Ca3 -0.00602 -0.01116 -0.00131
Ca4 0.00030 -0.00246 -0.00148
Ca5 -0.00722 0.00777 0.00037
Ca6 0.00065 0.00264 -0.00755
Ca7 0.00007 0.00154 -0.00124
Ca8 0.00603 -0.00706 -0.00216
Ca9 -0.00002 -0.00285 -0.00053
Ca10 0.01721 0.07104 0.01019

Ca10 moved by 0.00279 0.00334 0.01435
H1 0.00043 -0.00080 -0.00081
H2 0.00004 -0.00035 -0.00120
H3 0.00105 0.00000 -0.00143
H4 0.00072 0.00062 0.00659
H5 -0.00147 -0.00046 0.00593
H6 0.00024 0.00034 -0.00071
H7 0.00024 0.00091 0.00176
H8 0.00139 0.00209 0.00766
H9 -0.00019 0.00025 0.00160
H10 -0.00020 0.00139 -0.00081
H11 0.00018 0.00132 0.00718
H12 0.00006 0.00191 -0.00071
H13 0.00067 -0.00007 -0.00156
H14 0.00034 -0.00040 -0.00062
H15 0.00067 0.00057 0.00196
H16 -0.00051 -0.00046 -0.00043
H17 -0.00112 -0.00007 -0.00179
H18 -0.00019 -0.00031 0.00265
H19 0.00127 0.00119 0.00750
H20 -0.00038 0.00044 -0.00065
H21 -0.00024 0.00052 -0.00071
H22 0.00234 0.00325 0.00711
H23 -0.00044 0.00083 0.00226
H24 -0.00029 -0.00128 -0.00198
H25 0.00214 0.00660 0.01046
H26 0.00003 0.00115 0.00075
H27 -0.00080 0.00047 -0.00117
H28 0.00052 -0.00148 -0.00218
Mg1 -0.00801 0.00370 0.00889
Mg2 -0.00225 -0.00041 -0.00272
Mg3 -0.00027 -0.00936 0.00275
Mg4 0.00495 0.00344 0.00101
Mg5 0.01257 0.00153 0.01638
Mg6 0.00187 -0.00354 0.00002
Mg7 0.00026 -0.00630 -0.00139
Mg8 -0.00446 0.00337 -0.00069
S1 -0.00020 0.00295 0.00530
S2 -0.00041 -0.00025 0.00020
S3 0.00257 0.00161 0.00504
S4 0.00055 -0.00194 -0.00083
Ca1 0.00011 0.00283 0.00171
Ca2 -0.00038 -0.00002 -0.00019
Ca3 0.00034 0.00474 -0.00275
Ca4 -0.00021 -0.00076 0.00333
Ca5 0.00569 -0.00195 -0.00832
Ca6 -0.00046 0.00488 0.01331
Ca7 0.00038 -0.00159 0.00328
Ca8 -0.00054 0.00429 -0.00157
Ca9 0.00051 -0.00087 0.00245
Ca10 -0.01915 -0.02448 -0.09186

Ca10 moved by -0.00279 -0.00334 -0.01435
H1 -0.00015 0.00145 0.00000
H2 -0.00015 0.00141 0.00107
H3 -0.00105 0.00009 0.00393
H4 -0.00105 -0.00195 -0.00755
H5 0.00123 0.00064 -0.00618
H6 -0.00050 -0.00045 0.00086
H7 -0.00108 -0.00265 -0.00103
H8 -0.00163 -0.00076 -0.00767
H9 -0.00020 0.00041 -0.00046
H10 0.00061 -0.00145 0.00040
H11 -0.00070 -0.00158 -0.00775
H12 0.00018 -0.00094 0.00384
H13 -0.00067 0.00182 0.00159
H14 -0.00032 0.00033 0.00274
H15 0.00002 0.00012 -0.00056
H16 0.00010 0.00059 -0.00005
H17 0.00149 -0.00003 0.00436
H18 0.00032 -0.00051 -0.00445
H19 -0.00082 -0.00116 -0.00800
H20 0.00032 -0.00092 0.00147
H21 0.00092 0.00014 -0.00109
H22 -0.00289 -0.00329 -0.00864
H23 -0.00004 0.00154 -0.00118
H24 -0.00002 0.00071 0.00322
H25 -0.00123 -0.00533 -0.00900
H26 -0.00009 -0.00067 0.00443
H27 0.00043 0.00252 0.00192
H28 -0.00012 0.00156 0.00481
Mg1 0.00765 -0.00488 -0.00993
Mg2 0.00141 0.00057 -0.00042
Mg3 0.00064 0.01022 -0.00186
Mg4 -0.00512 -0.00789 0.00226
Mg5 -0.01289 -0.00392 -0.01654
Mg6 -0.00078 0.00362 -0.00108
Mg7 -0.00042 0.00492 0.00244
Mg8 0.00399 -0.00363 0.00238
S1 0.00005 -0.00017 -0.00641
S2 -0.00101 -0.00289 -0.00003
S3 -0.00165 -0.00163 -0.00624
S4 0.00104 0.00044 0.00061
Ca1 -0.00079 -0.00404 -0.00501
Ca2 -0.00035 0.00218 -0.00479
Ca3 -0.00124 -0.00355 0.00360
Ca4 0.00058 -0.00193 -0.00614
Ca5 -0.00655 0.00173 0.00900
Ca6 0.00038 -0.00526 -0.01710
Ca7 0.00028 0.00420 -0.00706
Ca8 0.00137 -0.00257 0.00221
Ca9 -0.00042 -0.00161 -0.00541
Ca10 0.02092 0.02447 0.09449
```

### The stretched cell

Its vectors, as rows in Å, are:

```
 7.3121   0.0006   0.0001
 1.8376   8.9338  -0.0031
 1.8369   2.2006   9.4662
```

It returned this stress in GPa, positive in tension:

```
 0.5907  -0.0001   0.0003
-0.0001   0.5889   0.0019
 0.0003   0.0019   0.5878
```

So its pressure is -0.5881 GPa from the relaxed cell's -0.0010, at a volume +1.20% from it. The largest force left on an atom is 2.8 meV/Å. Its displaced cells returned these forces in eV/Å, with the shifts in Å:

```
at rest
H1 0.00013 0.00033 -0.00037
H2 -0.00005 0.00051 -0.00009
H3 0.00000 0.00001 0.00126
H4 -0.00016 -0.00070 -0.00049
H5 0.00002 0.00019 -0.00002
H6 -0.00013 -0.00009 0.00007
H7 -0.00041 -0.00089 0.00037
H8 -0.00009 0.00063 0.00004
H9 -0.00019 0.00031 0.00060
H10 0.00022 -0.00001 -0.00026
H11 -0.00025 -0.00009 -0.00024
H12 0.00012 0.00051 0.00158
H13 0.00000 0.00090 0.00001
H14 -0.00002 -0.00001 0.00107
H15 0.00034 0.00035 0.00071
H16 -0.00019 0.00007 -0.00021
H17 0.00019 -0.00006 0.00131
H18 0.00007 -0.00043 -0.00090
H19 0.00018 0.00007 -0.00019
H20 -0.00003 -0.00027 0.00042
H21 0.00033 0.00031 -0.00091
H22 -0.00024 0.00002 -0.00022
H23 -0.00024 0.00118 0.00049
H24 -0.00016 -0.00029 0.00065
H25 0.00045 0.00032 0.00046
H26 -0.00004 0.00026 0.00261
H27 -0.00019 0.00152 0.00038
H28 0.00023 0.00007 0.00133
Mg1 -0.00025 -0.00051 -0.00052
Mg2 -0.00042 0.00007 -0.00157
Mg3 0.00021 0.00049 0.00040
Mg4 -0.00009 -0.00231 0.00157
Mg5 0.00000 -0.00117 0.00010
Mg6 0.00055 0.00002 -0.00051
Mg7 -0.00009 -0.00067 0.00051
Mg8 -0.00023 -0.00017 0.00085
S1 0.00002 0.00143 -0.00072
S2 -0.00071 -0.00158 0.00010
S3 0.00025 0.00007 -0.00091
S4 0.00080 -0.00078 -0.00006
Ca1 -0.00035 -0.00063 -0.00165
Ca2 -0.00037 0.00104 -0.00244
Ca3 -0.00045 0.00059 0.00037
Ca4 0.00016 -0.00132 -0.00143
Ca5 -0.00042 -0.00006 0.00042
Ca6 -0.00003 -0.00027 -0.00204
Ca7 0.00033 0.00124 -0.00181
Ca8 0.00041 0.00081 0.00037
Ca9 0.00007 -0.00124 -0.00150
Ca10 0.00070 0.00025 0.00105

H1 moved by 0.01500 0.00000 0.00000
H1 -0.03858 0.00133 0.01549
H2 0.00640 0.00381 -0.00371
H3 -0.00007 -0.00001 0.00131
H4 -0.00122 -0.00064 0.00010
H5 0.00045 -0.00113 -0.00043
H6 -0.00163 -0.00062 -0.00028
H7 0.00276 0.00385 -0.00188
H8 0.00071 0.00049 0.00007
H9 -0.00158 -0.00116 0.00381
H10 0.00065 -0.00026 -0.00015
H11 -0.00111 -0.00025 -0.00030
H12 0.00018 0.00043 0.00114
H13 0.00014 0.00092 -0.00013
H14 0.00106 0.00052 0.00018
H15 0.00193 0.00034 0.00023
H16 0.00359 0.00035 -0.00031
H17 0.00028 -0.00035 0.00135
H18 0.00194 -0.00041 -0.00060
H19 -0.00009 0.00088 0.00007
H20 0.00073 -0.00025 0.00044
H21 0.00476 -0.00323 -0.00039
H22 -0.00057 0.00025 -0.00015
H23 0.00001 0.00104 0.00054
H24 0.00040 -0.00185 0.00299
H25 0.00035 0.00044 0.00026
H26 -0.00008 0.00026 0.00306
H27 -0.00034 0.00155 0.00037
H28 -0.00043 0.00029 0.00119
Mg1 0.00022 -0.00260 -0.00017
Mg2 0.00841 0.00023 -0.00149
Mg3 0.00043 0.00041 -0.00008
Mg4 0.00050 -0.00182 0.00111
Mg5 -0.00036 0.00049 -0.00028
Mg6 -0.00336 -0.00015 -0.00117
Mg7 -0.00029 -0.00062 0.00095
Mg8 -0.00067 -0.00034 0.00128
S1 0.00020 0.00146 -0.00079
S2 -0.00040 -0.00153 0.00059
S3 0.00017 0.00017 -0.00126
S4 0.00037 -0.00046 -0.00083
Ca1 -0.00022 -0.00073 -0.00141
Ca2 -0.00068 0.00138 -0.00196
Ca3 0.01203 0.00065 -0.00734
Ca4 0.00609 -0.00170 -0.00370
Ca5 -0.00113 0.00026 0.00044
Ca6 -0.00011 -0.00016 -0.00236
Ca7 0.00074 0.00102 -0.00210
Ca8 -0.00061 -0.00169 -0.00292
Ca9 -0.00340 -0.00041 -0.00213
Ca10 0.00142 -0.00044 0.00138

H1 moved by -0.01500 0.00000 0.00000
H1 0.03892 -0.00097 -0.01722
H2 -0.00646 -0.00274 0.00349
H3 0.00007 0.00005 0.00121
H4 0.00091 -0.00077 -0.00110
H5 -0.00040 0.00150 0.00038
H6 0.00137 0.00049 0.00048
H7 -0.00356 -0.00566 0.00264
H8 -0.00089 0.00075 0.00001
H9 0.00118 0.00184 -0.00273
H10 -0.00021 0.00025 -0.00037
H11 0.00060 0.00008 -0.00019
H12 0.00005 0.00059 0.00202
H13 -0.00014 0.00088 0.00014
H14 -0.00109 -0.00052 0.00195
H15 -0.00125 0.00036 0.00120
H16 -0.00398 -0.00021 -0.00010
H17 0.00010 0.00023 0.00127
H18 -0.00180 -0.00044 -0.00120
H19 0.00045 -0.00074 -0.00046
H20 -0.00078 -0.00029 0.00039
H21 -0.00406 0.00381 -0.00143
H22 0.00010 -0.00021 -0.00030
H23 -0.00048 0.00133 0.00045
H24 -0.00072 0.00127 -0.00171
H25 0.00055 0.00019 0.00066
H26 0.00002 0.00026 0.00215
H27 -0.00004 0.00149 0.00039
H28 0.00088 -0.00017 0.00148
Mg1 -0.00069 0.00159 -0.00085
Mg2 -0.00925 -0.00011 -0.00163
Mg3 -0.00001 0.00057 0.00089
Mg4 -0.00069 -0.00281 0.00204
Mg5 0.00035 -0.00282 0.00050
Mg6 0.00445 0.00020 0.00014
Mg7 0.00012 -0.00073 0.00004
Mg8 0.00020 0.00000 0.00040
S1 -0.00017 0.00140 -0.00064
S2 -0.00102 -0.00163 -0.00039
S3 0.00033 -0.00004 -0.00055
S4 0.00123 -0.00111 0.00074
Ca1 -0.00048 -0.00053 -0.00189
Ca2 -0.00004 0.00069 -0.00292
Ca3 -0.01347 0.00067 0.00876
Ca4 -0.00584 -0.00091 0.00097
Ca5 0.00030 -0.00039 0.00040
Ca6 0.00005 -0.00038 -0.00171
Ca7 -0.00011 0.00145 -0.00152
Ca8 0.00188 0.00337 0.00389
Ca9 0.00357 -0.00207 -0.00085
Ca10 -0.00004 0.00094 0.00073

H1 moved by 0.00302 0.01469 -0.00001
H1 -0.00671 -0.03668 0.01011
H2 0.00575 0.00024 -0.00308
H3 0.00000 0.00118 0.00144
H4 -0.00021 -0.00044 0.00311
H5 -0.00140 0.00198 0.00092
H6 -0.00133 0.00474 0.00481
H7 0.00560 0.00385 -0.00294
H8 0.00022 0.00209 -0.00020
H9 -0.00085 0.00118 -0.00550
H10 0.00001 0.00094 -0.00042
H11 -0.00064 0.00176 -0.00097
H12 0.00002 -0.00033 0.00146
H13 -0.00002 0.00119 -0.00015
H14 0.00012 0.00082 0.00044
H15 0.00087 -0.00080 0.00008
H16 0.00031 -0.00145 -0.00011
H17 0.00015 0.00061 0.00113
H18 0.00031 -0.00060 -0.00057
H19 0.00048 0.00088 -0.00015
H20 -0.00005 -0.00042 0.00113
H21 -0.00332 0.00144 -0.00148
H22 -0.00004 0.00148 -0.00035
H23 -0.00042 0.00154 0.00015
H24 -0.00136 0.00016 -0.00151
H25 0.00072 0.00085 -0.00023
H26 0.00009 -0.00058 0.00292
H27 -0.00016 0.00182 0.00020
H28 0.00027 0.00066 0.00116
Mg1 -0.00094 -0.00331 0.00011
Mg2 0.00152 0.00745 0.00010
Mg3 0.00012 0.00116 -0.00118
Mg4 0.00003 -0.00301 0.00332
Mg5 0.00104 -0.00424 0.00058
Mg6 -0.00056 0.00040 -0.00101
Mg7 -0.00001 -0.00005 0.00019
Mg8 -0.00029 -0.00029 0.00155
S1 -0.00031 0.00185 -0.00040
S2 -0.00085 -0.00222 0.00055
S3 0.00056 0.00057 -0.00087
S4 0.00103 -0.00154 0.00000
Ca1 -0.00025 -0.00131 -0.00113
Ca2 0.00095 -0.00003 -0.00347
Ca3 0.00005 0.00852 0.00110
Ca4 0.00164 0.00529 -0.00564
Ca5 0.00019 -0.00151 0.00025
Ca6 -0.00016 -0.00103 -0.00091
Ca7 -0.00098 0.00011 -0.00291
Ca8 -0.00085 0.00693 -0.00138
Ca9 -0.00049 0.00112 -0.00103
Ca10 0.00018 -0.00293 0.00082

H1 moved by -0.00302 -0.01469 0.00001
H1 0.00665 0.03902 -0.01119
H2 -0.00583 0.00073 0.00289
H3 -0.00001 -0.00116 0.00108
H4 -0.00011 -0.00097 -0.00406
H5 0.00142 -0.00160 -0.00094
H6 0.00109 -0.00495 -0.00471
H7 -0.00651 -0.00568 0.00372
H8 -0.00041 -0.00084 0.00027
H9 0.00048 -0.00050 0.00666
H10 0.00044 -0.00095 -0.00010
H11 0.00014 -0.00192 0.00049
H12 0.00022 0.00136 0.00170
H13 0.00002 0.00061 0.00017
H14 -0.00016 -0.00083 0.00170
H15 -0.00019 0.00151 0.00134
H16 -0.00066 0.00160 -0.00031
H17 0.00023 -0.00073 0.00149
H18 -0.00018 -0.00028 -0.00124
H19 -0.00010 -0.00074 -0.00024
H20 0.00000 -0.00011 -0.00029
H21 0.00398 -0.00079 -0.00035
H22 -0.00043 -0.00143 -0.00010
H23 -0.00005 0.00083 0.00084
H24 0.00103 -0.00076 0.00279
H25 0.00018 -0.00022 0.00115
H26 -0.00015 0.00110 0.00230
H27 -0.00022 0.00123 0.00055
H28 0.00018 -0.00054 0.00150
Mg1 0.00042 0.00230 -0.00113
Mg2 -0.00215 -0.00886 -0.00300
Mg3 0.00031 -0.00019 0.00198
Mg4 -0.00021 -0.00161 -0.00017
Mg5 -0.00102 0.00189 -0.00036
Mg6 0.00167 -0.00037 -0.00001
Mg7 -0.00016 -0.00130 0.00082
Mg8 -0.00017 -0.00005 0.00014
S1 0.00034 0.00101 -0.00102
S2 -0.00056 -0.00093 -0.00036
S3 -0.00006 -0.00043 -0.00093
S4 0.00056 -0.00002 -0.00012
Ca1 -0.00044 0.00006 -0.00216
Ca2 -0.00169 0.00209 -0.00141
Ca3 -0.00086 -0.00733 -0.00045
Ca4 -0.00135 -0.00801 0.00292
Ca5 -0.00101 0.00139 0.00059
Ca6 0.00011 0.00049 -0.00317
Ca7 0.00164 0.00236 -0.00070
Ca8 0.00177 -0.00525 0.00217
Ca9 0.00061 -0.00359 -0.00199
Ca10 0.00121 0.00342 0.00126

H1 moved by 0.00279 0.00334 0.01436
H1 0.00876 -0.00115 -0.06361
H2 -0.00046 -0.00048 -0.00186
H3 -0.00014 0.00048 0.00171
H4 0.00002 0.00063 0.00310
H5 -0.00043 0.00102 -0.00056
H6 -0.00146 0.00515 0.00266
H7 0.00103 0.00020 -0.00188
H8 0.00003 0.00087 -0.00023
H9 0.00038 -0.00547 0.00937
H10 0.00017 0.00029 -0.00069
H11 -0.00039 -0.00094 -0.00106
H12 -0.00100 0.00111 0.00262
H13 -0.00002 0.00083 0.00038
H14 0.00024 0.00003 0.00129
H15 0.00060 -0.00048 0.00021
H16 0.00057 -0.00013 -0.00179
H17 0.00023 -0.00030 0.00140
H18 -0.00010 0.00084 -0.00013
H19 0.00038 0.00061 -0.00080
H20 0.00007 -0.00020 0.00028
H21 -0.00017 0.00005 -0.00204
H22 -0.00015 0.00040 -0.00078
H23 0.00007 0.00082 0.00088
H24 0.00094 -0.00214 0.00126
H25 0.00020 0.00001 0.00078
H26 0.00102 0.00075 0.00422
H27 -0.00017 0.00139 0.00091
H28 -0.00030 -0.00126 0.00166
Mg1 -0.00008 -0.00050 0.00104
Mg2 0.00169 0.00036 0.00844
Mg3 -0.00008 -0.00028 -0.00292
Mg4 0.00006 -0.00044 -0.00034
Mg5 -0.00003 -0.00048 0.00171
Mg6 -0.00006 0.00017 0.00019
Mg7 0.00029 -0.00128 -0.00112
Mg8 -0.00016 0.00007 0.00059
S1 -0.00013 0.00188 0.00076
S2 0.00019 -0.00133 0.00300
S3 0.00054 0.00006 0.00195
S4 -0.00015 -0.00064 0.00271
Ca1 0.00006 -0.00048 -0.00266
Ca2 0.00093 0.00052 -0.00362
Ca3 -0.00447 0.00230 0.01415
Ca4 -0.00249 -0.00073 0.02297
Ca5 -0.00031 -0.00063 0.00021
Ca6 -0.00040 0.00030 -0.00333
Ca7 -0.00097 0.00046 -0.00326
Ca8 -0.00338 0.00038 0.00349
Ca9 -0.00161 -0.00122 -0.00212
Ca10 0.00062 -0.00140 0.00089

H1 moved by -0.00279 -0.00334 -0.01436
H1 -0.00866 0.00139 0.06393
H2 0.00028 0.00147 0.00173
H3 0.00014 -0.00046 0.00081
H4 -0.00034 -0.00203 -0.00404
H5 0.00049 -0.00065 0.00051
H6 0.00122 -0.00536 -0.00252
H7 -0.00177 -0.00190 0.00261
H8 -0.00021 0.00039 0.00030
H9 -0.00076 0.00604 -0.00815
H10 0.00028 -0.00030 0.00017
H11 -0.00011 0.00078 0.00056
H12 0.00126 -0.00010 0.00053
H13 0.00002 0.00096 -0.00036
H14 -0.00029 -0.00005 0.00085
H15 0.00008 0.00117 0.00120
H16 -0.00095 0.00027 0.00137
H17 0.00015 0.00018 0.00123
H18 0.00024 -0.00170 -0.00168
H19 -0.00001 -0.00047 0.00042
H20 -0.00013 -0.00034 0.00058
H21 0.00077 0.00062 0.00022
H22 -0.00033 -0.00035 0.00034
H23 -0.00054 0.00154 0.00010
H24 -0.00126 0.00156 0.00006
H25 0.00069 0.00063 0.00013
H26 -0.00111 -0.00024 0.00099
H27 -0.00022 0.00166 -0.00016
H28 0.00076 0.00141 0.00100
Mg1 -0.00042 -0.00049 -0.00208
Mg2 -0.00253 -0.00024 -0.01161
Mg3 0.00051 0.00126 0.00372
Mg4 -0.00024 -0.00419 0.00352
Mg5 0.00002 -0.00185 -0.00151
Mg6 0.00116 -0.00012 -0.00122
Mg7 -0.00047 -0.00007 0.00214
Mg8 -0.00031 -0.00041 0.00112
S1 0.00017 0.00098 -0.00219
S2 -0.00160 -0.00184 -0.00281
S3 -0.00004 0.00009 -0.00379
S4 0.00173 -0.00093 -0.00283
Ca1 -0.00076 -0.00078 -0.00064
Ca2 -0.00168 0.00155 -0.00127
Ca3 0.00315 -0.00103 -0.01307
Ca4 0.00314 -0.00166 -0.02750
Ca5 -0.00053 0.00050 0.00065
Ca6 0.00036 -0.00085 -0.00075
Ca7 0.00162 0.00201 -0.00037
Ca8 0.00449 0.00133 -0.00253
Ca9 0.00176 -0.00127 -0.00090
Ca10 0.00078 0.00187 0.00123

H2 moved by 0.01500 0.00000 0.00000
H1 0.00654 0.00488 -0.00306
H2 -0.04737 0.00075 0.00060
H3 -0.00089 0.00013 0.00133
H4 -0.00002 -0.00078 -0.00065
H5 0.00037 0.00016 -0.00008
H6 -0.00031 0.00105 0.00028
H7 0.00101 -0.00089 0.00035
H8 0.00000 0.00057 0.00002
H9 -0.00008 0.00064 -0.00026
H10 0.00016 0.00018 -0.00010
H11 -0.00033 -0.00001 -0.00018
H12 -0.00132 0.00055 0.00158
H13 0.00002 0.00115 -0.00048
H14 0.00239 0.00380 -0.00501
H15 0.00046 0.00000 0.00154
H16 0.00605 -0.00450 0.00244
H17 0.00072 -0.00021 0.00125
H18 0.00000 -0.00036 -0.00073
H19 -0.00246 0.00014 -0.00008
H20 -0.00017 -0.00139 0.00018
H21 -0.00044 0.00034 -0.00093
H22 -0.00015 -0.00019 -0.00041
H23 -0.00044 0.00117 0.00051
H24 0.00198 -0.00030 0.00066
H25 0.00083 0.00031 0.00046
H26 0.00301 0.00025 0.00261
H27 -0.00015 0.00131 0.00088
H28 0.00274 -0.00376 0.00727
Mg1 0.00755 -0.00054 -0.00045
Mg2 0.00018 -0.00216 -0.00078
Mg3 -0.00009 0.00048 0.00053
Mg4 -0.00006 -0.00243 0.00162
Mg5 -0.00159 -0.00107 0.00010
Mg6 0.00107 0.00222 -0.00127
Mg7 0.00021 -0.00067 0.00037
Mg8 -0.00023 -0.00013 0.00075
S1 0.00017 0.00135 -0.00189
S2 -0.00105 -0.00166 -0.00002
S3 0.00033 0.00013 0.00028
S4 0.00117 -0.00070 0.00005
Ca1 0.00214 -0.00066 -0.00173
Ca2 0.00018 0.00036 -0.00242
Ca3 -0.00300 0.00070 0.00043
Ca4 0.00849 -0.00210 0.00040
Ca5 -0.00005 -0.00017 0.00026
Ca6 -0.00283 -0.00026 -0.00201
Ca7 -0.00030 0.00194 -0.00187
Ca8 0.00611 0.00078 0.00026
Ca9 0.00908 -0.00074 -0.00381
Ca10 0.00037 0.00035 0.00119

H2 moved by -0.01500 0.00000 0.00000
H1 -0.00632 -0.00430 0.00235
H2 0.04727 0.00104 0.00034
H3 0.00088 -0.00011 0.00119
H4 -0.00029 -0.00063 -0.00033
H5 -0.00032 0.00021 0.00004
H6 0.00007 -0.00123 -0.00013
H7 -0.00183 -0.00090 0.00040
H8 -0.00019 0.00068 0.00005
H9 -0.00028 -0.00002 0.00145
H10 0.00028 -0.00020 -0.00042
H11 -0.00016 -0.00017 -0.00031
H12 0.00157 0.00051 0.00162
H13 -0.00002 0.00064 0.00050
H14 -0.00249 -0.00383 0.00713
H15 0.00021 0.00070 -0.00012
H16 -0.00638 0.00458 -0.00283
H17 -0.00035 0.00008 0.00138
H18 0.00013 -0.00050 -0.00108
H19 0.00282 -0.00004 -0.00036
H20 0.00011 0.00085 0.00065
H21 0.00110 0.00032 -0.00092
H22 -0.00032 0.00022 -0.00003
H23 -0.00003 0.00120 0.00047
H24 -0.00230 -0.00026 0.00064
H25 0.00007 0.00032 0.00046
H26 -0.00309 0.00026 0.00260
H27 -0.00023 0.00173 -0.00012
H28 -0.00223 0.00388 -0.00462
Mg1 -0.00804 -0.00052 -0.00057
Mg2 -0.00106 0.00229 -0.00238
Mg3 0.00051 0.00049 0.00029
Mg4 -0.00013 -0.00219 0.00151
Mg5 0.00158 -0.00127 0.00010
Mg6 0.00006 -0.00217 0.00023
Mg7 -0.00039 -0.00067 0.00063
Mg8 -0.00024 -0.00021 0.00094
S1 -0.00014 0.00151 0.00045
S2 -0.00035 -0.00149 0.00020
S3 0.00017 0.00001 -0.00210
S4 0.00041 -0.00086 -0.00016
Ca1 -0.00283 -0.00058 -0.00159
Ca2 -0.00091 0.00170 -0.00246
Ca3 0.00209 0.00047 0.00031
Ca4 -0.00883 -0.00084 -0.00377
Ca5 -0.00077 0.00005 0.00059
Ca6 0.00278 -0.00029 -0.00206
Ca7 0.00095 0.00054 -0.00174
Ca8 -0.00528 0.00086 0.00039
Ca9 -0.00827 -0.00204 0.00030
Ca10 0.00101 0.00015 0.00092

H2 moved by 0.00302 0.01469 -0.00001
H1 0.00463 0.00037 -0.00233
H2 -0.00957 -0.04339 0.00599
H3 -0.00012 0.00132 0.00092
H4 -0.00039 -0.00160 -0.00051
H5 0.00007 -0.00022 0.00005
H6 0.00021 0.00101 0.00028
H7 -0.00018 -0.00017 0.00000
H8 -0.00024 0.00148 -0.00010
H9 0.00023 0.00074 -0.00037
H10 0.00088 0.00085 -0.00026
H11 -0.00006 0.00142 -0.00035
H12 -0.00017 0.00172 0.00608
H13 0.00015 0.00176 -0.00071
H14 0.00575 0.00259 -0.00727
H15 -0.00005 0.00050 -0.00004
H16 -0.00214 -0.00165 -0.00112
H17 0.00024 0.00058 0.00110
H18 0.00031 -0.00130 -0.00082
H19 -0.00026 0.00619 0.00899
H20 -0.00041 0.00037 0.00053
H21 0.00021 0.00384 -0.00354
H22 -0.00096 0.00065 -0.00024
H23 -0.00016 0.00165 0.00033
H24 0.00027 -0.00190 0.00122
H25 0.00044 0.00078 0.00021
H26 0.00055 0.00086 0.00342
H27 -0.00034 0.00224 -0.00021
H28 -0.00434 0.00124 -0.00432
Mg1 0.00120 0.00843 0.00111
Mg2 -0.00173 -0.00235 -0.00060
Mg3 0.00025 0.00129 -0.00044
Mg4 -0.00004 -0.00352 0.00205
Mg5 -0.00022 -0.00103 -0.00060
Mg6 0.00207 -0.00137 -0.00008
Mg7 -0.00015 0.00008 -0.00179
Mg8 -0.00027 -0.00116 0.00161
S1 -0.00008 0.00016 -0.00078
S2 -0.00042 -0.00053 0.00000
S3 0.00036 -0.00109 0.00006
S4 0.00055 0.00004 0.00010
Ca1 0.00010 -0.00064 -0.00071
Ca2 -0.00042 -0.00256 -0.00267
Ca3 -0.00091 0.00205 0.00144
Ca4 0.00255 0.00661 -0.00021
Ca5 -0.00238 -0.00119 -0.00049
Ca6 -0.00053 -0.00047 -0.00035
Ca7 0.00035 -0.00093 -0.00171
Ca8 0.00148 0.01020 -0.00189
Ca9 0.00106 0.00698 -0.00097
Ca10 0.00264 -0.00090 0.00005

H2 moved by -0.00302 -0.01469 0.00001
H1 -0.00438 0.00033 0.00159
H2 0.00977 0.04268 -0.00594
H3 0.00011 -0.00131 0.00159
H4 0.00007 0.00019 -0.00047
H5 -0.00002 0.00059 -0.00009
H6 -0.00046 -0.00118 -0.00013
H7 -0.00064 -0.00160 0.00074
H8 0.00006 -0.00023 0.00017
H9 -0.00061 -0.00011 0.00156
H10 -0.00044 -0.00086 -0.00026
H11 -0.00044 -0.00159 -0.00014
H12 0.00042 -0.00067 -0.00296
H13 -0.00015 0.00004 0.00072
H14 -0.00575 -0.00261 0.00932
H15 0.00074 0.00021 0.00147
H16 0.00173 0.00183 0.00068
H17 0.00015 -0.00071 0.00152
H18 -0.00018 0.00042 -0.00099
H19 0.00060 -0.00602 -0.00926
H20 0.00036 -0.00090 0.00031
H21 0.00045 -0.00328 0.00178
H22 0.00048 -0.00061 -0.00021
H23 -0.00031 0.00072 0.00066
H24 -0.00059 0.00131 0.00009
H25 0.00046 -0.00014 0.00071
H26 -0.00063 -0.00033 0.00180
H27 -0.00004 0.00081 0.00098
H28 0.00479 -0.00116 0.00700
Mg1 -0.00171 -0.00775 -0.00223
Mg2 0.00091 0.00247 -0.00254
Mg3 0.00017 -0.00031 0.00124
Mg4 -0.00015 -0.00110 0.00108
Mg5 0.00020 -0.00129 0.00082
Mg6 -0.00100 0.00140 -0.00095
Mg7 -0.00002 -0.00142 0.00281
Mg8 -0.00020 0.00082 0.00008
S1 0.00012 0.00270 -0.00066
S2 -0.00099 -0.00263 0.00019
S3 0.00014 0.00123 -0.00186
S4 0.00104 -0.00161 -0.00021
Ca1 -0.00079 -0.00061 -0.00261
Ca2 -0.00031 0.00463 -0.00220
Ca3 0.00001 -0.00086 -0.00068
Ca4 -0.00246 -0.00931 -0.00284
Ca5 0.00154 0.00107 0.00133
Ca6 0.00046 -0.00007 -0.00373
Ca7 0.00030 0.00340 -0.00190
Ca8 -0.00064 -0.00852 0.00262
Ca9 -0.00096 -0.00944 -0.00203
Ca10 -0.00124 0.00139 0.00206

H2 moved by 0.00279 0.00334 0.01436
H1 -0.00135 -0.00121 -0.00182
H2 -0.00852 -0.00321 -0.05229
H3 -0.00016 -0.00048 0.00096
H4 -0.00112 -0.00043 0.00080
H5 0.00009 0.00023 -0.00035
H6 0.00009 0.00061 -0.00087
H7 -0.00019 -0.00158 0.00031
H8 -0.00014 0.00071 -0.00008
H9 -0.00060 0.00000 0.00097
H10 0.00076 0.00020 -0.00121
H11 -0.00015 0.00082 0.00009
H12 -0.00016 0.00399 0.00636
H13 0.00000 0.00064 0.00047
H14 -0.00366 -0.00334 0.00101
H15 0.00073 -0.00022 0.00132
H16 0.00358 -0.00318 -0.00066
H17 0.00029 -0.00035 0.00096
H18 0.00103 -0.00015 0.00047
H19 -0.00026 0.00772 0.00721
H20 -0.00030 0.00007 -0.00067
H21 0.00023 0.00003 -0.00243
H22 -0.00080 0.00013 -0.00121
H23 -0.00016 0.00128 0.00106
H24 0.00021 -0.00060 -0.00003
H25 0.00044 0.00044 0.00106
H26 0.00051 0.00209 0.00409
H27 -0.00017 0.00125 0.00102
H28 0.00462 -0.00457 0.00353
Mg1 0.00119 -0.00082 0.00925
Mg2 -0.00085 0.00023 -0.00015
Mg3 0.00038 0.00050 -0.00186
Mg4 0.00005 -0.00248 0.00003
Mg5 -0.00026 -0.00028 0.00223
Mg6 0.00119 0.00120 0.00033
Mg7 -0.00028 -0.00064 -0.00317
Mg8 -0.00039 -0.00008 -0.00034
S1 -0.00009 0.00132 0.00135
S2 -0.00038 -0.00125 0.00305
S3 0.00036 -0.00003 0.00202
S4 0.00053 -0.00025 0.00190
Ca1 0.00001 0.00056 -0.00394
Ca2 -0.00035 -0.00036 -0.00194
Ca3 -0.00090 0.00033 -0.00049
Ca4 0.00415 -0.00046 0.00746
Ca5 -0.00241 -0.00116 -0.00100
Ca6 -0.00044 0.00015 -0.00376
Ca7 0.00027 0.00105 -0.00154
Ca8 0.00152 0.00258 0.01405
Ca9 -0.00082 -0.00016 0.00690
Ca10 0.00267 -0.00081 -0.00042

H2 moved by -0.00279 -0.00334 -0.01436
H1 0.00170 0.00192 0.00105
H2 0.00888 0.00480 0.05125
H3 0.00015 0.00049 0.00157
H4 0.00079 -0.00097 -0.00178
H5 -0.00004 0.00014 0.00030
H6 -0.00035 -0.00078 0.00103
H7 -0.00062 -0.00019 0.00043
H8 -0.00004 0.00054 0.00015
H9 0.00022 0.00062 0.00021
H10 -0.00032 -0.00022 0.00069
H11 -0.00035 -0.00099 -0.00058
H12 0.00041 -0.00303 -0.00326
H13 0.00000 0.00115 -0.00045
H14 0.00361 0.00333 0.00122
H15 -0.00005 0.00092 0.00009
H16 -0.00399 0.00334 0.00022
H17 0.00008 0.00023 0.00167
H18 -0.00088 -0.00071 -0.00228
H19 0.00061 -0.00752 -0.00756
H20 0.00025 -0.00061 0.00151
H21 0.00044 0.00061 0.00058
H22 0.00033 -0.00010 0.00076
H23 -0.00031 0.00108 -0.00007
H24 -0.00053 0.00002 0.00134
H25 0.00046 0.00019 -0.00015
H26 -0.00060 -0.00158 0.00111
H27 -0.00021 0.00179 -0.00026
H28 -0.00418 0.00472 -0.00078
Mg1 -0.00167 -0.00014 -0.01029
Mg2 0.00001 -0.00012 -0.00299
Mg3 0.00005 0.00047 0.00266
Mg4 -0.00023 -0.00213 0.00310
Mg5 0.00025 -0.00205 -0.00202
Mg6 -0.00009 -0.00116 -0.00135
Mg7 0.00010 -0.00072 0.00421
Mg8 -0.00009 -0.00025 0.00203
S1 0.00012 0.00155 -0.00277
S2 -0.00104 -0.00192 -0.00284
S3 0.00014 0.00019 -0.00383
S4 0.00106 -0.00133 -0.00202
Ca1 -0.00071 -0.00184 0.00066
Ca2 -0.00038 0.00246 -0.00295
Ca3 -0.00001 0.00087 0.00126
Ca4 -0.00444 -0.00244 -0.01073
Ca5 0.00157 0.00103 0.00185
Ca6 0.00040 -0.00069 -0.00033
Ca7 0.00038 0.00144 -0.00208
Ca8 -0.00071 -0.00128 -0.01208
Ca9 0.00114 -0.00242 -0.01001
Ca10 -0.00127 0.00130 0.00253

H3 moved by 0.01500 0.00000 0.00000
H1 0.00006 0.00034 -0.00051
H2 -0.00093 0.00058 -0.00009
H3 -0.05452 -0.00061 0.00116
H4 -0.00004 -0.00065 -0.00052
H5 0.00114 0.00016 -0.00004
H6 -0.00161 -0.00011 0.00004
H7 -0.00037 -0.00101 0.00029
H8 0.00060 0.00064 0.00011
H9 -0.00022 0.00029 0.00054
H10 0.00358 -0.00162 0.00336
H11 -0.00052 -0.00011 -0.00023
H12 -0.00020 0.00121 0.00142
H13 0.00138 0.00005 -0.00267
H14 0.00219 -0.00636 0.00057
H15 0.00038 0.00037 0.00079
H16 -0.00020 0.00006 -0.00007
H17 0.00253 -0.00012 0.00124
H18 -0.00002 -0.00051 -0.00086
H19 -0.00038 0.00007 -0.00015
H20 0.00181 -0.00043 0.00052
H21 0.00027 0.00050 -0.00088
H22 0.00291 0.00156 -0.00364
H23 -0.00077 0.00120 0.00050
H24 0.00139 -0.00034 0.00060
H25 0.00111 0.00027 0.00041
H26 0.00002 -0.00040 0.00270
H27 0.00094 0.00225 0.00274
H28 0.00259 0.00686 0.00173
Mg1 0.00763 -0.00036 -0.00052
Mg2 0.00007 0.00002 -0.00146
Mg3 -0.00007 0.00042 0.00002
Mg4 -0.00004 -0.00188 0.00052
Mg5 -0.00406 -0.00105 0.00017
Mg6 0.00019 0.00002 -0.00061
Mg7 0.00019 -0.00058 0.00088
Mg8 -0.00013 -0.00081 0.00196
S1 0.00002 0.00113 -0.00141
S2 -0.00220 -0.00151 0.00009
S3 -0.00003 0.00038 -0.00016
S4 0.00242 -0.00082 0.00004
Ca1 0.00777 -0.00062 -0.00173
Ca2 0.01319 0.00894 -0.00378
Ca3 -0.00037 0.00073 0.00045
Ca4 0.00044 -0.00253 -0.00121
Ca5 0.00001 0.00006 -0.00076
Ca6 -0.00240 -0.00015 -0.00210
Ca7 0.01329 -0.00629 -0.00014
Ca8 0.00044 0.00071 0.00030
Ca9 -0.00021 -0.00017 -0.00171
Ca10 0.00074 0.00021 0.00216

H3 moved by -0.01500 0.00000 0.00000
H1 0.00020 0.00030 -0.00023
H2 0.00084 0.00045 -0.00008
H3 0.05452 -0.00088 0.00171
H4 -0.00027 -0.00076 -0.00045
H5 -0.00109 0.00021 0.00000
H6 0.00136 -0.00015 0.00009
H7 -0.00044 -0.00077 0.00046
H8 -0.00078 0.00061 -0.00003
H9 -0.00015 0.00033 0.00066
H10 -0.00314 0.00159 -0.00385
H11 0.00001 -0.00007 -0.00026
H12 0.00043 -0.00017 0.00173
H13 -0.00138 0.00173 0.00266
H14 -0.00227 0.00634 0.00157
H15 0.00030 0.00033 0.00063
H16 -0.00017 0.00009 -0.00035
H17 -0.00216 -0.00003 0.00139
H18 0.00015 -0.00036 -0.00095
H19 0.00075 0.00007 -0.00024
H20 -0.00187 -0.00010 0.00034
H21 0.00039 0.00013 -0.00094
H22 -0.00338 -0.00153 0.00322
H23 0.00030 0.00116 0.00049
H24 -0.00171 -0.00024 0.00070
H25 -0.00021 0.00037 0.00051
H26 -0.00008 0.00094 0.00252
H27 -0.00132 0.00079 -0.00201
H28 -0.00210 -0.00674 0.00095
Mg1 -0.00811 -0.00053 -0.00060
Mg2 -0.00091 0.00011 -0.00167
Mg3 0.00048 0.00055 0.00079
Mg4 -0.00016 -0.00273 0.00262
Mg5 0.00406 -0.00127 0.00005
Mg6 0.00090 0.00003 -0.00043
Mg7 -0.00035 -0.00078 0.00014
Mg8 -0.00032 0.00047 -0.00026
S1 0.00001 0.00173 -0.00002
S2 0.00079 -0.00170 0.00014
S3 0.00054 -0.00024 -0.00165
S4 -0.00083 -0.00075 -0.00018
Ca1 -0.00847 -0.00056 -0.00155
Ca2 -0.01310 -0.00612 -0.00125
Ca3 -0.00054 0.00045 0.00030
Ca4 -0.00012 -0.00012 -0.00165
Ca5 -0.00084 -0.00018 0.00160
Ca6 0.00235 -0.00038 -0.00199
Ca7 -0.01347 0.00952 -0.00367
Ca8 0.00039 0.00091 0.00043
Ca9 0.00034 -0.00234 -0.00129
Ca10 0.00065 0.00028 -0.00006

H3 moved by 0.00302 0.01469 -0.00001
H1 0.00008 0.00151 -0.00018
H2 -0.00011 0.00182 -0.00091
H3 -0.01115 -0.06853 0.01234
H4 -0.00024 -0.00011 -0.00057
H5 0.00024 0.00031 -0.00022
H6 -0.00072 0.00769 0.00248
H7 -0.00069 -0.00081 0.00095
H8 -0.00001 0.00017 0.00003
H9 -0.00022 0.00024 0.00045
H10 -0.00010 -0.00144 -0.00008
H11 -0.00025 -0.00050 0.00003
H12 0.00041 0.00220 0.00130
H13 0.00005 -0.00045 -0.00053
H14 -0.00434 0.00572 0.00226
H15 0.00038 0.00030 0.00057
H16 -0.00021 0.00065 -0.00046
H17 0.00068 -0.00153 0.00174
H18 0.00016 0.00012 -0.00105
H19 0.00007 0.00018 -0.00065
H20 0.00048 0.00041 0.00163
H21 0.00080 0.00071 -0.00018
H22 0.00139 -0.00065 -0.00146
H23 -0.00034 0.00050 0.00109
H24 0.00010 0.00055 0.00049
H25 0.00055 -0.00006 0.00061
H26 -0.00045 0.00161 0.00224
H27 0.00031 0.00059 0.00088
H28 0.00571 0.00876 0.00267
Mg1 0.00143 0.01620 -0.00928
Mg2 -0.00042 0.00027 -0.00443
Mg3 0.00067 -0.00152 0.00072
Mg4 -0.00007 -0.00090 0.00138
Mg5 -0.00083 0.00015 0.00063
Mg6 0.00049 0.00031 -0.00127
Mg7 -0.00055 -0.00255 0.00082
Mg8 -0.00029 0.00121 0.00119
S1 -0.00063 0.00265 0.00019
S2 -0.00095 0.00112 -0.00423
S3 0.00086 0.00165 0.00025
S4 0.00103 -0.00067 -0.00162
Ca1 0.00125 0.00863 -0.00167
Ca2 0.00790 0.01287 -0.00374
Ca3 -0.00031 -0.00011 0.00078
Ca4 -0.00029 -0.00650 -0.00059
Ca5 -0.00040 0.00006 -0.00006
Ca6 -0.00048 0.00130 -0.00357
Ca7 -0.00243 0.00997 -0.00240
Ca8 0.00030 -0.00019 0.00153
Ca9 0.00037 -0.00448 -0.00127
Ca10 0.00077 0.00054 0.00120

H3 moved by -0.00302 -0.01469 0.00001
H1 0.00017 -0.00085 -0.00055
H2 0.00001 -0.00078 0.00073
H3 0.01055 0.06916 -0.01027
H4 -0.00008 -0.00130 -0.00041
H5 -0.00019 0.00007 0.00016
H6 0.00045 -0.00777 -0.00230
H7 -0.00013 -0.00097 -0.00020
H8 -0.00017 0.00107 0.00003
H9 -0.00015 0.00038 0.00075
H10 0.00048 0.00144 -0.00049
H11 -0.00025 0.00032 -0.00052
H12 -0.00016 -0.00117 0.00184
H13 -0.00007 0.00225 0.00059
H14 0.00434 -0.00575 -0.00014
H15 0.00030 0.00040 0.00085
H16 -0.00016 -0.00050 0.00005
H17 -0.00029 0.00140 0.00090
H18 -0.00002 -0.00099 -0.00076
H19 0.00030 -0.00004 0.00027
H20 -0.00052 -0.00095 -0.00078
H21 -0.00013 -0.00008 -0.00164
H22 -0.00180 0.00071 0.00097
H23 -0.00013 0.00187 -0.00010
H24 -0.00043 -0.00114 0.00081
H25 0.00035 0.00070 0.00031
H26 0.00037 -0.00109 0.00297
H27 -0.00067 0.00246 -0.00009
H28 -0.00534 -0.00872 -0.00003
Mg1 -0.00185 -0.01804 0.00930
Mg2 -0.00043 -0.00012 0.00127
Mg3 -0.00025 0.00250 0.00009
Mg4 -0.00011 -0.00371 0.00174
Mg5 0.00082 -0.00251 -0.00044
Mg6 0.00061 -0.00025 0.00023
Mg7 0.00037 0.00121 0.00021
Mg8 -0.00018 -0.00154 0.00050
S1 0.00067 0.00021 -0.00163
S2 -0.00047 -0.00428 0.00440
S3 -0.00036 -0.00151 -0.00209
S4 0.00057 -0.00090 0.00150
Ca1 -0.00194 -0.01025 -0.00203
Ca2 -0.00789 -0.01033 -0.00125
Ca3 -0.00059 0.00129 -0.00003
Ca4 0.00060 0.00383 -0.00226
Ca5 -0.00044 -0.00019 0.00093
Ca6 0.00043 -0.00187 -0.00050
Ca7 0.00290 -0.00741 -0.00124
Ca8 0.00053 0.00182 -0.00080
Ca9 -0.00023 0.00198 -0.00174
Ca10 0.00063 -0.00006 0.00093

H3 moved by 0.00279 0.00334 0.01436
H1 0.00016 0.00076 0.00005
H2 -0.00012 0.00048 -0.00052
H3 -0.01036 -0.00389 -0.04263
H4 0.00009 -0.00092 0.00041
H5 0.00022 -0.00059 0.00116
H6 -0.00058 0.00611 -0.00040
H7 -0.00058 -0.00055 0.00084
H8 0.00001 0.00113 0.00129
H9 -0.00004 0.00040 0.00109
H10 0.00668 -0.00220 0.00347
H11 -0.00024 0.00019 0.00071
H12 0.00019 0.00072 0.00089
H13 -0.00193 0.00098 0.00095
H14 -0.00006 -0.00044 -0.00062
H15 0.00020 0.00054 0.00127
H16 -0.00027 0.00003 -0.00013
H17 0.00070 0.00011 -0.00038
H18 -0.00019 -0.00070 -0.00006
H19 0.00009 -0.00035 0.00065
H20 0.00032 -0.00024 -0.00030
H21 0.00065 0.00072 -0.00049
H22 -0.00514 -0.00149 0.00210
H23 -0.00034 0.00137 0.00212
H24 0.00009 -0.00063 -0.00008
H25 0.00054 0.00047 0.00128
H26 -0.00021 0.00009 0.00185
H27 0.00196 0.00182 0.00215
H28 0.00123 0.00240 -0.00024
Mg1 0.00119 -0.00617 0.01333
Mg2 -0.00039 -0.00129 -0.00401
Mg3 -0.00064 0.00073 0.00051
Mg4 -0.00075 -0.00212 -0.00073
Mg5 -0.00084 0.00030 0.00219
Mg6 0.00047 -0.00095 -0.00063
Mg7 0.00076 -0.00029 0.00069
Mg8 0.00053 -0.00004 -0.00091
S1 -0.00079 0.00240 0.00004
S2 -0.00103 -0.00575 0.00371
S3 0.00099 0.00076 0.00000
S4 0.00103 -0.00145 -0.00035
Ca1 0.00120 0.00526 0.00796
Ca2 0.00255 0.00389 0.00387
Ca3 -0.00034 0.00093 -0.00041
Ca4 -0.00012 -0.00292 -0.00002
Ca5 0.00010 -0.00021 -0.00270
Ca6 -0.00052 -0.00066 -0.00089
Ca7 0.00272 0.00114 0.00517
Ca8 0.00032 0.00107 -0.00103
Ca9 0.00021 -0.00124 -0.00083
Ca10 0.00027 0.00031 -0.00140

H3 moved by -0.00279 -0.00334 -0.01436
H1 0.00010 -0.00011 -0.00079
H2 0.00002 0.00055 0.00033
H3 0.01035 0.00519 0.04570
H4 -0.00040 -0.00049 -0.00139
H5 -0.00017 0.00096 -0.00120
H6 0.00032 -0.00625 0.00051
H7 -0.00023 -0.00122 -0.00011
H8 -0.00018 0.00012 -0.00121
H9 -0.00033 0.00022 0.00010
H10 -0.00614 0.00216 -0.00395
H11 -0.00026 -0.00036 -0.00120
H12 0.00006 0.00030 0.00227
H13 0.00194 0.00082 -0.00092
H14 -0.00002 0.00053 0.00277
H15 0.00048 0.00017 0.00015
H16 -0.00011 0.00011 -0.00029
H17 -0.00032 -0.00022 0.00300
H18 0.00032 -0.00017 -0.00175
H19 0.00028 0.00048 -0.00104
H20 -0.00037 -0.00030 0.00112
H21 0.00001 -0.00009 -0.00134
H22 0.00463 0.00152 -0.00255
H23 -0.00013 0.00100 -0.00114
H24 -0.00041 0.00005 0.00137
H25 0.00035 0.00017 -0.00037
H26 0.00013 0.00043 0.00337
H27 -0.00237 0.00122 -0.00141
H28 -0.00074 -0.00218 0.00292
Mg1 -0.00172 0.00462 -0.01407
Mg2 -0.00046 0.00140 0.00087
Mg3 0.00106 0.00025 0.00029
Mg4 0.00057 -0.00251 0.00387
Mg5 0.00082 -0.00262 -0.00195
Mg6 0.00062 0.00098 -0.00039
Mg7 -0.00094 -0.00105 0.00032
Mg8 -0.00101 -0.00031 0.00260
S1 0.00084 0.00045 -0.00145
S2 -0.00038 0.00263 -0.00353
S3 -0.00050 -0.00063 -0.00180
S4 0.00056 -0.00012 0.00025
Ca1 -0.00189 -0.00732 -0.01210
Ca2 -0.00333 -0.00188 -0.00878
Ca3 -0.00056 0.00026 0.00116
Ca4 0.00044 0.00026 -0.00284
Ca5 -0.00092 0.00009 0.00354
Ca6 0.00048 0.00012 -0.00321
Ca7 -0.00201 0.00128 -0.00877
Ca8 0.00051 0.00057 0.00176
Ca9 -0.00008 -0.00125 -0.00217
Ca10 0.00112 0.00018 0.00351

H4 moved by 0.01500 0.00000 0.00000
H1 -0.00093 0.00051 0.00000
H2 0.00008 0.00025 -0.00106
H3 0.00011 -0.00009 0.00152
H4 -0.04808 -0.00120 0.00078
H5 0.00240 -0.00186 0.00254
H6 -0.00025 -0.00008 0.00017
H7 -0.00055 -0.00051 0.00060
H8 -0.00007 0.00024 0.00015
H9 -0.00122 0.00034 0.00061
H10 0.00124 -0.00016 -0.00030
H11 -0.00042 0.00024 -0.00024
H12 0.00053 0.00046 0.00148
H13 0.00056 0.00074 -0.00016
H14 0.00029 -0.00024 0.00055
H15 0.00168 0.00044 0.00071
H16 0.00171 0.00016 0.00017
H17 0.00016 0.00003 0.00110
H18 0.00209 -0.00046 -0.00083
H19 0.00233 0.00223 -0.00270
H20 0.00005 -0.00024 0.00035
H21 0.00034 -0.00028 -0.00107
H22 -0.00094 0.00006 -0.00016
H23 0.00013 0.00101 0.00043
H24 -0.00031 -0.00016 0.00107
H25 0.00016 0.00049 0.00051
H26 -0.00046 0.00027 0.00256
H27 -0.00045 0.00178 0.00049
H28 0.00019 0.00035 0.00160
Mg1 -0.00040 -0.00091 0.00073
Mg2 -0.00002 -0.00014 -0.00150
Mg3 0.00795 0.00050 0.00058
Mg4 0.00084 -0.00266 0.00160
Mg5 0.00033 -0.00047 -0.00108
Mg6 0.00012 0.00009 -0.00061
Mg7 -0.00286 -0.00068 0.00045
Mg8 -0.00135 -0.00002 0.00081
S1 0.00389 -0.00343 -0.00550
S2 0.00130 -0.00428 0.00326
S3 0.00375 0.00490 0.00381
S4 0.00287 0.00189 -0.00316
Ca1 -0.00195 -0.00022 -0.00156
Ca2 -0.00143 0.00113 -0.00232
Ca3 0.00939 0.00466 0.00240
Ca4 0.00059 -0.00106 -0.00216
Ca5 -0.00245 0.00004 0.00040
Ca6 0.00167 -0.00054 -0.00195
Ca7 0.00133 0.00108 -0.00185
Ca8 0.00976 -0.00280 -0.00335
Ca9 -0.00025 -0.00139 -0.00069
Ca10 0.00656 0.00000 0.00088

H4 moved by -0.01500 0.00000 0.00000
H1 0.00120 0.00017 -0.00072
H2 -0.00018 0.00077 0.00087
H3 -0.00012 0.00012 0.00100
H4 0.04789 0.00061 -0.00082
H5 -0.00236 0.00225 -0.00260
H6 0.00000 -0.00010 -0.00003
H7 -0.00025 -0.00127 0.00015
H8 -0.00011 0.00101 -0.00007
H9 0.00084 0.00033 0.00061
H10 -0.00079 0.00015 -0.00022
H11 -0.00009 -0.00042 -0.00024
H12 -0.00029 0.00057 0.00167
H13 -0.00056 0.00106 0.00017
H14 -0.00033 0.00022 0.00158
H15 -0.00100 0.00026 0.00072
H16 -0.00208 -0.00001 -0.00060
H17 0.00022 -0.00015 0.00152
H18 -0.00195 -0.00040 -0.00097
H19 -0.00197 -0.00209 0.00229
H20 -0.00010 -0.00029 0.00048
H21 0.00031 0.00090 -0.00075
H22 0.00047 -0.00002 -0.00028
H23 -0.00061 0.00135 0.00056
H24 -0.00001 -0.00043 0.00023
H25 0.00074 0.00014 0.00041
H26 0.00038 0.00025 0.00264
H27 0.00006 0.00127 0.00027
H28 0.00026 -0.00021 0.00106
Mg1 -0.00008 -0.00010 -0.00176
Mg2 -0.00082 0.00027 -0.00166
Mg3 -0.00752 0.00044 0.00004
Mg4 -0.00102 -0.00196 0.00154
Mg5 -0.00035 -0.00186 0.00129
Mg6 0.00098 -0.00002 -0.00041
Mg7 0.00269 -0.00068 0.00054
Mg8 0.00088 -0.00031 0.00088
S1 -0.00383 0.00631 0.00409
S2 -0.00272 0.00111 -0.00305
S3 -0.00327 -0.00473 -0.00560
S4 -0.00127 -0.00346 0.00306
Ca1 0.00125 -0.00102 -0.00173
Ca2 0.00070 0.00094 -0.00255
Ca3 -0.01101 -0.00400 -0.00200
Ca4 -0.00027 -0.00159 -0.00069
Ca5 0.00162 -0.00017 0.00043
Ca6 -0.00172 0.00001 -0.00211
Ca7 -0.00068 0.00139 -0.00176
Ca8 -0.00834 0.00401 0.00364
Ca9 0.00038 -0.00109 -0.00230
Ca10 -0.00517 0.00050 0.00121

H4 moved by 0.00302 0.01469 -0.00001
H1 -0.00002 0.00062 0.00100
H2 -0.00010 -0.00042 0.00021
H3 0.00008 0.00058 0.00094
H4 -0.01051 -0.04259 -0.00637
H5 -0.00175 0.00004 -0.00118
H6 -0.00010 0.00008 0.00021
H7 0.00031 0.00046 0.00089
H8 -0.00060 0.00164 -0.00034
H9 -0.00048 0.00614 0.00215
H10 0.00043 0.00065 -0.00082
H11 0.00031 0.00197 -0.00035
H12 0.00019 -0.00028 0.00177
H13 0.00013 0.00190 -0.00015
H14 -0.00002 0.00004 0.00146
H15 0.00073 0.00103 0.00058
H16 0.00015 -0.00003 0.00119
H17 0.00013 0.00042 0.00094
H18 0.00049 -0.00169 -0.00118
H19 0.00299 0.00100 -0.00256
H20 -0.00008 -0.00008 0.00046
H21 -0.00024 0.00093 -0.00033
H22 -0.00039 0.00057 -0.00127
H23 -0.00031 0.00205 0.00030
H24 -0.00017 -0.00063 0.00075
H25 0.00050 0.00173 0.00093
H26 -0.00012 -0.00034 0.00278
H27 -0.00026 0.00228 0.00031
H28 0.00034 0.00016 0.00185
Mg1 -0.00032 -0.00019 0.00075
Mg2 -0.00039 -0.00182 -0.00312
Mg3 0.00180 0.00858 0.00045
Mg4 -0.00025 -0.00527 0.00300
Mg5 0.00011 -0.00105 0.00097
Mg6 0.00040 -0.00153 -0.00047
Mg7 -0.00064 0.00240 0.00060
Mg8 -0.00021 -0.00199 0.00046
S1 -0.00325 0.00282 0.00273
S2 -0.00251 -0.00044 -0.00227
S3 0.00503 0.00360 0.00459
S4 0.00364 0.00157 -0.00359
Ca1 -0.00085 -0.00228 -0.00188
Ca2 -0.00054 0.00040 -0.00134
Ca3 0.00393 0.00923 0.00139
Ca4 0.00036 -0.00025 -0.00293
Ca5 -0.00070 -0.00046 0.00053
Ca6 0.00045 -0.00201 -0.00298
Ca7 0.00045 0.00029 -0.00085
Ca8 0.00017 0.00798 0.00065
Ca9 -0.00008 -0.00037 -0.00264
Ca10 0.00177 0.00254 0.00181

H4 moved by -0.00302 -0.01469 0.00001
H1 0.00029 0.00005 -0.00172
H2 0.00000 0.00144 -0.00039
H3 -0.00008 -0.00055 0.00158
H4 0.01059 0.04063 0.00597
H5 0.00182 0.00031 0.00116
H6 -0.00015 -0.00025 -0.00007
H7 -0.00114 -0.00223 -0.00015
H8 0.00040 -0.00039 0.00040
H9 0.00011 -0.00559 -0.00098
H10 0.00002 -0.00067 0.00030
H11 -0.00079 -0.00215 -0.00015
H12 0.00005 0.00130 0.00138
H13 -0.00014 -0.00011 0.00017
H14 -0.00002 -0.00006 0.00067
H15 -0.00006 -0.00032 0.00085
H16 -0.00054 0.00018 -0.00162
H17 0.00025 -0.00055 0.00169
H18 -0.00036 0.00082 -0.00063
H19 -0.00262 -0.00087 0.00217
H20 0.00003 -0.00046 0.00037
H21 0.00091 -0.00030 -0.00150
H22 -0.00008 -0.00053 0.00081
H23 -0.00015 0.00032 0.00069
H24 -0.00015 0.00005 0.00054
H25 0.00040 -0.00108 0.00000
H26 0.00004 0.00086 0.00243
H27 -0.00012 0.00077 0.00045
H28 0.00012 -0.00003 0.00081
Mg1 -0.00018 -0.00081 -0.00178
Mg2 -0.00046 0.00193 -0.00001
Mg3 -0.00138 -0.00756 0.00019
Mg4 0.00006 0.00064 0.00012
Mg5 -0.00011 -0.00127 -0.00076
Mg6 0.00070 0.00156 -0.00056
Mg7 0.00046 -0.00375 0.00042
Mg8 -0.00025 0.00164 0.00122
S1 0.00329 -0.00001 -0.00417
S2 0.00108 -0.00269 0.00243
S3 -0.00450 -0.00347 -0.00636
S4 -0.00205 -0.00313 0.00349
Ca1 0.00015 0.00102 -0.00141
Ca2 -0.00019 0.00167 -0.00352
Ca3 -0.00530 -0.00826 -0.00084
Ca4 -0.00004 -0.00239 0.00007
Ca5 -0.00013 0.00035 0.00031
Ca6 -0.00050 0.00147 -0.00110
Ca7 0.00019 0.00218 -0.00275
Ca8 0.00070 -0.00634 0.00004
Ca9 0.00021 -0.00211 -0.00036
Ca10 -0.00039 -0.00123 0.00014

H4 moved by 0.00279 0.00334 0.01436
H1 0.00051 0.00377 0.00264
H2 -0.00020 0.00028 0.00116
H3 0.00000 0.00005 0.00215
H4 -0.00836 -0.01628 -0.06515
H5 0.00352 -0.00227 0.00144
H6 -0.00018 0.00043 0.00109
H7 0.00016 0.00018 0.00052
H8 -0.00006 0.00048 -0.00035
H9 -0.00035 0.00199 -0.00011
H10 0.00036 -0.00067 0.00051
H11 -0.00028 0.00022 -0.00085
H12 0.00015 0.00039 0.00246
H13 0.00022 0.00073 0.00028
H14 -0.00009 -0.00009 0.00215
H15 0.00080 0.00131 -0.00052
H16 -0.00015 0.00034 0.00081
H17 0.00017 -0.00010 0.00207
H18 0.00037 -0.00101 -0.00282
H19 -0.00228 -0.00177 0.00030
H20 -0.00006 -0.00012 0.00120
H21 -0.00011 0.00097 -0.00042
H22 -0.00037 -0.00020 0.00035
H23 -0.00024 0.00149 -0.00040
H24 -0.00015 -0.00032 0.00177
H25 0.00048 0.00044 -0.00042
H26 -0.00008 0.00022 0.00400
H27 -0.00036 0.00188 0.00057
H28 0.00026 0.00005 0.00257
Mg1 -0.00026 -0.00003 -0.00273
Mg2 -0.00013 -0.00181 -0.00175
Mg3 0.00132 0.00172 0.02896
Mg4 0.00011 -0.00241 0.00394
Mg5 0.00019 -0.00036 -0.00212
Mg6 0.00041 -0.00069 -0.00099
Mg7 -0.00061 0.00035 0.00132
Mg8 -0.00043 0.00000 0.00334
S1 -0.00481 0.00580 0.00212
S2 0.00216 -0.00472 0.00222
S3 0.00638 0.00643 0.00383
S4 -0.00161 -0.00308 0.00037
Ca1 -0.00052 -0.00140 -0.00267
Ca2 -0.00056 0.00080 -0.00462
Ca3 0.00368 0.00425 0.00886
Ca4 0.00025 -0.00102 -0.00484
Ca5 -0.00077 0.00061 0.00377
Ca6 0.00016 -0.00142 -0.00366
Ca7 0.00053 0.00128 -0.00358
Ca8 -0.00082 0.00329 0.00700
Ca9 0.00004 -0.00122 -0.00385
Ca10 0.00158 0.00125 0.00814

H4 moved by -0.00279 -0.00334 -0.01436
H1 -0.00027 -0.00318 -0.00342
H2 0.00010 0.00075 -0.00134
H3 -0.00001 -0.00003 0.00037
H4 0.00833 0.01527 0.06162
H5 -0.00349 0.00266 -0.00146
H6 -0.00007 -0.00061 -0.00095
H7 -0.00099 -0.00196 0.00022
H8 -0.00012 0.00076 0.00042
H9 -0.00003 -0.00134 0.00132
H10 0.00008 0.00065 -0.00102
H11 -0.00023 -0.00040 0.00036
H12 0.00010 0.00063 0.00069
H13 -0.00021 0.00106 -0.00026
H14 0.00005 0.00008 -0.00001
H15 -0.00013 -0.00062 0.00195
H16 -0.00023 -0.00019 -0.00122
H17 0.00021 -0.00002 0.00056
H18 -0.00024 0.00014 0.00101
H19 0.00264 0.00190 -0.00065
H20 0.00001 -0.00042 -0.00037
H21 0.00078 -0.00034 -0.00141
H22 -0.00010 0.00023 -0.00079
H23 -0.00023 0.00088 0.00139
H24 -0.00017 -0.00026 -0.00047
H25 0.00042 0.00019 0.00133
H26 0.00000 0.00030 0.00121
H27 -0.00002 0.00117 0.00019
H28 0.00019 0.00008 0.00009
Mg1 -0.00023 -0.00099 0.00169
Mg2 -0.00073 0.00196 -0.00142
Mg3 -0.00099 -0.00090 -0.02551
Mg4 -0.00029 -0.00221 -0.00079
Mg5 -0.00020 -0.00198 0.00232
Mg6 0.00069 0.00074 -0.00003
Mg7 0.00043 -0.00169 -0.00030
Mg8 -0.00005 -0.00034 -0.00165
S1 0.00482 -0.00293 -0.00357
S2 -0.00355 0.00155 -0.00203
S3 -0.00581 -0.00620 -0.00561
S4 0.00321 0.00153 -0.00050
Ca1 -0.00018 0.00015 -0.00063
Ca2 -0.00018 0.00127 -0.00025
Ca3 -0.00493 -0.00328 -0.00822
Ca4 0.00007 -0.00163 0.00199
Ca5 -0.00006 -0.00073 -0.00292
Ca6 -0.00021 0.00088 -0.00041
Ca7 0.00012 0.00120 -0.00003
Ca8 0.00178 -0.00173 -0.00629
Ca9 0.00010 -0.00126 0.00085
Ca10 -0.00019 -0.00078 -0.00603

H5 moved by 0.01500 0.00000 0.00000
H1 0.00055 -0.00120 -0.00058
H2 0.00030 0.00048 -0.00009
H3 0.00112 0.00000 0.00124
H4 0.00222 -0.00303 0.00327
H5 -0.03164 0.00074 0.00091
H6 0.00018 -0.00022 -0.00007
H7 -0.00064 -0.00038 0.00055
H8 -0.00144 0.00079 0.00004
H9 -0.00015 -0.00014 0.00074
H10 0.00428 -0.00508 0.00314
H11 0.00109 -0.00026 -0.00035
H12 0.00016 0.00045 0.00159
H13 -0.00006 0.00087 0.00007
H14 0.00008 0.00018 0.00137
H15 0.00016 0.00078 0.00058
H16 0.00002 0.00164 -0.00002
H17 -0.00064 -0.00004 0.00133
H18 0.00236 0.00179 -0.00458
H19 0.00225 0.00003 -0.00017
H20 -0.00027 -0.00009 0.00049
H21 0.00067 -0.00016 -0.00098
H22 0.00409 0.00514 -0.00372
H23 -0.00033 0.00065 0.00018
H24 -0.00121 -0.00030 0.00065
H25 0.00021 0.00087 0.00084
H26 -0.00006 0.00033 0.00260
H27 -0.00015 0.00155 0.00034
H28 0.00032 -0.00012 0.00105
Mg1 -0.00423 -0.00042 -0.00051
Mg2 -0.00145 0.00078 -0.00158
Mg3 0.00036 0.00033 -0.00137
Mg4 -0.00050 -0.00213 0.00135
Mg5 0.00853 -0.00107 -0.00013
Mg6 0.00142 -0.00067 -0.00048
Mg7 0.00011 -0.00055 0.00225
Mg8 0.00023 -0.00031 0.00112
S1 -0.00105 0.00145 -0.00060
S2 0.00000 -0.00168 0.00001
S3 0.00188 0.00009 -0.00107
S4 0.00012 -0.00067 0.00002
Ca1 -0.00040 -0.00071 -0.00145
Ca2 -0.00037 0.00188 -0.00380
Ca3 0.00597 0.00037 0.00032
Ca4 0.00006 -0.00107 -0.00073
Ca5 0.00389 -0.00018 0.00189
Ca6 0.00005 -0.00015 -0.00222
Ca7 0.00045 0.00045 -0.00046
Ca8 -0.00238 0.00091 0.00046
Ca9 -0.00006 -0.00152 -0.00222
Ca10 0.00389 -0.00040 -0.00117

H5 moved by -0.01500 0.00000 0.00000
H1 -0.00030 0.00185 -0.00016
H2 -0.00039 0.00054 -0.00010
H3 -0.00112 0.00002 0.00127
H4 -0.00254 0.00160 -0.00421
H5 0.03174 -0.00087 -0.00176
H6 -0.00043 0.00005 0.00021
H7 -0.00019 -0.00139 0.00020
H8 0.00127 0.00036 0.00002
H9 -0.00023 0.00076 0.00046
H10 -0.00384 0.00510 -0.00369
H11 -0.00159 0.00009 -0.00014
H12 0.00009 0.00058 0.00157
H13 0.00007 0.00092 -0.00005
H14 -0.00011 -0.00020 0.00077
H15 0.00052 -0.00008 0.00084
H16 -0.00039 -0.00150 -0.00040
H17 0.00102 -0.00009 0.00130
H18 -0.00223 -0.00267 0.00281
H19 -0.00189 0.00011 -0.00022
H20 0.00022 -0.00045 0.00035
H21 -0.00001 0.00079 -0.00085
H22 -0.00456 -0.00506 0.00325
H23 -0.00013 0.00173 0.00081
H24 0.00089 -0.00027 0.00069
H25 0.00068 -0.00022 0.00009
H26 -0.00001 0.00020 0.00262
H27 -0.00023 0.00149 0.00042
H28 0.00013 0.00026 0.00162
Mg1 0.00373 -0.00059 -0.00050
Mg2 0.00060 -0.00066 -0.00157
Mg3 0.00008 0.00064 0.00217
Mg4 0.00031 -0.00249 0.00178
Mg5 -0.00854 -0.00137 0.00065
Mg6 -0.00033 0.00073 -0.00056
Mg7 -0.00030 -0.00080 -0.00124
Mg8 -0.00070 -0.00003 0.00058
S1 0.00108 0.00140 -0.00086
S2 -0.00141 -0.00148 0.00019
S3 -0.00138 0.00004 -0.00073
S4 0.00147 -0.00090 -0.00014
Ca1 -0.00030 -0.00054 -0.00185
Ca2 -0.00037 0.00019 -0.00107
Ca3 -0.00687 0.00086 0.00043
Ca4 0.00027 -0.00159 -0.00213
Ca5 -0.00519 0.00038 -0.00078
Ca6 -0.00010 -0.00038 -0.00187
Ca7 0.00020 0.00202 -0.00315
Ca8 0.00320 0.00074 0.00027
Ca9 0.00018 -0.00097 -0.00078
Ca10 -0.00208 0.00117 0.00349

H5 moved by 0.00302 0.01469 -0.00001
H1 -0.00107 0.00207 0.00021
H2 0.00000 0.00011 0.00005
H3 0.00020 0.00013 0.00045
H4 -0.00170 -0.00087 -0.00195
H5 -0.00566 -0.04809 0.02192
H6 -0.00015 0.00039 0.00012
H7 0.00025 0.00164 0.00090
H8 -0.00070 0.01013 0.00039
H9 -0.00065 0.00130 0.00039
H10 -0.00172 0.00018 -0.00140
H11 -0.00007 0.00077 -0.00040
H12 0.00012 0.00051 0.00161
H13 0.00007 0.00100 -0.00001
H14 0.00016 -0.00042 0.00098
H15 0.00083 0.00200 0.00056
H16 0.00116 0.00263 0.00036
H17 0.00004 -0.00015 0.00073
H18 0.00260 0.00036 -0.00394
H19 0.00059 -0.00112 -0.00001
H20 -0.00002 0.00058 0.00002
H21 -0.00005 0.00188 -0.00100
H22 0.00368 0.00224 -0.00287
H23 -0.00065 0.00153 0.00098
H24 -0.00036 -0.00053 0.00389
H25 0.00069 0.00089 0.00105
H26 -0.00003 0.00049 0.00276
H27 -0.00027 0.00163 0.00038
H28 0.00007 -0.00047 0.00106
Mg1 -0.00105 0.00165 0.00023
Mg2 -0.00030 -0.00209 -0.00149
Mg3 0.00024 0.00112 0.00112
Mg4 0.00004 -0.00353 0.00140
Mg5 0.00180 0.01270 -0.01451
Mg6 0.00023 -0.00454 0.00074
Mg7 -0.00004 0.00001 0.00204
Mg8 -0.00038 -0.00180 -0.00001
S1 -0.00005 0.00054 0.00061
S2 -0.00063 -0.00089 -0.00064
S3 0.00041 -0.00118 -0.00033
S4 0.00074 -0.00007 -0.00153
Ca1 -0.00031 -0.00064 -0.00184
Ca2 -0.00041 0.00041 -0.00150
Ca3 0.00076 0.00824 -0.00129
Ca4 0.00103 -0.00181 -0.00250
Ca5 0.00142 0.00647 -0.00072
Ca6 -0.00008 0.00010 -0.00280
Ca7 0.00041 0.00021 -0.00042
Ca8 -0.00005 0.00068 0.00027
Ca9 -0.00085 -0.00190 -0.00286
Ca10 -0.00029 0.00553 -0.00118

H5 moved by -0.00302 -0.01469 0.00001
H1 0.00134 -0.00142 -0.00096
H2 -0.00010 0.00092 -0.00024
H3 -0.00020 -0.00011 0.00208
H4 0.00137 -0.00050 0.00094
H5 0.00552 0.04932 -0.02215
H6 -0.00010 -0.00057 0.00003
H7 -0.00106 -0.00342 -0.00017
H8 0.00050 -0.00878 -0.00029
H9 0.00028 -0.00068 0.00081
H10 0.00221 -0.00025 0.00091
H11 -0.00042 -0.00096 -0.00009
H12 0.00012 0.00052 0.00154
H13 -0.00007 0.00080 0.00003
H14 -0.00020 0.00041 0.00116
H15 -0.00015 -0.00129 0.00086
H16 -0.00154 -0.00249 -0.00079
H17 0.00034 0.00002 0.00191
H18 -0.00246 -0.00121 0.00214
H19 -0.00022 0.00126 -0.00038
H20 -0.00003 -0.00112 0.00081
H21 0.00071 -0.00125 -0.00083
H22 -0.00416 -0.00223 0.00243
H23 0.00018 0.00083 0.00001
H24 0.00004 -0.00002 -0.00257
H25 0.00021 -0.00026 -0.00013
H26 -0.00004 0.00003 0.00245
H27 -0.00012 0.00142 0.00038
H28 0.00038 0.00061 0.00161
Mg1 0.00055 -0.00269 -0.00127
Mg2 -0.00055 0.00224 -0.00165
Mg3 0.00018 -0.00015 -0.00031
Mg4 -0.00023 -0.00108 0.00173
Mg5 -0.00185 -0.01519 0.01434
Mg6 0.00087 0.00462 -0.00176
Mg7 -0.00014 -0.00136 -0.00103
Mg8 -0.00008 0.00146 0.00168
S1 0.00008 0.00232 -0.00207
S2 -0.00079 -0.00227 0.00084
S3 0.00009 0.00131 -0.00149
S4 0.00086 -0.00149 0.00144
Ca1 -0.00039 -0.00061 -0.00146
Ca2 -0.00032 0.00168 -0.00339
Ca3 -0.00165 -0.00808 0.00240
Ca4 -0.00070 -0.00085 -0.00035
Ca5 -0.00232 -0.00655 0.00162
Ca6 0.00003 -0.00064 -0.00128
Ca7 0.00023 0.00227 -0.00319
Ca8 0.00089 0.00093 0.00044
Ca9 0.00098 -0.00059 -0.00013
Ca10 0.00194 -0.00485 0.00344

H5 moved by 0.00279 0.00334 0.01436
H1 -0.00047 0.00149 -0.00095
H2 -0.00005 0.00049 -0.00038
H3 0.00018 -0.00014 0.00231
H4 0.00229 -0.00272 0.00106
H5 -0.00456 0.00977 -0.06278
H6 -0.00009 -0.00015 0.00011
H7 -0.00025 -0.00056 -0.00029
H8 -0.00050 0.00431 -0.00158
H9 -0.00017 0.00019 0.00030
H10 0.00477 -0.00456 0.00109
H11 0.00005 0.00071 -0.00168
H12 0.00001 0.00033 0.00222
H13 0.00005 0.00100 0.00048
H14 0.00035 0.00032 0.00190
H15 0.00031 0.00063 0.00042
H16 0.00053 0.00183 -0.00068
H17 0.00005 -0.00073 0.00222
H18 -0.00152 -0.00155 -0.00072
H19 0.00053 0.00000 -0.00143
H20 -0.00005 -0.00026 0.00034
H21 0.00025 0.00053 -0.00139
H22 -0.00327 -0.00257 -0.00031
H23 -0.00052 0.00153 0.00082
H24 -0.00031 0.00226 0.00760
H25 0.00063 0.00086 0.00094
H26 0.00008 0.00069 0.00347
H27 -0.00024 0.00157 0.00083
H28 -0.00025 0.00012 0.00174
Mg1 -0.00085 -0.00193 -0.00041
Mg2 -0.00062 -0.00021 -0.00058
Mg3 -0.00012 0.00132 -0.00130
Mg4 -0.00011 -0.00254 0.00143
Mg5 0.00137 -0.01121 0.03555
Mg6 0.00067 -0.00140 0.00078
Mg7 0.00030 0.00019 -0.00030
Mg8 -0.00019 -0.00067 0.00043
S1 0.00017 0.00191 0.00520
S2 -0.00069 -0.00203 0.00109
S3 0.00036 0.00041 0.00082
S4 0.00077 -0.00127 0.00073
Ca1 0.00011 -0.00146 -0.00291
Ca2 -0.00034 0.00214 -0.00389
Ca3 0.00068 0.00114 0.00608
Ca4 0.00185 -0.00271 -0.00255
Ca5 0.00043 0.00145 0.00701
Ca6 -0.00049 -0.00032 -0.00486
Ca7 0.00034 0.00186 -0.00274
Ca8 -0.00005 0.00152 0.00194
Ca9 -0.00169 -0.00247 -0.00345
Ca10 0.00027 0.00086 0.00631

H5 moved by -0.00279 -0.00334 -0.01436
H1 0.00073 -0.00084 0.00022
H2 -0.00005 0.00053 0.00021
H3 -0.00019 0.00017 0.00022
H4 -0.00260 0.00131 -0.00205
H5 0.00429 -0.01084 0.06455
H6 -0.00016 -0.00002 0.00004
H7 -0.00057 -0.00123 0.00103
H8 0.00032 -0.00311 0.00163
H9 -0.00021 0.00043 0.00090
H10 -0.00433 0.00456 -0.00158
H11 -0.00054 -0.00088 0.00118
H12 0.00023 0.00069 0.00093
H13 -0.00005 0.00080 -0.00047
H14 -0.00040 -0.00032 0.00025
H15 0.00037 0.00007 0.00100
H16 -0.00091 -0.00170 0.00027
H17 0.00033 0.00061 0.00041
H18 0.00166 0.00069 -0.00112
H19 -0.00016 0.00014 0.00105
H20 0.00000 -0.00028 0.00050
H21 0.00041 0.00009 -0.00044
H22 0.00276 0.00257 -0.00009
H23 0.00004 0.00083 0.00017
H24 0.00000 -0.00288 -0.00641
H25 0.00027 -0.00022 -0.00002
H26 -0.00015 -0.00018 0.00174
H27 -0.00014 0.00148 -0.00007
H28 0.00070 0.00001 0.00093
Mg1 0.00038 0.00089 -0.00063
Mg2 -0.00022 0.00034 -0.00257
Mg3 0.00054 -0.00034 0.00212
Mg4 -0.00007 -0.00208 0.00171
Mg5 -0.00125 0.01008 -0.03735
Mg6 0.00043 0.00147 -0.00182
Mg7 -0.00047 -0.00153 0.00133
Mg8 -0.00027 0.00033 0.00127
S1 -0.00014 0.00096 -0.00654
S2 -0.00072 -0.00113 -0.00091
S3 0.00015 -0.00028 -0.00264
S4 0.00082 -0.00030 -0.00085
Ca1 -0.00080 0.00020 -0.00039
Ca2 -0.00039 -0.00007 -0.00100
Ca3 -0.00159 0.00010 -0.00537
Ca4 -0.00154 0.00008 -0.00032
Ca5 -0.00137 -0.00152 -0.00611
Ca6 0.00044 -0.00024 0.00080
Ca7 0.00031 0.00062 -0.00088
Ca8 0.00088 0.00010 -0.00122
Ca9 0.00184 0.00001 0.00044
Ca10 0.00141 -0.00018 -0.00402

H6 moved by 0.01500 0.00000 0.00000
H1 -0.00136 -0.00063 -0.00128
H2 -0.00024 0.00089 0.00009
H3 -0.00148 -0.00024 0.00117
H4 -0.00028 -0.00065 -0.00054
H5 0.00033 0.00010 -0.00003
H6 -0.03949 -0.00078 -0.00336
H7 0.00200 -0.00236 -0.00435
H8 0.00071 0.00049 0.00012
H9 -0.00149 0.00034 0.00051
H10 0.00056 -0.00085 0.00003
H11 -0.00070 -0.00009 -0.00022
H12 0.00159 0.00264 -0.00093
H13 -0.00008 0.00037 -0.00060
H14 0.00001 -0.00010 0.00089
H15 0.00186 0.00042 0.00110
H16 0.00062 0.00026 -0.00016
H17 0.00169 -0.00020 0.00135
H18 0.00016 -0.00044 -0.00085
H19 -0.00007 0.00024 -0.00016
H20 0.00252 -0.00038 0.00031
H21 0.00586 0.00267 0.00606
H22 0.00010 0.00099 -0.00052
H23 -0.00030 0.00111 0.00059
H24 -0.00011 -0.00054 0.00048
H25 0.00068 0.00046 0.00022
H26 0.00184 -0.00200 0.00596
H27 -0.00039 0.00208 0.00101
H28 0.00005 0.00007 0.00144
Mg1 0.00063 -0.00072 -0.00049
Mg2 0.01037 0.00029 -0.00078
Mg3 0.00037 0.00033 -0.00129
Mg4 0.00023 -0.00207 0.00136
Mg5 -0.00096 -0.00107 0.00012
Mg6 -0.00482 0.00061 -0.00039
Mg7 -0.00003 -0.00050 0.00199
Mg8 -0.00053 -0.00031 0.00111
S1 0.00075 0.00133 -0.00071
S2 -0.00219 -0.00165 -0.00030
S3 -0.00042 0.00015 -0.00085
S4 0.00236 -0.00071 0.00013
Ca1 -0.00004 -0.00077 -0.00154
Ca2 0.00672 -0.00047 -0.00439
Ca3 -0.00044 0.00142 0.00070
Ca4 0.00581 -0.00128 -0.00191
Ca5 -0.00043 0.00021 -0.00005
Ca6 -0.00041 -0.00013 -0.00207
Ca7 0.00874 0.00344 0.00091
Ca8 0.00109 -0.00072 -0.00005
Ca9 -0.00212 -0.00112 -0.00128
Ca10 0.00076 -0.00012 0.00150

H6 moved by -0.01500 0.00000 0.00000
H1 0.00164 0.00122 0.00050
H2 0.00013 0.00013 -0.00027
H3 0.00148 0.00034 0.00139
H4 -0.00003 -0.00076 -0.00044
H5 -0.00028 0.00027 -0.00002
H6 0.03920 0.00131 0.00449
H7 -0.00281 0.00059 0.00514
H8 -0.00089 0.00076 -0.00004
H9 0.00112 0.00028 0.00068
H10 -0.00012 0.00083 -0.00054
H11 0.00020 -0.00008 -0.00029
H12 -0.00135 -0.00159 0.00406
H13 0.00008 0.00141 0.00061
H14 -0.00006 0.00009 0.00125
H15 -0.00118 0.00028 0.00033
H16 -0.00098 -0.00011 -0.00026
H17 -0.00131 0.00006 0.00129
H18 -0.00003 -0.00043 -0.00096
H19 0.00043 -0.00011 -0.00022
H20 -0.00259 -0.00014 0.00053
H21 -0.00519 -0.00201 -0.00782
H22 -0.00057 -0.00096 0.00008
H23 -0.00018 0.00126 0.00040
H24 -0.00020 -0.00005 0.00082
H25 0.00023 0.00017 0.00070
H26 -0.00191 0.00254 -0.00078
H27 0.00002 0.00096 -0.00026
H28 0.00040 0.00005 0.00123
Mg1 -0.00112 -0.00029 -0.00053
Mg2 -0.01124 -0.00020 -0.00259
Mg3 0.00005 0.00064 0.00210
Mg4 -0.00042 -0.00254 0.00178
Mg5 0.00096 -0.00125 0.00009
Mg6 0.00593 -0.00057 -0.00065
Mg7 -0.00013 -0.00086 -0.00097
Mg8 0.00007 -0.00003 0.00058
S1 -0.00072 0.00153 -0.00073
S2 0.00077 -0.00149 0.00052
S3 0.00092 -0.00001 -0.00097
S4 -0.00077 -0.00085 -0.00026
Ca1 -0.00066 -0.00050 -0.00177
Ca2 -0.00686 0.00219 -0.00088
Ca3 -0.00048 -0.00024 0.00007
Ca4 -0.00548 -0.00136 -0.00098
Ca5 -0.00040 -0.00034 0.00089
Ca6 0.00036 -0.00040 -0.00200
Ca7 -0.00865 -0.00133 -0.00496
Ca8 -0.00025 0.00234 0.00079
Ca9 0.00225 -0.00138 -0.00173
Ca10 0.00063 0.00061 0.00061

H6 moved by 0.00302 0.01469 -0.00001
H1 -0.00073 0.00511 0.00380
H2 0.00104 0.00146 0.00024
H3 -0.00027 0.00765 0.00572
H4 -0.00017 -0.00053 0.00000
H5 -0.00005 0.00068 -0.00018
H6 -0.00892 -0.03783 -0.01178
H7 0.00012 -0.00237 -0.00086
H8 0.00010 0.00040 -0.00011
H9 -0.00050 -0.00041 0.00137
H10 -0.00033 0.00064 -0.00065
H11 -0.00030 -0.00011 -0.00171
H12 0.00211 0.00143 -0.00096
H13 -0.00027 0.00099 0.00040
H14 -0.00046 0.00159 0.00110
H15 0.00078 0.00016 0.00112
H16 -0.00011 -0.00016 -0.00010
H17 0.00049 0.00051 0.00121
H18 0.00007 -0.00030 -0.00077
H19 0.00017 0.00067 -0.00036
H20 0.00058 -0.00100 0.00006
H21 0.00265 -0.00105 0.00174
H22 0.00048 0.00131 -0.00065
H23 -0.00040 0.00111 0.00059
H24 -0.00075 0.00082 0.00056
H25 0.00065 0.00033 0.00034
H26 -0.00174 0.00035 0.00076
H27 -0.00002 0.00189 0.00097
H28 0.00131 0.00340 0.00154
Mg1 -0.00042 -0.00405 0.00098
Mg2 0.00217 0.00843 0.00066
Mg3 0.00018 0.00079 0.00111
Mg4 -0.00004 -0.00159 0.00140
Mg5 -0.00002 -0.00249 0.00012
Mg6 -0.00107 0.00084 -0.00014
Mg7 -0.00004 -0.00024 0.00194
Mg8 -0.00026 0.00021 0.00034
S1 -0.00001 0.00221 -0.00110
S2 -0.00093 -0.00267 0.00075
S3 0.00029 0.00099 -0.00175
S4 0.00103 -0.00206 0.00077
Ca1 -0.00049 -0.00228 -0.00323
Ca2 0.00059 0.00783 -0.00253
Ca3 0.00067 0.00088 -0.00045
Ca4 -0.00003 0.00047 -0.00013
Ca5 -0.00016 -0.00040 0.00088
Ca6 0.00014 -0.00117 -0.00203
Ca7 0.00333 0.00930 -0.00029
Ca8 -0.00054 0.00032 -0.00083
Ca9 -0.00032 -0.00172 -0.00155
Ca10 0.00046 -0.00032 0.00171

H6 moved by -0.00302 -0.01469 0.00001
H1 0.00097 -0.00443 -0.00450
H2 -0.00112 -0.00043 -0.00041
H3 0.00028 -0.00769 -0.00327
H4 -0.00014 -0.00088 -0.00097
H5 0.00010 -0.00030 0.00014
H6 0.00897 0.03712 0.01269
H7 -0.00091 0.00059 0.00157
H8 -0.00028 0.00086 0.00017
H9 0.00013 0.00103 -0.00018
H10 0.00077 -0.00064 0.00013
H11 -0.00020 -0.00006 0.00122
H12 -0.00185 -0.00041 0.00410
H13 0.00027 0.00081 -0.00038
H14 0.00042 -0.00160 0.00103
H15 -0.00009 0.00053 0.00030
H16 -0.00026 0.00030 -0.00032
H17 -0.00012 -0.00062 0.00141
H18 0.00006 -0.00057 -0.00104
H19 0.00020 -0.00053 -0.00002
H20 -0.00064 0.00046 0.00078
H21 -0.00202 0.00164 -0.00359
H22 -0.00095 -0.00127 0.00020
H23 -0.00007 0.00125 0.00039
H24 0.00042 -0.00140 0.00074
H25 0.00025 0.00031 0.00057
H26 0.00168 0.00015 0.00448
H27 -0.00037 0.00116 -0.00022
H28 -0.00085 -0.00324 0.00112
Mg1 -0.00008 0.00302 -0.00202
Mg2 -0.00303 -0.00834 -0.00404
Mg3 0.00024 0.00019 -0.00031
Mg4 -0.00014 -0.00303 0.00175
Mg5 0.00003 0.00014 0.00008
Mg6 0.00217 -0.00080 -0.00090
Mg7 -0.00013 -0.00110 -0.00092
Mg8 -0.00021 -0.00055 0.00136
S1 0.00005 0.00065 -0.00034
S2 -0.00048 -0.00049 -0.00052
S3 0.00021 -0.00085 -0.00008
S4 0.00056 0.00050 -0.00089
Ca1 -0.00021 0.00101 -0.00005
Ca2 -0.00128 -0.00575 -0.00238
Ca3 -0.00157 0.00032 0.00120
Ca4 0.00036 -0.00234 -0.00293
Ca5 -0.00067 0.00027 -0.00003
Ca6 -0.00018 0.00063 -0.00203
Ca7 -0.00300 -0.00697 -0.00356
Ca8 0.00137 0.00133 0.00156
Ca9 0.00044 -0.00075 -0.00145
Ca10 0.00094 0.00081 0.00040

H6 moved by 0.00279 0.00334 0.01436
H1 -0.00064 0.00603 0.00201
H2 0.00037 0.00094 -0.00102
H3 -0.00030 0.00406 0.00129
H4 -0.00008 -0.00054 0.00059
H5 -0.00009 0.00036 -0.00001
H6 -0.01121 -0.01985 -0.07668
H7 -0.00370 -0.00010 0.00279
H8 -0.00003 -0.00018 0.00042
H9 -0.00011 0.00087 0.00247
H10 0.00051 -0.00043 -0.00100
H11 -0.00026 -0.00144 0.00190
H12 -0.00096 -0.00052 0.00170
H13 -0.00024 0.00135 0.00052
H14 -0.00022 0.00052 0.00065
H15 0.00043 0.00087 0.00234
H16 -0.00011 0.00081 -0.00048
H17 0.00043 0.00106 0.00038
H18 -0.00003 -0.00031 -0.00007
H19 0.00021 0.00008 -0.00025
H20 0.00059 -0.00079 -0.00140
H21 0.00774 0.00256 0.00415
H22 -0.00046 -0.00021 -0.00099
H23 -0.00008 0.00143 0.00139
H24 -0.00025 -0.00027 -0.00007
H25 0.00032 0.00033 0.00134
H26 0.00195 -0.00170 0.00384
H27 -0.00005 0.00214 0.00114
H28 0.00026 0.00048 0.00111
Mg1 -0.00017 -0.00127 0.00154
Mg2 0.00201 0.00347 0.03560
Mg3 -0.00021 0.00126 -0.00137
Mg4 -0.00064 -0.00309 -0.00115
Mg5 -0.00003 -0.00145 0.00162
Mg6 -0.00089 0.00114 0.00082
Mg7 0.00039 0.00019 -0.00047
Mg8 0.00044 -0.00097 -0.00113
S1 0.00005 0.00118 0.00040
S2 -0.00102 -0.00081 0.00625
S3 0.00023 -0.00033 0.00029
S4 0.00108 -0.00075 0.00223
Ca1 -0.00024 -0.00151 -0.00237
Ca2 -0.00026 0.00273 0.00378
Ca3 0.00043 -0.00050 -0.00132
Ca4 0.00103 -0.00066 0.00507
Ca5 -0.00068 0.00065 -0.00055
Ca6 -0.00016 -0.00059 -0.00246
Ca7 0.00440 0.00471 0.00643
Ca8 -0.00021 -0.00092 -0.00182
Ca9 -0.00051 -0.00099 0.00036
Ca10 0.00098 0.00098 0.00021

H6 moved by -0.00279 -0.00334 -0.01436
H1 0.00089 -0.00534 -0.00275
H2 -0.00047 0.00008 0.00084
H3 0.00029 -0.00402 0.00127
H4 -0.00023 -0.00087 -0.00156
H5 0.00013 0.00002 -0.00003
H6 0.01137 0.01989 0.07395
H7 0.00287 -0.00168 -0.00206
H8 -0.00015 0.00143 -0.00035
H9 -0.00027 -0.00025 -0.00129
H10 -0.00007 0.00042 0.00048
H11 -0.00024 0.00126 -0.00237
H12 0.00119 0.00154 0.00148
H13 0.00024 0.00044 -0.00050
H14 0.00018 -0.00053 0.00149
H15 0.00026 -0.00017 -0.00092
H16 -0.00026 -0.00066 0.00006
H17 -0.00006 -0.00119 0.00226
H18 0.00016 -0.00055 -0.00174
H19 0.00016 0.00005 -0.00014
H20 -0.00065 0.00026 0.00224
H21 -0.00700 -0.00192 -0.00596
H22 -0.00001 0.00026 0.00055
H23 -0.00039 0.00093 -0.00040
H24 -0.00007 -0.00031 0.00137
H25 0.00058 0.00031 -0.00042
H26 -0.00203 0.00223 0.00140
H27 -0.00033 0.00090 -0.00039
H28 0.00019 -0.00036 0.00155
Mg1 -0.00032 0.00025 -0.00256
Mg2 -0.00289 -0.00322 -0.03561
Mg3 0.00063 -0.00029 0.00217
Mg4 0.00046 -0.00153 0.00429
Mg5 0.00002 -0.00088 -0.00141
Mg6 0.00198 -0.00109 -0.00184
Mg7 -0.00057 -0.00154 0.00147
Mg8 -0.00091 0.00063 0.00283
S1 -0.00002 0.00168 -0.00183
S2 -0.00039 -0.00236 -0.00615
S3 0.00027 0.00046 -0.00210
S4 0.00050 -0.00081 -0.00234
Ca1 -0.00046 0.00025 -0.00094
Ca2 -0.00039 -0.00070 -0.00869
Ca3 -0.00134 0.00169 0.00207
Ca4 -0.00072 -0.00202 -0.00791
Ca5 -0.00015 -0.00077 0.00140
Ca6 0.00011 0.00005 -0.00162
Ca7 -0.00424 -0.00252 -0.01032
Ca8 0.00105 0.00255 0.00257
Ca9 0.00065 -0.00149 -0.00336
Ca10 0.00042 -0.00049 0.00190

H7 moved by 0.01500 0.00000 0.00000
H1 0.00328 0.00587 -0.00081
H2 0.00137 0.00045 -0.00013
H3 0.00003 -0.00028 0.00114
H4 -0.00031 0.00007 -0.00003
H5 -0.00020 0.00090 0.00002
H6 0.00227 -0.00005 -0.00384
H7 -0.14561 -0.00096 0.00166
H8 0.00320 0.00542 -0.00160
H9 0.00502 0.00365 0.00410
H10 0.00092 0.00004 -0.00016
H11 0.00357 -0.00441 0.00307
H12 0.00069 0.00055 0.00161
H13 0.00011 0.00089 0.00005
H14 0.00013 -0.00014 0.00108
H15 0.00600 -0.00345 -0.00323
H16 0.00320 -0.00546 0.00008
H17 0.00018 0.00026 0.00148
H18 0.00011 -0.00125 -0.00145
H19 0.00040 -0.00038 -0.00035
H20 0.00230 -0.00009 0.00409
H21 0.00341 0.00031 -0.00094
H22 -0.00090 -0.00004 -0.00026
H23 0.00147 0.00121 0.00063
H24 -0.00058 -0.00021 0.00072
H25 -0.00034 0.00046 0.00027
H26 -0.00047 0.00021 0.00259
H27 -0.00025 0.00155 0.00045
H28 0.00026 0.00016 0.00140
Mg1 -0.00055 -0.00030 -0.00036
Mg2 0.05438 -0.00407 -0.01110
Mg3 0.00044 0.00044 -0.00018
Mg4 -0.00008 -0.00177 -0.00197
Mg5 0.00040 -0.00202 -0.00074
Mg6 0.04981 0.00442 0.00775
Mg7 -0.00032 -0.00058 0.00117
Mg8 -0.00052 -0.00118 0.00379
S1 -0.00014 0.00147 -0.00079
S2 0.00035 -0.00168 -0.00032
S3 0.00046 -0.00016 -0.00074
S4 0.00009 -0.00072 0.00018
Ca1 -0.00034 -0.00053 -0.00164
Ca2 -0.00249 0.00123 -0.00250
Ca3 0.00940 0.00035 0.00034
Ca4 0.00013 -0.00231 -0.00017
Ca5 -0.00305 0.00067 0.00087
Ca6 0.00010 -0.00038 -0.00215
Ca7 0.00264 0.00118 -0.00181
Ca8 -0.00324 0.00093 0.00038
Ca9 -0.00021 -0.00028 -0.00291
Ca10 0.00345 0.00003 0.00127

H7 moved by -0.01500 0.00000 0.00000
H1 -0.00304 -0.00519 0.00006
H2 -0.00147 0.00057 -0.00006
H3 -0.00004 0.00031 0.00138
H4 -0.00001 -0.00147 -0.00094
H5 0.00025 -0.00053 -0.00007
H6 -0.00254 -0.00012 0.00397
H7 0.14470 0.00005 0.00079
H8 -0.00339 -0.00421 0.00168
H9 -0.00535 -0.00299 -0.00285
H10 -0.00048 -0.00005 -0.00036
H11 -0.00407 0.00420 -0.00354
H12 -0.00045 0.00048 0.00154
H13 -0.00010 0.00090 -0.00003
H14 -0.00017 0.00013 0.00106
H15 -0.00537 0.00420 0.00471
H16 -0.00356 0.00563 -0.00050
H17 0.00020 -0.00038 0.00114
H18 0.00003 0.00038 -0.00036
H19 -0.00004 0.00052 -0.00004
H20 -0.00235 -0.00045 -0.00328
H21 -0.00275 0.00032 -0.00089
H22 0.00042 0.00009 -0.00019
H23 -0.00194 0.00115 0.00036
H24 0.00026 -0.00037 0.00057
H25 0.00125 0.00018 0.00063
H26 0.00039 0.00032 0.00263
H27 -0.00014 0.00150 0.00031
H28 0.00020 -0.00003 0.00126
Mg1 0.00007 -0.00071 -0.00067
Mg2 -0.05123 0.00380 0.00706
Mg3 -0.00001 0.00053 0.00099
Mg4 -0.00009 -0.00284 0.00510
Mg5 -0.00041 -0.00031 0.00095
Mg6 -0.05261 -0.00486 -0.00964
Mg7 0.00014 -0.00077 -0.00016
Mg8 0.00003 0.00085 -0.00210
S1 0.00018 0.00139 -0.00064
S2 -0.00176 -0.00147 0.00052
S3 0.00004 0.00030 -0.00108
S4 0.00150 -0.00085 -0.00030
Ca1 -0.00035 -0.00073 -0.00166
Ca2 0.00175 0.00084 -0.00238
Ca3 -0.01030 0.00076 0.00039
Ca4 0.00020 -0.00033 -0.00269
Ca5 0.00222 -0.00079 -0.00003
Ca6 -0.00015 -0.00017 -0.00192
Ca7 -0.00199 0.00128 -0.00183
Ca8 0.00407 0.00071 0.00037
Ca9 0.00034 -0.00220 -0.00010
Ca10 -0.00206 0.00044 0.00085

H7 moved by 0.00302 0.01469 -0.00001
H1 0.00545 0.00527 -0.00118
H2 0.00024 0.00121 -0.00098
H3 -0.00011 0.00006 0.00158
H4 0.00019 0.00072 0.00033
H5 0.00047 0.00275 -0.00033
H6 -0.00110 -0.00126 0.00067
H7 -0.02994 -0.02746 -0.00269
H8 0.00507 0.00502 -0.00155
H9 0.00324 0.00092 0.00236
H10 0.00052 0.00058 0.00013
H11 -0.00429 0.00133 -0.00262
H12 0.00019 0.00030 0.00162
H13 0.00003 0.00081 -0.00004
H14 0.00007 0.00046 0.00103
H15 -0.00058 -0.00077 0.00084
H16 -0.00422 0.00278 -0.00081
H17 0.00039 0.00016 0.00179
H18 -0.00029 0.00055 -0.00031
H19 -0.00013 0.00135 -0.00031
H20 0.00182 -0.00123 0.00243
H21 0.00095 -0.00136 -0.00134
H22 0.00007 0.00279 0.00033
H23 -0.00030 0.00079 -0.00014
H24 -0.00022 0.00019 0.00023
H25 0.00029 0.00016 -0.00073
H26 -0.00009 0.00004 0.00246
H27 -0.00023 0.00145 0.00035
H28 0.00005 0.00063 0.00147
Mg1 0.00039 -0.00227 -0.00103
Mg2 0.00581 0.00561 -0.00101
Mg3 0.00004 0.00002 -0.00036
Mg4 -0.00014 0.00032 0.00119
Mg5 -0.00069 -0.00328 -0.00097
Mg6 0.01556 0.00754 0.00364
Mg7 0.00008 -0.00113 -0.00004
Mg8 -0.00025 0.00147 0.00119
S1 -0.00004 0.00241 -0.00092
S2 -0.00045 -0.00184 0.00101
S3 0.00030 0.00097 -0.00138
S4 0.00062 -0.00126 0.00150
Ca1 -0.00028 -0.00075 -0.00146
Ca2 -0.00075 0.00126 -0.00319
Ca3 0.00166 0.00206 -0.00223
Ca4 -0.00003 -0.00107 0.00078
Ca5 -0.00081 -0.00228 0.00136
Ca6 -0.00010 -0.00059 -0.00160
Ca7 0.00069 0.00115 -0.00477
Ca8 -0.00040 0.00029 -0.00069
Ca9 0.00018 -0.00058 0.00007
Ca10 0.00109 -0.00629 0.00435

H7 moved by -0.00302 -0.01469 0.00001
H1 -0.00514 -0.00457 0.00043
H2 -0.00033 -0.00019 0.00080
H3 0.00011 -0.00003 0.00094
H4 -0.00050 -0.00213 -0.00130
H5 -0.00043 -0.00239 0.00028
H6 0.00082 0.00109 -0.00048
H7 0.02949 0.02482 0.00304
H8 -0.00533 -0.00382 0.00165
H9 -0.00364 -0.00033 -0.00117
H10 -0.00009 -0.00059 -0.00065
H11 0.00381 -0.00149 0.00214
H12 0.00005 0.00072 0.00154
H13 -0.00002 0.00098 0.00006
H14 -0.00011 -0.00047 0.00110
H15 0.00133 0.00144 0.00054
H16 0.00384 -0.00265 0.00039
H17 -0.00002 -0.00027 0.00084
H18 0.00041 -0.00143 -0.00150
H19 0.00050 -0.00122 -0.00007
H20 -0.00186 0.00071 -0.00157
H21 -0.00029 0.00199 -0.00049
H22 -0.00054 -0.00278 -0.00079
H23 -0.00017 0.00158 0.00112
H24 -0.00010 -0.00078 0.00106
H25 0.00061 0.00048 0.00164
H26 0.00001 0.00048 0.00276
H27 -0.00016 0.00160 0.00040
H28 0.00041 -0.00050 0.00119
Mg1 -0.00088 0.00126 0.00001
Mg2 -0.00700 -0.00556 -0.00205
Mg3 0.00038 0.00096 0.00115
Mg4 -0.00003 -0.00494 0.00197
Mg5 0.00070 0.00094 0.00119
Mg6 -0.01452 -0.00725 -0.00467
Mg7 -0.00025 -0.00021 0.00104
Mg8 -0.00022 -0.00182 0.00052
S1 0.00008 0.00045 -0.00050
S2 -0.00096 -0.00133 -0.00082
S3 0.00020 -0.00083 -0.00043
S4 0.00097 -0.00031 -0.00160
Ca1 -0.00042 -0.00051 -0.00183
Ca2 0.00002 0.00079 -0.00170
Ca3 -0.00254 -0.00013 0.00329
Ca4 0.00035 -0.00155 -0.00363
Ca5 0.00000 0.00215 -0.00052
Ca6 0.00005 0.00005 -0.00247
Ca7 -0.00005 0.00130 0.00115
Ca8 0.00123 0.00137 0.00142
Ca9 -0.00005 -0.00189 -0.00308
Ca10 0.00028 0.00684 -0.00229

H7 moved by 0.00279 0.00334 0.01436
H1 -0.00041 -0.00063 -0.00178
H2 0.00019 0.00030 -0.00026
H3 -0.00010 0.00056 0.00167
H4 0.00011 0.00019 -0.00024
H5 0.00026 0.00136 -0.00090
H6 -0.00452 -0.00060 0.00301
H7 -0.02671 -0.00997 -0.02064
H8 0.00082 0.00187 -0.00161
H9 0.00681 0.00323 0.00302
H10 0.00033 0.00025 -0.00054
H11 0.00084 -0.00141 -0.00100
H12 0.00021 0.00012 0.00244
H13 -0.00013 0.00103 0.00070
H14 -0.00006 -0.00004 0.00137
H15 -0.00479 0.00217 0.00188
H16 0.00163 -0.00299 -0.00157
H17 0.00037 0.00063 0.00185
H18 -0.00022 0.00017 -0.00087
H19 0.00000 0.00031 -0.00073
H20 0.00493 -0.00049 0.00448
H21 0.00091 -0.00020 -0.00306
H22 -0.00001 0.00218 -0.00053
H23 0.00006 0.00069 0.00102
H24 -0.00021 -0.00033 0.00076
H25 0.00045 -0.00131 0.00286
H26 -0.00010 0.00005 0.00349
H27 -0.00002 0.00167 0.00114
H28 0.00019 0.00013 0.00182
Mg1 0.00035 -0.00094 -0.00038
Mg2 -0.00014 0.00281 0.00473
Mg3 0.00018 0.00015 -0.00070
Mg4 -0.00181 -0.00107 -0.00190
Mg5 -0.00070 -0.00194 0.00028
Mg6 0.01891 0.00452 0.00891
Mg7 -0.00006 -0.00097 -0.00030
Mg8 0.00090 0.00030 -0.00130
S1 -0.00016 0.00137 -0.00005
S2 -0.00056 -0.00117 0.00256
S3 0.00047 -0.00012 -0.00015
S4 0.00069 -0.00058 0.00212
Ca1 -0.00030 -0.00061 -0.00240
Ca2 -0.00072 -0.00007 -0.00426
Ca3 0.00138 -0.00005 0.00470
Ca4 0.00046 -0.00018 -0.00199
Ca5 -0.00101 0.00005 0.00106
Ca6 -0.00004 -0.00001 -0.00356
Ca7 0.00067 -0.00114 -0.00762
Ca8 -0.00026 -0.00037 0.00243
Ca9 -0.00032 0.00028 -0.00257
Ca10 0.00122 0.00081 0.00266

H7 moved by -0.00279 -0.00334 -0.01436
H1 0.00062 0.00121 0.00106
H2 -0.00029 0.00072 0.00009
H3 0.00010 -0.00054 0.00085
H4 -0.00043 -0.00159 -0.00074
H5 -0.00022 -0.00098 0.00085
H6 0.00432 0.00043 -0.00289
H7 0.02657 0.00782 0.02091
H8 -0.00097 -0.00059 0.00168
H9 -0.00709 -0.00256 -0.00182
H10 0.00012 -0.00026 0.00003
H11 -0.00138 0.00126 0.00048
H12 0.00003 0.00092 0.00071
H13 0.00013 0.00076 -0.00068
H14 0.00002 0.00002 0.00077
H15 0.00546 -0.00147 -0.00049
H16 -0.00197 0.00310 0.00117
H17 0.00001 -0.00077 0.00078
H18 0.00035 -0.00104 -0.00094
H19 0.00037 -0.00017 0.00035
H20 -0.00508 -0.00005 -0.00372
H21 -0.00025 0.00083 0.00124
H22 -0.00046 -0.00216 0.00010
H23 -0.00053 0.00167 -0.00003
H24 -0.00011 -0.00026 0.00055
H25 0.00045 0.00192 -0.00191
H26 0.00003 0.00048 0.00172
H27 -0.00036 0.00138 -0.00038
H28 0.00027 0.00000 0.00084
Mg1 -0.00084 -0.00007 -0.00065
Mg2 -0.00108 -0.00264 -0.00781
Mg3 0.00024 0.00082 0.00150
Mg4 0.00160 -0.00352 0.00502
Mg5 0.00070 -0.00039 -0.00008
Mg6 -0.01816 -0.00444 -0.00972
Mg7 -0.00012 -0.00038 0.00132
Mg8 -0.00135 -0.00064 0.00300
S1 0.00019 0.00149 -0.00138
S2 -0.00085 -0.00199 -0.00237
S3 0.00004 0.00026 -0.00167
S4 0.00090 -0.00099 -0.00225
Ca1 -0.00040 -0.00064 -0.00089
Ca2 -0.00001 0.00215 -0.00061
Ca3 -0.00227 0.00160 -0.00378
Ca4 -0.00014 -0.00249 -0.00089
Ca5 0.00018 -0.00018 -0.00021
Ca6 -0.00001 -0.00053 -0.00052
Ca7 -0.00003 0.00366 0.00408
Ca8 0.00108 0.00199 -0.00168
Ca9 0.00046 -0.00280 -0.00044
Ca10 0.00017 -0.00035 -0.00053

H8 moved by 0.01500 0.00000 0.00000
H1 0.00092 0.00048 -0.00043
H2 0.00005 0.00034 -0.00012
H3 0.00068 -0.00004 0.00124
H4 -0.00014 -0.00122 -0.00034
H5 -0.00133 -0.00010 -0.00010
H6 0.00067 -0.00006 -0.00003
H7 0.00289 0.00376 -0.00041
H8 -0.04392 -0.00335 0.00158
H9 0.00072 0.00035 0.00065
H10 0.00344 0.00358 0.00283
H11 0.00194 -0.00031 -0.00027
H12 0.00011 0.00040 0.00171
H13 -0.00029 0.00090 0.00006
H14 0.00016 0.00051 0.00182
H15 -0.00052 -0.00005 0.00058
H16 -0.00100 0.00039 -0.00024
H17 -0.00028 -0.00005 0.00134
H18 -0.00016 0.00018 -0.00096
H19 0.00201 0.00006 -0.00029
H20 -0.00060 -0.00022 0.00034
H21 0.00200 -0.00283 0.00019
H22 0.00298 -0.00311 -0.00299
H23 0.00150 0.00062 -0.00211
H24 -0.00035 -0.00032 0.00062
H25 0.00196 0.00090 0.00248
H26 0.00002 0.00031 0.00251
H27 0.00025 0.00153 0.00034
H28 0.00059 -0.00034 0.00064
Mg1 -0.00396 -0.00052 -0.00050
Mg2 -0.00425 0.00046 -0.00127
Mg3 0.00004 0.00044 0.00001
Mg4 -0.00237 -0.00208 0.00139
Mg5 0.00514 -0.00103 0.00048
Mg6 0.00904 0.00102 -0.00095
Mg7 0.00007 -0.00062 0.00086
Mg8 0.00243 -0.00030 0.00081
S1 -0.00104 0.00148 -0.00045
S2 -0.00055 -0.00206 -0.00010
S3 0.00159 0.00001 -0.00099
S4 0.00065 -0.00042 0.00020
Ca1 -0.00036 -0.00093 -0.00096
Ca2 -0.00023 0.00151 -0.00355
Ca3 0.00031 -0.00033 -0.00029
Ca4 -0.00004 -0.00099 -0.00133
Ca5 0.00956 0.00352 -0.00067
Ca6 0.00030 0.00006 -0.00275
Ca7 0.00029 0.00087 -0.00089
Ca8 0.00011 0.00134 0.00064
Ca9 0.00030 -0.00147 -0.00162
Ca10 0.00863 -0.00226 0.00132

H8 moved by -0.01500 0.00000 0.00000
H1 -0.00067 0.00017 -0.00030
H2 -0.00014 0.00068 -0.00006
H3 -0.00069 0.00007 0.00128
H4 -0.00018 -0.00020 -0.00063
H5 0.00138 0.00056 0.00007
H6 -0.00092 -0.00012 0.00018
H7 -0.00371 -0.00550 0.00114
H8 0.04377 0.00573 -0.00213
H9 -0.00110 0.00027 0.00054
H10 -0.00299 -0.00361 -0.00336
H11 -0.00244 0.00015 -0.00022
H12 0.00014 0.00062 0.00144
H13 0.00029 0.00090 -0.00004
H14 -0.00020 -0.00053 0.00031
H15 0.00120 0.00071 0.00082
H16 0.00063 -0.00025 -0.00018
H17 0.00066 -0.00007 0.00130
H18 0.00031 -0.00106 -0.00085
H19 -0.00164 0.00007 -0.00010
H20 0.00054 -0.00034 0.00053
H21 -0.00133 0.00348 -0.00203
H22 -0.00345 0.00314 0.00252
H23 -0.00196 0.00175 0.00311
H24 0.00003 -0.00027 0.00068
H25 -0.00107 -0.00026 -0.00155
H26 -0.00010 0.00021 0.00271
H27 -0.00063 0.00151 0.00042
H28 -0.00014 0.00047 0.00202
Mg1 0.00346 -0.00050 -0.00052
Mg2 0.00341 -0.00034 -0.00186
Mg3 0.00039 0.00054 0.00079
Mg4 0.00218 -0.00254 0.00174
Mg5 -0.00514 -0.00136 -0.00033
Mg6 -0.00798 -0.00117 0.00003
Mg7 -0.00025 -0.00072 0.00015
Mg8 -0.00290 -0.00002 0.00093
S1 0.00108 0.00138 -0.00099
S2 -0.00086 -0.00110 0.00029
S3 -0.00109 0.00013 -0.00081
S4 0.00093 -0.00115 -0.00031
Ca1 -0.00034 -0.00033 -0.00234
Ca2 -0.00052 0.00055 -0.00134
Ca3 -0.00120 0.00151 0.00104
Ca4 0.00036 -0.00165 -0.00153
Ca5 -0.01101 -0.00414 0.00181
Ca6 -0.00035 -0.00061 -0.00133
Ca7 0.00037 0.00160 -0.00273
Ca8 0.00071 0.00030 0.00009
Ca9 -0.00017 -0.00100 -0.00139
Ca10 -0.00665 0.00231 0.00104

H8 moved by 0.00302 0.01469 -0.00001
H1 0.00017 0.00185 -0.00046
H2 -0.00009 0.00134 -0.00020
H3 0.00015 -0.00045 0.00188
H4 -0.00053 0.00029 -0.00078
H5 -0.00004 0.00946 0.00152
H6 -0.00010 -0.00029 -0.00070
H7 0.00500 0.00351 -0.00025
H8 -0.01317 -0.06448 0.02029
H9 0.00011 0.00079 0.00103
H10 0.00297 0.00041 0.00198
H11 0.00034 -0.00180 0.00005
H12 0.00006 0.00103 0.00119
H13 -0.00002 0.00063 0.00020
H14 0.00013 0.00032 0.00136
H15 0.00055 0.00585 0.00255
H16 0.00002 0.00247 -0.00090
H17 0.00010 -0.00061 0.00171
H18 0.00042 0.00120 -0.00124
H19 0.00052 0.00076 0.00008
H20 -0.00013 0.00032 -0.00196
H21 -0.00237 0.00240 -0.00191
H22 -0.00166 -0.00075 0.00081
H23 -0.00146 0.00013 0.00164
H24 -0.00017 0.00037 0.00160
H25 0.00191 -0.00044 0.00188
H26 0.00004 0.00090 0.00221
H27 -0.00015 0.00131 0.00069
H28 0.00017 0.00019 0.00137
Mg1 -0.00091 -0.00143 -0.00147
Mg2 -0.00144 0.00155 -0.00144
Mg3 0.00036 -0.00078 0.00091
Mg4 -0.00041 -0.00197 0.00100
Mg5 0.00103 -0.00289 -0.00804
Mg6 0.00299 0.02927 -0.01053
Mg7 -0.00024 -0.00195 0.00090
Mg8 0.00004 -0.00062 -0.00537
S1 -0.00020 0.00240 -0.00286
S2 -0.00103 -0.00111 0.00072
S3 0.00050 0.00013 -0.00262
S4 0.00116 -0.00001 0.00046
Ca1 -0.00055 0.00015 -0.00181
Ca2 0.00010 0.00258 -0.00226
Ca3 -0.00129 -0.00384 0.00028
Ca4 0.00044 -0.00256 -0.00066
Ca5 0.00414 0.00933 -0.00023
Ca6 0.00021 0.00069 -0.00249
Ca7 -0.00008 0.00251 -0.00146
Ca8 0.00134 -0.00195 0.00014
Ca9 -0.00013 -0.00309 -0.00026
Ca10 0.00120 0.00688 0.00143

H8 moved by -0.00302 -0.01469 0.00001
H1 0.00010 -0.00120 -0.00028
H2 -0.00001 -0.00032 0.00001
H3 -0.00015 0.00047 0.00065
H4 0.00022 -0.00169 -0.00019
H5 0.00009 -0.00923 -0.00158
H6 -0.00015 0.00011 0.00085
H7 -0.00576 -0.00526 0.00098
H8 0.01338 0.06391 -0.01922
H9 -0.00049 -0.00017 0.00017
H10 -0.00250 -0.00039 -0.00248
H11 -0.00085 0.00162 -0.00054
H12 0.00018 0.00000 0.00196
H13 0.00002 0.00116 -0.00019
H14 -0.00017 -0.00033 0.00077
H15 0.00013 -0.00506 -0.00110
H16 -0.00040 -0.00233 0.00047
H17 0.00028 0.00048 0.00092
H18 -0.00029 -0.00206 -0.00057
H19 -0.00016 -0.00062 -0.00047
H20 0.00008 -0.00087 0.00279
H21 0.00302 -0.00178 0.00008
H22 0.00113 0.00082 -0.00123
H23 0.00102 0.00222 -0.00068
H24 -0.00015 -0.00095 -0.00031
H25 -0.00102 0.00107 -0.00098
H26 -0.00011 -0.00038 0.00300
H27 -0.00023 0.00173 0.00006
H28 0.00028 -0.00005 0.00130
Mg1 0.00043 0.00039 0.00044
Mg2 0.00058 -0.00140 -0.00171
Mg3 0.00007 0.00175 -0.00011
Mg4 0.00022 -0.00262 0.00213
Mg5 -0.00105 0.00046 0.00823
Mg6 -0.00189 -0.02703 0.00833
Mg7 0.00006 0.00059 0.00010
Mg8 -0.00051 0.00031 0.00702
S1 0.00024 0.00046 0.00142
S2 -0.00038 -0.00205 -0.00052
S3 0.00000 0.00001 0.00081
S4 0.00043 -0.00156 -0.00056
Ca1 -0.00015 -0.00141 -0.00148
Ca2 -0.00083 -0.00050 -0.00263
Ca3 0.00038 0.00504 0.00046
Ca4 -0.00013 -0.00008 -0.00219
Ca5 -0.00546 -0.00977 0.00127
Ca6 -0.00026 -0.00124 -0.00158
Ca7 0.00073 -0.00002 -0.00216
Ca8 -0.00050 0.00357 0.00059
Ca9 0.00026 0.00061 -0.00273
Ca10 0.00025 -0.00642 0.00072

H8 moved by 0.00279 0.00334 0.01436
H1 0.00028 0.00045 -0.00061
H2 -0.00006 0.00055 -0.00020
H3 0.00020 -0.00011 0.00263
H4 -0.00014 -0.00094 -0.00085
H5 -0.00017 0.00261 -0.00135
H6 0.00007 -0.00028 0.00029
H7 -0.00031 -0.00051 -0.00092
H8 -0.00752 0.00442 -0.02107
H9 -0.00004 0.00063 0.00018
H10 0.00645 0.00469 0.00247
H11 0.00017 -0.00016 -0.00161
H12 0.00018 0.00021 0.00233
H13 -0.00005 0.00108 0.00083
H14 0.00016 0.00065 0.00252
H15 0.00026 0.00394 0.00039
H16 -0.00024 0.00028 -0.00112
H17 0.00007 0.00002 0.00219
H18 0.00002 -0.00023 -0.00131
H19 0.00057 0.00022 -0.00255
H20 -0.00016 -0.00250 0.00267
H21 0.00138 -0.00103 -0.00125
H22 -0.00484 0.00296 0.00099
H23 -0.00406 0.00162 0.00313
H24 -0.00019 0.00018 0.00136
H25 0.00419 0.00087 0.00317
H26 -0.00011 0.00005 0.00339
H27 -0.00011 0.00172 0.00154
H28 0.00023 0.00047 0.00237
Mg1 -0.00111 -0.00272 -0.00158
Mg2 -0.00128 0.00020 -0.00050
Mg3 -0.00015 0.00088 0.00033
Mg4 -0.00025 -0.00395 0.00176
Mg5 0.00118 -0.00932 -0.00576
Mg6 0.00195 -0.00291 0.00952
Mg7 0.00026 -0.00031 0.00038
Mg8 0.00000 -0.00550 -0.00554
S1 -0.00010 0.00009 0.00185
S2 -0.00085 -0.00097 0.00124
S3 0.00047 -0.00051 -0.00045
S4 0.00096 -0.00024 0.00110
Ca1 -0.00042 -0.00059 -0.00344
Ca2 -0.00095 0.00175 -0.00469
Ca3 -0.00098 -0.00030 0.00122
Ca4 0.00015 -0.00162 -0.00209
Ca5 0.00060 0.00181 0.00784
Ca6 0.00002 -0.00018 -0.00430
Ca7 0.00086 0.00161 -0.00355
Ca8 0.00098 0.00026 0.00138
Ca9 -0.00001 -0.00078 -0.00270
Ca10 0.00243 0.00145 0.00841

H8 moved by -0.00279 -0.00334 -0.01436
H1 -0.00002 0.00019 -0.00012
H2 -0.00004 0.00047 0.00003
H3 -0.00020 0.00014 -0.00012
H4 -0.00018 -0.00047 -0.00013
H5 0.00022 -0.00220 0.00133
H6 -0.00032 0.00011 -0.00014
H7 -0.00055 -0.00131 0.00167
H8 0.00723 -0.00298 0.02109
H9 -0.00034 -0.00001 0.00101
H10 -0.00611 -0.00477 -0.00300
H11 -0.00066 -0.00001 0.00112
H12 0.00006 0.00081 0.00083
H13 0.00005 0.00071 -0.00081
H14 -0.00020 -0.00067 -0.00039
H15 0.00042 -0.00321 0.00101
H16 -0.00013 -0.00014 0.00071
H17 0.00030 -0.00014 0.00043
H18 0.00011 -0.00063 -0.00050
H19 -0.00020 -0.00008 0.00218
H20 0.00011 0.00200 -0.00185
H21 -0.00070 0.00164 -0.00056
H22 0.00441 -0.00293 -0.00143
H23 0.00354 0.00075 -0.00214
H24 -0.00012 -0.00077 -0.00005
H25 -0.00322 -0.00023 -0.00222
H26 0.00004 0.00047 0.00182
H27 -0.00027 0.00132 -0.00077
H28 0.00022 -0.00034 0.00030
Mg1 0.00063 0.00172 0.00055
Mg2 0.00044 -0.00007 -0.00265
Mg3 0.00056 0.00010 0.00047
Mg4 0.00005 -0.00068 0.00139
Mg5 -0.00120 0.00700 0.00589
Mg6 -0.00082 0.00293 -0.01046
Mg7 -0.00043 -0.00104 0.00064
Mg8 -0.00046 0.00510 0.00720
S1 0.00013 0.00275 -0.00327
S2 -0.00055 -0.00218 -0.00106
S3 0.00003 0.00064 -0.00138
S4 0.00063 -0.00133 -0.00122
Ca1 -0.00028 -0.00067 0.00014
Ca2 0.00023 0.00031 -0.00018
Ca3 0.00007 0.00149 -0.00045
Ca4 0.00017 -0.00102 -0.00078
Ca5 -0.00140 -0.00191 -0.00702
Ca6 -0.00007 -0.00036 0.00023
Ca7 -0.00022 0.00085 -0.00007
Ca8 -0.00015 0.00137 -0.00065
Ca9 0.00014 -0.00170 -0.00031
Ca10 -0.00093 -0.00103 -0.00627

H9 moved by 0.01500 0.00000 0.00000
H1 -0.00123 -0.00010 0.00064
H2 0.00005 0.00092 -0.00064
H3 -0.00004 -0.00002 0.00143
H4 -0.00119 -0.00081 -0.00043
H5 0.00007 -0.00029 0.00010
H6 -0.00143 -0.00014 0.00042
H7 0.00476 0.00154 0.00603
H8 0.00082 0.00074 -0.00001
H9 -0.03663 -0.00433 0.00130
H10 0.00050 -0.00025 -0.00025
H11 -0.00180 -0.00031 -0.00001
H12 0.00082 0.00045 0.00137
H13 0.00054 0.00089 -0.00004
H14 0.00017 0.00002 0.00091
H15 0.00222 0.00020 0.00080
H16 0.00144 -0.00017 -0.00017
H17 0.00028 -0.00003 0.00118
H18 0.00151 -0.00063 -0.00108
H19 -0.00015 0.00079 -0.00014
H20 0.00136 -0.00041 0.00018
H21 0.00439 -0.00101 -0.00620
H22 -0.00033 0.00038 -0.00015
H23 0.00077 -0.00036 0.00165
H24 -0.00014 -0.00028 0.00070
H25 0.00129 0.00141 -0.00026
H26 -0.00033 0.00026 0.00261
H27 -0.00063 0.00159 0.00031
H28 0.00002 0.00013 0.00133
Mg1 -0.00002 -0.00086 -0.00030
Mg2 0.00851 0.00133 -0.00058
Mg3 0.00171 0.00065 0.00048
Mg4 0.00527 -0.00073 -0.00108
Mg5 -0.00025 -0.00107 -0.00015
Mg6 -0.00409 0.00029 -0.00072
Mg7 -0.00171 -0.00053 0.00057
Mg8 -0.00344 -0.00024 0.00071
S1 0.00034 0.00108 -0.00077
S2 0.00237 0.00000 0.00589
S3 0.00004 0.00022 -0.00088
S4 0.00448 -0.00264 -0.00580
Ca1 -0.00033 -0.00021 -0.00217
Ca2 -0.00163 0.00137 -0.00151
Ca3 0.00359 0.00161 0.00171
Ca4 0.00064 -0.00159 -0.00172
Ca5 -0.00073 0.00045 0.00056
Ca6 0.00009 -0.00075 -0.00143
Ca7 0.00157 0.00105 -0.00229
Ca8 0.00577 0.00165 -0.00201
Ca9 -0.00054 -0.00092 -0.00109
Ca10 0.00128 -0.00034 0.00104

H9 moved by -0.01500 0.00000 0.00000
H1 0.00153 0.00068 -0.00127
H2 -0.00015 0.00010 0.00045
H3 0.00003 0.00004 0.00110
H4 0.00087 -0.00064 -0.00054
H5 -0.00002 0.00067 -0.00015
H6 0.00118 -0.00003 -0.00027
H7 -0.00561 -0.00335 -0.00534
H8 -0.00100 0.00050 0.00009
H9 0.03628 0.00370 0.00042
H10 -0.00006 0.00023 -0.00026
H11 0.00130 0.00025 -0.00046
H12 -0.00058 0.00058 0.00178
H13 -0.00054 0.00091 0.00006
H14 -0.00021 -0.00004 0.00122
H15 -0.00154 0.00049 0.00062
H16 -0.00181 0.00032 -0.00025
H17 0.00010 -0.00010 0.00145
H18 -0.00138 -0.00023 -0.00071
H19 0.00051 -0.00063 -0.00024
H20 -0.00142 -0.00013 0.00065
H21 -0.00372 0.00163 0.00432
H22 -0.00014 -0.00034 -0.00029
H23 -0.00124 0.00271 -0.00065
H24 -0.00018 -0.00031 0.00060
H25 -0.00039 -0.00079 0.00118
H26 0.00026 0.00026 0.00260
H27 0.00025 0.00146 0.00044
H28 0.00043 0.00001 0.00133
Mg1 -0.00047 -0.00016 -0.00074
Mg2 -0.00932 -0.00108 -0.00252
Mg3 -0.00129 0.00033 0.00033
Mg4 -0.00538 -0.00356 0.00389
Mg5 0.00025 -0.00126 0.00036
Mg6 0.00519 -0.00024 -0.00032
Mg7 0.00154 -0.00082 0.00043
Mg8 0.00297 -0.00009 0.00097
S1 -0.00030 0.00178 -0.00066
S2 -0.00379 -0.00315 -0.00566
S3 0.00046 -0.00007 -0.00094
S4 -0.00289 0.00108 0.00573
Ca1 -0.00036 -0.00105 -0.00113
Ca2 0.00090 0.00070 -0.00335
Ca3 -0.00506 0.00000 -0.00109
Ca4 -0.00032 -0.00106 -0.00115
Ca5 -0.00008 -0.00059 0.00029
Ca6 -0.00014 0.00021 -0.00265
Ca7 -0.00093 0.00143 -0.00131
Ca8 -0.00450 0.00040 0.00252
Ca9 0.00067 -0.00157 -0.00191
Ca10 0.00009 0.00083 0.00108

H9 moved by 0.00302 0.01469 -0.00001
H1 -0.00162 0.00136 -0.00603
H2 0.00029 0.00095 -0.00067
H3 -0.00003 -0.00006 0.00141
H4 -0.00036 0.00519 -0.00014
H5 -0.00041 0.00117 -0.00028
H6 -0.00036 -0.00082 0.00088
H7 0.00389 -0.00042 0.00387
H8 0.00013 0.00113 0.00023
H9 -0.01166 -0.06901 0.02230
H10 -0.00012 0.00065 0.00006
H11 0.00002 0.00984 0.00278
H12 0.00031 0.00050 0.00158
H13 0.00008 0.00069 -0.00042
H14 0.00006 0.00029 0.00097
H15 0.00084 -0.00086 0.00081
H16 0.00014 -0.00113 -0.00080
H17 0.00022 -0.00005 0.00145
H18 0.00021 0.00026 -0.00007
H19 0.00032 0.00188 -0.00017
H20 0.00023 -0.00049 0.00082
H21 -0.00074 -0.00075 -0.00025
H22 0.00015 0.00084 0.00008
H23 -0.00178 0.00187 -0.00040
H24 -0.00030 0.00006 0.00037
H25 0.00190 0.00110 -0.00036
H26 -0.00012 0.00018 0.00257
H27 -0.00024 0.00145 -0.00034
H28 0.00017 0.00045 0.00125
Mg1 -0.00022 -0.00172 -0.00085
Mg2 0.00225 0.01367 0.00319
Mg3 0.00046 -0.00043 -0.00190
Mg4 0.00293 0.02516 -0.02523
Mg5 0.00000 -0.00209 0.00004
Mg6 -0.00079 0.00110 -0.00054
Mg7 -0.00036 -0.00115 -0.00003
Mg8 -0.00064 0.00163 0.00128
S1 -0.00032 0.00254 -0.00060
S2 0.00094 -0.00206 0.00330
S3 0.00060 0.00159 -0.00110
S4 0.00067 -0.00197 0.00044
Ca1 -0.00034 -0.00085 -0.00100
Ca2 -0.00062 0.00131 -0.00318
Ca3 0.00056 0.00622 -0.00087
Ca4 0.00008 -0.00111 -0.00087
Ca5 0.00101 -0.00224 0.00099
Ca6 -0.00007 -0.00081 -0.00130
Ca7 0.00061 0.00149 -0.00269
Ca8 0.00275 0.00735 -0.00141
Ca9 0.00006 -0.00091 -0.00113
Ca10 -0.00076 -0.00296 0.00198

H9 moved by -0.00302 -0.01469 0.00001
H1 0.00188 -0.00076 0.00533
H2 -0.00039 0.00006 0.00048
H3 0.00003 0.00009 0.00111
H4 0.00004 -0.00651 -0.00083
H5 0.00045 -0.00080 0.00024
H6 0.00011 0.00065 -0.00073
H7 -0.00469 -0.00133 -0.00311
H8 -0.00031 0.00013 -0.00016
H9 0.01089 0.07003 -0.02179
H10 0.00057 -0.00066 -0.00058
H11 -0.00052 -0.01019 -0.00333
H12 -0.00007 0.00052 0.00157
H13 -0.00008 0.00111 0.00044
H14 -0.00010 -0.00030 0.00116
H15 -0.00015 0.00156 0.00061
H16 -0.00050 0.00126 0.00037
H17 0.00015 -0.00007 0.00117
H18 -0.00006 -0.00113 -0.00172
H19 0.00005 -0.00175 -0.00022
H20 -0.00029 -0.00004 0.00001
H21 0.00135 0.00139 -0.00153
H22 -0.00063 -0.00080 -0.00053
H23 0.00131 0.00050 0.00139
H24 -0.00002 -0.00065 0.00092
H25 -0.00101 -0.00046 0.00129
H26 0.00005 0.00033 0.00264
H27 -0.00014 0.00160 0.00110
H28 0.00029 -0.00032 0.00141
Mg1 -0.00027 0.00071 -0.00016
Mg2 -0.00309 -0.01370 -0.00687
Mg3 -0.00003 0.00142 0.00269
Mg4 -0.00308 -0.03035 0.02987
Mg5 0.00000 -0.00024 0.00017
Mg6 0.00189 -0.00106 -0.00048
Mg7 0.00018 -0.00017 0.00102
Mg8 0.00018 -0.00199 0.00041
S1 0.00035 0.00031 -0.00082
S2 -0.00238 -0.00112 -0.00314
S3 -0.00010 -0.00145 -0.00070
S4 0.00097 0.00039 -0.00060
Ca1 -0.00036 -0.00041 -0.00229
Ca2 -0.00011 0.00074 -0.00169
Ca3 -0.00160 -0.00494 0.00159
Ca4 0.00024 -0.00152 -0.00200
Ca5 -0.00186 0.00211 -0.00016
Ca6 0.00002 0.00026 -0.00278
Ca7 0.00004 0.00098 -0.00092
Ca8 -0.00143 -0.00530 0.00193
Ca9 0.00007 -0.00155 -0.00187
Ca10 0.00217 0.00344 0.00012

H9 moved by 0.00279 0.00334 0.01436
H1 0.00265 -0.00602 0.00812
H2 -0.00078 -0.00011 0.00042
H3 -0.00007 -0.00015 0.00186
H4 -0.00035 0.00214 -0.00148
H5 0.00006 0.00011 -0.00034
H6 -0.00044 0.00052 0.00203
H7 0.00459 0.00059 0.00349
H8 0.00014 0.00116 -0.00044
H9 -0.00725 0.00664 -0.08827
H10 0.00014 0.00017 0.00004
H11 -0.00026 0.00389 -0.00127
H12 0.00013 0.00151 0.00282
H13 0.00013 0.00049 0.00035
H14 -0.00002 -0.00024 0.00165
H15 0.00062 0.00011 -0.00043
H16 0.00057 -0.00068 -0.00062
H17 0.00024 -0.00022 0.00186
H18 0.00028 -0.00043 -0.00195
H19 0.00030 0.00026 -0.00040
H20 0.00003 0.00000 0.00182
H21 -0.00359 0.00096 0.00168
H22 -0.00011 0.00022 0.00005
H23 0.00079 0.00011 0.00043
H24 0.00013 -0.00064 0.00130
H25 -0.00010 -0.00020 0.00008
H26 0.00000 0.00066 0.00354
H27 -0.00032 0.00110 0.00110
H28 0.00018 -0.00031 0.00186
Mg1 -0.00015 -0.00004 -0.00116
Mg2 0.00223 0.01182 0.01863
Mg3 0.00041 -0.00192 -0.00067
Mg4 -0.00207 -0.02680 0.03527
Mg5 -0.00017 -0.00072 -0.00039
Mg6 -0.00008 -0.00043 0.00006
Mg7 -0.00025 -0.00284 0.00164
Mg8 -0.00082 0.00078 0.00242
S1 -0.00006 0.00174 -0.00074
S2 0.00476 0.00095 0.00751
S3 0.00038 0.00059 -0.00103
S4 -0.00366 0.00127 0.00442
Ca1 -0.00032 0.00012 -0.00240
Ca2 -0.00048 0.00146 -0.00526
Ca3 0.00001 0.00208 0.00754
Ca4 0.00071 -0.00160 -0.00404
Ca5 0.00010 -0.00025 0.00152
Ca6 0.00000 0.00038 -0.00282
Ca7 0.00051 0.00111 -0.00460
Ca8 0.00132 0.00288 0.00577
Ca9 -0.00026 -0.00145 -0.00335
Ca10 0.00023 -0.00074 0.00241

H9 moved by -0.00279 -0.00334 -0.01436
H1 -0.00242 0.00677 -0.00892
H2 0.00068 0.00113 -0.00059
H3 0.00007 0.00017 0.00067
H4 0.00003 -0.00356 0.00049
H5 -0.00002 0.00026 0.00030
H6 0.00019 -0.00069 -0.00187
H7 -0.00546 -0.00238 -0.00275
H8 -0.00032 0.00009 0.00052
H9 0.00722 -0.00346 0.09060
H10 0.00030 -0.00018 -0.00055
H11 -0.00025 -0.00403 0.00081
H12 0.00012 -0.00047 0.00033
H13 -0.00013 0.00131 -0.00034
H14 -0.00002 0.00023 0.00049
H15 0.00006 0.00059 0.00185
H16 -0.00095 0.00084 0.00021
H17 0.00014 0.00009 0.00077
H18 -0.00015 -0.00044 0.00014
H19 0.00007 -0.00013 0.00002
H20 -0.00008 -0.00054 -0.00099
H21 0.00429 -0.00034 -0.00351
H22 -0.00036 -0.00018 -0.00049
H23 -0.00126 0.00225 0.00055
H24 -0.00045 0.00005 -0.00001
H25 0.00101 0.00084 0.00083
H26 -0.00008 -0.00014 0.00167
H27 -0.00007 0.00195 -0.00034
H28 0.00028 0.00045 0.00080
Mg1 -0.00034 -0.00098 0.00012
Mg2 -0.00317 -0.01304 -0.02376
Mg3 0.00002 0.00287 0.00148
Mg4 0.00166 0.02091 -0.03139
Mg5 0.00017 -0.00161 0.00060
Mg6 0.00118 0.00048 -0.00110
Mg7 0.00007 0.00147 -0.00061
Mg8 0.00035 -0.00111 -0.00071
S1 0.00010 0.00112 -0.00070
S2 -0.00607 -0.00407 -0.00720
S3 0.00012 -0.00044 -0.00080
S4 0.00520 -0.00282 -0.00449
Ca1 -0.00037 -0.00138 -0.00089
Ca2 -0.00026 0.00063 0.00038
Ca3 -0.00088 -0.00092 -0.00678
Ca4 -0.00039 -0.00104 0.00116
Ca5 -0.00092 0.00013 -0.00067
Ca6 -0.00005 -0.00092 -0.00125
Ca7 0.00014 0.00138 0.00098
Ca8 -0.00056 -0.00132 -0.00502
Ca9 0.00040 -0.00104 0.00035
Ca10 0.00115 0.00123 -0.00030

H10 moved by 0.01500 0.00000 0.00000
H1 0.00056 0.00002 -0.00044
H2 -0.00011 0.00120 0.00033
H3 0.00335 -0.00097 0.00750
H4 0.00085 -0.00071 -0.00054
H5 0.00407 -0.00267 0.00462
H6 0.00021 -0.00072 0.00046
H7 0.00029 -0.00072 0.00031
H8 0.00313 0.00277 0.00551
H9 0.00009 -0.00010 0.00055
H10 -0.05390 0.00479 0.00143
H11 0.00102 -0.00079 -0.00290
H12 -0.00006 0.00057 0.00165
H13 -0.00061 0.00087 0.00007
H14 -0.00137 0.00135 0.00338
H15 0.00019 0.00092 0.00080
H16 -0.00054 0.00008 -0.00019
H17 0.00470 0.00113 -0.00548
H18 -0.00060 -0.00035 -0.00092
H19 0.00536 0.00391 -0.00617
H20 0.00008 0.00044 0.00004
H21 -0.00029 0.00008 -0.00097
H22 0.00226 0.00013 -0.00017
H23 -0.00088 0.00114 0.00064
H24 0.00011 -0.00158 -0.00049
H25 0.00119 0.00032 0.00046
H26 0.00015 0.00014 0.00254
H27 0.00056 0.00148 0.00024
H28 0.00129 0.00040 0.00153
Mg1 -0.00087 -0.00446 -0.00314
Mg2 -0.00165 0.00295 -0.00102
Mg3 -0.00015 0.00044 0.00058
Mg4 -0.00033 -0.00184 0.00255
Mg5 0.01933 -0.00680 -0.00210
Mg6 0.00052 -0.00287 -0.00030
Mg7 0.00032 -0.00070 0.00043
Mg8 0.00001 -0.00063 -0.00012
S1 -0.00049 0.00141 0.00014
S2 -0.00079 -0.00183 0.00055
S3 0.00040 0.00008 -0.00143
S4 0.00074 -0.00052 -0.00041
Ca1 -0.00002 -0.00123 -0.00238
Ca2 0.00641 0.00111 -0.00274
Ca3 -0.00055 0.00206 -0.00003
Ca4 -0.00064 -0.00095 -0.00136
Ca5 0.00935 0.00038 -0.00044
Ca6 0.00040 0.00103 -0.00098
Ca7 -0.00264 0.00103 -0.00170
Ca8 0.00093 -0.00096 0.00056
Ca9 0.00089 -0.00176 -0.00140
Ca10 -0.00231 0.00094 0.00102

H10 moved by -0.01500 0.00000 0.00000
H1 -0.00030 0.00063 -0.00030
H2 0.00001 -0.00018 -0.00051
H3 -0.00337 0.00101 -0.00506
H4 -0.00117 -0.00070 -0.00043
H5 -0.00404 0.00301 -0.00463
H6 -0.00046 0.00055 -0.00031
H7 -0.00111 -0.00106 0.00043
H8 -0.00331 -0.00149 -0.00538
H9 -0.00047 0.00072 0.00064
H10 0.05308 -0.00361 -0.00135
H11 -0.00152 0.00062 0.00244
H12 0.00030 0.00046 0.00150
H13 0.00061 0.00093 -0.00005
H14 0.00137 -0.00132 -0.00118
H15 0.00049 -0.00021 0.00062
H16 0.00016 0.00007 -0.00022
H17 -0.00432 -0.00125 0.00805
H18 0.00074 -0.00051 -0.00090
H19 -0.00501 -0.00383 0.00585
H20 -0.00014 -0.00098 0.00080
H21 0.00095 0.00053 -0.00086
H22 -0.00274 -0.00010 -0.00027
H23 0.00041 0.00121 0.00034
H24 -0.00043 0.00099 0.00178
H25 -0.00029 0.00032 0.00046
H26 -0.00022 0.00038 0.00267
H27 -0.00095 0.00157 0.00052
H28 -0.00083 -0.00027 0.00113
Mg1 -0.00025 0.00312 0.00192
Mg2 0.00079 -0.00284 -0.00213
Mg3 0.00058 0.00052 0.00022
Mg4 0.00014 -0.00277 0.00058
Mg5 -0.01743 0.00362 0.00191
Mg6 0.00060 0.00292 -0.00073
Mg7 -0.00050 -0.00065 0.00059
Mg8 -0.00048 0.00029 0.00181
S1 0.00052 0.00145 -0.00156
S2 -0.00062 -0.00133 -0.00037
S3 0.00011 0.00006 -0.00039
S4 0.00085 -0.00104 0.00030
Ca1 -0.00069 -0.00001 -0.00092
Ca2 -0.00717 0.00097 -0.00216
Ca3 -0.00035 -0.00088 0.00079
Ca4 0.00096 -0.00170 -0.00150
Ca5 -0.01020 -0.00049 0.00123
Ca6 -0.00044 -0.00156 -0.00310
Ca7 0.00330 0.00143 -0.00192
Ca8 -0.00011 0.00260 0.00018
Ca9 -0.00076 -0.00074 -0.00161
Ca10 0.00371 -0.00045 0.00109

H10 moved by 0.00302 0.01469 -0.00001
H1 -0.00004 0.00127 -0.00027
H2 0.00013 0.00147 -0.00002
H3 -0.00088 -0.00131 0.00088
H4 -0.00010 -0.00001 -0.00130
H5 -0.00415 0.00088 -0.00308
H6 -0.00089 0.00060 -0.00031
H7 -0.00022 -0.00028 0.00048
H8 0.00409 0.00071 0.00538
H9 -0.00037 0.00093 0.00065
H10 -0.00623 -0.02277 -0.00474
H11 -0.00156 -0.00056 0.00168
H12 0.00018 0.00140 0.00143
H13 -0.00016 0.00022 -0.00008
H14 0.00177 0.00329 0.00823
H15 0.00058 0.00118 0.00082
H16 -0.00006 0.00137 -0.00017
H17 0.00253 -0.00145 -0.00135
H18 0.00002 0.00012 -0.00131
H19 0.00595 0.00164 -0.00518
H20 0.00086 0.00079 -0.00009
H21 0.00038 0.00325 0.00000
H22 0.00011 -0.00105 0.00014
H23 -0.00042 0.00085 0.00109
H24 -0.00062 0.00008 0.00133
H25 0.00055 0.00012 0.00085
H26 -0.00009 0.00085 0.00247
H27 0.00003 0.00121 0.00022
H28 0.00078 -0.00036 0.00155
Mg1 -0.00353 0.00482 -0.00271
Mg2 0.00203 -0.00230 -0.00271
Mg3 0.00031 -0.00022 0.00107
Mg4 -0.00014 -0.00252 0.00107
Mg5 -0.00119 0.00834 -0.00216
Mg6 -0.00199 -0.00370 -0.00138
Mg7 -0.00017 -0.00135 0.00106
Mg8 -0.00018 -0.00051 0.00008
S1 -0.00018 0.00155 -0.00004
S2 -0.00102 -0.00108 -0.00057
S3 0.00030 -0.00003 -0.00130
S4 0.00100 -0.00019 -0.00077
Ca1 -0.00114 0.00068 -0.00237
Ca2 0.00113 -0.00044 0.00346
Ca3 -0.00057 -0.00127 0.00076
Ca4 0.00012 -0.00293 -0.00141
Ca5 0.00156 0.00740 0.00205
Ca6 0.00089 0.00121 -0.00240
Ca7 -0.00017 0.00143 -0.00159
Ca8 0.00054 -0.00244 0.00049
Ca9 0.00027 -0.00451 -0.00161
Ca10 -0.00002 0.00361 0.00175

H10 moved by -0.00302 -0.01469 0.00001
H1 0.00029 -0.00061 -0.00047
H2 -0.00023 -0.00044 -0.00016
H3 0.00091 0.00132 0.00168
H4 -0.00022 -0.00139 0.00033
H5 0.00419 -0.00046 0.00303
H6 0.00063 -0.00077 0.00045
H7 -0.00059 -0.00150 0.00027
H8 -0.00426 0.00050 -0.00528
H9 -0.00001 -0.00031 0.00055
H10 0.00710 0.02276 0.00440
H11 0.00106 0.00037 -0.00217
H12 0.00006 -0.00037 0.00171
H13 0.00017 0.00157 0.00009
H14 -0.00182 -0.00330 -0.00616
H15 0.00011 -0.00048 0.00060
H16 -0.00031 -0.00123 -0.00024
H17 -0.00220 0.00129 0.00402
H18 0.00011 -0.00098 -0.00050
H19 -0.00563 -0.00148 0.00483
H20 -0.00090 -0.00132 0.00091
H21 0.00029 -0.00257 -0.00181
H22 -0.00059 0.00108 -0.00059
H23 -0.00005 0.00151 -0.00010
H24 0.00030 -0.00066 -0.00003
H25 0.00035 0.00051 0.00007
H26 0.00002 -0.00033 0.00274
H27 -0.00041 0.00183 0.00054
H28 -0.00032 0.00051 0.00111
Mg1 0.00267 -0.00605 0.00157
Mg2 -0.00284 0.00242 -0.00046
Mg3 0.00012 0.00119 -0.00026
Mg4 -0.00004 -0.00208 0.00206
Mg5 0.00119 -0.01062 0.00236
Mg6 0.00304 0.00373 0.00031
Mg7 -0.00001 0.00000 -0.00004
Mg8 -0.00029 0.00017 0.00161
S1 0.00022 0.00131 -0.00141
S2 -0.00040 -0.00208 0.00076
S3 0.00021 0.00018 -0.00052
S4 0.00060 -0.00137 0.00066
Ca1 0.00044 -0.00194 -0.00093
Ca2 -0.00185 0.00263 -0.00840
Ca3 -0.00033 0.00244 -0.00002
Ca4 0.00021 0.00027 -0.00144
Ca5 -0.00242 -0.00753 -0.00118
Ca6 -0.00094 -0.00176 -0.00168
Ca7 0.00082 0.00107 -0.00202
Ca8 0.00029 0.00406 0.00023
Ca9 -0.00014 0.00203 -0.00137
Ca10 0.00141 -0.00312 0.00037

H10 moved by 0.00279 0.00334 0.01436
H1 0.00026 0.00032 -0.00077
H2 0.00014 0.00079 -0.00099
H3 0.00370 -0.00093 0.00520
H4 -0.00004 -0.00108 0.00021
H5 0.00290 -0.00186 0.00103
H6 0.00003 -0.00046 -0.00064
H7 -0.00017 -0.00036 0.00000
H8 0.00429 0.00253 0.00382
H9 -0.00019 0.00070 0.00082
H10 -0.00726 -0.00928 -0.04138
H11 -0.00176 0.00072 0.00084
H12 0.00019 0.00022 0.00187
H13 -0.00008 0.00102 0.00115
H14 0.00226 0.00577 0.00753
H15 0.00041 0.00092 0.00096
H16 -0.00026 0.00018 -0.00075
H17 -0.00401 -0.00104 0.00420
H18 -0.00001 -0.00137 -0.00021
H19 -0.00121 -0.00102 -0.00089
H20 -0.00013 -0.00037 -0.00047
H21 0.00029 0.00112 -0.00145
H22 0.00012 0.00016 -0.00155
H23 -0.00033 0.00191 0.00193
H24 -0.00036 0.00014 0.00033
H25 0.00052 0.00065 0.00148
H26 -0.00011 0.00007 0.00296
H27 -0.00012 0.00159 0.00136
H28 0.00107 0.00065 0.00138
Mg1 -0.00167 -0.00040 0.00664
Mg2 0.00011 -0.00110 -0.00012
Mg3 0.00028 0.00113 -0.00007
Mg4 0.00002 -0.00320 -0.00011
Mg5 -0.00151 -0.00010 0.00907
Mg6 0.00003 -0.00240 0.00124
Mg7 -0.00014 -0.00004 -0.00045
Mg8 -0.00036 -0.00103 -0.00110
S1 0.00035 0.00156 0.00238
S2 -0.00059 -0.00212 0.00160
S3 -0.00028 -0.00001 0.00103
S4 0.00073 -0.00121 0.00134
Ca1 -0.00085 -0.00099 -0.00383
Ca2 0.00020 0.00706 -0.00435
Ca3 -0.00049 0.00148 0.00003
Ca4 0.00001 -0.00188 -0.00136
Ca5 0.00210 0.00100 0.00582
Ca6 0.00063 -0.00124 -0.00393
Ca7 0.00014 0.00281 -0.00161
Ca8 0.00054 0.00109 0.00051
Ca9 0.00043 -0.00304 -0.00121
Ca10 0.00022 0.00093 0.00056

H10 moved by -0.00279 -0.00334 -0.01436
H1 0.00000 0.00033 0.00003
H2 -0.00023 0.00024 0.00081
H3 -0.00374 0.00097 -0.00270
H4 -0.00027 -0.00032 -0.00119
H5 -0.00288 0.00223 -0.00111
H6 -0.00028 0.00029 0.00080
H7 -0.00065 -0.00142 0.00074
H8 -0.00443 -0.00126 -0.00372
H9 -0.00019 -0.00008 0.00037
H10 0.00808 0.00938 0.04011
H11 0.00125 -0.00090 -0.00133
H12 0.00005 0.00081 0.00129
H13 0.00009 0.00077 -0.00112
H14 -0.00232 -0.00587 -0.00545
H15 0.00027 -0.00021 0.00046
H16 -0.00011 -0.00003 0.00033
H17 0.00440 0.00093 -0.00154
H18 0.00014 0.00049 -0.00160
H19 0.00163 0.00118 0.00045
H20 0.00007 -0.00018 0.00132
H21 0.00038 -0.00050 -0.00038
H22 -0.00061 -0.00012 0.00111
H23 -0.00014 0.00046 -0.00094
H24 0.00004 -0.00072 0.00098
H25 0.00038 -0.00001 -0.00056
H26 0.00003 0.00045 0.00226
H27 -0.00026 0.00146 -0.00060
H28 -0.00062 -0.00052 0.00129
Mg1 0.00092 -0.00075 -0.00773
Mg2 -0.00096 0.00123 -0.00301
Mg3 0.00015 -0.00015 0.00088
Mg4 -0.00020 -0.00142 0.00325
Mg5 0.00142 -0.00218 -0.00880
Mg6 0.00107 0.00245 -0.00225
Mg7 -0.00003 -0.00130 0.00145
Mg8 -0.00011 0.00068 0.00278
S1 -0.00030 0.00129 -0.00382
S2 -0.00082 -0.00104 -0.00141
S3 0.00076 0.00014 -0.00284
S4 0.00087 -0.00036 -0.00144
Ca1 0.00015 -0.00028 0.00051
Ca2 -0.00096 -0.00493 -0.00063
Ca3 -0.00041 -0.00030 0.00073
Ca4 0.00032 -0.00077 -0.00150
Ca5 -0.00293 -0.00120 -0.00402
Ca6 -0.00068 0.00069 -0.00017
Ca7 0.00052 -0.00033 -0.00202
Ca8 0.00030 0.00053 0.00023
Ca9 -0.00030 0.00056 -0.00181
Ca10 0.00118 -0.00042 0.00156

H11 moved by 0.01500 0.00000 0.00000
H1 -0.00072 0.00010 -0.00029
H2 -0.00013 0.00073 -0.00001
H3 -0.00027 0.00007 0.00131
H4 -0.00032 -0.00012 -0.00062
H5 0.00136 0.00009 0.00004
H6 -0.00058 -0.00005 0.00016
H7 0.00341 -0.00578 0.00193
H8 0.00210 0.00079 0.00000
H9 -0.00174 0.00086 0.00075
H10 0.00149 -0.00161 -0.00171
H11 -0.04291 0.00499 -0.00324
H12 0.00018 0.00063 0.00143
H13 0.00070 0.00088 -0.00003
H14 -0.00006 -0.00029 0.00070
H15 0.00147 0.00015 0.00061
H16 0.00068 -0.00029 -0.00016
H17 0.00067 -0.00007 0.00122
H18 0.00000 -0.00115 -0.00084
H19 -0.00096 0.00044 -0.00006
H20 0.00072 -0.00033 0.00049
H21 0.00201 0.00356 -0.00236
H22 0.00083 0.00128 0.00105
H23 0.00389 0.00186 0.00509
H24 -0.00008 -0.00028 0.00061
H25 0.00428 -0.00035 -0.00306
H26 -0.00006 0.00022 0.00270
H27 -0.00056 0.00152 0.00035
H28 -0.00006 0.00022 0.00169
Mg1 0.00157 -0.00052 -0.00068
Mg2 0.00846 -0.00115 -0.00103
Mg3 0.00036 0.00053 0.00072
Mg4 0.00569 -0.00182 0.00198
Mg5 -0.00206 -0.00106 0.00012
Mg6 -0.00348 -0.00037 -0.00082
Mg7 -0.00027 -0.00075 0.00021
Mg8 -0.00352 -0.00040 0.00105
S1 0.00143 0.00126 -0.00077
S2 -0.00077 -0.00088 0.00032
S3 -0.00078 0.00034 -0.00110
S4 0.00083 -0.00134 -0.00037
Ca1 0.00016 -0.00020 -0.00259
Ca2 -0.00048 0.00082 -0.00157
Ca3 -0.00018 0.00159 0.00101
Ca4 0.00037 -0.00152 -0.00148
Ca5 0.00916 -0.00352 0.00206
Ca6 0.00012 -0.00074 -0.00101
Ca7 0.00049 0.00136 -0.00247
Ca8 0.00083 0.00028 0.00013
Ca9 -0.00015 -0.00115 -0.00144
Ca10 0.00687 0.00120 0.00000

H11 moved by -0.01500 0.00000 0.00000
H1 0.00098 0.00055 -0.00044
H2 0.00004 0.00030 -0.00016
H3 0.00026 -0.00004 0.00121
H4 0.00001 -0.00131 -0.00035
H5 -0.00132 0.00028 -0.00010
H6 0.00033 -0.00013 0.00001
H7 -0.00423 0.00406 -0.00120
H8 -0.00228 0.00048 0.00006
H9 0.00136 -0.00033 0.00043
H10 -0.00105 0.00159 0.00118
H11 0.04238 -0.00411 0.00230
H12 0.00005 0.00039 0.00172
H13 -0.00070 0.00092 0.00005
H14 0.00001 0.00027 0.00143
H15 -0.00079 0.00055 0.00081
H16 -0.00105 0.00044 -0.00025
H17 -0.00030 -0.00005 0.00140
H18 0.00012 0.00027 -0.00097
H19 0.00133 -0.00025 -0.00031
H20 -0.00078 -0.00020 0.00034
H21 -0.00135 -0.00290 0.00052
H22 -0.00130 -0.00124 -0.00151
H23 -0.00437 0.00051 -0.00407
H24 -0.00024 -0.00031 0.00069
H25 -0.00338 0.00099 0.00400
H26 -0.00001 0.00030 0.00252
H27 0.00018 0.00153 0.00040
H28 0.00052 -0.00009 0.00097
Mg1 -0.00206 -0.00049 -0.00036
Mg2 -0.00927 0.00112 -0.00205
Mg3 0.00006 0.00045 0.00009
Mg4 -0.00588 -0.00276 0.00127
Mg5 0.00206 -0.00127 0.00009
Mg6 0.00457 0.00041 -0.00021
Mg7 0.00011 -0.00059 0.00080
Mg8 0.00305 0.00006 0.00065
S1 -0.00139 0.00160 -0.00064
S2 -0.00065 -0.00227 -0.00014
S3 0.00128 -0.00018 -0.00074
S4 0.00076 -0.00023 0.00026
Ca1 -0.00084 -0.00106 -0.00070
Ca2 -0.00025 0.00124 -0.00330
Ca3 -0.00074 -0.00039 -0.00027
Ca4 -0.00005 -0.00111 -0.00138
Ca5 -0.00946 0.00287 -0.00107
Ca6 -0.00018 0.00020 -0.00306
Ca7 0.00016 0.00111 -0.00114
Ca8 0.00002 0.00135 0.00059
Ca9 0.00028 -0.00133 -0.00157
Ca10 -0.00599 -0.00116 0.00224

H11 moved by 0.00302 0.01469 -0.00001
H1 -0.00021 0.00215 -0.00164
H2 0.00001 0.00204 0.00049
H3 -0.00007 -0.00038 0.00165
H4 0.00013 0.00142 -0.00072
H5 0.00012 0.00107 0.00062
H6 -0.00022 -0.00011 -0.00129
H7 -0.00385 0.00037 -0.00039
H8 0.00012 -0.00101 0.00038
H9 -0.00078 0.01059 0.00241
H10 -0.00022 -0.00064 0.00050
H11 -0.00418 -0.05826 0.01841
H12 0.00008 0.00117 0.00134
H13 0.00017 0.00067 0.00035
H14 0.00004 0.00007 0.00109
H15 0.00033 0.00075 0.00105
H16 -0.00019 0.00091 -0.00039
H17 0.00029 -0.00040 0.00176
H18 -0.00029 0.00066 -0.00108
H19 -0.00001 0.00640 0.00178
H20 0.00021 -0.00053 -0.00017
H21 0.00311 0.00273 -0.00247
H22 0.00067 0.00004 0.00104
H23 0.00255 -0.00001 0.00317
H24 -0.00018 0.00004 0.00066
H25 -0.00016 -0.00101 0.00080
H26 0.00001 0.00077 0.00224
H27 -0.00029 0.00119 0.00062
H28 0.00008 0.00020 0.00145
Mg1 0.00006 -0.00147 -0.00383
Mg2 0.00061 0.02183 -0.01070
Mg3 -0.00015 -0.00111 0.00031
Mg4 0.00147 -0.00006 -0.00784
Mg5 -0.00038 -0.00138 -0.00052
Mg6 0.00015 0.00159 -0.00049
Mg7 0.00027 -0.00217 0.00090
Mg8 -0.00101 -0.00009 0.00035
S1 0.00021 0.00153 -0.00222
S2 -0.00023 -0.00061 0.00100
S3 0.00022 0.00197 -0.00427
S4 0.00025 -0.00033 0.00081
Ca1 0.00014 0.00041 -0.00203
Ca2 -0.00054 0.00210 -0.00229
Ca3 0.00134 -0.00164 0.00001
Ca4 0.00002 -0.00261 0.00007
Ca5 -0.00092 0.00748 -0.00005
Ca6 -0.00034 0.00058 -0.00188
Ca7 0.00050 0.00226 -0.00200
Ca8 -0.00120 -0.00312 0.00089
Ca9 0.00013 -0.00217 -0.00070
Ca10 0.00211 0.00613 0.00082

H11 moved by -0.00302 -0.01469 0.00001
H1 0.00046 -0.00151 0.00090
H2 -0.00011 -0.00102 -0.00068
H3 0.00007 0.00041 0.00087
H4 -0.00045 -0.00282 -0.00025
H5 -0.00008 -0.00069 -0.00068
H6 -0.00003 -0.00007 0.00144
H7 0.00304 -0.00219 0.00113
H8 -0.00031 0.00226 -0.00031
H9 0.00039 -0.00979 -0.00119
H10 0.00064 0.00065 -0.00100
H11 0.00408 0.05712 -0.01802
H12 0.00016 -0.00015 0.00181
H13 -0.00017 0.00112 -0.00034
H14 -0.00008 -0.00008 0.00104
H15 0.00035 -0.00005 0.00037
H16 -0.00017 -0.00077 -0.00003
H17 0.00009 0.00028 0.00087
H18 0.00042 -0.00153 -0.00073
H19 0.00038 -0.00635 -0.00219
H20 -0.00026 0.00000 0.00101
H21 -0.00242 -0.00210 0.00062
H22 -0.00113 0.00002 -0.00148
H23 -0.00306 0.00236 -0.00221
H24 -0.00014 -0.00062 0.00064
H25 0.00112 0.00164 0.00008
H26 -0.00008 -0.00025 0.00298
H27 -0.00010 0.00185 0.00013
H28 0.00038 -0.00006 0.00121
Mg1 -0.00056 0.00044 0.00281
Mg2 -0.00159 -0.02047 0.00646
Mg3 0.00057 0.00209 0.00047
Mg4 -0.00165 -0.00440 0.01105
Mg5 0.00038 -0.00097 0.00073
Mg6 0.00094 -0.00154 -0.00055
Mg7 -0.00045 0.00082 0.00011
Mg8 0.00054 -0.00022 0.00135
S1 -0.00018 0.00133 0.00080
S2 -0.00118 -0.00256 -0.00081
S3 0.00029 -0.00183 0.00247
S4 0.00134 -0.00124 -0.00092
Ca1 -0.00085 -0.00167 -0.00126
Ca2 -0.00020 -0.00002 -0.00259
Ca3 -0.00222 0.00285 0.00075
Ca4 0.00030 -0.00004 -0.00293
Ca5 0.00027 -0.00774 0.00094
Ca6 0.00029 -0.00113 -0.00219
Ca7 0.00015 0.00022 -0.00162
Ca8 0.00202 0.00477 -0.00016
Ca9 -0.00001 -0.00031 -0.00230
Ca10 -0.00118 -0.00601 0.00141

H11 moved by 0.00279 0.00334 0.01436
H1 -0.00012 0.00000 -0.00127
H2 0.00001 0.00078 0.00041
H3 -0.00004 0.00020 0.00225
H4 -0.00012 -0.00024 -0.00115
H5 0.00013 0.00024 -0.00124
H6 -0.00018 -0.00151 0.00223
H7 0.00252 -0.00427 -0.00023
H8 0.00024 0.00057 -0.00132
H9 -0.00032 0.00564 -0.00075
H10 -0.00224 0.00202 0.00074
H11 -0.00984 0.00552 -0.02749
H12 0.00016 0.00033 0.00241
H13 0.00017 0.00120 0.00147
H14 0.00007 0.00022 0.00201
H15 0.00060 0.00075 -0.00020
H16 -0.00007 -0.00042 -0.00041
H17 0.00023 -0.00008 0.00243
H18 -0.00002 -0.00059 -0.00149
H19 0.00000 0.00313 -0.00069
H20 0.00002 -0.00031 0.00102
H21 -0.00117 -0.00129 -0.00108
H22 0.00225 0.00213 0.00096
H23 0.00739 0.00188 0.00485
H24 -0.00019 -0.00014 0.00112
H25 -0.00467 0.00061 0.00267
H26 -0.00005 0.00005 0.00347
H27 -0.00031 0.00168 0.00130
H28 0.00004 0.00033 0.00240
Mg1 -0.00015 -0.00331 -0.00350
Mg2 0.00134 -0.00318 0.01120
Mg3 0.00064 0.00084 0.00043
Mg4 0.00128 -0.00915 -0.00502
Mg5 -0.00012 -0.00202 -0.00041
Mg6 -0.00009 -0.00022 0.00025
Mg7 -0.00052 -0.00032 0.00065
Mg8 -0.00112 -0.00309 0.00111
S1 0.00022 0.00041 -0.00070
S2 -0.00059 -0.00076 0.00127
S3 0.00002 -0.00204 0.00155
S4 0.00066 -0.00003 0.00068
Ca1 0.00003 -0.00027 -0.00387
Ca2 0.00012 0.00102 -0.00464
Ca3 0.00056 0.00078 0.00167
Ca4 0.00006 -0.00071 -0.00298
Ca5 0.00176 0.00114 0.00809
Ca6 -0.00013 -0.00011 -0.00376
Ca7 -0.00008 0.00126 -0.00393
Ca8 -0.00039 -0.00001 0.00201
Ca9 0.00025 -0.00122 -0.00254
Ca10 0.00176 0.00256 0.00808

H11 moved by -0.00279 -0.00334 -0.01436
H1 0.00038 0.00064 0.00054
H2 -0.00011 0.00025 -0.00058
H3 0.00004 -0.00017 0.00027
H4 -0.00020 -0.00117 0.00017
H5 -0.00009 0.00013 0.00121
H6 -0.00007 0.00136 -0.00210
H7 -0.00331 0.00248 0.00100
H8 -0.00042 0.00068 0.00139
H9 -0.00005 -0.00503 0.00191
H10 0.00271 -0.00206 -0.00125
H11 0.00927 -0.00619 0.02673
H12 0.00009 0.00069 0.00074
H13 -0.00016 0.00059 -0.00145
H14 -0.00011 -0.00024 0.00013
H15 0.00008 -0.00004 0.00161
H16 -0.00030 0.00056 -0.00001
H17 0.00015 -0.00004 0.00019
H18 0.00015 -0.00027 -0.00033
H19 0.00037 -0.00298 0.00034
H20 -0.00007 -0.00022 -0.00018
H21 0.00182 0.00190 -0.00073
H22 -0.00277 -0.00212 -0.00141
H23 -0.00774 0.00049 -0.00383
H24 -0.00014 -0.00045 0.00018
H25 0.00552 0.00003 -0.00175
H26 -0.00003 0.00048 0.00174
H27 -0.00007 0.00137 -0.00054
H28 0.00041 -0.00021 0.00027
Mg1 -0.00035 0.00234 0.00247
Mg2 -0.00219 0.00367 -0.01444
Mg3 -0.00022 0.00013 0.00039
Mg4 -0.00146 0.00470 0.00845
Mg5 0.00013 -0.00031 0.00061
Mg6 0.00119 0.00026 -0.00128
Mg7 0.00034 -0.00103 0.00037
Mg8 0.00064 0.00272 0.00059
S1 -0.00018 0.00243 -0.00074
S2 -0.00083 -0.00240 -0.00109
S3 0.00048 0.00216 -0.00336
S4 0.00093 -0.00154 -0.00080
Ca1 -0.00071 -0.00098 0.00057
Ca2 -0.00087 0.00105 -0.00024
Ca3 -0.00146 0.00041 -0.00092
Ca4 0.00025 -0.00194 0.00012
Ca5 -0.00258 -0.00125 -0.00725
Ca6 0.00008 -0.00043 -0.00031
Ca7 0.00074 0.00121 0.00032
Ca8 0.00122 0.00163 -0.00127
Ca9 -0.00012 -0.00125 -0.00047
Ca10 -0.00037 -0.00205 -0.00597

H12 moved by 0.01500 0.00000 0.00000
H1 0.00019 0.00021 -0.00153
H2 -0.00149 0.00049 -0.00013
H3 -0.00032 0.00037 0.00130
H4 0.00026 -0.00072 -0.00053
H5 0.00006 0.00018 -0.00014
H6 0.00134 0.00163 -0.00173
H7 0.00016 -0.00093 0.00037
H8 -0.00010 0.00057 0.00012
H9 0.00051 0.00036 0.00046
H10 0.00004 0.00009 -0.00017
H11 -0.00019 -0.00014 -0.00021
H12 -0.05953 -0.00084 0.00009
H13 -0.00032 0.00104 0.00001
H14 -0.00037 0.00114 0.00121
H15 0.00002 0.00028 0.00088
H16 -0.00023 0.00014 0.00095
H17 0.00018 -0.00042 0.00124
H18 -0.00038 -0.00041 -0.00083
H19 0.00019 0.00006 -0.00009
H20 0.00149 -0.00207 0.00232
H21 -0.00021 0.00032 -0.00093
H22 -0.00003 -0.00008 -0.00031
H23 -0.00064 0.00174 0.00068
H24 0.00201 -0.00034 0.00062
H25 0.00082 -0.00021 0.00038
H26 0.00202 0.00025 0.00257
H27 0.00034 0.00142 0.00036
H28 0.00005 -0.00092 0.00119
Mg1 0.00026 -0.00063 -0.00043
Mg2 -0.00025 0.00005 -0.00040
Mg3 -0.00243 0.00052 0.00042
Mg4 -0.00234 -0.00204 0.00146
Mg5 -0.00021 -0.00093 0.00004
Mg6 0.00069 0.00005 -0.00178
Mg7 0.00727 -0.00077 0.00072
Mg8 0.00148 -0.00034 0.00076
S1 0.00235 0.00419 -0.00436
S2 0.00306 0.00352 0.00463
S3 0.00274 -0.00265 0.00268
S4 0.00433 -0.00517 -0.00466
Ca1 0.00098 -0.00102 -0.00153
Ca2 0.00566 0.00086 -0.00235
Ca3 -0.00091 0.00049 0.00120
Ca4 0.01589 -0.00691 -0.00820
Ca5 0.00063 -0.00022 0.00028
Ca6 -0.00123 0.00001 -0.00214
Ca7 -0.00175 0.00142 -0.00171
Ca8 0.00095 0.00086 -0.00025
Ca9 0.01737 0.00513 0.00635
Ca10 -0.00041 0.00040 0.00116

H12 moved by -0.01500 0.00000 0.00000
H1 0.00007 0.00044 0.00080
H2 0.00140 0.00049 -0.00010
H3 0.00032 -0.00034 0.00121
H4 -0.00057 -0.00069 -0.00044
H5 -0.00001 0.00019 0.00010
H6 -0.00159 -0.00181 0.00189
H7 -0.00098 -0.00084 0.00038
H8 -0.00008 0.00068 -0.00005
H9 -0.00089 0.00026 0.00074
H10 0.00040 -0.00011 -0.00034
H11 -0.00031 -0.00004 -0.00028
H12 0.05976 0.00079 0.00187
H13 0.00032 0.00076 0.00001
H14 0.00032 -0.00114 0.00093
H15 0.00066 0.00042 0.00054
H16 -0.00015 0.00001 -0.00136
H17 0.00019 0.00030 0.00138
H18 0.00051 -0.00045 -0.00097
H19 0.00018 0.00007 -0.00029
H20 -0.00154 0.00153 -0.00147
H21 0.00087 0.00031 -0.00090
H22 -0.00045 0.00011 -0.00013
H23 0.00017 0.00062 0.00031
H24 -0.00233 -0.00022 0.00067
H25 0.00008 0.00084 0.00054
H26 -0.00209 0.00026 0.00263
H27 -0.00072 0.00163 0.00040
H28 0.00042 0.00107 0.00147
Mg1 -0.00076 -0.00037 -0.00061
Mg2 -0.00060 0.00009 -0.00275
Mg3 0.00285 0.00046 0.00040
Mg4 0.00216 -0.00258 0.00167
Mg5 0.00021 -0.00141 0.00016
Mg6 0.00042 0.00000 0.00075
Mg7 -0.00744 -0.00058 0.00042
Mg8 -0.00195 0.00000 0.00092
S1 -0.00233 -0.00133 0.00292
S2 -0.00446 -0.00671 -0.00447
S3 -0.00222 0.00280 -0.00450
S4 -0.00275 0.00358 0.00452
Ca1 -0.00168 -0.00022 -0.00176
Ca2 -0.00639 0.00122 -0.00251
Ca3 0.00001 0.00069 -0.00046
Ca4 -0.01644 0.00481 0.00591
Ca5 -0.00146 0.00010 0.00056
Ca6 0.00118 -0.00055 -0.00192
Ca7 0.00240 0.00106 -0.00190
Ca8 -0.00013 0.00075 0.00098
Ca9 -0.01637 -0.00705 -0.00877
Ca10 0.00180 0.00010 0.00093

H12 moved by 0.00302 0.01469 -0.00001
H1 0.00006 -0.00052 0.00022
H2 -0.00032 0.00169 0.00322
H3 0.00060 0.00163 0.00100
H4 -0.00013 -0.00149 -0.00042
H5 -0.00003 0.00019 -0.00022
H6 0.00224 0.00076 -0.00186
H7 -0.00026 -0.00111 0.00000
H8 -0.00020 0.00115 -0.00036
H9 -0.00011 0.00032 0.00159
H10 0.00024 0.00089 -0.00075
H11 -0.00012 0.00053 -0.00059
H12 -0.01290 -0.03461 -0.00909
H13 -0.00010 0.00227 0.00062
H14 0.00017 0.00165 0.00139
H15 0.00030 0.00025 0.00116
H16 -0.00008 -0.00068 0.00072
H17 -0.00033 0.00110 0.00105
H18 0.00004 -0.00107 -0.00084
H19 0.00026 0.00045 -0.00002
H20 -0.00187 0.00002 -0.00095
H21 0.00018 -0.00001 -0.00133
H22 -0.00027 0.00062 -0.00052
H23 -0.00041 0.00217 0.00055
H24 0.00027 0.00065 0.00074
H25 0.00061 0.00137 0.00042
H26 0.00038 -0.00116 0.00235
H27 -0.00003 0.00254 0.00020
H28 0.00003 0.00122 0.00154
Mg1 -0.00028 -0.00279 -0.00052
Mg2 -0.00045 0.00027 -0.00038
Mg3 -0.00033 0.00418 0.00036
Mg4 -0.00069 -0.00507 0.00078
Mg5 0.00012 -0.00242 0.00009
Mg6 0.00062 0.00040 0.00043
Mg7 0.00131 0.00832 0.00127
Mg8 0.00021 -0.00183 -0.00006
S1 0.00409 0.00393 -0.00582
S2 0.00489 0.00260 0.00582
S3 -0.00280 0.00153 -0.00442
S4 -0.00269 0.00109 0.00395
Ca1 -0.00025 -0.00591 -0.00043
Ca2 0.00054 0.00041 -0.00182
Ca3 -0.00076 0.00151 -0.00057
Ca4 -0.00237 0.00540 -0.00031
Ca5 -0.00037 -0.00069 0.00168
Ca6 -0.00010 -0.00251 -0.00265
Ca7 -0.00002 0.00065 -0.00147
Ca8 0.00068 0.00226 -0.00132
Ca9 0.00983 0.00812 0.00301
Ca10 0.00062 -0.00027 0.00261

H12 moved by -0.00302 -0.01469 0.00001
H1 0.00020 0.00118 -0.00096
H2 0.00022 -0.00069 -0.00339
H3 -0.00062 -0.00161 0.00153
H4 -0.00019 0.00008 -0.00055
H5 0.00008 0.00018 0.00018
H6 -0.00250 -0.00093 0.00201
H7 -0.00056 -0.00067 0.00074
H8 0.00002 0.00010 0.00043
H9 -0.00027 0.00030 -0.00040
H10 0.00021 -0.00091 0.00025
H11 -0.00038 -0.00071 0.00011
H12 0.01272 0.03642 0.01176
H13 0.00010 -0.00049 -0.00062
H14 -0.00021 -0.00166 0.00076
H15 0.00038 0.00045 0.00027
H16 -0.00030 0.00083 -0.00113
H17 0.00072 -0.00123 0.00158
H18 0.00010 0.00021 -0.00096
H19 0.00011 -0.00031 -0.00036
H20 0.00181 -0.00054 0.00177
H21 0.00048 0.00064 -0.00050
H22 -0.00020 -0.00058 0.00008
H23 -0.00007 0.00019 0.00044
H24 -0.00058 -0.00125 0.00056
H25 0.00030 -0.00073 0.00050
H26 -0.00045 0.00168 0.00286
H27 -0.00036 0.00051 0.00056
H28 0.00041 -0.00109 0.00113
Mg1 -0.00021 0.00179 -0.00053
Mg2 -0.00040 -0.00015 -0.00277
Mg3 0.00075 -0.00320 0.00044
Mg4 0.00051 0.00045 0.00234
Mg5 -0.00013 0.00009 0.00012
Mg6 0.00048 -0.00036 -0.00146
Mg7 -0.00147 -0.00967 -0.00019
Mg8 -0.00068 0.00148 0.00176
S1 -0.00402 -0.00108 0.00435
S2 -0.00633 -0.00575 -0.00567
S3 0.00330 -0.00142 0.00261
S4 0.00427 -0.00261 -0.00405
Ca1 -0.00044 0.00460 -0.00282
Ca2 -0.00129 0.00087 -0.00290
Ca3 -0.00014 -0.00032 0.00131
Ca4 0.00268 -0.00809 -0.00253
Ca5 -0.00046 0.00057 -0.00085
Ca6 0.00004 0.00197 -0.00141
Ca7 0.00068 0.00181 -0.00213
Ca8 0.00015 -0.00063 0.00205
Ca9 -0.00924 -0.01050 -0.00575
Ca10 0.00077 0.00076 -0.00051

H12 moved by 0.00279 0.00334 0.01436
H1 -0.00030 0.00008 0.00073
H2 -0.00033 0.00523 0.00446
H3 -0.00006 0.00020 0.00060
H4 -0.00019 -0.00067 0.00037
H5 0.00003 0.00022 0.00055
H6 -0.00177 -0.00163 0.00040
H7 -0.00026 -0.00091 0.00114
H8 0.00001 0.00034 0.00078
H9 -0.00027 0.00037 0.00208
H10 0.00028 0.00006 -0.00005
H11 -0.00035 -0.00016 0.00059
H12 -0.01223 -0.01789 -0.05677
H13 -0.00001 0.00115 -0.00082
H14 -0.00012 0.00120 0.00004
H15 0.00044 0.00034 0.00167
H16 0.00026 -0.00005 0.00124
H17 0.00021 -0.00007 0.00065
H18 0.00011 -0.00040 0.00044
H19 0.00019 0.00094 0.00115
H20 0.00213 -0.00251 0.00138
H21 0.00017 -0.00012 0.00016
H22 -0.00028 0.00005 0.00003
H23 -0.00045 0.00174 0.00091
H24 0.00027 0.00160 0.00057
H25 0.00066 0.00034 0.00090
H26 0.00036 -0.00031 0.00069
H27 -0.00006 0.00217 -0.00047
H28 0.00020 0.00092 0.00024
Mg1 -0.00012 -0.00309 -0.00038
Mg2 0.00002 0.00044 -0.00334
Mg3 -0.00024 0.00117 0.00104
Mg4 -0.00039 -0.00428 -0.00029
Mg5 -0.00006 -0.00187 -0.00060
Mg6 0.00015 0.00052 -0.00247
Mg7 0.00142 0.00052 0.01692
Mg8 -0.00006 -0.00110 -0.00029
S1 -0.00260 -0.00092 0.00043
S2 0.00573 0.00508 0.00448
S3 0.00355 -0.00312 0.00145
S4 -0.00369 0.00339 0.00298
Ca1 0.00005 -0.00088 0.00042
Ca2 0.00074 0.00258 0.00444
Ca3 -0.00064 0.00045 -0.00165
Ca4 -0.00312 0.00167 0.00675
Ca5 -0.00045 0.00006 -0.00123
Ca6 -0.00038 -0.00024 0.00068
Ca7 -0.00009 0.00168 0.00118
Ca8 0.00058 0.00121 -0.00306
Ca9 0.01023 0.00440 0.00980
Ca10 0.00072 0.00013 -0.00090

H12 moved by -0.00279 -0.00334 -0.01436
H1 0.00055 0.00056 -0.00148
H2 0.00023 -0.00415 -0.00461
H3 0.00006 -0.00017 0.00192
H4 -0.00013 -0.00073 -0.00134
H5 0.00002 0.00016 -0.00060
H6 0.00152 0.00147 -0.00028
H7 -0.00056 -0.00087 -0.00040
H8 -0.00019 0.00091 -0.00070
H9 -0.00011 0.00025 -0.00088
H10 0.00017 -0.00007 -0.00047
H11 -0.00015 -0.00002 -0.00108
H12 0.01198 0.01853 0.06193
H13 0.00001 0.00064 0.00084
H14 0.00008 -0.00121 0.00209
H15 0.00024 0.00036 -0.00025
H16 -0.00063 0.00020 -0.00165
H17 0.00016 -0.00005 0.00197
H18 0.00003 -0.00046 -0.00226
H19 0.00018 -0.00079 -0.00153
H20 -0.00218 0.00196 -0.00056
H21 0.00049 0.00074 -0.00197
H22 -0.00019 -0.00001 -0.00047
H23 -0.00002 0.00062 0.00007
H24 -0.00058 -0.00218 0.00073
H25 0.00024 0.00029 0.00002
H26 -0.00043 0.00083 0.00452
H27 -0.00032 0.00087 0.00124
H28 0.00026 -0.00079 0.00242
Mg1 -0.00037 0.00207 -0.00064
Mg2 -0.00086 -0.00030 0.00020
Mg3 0.00067 -0.00020 -0.00024
Mg4 0.00021 -0.00033 0.00343
Mg5 0.00005 -0.00047 0.00081
Mg6 0.00094 -0.00047 0.00144
Mg7 -0.00157 -0.00182 -0.01806
Mg8 -0.00041 0.00076 0.00198
S1 0.00263 0.00377 -0.00184
S2 -0.00723 -0.00832 -0.00431
S3 -0.00307 0.00328 -0.00327
S4 0.00531 -0.00498 -0.00308
Ca1 -0.00075 -0.00036 -0.00373
Ca2 -0.00148 -0.00049 -0.00932
Ca3 -0.00026 0.00074 0.00239
Ca4 0.00335 -0.00428 -0.00965
Ca5 -0.00039 -0.00018 0.00207
Ca6 0.00034 -0.00030 -0.00475
Ca7 0.00073 0.00079 -0.00480
Ca8 0.00025 0.00042 0.00378
Ca9 -0.00950 -0.00659 -0.01263
Ca10 0.00067 0.00036 0.00301

H13 moved by 0.01500 0.00000 0.00000
H1 0.00027 0.00028 -0.00041
H2 -0.00003 0.00066 -0.00013
H3 0.00138 -0.00021 -0.00097
H4 0.00040 -0.00068 -0.00038
H5 -0.00004 0.00027 0.00003
H6 -0.00020 -0.00035 -0.00010
H7 -0.00030 -0.00089 0.00021
H8 -0.00038 0.00067 0.00003
H9 0.00035 0.00028 0.00063
H10 -0.00039 -0.00005 -0.00022
H11 0.00045 -0.00006 -0.00022
H12 -0.00020 0.00047 0.00163
H13 -0.06678 0.00221 -0.00148
H14 -0.00079 0.00026 0.00059
H15 -0.00016 0.00028 0.00077
H16 -0.00033 0.00007 -0.00018
H17 0.00210 0.00022 0.00416
H18 -0.00019 -0.00051 -0.00099
H19 0.00026 0.00001 -0.00018
H20 -0.00015 0.00010 0.00053
H21 0.00024 0.00033 -0.00091
H22 0.00054 -0.00005 -0.00019
H23 0.00235 0.00193 0.00297
H24 -0.00013 -0.00078 0.00135
H25 0.00342 -0.00054 -0.00275
H26 0.00046 0.00015 0.00246
H27 0.00240 0.00165 0.00024
H28 0.00136 0.00025 0.00073
Mg1 -0.00025 -0.00103 0.00048
Mg2 -0.00059 0.00013 -0.00138
Mg3 -0.00261 0.00054 0.00038
Mg4 -0.00383 -0.00234 0.00147
Mg5 0.00014 -0.00071 -0.00107
Mg6 0.00076 -0.00001 -0.00074
Mg7 0.00174 -0.00044 0.00031
Mg8 0.00575 -0.00050 0.00133
S1 -0.00156 0.00234 -0.00070
S2 0.00463 -0.00899 0.00177
S3 0.00274 -0.00071 -0.00099
S4 0.00561 0.00619 -0.00214
Ca1 0.01945 0.00952 -0.00216
Ca2 0.00556 0.00089 -0.00226
Ca3 -0.00042 0.00045 0.00126
Ca4 -0.00016 -0.00101 -0.00125
Ca5 -0.00021 -0.00099 -0.00006
Ca6 0.01753 -0.01097 0.00057
Ca7 -0.00188 0.00111 -0.00164
Ca8 0.00050 0.00094 -0.00032
Ca9 0.00045 -0.00155 -0.00166
Ca10 0.00077 0.00114 0.00155

H13 moved by -0.01500 0.00000 0.00000
H1 -0.00001 0.00037 -0.00033
H2 -0.00007 0.00036 -0.00006
H3 -0.00138 0.00024 0.00350
H4 -0.00072 -0.00073 -0.00060
H5 0.00009 0.00010 -0.00007
H6 -0.00004 0.00017 0.00024
H7 -0.00052 -0.00089 0.00053
H8 0.00020 0.00058 0.00004
H9 -0.00073 0.00034 0.00057
H10 0.00083 0.00004 -0.00030
H11 -0.00095 -0.00012 -0.00027
H12 0.00044 0.00054 0.00152
H13 0.06695 0.00147 0.00090
H14 0.00078 -0.00023 0.00152
H15 0.00084 0.00042 0.00065
H16 -0.00005 0.00007 -0.00023
H17 -0.00172 -0.00034 -0.00152
H18 0.00033 -0.00036 -0.00082
H19 0.00011 0.00012 -0.00020
H20 0.00010 -0.00063 0.00030
H21 0.00043 0.00030 -0.00091
H22 -0.00101 0.00010 -0.00025
H23 -0.00281 0.00043 -0.00200
H24 -0.00020 0.00019 -0.00004
H25 -0.00254 0.00117 0.00365
H26 -0.00054 0.00036 0.00275
H27 -0.00279 0.00142 0.00051
H28 -0.00091 -0.00011 0.00195
Mg1 -0.00025 0.00002 -0.00151
Mg2 -0.00026 0.00000 -0.00177
Mg3 0.00305 0.00046 0.00042
Mg4 0.00365 -0.00229 0.00167
Mg5 -0.00014 -0.00163 0.00127
Mg6 0.00034 0.00005 -0.00029
Mg7 -0.00193 -0.00090 0.00070
Mg8 -0.00620 -0.00002 0.00073
S1 0.00159 0.00058 -0.00072
S2 -0.00604 0.00587 -0.00159
S3 -0.00224 0.00082 -0.00086
S4 -0.00403 -0.00771 0.00201
Ca1 -0.02133 -0.01171 -0.00103
Ca2 -0.00629 0.00111 -0.00266
Ca3 -0.00048 0.00073 -0.00051
Ca4 0.00048 -0.00162 -0.00162
Ca5 -0.00063 0.00087 0.00091
Ca6 -0.01661 0.00953 -0.00444
Ca7 0.00252 0.00135 -0.00197
Ca8 0.00033 0.00069 0.00105
Ca9 -0.00031 -0.00093 -0.00134
Ca10 0.00063 -0.00065 0.00056

H13 moved by 0.00302 0.01469 -0.00001
H1 0.00017 0.00060 -0.00051
H2 0.00021 0.00135 -0.00059
H3 -0.00053 -0.00122 0.00131
H4 -0.00020 0.00034 -0.00085
H5 -0.00002 0.00031 0.00007
H6 -0.00065 0.00006 0.00056
H7 -0.00039 -0.00097 0.00050
H8 -0.00015 0.00037 0.00029
H9 -0.00009 0.00010 0.00024
H10 0.00007 -0.00068 0.00004
H11 -0.00013 -0.00030 0.00013
H12 0.00019 0.00186 0.00151
H13 -0.01275 -0.06157 0.01714
H14 0.00133 0.00163 -0.00169
H15 0.00023 0.00018 0.00027
H16 -0.00023 0.00038 -0.00042
H17 0.00107 -0.00121 0.00230
H18 0.00020 0.00028 -0.00079
H19 0.00023 0.00017 -0.00013
H20 0.00040 0.00004 0.00094
H21 0.00032 0.00043 -0.00065
H22 -0.00006 -0.00031 -0.00007
H23 0.00108 0.00060 0.00161
H24 -0.00029 0.00001 0.00016
H25 -0.00022 -0.00049 0.00095
H26 -0.00011 0.00118 0.00304
H27 0.00011 0.00023 0.00052
H28 0.00051 0.00007 0.00032
Mg1 -0.00062 0.00054 0.00052
Mg2 -0.00035 0.00035 -0.00200
Mg3 0.00055 -0.00380 0.00054
Mg4 -0.00065 0.00031 0.00202
Mg5 0.00015 -0.00034 0.00013
Mg6 0.00047 0.00028 -0.00092
Mg7 -0.00067 -0.00407 0.00115
Mg8 0.00027 0.01258 -0.01688
S1 -0.00041 0.00911 0.00096
S2 -0.00647 0.00394 -0.00175
S3 0.00065 0.00239 -0.00008
S4 0.00838 0.00830 -0.00336
Ca1 0.01338 0.01196 -0.00208
Ca2 0.00062 0.01002 0.00069
Ca3 -0.00017 -0.00013 0.00149
Ca4 0.00002 -0.00289 -0.00137
Ca5 -0.00064 -0.00019 -0.00066
Ca6 -0.00639 0.00852 -0.00208
Ca7 0.00005 0.00239 -0.00281
Ca8 0.00025 0.00027 0.00124
Ca9 0.00033 -0.00321 -0.00108
Ca10 0.00094 0.00026 0.00018

H13 moved by -0.00302 -0.01469 0.00001
H1 0.00008 0.00005 -0.00022
H2 -0.00030 -0.00033 0.00042
H3 0.00055 0.00124 0.00118
H4 -0.00011 -0.00174 -0.00013
H5 0.00006 0.00006 -0.00011
H6 0.00039 -0.00023 -0.00040
H7 -0.00043 -0.00081 0.00025
H8 -0.00003 0.00089 -0.00021
H9 -0.00029 0.00052 0.00096
H10 0.00037 0.00067 -0.00055
H11 -0.00037 0.00012 -0.00061
H12 0.00005 -0.00083 0.00164
H13 0.01346 0.06343 -0.01738
H14 -0.00138 -0.00164 0.00383
H15 0.00045 0.00052 0.00116
H16 -0.00014 -0.00023 0.00001
H17 -0.00072 0.00108 0.00030
H18 -0.00007 -0.00115 -0.00102
H19 0.00014 -0.00003 -0.00026
H20 -0.00045 -0.00058 -0.00010
H21 0.00035 0.00020 -0.00117
H22 -0.00042 0.00036 -0.00037
H23 -0.00150 0.00178 -0.00059
H24 -0.00003 -0.00059 0.00114
H25 0.00107 0.00115 0.00001
H26 0.00003 -0.00066 0.00218
H27 -0.00050 0.00281 0.00022
H28 -0.00005 0.00007 0.00235
Mg1 0.00013 -0.00157 -0.00155
Mg2 -0.00049 -0.00021 -0.00116
Mg3 -0.00014 0.00477 0.00026
Mg4 0.00046 -0.00489 0.00112
Mg5 -0.00015 -0.00200 0.00008
Mg6 0.00062 -0.00023 -0.00012
Mg7 0.00050 0.00272 -0.00013
Mg8 -0.00082 -0.01309 0.01824
S1 0.00045 -0.00634 -0.00242
S2 0.00502 -0.00709 0.00194
S3 -0.00016 -0.00224 -0.00174
S4 -0.00668 -0.00976 0.00321
Ca1 -0.01496 -0.01360 -0.00113
Ca2 -0.00139 -0.00747 -0.00507
Ca3 -0.00073 0.00132 -0.00073
Ca4 0.00030 0.00024 -0.00149
Ca5 -0.00019 0.00006 0.00150
Ca6 0.00657 -0.00911 -0.00196
Ca7 0.00060 0.00010 -0.00081
Ca8 0.00057 0.00136 -0.00051
Ca9 -0.00020 0.00072 -0.00193
Ca10 0.00045 0.00021 0.00193

H13 moved by 0.00279 0.00334 0.01436
H1 0.00003 0.00025 0.00002
H2 -0.00045 0.00012 0.00048
H3 -0.00249 -0.00032 0.00240
H4 -0.00025 -0.00059 -0.00022
H5 0.00006 0.00020 0.00048
H6 -0.00084 0.00041 0.00067
H7 -0.00035 -0.00096 0.00107
H8 -0.00009 0.00075 0.00086
H9 -0.00014 -0.00015 0.00097
H10 0.00015 -0.00027 0.00096
H11 -0.00017 0.00021 0.00123
H12 0.00009 0.00142 0.00059
H13 -0.01347 0.00280 -0.07127
H14 -0.00229 -0.00355 0.00288
H15 0.00035 -0.00028 0.00150
H16 -0.00017 0.00000 0.00032
H17 0.00446 0.00001 0.00416
H18 0.00021 -0.00035 -0.00069
H19 0.00016 0.00015 0.00039
H20 0.00055 0.00039 0.00108
H21 0.00029 0.00039 -0.00008
H22 0.00009 -0.00022 0.00086
H23 0.00574 0.00234 0.00343
H24 0.00002 -0.00094 0.00059
H25 -0.00519 0.00133 0.00310
H26 0.00004 0.00030 0.00183
H27 0.00030 0.00137 -0.00136
H28 -0.00016 -0.00019 0.00026
Mg1 0.00049 -0.00008 -0.00186
Mg2 -0.00023 0.00042 -0.00306
Mg3 0.00044 0.00006 0.00045
Mg4 -0.00052 0.00008 0.00227
Mg5 -0.00027 -0.00017 -0.00212
Mg6 0.00035 -0.00003 -0.00215
Mg7 -0.00047 -0.00117 0.00106
Mg8 0.00166 -0.01135 0.03989
S1 -0.00014 0.00594 -0.00090
S2 0.00053 -0.00393 -0.00168
S3 0.00061 0.00003 -0.00222
S4 0.00132 0.00001 -0.00253
Ca1 0.00412 0.00241 0.00710
Ca2 0.00108 0.00682 0.00703
Ca3 -0.00034 0.00084 0.00001
Ca4 0.00037 -0.00132 -0.00101
Ca5 -0.00030 -0.00146 -0.00118
Ca6 0.00437 -0.00135 0.00630
Ca7 -0.00019 0.00027 -0.00042
Ca8 0.00034 0.00108 -0.00037
Ca9 -0.00028 -0.00075 -0.00074
Ca10 0.00059 -0.00096 -0.00035

H13 moved by -0.00279 -0.00334 -0.01436
H1 0.00023 0.00040 -0.00076
H2 0.00036 0.00091 -0.00066
H3 0.00247 0.00034 0.00012
H4 -0.00007 -0.00082 -0.00074
H5 -0.00001 0.00017 -0.00052
H6 0.00057 -0.00058 -0.00052
H7 -0.00047 -0.00081 -0.00033
H8 -0.00009 0.00050 -0.00079
H9 -0.00024 0.00077 0.00023
H10 0.00029 0.00024 -0.00147
H11 -0.00034 -0.00039 -0.00172
H12 0.00015 -0.00038 0.00254
H13 0.01347 -0.00309 0.07293
H14 0.00224 0.00351 -0.00076
H15 0.00033 0.00098 -0.00008
H16 -0.00020 0.00015 -0.00073
H17 -0.00402 -0.00013 -0.00151
H18 -0.00008 -0.00052 -0.00111
H19 0.00021 -0.00002 -0.00077
H20 -0.00060 -0.00092 -0.00024
H21 0.00038 0.00025 -0.00175
H22 -0.00056 0.00025 -0.00130
H23 -0.00631 0.00000 -0.00248
H24 -0.00034 0.00036 0.00070
H25 0.00614 -0.00070 -0.00218
H26 -0.00011 0.00022 0.00337
H27 -0.00068 0.00167 0.00212
H28 0.00061 0.00032 0.00240
Mg1 -0.00098 -0.00092 0.00084
Mg2 -0.00061 -0.00029 -0.00009
Mg3 -0.00001 0.00094 0.00036
Mg4 0.00035 -0.00472 0.00084
Mg5 0.00027 -0.00215 0.00232
Mg6 0.00074 0.00007 0.00111
Mg7 0.00029 -0.00017 -0.00004
Mg8 -0.00208 0.01238 -0.04049
S1 0.00018 -0.00310 -0.00051
S2 -0.00188 0.00069 0.00189
S3 -0.00011 0.00011 0.00042
S4 0.00020 -0.00166 0.00244
Ca1 -0.00472 -0.00357 -0.01038
Ca2 -0.00184 -0.00399 -0.01128
Ca3 -0.00056 0.00034 0.00072
Ca4 -0.00005 -0.00134 -0.00184
Ca5 -0.00054 0.00135 0.00202
Ca6 -0.00453 0.00091 -0.01043
Ca7 0.00084 0.00220 -0.00317
Ca8 0.00049 0.00054 0.00108
Ca9 0.00041 -0.00174 -0.00225
Ca10 0.00081 0.00146 0.00245

H14 moved by 0.01500 0.00000 0.00000
H1 0.00121 0.00024 -0.00028
H2 0.00242 0.00588 -0.00560
H3 0.00224 -0.00488 0.00194
H4 0.00015 -0.00076 -0.00060
H5 0.00011 0.00035 0.00032
H6 -0.00009 -0.00055 -0.00003
H7 -0.00026 -0.00082 0.00029
H8 0.00009 0.00074 0.00016
H9 0.00000 0.00035 0.00055
H10 -0.00117 0.00209 0.00189
H11 -0.00028 -0.00002 -0.00016
H12 -0.00021 0.00078 0.00148
H13 -0.00079 0.00243 -0.00254
H14 -0.04322 0.01820 -0.00227
H15 0.00015 0.00030 0.00070
H16 -0.00080 -0.00004 0.00034
H17 0.00150 0.00105 0.00146
H18 -0.00026 -0.00063 -0.00104
H19 0.00003 -0.00028 -0.00067
H20 0.00004 -0.00069 0.00073
H21 0.00023 0.00086 -0.00106
H22 0.00082 -0.00035 -0.00085
H23 -0.00115 0.00081 0.00168
H24 0.01077 -0.00462 0.00223
H25 0.00094 0.00044 0.00002
H26 0.00027 -0.00063 0.00233
H27 0.00096 0.00151 0.00092
H28 0.00856 -0.00066 0.00162
Mg1 0.01031 -0.00115 -0.00252
Mg2 -0.00043 -0.00014 -0.00131
Mg3 -0.00030 0.00055 0.00094
Mg4 -0.00071 -0.00212 0.00125
Mg5 -0.00439 -0.00416 -0.00375
Mg6 0.00063 -0.00018 -0.00087
Mg7 0.00039 -0.00055 0.00024
Mg8 0.00041 -0.00037 0.00163
S1 -0.00136 0.00061 -0.00339
S2 -0.00092 -0.00170 0.00012
S3 0.00143 0.00044 -0.00063
S4 0.00109 -0.00062 -0.00021
Ca1 0.01481 -0.00482 0.00553
Ca2 0.00147 -0.00056 -0.00244
Ca3 -0.00061 0.00115 0.00021
Ca4 -0.00389 -0.00160 -0.00146
Ca5 0.00015 -0.00027 -0.00009
Ca6 -0.00843 -0.00238 0.00411
Ca7 -0.00143 0.00240 -0.00192
Ca8 0.00074 0.00056 0.00174
Ca9 0.00858 -0.00654 -0.00212
Ca10 0.00019 0.00037 0.00146

H14 moved by -0.01500 0.00000 0.00000
H1 -0.00094 0.00040 -0.00045
H2 -0.00246 -0.00485 0.00544
H3 -0.00221 0.00490 0.00058
H4 -0.00047 -0.00064 -0.00037
H5 -0.00007 0.00002 -0.00036
H6 -0.00016 0.00037 0.00018
H7 -0.00056 -0.00095 0.00045
H8 -0.00028 0.00051 -0.00009
H9 -0.00038 0.00027 0.00065
H10 0.00158 -0.00215 -0.00244
H11 -0.00021 -0.00015 -0.00033
H12 0.00047 0.00025 0.00168
H13 0.00078 -0.00065 0.00259
H14 0.04384 -0.01868 0.00426
H15 0.00053 0.00040 0.00071
H16 0.00043 0.00019 -0.00077
H17 -0.00111 -0.00115 0.00117
H18 0.00039 -0.00023 -0.00077
H19 0.00034 0.00041 0.00028
H20 -0.00009 0.00017 0.00011
H21 0.00043 -0.00023 -0.00077
H22 -0.00128 0.00040 0.00042
H23 0.00069 0.00156 -0.00071
H24 -0.01094 0.00394 -0.00089
H25 -0.00005 0.00020 0.00089
H26 -0.00035 0.00115 0.00289
H27 -0.00133 0.00154 -0.00017
H28 -0.00821 0.00081 0.00103
Mg1 -0.01135 0.00049 0.00216
Mg2 -0.00042 0.00027 -0.00183
Mg3 0.00073 0.00042 -0.00013
Mg4 0.00053 -0.00250 0.00189
Mg5 0.00441 0.00179 0.00389
Mg6 0.00047 0.00022 -0.00015
Mg7 -0.00058 -0.00080 0.00077
Mg8 -0.00088 0.00003 0.00006
S1 0.00137 0.00225 0.00201
S2 -0.00048 -0.00146 0.00008
S3 -0.00092 -0.00031 -0.00120
S4 0.00049 -0.00094 0.00009
Ca1 -0.01583 0.00375 -0.00934
Ca2 -0.00219 0.00264 -0.00245
Ca3 -0.00029 0.00004 0.00054
Ca4 0.00421 -0.00102 -0.00141
Ca5 -0.00099 0.00015 0.00095
Ca6 0.00847 0.00183 -0.00816
Ca7 0.00206 0.00006 -0.00169
Ca8 0.00008 0.00107 -0.00099
Ca9 -0.00848 0.00407 -0.00090
Ca10 0.00120 0.00013 0.00064

H14 moved by 0.00302 0.01469 -0.00001
H1 0.00086 0.00104 -0.00058
H2 0.00419 0.00345 -0.00575
H3 -0.00581 0.00605 0.00048
H4 -0.00032 -0.00062 -0.00058
H5 0.00023 -0.00023 0.00044
H6 -0.00021 0.00144 0.00023
H7 -0.00051 -0.00038 0.00023
H8 0.00046 0.00087 0.00059
H9 -0.00012 0.00061 0.00027
H10 0.00124 0.00345 0.00520
H11 -0.00053 0.00005 0.00003
H12 0.00116 0.00199 0.00224
H13 0.00008 0.00280 -0.00457
H14 0.00901 -0.05008 0.00486
H15 0.00031 0.00072 0.00021
H16 -0.00047 0.00052 -0.00173
H17 0.00162 0.00072 0.00152
H18 0.00013 -0.00054 -0.00108
H19 -0.00008 -0.00074 -0.00021
H20 0.00019 0.00211 0.00015
H21 0.00062 0.00117 -0.00118
H22 -0.00049 -0.00052 0.00026
H23 -0.00038 0.00116 0.00048
H24 0.00038 -0.00251 0.00048
H25 0.00083 0.00022 0.00007
H26 -0.00095 0.00093 0.00327
H27 -0.00018 0.00151 0.00026
H28 0.00252 -0.00157 0.00152
Mg1 -0.00068 0.00863 0.00090
Mg2 -0.00030 -0.00127 -0.00199
Mg3 0.00088 -0.00040 0.00002
Mg4 -0.00001 -0.00281 0.00198
Mg5 -0.00361 0.00030 -0.00153
Mg6 0.00044 -0.00139 0.00010
Mg7 -0.00070 -0.00151 -0.00038
Mg8 -0.00032 -0.00093 0.00240
S1 -0.00121 0.00146 0.00416
S2 -0.00116 0.00033 -0.00074
S3 0.00027 -0.00076 -0.00057
S4 0.00110 0.00061 -0.00050
Ca1 -0.00080 0.00625 -0.00338
Ca2 -0.00208 -0.00581 -0.00181
Ca3 -0.00024 0.00070 0.00097
Ca4 -0.00237 -0.00255 -0.00206
Ca5 -0.00066 0.00087 -0.00130
Ca6 -0.00316 0.00310 -0.00041
Ca7 0.00170 -0.00033 -0.00165
Ca8 0.00035 0.00073 0.00258
Ca9 -0.00230 0.02029 -0.00439
Ca10 0.00108 0.00086 0.00052

H14 moved by -0.00302 -0.01469 0.00001
H1 -0.00060 -0.00038 -0.00017
H2 -0.00427 -0.00238 0.00560
H3 0.00573 -0.00601 0.00204
H4 0.00000 -0.00079 -0.00040
H5 -0.00018 0.00061 -0.00049
H6 -0.00004 -0.00161 -0.00008
H7 -0.00031 -0.00140 0.00051
H8 -0.00064 0.00038 -0.00051
H9 -0.00025 0.00002 0.00092
H10 -0.00081 -0.00347 -0.00566
H11 0.00003 -0.00023 -0.00052
H12 -0.00094 -0.00097 0.00091
H13 -0.00008 -0.00100 0.00453
H14 -0.00959 0.05161 -0.00311
H15 0.00037 -0.00002 0.00121
H16 0.00010 -0.00037 0.00133
H17 -0.00121 -0.00084 0.00111
H18 0.00000 -0.00033 -0.00072
H19 0.00045 0.00087 -0.00019
H20 -0.00025 -0.00267 0.00069
H21 0.00004 -0.00054 -0.00065
H22 0.00003 0.00055 -0.00070
H23 -0.00010 0.00119 0.00052
H24 -0.00078 0.00197 0.00081
H25 0.00008 0.00041 0.00085
H26 0.00089 -0.00040 0.00193
H27 -0.00019 0.00153 0.00050
H28 -0.00202 0.00172 0.00116
Mg1 0.00014 -0.00966 -0.00187
Mg2 -0.00054 0.00140 -0.00116
Mg3 -0.00046 0.00136 0.00080
Mg4 -0.00018 -0.00180 0.00115
Mg5 0.00361 -0.00260 0.00173
Mg6 0.00065 0.00144 -0.00115
Mg7 0.00052 0.00015 0.00141
Mg8 -0.00014 0.00060 -0.00071
S1 0.00125 0.00142 -0.00558
S2 -0.00026 -0.00348 0.00092
S3 0.00024 0.00090 -0.00125
S4 0.00050 -0.00217 0.00038
Ca1 0.00021 -0.00757 0.00016
Ca2 0.00135 0.00781 -0.00305
Ca3 -0.00067 0.00048 -0.00022
Ca4 0.00272 -0.00012 -0.00081
Ca5 -0.00017 -0.00099 0.00215
Ca6 0.00313 -0.00360 -0.00370
Ca7 -0.00107 0.00283 -0.00196
Ca8 0.00049 0.00089 -0.00183
Ca9 0.00292 -0.02440 0.00160
Ca10 0.00031 -0.00036 0.00160

H14 moved by 0.00279 0.00334 0.01436
H1 -0.00041 0.00003 0.00008
H2 -0.00456 -0.00499 0.00044
H3 -0.00144 0.00193 -0.00072
H4 -0.00065 -0.00021 0.00054
H5 0.00037 -0.00004 0.00093
H6 -0.00032 0.00026 -0.00031
H7 -0.00040 -0.00080 0.00064
H8 0.00079 0.00084 0.00147
H9 -0.00029 0.00032 0.00114
H10 0.00246 0.00774 0.00587
H11 -0.00067 0.00005 0.00082
H12 0.00045 0.00116 0.00060
H13 -0.00054 -0.00106 0.00115
H14 -0.00646 -0.00487 -0.04799
H15 0.00040 0.00033 0.00118
H16 -0.00013 0.00000 -0.00011
H17 0.00061 0.00002 0.00037
H18 0.00043 -0.00022 -0.00006
H19 -0.00016 -0.00011 0.00075
H20 0.00022 0.00024 0.00015
H21 0.00028 0.00028 -0.00053
H22 -0.00046 0.00004 -0.00023
H23 -0.00034 0.00068 0.00205
H24 0.00367 -0.00250 -0.00164
H25 0.00008 0.00014 0.00111
H26 -0.00040 0.00017 0.00182
H27 0.00060 0.00065 -0.00025
H28 0.00168 -0.00029 -0.00039
Mg1 -0.00312 0.00273 0.01101
Mg2 0.00017 -0.00026 -0.00215
Mg3 0.00114 -0.00095 0.00083
Mg4 -0.00042 -0.00178 0.00024
Mg5 -0.00606 -0.00198 -0.00093
Mg6 -0.00005 -0.00050 -0.00082
Mg7 -0.00096 -0.00205 0.00036
Mg8 -0.00001 0.00075 -0.00061
S1 -0.00191 0.00496 0.00812
S2 -0.00051 -0.00184 -0.00010
S3 0.00094 0.00109 -0.00036
S4 0.00061 -0.00082 -0.00006
Ca1 0.01093 -0.00369 0.01870
Ca2 -0.00067 -0.00003 0.00053
Ca3 -0.00048 0.00001 -0.00096
Ca4 -0.00060 -0.00170 0.00076
Ca5 -0.00114 0.00069 -0.00367
Ca6 0.00471 0.00097 -0.00049
Ca7 0.00077 0.00135 -0.00073
Ca8 0.00036 0.00083 -0.00168
Ca9 -0.00010 0.00158 0.00413
Ca10 0.00157 0.00082 -0.00097

H14 moved by -0.00279 -0.00334 -0.01436
H1 0.00066 0.00062 -0.00083
H2 0.00446 0.00601 -0.00070
H3 0.00151 -0.00199 0.00324
H4 0.00033 -0.00121 -0.00151
H5 -0.00032 0.00040 -0.00099
H6 0.00006 -0.00044 0.00045
H7 -0.00042 -0.00098 0.00010
H8 -0.00095 0.00042 -0.00138
H9 -0.00008 0.00030 0.00006
H10 -0.00198 -0.00759 -0.00629
H11 0.00016 -0.00022 -0.00130
H12 -0.00020 -0.00014 0.00256
H13 0.00054 0.00285 -0.00109
H14 0.00776 0.00401 0.05078
H15 0.00028 0.00038 0.00024
H16 -0.00025 0.00015 -0.00032
H17 -0.00024 -0.00015 0.00225
H18 -0.00030 -0.00065 -0.00175
H19 0.00052 0.00024 -0.00114
H20 -0.00027 -0.00076 0.00067
H21 0.00038 0.00035 -0.00130
H22 -0.00001 0.00000 -0.00023
H23 -0.00012 0.00169 -0.00106
H24 -0.00401 0.00191 0.00289
H25 0.00082 0.00050 -0.00019
H26 0.00032 0.00035 0.00340
H27 -0.00100 0.00240 0.00103
H28 -0.00118 0.00041 0.00306
Mg1 0.00206 -0.00350 -0.01156
Mg2 -0.00101 0.00038 -0.00099
Mg3 -0.00073 0.00194 -0.00003
Mg4 0.00024 -0.00285 0.00289
Mg5 0.00598 -0.00035 0.00117
Mg6 0.00114 0.00053 -0.00020
Mg7 0.00079 0.00071 0.00065
Mg8 -0.00046 -0.00110 0.00229
S1 0.00197 -0.00214 -0.00965
S2 -0.00090 -0.00133 0.00030
S3 -0.00045 -0.00096 -0.00144
S4 0.00098 -0.00075 -0.00004
Ca1 -0.01248 0.00283 -0.02303
Ca2 -0.00005 0.00213 -0.00539
Ca3 -0.00042 0.00118 0.00172
Ca4 0.00093 -0.00096 -0.00362
Ca5 0.00032 -0.00080 0.00450
Ca6 -0.00472 -0.00151 -0.00366
Ca7 -0.00013 0.00114 -0.00289
Ca8 0.00047 0.00080 0.00242
Ca9 0.00020 -0.00389 -0.00713
Ca10 -0.00018 -0.00033 0.00308

H15 moved by 0.01500 0.00000 0.00000
H1 0.00172 0.00054 -0.00046
H2 0.00008 0.00008 0.00039
H3 0.00004 0.00004 0.00110
H4 0.00118 -0.00057 -0.00028
H5 -0.00016 0.00073 -0.00014
H6 0.00140 0.00004 -0.00017
H7 0.00529 -0.00305 -0.00561
H8 -0.00095 0.00105 0.00004
H9 0.00169 0.00042 0.00050
H10 0.00008 0.00026 -0.00022
H11 0.00088 -0.00033 -0.00013
H12 -0.00020 0.00053 0.00174
H13 -0.00050 0.00089 0.00012
H14 -0.00021 0.00000 0.00117
H15 -0.03428 0.00338 0.00134
H16 -0.00154 0.00046 -0.00101
H17 0.00015 -0.00010 0.00145
H18 -0.00088 -0.00026 -0.00098
H19 0.00011 -0.00066 -0.00026
H20 -0.00122 -0.00021 0.00054
H21 0.00446 0.00136 0.00456
H22 -0.00007 -0.00037 -0.00033
H23 0.00118 0.00324 -0.00130
H24 -0.00015 -0.00031 0.00063
H25 0.00182 -0.00120 0.00166
H26 0.00064 0.00030 0.00266
H27 0.00046 0.00148 0.00038
H28 0.00046 -0.00002 0.00137
Mg1 -0.00045 -0.00018 -0.00067
Mg2 -0.00506 -0.00013 -0.00115
Mg3 -0.00137 0.00029 0.00035
Mg4 -0.00353 -0.00224 0.00160
Mg5 0.00025 -0.00131 0.00023
Mg6 0.00868 -0.00131 -0.00198
Mg7 0.00136 -0.00079 0.00039
Mg8 0.00495 -0.00095 0.00291
S1 -0.00031 0.00180 -0.00067
S2 0.00210 -0.00303 -0.00551
S3 0.00068 -0.00010 -0.00090
S4 0.00426 0.00091 0.00546
Ca1 -0.00016 -0.00108 -0.00101
Ca2 0.00085 0.00063 -0.00331
Ca3 0.00265 -0.00106 -0.00068
Ca4 -0.00047 -0.00098 -0.00129
Ca5 -0.00017 -0.00073 0.00019
Ca6 -0.00010 0.00025 -0.00281
Ca7 -0.00102 0.00151 -0.00138
Ca8 0.00421 0.00137 0.00203
Ca9 0.00058 -0.00162 -0.00179
Ca10 0.00060 0.00100 0.00127

H15 moved by -0.01500 0.00000 0.00000
H1 -0.00146 0.00011 -0.00029
H2 -0.00017 0.00094 -0.00058
H3 -0.00005 -0.00002 0.00142
H4 -0.00149 -0.00083 -0.00068
H5 0.00020 -0.00034 0.00010
H6 -0.00165 -0.00022 0.00030
H7 -0.00608 0.00124 0.00630
H8 0.00077 0.00027 0.00005
H9 -0.00207 0.00019 0.00070
H10 0.00037 -0.00027 -0.00029
H11 -0.00138 0.00015 -0.00035
H12 0.00044 0.00049 0.00141
H13 0.00050 0.00090 -0.00011
H14 0.00017 -0.00002 0.00097
H15 0.03495 -0.00375 0.00059
H16 0.00114 -0.00038 0.00069
H17 0.00023 -0.00003 0.00118
H18 0.00102 -0.00064 -0.00082
H19 0.00027 0.00081 -0.00012
H20 0.00117 -0.00033 0.00029
H21 -0.00380 -0.00074 -0.00643
H22 -0.00041 0.00041 -0.00011
H23 -0.00164 -0.00089 0.00229
H24 -0.00017 -0.00028 0.00067
H25 -0.00093 0.00182 -0.00074
H26 -0.00072 0.00023 0.00255
H27 -0.00084 0.00156 0.00037
H28 0.00000 0.00015 0.00129
Mg1 -0.00004 -0.00084 -0.00036
Mg2 0.00422 0.00027 -0.00201
Mg3 0.00179 0.00068 0.00044
Mg4 0.00335 -0.00236 0.00152
Mg5 -0.00026 -0.00104 -0.00003
Mg6 -0.00763 0.00149 0.00103
Mg7 -0.00153 -0.00056 0.00063
Mg8 -0.00549 0.00089 -0.00159
S1 0.00034 0.00106 -0.00076
S2 -0.00350 -0.00013 0.00573
S3 -0.00018 0.00024 -0.00092
S4 -0.00267 -0.00247 -0.00553
Ca1 -0.00054 -0.00018 -0.00228
Ca2 -0.00159 0.00145 -0.00156
Ca3 -0.00306 0.00261 0.00132
Ca4 0.00079 -0.00168 -0.00156
Ca5 -0.00068 0.00061 0.00066
Ca6 0.00005 -0.00079 -0.00127
Ca7 0.00167 0.00097 -0.00222
Ca8 -0.00377 0.00063 -0.00148
Ca9 -0.00045 -0.00086 -0.00122
Ca10 0.00081 -0.00053 0.00085

H15 moved by 0.00302 0.01469 -0.00001
H1 0.00044 -0.00079 -0.00096
H2 -0.00036 0.00064 -0.00056
H3 0.00003 -0.00003 0.00142
H4 0.00020 -0.00002 0.00038
H5 0.00041 0.00185 -0.00021
H6 0.00025 -0.00026 0.00060
H7 -0.00304 -0.00164 0.00187
H8 -0.00063 0.00618 0.00245
H9 0.00005 -0.00085 0.00064
H10 0.00074 0.00077 0.00005
H11 -0.00022 0.00031 0.00011
H12 -0.00001 0.00043 0.00163
H13 -0.00017 0.00074 -0.00056
H14 -0.00011 0.00038 0.00098
H15 -0.00337 -0.05435 0.01760
H16 0.00101 0.00132 -0.00632
H17 0.00017 -0.00014 0.00140
H18 -0.00005 0.00529 -0.00053
H19 -0.00004 0.00092 -0.00055
H20 -0.00035 -0.00093 0.00116
H21 0.00332 -0.00053 0.00219
H22 -0.00076 0.00081 0.00010
H23 0.00304 0.00353 -0.00201
H24 0.00000 0.00013 0.00046
H25 -0.00145 0.00113 -0.00065
H26 0.00015 0.00033 0.00270
H27 0.00001 0.00127 -0.00024
H28 0.00027 0.00035 0.00126
Mg1 -0.00020 -0.00139 -0.00039
Mg2 -0.00092 0.00106 -0.00150
Mg3 -0.00011 -0.00020 -0.00007
Mg4 -0.00110 -0.00006 0.00197
Mg5 -0.00006 -0.00284 -0.00088
Mg6 0.00124 0.01303 0.00580
Mg7 0.00020 -0.00170 -0.00185
Mg8 -0.00032 0.01930 -0.02228
S1 0.00026 0.00287 -0.00067
S2 -0.00154 -0.00261 0.00153
S3 0.00006 0.00142 -0.00071
S4 0.00271 -0.00114 0.00312
Ca1 -0.00019 -0.00113 -0.00058
Ca2 -0.00019 0.00120 -0.00354
Ca3 -0.00126 0.00494 -0.00068
Ca4 -0.00014 -0.00107 -0.00120
Ca5 -0.00109 -0.00334 0.00090
Ca6 -0.00008 -0.00069 -0.00132
Ca7 0.00009 0.00170 -0.00267
Ca8 0.00127 0.00659 0.00013
Ca9 0.00040 -0.00110 -0.00104
Ca10 0.00146 -0.00165 0.00157

H15 moved by -0.00302 -0.01469 0.00001
H1 -0.00019 0.00143 0.00021
H2 0.00027 0.00038 0.00038
H3 -0.00003 0.00006 0.00109
H4 -0.00051 -0.00139 -0.00134
H5 -0.00036 -0.00149 0.00016
H6 -0.00050 0.00009 -0.00044
H7 0.00216 -0.00010 -0.00107
H8 0.00046 -0.00503 -0.00243
H9 -0.00042 0.00147 0.00056
H10 -0.00031 -0.00078 -0.00058
H11 -0.00028 -0.00047 -0.00061
H12 0.00026 0.00059 0.00152
H13 0.00017 0.00106 0.00058
H14 0.00007 -0.00039 0.00115
H15 0.00358 0.05477 -0.01631
H16 -0.00139 -0.00122 0.00593
H17 0.00021 0.00002 0.00122
H18 0.00018 -0.00608 -0.00128
H19 0.00040 -0.00079 0.00017
H20 0.00030 0.00040 -0.00032
H21 -0.00262 0.00118 -0.00399
H22 0.00029 -0.00077 -0.00055
H23 -0.00355 -0.00118 0.00303
H24 -0.00032 -0.00072 0.00084
H25 0.00237 -0.00050 0.00158
H26 -0.00022 0.00018 0.00251
H27 -0.00039 0.00178 0.00100
H28 0.00018 -0.00022 0.00141
Mg1 -0.00029 0.00038 -0.00063
Mg2 0.00008 -0.00092 -0.00164
Mg3 0.00053 0.00119 0.00086
Mg4 0.00092 -0.00457 0.00116
Mg5 0.00006 0.00052 0.00112
Mg6 -0.00005 -0.01311 -0.00734
Mg7 -0.00037 0.00037 0.00285
Mg8 0.00001 -0.01962 0.02478
S1 -0.00022 -0.00001 -0.00075
S2 0.00017 -0.00056 -0.00140
S3 0.00044 -0.00128 -0.00109
S4 -0.00114 -0.00045 -0.00325
Ca1 -0.00051 -0.00013 -0.00272
Ca2 -0.00055 0.00086 -0.00133
Ca3 0.00079 -0.00343 0.00133
Ca4 0.00046 -0.00156 -0.00165
Ca5 0.00027 0.00322 -0.00006
Ca6 0.00004 0.00014 -0.00276
Ca7 0.00056 0.00075 -0.00094
Ca8 -0.00062 -0.00481 0.00054
Ca9 -0.00027 -0.00137 -0.00198
Ca10 -0.00009 0.00213 0.00053

H15 moved by 0.00279 0.00334 0.01436
H1 -0.00005 -0.00042 -0.00080
H2 0.00069 -0.00042 0.00054
H3 0.00009 -0.00015 0.00186
H4 0.00011 -0.00066 -0.00147
H5 -0.00004 0.00052 -0.00031
H6 0.00054 0.00022 0.00164
H7 -0.00401 -0.00043 0.00159
H8 -0.00045 0.00376 -0.00011
H9 0.00022 0.00014 -0.00058
H10 0.00041 0.00029 0.00003
H11 -0.00018 0.00031 -0.00112
H12 0.00021 0.00090 0.00245
H13 -0.00005 0.00041 0.00078
H14 -0.00007 -0.00040 0.00165
H15 -0.00503 0.00637 -0.10351
H16 -0.00305 -0.00589 0.00759
H17 0.00012 -0.00018 0.00192
H18 -0.00008 0.00239 -0.00186
H19 0.00000 -0.00017 -0.00059
H20 -0.00035 0.00037 0.00231
H21 0.00620 0.00113 0.00402
H22 -0.00044 0.00023 0.00008
H23 -0.00114 0.00065 -0.00016
H24 -0.00043 -0.00054 0.00137
H25 0.00174 -0.00084 0.00045
H26 -0.00002 0.00118 0.00410
H27 -0.00010 0.00111 0.00078
H28 0.00034 -0.00021 0.00195
Mg1 -0.00033 0.00015 -0.00110
Mg2 -0.00151 -0.00058 -0.00082
Mg3 -0.00006 -0.00169 0.00140
Mg4 -0.00071 -0.00146 0.00341
Mg5 0.00017 -0.00117 -0.00076
Mg6 0.00091 0.01320 0.02283
Mg7 0.00011 -0.00302 -0.00058
Mg8 0.00360 -0.02360 0.04557
S1 0.00013 0.00194 -0.00067
S2 -0.00523 0.00030 0.00549
S3 0.00014 0.00037 -0.00093
S4 0.00659 0.00183 0.00641
Ca1 -0.00034 0.00002 -0.00231
Ca2 -0.00039 0.00058 -0.00567
Ca3 0.00011 0.00160 0.00721
Ca4 -0.00019 -0.00151 -0.00341
Ca5 -0.00084 -0.00087 0.00184
Ca6 -0.00003 0.00053 -0.00308
Ca7 0.00025 0.00182 -0.00445
Ca8 0.00114 0.00318 0.00672
Ca9 0.00017 -0.00144 -0.00407
Ca10 0.00114 0.00013 0.00240

H15 moved by -0.00279 -0.00334 -0.01436
H1 0.00030 0.00107 0.00007
H2 -0.00079 0.00144 -0.00072
H3 -0.00009 0.00017 0.00066
H4 -0.00043 -0.00075 0.00049
H5 0.00009 -0.00015 0.00027
H6 -0.00080 -0.00039 -0.00150
H7 0.00318 -0.00133 -0.00082
H8 0.00027 -0.00251 0.00020
H9 -0.00059 0.00048 0.00178
H10 0.00004 -0.00031 -0.00054
H11 -0.00032 -0.00049 0.00063
H12 0.00003 0.00013 0.00070
H13 0.00005 0.00138 -0.00076
H14 0.00003 0.00039 0.00049
H15 0.00550 -0.00275 0.10519
H16 0.00271 0.00611 -0.00805
H17 0.00026 0.00006 0.00071
H18 0.00021 -0.00327 0.00004
H19 0.00037 0.00031 0.00021
H20 0.00030 -0.00091 -0.00146
H21 -0.00563 -0.00051 -0.00591
H22 -0.00004 -0.00019 -0.00052
H23 0.00069 0.00173 0.00112
H24 0.00011 -0.00004 -0.00007
H25 -0.00085 0.00148 0.00045
H26 -0.00005 -0.00066 0.00112
H27 -0.00029 0.00193 -0.00003
H28 0.00011 0.00035 0.00071
Mg1 -0.00016 -0.00116 0.00007
Mg2 0.00068 0.00072 -0.00234
Mg3 0.00047 0.00264 -0.00058
Mg4 0.00051 -0.00314 -0.00027
Mg5 -0.00017 -0.00117 0.00096
Mg6 0.00043 -0.01453 -0.02590
Mg7 -0.00028 0.00165 0.00159
Mg8 -0.00407 0.02162 -0.04215
S1 -0.00010 0.00092 -0.00077
S2 0.00377 -0.00345 -0.00525
S3 0.00036 -0.00023 -0.00089
S4 -0.00489 -0.00335 -0.00642
Ca1 -0.00035 -0.00128 -0.00098
Ca2 -0.00035 0.00150 0.00080
Ca3 -0.00105 -0.00044 -0.00643
Ca4 0.00051 -0.00115 0.00056
Ca5 0.00000 0.00075 -0.00101
Ca6 -0.00002 -0.00107 -0.00099
Ca7 0.00039 0.00067 0.00083
Ca8 -0.00031 -0.00158 -0.00599
Ca9 -0.00003 -0.00104 0.00104
Ca10 0.00026 0.00036 -0.00029

H16 moved by 0.01500 0.00000 0.00000
H1 0.00392 0.00004 -0.00024
H2 0.00615 -0.00272 0.00340
H3 -0.00002 -0.00001 0.00118
H4 0.00173 -0.00073 -0.00080
H5 0.00022 0.00152 0.00038
H6 0.00067 -0.00018 0.00001
H7 0.00296 -0.00571 0.00272
H8 -0.00090 0.00101 0.00005
H9 0.00144 0.00030 0.00108
H10 -0.00013 0.00019 -0.00032
H11 0.00061 -0.00028 -0.00025
H12 0.00008 0.00063 0.00203
H13 -0.00014 0.00088 0.00006
H14 -0.00063 -0.00018 0.00129
H15 -0.00099 0.00188 -0.00244
H16 -0.03935 -0.00098 -0.01647
H17 0.00022 0.00027 0.00129
H18 -0.00097 -0.00050 -0.00149
H19 0.00007 -0.00077 -0.00047
H20 -0.00140 0.00035 0.00082
H21 0.00480 0.00386 -0.00149
H22 0.00004 -0.00014 -0.00035
H23 0.00006 0.00136 0.00042
H24 0.00036 0.00122 -0.00161
H25 0.00041 0.00021 0.00066
H26 0.00000 0.00022 0.00211
H27 -0.00005 0.00149 0.00048
H28 0.00127 -0.00050 0.00211
Mg1 -0.00010 0.00158 -0.00084
Mg2 -0.00440 0.00036 -0.00094
Mg3 0.00003 0.00043 0.00046
Mg4 -0.00059 -0.00210 0.00117
Mg5 -0.00004 -0.00284 0.00045
Mg6 0.00930 -0.00039 -0.00054
Mg7 0.00009 -0.00063 0.00048
Mg8 0.00033 -0.00054 0.00139
S1 -0.00014 0.00127 -0.00037
S2 -0.00019 -0.00162 -0.00036
S3 0.00054 0.00012 -0.00082
S4 0.00018 -0.00111 0.00070
Ca1 -0.00021 -0.00054 -0.00185
Ca2 -0.00016 0.00067 -0.00298
Ca3 0.01221 0.00073 0.00845
Ca4 -0.00319 -0.00205 -0.00076
Ca5 0.00011 -0.00027 0.00044
Ca6 -0.00010 -0.00038 -0.00174
Ca7 0.00018 0.00150 -0.00150
Ca8 -0.00044 0.00328 0.00354
Ca9 0.00593 -0.00102 0.00082
Ca10 0.00021 0.00081 0.00069

H16 moved by -0.01500 0.00000 0.00000
H1 -0.00365 0.00060 -0.00049
H2 -0.00628 0.00379 -0.00362
H3 0.00001 0.00003 0.00134
H4 -0.00205 -0.00066 -0.00016
H5 -0.00019 -0.00115 -0.00043
H6 -0.00093 0.00000 0.00013
H7 -0.00380 0.00391 -0.00196
H8 0.00072 0.00025 0.00002
H9 -0.00182 0.00032 0.00012
H10 0.00057 -0.00021 -0.00020
H11 -0.00111 0.00009 -0.00024
H12 0.00017 0.00039 0.00113
H13 0.00014 0.00091 -0.00004
H14 0.00060 0.00015 0.00085
H15 0.00169 -0.00112 0.00375
H16 0.03891 0.00084 0.01505
H17 0.00016 -0.00038 0.00133
H18 0.00111 -0.00037 -0.00034
H19 0.00031 0.00091 0.00008
H20 0.00136 -0.00084 0.00006
H21 -0.00418 -0.00328 -0.00033
H22 -0.00051 0.00018 -0.00010
H23 -0.00053 0.00101 0.00057
H24 -0.00068 -0.00180 0.00289
H25 0.00048 0.00042 0.00026
H26 -0.00008 0.00030 0.00310
H27 -0.00033 0.00156 0.00028
H28 -0.00082 0.00063 0.00055
Mg1 -0.00041 -0.00258 -0.00019
Mg2 0.00357 -0.00022 -0.00221
Mg3 0.00039 0.00055 0.00033
Mg4 0.00041 -0.00251 0.00195
Mg5 0.00004 0.00050 -0.00024
Mg6 -0.00821 0.00041 -0.00047
Mg7 -0.00026 -0.00071 0.00053
Mg8 -0.00080 0.00019 0.00032
S1 0.00017 0.00159 -0.00104
S2 -0.00120 -0.00155 0.00055
S3 -0.00003 0.00002 -0.00100
S4 0.00139 -0.00046 -0.00079
Ca1 -0.00049 -0.00072 -0.00145
Ca2 -0.00059 0.00139 -0.00190
Ca3 -0.01258 0.00060 -0.00704
Ca4 0.00347 -0.00059 -0.00208
Ca5 -0.00094 0.00015 0.00040
Ca6 0.00005 -0.00016 -0.00233
Ca7 0.00048 0.00097 -0.00212
Ca8 0.00081 -0.00159 -0.00255
Ca9 -0.00572 -0.00144 -0.00369
Ca10 0.00119 -0.00033 0.00141

H16 moved by 0.00302 0.01469 -0.00001
H1 0.00116 -0.00131 -0.00024
H2 -0.00323 -0.00099 -0.00166
H3 -0.00002 0.00059 0.00107
H4 0.00031 -0.00084 -0.00027
H5 0.00162 0.00271 0.00106
H6 0.00021 -0.00037 0.00084
H7 -0.00514 0.00198 -0.00211
H8 0.00006 0.00304 -0.00034
H9 -0.00010 -0.00084 0.00023
H10 0.00016 0.00134 -0.00046
H11 -0.00043 0.00079 -0.00089
H12 0.00018 -0.00023 0.00170
H13 -0.00003 0.00120 -0.00013
H14 -0.00026 0.00042 0.00095
H15 0.00048 0.00187 -0.00641
H16 -0.00892 -0.03663 0.00387
H17 0.00025 0.00128 0.00135
H18 -0.00023 -0.00012 0.00242
H19 -0.00026 0.00046 -0.00028
H20 0.00060 0.00468 0.00516
H21 0.00585 0.00289 -0.00176
H22 -0.00011 0.00106 -0.00042
H23 0.00003 0.00168 0.00005
H24 0.00124 0.00085 -0.00236
H25 0.00012 0.00089 -0.00026
H26 -0.00012 -0.00063 0.00267
H27 -0.00019 0.00176 0.00021
H28 0.00041 0.00059 0.00100
Mg1 0.00059 -0.00224 -0.00014
Mg2 -0.00094 0.00083 -0.00184
Mg3 0.00014 0.00107 -0.00005
Mg4 0.00000 -0.00221 0.00225
Mg5 -0.00112 -0.00527 0.00078
Mg6 0.00208 0.00620 0.00115
Mg7 0.00001 -0.00004 -0.00095
Mg8 -0.00024 -0.00082 0.00278
S1 0.00031 0.00188 -0.00029
S2 -0.00045 -0.00230 0.00001
S3 0.00004 0.00052 -0.00083
S4 0.00040 -0.00162 0.00072
Ca1 -0.00031 -0.00116 -0.00106
Ca2 -0.00148 -0.00008 -0.00353
Ca3 0.00400 0.00846 0.00425
Ca4 -0.00058 0.00072 -0.00063
Ca5 -0.00008 -0.00279 0.00000
Ca6 0.00000 -0.00119 -0.00086
Ca7 0.00148 0.00021 -0.00286
Ca8 0.00138 0.00794 0.00001
Ca9 0.00086 0.00543 -0.00486
Ca10 0.00030 -0.00164 0.00096

H16 moved by -0.00302 -0.01469 0.00001
H1 -0.00092 0.00196 -0.00050
H2 0.00317 0.00197 0.00149
H3 0.00002 -0.00056 0.00145
H4 -0.00062 -0.00058 -0.00071
H5 -0.00154 -0.00232 -0.00107
H6 -0.00047 0.00020 -0.00069
H7 0.00436 -0.00374 0.00285
H8 -0.00024 -0.00178 0.00042
H9 -0.00028 0.00146 0.00096
H10 0.00028 -0.00135 -0.00005
H11 -0.00007 -0.00096 0.00040
H12 0.00007 0.00126 0.00145
H13 0.00003 0.00059 0.00015
H14 0.00022 -0.00045 0.00118
H15 0.00020 -0.00111 0.00783
H16 0.00862 0.03858 -0.00478
H17 0.00013 -0.00141 0.00127
H18 0.00036 -0.00076 -0.00422
H19 0.00061 -0.00033 -0.00011
H20 -0.00065 -0.00527 -0.00439
H21 -0.00525 -0.00228 -0.00005
H22 -0.00036 -0.00102 -0.00002
H23 -0.00050 0.00069 0.00094
H24 -0.00154 -0.00144 0.00362
H25 0.00078 -0.00025 0.00118
H26 0.00004 0.00116 0.00255
H27 -0.00019 0.00129 0.00054
H28 0.00005 -0.00046 0.00167
Mg1 -0.00106 0.00123 -0.00088
Mg2 0.00011 -0.00071 -0.00131
Mg3 0.00029 -0.00010 0.00085
Mg4 -0.00018 -0.00241 0.00088
Mg5 0.00109 0.00290 -0.00056
Mg6 -0.00117 -0.00779 -0.00194
Mg7 -0.00018 -0.00131 0.00196
Mg8 -0.00023 0.00047 -0.00107
S1 -0.00027 0.00098 -0.00113
S2 -0.00096 -0.00086 0.00018
S3 0.00046 -0.00038 -0.00099
S4 0.00119 0.00006 -0.00084
Ca1 -0.00038 -0.00010 -0.00223
Ca2 0.00076 0.00214 -0.00134
Ca3 -0.00484 -0.00728 -0.00344
Ca4 0.00090 -0.00336 -0.00224
Ca5 -0.00075 0.00266 0.00082
Ca6 -0.00005 0.00066 -0.00321
Ca7 -0.00084 0.00226 -0.00075
Ca8 -0.00056 -0.00630 0.00073
Ca9 -0.00070 -0.00797 0.00203
Ca10 0.00109 0.00213 0.00114

H16 moved by 0.00279 0.00334 0.01436
H1 0.00080 0.00003 -0.00192
H2 0.00264 -0.00168 -0.00054
H3 0.00012 -0.00013 0.00132
H4 0.00059 0.00057 0.00016
H5 0.00059 0.00147 -0.00036
H6 0.00011 -0.00006 -0.00006
H7 -0.00077 -0.00152 -0.00115
H8 -0.00020 0.00057 -0.00081
H9 0.00010 -0.00054 0.00028
H10 0.00017 0.00035 -0.00086
H11 -0.00013 -0.00009 -0.00056
H12 0.00122 0.00103 0.00274
H13 0.00000 0.00075 0.00056
H14 0.00037 -0.00153 0.00145
H15 -0.00064 -0.00493 0.00799
H16 -0.02303 -0.00155 -0.06878
H17 0.00016 0.00043 0.00166
H18 -0.00036 0.00097 0.00249
H19 -0.00010 0.00041 -0.00094
H20 0.00071 0.00506 0.00311
H21 0.00264 0.00143 -0.00229
H22 -0.00022 0.00032 -0.00070
H23 -0.00071 0.00074 0.00096
H24 -0.00105 -0.00147 0.00040
H25 0.00089 -0.00011 0.00093
H26 -0.00107 0.00081 0.00414
H27 -0.00019 0.00147 0.00083
H28 0.00029 -0.00020 0.00184
Mg1 -0.00031 0.00051 0.00066
Mg2 -0.00129 0.00034 -0.00062
Mg3 0.00030 -0.00008 -0.00144
Mg4 -0.00013 -0.00205 0.00124
Mg5 -0.00004 -0.00142 0.00215
Mg6 0.00169 0.00005 0.00956
Mg7 -0.00026 -0.00137 -0.00256
Mg8 -0.00029 0.00107 -0.00131
S1 0.00018 0.00145 0.00228
S2 -0.00156 -0.00141 0.00257
S3 0.00000 0.00044 0.00052
S4 0.00162 -0.00072 0.00317
Ca1 -0.00069 -0.00027 -0.00264
Ca2 -0.00153 0.00038 -0.00373
Ca3 0.00822 0.00257 0.01683
Ca4 0.00050 -0.00154 -0.00181
Ca5 -0.00036 -0.00159 0.00023
Ca6 0.00031 0.00014 -0.00335
Ca7 0.00151 0.00054 -0.00309
Ca8 0.00362 0.00144 0.00491
Ca9 0.00494 -0.00080 0.02376
Ca10 0.00062 -0.00029 0.00084

H16 moved by -0.00279 -0.00334 -0.01436
H1 -0.00054 0.00062 0.00117
H2 -0.00269 0.00270 0.00040
H3 -0.00013 0.00016 0.00120
H4 -0.00089 -0.00196 -0.00114
H5 -0.00055 -0.00110 0.00031
H6 -0.00036 -0.00011 0.00022
H7 -0.00012 -0.00019 0.00186
H8 0.00002 0.00069 0.00088
H9 -0.00047 0.00115 0.00090
H10 0.00027 -0.00037 0.00035
H11 -0.00038 -0.00008 0.00006
H12 -0.00100 -0.00002 0.00041
H13 0.00000 0.00104 -0.00054
H14 -0.00042 0.00153 0.00069
H15 0.00131 0.00560 -0.00658
H16 0.02208 0.00117 0.06930
H17 0.00022 -0.00056 0.00097
H18 0.00048 -0.00183 -0.00427
H19 0.00046 -0.00027 0.00055
H20 -0.00076 -0.00564 -0.00228
H21 -0.00192 -0.00077 0.00048
H22 -0.00025 -0.00028 0.00025
H23 0.00023 0.00162 0.00003
H24 0.00073 0.00088 0.00093
H25 0.00002 0.00075 -0.00002
H26 0.00101 -0.00030 0.00107
H27 -0.00019 0.00158 -0.00007
H28 0.00017 0.00033 0.00083
Mg1 -0.00018 -0.00150 -0.00170
Mg2 0.00045 -0.00021 -0.00252
Mg3 0.00011 0.00105 0.00225
Mg4 -0.00005 -0.00256 0.00191
Mg5 0.00004 -0.00090 -0.00194
Mg6 -0.00060 -0.00001 -0.01062
Mg7 0.00009 0.00003 0.00358
Mg8 -0.00018 -0.00142 0.00304
S1 -0.00014 0.00142 -0.00374
S2 0.00014 -0.00175 -0.00238
S3 0.00050 -0.00030 -0.00234
S4 -0.00003 -0.00086 -0.00328
Ca1 0.00000 -0.00100 -0.00066
Ca2 0.00080 0.00168 -0.00116
Ca3 -0.00824 -0.00121 -0.01525
Ca4 -0.00017 -0.00111 -0.00107
Ca5 -0.00047 0.00146 0.00062
Ca6 -0.00037 -0.00068 -0.00073
Ca7 -0.00087 0.00194 -0.00053
Ca8 -0.00289 0.00024 -0.00409
Ca9 -0.00504 -0.00139 -0.02859
Ca10 0.00077 0.00076 0.00128

H17 moved by 0.01500 0.00000 0.00000
H1 0.00022 0.00027 -0.00033
H2 0.00049 0.00045 -0.00007
H3 0.00234 0.00002 0.00134
H4 -0.00019 -0.00076 -0.00049
H5 -0.00081 0.00020 -0.00002
H6 0.00138 -0.00008 0.00004
H7 -0.00042 -0.00068 0.00051
H8 -0.00056 0.00063 0.00000
H9 -0.00010 0.00033 0.00063
H10 0.00473 0.00147 -0.00585
H11 0.00023 -0.00008 -0.00030
H12 0.00012 -0.00002 0.00172
H13 0.00191 0.00142 0.00393
H14 0.00128 0.00116 0.00099
H15 0.00031 0.00034 0.00064
H16 -0.00015 0.00013 -0.00026
H17 -0.04322 -0.00150 0.00155
H18 0.00012 -0.00036 -0.00092
H19 0.00173 0.00007 -0.00023
H20 -0.00140 -0.00020 0.00037
H21 0.00035 0.00003 -0.00099
H22 0.00395 -0.00148 0.00519
H23 0.00052 0.00115 0.00049
H24 -0.00101 -0.00013 0.00069
H25 -0.00030 0.00038 0.00051
H26 -0.00021 0.00082 0.00252
H27 0.00140 0.00106 -0.00317
H28 0.00179 -0.00140 0.00149
Mg1 -0.00453 -0.00061 -0.00060
Mg2 -0.00101 0.00013 -0.00160
Mg3 0.00034 0.00055 0.00068
Mg4 -0.00005 -0.00276 0.00284
Mg5 0.00835 -0.00110 -0.00010
Mg6 0.00111 0.00001 -0.00048
Mg7 -0.00023 -0.00079 0.00024
Mg8 -0.00011 0.00055 -0.00047
S1 -0.00051 0.00153 -0.00046
S2 0.00121 -0.00169 0.00002
S3 0.00005 -0.00007 -0.00121
S4 -0.00027 -0.00075 -0.00008
Ca1 -0.00241 -0.00068 -0.00155
Ca2 0.00673 -0.00133 -0.00233
Ca3 -0.00050 0.00047 0.00032
Ca4 0.00016 -0.00099 -0.00147
Ca5 -0.00024 -0.00024 0.00195
Ca6 0.00672 -0.00015 -0.00184
Ca7 0.00889 0.00497 -0.00239
Ca8 0.00047 0.00090 0.00043
Ca9 0.00040 -0.00151 -0.00149
Ca10 0.00094 0.00032 -0.00040

H17 moved by -0.01500 0.00000 0.00000
H1 0.00004 0.00039 -0.00041
H2 -0.00058 0.00057 -0.00011
H3 -0.00235 -0.00001 0.00119
H4 -0.00013 -0.00065 -0.00049
H5 0.00085 0.00017 -0.00004
H6 -0.00163 -0.00008 0.00012
H7 -0.00040 -0.00110 0.00023
H8 0.00038 0.00062 0.00006
H9 -0.00028 0.00029 0.00056
H10 -0.00428 -0.00149 0.00537
H11 -0.00074 -0.00009 -0.00019
H12 0.00013 0.00105 0.00143
H13 -0.00191 0.00037 -0.00394
H14 -0.00132 -0.00119 0.00115
H15 0.00038 0.00036 0.00077
H16 -0.00022 0.00002 -0.00016
H17 0.04358 0.00006 0.00144
H18 0.00002 -0.00051 -0.00089
H19 -0.00136 0.00007 -0.00016
H20 0.00135 -0.00042 0.00045
H21 0.00033 0.00060 -0.00083
H22 -0.00443 0.00151 -0.00560
H23 -0.00099 0.00122 0.00049
H24 0.00069 -0.00038 0.00061
H25 0.00120 0.00025 0.00041
H26 0.00013 -0.00028 0.00270
H27 -0.00178 0.00198 0.00390
H28 -0.00133 0.00151 0.00118
Mg1 0.00404 -0.00040 -0.00043
Mg2 0.00016 0.00000 -0.00155
Mg3 0.00009 0.00042 0.00013
Mg4 -0.00012 -0.00186 0.00030
Mg5 -0.00835 -0.00107 0.00009
Mg6 -0.00001 0.00004 -0.00054
Mg7 0.00004 -0.00057 0.00078
Mg8 -0.00037 -0.00089 0.00216
S1 0.00056 0.00132 -0.00097
S2 -0.00262 -0.00147 0.00015
S3 0.00044 0.00021 -0.00060
S4 0.00186 -0.00084 -0.00001
Ca1 0.00171 -0.00057 -0.00174
Ca2 -0.00809 0.00395 -0.00266
Ca3 -0.00040 0.00071 0.00043
Ca4 0.00018 -0.00167 -0.00139
Ca5 -0.00059 0.00012 -0.00111
Ca6 -0.00676 -0.00026 -0.00217
Ca7 -0.00761 -0.00193 -0.00137
Ca8 0.00035 0.00072 0.00031
Ca9 -0.00029 -0.00096 -0.00152
Ca10 0.00046 0.00017 0.00251

H17 moved by 0.00302 0.01469 -0.00001
H1 -0.00013 0.00104 -0.00072
H2 -0.00009 0.00118 -0.00051
H3 0.00043 -0.00144 0.00180
H4 -0.00008 -0.00024 -0.00066
H5 -0.00012 0.00010 -0.00069
H6 0.00005 0.00050 0.00111
H7 -0.00010 -0.00070 0.00102
H8 -0.00018 0.00008 0.00024
H9 -0.00013 0.00032 0.00044
H10 0.00233 -0.00130 -0.00228
H11 -0.00017 -0.00043 -0.00020
H12 -0.00024 0.00164 0.00138
H13 0.00068 -0.00020 0.00112
H14 0.00131 0.00079 0.00080
H15 0.00030 0.00028 0.00060
H16 0.00014 0.00137 -0.00006
H17 -0.00958 -0.06148 0.01073
H18 -0.00001 0.00010 -0.00098
H19 0.00047 0.00028 -0.00041
H20 0.00006 0.00772 0.00300
H21 -0.00019 0.00061 -0.00011
H22 -0.00062 -0.00173 -0.00009
H23 -0.00013 0.00087 0.00065
H24 -0.00025 0.00775 0.00043
H25 0.00036 -0.00031 0.00112
H26 0.00036 0.00223 0.00251
H27 -0.00024 0.00034 0.00004
H28 -0.00078 0.00030 0.00110
Mg1 -0.00100 0.00014 -0.00010
Mg2 -0.00048 0.00030 -0.00221
Mg3 -0.00014 -0.00110 0.00057
Mg4 -0.00014 -0.00111 0.00188
Mg5 0.00167 0.01512 -0.01311
Mg6 0.00069 0.00020 -0.00345
Mg7 0.00026 -0.00239 0.00084
Mg8 -0.00012 0.00129 0.00066
S1 0.00082 0.00283 -0.00013
S2 -0.00029 -0.00148 -0.00148
S3 -0.00069 0.00116 -0.00038
S4 0.00060 0.00119 -0.00359
Ca1 -0.00068 0.00016 -0.00213
Ca2 -0.00064 0.00823 -0.00262
Ca3 -0.00058 -0.00022 0.00146
Ca4 0.00149 -0.00357 -0.00159
Ca5 -0.00037 0.00011 0.00083
Ca6 0.00141 0.01388 0.00468
Ca7 0.00450 0.01027 -0.00198
Ca8 0.00054 0.00009 0.00082
Ca9 -0.00106 -0.00513 -0.00110
Ca10 0.00074 0.00036 0.00078

H17 moved by -0.00302 -0.01469 0.00001
H1 0.00039 -0.00039 -0.00001
H2 -0.00001 -0.00015 0.00033
H3 -0.00043 0.00146 0.00073
H4 -0.00024 -0.00116 -0.00032
H5 0.00016 0.00028 0.00065
H6 -0.00030 -0.00068 -0.00095
H7 -0.00072 -0.00108 -0.00027
H8 0.00000 0.00117 -0.00017
H9 -0.00024 0.00030 0.00076
H10 -0.00182 0.00132 0.00171
H11 -0.00033 0.00024 -0.00030
H12 0.00048 -0.00062 0.00177
H13 -0.00064 0.00200 -0.00106
H14 -0.00137 -0.00080 0.00134
H15 0.00038 0.00042 0.00083
H16 -0.00051 -0.00122 -0.00034
H17 0.00943 0.06148 -0.00807
H18 0.00014 -0.00097 -0.00083
H19 -0.00011 -0.00013 0.00001
H20 -0.00012 -0.00817 -0.00213
H21 0.00085 0.00001 -0.00171
H22 0.00008 0.00179 -0.00042
H23 -0.00034 0.00150 0.00034
H24 -0.00006 -0.00844 0.00087
H25 0.00054 0.00095 -0.00021
H26 -0.00043 -0.00171 0.00269
H27 -0.00017 0.00271 0.00076
H28 0.00124 -0.00015 0.00156
Mg1 0.00051 -0.00118 -0.00096
Mg2 -0.00037 -0.00015 -0.00094
Mg3 0.00056 0.00208 0.00025
Mg4 -0.00005 -0.00349 0.00125
Mg5 -0.00161 -0.01765 0.01407
Mg6 0.00041 -0.00013 0.00242
Mg7 -0.00044 0.00104 0.00018
Mg8 -0.00034 -0.00162 0.00103
S1 -0.00079 0.00003 -0.00131
S2 -0.00112 -0.00169 0.00165
S3 0.00121 -0.00102 -0.00145
S4 0.00098 -0.00275 0.00346
Ca1 -0.00002 -0.00143 -0.00116
Ca2 -0.00028 -0.00605 -0.00229
Ca3 -0.00032 0.00140 -0.00071
Ca4 -0.00118 0.00092 -0.00127
Ca5 -0.00045 -0.00023 0.00004
Ca6 -0.00143 -0.01493 -0.00938
Ca7 -0.00324 -0.00737 -0.00175
Ca8 0.00029 0.00152 -0.00009
Ca9 0.00121 0.00263 -0.00189
Ca10 0.00065 0.00013 0.00136

H17 moved by 0.00279 0.00334 0.01436
H1 0.00012 0.00029 -0.00032
H2 -0.00004 0.00046 -0.00049
H3 0.00035 0.00011 -0.00038
H4 -0.00035 -0.00093 0.00034
H5 -0.00011 -0.00041 0.00086
H6 0.00015 -0.00006 -0.00062
H7 -0.00018 -0.00038 0.00094
H8 -0.00016 0.00089 0.00086
H9 -0.00029 0.00048 0.00110
H10 -0.00517 -0.00140 0.00292
H11 -0.00025 0.00029 0.00079
H12 -0.00003 0.00045 0.00096
H13 0.00312 0.00113 0.00301
H14 0.00061 0.00051 -0.00001
H15 0.00045 0.00040 0.00124
H16 -0.00013 0.00042 0.00016
H17 -0.00797 -0.00390 -0.06875
H18 0.00027 -0.00061 0.00001
H19 0.00047 -0.00095 0.00126
H20 -0.00008 0.00532 0.00006
H21 -0.00003 0.00069 -0.00053
H22 0.00654 -0.00192 0.00495
H23 -0.00005 0.00137 0.00138
H24 -0.00027 -0.00097 -0.00096
H25 0.00029 0.00047 0.00212
H26 0.00013 0.00032 0.00190
H27 -0.00241 0.00155 0.00198
H28 0.00000 0.00006 0.00031
Mg1 -0.00095 0.00201 0.00254
Mg2 -0.00047 -0.00082 -0.00175
Mg3 0.00071 0.00069 0.00050
Mg4 0.00041 -0.00214 -0.00046
Mg5 0.00137 -0.01391 0.02898
Mg6 0.00065 -0.00118 -0.00250
Mg7 -0.00060 -0.00062 0.00058
Mg8 -0.00076 0.00044 -0.00139
S1 0.00099 0.00238 0.00033
S2 -0.00026 -0.00249 -0.00023
S3 -0.00084 0.00121 0.00013
S4 0.00061 -0.00337 0.00263
Ca1 -0.00075 -0.00116 -0.00064
Ca2 0.00090 0.00196 0.00388
Ca3 -0.00050 0.00073 -0.00087
Ca4 0.00015 -0.00141 -0.00072
Ca5 -0.00072 -0.00014 -0.00224
Ca6 0.00145 0.01200 0.01473
Ca7 0.00181 0.00343 0.00434
Ca8 0.00047 0.00129 -0.00029
Ca9 0.00026 -0.00249 -0.00029
Ca10 0.00108 -0.00008 -0.00234

H17 moved by -0.00279 -0.00334 -0.01436
H1 0.00013 0.00036 -0.00042
H2 -0.00006 0.00056 0.00030
H3 -0.00036 -0.00008 0.00290
H4 0.00003 -0.00048 -0.00132
H5 0.00016 0.00078 -0.00091
H6 -0.00041 -0.00012 0.00076
H7 -0.00064 -0.00139 -0.00020
H8 -0.00002 0.00037 -0.00079
H9 -0.00009 0.00014 0.00010
H10 0.00558 0.00137 -0.00345
H11 -0.00025 -0.00046 -0.00128
H12 0.00027 0.00057 0.00219
H13 -0.00315 0.00065 -0.00301
H14 -0.00064 -0.00052 0.00215
H15 0.00023 0.00031 0.00018
H16 -0.00024 -0.00027 -0.00058
H17 0.00839 0.00595 0.07111
H18 -0.00014 -0.00026 -0.00182
H19 -0.00009 0.00108 -0.00164
H20 0.00002 -0.00582 0.00074
H21 0.00069 -0.00006 -0.00130
H22 -0.00692 0.00193 -0.00535
H23 -0.00042 0.00099 -0.00040
H24 -0.00004 0.00046 0.00226
H25 0.00061 0.00017 -0.00121
H26 -0.00020 0.00020 0.00332
H27 0.00203 0.00149 -0.00121
H28 0.00044 0.00008 0.00236
Mg1 0.00044 -0.00300 -0.00354
Mg2 -0.00038 0.00095 -0.00139
Mg3 -0.00029 0.00029 0.00029
Mg4 -0.00060 -0.00248 0.00359
Mg5 -0.00146 0.01046 -0.02756
Mg6 0.00045 0.00121 0.00147
Mg7 0.00043 -0.00071 0.00042
Mg8 0.00029 -0.00080 0.00308
S1 -0.00096 0.00047 -0.00176
S2 -0.00115 -0.00067 0.00044
S3 0.00135 -0.00108 -0.00194
S4 0.00099 0.00183 -0.00275
Ca1 0.00005 -0.00010 -0.00267
Ca2 -0.00158 0.00007 -0.00875
Ca3 -0.00041 0.00046 0.00162
Ca4 0.00019 -0.00124 -0.00214
Ca5 -0.00011 0.00001 0.00309
Ca6 -0.00148 -0.01358 -0.01974
Ca7 -0.00121 -0.00100 -0.00796
Ca8 0.00036 0.00034 0.00103
Ca9 -0.00013 0.00000 -0.00272
Ca10 0.00032 0.00058 0.00445

H18 moved by 0.01500 0.00000 0.00000
H1 0.00200 0.00019 -0.00089
H2 -0.00011 0.00078 0.00085
H3 -0.00008 0.00012 0.00099
H4 0.00186 -0.00068 -0.00055
H5 0.00231 0.00230 -0.00263
H6 -0.00003 -0.00010 -0.00004
H7 -0.00037 -0.00126 0.00015
H8 -0.00033 0.00103 -0.00006
H9 0.00126 0.00015 0.00058
H10 -0.00045 0.00009 -0.00022
H11 -0.00031 -0.00044 -0.00024
H12 -0.00032 0.00057 0.00169
H13 -0.00026 0.00109 0.00016
H14 -0.00034 0.00013 0.00148
H15 -0.00061 0.00045 0.00074
H16 -0.00123 0.00000 -0.00042
H17 0.00024 -0.00015 0.00154
H18 -0.04803 0.00117 -0.00094
H19 0.00228 -0.00213 0.00228
H20 -0.00012 -0.00029 0.00050
H21 0.00017 0.00088 -0.00075
H22 0.00083 0.00004 -0.00027
H23 -0.00049 0.00135 0.00054
H24 -0.00009 -0.00043 0.00024
H25 0.00077 0.00015 0.00041
H26 0.00037 0.00024 0.00263
H27 0.00036 0.00123 0.00028
H28 0.00024 -0.00012 0.00115
Mg1 0.00006 -0.00011 -0.00174
Mg2 -0.00086 0.00025 -0.00152
Mg3 -0.00260 0.00048 0.00050
Mg4 -0.00103 -0.00190 0.00152
Mg5 0.00007 -0.00185 0.00127
Mg6 0.00094 -0.00002 -0.00054
Mg7 0.00756 -0.00071 0.00011
Mg8 0.00092 -0.00035 0.00091
S1 0.00385 0.00611 0.00400
S2 0.00116 0.00118 -0.00324
S3 0.00397 -0.00457 -0.00557
S4 0.00294 -0.00353 0.00324
Ca1 0.00130 -0.00103 -0.00172
Ca2 0.00061 0.00096 -0.00253
Ca3 0.01019 -0.00410 -0.00217
Ca4 -0.00015 -0.00155 -0.00067
Ca5 0.00567 0.00001 0.00049
Ca6 -0.00143 0.00000 -0.00214
Ca7 -0.00082 0.00138 -0.00180
Ca8 0.00893 0.00381 0.00362
Ca9 0.00048 -0.00112 -0.00233
Ca10 -0.00128 0.00031 0.00115

H18 moved by -0.01500 0.00000 0.00000
H1 -0.00174 0.00046 0.00013
H2 0.00002 0.00025 -0.00105
H3 0.00008 -0.00010 0.00153
H4 -0.00218 -0.00071 -0.00041
H5 -0.00227 -0.00192 0.00257
H6 -0.00022 -0.00007 0.00018
H7 -0.00046 -0.00052 0.00059
H8 0.00014 0.00021 0.00014
H9 -0.00163 0.00046 0.00062
H10 0.00089 -0.00010 -0.00028
H11 -0.00019 0.00026 -0.00024
H12 0.00057 0.00045 0.00146
H13 0.00026 0.00070 -0.00015
H14 0.00030 -0.00014 0.00065
H15 0.00129 0.00030 0.00070
H16 0.00085 0.00018 0.00001
H17 0.00014 0.00002 0.00109
H18 0.04803 -0.00121 0.00006
H19 -0.00191 0.00227 -0.00268
H20 0.00007 -0.00025 0.00034
H21 0.00051 -0.00026 -0.00107
H22 -0.00130 0.00000 -0.00017
H23 0.00002 0.00101 0.00045
H24 -0.00023 -0.00016 0.00106
H25 0.00013 0.00049 0.00050
H26 -0.00044 0.00028 0.00257
H27 -0.00075 0.00182 0.00048
H28 0.00021 0.00026 0.00151
Mg1 -0.00055 -0.00090 0.00071
Mg2 0.00002 -0.00010 -0.00162
Mg3 0.00303 0.00049 0.00029
Mg4 0.00084 -0.00271 0.00161
Mg5 -0.00007 -0.00048 -0.00107
Mg6 0.00016 0.00007 -0.00050
Mg7 -0.00774 -0.00067 0.00072
Mg8 -0.00138 0.00001 0.00079
S1 -0.00383 -0.00322 -0.00541
S2 -0.00257 -0.00435 0.00345
S3 -0.00346 0.00473 0.00378
S4 -0.00136 0.00196 -0.00333
Ca1 -0.00200 -0.00022 -0.00157
Ca2 -0.00135 0.00111 -0.00234
Ca3 -0.01038 0.00476 0.00256
Ca4 0.00047 -0.00109 -0.00217
Ca5 -0.00650 -0.00014 0.00033
Ca6 0.00138 -0.00053 -0.00192
Ca7 0.00147 0.00109 -0.00181
Ca8 -0.00869 -0.00259 -0.00332
Ca9 -0.00035 -0.00136 -0.00067
Ca10 0.00267 0.00018 0.00095

H18 moved by 0.00302 0.01469 -0.00001
H1 0.00051 0.00014 0.00086
H2 0.00001 -0.00031 0.00058
H3 -0.00009 0.00061 0.00081
H4 0.00022 -0.00195 -0.00079
H5 0.00267 0.00094 -0.00219
H6 -0.00011 0.00005 0.00014
H7 -0.00119 0.00019 0.00083
H8 0.00048 0.00221 -0.00025
H9 -0.00010 0.00102 0.00047
H10 0.00016 0.00054 -0.00135
H11 -0.00096 0.00108 -0.00056
H12 0.00005 -0.00012 0.00177
H13 -0.00012 0.00166 -0.00003
H14 -0.00028 -0.00004 0.00142
H15 0.00033 0.00597 0.00225
H16 -0.00046 0.00040 0.00113
H17 0.00028 0.00044 0.00104
H18 -0.00832 -0.04284 -0.00639
H19 -0.00165 0.00002 -0.00153
H20 -0.00001 -0.00006 0.00051
H21 0.00089 0.00118 -0.00028
H22 -0.00007 0.00072 -0.00078
H23 0.00005 0.00274 0.00082
H24 -0.00016 -0.00064 0.00075
H25 0.00025 0.00117 0.00027
H26 0.00003 -0.00050 0.00287
H27 -0.00001 0.00251 0.00021
H28 0.00038 0.00004 0.00165
Mg1 -0.00012 0.00002 0.00036
Mg2 -0.00032 -0.00143 -0.00137
Mg3 -0.00031 0.00364 0.00052
Mg4 -0.00007 -0.00416 0.00110
Mg5 -0.00007 -0.00140 0.00135
Mg6 0.00055 -0.00204 -0.00209
Mg7 0.00136 0.00751 0.00039
Mg8 -0.00014 -0.00320 0.00256
S1 0.00482 0.00460 0.00464
S2 0.00204 0.00092 -0.00375
S3 -0.00310 0.00164 0.00278
S4 -0.00134 0.00040 -0.00256
Ca1 0.00010 -0.00246 -0.00245
Ca2 -0.00011 0.00012 -0.00152
Ca3 -0.00109 0.00761 0.00070
Ca4 -0.00003 -0.00043 -0.00264
Ca5 0.00078 0.00418 0.00079
Ca6 -0.00040 -0.00188 -0.00248
Ca7 0.00007 0.00065 -0.00068
Ca8 0.00399 0.00902 0.00200
Ca9 0.00025 -0.00025 -0.00306
Ca10 0.00038 -0.00021 0.00124

H18 moved by -0.00302 -0.01469 0.00001
H1 -0.00027 0.00051 -0.00161
H2 -0.00010 0.00133 -0.00076
H3 0.00009 -0.00058 0.00170
H4 -0.00054 0.00054 -0.00018
H5 -0.00263 -0.00058 0.00215
H6 -0.00014 -0.00022 0.00001
H7 0.00038 -0.00197 -0.00009
H8 -0.00064 -0.00096 0.00031
H9 -0.00028 -0.00039 0.00073
H10 0.00028 -0.00056 0.00082
H11 0.00045 -0.00125 0.00007
H12 0.00019 0.00114 0.00137
H13 0.00013 0.00013 0.00005
H14 0.00024 0.00003 0.00071
H15 0.00035 -0.00535 -0.00086
H16 0.00009 -0.00023 -0.00153
H17 0.00010 -0.00056 0.00158
H18 0.00870 0.04127 0.00521
H19 0.00203 0.00009 0.00117
H20 -0.00004 -0.00047 0.00033
H21 -0.00023 -0.00054 -0.00155
H22 -0.00040 -0.00069 0.00033
H23 -0.00052 -0.00037 0.00019
H24 -0.00016 0.00005 0.00055
H25 0.00065 -0.00053 0.00065
H26 -0.00011 0.00102 0.00235
H27 -0.00038 0.00054 0.00055
H28 0.00007 0.00009 0.00101
Mg1 -0.00037 -0.00103 -0.00140
Mg2 -0.00052 0.00155 -0.00177
Mg3 0.00073 -0.00266 0.00029
Mg4 -0.00010 -0.00047 0.00202
Mg5 0.00006 -0.00092 -0.00114
Mg6 0.00054 0.00206 0.00108
Mg7 -0.00155 -0.00881 0.00045
Mg8 -0.00034 0.00284 -0.00089
S1 -0.00475 -0.00175 -0.00603
S2 -0.00346 -0.00407 0.00395
S3 0.00361 -0.00155 -0.00460
S4 0.00291 -0.00193 0.00243
Ca1 -0.00080 0.00120 -0.00084
Ca2 -0.00063 0.00195 -0.00334
Ca3 0.00027 -0.00643 0.00000
Ca4 0.00035 -0.00222 -0.00021
Ca5 -0.00159 -0.00339 -0.00013
Ca6 0.00035 0.00134 -0.00159
Ca7 0.00058 0.00183 -0.00292
Ca8 -0.00349 -0.00754 -0.00150
Ca9 -0.00011 -0.00223 0.00005
Ca10 0.00101 0.00072 0.00086

H18 moved by 0.00279 0.00334 0.01436
H1 0.00076 0.00053 0.00049
H2 0.00012 0.00042 0.00153
H3 0.00001 0.00001 0.00200
H4 0.00027 -0.00127 -0.00243
H5 -0.00259 -0.00159 0.00054
H6 -0.00006 0.00006 0.00086
H7 -0.00110 -0.00001 0.00042
H8 -0.00005 0.00073 -0.00036
H9 -0.00015 0.00129 -0.00064
H10 0.00011 -0.00027 0.00030
H11 -0.00036 -0.00006 -0.00086
H12 0.00011 0.00042 0.00296
H13 -0.00014 0.00123 0.00022
H14 -0.00025 -0.00014 0.00211
H15 0.00013 0.00204 0.00005
H16 -0.00093 0.00346 0.00275
H17 0.00020 -0.00003 0.00222
H18 -0.00882 -0.01521 -0.06580
H19 0.00337 -0.00264 0.00122
H20 0.00000 0.00022 0.00143
H21 0.00082 0.00119 -0.00035
H22 0.00001 -0.00058 0.00054
H23 -0.00020 0.00138 -0.00049
H24 -0.00018 -0.00035 0.00179
H25 0.00042 0.00059 -0.00040
H26 -0.00003 0.00021 0.00356
H27 0.00003 0.00139 0.00061
H28 0.00048 -0.00009 0.00227
Mg1 -0.00018 0.00011 -0.00307
Mg2 -0.00040 -0.00072 -0.00205
Mg3 -0.00029 0.00150 0.00127
Mg4 -0.00050 -0.00223 0.00412
Mg5 -0.00014 -0.00073 -0.00173
Mg6 0.00036 -0.00174 -0.00074
Mg7 0.00169 0.00088 0.02878
Mg8 0.00016 0.00002 0.00310
S1 0.00620 0.00735 0.00400
S2 -0.00292 -0.00383 0.00107
S3 -0.00449 0.00440 0.00209
S4 0.00408 -0.00408 0.00174
Ca1 -0.00023 -0.00173 -0.00290
Ca2 -0.00035 0.00108 -0.00426
Ca3 -0.00105 0.00284 0.00809
Ca4 0.00006 -0.00134 -0.00382
Ca5 0.00084 0.00108 0.00761
Ca6 -0.00010 -0.00103 -0.00352
Ca7 0.00025 0.00105 -0.00395
Ca8 0.00452 0.00427 0.00805
Ca9 0.00014 -0.00096 -0.00493
Ca10 0.00039 0.00087 0.00451

H18 moved by -0.00279 -0.00334 -0.01436
H1 -0.00052 0.00012 -0.00123
H2 -0.00022 0.00061 -0.00171
H3 -0.00001 0.00002 0.00052
H4 -0.00059 -0.00014 0.00145
H5 0.00264 0.00196 -0.00056
H6 -0.00020 -0.00024 -0.00072
H7 0.00029 -0.00178 0.00033
H8 -0.00014 0.00052 0.00043
H9 -0.00024 -0.00068 0.00184
H10 0.00034 0.00025 -0.00080
H11 -0.00014 -0.00012 0.00038
H12 0.00013 0.00060 0.00019
H13 0.00014 0.00057 -0.00020
H14 0.00021 0.00013 0.00002
H15 0.00055 -0.00131 0.00139
H16 0.00058 -0.00337 -0.00320
H17 0.00017 -0.00009 0.00041
H18 0.00944 0.01474 0.06151
H19 -0.00302 0.00279 -0.00158
H20 -0.00005 -0.00076 -0.00060
H21 -0.00016 -0.00057 -0.00148
H22 -0.00049 0.00062 -0.00098
H23 -0.00026 0.00099 0.00147
H24 -0.00014 -0.00023 -0.00049
H25 0.00048 0.00004 0.00132
H26 -0.00005 0.00031 0.00165
H27 -0.00041 0.00166 0.00014
H28 -0.00003 0.00023 0.00039
Mg1 -0.00031 -0.00113 0.00204
Mg2 -0.00044 0.00086 -0.00110
Mg3 0.00071 -0.00052 -0.00046
Mg4 0.00031 -0.00238 -0.00099
Mg5 0.00014 -0.00161 0.00192
Mg6 0.00074 0.00180 -0.00031
Mg7 -0.00192 -0.00235 -0.02511
Mg8 -0.00062 -0.00037 -0.00140
S1 -0.00609 -0.00442 -0.00540
S2 0.00151 0.00068 -0.00090
S3 0.00497 -0.00425 -0.00393
S4 -0.00247 0.00249 -0.00185
Ca1 -0.00046 0.00046 -0.00040
Ca2 -0.00038 0.00100 -0.00061
Ca3 0.00017 -0.00166 -0.00733
Ca4 0.00026 -0.00131 0.00096
Ca5 -0.00168 -0.00125 -0.00676
Ca6 0.00005 0.00049 -0.00055
Ca7 0.00039 0.00142 0.00034
Ca8 -0.00418 -0.00293 -0.00754
Ca9 -0.00001 -0.00152 0.00193
Ca10 0.00101 -0.00037 -0.00239

H19 moved by 0.01500 0.00000 0.00000
H1 -0.00014 0.00067 -0.00019
H2 -0.00269 0.00065 -0.00002
H3 -0.00057 0.00001 0.00127
H4 0.00199 0.00171 -0.00402
H5 0.00209 0.00017 -0.00007
H6 -0.00038 -0.00005 0.00014
H7 -0.00018 -0.00125 0.00022
H8 0.00173 0.00060 0.00009
H9 -0.00051 0.00051 0.00073
H10 0.00540 0.00486 -0.00389
H11 -0.00140 -0.00009 -0.00023
H12 0.00012 0.00059 0.00157
H13 0.00008 0.00092 -0.00004
H14 -0.00018 -0.00025 0.00080
H15 0.00026 0.00015 0.00057
H16 -0.00031 -0.00035 -0.00038
H17 0.00173 -0.00008 0.00131
H18 0.00216 -0.00275 0.00258
H19 -0.04019 -0.00100 -0.00168
H20 0.00027 -0.00035 0.00041
H21 0.00020 0.00069 -0.00085
H22 0.00535 -0.00483 0.00342
H23 -0.00050 0.00185 0.00088
H24 0.00006 -0.00029 0.00065
H25 0.00023 -0.00035 0.00000
H26 -0.00006 0.00019 0.00263
H27 -0.00027 0.00149 0.00040
H28 0.00007 0.00029 0.00157
Mg1 0.00756 -0.00058 -0.00023
Mg2 0.00035 -0.00016 -0.00161
Mg3 0.00037 0.00065 0.00220
Mg4 0.00045 -0.00238 0.00170
Mg5 -0.00478 -0.00122 0.00013
Mg6 -0.00030 0.00024 -0.00050
Mg7 0.00004 -0.00080 -0.00127
Mg8 -0.00076 -0.00008 0.00068
S1 0.00181 0.00135 -0.00072
S2 -0.00137 -0.00145 0.00018
S3 -0.00089 0.00011 -0.00085
S4 0.00150 -0.00093 -0.00012
Ca1 -0.00026 -0.00053 -0.00189
Ca2 -0.00016 0.00021 -0.00112
Ca3 -0.00255 0.00079 0.00040
Ca4 0.00019 -0.00155 -0.00159
Ca5 0.00879 0.00253 0.00108
Ca6 -0.00014 -0.00042 -0.00182
Ca7 0.00050 0.00200 -0.00311
Ca8 0.00716 0.00074 0.00030
Ca9 0.00017 -0.00100 -0.00132
Ca10 0.00793 -0.00126 0.00164

H19 moved by -0.01500 0.00000 0.00000
H1 0.00040 -0.00003 -0.00055
H2 0.00259 0.00044 -0.00010
H3 0.00056 0.00001 0.00125
H4 -0.00231 -0.00313 0.00308
H5 -0.00205 0.00020 0.00001
H6 0.00012 -0.00012 0.00001
H7 -0.00063 -0.00052 0.00052
H8 -0.00191 0.00065 -0.00002
H9 0.00014 0.00010 0.00046
H10 -0.00497 -0.00483 0.00335
H11 0.00089 -0.00016 -0.00028
H12 0.00012 0.00044 0.00159
H13 -0.00008 0.00087 0.00006
H14 0.00014 0.00024 0.00134
H15 0.00042 0.00056 0.00084
H16 -0.00007 0.00049 -0.00004
H17 -0.00136 -0.00004 0.00131
H18 -0.00203 0.00187 -0.00436
H19 0.04052 0.00027 0.00038
H20 -0.00032 -0.00019 0.00043
H21 0.00045 -0.00005 -0.00098
H22 -0.00581 0.00491 -0.00389
H23 0.00002 0.00053 0.00011
H24 -0.00038 -0.00030 0.00065
H25 0.00068 0.00099 0.00093
H26 -0.00001 0.00034 0.00259
H27 -0.00011 0.00156 0.00036
H28 0.00039 -0.00016 0.00110
Mg1 -0.00805 -0.00045 -0.00065
Mg2 -0.00120 0.00030 -0.00155
Mg3 0.00004 0.00033 -0.00139
Mg4 -0.00064 -0.00223 0.00146
Mg5 0.00478 -0.00111 0.00009
Mg6 0.00140 -0.00021 -0.00053
Mg7 -0.00020 -0.00055 0.00228
Mg8 0.00029 -0.00026 0.00101
S1 -0.00178 0.00150 -0.00070
S2 -0.00004 -0.00171 0.00001
S3 0.00139 0.00002 -0.00101
S4 0.00009 -0.00064 0.00002
Ca1 -0.00043 -0.00073 -0.00142
Ca2 -0.00057 0.00185 -0.00376
Ca3 0.00165 0.00041 0.00035
Ca4 0.00012 -0.00110 -0.00128
Ca5 -0.00899 -0.00226 0.00014
Ca6 0.00008 -0.00012 -0.00226
Ca7 0.00015 0.00047 -0.00051
Ca8 -0.00633 0.00093 0.00045
Ca9 -0.00003 -0.00149 -0.00169
Ca10 -0.00712 0.00212 0.00080

H19 moved by 0.00302 0.01469 -0.00001
H1 0.00086 0.00104 -0.00009
H2 -0.00049 0.00662 0.00627
H3 -0.00011 0.00012 0.00082
H4 0.00239 0.00029 -0.00360
H5 0.00040 -0.00099 0.00018
H6 -0.00001 0.00048 -0.00006
H7 -0.00081 0.00041 0.00035
H8 0.00028 0.00131 0.00004
H9 0.00044 0.00203 0.00030
H10 0.00505 0.00174 -0.00303
H11 -0.00014 0.00626 0.00137
H12 0.00011 0.00091 0.00237
H13 -0.00004 0.00101 0.00008
H14 -0.00040 -0.00079 0.00108
H15 -0.00039 0.00131 0.00035
H16 -0.00103 0.00056 0.00013
H17 0.00050 0.00014 0.00023
H18 -0.00168 -0.00048 -0.00268
H19 -0.00873 -0.04399 0.00094
H20 -0.00012 0.00028 0.00036
H21 0.00056 0.00235 -0.00064
H22 -0.00316 -0.00031 -0.00156
H23 0.00029 0.00178 0.00106
H24 -0.00013 -0.00085 0.00063
H25 -0.00005 0.00066 0.00080
H26 -0.00004 0.00038 0.00286
H27 -0.00016 0.00162 0.00044
H28 0.00057 -0.00061 0.00151
Mg1 0.00122 0.00726 -0.00326
Mg2 -0.00062 -0.00303 -0.00016
Mg3 0.00031 0.00125 0.00188
Mg4 0.00004 -0.00433 -0.00001
Mg5 -0.00088 0.00101 0.00064
Mg6 0.00085 -0.00208 -0.00046
Mg7 -0.00014 0.00004 0.00106
Mg8 -0.00032 -0.00151 0.00080
S1 0.00037 -0.00016 0.00022
S2 -0.00073 -0.00070 -0.00069
S3 0.00004 -0.00097 0.00037
S4 0.00083 -0.00003 -0.00080
Ca1 -0.00035 -0.00050 -0.00228
Ca2 -0.00003 -0.00036 -0.00131
Ca3 -0.00073 0.00040 0.00017
Ca4 -0.00143 -0.00162 -0.00286
Ca5 0.00330 0.00829 0.00060
Ca6 -0.00002 -0.00007 -0.00227
Ca7 0.00007 0.00043 -0.00110
Ca8 0.00161 0.00793 0.00110
Ca9 0.00168 -0.00154 -0.00285
Ca10 0.00093 0.00698 0.00074

H19 moved by -0.00302 -0.01469 0.00001
H1 -0.00061 -0.00039 -0.00065
H2 0.00040 -0.00559 -0.00647
H3 0.00011 -0.00010 0.00171
H4 -0.00271 -0.00168 0.00264
H5 -0.00035 0.00137 -0.00022
H6 -0.00025 -0.00066 0.00021
H7 -0.00002 -0.00219 0.00039
H8 -0.00045 -0.00007 0.00003
H9 -0.00083 -0.00140 0.00090
H10 -0.00461 -0.00178 0.00252
H11 -0.00036 -0.00637 -0.00183
H12 0.00013 0.00011 0.00078
H13 0.00004 0.00078 -0.00005
H14 0.00035 0.00078 0.00106
H15 0.00108 -0.00061 0.00108
H16 0.00066 -0.00041 -0.00055
H17 -0.00012 -0.00026 0.00240
H18 0.00179 -0.00036 0.00084
H19 0.00876 0.04512 -0.00192
H20 0.00007 -0.00082 0.00047
H21 0.00010 -0.00173 -0.00120
H22 0.00274 0.00031 0.00114
H23 -0.00076 0.00058 -0.00008
H24 -0.00019 0.00026 0.00067
H25 0.00094 -0.00003 0.00011
H26 -0.00004 0.00014 0.00236
H27 -0.00023 0.00142 0.00032
H28 -0.00011 0.00075 0.00116
Mg1 -0.00173 -0.00835 0.00233
Mg2 -0.00022 0.00318 -0.00297
Mg3 0.00011 -0.00029 -0.00108
Mg4 -0.00022 -0.00029 0.00312
Mg5 0.00088 -0.00336 -0.00044
Mg6 0.00024 0.00214 -0.00056
Mg7 -0.00004 -0.00139 -0.00003
Mg8 -0.00015 0.00117 0.00089
S1 -0.00033 0.00302 -0.00165
S2 -0.00068 -0.00246 0.00089
S3 0.00046 0.00111 -0.00221
S4 0.00076 -0.00154 0.00070
Ca1 -0.00034 -0.00076 -0.00103
Ca2 -0.00071 0.00245 -0.00357
Ca3 -0.00017 0.00077 0.00057
Ca4 0.00174 -0.00103 0.00001
Ca5 -0.00378 -0.00824 0.00046
Ca6 -0.00004 -0.00047 -0.00181
Ca7 0.00058 0.00206 -0.00253
Ca8 -0.00079 -0.00743 -0.00014
Ca9 -0.00155 -0.00095 -0.00015
Ca10 0.00041 -0.00648 0.00143

H19 moved by 0.00279 0.00334 0.01436
H1 0.00052 0.00053 -0.00093
H2 -0.00038 0.01075 0.00663
H3 -0.00007 -0.00042 0.00210
H4 -0.00166 -0.00195 -0.00035
H5 0.00042 0.00009 -0.00127
H6 -0.00010 -0.00013 0.00004
H7 -0.00062 -0.00073 -0.00014
H8 0.00016 0.00107 -0.00238
H9 -0.00004 0.00075 0.00032
H10 -0.00373 -0.00265 -0.00006
H11 -0.00027 0.00326 -0.00087
H12 0.00022 0.00076 0.00304
H13 0.00001 0.00099 0.00058
H14 -0.00058 -0.00014 0.00205
H15 0.00009 0.00021 0.00030
H16 -0.00066 0.00010 -0.00084
H17 0.00044 -0.00021 0.00258
H18 0.00234 -0.00258 0.00053
H19 -0.00863 -0.00890 -0.05970
H20 -0.00003 -0.00033 0.00040
H21 0.00047 0.00087 -0.00188
H22 0.00576 -0.00430 0.00122
H23 0.00016 0.00183 0.00094
H24 -0.00018 -0.00015 0.00087
H25 0.00003 0.00078 0.00067
H26 -0.00014 0.00022 0.00343
H27 -0.00021 0.00169 0.00095
H28 0.00086 0.00021 0.00277
Mg1 0.00121 -0.00047 0.02388
Mg2 -0.00051 -0.00087 0.00009
Mg3 0.00062 0.00163 -0.00054
Mg4 0.00006 -0.00324 0.00073
Mg5 -0.00082 -0.00271 0.00088
Mg6 0.00068 0.00000 0.00029
Mg7 -0.00045 0.00040 -0.00141
Mg8 -0.00037 -0.00052 0.00081
S1 0.00029 0.00149 0.00126
S2 -0.00071 -0.00198 0.00105
S3 -0.00006 0.00029 0.00497
S4 0.00082 -0.00117 0.00094
Ca1 -0.00083 -0.00128 -0.00366
Ca2 -0.00053 0.00153 -0.00348
Ca3 -0.00072 0.00143 0.00152
Ca4 -0.00189 -0.00182 -0.00382
Ca5 0.00328 0.00306 0.00866
Ca6 0.00046 -0.00123 -0.00384
Ca7 0.00053 0.00217 -0.00332
Ca8 0.00153 0.00169 0.00862
Ca9 0.00216 -0.00195 -0.00325
Ca10 0.00105 0.00193 0.00866

H19 moved by -0.00279 -0.00334 -0.01436
H1 -0.00026 0.00013 0.00020
H2 0.00030 -0.00984 -0.00686
H3 0.00006 0.00045 0.00041
H4 0.00136 0.00055 -0.00066
H5 -0.00037 0.00028 0.00122
H6 -0.00015 -0.00005 0.00012
H7 -0.00020 -0.00105 0.00089
H8 -0.00034 0.00019 0.00243
H9 -0.00033 -0.00012 0.00087
H10 0.00413 0.00261 -0.00041
H11 -0.00024 -0.00344 0.00036
H12 0.00003 0.00026 0.00011
H13 -0.00001 0.00081 -0.00056
H14 0.00054 0.00012 0.00009
H15 0.00058 0.00050 0.00112
H16 0.00029 0.00005 0.00043
H17 -0.00007 0.00009 0.00006
H18 -0.00220 0.00171 -0.00236
H19 0.00860 0.00834 0.06140
H20 -0.00002 -0.00021 0.00044
H21 0.00019 -0.00024 0.00006
H22 -0.00623 0.00436 -0.00164
H23 -0.00063 0.00054 0.00005
H24 -0.00014 -0.00044 0.00044
H25 0.00087 -0.00015 0.00024
H26 0.00006 0.00029 0.00178
H27 -0.00018 0.00136 -0.00020
H28 -0.00041 -0.00008 -0.00010
Mg1 -0.00165 -0.00011 -0.02727
Mg2 -0.00033 0.00101 -0.00324
Mg3 -0.00019 -0.00065 0.00136
Mg4 -0.00025 -0.00138 0.00241
Mg5 0.00083 0.00036 -0.00068
Mg6 0.00042 0.00004 -0.00132
Mg7 0.00027 -0.00174 0.00244
Mg8 -0.00010 0.00018 0.00089
S1 -0.00025 0.00136 -0.00270
S2 -0.00071 -0.00117 -0.00087
S3 0.00056 -0.00014 -0.00670
S4 0.00077 -0.00039 -0.00106
Ca1 0.00013 0.00001 0.00037
Ca2 -0.00021 0.00055 -0.00141
Ca3 -0.00018 -0.00026 -0.00077
Ca4 0.00222 -0.00082 0.00095
Ca5 -0.00366 -0.00291 -0.00758
Ca6 -0.00050 0.00068 -0.00024
Ca7 0.00012 0.00031 -0.00029
Ca8 -0.00070 -0.00001 -0.00792
Ca9 -0.00204 -0.00053 0.00024
Ca10 0.00024 -0.00138 -0.00650

H20 moved by 0.01500 0.00000 0.00000
H1 0.00088 0.00015 -0.00037
H2 -0.00018 0.00015 -0.00026
H3 0.00184 0.00014 0.00124
H4 -0.00009 -0.00078 -0.00052
H5 -0.00022 0.00024 -0.00002
H6 0.00243 0.00001 0.00021
H7 0.00192 0.00052 0.00485
H8 -0.00066 0.00065 -0.00001
H9 0.00120 0.00029 0.00039
H10 0.00034 0.00086 -0.00058
H11 0.00050 0.00000 -0.00036
H12 0.00164 -0.00167 0.00403
H13 -0.00012 0.00135 0.00053
H14 0.00005 0.00019 0.00127
H15 -0.00085 0.00027 0.00062
H16 -0.00157 0.00096 0.00059
H17 -0.00119 0.00035 0.00145
H18 -0.00002 -0.00040 -0.00087
H19 0.00048 -0.00009 -0.00022
H20 -0.03995 0.00131 0.00492
H21 0.00553 -0.00197 -0.00751
H22 0.00001 -0.00102 0.00012
H23 -0.00007 0.00121 0.00040
H24 -0.00016 -0.00002 0.00082
H25 0.00045 0.00023 0.00068
H26 0.00180 0.00257 -0.00067
H27 -0.00035 0.00102 -0.00016
H28 0.00047 -0.00008 0.00120
Mg1 -0.00104 -0.00027 -0.00056
Mg2 -0.00561 -0.00051 -0.00180
Mg3 0.00038 0.00065 0.00214
Mg4 -0.00031 -0.00259 0.00186
Mg5 0.00121 -0.00129 0.00019
Mg6 0.01124 -0.00019 -0.00138
Mg7 -0.00018 -0.00088 -0.00103
Mg8 -0.00020 0.00004 0.00052
S1 -0.00062 0.00149 -0.00070
S2 0.00118 -0.00163 0.00004
S3 0.00091 0.00004 -0.00100
S4 -0.00032 -0.00074 0.00017
Ca1 -0.00066 -0.00041 -0.00175
Ca2 0.00568 0.00219 -0.00067
Ca3 -0.00063 -0.00016 0.00000
Ca4 -0.00193 -0.00134 -0.00166
Ca5 -0.00030 -0.00035 0.00084
Ca6 0.00026 -0.00049 -0.00201
Ca7 0.00934 -0.00152 -0.00537
Ca8 0.00118 0.00224 0.00083
Ca9 0.00568 -0.00132 -0.00104
Ca10 0.00065 0.00059 0.00063

H20 moved by -0.01500 0.00000 0.00000
H1 -0.00063 0.00051 -0.00037
H2 0.00010 0.00088 0.00008
H3 -0.00184 -0.00013 0.00129
H4 -0.00023 -0.00063 -0.00045
H5 0.00027 0.00013 -0.00003
H6 -0.00268 -0.00018 -0.00005
H7 -0.00274 -0.00228 -0.00406
H8 0.00048 0.00062 0.00005
H9 -0.00158 0.00033 0.00081
H10 0.00011 -0.00089 0.00007
H11 -0.00100 -0.00018 -0.00012
H12 -0.00139 0.00271 -0.00089
H13 0.00013 0.00043 -0.00051
H14 -0.00008 -0.00022 0.00087
H15 0.00154 0.00044 0.00079
H16 0.00118 -0.00088 -0.00105
H17 0.00156 -0.00040 0.00120
H18 0.00016 -0.00047 -0.00094
H19 -0.00011 0.00023 -0.00017
H20 0.03993 -0.00117 -0.00309
H21 -0.00487 0.00262 0.00575
H22 -0.00049 0.00105 -0.00056
H23 -0.00040 0.00116 0.00058
H24 -0.00017 -0.00056 0.00048
H25 0.00045 0.00041 0.00024
H26 -0.00188 -0.00204 0.00586
H27 -0.00004 0.00202 0.00091
H28 -0.00002 0.00021 0.00146
Mg1 0.00055 -0.00073 -0.00047
Mg2 0.00475 0.00064 -0.00136
Mg3 0.00005 0.00032 -0.00134
Mg4 0.00013 -0.00202 0.00128
Mg5 -0.00121 -0.00105 0.00003
Mg6 -0.01012 0.00020 0.00015
Mg7 -0.00001 -0.00048 0.00205
Mg8 -0.00027 -0.00038 0.00118
S1 0.00066 0.00137 -0.00074
S2 -0.00259 -0.00152 0.00014
S3 -0.00041 0.00011 -0.00083
S4 0.00191 -0.00082 -0.00026
Ca1 -0.00004 -0.00084 -0.00154
Ca2 -0.00701 -0.00046 -0.00460
Ca3 -0.00026 0.00134 0.00076
Ca4 0.00225 -0.00132 -0.00121
Ca5 -0.00054 0.00022 0.00000
Ca6 -0.00031 -0.00006 -0.00208
Ca7 -0.00811 0.00363 0.00132
Ca8 -0.00037 -0.00063 -0.00008
Ca9 -0.00556 -0.00114 -0.00200
Ca10 0.00076 -0.00010 0.00148

H20 moved by 0.00302 0.01469 -0.00001
H1 0.00030 0.00013 -0.00026
H2 -0.00118 0.00130 0.00024
H3 0.00020 0.00076 0.00115
H4 -0.00012 -0.00054 -0.00039
H5 0.00015 0.00102 -0.00023
H6 0.00027 -0.00078 -0.00025
H7 0.00022 -0.00162 0.00123
H8 -0.00015 0.00122 -0.00241
H9 -0.00004 0.00011 0.00090
H10 0.00094 0.00108 -0.00077
H11 -0.00016 -0.00032 -0.00025
H12 -0.00133 0.00070 -0.00002
H13 0.00033 0.00123 0.00066
H14 -0.00044 0.00252 0.00113
H15 0.00016 -0.00035 0.00149
H16 0.00011 0.00513 0.00422
H17 0.00002 0.00789 0.00514
H18 0.00003 -0.00022 -0.00044
H19 0.00016 0.00061 -0.00037
H20 -0.00673 -0.03546 -0.00947
H21 -0.00010 -0.00173 -0.00080
H22 -0.00089 0.00077 -0.00071
H23 -0.00007 0.00110 0.00044
H24 0.00043 0.00172 0.00065
H25 0.00032 0.00023 0.00053
H26 0.00252 0.00152 -0.00061
H27 -0.00054 0.00160 0.00087
H28 -0.00004 0.00096 0.00128
Mg1 0.00006 -0.00225 -0.00069
Mg2 -0.00092 0.00073 -0.00128
Mg3 0.00021 0.00088 0.00203
Mg4 -0.00007 -0.00197 0.00106
Mg5 -0.00009 -0.00570 0.00216
Mg6 0.00232 0.00874 0.00126
Mg7 -0.00004 -0.00035 0.00127
Mg8 -0.00030 0.00050 0.00046
S1 0.00006 0.00235 -0.00172
S2 -0.00045 -0.00312 0.00093
S3 0.00022 0.00089 -0.00140
S4 0.00068 -0.00167 0.00075
Ca1 -0.00021 -0.00133 -0.00172
Ca2 0.00118 0.00802 -0.00172
Ca3 -0.00158 0.00035 -0.00052
Ca4 -0.00009 -0.00183 -0.00162
Ca5 -0.00087 -0.00060 0.00116
Ca6 -0.00019 -0.00221 -0.00330
Ca7 0.00060 0.00853 -0.00127
Ca8 0.00163 0.00076 -0.00075
Ca9 0.00234 -0.00122 0.00031
Ca10 0.00115 -0.00008 0.00168

H20 moved by -0.00302 -0.01469 0.00001
H1 -0.00004 0.00051 -0.00047
H2 0.00107 -0.00028 -0.00041
H3 -0.00021 -0.00072 0.00137
H4 -0.00020 -0.00087 -0.00058
H5 -0.00010 -0.00064 0.00019
H6 -0.00052 0.00060 0.00040
H7 -0.00106 -0.00017 -0.00051
H8 -0.00003 0.00004 0.00250
H9 -0.00033 0.00051 0.00029
H10 -0.00050 -0.00109 0.00025
H11 -0.00034 0.00015 -0.00024
H12 0.00158 0.00030 0.00318
H13 -0.00033 0.00057 -0.00065
H14 0.00039 -0.00251 0.00101
H15 0.00053 0.00105 -0.00008
H16 -0.00049 -0.00495 -0.00459
H17 0.00036 -0.00810 -0.00259
H18 0.00010 -0.00065 -0.00137
H19 0.00020 -0.00047 -0.00001
H20 0.00692 0.03443 0.01095
H21 0.00081 0.00233 -0.00107
H22 0.00041 -0.00073 0.00026
H23 -0.00040 0.00126 0.00055
H24 -0.00074 -0.00231 0.00065
H25 0.00058 0.00041 0.00038
H26 -0.00259 -0.00101 0.00581
H27 0.00016 0.00145 -0.00011
H28 0.00050 -0.00082 0.00138
Mg1 -0.00054 0.00123 -0.00035
Mg2 0.00006 -0.00061 -0.00188
Mg3 0.00022 0.00010 -0.00122
Mg4 -0.00011 -0.00265 0.00208
Mg5 0.00008 0.00338 -0.00197
Mg6 -0.00124 -0.00873 -0.00250
Mg7 -0.00014 -0.00099 -0.00026
Mg8 -0.00017 -0.00085 0.00125
S1 -0.00003 0.00051 0.00027
S2 -0.00097 -0.00003 -0.00075
S3 0.00028 -0.00075 -0.00042
S4 0.00091 0.00010 -0.00083
Ca1 -0.00048 0.00007 -0.00157
Ca2 -0.00220 -0.00606 -0.00332
Ca3 0.00067 0.00085 0.00127
Ca4 0.00041 -0.00081 -0.00124
Ca5 0.00004 0.00047 -0.00031
Ca6 0.00014 0.00166 -0.00076
Ca7 0.00008 -0.00604 -0.00238
Ca8 -0.00079 0.00089 0.00147
Ca9 -0.00220 -0.00059 -0.00348
Ca10 0.00024 0.00056 0.00043

H20 moved by 0.00279 0.00334 0.01436
H1 0.00030 0.00095 -0.00066
H2 -0.00055 0.00079 -0.00112
H3 0.00038 0.00135 0.00024
H4 -0.00020 -0.00061 0.00031
H5 0.00009 -0.00002 -0.00007
H6 0.00021 -0.00056 -0.00170
H7 0.00362 0.00038 0.00434
H8 -0.00028 -0.00154 0.00229
H9 -0.00018 0.00070 0.00199
H10 0.00004 -0.00005 -0.00115
H11 -0.00005 -0.00072 0.00046
H12 0.00181 -0.00145 0.00258
H13 0.00017 0.00152 0.00076
H14 0.00020 0.00026 0.00087
H15 0.00025 0.00088 0.00257
H16 0.00005 0.00596 0.00247
H17 -0.00008 0.00432 0.00130
H18 0.00012 -0.00031 0.00019
H19 0.00021 0.00011 -0.00024
H20 -0.00314 -0.01876 -0.07201
H21 -0.00480 0.00160 0.00153
H22 0.00006 -0.00059 -0.00090
H23 -0.00029 0.00123 0.00128
H24 -0.00005 0.00014 -0.00004
H25 0.00056 0.00051 0.00145
H26 -0.00138 -0.00091 0.00256
H27 -0.00037 0.00196 0.00097
H28 0.00019 0.00041 0.00089
Mg1 -0.00042 -0.00116 0.00089
Mg2 -0.00097 0.00084 -0.00031
Mg3 0.00060 0.00134 -0.00056
Mg4 0.00026 -0.00306 -0.00055
Mg5 0.00022 -0.00088 0.00290
Mg6 0.00224 0.00318 0.03347
Mg7 -0.00048 0.00007 -0.00118
Mg8 -0.00074 -0.00090 -0.00154
S1 0.00000 0.00110 0.00046
S2 -0.00052 -0.00161 0.00222
S3 0.00027 -0.00018 0.00023
S4 0.00071 -0.00037 0.00595
Ca1 -0.00041 -0.00104 -0.00215
Ca2 0.00173 0.00310 0.00431
Ca3 -0.00137 -0.00051 -0.00197
Ca4 0.00000 -0.00107 0.00029
Ca5 0.00009 0.00052 -0.00040
Ca6 0.00005 -0.00114 -0.00275
Ca7 -0.00088 0.00403 0.00554
Ca8 0.00131 -0.00045 -0.00102
Ca9 0.00123 -0.00050 0.00509
Ca10 0.00021 0.00113 -0.00004

H20 moved by -0.00279 -0.00334 -0.01436
H1 -0.00004 -0.00030 -0.00008
H2 0.00045 0.00023 0.00094
H3 -0.00040 -0.00134 0.00229
H4 -0.00011 -0.00079 -0.00129
H5 -0.00004 0.00039 0.00002
H6 -0.00047 0.00039 0.00185
H7 -0.00439 -0.00214 -0.00356
H8 0.00009 0.00278 -0.00221
H9 -0.00019 -0.00008 -0.00079
H10 0.00041 0.00004 0.00063
H11 -0.00044 0.00054 -0.00095
H12 -0.00157 0.00248 0.00059
H13 -0.00017 0.00027 -0.00074
H14 -0.00023 -0.00029 0.00127
H15 0.00043 -0.00018 -0.00117
H16 -0.00042 -0.00576 -0.00288
H17 0.00046 -0.00444 0.00135
H18 0.00001 -0.00056 -0.00200
H19 0.00016 0.00002 -0.00014
H20 0.00347 0.01836 0.07008
H21 0.00546 -0.00098 -0.00340
H22 -0.00054 0.00064 0.00045
H23 -0.00018 0.00113 -0.00029
H24 -0.00027 -0.00073 0.00134
H25 0.00035 0.00012 -0.00053
H26 0.00129 0.00142 0.00268
H27 -0.00001 0.00109 -0.00021
H28 0.00026 -0.00028 0.00177
Mg1 -0.00007 0.00015 -0.00192
Mg2 0.00010 -0.00070 -0.00282
Mg3 -0.00018 -0.00037 0.00135
Mg4 -0.00045 -0.00155 0.00369
Mg5 -0.00022 -0.00147 -0.00268
Mg6 -0.00127 -0.00300 -0.03156
Mg7 0.00031 -0.00143 0.00219
Mg8 0.00028 0.00056 0.00324
S1 0.00004 0.00175 -0.00189
S2 -0.00089 -0.00155 -0.00202
S3 0.00023 0.00032 -0.00204
S4 0.00088 -0.00121 -0.00615
Ca1 -0.00029 -0.00021 -0.00114
Ca2 -0.00285 -0.00122 -0.00938
Ca3 0.00047 0.00170 0.00273
Ca4 0.00032 -0.00157 -0.00315
Ca5 -0.00092 -0.00065 0.00125
Ca6 -0.00010 0.00061 -0.00134
Ca7 0.00167 -0.00162 -0.00920
Ca8 -0.00048 0.00209 0.00176
Ca9 -0.00111 -0.00200 -0.00808
Ca10 0.00118 -0.00064 0.00215

H21 moved by 0.01500 0.00000 0.00000
H1 0.00452 -0.00428 -0.00064
H2 -0.00082 0.00053 -0.00005
H3 -0.00006 0.00050 0.00150
H4 -0.00014 -0.00129 -0.00082
H5 0.00036 -0.00027 -0.00006
H6 0.00540 0.00116 0.00638
H7 0.00267 -0.00089 0.00038
H8 0.00157 -0.00248 0.00153
H9 0.00387 -0.00159 -0.00385
H10 -0.00040 0.00017 -0.00022
H11 0.00144 0.00238 -0.00270
H12 -0.00042 0.00047 0.00153
H13 -0.00009 0.00090 -0.00002
H14 -0.00012 0.00031 0.00097
H15 0.00447 0.00254 0.00560
H16 0.00432 0.00484 0.00020
H17 0.00020 -0.00059 0.00106
H18 -0.00011 0.00017 -0.00050
H19 0.00006 0.00033 -0.00008
H20 0.00518 -0.00181 -0.00562
H21 -0.11488 0.00148 -0.00141
H22 0.00035 -0.00010 -0.00028
H23 -0.00094 0.00117 0.00060
H24 0.00020 -0.00039 0.00059
H25 0.00159 0.00023 0.00038
H26 0.00097 0.00031 0.00268
H27 -0.00011 0.00152 0.00033
H28 0.00028 -0.00017 0.00140
Mg1 0.00006 -0.00078 -0.00051
Mg2 0.03607 0.00673 -0.00352
Mg3 -0.00002 0.00055 0.00088
Mg4 -0.00020 -0.00301 0.00380
Mg5 -0.00021 -0.00037 0.00054
Mg6 0.03816 -0.00755 0.00177
Mg7 0.00014 -0.00074 -0.00004
Mg8 0.00000 0.00082 -0.00128
S1 0.00020 0.00140 -0.00068
S2 -0.00145 -0.00145 0.00063
S3 0.00014 0.00020 -0.00096
S4 0.00188 -0.00086 -0.00042
Ca1 -0.00020 -0.00075 -0.00178
Ca2 0.00376 0.00084 -0.00251
Ca3 -0.00357 0.00072 0.00041
Ca4 -0.00054 0.00127 -0.00393
Ca5 0.00129 -0.00049 0.00029
Ca6 -0.00013 -0.00015 -0.00186
Ca7 -0.00301 0.00120 -0.00183
Ca8 0.00987 0.00076 0.00028
Ca9 -0.00051 -0.00380 0.00114
Ca10 -0.00110 0.00033 0.00076

H21 moved by -0.01500 0.00000 0.00000
H1 -0.00430 0.00499 -0.00010
H2 0.00072 0.00046 -0.00012
H3 0.00006 -0.00048 0.00103
H4 -0.00017 -0.00011 -0.00015
H5 -0.00032 0.00065 0.00002
H6 -0.00566 -0.00134 -0.00629
H7 -0.00349 -0.00089 0.00037
H8 -0.00176 0.00371 -0.00145
H9 -0.00424 0.00222 0.00508
H10 0.00084 -0.00017 -0.00029
H11 -0.00193 -0.00257 0.00222
H12 0.00066 0.00055 0.00163
H13 0.00010 0.00089 0.00004
H14 0.00008 -0.00032 0.00117
H15 -0.00379 -0.00182 -0.00415
H16 -0.00466 -0.00464 -0.00061
H17 0.00018 0.00047 0.00157
H18 0.00023 -0.00104 -0.00131
H19 0.00031 -0.00020 -0.00030
H20 -0.00522 0.00126 0.00641
H21 0.11568 0.00084 -0.00089
H22 -0.00083 0.00014 -0.00016
H23 0.00047 0.00120 0.00038
H24 -0.00052 -0.00019 0.00070
H25 -0.00069 0.00041 0.00054
H26 -0.00105 0.00022 0.00253
H27 -0.00027 0.00153 0.00042
H28 0.00017 0.00030 0.00127
Mg1 -0.00055 -0.00023 -0.00053
Mg2 -0.04015 -0.00741 0.00064
Mg3 0.00044 0.00042 -0.00007
Mg4 0.00001 -0.00160 -0.00066
Mg5 0.00021 -0.00197 -0.00033
Mg6 -0.03397 0.00675 -0.00253
Mg7 -0.00031 -0.00061 0.00106
Mg8 -0.00046 -0.00115 0.00298
S1 -0.00017 0.00145 -0.00075
S2 0.00004 -0.00171 -0.00044
S3 0.00036 -0.00006 -0.00086
S4 -0.00029 -0.00071 0.00031
Ca1 -0.00049 -0.00050 -0.00152
Ca2 -0.00449 0.00122 -0.00240
Ca3 0.00266 0.00048 0.00034
Ca4 0.00084 -0.00393 0.00108
Ca5 -0.00212 0.00035 0.00057
Ca6 0.00008 -0.00039 -0.00222
Ca7 0.00366 0.00129 -0.00178
Ca8 -0.00904 0.00076 0.00039
Ca9 0.00066 0.00130 -0.00414
Ca10 0.00249 0.00016 0.00135

H21 moved by 0.00302 0.01469 -0.00001
H1 -0.00242 0.00120 -0.00047
H2 -0.00020 0.00409 -0.00121
H3 0.00016 0.00047 0.00160
H4 -0.00074 -0.00010 0.00006
H5 -0.00037 0.00175 -0.00010
H6 0.00329 -0.00163 0.00362
H7 0.00021 -0.00256 0.00023
H8 -0.00284 0.00273 -0.00106
H9 -0.00063 -0.00089 0.00077
H10 -0.00012 0.00296 -0.00007
H11 0.00323 0.00216 -0.00338
H12 0.00002 0.00018 0.00120
H13 0.00000 0.00101 0.00004
H14 0.00050 0.00080 0.00073
H15 0.00217 -0.00029 0.00256
H16 0.00424 0.00290 -0.00011
H17 -0.00008 0.00019 0.00161
H18 0.00060 0.00043 -0.00020
H19 0.00052 0.00209 -0.00013
H20 -0.00125 -0.00213 0.00135
H21 -0.02225 -0.03061 -0.00609
H22 -0.00045 0.00057 -0.00005
H23 -0.00043 0.00098 0.00007
H24 -0.00011 0.00013 0.00045
H25 0.00092 0.00012 -0.00007
H26 0.00017 -0.00011 0.00268
H27 -0.00019 0.00158 0.00034
H28 -0.00015 0.00069 0.00084
Mg1 -0.00096 -0.00350 -0.00059
Mg2 0.01419 0.01046 -0.00173
Mg3 0.00021 0.00029 -0.00022
Mg4 -0.00022 -0.00076 0.00257
Mg5 0.00089 -0.00276 -0.00080
Mg6 0.00052 0.00762 0.00011
Mg7 -0.00008 -0.00086 -0.00005
Mg8 -0.00011 0.00124 0.00049
S1 0.00009 0.00202 -0.00098
S2 -0.00090 -0.00194 0.00125
S3 0.00022 0.00080 -0.00121
S4 0.00103 -0.00108 0.00085
Ca1 -0.00038 -0.00094 -0.00129
Ca2 0.00041 0.00002 -0.00744
Ca3 -0.00103 0.00059 -0.00059
Ca4 0.00194 -0.00053 0.00105
Ca5 -0.00038 -0.00402 0.00246
Ca6 0.00003 -0.00060 -0.00168
Ca7 -0.00024 0.00089 -0.00267
Ca8 0.00229 0.00765 0.00164
Ca9 -0.00197 -0.00159 0.00204
Ca10 0.00065 -0.00169 0.00160

H21 moved by -0.00302 -0.01469 0.00001
H1 0.00269 -0.00058 -0.00027
H2 0.00010 -0.00304 0.00102
H3 -0.00017 -0.00044 0.00092
H4 0.00041 -0.00132 -0.00103
H5 0.00042 -0.00139 0.00006
H6 -0.00352 0.00149 -0.00346
H7 -0.00103 0.00079 0.00051
H8 0.00268 -0.00148 0.00114
H9 0.00031 0.00149 0.00037
H10 0.00057 -0.00302 -0.00045
H11 -0.00378 -0.00236 0.00293
H12 0.00023 0.00084 0.00195
H13 0.00000 0.00078 -0.00003
H14 -0.00054 -0.00082 0.00140
H15 -0.00154 0.00096 -0.00118
H16 -0.00457 -0.00274 -0.00031
H17 0.00047 -0.00031 0.00101
H18 -0.00046 -0.00130 -0.00161
H19 -0.00016 -0.00195 -0.00026
H20 0.00115 0.00162 -0.00047
H21 0.02354 0.03020 0.00379
H22 -0.00003 -0.00052 -0.00040
H23 -0.00004 0.00139 0.00091
H24 -0.00021 -0.00072 0.00085
H25 -0.00003 0.00052 0.00099
H26 -0.00025 0.00062 0.00254
H27 -0.00020 0.00147 0.00042
H28 0.00060 -0.00055 0.00182
Mg1 0.00048 0.00248 -0.00043
Mg2 -0.01541 -0.01017 -0.00140
Mg3 0.00022 0.00069 0.00102
Mg4 0.00004 -0.00388 0.00057
Mg5 -0.00090 0.00043 0.00101
Mg6 0.00032 -0.00750 -0.00116
Mg7 -0.00010 -0.00048 0.00105
Mg8 -0.00036 -0.00159 0.00122
S1 -0.00005 0.00084 -0.00045
S2 -0.00051 -0.00122 -0.00106
S3 0.00028 -0.00066 -0.00060
S4 0.00056 -0.00049 -0.00097
Ca1 -0.00031 -0.00032 -0.00200
Ca2 -0.00116 0.00202 0.00257
Ca3 0.00013 0.00063 0.00133
Ca4 -0.00161 -0.00210 -0.00391
Ca5 -0.00047 0.00393 -0.00165
Ca6 -0.00008 0.00005 -0.00239
Ca7 0.00090 0.00157 -0.00096
Ca8 -0.00145 -0.00517 -0.00044
Ca9 0.00208 -0.00087 -0.00502
Ca10 0.00075 0.00218 0.00050

H21 moved by 0.00279 0.00334 0.01436
H1 0.00068 -0.00080 -0.00150
H2 -0.00019 -0.00128 -0.00123
H3 0.00006 0.00089 0.00163
H4 -0.00044 -0.00005 -0.00003
H5 -0.00008 0.00041 -0.00049
H6 0.00800 0.00096 0.00521
H7 0.00014 -0.00168 -0.00171
H8 0.00057 -0.00051 -0.00028
H9 -0.00477 0.00144 0.00320
H10 0.00000 0.00158 -0.00093
H11 -0.00059 -0.00044 -0.00094
H12 0.00000 0.00003 0.00264
H13 -0.00001 0.00117 0.00079
H14 -0.00006 -0.00001 0.00145
H15 0.00664 0.00247 0.00534
H16 0.00087 0.00064 -0.00124
H17 0.00005 0.00072 0.00156
H18 0.00031 0.00044 -0.00029
H19 0.00030 0.00083 -0.00121
H20 -0.00589 0.00053 0.00315
H21 -0.02126 -0.01158 -0.02404
H22 -0.00020 0.00032 -0.00074
H23 -0.00041 0.00076 0.00124
H24 -0.00010 -0.00026 0.00040
H25 0.00063 -0.00002 0.00100
H26 0.00017 -0.00043 0.00398
H27 -0.00019 0.00166 0.00102
H28 0.00031 -0.00003 0.00168
Mg1 -0.00056 -0.00083 0.00019
Mg2 0.00745 0.00415 0.00523
Mg3 0.00013 0.00023 -0.00087
Mg4 0.00020 -0.00141 -0.00027
Mg5 0.00041 -0.00153 0.00093
Mg6 0.00650 0.00148 0.00686
Mg7 0.00000 -0.00096 -0.00086
Mg8 -0.00031 0.00091 -0.00195
S1 0.00012 0.00147 0.00021
S2 -0.00097 -0.00129 0.00264
S3 0.00015 0.00008 0.00002
S4 0.00109 -0.00033 0.00274
Ca1 -0.00038 -0.00072 -0.00262
Ca2 0.00047 -0.00346 -0.01010
Ca3 -0.00106 -0.00068 0.00121
Ca4 -0.00101 0.00195 -0.00303
Ca5 -0.00028 0.00039 0.00079
Ca6 0.00000 -0.00032 -0.00282
Ca7 -0.00032 -0.00028 -0.00393
Ca8 0.00220 0.00194 0.00703
Ca9 0.00105 0.00103 -0.00217
Ca10 0.00058 0.00041 0.00118

H21 moved by -0.00279 -0.00334 -0.01436
H1 -0.00039 0.00141 0.00077
H2 0.00010 0.00229 0.00106
H3 -0.00006 -0.00087 0.00090
H4 0.00012 -0.00136 -0.00095
H5 0.00013 -0.00003 0.00045
H6 -0.00837 -0.00116 -0.00513
H7 -0.00096 -0.00010 0.00245
H8 -0.00077 0.00179 0.00034
H9 0.00438 -0.00081 -0.00201
H10 0.00044 -0.00161 0.00043
H11 0.00011 0.00029 0.00043
H12 0.00024 0.00100 0.00050
H13 0.00002 0.00061 -0.00077
H14 0.00002 -0.00001 0.00069
H15 -0.00588 -0.00173 -0.00387
H16 -0.00128 -0.00053 0.00082
H17 0.00033 -0.00085 0.00107
H18 -0.00018 -0.00130 -0.00152
H19 0.00006 -0.00068 0.00082
H20 0.00588 -0.00107 -0.00231
H21 0.02188 0.01170 0.02205
H22 -0.00028 -0.00028 0.00030
H23 -0.00006 0.00160 -0.00025
H24 -0.00022 -0.00033 0.00090
H25 0.00028 0.00065 -0.00008
H26 -0.00025 0.00096 0.00123
H27 -0.00019 0.00139 -0.00027
H28 0.00014 0.00016 0.00098
Mg1 0.00007 -0.00018 -0.00123
Mg2 -0.00816 -0.00397 -0.00831
Mg3 0.00029 0.00074 0.00168
Mg4 -0.00039 -0.00320 0.00343
Mg5 -0.00041 -0.00081 -0.00073
Mg6 -0.00550 -0.00143 -0.00803
Mg7 -0.00017 -0.00040 0.00188
Mg8 -0.00016 -0.00123 0.00365
S1 -0.00008 0.00139 -0.00165
S2 -0.00044 -0.00187 -0.00246
S3 0.00035 0.00006 -0.00184
S4 0.00050 -0.00123 -0.00285
Ca1 -0.00032 -0.00053 -0.00067
Ca2 -0.00123 0.00558 0.00529
Ca3 0.00016 0.00186 -0.00044
Ca4 0.00135 -0.00464 0.00017
Ca5 -0.00055 -0.00053 0.00006
Ca6 -0.00005 -0.00021 -0.00126
Ca7 0.00098 0.00277 0.00032
Ca8 -0.00136 0.00015 -0.00606
Ca9 -0.00093 -0.00352 -0.00085
Ca10 0.00082 0.00007 0.00094

H22 moved by 0.01500 0.00000 0.00000
H1 -0.00021 0.00059 -0.00027
H2 0.00004 -0.00024 -0.00052
H3 0.00315 0.00100 -0.00473
H4 -0.00086 -0.00071 -0.00049
H5 0.00436 0.00328 -0.00472
H6 0.00020 0.00058 -0.00038
H7 -0.00107 -0.00045 0.00062
H8 0.00313 -0.00145 -0.00491
H9 -0.00029 0.00073 0.00065
H10 0.00273 -0.00017 -0.00032
H11 0.00082 0.00061 0.00202
H12 0.00033 0.00043 0.00151
H13 0.00078 0.00092 0.00019
H14 0.00102 -0.00049 0.00074
H15 0.00051 -0.00022 0.00060
H16 0.00009 0.00014 -0.00026
H17 0.00438 -0.00127 0.00778
H18 0.00113 -0.00049 -0.00084
H19 0.00577 -0.00412 0.00599
H20 0.00022 -0.00098 0.00085
H21 0.00092 -0.00002 -0.00091
H22 -0.05448 -0.00365 -0.00190
H23 0.00062 0.00117 0.00025
H24 -0.00001 0.00096 0.00179
H25 -0.00017 0.00035 0.00053
H26 -0.00027 0.00040 0.00266
H27 -0.00074 0.00157 0.00028
H28 -0.00114 -0.00104 -0.00081
Mg1 0.00037 0.00268 0.00198
Mg2 -0.00134 -0.00279 -0.00214
Mg3 0.00066 0.00053 0.00023
Mg4 0.00005 -0.00272 0.00071
Mg5 0.01868 0.00406 0.00195
Mg6 0.00041 0.00296 -0.00058
Mg7 -0.00048 -0.00065 0.00057
Mg8 -0.00039 0.00030 0.00169
S1 0.00001 0.00146 -0.00132
S2 -0.00067 -0.00136 -0.00039
S3 -0.00027 0.00004 -0.00064
S4 0.00068 -0.00102 0.00033
Ca1 -0.00035 -0.00007 -0.00093
Ca2 -0.00329 0.00134 -0.00253
Ca3 0.00008 -0.00112 0.00071
Ca4 0.00088 -0.00142 -0.00161
Ca5 -0.00343 -0.00066 0.00046
Ca6 0.00073 -0.00150 -0.00307
Ca7 0.00651 0.00103 -0.00153
Ca8 0.00040 0.00280 0.00024
Ca9 -0.00076 -0.00097 -0.00151
Ca10 0.01055 -0.00035 0.00196

H22 moved by -0.01500 0.00000 0.00000
H1 0.00046 0.00006 -0.00047
H2 -0.00013 0.00126 0.00034
H3 -0.00314 -0.00096 0.00717
H4 0.00054 -0.00069 -0.00049
H5 -0.00430 -0.00294 0.00471
H6 -0.00046 -0.00074 0.00053
H7 0.00025 -0.00135 0.00011
H8 -0.00331 0.00273 0.00503
H9 -0.00009 -0.00010 0.00054
H10 -0.00227 0.00015 -0.00019
H11 -0.00132 -0.00079 -0.00248
H12 -0.00009 0.00060 0.00164
H13 -0.00077 0.00087 -0.00018
H14 -0.00107 0.00047 0.00139
H15 0.00017 0.00092 0.00082
H16 -0.00046 0.00000 -0.00015
H17 -0.00401 0.00116 -0.00521
H18 -0.00100 -0.00038 -0.00097
H19 -0.00539 0.00419 -0.00631
H20 -0.00027 0.00045 -0.00001
H21 -0.00026 0.00065 -0.00092
H22 0.05530 0.00492 0.00212
H23 -0.00109 0.00119 0.00074
H24 -0.00031 -0.00155 -0.00049
H25 0.00107 0.00028 0.00038
H26 0.00020 0.00012 0.00255
H27 0.00036 0.00147 0.00048
H28 0.00155 0.00121 0.00354
Mg1 -0.00019 -0.00404 -0.00322
Mg2 0.00050 0.00290 -0.00101
Mg3 -0.00024 0.00044 0.00058
Mg4 -0.00023 -0.00190 0.00243
Mg5 -0.02065 -0.00727 -0.00219
Mg6 0.00067 -0.00292 -0.00045
Mg7 0.00030 -0.00070 0.00044
Mg8 -0.00008 -0.00065 0.00000
S1 0.00003 0.00139 -0.00012
S2 -0.00074 -0.00179 0.00058
S3 0.00077 0.00011 -0.00117
S4 0.00091 -0.00055 -0.00044
Ca1 -0.00033 -0.00117 -0.00238
Ca2 0.00254 0.00072 -0.00234
Ca3 -0.00099 0.00231 0.00004
Ca4 -0.00057 -0.00125 -0.00125
Ca5 0.00259 0.00054 0.00038
Ca6 -0.00079 0.00097 -0.00101
Ca7 -0.00585 0.00146 -0.00212
Ca8 0.00044 -0.00117 0.00049
Ca9 0.00089 -0.00151 -0.00149
Ca10 -0.00915 0.00086 0.00008

H22 moved by 0.00302 0.01469 -0.00001
H1 0.00029 0.00179 -0.00034
H2 -0.00023 0.00103 -0.00017
H3 0.00213 -0.00079 -0.00153
H4 -0.00026 -0.00015 -0.00084
H5 0.00587 0.00203 -0.00483
H6 0.00091 0.00115 -0.00071
H7 -0.00061 0.00203 0.00202
H8 -0.00249 0.00003 0.00267
H9 0.00015 0.00114 0.00057
H10 0.00084 -0.00113 0.00010
H11 0.00120 -0.00020 0.00221
H12 0.00007 0.00112 0.00147
H13 0.00008 0.00058 -0.00010
H14 -0.00018 -0.00056 0.00120
H15 -0.00001 0.00110 0.00078
H16 -0.00029 0.00116 -0.00013
H17 -0.00041 -0.00177 0.00130
H18 0.00030 0.00026 -0.00168
H19 -0.00347 -0.00007 -0.00262
H20 -0.00100 0.00055 -0.00016
H21 0.00033 0.00081 -0.00071
H22 -0.01522 -0.02455 -0.00584
H23 -0.00010 0.00095 0.00090
H24 0.00036 0.00056 0.00174
H25 0.00045 -0.00010 0.00110
H26 0.00000 0.00111 0.00245
H27 -0.00025 0.00095 0.00038
H28 -0.00199 0.00267 0.00766
Mg1 0.00252 0.00667 -0.00150
Mg2 -0.00331 -0.00367 -0.00270
Mg3 0.00019 -0.00020 0.00093
Mg4 -0.00017 -0.00259 0.00066
Mg5 0.00900 0.01050 -0.00110
Mg6 0.00311 -0.00248 -0.00142
Mg7 -0.00005 -0.00135 0.00109
Mg8 -0.00019 -0.00025 0.00037
S1 -0.00016 0.00136 -0.00121
S2 -0.00046 -0.00094 -0.00069
S3 0.00041 0.00018 -0.00023
S4 0.00061 -0.00037 -0.00062
Ca1 0.00052 0.00084 -0.00215
Ca2 -0.00097 0.00139 -0.00229
Ca3 -0.00028 -0.00277 0.00054
Ca4 0.00001 -0.00451 -0.00169
Ca5 -0.00068 0.00284 0.00109
Ca6 -0.00070 0.00070 -0.00282
Ca7 0.00136 -0.00050 0.00470
Ca8 0.00042 -0.00095 0.00084
Ca9 0.00005 -0.00289 -0.00155
Ca10 0.00234 0.00732 0.00289

H22 moved by -0.00302 -0.01469 0.00001
H1 -0.00003 -0.00114 -0.00040
H2 0.00014 0.00000 -0.00001
H3 -0.00216 0.00079 0.00408
H4 -0.00005 -0.00124 -0.00013
H5 -0.00587 -0.00163 0.00483
H6 -0.00114 -0.00131 0.00084
H7 -0.00021 -0.00375 -0.00125
H8 0.00233 0.00118 -0.00262
H9 -0.00052 -0.00051 0.00063
H10 -0.00039 0.00111 -0.00062
H11 -0.00169 0.00001 -0.00268
H12 0.00017 -0.00009 0.00168
H13 -0.00008 0.00121 0.00013
H14 0.00014 0.00055 0.00093
H15 0.00069 -0.00040 0.00064
H16 -0.00009 -0.00101 -0.00028
H17 0.00083 0.00164 0.00138
H18 -0.00017 -0.00112 -0.00013
H19 0.00383 0.00026 0.00222
H20 0.00093 -0.00108 0.00098
H21 0.00034 -0.00019 -0.00111
H22 0.01527 0.02458 0.00559
H23 -0.00036 0.00141 0.00008
H24 -0.00069 -0.00115 -0.00046
H25 0.00045 0.00072 -0.00019
H26 -0.00008 -0.00058 0.00276
H27 -0.00013 0.00209 0.00038
H28 0.00246 -0.00251 -0.00503
Mg1 -0.00290 -0.00773 0.00042
Mg2 0.00242 0.00377 -0.00048
Mg3 0.00024 0.00117 -0.00012
Mg4 -0.00002 -0.00202 0.00246
Mg5 -0.00965 -0.01292 0.00119
Mg6 -0.00197 0.00253 0.00036
Mg7 -0.00012 0.00000 -0.00008
Mg8 -0.00028 -0.00008 0.00132
S1 0.00020 0.00151 -0.00023
S2 -0.00094 -0.00222 0.00088
S3 0.00009 -0.00004 -0.00159
S4 0.00098 -0.00120 0.00051
Ca1 -0.00122 -0.00210 -0.00115
Ca2 0.00023 0.00071 -0.00258
Ca3 -0.00062 0.00393 0.00019
Ca4 0.00030 0.00187 -0.00114
Ca5 -0.00015 -0.00296 -0.00024
Ca6 0.00066 -0.00125 -0.00126
Ca7 -0.00069 0.00307 -0.00834
Ca8 0.00040 0.00257 -0.00012
Ca9 0.00009 0.00040 -0.00145
Ca10 -0.00094 -0.00683 -0.00078

H22 moved by 0.00279 0.00334 0.01436
H1 0.00019 0.00056 -0.00089
H2 -0.00026 0.00055 -0.00112
H3 -0.00236 -0.00054 0.00289
H4 -0.00022 -0.00161 0.00023
H5 -0.00134 -0.00085 -0.00083
H6 -0.00014 -0.00008 -0.00080
H7 -0.00058 0.00039 0.00034
H8 -0.00283 0.00174 0.00129
H9 -0.00006 0.00084 0.00079
H10 0.00076 0.00006 -0.00161
H11 0.00146 0.00097 0.00136
H12 0.00005 0.00036 0.00188
H13 0.00016 0.00097 0.00105
H14 -0.00052 0.00039 0.00104
H15 0.00018 0.00078 0.00095
H16 -0.00029 0.00016 -0.00061
H17 0.00576 -0.00150 0.00655
H18 0.00022 -0.00081 -0.00018
H19 0.00362 -0.00259 0.00132
H20 0.00011 -0.00073 -0.00026
H21 0.00036 0.00057 -0.00142
H22 -0.01317 -0.01127 -0.04369
H23 -0.00011 0.00144 0.00157
H24 0.00014 0.00059 0.00075
H25 0.00039 0.00113 0.00182
H26 0.00002 0.00001 0.00294
H27 -0.00024 0.00162 0.00154
H28 -0.00256 0.00543 0.00735
Mg1 0.00109 0.00117 0.00769
Mg2 -0.00149 -0.00215 -0.00024
Mg3 0.00011 0.00110 -0.00054
Mg4 -0.00030 -0.00317 -0.00045
Mg5 0.00888 0.00224 0.00995
Mg6 0.00119 -0.00122 0.00111
Mg7 0.00002 -0.00005 -0.00001
Mg8 -0.00001 -0.00086 -0.00065
S1 -0.00062 0.00137 0.00119
S2 -0.00085 -0.00206 0.00137
S3 0.00094 0.00017 0.00209
S4 0.00087 -0.00127 0.00151
Ca1 0.00027 -0.00080 -0.00325
Ca2 -0.00117 0.00271 -0.00210
Ca3 -0.00037 0.00059 0.00010
Ca4 0.00015 -0.00321 -0.00118
Ca5 -0.00086 0.00024 -0.00007
Ca6 -0.00049 -0.00154 -0.00453
Ca7 0.00200 0.00724 -0.00458
Ca8 0.00042 0.00193 0.00052
Ca9 -0.00015 -0.00178 -0.00148
Ca10 0.00163 0.00079 0.00934

H22 moved by -0.00279 -0.00334 -0.01436
H1 0.00007 0.00009 0.00015
H2 0.00016 0.00048 0.00095
H3 0.00236 0.00057 -0.00034
H4 -0.00010 0.00020 -0.00121
H5 0.00145 0.00125 0.00073
H6 -0.00012 -0.00010 0.00095
H7 -0.00024 -0.00216 0.00040
H8 0.00264 -0.00049 -0.00125
H9 -0.00032 -0.00022 0.00041
H10 -0.00031 -0.00008 0.00109
H11 -0.00194 -0.00114 -0.00183
H12 0.00019 0.00066 0.00128
H13 -0.00016 0.00083 -0.00103
H14 0.00047 -0.00040 0.00111
H15 0.00050 -0.00007 0.00046
H16 -0.00008 -0.00001 0.00019
H17 -0.00545 0.00141 -0.00397
H18 -0.00009 -0.00005 -0.00163
H19 -0.00328 0.00273 -0.00175
H20 -0.00016 0.00018 0.00111
H21 0.00031 0.00006 -0.00041
H22 0.01296 0.01148 0.04227
H23 -0.00035 0.00092 -0.00059
H24 -0.00045 -0.00117 0.00056
H25 0.00050 -0.00048 -0.00090
H26 -0.00010 0.00051 0.00227
H27 -0.00014 0.00142 -0.00077
H28 0.00305 -0.00536 -0.00472
Mg1 -0.00149 -0.00221 -0.00872
Mg2 0.00063 0.00227 -0.00289
Mg3 0.00032 -0.00012 0.00134
Mg4 0.00011 -0.00145 0.00357
Mg5 -0.00924 -0.00465 -0.00966
Mg6 -0.00009 0.00128 -0.00213
Mg7 -0.00020 -0.00129 0.00103
Mg8 -0.00046 0.00051 0.00235
S1 0.00064 0.00148 -0.00262
S2 -0.00056 -0.00110 -0.00118
S3 -0.00042 -0.00003 -0.00391
S4 0.00072 -0.00029 -0.00162
Ca1 -0.00097 -0.00047 -0.00006
Ca2 0.00044 -0.00064 -0.00279
Ca3 -0.00053 0.00058 0.00066
Ca4 0.00017 0.00055 -0.00169
Ca5 0.00002 -0.00034 0.00093
Ca6 0.00044 0.00100 0.00044
Ca7 -0.00137 -0.00474 0.00089
Ca8 0.00040 -0.00031 0.00022
Ca9 0.00028 -0.00070 -0.00154
Ca10 -0.00022 -0.00038 -0.00612

H23 moved by 0.01500 0.00000 0.00000
H1 0.00037 0.00009 -0.00004
H2 -0.00025 0.00063 0.00000
H3 -0.00054 0.00002 0.00125
H4 0.00021 -0.00086 -0.00053
H5 -0.00008 -0.00022 -0.00020
H6 -0.00019 -0.00024 0.00029
H7 0.00129 -0.00130 0.00044
H8 0.00163 -0.00101 -0.00391
H9 0.00082 -0.00146 0.00188
H10 -0.00043 -0.00007 -0.00021
H11 0.00388 0.00192 0.00635
H12 -0.00029 0.00042 0.00145
H13 0.00259 0.00169 0.00566
H14 -0.00095 0.00004 0.00112
H15 0.00175 0.00344 -0.00125
H16 0.00011 0.00028 -0.00081
H17 0.00094 -0.00011 0.00138
H18 -0.00019 -0.00008 -0.00090
H19 -0.00008 0.00065 0.00014
H20 0.00014 -0.00013 0.00029
H21 -0.00037 0.00025 -0.00094
H22 0.00062 -0.00002 -0.00025
H23 -0.03888 -0.00117 -0.00158
H24 -0.00014 -0.00030 0.00060
H25 0.00352 0.00012 0.00049
H26 0.00036 0.00033 0.00281
H27 0.00294 0.00082 -0.00508
H28 -0.00056 0.00004 0.00119
Mg1 -0.00014 -0.00072 -0.00094
Mg2 -0.00032 0.00194 -0.00340
Mg3 -0.00166 0.00032 0.00067
Mg4 0.00104 0.00060 0.00077
Mg5 -0.00007 -0.00046 0.00092
Mg6 0.00010 -0.00090 0.00155
Mg7 0.00146 -0.00064 0.00019
Mg8 0.00440 -0.00202 0.00108
S1 0.00228 -0.00248 0.00122
S2 -0.00380 -0.00144 -0.00018
S3 0.00261 0.00336 -0.00258
S4 0.00225 -0.00116 0.00010
Ca1 0.01041 -0.00038 -0.00205
Ca2 0.00008 -0.00014 -0.00329
Ca3 -0.00226 0.00071 0.00058
Ca4 0.00005 -0.00130 -0.00094
Ca5 0.00752 -0.00069 0.00022
Ca6 -0.00251 -0.00016 -0.00212
Ca7 0.00019 0.00237 -0.00114
Ca8 0.00185 0.00049 0.00036
Ca9 0.00023 -0.00127 -0.00202
Ca10 -0.00193 0.00018 0.00140

H23 moved by -0.01500 0.00000 0.00000
H1 -0.00011 0.00057 -0.00070
H2 0.00015 0.00040 -0.00018
H3 0.00054 0.00000 0.00126
H4 -0.00053 -0.00054 -0.00044
H5 0.00012 0.00059 0.00016
H6 -0.00007 0.00007 -0.00014
H7 -0.00211 -0.00047 0.00030
H8 -0.00182 0.00224 0.00395
H9 -0.00119 0.00210 -0.00070
H10 0.00087 0.00005 -0.00029
H11 -0.00438 -0.00212 -0.00691
H12 0.00053 0.00060 0.00170
H13 -0.00257 0.00011 -0.00556
H14 0.00090 -0.00005 0.00101
H15 -0.00107 -0.00270 0.00264
H16 -0.00048 -0.00013 0.00039
H17 -0.00056 -0.00002 0.00126
H18 0.00032 -0.00077 -0.00091
H19 0.00045 -0.00052 -0.00052
H20 -0.00019 -0.00040 0.00054
H21 0.00104 0.00037 -0.00088
H22 -0.00109 0.00006 -0.00019
H23 0.03854 0.00242 0.00248
H24 -0.00018 -0.00029 0.00070
H25 -0.00260 0.00051 0.00043
H26 -0.00043 0.00020 0.00240
H27 -0.00335 0.00223 0.00593
H28 0.00103 0.00009 0.00147
Mg1 -0.00035 -0.00029 -0.00009
Mg2 -0.00054 -0.00181 0.00025
Mg3 0.00207 0.00064 0.00013
Mg4 -0.00222 -0.00470 0.00247
Mg5 0.00007 -0.00186 -0.00071
Mg6 0.00101 0.00094 -0.00258
Mg7 -0.00162 -0.00072 0.00083
Mg8 -0.00398 0.00228 0.00078
S1 -0.00227 0.00532 -0.00265
S2 0.00239 -0.00183 0.00032
S3 -0.00209 -0.00325 0.00077
S4 -0.00066 -0.00039 -0.00021
Ca1 -0.01110 -0.00077 -0.00141
Ca2 -0.00081 0.00220 -0.00158
Ca3 0.00136 0.00046 0.00017
Ca4 0.00027 -0.00134 -0.00191
Ca5 -0.00836 0.00059 0.00061
Ca6 0.00246 -0.00035 -0.00195
Ca7 0.00045 0.00009 -0.00247
Ca8 -0.00102 0.00113 0.00036
Ca9 -0.00010 -0.00122 -0.00098
Ca10 0.00331 0.00033 0.00070

H23 moved by 0.00302 0.01469 -0.00001
H1 0.00004 0.00066 -0.00073
H2 -0.00010 0.00100 -0.00007
H3 -0.00009 -0.00068 0.00160
H4 -0.00025 0.00016 -0.00036
H5 -0.00052 0.00056 0.00030
H6 -0.00021 -0.00017 0.00040
H7 -0.00003 -0.00138 -0.00003
H8 -0.00030 -0.00063 0.00002
H9 -0.00149 0.00095 -0.00017
H10 0.00006 -0.00033 0.00057
H11 0.00126 -0.00099 0.00200
H12 0.00059 0.00137 0.00181
H13 0.00124 0.00031 0.00235
H14 -0.00058 0.00006 0.00062
H15 0.00267 0.00293 -0.00109
H16 0.00005 0.00057 -0.00092
H17 0.00031 -0.00038 0.00159
H18 0.00018 0.00115 -0.00109
H19 0.00077 0.00066 0.00030
H20 0.00003 -0.00033 0.00046
H21 0.00018 0.00010 -0.00130
H22 -0.00007 -0.00021 0.00009
H23 -0.01006 -0.04515 -0.00128
H24 -0.00017 -0.00006 0.00061
H25 0.00109 -0.00034 0.00043
H26 -0.00050 0.00135 0.00258
H27 -0.00017 0.00070 0.00029
H28 0.00046 0.00013 0.00082
Mg1 -0.00039 -0.00065 -0.00085
Mg2 -0.00017 0.00161 -0.00146
Mg3 0.00158 -0.00310 0.00071
Mg4 -0.00018 0.00503 0.00154
Mg5 0.00019 -0.00107 -0.00028
Mg6 0.00018 0.00117 0.00095
Mg7 -0.00148 -0.00380 0.00135
Mg8 0.00173 0.00690 0.00106
S1 -0.00283 0.00481 -0.00271
S2 -0.00150 0.01135 0.00691
S3 0.00359 0.00536 -0.00347
S4 0.00131 0.00012 0.00035
Ca1 0.00196 0.00654 -0.00738
Ca2 -0.00104 0.00170 -0.00390
Ca3 -0.00092 -0.00114 0.00039
Ca4 0.00026 -0.00273 -0.00115
Ca5 0.00138 0.00511 0.00110
Ca6 -0.00032 0.00135 -0.00164
Ca7 0.00112 0.00226 -0.00286
Ca8 0.00076 -0.00133 0.00154
Ca9 -0.00001 -0.00198 -0.00061
Ca10 0.00040 0.00050 0.00066

H23 moved by -0.00302 -0.01469 0.00001
H1 0.00022 -0.00001 0.00000
H2 0.00001 0.00002 -0.00011
H3 0.00008 0.00070 0.00091
H4 -0.00007 -0.00157 -0.00061
H5 0.00058 -0.00019 -0.00034
H6 -0.00004 0.00000 -0.00026
H7 -0.00078 -0.00041 0.00077
H8 0.00011 0.00189 0.00008
H9 0.00111 -0.00033 0.00138
H10 0.00039 0.00033 -0.00110
H11 -0.00173 0.00084 -0.00245
H12 -0.00035 -0.00035 0.00134
H13 -0.00126 0.00147 -0.00236
H14 0.00053 -0.00008 0.00151
H15 -0.00195 -0.00219 0.00249
H16 -0.00042 -0.00042 0.00050
H17 0.00007 0.00025 0.00103
H18 -0.00005 -0.00203 -0.00072
H19 -0.00041 -0.00052 -0.00069
H20 -0.00008 -0.00021 0.00037
H21 0.00049 0.00053 -0.00053
H22 -0.00040 0.00026 -0.00054
H23 0.00903 0.04757 0.00239
H24 -0.00015 -0.00052 0.00069
H25 -0.00019 0.00097 0.00049
H26 0.00042 -0.00083 0.00264
H27 -0.00017 0.00234 0.00041
H28 0.00000 0.00001 0.00183
Mg1 -0.00009 -0.00036 -0.00017
Mg2 -0.00067 -0.00146 -0.00169
Mg3 -0.00115 0.00409 0.00010
Mg4 -0.00014 -0.00963 0.00156
Mg5 -0.00020 -0.00127 0.00050
Mg6 0.00091 -0.00111 -0.00197
Mg7 0.00130 0.00247 -0.00034
Mg8 -0.00153 -0.00690 0.00070
S1 0.00289 -0.00196 0.00130
S2 0.00007 -0.01437 -0.00660
S3 -0.00314 -0.00526 0.00169
S4 0.00028 -0.00170 -0.00046
Ca1 -0.00264 -0.00780 0.00420
Ca2 0.00030 0.00039 -0.00097
Ca3 0.00000 0.00233 0.00035
Ca4 0.00006 0.00008 -0.00172
Ca5 -0.00224 -0.00580 -0.00065
Ca6 0.00027 -0.00192 -0.00244
Ca7 -0.00047 0.00024 -0.00075
Ca8 0.00007 0.00295 -0.00081
Ca9 0.00014 -0.00051 -0.00239
Ca10 0.00099 -0.00003 0.00146

H23 moved by 0.00279 0.00334 0.01436
H1 0.00018 0.00002 0.00006
H2 -0.00007 0.00047 0.00053
H3 -0.00009 0.00044 0.00283
H4 -0.00019 -0.00071 -0.00130
H5 -0.00041 0.00075 0.00029
H6 -0.00007 -0.00005 0.00104
H7 0.00004 -0.00170 0.00094
H8 -0.00238 0.00176 0.00222
H9 0.00076 -0.00090 0.00060
H10 0.00024 0.00046 0.00121
H11 0.00502 0.00170 0.00426
H12 0.00035 0.00071 0.00199
H13 0.00304 0.00146 0.00370
H14 0.00087 -0.00024 0.00237
H15 -0.00066 -0.00075 0.00022
H16 -0.00017 -0.00021 0.00013
H17 0.00032 0.00002 0.00224
H18 0.00010 0.00027 -0.00200
H19 0.00065 0.00076 0.00023
H20 -0.00008 -0.00030 0.00122
H21 0.00030 -0.00017 -0.00018
H22 -0.00031 0.00041 0.00086
H23 -0.00980 -0.01058 -0.05161
H24 -0.00018 -0.00042 0.00119
H25 0.00099 0.00009 -0.00055
H26 -0.00028 0.00052 0.00311
H27 -0.00210 0.00176 0.00159
H28 -0.00102 -0.00016 0.00256
Mg1 -0.00038 -0.00098 -0.00304
Mg2 -0.00073 0.00206 -0.00367
Mg3 0.00103 -0.00034 0.00095
Mg4 0.00059 -0.00100 0.00924
Mg5 0.00019 -0.00196 -0.00205
Mg6 0.00117 0.00133 -0.00210
Mg7 -0.00095 -0.00148 0.00148
Mg8 0.00069 0.00059 0.00902
S1 0.00039 0.00034 -0.00231
S2 -0.00136 0.00696 0.00201
S3 0.00059 0.00102 -0.00314
S4 0.00104 -0.00016 -0.00102
Ca1 0.00129 -0.00432 0.01696
Ca2 -0.00085 0.00007 -0.00457
Ca3 -0.00037 0.00117 0.00114
Ca4 0.00018 -0.00120 -0.00243
Ca5 0.00129 0.00139 0.00720
Ca6 -0.00038 0.00083 -0.00165
Ca7 0.00092 0.00070 -0.00338
Ca8 0.00032 0.00124 0.00095
Ca9 0.00006 -0.00075 -0.00226
Ca10 0.00023 -0.00096 0.00297

H23 moved by -0.00279 -0.00334 -0.01436
H1 0.00008 0.00062 -0.00079
H2 -0.00003 0.00055 -0.00071
H3 0.00009 -0.00041 -0.00031
H4 -0.00013 -0.00070 0.00034
H5 0.00047 -0.00038 -0.00033
H6 -0.00019 -0.00012 -0.00090
H7 -0.00087 -0.00007 -0.00019
H8 0.00222 -0.00052 -0.00215
H9 -0.00113 0.00151 0.00061
H10 0.00021 -0.00048 -0.00173
H11 -0.00558 -0.00191 -0.00478
H12 -0.00011 0.00031 0.00116
H13 -0.00300 0.00033 -0.00364
H14 -0.00091 0.00023 -0.00024
H15 0.00133 0.00144 0.00122
H16 -0.00021 0.00035 -0.00054
H17 0.00006 -0.00014 0.00039
H18 0.00003 -0.00115 0.00020
H19 -0.00028 -0.00063 -0.00061
H20 0.00003 -0.00024 -0.00038
H21 0.00036 0.00081 -0.00165
H22 -0.00016 -0.00037 -0.00131
H23 0.00925 0.01379 0.05193
H24 -0.00014 -0.00017 0.00011
H25 -0.00009 0.00055 0.00147
H26 0.00020 0.00000 0.00210
H27 0.00173 0.00127 -0.00087
H28 0.00145 0.00030 0.00011
Mg1 -0.00011 -0.00003 0.00201
Mg2 -0.00011 -0.00194 0.00052
Mg3 -0.00061 0.00131 -0.00016
Mg4 -0.00078 -0.00361 -0.00612
Mg5 -0.00019 -0.00037 0.00226
Mg6 -0.00008 -0.00130 0.00106
Mg7 0.00078 0.00013 -0.00047
Mg8 -0.00099 -0.00085 -0.00733
S1 -0.00038 0.00256 0.00086
S2 -0.00007 -0.01008 -0.00184
S3 -0.00007 -0.00084 0.00130
S4 0.00055 -0.00141 0.00090
Ca1 -0.00200 0.00257 -0.01920
Ca2 0.00012 0.00199 -0.00030
Ca3 -0.00053 0.00002 -0.00040
Ca4 0.00015 -0.00144 -0.00042
Ca5 -0.00214 -0.00201 -0.00668
Ca6 0.00032 -0.00137 -0.00241
Ca7 -0.00027 0.00177 -0.00021
Ca8 0.00050 0.00039 -0.00023
Ca9 0.00007 -0.00172 -0.00073
Ca10 0.00116 0.00145 -0.00088

H24 moved by 0.01500 0.00000 0.00000
H1 0.00068 -0.00101 0.00099
H2 0.00209 0.00052 -0.00011
H3 0.00155 -0.00003 0.00123
H4 -0.00031 -0.00068 -0.00046
H5 -0.00103 0.00019 0.00001
H6 -0.00008 -0.00069 0.00011
H7 -0.00083 -0.00087 0.00039
H8 -0.00028 0.00065 0.00003
H9 -0.00017 0.00016 0.00093
H10 0.00049 -0.00053 -0.00040
H11 -0.00017 -0.00012 -0.00028
H12 0.00229 0.00050 0.00159
H13 0.00004 0.00076 0.00022
H14 0.01079 -0.00163 0.00333
H15 0.00035 0.00051 0.00039
H16 0.00034 0.00138 -0.00154
H17 -0.00067 -0.00001 0.00135
H18 0.00014 -0.00045 -0.00094
H19 0.00041 0.00005 -0.00025
H20 -0.00002 0.00032 0.00039
H21 0.00070 0.00029 -0.00092
H22 -0.00009 0.00052 -0.00006
H23 -0.00022 0.00117 0.00047
H24 -0.04727 0.00014 0.00072
H25 0.00029 0.00033 0.00047
H26 -0.00109 0.00029 0.00261
H27 -0.00019 0.00165 0.00013
H28 0.01107 0.00179 -0.00106
Mg1 -0.00359 -0.00045 -0.00054
Mg2 -0.00059 0.00081 -0.00192
Mg3 0.00060 0.00050 0.00036
Mg4 -0.00010 -0.00230 0.00154
Mg5 0.00560 -0.00119 0.00015
Mg6 0.00055 -0.00071 -0.00019
Mg7 -0.00040 -0.00067 0.00055
Mg8 -0.00025 -0.00016 0.00088
S1 -0.00001 0.00135 0.00015
S2 -0.00049 -0.00156 0.00016
S3 0.00024 0.00019 -0.00177
S4 0.00068 -0.00079 -0.00011
Ca1 -0.00160 -0.00058 -0.00160
Ca2 -0.00057 0.00143 -0.00255
Ca3 0.00071 0.00048 0.00033
Ca4 0.00842 -0.00327 -0.00160
Ca5 -0.00076 -0.00009 0.00067
Ca6 0.00376 -0.00033 -0.00200
Ca7 0.00079 0.00082 -0.00168
Ca8 -0.00063 0.00087 0.00041
Ca9 0.00778 0.00020 -0.00142
Ca10 0.00106 0.00027 0.00083

H24 moved by -0.01500 0.00000 0.00000
H1 -0.00044 0.00166 -0.00172
H2 -0.00218 0.00052 -0.00005
H3 -0.00156 0.00007 0.00128
H4 -0.00001 -0.00072 -0.00052
H5 0.00107 0.00017 -0.00007
H6 -0.00017 0.00051 0.00004
H7 0.00001 -0.00091 0.00035
H8 0.00010 0.00059 0.00004
H9 -0.00021 0.00046 0.00027
H10 -0.00004 0.00052 -0.00012
H11 -0.00033 -0.00006 -0.00021
H12 -0.00205 0.00052 0.00154
H13 -0.00003 0.00103 -0.00020
H14 -0.01092 0.00164 -0.00124
H15 0.00033 0.00019 0.00103
H16 -0.00070 -0.00124 0.00113
H17 0.00104 -0.00018 0.00130
H18 -0.00001 -0.00041 -0.00087
H19 -0.00004 0.00009 -0.00013
H20 -0.00003 -0.00087 0.00044
H21 -0.00003 0.00033 -0.00091
H22 -0.00039 -0.00048 -0.00039
H23 -0.00025 0.00119 0.00051
H24 0.04695 0.00039 0.00079
H25 0.00061 0.00030 0.00046
H26 0.00102 0.00028 0.00262
H27 -0.00020 0.00139 0.00063
H28 -0.01053 -0.00163 0.00368
Mg1 0.00310 -0.00058 -0.00051
Mg2 -0.00026 -0.00067 -0.00123
Mg3 -0.00017 0.00048 0.00043
Mg4 -0.00008 -0.00231 0.00159
Mg5 -0.00561 -0.00125 0.00003
Mg6 0.00055 0.00076 -0.00084
Mg7 0.00022 -0.00068 0.00049
Mg8 -0.00022 -0.00018 0.00081
S1 0.00006 0.00152 -0.00159
S2 -0.00093 -0.00160 0.00003
S3 0.00024 -0.00004 -0.00005
S4 0.00092 -0.00078 0.00001
Ca1 0.00091 -0.00068 -0.00170
Ca2 -0.00018 0.00066 -0.00233
Ca3 -0.00161 0.00069 0.00042
Ca4 -0.00752 0.00013 -0.00134
Ca5 -0.00008 -0.00003 0.00017
Ca6 -0.00381 -0.00027 -0.00205
Ca7 -0.00012 0.00166 -0.00193
Ca8 0.00145 0.00075 0.00032
Ca9 -0.00822 -0.00318 -0.00167
Ca10 0.00034 0.00022 0.00128

H24 moved by 0.00302 0.01469 -0.00001
H1 -0.00128 0.00084 -0.00187
H2 0.00036 -0.00109 -0.00004
H3 0.00027 0.00085 0.00072
H4 -0.00006 -0.00107 -0.00045
H5 -0.00020 -0.00008 0.00267
H6 -0.00036 0.00095 -0.00012
H7 -0.00041 -0.00042 0.00021
H8 -0.00015 0.00129 0.00037
H9 -0.00017 0.00064 0.00023
H10 -0.00098 0.00052 0.00026
H11 -0.00022 0.00023 -0.00017
H12 0.00049 0.00147 0.00329
H13 -0.00047 0.00126 -0.00061
H14 -0.00198 -0.00172 0.00042
H15 0.00033 0.00081 0.00030
H16 0.00139 0.00119 -0.00215
H17 0.00014 0.00809 -0.00134
H18 -0.00005 -0.00075 -0.00087
H19 0.00024 -0.00049 0.00007
H20 0.00024 0.00181 0.00035
H21 0.00031 0.00075 -0.00096
H22 0.00103 0.00072 0.00033
H23 -0.00024 0.00141 0.00031
H24 -0.00955 -0.05461 -0.00327
H25 0.00040 0.00084 -0.00059
H26 -0.00013 0.00638 0.00619
H27 0.00025 0.00191 -0.00029
H28 0.00661 -0.00092 -0.00032
Mg1 -0.00091 0.00043 -0.00186
Mg2 -0.00043 -0.00130 -0.00115
Mg3 0.00024 0.00071 -0.00250
Mg4 -0.00035 -0.00315 0.00194
Mg5 0.00111 0.01473 0.00480
Mg6 0.00054 -0.00186 -0.00029
Mg7 -0.00006 -0.00053 -0.00055
Mg8 0.00003 -0.00125 0.00123
S1 0.00024 0.00022 0.00056
S2 -0.00124 -0.00006 0.00052
S3 0.00001 -0.00118 -0.00015
S4 0.00128 0.00071 0.00012
Ca1 -0.00056 -0.00019 -0.00008
Ca2 0.00111 -0.00146 -0.00202
Ca3 -0.00022 0.00158 0.00217
Ca4 0.00119 0.00679 -0.00116
Ca5 0.00006 -0.00011 -0.00061
Ca6 0.00071 0.00869 -0.00260
Ca7 -0.00106 -0.00265 -0.00106
Ca8 0.00022 0.00155 0.00115
Ca9 0.00207 0.00727 -0.00114
Ca10 0.00023 0.00027 0.00005

H24 moved by -0.00302 -0.01469 0.00001
H1 0.00155 -0.00017 0.00114
H2 -0.00047 0.00213 -0.00015
H3 -0.00027 -0.00084 0.00180
H4 -0.00026 -0.00034 -0.00052
H5 0.00025 0.00042 -0.00273
H6 0.00011 -0.00113 0.00027
H7 -0.00040 -0.00136 0.00053
H8 -0.00003 -0.00005 -0.00029
H9 -0.00020 -0.00002 0.00097
H10 0.00142 -0.00053 -0.00077
H11 -0.00028 -0.00041 -0.00032
H12 -0.00027 -0.00045 -0.00016
H13 0.00047 0.00052 0.00063
H14 0.00204 0.00169 0.00174
H15 0.00035 -0.00010 0.00113
H16 -0.00177 -0.00103 0.00175
H17 0.00023 -0.00808 0.00391
H18 0.00019 -0.00011 -0.00093
H19 0.00013 0.00063 -0.00045
H20 -0.00029 -0.00234 0.00049
H21 0.00036 -0.00012 -0.00086
H22 -0.00149 -0.00068 -0.00077
H23 -0.00023 0.00095 0.00068
H24 0.00967 0.05332 0.00399
H25 0.00050 -0.00021 0.00151
H26 0.00006 -0.00591 -0.00103
H27 -0.00063 0.00113 0.00105
H28 -0.00619 0.00102 0.00298
Mg1 0.00042 -0.00142 0.00087
Mg2 -0.00041 0.00143 -0.00200
Mg3 0.00018 0.00024 0.00332
Mg4 0.00016 -0.00145 0.00119
Mg5 -0.00116 -0.01586 -0.00369
Mg6 0.00056 0.00191 -0.00076
Mg7 -0.00011 -0.00084 0.00158
Mg8 -0.00049 0.00092 0.00046
S1 -0.00020 0.00265 -0.00199
S2 -0.00016 -0.00310 -0.00033
S3 0.00048 0.00132 -0.00166
S4 0.00030 -0.00227 -0.00025
Ca1 -0.00013 -0.00106 -0.00324
Ca2 -0.00182 0.00354 -0.00286
Ca3 -0.00069 -0.00041 -0.00142
Ca4 -0.00069 -0.00958 -0.00172
Ca5 -0.00089 -0.00001 0.00145
Ca6 -0.00079 -0.00915 -0.00163
Ca7 0.00169 0.00515 -0.00255
Ca8 0.00061 0.00007 -0.00042
Ca9 -0.00253 -0.01021 -0.00193
Ca10 0.00116 0.00023 0.00205

H24 moved by 0.00279 0.00334 0.01436
H1 0.00214 -0.00232 0.00024
H2 0.00035 0.00070 -0.00091
H3 0.00023 0.00004 0.00045
H4 0.00025 -0.00077 0.00056
H5 -0.00020 0.00332 0.00692
H6 -0.00033 0.00001 -0.00064
H7 -0.00040 -0.00120 0.00052
H8 -0.00016 0.00173 0.00060
H9 -0.00013 0.00009 0.00127
H10 -0.00110 0.00093 -0.00048
H11 -0.00027 0.00000 0.00024
H12 0.00049 0.00082 0.00188
H13 0.00056 0.00035 -0.00014
H14 0.00257 -0.00109 -0.00118
H15 0.00032 0.00030 0.00133
H16 -0.00191 -0.00196 -0.00012
H17 0.00010 0.00152 -0.00084
H18 -0.00035 -0.00033 0.00027
H19 0.00023 -0.00008 0.00008
H20 0.00019 0.00025 -0.00032
H21 0.00033 0.00022 -0.00112
H22 0.00117 0.00111 -0.00039
H23 -0.00028 0.00120 0.00101
H24 -0.00889 -0.01681 -0.03745
H25 0.00050 -0.00001 0.00228
H26 -0.00016 0.00554 0.00331
H27 -0.00076 0.00108 0.00027
H28 0.00168 -0.00041 -0.00184
Mg1 -0.00086 0.00037 0.00085
Mg2 -0.00058 0.00094 -0.00146
Mg3 0.00027 -0.00034 -0.00230
Mg4 0.00026 -0.00206 0.00054
Mg5 0.00102 0.00644 0.01329
Mg6 0.00065 0.00019 -0.00018
Mg7 -0.00011 -0.00143 -0.00019
Mg8 -0.00056 -0.00010 -0.00013
S1 0.00156 0.00180 0.00205
S2 -0.00115 -0.00090 0.00100
S3 -0.00133 0.00041 0.00108
S4 0.00119 -0.00025 0.00086
Ca1 -0.00052 -0.00032 -0.00098
Ca2 -0.00010 0.00051 -0.00149
Ca3 -0.00014 0.00308 -0.00360
Ca4 0.00258 0.00015 0.00537
Ca5 0.00117 -0.00061 -0.00184
Ca6 0.00058 -0.00218 0.00859
Ca7 0.00013 -0.00059 -0.00068
Ca8 0.00013 0.00064 -0.00052
Ca9 0.00047 0.00076 0.00528
Ca10 -0.00084 -0.00069 -0.00132

H24 moved by -0.00279 -0.00334 -0.01436
H1 -0.00187 0.00295 -0.00099
H2 -0.00045 0.00033 0.00071
H3 -0.00023 -0.00003 0.00207
H4 -0.00056 -0.00065 -0.00154
H5 0.00024 -0.00289 -0.00686
H6 0.00008 -0.00018 0.00079
H7 -0.00042 -0.00058 0.00022
H8 -0.00002 -0.00046 -0.00053
H9 -0.00024 0.00054 -0.00008
H10 0.00154 -0.00093 -0.00004
H11 -0.00023 -0.00017 -0.00073
H12 -0.00025 0.00021 0.00129
H13 -0.00056 0.00145 0.00017
H14 -0.00254 0.00107 0.00336
H15 0.00036 0.00041 0.00008
H16 0.00154 0.00211 -0.00031
H17 0.00028 -0.00172 0.00348
H18 0.00048 -0.00054 -0.00208
H19 0.00014 0.00022 -0.00047
H20 -0.00025 -0.00079 0.00115
H21 0.00034 0.00041 -0.00071
H22 -0.00163 -0.00105 -0.00006
H23 -0.00019 0.00117 -0.00001
H24 0.00873 0.01484 0.03870
H25 0.00040 0.00065 -0.00137
H26 0.00008 -0.00506 0.00193
H27 0.00038 0.00197 0.00050
H28 -0.00132 0.00053 0.00451
Mg1 0.00036 -0.00136 -0.00184
Mg2 -0.00027 -0.00081 -0.00168
Mg3 0.00015 0.00133 0.00311
Mg4 -0.00045 -0.00256 0.00260
Mg5 -0.00105 -0.00771 -0.01248
Mg6 0.00045 -0.00015 -0.00084
Mg7 -0.00007 0.00010 0.00119
Mg8 0.00010 -0.00025 0.00182
S1 -0.00155 0.00106 -0.00349
S2 -0.00026 -0.00226 -0.00080
S3 0.00185 -0.00028 -0.00290
S4 0.00040 -0.00132 -0.00096
Ca1 -0.00018 -0.00094 -0.00235
Ca2 -0.00065 0.00157 -0.00338
Ca3 -0.00075 -0.00185 0.00433
Ca4 -0.00232 -0.00278 -0.00825
Ca5 -0.00198 0.00048 0.00268
Ca6 -0.00061 0.00204 -0.01334
Ca7 0.00053 0.00307 -0.00294
Ca8 0.00069 0.00099 0.00126
Ca9 -0.00042 -0.00333 -0.00830
Ca10 0.00222 0.00117 0.00343

H25 moved by 0.01500 0.00000 0.00000
H1 0.00003 0.00062 -0.00068
H2 0.00033 0.00043 -0.00015
H3 0.00066 -0.00002 0.00124
H4 -0.00045 -0.00059 -0.00042
H5 -0.00021 0.00048 0.00014
H6 0.00010 0.00008 -0.00015
H7 -0.00121 -0.00090 0.00054
H8 0.00143 0.00180 0.00332
H9 0.00066 0.00163 -0.00046
H10 0.00096 -0.00006 -0.00031
H11 0.00359 -0.00154 -0.00601
H12 0.00049 0.00059 0.00171
H13 0.00298 -0.00037 -0.00615
H14 0.00048 0.00027 0.00052
H15 0.00171 -0.00186 0.00230
H16 -0.00022 -0.00026 0.00033
H17 -0.00056 0.00000 0.00127
H18 0.00038 -0.00070 -0.00094
H19 -0.00004 -0.00039 -0.00048
H20 -0.00003 -0.00040 0.00056
H21 0.00147 0.00057 -0.00101
H22 -0.00086 0.00015 -0.00019
H23 0.00281 0.00121 0.00045
H24 -0.00032 -0.00031 0.00073
H25 -0.03836 -0.00012 0.00216
H26 -0.00039 0.00019 0.00240
H27 0.00320 0.00274 0.00659
H28 0.00073 -0.00020 0.00188
Mg1 -0.00067 -0.00031 -0.00014
Mg2 -0.00007 -0.00170 0.00016
Mg3 0.00181 0.00065 0.00015
Mg4 0.00403 -0.00409 0.00254
Mg5 0.00016 -0.00177 -0.00058
Mg6 0.00035 0.00091 -0.00254
Mg7 -0.00197 -0.00071 0.00080
Mg8 0.00200 0.00312 0.00097
S1 0.00259 0.00575 -0.00281
S2 0.00081 -0.00232 -0.00005
S3 0.00280 -0.00378 0.00102
S4 -0.00242 0.00003 0.00013
Ca1 -0.00349 -0.00056 -0.00156
Ca2 -0.00055 0.00233 -0.00149
Ca3 0.00088 0.00044 0.00027
Ca4 0.00033 -0.00117 -0.00193
Ca5 -0.00281 0.00017 0.00012
Ca6 0.00892 -0.00041 -0.00222
Ca7 0.00062 -0.00006 -0.00259
Ca8 -0.00101 0.00115 0.00033
Ca9 -0.00005 -0.00141 -0.00098
Ca10 0.00838 0.00072 0.00122

H25 moved by -0.01500 0.00000 0.00000
H1 0.00022 0.00003 -0.00007
H2 -0.00043 0.00060 -0.00003
H3 -0.00066 0.00004 0.00128
H4 0.00013 -0.00081 -0.00055
H5 0.00026 -0.00011 -0.00018
H6 -0.00035 -0.00025 0.00029
H7 0.00039 -0.00089 0.00023
H8 -0.00161 -0.00057 -0.00328
H9 -0.00103 -0.00099 0.00164
H10 -0.00051 0.00004 -0.00020
H11 -0.00407 0.00134 0.00545
H12 -0.00025 0.00043 0.00144
H13 -0.00298 0.00218 0.00625
H14 -0.00051 -0.00029 0.00161
H15 -0.00104 0.00260 -0.00091
H16 -0.00015 0.00041 -0.00075
H17 0.00094 -0.00013 0.00135
H18 -0.00025 -0.00016 -0.00087
H19 0.00040 0.00053 0.00010
H20 -0.00002 -0.00013 0.00028
H21 -0.00081 0.00007 -0.00082
H22 0.00039 -0.00011 -0.00025
H23 -0.00331 0.00115 0.00053
H24 0.00000 -0.00027 0.00055
H25 0.03902 -0.00034 -0.00143
H26 0.00031 0.00033 0.00281
H27 -0.00357 0.00032 -0.00574
H28 -0.00028 0.00033 0.00078
Mg1 0.00018 -0.00070 -0.00089
Mg2 -0.00076 0.00183 -0.00331
Mg3 -0.00137 0.00032 0.00065
Mg4 -0.00318 0.00005 0.00066
Mg5 -0.00017 -0.00055 0.00080
Mg6 0.00073 -0.00086 0.00153
Mg7 0.00178 -0.00065 0.00021
Mg8 -0.00328 -0.00291 0.00084
S1 -0.00254 -0.00293 0.00139
S2 -0.00222 -0.00083 0.00024
S3 -0.00231 0.00390 -0.00283
S4 0.00401 -0.00171 -0.00029
Ca1 0.00279 -0.00067 -0.00173
Ca2 -0.00020 -0.00027 -0.00338
Ca3 -0.00179 0.00074 0.00047
Ca4 0.00000 -0.00148 -0.00093
Ca5 0.00198 -0.00027 0.00072
Ca6 -0.00896 -0.00007 -0.00189
Ca7 0.00004 0.00252 -0.00102
Ca8 0.00184 0.00046 0.00040
Ca9 0.00018 -0.00107 -0.00201
Ca10 -0.00699 -0.00018 0.00088

H25 moved by 0.00302 0.01469 -0.00001
H1 0.00023 0.00090 -0.00089
H2 0.00002 0.00095 -0.00008
H3 0.00008 -0.00036 0.00150
H4 -0.00004 0.00068 -0.00070
H5 0.00050 0.00071 0.00035
H6 0.00006 -0.00007 0.00002
H7 -0.00043 -0.00108 -0.00124
H8 0.00078 0.00000 0.00136
H9 0.00107 0.00114 -0.00049
H10 0.00037 -0.00021 0.00011
H11 -0.00015 -0.00156 -0.00068
H12 -0.00032 0.00169 0.00146
H13 -0.00021 -0.00001 0.00008
H14 0.00020 -0.00006 0.00078
H15 -0.00086 0.00102 -0.00012
H16 -0.00030 0.00060 -0.00066
H17 0.00010 -0.00070 0.00159
H18 -0.00004 0.00039 -0.00080
H19 -0.00051 0.00045 0.00024
H20 -0.00012 -0.00037 0.00068
H21 0.00047 0.00018 -0.00121
H22 -0.00033 -0.00037 0.00069
H23 0.00020 0.00057 0.00043
H24 -0.00018 0.00023 0.00020
H25 -0.00742 -0.04614 -0.00560
H26 0.00040 0.00110 0.00285
H27 0.00121 0.00105 0.00265
H28 0.00016 -0.00008 0.00126
Mg1 -0.00019 -0.00063 -0.00091
Mg2 -0.00092 0.00073 -0.00089
Mg3 -0.00116 -0.00268 0.00130
Mg4 0.00199 0.00459 0.00197
Mg5 -0.00015 -0.00120 -0.00051
Mg6 0.00108 0.00137 -0.00026
Mg7 0.00118 -0.00432 0.00083
Mg8 0.00018 0.00709 0.00092
S1 0.00412 0.00795 -0.00383
S2 -0.00049 -0.00077 0.00036
S3 -0.00250 0.00309 -0.00274
S4 0.00029 0.01307 0.00720
Ca1 -0.00078 0.00098 -0.00119
Ca2 0.00035 0.00193 -0.00344
Ca3 -0.00046 -0.00200 0.00159
Ca4 0.00006 -0.00199 -0.00059
Ca5 -0.00089 0.00027 -0.00015
Ca6 0.00139 0.00529 -0.00290
Ca7 -0.00044 0.00194 -0.00312
Ca8 0.00041 -0.00072 0.00045
Ca9 0.00016 -0.00255 -0.00110
Ca10 0.00180 0.00794 0.00327

H25 moved by -0.00302 -0.01469 0.00001
H1 0.00003 -0.00024 0.00015
H2 -0.00012 0.00007 -0.00010
H3 -0.00009 0.00039 0.00102
H4 -0.00027 -0.00210 -0.00027
H5 -0.00047 -0.00034 -0.00040
H6 -0.00031 -0.00010 0.00013
H7 -0.00039 -0.00070 0.00197
H8 -0.00095 0.00127 -0.00127
H9 -0.00142 -0.00050 0.00168
H10 0.00007 0.00020 -0.00063
H11 -0.00038 0.00140 0.00023
H12 0.00055 -0.00066 0.00170
H13 0.00026 0.00179 -0.00012
H14 -0.00024 0.00006 0.00135
H15 0.00154 -0.00032 0.00155
H16 -0.00008 -0.00045 0.00024
H17 0.00027 0.00057 0.00103
H18 0.00017 -0.00126 -0.00101
H19 0.00089 -0.00032 -0.00063
H20 0.00006 -0.00017 0.00015
H21 0.00019 0.00045 -0.00061
H22 -0.00014 0.00041 -0.00115
H23 -0.00066 0.00179 0.00056
H24 -0.00014 -0.00081 0.00108
H25 0.00795 0.04700 0.00674
H26 -0.00048 -0.00058 0.00237
H27 -0.00162 0.00198 -0.00192
H28 0.00029 0.00022 0.00140
Mg1 -0.00031 -0.00039 -0.00011
Mg2 0.00007 -0.00058 -0.00225
Mg3 0.00157 0.00367 -0.00050
Mg4 -0.00161 -0.00899 0.00115
Mg5 0.00015 -0.00114 0.00073
Mg6 0.00002 -0.00132 -0.00078
Mg7 -0.00134 0.00298 0.00020
Mg8 -0.00085 -0.00734 0.00076
S1 -0.00414 -0.00515 0.00244
S2 -0.00092 -0.00240 -0.00016
S3 0.00302 -0.00296 0.00094
S4 0.00128 -0.01445 -0.00717
Ca1 0.00008 -0.00227 -0.00211
Ca2 -0.00108 0.00017 -0.00142
Ca3 -0.00044 0.00317 -0.00084
Ca4 0.00027 -0.00066 -0.00228
Ca5 0.00007 -0.00041 0.00100
Ca6 -0.00142 -0.00589 -0.00106
Ca7 0.00108 0.00055 -0.00048
Ca8 0.00041 0.00235 0.00028
Ca9 -0.00004 0.00006 -0.00192
Ca10 -0.00037 -0.00803 -0.00161

H25 moved by 0.00279 0.00334 0.01436
H1 -0.00005 -0.00014 -0.00002
H2 0.00002 0.00035 0.00057
H3 0.00006 0.00008 0.00211
H4 -0.00012 0.00006 -0.00151
H5 0.00046 0.00085 0.00038
H6 -0.00028 -0.00012 0.00097
H7 -0.00069 -0.00204 0.00269
H8 0.00223 0.00164 0.00287
H9 -0.00049 0.00001 0.00012
H10 0.00036 0.00032 0.00075
H11 -0.00307 0.00043 0.00148
H12 0.00000 0.00077 0.00202
H13 -0.00270 0.00160 0.00214
H14 -0.00032 -0.00027 0.00173
H15 0.00141 -0.00114 0.00084
H16 -0.00003 -0.00060 0.00038
H17 0.00011 0.00045 0.00288
H18 0.00004 -0.00046 -0.00169
H19 -0.00045 0.00052 0.00007
H20 0.00016 -0.00028 0.00144
H21 0.00044 -0.00018 -0.00032
H22 -0.00027 0.00056 0.00119
H23 0.00032 0.00101 -0.00053
H24 -0.00018 -0.00121 0.00263
H25 -0.00507 -0.01624 -0.04482
H26 0.00010 0.00042 0.00298
H27 0.00378 0.00252 0.00435
H28 0.00064 -0.00026 0.00222
Mg1 -0.00014 -0.00096 -0.00229
Mg2 0.00048 0.00125 -0.00263
Mg3 -0.00039 -0.00022 0.00120
Mg4 0.00084 -0.00143 0.00981
Mg5 -0.00019 -0.00228 -0.00247
Mg6 -0.00066 0.00157 -0.00260
Mg7 0.00045 -0.00135 0.00092
Mg8 0.00016 0.00157 0.00895
S1 0.00035 0.00266 -0.00304
S2 -0.00048 -0.00087 -0.00070
S3 0.00096 -0.00112 -0.00225
S4 0.00042 0.00687 0.00108
Ca1 -0.00077 0.00054 -0.00116
Ca2 0.00006 0.00026 -0.00421
Ca3 -0.00031 0.00167 0.00157
Ca4 -0.00017 -0.00083 -0.00211
Ca5 -0.00073 -0.00117 0.00205
Ca6 0.00157 0.00091 0.00623
Ca7 -0.00012 0.00013 -0.00403
Ca8 0.00022 0.00115 0.00078
Ca9 0.00040 -0.00105 -0.00228
Ca10 0.00164 0.00404 0.00934

H25 moved by -0.00279 -0.00334 -0.01436
H1 0.00031 0.00078 -0.00071
H2 -0.00012 0.00067 -0.00075
H3 -0.00006 -0.00006 0.00041
H4 -0.00019 -0.00148 0.00055
H5 -0.00042 -0.00048 -0.00042
H6 0.00003 -0.00005 -0.00082
H7 -0.00012 0.00029 -0.00197
H8 -0.00244 -0.00041 -0.00283
H9 0.00010 0.00060 0.00109
H10 0.00008 -0.00033 -0.00127
H11 0.00257 -0.00060 -0.00195
H12 0.00025 0.00025 0.00112
H13 0.00269 0.00019 -0.00214
H14 0.00028 0.00026 0.00041
H15 -0.00072 0.00184 0.00059
H16 -0.00035 0.00074 -0.00079
H17 0.00026 -0.00056 -0.00025
H18 0.00009 -0.00041 -0.00011
H19 0.00082 -0.00038 -0.00045
H20 -0.00022 -0.00025 -0.00061
H21 0.00022 0.00081 -0.00150
H22 -0.00020 -0.00053 -0.00164
H23 -0.00079 0.00136 0.00152
H24 -0.00014 0.00061 -0.00131
H25 0.00580 0.01766 0.04543
H26 -0.00018 0.00010 0.00223
H27 -0.00411 0.00053 -0.00356
H28 -0.00018 0.00039 0.00044
Mg1 -0.00036 -0.00005 0.00126
Mg2 -0.00133 -0.00111 -0.00053
Mg3 0.00082 0.00120 -0.00040
Mg4 -0.00091 -0.00315 -0.00668
Mg5 0.00019 -0.00005 0.00268
Mg6 0.00177 -0.00154 0.00157
Mg7 -0.00063 0.00000 0.00009
Mg8 -0.00064 -0.00194 -0.00727
S1 -0.00029 0.00024 0.00159
S2 -0.00093 -0.00228 0.00089
S3 -0.00048 0.00129 0.00041
S4 0.00116 -0.00842 -0.00123
Ca1 0.00007 -0.00179 -0.00212
Ca2 -0.00080 0.00180 -0.00065
Ca3 -0.00059 -0.00046 -0.00083
Ca4 0.00049 -0.00180 -0.00074
Ca5 -0.00009 0.00105 -0.00122
Ca6 -0.00160 -0.00177 -0.00955
Ca7 0.00077 0.00233 0.00044
Ca8 0.00061 0.00048 -0.00005
Ca9 -0.00026 -0.00143 -0.00071
Ca10 -0.00023 -0.00412 -0.00759

H26 moved by 0.01500 0.00000 0.00000
H1 0.00007 0.00046 0.00072
H2 0.00300 0.00049 -0.00009
H3 0.00005 -0.00041 0.00117
H4 -0.00058 -0.00070 -0.00044
H5 0.00000 0.00019 0.00010
H6 0.00174 -0.00222 0.00229
H7 -0.00084 -0.00085 0.00037
H8 -0.00003 0.00069 -0.00007
H9 -0.00049 0.00028 0.00070
H10 0.00041 -0.00010 -0.00034
H11 -0.00027 -0.00004 -0.00026
H12 0.00217 0.00051 0.00158
H13 0.00050 0.00072 0.00003
H14 0.00029 -0.00100 0.00086
H15 0.00102 0.00040 0.00058
H16 -0.00014 -0.00002 -0.00127
H17 0.00002 0.00038 0.00141
H18 0.00047 -0.00044 -0.00097
H19 0.00016 0.00007 -0.00029
H20 0.00182 0.00196 -0.00185
H21 0.00134 0.00032 -0.00089
H22 -0.00048 0.00011 -0.00013
H23 0.00016 0.00063 0.00030
H24 -0.00122 -0.00020 0.00068
H25 0.00010 0.00084 0.00055
H26 -0.05529 0.00063 0.00288
H27 -0.00052 0.00166 0.00038
H28 0.00039 0.00090 0.00153
Mg1 -0.00069 -0.00034 -0.00063
Mg2 -0.00040 -0.00003 -0.00296
Mg3 0.00766 0.00060 0.00031
Mg4 0.00134 -0.00262 0.00158
Mg5 0.00021 -0.00147 0.00018
Mg6 0.00061 0.00013 0.00095
Mg7 -0.00269 -0.00071 0.00057
Mg8 -0.00266 0.00004 0.00100
S1 0.00229 -0.00122 0.00269
S2 0.00353 -0.00657 -0.00427
S3 0.00233 0.00271 -0.00427
S4 0.00444 0.00348 0.00436
Ca1 -0.00152 -0.00020 -0.00172
Ca2 -0.00264 0.00110 -0.00250
Ca3 0.00008 0.00069 -0.00045
Ca4 0.01309 0.00428 0.00253
Ca5 -0.00150 0.00009 0.00055
Ca6 0.00124 -0.00059 -0.00194
Ca7 0.00680 0.00115 -0.00189
Ca8 0.00009 0.00075 0.00096
Ca9 0.01281 -0.00660 -0.00549
Ca10 0.00171 0.00011 0.00096

H26 moved by -0.01500 0.00000 0.00000
H1 0.00018 0.00019 -0.00145
H2 -0.00310 0.00055 -0.00008
H3 -0.00005 0.00044 0.00134
H4 0.00026 -0.00071 -0.00053
H5 0.00005 0.00018 -0.00014
H6 -0.00201 0.00204 -0.00213
H7 0.00002 -0.00093 0.00037
H8 -0.00015 0.00056 0.00014
H9 0.00011 0.00034 0.00050
H10 0.00004 0.00008 -0.00017
H11 -0.00023 -0.00014 -0.00022
H12 -0.00193 0.00050 0.00156
H13 -0.00050 0.00107 -0.00001
H14 -0.00033 0.00100 0.00127
H15 -0.00034 0.00031 0.00084
H16 -0.00022 0.00016 0.00087
H17 0.00036 -0.00050 0.00121
H18 -0.00034 -0.00042 -0.00084
H19 0.00021 0.00006 -0.00009
H20 -0.00186 -0.00251 0.00270
H21 -0.00068 0.00031 -0.00094
H22 0.00000 -0.00007 -0.00031
H23 -0.00063 0.00173 0.00069
H24 0.00090 -0.00044 0.00058
H25 0.00080 -0.00020 0.00037
H26 0.05523 -0.00107 0.00134
H27 0.00014 0.00139 0.00038
H28 0.00006 -0.00075 0.00113
Mg1 0.00020 -0.00069 -0.00040
Mg2 -0.00044 0.00017 -0.00018
Mg3 -0.00724 0.00039 0.00059
Mg4 -0.00153 -0.00200 0.00154
Mg5 -0.00022 -0.00085 0.00003
Mg6 0.00048 -0.00008 -0.00198
Mg7 0.00252 -0.00063 0.00046
Mg8 0.00219 -0.00039 0.00069
S1 -0.00225 0.00409 -0.00413
S2 -0.00495 0.00338 0.00443
S3 -0.00184 -0.00256 0.00244
S4 -0.00285 -0.00507 -0.00450
Ca1 0.00083 -0.00106 -0.00157
Ca2 0.00190 0.00098 -0.00236
Ca3 -0.00098 0.00049 0.00120
Ca4 -0.01200 -0.00642 -0.00492
Ca5 0.00067 -0.00021 0.00029
Ca6 -0.00129 0.00006 -0.00214
Ca7 -0.00615 0.00134 -0.00172
Ca8 0.00074 0.00088 -0.00024
Ca9 -0.01345 0.00464 0.00297
Ca10 -0.00031 0.00038 0.00115

H26 moved by 0.00302 0.01469 -0.00001
H1 0.00012 -0.00049 0.00055
H2 0.00057 0.00111 0.00165
H3 -0.00064 0.00141 0.00085
H4 -0.00023 -0.00130 -0.00038
H5 0.00008 0.00041 0.00039
H6 -0.00198 0.00006 -0.00120
H7 -0.00055 -0.00109 0.00021
H8 -0.00003 0.00127 -0.00035
H9 -0.00025 0.00023 0.00104
H10 0.00014 0.00059 -0.00058
H11 -0.00029 0.00044 -0.00058
H12 0.00054 -0.00091 0.00133
H13 0.00000 0.00180 -0.00015
H14 -0.00083 0.00063 0.00091
H15 0.00051 0.00043 0.00160
H16 -0.00021 -0.00083 0.00035
H17 0.00069 0.00189 0.00085
H18 0.00013 -0.00119 -0.00079
H19 0.00010 0.00021 -0.00026
H20 0.00260 0.00099 -0.00186
H21 0.00058 -0.00006 -0.00154
H22 -0.00015 0.00085 -0.00067
H23 -0.00009 0.00215 0.00046
H24 -0.00037 0.00590 0.00469
H25 0.00031 0.00127 0.00046
H26 -0.01053 -0.03933 -0.00482
H27 -0.00017 0.00279 0.00105
H28 0.00103 0.00119 0.00126
Mg1 -0.00019 -0.00216 -0.00058
Mg2 -0.00059 0.00038 -0.00065
Mg3 0.00177 0.00904 0.00034
Mg4 0.00034 -0.00388 0.00069
Mg5 -0.00014 -0.00429 -0.00079
Mg6 0.00075 0.00023 0.00078
Mg7 -0.00057 0.00269 0.00051
Mg8 -0.00079 -0.00264 0.00028
S1 -0.00275 0.00260 -0.00414
S2 -0.00455 0.00035 0.00356
S3 0.00386 0.00258 -0.00561
S4 0.00563 0.00248 0.00524
Ca1 -0.00043 -0.00267 -0.00202
Ca2 -0.00074 0.00047 -0.00215
Ca3 -0.00014 0.00173 -0.00110
Ca4 0.00661 0.00802 0.00073
Ca5 -0.00055 -0.00050 0.00170
Ca6 0.00008 -0.00547 -0.00010
Ca7 0.00174 0.00301 -0.00164
Ca8 0.00020 0.00196 -0.00079
Ca9 -0.00142 0.00605 -0.00077
Ca10 0.00083 -0.00038 0.00209

H26 moved by -0.00302 -0.01469 0.00001
H1 0.00014 0.00113 -0.00129
H2 -0.00065 -0.00008 -0.00183
H3 0.00065 -0.00139 0.00167
H4 -0.00009 -0.00011 -0.00059
H5 -0.00004 -0.00003 -0.00042
H6 0.00171 -0.00020 0.00133
H7 -0.00027 -0.00069 0.00053
H8 -0.00015 -0.00002 0.00043
H9 -0.00013 0.00039 0.00016
H10 0.00030 -0.00060 0.00007
H11 -0.00021 -0.00061 0.00009
H12 -0.00029 0.00193 0.00183
H13 0.00000 -0.00001 0.00016
H14 0.00079 -0.00065 0.00123
H15 0.00017 0.00028 -0.00018
H16 -0.00015 0.00098 -0.00078
H17 -0.00032 -0.00201 0.00177
H18 0.00001 0.00033 -0.00102
H19 0.00026 -0.00007 -0.00012
H20 -0.00266 -0.00152 0.00270
H21 0.00008 0.00069 -0.00029
H22 -0.00032 -0.00082 0.00024
H23 -0.00038 0.00022 0.00053
H24 0.00004 -0.00643 -0.00332
H25 0.00059 -0.00064 0.00046
H26 0.01007 0.04066 0.00957
H27 -0.00021 0.00025 -0.00031
H28 -0.00057 -0.00107 0.00140
Mg1 -0.00031 0.00116 -0.00046
Mg2 -0.00026 -0.00025 -0.00249
Mg3 -0.00134 -0.00809 0.00052
Mg4 -0.00053 -0.00074 0.00245
Mg5 0.00014 0.00195 0.00099
Mg6 0.00035 -0.00019 -0.00181
Mg7 0.00039 -0.00404 0.00050
Mg8 0.00033 0.00230 0.00141
S1 0.00279 0.00023 0.00270
S2 0.00313 -0.00345 -0.00335
S3 -0.00333 -0.00244 0.00375
S4 -0.00406 -0.00404 -0.00538
Ca1 -0.00027 0.00142 -0.00126
Ca2 0.00001 0.00159 -0.00272
Ca3 -0.00077 -0.00054 0.00185
Ca4 -0.00587 -0.01053 -0.00337
Ca5 -0.00028 0.00037 -0.00087
Ca6 -0.00011 0.00488 -0.00394
Ca7 -0.00109 -0.00145 -0.00184
Ca8 0.00062 -0.00033 0.00152
Ca9 0.00153 -0.00857 -0.00220
Ca10 0.00056 0.00087 0.00001

H26 moved by 0.00279 0.00334 0.01436
H1 0.00056 0.00037 0.00148
H2 0.00052 0.00143 0.00161
H3 -0.00006 -0.00011 0.00047
H4 -0.00027 -0.00066 0.00090
H5 0.00002 0.00039 0.00092
H6 0.00295 -0.00284 0.00126
H7 -0.00052 -0.00108 0.00126
H8 -0.00016 0.00042 0.00082
H9 -0.00024 0.00025 0.00166
H10 0.00017 0.00000 0.00005
H11 -0.00017 -0.00034 0.00062
H12 0.00047 -0.00006 -0.00033
H13 -0.00007 0.00153 -0.00087
H14 -0.00043 0.00071 0.00010
H15 0.00053 0.00046 0.00236
H16 -0.00067 0.00001 0.00136
H17 0.00020 0.00038 0.00055
H18 0.00016 -0.00036 0.00001
H19 0.00018 0.00034 0.00054
H20 -0.00229 -0.00216 0.00069
H21 0.00060 0.00028 0.00029
H22 -0.00019 0.00006 0.00005
H23 0.00005 0.00126 0.00094
H24 -0.00036 0.00466 0.00143
H25 0.00018 0.00088 0.00082
H26 -0.00960 -0.01607 -0.04595
H27 -0.00018 0.00175 -0.00045
H28 0.00073 0.00103 0.00044
Mg1 -0.00035 -0.00146 -0.00093
Mg2 -0.00058 0.00081 -0.00406
Mg3 0.00154 0.00174 0.01192
Mg4 0.00006 -0.00313 0.00025
Mg5 0.00004 -0.00284 -0.00123
Mg6 0.00074 0.00062 -0.00264
Mg7 -0.00058 0.00007 0.00123
Mg8 -0.00053 -0.00221 -0.00072
S1 0.00351 -0.00192 0.00192
S2 -0.00615 0.00335 0.00289
S3 -0.00225 -0.00224 0.00025
S4 0.00705 0.00522 0.00480
Ca1 -0.00074 -0.00051 0.00075
Ca2 -0.00065 0.00164 0.00076
Ca3 -0.00024 0.00035 -0.00266
Ca4 0.00706 0.00332 0.00661
Ca5 -0.00059 -0.00010 -0.00152
Ca6 0.00037 -0.00045 0.00106
Ca7 0.00141 0.00272 0.00599
Ca8 0.00028 0.00046 -0.00216
Ca9 -0.00233 0.00152 0.00516
Ca10 0.00084 0.00050 -0.00066

H26 moved by -0.00279 -0.00334 -0.01436
H1 -0.00030 0.00028 -0.00221
H2 -0.00061 -0.00041 -0.00179
H3 0.00005 0.00013 0.00205
H4 -0.00004 -0.00075 -0.00188
H5 0.00003 -0.00002 -0.00096
H6 -0.00319 0.00266 -0.00113
H7 -0.00030 -0.00071 -0.00051
H8 -0.00002 0.00083 -0.00075
H9 -0.00013 0.00037 -0.00046
H10 0.00028 -0.00001 -0.00056
H11 -0.00032 0.00016 -0.00110
H12 -0.00023 0.00108 0.00348
H13 0.00007 0.00026 0.00089
H14 0.00039 -0.00072 0.00204
H15 0.00015 0.00025 -0.00094
H16 0.00029 0.00013 -0.00178
H17 0.00019 -0.00049 0.00208
H18 -0.00003 -0.00051 -0.00181
H19 0.00019 -0.00021 -0.00093
H20 0.00224 0.00163 0.00011
H21 0.00007 0.00034 -0.00212
H22 -0.00028 -0.00002 -0.00049
H23 -0.00052 0.00111 0.00005
H24 0.00004 -0.00524 -0.00015
H25 0.00072 -0.00025 0.00010
H26 0.00907 0.01626 0.05300
H27 -0.00020 0.00129 0.00121
H28 -0.00028 -0.00090 0.00222
Mg1 -0.00014 0.00045 -0.00010
Mg2 -0.00027 -0.00066 0.00091
Mg3 -0.00105 -0.00071 -0.01300
Mg4 -0.00025 -0.00148 0.00289
Mg5 -0.00004 0.00050 0.00144
Mg6 0.00037 -0.00057 0.00162
Mg7 0.00041 -0.00143 -0.00022
Mg8 0.00007 0.00187 0.00242
S1 -0.00348 0.00480 -0.00335
S2 0.00477 -0.00653 -0.00267
S3 0.00274 0.00237 -0.00203
S4 -0.00554 -0.00687 -0.00495
Ca1 0.00005 -0.00075 -0.00404
Ca2 -0.00009 0.00042 -0.00565
Ca3 -0.00066 0.00083 0.00340
Ca4 -0.00623 -0.00571 -0.00933
Ca5 -0.00024 -0.00002 0.00236
Ca6 -0.00042 -0.00007 -0.00514
Ca7 -0.00076 -0.00023 -0.00961
Ca8 0.00054 0.00117 0.00288
Ca9 0.00237 -0.00397 -0.00819
Ca10 0.00055 0.00000 0.00276

H27 moved by 0.01500 0.00000 0.00000
H1 -0.00002 0.00039 -0.00033
H2 -0.00001 0.00035 -0.00004
H3 0.00112 0.00029 0.00324
H4 -0.00041 -0.00073 -0.00061
H5 0.00007 0.00010 -0.00006
H6 -0.00033 0.00014 0.00021
H7 -0.00047 -0.00091 0.00057
H8 0.00035 0.00057 0.00004
H9 -0.00063 0.00035 0.00055
H10 0.00098 0.00006 -0.00034
H11 -0.00062 -0.00011 -0.00029
H12 0.00065 0.00057 0.00160
H13 0.00260 0.00068 0.00007
H14 0.00112 -0.00023 0.00174
H15 0.00099 0.00042 0.00067
H16 -0.00004 0.00005 -0.00023
H17 0.00178 -0.00042 -0.00122
H18 0.00062 -0.00036 -0.00080
H19 0.00010 0.00012 -0.00020
H20 -0.00018 -0.00059 0.00033
H21 0.00041 0.00030 -0.00093
H22 -0.00078 0.00007 -0.00018
H23 0.00291 0.00053 -0.00197
H24 -0.00015 0.00016 -0.00005
H25 0.00384 0.00107 0.00373
H26 -0.00036 0.00034 0.00266
H27 -0.06476 0.00314 0.00028
H28 -0.00057 -0.00007 0.00180
Mg1 -0.00023 -0.00003 -0.00146
Mg2 -0.00026 0.00000 -0.00172
Mg3 0.00208 0.00049 0.00033
Mg4 0.00570 -0.00238 0.00192
Mg5 0.00007 -0.00157 0.00117
Mg6 0.00029 0.00004 -0.00035
Mg7 -0.00293 -0.00094 0.00081
Mg8 -0.00420 0.00000 0.00095
S1 0.00241 0.00066 -0.00062
S2 0.00471 0.00564 -0.00123
S3 -0.00144 0.00077 -0.00097
S4 0.00562 -0.00766 0.00170
Ca1 0.01966 -0.01131 -0.00076
Ca2 -0.00242 0.00118 -0.00254
Ca3 -0.00029 0.00075 -0.00049
Ca4 0.00054 -0.00152 -0.00170
Ca5 -0.00037 0.00087 0.00091
Ca6 0.01553 0.00844 -0.00440
Ca7 0.00621 0.00130 -0.00204
Ca8 0.00036 0.00068 0.00102
Ca9 -0.00030 -0.00103 -0.00125
Ca10 0.00105 -0.00067 0.00053

H27 moved by -0.01500 0.00000 0.00000
H1 0.00028 0.00026 -0.00041
H2 -0.00009 0.00067 -0.00014
H3 -0.00113 -0.00026 -0.00071
H4 0.00010 -0.00069 -0.00036
H5 -0.00002 0.00027 0.00002
H6 0.00007 -0.00031 -0.00006
H7 -0.00035 -0.00086 0.00017
H8 -0.00053 0.00068 0.00002
H9 0.00025 0.00027 0.00066
H10 -0.00053 -0.00008 -0.00017
H11 0.00012 -0.00006 -0.00020
H12 -0.00041 0.00045 0.00155
H13 -0.00259 0.00113 -0.00005
H14 -0.00116 0.00022 0.00041
H15 -0.00031 0.00029 0.00075
H16 -0.00033 0.00010 -0.00018
H17 -0.00140 0.00030 0.00387
H18 -0.00049 -0.00051 -0.00101
H19 0.00027 0.00001 -0.00018
H20 0.00013 0.00005 0.00050
H21 0.00025 0.00032 -0.00090
H22 0.00031 -0.00003 -0.00026
H23 -0.00338 0.00183 0.00295
H24 -0.00017 -0.00075 0.00136
H25 -0.00293 -0.00044 -0.00284
H26 0.00029 0.00017 0.00255
H27 0.06418 0.00164 -0.00022
H28 0.00099 0.00024 0.00083
Mg1 -0.00025 -0.00098 0.00042
Mg2 -0.00059 0.00013 -0.00143
Mg3 -0.00168 0.00050 0.00047
Mg4 -0.00590 -0.00237 0.00159
Mg5 -0.00009 -0.00077 -0.00097
Mg6 0.00081 0.00000 -0.00068
Mg7 0.00277 -0.00039 0.00020
Mg8 0.00373 -0.00035 0.00075
S1 -0.00238 0.00217 -0.00085
S2 -0.00613 -0.00875 0.00141
S3 0.00194 -0.00054 -0.00083
S4 -0.00402 0.00613 -0.00182
Ca1 -0.01918 0.00914 -0.00236
Ca2 0.00169 0.00088 -0.00233
Ca3 -0.00062 0.00044 0.00124
Ca4 -0.00023 -0.00113 -0.00115
Ca5 -0.00045 -0.00100 -0.00007
Ca6 -0.01652 -0.00983 0.00058
Ca7 -0.00556 0.00110 -0.00161
Ca8 0.00048 0.00094 -0.00029
Ca9 0.00043 -0.00143 -0.00176
Ca10 0.00033 0.00116 0.00158

H27 moved by 0.00302 0.01469 -0.00001
H1 0.00013 0.00063 -0.00057
H2 -0.00024 0.00123 -0.00049
H3 0.00093 -0.00102 0.00207
H4 0.00004 -0.00001 -0.00036
H5 0.00006 0.00027 -0.00001
H6 0.00038 0.00021 0.00058
H7 -0.00040 -0.00097 0.00058
H8 0.00001 0.00040 0.00029
H9 -0.00021 0.00023 0.00017
H10 0.00033 -0.00029 -0.00013
H11 -0.00033 -0.00042 -0.00002
H12 0.00013 0.00156 0.00203
H13 0.00063 -0.00046 0.00015
H14 0.00019 -0.00006 0.00031
H15 0.00043 0.00012 0.00035
H16 -0.00019 0.00031 -0.00032
H17 0.00007 -0.00123 0.00116
H18 -0.00011 0.00063 -0.00121
H19 0.00013 0.00019 -0.00004
H20 -0.00055 -0.00016 0.00090
H21 0.00034 0.00036 -0.00079
H22 -0.00030 -0.00055 0.00001
H23 -0.00032 0.00038 0.00055
H24 -0.00003 0.00017 -0.00005
H25 0.00234 -0.00023 0.00208
H26 0.00003 0.00153 0.00254
H27 -0.01209 -0.05692 0.01399
H28 -0.00112 0.00132 -0.00089
Mg1 0.00008 0.00061 0.00002
Mg2 -0.00040 0.00029 -0.00199
Mg3 -0.00054 -0.00296 0.00109
Mg4 0.00120 0.00674 -0.01323
Mg5 -0.00010 -0.00059 0.00053
Mg6 0.00051 0.00025 -0.00091
Mg7 0.00052 -0.00504 0.00083
Mg8 -0.00096 0.00263 0.00147
S1 0.00083 0.00361 0.00005
S2 0.00698 0.00753 -0.00200
S3 -0.00020 0.00931 0.00058
S4 -0.00478 0.00480 -0.00205
Ca1 -0.00584 0.00732 -0.00193
Ca2 -0.00077 0.00214 -0.00343
Ca3 -0.00064 0.00011 0.00135
Ca4 0.00001 -0.00320 -0.00094
Ca5 -0.00010 0.00009 -0.00045
Ca6 0.01125 0.01138 -0.00315
Ca7 0.00150 0.01021 0.00159
Ca8 0.00053 0.00009 0.00123
Ca9 0.00013 -0.00268 -0.00142
Ca10 0.00050 0.00014 -0.00007

H27 moved by -0.00302 -0.01469 0.00001
H1 0.00013 0.00002 -0.00016
H2 0.00015 -0.00021 0.00031
H3 -0.00095 0.00103 0.00044
H4 -0.00036 -0.00140 -0.00061
H5 -0.00002 0.00011 -0.00003
H6 -0.00063 -0.00039 -0.00042
H7 -0.00042 -0.00080 0.00017
H8 -0.00019 0.00085 -0.00021
H9 -0.00016 0.00038 0.00104
H10 0.00011 0.00028 -0.00039
H11 -0.00017 0.00025 -0.00047
H12 0.00011 -0.00053 0.00113
H13 -0.00064 0.00225 -0.00014
H14 -0.00024 0.00004 0.00182
H15 0.00025 0.00058 0.00107
H16 -0.00018 -0.00017 -0.00010
H17 0.00033 0.00111 0.00144
H18 0.00025 -0.00149 -0.00061
H19 0.00023 -0.00005 -0.00034
H20 0.00049 -0.00038 -0.00006
H21 0.00032 0.00026 -0.00103
H22 -0.00018 0.00059 -0.00046
H23 -0.00021 0.00200 0.00046
H24 -0.00029 -0.00075 0.00136
H25 -0.00139 0.00088 -0.00113
H26 -0.00011 -0.00100 0.00268
H27 0.01242 0.06009 -0.01382
H28 0.00158 -0.00118 0.00356
Mg1 -0.00057 -0.00163 -0.00104
Mg2 -0.00045 -0.00015 -0.00117
Mg3 0.00098 0.00393 -0.00028
Mg4 -0.00145 -0.01156 0.01627
Mg5 0.00010 -0.00175 -0.00033
Mg6 0.00059 -0.00020 -0.00013
Mg7 -0.00072 0.00369 0.00018
Mg8 0.00049 -0.00294 0.00024
S1 -0.00081 -0.00075 -0.00149
S2 -0.00828 -0.01059 0.00216
S3 0.00071 -0.00929 -0.00243
S4 0.00633 -0.00635 0.00193
Ca1 0.00527 -0.00856 -0.00132
Ca2 0.00003 -0.00005 -0.00145
Ca3 -0.00027 0.00108 -0.00060
Ca4 0.00031 0.00054 -0.00192
Ca5 -0.00074 -0.00023 0.00129
Ca6 -0.01213 -0.01235 -0.00076
Ca7 -0.00085 -0.00727 -0.00470
Ca8 0.00029 0.00154 -0.00049
Ca9 0.00000 0.00020 -0.00158
Ca10 0.00090 0.00033 0.00217

H27 moved by 0.00279 0.00334 0.01436
H1 0.00010 0.00024 0.00017
H2 0.00039 -0.00003 0.00053
H3 0.00266 -0.00018 0.00307
H4 -0.00004 -0.00064 -0.00028
H5 0.00000 0.00020 0.00043
H6 0.00057 0.00047 0.00075
H7 -0.00035 -0.00095 0.00120
H8 -0.00005 0.00088 0.00118
H9 -0.00031 -0.00039 0.00138
H10 0.00022 -0.00020 0.00080
H11 -0.00034 0.00008 0.00067
H12 0.00018 0.00059 0.00086
H13 0.00038 0.00073 -0.00170
H14 0.00071 -0.00028 0.00029
H15 0.00045 -0.00029 0.00117
H16 -0.00007 -0.00005 0.00024
H17 -0.00302 -0.00003 0.00310
H18 0.00001 -0.00033 -0.00066
H19 0.00018 0.00016 0.00040
H20 -0.00068 0.00030 0.00107
H21 0.00030 0.00029 -0.00022
H22 -0.00042 -0.00009 0.00101
H23 -0.00506 0.00193 0.00217
H24 -0.00037 -0.00073 0.00046
H25 0.00719 0.00131 0.00384
H26 -0.00006 0.00123 0.00161
H27 -0.01181 0.00090 -0.07247
H28 0.00222 -0.00362 0.00359
Mg1 -0.00104 0.00006 -0.00234
Mg2 -0.00036 0.00012 -0.00329
Mg3 -0.00029 -0.00015 0.00099
Mg4 0.00052 -0.01105 0.04285
Mg5 0.00033 -0.00052 -0.00179
Mg6 0.00047 0.00014 -0.00204
Mg7 0.00020 -0.00123 0.00055
Mg8 -0.00103 0.00253 0.00210
S1 0.00042 0.00137 -0.00220
S2 0.00022 -0.00026 -0.00240
S3 -0.00002 0.00582 -0.00147
S4 0.00193 -0.00290 -0.00187
Ca1 0.00329 -0.00196 0.00767
Ca2 -0.00057 0.00006 -0.00130
Ca3 -0.00050 0.00108 -0.00007
Ca4 0.00018 -0.00065 -0.00064
Ca5 -0.00040 -0.00104 -0.00084
Ca6 0.00126 0.00184 0.00585
Ca7 0.00092 0.00654 0.00760
Ca8 0.00048 0.00102 -0.00027
Ca9 0.00021 -0.00119 -0.00111
Ca10 0.00080 -0.00112 -0.00059

H27 moved by -0.00279 -0.00334 -0.01436
H1 0.00016 0.00042 -0.00090
H2 -0.00049 0.00105 -0.00071
H3 -0.00263 0.00020 -0.00053
H4 -0.00027 -0.00077 -0.00069
H5 0.00004 0.00017 -0.00047
H6 -0.00081 -0.00064 -0.00060
H7 -0.00047 -0.00082 -0.00046
H8 -0.00014 0.00037 -0.00111
H9 -0.00006 0.00102 -0.00019
H10 0.00023 0.00018 -0.00131
H11 -0.00016 -0.00026 -0.00115
H12 0.00006 0.00044 0.00228
H13 -0.00038 0.00106 0.00173
H14 -0.00075 0.00026 0.00183
H15 0.00022 0.00100 0.00025
H16 -0.00030 0.00020 -0.00065
H17 0.00337 -0.00009 -0.00047
H18 0.00012 -0.00054 -0.00113
H19 0.00019 -0.00002 -0.00078
H20 0.00061 -0.00083 -0.00023
H21 0.00036 0.00034 -0.00160
H22 -0.00005 0.00012 -0.00145
H23 0.00462 0.00043 -0.00119
H24 0.00005 0.00014 0.00083
H25 -0.00640 -0.00069 -0.00296
H26 -0.00001 -0.00070 0.00359
H27 0.01131 0.00021 0.07533
H28 -0.00175 0.00372 -0.00093
Mg1 0.00055 -0.00106 0.00131
Mg2 -0.00049 0.00001 0.00013
Mg3 0.00071 0.00113 -0.00018
Mg4 -0.00053 0.00764 -0.04240
Mg5 -0.00034 -0.00180 0.00200
Mg6 0.00064 -0.00010 0.00101
Mg7 -0.00037 -0.00011 0.00047
Mg8 0.00057 -0.00290 -0.00043
S1 -0.00039 0.00148 0.00078
S2 -0.00169 -0.00298 0.00259
S3 0.00053 -0.00570 -0.00032
S4 -0.00028 0.00125 0.00178
Ca1 -0.00413 0.00080 -0.01100
Ca2 -0.00017 0.00201 -0.00355
Ca3 -0.00040 0.00010 0.00080
Ca4 0.00013 -0.00201 -0.00221
Ca5 -0.00042 0.00093 0.00167
Ca6 -0.00119 -0.00226 -0.00994
Ca7 -0.00027 -0.00333 -0.01060
Ca8 0.00035 0.00060 0.00099
Ca9 -0.00007 -0.00130 -0.00188
Ca10 0.00059 0.00162 0.00269

H28 moved by 0.01500 0.00000 0.00000
H1 -0.00052 0.00051 -0.00084
H2 0.00241 -0.00465 0.00524
H3 0.00233 0.00518 0.00063
H4 -0.00019 -0.00058 -0.00047
H5 0.00012 0.00001 -0.00049
H6 -0.00031 0.00105 -0.00012
H7 -0.00038 -0.00108 0.00037
H8 0.00028 0.00049 0.00000
H9 -0.00039 0.00029 0.00059
H10 0.00128 0.00034 0.00034
H11 -0.00054 -0.00018 -0.00036
H12 -0.00007 0.00036 0.00162
H13 0.00113 0.00095 -0.00063
H14 0.00841 0.00059 0.00079
H15 0.00057 0.00035 0.00078
H16 0.00085 0.00004 -0.00034
H17 0.00174 -0.00140 0.00110
H18 0.00008 -0.00028 -0.00068
H19 0.00002 0.00045 0.00041
H20 0.00022 -0.00059 0.00041
H21 0.00039 -0.00008 -0.00074
H22 -0.00156 -0.00200 -0.00245
H23 -0.00104 0.00158 -0.00074
H24 0.01057 0.00397 -0.00086
H25 0.00095 0.00015 0.00082
H26 0.00014 0.00104 0.00292
H27 -0.00097 0.00029 0.00290
H28 -0.04355 -0.01816 0.00401
Mg1 0.01079 0.00028 0.00202
Mg2 -0.00001 0.00017 -0.00159
Mg3 0.00004 0.00033 -0.00015
Mg4 0.00055 -0.00210 0.00083
Mg5 -0.00453 0.00183 0.00419
Mg6 0.00018 0.00032 -0.00039
Mg7 0.00007 -0.00077 0.00079
Mg8 -0.00084 -0.00047 0.00116
S1 0.00124 0.00102 -0.00108
S2 -0.00116 -0.00131 0.00002
S3 -0.00122 0.00106 0.00190
S4 0.00130 -0.00100 0.00011
Ca1 0.01481 0.00333 -0.00844
Ca2 -0.00187 0.00035 -0.00236
Ca3 -0.00048 0.00029 0.00068
Ca4 0.00858 0.00336 -0.00073
Ca5 -0.00036 0.00036 0.00009
Ca6 -0.00842 0.00171 -0.00818
Ca7 0.00195 0.00248 -0.00190
Ca8 0.00064 0.00087 -0.00110
Ca9 -0.00395 -0.00076 -0.00151
Ca10 0.00072 0.00000 0.00145

H28 moved by -0.01500 0.00000 0.00000
H1 0.00078 0.00014 0.00009
H2 -0.00256 0.00569 -0.00540
H3 -0.00236 -0.00515 0.00189
H4 -0.00012 -0.00082 -0.00050
H5 -0.00007 0.00036 0.00045
H6 0.00005 -0.00122 0.00026
H7 -0.00044 -0.00070 0.00037
H8 -0.00045 0.00076 0.00007
H9 0.00001 0.00033 0.00061
H10 -0.00085 -0.00035 -0.00085
H11 0.00004 0.00000 -0.00013
H12 0.00030 0.00067 0.00154
H13 -0.00114 0.00085 0.00064
H14 -0.00835 -0.00059 0.00133
H15 0.00011 0.00036 0.00064
H16 -0.00123 0.00010 -0.00007
H17 -0.00138 0.00130 0.00153
H18 0.00005 -0.00059 -0.00114
H19 0.00034 -0.00031 -0.00080
H20 -0.00027 0.00006 0.00043
H21 0.00027 0.00071 -0.00109
H22 0.00113 0.00199 0.00197
H23 0.00056 0.00079 0.00171
H24 -0.01103 -0.00466 0.00220
H25 -0.00005 0.00049 0.00009
H26 -0.00020 -0.00052 0.00229
H27 0.00059 0.00274 -0.00211
H28 0.04333 0.01784 -0.00149
Mg1 -0.01073 -0.00096 -0.00237
Mg2 -0.00083 -0.00004 -0.00155
Mg3 0.00037 0.00064 0.00096
Mg4 -0.00073 -0.00251 0.00230
Mg5 0.00450 -0.00419 -0.00405
Mg6 0.00092 -0.00027 -0.00064
Mg7 -0.00024 -0.00058 0.00023
Mg8 0.00037 0.00012 0.00055
S1 -0.00121 0.00182 -0.00036
S2 -0.00026 -0.00185 0.00017
S3 0.00175 -0.00091 -0.00366
S4 0.00029 -0.00056 -0.00023
Ca1 -0.01516 -0.00441 0.00463
Ca2 0.00116 0.00171 -0.00252
Ca3 -0.00043 0.00090 0.00006
Ca4 -0.00823 -0.00599 -0.00215
Ca5 -0.00047 -0.00048 0.00075
Ca6 0.00826 -0.00226 0.00413
Ca7 -0.00132 0.00001 -0.00173
Ca8 0.00020 0.00074 0.00184
Ca9 0.00409 -0.00169 -0.00150
Ca10 0.00067 0.00049 0.00067

H28 moved by 0.00302 0.01469 -0.00001
H1 0.00022 0.00092 -0.00199
H2 -0.00332 0.00149 -0.00352
H3 0.00719 0.00848 0.00047
H4 0.00011 -0.00064 -0.00056
H5 -0.00014 -0.00035 0.00009
H6 -0.00015 0.00344 -0.00030
H7 -0.00031 -0.00038 0.00029
H8 -0.00041 0.00080 0.00047
H9 -0.00017 0.00068 0.00011
H10 0.00077 -0.00045 0.00051
H11 -0.00016 -0.00001 -0.00004
H12 -0.00088 0.00183 0.00233
H13 0.00040 0.00086 -0.00041
H14 0.00092 -0.00139 0.00115
H15 0.00030 0.00065 0.00038
H16 -0.00053 0.00071 -0.00055
H17 -0.00093 0.00018 0.00142
H18 -0.00012 -0.00039 -0.00099
H19 0.00038 -0.00058 0.00020
H20 -0.00012 0.00059 0.00058
H21 0.00011 0.00090 -0.00108
H22 -0.00160 0.00242 0.00442
H23 -0.00042 0.00133 0.00000
H24 0.00371 -0.00072 -0.00016
H25 0.00030 0.00018 0.00028
H26 0.00080 0.00139 0.00327
H27 -0.00050 0.00255 -0.00315
H28 -0.02608 -0.05557 0.00504
Mg1 0.00464 0.00906 0.00195
Mg2 -0.00066 -0.00136 -0.00138
Mg3 -0.00030 -0.00037 -0.00010
Mg4 0.00010 -0.00283 0.00277
Mg5 0.00183 0.00167 -0.00001
Mg6 0.00077 -0.00110 -0.00053
Mg7 0.00034 -0.00162 -0.00032
Mg8 -0.00043 -0.00075 0.00140
S1 0.00039 0.00038 -0.00048
S2 -0.00034 0.00045 -0.00072
S3 0.00103 0.00048 0.00519
S4 0.00059 0.00033 -0.00041
Ca1 0.00602 0.00780 -0.00587
Ca2 -0.00166 -0.00121 -0.00229
Ca3 -0.00074 0.00073 0.00120
Ca4 0.00544 0.02035 -0.00375
Ca5 0.00022 0.00057 -0.00022
Ca6 -0.00025 0.00405 -0.00284
Ca7 0.00207 -0.00517 -0.00102
Ca8 0.00062 0.00063 0.00191
Ca9 0.00100 -0.00215 -0.00218
Ca10 -0.00004 0.00112 -0.00053

H28 moved by -0.00302 -0.01469 0.00001
H1 0.00004 -0.00026 0.00127
H2 0.00317 -0.00038 0.00330
H3 -0.00707 -0.00835 0.00204
H4 -0.00043 -0.00077 -0.00041
H5 0.00019 0.00072 -0.00014
H6 -0.00010 -0.00365 0.00046
H7 -0.00051 -0.00140 0.00046
H8 0.00023 0.00045 -0.00040
H9 -0.00021 -0.00006 0.00109
H10 -0.00032 0.00042 -0.00103
H11 -0.00034 -0.00017 -0.00044
H12 0.00114 -0.00081 0.00082
H13 -0.00041 0.00092 0.00042
H14 -0.00102 0.00137 0.00099
H15 0.00038 0.00005 0.00104
H16 0.00015 -0.00056 0.00013
H17 0.00130 -0.00031 0.00121
H18 0.00025 -0.00047 -0.00082
H19 -0.00001 0.00072 -0.00059
H20 0.00006 -0.00112 0.00026
H21 0.00056 -0.00027 -0.00074
H22 0.00114 -0.00241 -0.00485
H23 -0.00005 0.00103 0.00100
H24 -0.00399 0.00018 0.00146
H25 0.00060 0.00045 0.00064
H26 -0.00089 -0.00086 0.00193
H27 0.00012 0.00048 0.00389
H28 0.02668 0.05750 -0.00281
Mg1 -0.00487 -0.01003 -0.00268
Mg2 -0.00019 0.00149 -0.00179
Mg3 0.00072 0.00134 0.00092
Mg4 -0.00028 -0.00178 0.00036
Mg5 -0.00186 -0.00399 0.00024
Mg6 0.00033 0.00114 -0.00050
Mg7 -0.00052 0.00026 0.00134
Mg8 -0.00004 0.00042 0.00029
S1 -0.00036 0.00249 -0.00095
S2 -0.00107 -0.00361 0.00090
S3 -0.00052 -0.00031 -0.00701
S4 0.00100 -0.00190 0.00029
Ca1 -0.00669 -0.00911 0.00250
Ca2 0.00091 0.00330 -0.00258
Ca3 -0.00016 0.00045 -0.00045
Ca4 -0.00558 -0.02494 0.00112
Ca5 -0.00105 -0.00069 0.00106
Ca6 0.00017 -0.00459 -0.00127
Ca7 -0.00139 0.00759 -0.00258
Ca8 0.00020 0.00099 -0.00116
Ca9 -0.00087 -0.00036 -0.00084
Ca10 0.00143 -0.00063 0.00265

H28 moved by 0.00279 0.00334 0.01436
H1 -0.00008 0.00035 -0.00042
H2 0.00527 -0.00673 0.00246
H3 0.00229 0.00386 -0.00096
H4 0.00015 -0.00022 0.00058
H5 -0.00027 -0.00017 0.00045
H6 -0.00006 0.00107 -0.00033
H7 -0.00031 -0.00067 0.00080
H8 -0.00078 0.00082 0.00126
H9 -0.00021 0.00031 0.00104
H10 0.00068 0.00012 -0.00004
H11 0.00008 -0.00004 0.00078
H12 -0.00027 0.00102 0.00064
H13 -0.00033 0.00003 -0.00092
H14 0.00163 -0.00013 -0.00076
H15 0.00040 0.00034 0.00128
H16 0.00063 -0.00026 0.00017
H17 0.00031 -0.00046 0.00031
H18 -0.00014 -0.00005 0.00000
H19 0.00043 0.00010 0.00134
H20 -0.00014 -0.00014 0.00004
H21 0.00035 -0.00010 -0.00048
H22 -0.00284 0.00698 0.00545
H23 -0.00052 0.00080 0.00157
H24 -0.00002 -0.00092 -0.00222
H25 0.00101 0.00009 0.00130
H26 0.00037 0.00052 0.00191
H27 0.00010 -0.00068 0.00263
H28 -0.00996 -0.01242 -0.04642
Mg1 0.00681 0.00304 0.01198
Mg2 -0.00057 -0.00024 -0.00210
Mg3 -0.00078 -0.00108 0.00060
Mg4 -0.00029 -0.00135 -0.00034
Mg5 0.00460 -0.00101 0.00062
Mg6 0.00072 -0.00033 -0.00088
Mg7 0.00084 -0.00210 0.00050
Mg8 0.00003 0.00040 -0.00015
S1 -0.00038 0.00236 -0.00030
S2 -0.00097 -0.00146 -0.00019
S3 0.00190 0.00396 0.00925
S4 0.00110 -0.00118 0.00005
Ca1 -0.00575 -0.00196 0.01516
Ca2 -0.00119 0.00076 -0.00128
Ca3 -0.00058 0.00024 -0.00062
Ca4 0.00333 0.00320 0.00455
Ca5 0.00043 0.00021 -0.00185
Ca6 -0.00782 0.00172 -0.00280
Ca7 0.00103 0.00094 0.00100
Ca8 0.00067 0.00059 -0.00239
Ca9 -0.00061 -0.00141 0.00061
Ca10 -0.00030 0.00128 -0.00284

H28 moved by -0.00279 -0.00334 -0.01436
H1 0.00034 0.00031 -0.00033
H2 -0.00534 0.00769 -0.00269
H3 -0.00234 -0.00389 0.00346
H4 -0.00048 -0.00119 -0.00156
H5 0.00032 0.00054 -0.00049
H6 -0.00019 -0.00123 0.00047
H7 -0.00050 -0.00110 -0.00005
H8 0.00059 0.00044 -0.00118
H9 -0.00016 0.00031 0.00016
H10 -0.00024 -0.00014 -0.00049
H11 -0.00058 -0.00014 -0.00126
H12 0.00051 0.00001 0.00252
H13 0.00033 0.00177 0.00096
H14 -0.00172 0.00010 0.00289
H15 0.00028 0.00037 0.00014
H16 -0.00100 0.00041 -0.00059
H17 0.00008 0.00032 0.00232
H18 0.00028 -0.00082 -0.00181
H19 -0.00006 0.00003 -0.00173
H20 0.00008 -0.00039 0.00079
H21 0.00031 0.00073 -0.00135
H22 0.00232 -0.00682 -0.00583
H23 0.00005 0.00156 -0.00057
H24 -0.00025 0.00036 0.00351
H25 -0.00011 0.00055 -0.00038
H26 -0.00044 0.00000 0.00331
H27 -0.00047 0.00373 -0.00186
H28 0.00893 0.01176 0.04864
Mg1 -0.00619 -0.00356 -0.01198
Mg2 -0.00029 0.00036 -0.00103
Mg3 0.00121 0.00206 0.00020
Mg4 0.00011 -0.00326 0.00346
Mg5 -0.00457 -0.00130 -0.00037
Mg6 0.00038 0.00036 -0.00015
Mg7 -0.00102 0.00075 0.00050
Mg8 -0.00049 -0.00075 0.00184
S1 0.00041 0.00049 -0.00112
S2 -0.00044 -0.00170 0.00039
S3 -0.00141 -0.00389 -0.01122
S4 0.00049 -0.00038 -0.00016
Ca1 0.00545 0.00088 -0.01887
Ca2 0.00047 0.00133 -0.00360
Ca3 -0.00033 0.00094 0.00137
Ca4 -0.00297 -0.00572 -0.00737
Ca5 -0.00127 -0.00033 0.00269
Ca6 0.00775 -0.00227 -0.00137
Ca7 -0.00040 0.00156 -0.00461
Ca8 0.00016 0.00104 0.00313
Ca9 0.00075 -0.00111 -0.00361
Ca10 0.00169 -0.00079 0.00493

Mg1 moved by 0.01500 0.00000 0.00000
H1 0.00058 -0.00045 -0.00010
H2 0.00774 0.00045 -0.00011
H3 0.00787 -0.00004 0.00135
H4 -0.00032 -0.00074 -0.00046
H5 -0.00396 0.00018 0.00010
H6 0.00075 -0.00043 0.00006
H7 -0.00072 -0.00018 0.00089
H8 -0.00380 0.00070 -0.00018
H9 0.00003 0.00029 0.00066
H10 0.00023 -0.00299 -0.00076
H11 0.00157 -0.00014 -0.00048
H12 0.00063 0.00037 0.00164
H13 0.00001 0.00052 0.00087
H14 0.01110 -0.00282 -0.00345
H15 0.00014 0.00044 0.00064
H16 -0.00002 0.00090 -0.00050
H17 -0.00410 0.00005 0.00140
H18 0.00038 -0.00037 -0.00091
H19 0.00799 -0.00001 -0.00031
H20 -0.00082 0.00019 0.00029
H21 0.00064 -0.00049 -0.00112
H22 -0.00030 0.00286 0.00051
H23 -0.00013 0.00101 0.00037
H24 -0.00351 -0.00028 0.00068
H25 0.00002 0.00047 0.00062
H26 -0.00048 0.00042 0.00255
H27 -0.00018 0.00185 -0.00053
H28 0.01070 0.00255 0.00509
Mg1 -0.05840 -0.00006 0.00018
Mg2 -0.00272 0.00048 -0.00179
Mg3 0.00091 0.00053 0.00036
Mg4 -0.00019 -0.00243 0.00190
Mg5 0.02164 -0.00123 0.00014
Mg6 0.00269 -0.00045 -0.00031
Mg7 -0.00075 -0.00068 0.00053
Mg8 -0.00019 0.00004 0.00050
S1 -0.00061 0.00204 0.00154
S2 -0.00017 -0.00179 0.00010
S3 0.00030 -0.00054 -0.00325
S4 0.00041 -0.00063 -0.00001
Ca1 -0.00703 -0.00059 -0.00157
Ca2 0.00035 0.00703 -0.00745
Ca3 0.00009 0.00006 0.00011
Ca4 0.00169 0.00576 0.00030
Ca5 -0.00024 0.00011 0.00866
Ca6 0.00632 -0.00027 -0.00214
Ca7 0.00139 -0.00444 0.00313
Ca8 -0.00129 0.00120 0.00058
Ca9 0.00176 -0.00835 -0.00330
Ca10 0.00199 -0.00010 -0.00699

Mg1 moved by -0.01500 0.00000 0.00000
H1 -0.00033 0.00112 -0.00064
H2 -0.00784 0.00068 -0.00013
H3 -0.00787 -0.00015 0.00139
H4 0.00000 -0.00066 -0.00052
H5 0.00400 0.00019 -0.00016
H6 -0.00100 0.00027 0.00009
H7 -0.00010 -0.00160 -0.00015
H8 0.00362 0.00054 0.00024
H9 -0.00041 0.00033 0.00054
H10 0.00086 0.00321 0.00038
H11 -0.00207 -0.00003 -0.00002
H12 -0.00039 0.00065 0.00151
H13 0.00000 0.00128 -0.00085
H14 -0.01056 0.00248 0.00494
H15 0.00055 0.00026 0.00078
H16 -0.00034 -0.00073 0.00008
H17 0.00447 -0.00018 0.00124
H18 -0.00023 -0.00050 -0.00090
H19 -0.00762 0.00020 -0.00033
H20 0.00077 -0.00074 0.00055
H21 0.00003 0.00111 -0.00071
H22 -0.00086 -0.00256 -0.00080
H23 -0.00034 0.00136 0.00062
H24 0.00319 -0.00030 0.00066
H25 0.00088 0.00017 0.00029
H26 0.00041 0.00010 0.00267
H27 -0.00020 0.00119 0.00128
H28 -0.01083 -0.00273 -0.00307
Mg1 0.05796 -0.00093 -0.00021
Mg2 0.00188 -0.00035 -0.00136
Mg3 -0.00049 0.00045 0.00044
Mg4 0.00001 -0.00219 0.00124
Mg5 -0.02165 -0.00101 0.00008
Mg6 -0.00159 0.00050 -0.00072
Mg7 0.00057 -0.00067 0.00049
Mg8 -0.00028 -0.00038 0.00120
S1 0.00065 0.00082 -0.00299
S2 -0.00124 -0.00137 0.00009
S3 0.00020 0.00068 0.00142
S4 0.00118 -0.00094 -0.00011
Ca1 0.00633 -0.00067 -0.00157
Ca2 -0.00108 -0.00488 0.00252
Ca3 -0.00100 0.00111 0.00066
Ca4 -0.00135 -0.00848 -0.00322
Ca5 -0.00061 -0.00021 -0.00772
Ca6 -0.00637 -0.00028 -0.00192
Ca7 -0.00074 0.00699 -0.00680
Ca8 0.00211 0.00047 0.00012
Ca9 -0.00164 0.00580 0.00024
Ca10 -0.00059 0.00062 0.00918

Mg1 moved by 0.00302 0.01469 -0.00001
H1 -0.00182 -0.00220 0.00063
H2 0.00150 0.00775 -0.00228
H3 0.00165 0.01757 -0.00878
H4 -0.00059 -0.00033 -0.00001
H5 -0.00070 0.00234 -0.00196
H6 -0.00016 -0.00366 0.00016
H7 -0.00026 -0.00255 0.00041
H8 -0.00085 -0.00026 -0.00206
H9 -0.00049 -0.00084 0.00142
H10 -0.00341 0.00570 -0.00089
H11 0.00011 -0.00106 -0.00299
H12 0.00009 -0.00178 -0.00050
H13 -0.00051 0.00198 0.00044
H14 0.00132 0.00880 0.00146
H15 0.00063 -0.00058 0.00152
H16 0.00188 -0.00191 0.00087
H17 -0.00078 0.00065 0.00375
H18 0.00052 0.00002 -0.00045
H19 0.00170 0.00787 -0.00231
H20 0.00004 -0.00196 0.00010
H21 0.00012 -0.00278 -0.00055
H22 0.00309 0.00713 -0.00052
H23 -0.00043 0.00105 0.00005
H24 -0.00077 0.00062 0.00132
H25 0.00056 0.00019 0.00002
H26 0.00005 -0.00140 0.00198
H27 0.00027 0.00262 0.00044
H28 0.00292 0.00999 0.00314
Mg1 -0.01153 -0.07635 0.01190
Mg2 -0.00038 0.00693 -0.00001
Mg3 0.00009 0.00115 0.00059
Mg4 -0.00032 -0.00131 0.00212
Mg5 0.00439 -0.00780 -0.00386
Mg6 0.00049 0.00412 -0.00057
Mg7 0.00006 0.00000 0.00144
Mg8 0.00001 0.00050 0.00052
S1 -0.00010 0.00197 -0.00214
S2 -0.00081 -0.00376 0.00237
S3 0.00024 0.00034 -0.00285
S4 0.00090 -0.00171 0.00079
Ca1 -0.00174 -0.00748 -0.00005
Ca2 0.00488 0.00894 -0.00764
Ca3 -0.00039 -0.00062 -0.00117
Ca4 0.00868 0.00967 0.00498
Ca5 -0.00084 -0.00202 0.00662
Ca6 0.00127 -0.00224 0.00044
Ca7 -0.00432 0.00568 -0.00519
Ca8 0.00014 0.00655 -0.01117
Ca9 -0.00775 0.00619 0.00439
Ca10 0.00136 -0.00170 0.00412

Mg1 moved by -0.00302 -0.01469 0.00001
H1 0.00210 0.00288 -0.00137
H2 -0.00162 -0.00839 0.00217
H3 -0.00168 -0.01666 0.01027
H4 0.00027 -0.00109 -0.00097
H5 0.00074 -0.00197 0.00191
H6 -0.00009 0.00346 0.00002
H7 -0.00055 0.00078 0.00033
H8 0.00067 0.00152 0.00214
H9 0.00011 0.00145 -0.00023
H10 0.00414 -0.00544 0.00043
H11 -0.00060 0.00087 0.00244
H12 0.00015 0.00281 0.00366
H13 0.00052 -0.00019 -0.00042
H14 -0.00145 -0.00876 0.00080
H15 0.00006 0.00129 -0.00011
H16 -0.00226 0.00207 -0.00129
H17 0.00115 -0.00076 -0.00113
H18 -0.00038 -0.00090 -0.00136
H19 -0.00132 -0.00772 0.00168
H20 -0.00009 0.00143 0.00074
H21 0.00053 0.00341 -0.00128
H22 -0.00360 -0.00701 0.00006
H23 -0.00005 0.00132 0.00093
H24 0.00045 -0.00122 -0.00001
H25 0.00035 0.00045 0.00089
H26 -0.00012 0.00193 0.00324
H27 -0.00066 0.00043 0.00031
H28 -0.00262 -0.00992 -0.00063
Mg1 0.01104 0.07602 -0.01163
Mg2 -0.00047 -0.00674 -0.00310
Mg3 0.00034 -0.00017 0.00021
Mg4 0.00013 -0.00330 0.00105
Mg5 -0.00437 0.00548 0.00405
Mg6 0.00061 -0.00410 -0.00046
Mg7 -0.00024 -0.00134 -0.00044
Mg8 -0.00048 -0.00084 0.00118
S1 0.00013 0.00088 0.00070
S2 -0.00060 0.00061 -0.00218
S3 0.00026 -0.00021 0.00103
S4 0.00069 0.00015 -0.00090
Ca1 0.00104 0.00625 -0.00312
Ca2 -0.00554 -0.00679 0.00265
Ca3 -0.00052 0.00182 0.00194
Ca4 -0.00852 -0.01252 -0.00798
Ca5 0.00002 0.00187 -0.00577
Ca6 -0.00133 0.00170 -0.00450
Ca7 0.00493 -0.00321 0.00153
Ca8 0.00071 -0.00502 0.01204
Ca9 0.00799 -0.00879 -0.00746
Ca10 0.00003 0.00216 -0.00204

Mg1 moved by 0.00279 0.00334 0.01436
H1 0.00007 0.00017 0.00127
H2 0.00145 0.00403 0.00878
H3 0.00152 -0.00498 0.01476
H4 0.00091 0.00037 -0.00305
H5 -0.00071 0.00141 -0.00050
H6 0.00001 0.00051 0.00180
H7 -0.00027 -0.00171 0.00069
H8 -0.00077 -0.00049 -0.00132
H9 -0.00001 -0.00034 0.00020
H10 -0.00304 -0.00074 0.00760
H11 -0.00006 -0.00356 -0.00313
H12 0.00027 -0.00004 0.00122
H13 0.00083 0.00190 -0.00150
H14 -0.00022 0.00334 0.01163
H15 0.00023 0.00029 0.00030
H16 -0.00001 0.00015 0.00115
H17 -0.00071 0.00055 0.00483
H18 -0.00096 0.00078 -0.00338
H19 0.00181 -0.00113 0.02672
H20 -0.00017 -0.00074 0.00178
H21 0.00034 -0.00059 -0.00013
H22 0.00308 0.00054 0.00787
H23 -0.00068 0.00087 -0.00201
H24 -0.00078 -0.00141 0.00246
H25 0.00078 -0.00016 -0.00136
H26 -0.00019 -0.00013 0.00207
H27 -0.00098 0.00252 -0.00155
H28 0.00399 0.00430 0.01296
Mg1 -0.01059 -0.00603 -0.12252
Mg2 -0.00091 0.00398 -0.00382
Mg3 0.00044 0.00058 0.00242
Mg4 0.00011 -0.00143 0.00556
Mg5 0.00397 -0.00723 -0.00681
Mg6 0.00089 0.00213 -0.00124
Mg7 -0.00031 -0.00064 0.00260
Mg8 -0.00051 0.00000 0.00323
S1 0.00044 0.00002 -0.00555
S2 -0.00062 -0.00028 -0.00215
S3 -0.00023 -0.00127 -0.00760
S4 0.00074 -0.00012 -0.00187
Ca1 -0.00158 -0.00015 0.02965
Ca2 -0.00376 -0.00003 -0.00541
Ca3 -0.00042 -0.00059 0.00039
Ca4 0.00231 0.00695 -0.00126
Ca5 0.00671 0.00295 0.01258
Ca6 0.00102 -0.00180 0.00325
Ca7 0.00403 -0.00206 -0.00257
Ca8 0.00017 -0.00864 0.00286
Ca9 -0.00148 0.00474 -0.00229
Ca10 -0.00612 0.00322 0.01037

Mg1 moved by -0.00279 -0.00334 -0.01436
H1 0.00018 0.00047 -0.00201
H2 -0.00156 -0.00284 -0.00898
H3 -0.00151 0.00538 -0.01252
H4 -0.00123 -0.00178 0.00207
H5 0.00074 -0.00104 0.00046
H6 -0.00026 -0.00069 -0.00164
H7 -0.00054 -0.00007 0.00006
H8 0.00059 0.00175 0.00139
H9 -0.00036 0.00095 0.00099
H10 0.00361 0.00078 -0.00799
H11 -0.00043 0.00332 0.00259
H12 -0.00003 0.00107 0.00192
H13 -0.00083 -0.00011 0.00151
H14 0.00060 -0.00355 -0.00994
H15 0.00045 0.00041 0.00112
H16 -0.00037 -0.00001 -0.00156
H17 0.00109 -0.00067 -0.00221
H18 0.00110 -0.00165 0.00157
H19 -0.00146 0.00090 -0.02474
H20 0.00011 0.00021 -0.00094
H21 0.00032 0.00121 -0.00170
H22 -0.00349 -0.00054 -0.00830
H23 0.00019 0.00149 0.00300
H24 0.00047 0.00083 -0.00116
H25 0.00013 0.00079 0.00226
H26 0.00012 0.00065 0.00314
H27 0.00060 0.00052 0.00230
H28 -0.00450 -0.00464 -0.01134
Mg1 0.01045 0.00563 0.12126
Mg2 0.00005 -0.00381 0.00064
Mg3 -0.00002 0.00039 -0.00161
Mg4 -0.00030 -0.00317 -0.00240
Mg5 -0.00396 0.00489 0.00702
Mg6 0.00021 -0.00209 0.00021
Mg7 0.00013 -0.00071 -0.00159
Mg8 0.00004 -0.00033 -0.00153
S1 -0.00041 0.00284 0.00410
S2 -0.00079 -0.00288 0.00233
S3 0.00074 0.00142 0.00577
S4 0.00085 -0.00145 0.00175
Ca1 0.00092 -0.00109 -0.03380
Ca2 0.00301 0.00209 0.00053
Ca3 -0.00048 0.00178 0.00036
Ca4 -0.00206 -0.00966 -0.00161
Ca5 -0.00740 -0.00305 -0.01151
Ca6 -0.00107 0.00125 -0.00731
Ca7 -0.00337 0.00454 -0.00104
Ca8 0.00065 0.01023 -0.00209
Ca9 0.00164 -0.00722 -0.00070
Ca10 0.00742 -0.00273 -0.00813

Mg2 moved by 0.01500 0.00000 0.00000
H1 0.00895 0.00032 0.00012
H2 0.00057 -0.00097 -0.00031
H3 0.00049 -0.00009 0.00122
H4 0.00024 -0.00075 -0.00024
H5 -0.00100 0.00053 -0.00011
H6 0.01070 0.00036 0.00064
H7 0.05032 -0.00499 -0.00795
H8 -0.00393 0.00038 -0.00007
H9 0.00871 0.00115 0.00135
H10 -0.00100 0.00275 -0.00010
H11 0.00860 -0.00067 -0.00005
H12 0.00030 0.00045 0.00201
H13 -0.00017 0.00100 0.00021
H14 -0.00003 0.00012 0.00166
H15 -0.00431 0.00080 0.00037
H16 -0.00417 0.00037 -0.00041
H17 -0.00039 0.00001 0.00137
H18 -0.00037 -0.00024 -0.00084
H19 0.00096 -0.00030 -0.00036
H20 -0.00519 0.00029 0.00073
H21 0.04012 0.00801 -0.00195
H22 -0.00116 -0.00270 -0.00051
H23 -0.00013 0.00142 0.00009
H24 -0.00033 -0.00027 0.00051
H25 0.00080 -0.00026 0.00147
H26 -0.00002 0.00009 0.00248
H27 -0.00002 0.00152 0.00042
H28 0.00064 -0.00026 0.00119
Mg1 -0.00254 0.00002 -0.00069
Mg2 -0.13489 -0.00471 0.00944
Mg3 0.00023 0.00049 0.00041
Mg4 -0.00368 -0.00236 0.00133
Mg5 0.00276 -0.00138 0.00039
Mg6 0.01781 -0.00064 0.00075
Mg7 -0.00013 -0.00064 0.00022
Mg8 0.00113 -0.00017 0.00018
S1 -0.00017 0.00146 -0.00047
S2 -0.00054 -0.00161 0.00046
S3 0.00049 0.00009 -0.00097
S4 0.00103 -0.00096 -0.00019
Ca1 -0.00045 -0.00066 -0.00145
Ca2 0.00058 -0.00113 -0.00953
Ca3 0.00342 -0.01070 -0.00648
Ca4 -0.00305 -0.00068 -0.00178
Ca5 0.00045 -0.00321 0.00277
Ca6 0.00011 -0.00014 -0.00255
Ca7 0.00161 0.00262 0.00378
Ca8 0.00395 0.01263 0.00530
Ca9 0.00206 -0.00058 -0.00225
Ca10 0.00065 0.00419 -0.00160

Mg2 moved by -0.01500 0.00000 0.00000
H1 -0.00871 0.00020 -0.00084
H2 -0.00066 0.00198 0.00013
H3 -0.00049 0.00011 0.00129
H4 -0.00056 -0.00065 -0.00074
H5 0.00105 -0.00014 0.00007
H6 -0.01092 -0.00050 -0.00009
H7 -0.05529 0.00365 0.00957
H8 0.00373 0.00087 0.00013
H9 -0.00911 -0.00065 -0.00042
H10 0.00145 -0.00273 -0.00041
H11 -0.00913 0.00072 -0.00062
H12 -0.00005 0.00057 0.00114
H13 0.00017 0.00079 -0.00020
H14 -0.00001 -0.00013 0.00048
H15 0.00497 -0.00009 0.00107
H16 0.00381 -0.00020 -0.00001
H17 0.00077 -0.00013 0.00126
H18 0.00051 -0.00062 -0.00097
H19 -0.00059 0.00043 -0.00004
H20 0.00517 -0.00084 0.00010
H21 -0.03610 -0.00657 -0.00010
H22 0.00068 0.00278 0.00007
H23 -0.00034 0.00095 0.00088
H24 0.00001 -0.00031 0.00079
H25 0.00010 0.00090 -0.00056
H26 -0.00006 0.00043 0.00274
H27 -0.00036 0.00153 0.00034
H28 -0.00018 0.00039 0.00148
Mg1 0.00205 -0.00102 -0.00034
Mg2 0.13489 0.00329 -0.01326
Mg3 0.00019 0.00047 0.00039
Mg4 0.00349 -0.00226 0.00173
Mg5 -0.00276 -0.00098 -0.00019
Mg6 -0.01669 0.00079 -0.00173
Mg7 -0.00005 -0.00071 0.00079
Mg8 -0.00159 -0.00015 0.00152
S1 0.00021 0.00140 -0.00096
S2 -0.00086 -0.00154 -0.00025
S3 0.00001 0.00005 -0.00084
S4 0.00055 -0.00060 0.00009
Ca1 -0.00024 -0.00059 -0.00184
Ca2 -0.00131 0.00317 0.00455
Ca3 -0.00439 0.01201 0.00731
Ca4 0.00336 -0.00200 -0.00105
Ca5 -0.00129 0.00303 -0.00189
Ca6 -0.00016 -0.00040 -0.00153
Ca7 -0.00096 -0.00017 -0.00748
Ca8 -0.00307 -0.01086 -0.00452
Ca9 -0.00193 -0.00190 -0.00075
Ca10 0.00075 -0.00375 0.00374

Mg2 moved by 0.00302 0.01469 -0.00001
H1 0.00198 0.00922 -0.00199
H2 -0.00211 -0.00176 0.00093
H3 0.00005 0.00019 -0.00015
H4 -0.00028 -0.00254 -0.00190
H5 0.00053 -0.00206 0.00007
H6 0.00230 0.00838 0.00172
H7 0.00661 0.00465 0.00062
H8 -0.00047 0.00196 -0.00025
H9 0.00280 0.01404 0.01036
H10 0.00279 -0.00238 -0.00128
H11 0.00046 0.02051 -0.00787
H12 0.00014 0.00072 0.00200
H13 0.00003 0.00118 0.00035
H14 -0.00022 -0.00127 0.00121
H15 -0.00079 0.00148 -0.00023
H16 -0.00071 0.00086 -0.00018
H17 0.00014 0.00016 0.00037
H18 0.00015 -0.00192 -0.00138
H19 0.00011 -0.00307 -0.00044
H20 -0.00163 0.00063 0.00119
H21 0.01504 0.01063 -0.00035
H22 -0.00317 -0.00364 -0.00126
H23 0.00163 0.00238 0.00184
H24 0.00053 -0.00180 0.00173
H25 -0.00121 0.00120 0.00197
H26 -0.00013 0.00057 0.00327
H27 -0.00022 0.00175 0.00041
H28 0.00041 -0.00144 0.00132
Mg1 -0.00029 0.00631 0.00177
Mg2 -0.03188 -0.08528 -0.00230
Mg3 0.00050 0.00187 0.00133
Mg4 -0.00074 -0.01122 -0.00325
Mg5 0.00003 0.00203 0.00096
Mg6 0.00469 -0.00205 0.00029
Mg7 -0.00040 0.00049 0.00039
Mg8 -0.00009 -0.00260 0.00099
S1 0.00023 0.00017 0.00008
S2 -0.00174 -0.00110 -0.00193
S3 0.00001 -0.00198 0.00122
S4 0.00194 -0.00042 -0.00214
Ca1 -0.00028 -0.00026 -0.00201
Ca2 -0.00226 -0.00118 -0.00042
Ca3 -0.01108 0.00714 0.00696
Ca4 -0.00008 0.00336 -0.01405
Ca5 -0.00483 0.00492 -0.00175
Ca6 -0.00001 0.00018 -0.00315
Ca7 0.00227 0.00021 0.00267
Ca8 0.01356 0.01457 0.00807
Ca9 0.00007 -0.00086 -0.00354
Ca10 0.00564 0.00709 -0.00221

Mg2 moved by -0.00302 -0.01469 0.00001
H1 -0.00190 -0.00704 0.00104
H2 0.00200 0.00276 -0.00110
H3 -0.00006 -0.00018 0.00270
H4 -0.00004 0.00115 0.00092
H5 -0.00047 0.00244 -0.00014
H6 -0.00254 -0.00846 -0.00128
H7 -0.00695 -0.00637 0.00005
H8 0.00029 -0.00073 0.00031
H9 -0.00315 -0.01320 -0.00869
H10 -0.00239 0.00240 0.00078
H11 -0.00088 -0.02197 0.00855
H12 0.00011 0.00032 0.00115
H13 -0.00003 0.00061 -0.00032
H14 0.00018 0.00127 0.00094
H15 0.00147 -0.00076 0.00165
H16 0.00034 -0.00068 -0.00023
H17 0.00025 -0.00030 0.00228
H18 -0.00002 0.00105 -0.00043
H19 0.00025 0.00319 0.00004
H20 0.00158 -0.00117 -0.00037
H21 -0.01412 -0.01010 -0.00146
H22 0.00277 0.00376 0.00084
H23 -0.00209 -0.00002 -0.00085
H24 -0.00085 0.00122 -0.00043
H25 0.00211 -0.00058 -0.00105
H26 0.00005 -0.00004 0.00194
H27 -0.00016 0.00129 0.00036
H28 0.00004 0.00159 0.00136
Mg1 -0.00018 -0.00740 -0.00284
Mg2 0.03025 0.08444 -0.00271
Mg3 -0.00007 -0.00090 -0.00052
Mg4 0.00056 0.00662 0.00628
Mg5 -0.00006 -0.00439 -0.00077
Mg6 -0.00362 0.00213 -0.00132
Mg7 0.00022 -0.00184 0.00064
Mg8 -0.00038 0.00227 0.00069
S1 -0.00020 0.00269 -0.00151
S2 0.00033 -0.00206 0.00212
S3 0.00049 0.00211 -0.00302
S4 -0.00035 -0.00115 0.00203
Ca1 -0.00042 -0.00100 -0.00131
Ca2 0.00151 0.00331 -0.00444
Ca3 0.01006 -0.00589 -0.00613
Ca4 0.00037 -0.00596 0.01105
Ca5 0.00400 -0.00504 0.00265
Ca6 -0.00004 -0.00072 -0.00094
Ca7 -0.00162 0.00232 -0.00631
Ca8 -0.01245 -0.01268 -0.00714
Ca9 0.00007 -0.00165 0.00054
Ca10 -0.00427 -0.00666 0.00443

Mg2 moved by 0.00279 0.00334 0.01436
H1 0.00189 0.00361 0.00905
H2 0.00034 0.00058 0.00119
H3 0.00017 -0.00275 -0.00086
H4 -0.00005 -0.00266 -0.00059
H5 -0.00001 -0.00020 0.00096
H6 0.00280 0.00397 0.03377
H7 0.00011 0.00203 0.00658
H8 -0.00043 0.00097 0.00096
H9 0.00271 0.00887 0.02384
H10 0.00117 -0.00137 0.00114
H11 0.00163 -0.00393 0.01269
H12 0.00128 0.00148 -0.00047
H13 0.00017 0.00053 -0.00131
H14 0.00018 -0.00073 0.00065
H15 -0.00015 0.00065 0.00114
H16 -0.00025 -0.00009 0.00069
H17 0.00007 -0.00062 0.00107
H18 0.00007 -0.00056 -0.00153
H19 0.00025 0.00069 0.00108
H20 -0.00132 0.00035 0.00185
H21 0.00681 0.00390 0.00614
H22 -0.00157 -0.00216 0.00114
H23 -0.00155 0.00197 -0.00113
H24 -0.00035 -0.00015 0.00093
H25 0.00179 0.00076 -0.00051
H26 -0.00139 0.00148 0.00024
H27 -0.00031 0.00120 -0.00121
H28 0.00031 -0.00011 0.00073
Mg1 -0.00078 0.00266 -0.00255
Mg2 -0.01566 -0.02235 -0.12479
Mg3 0.00039 0.00120 0.00337
Mg4 -0.00073 -0.00537 0.02453
Mg5 0.00053 -0.00058 -0.00064
Mg6 0.00275 0.00000 -0.00107
Mg7 -0.00032 -0.00040 0.00172
Mg8 -0.00014 0.00077 0.00167
S1 0.00014 0.00166 -0.00250
S2 -0.00231 -0.00261 -0.00623
S3 0.00017 0.00072 -0.00322
S4 0.00264 -0.00181 -0.00461
Ca1 -0.00044 0.00000 0.00095
Ca2 -0.00823 0.00357 0.00438
Ca3 -0.00894 0.00782 0.00063
Ca4 -0.00121 -0.01327 0.00501
Ca5 0.00158 -0.00249 0.00046
Ca6 0.00006 -0.00044 -0.00041
Ca7 0.00769 0.00463 0.00691
Ca8 0.00904 0.01077 0.00012
Ca9 0.00067 -0.00147 -0.00212
Ca10 -0.00125 -0.00072 0.00013

Mg2 moved by -0.00279 -0.00334 -0.01436
H1 -0.00160 -0.00312 -0.00973
H2 -0.00044 0.00044 -0.00138
H3 -0.00018 0.00280 0.00342
H4 -0.00026 0.00126 -0.00037
H5 0.00006 0.00057 -0.00101
H6 -0.00305 -0.00425 -0.03691
H7 -0.00038 -0.00385 -0.00594
H8 0.00025 0.00028 -0.00089
H9 -0.00299 -0.00706 -0.02058
H10 -0.00073 0.00136 -0.00167
H11 -0.00214 0.00356 -0.01305
H12 -0.00103 -0.00046 0.00362
H13 -0.00017 0.00126 0.00132
H14 -0.00022 0.00072 0.00148
H15 0.00083 0.00006 0.00029
H16 -0.00012 0.00025 -0.00111
H17 0.00031 0.00049 0.00156
H18 0.00006 -0.00031 -0.00028
H19 0.00012 -0.00056 -0.00147
H20 0.00129 -0.00089 -0.00103
H21 -0.00649 -0.00335 -0.00805
H22 0.00111 0.00223 -0.00161
H23 0.00107 0.00042 0.00210
H24 0.00003 -0.00044 0.00036
H25 -0.00088 -0.00012 0.00142
H26 0.00131 -0.00096 0.00498
H27 -0.00007 0.00184 0.00197
H28 0.00015 0.00025 0.00194
Mg1 0.00030 -0.00370 0.00154
Mg2 0.01448 0.02150 0.12261
Mg3 0.00004 -0.00023 -0.00257
Mg4 0.00051 0.00076 -0.02082
Mg5 -0.00055 -0.00176 0.00085
Mg6 -0.00167 0.00004 0.00005
Mg7 0.00014 -0.00095 -0.00071
Mg8 -0.00032 -0.00110 0.00002
S1 -0.00011 0.00120 0.00107
S2 0.00090 -0.00056 0.00642
S3 0.00034 -0.00058 0.00142
S4 -0.00104 0.00024 0.00451
Ca1 -0.00026 -0.00128 -0.00425
Ca2 0.00753 -0.00149 -0.00934
Ca3 0.00798 -0.00657 0.00009
Ca4 0.00156 0.01072 -0.00795
Ca5 -0.00243 0.00237 0.00037
Ca6 -0.00011 -0.00010 -0.00366
Ca7 -0.00709 -0.00217 -0.01069
Ca8 -0.00813 -0.00900 0.00059
Ca9 -0.00055 -0.00102 -0.00088
Ca10 0.00266 0.00124 0.00197

Mg3 moved by 0.01500 0.00000 0.00000
H1 0.00035 0.00018 -0.00069
H2 -0.00035 0.00061 0.00011
H3 -0.00028 0.00054 0.00030
H4 0.00758 -0.00067 -0.00064
H5 0.00016 0.00019 -0.00039
H6 0.00004 -0.00015 -0.00038
H7 -0.00019 -0.00111 0.00035
H8 -0.00026 0.00081 -0.00034
H9 0.00131 0.00025 0.00053
H10 -0.00014 0.00017 -0.00016
H11 -0.00010 -0.00049 0.00027
H12 -0.00252 0.00051 0.00161
H13 -0.00283 0.00182 0.00058
H14 -0.00053 0.00078 0.00196
H15 -0.00124 0.00035 0.00074
H16 -0.00037 0.00004 -0.00006
H17 0.00031 -0.00044 0.00190
H18 -0.00275 -0.00039 -0.00088
H19 0.00036 0.00014 0.00018
H20 0.00014 -0.00031 0.00080
H21 0.00011 0.00036 -0.00097
H22 0.00021 -0.00010 -0.00039
H23 -0.00210 0.00297 0.00130
H24 0.00023 -0.00034 0.00065
H25 0.00205 -0.00140 -0.00008
H26 0.00741 0.00032 0.00242
H27 0.00169 0.00037 -0.00024
H28 0.00006 -0.00042 0.00043
Mg1 0.00046 -0.00078 -0.00035
Mg2 -0.00040 0.00036 -0.00146
Mg3 -0.08445 -0.00051 -0.00235
Mg4 -0.00609 -0.00047 0.00089
Mg5 -0.00033 -0.00110 0.00004
Mg6 0.00057 -0.00007 -0.00073
Mg7 0.01892 -0.00063 0.00051
Mg8 0.00761 -0.00115 0.00120
S1 0.01195 -0.00765 -0.00052
S2 0.01241 -0.01249 0.00089
S3 0.01461 0.01114 -0.00074
S4 0.01184 0.00780 -0.00036
Ca1 0.00538 -0.00329 -0.00106
Ca2 0.00462 0.00080 -0.00246
Ca3 0.00179 0.00312 0.00899
Ca4 0.00151 -0.00010 0.00564
Ca5 0.00403 -0.00044 0.00011
Ca6 -0.00647 0.00154 -0.00285
Ca7 -0.00539 0.00182 -0.00159
Ca8 0.00166 -0.00059 -0.00590
Ca9 0.00168 -0.00249 -0.00824
Ca10 -0.00423 0.00061 0.00146

Mg3 moved by -0.01500 0.00000 0.00000
H1 -0.00010 0.00046 -0.00005
H2 0.00025 0.00041 -0.00030
H3 0.00027 -0.00051 0.00222
H4 -0.00789 -0.00074 -0.00005
H5 -0.00012 0.00019 0.00035
H6 -0.00028 -0.00002 0.00053
H7 -0.00063 -0.00067 0.00040
H8 0.00008 0.00044 0.00042
H9 -0.00169 0.00036 0.00067
H10 0.00059 -0.00018 -0.00036
H11 -0.00040 0.00031 -0.00076
H12 0.00276 0.00052 0.00153
H13 0.00284 -0.00005 -0.00055
H14 0.00049 -0.00080 0.00017
H15 0.00192 0.00036 0.00068
H16 -0.00001 0.00011 -0.00035
H17 0.00007 0.00032 0.00072
H18 0.00288 -0.00048 -0.00091
H19 0.00002 0.00000 -0.00057
H20 -0.00020 -0.00023 0.00003
H21 0.00056 0.00027 -0.00086
H22 -0.00069 0.00014 -0.00005
H23 0.00163 -0.00058 -0.00031
H24 -0.00055 -0.00024 0.00065
H25 -0.00114 0.00204 0.00101
H26 -0.00749 0.00020 0.00263
H27 -0.00208 0.00269 0.00099
H28 0.00039 0.00056 0.00222
Mg1 -0.00095 -0.00023 -0.00068
Mg2 -0.00044 -0.00022 -0.00169
Mg3 0.08483 0.00148 0.00297
Mg4 0.00592 -0.00412 0.00222
Mg5 0.00033 -0.00124 0.00017
Mg6 0.00052 0.00011 -0.00031
Mg7 -0.01906 -0.00072 0.00051
Mg8 -0.00809 0.00083 0.00053
S1 -0.01280 0.01146 -0.00097
S2 -0.01293 0.00835 -0.00058
S3 -0.01325 -0.01000 -0.00112
S4 -0.01111 -0.01030 0.00031
Ca1 -0.00607 0.00203 -0.00225
Ca2 -0.00535 0.00125 -0.00243
Ca3 -0.00268 -0.00197 -0.00835
Ca4 -0.00121 -0.00252 -0.00842
Ca5 -0.00487 0.00033 0.00074
Ca6 0.00641 -0.00212 -0.00121
Ca7 0.00604 0.00073 -0.00205
Ca8 -0.00085 0.00219 0.00656
Ca9 -0.00154 0.00003 0.00531
Ca10 0.00562 -0.00019 0.00068

Mg3 moved by 0.00302 0.01469 -0.00001
H1 0.00009 0.00098 -0.00136
H2 -0.00011 0.00133 -0.00022
H3 -0.00012 -0.00188 0.00179
H4 0.00143 0.00737 -0.00096
H5 -0.00010 0.00085 0.00063
H6 -0.00024 0.00023 0.00073
H7 -0.00041 -0.00139 0.00014
H8 -0.00017 -0.00059 0.00066
H9 0.00027 -0.00065 -0.00166
H10 0.00011 -0.00067 0.00058
H11 -0.00018 -0.00178 0.00059
H12 -0.00038 0.00419 0.00141
H13 -0.00053 -0.00322 0.00067
H14 -0.00006 -0.00074 -0.00004
H15 -0.00016 -0.00030 -0.00131
H16 -0.00028 0.00066 -0.00088
H17 0.00028 -0.00174 0.00199
H18 -0.00051 0.00273 -0.00059
H19 0.00038 0.00082 0.00085
H20 0.00016 0.00008 0.00126
H21 0.00035 0.00011 -0.00115
H22 -0.00010 -0.00070 0.00052
H23 -0.00077 -0.00202 0.00067
H24 -0.00007 -0.00007 -0.00026
H25 0.00094 -0.00324 0.00033
H26 0.00157 0.00882 0.00175
H27 0.00018 -0.00215 0.00040
H28 0.00004 -0.00086 -0.00024
Mg1 -0.00006 0.00009 -0.00055
Mg2 -0.00041 0.00150 -0.00115
Mg3 -0.01791 -0.09420 0.00700
Mg4 -0.00147 0.00937 0.00431
Mg5 -0.00008 -0.00028 -0.00043
Mg6 0.00055 0.00117 -0.00043
Mg7 0.00377 -0.01769 0.00179
Mg8 0.00162 0.00867 0.00507
S1 -0.00741 0.01449 -0.00122
S2 -0.00966 0.01157 -0.00127
S3 0.01492 0.01896 -0.00143
S4 0.01237 0.01402 -0.00154
Ca1 0.00130 0.00677 0.00181
Ca2 0.00055 0.00263 -0.00844
Ca3 0.00210 -0.00159 0.00760
Ca4 0.00153 -0.00393 0.00464
Ca5 0.00052 0.00118 -0.00568
Ca6 -0.00177 0.01260 0.00228
Ca7 -0.00069 0.00837 -0.01307
Ca8 -0.00037 -0.00214 0.00303
Ca9 -0.00060 -0.00413 0.00154
Ca10 -0.00035 0.00641 -0.01014

Mg3 moved by -0.00302 -0.01469 0.00001
H1 0.00016 -0.00034 0.00063
H2 0.00001 -0.00031 0.00004
H3 0.00012 0.00190 0.00073
H4 -0.00174 -0.00876 0.00025
H5 0.00014 -0.00048 -0.00067
H6 0.00000 -0.00041 -0.00058
H7 -0.00041 -0.00038 0.00061
H8 -0.00001 0.00185 -0.00059
H9 -0.00065 0.00129 0.00289
H10 0.00033 0.00066 -0.00110
H11 -0.00033 0.00160 -0.00108
H12 0.00062 -0.00317 0.00171
H13 0.00054 0.00499 -0.00064
H14 0.00002 0.00072 0.00217
H15 0.00085 0.00101 0.00273
H16 -0.00009 -0.00051 0.00047
H17 0.00010 0.00162 0.00063
H18 0.00064 -0.00359 -0.00120
H19 0.00000 -0.00068 -0.00123
H20 -0.00022 -0.00062 -0.00042
H21 0.00031 0.00052 -0.00068
H22 -0.00037 0.00074 -0.00096
H23 0.00029 0.00439 0.00031
H24 -0.00024 -0.00051 0.00155
H25 -0.00003 0.00387 0.00058
H26 -0.00164 -0.00829 0.00330
H27 -0.00057 0.00520 0.00036
H28 0.00041 0.00099 0.00289
Mg1 -0.00042 -0.00110 -0.00048
Mg2 -0.00044 -0.00137 -0.00202
Mg3 0.01816 0.09492 -0.00647
Mg4 0.00131 -0.01413 -0.00120
Mg5 0.00007 -0.00205 0.00064
Mg6 0.00055 -0.00113 -0.00061
Mg7 -0.00395 0.01634 -0.00078
Mg8 -0.00211 -0.00904 -0.00334
S1 0.00695 -0.01123 -0.00024
S2 0.00882 -0.01516 0.00155
S3 -0.01300 -0.01746 -0.00047
S4 -0.01208 -0.01675 0.00154
Ca1 -0.00196 -0.00799 -0.00513
Ca2 -0.00130 -0.00059 0.00357
Ca3 -0.00300 0.00282 -0.00689
Ca4 -0.00122 0.00125 -0.00747
Ca5 -0.00133 -0.00128 0.00652
Ca6 0.00168 -0.01296 -0.00629
Ca7 0.00137 -0.00598 0.00964
Ca8 0.00118 0.00380 -0.00228
Ca9 0.00077 0.00163 -0.00456
Ca10 0.00172 -0.00585 0.01208

Mg3 moved by 0.00279 0.00334 0.01436
H1 -0.00031 -0.00100 -0.00353
H2 0.00001 -0.00014 -0.00218
H3 -0.00044 0.00003 0.00135
H4 0.00156 0.00127 0.02515
H5 -0.00168 0.00138 -0.00155
H6 -0.00176 0.00100 -0.00153
H7 -0.00093 -0.00165 -0.00053
H8 -0.00051 0.00095 -0.00001
H9 0.00020 -0.00215 -0.00048
H10 0.00032 0.00048 -0.00070
H11 0.00009 -0.00066 0.00001
H12 -0.00035 0.00131 0.00220
H13 -0.00053 0.00023 0.00025
H14 0.00042 -0.00055 0.00139
H15 -0.00004 -0.00024 0.00136
H16 -0.00017 -0.00025 -0.00209
H17 0.00049 -0.00040 0.00158
H18 -0.00036 0.00038 -0.00001
H19 0.00197 0.00134 -0.00144
H20 0.00171 0.00105 -0.00090
H21 0.00076 -0.00042 -0.00218
H22 -0.00031 0.00039 -0.00111
H23 -0.00036 0.00095 0.00109
H24 -0.00012 -0.00309 -0.00161
H25 0.00055 0.00020 0.00098
H26 0.00122 0.00215 0.01587
H27 0.00009 0.00121 0.00074
H28 -0.00037 -0.00060 0.00125
Mg1 -0.00014 -0.00021 0.00148
Mg2 -0.00041 0.00133 0.00128
Mg3 -0.01825 -0.01413 -0.09243
Mg4 -0.00146 0.00242 0.00012
Mg5 -0.00006 -0.00038 0.00241
Mg6 0.00057 0.00006 0.00094
Mg7 0.00350 -0.00329 -0.00140
Mg8 0.00171 -0.00009 0.00179
S1 0.00101 0.00240 0.00773
S2 -0.00042 -0.00136 0.00714
S3 0.00450 0.00491 0.00723
S4 0.00432 0.00273 0.00760
Ca1 0.00103 0.00034 -0.00030
Ca2 0.00061 0.00005 -0.00435
Ca3 0.00976 0.00652 0.01002
Ca4 0.00856 0.00278 0.00784
Ca5 0.00025 -0.00121 -0.00250
Ca6 -0.00155 0.00635 -0.00278
Ca7 -0.00051 -0.00945 0.00047
Ca8 -0.00670 0.00459 0.00675
Ca9 -0.00752 0.00240 0.00421
Ca10 0.00007 -0.00993 0.00343

Mg3 moved by -0.00279 -0.00334 -0.01436
H1 0.00057 0.00164 0.00279
H2 -0.00011 0.00115 0.00200
H3 0.00043 -0.00001 0.00118
H4 -0.00183 -0.00257 -0.02884
H5 0.00172 -0.00101 0.00151
H6 0.00150 -0.00117 0.00168
H7 0.00012 -0.00012 0.00128
H8 0.00033 0.00030 0.00008
H9 -0.00058 0.00283 0.00170
H10 0.00013 -0.00050 0.00019
H11 -0.00059 0.00050 -0.00050
H12 0.00059 -0.00028 0.00096
H13 0.00054 0.00155 -0.00023
H14 -0.00045 0.00053 0.00075
H15 0.00072 0.00095 0.00006
H16 -0.00020 0.00040 0.00168
H17 -0.00011 0.00028 0.00105
H18 0.00049 -0.00125 -0.00180
H19 -0.00160 -0.00121 0.00106
H20 -0.00176 -0.00158 0.00174
H21 -0.00010 0.00105 0.00035
H22 -0.00016 -0.00035 0.00067
H23 -0.00012 0.00142 -0.00011
H24 -0.00020 0.00249 0.00288
H25 0.00036 0.00044 -0.00007
H26 -0.00132 -0.00165 -0.00876
H27 -0.00047 0.00184 0.00002
H28 0.00082 0.00073 0.00142
Mg1 -0.00035 -0.00079 -0.00251
Mg2 -0.00044 -0.00121 -0.00446
Mg3 0.01870 0.01495 0.09413
Mg4 0.00128 -0.00707 0.00306
Mg5 0.00005 -0.00194 -0.00220
Mg6 0.00053 -0.00002 -0.00196
Mg7 -0.00368 0.00193 0.00241
Mg8 -0.00217 -0.00024 -0.00006
S1 -0.00077 0.00026 -0.00915
S2 -0.00120 -0.00160 -0.00697
S3 -0.00407 -0.00484 -0.00908
S4 -0.00265 -0.00421 -0.00770
Ca1 -0.00172 -0.00159 -0.00302
Ca2 -0.00135 0.00201 -0.00055
Ca3 -0.01082 -0.00541 -0.00951
Ca4 -0.00812 -0.00538 -0.01051
Ca5 -0.00108 0.00109 0.00336
Ca6 0.00149 -0.00682 -0.00132
Ca7 0.00115 0.01185 -0.00407
Ca8 0.00758 -0.00296 -0.00611
Ca9 0.00758 -0.00487 -0.00713
Ca10 0.00133 0.01048 -0.00135

Mg4 moved by 0.01500 0.00000 0.00000
H1 0.00072 0.00033 -0.00033
H2 -0.00001 0.00056 0.00003
H3 0.00006 0.00002 0.00056
H4 0.00077 -0.00105 -0.00037
H5 -0.00038 0.00041 -0.00002
H6 0.00020 -0.00010 -0.00057
H7 -0.00041 -0.00095 -0.00138
H8 -0.00237 0.00077 0.00029
H9 0.00510 0.00213 -0.00262
H10 -0.00001 -0.00001 -0.00009
H11 0.00554 0.00030 -0.00003
H12 -0.00213 0.00036 0.00174
H13 -0.00374 0.00110 0.00024
H14 -0.00064 0.00021 0.00079
H15 -0.00311 0.00003 0.00082
H16 -0.00068 0.00027 -0.00019
H17 0.00022 -0.00011 0.00184
H18 -0.00087 -0.00023 -0.00119
H19 0.00073 0.00008 -0.00014
H20 -0.00025 -0.00020 0.00082
H21 0.00023 0.00020 -0.00056
H22 -0.00009 -0.00009 -0.00044
H23 0.00191 0.00059 0.00096
H24 -0.00017 -0.00055 0.00108
H25 0.00352 0.00117 0.00041
H26 0.00140 0.00040 0.00245
H27 0.00561 0.00176 -0.00047
H28 0.00087 0.00012 0.00099
Mg1 -0.00035 -0.00072 -0.00022
Mg2 -0.00400 0.00013 -0.00148
Mg3 -0.00579 0.00030 0.00016
Mg4 -0.04142 -0.00021 0.00318
Mg5 0.00015 -0.00113 -0.00013
Mg6 0.00274 -0.00001 -0.00102
Mg7 0.00676 -0.00046 0.00065
Mg8 0.02209 -0.00026 0.00116
S1 -0.00292 0.00318 -0.00093
S2 -0.00208 -0.00541 -0.00254
S3 0.00315 -0.00163 -0.00066
S4 0.00051 0.00198 0.00222
Ca1 0.00489 -0.00959 0.01061
Ca2 0.00356 0.00100 -0.00259
Ca3 0.00056 -0.00389 0.00543
Ca4 0.00012 -0.00025 -0.00028
Ca5 0.00020 -0.00604 -0.00305
Ca6 0.00249 0.00741 -0.01270
Ca7 -0.00401 0.00122 -0.00157
Ca8 0.00085 0.00311 -0.00314
Ca9 -0.00007 -0.00238 -0.00251
Ca10 0.00057 0.00613 0.00482

Mg4 moved by -0.01500 0.00000 0.00000
H1 -0.00047 0.00033 -0.00042
H2 -0.00008 0.00046 -0.00022
H3 -0.00006 0.00000 0.00196
H4 -0.00109 -0.00035 -0.00060
H5 0.00043 -0.00004 -0.00003
H6 -0.00045 -0.00007 0.00071
H7 -0.00042 -0.00083 0.00216
H8 0.00218 0.00048 -0.00022
H9 -0.00554 -0.00182 0.00427
H10 0.00046 0.00000 -0.00042
H11 -0.00603 -0.00051 -0.00046
H12 0.00237 0.00066 0.00142
H13 0.00374 0.00070 -0.00021
H14 0.00060 -0.00022 0.00134
H15 0.00378 0.00067 0.00061
H16 0.00031 -0.00013 -0.00022
H17 0.00015 -0.00001 0.00078
H18 0.00100 -0.00064 -0.00061
H19 -0.00036 0.00004 -0.00024
H20 0.00020 -0.00033 0.00002
H21 0.00045 0.00042 -0.00127
H22 -0.00038 0.00013 0.00000
H23 -0.00135 0.00132 -0.00001
H24 -0.00015 -0.00003 0.00022
H25 -0.00370 -0.00104 0.00048
H26 -0.00147 0.00010 0.00275
H27 -0.00599 0.00144 0.00075
H28 -0.00041 0.00000 0.00168
Mg1 -0.00015 -0.00029 -0.00080
Mg2 0.00317 -0.00001 -0.00154
Mg3 0.00622 0.00067 0.00061
Mg4 0.04141 -0.00331 -0.00040
Mg5 -0.00015 -0.00120 0.00034
Mg6 -0.00165 0.00004 -0.00003
Mg7 -0.00693 -0.00089 0.00037
Mg8 -0.02256 -0.00014 0.00056
S1 0.00295 -0.00034 -0.00050
S2 0.00093 0.00240 0.00283
S3 -0.00265 0.00175 -0.00116
S4 0.00076 -0.00332 -0.00221
Ca1 -0.00555 0.00822 -0.01379
Ca2 -0.00430 0.00107 -0.00228
Ca3 -0.00143 0.00516 -0.00473
Ca4 0.00020 -0.00239 -0.00257
Ca5 -0.00104 0.00589 0.00387
Ca6 -0.00255 -0.00804 0.00872
Ca7 0.00466 0.00121 -0.00209
Ca8 -0.00005 -0.00144 0.00383
Ca9 0.00019 -0.00009 -0.00049
Ca10 0.00082 -0.00567 -0.00273

Mg4 moved by 0.00302 0.01469 -0.00001
H1 0.00073 -0.00046 0.00163
H2 -0.00016 -0.00066 0.00005
H3 0.00043 0.00134 0.00094
H4 -0.00031 -0.00367 0.00018
H5 0.00012 -0.00103 0.00001
H6 0.00017 0.00059 -0.00106
H7 0.00011 0.00162 0.00058
H8 -0.00032 0.00093 -0.00170
H9 0.00227 0.02849 -0.03194
H10 0.00063 -0.00032 -0.00115
H11 0.00136 0.00198 -0.00788
H12 -0.00008 -0.00233 0.00018
H13 -0.00078 0.00355 0.00191
H14 0.00004 -0.00051 0.00165
H15 -0.00029 0.00254 0.00106
H16 -0.00009 0.00017 0.00001
H17 -0.00025 0.00121 0.00138
H18 0.00027 -0.00231 -0.00051
H19 0.00022 -0.00193 -0.00065
H20 -0.00035 0.00014 -0.00032
H21 -0.00038 0.00200 -0.00019
H22 -0.00061 -0.00021 -0.00102
H23 0.00272 0.00790 -0.00016
H24 -0.00016 -0.00120 0.00118
H25 -0.00110 0.00761 0.00005
H26 -0.00004 -0.00122 0.00214
H27 0.00099 0.01082 -0.01142
H28 0.00056 -0.00050 0.00233
Mg1 -0.00038 0.00047 0.00022
Mg2 -0.00119 -0.00882 -0.00256
Mg3 0.00075 0.01189 0.00225
Mg4 -0.00668 -0.06901 0.06898
Mg5 0.00004 -0.00045 0.00055
Mg6 0.00098 -0.00195 0.00083
Mg7 -0.00058 0.00839 -0.00157
Mg8 0.00405 -0.01221 -0.00281
S1 -0.00067 -0.00244 0.00059
S2 -0.00378 -0.00115 -0.00299
S3 0.00070 -0.00875 0.00240
S4 0.00305 0.00285 -0.00163
Ca1 -0.00741 0.00082 -0.00929
Ca2 0.00022 -0.00297 0.00191
Ca3 -0.00559 0.00516 -0.00429
Ca4 -0.00017 0.00119 -0.00234
Ca5 -0.00435 0.00567 0.00228
Ca6 0.00667 0.00424 -0.01271
Ca7 -0.00050 -0.00251 0.00405
Ca8 0.00385 0.00564 -0.00418
Ca9 0.00039 0.00059 -0.00158
Ca10 0.00492 0.00884 0.00465

Mg4 moved by -0.00302 -0.01469 0.00001
H1 -0.00048 0.00114 -0.00240
H2 0.00007 0.00169 -0.00023
H3 -0.00042 -0.00131 0.00158
H4 0.00000 0.00225 -0.00113
H5 -0.00007 0.00140 -0.00005
H6 -0.00042 -0.00076 0.00119
H7 -0.00094 -0.00340 0.00015
H8 0.00015 0.00031 0.00176
H9 -0.00264 -0.02723 0.03161
H10 -0.00019 0.00031 0.00064
H11 -0.00189 -0.00234 0.00735
H12 0.00030 0.00336 0.00296
H13 0.00078 -0.00174 -0.00188
H14 -0.00008 0.00050 0.00048
H15 0.00097 -0.00182 0.00036
H16 -0.00028 -0.00002 -0.00042
H17 0.00062 -0.00133 0.00125
H18 -0.00015 0.00145 -0.00128
H19 0.00015 0.00206 0.00028
H20 0.00029 -0.00067 0.00114
H21 0.00105 -0.00137 -0.00164
H22 0.00014 0.00025 0.00057
H23 -0.00313 -0.00555 0.00114
H24 -0.00016 0.00061 0.00011
H25 0.00151 -0.00725 0.00086
H26 -0.00002 0.00174 0.00306
H27 -0.00134 -0.00755 0.01221
H28 -0.00010 0.00061 0.00033
Mg1 -0.00011 -0.00148 -0.00125
Mg2 0.00035 0.00898 -0.00045
Mg3 -0.00040 -0.01081 -0.00139
Mg4 0.00698 0.06330 -0.06450
Mg5 -0.00004 -0.00188 -0.00034
Mg6 0.00012 0.00199 -0.00185
Mg7 0.00048 -0.00975 0.00258
Mg8 -0.00450 0.01179 0.00446
S1 0.00072 0.00527 -0.00202
S2 0.00262 -0.00164 0.00330
S3 -0.00022 0.00905 -0.00430
S4 -0.00160 -0.00424 0.00158
Ca1 0.00677 -0.00199 0.00603
Ca2 -0.00093 0.00503 -0.00674
Ca3 0.00466 -0.00399 0.00497
Ca4 0.00049 -0.00383 -0.00047
Ca5 0.00360 -0.00581 -0.00149
Ca6 -0.00685 -0.00476 0.00879
Ca7 0.00112 0.00493 -0.00764
Ca8 -0.00301 -0.00400 0.00481
Ca9 -0.00026 -0.00307 -0.00142
Ca10 -0.00365 -0.00841 -0.00263

Mg4 moved by 0.00279 0.00334 0.01436
H1 -0.00010 0.00194 -0.00219
H2 -0.00001 0.00071 -0.00169
H3 -0.00090 0.00035 -0.00102
H4 -0.00003 -0.00001 0.00171
H5 -0.00022 -0.00017 -0.00009
H6 -0.00022 -0.00007 -0.00291
H7 -0.00364 -0.00002 -0.00267
H8 -0.00063 0.00020 0.00000
H9 -0.00116 -0.01893 0.03243
H10 0.00122 -0.00076 -0.00214
H11 0.00125 -0.00884 -0.00671
H12 -0.00034 -0.00090 -0.00038
H13 -0.00080 0.00199 0.00110
H14 -0.00040 0.00037 -0.00021
H15 -0.00025 0.00119 0.00254
H16 -0.00061 0.00087 -0.00059
H17 0.00131 0.00028 -0.00087
H18 -0.00006 -0.00128 0.00182
H19 0.00038 -0.00192 -0.00079
H20 0.00015 -0.00072 -0.00173
H21 0.00229 0.00121 -0.00309
H22 -0.00112 -0.00075 -0.00211
H23 -0.00019 0.00285 0.00822
H24 -0.00019 -0.00016 -0.00028
H25 0.00152 0.00236 0.00838
H26 0.00018 -0.00092 0.00136
H27 0.00097 -0.01137 0.04493
H28 -0.00031 0.00126 -0.00055
Mg1 0.00002 0.00013 0.00349
Mg2 -0.00126 -0.00646 0.02167
Mg3 -0.00115 0.00587 -0.00123
Mg4 -0.00579 0.04765 -0.12619
Mg5 -0.00010 -0.00106 0.00274
Mg6 0.00173 -0.00013 0.00049
Mg7 0.00135 0.00528 -0.00062
Mg8 0.00371 -0.00606 -0.00416
S1 -0.00083 0.00020 0.00195
S2 -0.00388 -0.00452 0.00433
S3 0.00107 -0.00049 0.00288
S4 0.00233 -0.00147 0.00687
Ca1 0.00937 -0.01078 0.00467
Ca2 0.00024 0.00063 0.00283
Ca3 0.00426 -0.00528 -0.00154
Ca4 0.00005 -0.00121 0.00124
Ca5 -0.00523 0.00487 -0.00224
Ca6 -0.00668 -0.00610 -0.00103
Ca7 -0.00016 0.00617 0.01278
Ca8 -0.00301 -0.00195 -0.00177
Ca9 -0.00001 -0.00114 0.00050
Ca10 0.00587 0.00710 -0.00008

Mg4 moved by -0.00279 -0.00334 -0.01436
H1 0.00034 -0.00129 0.00141
H2 -0.00008 0.00031 0.00152
H3 0.00090 -0.00032 0.00354
H4 -0.00028 -0.00138 -0.00269
H5 0.00026 0.00055 0.00004
H6 -0.00004 -0.00011 0.00308
H7 0.00289 -0.00178 0.00349
H8 0.00046 0.00105 0.00005
H9 0.00100 0.02068 -0.03204
H10 -0.00079 0.00075 0.00163
H11 -0.00178 0.00866 0.00597
H12 0.00058 0.00192 0.00354
H13 0.00080 -0.00019 -0.00107
H14 0.00036 -0.00039 0.00235
H15 0.00094 -0.00048 -0.00113
H16 0.00024 -0.00073 0.00018
H17 -0.00094 -0.00039 0.00350
H18 0.00019 0.00040 -0.00361
H19 -0.00002 0.00208 0.00041
H20 -0.00020 0.00019 0.00258
H21 -0.00163 -0.00060 0.00126
H22 0.00066 0.00080 0.00168
H23 -0.00035 -0.00043 -0.00723
H24 -0.00014 -0.00042 0.00158
H25 -0.00069 -0.00176 -0.00747
H26 -0.00025 0.00143 0.00385
H27 -0.00149 0.01330 -0.04144
H28 0.00077 -0.00114 0.00323
Mg1 -0.00052 -0.00116 -0.00454
Mg2 0.00048 0.00678 -0.02542
Mg3 0.00155 -0.00488 0.00201
Mg4 0.00546 -0.05240 0.12754
Mg5 0.00010 -0.00128 -0.00254
Mg6 -0.00067 0.00017 -0.00152
Mg7 -0.00151 -0.00659 0.00167
Mg8 -0.00416 0.00566 0.00583
S1 0.00086 0.00264 -0.00338
S2 0.00262 0.00150 -0.00395
S3 -0.00057 0.00062 -0.00471
S4 -0.00078 -0.00005 -0.00690
Ca1 -0.01001 0.00939 -0.00790
Ca2 -0.00096 0.00144 -0.00771
Ca3 -0.00512 0.00649 0.00231
Ca4 0.00028 -0.00142 -0.00410
Ca5 0.00446 -0.00503 0.00312
Ca6 0.00664 0.00556 -0.00306
Ca7 0.00078 -0.00366 -0.01612
Ca8 0.00379 0.00354 0.00251
Ca9 0.00014 -0.00134 -0.00351
Ca10 -0.00456 -0.00669 0.00221

Mg5 moved by 0.01500 0.00000 0.00000
H1 -0.00022 0.00145 -0.00058
H2 -0.00163 0.00064 -0.00008
H3 -0.00406 0.00000 0.00116
H4 0.00018 -0.00066 -0.00036
H5 0.00856 0.00040 -0.00054
H6 -0.00109 0.00009 0.00019
H7 0.00000 -0.00168 -0.00025
H8 0.00505 0.00064 0.00028
H9 -0.00044 0.00036 0.00046
H10 0.01761 -0.00460 -0.00399
H11 -0.00231 -0.00006 0.00003
H12 -0.00009 0.00069 0.00152
H13 0.00014 0.00102 -0.00033
H14 -0.00439 -0.00276 -0.00366
H15 0.00060 0.00024 0.00086
H16 -0.00023 -0.00104 0.00002
H17 0.00854 -0.00019 0.00138
H18 0.00014 -0.00051 -0.00105
H19 -0.00459 0.00014 -0.00014
H20 0.00118 -0.00059 0.00049
H21 0.00012 0.00128 -0.00067
H22 0.02046 0.00592 0.00439
H23 -0.00031 0.00140 0.00066
H24 0.00544 -0.00025 0.00067
H25 0.00062 0.00013 0.00027
H26 0.00018 0.00007 0.00265
H27 -0.00011 0.00140 0.00075
H28 -0.00432 0.00291 0.00641
Mg1 0.02141 -0.00042 -0.00054
Mg2 0.00233 -0.00047 -0.00143
Mg3 -0.00012 0.00047 0.00042
Mg4 0.00005 -0.00229 0.00142
Mg5 -0.07514 -0.00291 -0.00119
Mg6 -0.00205 0.00058 -0.00061
Mg7 0.00025 -0.00068 0.00052
Mg8 -0.00034 -0.00030 0.00096
S1 0.00055 0.00113 -0.00180
S2 -0.00109 -0.00145 0.00011
S3 0.00001 0.00038 0.00030
S4 0.00110 -0.00089 -0.00010
Ca1 0.00212 -0.00060 -0.00184
Ca2 0.00120 -0.00522 0.00414
Ca3 -0.00115 0.00114 0.00058
Ca4 0.00043 -0.00501 -0.00292
Ca5 0.00326 -0.00063 -0.01198
Ca6 -0.00447 -0.00028 -0.00171
Ca7 0.00159 0.00713 -0.00831
Ca8 0.00119 0.00040 0.00018
Ca9 0.00031 0.00233 0.00000
Ca10 0.00354 0.00116 0.01329

Mg5 moved by -0.01500 0.00000 0.00000
H1 0.00049 -0.00079 -0.00015
H2 0.00154 0.00041 -0.00011
H3 0.00406 0.00001 0.00132
H4 -0.00050 -0.00074 -0.00061
H5 -0.00851 0.00018 0.00008
H6 0.00084 -0.00026 -0.00005
H7 -0.00082 -0.00009 0.00100
H8 -0.00523 0.00063 -0.00021
H9 0.00006 0.00026 0.00074
H10 -0.01916 0.00541 0.00388
H11 0.00181 -0.00012 -0.00050
H12 0.00033 0.00035 0.00163
H13 -0.00015 0.00077 0.00035
H14 0.00441 0.00281 0.00592
H15 0.00008 0.00047 0.00055
H16 -0.00015 0.00120 -0.00044
H17 -0.00816 -0.00011 0.00165
H18 -0.00001 -0.00036 -0.00076
H19 0.00496 -0.00003 -0.00024
H20 -0.00123 0.00008 0.00034
H21 0.00054 -0.00064 -0.00116
H22 -0.01888 -0.00505 -0.00438
H23 -0.00017 0.00096 0.00034
H24 -0.00576 -0.00026 0.00069
H25 0.00028 0.00050 0.00065
H26 -0.00025 0.00044 0.00256
H27 -0.00027 0.00164 0.00002
H28 0.00471 -0.00272 -0.00362
Mg1 -0.02189 -0.00046 -0.00041
Mg2 -0.00318 0.00058 -0.00172
Mg3 0.00054 0.00049 0.00040
Mg4 -0.00024 -0.00232 0.00170
Mg5 0.07506 -0.00164 0.00003
Mg6 0.00315 -0.00057 -0.00043
Mg7 -0.00043 -0.00067 0.00049
Mg8 -0.00013 -0.00004 0.00072
S1 -0.00053 0.00174 0.00038
S2 -0.00031 -0.00171 0.00008
S3 0.00050 -0.00023 -0.00209
S4 0.00049 -0.00068 -0.00001
Ca1 -0.00281 -0.00063 -0.00152
Ca2 -0.00195 0.00738 -0.00905
Ca3 0.00025 0.00006 0.00014
Ca4 -0.00016 0.00230 0.00005
Ca5 -0.00412 0.00057 0.01294
Ca6 0.00442 -0.00026 -0.00226
Ca7 -0.00093 -0.00457 0.00466
Ca8 -0.00036 0.00121 0.00057
Ca9 -0.00012 -0.00488 -0.00302
Ca10 -0.00212 -0.00061 -0.01107

Mg5 moved by 0.00302 0.01469 -0.00001
H1 0.00166 -0.00283 0.00076
H2 -0.00026 0.00064 0.00078
H3 -0.00071 0.00132 0.00240
H4 0.00059 -0.00073 0.00024
H5 0.00192 0.01415 -0.01409
H6 -0.00023 -0.00138 0.00010
H7 -0.00118 -0.00298 0.00006
H8 0.00112 -0.00105 -0.00795
H9 -0.00015 -0.00062 0.00122
H10 -0.00113 0.00949 -0.00147
H11 -0.00056 -0.00030 -0.00103
H12 0.00032 -0.00076 0.00111
H13 0.00048 0.00166 0.00069
H14 -0.00380 0.00147 -0.00063
H15 0.00026 -0.00133 0.00115
H16 -0.00182 -0.00387 0.00074
H17 0.00184 0.01642 -0.01536
H18 -0.00059 -0.00056 -0.00033
H19 -0.00083 0.00227 -0.00224
H20 0.00011 -0.00490 0.00184
H21 0.00108 -0.00124 -0.00098
H22 0.00956 0.01176 0.00069
H23 0.00044 0.00119 -0.00041
H24 0.00100 0.01435 0.00386
H25 -0.00012 0.00037 -0.00063
H26 -0.00030 -0.00285 0.00168
H27 -0.00057 0.00216 0.00103
H28 0.00226 0.00284 0.00140
Mg1 0.00400 -0.00709 -0.00516
Mg2 -0.00006 0.00318 -0.00166
Mg3 0.00022 0.00136 0.00099
Mg4 -0.00003 -0.00160 0.00148
Mg5 -0.01616 -0.07400 0.03312
Mg6 0.00032 0.01081 0.00146
Mg7 -0.00011 0.00013 0.00036
Mg8 -0.00030 0.00120 0.00212
S1 -0.00018 0.00200 -0.00198
S2 -0.00050 -0.00282 0.00068
S3 0.00055 0.00072 -0.00235
S4 0.00060 -0.00233 0.00137
Ca1 0.00024 -0.00189 0.00031
Ca2 -0.00602 0.00508 -0.00643
Ca3 -0.00030 0.00565 -0.00541
Ca4 -0.00539 0.00465 0.00138
Ca5 0.00004 -0.00491 0.00160
Ca6 -0.00094 -0.00643 0.00455
Ca7 0.00614 0.00773 -0.00835
Ca8 0.00029 0.00046 -0.00110
Ca9 0.00557 0.00755 0.00128
Ca10 0.00166 -0.00413 0.00715

Mg5 moved by -0.00302 -0.01469 0.00001
H1 -0.00144 0.00352 -0.00150
H2 0.00018 0.00037 -0.00095
H3 0.00071 -0.00129 0.00010
H4 -0.00090 -0.00069 -0.00122
H5 -0.00181 -0.01372 0.01435
H6 -0.00002 0.00122 0.00006
H7 0.00034 0.00121 0.00067
H8 -0.00127 0.00237 0.00792
H9 -0.00023 0.00124 -0.00004
H10 0.00165 -0.00956 0.00091
H11 0.00006 0.00014 0.00055
H12 -0.00007 0.00178 0.00205
H13 -0.00048 0.00014 -0.00068
H14 0.00381 -0.00152 0.00280
H15 0.00042 0.00203 0.00025
H16 0.00148 0.00407 -0.00118
H17 -0.00149 -0.01634 0.01724
H18 0.00072 -0.00032 -0.00148
H19 0.00120 -0.00215 0.00188
H20 -0.00015 0.00428 -0.00094
H21 -0.00040 0.00188 -0.00085
H22 -0.00943 -0.01158 -0.00106
H23 -0.00090 0.00118 0.00139
H24 -0.00130 -0.01623 -0.00350
H25 0.00101 0.00027 0.00154
H26 0.00022 0.00335 0.00354
H27 0.00019 0.00089 -0.00028
H28 -0.00181 -0.00274 0.00127
Mg1 -0.00451 0.00614 0.00415
Mg2 -0.00078 -0.00310 -0.00149
Mg3 0.00021 -0.00038 -0.00019
Mg4 -0.00016 -0.00302 0.00166
Mg5 0.01531 0.07262 -0.03140
Mg6 0.00077 -0.01065 -0.00239
Mg7 -0.00007 -0.00148 0.00065
Mg8 -0.00016 -0.00154 -0.00039
S1 0.00021 0.00085 0.00055
S2 -0.00091 -0.00034 -0.00049
S3 -0.00004 -0.00059 0.00053
S4 0.00099 0.00077 -0.00149
Ca1 -0.00094 0.00064 -0.00361
Ca2 0.00522 -0.00304 0.00149
Ca3 -0.00058 -0.00449 0.00629
Ca4 0.00573 -0.00733 -0.00430
Ca5 -0.00085 0.00475 -0.00083
Ca6 0.00091 0.00592 -0.00854
Ca7 -0.00539 -0.00523 0.00461
Ca8 0.00053 0.00120 0.00186
Ca9 -0.00547 -0.01008 -0.00439
Ca10 -0.00026 0.00456 -0.00508

Mg5 moved by 0.00279 0.00334 0.01436
H1 0.00006 0.00029 0.00142
H2 -0.00032 -0.00013 0.00238
H3 -0.00067 0.00081 0.00344
H4 -0.00107 0.00038 -0.00255
H5 0.00122 -0.01121 0.03750
H6 -0.00027 -0.00034 0.00160
H7 -0.00134 -0.00237 0.00076
H8 0.00131 -0.00787 -0.00576
H9 -0.00046 0.00009 0.00028
H10 0.00065 -0.00039 0.00863
H11 -0.00060 -0.00075 -0.00075
H12 0.00008 0.00025 0.00076
H13 -0.00099 0.00134 -0.00194
H14 -0.00510 -0.00088 -0.00014
H15 0.00048 -0.00106 0.00018
H16 -0.00024 -0.00041 0.00189
H17 0.00168 -0.00910 0.02834
H18 0.00104 0.00051 -0.00306
H19 -0.00070 0.00110 0.00001
H20 0.00025 0.00065 0.00306
H21 0.00089 -0.00088 0.00009
H22 0.00676 0.00194 0.01036
H23 0.00070 0.00067 -0.00187
H24 0.00095 0.00685 0.01309
H25 -0.00032 -0.00017 -0.00215
H26 0.00000 -0.00136 0.00126
H27 0.00076 0.00185 -0.00157
H28 0.00398 0.00016 0.00198
Mg1 0.00377 -0.00585 -0.00756
Mg2 0.00032 0.00149 -0.00256
Mg3 0.00011 0.00017 0.00297
Mg4 -0.00028 -0.00166 0.00410
Mg5 -0.01499 0.01431 -0.12805
Mg6 0.00015 0.00786 -0.00452
Mg7 0.00002 -0.00093 0.00247
Mg8 0.00000 0.00129 0.00533
S1 -0.00060 0.00087 -0.00612
S2 -0.00051 -0.00132 -0.00201
S3 0.00089 -0.00068 -0.00491
S4 0.00061 0.00027 -0.00336
Ca1 -0.00003 -0.00068 0.00183
Ca2 0.00476 -0.00379 -0.00228
Ca3 -0.00036 -0.00401 0.00176
Ca4 -0.00330 0.00283 -0.00162
Ca5 -0.01160 0.00108 0.01196
Ca6 -0.00063 0.00387 0.02310
Ca7 -0.00421 -0.00082 -0.00371
Ca8 0.00035 -0.00015 -0.00046
Ca9 0.00364 0.00375 -0.00091
Ca10 0.01313 0.00214 0.01735

Mg5 moved by -0.00279 -0.00334 -0.01436
H1 0.00020 0.00035 -0.00215
H2 0.00023 0.00117 -0.00258
H3 0.00067 -0.00080 -0.00094
H4 0.00076 -0.00178 0.00158
H5 -0.00127 0.01047 -0.03552
H6 0.00002 0.00017 -0.00145
H7 0.00051 0.00058 -0.00001
H8 -0.00145 0.00897 0.00585
H9 0.00008 0.00053 0.00092
H10 -0.00002 0.00030 -0.00918
H11 0.00009 0.00057 0.00028
H12 0.00016 0.00078 0.00239
H13 0.00099 0.00044 0.00197
H14 0.00518 0.00091 0.00228
H15 0.00020 0.00174 0.00124
H16 -0.00014 0.00054 -0.00230
H17 -0.00123 0.00998 -0.02696
H18 -0.00091 -0.00138 0.00126
H19 0.00106 -0.00097 -0.00038
H20 -0.00030 -0.00118 -0.00221
H21 -0.00022 0.00150 -0.00191
H22 -0.00700 -0.00185 -0.01081
H23 -0.00115 0.00169 0.00285
H24 -0.00125 -0.00837 -0.01241
H25 0.00121 0.00080 0.00307
H26 -0.00008 0.00187 0.00395
H27 -0.00114 0.00118 0.00232
H28 -0.00357 -0.00002 0.00065
Mg1 -0.00428 0.00489 0.00661
Mg2 -0.00117 -0.00137 -0.00060
Mg3 0.00031 0.00080 -0.00217
Mg4 0.00009 -0.00294 -0.00097
Mg5 0.01432 -0.01544 0.12820
Mg6 0.00095 -0.00774 0.00342
Mg7 -0.00019 -0.00043 -0.00146
Mg8 -0.00047 -0.00160 -0.00361
S1 0.00064 0.00201 0.00471
S2 -0.00090 -0.00184 0.00219
S3 -0.00040 0.00084 0.00309
S4 0.00098 -0.00183 0.00323
Ca1 -0.00067 -0.00056 -0.00515
Ca2 -0.00548 0.00588 -0.00258
Ca3 -0.00054 0.00523 -0.00101
Ca4 0.00359 -0.00549 -0.00123
Ca5 0.01058 -0.00124 -0.01096
Ca6 0.00062 -0.00449 -0.02777
Ca7 0.00482 0.00328 0.00012
Ca8 0.00048 0.00178 0.00120
Ca9 -0.00348 -0.00629 -0.00209
Ca10 -0.01143 -0.00165 -0.01489

Mg6 moved by 0.01500 0.00000 0.00000
H1 -0.00378 0.00000 -0.00017
H2 0.00045 0.00197 0.00015
H3 -0.00036 0.00003 0.00125
H4 -0.00058 -0.00076 -0.00053
H5 0.00090 -0.00032 0.00005
H6 -0.00551 -0.00064 -0.00026
H7 0.05284 0.00421 0.00912
H8 0.00844 0.00152 -0.00040
H9 -0.00482 -0.00010 0.00094
H10 0.00018 -0.00255 -0.00020
H11 -0.00427 0.00034 -0.00024
H12 0.00025 0.00055 0.00112
H13 0.00021 0.00077 -0.00020
H14 0.00006 -0.00013 0.00047
H15 0.00852 -0.00074 -0.00053
H16 0.00858 -0.00013 -0.00066
H17 0.00075 -0.00004 0.00130
H18 0.00045 -0.00051 -0.00116
H19 -0.00067 0.00056 -0.00001
H20 0.01064 -0.00063 0.00045
H21 0.03479 -0.00659 -0.00005
H22 -0.00036 0.00266 -0.00014
H23 -0.00069 0.00091 0.00129
H24 -0.00016 -0.00030 0.00075
H25 0.00027 0.00090 -0.00091
H26 0.00003 0.00045 0.00275
H27 -0.00045 0.00154 0.00034
H28 -0.00015 0.00037 0.00151
Mg1 0.00189 -0.00101 -0.00046
Mg2 0.01682 0.00081 -0.00275
Mg3 0.00024 0.00048 0.00042
Mg4 0.00210 -0.00231 0.00240
Mg5 -0.00260 -0.00084 0.00013
Mg6 -0.13022 0.00261 -0.01161
Mg7 -0.00011 -0.00074 0.00076
Mg8 -0.00291 0.00000 0.00093
S1 0.00026 0.00135 -0.00087
S2 -0.00071 -0.00150 -0.00034
S3 0.00003 0.00015 -0.00098
S4 0.00114 -0.00066 0.00016
Ca1 -0.00024 -0.00053 -0.00192
Ca2 0.00057 0.00314 0.00436
Ca3 0.00320 0.01163 0.00693
Ca4 0.00203 -0.00219 -0.00068
Ca5 0.00000 0.00326 -0.00147
Ca6 -0.00017 -0.00047 -0.00143
Ca7 0.00155 -0.00017 -0.00741
Ca8 0.00360 -0.01051 -0.00427
Ca9 -0.00310 -0.00171 -0.00111
Ca10 0.00109 -0.00412 0.00322

Mg6 moved by -0.01500 0.00000 0.00000
H1 0.00403 0.00067 -0.00057
H2 -0.00056 -0.00095 -0.00032
H3 0.00035 0.00000 0.00128
H4 0.00027 -0.00064 -0.00044
H5 -0.00085 0.00070 -0.00010
H6 0.00524 0.00046 0.00040
H7 -0.04959 -0.00548 -0.00754
H8 -0.00858 0.00003 0.00035
H9 0.00446 0.00073 0.00027
H10 0.00025 0.00257 -0.00032
H11 0.00379 -0.00052 -0.00026
H12 -0.00002 0.00047 0.00203
H13 -0.00021 0.00102 0.00022
H14 -0.00010 0.00012 0.00168
H15 -0.00780 0.00130 0.00165
H16 -0.00894 0.00016 0.00027
H17 -0.00037 -0.00009 0.00133
H18 -0.00032 -0.00036 -0.00065
H19 0.00104 -0.00042 -0.00038
H20 -0.01072 0.00013 0.00075
H21 -0.03735 0.00805 -0.00201
H22 -0.00010 -0.00258 -0.00030
H23 0.00021 0.00146 -0.00032
H24 -0.00016 -0.00028 0.00054
H25 0.00064 -0.00026 0.00182
H26 -0.00010 0.00007 0.00247
H27 0.00007 0.00151 0.00042
H28 0.00060 -0.00023 0.00116
Mg1 -0.00238 -0.00001 -0.00058
Mg2 -0.01768 -0.00057 -0.00035
Mg3 0.00019 0.00049 0.00038
Mg4 -0.00229 -0.00229 0.00074
Mg5 0.00260 -0.00146 0.00009
Mg6 0.13040 -0.00426 0.00996
Mg7 -0.00006 -0.00061 0.00025
Mg8 0.00245 -0.00035 0.00071
S1 -0.00022 0.00152 -0.00056
S2 -0.00071 -0.00166 0.00054
S3 0.00047 -0.00001 -0.00084
S4 0.00046 -0.00091 -0.00026
Ca1 -0.00046 -0.00073 -0.00138
Ca2 -0.00131 -0.00110 -0.00933
Ca3 -0.00405 -0.01033 -0.00611
Ca4 -0.00171 -0.00045 -0.00217
Ca5 -0.00083 -0.00344 0.00235
Ca6 0.00012 -0.00007 -0.00264
Ca7 -0.00090 0.00261 0.00371
Ca8 -0.00282 0.01227 0.00505
Ca9 0.00325 -0.00081 -0.00186
Ca10 0.00029 0.00455 -0.00108

Mg6 moved by 0.00302 0.01469 -0.00001
H1 -0.00083 0.00069 -0.00025
H2 0.00221 -0.00102 0.00117
H3 -0.00008 0.00029 0.00022
H4 -0.00019 -0.00227 -0.00088
H5 -0.00049 -0.00437 -0.00032
H6 -0.00063 0.00050 0.00086
H7 0.01437 0.00645 0.00425
H8 0.00268 0.02757 -0.00914
H9 -0.00086 0.00126 -0.00009
H10 -0.00259 -0.00361 -0.00144
H11 -0.00144 0.00163 -0.00080
H12 0.00017 0.00090 0.00190
H13 0.00001 0.00113 -0.00014
H14 -0.00020 -0.00141 0.00078
H15 0.00059 0.01359 0.01203
H16 0.00129 0.00793 -0.00196
H17 0.00029 0.00011 0.00006
H18 0.00010 -0.00248 -0.00228
H19 0.00024 -0.00199 0.00027
H20 0.00194 0.00846 0.00168
H21 0.00078 0.00779 0.00005
H22 0.00259 -0.00253 -0.00132
H23 -0.00123 0.00245 0.00187
H24 -0.00088 -0.00203 0.00139
H25 0.00128 0.00159 0.00134
H26 0.00008 0.00050 0.00318
H27 -0.00022 0.00175 0.00044
H28 0.00044 -0.00105 0.00124
Mg1 -0.00029 0.00359 0.00075
Mg2 0.00235 -0.00173 -0.00125
Mg3 0.00013 0.00165 0.00020
Mg4 0.00032 -0.00427 0.00204
Mg5 0.00005 0.00943 0.00550
Mg6 -0.02254 -0.09440 -0.01005
Mg7 0.00002 0.00066 0.00143
Mg8 -0.00065 -0.00641 -0.00047
S1 0.00001 -0.00026 0.00117
S2 0.00031 -0.00116 -0.00178
S3 0.00026 -0.00095 0.00000
S4 -0.00016 -0.00043 -0.00222
Ca1 -0.00038 -0.00065 -0.00219
Ca2 0.00185 -0.00019 0.00216
Ca3 0.01143 0.01208 0.00921
Ca4 0.00087 -0.00103 -0.00315
Ca5 0.00428 0.00586 -0.00340
Ca6 -0.00007 0.00018 -0.00246
Ca7 -0.00111 -0.00060 0.00043
Ca8 -0.01096 0.00959 0.00586
Ca9 -0.00096 0.00322 -0.01361
Ca10 -0.00417 0.00400 -0.00227

Mg6 moved by -0.00302 -0.01469 0.00001
H1 0.00108 -0.00002 -0.00049
H2 -0.00229 0.00204 -0.00135
H3 0.00008 -0.00028 0.00232
H4 -0.00013 0.00086 -0.00010
H5 0.00053 0.00471 0.00026
H6 0.00038 -0.00068 -0.00073
H7 -0.01532 -0.00842 -0.00350
H8 -0.00288 -0.02859 0.01043
H9 0.00049 -0.00063 0.00129
H10 0.00310 0.00368 0.00094
H11 0.00095 -0.00183 0.00031
H12 0.00007 0.00013 0.00125
H13 -0.00001 0.00066 0.00016
H14 0.00016 0.00140 0.00137
H15 0.00004 -0.01271 -0.01019
H16 -0.00145 -0.00616 0.00132
H17 0.00009 -0.00024 0.00259
H18 0.00003 0.00163 0.00047
H19 0.00014 0.00213 -0.00068
H20 -0.00199 -0.00892 -0.00056
H21 0.00025 -0.00725 -0.00185
H22 -0.00311 0.00261 0.00089
H23 0.00076 -0.00009 -0.00089
H24 0.00056 0.00145 -0.00009
H25 -0.00038 -0.00097 -0.00042
H26 -0.00015 0.00004 0.00203
H27 -0.00016 0.00129 0.00032
H28 0.00001 0.00119 0.00144
Mg1 -0.00022 -0.00463 -0.00181
Mg2 -0.00320 0.00188 -0.00190
Mg3 0.00029 -0.00068 0.00061
Mg4 -0.00051 -0.00034 0.00109
Mg5 -0.00003 -0.01193 -0.00532
Mg6 0.02319 0.09479 0.00710
Mg7 -0.00020 -0.00201 -0.00042
Mg8 0.00020 0.00609 0.00209
S1 0.00003 0.00312 -0.00259
S2 -0.00172 -0.00200 0.00198
S3 0.00024 0.00109 -0.00181
S4 0.00175 -0.00113 0.00211
Ca1 -0.00031 -0.00061 -0.00111
Ca2 -0.00259 0.00232 -0.00707
Ca3 -0.01211 -0.01067 -0.00827
Ca4 -0.00055 -0.00164 0.00029
Ca5 -0.00509 -0.00605 0.00431
Ca6 0.00002 -0.00073 -0.00164
Ca7 0.00175 0.00312 -0.00403
Ca8 0.01163 -0.00788 -0.00502
Ca9 0.00108 -0.00565 0.01047
Ca10 0.00554 -0.00351 0.00442

Mg6 moved by 0.00279 0.00334 0.01436
H1 -0.00126 0.00000 0.00060
H2 -0.00018 0.00094 0.00107
H3 -0.00015 -0.00064 0.00108
H4 -0.00032 -0.00100 -0.00106
H5 0.00007 0.00029 0.00093
H6 -0.00087 0.00031 0.00143
H7 0.01851 0.00383 0.00947
H8 0.00127 -0.00193 0.00990
H9 -0.00118 0.00048 0.00111
H10 -0.00022 -0.00205 0.00138
H11 -0.00138 0.00045 0.00044
H12 -0.00106 0.00177 -0.00041
H13 -0.00018 0.00058 -0.00156
H14 -0.00039 0.00034 0.00051
H15 0.00002 0.01057 0.02723
H16 0.00130 0.00310 0.00913
H17 0.00032 -0.00288 -0.00028
H18 0.00011 -0.00245 -0.00110
H19 0.00009 -0.00029 0.00073
H20 0.00122 0.00358 0.03130
H21 0.00762 0.00118 0.00648
H22 0.00033 -0.00105 0.00136
H23 0.00146 0.00246 -0.00129
H24 -0.00001 -0.00052 0.00106
H25 -0.00135 0.00135 -0.00141
H26 0.00140 0.00132 0.00013
H27 -0.00008 0.00116 -0.00107
H28 0.00034 -0.00018 0.00095
Mg1 0.00024 0.00026 -0.00096
Mg2 0.00380 0.00029 -0.00258
Mg3 -0.00001 0.00088 0.00181
Mg4 -0.00016 -0.00134 0.00255
Mg5 -0.00044 0.00318 -0.00304
Mg6 -0.03335 -0.02806 -0.11920
Mg7 0.00017 0.00014 0.00323
Mg8 -0.00027 -0.00112 0.01924
S1 -0.00022 0.00176 -0.00241
S2 0.00124 -0.00262 -0.00482
S3 0.00046 0.00040 -0.00255
S4 -0.00116 -0.00189 -0.00606
Ca1 -0.00022 -0.00087 0.00005
Ca2 0.00775 0.00446 0.00636
Ca3 0.00924 0.01168 0.00341
Ca4 0.00043 -0.00186 -0.00177
Ca5 -0.00120 -0.00071 -0.00028
Ca6 -0.00017 0.00001 0.00043
Ca7 -0.00664 0.00382 0.00456
Ca8 -0.00676 0.00685 -0.00207
Ca9 0.00010 -0.01344 0.00459
Ca10 0.00172 -0.00257 0.00140

Mg6 moved by -0.00279 -0.00334 -0.01436
H1 0.00152 0.00065 -0.00133
H2 0.00009 0.00009 -0.00126
H3 0.00015 0.00066 0.00144
H4 0.00000 -0.00040 0.00008
H5 -0.00002 0.00007 -0.00098
H6 0.00062 -0.00049 -0.00130
H7 -0.01917 -0.00561 -0.00893
H8 -0.00144 0.00331 -0.00995
H9 0.00081 0.00015 0.00010
H10 0.00067 0.00206 -0.00191
H11 0.00088 -0.00063 -0.00091
H12 0.00130 -0.00075 0.00356
H13 0.00018 0.00121 0.00158
H14 0.00036 -0.00035 0.00162
H15 0.00051 -0.00860 -0.02368
H16 -0.00170 -0.00310 -0.00949
H17 0.00006 0.00278 0.00293
H18 0.00002 0.00159 -0.00070
H19 0.00028 0.00043 -0.00112
H20 -0.00119 -0.00426 -0.03355
H21 -0.00669 -0.00059 -0.00822
H22 -0.00080 0.00109 -0.00182
H23 -0.00191 -0.00007 0.00226
H24 -0.00031 -0.00006 0.00023
H25 0.00222 -0.00069 0.00229
H26 -0.00147 -0.00080 0.00509
H27 -0.00031 0.00188 0.00183
H28 0.00011 0.00032 0.00171
Mg1 -0.00074 -0.00128 -0.00007
Mg2 -0.00466 -0.00016 -0.00056
Mg3 0.00043 0.00009 -0.00101
Mg4 -0.00002 -0.00325 0.00057
Mg5 0.00045 -0.00556 0.00328
Mg6 0.03408 0.02660 0.11921
Mg7 -0.00035 -0.00149 -0.00223
Mg8 -0.00024 0.00088 -0.01714
S1 0.00026 0.00111 0.00098
S2 -0.00265 -0.00054 0.00502
S3 0.00004 -0.00025 0.00073
S4 0.00275 0.00031 0.00594
Ca1 -0.00048 -0.00039 -0.00333
Ca2 -0.00856 -0.00241 -0.01140
Ca3 -0.01001 -0.01033 -0.00264
Ca4 -0.00012 -0.00080 -0.00108
Ca5 0.00038 0.00060 0.00111
Ca6 0.00012 -0.00057 -0.00450
Ca7 0.00732 -0.00133 -0.00824
Ca8 0.00757 -0.00519 0.00277
Ca9 0.00004 0.01105 -0.00767
Ca10 -0.00035 0.00305 0.00068

Mg7 moved by 0.01500 0.00000 0.00000
H1 -0.00007 0.00045 0.00004
H2 0.00025 0.00039 -0.00031
H3 0.00027 -0.00051 0.00222
H4 -0.00293 -0.00069 -0.00048
H5 0.00023 0.00019 0.00034
H6 -0.00008 -0.00005 0.00056
H7 -0.00064 -0.00067 0.00040
H8 0.00007 0.00044 0.00041
H9 -0.00182 0.00037 0.00073
H10 0.00063 -0.00018 -0.00035
H11 -0.00044 0.00031 -0.00075
H12 0.00748 0.00041 0.00164
H13 0.00183 -0.00007 -0.00052
H14 0.00047 -0.00073 0.00022
H15 0.00179 0.00034 0.00063
H16 -0.00001 0.00013 -0.00044
H17 0.00005 0.00033 0.00071
H18 0.00771 -0.00052 -0.00035
H19 0.00030 -0.00001 -0.00057
H20 -0.00011 -0.00020 0.00000
H21 0.00056 0.00028 -0.00086
H22 -0.00063 0.00014 -0.00006
H23 0.00131 -0.00055 -0.00030
H24 -0.00047 -0.00021 0.00067
H25 -0.00142 0.00200 0.00100
H26 -0.00264 0.00031 0.00258
H27 -0.00304 0.00273 0.00095
H28 0.00038 0.00047 0.00217
Mg1 -0.00090 -0.00022 -0.00069
Mg2 -0.00046 -0.00025 -0.00174
Mg3 0.01919 0.00052 0.00047
Mg4 0.00675 -0.00424 0.00220
Mg5 0.00034 -0.00126 0.00017
Mg6 0.00052 0.00014 -0.00027
Mg7 -0.08406 0.00036 0.00291
Mg8 -0.00741 0.00093 0.00051
S1 0.01302 0.01104 -0.00132
S2 0.01289 0.00820 -0.00045
S3 0.01283 -0.00979 -0.00076
S4 0.01291 -0.01009 0.00022
Ca1 -0.00665 0.00209 -0.00230
Ca2 -0.00568 0.00113 -0.00241
Ca3 0.00184 -0.00191 -0.00821
Ca4 0.00172 -0.00253 -0.00887
Ca5 -0.00538 0.00037 0.00073
Ca6 0.00576 -0.00218 -0.00117
Ca7 0.00561 0.00086 -0.00206
Ca8 0.00145 0.00212 0.00635
Ca9 0.00163 0.00004 0.00575
Ca10 0.00506 -0.00023 0.00067

Mg7 moved by -0.01500 0.00000 0.00000
H1 0.00033 0.00021 -0.00078
H2 -0.00035 0.00064 0.00014
H3 -0.00027 0.00054 0.00030
H4 0.00262 -0.00071 -0.00047
H5 -0.00018 0.00018 -0.00039
H6 -0.00018 -0.00012 -0.00041
H7 -0.00018 -0.00111 0.00035
H8 -0.00025 0.00081 -0.00034
H9 0.00144 0.00025 0.00047
H10 -0.00019 0.00016 -0.00016
H11 -0.00006 -0.00049 0.00027
H12 -0.00724 0.00060 0.00132
H13 -0.00184 0.00188 0.00053
H14 -0.00050 0.00072 0.00191
H15 -0.00111 0.00035 0.00079
H16 -0.00036 0.00001 0.00002
H17 0.00032 -0.00044 0.00191
H18 -0.00758 -0.00035 -0.00119
H19 0.00006 0.00015 0.00019
H20 0.00006 -0.00034 0.00083
H21 0.00011 0.00035 -0.00097
H22 0.00015 -0.00010 -0.00039
H23 -0.00177 0.00292 0.00129
H24 0.00015 -0.00038 0.00063
H25 0.00232 -0.00134 -0.00008
H26 0.00257 0.00022 0.00262
H27 0.00266 0.00029 -0.00019
H28 0.00007 -0.00034 0.00048
Mg1 0.00041 -0.00080 -0.00034
Mg2 -0.00039 0.00038 -0.00141
Mg3 -0.01880 0.00045 0.00034
Mg4 -0.00694 -0.00035 0.00097
Mg5 -0.00034 -0.00108 0.00004
Mg6 0.00058 -0.00009 -0.00076
Mg7 0.08392 -0.00170 -0.00205
Mg8 0.00695 -0.00123 0.00116
S1 -0.01211 -0.00724 -0.00017
S2 -0.01518 -0.01236 0.00075
S3 -0.01321 0.01091 -0.00110
S4 -0.01045 0.00759 -0.00027
Ca1 0.00594 -0.00339 -0.00098
Ca2 0.00495 0.00101 -0.00249
Ca3 -0.00276 0.00305 0.00886
Ca4 -0.00138 -0.00009 0.00609
Ca5 0.00454 -0.00056 0.00014
Ca6 -0.00579 0.00164 -0.00292
Ca7 -0.00496 0.00159 -0.00156
Ca8 -0.00060 -0.00051 -0.00569
Ca9 -0.00151 -0.00250 -0.00867
Ca10 -0.00366 0.00073 0.00143

Mg7 moved by 0.00302 0.01469 -0.00001
H1 0.00014 0.00096 -0.00105
H2 0.00001 0.00124 -0.00026
H3 0.00015 -0.00199 0.00226
H4 -0.00072 0.00238 -0.00015
H5 0.00019 0.00085 0.00076
H6 0.00006 0.00031 0.00093
H7 -0.00037 -0.00132 0.00017
H8 -0.00001 -0.00069 0.00077
H9 -0.00037 -0.00020 -0.00148
H10 0.00028 -0.00071 0.00053
H11 -0.00036 -0.00148 0.00038
H12 0.00151 0.00951 0.00062
H13 0.00059 -0.00274 0.00014
H14 0.00020 -0.00101 -0.00034
H15 0.00052 -0.00066 -0.00142
H16 -0.00011 0.00071 -0.00112
H17 0.00005 -0.00168 0.00165
H18 0.00159 0.00772 -0.00094
H19 0.00008 0.00080 0.00068
H20 -0.00024 0.00011 0.00105
H21 0.00032 0.00013 -0.00113
H22 -0.00029 -0.00063 0.00059
H23 0.00012 -0.00231 0.00023
H24 -0.00022 -0.00012 -0.00017
H25 0.00004 -0.00298 0.00072
H26 -0.00060 0.00364 0.00258
H27 -0.00103 -0.00255 0.00098
H28 0.00017 -0.00078 0.00027
Mg1 -0.00038 0.00022 -0.00067
Mg2 -0.00040 0.00116 -0.00160
Mg3 0.00408 -0.01653 0.00169
Mg4 0.00148 0.00632 0.00564
Mg5 0.00006 -0.00038 -0.00033
Mg6 0.00048 0.00139 0.00006
Mg7 -0.01592 -0.09515 0.00697
Mg8 -0.00196 0.01318 0.00401
S1 0.01258 0.01818 -0.00185
S2 0.01258 0.01563 -0.00101
S3 -0.00842 0.01389 -0.00191
S4 -0.00586 0.01089 -0.00114
Ca1 -0.00177 0.01210 0.00177
Ca2 -0.00160 0.00689 -0.01283
Ca3 -0.00198 -0.00250 0.00410
Ca4 -0.00103 -0.00445 0.00196
Ca5 -0.00136 0.00617 -0.01112
Ca6 0.00129 0.00715 0.00199
Ca7 0.00155 0.00300 -0.00801
Ca8 0.00154 -0.00152 0.00539
Ca9 0.00181 -0.00368 0.00473
Ca10 0.00153 0.00154 -0.00508

Mg7 moved by -0.00302 -0.01469 0.00001
H1 0.00011 -0.00031 0.00032
H2 -0.00011 -0.00021 0.00009
H3 -0.00016 0.00202 0.00025
H4 0.00040 -0.00378 -0.00080
H5 -0.00013 -0.00047 -0.00080
H6 -0.00031 -0.00049 -0.00079
H7 -0.00045 -0.00046 0.00058
H8 -0.00018 0.00194 -0.00070
H9 0.00001 0.00082 0.00269
H10 0.00016 0.00070 -0.00104
H11 -0.00014 0.00131 -0.00086
H12 -0.00127 -0.00848 0.00233
H13 -0.00060 0.00454 -0.00013
H14 -0.00024 0.00099 0.00247
H15 0.00016 0.00138 0.00287
H16 -0.00026 -0.00057 0.00071
H17 0.00032 0.00156 0.00097
H18 -0.00146 -0.00857 -0.00060
H19 0.00028 -0.00065 -0.00106
H20 0.00019 -0.00064 -0.00022
H21 0.00035 0.00050 -0.00069
H22 -0.00018 0.00068 -0.00104
H23 -0.00058 0.00467 0.00075
H24 -0.00010 -0.00046 0.00147
H25 0.00085 0.00363 0.00019
H26 0.00053 -0.00313 0.00261
H27 0.00065 0.00558 -0.00021
H28 0.00029 0.00091 0.00239
Mg1 -0.00011 -0.00124 -0.00036
Mg2 -0.00045 -0.00103 -0.00155
Mg3 -0.00365 0.01750 -0.00089
Mg4 -0.00169 -0.01096 -0.00247
Mg5 -0.00006 -0.00196 0.00054
Mg6 0.00062 -0.00135 -0.00111
Mg7 0.01593 0.09387 -0.00617
Mg8 0.00153 -0.01372 -0.00235
S1 -0.01126 -0.01414 0.00033
S2 -0.01541 -0.02013 0.00139
S3 0.00837 -0.01330 0.00006
S4 0.00794 -0.01284 0.00107
Ca1 0.00104 -0.01318 -0.00502
Ca2 0.00089 -0.00488 0.00811
Ca3 0.00105 0.00372 -0.00332
Ca4 0.00138 0.00178 -0.00484
Ca5 0.00050 -0.00623 0.01178
Ca6 -0.00131 -0.00766 -0.00608
Ca7 -0.00092 -0.00057 0.00439
Ca8 -0.00070 0.00318 -0.00469
Ca9 -0.00169 0.00117 -0.00771
Ca10 -0.00013 -0.00102 0.00719

Mg7 moved by 0.00279 0.00334 0.01436
H1 0.00054 0.00009 -0.00208
H2 -0.00012 -0.00157 -0.00331
H3 0.00043 -0.00029 0.00169
H4 -0.00072 0.00009 0.00038
H5 0.00176 0.00149 -0.00120
H6 0.00134 0.00112 -0.00117
H7 0.00020 -0.00161 -0.00045
H8 0.00029 0.00062 -0.00001
H9 -0.00039 -0.00032 0.00138
H10 0.00022 0.00036 -0.00116
H11 -0.00058 0.00010 -0.00009
H12 0.00162 0.00323 0.01979
H13 0.00021 0.00060 0.00040
H14 -0.00016 -0.00116 0.00073
H15 0.00047 -0.00212 -0.00031
H16 -0.00017 -0.00119 -0.00319
H17 -0.00012 0.00000 0.00135
H18 0.00119 0.00148 0.02475
H19 -0.00152 0.00110 -0.00184
H20 -0.00156 0.00088 -0.00114
H21 -0.00016 -0.00016 -0.00212
H22 -0.00024 0.00045 -0.00068
H23 -0.00024 0.00104 0.00115
H24 -0.00019 -0.00129 0.00001
H25 0.00037 0.00006 0.00089
H26 -0.00048 0.00103 0.00332
H27 -0.00049 0.00102 0.00052
H28 0.00050 -0.00094 0.00136
Mg1 -0.00035 0.00062 0.00130
Mg2 -0.00070 0.00020 -0.00031
Mg3 0.00375 -0.00212 -0.00149
Mg4 0.00136 -0.00267 0.00190
Mg5 0.00007 -0.00114 0.00201
Mg6 0.00078 0.00120 0.00212
Mg7 -0.01315 -0.01618 -0.09732
Mg8 -0.00186 0.00532 -0.00069
S1 0.00364 0.00564 0.00762
S2 0.00378 0.00299 0.00761
S3 0.00112 0.00059 0.00728
S4 0.00164 -0.00033 0.00825
Ca1 -0.00164 0.00535 -0.00225
Ca2 -0.00144 -0.00938 0.00014
Ca3 -0.00970 0.00574 0.00640
Ca4 -0.00755 0.00245 0.00499
Ca5 -0.00128 -0.01050 0.00316
Ca6 0.00120 0.00114 -0.00077
Ca7 0.00106 0.00030 -0.00363
Ca8 0.00780 0.00477 0.00908
Ca9 0.00815 0.00276 0.00763
Ca10 0.00133 -0.00087 -0.00197

Mg7 moved by -0.00279 -0.00334 -0.01436
H1 -0.00028 0.00056 0.00135
H2 0.00002 0.00259 0.00313
H3 -0.00043 0.00032 0.00083
H4 0.00041 -0.00150 -0.00136
H5 -0.00171 -0.00112 0.00116
H6 -0.00159 -0.00129 0.00131
H7 -0.00102 -0.00016 0.00120
H8 -0.00047 0.00063 0.00009
H9 0.00002 0.00094 -0.00018
H10 0.00023 -0.00038 0.00064
H11 0.00008 -0.00027 -0.00040
H12 -0.00136 -0.00220 -0.01447
H13 -0.00021 0.00119 -0.00038
H14 0.00012 0.00114 0.00141
H15 0.00021 0.00288 0.00175
H16 -0.00020 0.00133 0.00277
H17 0.00050 -0.00012 0.00128
H18 -0.00104 -0.00227 -0.02928
H19 0.00189 -0.00097 0.00146
H20 0.00151 -0.00141 0.00197
H21 0.00083 0.00079 0.00030
H22 -0.00023 -0.00041 0.00023
H23 -0.00022 0.00133 -0.00017
H24 -0.00013 0.00070 0.00129
H25 0.00052 0.00059 0.00001
H26 0.00040 -0.00051 0.00190
H27 0.00010 0.00201 0.00024
H28 -0.00005 0.00106 0.00130
Mg1 -0.00014 -0.00163 -0.00233
Mg2 -0.00015 -0.00008 -0.00283
Mg3 -0.00333 0.00309 0.00230
Mg4 -0.00155 -0.00194 0.00127
Mg5 -0.00008 -0.00119 -0.00181
Mg6 0.00032 -0.00117 -0.00318
Mg7 0.01282 0.01466 0.09882
Mg8 0.00140 -0.00570 0.00244
S1 -0.00369 -0.00286 -0.00907
S2 -0.00507 -0.00603 -0.00739
S3 -0.00040 -0.00066 -0.00908
S4 -0.00024 -0.00105 -0.00837
Ca1 0.00094 -0.00655 -0.00108
Ca2 0.00070 0.01137 -0.00499
Ca3 0.00889 -0.00457 -0.00577
Ca4 0.00780 -0.00508 -0.00774
Ca5 0.00045 0.01044 -0.00234
Ca6 -0.00124 -0.00167 -0.00332
Ca7 -0.00041 0.00216 -0.00001
Ca8 -0.00705 -0.00317 -0.00852
Ca9 -0.00791 -0.00520 -0.01043
Ca10 0.00007 0.00136 0.00409

Mg8 moved by 0.01500 0.00000 0.00000
H1 -0.00031 0.00035 -0.00021
H2 -0.00005 0.00047 -0.00024
H3 0.00009 -0.00006 0.00206
H4 -0.00127 -0.00046 -0.00053
H5 0.00049 -0.00007 -0.00001
H6 -0.00042 -0.00005 0.00082
H7 -0.00068 -0.00085 0.00161
H8 0.00257 0.00035 -0.00018
H9 -0.00339 0.00055 0.00056
H10 0.00046 0.00000 -0.00044
H11 -0.00353 -0.00020 -0.00051
H12 0.00183 0.00060 0.00140
H13 0.00597 0.00033 0.00073
H14 0.00062 -0.00023 0.00123
H15 0.00559 -0.00102 0.00425
H16 0.00038 -0.00005 -0.00035
H17 0.00032 0.00003 0.00072
H18 0.00122 -0.00056 -0.00069
H19 -0.00034 0.00009 -0.00023
H20 0.00001 -0.00034 -0.00011
H21 0.00055 0.00040 -0.00105
H22 -0.00039 0.00009 0.00002
H23 0.00349 0.00172 0.00032
H24 -0.00018 -0.00002 0.00024
H25 0.00352 0.00007 0.00033
H26 -0.00246 0.00019 0.00279
H27 -0.00416 0.00160 0.00030
H28 -0.00037 -0.00001 0.00174
Mg1 -0.00020 -0.00026 -0.00087
Mg2 0.00094 -0.00007 -0.00172
Mg3 0.00806 0.00077 0.00085
Mg4 0.02223 -0.00258 0.00140
Mg5 -0.00011 -0.00121 0.00038
Mg6 -0.00213 0.00014 0.00000
Mg7 -0.00727 -0.00099 0.00025
Mg8 -0.05543 -0.00362 -0.00084
S1 0.00280 -0.00070 -0.00047
S2 0.00586 -0.00480 -0.00164
S3 -0.00247 0.00222 -0.00130
S4 0.00827 0.00382 0.00182
Ca1 0.00387 0.00920 -0.01312
Ca2 -0.00545 0.00108 -0.00234
Ca3 0.00066 0.00506 -0.00568
Ca4 0.00001 -0.00253 -0.00275
Ca5 -0.00069 0.00501 0.00348
Ca6 0.00377 -0.00858 0.00812
Ca7 0.00536 0.00132 -0.00198
Ca8 0.00108 -0.00149 0.00447
Ca9 0.00010 -0.00003 -0.00035
Ca10 0.00117 -0.00468 -0.00228

Mg8 moved by -0.01500 0.00000 0.00000
H1 0.00056 0.00030 -0.00052
H2 -0.00005 0.00055 0.00006
H3 -0.00010 0.00009 0.00046
H4 0.00096 -0.00096 -0.00045
H5 -0.00044 0.00043 -0.00003
H6 0.00017 -0.00013 -0.00068
H7 -0.00013 -0.00093 -0.00084
H8 -0.00275 0.00088 0.00024
H9 0.00302 0.00007 0.00065
H10 -0.00002 -0.00002 -0.00008
H11 0.00303 0.00003 0.00001
H12 -0.00159 0.00041 0.00174
H13 -0.00598 0.00167 -0.00118
H14 -0.00067 0.00021 0.00091
H15 -0.00485 0.00146 -0.00231
H16 -0.00075 0.00020 -0.00008
H17 0.00007 -0.00015 0.00190
H18 -0.00109 -0.00030 -0.00112
H19 0.00071 0.00005 -0.00015
H20 -0.00006 -0.00019 0.00094
H21 0.00010 0.00023 -0.00077
H22 -0.00008 -0.00005 -0.00047
H23 -0.00489 0.00012 0.00056
H24 -0.00014 -0.00056 0.00105
H25 -0.00176 0.00010 0.00051
H26 0.00239 0.00034 0.00244
H27 0.00377 0.00145 0.00047
H28 0.00083 0.00014 0.00092
Mg1 -0.00029 -0.00075 -0.00016
Mg2 -0.00178 0.00019 -0.00144
Mg3 -0.00764 0.00019 -0.00002
Mg4 -0.02241 -0.00212 0.00174
Mg5 0.00010 -0.00111 -0.00017
Mg6 0.00322 -0.00010 -0.00095
Mg7 0.00709 -0.00038 0.00073
Mg8 0.05496 0.00349 0.00187
S1 -0.00277 0.00355 -0.00098
S2 -0.00790 0.00221 0.00217
S3 0.00297 -0.00209 -0.00052
S4 -0.00600 -0.00477 -0.00160
Ca1 -0.00460 -0.01059 0.00993
Ca2 0.00471 0.00095 -0.00259
Ca3 -0.00158 -0.00380 0.00637
Ca4 0.00030 -0.00011 -0.00010
Ca5 -0.00015 -0.00515 -0.00265
Ca6 -0.00380 0.00793 -0.01211
Ca7 -0.00471 0.00117 -0.00163
Ca8 -0.00022 0.00315 -0.00378
Ca9 0.00004 -0.00245 -0.00265
Ca10 0.00022 0.00516 0.00437

Mg8 moved by 0.00302 0.01469 -0.00001
H1 -0.00013 0.00025 -0.00004
H2 -0.00001 -0.00050 0.00019
H3 -0.00061 0.00150 0.00134
H4 -0.00025 -0.00249 0.00009
H5 -0.00002 -0.00146 -0.00013
H6 -0.00033 0.00033 -0.00066
H7 -0.00146 0.00097 0.00086
H8 0.00030 0.00012 -0.00526
H9 -0.00091 0.00219 0.00115
H10 -0.00017 -0.00025 -0.00102
H11 -0.00113 -0.00001 -0.00326
H12 0.00030 -0.00108 0.00099
H13 0.00100 0.01373 -0.01475
H14 -0.00009 -0.00079 0.00226
H15 0.00042 0.01976 -0.02656
H16 -0.00043 -0.00052 0.00123
H17 0.00093 0.00127 0.00139
H18 0.00013 -0.00346 0.00009
H19 0.00017 -0.00129 -0.00026
H20 0.00018 0.00035 -0.00062
H21 0.00134 0.00155 -0.00032
H22 0.00019 -0.00014 -0.00092
H23 -0.00181 0.00848 -0.00012
H24 -0.00016 -0.00132 0.00089
H25 0.00401 0.00688 0.00012
H26 -0.00033 -0.00226 0.00110
H27 -0.00082 0.00430 0.00247
H28 -0.00018 -0.00047 0.00218
Mg1 -0.00002 0.00017 -0.00061
Mg2 -0.00016 -0.00240 -0.00007
Mg3 0.00085 0.00958 -0.00134
Mg4 0.00435 -0.01437 -0.00168
Mg5 -0.00015 0.00021 0.00132
Mg6 0.00018 -0.00621 0.00003
Mg7 -0.00052 0.01258 0.00286
Mg8 -0.01479 -0.07822 0.05618
S1 0.00055 -0.00639 0.00138
S2 -0.00375 0.00705 0.00122
S3 -0.00009 -0.00386 0.00028
S4 0.00712 0.00896 0.00204
Ca1 0.00937 0.00619 -0.01438
Ca2 -0.00108 -0.00335 0.00384
Ca3 0.00461 0.00641 -0.00677
Ca4 0.00055 0.00066 -0.00160
Ca5 0.00169 0.00726 0.00311
Ca6 -0.00588 0.00279 -0.00892
Ca7 0.00119 -0.00296 0.00290
Ca8 -0.00229 0.00386 -0.00315
Ca9 -0.00038 0.00130 -0.00202
Ca10 -0.00148 0.00510 0.00297

Mg8 moved by -0.00302 -0.01469 0.00001
H1 0.00038 0.00041 -0.00070
H2 -0.00009 0.00152 -0.00037
H3 0.00060 -0.00148 0.00119
H4 -0.00008 0.00109 -0.00105
H5 0.00006 0.00184 0.00009
H6 0.00007 -0.00050 0.00081
H7 0.00064 -0.00275 -0.00012
H8 -0.00050 0.00111 0.00541
H9 0.00052 -0.00155 0.00005
H10 0.00062 0.00024 0.00051
H11 0.00064 -0.00018 0.00276
H12 -0.00005 0.00211 0.00214
H13 -0.00093 -0.01177 0.01504
H14 0.00004 0.00076 -0.00012
H15 0.00013 -0.01902 0.02720
H16 0.00006 0.00069 -0.00167
H17 -0.00054 -0.00139 0.00124
H18 0.00002 0.00256 -0.00186
H19 0.00020 0.00142 -0.00012
H20 -0.00024 -0.00089 0.00145
H21 -0.00068 -0.00092 -0.00152
H22 -0.00067 0.00018 0.00048
H23 0.00073 -0.00651 0.00104
H24 -0.00016 0.00074 0.00040
H25 -0.00297 -0.00633 0.00079
H26 0.00024 0.00279 0.00412
H27 0.00044 -0.00124 -0.00170
H28 0.00064 0.00061 0.00048
Mg1 -0.00046 -0.00118 -0.00043
Mg2 -0.00069 0.00252 -0.00307
Mg3 -0.00037 -0.00863 0.00216
Mg4 -0.00453 0.00970 0.00479
Mg5 0.00015 -0.00255 -0.00114
Mg6 0.00092 0.00631 -0.00096
Mg7 0.00027 -0.01376 -0.00176
Mg8 0.01441 0.07708 -0.05466
S1 -0.00055 0.00938 -0.00288
S2 0.00210 -0.01003 -0.00092
S3 0.00061 0.00398 -0.00210
S4 -0.00472 -0.00981 -0.00177
Ca1 -0.01026 -0.00748 0.01130
Ca2 0.00033 0.00537 -0.00872
Ca3 -0.00543 -0.00519 0.00737
Ca4 -0.00023 -0.00331 -0.00126
Ca5 -0.00261 -0.00740 -0.00231
Ca6 0.00590 -0.00328 0.00491
Ca7 -0.00052 0.00544 -0.00649
Ca8 0.00312 -0.00227 0.00384
Ca9 0.00051 -0.00378 -0.00095
Ca10 0.00294 -0.00462 -0.00089

Mg8 moved by 0.00279 0.00334 0.01436
H1 0.00043 0.00091 -0.00075
H2 -0.00013 0.00104 -0.00139
H3 0.00094 0.00046 -0.00059
H4 -0.00037 -0.00145 0.00223
H5 0.00034 -0.00108 -0.00031
H6 0.00004 -0.00054 -0.00189
H7 0.00211 -0.00072 -0.00197
H8 0.00031 -0.00549 -0.00610
H9 -0.00092 0.00122 0.00220
H10 -0.00074 -0.00061 -0.00208
H11 -0.00072 -0.00062 -0.00063
H12 0.00032 -0.00072 0.00051
H13 0.00133 -0.01415 0.04206
H14 0.00080 0.00115 -0.00054
H15 0.00324 -0.01808 0.04304
H16 0.00036 0.00170 -0.00261
H17 -0.00088 0.00034 -0.00075
H18 0.00030 0.00054 0.00120
H19 -0.00006 -0.00024 -0.00022
H20 -0.00029 -0.00047 -0.00214
H21 -0.00144 0.00066 -0.00321
H22 0.00064 -0.00063 -0.00185
H23 0.00011 0.00310 0.00844
H24 -0.00012 -0.00012 -0.00041
H25 0.00166 0.00191 0.00847
H26 -0.00029 -0.00090 0.00083
H27 -0.00079 0.00275 0.00196
H28 0.00034 0.00041 0.00042
Mg1 -0.00052 -0.00058 0.00191
Mg2 -0.00081 -0.00023 -0.00037
Mg3 0.00177 0.00665 0.00001
Mg4 0.00432 -0.00871 -0.00340
Mg5 0.00006 0.00032 0.00456
Mg6 0.00021 -0.00255 0.01791
Mg7 -0.00150 0.00546 -0.00126
Mg8 -0.01260 0.03563 -0.14116
S1 0.00092 0.00027 0.00230
S2 -0.00251 0.00091 0.00873
S3 -0.00066 -0.00144 0.00166
S4 0.00618 0.00407 0.01019
Ca1 -0.00756 -0.00711 -0.00172
Ca2 -0.00128 0.00640 0.01481
Ca3 -0.00600 -0.00438 -0.00304
Ca4 0.00024 -0.00114 0.00029
Ca5 0.00217 0.00482 -0.00002
Ca6 0.00711 -0.00860 0.00108
Ca7 0.00099 0.00086 0.00312
Ca8 0.00489 -0.00401 0.00039
Ca9 0.00012 -0.00113 0.00086
Ca10 -0.00204 0.00412 -0.00073

Mg8 moved by -0.00279 -0.00334 -0.01436
H1 -0.00018 -0.00026 0.00002
H2 0.00003 -0.00002 0.00122
H3 -0.00094 -0.00043 0.00312
H4 0.00005 0.00003 -0.00319
H5 -0.00029 0.00149 0.00027
H6 -0.00029 0.00036 0.00204
H7 -0.00297 -0.00107 0.00274
H8 -0.00050 0.00690 0.00629
H9 0.00055 -0.00060 -0.00100
H10 0.00121 0.00061 0.00158
H11 0.00022 0.00043 0.00011
H12 -0.00008 0.00173 0.00264
H13 -0.00136 0.01469 -0.03971
H14 -0.00085 -0.00117 0.00270
H15 -0.00259 0.02032 -0.04345
H16 -0.00071 -0.00154 0.00215
H17 0.00127 -0.00045 0.00339
H18 -0.00017 -0.00140 -0.00301
H19 0.00042 0.00039 -0.00017
H20 0.00024 -0.00008 0.00299
H21 0.00211 -0.00005 0.00140
H22 -0.00114 0.00069 0.00142
H23 -0.00076 -0.00083 -0.00749
H24 -0.00019 -0.00046 0.00172
H25 -0.00080 -0.00123 -0.00753
H26 0.00022 0.00143 0.00440
H27 0.00041 0.00031 -0.00119
H28 0.00011 -0.00028 0.00225
Mg1 0.00004 -0.00045 -0.00296
Mg2 -0.00003 0.00036 -0.00277
Mg3 -0.00134 -0.00566 0.00083
Mg4 -0.00451 0.00404 0.00654
Mg5 -0.00007 -0.00270 -0.00441
Mg6 0.00091 0.00279 -0.01937
Mg7 0.00131 -0.00679 0.00224
Mg8 0.01207 -0.03690 0.14198
S1 -0.00089 0.00258 -0.00375
S2 0.00102 -0.00402 -0.00850
S3 0.00117 0.00157 -0.00348
S4 -0.00415 -0.00524 -0.01008
Ca1 0.00690 0.00586 -0.00162
Ca2 0.00052 -0.00426 -0.01931
Ca3 0.00504 0.00555 0.00380
Ca4 0.00007 -0.00150 -0.00316
Ca5 -0.00307 -0.00500 0.00090
Ca6 -0.00714 0.00798 -0.00514
Ca7 -0.00033 0.00163 -0.00674
Ca8 -0.00402 0.00564 0.00034
Ca9 0.00002 -0.00134 -0.00387
Ca10 0.00349 -0.00365 0.00288

S1 moved by 0.01500 0.00000 0.00000
H1 0.00031 -0.00004 -0.00047
H2 0.00011 0.00038 -0.00020
H3 0.00001 -0.00065 0.00057
H4 0.00369 -0.00486 -0.00532
H5 -0.00104 0.00034 0.00033
H6 0.00061 -0.00027 0.00001
H7 -0.00057 -0.00092 0.00022
H8 -0.00115 0.00061 0.00014
H9 0.00013 -0.00010 0.00055
H10 -0.00028 -0.00011 0.00020
H11 0.00116 -0.00018 -0.00029
H12 0.00247 0.00415 -0.00244
H13 -0.00158 0.00074 0.00015
H14 -0.00136 -0.00100 -0.00050
H15 0.00002 0.00066 0.00082
H16 -0.00034 0.00040 -0.00009
H17 -0.00035 0.00088 0.00223
H18 0.00391 0.00364 0.00379
H19 0.00198 0.00006 -0.00026
H20 -0.00067 -0.00009 0.00048
H21 0.00052 0.00034 -0.00085
H22 -0.00025 -0.00016 -0.00084
H23 0.00205 -0.00219 0.00124
H24 -0.00020 -0.00006 0.00224
H25 0.00300 0.00402 -0.00057
H26 0.00223 -0.00305 0.00660
H27 0.00220 0.00187 0.00026
H28 0.00146 0.00020 0.00066
Mg1 -0.00088 -0.00049 0.00005
Mg2 -0.00061 0.00033 -0.00146
Mg3 0.01303 -0.00991 0.00126
Mg4 -0.00302 -0.00242 0.00128
Mg5 0.00054 -0.00147 -0.00058
Mg6 0.00079 -0.00003 -0.00080
Mg7 0.01203 0.00841 -0.00029
Mg8 0.00254 -0.00016 0.00124
S1 -0.10968 0.00190 -0.00075
S2 0.00100 -0.00226 -0.00019
S3 0.03259 -0.00009 -0.00122
S4 -0.00217 0.00020 0.00025
Ca1 0.01051 -0.01038 -0.00679
Ca2 0.00026 -0.00016 -0.00257
Ca3 0.00268 0.00032 0.00024
Ca4 -0.00244 -0.00119 -0.00121
Ca5 0.00298 0.00003 0.00075
Ca6 0.01300 0.01035 0.00445
Ca7 -0.00031 0.00255 -0.00159
Ca8 -0.00240 0.00082 0.00035
Ca9 0.00654 -0.00145 -0.00157
Ca10 0.00497 0.00048 0.00056

S1 moved by -0.01500 0.00000 0.00000
H1 -0.00006 0.00069 -0.00026
H2 -0.00020 0.00065 0.00001
H3 0.00000 0.00068 0.00196
H4 -0.00402 0.00341 0.00431
H5 0.00109 0.00003 -0.00033
H6 -0.00086 0.00010 0.00014
H7 -0.00025 -0.00086 0.00052
H8 0.00097 0.00063 -0.00004
H9 -0.00051 0.00072 0.00065
H10 0.00073 0.00009 -0.00072
H11 -0.00166 0.00001 -0.00021
H12 -0.00221 -0.00317 0.00563
H13 0.00158 0.00098 -0.00018
H14 0.00137 0.00095 0.00257
H15 0.00067 0.00004 0.00060
H16 -0.00003 -0.00026 -0.00034
H17 0.00071 -0.00098 0.00041
H18 -0.00377 -0.00455 -0.00565
H19 -0.00161 0.00008 -0.00014
H20 0.00062 -0.00044 0.00035
H21 0.00015 0.00028 -0.00097
H22 -0.00023 0.00020 0.00038
H23 -0.00250 0.00458 -0.00025
H24 -0.00013 -0.00053 -0.00092
H25 -0.00213 -0.00335 0.00148
H26 -0.00231 0.00354 -0.00136
H27 -0.00259 0.00118 0.00050
H28 -0.00100 -0.00006 0.00202
Mg1 0.00037 -0.00051 -0.00107
Mg2 -0.00023 -0.00020 -0.00168
Mg3 -0.01171 0.00985 -0.00039
Mg4 0.00285 -0.00221 0.00185
Mg5 -0.00054 -0.00085 0.00077
Mg6 0.00031 0.00009 -0.00024
Mg7 -0.01310 -0.01076 0.00136
Mg8 -0.00303 -0.00013 0.00042
S1 0.10965 0.00164 -0.00093
S2 -0.00240 -0.00092 0.00039
S3 -0.03208 0.00024 -0.00060
S4 0.00375 -0.00163 -0.00036
Ca1 -0.01177 0.00975 0.00384
Ca2 -0.00100 0.00225 -0.00228
Ca3 -0.00358 0.00084 0.00048
Ca4 0.00276 -0.00145 -0.00167
Ca5 -0.00409 -0.00009 -0.00018
Ca6 -0.01246 -0.01028 -0.00808
Ca7 0.00097 -0.00009 -0.00201
Ca8 0.00323 0.00081 0.00038
Ca9 -0.00641 -0.00106 -0.00138
Ca10 -0.00329 0.00009 0.00127

S1 moved by 0.00302 0.01469 -0.00001
H1 0.00019 0.00067 -0.00003
H2 -0.00010 -0.00077 0.00008
H3 -0.00030 0.00116 0.00188
H4 -0.00415 0.00088 0.00337
H5 -0.00017 -0.00068 0.00075
H6 -0.00008 0.00068 -0.00036
H7 -0.00040 0.00008 0.00005
H8 -0.00026 0.00158 -0.00154
H9 -0.00047 0.00142 0.00069
H10 0.00010 0.00009 -0.00005
H11 -0.00013 0.00002 -0.00129
H12 0.00328 0.00320 -0.00260
H13 0.00054 0.00848 0.00279
H14 -0.00109 -0.00004 0.00449
H15 0.00063 0.00178 0.00086
H16 -0.00037 0.00062 -0.00025
H17 0.00018 0.00151 0.00214
H18 0.00538 0.00262 0.00463
H19 0.00047 -0.00151 0.00024
H20 -0.00010 0.00068 -0.00013
H21 0.00034 0.00091 -0.00100
H22 -0.00021 -0.00010 -0.00039
H23 -0.00362 0.00468 -0.00073
H24 -0.00026 -0.00145 0.00164
H25 0.00526 0.00677 -0.00067
H26 -0.00218 0.00133 0.00007
H27 -0.00044 0.00392 -0.00010
H28 0.00009 -0.00089 0.00246
Mg1 0.00022 -0.00008 -0.00206
Mg2 -0.00043 -0.00115 -0.00102
Mg3 -0.00633 0.01305 0.00006
Mg4 0.00103 -0.00654 0.00092
Mg5 -0.00019 -0.00058 -0.00072
Mg6 0.00052 -0.00166 0.00017
Mg7 0.01069 0.01497 -0.00033
Mg8 -0.00174 -0.00765 0.00190
S1 -0.02182 -0.09870 -0.01653
S2 -0.00076 0.00192 -0.00003
S3 0.00674 -0.00475 -0.00082
S4 0.00097 0.02023 -0.00122
Ca1 -0.00572 0.01025 0.00227
Ca2 -0.00118 -0.00276 -0.00203
Ca3 0.00017 -0.00284 -0.00348
Ca4 -0.00042 0.00084 -0.00134
Ca5 0.00059 0.00609 0.00107
Ca6 0.01149 0.01354 0.00537
Ca7 0.00121 -0.00124 -0.00076
Ca8 -0.00017 -0.00019 -0.00084
Ca9 0.00151 0.00356 0.00103
Ca10 0.00147 0.00606 0.00144

S1 moved by -0.00302 -0.01469 0.00001
H1 0.00006 -0.00001 -0.00070
H2 0.00000 0.00179 -0.00026
H3 0.00029 -0.00114 0.00065
H4 0.00384 -0.00225 -0.00435
H5 0.00021 0.00106 -0.00077
H6 -0.00018 -0.00085 0.00051
H7 -0.00042 -0.00185 0.00069
H8 0.00007 -0.00034 0.00161
H9 0.00009 -0.00079 0.00050
H10 0.00034 -0.00011 -0.00046
H11 -0.00037 -0.00021 0.00079
H12 -0.00307 -0.00217 0.00579
H13 -0.00055 -0.00656 -0.00269
H14 0.00106 -0.00001 -0.00238
H15 0.00004 -0.00108 0.00055
H16 0.00000 -0.00047 -0.00017
H17 0.00019 -0.00163 0.00051
H18 -0.00530 -0.00349 -0.00651
H19 -0.00010 0.00164 -0.00062
H20 0.00005 -0.00121 0.00096
H21 0.00032 -0.00029 -0.00083
H22 -0.00027 0.00014 -0.00005
H23 0.00310 -0.00230 0.00170
H24 -0.00007 0.00085 -0.00034
H25 -0.00427 -0.00607 0.00155
H26 0.00211 -0.00078 0.00514
H27 0.00008 -0.00088 0.00086
H28 0.00037 0.00100 0.00021
Mg1 -0.00072 -0.00093 0.00103
Mg2 -0.00042 0.00128 -0.00212
Mg3 0.00739 -0.01254 0.00079
Mg4 -0.00124 0.00193 0.00224
Mg5 0.00019 -0.00173 0.00090
Mg6 0.00058 0.00171 -0.00120
Mg7 -0.01229 -0.01752 0.00144
Mg8 0.00130 0.00727 -0.00017
S1 0.02213 0.10244 0.01412
S2 -0.00066 -0.00504 0.00022
S3 -0.00623 0.00487 -0.00101
S4 0.00065 -0.02213 0.00115
Ca1 0.00469 -0.01125 -0.00537
Ca2 0.00045 0.00482 -0.00286
Ca3 -0.00109 0.00401 0.00426
Ca4 0.00074 -0.00349 -0.00149
Ca5 -0.00141 -0.00619 -0.00024
Ca6 -0.01077 -0.01339 -0.00888
Ca7 -0.00057 0.00369 -0.00287
Ca8 0.00100 0.00180 0.00156
Ca9 -0.00139 -0.00609 -0.00395
Ca10 -0.00002 -0.00552 0.00058

S1 moved by 0.00279 0.00334 0.01436
H1 0.00010 0.00067 0.00111
H2 -0.00117 0.00037 0.00217
H3 -0.00074 0.00121 0.00193
H4 -0.00509 0.00338 0.00246
H5 -0.00004 0.00129 0.00570
H6 0.00000 -0.00031 0.00117
H7 -0.00050 -0.00087 0.00100
H8 -0.00002 -0.00130 0.00270
H9 -0.00026 0.00062 0.00058
H10 0.00093 0.00051 0.00268
H11 -0.00009 -0.00153 -0.00011
H12 -0.00231 -0.00261 0.00283
H13 -0.00009 0.00424 0.00007
H14 -0.00307 0.00518 0.00984
H15 0.00040 0.00075 0.00080
H16 0.00007 0.00059 0.00267
H17 0.00036 0.00096 0.00250
H18 0.00628 0.00509 0.00383
H19 0.00048 0.00062 0.00166
H20 -0.00011 -0.00100 0.00170
H21 0.00039 0.00019 0.00006
H22 -0.00080 -0.00039 0.00175
H23 0.00119 -0.00085 -0.00107
H24 0.00065 0.00056 0.00346
H25 -0.00014 -0.00037 -0.00124
H26 0.00306 -0.00399 0.00551
H27 0.00020 0.00285 -0.00144
H28 0.00003 0.00017 0.00189
Mg1 0.00195 -0.00225 -0.00560
Mg2 -0.00021 0.00055 -0.00343
Mg3 0.00057 0.00151 0.00895
Mg4 -0.00044 -0.00197 0.00377
Mg5 -0.00102 -0.00212 -0.00515
Mg6 0.00042 0.00150 -0.00250
Mg7 0.00369 0.00337 0.00888
Mg8 0.00004 0.00017 0.00364
S1 -0.02028 -0.03695 -0.06004
S2 -0.00056 -0.00135 -0.00296
S3 0.00654 -0.00089 -0.00706
S4 0.00043 0.00306 -0.00417
Ca1 -0.00351 0.00593 0.00899
Ca2 -0.00064 0.00080 -0.00281
Ca3 -0.00015 -0.00557 -0.00279
Ca4 -0.00035 -0.00150 -0.00241
Ca5 -0.00097 0.00231 0.00458
Ca6 0.01073 0.01119 0.01063
Ca7 0.00059 0.00225 -0.00199
Ca8 0.00017 -0.00125 -0.00192
Ca9 0.00083 0.00280 -0.00849
Ca10 0.00245 0.00238 0.00573

S1 moved by -0.00279 -0.00334 -0.01436
H1 0.00016 -0.00002 -0.00185
H2 0.00106 0.00065 -0.00236
H3 0.00073 -0.00118 0.00058
H4 0.00482 -0.00480 -0.00342
H5 0.00009 -0.00093 -0.00583
H6 -0.00025 0.00014 -0.00103
H7 -0.00032 -0.00091 -0.00026
H8 -0.00016 0.00256 -0.00263
H9 -0.00012 0.00000 0.00063
H10 -0.00049 -0.00051 -0.00320
H11 -0.00042 0.00137 -0.00036
H12 0.00256 0.00364 0.00027
H13 0.00009 -0.00245 -0.00006
H14 0.00298 -0.00513 -0.00760
H15 0.00028 -0.00005 0.00063
H16 -0.00044 -0.00045 -0.00307
H17 0.00002 -0.00107 0.00012
H18 -0.00623 -0.00603 -0.00568
H19 -0.00013 -0.00049 -0.00205
H20 0.00006 0.00047 -0.00087
H21 0.00027 0.00043 -0.00188
H22 0.00034 0.00044 -0.00220
H23 -0.00163 0.00320 0.00208
H24 -0.00096 -0.00114 -0.00215
H25 0.00100 0.00098 0.00217
H26 -0.00312 0.00448 -0.00031
H27 -0.00057 0.00020 0.00217
H28 0.00043 -0.00004 0.00076
Mg1 -0.00242 0.00123 0.00458
Mg2 -0.00063 -0.00042 0.00028
Mg3 -0.00021 -0.00049 -0.00816
Mg4 0.00028 -0.00265 -0.00065
Mg5 0.00100 -0.00024 0.00536
Mg6 0.00067 -0.00145 0.00147
Mg7 -0.00393 -0.00479 -0.00782
Mg8 -0.00053 -0.00050 -0.00197
S1 0.02021 0.03873 0.05864
S2 -0.00085 -0.00180 0.00315
S3 -0.00604 0.00101 0.00524
S4 0.00116 -0.00451 0.00408
Ca1 0.00260 -0.00699 -0.01221
Ca2 -0.00010 0.00125 -0.00203
Ca3 -0.00077 0.00681 0.00352
Ca4 0.00066 -0.00113 -0.00042
Ca5 -0.00027 -0.00231 -0.00429
Ca6 -0.01006 -0.01103 -0.01433
Ca7 0.00007 0.00022 -0.00160
Ca8 0.00068 0.00288 0.00263
Ca9 -0.00068 -0.00534 0.00590
Ca10 -0.00085 -0.00182 -0.00393

S2 moved by 0.01500 0.00000 0.00000
H1 0.00044 0.00011 0.00055
H2 -0.00040 0.00088 0.00025
H3 -0.00150 0.00009 0.00116
H4 0.00186 -0.00294 0.00261
H5 0.00072 0.00013 -0.00013
H6 -0.00160 -0.00001 -0.00001
H7 0.00065 -0.00085 0.00031
H8 0.00006 0.00026 -0.00006
H9 0.00290 0.00137 0.00538
H10 0.00013 -0.00031 -0.00005
H11 -0.00031 0.00041 -0.00022
H12 0.00387 0.00550 0.00649
H13 0.00533 -0.00611 0.00187
H14 -0.00024 -0.00041 0.00141
H15 0.00313 -0.00110 -0.00422
H16 0.00032 0.00023 -0.00123
H17 0.00210 -0.00004 0.00140
H18 0.00192 0.00200 -0.00416
H19 -0.00048 0.00018 -0.00009
H20 0.00186 -0.00039 0.00028
H21 -0.00041 0.00027 -0.00103
H22 -0.00020 0.00025 -0.00044
H23 -0.00334 0.00108 0.00049
H24 0.00006 -0.00089 0.00028
H25 0.00197 0.00022 0.00042
H26 0.00421 -0.00451 -0.00278
H27 0.00522 0.00814 -0.00121
H28 -0.00022 0.00053 0.00103
Mg1 0.00029 -0.00073 -0.00048
Mg2 -0.00027 -0.00101 -0.00302
Mg3 0.01243 -0.01103 0.00109
Mg4 -0.00174 -0.00535 -0.00091
Mg5 -0.00039 -0.00087 0.00031
Mg6 0.00055 0.00107 0.00127
Mg7 0.01440 0.01125 -0.00031
Mg8 0.00697 -0.00488 -0.00149
S1 0.00171 0.00103 -0.00081
S2 -0.10920 0.00556 0.00759
S3 -0.00232 0.00025 -0.00074
S4 0.03321 -0.00049 0.00014
Ca1 0.00389 -0.00111 -0.00132
Ca2 0.00521 0.00027 -0.00011
Ca3 -0.00328 0.00058 0.00070
Ca4 0.00368 -0.00126 -0.00143
Ca5 -0.00015 -0.00109 0.00032
Ca6 -0.00337 0.00036 -0.00234
Ca7 0.00686 0.00238 -0.00666
Ca8 0.00572 0.00085 0.00005
Ca9 -0.00283 -0.00114 -0.00124
Ca10 0.00056 0.00129 0.00112

S2 moved by -0.01500 0.00000 0.00000
H1 -0.00018 0.00054 -0.00130
H2 0.00030 0.00015 -0.00042
H3 0.00149 -0.00003 0.00129
H4 -0.00216 0.00156 -0.00362
H5 -0.00068 0.00025 0.00008
H6 0.00136 -0.00016 0.00011
H7 -0.00146 -0.00093 0.00043
H8 -0.00025 0.00099 0.00014
H9 -0.00326 -0.00077 -0.00424
H10 0.00030 0.00029 -0.00046
H11 -0.00019 -0.00059 -0.00026
H12 -0.00365 -0.00443 -0.00329
H13 -0.00533 0.00781 -0.00182
H14 0.00019 0.00041 0.00073
H15 -0.00247 0.00179 0.00559
H16 -0.00069 -0.00008 0.00082
H17 -0.00173 -0.00010 0.00123
H18 -0.00181 -0.00284 0.00232
H19 0.00085 -0.00004 -0.00029
H20 -0.00192 -0.00014 0.00057
H21 0.00107 0.00036 -0.00079
H22 -0.00027 -0.00022 0.00000
H23 0.00286 0.00141 0.00055
H24 -0.00038 0.00030 0.00102
H25 -0.00106 0.00041 0.00050
H26 -0.00427 0.00508 0.00805
H27 -0.00562 -0.00520 0.00200
H28 0.00068 -0.00040 0.00163
Mg1 -0.00078 -0.00029 -0.00054
Mg2 -0.00058 0.00116 -0.00011
Mg3 -0.01291 0.01305 -0.00041
Mg4 0.00127 0.00056 0.00392
Mg5 0.00039 -0.00145 -0.00012
Mg6 0.00055 -0.00101 -0.00231
Mg7 -0.01368 -0.01154 0.00119
Mg8 -0.00679 0.00393 0.00282
S1 -0.00169 0.00184 -0.00064
S2 0.10749 -0.00968 -0.00750
S3 0.00284 -0.00026 -0.00107
S4 -0.03159 -0.00108 -0.00026
Ca1 -0.00458 -0.00024 -0.00192
Ca2 -0.00560 0.00170 -0.00439
Ca3 0.00237 0.00060 0.00006
Ca4 -0.00336 -0.00134 -0.00137
Ca5 -0.00067 0.00093 0.00049
Ca6 0.00330 -0.00087 -0.00171
Ca7 -0.00661 -0.00004 0.00351
Ca8 -0.00490 0.00078 0.00061
Ca9 0.00297 -0.00135 -0.00176
Ca10 0.00082 -0.00080 0.00098

S2 moved by 0.00302 0.01469 -0.00001
H1 0.00024 -0.00038 0.00022
H2 -0.00020 0.00165 0.00009
H3 -0.00021 0.00270 -0.00365
H4 -0.00240 0.00050 -0.00294
H5 0.00007 0.00088 -0.00065
H6 -0.00050 -0.00115 0.00110
H7 -0.00030 -0.00111 0.00085
H8 -0.00052 0.00112 0.00059
H9 0.00198 -0.00025 0.00402
H10 -0.00004 0.00049 -0.00085
H11 0.00042 0.00085 0.00027
H12 0.00591 0.00466 0.00775
H13 -0.00616 0.00649 -0.00219
H14 -0.00018 0.00184 0.00045
H15 -0.00053 -0.00066 0.00211
H16 -0.00012 -0.00061 -0.00006
H17 0.00047 0.00009 0.00039
H18 0.00316 0.00199 -0.00485
H19 0.00018 0.00094 -0.00081
H20 0.00030 -0.00183 0.00072
H21 0.00031 -0.00008 -0.00057
H22 -0.00002 0.00067 -0.00094
H23 -0.00065 0.01387 0.00613
H24 -0.00010 0.00110 0.00092
H25 0.00001 0.00128 0.00109
H26 -0.00407 0.00218 0.00685
H27 0.00787 0.01041 -0.00165
H28 0.00040 0.00213 0.00089
Mg1 -0.00034 -0.00269 0.00136
Mg2 -0.00042 0.00032 -0.00301
Mg3 -0.00777 0.01377 -0.00099
Mg4 -0.00439 -0.00207 -0.00159
Mg5 0.00005 -0.00238 0.00069
Mg6 0.00063 0.00062 -0.00133
Mg7 0.01358 0.01812 -0.00076
Mg8 -0.00212 0.00807 0.00137
S1 -0.00029 0.00495 -0.00122
S2 -0.01543 -0.09683 0.00236
S3 0.00022 0.02015 -0.00276
S4 0.00687 -0.00532 0.00016
Ca1 -0.00141 -0.01280 0.00054
Ca2 0.00087 0.00878 -0.00183
Ca3 -0.00097 0.00266 0.00063
Ca4 0.00096 -0.00523 -0.00626
Ca5 -0.00139 -0.00460 0.00056
Ca6 0.00117 -0.00448 -0.00299
Ca7 0.00229 0.00935 -0.00390
Ca8 0.00145 0.00411 0.00352
Ca9 -0.00048 -0.00271 -0.00246
Ca10 0.00162 -0.00157 0.00269

S2 moved by -0.00302 -0.01469 0.00001
H1 0.00002 0.00102 -0.00095
H2 0.00011 -0.00063 -0.00026
H3 0.00021 -0.00268 0.00623
H4 0.00208 -0.00193 0.00197
H5 -0.00002 -0.00051 0.00060
H6 0.00025 0.00097 -0.00099
H7 -0.00052 -0.00066 -0.00011
H8 0.00035 0.00013 -0.00052
H9 -0.00234 0.00090 -0.00281
H10 0.00049 -0.00049 0.00033
H11 -0.00092 -0.00102 -0.00077
H12 -0.00561 -0.00363 -0.00453
H13 0.00625 -0.00473 0.00224
H14 0.00014 -0.00186 0.00169
H15 0.00118 0.00139 -0.00064
H16 -0.00025 0.00075 -0.00034
H17 -0.00009 -0.00019 0.00224
H18 -0.00301 -0.00286 0.00301
H19 0.00018 -0.00081 0.00043
H20 -0.00036 0.00129 0.00011
H21 0.00036 0.00071 -0.00125
H22 -0.00046 -0.00062 0.00050
H23 0.00021 -0.01169 -0.00526
H24 -0.00022 -0.00169 0.00039
H25 0.00087 -0.00062 -0.00018
H26 0.00397 -0.00169 -0.00162
H27 -0.00841 -0.00749 0.00248
H28 0.00005 -0.00201 0.00179
Mg1 -0.00015 0.00168 -0.00240
Mg2 -0.00042 -0.00021 -0.00012
Mg3 0.00753 -0.01231 0.00171
Mg4 0.00387 -0.00294 0.00454
Mg5 -0.00005 0.00004 -0.00048
Mg6 0.00047 -0.00060 0.00029
Mg7 -0.01223 -0.01809 0.00157
Mg8 0.00197 -0.00865 0.00017
S1 0.00034 -0.00212 -0.00022
S2 0.01331 0.09249 -0.00162
S3 0.00026 -0.01971 0.00090
S4 -0.00530 0.00375 -0.00025
Ca1 0.00067 0.01158 -0.00388
Ca2 -0.00162 -0.00675 -0.00305
Ca3 0.00007 -0.00145 0.00010
Ca4 -0.00063 0.00260 0.00336
Ca5 0.00056 0.00449 0.00030
Ca6 -0.00119 0.00392 -0.00109
Ca7 -0.00172 -0.00693 0.00040
Ca8 -0.00061 -0.00245 -0.00284
Ca9 0.00060 0.00025 -0.00054
Ca10 -0.00022 0.00207 -0.00057

S2 moved by 0.00279 0.00334 0.01436
H1 0.00066 0.00050 0.00262
H2 -0.00024 0.00076 0.00297
H3 -0.00029 -0.00358 0.00473
H4 0.00263 -0.00365 0.00162
H5 0.00004 -0.00037 0.00101
H6 -0.00082 0.00038 0.00646
H7 -0.00064 0.00004 0.00279
H8 -0.00035 0.00133 0.00119
H9 0.00620 0.00233 0.00780
H10 0.00059 -0.00068 0.00123
H11 0.00012 0.00103 0.00082
H12 0.00635 0.00691 0.00613
H13 0.00093 -0.00092 -0.00185
H14 -0.00006 -0.00046 0.00095
H15 -0.00480 0.00245 0.00614
H16 -0.00053 -0.00005 0.00223
H17 0.00046 -0.00155 0.00114
H18 -0.00218 -0.00265 0.00010
H19 0.00017 -0.00050 0.00081
H20 0.00027 0.00019 0.00240
H21 0.00074 0.00124 0.00137
H22 -0.00065 -0.00048 0.00111
H23 -0.00099 0.01068 0.00222
H24 -0.00005 0.00035 0.00145
H25 0.00043 0.00080 -0.00023
H26 -0.00454 0.00427 0.00541
H27 0.00117 0.00273 -0.00215
H28 0.00013 -0.00017 0.00108
Mg1 -0.00019 0.00119 -0.00283
Mg2 -0.00007 -0.00207 -0.00802
Mg3 0.00099 0.00022 0.00750
Mg4 -0.00394 -0.00528 0.00567
Mg5 -0.00003 -0.00083 -0.00197
Mg6 0.00015 -0.00144 -0.00489
Mg7 0.00424 0.00400 0.00797
Mg8 -0.00145 0.00245 0.00931
S1 -0.00009 0.00211 -0.00383
S2 -0.01204 -0.02115 -0.05983
S3 0.00021 0.00302 -0.00453
S4 0.00639 -0.00165 -0.00527
Ca1 0.00025 -0.00040 0.00237
Ca2 0.00147 0.00211 0.00632
Ca3 -0.00081 0.00177 0.00081
Ca4 0.00066 -0.00754 -0.00624
Ca5 -0.00051 -0.00119 -0.00056
Ca6 -0.00049 -0.00062 -0.00067
Ca7 -0.00128 0.00211 0.00802
Ca8 0.00122 0.00402 -0.00889
Ca9 -0.00019 -0.00287 -0.00322
Ca10 0.00076 0.00111 0.00127

S2 moved by -0.00279 -0.00334 -0.01436
H1 -0.00041 0.00017 -0.00337
H2 0.00014 0.00028 -0.00317
H3 0.00028 0.00359 -0.00222
H4 -0.00296 0.00226 -0.00257
H5 0.00000 0.00074 -0.00104
H6 0.00055 -0.00056 -0.00623
H7 -0.00019 -0.00183 -0.00205
H8 0.00017 -0.00009 -0.00111
H9 -0.00670 -0.00174 -0.00673
H10 -0.00015 0.00066 -0.00174
H11 -0.00061 -0.00122 -0.00129
H12 -0.00602 -0.00580 -0.00294
H13 -0.00096 0.00275 0.00185
H14 0.00003 0.00045 0.00117
H15 0.00556 -0.00176 -0.00476
H16 0.00016 0.00020 -0.00265
H17 -0.00007 0.00141 0.00147
H18 0.00230 0.00178 -0.00186
H19 0.00019 0.00064 -0.00119
H20 -0.00031 -0.00073 -0.00157
H21 -0.00006 -0.00062 -0.00318
H22 0.00017 0.00051 -0.00155
H23 0.00054 -0.00838 -0.00121
H24 -0.00027 -0.00093 -0.00016
H25 0.00048 -0.00016 0.00116
H26 0.00443 -0.00373 -0.00021
H27 -0.00152 0.00035 0.00291
H28 0.00032 0.00031 0.00157
Mg1 -0.00030 -0.00220 0.00181
Mg2 -0.00079 0.00222 0.00487
Mg3 -0.00048 0.00070 -0.00664
Mg4 0.00350 0.00043 -0.00272
Mg5 0.00003 -0.00150 0.00217
Mg6 0.00096 0.00150 0.00385
Mg7 -0.00440 -0.00531 -0.00701
Mg8 0.00120 -0.00296 -0.00764
S1 0.00013 0.00075 0.00239
S2 0.01037 0.01884 0.05947
S3 0.00029 -0.00299 0.00271
S4 -0.00482 0.00011 0.00516
Ca1 -0.00094 -0.00090 -0.00564
Ca2 -0.00168 -0.00024 -0.01052
Ca3 -0.00008 -0.00061 -0.00011
Ca4 -0.00032 0.00484 0.00339
Ca5 -0.00031 0.00107 0.00138
Ca6 0.00043 0.00008 -0.00337
Ca7 0.00162 0.00025 -0.01130
Ca8 -0.00041 -0.00238 0.00941
Ca9 0.00031 0.00038 0.00024
Ca10 0.00063 -0.00061 0.00081

S3 moved by 0.01500 0.00000 0.00000
H1 0.00005 0.00066 -0.00014
H2 0.00002 0.00062 -0.00002
H3 -0.00030 0.00069 0.00194
H4 0.00336 0.00342 0.00422
H5 0.00165 0.00002 -0.00019
H6 -0.00080 0.00009 0.00014
H7 -0.00019 -0.00088 0.00055
H8 0.00125 0.00060 0.00001
H9 -0.00040 0.00071 0.00068
H10 0.00036 0.00001 -0.00084
H11 -0.00128 0.00008 -0.00030
H12 0.00259 -0.00313 0.00542
H13 0.00249 0.00081 -0.00008
H14 0.00115 -0.00023 0.00162
H15 0.00077 0.00007 0.00058
H16 0.00010 -0.00020 -0.00046
H17 0.00000 -0.00098 0.00043
H18 0.00378 -0.00464 -0.00562
H19 -0.00096 0.00009 -0.00028
H20 0.00063 -0.00043 0.00035
H21 0.00022 0.00031 -0.00099
H22 -0.00075 0.00028 0.00052
H23 0.00211 0.00415 -0.00030
H24 -0.00016 -0.00054 -0.00095
H25 0.00301 -0.00301 0.00148
H26 0.00206 0.00348 -0.00114
H27 -0.00188 0.00136 0.00042
H28 -0.00128 0.00115 0.00306
Mg1 -0.00018 -0.00052 -0.00103
Mg2 -0.00018 -0.00022 -0.00164
Mg3 0.01370 0.01134 -0.00044
Mg4 0.00280 -0.00240 0.00187
Mg5 -0.00025 -0.00082 0.00075
Mg6 0.00033 0.00008 -0.00026
Mg7 0.01337 -0.01246 0.00142
Mg8 -0.00294 0.00002 0.00037
S1 0.03235 0.00139 -0.00041
S2 -0.00329 -0.00101 0.00043
S3 -0.11258 0.00114 -0.00072
S4 0.00238 -0.00152 -0.00041
Ca1 0.01133 0.01044 0.00461
Ca2 -0.00093 0.00229 -0.00228
Ca3 -0.00325 0.00065 0.00041
Ca4 0.00665 -0.00133 -0.00157
Ca5 0.00320 -0.00023 -0.00048
Ca6 0.01351 -0.01125 -0.00910
Ca7 0.00104 -0.00014 -0.00198
Ca8 0.00308 0.00094 0.00043
Ca9 -0.00252 -0.00119 -0.00147
Ca10 0.00479 0.00026 0.00146

S3 moved by -0.01500 0.00000 0.00000
H1 0.00021 -0.00001 -0.00061
H2 -0.00013 0.00042 -0.00017
H3 0.00027 -0.00066 0.00059
H4 -0.00366 -0.00487 -0.00523
H5 -0.00160 0.00035 0.00014
H6 0.00055 -0.00026 0.00001
H7 -0.00062 -0.00090 0.00019
H8 -0.00143 0.00065 0.00005
H9 0.00002 -0.00010 0.00052
H10 0.00007 -0.00002 0.00031
H11 0.00078 -0.00028 -0.00015
H12 -0.00236 0.00412 -0.00223
H13 -0.00250 0.00100 0.00010
H14 -0.00120 0.00022 0.00053
H15 -0.00009 0.00063 0.00084
H16 -0.00047 0.00035 0.00004
H17 0.00039 0.00087 0.00221
H18 -0.00365 0.00373 0.00376
H19 0.00132 0.00005 -0.00006
H20 -0.00068 -0.00010 0.00049
H21 0.00044 0.00032 -0.00083
H22 0.00029 -0.00025 -0.00098
H23 -0.00259 -0.00175 0.00129
H24 -0.00016 -0.00005 0.00226
H25 -0.00210 0.00368 -0.00058
H26 -0.00212 -0.00299 0.00639
H27 0.00150 0.00159 0.00028
H28 0.00169 -0.00105 -0.00047
Mg1 -0.00029 -0.00048 0.00000
Mg2 -0.00067 0.00037 -0.00151
Mg3 -0.01415 -0.01143 0.00129
Mg4 -0.00300 -0.00215 0.00123
Mg5 0.00024 -0.00152 -0.00054
Mg6 0.00077 -0.00004 -0.00077
Mg7 -0.01267 0.01006 -0.00036
Mg8 0.00249 -0.00038 0.00132
S1 -0.03233 0.00146 -0.00103
S2 0.00186 -0.00202 -0.00025
S3 0.11316 -0.00028 -0.00136
S4 -0.00077 -0.00006 0.00030
Ca1 -0.01142 -0.01106 -0.00753
Ca2 0.00021 -0.00023 -0.00259
Ca3 0.00234 0.00054 0.00033
Ca4 -0.00633 -0.00134 -0.00125
Ca5 -0.00376 0.00017 0.00104
Ca6 -0.01419 0.01138 0.00550
Ca7 -0.00041 0.00263 -0.00160
Ca8 -0.00224 0.00066 0.00028
Ca9 0.00265 -0.00128 -0.00156
Ca10 -0.00368 0.00031 0.00037

S3 moved by 0.00302 0.01469 -0.00001
H1 0.00022 0.00087 -0.00047
H2 0.00002 -0.00064 0.00007
H3 0.00024 0.00166 0.00171
H4 0.00524 0.00269 0.00538
H5 0.00037 -0.00110 0.00059
H6 -0.00018 0.00086 -0.00054
H7 -0.00059 0.00006 0.00004
H8 0.00012 0.00069 -0.00057
H9 -0.00009 0.00188 0.00077
H10 0.00026 -0.00011 -0.00043
H11 -0.00021 0.00180 -0.00290
H12 -0.00205 0.00182 -0.00089
H13 -0.00023 0.00334 -0.00047
H14 0.00058 -0.00097 0.00237
H15 0.00026 0.00168 0.00070
H16 -0.00008 0.00046 0.00001
H17 0.00001 0.00087 0.00207
H18 -0.00373 0.00127 0.00287
H19 0.00000 -0.00097 0.00026
H20 0.00007 0.00053 -0.00003
H21 0.00043 0.00102 -0.00111
H22 -0.00037 0.00019 0.00001
H23 0.00351 0.00644 -0.00043
H24 -0.00004 -0.00162 0.00095
H25 -0.00282 0.00345 -0.00072
H26 0.00295 0.00289 -0.00146
H27 0.00010 0.01075 0.00408
H28 0.00089 0.00046 0.00545
Mg1 -0.00082 -0.00011 -0.00198
Mg2 -0.00035 -0.00204 -0.00045
Mg3 0.01260 0.01816 -0.00048
Mg4 -0.00115 -0.01092 0.00340
Mg5 0.00025 -0.00050 -0.00075
Mg6 0.00058 -0.00100 0.00010
Mg7 -0.00726 0.01248 -0.00034
Mg8 0.00132 -0.00449 -0.00018
S1 0.00638 -0.00336 -0.00049
S2 -0.00096 0.01826 -0.00141
S3 -0.02165 -0.10425 -0.01910
S4 0.00046 0.00283 -0.00025
Ca1 0.01003 0.01358 0.00585
Ca2 0.00053 -0.00143 -0.00137
Ca3 -0.00118 -0.00078 -0.00022
Ca4 0.00128 0.00343 0.00135
Ca5 -0.00017 0.00561 0.00057
Ca6 -0.00672 0.01140 0.00255
Ca7 -0.00064 -0.00280 -0.00157
Ca8 0.00111 -0.00131 -0.00294
Ca9 -0.00034 0.00078 -0.00126
Ca10 0.00182 0.00616 0.00171

S3 moved by -0.00302 -0.01469 0.00001
H1 0.00004 -0.00022 -0.00027
H2 -0.00012 0.00167 -0.00025
H3 -0.00025 -0.00164 0.00083
H4 -0.00561 -0.00411 -0.00642
H5 -0.00033 0.00147 -0.00062
H6 -0.00007 -0.00102 0.00069
H7 -0.00023 -0.00183 0.00070
H8 -0.00030 0.00055 0.00064
H9 -0.00029 -0.00126 0.00043
H10 0.00018 0.00009 -0.00008
H11 -0.00029 -0.00198 0.00239
H12 0.00229 -0.00077 0.00403
H13 0.00026 -0.00155 0.00050
H14 -0.00062 0.00093 -0.00022
H15 0.00043 -0.00097 0.00071
H16 -0.00030 -0.00031 -0.00043
H17 0.00036 -0.00100 0.00056
H18 0.00388 -0.00211 -0.00468
H19 0.00037 0.00111 -0.00061
H20 -0.00013 -0.00106 0.00087
H21 0.00023 -0.00039 -0.00072
H22 -0.00010 -0.00016 -0.00045
H23 -0.00392 -0.00403 0.00139
H24 -0.00027 0.00103 0.00034
H25 0.00367 -0.00280 0.00163
H26 -0.00305 -0.00237 0.00671
H27 -0.00050 -0.00754 -0.00323
H28 -0.00045 -0.00037 -0.00281
Mg1 0.00035 -0.00089 0.00094
Mg2 -0.00049 0.00217 -0.00270
Mg3 -0.01372 -0.01858 0.00138
Mg4 0.00099 0.00626 -0.00022
Mg5 -0.00026 -0.00183 0.00095
Mg6 0.00051 0.00105 -0.00113
Mg7 0.00777 -0.01434 0.00140
Mg8 -0.00181 0.00414 0.00189
S1 -0.00634 0.00621 -0.00095
S2 -0.00043 -0.02170 0.00164
S3 0.02244 0.10542 0.01633
S4 0.00112 -0.00436 0.00013
Ca1 -0.00990 -0.01406 -0.00862
Ca2 -0.00127 0.00348 -0.00352
Ca3 0.00029 0.00194 0.00097
Ca4 -0.00097 -0.00612 -0.00412
Ca5 -0.00062 -0.00569 0.00019
Ca6 0.00637 -0.01174 -0.00642
Ca7 0.00130 0.00526 -0.00206
Ca8 -0.00029 0.00293 0.00369
Ca9 0.00048 -0.00327 -0.00172
Ca10 -0.00041 -0.00565 0.00040

S3 moved by 0.00279 0.00334 0.01436
H1 -0.00020 0.00060 0.00256
H2 0.00112 0.00096 0.00249
H3 0.00073 0.00149 0.00198
H4 0.00602 0.00504 0.00431
H5 0.00016 0.00047 0.00172
H6 -0.00018 -0.00068 0.00131
H7 -0.00026 -0.00117 0.00116
H8 0.00005 -0.00101 0.00077
H9 -0.00016 0.00052 0.00058
H10 -0.00024 -0.00031 0.00172
H11 -0.00055 -0.00289 0.00239
H12 0.00341 -0.00386 0.00420
H13 0.00024 0.00227 -0.00163
H14 0.00056 0.00002 0.00186
H15 0.00039 0.00080 0.00063
H16 -0.00004 0.00018 0.00120
H17 -0.00017 0.00061 0.00231
H18 -0.00473 0.00388 0.00213
H19 0.00006 0.00108 0.00538
H20 0.00001 -0.00057 0.00156
H21 0.00029 0.00018 0.00004
H22 -0.00009 0.00072 0.00274
H23 -0.00068 0.00058 -0.00122
H24 -0.00096 0.00028 0.00243
H25 0.00192 -0.00163 -0.00083
H26 -0.00227 -0.00260 0.00380
H27 -0.00043 0.00506 0.00030
H28 0.00285 0.00578 0.01104
Mg1 -0.00262 -0.00186 -0.00683
Mg2 -0.00044 0.00163 -0.00412
Mg3 0.00530 0.00571 0.00834
Mg4 0.00030 -0.00104 0.00500
Mg5 0.00117 -0.00262 -0.00383
Mg6 0.00046 0.00069 -0.00218
Mg7 0.00015 -0.00017 0.00881
Mg8 -0.00062 0.00012 0.00289
S1 0.00569 0.00048 -0.00675
S2 -0.00097 0.00126 -0.00343
S3 -0.02022 -0.04156 -0.06323
S4 0.00086 -0.00043 -0.00322
Ca1 0.00778 0.01032 0.01145
Ca2 -0.00051 0.00192 -0.00292
Ca3 -0.00075 -0.00147 -0.00052
Ca4 0.00159 0.00273 -0.00760
Ca5 0.00134 0.00218 0.00504
Ca6 -0.00670 0.00804 0.00847
Ca7 0.00051 0.00085 -0.00204
Ca8 0.00067 -0.00377 -0.00334
Ca9 -0.00014 -0.00135 -0.00250
Ca10 0.00030 0.00253 0.00559

S3 moved by -0.00279 -0.00334 -0.01436
H1 0.00046 0.00005 -0.00329
H2 -0.00121 0.00005 -0.00268
H3 -0.00073 -0.00145 0.00053
H4 -0.00643 -0.00652 -0.00533
H5 -0.00013 -0.00010 -0.00176
H6 -0.00008 0.00050 -0.00117
H7 -0.00056 -0.00061 -0.00042
H8 -0.00025 0.00228 -0.00069
H9 -0.00021 0.00010 0.00062
H10 0.00070 0.00030 -0.00224
H11 0.00006 0.00272 -0.00288
H12 -0.00316 0.00485 -0.00106
H13 -0.00023 -0.00047 0.00162
H14 -0.00059 -0.00003 0.00027
H15 0.00029 -0.00010 0.00080
H16 -0.00034 -0.00004 -0.00162
H17 0.00055 -0.00073 0.00030
H18 0.00491 -0.00476 -0.00393
H19 0.00031 -0.00095 -0.00584
H20 -0.00006 0.00003 -0.00073
H21 0.00037 0.00044 -0.00187
H22 -0.00039 -0.00066 -0.00319
H23 0.00018 0.00176 0.00222
H24 0.00064 -0.00087 -0.00114
H25 -0.00100 0.00225 0.00177
H26 0.00221 0.00313 0.00136
H27 0.00004 -0.00202 0.00044
H28 -0.00236 -0.00556 -0.00825
Mg1 0.00210 0.00084 0.00581
Mg2 -0.00041 -0.00149 0.00097
Mg3 -0.00493 -0.00481 -0.00746
Mg4 -0.00050 -0.00355 -0.00190
Mg5 -0.00116 0.00028 0.00405
Mg6 0.00064 -0.00065 0.00115
Mg7 -0.00041 -0.00113 -0.00780
Mg8 0.00017 -0.00046 -0.00121
S1 -0.00566 0.00236 0.00532
S2 -0.00044 -0.00431 0.00362
S3 0.02077 0.04064 0.06150
S4 0.00073 -0.00113 0.00311
Ca1 -0.00790 -0.01097 -0.01445
Ca2 -0.00023 0.00014 -0.00194
Ca3 -0.00014 0.00266 0.00124
Ca4 -0.00123 -0.00545 0.00517
Ca5 -0.00196 -0.00224 -0.00452
Ca6 0.00634 -0.00833 -0.01247
Ca7 0.00014 0.00160 -0.00154
Ca8 0.00014 0.00544 0.00406
Ca9 0.00026 -0.00112 -0.00048
Ca10 0.00068 -0.00190 -0.00407

S4 moved by 0.01500 0.00000 0.00000
H1 -0.00031 0.00066 -0.00134
H2 0.00033 0.00019 -0.00036
H3 0.00163 -0.00010 0.00122
H4 0.00191 0.00179 -0.00400
H5 -0.00065 0.00026 0.00007
H6 0.00144 -0.00017 0.00010
H7 -0.00111 -0.00092 0.00041
H8 -0.00023 0.00103 0.00014
H9 0.00350 -0.00061 -0.00457
H10 0.00017 0.00021 -0.00037
H11 -0.00022 -0.00065 -0.00025
H12 0.00367 -0.00375 -0.00280
H13 0.00482 0.00754 -0.00188
H14 0.00028 0.00023 0.00075
H15 0.00381 0.00160 0.00571
H16 -0.00078 -0.00020 0.00083
H17 -0.00087 -0.00002 0.00130
H18 0.00223 -0.00303 0.00269
H19 0.00088 -0.00004 -0.00028
H20 -0.00114 -0.00016 0.00051
H21 0.00142 0.00033 -0.00082
H22 -0.00036 -0.00015 -0.00008
H23 0.00123 0.00140 0.00041
H24 -0.00028 0.00024 0.00096
H25 -0.00276 0.00055 0.00069
H26 0.00360 0.00448 0.00752
H27 0.00463 -0.00519 0.00216
H28 0.00073 -0.00025 0.00163
Mg1 -0.00063 -0.00031 -0.00055
Mg2 -0.00018 0.00119 0.00004
Mg3 0.01213 0.01110 -0.00057
Mg4 -0.00004 -0.00004 0.00258
Mg5 0.00031 -0.00144 -0.00008
Mg6 0.00089 -0.00102 -0.00238
Mg7 0.01115 -0.00963 0.00138
Mg8 0.00655 0.00408 0.00362
S1 -0.00294 0.00212 -0.00070
S2 0.03168 -0.00204 -0.00023
S3 0.00182 -0.00059 -0.00100
S4 -0.10171 -0.00810 -0.00661
Ca1 -0.00327 -0.00038 -0.00191
Ca2 0.00219 0.00110 -0.00191
Ca3 0.00807 0.00053 0.00035
Ca4 -0.00242 -0.00123 -0.00137
Ca5 -0.00046 0.00099 0.00044
Ca6 0.00319 -0.00081 -0.00166
Ca7 0.00461 0.00067 0.00059
Ca8 -0.00262 0.00080 0.00035
Ca9 0.00315 -0.00138 -0.00170
Ca10 0.00098 -0.00087 0.00100

S4 moved by -0.01500 0.00000 0.00000
H1 0.00055 0.00000 0.00061
H2 -0.00043 0.00084 0.00018
H3 -0.00163 0.00011 0.00132
H4 -0.00223 -0.00316 0.00299
H5 0.00070 0.00011 -0.00010
H6 -0.00169 0.00000 0.00006
H7 0.00029 -0.00085 0.00034
H8 0.00005 0.00022 -0.00006
H9 -0.00387 0.00122 0.00570
H10 0.00028 -0.00022 -0.00014
H11 -0.00029 0.00047 -0.00022
H12 -0.00341 0.00482 0.00599
H13 -0.00482 -0.00585 0.00193
H14 -0.00032 -0.00025 0.00138
H15 -0.00312 -0.00091 -0.00435
H16 0.00042 0.00035 -0.00125
H17 0.00125 -0.00008 0.00129
H18 -0.00208 0.00220 -0.00453
H19 -0.00052 0.00018 -0.00011
H20 0.00109 -0.00038 0.00030
H21 -0.00075 0.00029 -0.00101
H22 -0.00012 0.00018 -0.00036
H23 -0.00169 0.00095 0.00057
H24 -0.00004 -0.00081 0.00034
H25 0.00366 0.00024 0.00028
H26 -0.00369 -0.00391 -0.00226
H27 -0.00501 0.00814 -0.00137
H28 -0.00028 0.00038 0.00104
Mg1 0.00014 -0.00069 -0.00049
Mg2 -0.00066 -0.00105 -0.00319
Mg3 -0.01082 -0.00914 0.00130
Mg4 0.00020 -0.00484 0.00040
Mg5 -0.00031 -0.00091 0.00030
Mg6 0.00020 0.00108 0.00135
Mg7 -0.01221 0.00926 -0.00044
Mg8 -0.00772 -0.00507 -0.00229
S1 0.00299 0.00058 -0.00073
S2 -0.03312 -0.00113 0.00043
S3 -0.00133 0.00074 -0.00084
S4 0.10361 0.00577 0.00647
Ca1 0.00255 -0.00086 -0.00136
Ca2 -0.00317 0.00090 -0.00271
Ca3 -0.00896 0.00065 0.00042
Ca4 0.00274 -0.00143 -0.00148
Ca5 -0.00039 -0.00111 0.00039
Ca6 -0.00322 0.00020 -0.00235
Ca7 -0.00366 0.00171 -0.00387
Ca8 0.00344 0.00082 0.00039
Ca9 -0.00301 -0.00106 -0.00126
Ca10 0.00043 0.00133 0.00107

S4 moved by 0.00302 0.01469 -0.00001
H1 0.00036 -0.00043 -0.00028
H2 0.00011 0.00125 0.00020
H3 0.00029 0.00012 0.00055
H4 0.00289 0.00161 -0.00450
H5 0.00000 0.00088 -0.00068
H6 0.00026 -0.00140 0.00039
H7 -0.00049 -0.00138 0.00069
H8 0.00024 0.00141 0.00038
H9 -0.00128 -0.00067 0.00222
H10 0.00047 0.00058 -0.00089
H11 -0.00079 0.00037 0.00050
H12 -0.00346 0.00237 0.00517
H13 0.00770 0.00982 -0.00258
H14 0.00019 0.00140 0.00063
H15 0.00270 -0.00007 0.00422
H16 -0.00062 -0.00076 0.00032
H17 0.00002 0.00191 -0.00180
H18 -0.00219 0.00074 -0.00342
H19 0.00018 0.00083 -0.00076
H20 -0.00021 -0.00114 0.00105
H21 0.00048 0.00004 -0.00035
H22 -0.00049 0.00045 -0.00076
H23 -0.00032 0.00223 0.00096
H24 -0.00019 0.00130 0.00092
H25 0.00067 0.01383 0.00495
H26 0.00491 0.00351 0.00844
H27 -0.00593 0.00712 -0.00169
H28 0.00012 0.00116 0.00076
Mg1 -0.00017 -0.00143 0.00035
Mg2 -0.00055 0.00068 -0.00236
Mg3 0.01209 0.01668 -0.00117
Mg4 0.00258 0.00107 -0.00019
Mg5 -0.00004 -0.00275 0.00151
Mg6 0.00074 0.00013 -0.00211
Mg7 -0.00669 0.01129 -0.00046
Mg8 0.00496 0.00890 0.00319
S1 0.00031 0.02274 -0.00191
S2 0.00612 -0.00626 0.00014
S3 -0.00014 0.00366 -0.00130
S4 -0.02669 -0.09959 -0.00046
Ca1 0.00072 -0.00410 -0.00268
Ca2 -0.00053 0.00747 -0.00122
Ca3 0.00117 0.00633 -0.00045
Ca4 -0.00047 -0.00251 -0.00227
Ca5 0.00045 -0.00182 0.00186
Ca6 -0.00109 -0.01030 0.00027
Ca7 0.00111 0.00802 -0.00118
Ca8 -0.00011 0.00306 0.00056
Ca9 0.00069 -0.00424 -0.00565
Ca10 -0.00005 -0.00410 0.00094

S4 moved by -0.00302 -0.01469 0.00001
H1 -0.00010 0.00108 -0.00044
H2 -0.00020 -0.00024 -0.00038
H3 -0.00030 -0.00008 0.00198
H4 -0.00319 -0.00301 0.00349
H5 0.00004 -0.00052 0.00064
H6 -0.00051 0.00122 -0.00025
H7 -0.00033 -0.00039 0.00006
H8 -0.00042 -0.00015 -0.00032
H9 0.00087 0.00131 -0.00097
H10 -0.00003 -0.00058 0.00038
H11 0.00029 -0.00054 -0.00099
H12 0.00368 -0.00137 -0.00201
H13 -0.00785 -0.00815 0.00267
H14 -0.00024 -0.00142 0.00152
H15 -0.00200 0.00080 -0.00278
H16 0.00025 0.00090 -0.00073
H17 0.00036 -0.00203 0.00445
H18 0.00232 -0.00164 0.00161
H19 0.00019 -0.00070 0.00038
H20 0.00016 0.00060 -0.00025
H21 0.00018 0.00059 -0.00147
H22 0.00002 -0.00040 0.00031
H23 -0.00016 0.00016 0.00002
H24 -0.00013 -0.00189 0.00039
H25 0.00025 -0.01339 -0.00414
H26 -0.00493 -0.00298 -0.00316
H27 0.00564 -0.00412 0.00247
H28 0.00034 -0.00103 0.00191
Mg1 -0.00032 0.00041 -0.00139
Mg2 -0.00030 -0.00057 -0.00080
Mg3 -0.01028 -0.01451 0.00184
Mg4 -0.00256 -0.00591 0.00323
Mg5 0.00004 0.00042 -0.00131
Mg6 0.00036 -0.00010 0.00109
Mg7 0.00591 -0.01219 0.00144
Mg8 -0.00633 -0.00998 -0.00194
S1 -0.00029 -0.01955 0.00044
S2 -0.00752 0.00311 0.00005
S3 0.00065 -0.00356 -0.00052
S4 0.02826 0.09740 0.00103
Ca1 -0.00139 0.00282 -0.00062
Ca2 -0.00025 -0.00546 -0.00357
Ca3 -0.00206 -0.00513 0.00114
Ca4 0.00078 -0.00012 -0.00059
Ca5 -0.00127 0.00171 -0.00101
Ca6 0.00100 0.00981 -0.00439
Ca7 -0.00048 -0.00557 -0.00244
Ca8 0.00093 -0.00141 0.00015
Ca9 -0.00055 0.00176 0.00261
Ca10 0.00144 0.00460 0.00119

S4 moved by 0.00279 0.00334 0.01436
H1 -0.00062 0.00042 0.00238
H2 0.00014 0.00077 0.00184
H3 0.00040 -0.00154 0.00113
H4 -0.00216 -0.00269 -0.00018
H5 0.00000 -0.00110 0.00096
H6 0.00037 0.00038 0.00222
H7 -0.00029 0.00046 0.00225
H8 0.00021 0.00131 0.00115
H9 -0.00541 0.00160 0.00538
H10 -0.00007 -0.00048 0.00119
H11 -0.00067 0.00084 0.00052
H12 -0.00461 0.00516 0.00453
H13 0.00048 0.00110 -0.00231
H14 -0.00007 -0.00005 0.00103
H15 0.00657 0.00245 0.00709
H16 0.00034 0.00047 0.00300
H17 -0.00003 -0.00306 0.00410
H18 0.00300 -0.00361 0.00095
H19 0.00021 -0.00049 0.00085
H20 -0.00002 0.00028 0.00646
H21 0.00016 0.00122 0.00186
H22 0.00006 -0.00054 0.00132
H23 0.00010 0.00181 -0.00048
H24 -0.00024 0.00034 0.00163
H25 0.00025 0.01038 0.00103
H26 0.00587 0.00594 0.00768
H27 0.00084 -0.00041 -0.00148
H28 0.00043 -0.00010 0.00140
Mg1 -0.00023 0.00013 -0.00233
Mg2 -0.00055 -0.00164 -0.00560
Mg3 0.00406 0.00404 0.00796
Mg4 0.00267 -0.00325 0.00823
Mg5 -0.00001 -0.00016 -0.00321
Mg6 0.00084 -0.00224 -0.00668
Mg7 0.00038 -0.00047 0.00896
Mg8 0.00340 0.00390 0.01120
S1 -0.00004 0.00506 -0.00489
S2 0.00558 -0.00254 -0.00524
S3 0.00004 0.00068 -0.00409
S4 -0.02607 -0.02325 -0.06748
Ca1 -0.00065 -0.00077 -0.00050
Ca2 0.00210 0.00314 0.00147
Ca3 0.00108 0.00041 0.00724
Ca4 -0.00054 -0.00284 -0.00350
Ca5 -0.00027 0.00094 0.00083
Ca6 0.00035 0.00078 0.00146
Ca7 0.00126 0.00282 0.00538
Ca8 -0.00003 0.00240 -0.00038
Ca9 0.00073 -0.00704 -0.00657
Ca10 0.00065 -0.00096 0.00029

S4 moved by -0.00279 -0.00334 -0.01436
H1 0.00090 0.00024 -0.00312
H2 -0.00024 0.00026 -0.00203
H3 -0.00040 0.00154 0.00138
H4 0.00183 0.00127 -0.00074
H5 0.00004 0.00149 -0.00100
H6 -0.00062 -0.00055 -0.00207
H7 -0.00052 -0.00224 -0.00149
H8 -0.00039 -0.00007 -0.00106
H9 0.00509 -0.00098 -0.00420
H10 0.00051 0.00046 -0.00170
H11 0.00017 -0.00102 -0.00099
H12 0.00481 -0.00411 -0.00139
H13 -0.00043 0.00074 0.00232
H14 0.00003 0.00005 0.00109
H15 -0.00599 -0.00177 -0.00576
H16 -0.00072 -0.00031 -0.00342
H17 0.00040 0.00292 -0.00147
H18 -0.00287 0.00275 -0.00273
H19 0.00015 0.00063 -0.00122
H20 -0.00003 -0.00082 -0.00554
H21 0.00049 -0.00059 -0.00369
H22 -0.00053 0.00057 -0.00176
H23 -0.00057 0.00055 0.00148
H24 -0.00008 -0.00092 -0.00034
H25 0.00066 -0.00980 -0.00008
H26 -0.00586 -0.00534 -0.00242
H27 -0.00125 0.00349 0.00221
H28 0.00002 0.00024 0.00125
Mg1 -0.00026 -0.00114 0.00130
Mg2 -0.00030 0.00178 0.00244
Mg3 -0.00359 -0.00300 -0.00718
Mg4 -0.00271 -0.00150 -0.00518
Mg5 0.00001 -0.00217 0.00342
Mg6 0.00025 0.00231 0.00564
Mg7 -0.00050 -0.00091 -0.00792
Mg8 -0.00443 -0.00473 -0.00972
S1 0.00007 -0.00232 0.00344
S2 -0.00697 -0.00060 0.00540
S3 0.00046 -0.00054 0.00226
S4 0.02766 0.02234 0.06781
Ca1 -0.00006 -0.00050 -0.00277
Ca2 -0.00302 -0.00112 -0.00605
Ca3 -0.00200 0.00102 -0.00756
Ca4 0.00085 0.00019 0.00067
Ca5 -0.00056 -0.00106 -0.00002
Ca6 -0.00038 -0.00135 -0.00549
Ca7 -0.00015 -0.00051 -0.00839
Ca8 0.00087 -0.00081 0.00107
Ca9 -0.00059 0.00449 0.00357
Ca10 0.00074 0.00145 0.00178

Ca1 moved by 0.01500 0.00000 0.00000
H1 0.00026 0.00040 0.00002
H2 0.00244 0.00046 -0.00019
H3 0.00812 -0.00005 0.00129
H4 -0.00176 -0.00089 -0.00032
H5 -0.00003 0.00023 0.00046
H6 0.00018 -0.00029 0.00018
H7 -0.00040 -0.00082 0.00041
H8 -0.00009 0.00042 0.00001
H9 -0.00018 0.00032 0.00062
H10 0.00056 -0.00088 -0.00064
H11 0.00024 0.00031 -0.00005
H12 0.00145 0.00033 0.00177
H13 0.02103 0.01164 -0.00178
H14 0.01551 -0.00377 0.01149
H15 0.00053 0.00048 0.00065
H16 -0.00005 0.00008 -0.00059
H17 -0.00187 0.00002 0.00127
H18 0.00172 -0.00030 -0.00112
H19 0.00027 0.00005 -0.00070
H20 -0.00033 -0.00007 0.00037
H21 0.00048 0.00025 -0.00096
H22 -0.00025 0.00092 0.00022
H23 0.01052 0.00133 0.00012
H24 -0.00142 -0.00026 0.00070
H25 -0.00269 0.00052 0.00059
H26 -0.00121 0.00042 0.00238
H27 0.01859 -0.00771 0.00263
H28 0.01500 0.00337 -0.00790
Mg1 -0.00692 -0.00055 -0.00057
Mg2 -0.00053 0.00016 -0.00167
Mg3 0.00593 0.00097 0.00059
Mg4 0.00511 -0.01053 0.01255
Mg5 0.00246 -0.00108 -0.00006
Mg6 0.00065 -0.00003 -0.00039
Mg7 -0.00638 -0.00082 0.00043
Mg8 0.00402 0.00906 -0.00970
S1 0.01143 -0.00645 -0.00445
S2 0.00354 -0.00352 0.00035
S3 0.01133 0.00764 0.00309
S4 -0.00211 0.00091 -0.00020
Ca1 -0.15339 -0.00201 -0.00387
Ca2 0.00118 0.00786 0.00131
Ca3 -0.00057 -0.00039 -0.00047
Ca4 0.00175 0.00329 -0.00591
Ca5 -0.00426 -0.00027 0.00080
Ca6 0.03108 -0.00047 -0.00196
Ca7 0.00294 -0.00617 -0.00559
Ca8 0.00047 0.00153 0.00100
Ca9 0.00165 -0.00581 0.00293
Ca10 0.00401 0.00021 0.00088

Ca1 moved by -0.01500 0.00000 0.00000
H1 0.00000 0.00025 -0.00075
H2 -0.00253 0.00057 0.00000
H3 -0.00813 0.00004 0.00119
H4 0.00144 -0.00053 -0.00067
H5 0.00007 0.00014 -0.00049
H6 -0.00044 0.00012 -0.00003
H7 -0.00042 -0.00096 0.00034
H8 -0.00008 0.00082 0.00006
H9 -0.00020 0.00030 0.00058
H10 -0.00011 0.00087 0.00013
H11 -0.00075 -0.00050 -0.00044
H12 -0.00121 0.00068 0.00137
H13 -0.01975 -0.00892 0.00167
H14 -0.01513 0.00355 -0.00872
H15 0.00015 0.00023 0.00077
H16 -0.00032 0.00007 0.00018
H17 0.00225 -0.00016 0.00135
H18 -0.00159 -0.00054 -0.00066
H19 0.00010 0.00009 0.00033
H20 0.00028 -0.00047 0.00047
H21 0.00019 0.00038 -0.00087
H22 -0.00023 -0.00087 -0.00066
H23 -0.01099 0.00105 0.00092
H24 0.00110 -0.00034 0.00059
H25 0.00359 0.00011 0.00034
H26 0.00114 0.00011 0.00282
H27 -0.02025 0.01163 -0.00208
H28 -0.01498 -0.00343 0.01119
Mg1 0.00643 -0.00046 -0.00057
Mg2 -0.00032 -0.00003 -0.00148
Mg3 -0.00552 -0.00001 0.00017
Mg4 -0.00533 0.00608 -0.00953
Mg5 -0.00247 -0.00127 0.00026
Mg6 0.00044 0.00008 -0.00064
Mg7 0.00621 -0.00055 0.00062
Mg8 -0.00446 -0.00923 0.01130
S1 -0.01085 0.00878 0.00272
S2 -0.00494 0.00035 -0.00015
S3 -0.01141 -0.00804 -0.00523
S4 0.00370 -0.00244 0.00007
Ca1 0.15272 -0.00001 0.00040
Ca2 -0.00191 -0.00573 -0.00618
Ca3 -0.00032 0.00156 0.00121
Ca4 -0.00142 -0.00596 0.00312
Ca5 0.00343 0.00020 0.00005
Ca6 -0.03111 0.00000 -0.00205
Ca7 -0.00230 0.00870 0.00199
Ca8 0.00034 0.00009 -0.00028
Ca9 -0.00152 0.00331 -0.00588
Ca10 -0.00262 0.00027 0.00121

Ca1 moved by 0.00302 0.01469 -0.00001
H1 0.00005 -0.00032 0.00004
H2 0.00041 0.00049 0.00112
H3 0.00161 0.00970 0.00577
H4 -0.00009 -0.00248 -0.00093
H5 -0.00007 0.00020 -0.00076
H6 -0.00019 -0.00173 -0.00041
H7 -0.00031 -0.00101 0.00041
H8 -0.00039 0.00143 -0.00007
H9 0.00022 0.00001 0.00137
H10 -0.00031 0.00125 -0.00091
H11 0.00026 0.00094 -0.00015
H12 -0.00001 -0.00465 0.00261
H13 0.01496 0.01385 -0.00182
H14 -0.00117 0.00706 -0.00129
H15 -0.00006 -0.00003 0.00155
H16 -0.00007 -0.00047 0.00020
H17 -0.00028 0.00077 0.00059
H18 0.00000 -0.00216 -0.00158
H19 0.00030 0.00017 -0.00099
H20 0.00012 -0.00096 0.00011
H21 0.00024 0.00002 -0.00093
H22 0.00030 0.00156 -0.00072
H23 0.00213 0.00834 -0.00485
H24 -0.00037 0.00013 0.00087
H25 -0.00013 0.00197 0.00128
H26 0.00015 -0.00184 0.00309
H27 -0.00634 0.00958 -0.00096
H28 0.00700 0.00845 -0.00452
Mg1 -0.00155 -0.00738 0.00145
Mg2 -0.00048 0.00046 -0.00102
Mg3 -0.00128 0.00851 0.00008
Mg4 -0.00779 -0.00082 -0.00559
Mg5 0.00051 -0.00242 0.00029
Mg6 0.00067 -0.00003 -0.00074
Mg7 0.00137 0.01131 0.00320
Mg8 0.01042 0.00652 -0.01100
S1 -0.00743 0.01256 0.00402
S2 -0.00025 -0.01415 0.00334
S3 0.01264 0.01292 0.00582
S4 0.00044 -0.00393 0.00055
Ca1 -0.03233 -0.09344 0.00502
Ca2 0.00640 0.01088 0.00318
Ca3 -0.00046 0.00190 0.00018
Ca4 0.00609 0.00545 -0.00853
Ca5 -0.00109 -0.00218 0.00703
Ca6 0.00582 -0.00819 -0.00388
Ca7 -0.00612 0.00762 0.00246
Ca8 0.00042 0.00267 -0.00143
Ca9 -0.00522 0.00304 -0.00749
Ca10 0.00125 -0.00155 0.00497

Ca1 moved by -0.00302 -0.01469 0.00001
H1 0.00020 0.00097 -0.00078
H2 -0.00051 0.00052 -0.00131
H3 -0.00161 -0.00918 -0.00272
H4 -0.00022 0.00105 -0.00006
H5 0.00011 0.00017 0.00072
H6 -0.00006 0.00159 0.00055
H7 -0.00051 -0.00076 0.00034
H8 0.00021 -0.00018 0.00014
H9 -0.00060 0.00062 -0.00016
H10 0.00076 -0.00126 0.00040
H11 -0.00077 -0.00113 -0.00034
H12 0.00024 0.00577 0.00050
H13 -0.01404 -0.01157 0.00175
H14 0.00106 -0.00701 0.00331
H15 0.00074 0.00074 -0.00012
H16 -0.00031 0.00062 -0.00061
H17 0.00066 -0.00088 0.00204
H18 0.00012 0.00129 -0.00021
H19 0.00007 -0.00004 0.00062
H20 -0.00018 0.00044 0.00072
H21 0.00043 0.00062 -0.00090
H22 -0.00078 -0.00152 0.00028
H23 -0.00258 -0.00598 0.00575
H24 0.00005 -0.00074 0.00043
H25 0.00103 -0.00134 -0.00037
H26 -0.00021 0.00236 0.00211
H27 0.00586 -0.00653 0.00169
H28 -0.00662 -0.00827 0.00728
Mg1 0.00106 0.00638 -0.00266
Mg2 -0.00037 -0.00034 -0.00213
Mg3 0.00163 -0.00751 0.00069
Mg4 0.00756 -0.00388 0.00870
Mg5 -0.00051 0.00008 -0.00010
Mg6 0.00043 0.00007 -0.00028
Mg7 -0.00147 -0.01281 -0.00229
Mg8 -0.01068 -0.00684 0.01252
S1 0.00779 -0.00994 -0.00565
S2 -0.00111 0.01083 -0.00306
S3 -0.01299 -0.01355 -0.00814
S4 0.00114 0.00242 -0.00066
Ca1 0.03129 0.09219 -0.00785
Ca2 -0.00702 -0.00875 -0.00794
Ca3 -0.00043 -0.00071 0.00057
Ca4 -0.00589 -0.00816 0.00584
Ca5 0.00028 0.00210 -0.00620
Ca6 -0.00592 0.00771 -0.00015
Ca7 0.00669 -0.00513 -0.00599
Ca8 0.00040 -0.00104 0.00213
Ca9 0.00544 -0.00552 0.00456
Ca10 0.00012 0.00203 -0.00289

Ca1 moved by 0.00279 0.00334 0.01436
H1 0.00036 0.00065 -0.00139
H2 0.00034 0.00146 -0.00236
H3 0.00142 0.00271 0.01271
H4 -0.00028 -0.00138 -0.00155
H5 0.00018 -0.00003 -0.00136
H6 0.00001 -0.00206 -0.00039
H7 -0.00037 -0.00073 -0.00041
H8 0.00050 0.00048 -0.00184
H9 -0.00059 0.00097 -0.00005
H10 -0.00055 -0.00040 -0.00235
H11 -0.00097 0.00001 -0.00219
H12 0.00038 0.00044 0.00363
H13 0.00560 0.00487 0.00830
H14 0.00941 -0.00229 0.02276
H15 0.00089 0.00120 -0.00011
H16 -0.00033 0.00056 -0.00126
H17 -0.00012 -0.00036 0.00226
H18 0.00021 -0.00158 -0.00215
H19 0.00000 -0.00047 -0.00229
H20 -0.00014 -0.00045 -0.00013
H21 0.00020 0.00061 -0.00196
H22 0.00058 -0.00013 -0.00185
H23 0.00152 -0.00251 0.01809
H24 -0.00033 0.00134 0.00102
H25 -0.00004 0.00115 0.00102
H26 -0.00023 -0.00054 0.00517
H27 0.00194 0.00153 0.00972
H28 -0.00258 -0.00041 0.01780
Mg1 -0.00150 -0.00055 0.03177
Mg2 -0.00027 -0.00021 0.00119
Mg3 0.00125 0.00563 0.00083
Mg4 0.01052 -0.01291 0.00778
Mg5 0.00031 0.00050 0.00318
Mg6 0.00033 -0.00047 0.00130
Mg7 -0.00127 0.00547 -0.00014
Mg8 -0.00827 -0.00763 0.00120
S1 -0.00515 0.00762 0.01034
S2 0.00027 -0.00259 0.00432
S3 0.01028 0.00977 0.01159
S4 0.00005 -0.00221 0.00147
Ca1 -0.03110 -0.01539 -0.15714
Ca2 0.00577 0.00930 -0.00198
Ca3 -0.00075 0.00085 0.00150
Ca4 -0.00188 -0.00499 -0.00417
Ca5 -0.00094 0.00508 0.01569
Ca6 0.00589 -0.00327 -0.01007
Ca7 -0.00521 0.00728 -0.00328
Ca8 0.00067 0.00069 0.00281
Ca9 0.00273 -0.00686 -0.00222
Ca10 0.00125 0.00019 0.00521

Ca1 moved by -0.00279 -0.00334 -0.01436
H1 -0.00010 0.00001 0.00065
H2 -0.00043 -0.00041 0.00213
H3 -0.00141 -0.00197 -0.00924
H4 -0.00003 -0.00003 0.00056
H5 -0.00014 0.00040 0.00133
H6 -0.00026 0.00190 0.00054
H7 -0.00045 -0.00105 0.00115
H8 -0.00068 0.00076 0.00191
H9 0.00022 -0.00036 0.00125
H10 0.00100 0.00040 0.00186
H11 0.00047 -0.00020 0.00171
H12 -0.00015 0.00057 -0.00048
H13 -0.00561 -0.00308 -0.00826
H14 -0.00861 0.00192 -0.01948
H15 -0.00020 -0.00050 0.00153
H16 -0.00004 -0.00041 0.00085
H17 0.00049 0.00023 0.00037
H18 -0.00008 0.00072 0.00034
H19 0.00037 0.00061 0.00191
H20 0.00008 -0.00008 0.00097
H21 0.00046 0.00002 0.00013
H22 -0.00105 0.00018 0.00142
H23 -0.00195 0.00539 -0.01827
H24 0.00002 -0.00194 0.00027
H25 0.00094 -0.00053 -0.00011
H26 0.00016 0.00108 0.00003
H27 -0.00224 0.00148 -0.00893
H28 0.00265 0.00043 -0.01461
Mg1 0.00096 -0.00043 -0.03192
Mg2 -0.00058 0.00034 -0.00435
Mg3 -0.00084 -0.00469 -0.00007
Mg4 -0.01082 0.00850 -0.00471
Mg5 -0.00031 -0.00285 -0.00299
Mg6 0.00076 0.00052 -0.00233
Mg7 0.00111 -0.00687 0.00117
Mg8 0.00781 0.00733 0.00053
S1 0.00535 -0.00491 -0.01181
S2 -0.00168 -0.00057 -0.00412
S3 -0.01034 -0.01018 -0.01366
S4 0.00154 0.00067 -0.00159
Ca1 0.03028 0.01373 0.15215
Ca2 -0.00646 -0.00713 -0.00287
Ca3 -0.00015 0.00033 -0.00075
Ca4 0.00220 0.00237 0.00131
Ca5 0.00013 -0.00528 -0.01520
Ca6 -0.00593 0.00276 0.00602
Ca7 0.00584 -0.00479 -0.00032
Ca8 0.00015 0.00092 -0.00207
Ca9 -0.00258 0.00439 -0.00079
Ca10 0.00012 0.00029 -0.00312

Ca2 moved by 0.01500 0.00000 0.00000
H1 -0.00019 0.00174 0.00073
H2 0.00050 0.00035 -0.00014
H3 0.01269 0.00504 0.00061
H4 -0.00122 -0.00066 -0.00050
H5 0.00002 0.00014 0.00002
H6 0.00634 -0.00040 -0.00090
H7 -0.00253 -0.00084 0.00041
H8 0.00005 0.00107 -0.00071
H9 -0.00145 0.00031 0.00073
H10 0.00702 0.00011 -0.00100
H11 -0.00036 -0.00024 0.00033
H12 0.00615 0.00020 0.00164
H13 0.00593 0.00073 0.00047
H14 0.00180 -0.00213 0.00088
H15 0.00155 0.00029 0.00047
H16 0.00003 -0.00112 -0.00119
H17 0.00794 -0.00201 0.00163
H18 0.00104 -0.00037 -0.00108
H19 0.00039 0.00037 -0.00046
H20 0.00664 0.00028 0.00165
H21 0.00446 0.00027 -0.00083
H22 -0.00315 0.00001 -0.00049
H23 0.00021 0.00041 0.00008
H24 -0.00036 0.00125 0.00062
H25 0.00028 0.00108 0.00076
H26 -0.00231 0.00034 0.00273
H27 -0.00224 0.00154 0.00056
H28 -0.00130 -0.00094 0.00099
Mg1 0.00046 0.00464 -0.00539
Mg2 0.00050 -0.00205 -0.00948
Mg3 0.00519 0.00041 0.00046
Mg4 0.00384 -0.00253 0.00147
Mg5 0.00158 -0.00726 0.00657
Mg6 0.00151 0.00211 0.00735
Mg7 -0.00540 -0.00086 0.00050
Mg8 -0.00531 0.00015 0.00085
S1 0.00065 0.00046 -0.00090
S2 0.00453 -0.00138 0.00049
S3 -0.00032 0.00110 -0.00119
S4 0.00361 -0.00145 0.00215
Ca1 0.00120 0.00588 0.00292
Ca2 -0.09898 -0.00023 -0.00586
Ca3 0.00009 0.00086 -0.00185
Ca4 0.00144 -0.00800 -0.00136
Ca5 -0.00063 0.00024 0.00082
Ca6 0.00214 -0.00695 -0.00564
Ca7 0.03432 0.00156 -0.00178
Ca8 -0.00019 0.00035 0.00264
Ca9 0.00068 0.00616 -0.00174
Ca10 0.00116 -0.00003 0.00103

Ca2 moved by -0.01500 0.00000 0.00000
H1 0.00044 -0.00109 -0.00147
H2 -0.00060 0.00068 -0.00004
H3 -0.01360 -0.00567 0.00206
H4 0.00091 -0.00074 -0.00048
H5 0.00003 0.00023 -0.00006
H6 -0.00724 0.00049 0.00140
H7 0.00171 -0.00093 0.00035
H8 -0.00023 0.00018 0.00078
H9 0.00108 0.00031 0.00046
H10 -0.00656 -0.00014 0.00048
H11 -0.00014 0.00006 -0.00082
H12 -0.00590 0.00082 0.00152
H13 -0.00592 0.00111 -0.00038
H14 -0.00186 0.00213 0.00126
H15 -0.00088 0.00042 0.00096
H16 -0.00040 0.00126 0.00078
H17 -0.00689 0.00142 0.00111
H18 -0.00091 -0.00051 -0.00071
H19 -0.00003 -0.00024 0.00008
H20 -0.00605 -0.00057 -0.00048
H21 -0.00379 0.00036 -0.00102
H22 0.00268 0.00003 0.00005
H23 -0.00069 0.00196 0.00091
H24 0.00004 -0.00183 0.00068
H25 0.00063 -0.00045 0.00016
H26 0.00223 0.00017 0.00248
H27 0.00186 0.00151 0.00019
H28 0.00174 0.00106 0.00167
Mg1 -0.00097 -0.00569 0.00436
Mg2 -0.00138 0.00220 0.00636
Mg3 -0.00477 0.00057 0.00031
Mg4 -0.00402 -0.00208 0.00164
Mg5 -0.00157 0.00487 -0.00634
Mg6 -0.00038 -0.00205 -0.00836
Mg7 0.00523 -0.00050 0.00059
Mg8 0.00485 -0.00050 0.00092
S1 -0.00061 0.00239 -0.00054
S2 -0.00628 -0.00170 -0.00063
S3 0.00082 -0.00097 -0.00064
S4 -0.00176 -0.00006 -0.00248
Ca1 -0.00190 -0.00719 -0.00622
Ca2 0.09862 0.00289 0.00037
Ca3 -0.00097 0.00033 0.00259
Ca4 -0.00110 0.00540 -0.00148
Ca5 -0.00021 -0.00037 0.00002
Ca6 -0.00219 0.00636 0.00155
Ca7 -0.03372 0.00088 -0.00179
Ca8 0.00100 0.00129 -0.00192
Ca9 -0.00056 -0.00859 -0.00126
Ca10 0.00023 0.00052 0.00108

Ca2 moved by 0.00302 0.01469 -0.00001
H1 0.00041 -0.00051 -0.00048
H2 -0.00059 -0.00298 -0.00063
H3 0.00963 0.01091 0.00035
H4 -0.00028 -0.00134 -0.00060
H5 0.00085 -0.00063 0.00114
H6 -0.00007 0.00689 0.00021
H7 -0.00065 -0.00068 -0.00084
H8 0.00040 0.00216 0.00019
H9 -0.00011 0.00053 0.00093
H10 0.00164 -0.00159 0.00608
H11 -0.00048 0.00099 -0.00036
H12 0.00118 0.00067 0.00315
H13 0.00109 0.00935 0.00331
H14 -0.00119 -0.00683 0.00173
H15 0.00018 0.00059 0.00021
H16 -0.00050 -0.00119 -0.00076
H17 -0.00083 0.00722 0.00106
H18 0.00019 -0.00132 -0.00068
H19 -0.00058 -0.00112 0.00070
H20 0.00268 0.00668 0.00108
H21 0.00098 -0.00065 -0.00528
H22 -0.00052 0.00029 0.00132
H23 -0.00130 0.00192 -0.00055
H24 0.00017 -0.00257 0.00062
H25 0.00169 0.00109 -0.00066
H26 -0.00044 -0.00029 0.00338
H27 -0.00046 0.00259 -0.00086
H28 -0.00074 -0.00227 0.00160
Mg1 0.00566 0.00719 -0.00522
Mg2 -0.00234 -0.00218 0.00023
Mg3 0.00100 0.00211 -0.00094
Mg4 0.00067 -0.00635 0.00207
Mg5 -0.00582 0.00294 -0.00356
Mg6 0.00283 -0.00125 0.00457
Mg7 -0.00111 0.00520 -0.01157
Mg8 -0.00119 -0.00447 0.00732
S1 -0.00104 -0.00232 0.00008
S2 -0.00028 0.00637 -0.00026
S3 0.00138 -0.00242 0.00034
S4 0.00143 0.00555 0.00106
Ca1 0.00654 0.00908 0.00436
Ca2 -0.02164 -0.07288 -0.01264
Ca3 -0.00049 0.00287 -0.00027
Ca4 -0.00594 0.00747 0.00002
Ca5 -0.00016 -0.00007 -0.00270
Ca6 -0.00586 0.00668 0.00234
Ca7 0.00675 -0.00642 -0.00158
Ca8 0.00042 0.00363 0.00124
Ca9 0.00620 0.01147 -0.00018
Ca10 0.00060 -0.00013 -0.00003

Ca2 moved by -0.00302 -0.01469 0.00001
H1 -0.00014 0.00118 -0.00026
H2 0.00051 0.00400 0.00042
H3 -0.01042 -0.01141 0.00230
H4 -0.00004 -0.00006 -0.00039
H5 -0.00081 0.00100 -0.00119
H6 -0.00020 -0.00704 -0.00007
H7 -0.00017 -0.00109 0.00159
H8 -0.00059 -0.00091 -0.00013
H9 -0.00026 0.00009 0.00026
H10 -0.00123 0.00146 -0.00659
H11 -0.00002 -0.00117 -0.00013
H12 -0.00090 0.00118 -0.00017
H13 -0.00108 -0.00811 -0.00388
H14 0.00120 0.00701 0.00039
H15 0.00049 0.00011 0.00120
H16 0.00012 0.00136 0.00034
H17 0.00135 -0.00744 0.00160
H18 -0.00006 0.00045 -0.00113
H19 0.00094 0.00124 -0.00108
H20 -0.00247 -0.00704 -0.00011
H21 -0.00030 0.00130 0.00341
H22 0.00005 -0.00026 -0.00176
H23 0.00082 0.00045 0.00154
H24 -0.00050 0.00196 0.00067
H25 -0.00078 -0.00045 0.00157
H26 0.00035 0.00082 0.00184
H27 0.00008 0.00045 0.00162
H28 0.00120 0.00237 0.00107
Mg1 -0.00630 -0.00823 0.00428
Mg2 0.00148 0.00229 -0.00341
Mg3 -0.00057 -0.00116 0.00173
Mg4 -0.00085 0.00174 0.00106
Mg5 0.00589 -0.00528 0.00381
Mg6 -0.00170 0.00128 -0.00560
Mg7 0.00092 -0.00647 0.01244
Mg8 0.00072 0.00414 -0.00558
S1 0.00107 0.00517 -0.00149
S2 -0.00106 -0.00951 0.00052
S3 -0.00087 0.00258 -0.00215
S4 0.00016 -0.00706 -0.00120
Ca1 -0.00739 -0.01045 -0.00780
Ca2 0.02121 0.07491 0.00843
Ca3 -0.00041 -0.00168 0.00103
Ca4 0.00617 -0.01004 -0.00288
Ca5 -0.00067 -0.00006 0.00355
Ca6 0.00590 -0.00726 -0.00649
Ca7 -0.00609 0.00890 -0.00202
Ca8 0.00040 -0.00200 -0.00048
Ca9 -0.00594 -0.01385 -0.00280
Ca10 0.00079 0.00062 0.00213

Ca2 moved by 0.00279 0.00334 0.01436
H1 0.00061 -0.00077 -0.00124
H2 -0.00008 -0.00055 0.00034
H3 0.00292 0.00233 0.00772
H4 -0.00022 0.00019 -0.00296
H5 -0.00109 0.00119 -0.00122
H6 -0.00090 0.00174 0.00649
H7 -0.00082 -0.00155 -0.00153
H8 -0.00102 0.00145 -0.00219
H9 0.00054 -0.00056 -0.00210
H10 0.00124 0.00548 -0.00201
H11 0.00052 0.00012 -0.00255
H12 0.00128 0.00093 0.00870
H13 0.00127 0.00529 0.00899
H14 -0.00003 -0.00127 0.00401
H15 -0.00038 -0.00051 -0.00230
H16 -0.00075 -0.00135 -0.00142
H17 0.00111 0.00119 0.00761
H18 0.00014 0.00027 -0.00289
H19 0.00130 0.00068 -0.00150
H20 0.00354 0.00184 0.00722
H21 0.00101 -0.00486 -0.00851
H22 -0.00080 0.00024 0.00043
H23 -0.00124 -0.00002 -0.00149
H24 -0.00022 -0.00017 0.00150
H25 0.00162 -0.00057 -0.00145
H26 -0.00051 0.00043 0.00594
H27 -0.00064 0.00082 0.00148
H28 -0.00013 -0.00048 0.00245
Mg1 -0.00355 -0.00206 -0.00340
Mg2 -0.00756 0.00263 0.00514
Mg3 0.00106 -0.00500 -0.00043
Mg4 0.00047 0.00099 0.00597
Mg5 0.00521 -0.00627 0.00028
Mg6 0.00786 0.00323 0.00866
Mg7 -0.00100 -0.00956 0.00272
Mg8 -0.00103 0.00492 0.01776
S1 -0.00027 0.00087 -0.00104
S2 0.00196 0.00049 0.00774
S3 0.00057 0.00066 -0.00143
S4 0.00176 0.00162 0.00383
Ca1 0.00502 0.00715 -0.00097
Ca2 -0.02208 -0.02538 -0.06717
Ca3 -0.00017 0.00099 0.00401
Ca4 -0.00139 0.00192 -0.00435
Ca5 -0.00057 -0.00076 0.00511
Ca6 -0.00424 0.00482 -0.00348
Ca7 0.00665 -0.00030 -0.01045
Ca8 0.00018 0.00323 0.00527
Ca9 0.00194 0.00462 -0.00447
Ca10 0.00089 -0.00033 0.00322

Ca2 moved by -0.00279 -0.00334 -0.01436
H1 -0.00034 0.00142 0.00052
H2 -0.00002 0.00155 -0.00051
H3 -0.00289 -0.00231 -0.00521
H4 -0.00009 -0.00160 0.00199
H5 0.00114 -0.00081 0.00118
H6 0.00053 -0.00186 -0.00625
H7 0.00000 -0.00022 0.00230
H8 0.00082 -0.00018 0.00224
H9 -0.00090 0.00117 0.00327
H10 -0.00076 -0.00556 0.00165
H11 -0.00100 -0.00029 0.00205
H12 -0.00104 0.00010 -0.00556
H13 -0.00126 -0.00418 -0.00970
H14 0.00000 0.00125 -0.00188
H15 0.00103 0.00121 0.00372
H16 0.00036 0.00150 0.00102
H17 -0.00078 -0.00129 -0.00500
H18 -0.00001 -0.00116 0.00109
H19 -0.00094 -0.00055 0.00113
H20 -0.00317 -0.00218 -0.00613
H21 -0.00032 0.00537 0.00654
H22 0.00033 -0.00020 -0.00085
H23 0.00075 0.00239 0.00247
H24 -0.00011 -0.00043 -0.00021
H25 -0.00070 0.00121 0.00235
H26 0.00044 0.00008 -0.00075
H27 0.00026 0.00223 -0.00075
H28 0.00058 0.00060 0.00021
Mg1 0.00307 0.00109 0.00233
Mg2 0.00653 -0.00246 -0.00825
Mg3 -0.00066 0.00601 0.00121
Mg4 -0.00068 -0.00563 -0.00285
Mg5 -0.00520 0.00389 -0.00010
Mg6 -0.00653 -0.00311 -0.00959
Mg7 0.00086 0.00832 -0.00169
Mg8 0.00059 -0.00545 -0.01640
S1 0.00031 0.00197 -0.00041
S2 -0.00383 -0.00352 -0.00820
S3 -0.00007 -0.00054 -0.00040
S4 -0.00005 -0.00318 -0.00420
Ca1 -0.00575 -0.00850 -0.00232
Ca2 0.02127 0.02802 0.06393
Ca3 -0.00072 0.00021 -0.00328
Ca4 0.00171 -0.00458 0.00148
Ca5 -0.00026 0.00062 -0.00427
Ca6 0.00419 -0.00537 -0.00058
Ca7 -0.00600 0.00276 0.00691
Ca8 0.00063 -0.00155 -0.00454
Ca9 -0.00180 -0.00709 0.00144
Ca10 0.00051 0.00081 -0.00111

Ca3 moved by 0.01500 0.00000 0.00000
H1 0.01317 -0.00195 -0.00661
H2 -0.00259 0.00057 -0.00007
H3 0.00008 0.00014 0.00133
H4 0.01044 0.00214 0.00160
H5 0.00644 0.00007 -0.00004
H6 -0.00010 0.00106 0.00072
H7 0.00944 -0.00074 0.00037
H8 0.00066 -0.00038 -0.00042
H9 0.00444 0.00034 0.00020
H10 0.00012 -0.00011 -0.00026
H11 0.00003 0.00168 0.00035
H12 -0.00034 0.00029 0.00152
H13 0.00003 0.00117 0.00005
H14 -0.00018 0.00024 0.00101
H15 0.00293 -0.00143 0.00116
H16 0.01191 0.00193 0.00524
H17 0.00014 -0.00018 0.00130
H18 0.00996 -0.00302 -0.00271
H19 -0.00191 0.00021 -0.00010
H20 -0.00021 -0.00138 -0.00025
H21 -0.00279 0.00035 -0.00096
H22 0.00030 0.00008 -0.00026
H23 -0.00204 0.00109 0.00095
H24 0.00100 -0.00030 0.00074
H25 0.00178 0.00003 0.00041
H26 0.00049 0.00047 0.00267
H27 -0.00003 0.00130 0.00035
H28 0.00020 -0.00022 0.00127
Mg1 0.00030 -0.00055 -0.00058
Mg2 0.00351 -0.01159 -0.00852
Mg3 0.00246 0.00266 0.01025
Mg4 0.00091 -0.00776 0.00755
Mg5 -0.00071 -0.00088 0.00027
Mg6 0.00414 0.01124 0.00617
Mg7 0.00220 -0.00267 -0.00916
Mg8 0.00088 0.00470 -0.00626
S1 0.00315 0.00142 -0.00101
S2 -0.00353 -0.00153 0.00025
S3 -0.00255 -0.00010 -0.00063
S4 0.00931 -0.00089 -0.00013
Ca1 -0.00047 -0.00062 -0.00194
Ca2 0.00016 0.00089 -0.00221
Ca3 -0.11863 0.00283 0.00137
Ca4 0.00033 -0.00082 -0.00418
Ca5 0.00089 -0.00561 0.00103
Ca6 0.00009 -0.00017 -0.00191
Ca7 -0.00048 0.00132 -0.00195
Ca8 0.03324 0.00070 0.00028
Ca9 0.00071 -0.00176 0.00127
Ca10 0.00071 0.00575 0.00052

Ca3 moved by -0.01500 0.00000 0.00000
H1 -0.01233 0.00238 0.00530
H2 0.00250 0.00047 -0.00010
H3 -0.00009 -0.00011 0.00119
H4 -0.00996 -0.00310 -0.00223
H5 -0.00639 0.00024 0.00004
H6 -0.00015 -0.00123 -0.00058
H7 -0.01026 -0.00097 0.00043
H8 -0.00084 0.00164 0.00050
H9 -0.00421 -0.00009 0.00105
H10 0.00031 0.00009 -0.00026
H11 -0.00053 -0.00185 -0.00083
H12 0.00058 0.00073 0.00163
H13 -0.00003 0.00062 -0.00004
H14 0.00014 -0.00026 0.00112
H15 -0.00278 0.00183 0.00030
H16 -0.01287 -0.00200 -0.00622
H17 0.00024 0.00006 0.00132
H18 -0.01062 0.00260 0.00125
H19 0.00228 -0.00009 -0.00028
H20 0.00016 0.00084 0.00108
H21 0.00345 0.00026 -0.00087
H22 -0.00077 -0.00004 -0.00019
H23 0.00157 0.00128 0.00004
H24 -0.00132 -0.00029 0.00056
H25 -0.00088 0.00060 0.00050
H26 -0.00057 0.00005 0.00254
H27 -0.00035 0.00175 0.00041
H28 0.00026 0.00036 0.00139
Mg1 -0.00079 -0.00045 -0.00046
Mg2 -0.00430 0.01161 0.00528
Mg3 -0.00201 -0.00163 -0.00939
Mg4 -0.00109 0.00311 -0.00440
Mg5 0.00070 -0.00146 -0.00005
Mg6 -0.00311 -0.01130 -0.00729
Mg7 -0.00240 0.00137 0.01022
Mg8 -0.00136 -0.00509 0.00798
S1 -0.00311 0.00142 -0.00044
S2 0.00212 -0.00163 -0.00006
S3 0.00305 0.00025 -0.00117
S4 -0.00772 -0.00068 -0.00010
Ca1 -0.00023 -0.00064 -0.00135
Ca2 -0.00089 0.00118 -0.00265
Ca3 0.11764 -0.00124 -0.00020
Ca4 0.00000 -0.00183 0.00133
Ca5 -0.00173 0.00551 -0.00017
Ca6 -0.00014 -0.00037 -0.00216
Ca7 0.00112 0.00115 -0.00165
Ca8 -0.03241 0.00091 0.00038
Ca9 -0.00059 -0.00074 -0.00427
Ca10 0.00068 -0.00522 0.00160

Ca3 moved by 0.00302 0.01469 -0.00001
H1 0.00262 0.00780 -0.00167
H2 -0.00045 0.00196 -0.00072
H3 0.00015 -0.00069 0.00176
H4 0.00637 0.00783 0.00119
H5 0.00108 0.00891 -0.00152
H6 0.00069 0.00025 -0.00110
H7 0.00135 -0.00013 -0.00088
H8 -0.00084 -0.00384 0.00019
H9 0.00151 0.00572 0.00064
H10 0.00164 -0.00219 0.00088
H11 0.00077 -0.00219 0.00045
H12 -0.00007 0.00141 0.00121
H13 -0.00013 0.00025 0.00045
H14 0.00049 0.00004 0.00034
H15 -0.00106 0.00439 0.00115
H16 0.00236 0.00830 0.00103
H17 0.00006 -0.00087 0.00166
H18 -0.00221 0.00691 -0.00001
H19 -0.00006 -0.00013 0.00071
H20 -0.00080 -0.00059 -0.00068
H21 -0.00018 0.00027 -0.00224
H22 -0.00181 -0.00298 0.00081
H23 -0.00048 -0.00060 0.00156
H24 -0.00003 0.00074 0.00298
H25 0.00057 -0.00227 0.00214
H26 0.00017 0.00142 0.00209
H27 -0.00001 0.00096 0.00096
H28 -0.00008 0.00021 0.00097
Mg1 -0.00065 -0.00163 -0.00138
Mg2 -0.01070 0.00649 0.00447
Mg3 0.00317 -0.00182 0.00864
Mg4 -0.00427 0.00208 -0.00364
Mg5 0.00038 0.00389 -0.00586
Mg6 0.01193 0.01135 0.00780
Mg7 -0.00205 -0.00372 0.00489
Mg8 0.00427 0.00570 -0.00761
S1 0.00040 -0.00197 -0.00633
S2 -0.00128 0.00049 0.00087
S3 -0.00026 -0.00133 -0.00265
S4 0.00245 0.00493 -0.00168
Ca1 -0.00134 0.00088 -0.00161
Ca2 0.00000 0.00324 -0.00256
Ca3 -0.02219 -0.07963 -0.00684
Ca4 0.00093 -0.00312 -0.00062
Ca5 -0.00558 0.00761 0.00209
Ca6 0.00093 0.00179 -0.00285
Ca7 -0.00011 0.00356 -0.00082
Ca8 0.00697 -0.00745 -0.00137
Ca9 -0.00054 -0.00397 0.00102
Ca10 0.00592 0.01173 0.00174

Ca3 moved by -0.00302 -0.01469 0.00001
H1 -0.00249 -0.00718 0.00102
H2 0.00035 -0.00092 0.00053
H3 -0.00015 0.00071 0.00076
H4 -0.00622 -0.00897 -0.00198
H5 -0.00103 -0.00747 0.00116
H6 -0.00094 -0.00043 0.00124
H7 -0.00222 -0.00246 0.00126
H8 0.00065 0.00507 -0.00012
H9 -0.00181 -0.00521 0.00057
H10 -0.00119 0.00216 -0.00139
H11 -0.00127 0.00198 -0.00093
H12 0.00032 -0.00038 0.00193
H13 0.00013 0.00153 -0.00045
H14 -0.00053 -0.00005 0.00178
H15 0.00139 -0.00406 0.00032
H16 -0.00274 -0.00821 -0.00145
H17 0.00032 0.00074 0.00097
H18 0.00230 -0.00778 -0.00181
H19 0.00042 0.00026 -0.00109
H20 0.00075 0.00005 0.00151
H21 0.00084 0.00034 0.00041
H22 0.00133 0.00301 -0.00124
H23 0.00001 0.00296 -0.00057
H24 -0.00029 -0.00130 -0.00166
H25 0.00033 0.00295 -0.00127
H26 -0.00024 -0.00090 0.00312
H27 -0.00038 0.00208 -0.00021
H28 0.00053 -0.00008 0.00169
Mg1 0.00016 0.00061 0.00035
Mg2 0.00997 -0.00643 -0.00770
Mg3 -0.00271 0.00275 -0.00782
Mg4 0.00419 -0.00670 0.00682
Mg5 -0.00039 -0.00614 0.00605
Mg6 -0.01104 -0.01153 -0.00900
Mg7 0.00187 0.00231 -0.00390
Mg8 -0.00487 -0.00609 0.00939
S1 -0.00035 0.00478 0.00478
S2 -0.00013 -0.00365 -0.00068
S3 0.00076 0.00149 0.00084
S4 -0.00087 -0.00650 0.00159
Ca1 0.00062 -0.00213 -0.00168
Ca2 -0.00073 -0.00115 -0.00231
Ca3 0.02141 0.08109 0.00821
Ca4 -0.00061 0.00046 -0.00222
Ca5 0.00468 -0.00763 -0.00126
Ca6 -0.00096 -0.00232 -0.00119
Ca7 0.00075 -0.00107 -0.00279
Ca8 -0.00613 0.00906 0.00210
Ca9 0.00068 0.00146 -0.00398
Ca10 -0.00444 -0.01110 0.00035

Ca3 moved by 0.00279 0.00334 0.01436
H1 -0.00497 0.00400 0.01286
H2 -0.00043 0.00188 -0.00136
H3 0.00012 0.00025 0.00049
H4 0.00498 0.00233 0.00821
H5 0.00111 0.00024 0.00583
H6 0.00036 -0.00072 -0.00167
H7 0.00133 -0.00345 0.00488
H8 -0.00079 -0.00048 0.00095
H9 0.00212 0.00010 0.00779
H10 0.00014 -0.00005 -0.00039
H11 0.00063 -0.00081 0.00129
H12 0.00081 -0.00040 -0.00045
H13 0.00083 0.00170 -0.00062
H14 -0.00007 0.00065 -0.00056
H15 -0.00048 0.00031 0.00803
H16 0.00906 0.00431 0.01451
H17 0.00010 0.00080 -0.00009
H18 -0.00128 0.00166 0.00700
H19 -0.00014 -0.00015 0.00121
H20 -0.00059 -0.00130 -0.00203
H21 -0.00019 -0.00064 -0.00019
H22 -0.00019 -0.00055 -0.00037
H23 -0.00035 0.00074 0.00154
H24 -0.00001 0.00167 -0.00313
H25 0.00057 0.00090 0.00179
H26 -0.00071 -0.00073 -0.00008
H27 -0.00096 0.00249 -0.00003
H28 0.00044 0.00081 0.00001
Mg1 -0.00053 -0.00223 -0.00030
Mg2 -0.00879 0.00764 -0.00140
Mg3 0.00962 0.00571 0.01064
Mg4 0.00397 -0.00762 -0.00040
Mg5 0.00020 -0.00571 0.00148
Mg6 0.00983 0.01138 0.00246
Mg7 -0.00847 0.00370 0.00663
Mg8 -0.00483 -0.00388 -0.00309
S1 0.00043 -0.00315 -0.00430
S2 -0.00092 -0.00091 0.00066
S3 -0.00022 -0.00085 -0.00200
S4 0.00234 -0.00038 0.00766
Ca1 -0.00141 -0.00031 -0.00039
Ca2 -0.00234 0.00132 0.00169
Ca3 -0.02110 -0.02439 -0.08936
Ca4 -0.00242 -0.00039 0.00469
Ca5 -0.00066 0.00220 -0.00181
Ca6 0.00104 -0.00188 0.00088
Ca7 0.00236 0.00167 0.00312
Ca8 0.00643 -0.00282 -0.00697
Ca9 0.00289 -0.00005 0.00705
Ca10 0.00113 0.00542 -0.00236

Ca3 moved by -0.00279 -0.00334 -0.01436
H1 0.00570 -0.00349 -0.01398
H2 0.00034 -0.00083 0.00116
H3 -0.00012 -0.00023 0.00202
H4 -0.00494 -0.00354 -0.00899
H5 -0.00106 0.00012 -0.00585
H6 -0.00061 0.00054 0.00179
H7 -0.00218 0.00138 -0.00436
H8 0.00061 0.00174 -0.00088
H9 -0.00252 0.00051 -0.00659
H10 0.00030 0.00004 -0.00014
H11 -0.00114 0.00063 -0.00177
H12 -0.00056 0.00142 0.00358
H13 -0.00082 0.00010 0.00063
H14 0.00005 -0.00067 0.00268
H15 0.00119 0.00041 -0.00666
H16 -0.01041 -0.00447 -0.01581
H17 0.00028 -0.00094 0.00271
H18 0.00138 -0.00252 -0.00878
H19 0.00051 0.00029 -0.00160
H20 0.00054 0.00076 0.00285
H21 0.00084 0.00126 -0.00165
H22 -0.00027 0.00059 -0.00009
H23 -0.00012 0.00162 -0.00054
H24 -0.00032 -0.00231 0.00451
H25 0.00033 -0.00025 -0.00085
H26 0.00062 0.00125 0.00529
H27 0.00057 0.00057 0.00079
H28 0.00000 -0.00067 0.00264
Mg1 0.00003 0.00123 -0.00070
Mg2 0.00801 -0.00755 -0.00172
Mg3 -0.00894 -0.00461 -0.00966
Mg4 -0.00411 0.00295 0.00347
Mg5 -0.00020 0.00345 -0.00122
Mg6 -0.00887 -0.01149 -0.00350
Mg7 0.00811 -0.00498 -0.00553
Mg8 0.00432 0.00352 0.00470
S1 -0.00038 0.00590 0.00282
S2 -0.00048 -0.00226 -0.00044
S3 0.00072 0.00102 0.00022
S4 -0.00073 -0.00141 -0.00677
Ca1 0.00068 -0.00095 -0.00290
Ca2 0.00160 0.00076 -0.00652
Ca3 0.02037 0.02662 0.09025
Ca4 0.00284 -0.00228 -0.00758
Ca5 -0.00017 -0.00235 0.00261
Ca6 -0.00106 0.00135 -0.00497
Ca7 -0.00170 0.00080 -0.00668
Ca8 -0.00562 0.00443 0.00770
Ca9 -0.00287 -0.00248 -0.01008
Ca10 0.00026 -0.00494 0.00442

Ca4 moved by 0.01500 0.00000 0.00000
H1 0.00615 0.00065 -0.00461
H2 0.00899 0.00145 0.00279
H3 0.00028 -0.00051 0.00103
H4 0.00027 -0.00059 -0.00050
H5 -0.00008 0.00109 0.00156
H6 0.00550 -0.00142 0.00019
H7 -0.00045 -0.00107 0.00074
H8 -0.00029 0.00096 -0.00001
H9 0.00029 0.00013 0.00112
H10 -0.00058 0.00011 -0.00030
H11 -0.00004 -0.00028 -0.00034
H12 0.01676 -0.00568 -0.00383
H13 -0.00032 0.00082 0.00031
H14 -0.00411 -0.00180 0.00146
H15 -0.00029 0.00018 0.00050
H16 -0.00349 0.00000 0.00078
H17 0.00018 0.00130 0.00098
H18 -0.00024 -0.00056 -0.00092
H19 0.00022 -0.00156 -0.00197
H20 -0.00211 -0.00009 0.00062
H21 -0.00035 0.00228 -0.00249
H22 0.00049 -0.00027 -0.00030
H23 -0.00034 0.00130 0.00050
H24 0.00747 -0.00073 0.00185
H25 0.00061 0.00018 0.00012
H26 0.01209 0.00384 0.00600
H27 0.00019 0.00129 0.00038
H28 0.00857 0.00391 0.00212
Mg1 0.00127 0.00799 -0.00047
Mg2 -0.00363 0.00052 -0.00253
Mg3 0.00157 0.00159 0.00858
Mg4 -0.00013 -0.00263 0.00153
Mg5 0.00030 -0.00690 -0.00222
Mg6 0.00243 0.00035 -0.00066
Mg7 0.00147 -0.00225 -0.00746
Mg8 -0.00038 0.00026 0.00087
S1 -0.00258 0.00137 -0.00071
S2 0.00281 -0.00149 -0.00010
S3 0.00675 -0.00012 -0.00063
S4 -0.00179 -0.00090 -0.00027
Ca1 0.00122 0.00520 -0.00546
Ca2 0.00090 -0.00541 -0.00283
Ca3 -0.00028 0.00135 -0.00256
Ca4 -0.10399 -0.00350 -0.00066
Ca5 0.00059 -0.00021 0.00084
Ca6 0.00181 -0.00644 0.00340
Ca7 0.00124 0.00797 -0.00126
Ca8 0.00116 -0.00036 0.00544
Ca9 0.03428 -0.00168 -0.00139
Ca10 -0.00037 0.00035 0.00082

Ca4 moved by -0.01500 0.00000 0.00000
H1 -0.00578 0.00005 0.00372
H2 -0.00833 -0.00011 -0.00248
H3 -0.00028 0.00052 0.00149
H4 -0.00059 -0.00081 -0.00047
H5 0.00013 -0.00072 -0.00160
H6 -0.00579 0.00130 -0.00008
H7 -0.00038 -0.00070 0.00000
H8 0.00011 0.00029 0.00008
H9 -0.00066 0.00049 0.00008
H10 0.00102 -0.00013 -0.00023
H11 -0.00046 0.00010 -0.00015
H12 -0.01557 0.00614 0.00647
H13 0.00032 0.00097 -0.00029
H14 0.00400 0.00173 0.00066
H15 0.00097 0.00053 0.00090
H16 0.00317 0.00014 -0.00124
H17 0.00019 -0.00142 0.00165
H18 0.00038 -0.00030 -0.00089
H19 0.00015 0.00170 0.00159
H20 0.00207 -0.00043 0.00022
H21 0.00103 -0.00163 0.00063
H22 -0.00096 0.00032 -0.00014
H23 -0.00012 0.00106 0.00049
H24 -0.00847 0.00064 -0.00049
H25 0.00028 0.00046 0.00080
H26 -0.01300 -0.00375 -0.00127
H27 -0.00058 0.00175 0.00037
H28 -0.00824 -0.00387 0.00060
Mg1 -0.00177 -0.00895 -0.00051
Mg2 0.00277 -0.00033 -0.00068
Mg3 -0.00115 -0.00066 -0.00780
Mg4 -0.00005 -0.00198 0.00161
Mg5 -0.00029 0.00457 0.00242
Mg6 -0.00132 -0.00033 -0.00035
Mg7 -0.00164 0.00085 0.00845
Mg8 -0.00008 -0.00059 0.00083
S1 0.00262 0.00149 -0.00069
S2 -0.00422 -0.00167 0.00029
S3 -0.00623 0.00024 -0.00115
S4 0.00338 -0.00069 0.00013
Ca1 -0.00195 -0.00638 0.00211
Ca2 -0.00164 0.00747 -0.00208
Ca3 -0.00060 -0.00016 0.00336
Ca4 0.10412 0.00098 -0.00141
Ca5 -0.00143 0.00008 0.00000
Ca6 -0.00182 0.00596 -0.00749
Ca7 -0.00059 -0.00553 -0.00238
Ca8 -0.00036 0.00201 -0.00469
Ca9 -0.03412 -0.00082 -0.00164
Ca10 0.00178 0.00014 0.00128

Ca4 moved by 0.00302 0.01469 -0.00001
H1 0.00097 0.00711 -0.00231
H2 0.00114 0.00885 -0.00027
H3 -0.00111 -0.00500 0.00096
H4 0.00019 0.00034 -0.00046
H5 0.00026 -0.00016 -0.00106
H6 0.00102 0.00062 0.00058
H7 -0.00139 -0.00049 0.00170
H8 0.00019 -0.00061 -0.00004
H9 -0.00035 0.00053 0.00041
H10 0.00043 -0.00166 -0.00052
H11 -0.00041 -0.00137 0.00069
H12 -0.00237 0.00725 0.00287
H13 0.00024 -0.00075 0.00040
H14 -0.00114 -0.00153 0.00108
H15 0.00055 0.00049 0.00038
H16 -0.00157 0.00224 -0.00059
H17 0.00052 -0.00209 0.00163
H18 -0.00022 0.00048 -0.00110
H19 -0.00003 -0.00051 -0.00096
H20 -0.00045 -0.00074 0.00084
H21 0.00273 0.00097 0.00157
H22 -0.00017 -0.00323 -0.00141
H23 -0.00024 -0.00020 0.00094
H24 -0.00026 0.00818 0.00074
H25 0.00063 -0.00040 0.00102
H26 0.00753 0.00914 0.00493
H27 -0.00030 -0.00035 0.00153
H28 0.00676 0.02358 0.00001
Mg1 0.00711 0.01096 0.00442
Mg2 -0.00041 0.00464 -0.01514
Mg3 0.00166 -0.00211 0.00666
Mg4 0.00094 -0.00008 0.00093
Mg5 -0.00355 0.00442 0.00303
Mg6 0.00008 0.00057 -0.00104
Mg7 -0.00097 -0.00384 0.00368
Mg8 -0.00143 0.00214 0.00075
S1 -0.00038 0.00356 -0.00143
S2 0.00004 -0.00547 -0.00533
S3 0.00158 0.00483 0.00224
S4 0.00037 -0.00203 -0.00139
Ca1 0.00452 0.00646 -0.00845
Ca2 -0.00664 0.00980 -0.00027
Ca3 0.00008 -0.00115 0.00108
Ca4 -0.02304 -0.09207 0.00305
Ca5 0.00021 0.00135 0.00041
Ca6 -0.00707 0.00548 -0.00925
Ca7 0.00639 0.01343 0.00030
Ca8 0.00001 -0.00294 0.00421
Ca9 0.00727 -0.01008 -0.00341
Ca10 0.00011 0.00145 0.00146

Ca4 moved by -0.00302 -0.01469 0.00001
H1 -0.00066 -0.00646 0.00140
H2 -0.00111 -0.00764 0.00018
H3 0.00113 0.00505 0.00155
H4 -0.00050 -0.00174 -0.00050
H5 -0.00021 0.00054 0.00102
H6 -0.00134 -0.00163 -0.00019
H7 0.00057 -0.00130 -0.00098
H8 -0.00037 0.00187 0.00011
H9 -0.00002 0.00009 0.00080
H10 0.00001 0.00164 0.00000
H11 -0.00009 0.00119 -0.00118
H12 0.00258 -0.00622 0.00032
H13 -0.00024 0.00254 -0.00038
H14 0.00106 0.00150 0.00103
H15 0.00012 0.00021 0.00104
H16 0.00119 -0.00210 0.00018
H17 -0.00015 0.00199 0.00099
H18 0.00035 -0.00135 -0.00071
H19 0.00039 0.00065 0.00058
H20 0.00041 0.00020 0.00000
H21 -0.00208 -0.00035 -0.00343
H22 -0.00030 0.00324 0.00096
H23 -0.00023 0.00257 0.00005
H24 -0.00015 -0.00861 0.00059
H25 0.00027 0.00104 -0.00010
H26 -0.00799 -0.00878 0.00007
H27 -0.00008 0.00340 -0.00078
H28 -0.00579 -0.02140 0.00244
Mg1 -0.00746 -0.01176 -0.00540
Mg2 -0.00042 -0.00458 0.01214
Mg3 -0.00125 0.00311 -0.00585
Mg4 -0.00114 -0.00454 0.00221
Mg5 0.00349 -0.00672 -0.00281
Mg6 0.00102 -0.00052 0.00000
Mg7 0.00079 0.00252 -0.00262
Mg8 0.00099 -0.00249 0.00095
S1 0.00042 -0.00069 -0.00001
S2 -0.00146 0.00235 0.00561
S3 -0.00106 -0.00464 -0.00403
S4 0.00122 0.00044 0.00127
Ca1 -0.00517 -0.00761 0.00510
Ca2 0.00597 -0.00782 -0.00462
Ca3 -0.00098 0.00233 -0.00034
Ca4 0.02327 0.08790 -0.00581
Ca5 -0.00105 -0.00148 0.00044
Ca6 0.00694 -0.00599 0.00511
Ca7 -0.00584 -0.01114 -0.00394
Ca8 0.00080 0.00457 -0.00351
Ca9 -0.00714 0.00758 0.00041
Ca10 0.00128 -0.00096 0.00066

Ca4 moved by 0.00279 0.00334 0.01436
H1 -0.00119 -0.00195 0.02605
H2 0.00369 0.00352 0.00897
H3 -0.00001 -0.00042 0.00235
H4 -0.00072 -0.00177 -0.00345
H5 0.00074 -0.00096 -0.00100
H6 0.00047 0.00148 0.00642
H7 0.00057 0.00109 -0.00050
H8 0.00004 0.00112 -0.00083
H9 -0.00042 0.00093 -0.00204
H10 0.00022 -0.00037 -0.00026
H11 -0.00030 0.00107 -0.00192
H12 -0.00489 0.00368 0.01009
H13 0.00019 0.00054 0.00051
H14 -0.00086 -0.00120 0.00346
H15 0.00043 0.00055 -0.00145
H16 -0.00033 0.00121 -0.00079
H17 0.00023 -0.00047 0.00209
H18 0.00067 -0.00158 -0.00317
H19 -0.00001 -0.00166 -0.00265
H20 -0.00063 -0.00049 0.00234
H21 -0.00164 0.00368 -0.00239
H22 -0.00029 -0.00100 -0.00016
H23 0.00022 0.00107 -0.00054
H24 0.00084 0.00180 0.00762
H25 0.00004 0.00105 -0.00027
H26 0.00681 0.00399 0.01052
H27 -0.00042 0.00159 0.00134
H28 0.00349 0.00313 0.00757
Mg1 0.00335 0.00928 -0.00096
Mg2 -0.00124 -0.01106 0.00461
Mg3 0.00737 0.00454 0.00971
Mg4 0.00122 -0.00298 0.00413
Mg5 -0.00220 0.00237 -0.00021
Mg6 0.00143 -0.00163 -0.00072
Mg7 -0.00715 0.00316 0.00671
Mg8 -0.00178 0.00050 0.00277
S1 -0.00021 0.00194 -0.00194
S2 -0.00008 -0.00710 -0.00487
S3 0.00129 0.00385 -0.00734
S4 0.00039 -0.00192 -0.00230
Ca1 -0.00334 -0.00436 -0.00415
Ca2 -0.00156 0.00355 -0.00524
Ca3 -0.00293 0.00161 0.00648
Ca4 -0.01929 -0.01771 -0.07950
Ca5 -0.00212 -0.00008 0.00477
Ca6 0.00406 -0.00687 -0.00427
Ca7 0.00176 0.00644 -0.00432
Ca8 0.00543 0.00190 0.01277
Ca9 0.00634 -0.00525 -0.00954
Ca10 0.00233 0.00021 0.00553

Ca4 moved by -0.00279 -0.00334 -0.01436
H1 0.00124 0.00231 -0.02501
H2 -0.00323 -0.00221 -0.00868
H3 0.00001 0.00046 0.00017
H4 0.00041 0.00037 0.00249
H5 -0.00068 0.00132 0.00096
H6 -0.00075 -0.00158 -0.00628
H7 -0.00139 -0.00286 0.00124
H8 -0.00022 0.00013 0.00090
H9 0.00006 -0.00033 0.00327
H10 0.00022 0.00035 -0.00025
H11 -0.00020 -0.00125 0.00144
H12 0.00521 -0.00268 -0.00692
H13 -0.00019 0.00126 -0.00050
H14 0.00082 0.00119 -0.00133
H15 0.00024 0.00015 0.00287
H16 -0.00003 -0.00107 0.00039
H17 0.00015 0.00036 0.00053
H18 -0.00055 0.00072 0.00137
H19 0.00037 0.00180 0.00227
H20 0.00058 -0.00005 -0.00149
H21 0.00227 -0.00300 0.00054
H22 -0.00019 0.00102 -0.00028
H23 -0.00069 0.00130 0.00153
H24 -0.00111 -0.00242 -0.00627
H25 0.00086 -0.00043 0.00118
H26 -0.00735 -0.00369 -0.00556
H27 0.00004 0.00145 -0.00060
H28 -0.00307 -0.00314 -0.00492
Mg1 -0.00376 -0.01022 -0.00011
Mg2 0.00035 0.01111 -0.00770
Mg3 -0.00714 -0.00366 -0.00905
Mg4 -0.00143 -0.00162 -0.00101
Mg5 0.00216 -0.00470 0.00037
Mg6 -0.00031 0.00168 -0.00032
Mg7 0.00713 -0.00456 -0.00577
Mg8 0.00134 -0.00085 -0.00108
S1 0.00025 0.00093 0.00048
S2 -0.00135 0.00404 0.00511
S3 -0.00082 -0.00366 0.00513
S4 0.00120 0.00034 0.00216
Ca1 0.00265 0.00308 0.00093
Ca2 0.00083 -0.00145 0.00038
Ca3 0.00205 -0.00046 -0.00569
Ca4 0.01962 0.01534 0.07487
Ca5 0.00128 -0.00004 -0.00394
Ca6 -0.00411 0.00637 0.00026
Ca7 -0.00113 -0.00397 0.00072
Ca8 -0.00453 -0.00027 -0.01189
Ca9 -0.00621 0.00277 0.00653
Ca10 -0.00094 0.00029 -0.00343

Ca5 moved by 0.01500 0.00000 0.00000
H1 -0.00059 0.00108 -0.00029
H2 0.00032 -0.00156 -0.00176
H3 0.00042 -0.00005 0.00173
H4 -0.00220 -0.00057 -0.00049
H5 0.00482 0.00104 -0.00032
H6 -0.00014 0.00017 -0.00026
H7 -0.00304 -0.00075 0.00023
H8 0.01054 0.00363 -0.00172
H9 -0.00051 0.00184 0.00084
H10 0.01000 0.00001 0.00049
H11 0.00876 -0.00238 0.00073
H12 0.00117 0.00035 0.00138
H13 0.00021 0.00062 0.00016
H14 0.00055 -0.00038 0.00027
H15 0.00060 -0.00040 0.00039
H16 0.00034 0.00031 -0.00031
H17 0.00037 -0.00006 0.00096
H18 0.00615 -0.00046 -0.00077
H19 0.00873 0.00168 0.00110
H20 0.00009 -0.00076 0.00104
H21 0.00204 0.00000 -0.00103
H22 -0.00324 0.00037 -0.00018
H23 0.00770 0.00139 0.00067
H24 -0.00050 0.00026 0.00223
H25 -0.00195 0.00031 0.00059
H26 -0.00112 0.00034 0.00262
H27 -0.00015 0.00184 0.00031
H28 0.00028 0.00070 0.00206
Mg1 -0.00007 -0.00099 0.00690
Mg2 0.00043 -0.00462 0.00145
Mg3 0.00466 0.00051 0.00024
Mg4 0.00053 -0.00647 -0.00264
Mg5 0.00371 -0.00150 -0.01219
Mg6 0.00097 0.00472 -0.00251
Mg7 -0.00505 -0.00059 0.00051
Mg8 -0.00051 0.00210 0.00312
S1 0.00369 0.00168 -0.00171
S2 -0.00044 -0.00262 0.00019
S3 0.00359 -0.00045 0.00038
S4 0.00076 0.00010 -0.00010
Ca1 -0.00420 -0.00053 -0.00151
Ca2 -0.00058 0.00133 -0.00263
Ca3 0.00086 -0.00492 0.00114
Ca4 0.00116 -0.00089 -0.00350
Ca5 -0.09585 -0.00158 0.00462
Ca6 0.00343 -0.00016 -0.00230
Ca7 0.00075 0.00105 -0.00195
Ca8 0.00098 0.00667 0.00015
Ca9 -0.00104 -0.00188 0.00063
Ca10 0.03257 0.00046 0.00104

Ca5 moved by -0.01500 0.00000 0.00000
H1 0.00085 -0.00043 -0.00045
H2 -0.00041 0.00259 0.00158
H3 -0.00043 0.00008 0.00079
H4 0.00188 -0.00083 -0.00047
H5 -0.00426 -0.00091 0.00002
H6 -0.00011 -0.00035 0.00041
H7 0.00223 -0.00101 0.00051
H8 -0.01004 -0.00194 0.00148
H9 0.00013 -0.00122 0.00036
H10 -0.00955 -0.00004 -0.00097
H11 -0.00987 0.00268 -0.00136
H12 -0.00093 0.00069 0.00176
H13 -0.00020 0.00117 -0.00014
H14 -0.00059 0.00036 0.00185
H15 0.00009 0.00109 0.00102
H16 -0.00071 -0.00016 -0.00011
H17 0.00002 -0.00007 0.00166
H18 -0.00602 -0.00038 -0.00107
H19 -0.00905 -0.00189 -0.00187
H20 -0.00015 0.00022 -0.00021
H21 -0.00138 0.00062 -0.00079
H22 0.00278 -0.00033 -0.00027
H23 -0.00818 0.00096 0.00027
H24 0.00018 -0.00085 -0.00093
H25 0.00284 0.00031 0.00032
H26 0.00105 0.00017 0.00260
H27 -0.00024 0.00120 0.00045
H28 0.00017 -0.00057 0.00060
Mg1 -0.00044 -0.00005 -0.00798
Mg2 -0.00130 0.00475 -0.00459
Mg3 -0.00424 0.00045 0.00059
Mg4 -0.00070 0.00191 0.00578
Mg5 -0.00368 -0.00087 0.01227
Mg6 0.00015 -0.00468 0.00148
Mg7 0.00487 -0.00074 0.00042
Mg8 0.00002 -0.00240 -0.00142
S1 -0.00337 0.00109 0.00054
S2 -0.00097 -0.00052 0.00001
S3 -0.00337 0.00052 -0.00194
S4 0.00083 -0.00167 -0.00001
Ca1 0.00350 -0.00071 -0.00184
Ca2 -0.00016 0.00073 -0.00224
Ca3 -0.00176 0.00608 -0.00040
Ca4 -0.00086 -0.00176 0.00065
Ca5 0.09514 0.00130 -0.00285
Ca6 -0.00348 -0.00038 -0.00176
Ca7 -0.00010 0.00142 -0.00166
Ca8 -0.00015 -0.00507 0.00056
Ca9 0.00119 -0.00060 -0.00362
Ca10 -0.03121 0.00005 0.00097

Ca5 moved by 0.00302 0.01469 -0.00001
H1 0.00031 -0.00105 -0.00064
H2 -0.00008 -0.00102 -0.00127
H3 0.00020 0.00010 0.00115
H4 -0.00046 -0.00110 0.00028
H5 0.00070 0.00691 -0.00001
H6 0.00014 -0.00043 0.00077
H7 -0.00022 -0.00321 0.00087
H8 0.00600 0.01015 -0.00128
H9 0.00026 -0.00165 0.00088
H10 0.00261 0.00739 -0.00076
H11 -0.00160 0.00774 -0.00013
H12 0.00017 -0.00012 0.00183
H13 -0.00087 0.00090 -0.00124
H14 -0.00011 0.00089 0.00149
H15 -0.00027 -0.00295 0.00067
H16 -0.00030 -0.00255 -0.00111
H17 0.00005 0.00014 0.00115
H18 0.00135 0.00285 -0.00047
H19 0.00413 0.00809 0.00079
H20 -0.00029 -0.00084 0.00131
H21 0.00027 -0.00368 0.00054
H22 -0.00143 0.00311 -0.00050
H23 0.00076 0.00714 0.00131
H24 -0.00026 -0.00023 0.00042
H25 0.00018 0.00061 -0.00076
H26 -0.00011 -0.00019 0.00265
H27 0.00073 0.00156 -0.00082
H28 0.00065 0.00074 0.00155
Mg1 -0.00005 -0.00256 0.00448
Mg2 -0.00336 0.00474 -0.00417
Mg3 0.00073 0.00181 -0.00103
Mg4 -0.00583 0.00381 0.00532
Mg5 0.00014 -0.00593 0.00006
Mg6 0.00398 0.00625 -0.00347
Mg7 -0.00063 0.00540 -0.01163
Mg8 0.00470 0.00662 0.00393
S1 0.00075 0.00760 -0.00004
S2 -0.00164 -0.00613 0.00016
S3 0.00076 0.00564 0.00032
S4 0.00182 -0.00258 0.00121
Ca1 -0.00135 -0.00271 0.00421
Ca2 -0.00011 0.00102 -0.00323
Ca3 -0.00560 0.00819 0.00189
Ca4 0.00022 0.00021 -0.00219
Ca5 -0.02102 -0.07330 -0.00290
Ca6 0.00082 -0.00207 -0.00182
Ca7 0.00009 0.00094 -0.00220
Ca8 0.00637 0.01160 0.00263
Ca9 0.00003 -0.00030 -0.00124
Ca10 0.00666 -0.00755 0.00106

Ca5 moved by -0.00302 -0.01469 0.00001
H1 -0.00004 0.00168 -0.00010
H2 -0.00001 0.00203 0.00109
H3 -0.00021 -0.00008 0.00136
H4 0.00015 -0.00031 -0.00125
H5 -0.00058 -0.00662 -0.00004
H6 -0.00039 0.00026 -0.00062
H7 -0.00060 0.00146 -0.00013
H8 -0.00564 -0.00852 0.00111
H9 -0.00063 0.00229 0.00031
H10 -0.00218 -0.00738 0.00029
H11 0.00091 -0.00776 -0.00037
H12 0.00007 0.00114 0.00132
H13 0.00087 0.00089 0.00126
H14 0.00007 -0.00090 0.00065
H15 0.00094 0.00364 0.00074
H16 -0.00009 0.00272 0.00072
H17 0.00033 -0.00027 0.00147
H18 -0.00125 -0.00469 -0.00112
H19 -0.00414 -0.00820 -0.00138
H20 0.00023 0.00031 -0.00047
H21 0.00040 0.00423 -0.00232
H22 0.00096 -0.00307 0.00006
H23 -0.00119 -0.00412 0.00010
H24 -0.00006 -0.00036 0.00087
H25 0.00071 0.00002 0.00168
H26 0.00003 0.00071 0.00257
H27 -0.00112 0.00148 0.00157
H28 -0.00020 -0.00061 0.00111
Mg1 -0.00045 0.00158 -0.00551
Mg2 0.00241 -0.00460 0.00101
Mg3 -0.00031 -0.00082 0.00185
Mg4 0.00561 -0.00838 -0.00215
Mg5 -0.00018 0.00361 0.00021
Mg6 -0.00275 -0.00620 0.00240
Mg7 0.00046 -0.00684 0.01279
Mg8 -0.00515 -0.00690 -0.00217
S1 -0.00078 -0.00477 -0.00144
S2 0.00023 0.00298 0.00004
S3 -0.00025 -0.00555 -0.00211
S4 -0.00023 0.00101 -0.00133
Ca1 0.00066 0.00144 -0.00752
Ca2 -0.00063 0.00103 -0.00165
Ca3 0.00477 -0.00708 -0.00113
Ca4 0.00009 -0.00285 -0.00069
Ca5 0.02028 0.07356 0.00331
Ca6 -0.00088 0.00152 -0.00225
Ca7 0.00056 0.00153 -0.00141
Ca8 -0.00566 -0.01011 -0.00191
Ca9 0.00011 -0.00218 -0.00179
Ca10 -0.00527 0.00804 0.00103

Ca5 moved by 0.00279 0.00334 0.01436
H1 0.00009 -0.00005 -0.00060
H2 -0.00016 -0.00099 -0.00179
H3 -0.00102 -0.00024 -0.00155
H4 -0.00052 -0.00066 0.00302
H5 0.00212 0.00043 0.00654
H6 -0.00051 0.00041 -0.00083
H7 -0.00031 -0.00056 0.00082
H8 0.00145 0.00264 0.00730
H9 0.00000 0.00062 0.00165
H10 0.00134 0.00342 0.00387
H11 0.00227 0.00054 0.00750
H12 0.00014 0.00162 -0.00031
H13 -0.00063 -0.00011 -0.00154
H14 -0.00046 -0.00145 -0.00258
H15 0.00001 0.00002 0.00201
H16 -0.00012 -0.00089 -0.00054
H17 0.00165 0.00007 -0.00174
H18 0.00129 0.00087 0.00626
H19 0.00260 0.00203 0.00813
H20 0.00033 0.00017 -0.00035
H21 0.00042 0.00141 -0.00069
H22 -0.00089 0.00141 -0.00094
H23 0.00093 0.00362 0.00762
H24 0.00001 -0.00125 -0.00125
H25 -0.00024 -0.00012 0.00201
H26 -0.00008 0.00140 0.00037
H27 0.00049 0.00063 -0.00103
H28 0.00001 -0.00025 -0.00060
Mg1 0.00757 0.00337 0.01105
Mg2 0.00126 -0.00214 -0.00151
Mg3 0.00066 -0.00513 -0.00144
Mg4 -0.00461 0.00103 -0.00081
Mg5 -0.01127 0.00135 0.01122
Mg6 -0.00046 -0.00131 -0.00101
Mg7 -0.00064 -0.01058 0.00305
Mg8 0.00378 0.00374 0.00035
S1 0.00132 0.00337 0.00376
S2 -0.00097 -0.00261 -0.00086
S3 0.00003 0.00159 0.00451
S4 0.00105 0.00033 0.00033
Ca1 -0.00077 0.00539 0.01374
Ca2 0.00005 -0.00206 0.00270
Ca3 -0.00088 0.00308 -0.00185
Ca4 0.00071 -0.00101 0.00241
Ca5 -0.01478 -0.02079 -0.08210
Ca6 0.00026 0.00350 0.00199
Ca7 -0.00002 0.00011 0.00036
Ca8 0.00170 0.00625 -0.00211
Ca9 -0.00057 -0.00073 0.00318
Ca10 0.00635 -0.00147 -0.00768

Ca5 moved by -0.00279 -0.00334 -0.01436
H1 0.00017 0.00070 -0.00014
H2 0.00007 0.00201 0.00160
H3 0.00102 0.00025 0.00406
H4 0.00021 -0.00073 -0.00397
H5 -0.00200 -0.00011 -0.00670
H6 0.00026 -0.00058 0.00097
H7 -0.00051 -0.00120 -0.00008
H8 -0.00171 -0.00141 -0.00726
H9 -0.00037 0.00001 -0.00044
H10 -0.00089 -0.00343 -0.00544
H11 -0.00275 -0.00070 -0.00797
H12 0.00010 -0.00058 0.00345
H13 0.00063 0.00189 0.00156
H14 0.00041 0.00142 0.00470
H15 0.00067 0.00068 -0.00059
H16 -0.00025 0.00105 0.00012
H17 -0.00126 -0.00020 0.00436
H18 -0.00116 -0.00170 -0.00806
H19 -0.00267 -0.00214 -0.00886
H20 -0.00039 -0.00070 0.00117
H21 0.00024 -0.00078 -0.00115
H22 0.00042 -0.00137 0.00049
H23 -0.00136 -0.00078 -0.00626
H24 -0.00033 0.00067 0.00254
H25 0.00113 0.00075 -0.00108
H26 0.00001 -0.00088 0.00484
H27 -0.00087 0.00241 0.00179
H28 0.00044 0.00039 0.00325
Mg1 -0.00824 -0.00444 -0.01228
Mg2 -0.00212 0.00227 -0.00161
Mg3 -0.00022 0.00606 0.00227
Mg4 0.00443 -0.00562 0.00392
Mg5 0.01147 -0.00368 -0.01118
Mg6 0.00156 0.00133 0.00000
Mg7 0.00043 0.00911 -0.00204
Mg8 -0.00425 -0.00404 0.00134
S1 -0.00091 -0.00062 -0.00469
S2 -0.00045 -0.00053 0.00106
S3 0.00028 -0.00150 -0.00606
S4 0.00054 -0.00189 -0.00043
Ca1 0.00005 -0.00648 -0.01675
Ca2 -0.00078 0.00412 -0.00757
Ca3 -0.00003 -0.00189 0.00260
Ca4 -0.00040 -0.00164 -0.00526
Ca5 0.01418 0.02057 0.08340
Ca6 -0.00030 -0.00403 -0.00603
Ca7 0.00067 0.00237 -0.00397
Ca8 -0.00089 -0.00465 0.00285
Ca9 0.00071 -0.00176 -0.00617
Ca10 -0.00495 0.00198 0.00973

Ca6 moved by 0.01500 0.00000 0.00000
H1 0.00005 0.00020 -0.00073
H2 -0.00285 0.00060 -0.00001
H3 -0.00238 0.00002 0.00120
H4 0.00154 -0.00056 -0.00065
H5 0.00010 0.00012 -0.00050
H6 -0.00051 0.00015 -0.00005
H7 -0.00028 -0.00099 0.00036
H8 0.00023 0.00080 -0.00002
H9 -0.00007 0.00024 0.00062
H10 0.00063 0.00083 0.00015
H11 -0.00010 -0.00044 -0.00030
H12 -0.00109 0.00069 0.00139
H13 0.01654 -0.00880 0.00360
H14 -0.00851 -0.00148 0.00794
H15 0.00027 0.00031 0.00073
H16 -0.00026 0.00011 0.00015
H17 0.00693 -0.00001 0.00148
H18 -0.00134 -0.00053 -0.00070
H19 0.00007 0.00010 0.00032
H20 0.00025 -0.00048 0.00049
H21 0.00023 0.00039 -0.00088
H22 0.00054 -0.00084 -0.00066
H23 -0.00272 0.00138 0.00057
H24 0.00363 -0.00026 0.00050
H25 0.00939 -0.00009 0.00054
H26 0.00123 0.00009 0.00281
H27 0.01635 0.01055 -0.00359
H28 -0.00807 0.00157 -0.00557
Mg1 0.00610 -0.00046 -0.00063
Mg2 -0.00029 0.00005 -0.00151
Mg3 -0.00623 0.00005 0.00018
Mg4 0.00244 0.00412 -0.00739
Mg5 -0.00445 -0.00120 0.00026
Mg6 0.00041 0.00000 -0.00064
Mg7 0.00569 -0.00053 0.00061
Mg8 0.00354 -0.00691 0.00911
S1 0.01246 0.00989 0.00543
S2 -0.00404 0.00033 -0.00018
S3 0.01441 -0.00976 -0.00842
S4 0.00401 -0.00251 0.00011
Ca1 0.03074 -0.00097 -0.00145
Ca2 0.00181 -0.00539 -0.00576
Ca3 -0.00035 0.00154 0.00123
Ca4 0.00195 -0.00888 0.00425
Ca5 0.00304 0.00008 0.00001
Ca6 -0.10203 0.00204 0.00008
Ca7 0.00189 0.00818 0.00159
Ca8 0.00032 0.00013 -0.00028
Ca9 0.00177 0.00620 -0.00707
Ca10 -0.00297 0.00034 0.00132

Ca6 moved by -0.01500 0.00000 0.00000
H1 0.00021 0.00045 -0.00002
H2 0.00276 0.00045 -0.00019
H3 0.00238 -0.00002 0.00133
H4 -0.00186 -0.00083 -0.00031
H5 -0.00005 0.00026 0.00047
H6 0.00026 -0.00033 0.00020
H7 -0.00054 -0.00078 0.00038
H8 -0.00041 0.00045 0.00009
H9 -0.00030 0.00038 0.00058
H10 -0.00021 -0.00086 -0.00066
H11 -0.00040 0.00026 -0.00019
H12 0.00133 0.00034 0.00176
H13 -0.01760 0.01146 -0.00380
H14 0.00839 0.00147 -0.00588
H15 0.00041 0.00040 0.00069
H16 -0.00012 0.00003 -0.00057
H17 -0.00655 -0.00014 0.00107
H18 0.00147 -0.00035 -0.00113
H19 0.00029 0.00004 -0.00070
H20 -0.00031 -0.00003 0.00035
H21 0.00043 0.00024 -0.00094
H22 -0.00099 0.00086 0.00021
H23 0.00225 0.00097 0.00042
H24 -0.00394 -0.00024 0.00071
H25 -0.00849 0.00071 0.00050
H26 -0.00131 0.00042 0.00240
H27 -0.01570 -0.00673 0.00408
H28 0.00861 -0.00143 0.00816
Mg1 -0.00659 -0.00051 -0.00034
Mg2 -0.00056 0.00008 -0.00163
Mg3 0.00665 0.00092 0.00066
Mg4 -0.00260 -0.00863 0.01048
Mg5 0.00444 -0.00114 -0.00018
Mg6 0.00069 0.00004 -0.00040
Mg7 -0.00586 -0.00082 0.00036
Mg8 -0.00403 0.00667 -0.00746
S1 -0.01301 -0.00759 -0.00728
S2 0.00263 -0.00345 0.00037
S3 -0.01329 0.00931 0.00616
S4 -0.00241 0.00095 -0.00022
Ca1 -0.03145 -0.00016 -0.00192
Ca2 -0.00253 0.00750 0.00088
Ca3 -0.00057 -0.00035 -0.00048
Ca4 -0.00167 0.00616 -0.00708
Ca5 -0.00387 -0.00023 0.00084
Ca6 0.10198 -0.00345 -0.00245
Ca7 -0.00126 -0.00565 -0.00521
Ca8 0.00052 0.00149 0.00103
Ca9 -0.00159 -0.00876 0.00409
Ca10 0.00436 0.00018 0.00081

Ca6 moved by 0.00302 0.01469 -0.00001
H1 0.00022 -0.00049 0.00031
H2 -0.00060 0.00031 0.00040
H3 -0.00037 0.00159 0.00046
H4 -0.00009 -0.00236 -0.00124
H5 0.00015 0.00052 -0.00025
H6 -0.00008 -0.00096 -0.00009
H7 -0.00048 -0.00121 0.00072
H8 0.00030 0.00156 -0.00015
H9 -0.00063 -0.00014 0.00146
H10 0.00157 0.00139 -0.00169
H11 -0.00068 0.00079 -0.00022
H12 0.00016 -0.00175 0.00204
H13 -0.00669 0.00976 -0.00099
H14 -0.00381 0.00344 0.00326
H15 0.00084 -0.00017 0.00156
H16 -0.00031 -0.00083 0.00051
H17 0.00160 0.01466 0.01145
H18 0.00005 -0.00213 -0.00130
H19 0.00001 0.00030 -0.00109
H20 -0.00018 -0.00219 0.00001
H21 0.00042 -0.00002 -0.00090
H22 -0.00129 0.00108 -0.00166
H23 -0.00064 0.00283 0.00124
H24 0.00058 0.00859 -0.00348
H25 0.00210 0.00590 0.00053
H26 -0.00010 -0.00482 0.00367
H27 0.01242 0.01354 -0.00246
H28 0.00051 0.00429 0.00072
Mg1 0.00104 -0.00249 -0.00166
Mg2 -0.00027 0.00048 -0.00186
Mg3 0.00075 0.01273 0.00380
Mg4 0.00805 0.00192 -0.00841
Mg5 -0.00091 -0.00736 0.00580
Mg6 0.00033 0.00051 -0.00032
Mg7 -0.00083 0.00715 0.00051
Mg8 -0.00760 0.00313 -0.00551
S1 0.01230 0.01423 0.00704
S2 -0.00078 -0.00549 0.00057
S3 -0.00790 0.01191 0.00483
S4 0.00097 -0.01116 0.00354
Ca1 0.00568 -0.00859 -0.00278
Ca2 -0.00649 0.00806 0.00147
Ca3 -0.00033 0.00282 -0.00162
Ca4 -0.00550 0.00416 -0.00746
Ca5 0.00038 -0.00186 0.00458
Ca6 -0.01804 -0.10305 -0.01572
Ca7 0.00765 0.01230 0.00329
Ca8 0.00031 0.00199 -0.00012
Ca9 0.00634 0.00779 -0.00956
Ca10 -0.00011 -0.00267 0.00682

Ca6 moved by -0.00302 -0.01469 0.00001
H1 0.00004 0.00113 -0.00105
H2 0.00050 0.00069 -0.00057
H3 0.00037 -0.00155 0.00206
H4 -0.00024 0.00095 0.00029
H5 -0.00010 -0.00015 0.00022
H6 -0.00018 0.00080 0.00023
H7 -0.00033 -0.00057 0.00002
H8 -0.00048 -0.00031 0.00023
H9 0.00025 0.00076 -0.00026
H10 -0.00113 -0.00140 0.00118
H11 0.00018 -0.00097 -0.00027
H12 0.00010 0.00277 0.00110
H13 0.00649 -0.00791 0.00100
H14 0.00373 -0.00352 -0.00111
H15 -0.00015 0.00088 -0.00013
H16 -0.00007 0.00097 -0.00093
H17 -0.00123 -0.01415 -0.00808
H18 0.00009 0.00124 -0.00051
H19 0.00035 -0.00017 0.00071
H20 0.00013 0.00168 0.00081
H21 0.00024 0.00065 -0.00092
H22 0.00082 -0.00103 0.00122
H23 0.00018 -0.00048 -0.00025
H24 -0.00089 -0.00925 0.00503
H25 -0.00118 -0.00519 0.00032
H26 0.00002 0.00546 0.00149
H27 -0.01192 -0.00999 0.00303
H28 -0.00001 -0.00416 0.00197
Mg1 -0.00154 0.00146 0.00060
Mg2 -0.00058 -0.00036 -0.00128
Mg3 -0.00024 -0.01191 -0.00312
Mg4 -0.00810 -0.00654 0.01143
Mg5 0.00090 0.00500 -0.00570
Mg6 0.00078 -0.00047 -0.00071
Mg7 0.00058 -0.00848 0.00048
Mg8 0.00705 -0.00353 0.00716
S1 -0.01304 -0.01206 -0.00905
S2 -0.00064 0.00239 -0.00038
S3 0.00868 -0.01194 -0.00683
S4 0.00066 0.00943 -0.00352
Ca1 -0.00639 0.00737 -0.00047
Ca2 0.00568 -0.00596 -0.00628
Ca3 -0.00058 -0.00163 0.00232
Ca4 0.00591 -0.00677 0.00469
Ca5 -0.00123 0.00172 -0.00376
Ca6 0.01768 0.10233 0.01156
Ca7 -0.00687 -0.00975 -0.00679
Ca8 0.00053 -0.00036 0.00085
Ca9 -0.00635 -0.01033 0.00675
Ca10 0.00152 0.00320 -0.00472

Ca6 moved by 0.00279 0.00334 0.01436
H1 -0.00017 0.00129 -0.00176
H2 -0.00055 0.00213 -0.00207
H3 -0.00048 -0.00112 0.00260
H4 0.00017 -0.00199 -0.00211
H5 -0.00010 -0.00045 -0.00277
H6 -0.00020 -0.00024 -0.00040
H7 -0.00052 -0.00053 -0.00115
H8 -0.00064 0.00055 -0.00208
H9 0.00031 0.00080 -0.00024
H10 0.00161 -0.00014 -0.00248
H11 0.00065 0.00001 -0.00215
H12 -0.00014 -0.00055 0.00452
H13 0.00334 0.00091 0.00835
H14 0.00381 0.00097 0.00292
H15 -0.00030 0.00108 -0.00020
H16 0.00005 0.00096 -0.00162
H17 0.00160 0.01059 0.01970
H18 -0.00024 -0.00125 -0.00234
H19 0.00034 -0.00014 -0.00210
H20 0.00001 -0.00198 -0.00008
H21 0.00051 0.00056 -0.00179
H22 -0.00136 -0.00042 -0.00278
H23 -0.00075 0.00199 0.00097
H24 0.00056 0.00113 0.01111
H25 0.00189 0.00081 0.00819
H26 0.00022 0.00093 0.00553
H27 0.00238 0.00470 0.00774
H28 -0.00677 0.00168 0.00060
Mg1 0.00084 0.00148 0.00394
Mg2 -0.00086 -0.00082 0.00032
Mg3 -0.00135 0.00754 -0.00043
Mg4 -0.00814 -0.00882 0.00303
Mg5 -0.00059 0.00384 0.02567
Mg6 0.00106 -0.00038 0.00198
Mg7 0.00139 0.00488 0.00074
Mg8 0.00829 -0.00905 0.00382
S1 0.01035 0.01106 0.01180
S2 -0.00149 -0.00307 0.00177
S3 -0.00655 0.00717 0.00983
S4 0.00161 -0.00114 0.00367
Ca1 0.00541 -0.00431 -0.00950
Ca2 -0.00489 0.00676 -0.00398
Ca3 -0.00029 0.00039 0.00314
Ca4 0.00433 -0.00924 -0.00342
Ca5 -0.00001 -0.00019 0.00531
Ca6 -0.01691 -0.03709 -0.11210
Ca7 0.00564 0.00885 -0.00234
Ca8 0.00028 0.00110 0.00264
Ca9 -0.00350 -0.00608 -0.00583
Ca10 0.00014 0.00484 0.01586

Ca6 moved by -0.00279 -0.00334 -0.01436
H1 0.00044 -0.00064 0.00102
H2 0.00044 -0.00110 0.00188
H3 0.00047 0.00114 -0.00006
H4 -0.00049 0.00060 0.00114
H5 0.00015 0.00084 0.00274
H6 -0.00005 0.00007 0.00054
H7 -0.00030 -0.00125 0.00189
H8 0.00046 0.00069 0.00214
H9 -0.00069 -0.00018 0.00144
H10 -0.00116 0.00012 0.00195
H11 -0.00115 -0.00019 0.00166
H12 0.00039 0.00159 -0.00138
H13 -0.00323 0.00083 -0.00828
H14 -0.00385 -0.00099 -0.00072
H15 0.00097 -0.00037 0.00161
H16 -0.00043 -0.00082 0.00120
H17 -0.00123 -0.00968 -0.01602
H18 0.00037 0.00038 0.00051
H19 0.00002 0.00029 0.00172
H20 -0.00006 0.00146 0.00092
H21 0.00015 0.00007 -0.00003
H22 0.00088 0.00045 0.00233
H23 0.00029 0.00036 0.00001
H24 -0.00088 -0.00196 -0.00907
H25 -0.00103 0.00014 -0.00811
H26 -0.00030 -0.00040 -0.00032
H27 -0.00286 -0.00170 -0.00696
H28 0.00722 -0.00154 0.00215
Mg1 -0.00131 -0.00250 -0.00497
Mg2 0.00001 0.00096 -0.00347
Mg3 0.00180 -0.00663 0.00124
Mg4 0.00798 0.00426 0.00013
Mg5 0.00055 -0.00605 -0.02483
Mg6 0.00004 0.00044 -0.00302
Mg7 -0.00158 -0.00625 0.00023
Mg8 -0.00881 0.00883 -0.00215
S1 -0.01097 -0.00882 -0.01360
S2 0.00008 -0.00007 -0.00158
S3 0.00731 -0.00723 -0.01172
S4 -0.00002 -0.00041 -0.00378
Ca1 -0.00612 0.00309 0.00621
Ca2 0.00416 -0.00467 -0.00091
Ca3 -0.00062 0.00079 -0.00239
Ca4 -0.00401 0.00656 0.00055
Ca5 -0.00083 0.00005 -0.00447
Ca6 0.01732 0.03602 0.10706
Ca7 -0.00498 -0.00630 -0.00128
Ca8 0.00056 0.00052 -0.00190
Ca9 0.00366 0.00362 0.00283
Ca10 0.00127 -0.00441 -0.01405

Ca7 moved by 0.01500 0.00000 0.00000
H1 0.00055 -0.00110 -0.00147
H2 -0.00068 0.00067 -0.00006
H3 0.01383 -0.00579 0.00251
H4 0.00085 -0.00078 -0.00045
H5 0.00015 0.00025 -0.00005
H6 0.00888 0.00151 0.00276
H7 0.00191 -0.00099 0.00031
H8 -0.00013 0.00022 0.00070
H9 0.00106 0.00034 0.00055
H10 -0.00275 0.00010 0.00010
H11 -0.00009 0.00006 -0.00074
H12 -0.00195 0.00058 0.00153
H13 -0.00220 0.00107 -0.00015
H14 -0.00176 0.00176 0.00146
H15 -0.00100 0.00038 0.00089
H16 -0.00033 0.00129 0.00078
H17 0.00809 0.00195 0.00085
H18 -0.00108 -0.00046 -0.00075
H19 0.00036 -0.00023 0.00006
H20 0.00838 -0.00166 -0.00206
H21 -0.00300 0.00042 -0.00096
H22 0.00594 -0.00022 0.00039
H23 -0.00036 0.00202 0.00094
H24 0.00030 -0.00179 0.00070
H25 0.00074 -0.00051 0.00013
H26 0.00644 0.00036 0.00247
H27 0.00569 0.00153 -0.00011
H28 0.00187 0.00150 0.00143
Mg1 0.00083 -0.00546 0.00430
Mg2 0.00088 0.00179 0.00550
Mg3 -0.00550 0.00060 0.00065
Mg4 -0.00443 -0.00225 0.00193
Mg5 0.00125 0.00444 -0.00616
Mg6 0.00176 -0.00168 -0.00764
Mg7 0.00520 -0.00050 0.00019
Mg8 0.00480 -0.00034 0.00058
S1 -0.00063 0.00246 -0.00056
S2 0.00623 -0.00086 -0.00309
S3 0.00098 -0.00108 -0.00059
S4 0.00478 -0.00078 -0.00026
Ca1 0.00227 -0.00773 -0.00629
Ca2 0.03368 0.00058 -0.00229
Ca3 -0.00127 0.00032 0.00271
Ca4 0.00107 0.00475 -0.00149
Ca5 0.00001 -0.00039 0.00005
Ca6 0.00155 0.00679 0.00155
Ca7 -0.10676 0.00309 0.00138
Ca8 0.00106 0.00128 -0.00201
Ca9 0.00207 -0.00804 -0.00124
Ca10 0.00046 0.00054 0.00105

Ca7 moved by -0.01500 0.00000 0.00000
H1 -0.00030 0.00175 0.00074
H2 0.00058 0.00036 -0.00012
H3 -0.01293 0.00516 0.00021
H4 -0.00117 -0.00064 -0.00051
H5 -0.00010 0.00012 0.00001
H6 -0.00851 -0.00139 -0.00223
H7 -0.00272 -0.00079 0.00043
H8 -0.00005 0.00103 -0.00063
H9 -0.00144 0.00028 0.00067
H10 0.00319 -0.00011 -0.00061
H11 -0.00042 -0.00023 0.00025
H12 0.00220 0.00044 0.00161
H13 0.00220 0.00073 0.00016
H14 0.00173 -0.00178 0.00067
H15 0.00168 0.00032 0.00053
H16 -0.00004 -0.00114 -0.00120
H17 -0.00841 -0.00256 0.00194
H18 0.00121 -0.00041 -0.00106
H19 0.00001 0.00037 -0.00044
H20 -0.00907 0.00141 0.00328
H21 0.00366 0.00021 -0.00085
H22 -0.00642 0.00023 -0.00083
H23 -0.00010 0.00035 0.00004
H24 -0.00062 0.00121 0.00060
H25 0.00015 0.00116 0.00078
H26 -0.00651 0.00014 0.00277
H27 -0.00608 0.00155 0.00092
H28 -0.00140 -0.00136 0.00123
Mg1 -0.00131 0.00442 -0.00532
Mg2 -0.00170 -0.00165 -0.00865
Mg3 0.00592 0.00036 0.00023
Mg4 0.00425 -0.00238 0.00126
Mg5 -0.00127 -0.00682 0.00638
Mg6 -0.00069 0.00175 0.00662
Mg7 -0.00537 -0.00084 0.00079
Mg8 -0.00527 0.00000 0.00108
S1 0.00066 0.00039 -0.00088
S2 -0.00724 -0.00219 0.00286
S3 -0.00047 0.00120 -0.00123
S4 -0.00350 -0.00070 -0.00015
Ca1 -0.00296 0.00642 0.00298
Ca2 -0.03437 0.00146 -0.00250
Ca3 0.00034 0.00087 -0.00198
Ca4 -0.00075 -0.00736 -0.00135
Ca5 -0.00084 0.00026 0.00079
Ca6 -0.00160 -0.00739 -0.00563
Ca7 0.10707 -0.00011 -0.00566
Ca8 -0.00022 0.00035 0.00272
Ca9 -0.00193 0.00560 -0.00175
Ca10 0.00093 -0.00005 0.00105

Ca7 moved by 0.00302 0.01469 -0.00001
H1 0.00000 -0.00104 -0.00110
H2 0.00050 -0.00175 0.00011
H3 -0.00495 0.00916 0.00055
H4 -0.00011 -0.00163 -0.00020
H5 -0.00072 -0.00067 0.00096
H6 0.00412 0.00797 0.00214
H7 0.00001 -0.00097 -0.00208
H8 -0.00045 0.00188 0.00032
H9 -0.00012 0.00061 0.00041
H10 -0.00057 0.00023 0.00141
H11 -0.00010 0.00094 -0.00057
H12 -0.00013 -0.00008 0.00213
H13 -0.00056 0.00210 -0.00126
H14 0.00077 -0.00148 0.00146
H15 0.00033 0.00078 0.00118
H16 0.00005 -0.00075 -0.00053
H17 0.00493 0.00829 0.00099
H18 -0.00003 -0.00105 -0.00095
H19 0.00097 -0.00096 0.00089
H20 -0.00080 0.00723 0.00143
H21 -0.00038 0.00001 -0.00239
H22 0.00078 -0.00181 0.00646
H23 0.00086 0.00213 -0.00036
H24 -0.00047 -0.00442 -0.00024
H25 -0.00076 0.00110 -0.00071
H26 0.00119 0.00302 0.00351
H27 0.00107 0.00997 0.00299
H28 0.00173 -0.00618 0.00233
Mg1 -0.00558 0.00410 -0.00310
Mg2 0.00121 -0.00093 0.00337
Mg3 -0.00041 0.00762 -0.01228
Mg4 -0.00097 -0.00601 0.00754
Mg5 0.00592 0.00524 -0.00556
Mg6 -0.00056 -0.00191 0.00130
Mg7 0.00062 0.00121 -0.00088
Mg8 0.00086 -0.00441 0.00136
S1 0.00118 -0.00109 0.00074
S2 0.00185 0.00647 -0.00165
S3 -0.00095 -0.00391 -0.00009
S4 0.00116 0.00612 0.00016
Ca1 -0.00705 0.00580 0.00313
Ca2 0.00682 -0.00678 -0.00224
Ca3 -0.00053 0.00284 0.00075
Ca4 0.00699 0.01088 0.00007
Ca5 -0.00051 -0.00038 -0.00072
Ca6 0.00699 0.01072 0.00283
Ca7 -0.01957 -0.07803 -0.01171
Ca8 0.00047 0.00326 -0.00027
Ca9 -0.00583 0.00657 0.00029
Ca10 0.00071 0.00003 -0.00189

Ca7 moved by -0.00302 -0.01469 0.00001
H1 0.00025 0.00170 0.00035
H2 -0.00062 0.00280 -0.00031
H3 0.00513 -0.00920 0.00202
H4 -0.00021 0.00022 -0.00078
H5 0.00077 0.00104 -0.00100
H6 -0.00404 -0.00793 -0.00179
H7 -0.00082 -0.00080 0.00281
H8 0.00028 -0.00063 -0.00025
H9 -0.00026 0.00001 0.00078
H10 0.00102 -0.00025 -0.00192
H11 -0.00040 -0.00111 0.00009
H12 0.00036 0.00112 0.00102
H13 0.00056 -0.00031 0.00127
H14 -0.00081 0.00144 0.00068
H15 0.00035 -0.00008 0.00023
H16 -0.00042 0.00091 0.00010
H17 -0.00515 -0.00887 0.00177
H18 0.00016 0.00019 -0.00087
H19 -0.00061 0.00109 -0.00128
H20 0.00072 -0.00776 -0.00062
H21 0.00105 0.00063 0.00058
H22 -0.00128 0.00176 -0.00694
H23 -0.00133 0.00024 0.00135
H24 0.00016 0.00382 0.00154
H25 0.00165 -0.00047 0.00163
H26 -0.00123 -0.00152 0.00155
H27 -0.00149 -0.00747 -0.00280
H28 -0.00134 0.00649 0.00031
Mg1 0.00519 -0.00510 0.00214
Mg2 -0.00204 0.00105 -0.00653
Mg3 0.00082 -0.00655 0.01293
Mg4 0.00078 0.00140 -0.00438
Mg5 -0.00605 -0.00763 0.00585
Mg6 0.00166 0.00194 -0.00235
Mg7 -0.00079 -0.00258 0.00187
Mg8 -0.00132 0.00408 0.00032
S1 -0.00115 0.00396 -0.00217
S2 -0.00324 -0.00958 0.00177
S3 0.00146 0.00405 -0.00171
S4 0.00051 -0.00767 -0.00021
Ca1 0.00646 -0.00709 -0.00653
Ca2 -0.00756 0.00885 -0.00262
Ca3 -0.00038 -0.00165 0.00001
Ca4 -0.00660 -0.01341 -0.00291
Ca5 -0.00032 0.00026 0.00156
Ca6 -0.00719 -0.01140 -0.00702
Ca7 0.02037 0.08017 0.00874
Ca8 0.00036 -0.00164 0.00102
Ca9 0.00591 -0.00898 -0.00329
Ca10 0.00068 0.00046 0.00400

Ca7 moved by 0.00279 0.00334 0.01436
H1 -0.00013 -0.00121 -0.00183
H2 -0.00007 0.00012 0.00022
H3 0.00238 0.00043 0.00810
H4 -0.00005 0.00000 -0.00240
H5 0.00116 0.00109 -0.00123
H6 0.00511 0.00310 0.00864
H7 0.00003 -0.00385 -0.00544
H8 0.00071 0.00102 -0.00176
H9 -0.00048 -0.00039 -0.00197
H10 -0.00027 0.00025 0.00032
H11 -0.00083 0.00012 -0.00238
H12 -0.00014 0.00068 0.00458
H13 -0.00028 0.00019 0.00127
H14 -0.00019 0.00008 0.00227
H15 0.00057 -0.00048 -0.00166
H16 0.00015 -0.00104 -0.00122
H17 0.00201 0.00219 0.00739
H18 -0.00011 0.00051 -0.00329
H19 -0.00086 0.00074 -0.00140
H20 -0.00228 0.00246 0.00804
H21 -0.00032 -0.00057 -0.00317
H22 0.00116 0.00588 -0.00281
H23 0.00064 0.00035 -0.00108
H24 -0.00005 -0.00074 0.00140
H25 -0.00054 -0.00075 -0.00169
H26 0.00106 0.00090 0.01060
H27 0.00070 0.00628 0.00903
H28 0.00072 -0.00040 0.00421
Mg1 0.00344 -0.00441 -0.00115
Mg2 0.00563 0.00341 0.00757
Mg3 -0.00049 -0.00897 0.00239
Mg4 -0.00064 0.00244 0.01593
Mg5 -0.00467 -0.00397 -0.00163
Mg6 -0.00494 0.00264 0.00559
Mg7 0.00056 -0.00621 -0.00022
Mg8 0.00054 0.00346 0.00481
S1 0.00039 0.00198 -0.00084
S2 -0.00393 -0.00073 0.01000
S3 -0.00010 -0.00072 -0.00097
S4 0.00339 0.00101 0.00612
Ca1 -0.00514 0.00471 -0.00310
Ca2 0.00603 -0.00060 -0.01108
Ca3 -0.00074 0.00209 0.00548
Ca4 0.00237 0.00425 -0.00419
Ca5 -0.00051 -0.00054 0.00238
Ca6 0.00505 0.00745 -0.00256
Ca7 -0.01594 -0.02707 -0.07253
Ca8 0.00064 0.00130 0.00351
Ca9 -0.00157 0.00191 -0.00388
Ca10 0.00084 -0.00040 0.00565

Ca7 moved by -0.00279 -0.00334 -0.01436
H1 0.00037 0.00186 0.00110
H2 -0.00003 0.00090 -0.00039
H3 -0.00244 -0.00039 -0.00559
H4 -0.00027 -0.00142 0.00143
H5 -0.00111 -0.00072 0.00120
H6 -0.00479 -0.00297 -0.00813
H7 -0.00083 0.00200 0.00605
H8 -0.00087 0.00024 0.00183
H9 0.00008 0.00100 0.00317
H10 0.00071 -0.00027 -0.00082
H11 0.00032 -0.00028 0.00188
H12 0.00038 0.00033 -0.00146
H13 0.00028 0.00161 -0.00127
H14 0.00015 -0.00011 -0.00014
H15 0.00014 0.00117 0.00307
H16 -0.00050 0.00119 0.00081
H17 -0.00160 -0.00232 -0.00477
H18 0.00024 -0.00138 0.00148
H19 0.00122 -0.00061 0.00103
H20 0.00202 -0.00292 -0.00710
H21 0.00098 0.00121 0.00138
H22 -0.00161 -0.00587 0.00249
H23 -0.00110 0.00201 0.00206
H24 -0.00027 0.00015 -0.00009
H25 0.00143 0.00139 0.00259
H26 -0.00113 -0.00039 -0.00538
H27 -0.00111 -0.00391 -0.00898
H28 -0.00028 0.00053 -0.00156
Mg1 -0.00392 0.00340 0.00009
Mg2 -0.00625 -0.00319 -0.01064
Mg3 0.00094 0.01006 -0.00158
Mg4 0.00048 -0.00722 -0.01304
Mg5 0.00466 0.00164 0.00179
Mg6 0.00586 -0.00256 -0.00659
Mg7 -0.00076 0.00490 0.00122
Mg8 -0.00103 -0.00382 -0.00313
S1 -0.00036 0.00086 -0.00061
S2 0.00276 -0.00237 -0.01012
S3 0.00061 0.00085 -0.00087
S4 -0.00219 -0.00246 -0.00681
Ca1 0.00445 -0.00599 -0.00018
Ca2 -0.00676 0.00265 0.00626
Ca3 -0.00018 -0.00085 -0.00474
Ca4 -0.00205 -0.00688 0.00131
Ca5 -0.00032 0.00041 -0.00154
Ca6 -0.00512 -0.00807 -0.00150
Ca7 0.01632 0.02983 0.07033
Ca8 0.00020 0.00033 -0.00279
Ca9 0.00171 -0.00442 0.00087
Ca10 0.00055 0.00087 -0.00354

Ca8 moved by 0.01500 0.00000 0.00000
H1 -0.00135 -0.00081 -0.00407
H2 0.00565 0.00039 0.00006
H3 0.00002 -0.00011 0.00119
H4 0.00855 -0.00267 -0.00290
H5 -0.00277 0.00026 0.00001
H6 0.00054 -0.00120 -0.00045
H7 -0.00406 -0.00098 0.00039
H8 -0.00039 0.00162 0.00045
H9 0.00471 0.00121 0.00040
H10 0.00075 0.00001 -0.00024
H11 0.00015 -0.00181 -0.00076
H12 0.00066 0.00067 0.00161
H13 0.00009 0.00072 -0.00005
H14 0.00032 -0.00014 0.00098
H15 0.00455 0.00035 0.00072
H16 -0.00057 0.00113 0.00295
H17 0.00025 0.00005 0.00133
H18 0.00921 0.00175 0.00167
H19 0.00693 -0.00011 -0.00027
H20 0.00075 0.00081 0.00095
H21 0.00979 0.00031 -0.00085
H22 -0.00027 0.00003 -0.00021
H23 0.00120 0.00124 0.00011
H24 -0.00120 -0.00028 0.00056
H25 -0.00098 0.00061 0.00046
H26 -0.00036 0.00011 0.00257
H27 -0.00025 0.00166 0.00043
H28 0.00044 0.00024 0.00152
Mg1 -0.00195 -0.00047 -0.00043
Mg2 0.00306 0.01255 0.00378
Mg3 0.00145 -0.00055 -0.00705
Mg4 0.00035 0.00109 -0.00287
Mg5 0.00077 -0.00144 -0.00006
Mg6 0.00378 -0.01224 -0.00581
Mg7 0.00095 0.00027 0.00786
Mg8 0.00042 -0.00307 0.00605
S1 -0.00280 0.00142 -0.00042
S2 0.00460 -0.00162 -0.00011
S3 0.00291 0.00023 -0.00119
S4 -0.00224 -0.00070 0.00004
Ca1 -0.00028 -0.00063 -0.00138
Ca2 -0.00096 0.00117 -0.00258
Ca3 0.03237 0.00050 0.00036
Ca4 0.00092 -0.00189 0.00374
Ca5 0.00014 0.00599 0.00028
Ca6 -0.00013 -0.00036 -0.00215
Ca7 0.00097 0.00116 -0.00168
Ca8 -0.08959 -0.00015 0.00065
Ca9 0.00051 -0.00070 -0.00672
Ca10 0.00235 -0.00563 0.00119

Ca8 moved by -0.01500 0.00000 0.00000
H1 0.00115 0.00135 0.00316
H2 -0.00575 0.00057 -0.00010
H3 -0.00003 0.00013 0.00133
H4 -0.00955 0.00161 0.00234
H5 0.00281 0.00007 -0.00006
H6 -0.00080 0.00103 0.00060
H7 0.00324 -0.00082 0.00034
H8 0.00021 -0.00038 -0.00038
H9 -0.00557 -0.00094 0.00093
H10 -0.00029 -0.00003 -0.00028
H11 -0.00066 0.00165 0.00028
H12 -0.00042 0.00035 0.00154
H13 -0.00009 0.00108 0.00007
H14 -0.00035 0.00013 0.00115
H15 -0.00344 0.00007 0.00082
H16 0.00067 -0.00110 -0.00356
H17 0.00013 -0.00018 0.00130
H18 -0.00841 -0.00228 -0.00307
H19 -0.00656 0.00022 -0.00006
H20 -0.00080 -0.00134 -0.00012
H21 -0.00912 0.00037 -0.00092
H22 -0.00022 0.00001 -0.00023
H23 -0.00167 0.00113 0.00088
H24 0.00088 -0.00031 0.00075
H25 0.00188 0.00003 0.00046
H26 0.00029 0.00041 0.00264
H27 -0.00013 0.00139 0.00033
H28 0.00000 -0.00010 0.00114
Mg1 0.00146 -0.00058 -0.00055
Mg2 -0.00396 -0.01257 -0.00697
Mg3 -0.00105 0.00155 0.00786
Mg4 -0.00055 -0.00572 0.00600
Mg5 -0.00078 -0.00087 0.00025
Mg6 -0.00264 0.01214 0.00474
Mg7 -0.00110 -0.00159 -0.00683
Mg8 -0.00088 0.00271 -0.00436
S1 0.00283 0.00146 -0.00099
S2 -0.00601 -0.00154 0.00022
S3 -0.00241 -0.00010 -0.00063
S4 0.00383 -0.00088 -0.00015
Ca1 -0.00041 -0.00063 -0.00191
Ca2 0.00023 0.00090 -0.00228
Ca3 -0.03328 0.00062 0.00048
Ca4 -0.00060 -0.00076 -0.00664
Ca5 -0.00099 -0.00607 0.00059
Ca6 0.00008 -0.00018 -0.00193
Ca7 -0.00032 0.00131 -0.00193
Ca8 0.09047 0.00230 -0.00082
Ca9 -0.00038 -0.00179 0.00368
Ca10 -0.00094 0.00616 0.00094

Ca8 moved by 0.00302 0.01469 -0.00001
H1 -0.00261 0.00665 -0.00264
H2 0.00105 0.00989 -0.00023
H3 -0.00010 -0.00100 0.00175
H4 -0.00168 0.00671 0.00037
H5 -0.00046 0.00006 0.00072
H6 -0.00149 -0.00051 -0.00147
H7 -0.00104 -0.00148 -0.00072
H8 0.00036 -0.00205 0.00012
H9 0.00122 0.00650 0.00120
H10 -0.00142 -0.00290 0.00105
H11 -0.00069 -0.00428 -0.00019
H12 0.00028 0.00198 0.00164
H13 0.00014 0.00029 0.00038
H14 -0.00020 -0.00006 0.00112
H15 0.00158 0.00592 0.00177
H16 0.00206 0.00691 -0.00094
H17 0.00029 -0.00077 0.00196
H18 0.00515 0.00770 0.00097
H19 0.00146 0.00833 -0.00124
H20 0.00153 -0.00041 -0.00097
H21 0.00221 0.00627 -0.00169
H22 0.00171 -0.00215 0.00105
H23 -0.00026 -0.00087 0.00138
H24 -0.00031 0.00044 0.00027
H25 0.00051 -0.00123 0.00111
H26 -0.00016 0.00139 0.00198
H27 -0.00033 0.00085 0.00078
H28 0.00033 -0.00010 0.00116
Mg1 -0.00024 0.00528 -0.01162
Mg2 0.01165 0.01372 0.00470
Mg3 -0.00089 -0.00243 0.00364
Mg4 0.00219 0.00273 -0.00357
Mg5 -0.00024 -0.00151 -0.00077
Mg6 -0.00988 0.00855 0.00415
Mg7 0.00142 -0.00311 0.00640
Mg8 -0.00235 0.00278 -0.00342
S1 -0.00054 0.00044 -0.00253
S2 0.00040 0.00167 0.00256
S3 0.00093 -0.00206 -0.00525
S4 0.00017 0.00147 0.00109
Ca1 0.00038 0.00108 -0.00223
Ca2 -0.00095 0.00398 -0.00061
Ca3 0.00605 -0.00766 -0.00142
Ca4 -0.00085 -0.00496 0.00178
Ca5 0.00549 0.01090 0.00262
Ca6 -0.00072 0.00103 -0.00194
Ca7 0.00091 0.00358 -0.00192
Ca8 -0.01879 -0.09147 -0.00506
Ca9 0.00129 -0.00404 -0.00082
Ca10 -0.00453 0.00798 0.00359

Ca8 moved by -0.00302 -0.01469 0.00001
H1 0.00285 -0.00611 0.00189
H2 -0.00116 -0.00882 0.00013
H3 0.00009 0.00102 0.00077
H4 0.00134 -0.00812 -0.00136
H5 0.00049 0.00031 -0.00077
H6 0.00124 0.00033 0.00161
H7 0.00022 -0.00032 0.00146
H8 -0.00054 0.00328 -0.00005
H9 -0.00207 -0.00634 0.00014
H10 0.00186 0.00287 -0.00155
H11 0.00019 0.00409 -0.00029
H12 -0.00005 -0.00095 0.00150
H13 -0.00014 0.00150 -0.00037
H14 0.00017 0.00005 0.00101
H15 -0.00076 -0.00540 -0.00031
H16 -0.00245 -0.00680 0.00052
H17 0.00009 0.00065 0.00067
H18 -0.00467 -0.00837 -0.00258
H19 -0.00107 -0.00701 0.00061
H20 -0.00159 -0.00013 0.00180
H21 -0.00159 -0.00654 -0.00056
H22 -0.00218 0.00217 -0.00149
H23 -0.00022 0.00326 -0.00042
H24 -0.00001 -0.00102 0.00103
H25 0.00040 0.00186 -0.00019
H26 0.00009 -0.00087 0.00323
H27 -0.00005 0.00219 -0.00003
H28 0.00011 0.00023 0.00148
Mg1 -0.00027 -0.00617 0.01046
Mg2 -0.01278 -0.01386 -0.00801
Mg3 0.00131 0.00337 -0.00286
Mg4 -0.00245 -0.00736 0.00673
Mg5 0.00024 -0.00082 0.00098
Mg6 0.01114 -0.00860 -0.00525
Mg7 -0.00157 0.00174 -0.00540
Mg8 0.00193 -0.00312 0.00512
S1 0.00058 0.00244 0.00111
S2 -0.00182 -0.00485 -0.00239
S3 -0.00041 0.00217 0.00334
S4 0.00142 -0.00304 -0.00120
Ca1 -0.00106 -0.00234 -0.00104
Ca2 0.00021 -0.00190 -0.00426
Ca3 -0.00697 0.00883 0.00216
Ca4 0.00117 0.00231 -0.00460
Ca5 -0.00623 -0.01086 -0.00175
Ca6 0.00066 -0.00156 -0.00213
Ca7 -0.00026 -0.00110 -0.00169
Ca8 0.01987 0.09356 0.00648
Ca9 -0.00116 0.00156 -0.00216
Ca10 0.00586 -0.00739 -0.00147

Ca8 moved by 0.00279 0.00334 0.01436
H1 -0.00402 0.00052 0.00237
H2 0.00093 0.00057 0.01281
H3 -0.00008 0.00092 -0.00029
H4 -0.00264 0.00170 0.00644
H5 -0.00039 0.00007 0.00174
H6 -0.00075 -0.00142 -0.00222
H7 -0.00106 -0.00206 0.00241
H8 0.00023 -0.00012 0.00114
H9 -0.00124 0.00075 0.00675
H10 0.00010 -0.00057 0.00012
H11 -0.00052 -0.00072 0.00125
H12 -0.00036 -0.00066 -0.00136
H13 -0.00062 0.00173 -0.00074
H14 0.00130 0.00185 -0.00167
H15 0.00286 0.00110 0.00710
H16 0.00315 0.00083 0.00419
H17 0.00028 0.00022 0.00069
H18 0.00598 0.00283 0.00690
H19 0.00135 0.00237 0.00771
H20 0.00088 -0.00132 -0.00103
H21 0.00203 0.00252 0.00513
H22 0.00008 0.00003 0.00013
H23 -0.00004 0.00187 0.00098
H24 -0.00029 0.00063 -0.00052
H25 0.00023 0.00009 0.00101
H26 0.00047 -0.00075 0.00011
H27 0.00040 0.00210 -0.00044
H28 -0.00113 0.00185 -0.00159
Mg1 -0.00025 -0.01055 0.00206
Mg2 0.00751 0.01135 -0.00200
Mg3 -0.00590 0.00353 0.00682
Mg4 -0.00285 -0.00440 -0.00088
Mg5 -0.00014 -0.00269 -0.00058
Mg6 -0.00585 0.00649 -0.00317
Mg7 0.00625 0.00269 0.00975
Mg8 0.00334 -0.00416 0.00083
S1 -0.00052 0.00004 -0.00307
S2 0.00004 0.00233 -0.00915
S3 0.00085 -0.00369 -0.00491
S4 0.00021 -0.00005 -0.00053
Ca1 0.00045 -0.00212 0.00101
Ca2 0.00161 0.00212 0.00237
Ca3 0.00559 -0.00297 -0.00698
Ca4 0.00485 0.00055 0.01069
Ca5 0.00081 0.00552 -0.00209
Ca6 -0.00083 -0.00033 0.00044
Ca7 -0.00173 0.00160 0.00183
Ca8 -0.01601 -0.02609 -0.06845
Ca9 -0.00452 0.00039 0.00780
Ca10 -0.00004 0.00353 -0.00088

Ca8 moved by -0.00279 -0.00334 -0.01436
H1 0.00408 0.00004 -0.00336
H2 -0.00105 0.00073 -0.01431
H3 0.00008 -0.00089 0.00280
H4 0.00220 -0.00305 -0.00734
H5 0.00043 0.00030 -0.00178
H6 0.00049 0.00125 0.00235
H7 0.00023 0.00029 -0.00169
H8 -0.00041 0.00136 -0.00107
H9 0.00091 -0.00010 -0.00560
H10 0.00035 0.00056 -0.00064
H11 0.00001 0.00054 -0.00173
H12 0.00059 0.00168 0.00450
H13 0.00061 0.00007 0.00076
H14 -0.00133 -0.00186 0.00380
H15 -0.00215 -0.00042 -0.00567
H16 -0.00353 -0.00070 -0.00470
H17 0.00010 -0.00035 0.00193
H18 -0.00535 -0.00344 -0.00839
H19 -0.00097 -0.00231 -0.00812
H20 -0.00092 0.00079 0.00185
H21 -0.00138 -0.00243 -0.00725
H22 -0.00056 0.00001 -0.00058
H23 -0.00043 0.00050 0.00002
H24 -0.00002 -0.00122 0.00182
H25 0.00067 0.00054 -0.00008
H26 -0.00053 0.00127 0.00509
H27 -0.00077 0.00095 0.00120
H28 0.00157 -0.00171 0.00424
Mg1 -0.00022 0.00960 -0.00310
Mg2 -0.00842 -0.01136 -0.00110
Mg3 0.00618 -0.00250 -0.00596
Mg4 0.00264 -0.00023 0.00395
Mg5 0.00013 0.00036 0.00080
Mg6 0.00695 -0.00646 0.00218
Mg7 -0.00624 -0.00395 -0.00861
Mg8 -0.00377 0.00377 0.00083
S1 0.00055 0.00284 0.00167
S2 -0.00142 -0.00546 0.00944
S3 -0.00034 0.00374 0.00303
S4 0.00138 -0.00152 0.00045
Ca1 -0.00112 0.00085 -0.00430
Ca2 -0.00232 -0.00005 -0.00720
Ca3 -0.00646 0.00416 0.00772
Ca4 -0.00460 -0.00319 -0.01370
Ca5 -0.00162 -0.00563 0.00289
Ca6 0.00076 -0.00020 -0.00451
Ca7 0.00235 0.00088 -0.00541
Ca8 0.01656 0.02787 0.07086
Ca9 0.00470 -0.00286 -0.01091
Ca10 0.00142 -0.00306 0.00296

Ca9 moved by 0.01500 0.00000 0.00000
H1 -0.00339 0.00048 -0.00151
H2 0.00825 -0.00009 -0.00239
H3 -0.00028 0.00038 0.00138
H4 -0.00047 -0.00078 -0.00044
H5 -0.00010 -0.00072 -0.00164
H6 -0.00231 -0.00002 -0.00012
H7 -0.00068 -0.00071 -0.00002
H8 0.00015 0.00038 -0.00003
H9 -0.00080 0.00043 0.00033
H10 0.00105 0.00004 -0.00004
H11 -0.00046 0.00003 -0.00004
H12 0.01651 0.00650 0.00688
H13 0.00038 0.00109 -0.00047
H14 0.00857 -0.00446 0.00031
H15 0.00085 0.00059 0.00066
H16 0.00559 -0.00030 0.00390
H17 0.00054 -0.00130 0.00173
H18 0.00048 -0.00034 -0.00092
H19 0.00028 0.00170 0.00161
H20 0.00561 0.00092 0.00026
H21 -0.00026 -0.00162 0.00067
H22 -0.00106 0.00016 -0.00033
H23 -0.00007 0.00107 0.00048
H24 0.00818 0.00066 -0.00057
H25 0.00034 0.00044 0.00080
H26 0.01352 -0.00417 -0.00167
H27 -0.00056 0.00166 0.00057
H28 -0.00376 0.00182 0.00098
Mg1 0.00146 -0.00886 -0.00050
Mg2 0.00156 -0.00036 -0.00121
Mg3 0.00183 -0.00057 -0.00756
Mg4 -0.00022 -0.00194 0.00144
Mg5 0.00021 0.00444 0.00247
Mg6 -0.00262 -0.00034 0.00019
Mg7 0.00148 0.00077 0.00824
Mg8 -0.00021 -0.00063 0.00100
S1 0.00648 0.00157 -0.00120
S2 -0.00361 -0.00154 0.00037
S3 -0.00234 0.00019 -0.00063
S4 0.00388 -0.00078 0.00003
Ca1 0.00125 -0.00636 0.00213
Ca2 0.00026 0.00709 -0.00203
Ca3 0.00019 -0.00016 0.00346
Ca4 0.03435 -0.00101 -0.00160
Ca5 -0.00153 0.00013 -0.00008
Ca6 0.00163 0.00589 -0.00754
Ca7 0.00232 -0.00518 -0.00243
Ca8 0.00087 0.00198 -0.00479
Ca9 -0.10503 0.00175 -0.00146
Ca10 0.00169 0.00010 0.00138

Ca9 moved by -0.01500 0.00000 0.00000
H1 0.00359 0.00017 0.00073
H2 -0.00910 0.00143 0.00269
H3 0.00027 -0.00035 0.00114
H4 0.00016 -0.00062 -0.00054
H5 0.00014 0.00109 0.00159
H6 0.00206 -0.00014 0.00027
H7 -0.00013 -0.00106 0.00076
H8 -0.00033 0.00087 0.00010
H9 0.00042 0.00020 0.00084
H10 -0.00060 -0.00004 -0.00047
H11 -0.00004 -0.00020 -0.00045
H12 -0.01723 -0.00605 -0.00427
H13 -0.00038 0.00070 0.00049
H14 -0.00849 0.00436 0.00188
H15 -0.00018 0.00011 0.00076
H16 -0.00607 0.00050 -0.00446
H17 -0.00016 0.00117 0.00089
H18 -0.00035 -0.00053 -0.00088
H19 0.00008 -0.00156 -0.00198
H20 -0.00562 -0.00141 0.00054
H21 0.00091 0.00228 -0.00254
H22 0.00059 -0.00013 -0.00012
H23 -0.00040 0.00129 0.00051
H24 -0.00782 -0.00075 0.00192
H25 0.00057 0.00019 0.00012
H26 -0.01275 0.00425 0.00639
H27 0.00017 0.00138 0.00019
H28 0.00428 -0.00174 0.00167
Mg1 -0.00194 0.00790 -0.00047
Mg2 -0.00242 0.00047 -0.00191
Mg3 -0.00140 0.00150 0.00835
Mg4 0.00004 -0.00267 0.00171
Mg5 -0.00022 -0.00676 -0.00228
Mg6 0.00373 0.00044 -0.00128
Mg7 -0.00166 -0.00217 -0.00725
Mg8 -0.00026 0.00030 0.00070
S1 -0.00647 0.00127 -0.00020
S2 0.00219 -0.00164 -0.00021
S3 0.00284 -0.00004 -0.00115
S4 -0.00228 -0.00078 -0.00015
Ca1 -0.00192 0.00517 -0.00548
Ca2 -0.00099 -0.00505 -0.00288
Ca3 -0.00112 0.00135 -0.00266
Ca4 -0.03406 -0.00165 -0.00130
Ca5 0.00070 -0.00026 0.00091
Ca6 -0.00172 -0.00637 0.00344
Ca7 -0.00168 0.00763 -0.00121
Ca8 -0.00002 -0.00033 0.00555
Ca9 0.10537 -0.00409 -0.00071
Ca10 -0.00030 0.00039 0.00073

Ca9 moved by 0.00302 0.01469 -0.00001
H1 0.00024 0.00254 -0.00123
H2 0.00240 0.00846 -0.00150
H3 0.00100 -0.00335 0.00188
H4 -0.00037 0.00018 -0.00064
H5 -0.00027 -0.00060 -0.00143
H6 -0.00044 -0.00059 0.00039
H7 0.00048 -0.00040 0.00158
H8 -0.00027 -0.00123 0.00096
H9 0.00001 0.00059 0.00022
H10 -0.00011 -0.00318 -0.00122
H11 -0.00021 -0.00101 0.00001
H12 0.00926 0.00976 0.00516
H13 -0.00022 -0.00097 0.00092
H14 -0.00374 0.02338 -0.00083
H15 0.00007 0.00061 0.00052
H16 0.00117 0.00665 -0.00075
H17 -0.00001 -0.00413 0.00106
H18 0.00027 0.00055 -0.00086
H19 0.00045 0.00006 -0.00052
H20 0.00102 -0.00070 0.00133
H21 -0.00227 0.00007 0.00216
H22 -0.00014 -0.00165 -0.00045
H23 -0.00023 0.00043 0.00116
H24 0.00337 0.00852 0.00027
H25 0.00026 -0.00092 0.00105
H26 -0.00290 0.00789 0.00371
H27 -0.00007 0.00007 0.00077
H28 -0.00013 -0.00056 0.00124
Mg1 -0.00688 0.00677 0.00488
Mg2 0.00061 0.00025 -0.00192
Mg3 -0.00069 -0.00234 0.00338
Mg4 -0.00123 -0.00017 0.00138
Mg5 0.00362 0.00809 0.00315
Mg6 -0.00051 0.00444 -0.01379
Mg7 0.00146 -0.00305 0.00653
Mg8 0.00095 0.00203 0.00023
S1 0.00113 0.00634 0.00226
S2 -0.00119 -0.00308 -0.00119
S3 -0.00023 0.00211 -0.00145
S4 0.00125 -0.00374 -0.00517
Ca1 -0.00452 0.00343 -0.00698
Ca2 0.00692 0.01335 -0.00038
Ca3 -0.00083 -0.00217 0.00292
Ca4 0.00663 -0.01000 -0.00345
Ca5 -0.00127 0.00104 0.00073
Ca6 0.00771 0.00857 -0.01133
Ca7 -0.00592 0.00905 0.00048
Ca8 0.00106 -0.00186 0.00155
Ca9 -0.01814 -0.09123 0.00220
Ca10 0.00147 0.00168 0.00107

Ca9 moved by -0.00302 -0.01469 0.00001
H1 0.00002 -0.00190 0.00050
H2 -0.00237 -0.00738 0.00122
H3 -0.00101 0.00340 0.00064
H4 0.00005 -0.00159 -0.00033
H5 0.00031 0.00096 0.00138
H6 0.00019 0.00042 -0.00023
H7 -0.00130 -0.00139 -0.00084
H8 0.00009 0.00248 -0.00089
H9 -0.00039 0.00003 0.00098
H10 0.00056 0.00314 0.00071
H11 -0.00029 0.00083 -0.00051
H12 -0.00946 -0.00893 -0.00224
H13 0.00023 0.00277 -0.00090
H14 0.00323 -0.02167 0.00275
H15 0.00061 0.00009 0.00091
H16 -0.00158 -0.00650 0.00014
H17 0.00039 0.00402 0.00156
H18 -0.00013 -0.00142 -0.00094
H19 -0.00008 0.00009 0.00014
H20 -0.00107 -0.00057 -0.00031
H21 0.00297 0.00056 -0.00405
H22 -0.00034 0.00169 0.00001
H23 -0.00024 0.00194 -0.00017
H24 -0.00317 -0.00856 0.00112
H25 0.00064 0.00157 -0.00013
H26 0.00281 -0.00730 0.00151
H27 -0.00032 0.00297 -0.00002
H28 0.00059 0.00070 0.00140
Mg1 0.00630 -0.00768 -0.00591
Mg2 -0.00149 -0.00011 -0.00123
Mg3 0.00112 0.00334 -0.00254
Mg4 0.00106 -0.00445 0.00176
Mg5 -0.00353 -0.01035 -0.00294
Mg6 0.00165 -0.00446 0.01291
Mg7 -0.00165 0.00172 -0.00550
Mg8 -0.00144 -0.00237 0.00147
S1 -0.00111 -0.00344 -0.00369
S2 -0.00023 -0.00009 0.00136
S3 0.00073 -0.00196 -0.00037
S4 0.00033 0.00220 0.00515
Ca1 0.00379 -0.00465 0.00368
Ca2 -0.00777 -0.01146 -0.00453
Ca3 -0.00008 0.00335 -0.00220
Ca4 -0.00631 0.00736 0.00058
Ca5 0.00043 -0.00117 0.00013
Ca6 -0.00763 -0.00900 0.00716
Ca7 0.00664 -0.00667 -0.00410
Ca8 -0.00020 0.00350 -0.00083
Ca9 0.01851 0.08717 -0.00477
Ca10 -0.00008 -0.00120 0.00104

Ca9 moved by 0.00279 0.00334 0.01436
H1 -0.00096 0.00144 -0.00135
H2 -0.00031 0.00316 0.00794
H3 -0.00001 -0.00043 0.00207
H4 0.00051 -0.00179 -0.00272
H5 -0.00076 -0.00132 -0.00210
H6 -0.00028 -0.00028 0.00196
H7 -0.00159 0.00107 -0.00064
H8 -0.00021 0.00139 -0.00122
H9 0.00016 0.00067 -0.00151
H10 0.00036 -0.00087 -0.00013
H11 -0.00021 0.00049 -0.00138
H12 0.01154 0.00615 0.01224
H13 -0.00015 0.00094 0.00082
H14 -0.00017 0.00160 0.00694
H15 0.00008 0.00095 -0.00195
H16 0.00318 -0.00246 0.02792
H17 0.00021 -0.00077 0.00243
H18 -0.00062 -0.00155 -0.00385
H19 0.00044 -0.00106 -0.00148
H20 0.00146 0.00168 0.00667
H21 0.00219 0.00293 -0.00181
H22 -0.00034 -0.00038 -0.00024
H23 -0.00071 0.00196 -0.00025
H24 0.00188 0.00217 0.00710
H25 0.00088 0.00036 -0.00031
H26 -0.00288 0.00293 0.00938
H27 0.00003 0.00124 0.00082
H28 -0.00042 -0.00048 0.00352
Mg1 -0.00322 0.00611 -0.00121
Mg2 -0.00062 -0.00180 -0.00166
Mg3 -0.00619 0.00399 0.00587
Mg4 -0.00132 -0.00166 0.00367
Mg5 0.00231 0.00420 0.00084
Mg6 0.00021 -0.01089 0.00540
Mg7 0.00728 0.00360 0.00950
Mg8 0.00112 -0.00048 0.00305
S1 0.00106 0.00503 -0.00804
S2 -0.00097 -0.00291 -0.00172
S3 -0.00018 0.00077 -0.00208
S4 0.00112 -0.00541 -0.00529
Ca1 0.00314 -0.00725 -0.00227
Ca2 0.00115 0.00603 -0.00512
Ca3 0.00220 0.00174 0.00903
Ca4 0.00654 -0.00514 -0.00954
Ca5 0.00127 0.00007 0.00473
Ca6 -0.00340 -0.00430 -0.00655
Ca7 -0.00057 0.00383 -0.00418
Ca8 -0.00438 0.00204 0.00989
Ca9 -0.01888 -0.01733 -0.07864
Ca10 -0.00096 0.00003 0.00549

Ca9 moved by -0.00279 -0.00334 -0.01436
H1 0.00119 -0.00079 0.00061
H2 0.00010 -0.00208 -0.00799
H3 0.00001 0.00046 0.00045
H4 -0.00084 0.00039 0.00175
H5 0.00079 0.00167 0.00205
H6 0.00003 0.00011 -0.00180
H7 0.00076 -0.00283 0.00137
H8 0.00003 -0.00015 0.00130
H9 -0.00054 -0.00005 0.00271
H10 0.00008 0.00084 -0.00038
H11 -0.00029 -0.00067 0.00089
H12 -0.01189 -0.00543 -0.00933
H13 0.00015 0.00085 -0.00082
H14 0.00019 -0.00180 -0.00481
H15 0.00061 -0.00027 0.00340
H16 -0.00339 0.00227 -0.02634
H17 0.00017 0.00066 0.00019
H18 0.00076 0.00069 0.00205
H19 -0.00006 0.00120 0.00111
H20 -0.00151 -0.00214 -0.00583
H21 -0.00151 -0.00228 -0.00001
H22 -0.00013 0.00042 -0.00019
H23 0.00024 0.00039 0.00124
H24 -0.00208 -0.00263 -0.00572
H25 0.00002 0.00028 0.00123
H26 0.00283 -0.00241 -0.00420
H27 -0.00042 0.00181 -0.00007
H28 0.00087 0.00062 -0.00087
Mg1 0.00268 -0.00711 0.00013
Mg2 -0.00022 0.00193 -0.00150
Mg3 0.00674 -0.00306 -0.00511
Mg4 0.00117 -0.00297 -0.00053
Mg5 -0.00227 -0.00650 -0.00069
Mg6 0.00087 0.01087 -0.00636
Mg7 -0.00766 -0.00505 -0.00862
Mg8 -0.00162 0.00015 -0.00137
S1 -0.00108 -0.00213 0.00624
S2 -0.00045 -0.00027 0.00188
S3 0.00069 -0.00062 0.00024
S4 0.00047 0.00393 0.00524
Ca1 -0.00386 0.00604 -0.00098
Ca2 -0.00190 -0.00396 0.00026
Ca3 -0.00312 -0.00059 -0.00821
Ca4 -0.00621 0.00250 0.00665
Ca5 -0.00211 -0.00019 -0.00389
Ca6 0.00334 0.00373 0.00258
Ca7 0.00123 -0.00134 0.00058
Ca8 0.00517 -0.00043 -0.00906
Ca9 0.01961 0.01545 0.07398
Ca10 0.00236 0.00046 -0.00340

Ca10 moved by 0.01500 0.00000 0.00000
H1 0.00086 -0.00035 -0.00044
H2 -0.00037 0.00256 0.00155
H3 0.00004 0.00007 0.00079
H4 0.00570 -0.00080 -0.00070
H5 0.00278 -0.00166 -0.00089
H6 -0.00006 -0.00034 0.00041
H7 0.00234 -0.00105 0.00042
H8 0.00722 -0.00028 0.00043
H9 0.00040 -0.00131 0.00038
H10 -0.00280 -0.00011 -0.00015
H11 0.00647 0.00047 -0.00053
H12 -0.00098 0.00066 0.00179
H13 0.00007 0.00113 -0.00017
H14 -0.00052 0.00049 0.00196
H15 0.00024 0.00116 0.00100
H16 -0.00068 -0.00023 -0.00012
H17 0.00043 -0.00006 0.00166
H18 -0.00191 -0.00034 -0.00086
H19 0.00803 -0.00138 -0.00110
H20 -0.00008 0.00021 -0.00019
H21 -0.00146 0.00064 -0.00077
H22 0.00961 -0.00034 -0.00106
H23 -0.00285 0.00141 0.00046
H24 0.00020 -0.00084 -0.00089
H25 0.00814 -0.00017 0.00003
H26 0.00097 0.00020 0.00257
H27 0.00017 0.00125 0.00048
H28 0.00025 -0.00070 0.00046
Mg1 0.00105 -0.00011 -0.00796
Mg2 -0.00047 0.00514 -0.00479
Mg3 -0.00472 0.00045 0.00067
Mg4 -0.00023 0.00212 0.00603
Mg5 0.00281 -0.00079 0.01223
Mg6 0.00094 -0.00502 0.00166
Mg7 0.00427 -0.00073 0.00034
Mg8 0.00025 -0.00251 -0.00157
S1 0.00401 0.00129 0.00036
S2 -0.00083 -0.00061 -0.00003
S3 0.00462 0.00030 -0.00186
S4 0.00107 -0.00159 0.00004
Ca1 0.00297 -0.00074 -0.00167
Ca2 0.00010 0.00085 -0.00228
Ca3 -0.00043 0.00586 -0.00041
Ca4 -0.00091 -0.00170 0.00058
Ca5 0.03149 -0.00053 0.00020
Ca6 -0.00369 -0.00034 -0.00192
Ca7 0.00009 0.00130 -0.00162
Ca8 0.00205 -0.00484 0.00059
Ca9 0.00105 -0.00066 -0.00356
Ca10 -0.08772 0.00258 -0.00153

Ca10 moved by -0.01500 0.00000 0.00000
H1 -0.00060 0.00100 -0.00030
H2 0.00027 -0.00153 -0.00173
H3 -0.00004 -0.00005 0.00172
H4 -0.00602 -0.00058 -0.00031
H5 -0.00319 0.00184 0.00064
H6 -0.00019 0.00017 -0.00027
H7 -0.00316 -0.00074 0.00032
H8 -0.00805 0.00190 -0.00063
H9 -0.00078 0.00193 0.00081
H10 0.00323 0.00010 -0.00037
H11 -0.00639 -0.00025 -0.00008
H12 0.00123 0.00036 0.00137
H13 -0.00007 0.00066 0.00019
H14 0.00049 -0.00050 0.00017
H15 0.00044 -0.00046 0.00042
H16 0.00031 0.00038 -0.00030
H17 -0.00006 -0.00006 0.00096
H18 0.00204 -0.00052 -0.00094
H19 -0.00702 0.00119 0.00038
H20 0.00003 -0.00074 0.00103
H21 0.00213 0.00000 -0.00106
H22 -0.01009 0.00036 0.00066
H23 0.00239 0.00093 0.00053
H24 -0.00052 0.00026 0.00219
H25 -0.00723 0.00078 0.00084
H26 -0.00105 0.00034 0.00263
H27 -0.00055 0.00180 0.00028
H28 0.00020 0.00082 0.00219
Mg1 -0.00153 -0.00093 0.00688
Mg2 -0.00036 -0.00500 0.00164
Mg3 0.00513 0.00054 0.00006
Mg4 0.00002 -0.00668 -0.00287
Mg5 -0.00284 -0.00159 -0.01215
Mg6 0.00014 0.00506 -0.00269
Mg7 -0.00445 -0.00063 0.00070
Mg8 -0.00069 0.00220 0.00329
S1 -0.00425 0.00147 -0.00153
S2 -0.00058 -0.00255 0.00023
S3 -0.00384 -0.00024 0.00031
S4 0.00052 0.00004 -0.00014
Ca1 -0.00366 -0.00052 -0.00161
Ca2 -0.00083 0.00123 -0.00259
Ca3 -0.00046 -0.00471 0.00115
Ca4 0.00125 -0.00095 -0.00343
Ca5 -0.03229 0.00041 0.00055
Ca6 0.00364 -0.00018 -0.00220
Ca7 0.00056 0.00117 -0.00198
Ca8 -0.00123 0.00645 0.00013
Ca9 -0.00094 -0.00183 0.00057
Ca10 0.08899 -0.00213 0.00439

Ca10 moved by 0.00302 0.01469 -0.00001
H1 -0.00041 -0.00284 -0.00121
H2 -0.00002 -0.00025 -0.00059
H3 -0.00002 0.00033 0.00117
H4 0.00077 0.00078 0.00020
H5 -0.00029 0.00505 -0.00081
H6 -0.00048 -0.00063 0.00109
H7 -0.00005 -0.00751 0.00256
H8 -0.00083 0.00755 0.00018
H9 -0.00065 -0.00310 0.00037
H10 0.00029 0.00320 -0.00043
H11 0.00244 0.00603 0.00044
H12 0.00004 -0.00001 0.00160
H13 0.00089 0.00079 -0.00140
H14 0.00000 0.00068 0.00168
H15 0.00108 -0.00153 0.00098
H16 0.00028 -0.00200 -0.00037
H17 0.00031 0.00004 0.00101
H18 -0.00027 -0.00090 -0.00016
H19 0.00007 0.00685 0.00003
H20 0.00031 -0.00056 0.00123
H21 0.00005 -0.00156 -0.00027
H22 0.00116 0.00716 -0.00134
H23 -0.00083 0.00151 -0.00079
H24 -0.00007 -0.00039 -0.00062
H25 0.00245 0.00845 0.00287
H26 0.00003 -0.00036 0.00303
H27 -0.00101 0.00156 -0.00085
H28 0.00000 0.00083 0.00205
Mg1 -0.00034 -0.00227 0.00155
Mg2 0.00352 0.00718 -0.00541
Mg3 -0.00038 0.00648 -0.01140
Mg4 0.00570 0.00607 0.00672
Mg5 0.00144 -0.00558 0.00539
Mg6 -0.00368 0.00363 -0.00323
Mg7 0.00032 0.00070 -0.00089
Mg8 -0.00496 0.00522 0.00393
S1 0.00105 0.00714 0.00026
S2 0.00029 -0.00342 0.00122
S3 0.00104 0.00602 -0.00026
S4 -0.00023 -0.00507 -0.00010
Ca1 0.00029 -0.00244 -0.00129
Ca2 -0.00054 0.00068 -0.00287
Ca3 0.00488 0.01192 0.00210
Ca4 0.00005 -0.00021 -0.00138
Ca5 0.00620 -0.00799 0.00041
Ca6 -0.00068 -0.00324 0.00338
Ca7 0.00056 0.00097 -0.00241
Ca8 -0.00499 0.00851 0.00284
Ca9 0.00012 0.00035 -0.00247
Ca10 -0.01487 -0.06382 -0.00769

Ca10 moved by -0.00302 -0.01469 0.00001
H1 0.00065 0.00350 0.00050
H2 -0.00009 0.00126 0.00041
H3 0.00002 -0.00031 0.00135
H4 -0.00110 -0.00305 -0.00099
H5 0.00005 -0.00494 0.00063
H6 0.00021 0.00046 -0.00093
H7 -0.00075 0.00560 -0.00175
H8 0.00057 -0.00624 -0.00013
H9 0.00026 0.00373 0.00082
H10 0.00015 -0.00321 -0.00009
H11 -0.00247 -0.00578 -0.00102
H12 0.00020 0.00102 0.00156
H13 -0.00089 0.00100 0.00141
H14 -0.00004 -0.00069 0.00046
H15 -0.00038 0.00224 0.00044
H16 -0.00064 0.00213 -0.00004
H17 0.00007 -0.00016 0.00161
H18 0.00040 0.00002 -0.00165
H19 0.00035 -0.00677 -0.00042
H20 -0.00035 0.00003 -0.00038
H21 0.00061 0.00221 -0.00155
H22 -0.00163 -0.00710 0.00093
H23 0.00036 0.00086 0.00178
H24 -0.00025 -0.00020 0.00192
H25 -0.00152 -0.00715 -0.00148
H26 -0.00011 0.00087 0.00219
H27 0.00063 0.00149 0.00161
H28 0.00046 -0.00071 0.00061
Mg1 -0.00016 0.00128 -0.00254
Mg2 -0.00423 -0.00702 0.00223
Mg3 0.00082 -0.00560 0.01234
Mg4 -0.00582 -0.01057 -0.00349
Mg5 -0.00143 0.00330 -0.00515
Mg6 0.00466 -0.00359 0.00216
Mg7 -0.00050 -0.00203 0.00192
Mg8 0.00448 -0.00553 -0.00220
S1 -0.00101 -0.00433 -0.00166
S2 -0.00170 0.00026 -0.00103
S3 -0.00061 -0.00591 -0.00162
S4 0.00182 0.00352 -0.00001
Ca1 -0.00099 0.00117 -0.00201
Ca2 -0.00019 0.00139 -0.00201
Ca3 -0.00587 -0.01083 -0.00132
Ca4 0.00028 -0.00243 -0.00151
Ca5 -0.00704 0.00787 0.00043
Ca6 0.00064 0.00269 -0.00747
Ca7 0.00008 0.00148 -0.00120
Ca8 0.00590 -0.00696 -0.00211
Ca9 0.00000 -0.00283 -0.00056
Ca10 0.01610 0.06459 0.00906

Ca10 moved by 0.00279 0.00334 0.01436
H1 0.00042 -0.00076 -0.00074
H2 0.00004 -0.00038 -0.00125
H3 0.00106 0.00000 -0.00146
H4 0.00071 0.00058 0.00654
H5 -0.00195 -0.00080 0.00559
H6 0.00023 0.00031 -0.00071
H7 0.00026 0.00081 0.00167
H8 0.00092 0.00239 0.00734
H9 -0.00023 0.00022 0.00166
H10 -0.00022 0.00139 -0.00094
H11 0.00012 0.00124 0.00715
H12 0.00006 0.00192 -0.00072
H13 0.00069 -0.00005 -0.00161
H14 0.00031 -0.00039 -0.00063
H15 0.00069 0.00051 0.00201
H16 -0.00050 -0.00046 -0.00038
H17 -0.00115 -0.00004 -0.00184
H18 -0.00019 -0.00035 0.00267
H19 0.00165 0.00099 0.00728
H20 -0.00036 0.00043 -0.00067
H21 -0.00026 0.00053 -0.00071
H22 0.00231 0.00320 0.00600
H23 -0.00040 0.00083 0.00217
H24 -0.00030 -0.00132 -0.00198
H25 0.00214 0.00465 0.00899
H26 0.00003 0.00115 0.00076
H27 -0.00083 0.00050 -0.00120
H28 0.00055 -0.00150 -0.00221
Mg1 -0.00776 0.00374 0.00854
Mg2 -0.00210 -0.00034 -0.00267
Mg3 -0.00025 -0.00914 0.00261
Mg4 0.00482 0.00305 0.00084
Mg5 0.01223 0.00145 0.01585
Mg6 0.00171 -0.00356 0.00000
Mg7 0.00026 -0.00631 -0.00141
Mg8 -0.00442 0.00327 -0.00058
S1 0.00040 0.00319 0.00454
S2 -0.00042 -0.00027 0.00019
S3 0.00174 0.00194 0.00396
S4 0.00056 -0.00198 -0.00076
Ca1 0.00011 0.00283 0.00174
Ca2 -0.00036 -0.00012 -0.00010
Ca3 0.00025 0.00470 -0.00281
Ca4 -0.00022 -0.00069 0.00329
Ca5 0.00558 -0.00191 -0.00835
Ca6 -0.00046 0.00470 0.01296
Ca7 0.00035 -0.00169 0.00335
Ca8 -0.00048 0.00423 -0.00155
Ca9 0.00052 -0.00085 0.00240
Ca10 -0.01785 -0.02180 -0.08481

Ca10 moved by -0.00279 -0.00334 -0.01436
H1 -0.00017 0.00143 0.00000
H2 -0.00015 0.00140 0.00105
H3 -0.00107 0.00002 0.00398
H4 -0.00103 -0.00196 -0.00751
H5 0.00175 0.00102 -0.00590
H6 -0.00049 -0.00048 0.00085
H7 -0.00108 -0.00258 -0.00094
H8 -0.00116 -0.00109 -0.00735
H9 -0.00015 0.00040 -0.00047
H10 0.00066 -0.00140 0.00041
H11 -0.00065 -0.00141 -0.00761
H12 0.00018 -0.00090 0.00387
H13 -0.00069 0.00184 0.00163
H14 -0.00034 0.00038 0.00276
H15 -0.00001 0.00020 -0.00059
H16 0.00013 0.00061 -0.00004
H17 0.00152 -0.00009 0.00445
H18 0.00032 -0.00050 -0.00446
H19 -0.00120 -0.00090 -0.00781
H20 0.00031 -0.00096 0.00150
H21 0.00093 0.00011 -0.00112
H22 -0.00288 -0.00316 -0.00761
H23 -0.00006 0.00153 -0.00117
H24 -0.00001 0.00074 0.00327
H25 -0.00124 -0.00347 -0.00766
H26 -0.00010 -0.00062 0.00444
H27 0.00045 0.00254 0.00196
H28 -0.00010 0.00163 0.00487
Mg1 0.00740 -0.00478 -0.00969
Mg2 0.00126 0.00045 -0.00045
Mg3 0.00065 0.01000 -0.00181
Mg4 -0.00499 -0.00758 0.00227
Mg5 -0.01253 -0.00382 -0.01600
Mg6 -0.00062 0.00359 -0.00102
Mg7 -0.00042 0.00492 0.00245
Mg8 0.00396 -0.00359 0.00227
S1 -0.00054 -0.00037 -0.00572
S2 -0.00098 -0.00287 0.00001
S3 -0.00086 -0.00192 -0.00526
S4 0.00102 0.00043 0.00066
Ca1 -0.00079 -0.00407 -0.00501
Ca2 -0.00037 0.00219 -0.00477
Ca3 -0.00115 -0.00352 0.00357
Ca4 0.00056 -0.00196 -0.00614
Ca5 -0.00642 0.00181 0.00913
Ca6 0.00038 -0.00511 -0.01676
Ca7 0.00030 0.00416 -0.00696
Ca8 0.00130 -0.00260 0.00228
Ca9 -0.00040 -0.00164 -0.00539
Ca10 0.01957 0.02196 0.08757
```

### The modes' shifts

Each relaxed mode's eigenvector was applied to the two cells' dynamical matrices, which gives its frequency in each to first order and keeps the modes paired. The bulk modulus from the two cells is 1.2052/0.02400 = 50.2 GPa. For the highest mode the slope is (1670.64 − 1647.82)/1.2052 = 18.93 cm⁻¹ per GPa, and its Grüneisen parameter, the modulus times the slope over the frequency, is 50.2 × 18.93/1659.3 = 0.57. An error bar is half the difference between the slopes from squeezing and from stretching, so it holds both the noise and the curvature.

| cm⁻¹ | Symmetry | Squeezed | Stretched | Slope (cm⁻¹ per GPa) | Grüneisen parameter | Kinetic energy and motion |
| --- | --- | --- | --- | --- | --- | --- |
| 71.92 | A | 79.66 | 64.53 | 12.55 ± 0.02 | 8.76 | Mg 72%, Ca 24% |
| 101.00 | A | 103.52 | 98.63 | 4.06 ± 0.03 | 2.02 | Ca 52%, Mg 28%, S 18% |
| 102.32 | A | 105.01 | 99.77 | 4.35 ± 0.02 | 2.13 | Ca 43%, Mg 42% |
| 107.43 | A | 109.44 | 105.70 | 3.10 ± 0.16 | 1.45 | Ca 37%, Mg 35%, S 22% |
| 112.43 | A | 114.68 | 110.32 | 3.62 ± 0.04 | 1.62 | Ca 66%, Mg 23% |
| 120.39 | A | 122.02 | 118.83 | 2.65 ± 0.01 | 1.10 | Ca 71%, Mg 20% |
| 121.65 | A | 123.82 | 119.54 | 3.55 ± 0.04 | 1.46 | Ca 54%, Mg 40% |
| 123.88 | A | 125.83 | 122.03 | 3.15 ± 0.02 | 1.28 | Ca 55%, Mg 29% |
| 129.54 | A | 130.73 | 128.39 | 1.94 ± 0.01 | 0.75 | Mg 45%, Ca 44% |
| 135.82 | A | 137.81 | 133.89 | 3.25 ± 0.04 | 1.20 | Ca 54%, Mg 30% |
| 137.28 | A | 139.45 | 135.21 | 3.51 ± 0.01 | 1.29 | Ca 82% |
| 139.44 | A | 141.82 | 137.13 | 3.89 ± 0.04 | 1.40 | Ca 63%, Mg 22% |
| 142.03 | A | 144.94 | 139.22 | 4.74 ± 0.04 | 1.68 | Ca 67%, Mg 19% |
| 146.79 | A | 148.70 | 144.93 | 3.13 ± 0.03 | 1.07 | Ca 58%, Mg 24%, S 15% |
| 148.57 | A | 150.81 | 146.36 | 3.70 ± 0.06 | 1.25 | Ca 77% |
| 152.50 | A | 154.53 | 150.52 | 3.32 ± 0.03 | 1.09 | Ca 71% |
| 156.33 | A | 158.97 | 153.74 | 4.34 ± 0.07 | 1.39 | Ca 78% |
| 159.38 | A | 161.80 | 157.03 | 3.96 ± 0.05 | 1.25 | Ca 44%, Mg 33%, S 21% |
| 162.24 | A | 164.81 | 159.74 | 4.21 ± 0.05 | 1.30 | Ca 61%, Mg 19%, S 18% |
| 162.96 | A | 164.91 | 161.07 | 3.18 ± 0.03 | 0.98 | Ca 57%, Mg 31% |
| 165.55 | A | 168.44 | 162.73 | 4.74 ± 0.06 | 1.44 | Ca 40%, S 40%, Mg 18% |
| 169.55 | A | 171.72 | 167.41 | 3.57 ± 0.06 | 1.06 | Ca 58%, Mg 24%, S 17% |
| 170.23 | A | 172.49 | 168.02 | 3.71 ± 0.06 | 1.10 | Ca 68%, Mg 21% |
| 173.29 | A | 176.27 | 170.36 | 4.90 ± 0.08 | 1.42 | Ca 58%, S 21%, Mg 19% |
| 174.92 | A | 177.94 | 171.95 | 4.97 ± 0.09 | 1.43 | Ca 51%, Mg 28%, S 20% |
| 175.89 | A | 179.26 | 172.60 | 5.53 ± 0.06 | 1.58 | Ca 70%, Mg 16% |
| 180.31 | A | 183.54 | 177.12 | 5.33 ± 0.09 | 1.48 | Ca 58%, Mg 21%, S 20% |
| 185.66 | A | 188.45 | 182.91 | 4.59 ± 0.08 | 1.24 | Ca 47%, S 30%, Mg 22% |
| 186.58 | A | 189.16 | 184.06 | 4.23 ± 0.06 | 1.14 | Ca 46%, Mg 38% |
| 187.79 | A | 190.35 | 185.33 | 4.17 ± 0.03 | 1.12 | Ca 49%, Mg 39% |
| 194.05 | A | 196.72 | 191.43 | 4.39 ± 0.06 | 1.14 | Ca 46%, Mg 29%, S 23% |
| 195.70 | A | 198.35 | 193.09 | 4.36 ± 0.07 | 1.12 | S 36%, Mg 34%, Ca 29% |
| 201.56 | A | 204.05 | 199.12 | 4.09 ± 0.07 | 1.02 | Mg 49%, Ca 43% |
| 202.79 | A | 205.43 | 200.21 | 4.33 ± 0.06 | 1.07 | Ca 50%, S 31%, Mg 18% |
| 206.18 | A | 209.07 | 203.36 | 4.74 ± 0.06 | 1.15 | Ca 49%, S 26%, Mg 24% |
| 207.93 | A | 210.71 | 205.23 | 4.54 ± 0.04 | 1.10 | Mg 37%, S 33%, Ca 27% |
| 211.70 | A | 215.17 | 208.29 | 5.71 ± 0.09 | 1.35 | Ca 55%, S 22%, Mg 21% |
| 215.29 | A | 218.42 | 212.22 | 5.14 ± 0.09 | 1.20 | Mg 37%, S 36%, Ca 26% |
| 217.56 | A | 220.60 | 214.59 | 4.98 ± 0.07 | 1.15 | Ca 41%, Mg 38%, S 19% |
| 223.76 | A | 226.83 | 220.75 | 5.05 ± 0.08 | 1.13 | Mg 35%, S 34%, Ca 29% |
| 225.31 | A | 228.67 | 222.01 | 5.53 ± 0.09 | 1.23 | Ca 51%, S 30%, Mg 17% |
| 226.73 | A | 229.37 | 224.14 | 4.34 ± 0.08 | 0.96 | Ca 46%, Mg 34%, S 18% |
| 233.34 | A | 236.24 | 230.49 | 4.78 ± 0.08 | 1.03 | Ca 53%, Mg 41% |
| 233.64 | A | 236.68 | 230.64 | 5.01 ± 0.08 | 1.08 | Mg 43%, Ca 29%, S 25% |
| 239.87 | A | 242.67 | 237.13 | 4.60 ± 0.07 | 0.96 | Mg 59%, Ca 33% |
| 246.55 | A | 249.82 | 243.33 | 5.39 ± 0.09 | 1.10 | Ca 51%, Mg 43% |
| 248.15 | A | 251.21 | 245.13 | 5.04 ± 0.09 | 1.02 | Mg 48%, Ca 45% |
| 257.52 | A | 260.43 | 254.67 | 4.78 ± 0.08 | 0.93 | Mg 44%, Ca 39% |
| 264.19 | A | 267.40 | 261.08 | 5.25 ± 0.06 | 1.00 | Mg 51%, Ca 32% |
| 267.86 | A | 272.34 | 263.43 | 7.40 ± 0.14 | 1.39 | Ca 35%, Mg 34%, S 29% |
| 270.35 | A | 273.95 | 266.81 | 5.92 ± 0.10 | 1.10 | Mg 48%, Ca 30%, S 19% |
| 274.56 | A | 279.92 | 269.25 | 8.85 ± 0.18 | 1.62 | Mg 46%, S 42% |
| 281.20 | A | 284.42 | 278.02 | 5.31 ± 0.09 | 0.95 | Mg 46%, Ca 45% |
| 283.49 | A | 287.46 | 279.63 | 6.50 ± 0.07 | 1.15 | Mg 51%, Ca 34% |
| 286.11 | A | 289.96 | 282.33 | 6.33 ± 0.11 | 1.11 | S 63%, Mg 22% |
| 290.47 | A | 293.57 | 287.41 | 5.11 ± 0.09 | 0.88 | Mg 41%, S 32%, Ca 24% |
| 297.80 | A | 300.27 | 295.38 | 4.05 ± 0.07 | 0.68 | Mg 66% |
| 304.56 | A | 309.70 | 299.48 | 8.48 ± 0.16 | 1.40 | Mg 43%, S 42% |
| 306.78 | A | 310.74 | 302.90 | 6.51 ± 0.10 | 1.07 | Mg 57%, Ca 25% |
| 309.62 | A | 314.58 | 304.74 | 8.16 ± 0.14 | 1.32 | Mg 57%, S 30% |
| 317.36 | A | 322.26 | 312.56 | 8.05 ± 0.12 | 1.27 | Mg 73% |
| 318.84 | A | 323.15 | 314.63 | 7.07 ± 0.09 | 1.11 | Mg 64%, Ca 20% |
| 325.14 | A | 328.14 | 322.19 | 4.94 ± 0.09 | 0.76 | Mg 61%, Ca 29% |
| 410.07 | A | 413.13 | 407.35 | 4.79 ± 0.17 | 0.59 | H 87% |
| 440.06 | A | 441.86 | 438.43 | 2.84 ± 0.08 | 0.32 | H 78%, Mg 17% |
| 471.33 | A | 479.73 | 463.45 | 13.51 ± 0.12 | 1.44 | H 93% |
| 517.53 | A | 522.26 | 513.10 | 7.59 ± 0.07 | 0.74 | H 92% |
| 537.50 | A | 547.17 | 528.59 | 15.42 ± 0.26 | 1.44 | H 92% |
| 559.06 | A | 568.25 | 550.53 | 14.70 ± 0.20 | 1.32 | H 91% |
| 605.56 | A | 613.40 | 598.02 | 12.76 ± 0.07 | 1.06 | H 94% |
| 632.90 | A | 638.88 | 627.04 | 9.83 ± 0.14 | 0.78 | H 98% |
| 643.74 | A | 649.95 | 637.94 | 9.97 ± 0.11 | 0.78 | H 96% |
| 676.11 | A | 683.25 | 669.21 | 11.65 ± 0.08 | 0.87 | H 98% |
| 680.51 | A | 686.91 | 674.37 | 10.41 ± 0.04 | 0.77 | H 97% |
| 696.28 | A | 703.86 | 688.76 | 12.53 ± 0.26 | 0.90 | H 97% |
| 710.14 | A | 720.34 | 700.09 | 16.80 ± 0.29 | 1.19 | H 98% |
| 724.33 | A | 734.30 | 714.57 | 16.37 ± 0.22 | 1.14 | H 98% |
| 729.78 | A | 739.13 | 720.60 | 15.38 ± 0.23 | 1.06 | H 97% |
| 737.77 | A | 748.85 | 726.97 | 18.16 ± 0.21 | 1.24 | H 98% |
| 740.22 | A | 753.31 | 727.36 | 21.53 ± 0.33 | 1.46 | H 98%; stretches Mg–H |
| 756.87 | A | 767.91 | 746.07 | 18.12 ± 0.24 | 1.20 | H 99% |
| 762.86 | A | 772.67 | 753.16 | 16.19 ± 0.30 | 1.07 | H 99% |
| 775.82 | A | 787.09 | 764.78 | 18.51 ± 0.26 | 1.20 | H 99% |
| 799.71 | A | 806.60 | 792.93 | 11.34 ± 0.18 | 0.71 | H 99% |
| 803.07 | A | 811.40 | 794.86 | 13.72 ± 0.23 | 0.86 | H 99% |
| 808.35 | A | 819.64 | 797.27 | 18.56 ± 0.28 | 1.15 | H 99% |
| 817.29 | A | 828.51 | 806.21 | 18.51 ± 0.34 | 1.14 | H 99% |
| 822.31 | A | 831.94 | 812.85 | 15.84 ± 0.25 | 0.97 | H 99% |
| 828.73 | A | 839.02 | 818.61 | 16.93 ± 0.27 | 1.03 | H 99% |
| 843.33 | A | 853.18 | 833.59 | 16.26 ± 0.30 | 0.97 | H 99% |
| 848.08 | A | 859.13 | 837.22 | 18.19 ± 0.28 | 1.08 | H 99% |
| 851.95 | A | 860.66 | 843.39 | 14.33 ± 0.23 | 0.84 | H 99% |
| 866.50 | A | 876.11 | 857.07 | 15.80 ± 0.24 | 0.92 | H 99% |
| 875.87 | A | 886.04 | 865.82 | 16.77 ± 0.30 | 0.96 | H 99% |
| 880.08 | A | 890.49 | 869.81 | 17.16 ± 0.30 | 0.98 | H 98% |
| 886.90 | A | 896.44 | 877.48 | 15.73 ± 0.28 | 0.89 | H 99% |
| 898.93 | A | 908.26 | 889.69 | 15.40 ± 0.29 | 0.86 | H 99% |
| 902.30 | A | 913.59 | 891.12 | 18.65 ± 0.36 | 1.04 | H 99% |
| 910.51 | A | 920.66 | 900.47 | 16.75 ± 0.31 | 0.92 | H 99% |
| 915.94 | A | 925.52 | 906.50 | 15.78 ± 0.26 | 0.87 | H 99% |
| 921.37 | A | 931.97 | 910.91 | 17.47 ± 0.31 | 0.95 | H 99% |
| 935.00 | A | 945.25 | 924.90 | 16.88 ± 0.29 | 0.91 | H 99% |
| 936.55 | A | 948.26 | 924.98 | 19.31 ± 0.35 | 1.04 | H 99% |
| 939.00 | A | 949.23 | 928.87 | 16.89 ± 0.33 | 0.90 | H 99% |
| 952.41 | A | 964.30 | 940.72 | 19.56 ± 0.32 | 1.03 | H 99% |
| 953.42 | A | 965.51 | 941.51 | 19.91 ± 0.34 | 1.05 | H 99% |
| 967.38 | A | 979.20 | 955.71 | 19.49 ± 0.35 | 1.01 | H 99% |
| 968.95 | A | 979.11 | 958.91 | 16.76 ± 0.31 | 0.87 | H 99% |
| 988.92 | A | 999.85 | 978.13 | 18.03 ± 0.33 | 0.92 | H 99% |
| 1002.21 | A | 1014.48 | 990.12 | 20.21 ± 0.35 | 1.01 | H 99% |
| 1005.09 | A | 1016.23 | 994.07 | 18.38 ± 0.35 | 0.92 | H 99% |
| 1009.48 | A | 1018.71 | 1000.32 | 15.26 ± 0.33 | 0.76 | H 99% |
| 1013.29 | A | 1025.65 | 1001.05 | 20.41 ± 0.39 | 1.01 | H 99% |
| 1020.98 | A | 1031.99 | 1010.10 | 18.16 ± 0.32 | 0.89 | H 99% |
| 1030.28 | A | 1042.82 | 1017.90 | 20.68 ± 0.36 | 1.01 | H 99% |
| 1033.35 | A | 1045.61 | 1021.29 | 20.19 ± 0.32 | 0.98 | H 100% |
| 1039.87 | A | 1049.02 | 1030.78 | 15.14 ± 0.32 | 0.73 | H 99% |
| 1047.87 | A | 1056.07 | 1039.67 | 13.60 ± 0.32 | 0.65 | H 99% |
| 1054.04 | A | 1061.48 | 1046.58 | 12.36 ± 0.31 | 0.59 | H 99% |
| 1056.98 | A | 1068.72 | 1045.35 | 19.39 ± 0.38 | 0.92 | H 99% |
| 1065.03 | A | 1076.08 | 1054.06 | 18.27 ± 0.37 | 0.86 | H 99%; stretches Mg–H |
| 1074.88 | A | 1085.70 | 1064.18 | 17.85 ± 0.33 | 0.83 | H 99% |
| 1079.76 | A | 1090.26 | 1069.34 | 17.36 ± 0.35 | 0.81 | H 99% |
| 1087.77 | A | 1098.90 | 1076.72 | 18.41 ± 0.38 | 0.85 | H 99%; stretches Mg–H |
| 1093.21 | A | 1105.65 | 1080.92 | 20.51 ± 0.38 | 0.94 | H 99% |
| 1099.95 | A | 1113.44 | 1086.68 | 22.20 ± 0.36 | 1.01 | H 99% |
| 1111.87 | A | 1121.84 | 1101.85 | 16.58 ± 0.45 | 0.75 | H 99%; stretches Mg–H |
| 1146.18 | A | 1155.30 | 1137.07 | 15.12 ± 0.36 | 0.66 | H 100% |
| 1148.65 | A | 1160.52 | 1136.82 | 19.67 ± 0.45 | 0.86 | H 99%; stretches Mg–H |
| 1154.16 | A | 1167.36 | 1140.89 | 21.96 ± 0.58 | 0.96 | H 99%; stretches Mg–H |
| 1156.11 | A | 1168.39 | 1143.96 | 20.27 ± 0.38 | 0.88 | H 99%; stretches Mg–H |
| 1159.88 | A | 1171.38 | 1148.37 | 19.09 ± 0.46 | 0.83 | H 99% |
| 1175.46 | A | 1185.98 | 1165.07 | 17.35 ± 0.32 | 0.74 | H 99%; stretches Mg–H |
| 1185.00 | A | 1201.23 | 1168.83 | 26.88 ± 0.60 | 1.14 | H 99%; stretches Mg–H |
| 1204.35 | A | 1219.27 | 1189.47 | 24.72 ± 0.56 | 1.03 | H 99%; stretches Mg–H |
| 1212.58 | A | 1224.00 | 1201.20 | 18.92 ± 0.43 | 0.78 | H 100% |
| 1228.31 | A | 1242.34 | 1214.31 | 23.26 ± 0.54 | 0.95 | H 99%; stretches Mg–H |
| 1253.33 | A | 1267.95 | 1238.81 | 24.18 ± 0.51 | 0.97 | H 99%; stretches Mg–H |
| 1261.49 | A | 1274.95 | 1248.12 | 22.26 ± 0.46 | 0.89 | H 99%; stretches Mg–H |
| 1287.25 | A | 1301.99 | 1272.62 | 24.37 ± 0.50 | 0.95 | H 99%; stretches Mg–H |
| 1293.38 | A | 1302.26 | 1284.47 | 14.76 ± 0.39 | 0.57 | H 98%; stretches Mg–H |
| 1309.66 | A | 1323.47 | 1295.98 | 22.81 ± 0.43 | 0.87 | H 100%; stretches Mg–H |
| 1321.85 | A | 1330.51 | 1313.03 | 14.50 ± 0.47 | 0.55 | H 98%; stretches Mg–H |
| 1446.45 | A | 1457.74 | 1435.02 | 18.85 ± 0.57 | 0.65 | H 99%; stretches Mg–H |
| 1488.24 | A | 1498.42 | 1477.89 | 17.03 ± 0.54 | 0.57 | H 99%; stretches Mg–H |
| 1515.60 | A | 1525.91 | 1505.08 | 17.28 ± 0.60 | 0.57 | H 99%; stretches Mg–H |
| 1659.32 | A | 1670.64 | 1647.82 | 18.93 ± 0.60 | 0.57 | H 99%; stretches Mg–H |

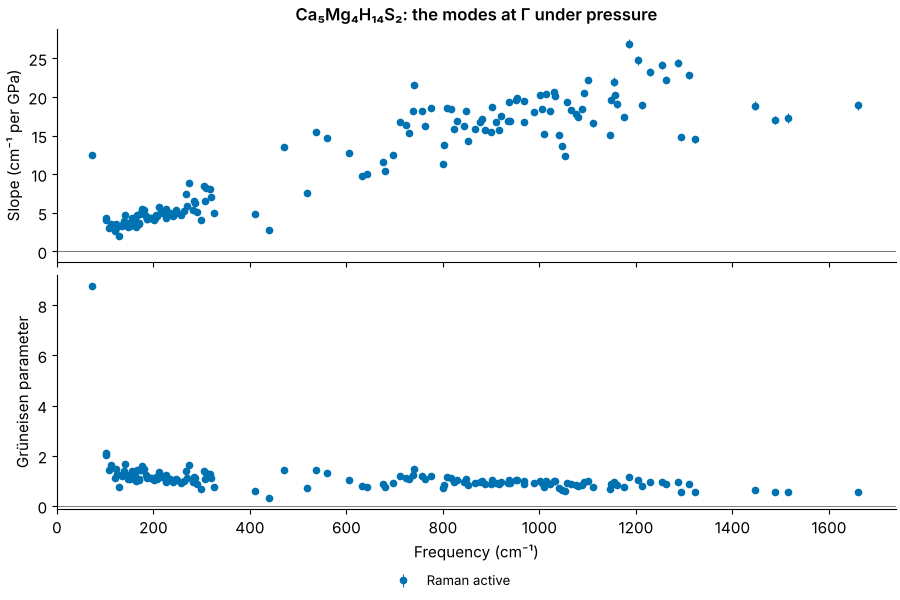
The slope with pressure (top) and the Grüneisen parameter (bottom) of each mode at Γ of polymorph F1 of Ca5Mg4H14S2. An error bar is half the difference between the slopes from squeezing and from stretching.

The error bars are numerical, and rounded up. They leave out the functional's own error, which is usually the larger, and all effects of temperature.

```
Our DFT code, r²SCAN+rVV10, the forces in the squeezed cell: 50 atoms (P1 at rest), 4×3×3 k-points, 500 eV, 4 s (median of 301 runs) on one NVIDIA H100 GPU
Our DFT code, r²SCAN+rVV10, the forces in the stretched cell: 50 atoms (P1 at rest), 4×3×3 k-points, 500 eV, 4 s (median of 301 runs) on one NVIDIA H100 GPU
```

